# Simulated properties of KV12Ag2Au9O36, polymorph S420 (part 2 of 4)

The nominal charges in KV12Ag2Au9O36 are K +1, V +5, Ag +1, Au +1 and O -2. A structure search gave the polymorphs and their orderings their names. “The learned potential” is the interatomic potential of that search. PET-MAD and PET-OMat are open learned potentials, and are named wherever they're used. Our DFT code, like VASP, is a plane-wave DFT code. These logs supplement a report on the compound, whose other calculations supply the inputs that aren't derived here.

S420, an ordered state, as relaxed in r²SCAN+rVV10 with no U, in fractional coordinates:
P1; a 8.767, b 9.452, c 13.372, α 71.2, β 89.8, γ 62.5
K 0.496 0.365 0.816
V 0.003 0.194 0.197
V 0.964 0.872 0.370
V 0.193 0.799 0.802
V 0.832 0.150 0.653
V 0.670 0.856 0.846
V 0.659 0.506 0.005
V 0.854 0.492 0.489
V 0.494 0.805 0.300
V 0.324 0.535 0.535
V 0.299 0.193 0.693
V 0.528 0.141 0.136
V 0.161 0.473 0.973
Ag 0.581 0.699 0.653
Ag 0.973 0.668 0.672
Au 0.362 0.015 0.486
Au 0.708 0.017 0.511
Au 0.057 0.673 0.172
Au 0.101 0.356 0.340
Au 0.409 0.637 0.146
Au 0.449 0.341 0.335
Au 0.791 0.985 0.997
Au 0.048 0.322 0.840
Au 0.133 0.984 0.006
O 0.088 0.086 0.118
O 0.149 0.250 0.228
O 0.704 0.415 0.918
O 0.965 0.068 0.316
O 0.383 0.744 0.763
O 0.807 0.381 0.131
O 0.026 0.945 0.690
O 0.766 0.904 0.401
O 0.176 0.604 0.848
O 0.184 0.881 0.896
O 0.659 0.125 0.622
O 0.109 0.567 0.062
O 0.726 0.773 0.752
O 0.839 0.879 0.885
O 0.330 0.110 0.599
O 0.641 0.714 0.956
O 0.052 0.458 0.455
O 0.470 0.058 0.804
O 0.693 0.625 0.371
O 0.459 0.531 0.032
O 0.852 0.297 0.538
O 0.824 0.582 0.580
O 0.363 0.744 0.258
O 0.788 0.224 0.749
O 0.397 0.452 0.442
O 0.473 0.562 0.587
O 0.999 0.780 0.281
O 0.283 0.399 0.649
O 0.725 0.106 0.102
O 0.126 0.737 0.488
O 0.362 0.276 0.019
O 0.106 0.215 0.728
O 0.529 0.944 0.188
O 0.500 0.229 0.227
O 0.997 0.436 0.950
O 0.388 0.904 0.381
K has 8 O at 2.57–3.07 Å; V has 4 O at 1.60–1.82 Å; Ag has 3 or 4 O at 2.25–2.68 Å; Au has 2 O at 1.96–2.02 Å.
By those neighbours, no two K share an anion; the V polyhedra share corners with one another and form chains; the Ag polyhedra share edges with one another and form isolated groups; no two Au share an anion. All the bonds between cations and anions together form a three-dimensional network.

A calculation below may use another cell or other axes, or relax the structure again.

## The vibrations under pressure: polymorph S420 of KV12Ag2Au9O36

The modes are from r²SCAN+rVV10, in our DFT code.

Pressure shortens bonds and usually raises their frequencies, and a mode that falls instead may point to a coming distortion. The elastic constants and the atoms' shifts under strain, from strained cells, gave the cell and the atoms for a small pressure of each sign. Each of those cells then had its force constants calculated as the relaxed one had, by displacements of 0.015 Å in r²SCAN+rVV10, in our DFT code.

### The squeezed cell

Its vectors, as rows in Å, are:

```
 8.6538   0.0055   0.0022
 4.3147   8.4030  -0.0001
 0.0607   4.8371  12.4511
```

It returned this stress in GPa, positive in tension:

```
-0.3848  -0.0012  -0.0020
-0.0012  -0.3789   0.0111
-0.0020   0.0111  -0.3759
```

So its pressure is +0.3806 GPa from the relaxed cell's -0.0008, at a volume -1.20% from it. The largest force left on an atom is 17.1 meV/Å. Its displaced cells returned these forces in eV/Å, with the shifts in Å:

```
at rest
O1 0.00117 0.00077 0.00001
O2 -0.00023 0.00043 0.00099
O3 -0.00571 0.00004 0.00003
O4 -0.00182 -0.00010 -0.00006
O5 -0.00414 0.00023 0.00094
O6 -0.00075 0.00174 -0.00133
O7 0.00219 -0.00026 0.00001
O8 0.00132 -0.00012 -0.00021
O9 -0.00217 -0.00042 0.00054
O10 -0.00041 -0.00610 -0.00652
O11 0.00089 -0.00086 -0.00067
O12 -0.00207 -0.00374 -0.00356
O13 0.00200 0.00199 0.00209
O14 -0.00155 -0.00086 -0.00005
O15 -0.00136 0.00788 0.00876
O16 -0.00055 0.00054 -0.00005
O17 0.00027 -0.00048 -0.00042
O18 -0.00027 -0.00020 -0.00013
O19 -0.00116 0.00162 -0.00185
O20 -0.00001 0.00114 0.00136
O21 0.00029 0.00061 -0.00128
O22 -0.00039 -0.00203 -0.00361
O23 0.00995 0.00464 0.00232
O24 -0.00279 -0.00104 -0.00045
O25 -0.00076 0.01255 0.01158
O26 -0.00725 -0.00316 -0.00172
O27 0.00034 0.00006 0.00021
O28 0.00301 0.00002 -0.00257
O29 -0.00270 -0.00039 0.00030
O30 0.00346 -0.00304 0.00046
O31 -0.00058 -0.00043 0.00037
O32 0.00815 -0.00115 -0.00135
O33 -0.00118 -0.00083 0.00231
O34 0.00050 -0.00281 -0.00311
O35 0.00342 0.00029 0.00154
O36 0.00412 -0.01203 -0.01054
K1 -0.00196 -0.00065 -0.00023
V1 -0.00093 -0.00218 -0.00147
V2 -0.00138 0.00275 -0.00099
V3 0.00319 0.00592 0.00736
V4 -0.00026 0.00240 0.00075
V5 -0.00146 -0.00105 -0.00193
V6 0.00572 -0.00088 0.00031
V7 -0.00098 0.00164 0.00369
V8 -0.01034 0.00649 0.00603
V9 0.00347 -0.01070 -0.00760
V10 -0.00047 -0.00659 -0.00769
V11 -0.00108 0.00237 0.00187
V12 0.00652 0.00383 0.00283
Ag1 0.00079 0.00172 -0.00151
Ag2 -0.00315 0.00330 0.00033
Au1 -0.00031 -0.00048 0.00110
Au2 -0.00004 0.00008 0.00034
Au3 -0.00042 0.00001 -0.00041
Au4 -0.00032 -0.00102 0.00055
Au5 -0.00068 0.00044 0.00044
Au6 0.00084 0.00044 0.00063
Au7 -0.00132 -0.00011 0.00042
Au8 -0.00069 -0.00299 0.00083
Au9 0.00201 0.00075 0.00003

O1 moved by 0.01500 0.00001 0.00000
O1 -0.06205 0.05696 0.04176
O2 -0.01664 0.01946 0.01858
O3 -0.00592 0.00042 0.00079
O4 0.00029 -0.00177 -0.00750
O5 -0.00275 -0.00008 0.00089
O6 0.00242 -0.00944 -0.00082
O7 0.00159 0.00033 -0.00059
O8 0.00223 -0.00029 -0.00040
O9 -0.00207 -0.00027 0.00056
O10 -0.00949 -0.00879 -0.00867
O11 0.00067 -0.00100 -0.00082
O12 -0.00204 -0.00304 -0.00275
O13 0.00190 0.00232 0.00232
O14 -0.00159 -0.00058 0.00022
O15 -0.00128 0.00785 0.00862
O16 -0.00138 -0.00062 0.00104
O17 0.00033 -0.00003 0.00005
O18 0.00018 -0.00056 0.00020
O19 -0.00041 0.00102 -0.00106
O20 0.00134 0.00059 0.00111
O21 0.00027 0.00058 -0.00137
O22 -0.00048 -0.00196 -0.00374
O23 0.01160 0.00159 0.00481
O24 -0.00288 -0.00103 -0.00045
O25 -0.00083 0.01258 0.01159
O26 -0.00750 -0.00324 -0.00186
O27 0.00064 0.00114 0.00005
O28 0.00331 0.00034 -0.00295
O29 0.00761 -0.00081 0.00073
O30 0.00263 -0.00206 -0.00071
O31 0.00137 -0.00079 0.00169
O32 0.00862 -0.00126 -0.00172
O33 0.00218 0.00066 0.00170
O34 -0.00048 -0.00327 -0.00350
O35 0.00492 0.00206 -0.00021
O36 0.00405 -0.01133 -0.00979
K1 -0.00215 -0.00057 -0.00036
V1 0.06264 -0.06680 -0.05619
V2 -0.00327 -0.00091 0.00202
V3 0.00162 0.00657 0.00820
V4 0.00027 0.00210 0.00103
V5 -0.00157 -0.00088 -0.00309
V6 0.00358 0.00180 -0.00453
V7 -0.00120 0.00195 0.00351
V8 -0.01390 0.00727 0.00302
V9 0.00391 -0.01142 -0.00697
V10 -0.00130 -0.00654 -0.00745
V11 -0.00786 0.00197 0.00238
V12 0.00406 0.00189 0.00197
Ag1 0.00072 0.00176 -0.00145
Ag2 -0.00317 0.00318 0.00059
Au1 -0.00038 -0.00068 0.00116
Au2 -0.00009 0.00028 0.00045
Au3 -0.00040 -0.00066 -0.00062
Au4 -0.00076 -0.00193 -0.00132
Au5 -0.00087 0.00106 0.00098
Au6 0.00113 0.00077 0.00087
Au7 0.00057 -0.00088 -0.00023
Au8 -0.00073 -0.00280 0.00148
Au9 0.01880 0.00778 0.00681

O1 moved by -0.01500 -0.00001 0.00000
O1 0.06295 -0.05522 -0.04167
O2 0.01573 -0.01840 -0.01643
O3 -0.00551 -0.00028 -0.00072
O4 -0.00374 0.00186 0.00723
O5 -0.00546 0.00050 0.00097
O6 -0.00374 0.01290 -0.00148
O7 0.00273 -0.00079 0.00053
O8 0.00044 0.00004 -0.00003
O9 -0.00231 -0.00061 0.00057
O10 0.00869 -0.00375 -0.00470
O11 0.00109 -0.00072 -0.00052
O12 -0.00211 -0.00442 -0.00433
O13 0.00210 0.00165 0.00185
O14 -0.00153 -0.00114 -0.00031
O15 -0.00144 0.00791 0.00888
O16 0.00028 0.00169 -0.00112
O17 0.00020 -0.00092 -0.00089
O18 -0.00073 0.00017 -0.00046
O19 -0.00190 0.00220 -0.00262
O20 -0.00133 0.00169 0.00162
O21 0.00032 0.00066 -0.00121
O22 -0.00030 -0.00211 -0.00350
O23 0.00828 0.00765 -0.00014
O24 -0.00269 -0.00105 -0.00046
O25 -0.00069 0.01252 0.01156
O26 -0.00700 -0.00308 -0.00160
O27 0.00003 -0.00099 0.00041
O28 0.00271 -0.00029 -0.00219
O29 -0.01329 0.00006 -0.00015
O30 0.00429 -0.00401 0.00160
O31 -0.00251 -0.00004 -0.00095
O32 0.00769 -0.00103 -0.00098
O33 -0.00447 -0.00235 0.00297
O34 0.00147 -0.00231 -0.00268
O35 0.00189 -0.00148 0.00330
O36 0.00418 -0.01270 -0.01125
K1 -0.00177 -0.00073 -0.00011
V1 -0.06272 0.06069 0.05177
V2 0.00043 0.00633 -0.00395
V3 0.00478 0.00538 0.00665
V4 -0.00076 0.00267 0.00051
V5 -0.00133 -0.00120 -0.00078
V6 0.00780 -0.00355 0.00504
V7 -0.00080 0.00133 0.00390
V8 -0.00681 0.00574 0.00893
V9 0.00305 -0.00999 -0.00821
V10 0.00035 -0.00664 -0.00790
V11 0.00569 0.00267 0.00128
V12 0.00901 0.00573 0.00364
Ag1 0.00086 0.00168 -0.00156
Ag2 -0.00313 0.00343 0.00008
Au1 -0.00025 -0.00027 0.00104
Au2 0.00002 -0.00012 0.00024
Au3 -0.00045 0.00067 -0.00022
Au4 0.00027 -0.00009 0.00242
Au5 -0.00050 -0.00014 -0.00012
Au6 0.00056 0.00011 0.00040
Au7 -0.00320 0.00066 0.00107
Au8 -0.00065 -0.00322 0.00024
Au9 -0.01480 -0.00494 -0.00542

O1 moved by 0.00685 0.01334 0.00000
O1 0.02477 -0.36986 -0.27331
O2 0.02399 0.02392 0.02011
O3 -0.00562 -0.00276 -0.00213
O4 -0.01842 -0.02553 0.01752
O5 -0.00606 0.00151 0.00169
O6 -0.02279 0.02520 -0.02360
O7 0.00333 -0.00152 0.00151
O8 0.00027 0.00022 0.00024
O9 -0.00094 0.00126 -0.00116
O10 -0.00225 -0.00642 0.00143
O11 0.00129 -0.00067 -0.00021
O12 -0.00164 -0.00372 -0.00552
O13 0.00192 0.00237 0.00269
O14 0.00031 0.00052 0.00105
O15 -0.00131 0.00897 0.01035
O16 0.00189 0.00451 -0.00309
O17 -0.00063 0.00070 0.00058
O18 0.00004 -0.00030 0.00063
O19 -0.00326 0.00362 -0.00396
O20 -0.00392 0.00274 0.00209
O21 -0.00038 0.00001 -0.00012
O22 -0.00024 -0.00157 -0.00268
O23 0.00352 0.00753 -0.00370
O24 -0.00267 -0.00081 0.00028
O25 -0.00054 0.01317 0.01175
O26 -0.00705 -0.00311 -0.00143
O27 0.00097 -0.00153 -0.00312
O28 0.00230 -0.00068 -0.00139
O29 0.00507 -0.00307 -0.00107
O30 0.00466 -0.00431 0.00206
O31 0.00083 -0.00217 0.00092
O32 0.00688 -0.00083 -0.00009
O33 -0.00109 -0.00082 0.00153
O34 0.00092 -0.00542 -0.00561
O35 0.00537 0.00118 -0.00292
O36 0.00526 -0.01479 -0.01209
K1 -0.00164 -0.00039 -0.00040
V1 -0.02804 0.25488 0.17870
V2 0.00276 0.01135 -0.00231
V3 0.00167 0.00060 0.00313
V4 -0.00092 0.00305 -0.00126
V5 -0.00401 -0.00379 -0.00174
V6 0.01417 -0.00551 0.01418
V7 0.00236 0.00015 0.00291
V8 -0.00525 0.00874 0.01127
V9 0.00291 -0.00994 -0.00896
V10 0.00073 -0.00699 -0.00973
V11 -0.00553 0.00854 0.00587
V12 0.00354 0.00382 0.00600
Ag1 0.00086 0.00173 -0.00184
Ag2 -0.00316 0.00346 -0.00045
Au1 -0.00048 -0.00021 0.00045
Au2 0.00001 0.00001 0.00021
Au3 -0.00048 -0.00119 -0.00049
Au4 -0.00342 -0.00378 -0.00166
Au5 -0.00097 0.00132 -0.00084
Au6 0.00084 -0.00033 0.00078
Au7 -0.00036 -0.00036 0.00058
Au8 -0.00081 -0.00191 0.00128
Au9 0.01042 0.08921 0.07512

O1 moved by -0.00685 -0.01334 0.00000
O1 -0.01869 0.36649 0.26883
O2 -0.02402 -0.02228 -0.01749
O3 -0.00579 0.00277 0.00216
O4 0.01441 0.02464 -0.01720
O5 -0.00214 -0.00110 0.00017
O6 0.02092 -0.02133 0.02058
O7 0.00098 0.00107 -0.00157
O8 0.00231 -0.00045 -0.00065
O9 -0.00350 -0.00222 0.00234
O10 0.00153 -0.00618 -0.01517
O11 0.00048 -0.00104 -0.00112
O12 -0.00250 -0.00377 -0.00159
O13 0.00209 0.00160 0.00150
O14 -0.00340 -0.00223 -0.00112
O15 -0.00140 0.00681 0.00718
O16 -0.00296 -0.00339 0.00297
O17 0.00115 -0.00161 -0.00140
O18 -0.00057 -0.00009 -0.00087
O19 0.00090 -0.00035 0.00022
O20 0.00382 -0.00043 0.00065
O21 0.00096 0.00122 -0.00244
O22 -0.00054 -0.00248 -0.00453
O23 0.01638 0.00175 0.00837
O24 -0.00291 -0.00126 -0.00117
O25 -0.00097 0.01194 0.01139
O26 -0.00745 -0.00321 -0.00202
O27 -0.00030 0.00161 0.00350
O28 0.00370 0.00071 -0.00372
O29 -0.01043 0.00232 0.00165
O30 0.00230 -0.00181 -0.00110
O31 -0.00201 0.00127 -0.00017
O32 0.00941 -0.00145 -0.00259
O33 -0.00130 -0.00083 0.00305
O34 0.00009 -0.00023 -0.00065
O35 0.00142 -0.00061 0.00600
O36 0.00297 -0.00928 -0.00903
K1 -0.00228 -0.00090 -0.00008
V1 0.02180 -0.25031 -0.17190
V2 -0.00543 -0.00565 0.00035
V3 0.00476 0.01135 0.01167
V4 0.00042 0.00169 0.00276
V5 0.00106 0.00167 -0.00214
V6 -0.00259 0.00377 -0.01337
V7 -0.00428 0.00310 0.00449
V8 -0.01534 0.00417 0.00092
V9 0.00403 -0.01143 -0.00626
V10 -0.00165 -0.00621 -0.00569
V11 0.00339 -0.00374 -0.00208
V12 0.00962 0.00398 -0.00042
Ag1 0.00071 0.00171 -0.00117
Ag2 -0.00314 0.00316 0.00110
Au1 -0.00016 -0.00073 0.00174
Au2 -0.00008 0.00015 0.00047
Au3 -0.00037 0.00120 -0.00032
Au4 0.00280 0.00161 0.00269
Au5 -0.00039 -0.00043 0.00170
Au6 0.00083 0.00120 0.00049
Au7 -0.00224 0.00013 0.00026
Au8 -0.00059 -0.00414 0.00038
Au9 -0.00581 -0.09192 -0.08055

O1 moved by 0.00007 0.00543 0.01398
O1 0.06359 -0.47007 -0.42686
O2 0.03889 0.01816 0.01318
O3 -0.00510 -0.00427 -0.00292
O4 -0.02576 -0.01644 0.03252
O5 -0.00731 0.00194 0.00218
O6 -0.02725 0.02485 -0.04305
O7 0.00463 -0.00295 0.00332
O8 -0.00188 0.00084 0.00069
O9 -0.00220 -0.00020 0.00006
O10 0.00280 0.00328 -0.00449
O11 0.00183 -0.00034 0.00039
O12 -0.00156 -0.00564 -0.00784
O13 0.00210 0.00206 0.00306
O14 0.00084 0.00053 0.00129
O15 -0.00140 0.01000 0.01156
O16 0.00258 0.00527 -0.00395
O17 -0.00103 0.00020 0.00112
O18 -0.00001 -0.00026 0.00089
O19 -0.00262 0.00298 -0.00307
O20 -0.00403 0.00285 0.00144
O21 -0.00091 -0.00066 0.00096
O22 0.00006 -0.00104 -0.00140
O23 0.00760 0.00236 -0.00101
O24 -0.00251 -0.00046 0.00097
O25 -0.00046 0.01337 0.01229
O26 -0.00669 -0.00304 -0.00088
O27 -0.00017 -0.00330 -0.00279
O28 0.00110 -0.00177 0.00039
O29 0.00193 -0.00333 -0.00286
O30 0.00613 -0.00614 0.00456
O31 -0.00198 -0.00045 -0.00160
O32 0.00513 -0.00006 0.00150
O33 -0.00033 0.00022 -0.00071
O34 0.00158 -0.00601 -0.00689
O35 -0.00168 -0.00562 0.00221
O36 0.00582 -0.01525 -0.01184
K1 -0.00137 -0.00050 -0.00061
V1 -0.07054 0.32824 0.29336
V2 0.00938 0.01849 -0.00897
V3 0.00231 0.00067 0.00000
V4 -0.00198 0.00368 -0.00339
V5 -0.00447 -0.00399 -0.00181
V6 0.01273 -0.00424 0.01830
V7 0.00289 0.00015 0.00070
V8 -0.00907 0.00864 0.01206
V9 0.00252 -0.00840 -0.01154
V10 0.00303 -0.00762 -0.01198
V11 -0.00324 0.00785 0.01057
V12 0.01163 0.00735 0.00836
Ag1 0.00078 0.00170 -0.00241
Ag2 -0.00312 0.00375 -0.00158
Au1 -0.00055 -0.00062 -0.00029
Au2 0.00007 -0.00048 -0.00011
Au3 0.00001 0.00018 0.00020
Au4 -0.00356 -0.00240 -0.00231
Au5 -0.00033 0.00162 0.00066
Au6 0.00062 -0.00054 0.00078
Au7 -0.00070 0.00041 0.00130
Au8 -0.00145 -0.00383 0.00152
Au9 0.00266 0.10828 0.12481

O1 moved by -0.00007 -0.00543 -0.01398
O1 -0.05522 0.45904 0.42261
O2 -0.03785 -0.01687 -0.01091
O3 -0.00630 0.00419 0.00287
O4 0.02137 0.01566 -0.03166
O5 -0.00087 -0.00153 -0.00033
O6 0.02471 -0.02055 0.03870
O7 -0.00032 0.00250 -0.00339
O8 0.00441 -0.00106 -0.00109
O9 -0.00226 -0.00075 0.00111
O10 -0.00364 -0.01635 -0.00915
O11 -0.00006 -0.00137 -0.00172
O12 -0.00258 -0.00188 0.00065
O13 0.00192 0.00190 0.00112
O14 -0.00391 -0.00224 -0.00137
O15 -0.00132 0.00580 0.00599
O16 -0.00357 -0.00403 0.00373
O17 0.00152 -0.00111 -0.00190
O18 -0.00054 -0.00011 -0.00114
O19 0.00020 0.00033 -0.00073
O20 0.00382 -0.00051 0.00132
O21 0.00149 0.00189 -0.00351
O22 -0.00083 -0.00300 -0.00579
O23 0.01213 0.00703 0.00554
O24 -0.00307 -0.00160 -0.00185
O25 -0.00104 0.01174 0.01085
O26 -0.00780 -0.00328 -0.00257
O27 0.00088 0.00331 0.00304
O28 0.00489 0.00179 -0.00548
O29 -0.00713 0.00253 0.00347
O30 0.00086 -0.00002 -0.00355
O31 0.00082 -0.00048 0.00235
O32 0.01112 -0.00221 -0.00417
O33 -0.00209 -0.00189 0.00529
O34 -0.00056 0.00030 0.00058
O35 0.00843 0.00613 0.00091
O36 0.00244 -0.00890 -0.00930
K1 -0.00253 -0.00079 0.00013
V1 0.06265 -0.30812 -0.28008
V2 -0.01187 -0.01244 0.00696
V3 0.00411 0.01122 0.01475
V4 0.00147 0.00106 0.00488
V5 0.00145 0.00181 -0.00201
V6 -0.00102 0.00242 -0.01713
V7 -0.00475 0.00306 0.00670
V8 -0.01136 0.00433 0.00032
V9 0.00440 -0.01293 -0.00369
V10 -0.00391 -0.00560 -0.00346
V11 0.00104 -0.00289 -0.00670
V12 0.00158 0.00051 -0.00272
Ag1 0.00079 0.00174 -0.00060
Ag2 -0.00317 0.00288 0.00221
Au1 -0.00009 -0.00031 0.00246
Au2 -0.00013 0.00063 0.00078
Au3 -0.00089 -0.00021 -0.00101
Au4 0.00289 0.00023 0.00317
Au5 -0.00103 -0.00078 0.00016
Au6 0.00104 0.00139 0.00047
Au7 -0.00190 -0.00065 -0.00047
Au8 0.00005 -0.00220 0.00014
Au9 0.00110 -0.11880 -0.13578

O2 moved by 0.01500 0.00001 0.00000
O1 -0.01467 0.03550 0.02708
O2 -0.38064 -0.11784 -0.07316
O3 -0.00594 0.00217 0.00297
O4 0.02047 0.02044 -0.03376
O5 -0.00548 0.00083 0.00219
O6 0.02483 -0.02666 0.02889
O7 0.00346 -0.00188 0.00167
O8 0.00489 -0.00091 -0.00135
O9 -0.00038 0.00129 -0.00183
O10 0.00099 -0.00311 -0.00341
O11 0.00099 -0.00104 -0.00040
O12 0.00024 -0.00217 -0.01268
O13 0.00175 0.00280 0.00337
O14 -0.00211 -0.00087 -0.00015
O15 -0.00090 0.00948 0.01175
O16 -0.00409 -0.00446 0.00476
O17 -0.01161 0.00300 0.00241
O18 0.00098 -0.00173 0.00171
O19 -0.00161 0.00225 -0.00263
O20 0.00441 0.00024 0.00067
O21 -0.00158 -0.00182 0.00122
O22 -0.00006 -0.00087 -0.00230
O23 0.00597 0.00370 -0.00009
O24 -0.00281 -0.00056 0.00046
O25 -0.00062 0.01458 0.01334
O26 -0.00754 -0.00317 -0.00140
O27 0.00145 0.00519 0.00208
O28 0.00288 0.00030 -0.00191
O29 0.00373 -0.00183 -0.00159
O30 0.00092 0.00072 -0.00334
O31 0.00163 -0.00007 -0.00493
O32 0.00707 -0.00096 -0.00036
O33 0.00054 -0.00417 0.00199
O34 0.01329 -0.00721 -0.00736
O35 -0.00142 -0.00094 0.00098
O36 0.00525 -0.01928 -0.01001
K1 -0.00250 -0.00091 -0.00062
V1 0.34979 0.11790 0.07478
V2 -0.01209 -0.01445 0.00871
V3 0.00155 0.00213 0.00331
V4 0.00022 0.00394 -0.00215
V5 0.00092 0.00075 -0.00649
V6 -0.00202 0.00641 -0.01865
V7 0.00423 0.00097 0.00146
V8 -0.00739 0.01281 0.00979
V9 0.00536 -0.01453 -0.00860
V10 -0.00049 -0.00777 -0.01141
V11 -0.01560 0.01400 0.01411
V12 0.00816 0.00455 0.01517
Ag1 0.00075 0.00200 -0.00287
Ag2 -0.00331 0.00304 -0.00002
Au1 -0.00052 0.00007 -0.00073
Au2 -0.00052 0.00036 0.00019
Au3 -0.00116 -0.00241 0.00000
Au4 0.01120 -0.02446 -0.02054
Au5 -0.00106 0.00008 0.00121
Au6 0.00140 -0.00081 -0.00010
Au7 -0.00233 -0.00054 0.00044
Au8 -0.00020 -0.00270 -0.00028
Au9 0.00135 -0.00139 -0.00158

O2 moved by -0.01500 -0.00001 0.00000
O1 0.01774 -0.03515 -0.02800
O2 0.40470 0.13172 0.08376
O3 -0.00548 -0.00211 -0.00297
O4 -0.02446 -0.02104 0.03443
O5 -0.00276 -0.00040 -0.00034
O6 -0.02676 0.03081 -0.03220
O7 0.00089 0.00141 -0.00170
O8 -0.00231 0.00068 0.00095
O9 -0.00399 -0.00215 0.00293
O10 -0.00185 -0.00915 -0.00971
O11 0.00079 -0.00066 -0.00094
O12 -0.00444 -0.00529 0.00563
O13 0.00225 0.00115 0.00077
O14 -0.00100 -0.00087 0.00005
O15 -0.00182 0.00625 0.00570
O16 0.00306 0.00563 -0.00494
O17 0.01198 -0.00391 -0.00318
O18 -0.00154 0.00137 -0.00200
O19 -0.00068 0.00095 -0.00104
O20 -0.00450 0.00206 0.00207
O21 0.00220 0.00307 -0.00384
O22 -0.00071 -0.00322 -0.00497
O23 0.01399 0.00560 0.00477
O24 -0.00276 -0.00154 -0.00139
O25 -0.00089 0.01051 0.00980
O26 -0.00695 -0.00315 -0.00205
O27 -0.00079 -0.00516 -0.00169
O28 0.00313 -0.00025 -0.00325
O29 -0.00920 0.00104 0.00218
O30 0.00605 -0.00688 0.00433
O31 -0.00282 -0.00077 0.00562
O32 0.00925 -0.00134 -0.00236
O33 -0.00293 0.00242 0.00270
O34 -0.01193 0.00158 0.00115
O35 0.00830 0.00154 0.00213
O36 0.00291 -0.00464 -0.01106
K1 -0.00142 -0.00039 0.00017
V1 -0.37773 -0.13424 -0.08526
V2 0.00949 0.02025 -0.01086
V3 0.00484 0.00976 0.01151
V4 -0.00075 0.00082 0.00372
V5 -0.00386 -0.00287 0.00271
V6 0.01356 -0.00829 0.01956
V7 -0.00643 0.00240 0.00604
V8 -0.01330 0.00005 0.00212
V9 0.00158 -0.00682 -0.00658
V10 -0.00045 -0.00538 -0.00388
V11 0.01355 -0.00919 -0.01033
V12 0.00495 0.00307 -0.00968
Ag1 0.00083 0.00144 -0.00012
Ag2 -0.00298 0.00357 0.00069
Au1 -0.00010 -0.00100 0.00293
Au2 0.00046 -0.00021 0.00049
Au3 0.00033 0.00245 -0.00081
Au4 -0.01051 0.02193 0.02108
Au5 -0.00029 0.00080 -0.00035
Au6 0.00026 0.00167 0.00134
Au7 -0.00029 0.00036 0.00042
Au8 -0.00119 -0.00330 0.00198
Au9 0.00279 0.00301 0.00177

O2 moved by 0.00685 0.01334 0.00000
O1 0.01042 0.03084 0.02314
O2 -0.28167 -0.22726 -0.13919
O3 -0.00592 0.00168 0.00230
O4 0.01978 0.01855 -0.03148
O5 -0.00522 0.00068 0.00203
O6 0.00870 -0.03221 0.02113
O7 0.00325 -0.00166 0.00139
O8 0.00404 -0.00054 -0.00168
O9 -0.00063 0.00084 -0.00149
O10 0.00067 -0.00358 -0.00389
O11 0.00088 -0.00107 -0.00052
O12 0.00130 -0.00296 -0.01543
O13 0.00181 0.00268 0.00315
O14 -0.00191 -0.00065 -0.00008
O15 -0.00093 0.00914 0.01156
O16 -0.00310 -0.00311 0.00376
O17 -0.00759 0.00031 0.00720
O18 0.00077 -0.00145 0.00142
O19 -0.00393 0.00457 -0.00515
O20 0.00314 0.00063 0.00106
O21 -0.00170 -0.00165 0.00107
O22 -0.00068 -0.00056 -0.00243
O23 0.00776 0.00492 0.00071
O24 -0.00283 -0.00061 0.00041
O25 -0.00033 0.01483 0.01334
O26 -0.00718 -0.00288 -0.00155
O27 0.00141 0.00560 0.00253
O28 0.00312 0.00026 -0.00170
O29 0.00199 -0.00099 -0.00048
O30 0.00143 0.00081 -0.00329
O31 0.00108 -0.00190 -0.00046
O32 0.00736 -0.00103 -0.00041
O33 -0.00207 -0.00139 0.00203
O34 0.00629 -0.00729 -0.00672
O35 -0.00077 -0.00062 0.00132
O36 0.00208 -0.01145 -0.01489
K1 -0.00235 -0.00088 -0.00070
V1 0.24675 0.13602 0.06830
V2 -0.01169 -0.01497 0.00827
V3 0.00181 0.00292 0.00396
V4 0.00037 0.00391 -0.00187
V5 0.00024 0.00029 -0.00558
V6 -0.00023 0.00374 -0.01449
V7 0.00999 -0.00115 0.00294
V8 -0.00555 0.00382 0.00947
V9 0.00407 -0.01484 -0.00843
V10 -0.00065 -0.00718 -0.01101
V11 -0.00594 0.00992 0.00700
V12 0.00702 0.00883 0.01256
Ag1 0.00078 0.00195 -0.00264
Ag2 -0.00334 0.00295 0.00001
Au1 0.00009 0.00087 0.00183
Au2 -0.00041 0.00040 0.00040
Au3 -0.00019 -0.00002 -0.00117
Au4 -0.00278 0.07789 0.06302
Au5 -0.00135 -0.00033 0.00079
Au6 0.00310 0.00038 0.00105
Au7 -0.00203 -0.00097 0.00030
Au8 -0.00027 -0.00277 -0.00024
Au9 0.00178 -0.00225 -0.00249

O2 moved by -0.00685 -0.01334 0.00000
O1 -0.00843 -0.03033 -0.02406
O2 0.29843 0.22774 0.14113
O3 -0.00549 -0.00165 -0.00230
O4 -0.02385 -0.01913 0.03196
O5 -0.00303 -0.00024 -0.00017
O6 -0.01032 0.03669 -0.02438
O7 0.00111 0.00116 -0.00140
O8 -0.00147 0.00032 0.00129
O9 -0.00373 -0.00169 0.00258
O10 -0.00149 -0.00866 -0.00921
O11 0.00089 -0.00065 -0.00082
O12 -0.00542 -0.00446 0.00820
O13 0.00219 0.00128 0.00100
O14 -0.00119 -0.00108 -0.00002
O15 -0.00179 0.00660 0.00593
O16 0.00207 0.00429 -0.00395
O17 0.00785 -0.00100 -0.00746
O18 -0.00133 0.00108 -0.00169
O19 0.00157 -0.00129 0.00137
O20 -0.00324 0.00167 0.00167
O21 0.00227 0.00284 -0.00362
O22 -0.00010 -0.00347 -0.00479
O23 0.01218 0.00439 0.00396
O24 -0.00275 -0.00148 -0.00133
O25 -0.00117 0.01026 0.00980
O26 -0.00730 -0.00343 -0.00190
O27 -0.00074 -0.00555 -0.00217
O28 0.00290 -0.00022 -0.00343
O29 -0.00748 0.00023 0.00108
O30 0.00556 -0.00696 0.00429
O31 -0.00230 0.00102 0.00129
O32 0.00895 -0.00127 -0.00230
O33 -0.00034 -0.00025 0.00260
O34 -0.00530 0.00165 0.00052
O35 0.00764 0.00121 0.00181
O36 0.00614 -0.01252 -0.00614
K1 -0.00156 -0.00042 0.00023
V1 -0.26506 -0.14448 -0.07566
V2 0.00908 0.02077 -0.01041
V3 0.00458 0.00895 0.01082
V4 -0.00088 0.00089 0.00338
V5 -0.00319 -0.00241 0.00179
V6 0.01180 -0.00558 0.01543
V7 -0.01187 0.00444 0.00455
V8 -0.01509 0.00895 0.00257
V9 0.00284 -0.00649 -0.00677
V10 -0.00030 -0.00597 -0.00433
V11 0.00406 -0.00526 -0.00336
V12 0.00608 -0.00106 -0.00707
Ag1 0.00080 0.00148 -0.00036
Ag2 -0.00296 0.00365 0.00065
Au1 -0.00073 -0.00177 0.00036
Au2 0.00035 -0.00024 0.00028
Au3 -0.00067 0.00004 0.00036
Au4 0.00220 -0.07570 -0.05723
Au5 -0.00001 0.00120 0.00008
Au6 -0.00146 0.00049 0.00022
Au7 -0.00059 0.00077 0.00055
Au8 -0.00112 -0.00323 0.00192
Au9 0.00223 0.00387 0.00267

O2 moved by 0.00007 0.00543 0.01398
O1 0.02391 0.01777 0.01205
O2 -0.11935 -0.18398 -0.19041
O3 -0.00559 0.00103 0.00116
O4 0.00056 0.00589 -0.02510
O5 -0.00529 0.00061 0.00209
O6 0.01307 -0.01273 0.01286
O7 0.00323 -0.00179 0.00152
O8 0.00281 -0.00012 -0.00098
O9 -0.00293 -0.00124 0.00200
O10 0.00015 -0.00498 -0.00500
O11 0.00100 -0.00098 -0.00039
O12 -0.00352 -0.00883 -0.00337
O13 0.00201 0.00250 0.00332
O14 -0.00129 -0.00080 0.00041
O15 -0.00091 0.00961 0.01210
O16 -0.00230 -0.00254 0.00302
O17 -0.00279 0.00694 -0.00002
O18 0.00092 -0.00150 0.00160
O19 -0.00276 0.00317 -0.00380
O20 0.00198 0.00015 0.00122
O21 -0.00168 -0.00175 0.00113
O22 -0.00089 -0.00108 -0.00207
O23 0.00794 0.00423 0.00115
O24 -0.00286 -0.00052 0.00054
O25 -0.00030 0.01416 0.01285
O26 -0.00729 -0.00311 -0.00136
O27 0.00084 0.00285 0.00092
O28 0.00290 0.00002 -0.00131
O29 -0.00018 -0.00004 0.00004
O30 0.00270 -0.00094 -0.00120
O31 -0.00387 0.00054 0.00168
O32 0.00706 -0.00064 -0.00024
O33 -0.00038 0.00220 -0.00052
O34 0.00048 -0.00560 -0.00666
O35 0.00160 -0.00027 0.00457
O36 0.00535 -0.01836 -0.01241
K1 -0.00199 -0.00094 -0.00101
V1 0.08404 0.06269 0.06688
V2 -0.00675 -0.00620 0.00370
V3 0.00343 0.00573 0.00411
V4 0.00021 0.00382 -0.00213
V5 -0.00098 0.00038 -0.00556
V6 0.00067 0.00322 -0.01026
V7 0.00993 0.00055 0.00133
V8 -0.00966 0.00652 0.01306
V9 0.00343 -0.01283 -0.00892
V10 -0.00017 -0.00744 -0.01168
V11 0.00174 0.00154 0.00595
V12 0.01076 0.00691 -0.00295
Ag1 0.00075 0.00196 -0.00281
Ag2 -0.00337 0.00295 -0.00050
Au1 0.00060 -0.00123 0.00372
Au2 -0.00039 0.00025 0.00024
Au3 0.00015 0.00214 -0.00003
Au4 -0.00902 0.11452 0.12498
Au5 -0.00090 0.00043 0.00101
Au6 0.00397 0.00138 0.00185
Au7 -0.00159 -0.00086 0.00026
Au8 -0.00078 -0.00384 -0.00048
Au9 0.00160 -0.00149 -0.00216

O2 moved by -0.00007 -0.00543 -0.01398
O1 -0.02227 -0.01695 -0.01231
O2 0.12022 0.17498 0.18256
O3 -0.00583 -0.00096 -0.00111
O4 -0.00434 -0.00630 0.02550
O5 -0.00297 -0.00016 -0.00022
O6 -0.01467 0.01622 -0.01554
O7 0.00114 0.00127 -0.00151
O8 -0.00020 -0.00011 0.00057
O9 -0.00142 0.00041 -0.00091
O10 -0.00096 -0.00723 -0.00807
O11 0.00077 -0.00073 -0.00095
O12 -0.00060 0.00141 -0.00374
O13 0.00199 0.00147 0.00085
O14 -0.00181 -0.00092 -0.00050
O15 -0.00180 0.00615 0.00542
O16 0.00122 0.00364 -0.00313
O17 0.00316 -0.00724 -0.00039
O18 -0.00147 0.00111 -0.00185
O19 0.00040 0.00010 0.00005
O20 -0.00203 0.00214 0.00151
O21 0.00223 0.00291 -0.00365
O22 0.00009 -0.00295 -0.00512
O23 0.01197 0.00506 0.00349
O24 -0.00271 -0.00157 -0.00144
O25 -0.00120 0.01096 0.01031
O26 -0.00720 -0.00320 -0.00209
O27 -0.00016 -0.00276 -0.00054
O28 0.00311 0.00001 -0.00380
O29 -0.00525 -0.00072 0.00056
O30 0.00427 -0.00519 0.00217
O31 0.00276 -0.00143 -0.00100
O32 0.00925 -0.00166 -0.00246
O33 -0.00198 -0.00389 0.00514
O34 0.00050 -0.00002 0.00044
O35 0.00526 0.00086 -0.00152
O36 0.00287 -0.00569 -0.00869
K1 -0.00193 -0.00036 0.00054
V1 -0.08676 -0.06684 -0.06914
V2 0.00407 0.01189 -0.00575
V3 0.00294 0.00611 0.01061
V4 -0.00071 0.00100 0.00361
V5 -0.00194 -0.00247 0.00170
V6 0.01080 -0.00498 0.01089
V7 -0.01167 0.00277 0.00606
V8 -0.01098 0.00638 -0.00100
V9 0.00349 -0.00854 -0.00630
V10 -0.00078 -0.00571 -0.00370
V11 -0.00387 0.00318 -0.00227
V12 0.00224 0.00068 0.00861
Ag1 0.00083 0.00147 -0.00021
Ag2 -0.00293 0.00365 0.00115
Au1 -0.00123 0.00028 -0.00147
Au2 0.00032 -0.00009 0.00044
Au3 -0.00101 -0.00212 -0.00078
Au4 0.00873 -0.10682 -0.11535
Au5 -0.00046 0.00045 -0.00013
Au6 -0.00228 -0.00051 -0.00060
Au7 -0.00105 0.00065 0.00059
Au8 -0.00060 -0.00215 0.00215
Au9 0.00245 0.00305 0.00229

O3 moved by 0.01500 0.00001 0.00000
O1 0.00096 0.00099 0.00059
O2 -0.00047 0.00030 0.00117
O3 -0.09134 -0.01005 -0.01411
O4 -0.00220 -0.00045 0.00030
O5 -0.00116 -0.00339 0.00268
O6 -0.00458 0.00843 -0.00199
O7 0.00233 -0.00031 0.00023
O8 0.00116 -0.00007 -0.00022
O9 0.00040 0.00127 -0.00305
O10 -0.00064 -0.00661 -0.00713
O11 0.00121 -0.00070 -0.00059
O12 -0.00270 -0.00126 -0.00127
O13 0.00174 0.00289 0.00241
O14 -0.00128 -0.00032 0.00007
O15 -0.00130 0.00731 0.00816
O16 -0.00405 0.00175 0.00625
O17 0.00029 -0.00044 -0.00041
O18 0.00030 -0.00019 0.00005
O19 -0.00128 0.00169 -0.00195
O20 -0.00881 -0.02208 -0.02077
O21 -0.00007 0.00030 -0.00099
O22 -0.00047 -0.00225 -0.00392
O23 0.00972 0.00388 0.00165
O24 -0.00365 -0.00026 0.00020
O25 -0.00074 0.01262 0.01162
O26 -0.00685 -0.00304 -0.00103
O27 0.00031 0.00011 0.00021
O28 0.00456 0.00112 -0.00254
O29 -0.00015 0.00117 -0.00242
O30 0.00365 -0.00326 0.00064
O31 0.00234 -0.00399 0.00249
O32 0.00933 -0.00248 -0.00256
O33 -0.00085 -0.00049 0.00208
O34 0.00046 -0.00309 -0.00316
O35 0.03372 0.00545 0.00695
O36 0.00412 -0.01216 -0.01067
K1 0.01600 0.00759 0.01083
V1 0.00018 -0.00170 -0.00276
V2 -0.00115 0.00288 -0.00127
V3 -0.00048 0.00706 0.00895
V4 0.00000 0.00196 -0.00007
V5 -0.00117 -0.00249 -0.00143
V6 0.06404 0.01223 0.01349
V7 -0.00068 0.00193 0.00392
V8 -0.00994 0.00656 0.00639
V9 0.00270 -0.01085 -0.00810
V10 -0.00315 -0.00566 -0.00582
V11 -0.00481 0.00352 0.00177
V12 -0.00231 0.00176 0.00133
Ag1 0.00160 0.00189 -0.00167
Ag2 -0.00335 0.00315 0.00069
Au1 -0.00036 -0.00044 0.00122
Au2 -0.00005 0.00000 0.00034
Au3 -0.00045 -0.00037 -0.00069
Au4 -0.00033 -0.00108 0.00043
Au5 -0.00167 0.00217 0.00225
Au6 0.00080 0.00043 0.00062
Au7 -0.00125 -0.00103 0.00019
Au8 -0.00024 -0.00304 0.00021
Au9 0.00204 0.00115 0.00019

O3 moved by -0.01500 -0.00001 0.00000
O1 0.00137 0.00059 -0.00053
O2 -0.00002 0.00054 0.00081
O3 0.08024 0.01392 0.01791
O4 -0.00141 0.00029 -0.00046
O5 -0.00712 0.00388 -0.00082
O6 0.00276 -0.00469 -0.00101
O7 0.00203 -0.00021 -0.00023
O8 0.00149 -0.00017 -0.00021
O9 -0.00471 -0.00205 0.00410
O10 -0.00016 -0.00557 -0.00589
O11 0.00056 -0.00102 -0.00074
O12 -0.00145 -0.00614 -0.00578
O13 0.00226 0.00112 0.00181
O14 -0.00186 -0.00141 -0.00017
O15 -0.00142 0.00844 0.00933
O16 0.00264 -0.00097 -0.00604
O17 0.00026 -0.00051 -0.00045
O18 -0.00080 -0.00028 -0.00026
O19 -0.00105 0.00155 -0.00175
O20 0.00868 0.02477 0.02388
O21 0.00065 0.00093 -0.00158
O22 -0.00031 -0.00181 -0.00331
O23 0.01017 0.00543 0.00301
O24 -0.00191 -0.00184 -0.00112
O25 -0.00078 0.01247 0.01152
O26 -0.00765 -0.00327 -0.00244
O27 0.00037 0.00001 0.00022
O28 0.00145 -0.00108 -0.00265
O29 -0.00524 -0.00195 0.00304
O30 0.00326 -0.00281 0.00025
O31 -0.00346 0.00308 -0.00168
O32 0.00698 0.00016 -0.00015
O33 -0.00152 -0.00120 0.00255
O34 0.00055 -0.00251 -0.00305
O35 -0.02590 -0.00466 -0.00363
O36 0.00412 -0.01190 -0.01040
K1 -0.02086 -0.00944 -0.01206
V1 -0.00192 -0.00281 -0.00009
V2 -0.00162 0.00260 -0.00069
V3 0.00684 0.00472 0.00575
V4 -0.00051 0.00285 0.00160
V5 -0.00165 0.00050 -0.00261
V6 -0.05253 -0.01760 -0.01623
V7 -0.00128 0.00134 0.00349
V8 -0.01073 0.00643 0.00569
V9 0.00425 -0.01056 -0.00705
V10 0.00218 -0.00743 -0.00953
V11 0.00263 0.00122 0.00191
V12 0.01530 0.00581 0.00425
Ag1 -0.00003 0.00153 -0.00134
Ag2 -0.00295 0.00345 -0.00003
Au1 -0.00027 -0.00051 0.00099
Au2 -0.00002 0.00016 0.00035
Au3 -0.00039 0.00039 -0.00015
Au4 -0.00030 -0.00095 0.00067
Au5 0.00036 -0.00139 -0.00147
Au6 0.00088 0.00044 0.00064
Au7 -0.00138 0.00083 0.00065
Au8 -0.00109 -0.00304 0.00135
Au9 0.00199 0.00033 -0.00013

O3 moved by 0.00685 0.01334 0.00000
O1 0.00139 -0.00207 -0.00264
O2 0.00158 0.00106 0.00175
O3 -0.05365 -0.33905 -0.28800
O4 -0.00384 -0.00217 0.00236
O5 -0.00447 -0.00120 -0.00019
O6 0.01657 -0.02011 0.02443
O7 0.00139 0.00129 -0.00092
O8 0.00076 0.00003 -0.00001
O9 -0.00198 -0.00184 -0.00127
O10 -0.00110 -0.00619 -0.00829
O11 0.00266 -0.00005 -0.00009
O12 -0.00351 -0.00498 -0.00474
O13 0.00192 -0.00038 -0.00008
O14 0.00207 0.00077 0.00096
O15 -0.00134 0.00863 0.00953
O16 0.01440 0.02863 -0.00974
O17 -0.00019 -0.00023 0.00010
O18 -0.00232 0.00405 -0.00264
O19 -0.00058 0.00108 -0.00081
O20 -0.03686 -0.00362 -0.00210
O21 -0.00105 -0.00082 0.00059
O22 -0.00048 -0.00194 -0.00311
O23 0.01094 0.00508 0.00230
O24 -0.00353 0.00515 0.00514
O25 -0.00091 0.01348 0.01294
O26 -0.00621 -0.00305 -0.00018
O27 -0.00004 0.00032 0.00017
O28 0.00370 0.00060 -0.00013
O29 0.00466 0.00197 -0.00665
O30 0.00423 -0.00403 0.00167
O31 0.00054 -0.00306 0.00017
O32 0.00704 -0.00056 -0.00100
O33 0.00079 0.00139 0.00043
O34 -0.00014 -0.00570 -0.00469
O35 0.01358 -0.00235 0.00138
O36 0.00401 -0.01173 -0.01001
K1 0.00994 0.00474 0.00694
V1 -0.00632 0.00835 -0.00549
V2 -0.00010 0.00428 -0.00261
V3 0.00357 0.00727 0.01067
V4 -0.00045 -0.00193 -0.00382
V5 -0.01066 -0.00830 0.01139
V6 0.04184 0.32887 0.26421
V7 -0.00009 0.00231 0.00177
V8 -0.01281 0.00500 0.00570
V9 0.00253 -0.01047 -0.01076
V10 0.00064 -0.01006 -0.00780
V11 -0.00812 0.00545 0.00616
V12 0.00713 0.00861 0.00604
Ag1 0.00152 0.00300 -0.00280
Ag2 -0.00344 0.00380 0.00020
Au1 -0.00028 -0.00054 0.00065
Au2 -0.00010 -0.00019 -0.00005
Au3 -0.00025 -0.00055 -0.00016
Au4 -0.00042 -0.00125 0.00020
Au5 -0.00094 -0.00048 0.00163
Au6 0.00084 0.00049 0.00045
Au7 -0.00206 -0.00280 0.00039
Au8 0.00534 -0.00381 0.00017
Au9 0.00264 -0.00020 0.00029

O3 moved by -0.00685 -0.01334 0.00000
O1 0.00095 0.00359 0.00265
O2 -0.00202 -0.00020 0.00024
O3 0.04537 0.32782 0.27242
O4 0.00018 0.00196 -0.00247
O5 -0.00372 0.00158 0.00210
O6 -0.01786 0.02327 -0.02693
O7 0.00301 -0.00185 0.00096
O8 0.00188 -0.00028 -0.00041
O9 -0.00238 0.00102 0.00235
O10 0.00028 -0.00602 -0.00478
O11 -0.00089 -0.00167 -0.00124
O12 -0.00064 -0.00253 -0.00240
O13 0.00205 0.00426 0.00423
O14 -0.00519 -0.00252 -0.00107
O15 -0.00139 0.00713 0.00798
O16 -0.01540 -0.02710 0.00981
O17 0.00074 -0.00072 -0.00094
O18 0.00177 -0.00444 0.00238
O19 -0.00174 0.00215 -0.00287
O20 0.03626 0.00567 0.00444
O21 0.00163 0.00205 -0.00315
O22 -0.00030 -0.00211 -0.00411
O23 0.00896 0.00423 0.00235
O24 -0.00204 -0.00728 -0.00611
O25 -0.00061 0.01162 0.01021
O26 -0.00829 -0.00326 -0.00328
O27 0.00072 -0.00020 0.00026
O28 0.00230 -0.00057 -0.00502
O29 -0.01012 -0.00273 0.00737
O30 0.00270 -0.00205 -0.00075
O31 -0.00176 0.00224 0.00053
O32 0.00925 -0.00173 -0.00169
O33 -0.00316 -0.00308 0.00420
O34 0.00114 0.00009 -0.00151
O35 -0.00677 0.00286 0.00170
O36 0.00423 -0.01233 -0.01106
K1 -0.01461 -0.00625 -0.00795
V1 0.00446 -0.01268 0.00257
V2 -0.00265 0.00124 0.00062
V3 0.00272 0.00462 0.00409
V4 -0.00009 0.00677 0.00535
V5 0.00774 0.00631 -0.01509
V6 -0.03252 -0.31880 -0.24751
V7 -0.00188 0.00096 0.00560
V8 -0.00786 0.00799 0.00635
V9 0.00442 -0.01093 -0.00442
V10 -0.00155 -0.00310 -0.00758
V11 0.00600 -0.00073 -0.00240
V12 0.00606 -0.00094 -0.00032
Ag1 0.00006 0.00043 -0.00027
Ag2 -0.00286 0.00280 0.00045
Au1 -0.00035 -0.00042 0.00154
Au2 0.00003 0.00035 0.00073
Au3 -0.00058 0.00058 -0.00068
Au4 -0.00021 -0.00079 0.00089
Au5 -0.00042 0.00125 -0.00079
Au6 0.00084 0.00039 0.00080
Au7 -0.00055 0.00263 0.00041
Au8 -0.00673 -0.00225 0.00147
Au9 0.00138 0.00169 -0.00022

O3 moved by 0.00007 0.00543 0.01398
O1 0.00200 -0.00307 -0.00310
O2 0.00335 0.00170 0.00201
O3 -0.02480 -0.43606 -0.42663
O4 -0.00491 -0.00348 0.00407
O5 0.00347 -0.00778 0.00204
O6 0.02165 -0.01607 0.03529
O7 0.00242 0.00039 0.00019
O8 0.00035 0.00018 0.00055
O9 -0.00148 -0.00145 -0.00183
O10 -0.00175 -0.00855 -0.01134
O11 0.00343 0.00025 0.00034
O12 -0.00372 -0.00708 -0.00718
O13 0.00156 -0.00391 -0.00235
O14 0.00146 0.00038 0.00012
O15 -0.00140 0.00910 0.01041
O16 0.02612 0.03575 -0.03520
O17 -0.00082 0.00000 0.00066
O18 -0.00335 0.00549 -0.00348
O19 0.00041 0.00011 0.00075
O20 -0.04597 0.01072 0.00926
O21 -0.00170 -0.00160 0.00175
O22 -0.00075 -0.00114 -0.00190
O23 0.01161 0.00526 0.00338
O24 -0.00339 0.00735 0.00633
O25 -0.00109 0.01416 0.01398
O26 -0.00521 -0.00274 0.00086
O27 -0.00010 0.00053 0.00071
O28 0.00312 -0.00002 0.00089
O29 -0.00254 -0.00248 -0.00060
O30 0.00495 -0.00493 0.00292
O31 -0.00281 -0.00024 -0.00372
O32 0.00588 0.00031 -0.00023
O33 -0.00039 -0.00001 0.00167
O34 -0.00004 -0.00513 -0.00382
O35 -0.00076 -0.00418 -0.00478
O36 0.00380 -0.01109 -0.00892
K1 0.00663 0.00314 0.00470
V1 -0.01221 0.01360 -0.00970
V2 0.00050 0.00528 -0.00484
V3 -0.00173 0.01174 0.01385
V4 -0.00121 -0.00221 -0.00581
V5 -0.01037 -0.00696 0.01633
V6 0.02118 0.40513 0.41041
V7 0.00035 0.00226 -0.00078
V8 -0.01356 0.00507 0.00307
V9 0.00177 -0.01044 -0.01303
V10 0.00250 -0.01139 -0.00944
V11 -0.00081 0.00455 0.00569
V12 0.01336 0.00949 0.01164
Ag1 0.00171 0.00385 -0.00698
Ag2 -0.00322 0.00380 -0.00033
Au1 -0.00029 -0.00052 -0.00011
Au2 -0.00009 -0.00039 -0.00053
Au3 -0.00027 -0.00030 -0.00001
Au4 -0.00046 -0.00151 -0.00019
Au5 -0.00047 -0.00004 -0.00093
Au6 0.00096 0.00027 -0.00017
Au7 -0.00230 -0.00153 0.00169
Au8 0.00731 -0.00453 0.00129
Au9 0.00213 0.00095 0.00107

O3 moved by -0.00007 -0.00543 -0.01398
O1 0.00034 0.00453 0.00303
O2 -0.00374 -0.00083 -0.00001
O3 0.01377 0.40379 0.40195
O4 0.00125 0.00326 -0.00417
O5 -0.01169 0.00819 -0.00009
O6 -0.02279 0.01927 -0.03729
O7 0.00198 -0.00094 -0.00015
O8 0.00229 -0.00042 -0.00098
O9 -0.00289 0.00059 0.00295
O10 0.00093 -0.00365 -0.00172
O11 -0.00165 -0.00196 -0.00168
O12 -0.00043 -0.00045 0.00001
O13 0.00244 0.00782 0.00647
O14 -0.00449 -0.00207 -0.00018
O15 -0.00132 0.00665 0.00709
O16 -0.02668 -0.03413 0.03421
O17 0.00138 -0.00095 -0.00151
O18 0.00278 -0.00585 0.00321
O19 -0.00274 0.00314 -0.00446
O20 0.04489 -0.00852 -0.00658
O21 0.00228 0.00282 -0.00432
O22 -0.00001 -0.00294 -0.00534
O23 0.00831 0.00404 0.00129
O24 -0.00221 -0.00952 -0.00730
O25 -0.00042 0.01094 0.00916
O26 -0.00930 -0.00358 -0.00432
O27 0.00077 -0.00042 -0.00029
O28 0.00289 0.00008 -0.00603
O29 -0.00272 0.00176 0.00109
O30 0.00197 -0.00115 -0.00201
O31 0.00166 -0.00064 0.00446
O32 0.01041 -0.00261 -0.00247
O33 -0.00191 -0.00160 0.00289
O34 0.00103 -0.00054 -0.00243
O35 0.00717 0.00475 0.00786
O36 0.00444 -0.01297 -0.01215
K1 -0.01125 -0.00474 -0.00550
V1 0.01021 -0.01771 0.00678
V2 -0.00324 0.00025 0.00287
V3 0.00802 0.00020 0.00087
V4 0.00068 0.00706 0.00733
V5 0.00733 0.00488 -0.02004
V6 -0.00862 -0.37446 -0.38442
V7 -0.00231 0.00101 0.00818
V8 -0.00714 0.00788 0.00904
V9 0.00519 -0.01096 -0.00215
V10 -0.00341 -0.00178 -0.00591
V11 -0.00151 0.00022 -0.00183
V12 -0.00017 -0.00171 -0.00592
Ag1 -0.00012 -0.00048 0.00404
Ag2 -0.00309 0.00280 0.00098
Au1 -0.00033 -0.00043 0.00231
Au2 0.00002 0.00056 0.00122
Au3 -0.00056 0.00031 -0.00082
Au4 -0.00018 -0.00053 0.00127
Au5 -0.00094 0.00086 0.00169
Au6 0.00072 0.00061 0.00142
Au7 -0.00035 0.00126 -0.00089
Au8 -0.00885 -0.00148 0.00029
Au9 0.00192 0.00051 -0.00102

O4 moved by 0.01500 0.00001 0.00000
O1 0.00320 -0.01892 -0.01785
O2 0.02243 0.01359 -0.00174
O3 -0.00611 -0.00203 -0.00249
O4 -0.16946 -0.12734 0.13885
O5 -0.00329 -0.00030 -0.00010
O6 -0.02650 0.02116 -0.01714
O7 0.00000 0.00175 -0.00283
O8 0.02399 0.00310 -0.01200
O9 -0.00225 -0.00034 -0.00062
O10 -0.00126 -0.00786 -0.00905
O11 -0.00109 -0.00244 -0.00275
O12 -0.00188 -0.00255 -0.00440
O13 0.00248 0.00108 -0.00003
O14 -0.00147 -0.00055 -0.00029
O15 -0.00084 0.00736 0.00821
O16 0.00243 0.00493 -0.00414
O17 0.00039 0.00220 0.00003
O18 -0.00095 0.00093 -0.00165
O19 0.00172 0.00059 0.00074
O20 -0.00345 0.00166 0.00150
O21 -0.00056 0.00008 -0.00051
O22 0.00025 0.00040 -0.00340
O23 0.01043 0.00369 0.00395
O24 -0.00298 -0.00186 -0.00186
O25 -0.00126 0.01543 0.01435
O26 -0.00956 -0.00327 -0.00316
O27 -0.00056 0.02450 0.02018
O28 0.00568 0.00364 -0.00625
O29 -0.00164 -0.00120 0.00322
O30 -0.02024 0.00912 -0.02219
O31 0.00111 -0.00152 0.00096
O32 0.00917 -0.00152 -0.00244
O33 0.00119 -0.00059 0.00260
O34 0.00265 -0.00326 -0.00092
O35 0.00594 0.00106 0.00017
O36 0.00920 -0.01483 -0.00870
K1 -0.00173 -0.00017 0.00088
V1 0.07231 0.01834 -0.06936
V2 0.08402 0.07219 -0.03788
V3 0.00464 0.00706 0.01265
V4 0.00411 0.00264 0.00305
V5 -0.00336 -0.00248 0.00310
V6 0.01264 -0.00623 0.01523
V7 -0.00097 -0.00181 0.00129
V8 -0.01736 0.01033 0.00394
V9 0.01044 -0.02471 -0.00247
V10 -0.00286 -0.00875 -0.00469
V11 -0.00709 0.00336 -0.00227
V12 0.00381 0.00235 0.00468
Ag1 0.00041 0.00218 -0.00092
Ag2 -0.00381 0.00301 0.00307
Au1 -0.00148 -0.00089 -0.00068
Au2 -0.00001 0.00308 0.00152
Au3 -0.00046 -0.00295 -0.00174
Au4 -0.00069 -0.00384 -0.00189
Au5 -0.00041 0.00117 0.00019
Au6 0.00027 0.00103 -0.00028
Au7 -0.00055 -0.00036 0.00002
Au8 -0.00087 -0.00275 0.00223
Au9 0.00208 0.00231 0.00210

O4 moved by -0.01500 -0.00001 0.00000
O1 -0.00086 0.02008 0.01758
O2 -0.02249 -0.01241 0.00333
O3 -0.00532 0.00209 0.00252
O4 0.16602 0.12987 -0.13755
O5 -0.00498 0.00075 0.00198
O6 0.02460 -0.01741 0.01443
O7 0.00436 -0.00225 0.00282
O8 -0.02177 -0.00378 0.01196
O9 -0.00209 -0.00048 0.00170
O10 0.00045 -0.00434 -0.00401
O11 0.00286 0.00072 0.00141
O12 -0.00226 -0.00494 -0.00274
O13 0.00152 0.00289 0.00419
O14 -0.00164 -0.00117 0.00020
O15 -0.00188 0.00840 0.00929
O16 -0.00351 -0.00381 0.00402
O17 0.00015 -0.00315 -0.00086
O18 0.00041 -0.00132 0.00140
O19 -0.00405 0.00264 -0.00444
O20 0.00340 0.00063 0.00122
O21 0.00113 0.00112 -0.00204
O22 -0.00104 -0.00447 -0.00382
O23 0.00945 0.00559 0.00070
O24 -0.00259 -0.00023 0.00095
O25 -0.00024 0.00965 0.00878
O26 -0.00491 -0.00305 -0.00028
O27 0.00131 -0.02473 -0.02017
O28 0.00032 -0.00360 0.00112
O29 -0.00373 0.00043 -0.00262
O30 0.02749 -0.01517 0.02333
O31 -0.00225 0.00064 -0.00021
O32 0.00713 -0.00078 -0.00026
O33 -0.00354 -0.00108 0.00202
O34 -0.00164 -0.00237 -0.00529
O35 0.00091 -0.00048 0.00291
O36 -0.00092 -0.00924 -0.01234
K1 -0.00219 -0.00113 -0.00135
V1 -0.07294 -0.02147 0.06336
V2 -0.08825 -0.07012 0.03798
V3 0.00173 0.00477 0.00209
V4 -0.00463 0.00216 -0.00152
V5 0.00044 0.00038 -0.00694
V6 -0.00115 0.00445 -0.01451
V7 -0.00097 0.00513 0.00608
V8 -0.00328 0.00266 0.00811
V9 -0.00352 0.00339 -0.01273
V10 0.00191 -0.00441 -0.01068
V11 0.00487 0.00139 0.00602
V12 0.00921 0.00531 0.00102
Ag1 0.00117 0.00125 -0.00209
Ag2 -0.00249 0.00359 -0.00242
Au1 0.00087 -0.00007 0.00286
Au2 -0.00008 -0.00299 -0.00090
Au3 -0.00038 0.00305 0.00098
Au4 0.00007 0.00173 0.00288
Au5 -0.00095 -0.00029 0.00069
Au6 0.00140 -0.00016 0.00155
Au7 -0.00208 0.00013 0.00083
Au8 -0.00051 -0.00324 -0.00055
Au9 0.00195 -0.00076 -0.00198

O4 moved by 0.00685 0.01334 0.00000
O1 0.00045 -0.03282 -0.01400
O2 0.02859 0.01578 0.00175
O3 -0.00622 -0.00280 -0.00359
O4 -0.18845 -0.26121 0.16019
O5 -0.00294 -0.00054 -0.00059
O6 -0.02216 0.02692 -0.03462
O7 -0.00058 0.00217 -0.00361
O8 0.03947 -0.01655 -0.01302
O9 -0.00222 -0.00015 -0.00103
O10 -0.00156 -0.00862 -0.00998
O11 -0.00201 -0.00280 -0.00358
O12 -0.00174 -0.00184 -0.00468
O13 0.00261 0.00070 -0.00064
O14 -0.00142 -0.00061 -0.00048
O15 -0.00076 0.00730 0.00819
O16 0.00369 0.00695 -0.00591
O17 0.00063 0.00330 -0.00007
O18 -0.00145 0.00163 -0.00246
O19 0.00155 0.00177 0.00030
O20 -0.00543 0.00266 0.00197
O21 -0.00046 0.00081 0.00009
O22 0.00056 0.00149 -0.00322
O23 0.00965 0.00424 0.00485
O24 -0.00304 -0.00196 -0.00221
O25 -0.00157 0.01735 0.01577
O26 -0.01058 -0.00329 -0.00416
O27 0.00715 0.04094 0.02407
O28 0.00698 0.00570 -0.00823
O29 -0.00293 -0.00220 0.00264
O30 -0.02378 0.02073 -0.03516
O31 0.00096 -0.00116 0.00032
O32 0.00965 -0.00164 -0.00283
O33 0.00007 -0.00254 0.00475
O34 0.00218 -0.00423 -0.00102
O35 0.00697 0.00107 -0.00038
O36 0.00607 -0.01329 -0.00818
K1 -0.00158 -0.00002 0.00145
V1 0.03607 0.04124 -0.04052
V2 0.10853 0.19131 -0.07534
V3 0.00502 0.00753 0.01431
V4 0.00572 0.00272 0.00310
V5 -0.00391 -0.00324 0.00517
V6 0.01688 -0.00974 0.02176
V7 -0.00128 -0.00462 0.00112
V8 -0.01547 0.00841 0.00082
V9 0.01416 -0.03297 0.00115
V10 -0.00383 -0.01016 -0.00327
V11 -0.00533 0.00595 -0.00230
V12 0.00315 0.00100 0.00533
Ag1 0.00042 0.00243 -0.00051
Ag2 -0.00426 0.00311 0.00432
Au1 -0.00128 0.00016 -0.00031
Au2 -0.00061 0.00363 0.00358
Au3 -0.00116 -0.00571 -0.00227
Au4 -0.00037 -0.00421 -0.00202
Au5 -0.00058 0.00017 -0.00033
Au6 0.00118 -0.00012 -0.00105
Au7 -0.00063 0.00005 0.00013
Au8 -0.00096 -0.00266 0.00272
Au9 0.00219 0.00245 0.00175

O4 moved by -0.00685 -0.01334 0.00000
O1 0.00178 0.03352 0.01396
O2 -0.02880 -0.01482 -0.00011
O3 -0.00521 0.00288 0.00365
O4 0.19356 0.27640 -0.16612
O5 -0.00533 0.00099 0.00247
O6 0.02061 -0.02340 0.03186
O7 0.00498 -0.00271 0.00364
O8 -0.03807 0.01705 0.01300
O9 -0.00212 -0.00067 0.00211
O10 0.00077 -0.00354 -0.00305
O11 0.00383 0.00112 0.00231
O12 -0.00240 -0.00569 -0.00247
O13 0.00138 0.00327 0.00482
O14 -0.00169 -0.00111 0.00039
O15 -0.00197 0.00844 0.00930
O16 -0.00479 -0.00588 0.00583
O17 -0.00011 -0.00430 -0.00076
O18 0.00092 -0.00204 0.00223
O19 -0.00395 0.00150 -0.00406
O20 0.00538 -0.00036 0.00077
O21 0.00104 0.00038 -0.00267
O22 -0.00135 -0.00560 -0.00400
O23 0.01024 0.00507 -0.00022
O24 -0.00253 -0.00011 0.00132
O25 0.00009 0.00767 0.00729
O26 -0.00381 -0.00301 0.00077
O27 -0.00677 -0.04245 -0.02467
O28 -0.00103 -0.00574 0.00320
O29 -0.00235 0.00146 -0.00200
O30 0.03153 -0.02717 0.03690
O31 -0.00208 0.00025 0.00046
O32 0.00663 -0.00065 0.00015
O33 -0.00245 0.00088 -0.00014
O34 -0.00115 -0.00139 -0.00523
O35 -0.00017 -0.00050 0.00348
O36 0.00202 -0.01068 -0.01290
K1 -0.00235 -0.00129 -0.00194
V1 -0.03580 -0.04382 0.03431
V2 -0.12145 -0.20154 0.08285
V3 0.00133 0.00428 0.00037
V4 -0.00632 0.00209 -0.00160
V5 0.00099 0.00116 -0.00907
V6 -0.00538 0.00801 -0.02120
V7 -0.00063 0.00800 0.00630
V8 -0.00504 0.00446 0.01125
V9 -0.00743 0.01197 -0.01648
V10 0.00293 -0.00293 -0.01215
V11 0.00306 -0.00122 0.00606
V12 0.00989 0.00671 0.00035
Ag1 0.00115 0.00098 -0.00252
Ag2 -0.00203 0.00348 -0.00372
Au1 0.00069 -0.00108 0.00253
Au2 0.00052 -0.00361 -0.00311
Au3 0.00033 0.00597 0.00162
Au4 -0.00019 0.00218 0.00301
Au5 -0.00081 0.00068 0.00121
Au6 0.00046 0.00101 0.00235
Au7 -0.00200 -0.00030 0.00072
Au8 -0.00041 -0.00333 -0.00106
Au9 0.00182 -0.00091 -0.00160

O4 moved by 0.00007 0.00543 0.01398
O1 -0.00618 0.01235 0.02084
O2 -0.02408 -0.01248 -0.01644
O3 -0.00550 0.00160 0.00220
O4 0.07668 0.01603 -0.19022
O5 -0.00489 0.00065 0.00196
O6 0.01467 -0.01630 0.01677
O7 0.00428 -0.00235 0.00329
O8 -0.00977 -0.00139 0.00453
O9 -0.00258 -0.00077 0.00229
O10 0.00030 -0.00457 -0.00397
O11 0.00239 0.00019 0.00098
O12 -0.00218 -0.00464 -0.00334
O13 0.00161 0.00300 0.00436
O14 -0.00129 -0.00069 0.00064
O15 -0.00177 0.00904 0.00983
O16 -0.00319 -0.00348 0.00377
O17 0.00072 -0.00243 -0.00104
O18 0.00079 -0.00161 0.00184
O19 -0.00280 0.00222 -0.00361
O20 0.00285 0.00018 0.00120
O21 0.00106 0.00210 -0.00123
O22 -0.00071 -0.00320 -0.00345
O23 0.00825 0.00455 0.00043
O24 -0.00272 -0.00003 0.00124
O25 -0.00034 0.01063 0.00962
O26 -0.00537 -0.00272 -0.00025
O27 0.00749 -0.00330 -0.02370
O28 0.00086 -0.00292 0.00065
O29 0.00189 0.00081 0.00126
O30 0.00758 -0.02106 0.01473
O31 -0.00101 -0.00048 0.00085
O32 0.00693 -0.00066 -0.00018
O33 -0.00080 0.00116 -0.00006
O34 -0.00068 -0.00336 -0.00516
O35 0.00142 -0.00030 0.00283
O36 0.00491 -0.01309 -0.01339
K1 -0.00212 -0.00106 -0.00149
V1 -0.06651 -0.02569 0.15718
V2 0.00904 0.03912 0.02682
V3 0.00202 0.00533 0.00173
V4 -0.00317 0.00192 -0.00283
V5 -0.00047 0.00018 -0.00720
V6 -0.00033 0.00462 -0.01311
V7 -0.00219 0.00253 0.00546
V8 -0.00735 0.00651 0.01203
V9 -0.00226 -0.00060 -0.01260
V10 0.00156 -0.00541 -0.01144
V11 -0.00232 0.00186 0.00519
V12 0.00839 0.00546 0.00061
Ag1 0.00094 0.00142 -0.00232
Ag2 -0.00259 0.00358 -0.00211
Au1 -0.00086 -0.00090 0.00125
Au2 -0.00101 -0.00081 0.00079
Au3 -0.00077 -0.00003 0.00053
Au4 0.00051 0.00329 0.00210
Au5 -0.00069 0.00050 0.00096
Au6 0.00099 0.00043 0.00204
Au7 -0.00153 -0.00099 -0.00013
Au8 -0.00055 -0.00339 -0.00046
Au9 0.00242 -0.00055 -0.00307

O4 moved by -0.00007 -0.00543 -0.01398
O1 0.00888 -0.01116 -0.02159
O2 0.02423 0.01365 0.01902
O3 -0.00593 -0.00154 -0.00218
O4 -0.08642 -0.02130 0.19717
O5 -0.00337 -0.00021 -0.00009
O6 -0.01653 0.02014 -0.01976
O7 0.00007 0.00186 -0.00331
O8 0.01266 0.00091 -0.00509
O9 -0.00176 -0.00007 -0.00122
O10 -0.00112 -0.00763 -0.00911
O11 -0.00064 -0.00192 -0.00234
O12 -0.00196 -0.00282 -0.00378
O13 0.00239 0.00096 -0.00021
O14 -0.00181 -0.00103 -0.00074
O15 -0.00094 0.00673 0.00769
O16 0.00214 0.00463 -0.00393
O17 -0.00018 0.00154 0.00021
O18 -0.00134 0.00123 -0.00211
O19 0.00048 0.00103 -0.00009
O20 -0.00294 0.00213 0.00153
O21 -0.00049 -0.00088 -0.00131
O22 -0.00006 -0.00083 -0.00378
O23 0.01162 0.00474 0.00423
O24 -0.00285 -0.00206 -0.00216
O25 -0.00117 0.01450 0.01355
O26 -0.00914 -0.00359 -0.00322
O27 -0.00680 0.00337 0.02404
O28 0.00519 0.00301 -0.00582
O29 -0.00733 -0.00160 -0.00067
O30 -0.00090 0.01497 -0.01403
O31 -0.00013 -0.00040 -0.00010
O32 0.00937 -0.00164 -0.00253
O33 -0.00154 -0.00285 0.00470
O34 0.00172 -0.00227 -0.00103
O35 0.00546 0.00090 0.00024
O36 0.00331 -0.01099 -0.00768
K1 -0.00180 -0.00024 0.00104
V1 0.06941 0.02484 -0.16690
V2 -0.01111 -0.03192 -0.02844
V3 0.00437 0.00652 0.01305
V4 0.00270 0.00288 0.00434
V5 -0.00248 -0.00229 0.00339
V6 0.01190 -0.00647 0.01396
V7 0.00025 0.00069 0.00191
V8 -0.01333 0.00647 -0.00002
V9 0.00926 -0.02097 -0.00253
V10 -0.00253 -0.00779 -0.00391
V11 0.00009 0.00290 -0.00151
V12 0.00460 0.00217 0.00506
Ag1 0.00063 0.00202 -0.00069
Ag2 -0.00372 0.00302 0.00280
Au1 0.00022 -0.00003 0.00094
Au2 0.00092 0.00101 -0.00005
Au3 -0.00007 0.00007 -0.00137
Au4 -0.00114 -0.00546 -0.00107
Au5 -0.00067 0.00037 -0.00009
Au6 0.00068 0.00045 -0.00078
Au7 -0.00110 0.00077 0.00098
Au8 -0.00083 -0.00260 0.00214
Au9 0.00160 0.00211 0.00323

O5 moved by 0.01500 0.00001 0.00000
O1 0.00251 -0.00211 -0.00230
O2 -0.00158 -0.00010 -0.00003
O3 -0.00276 -0.00193 0.00887
O4 -0.00099 0.00080 -0.00121
O5 -0.45350 0.18601 0.14943
O6 0.00182 -0.00080 0.00232
O7 0.02460 -0.02502 0.03074
O8 0.00139 -0.00001 -0.00020
O9 0.02251 0.02384 -0.02199
O10 -0.02605 -0.03866 -0.04064
O11 0.00475 -0.00043 0.00018
O12 -0.00188 -0.00527 -0.00597
O13 0.01822 0.00935 0.00932
O14 0.00691 0.00108 0.00192
O15 -0.00023 0.01427 0.00831
O16 0.00285 0.00019 0.00588
O17 -0.00088 -0.00012 -0.00071
O18 0.00029 0.00476 -0.00124
O19 -0.00085 0.00156 -0.00147
O20 -0.00469 0.00252 0.00353
O21 -0.00247 -0.00357 0.00258
O22 -0.00507 0.00307 -0.00142
O23 0.00888 0.00425 0.00143
O24 -0.00219 -0.00422 -0.00228
O25 -0.00051 0.01050 0.00935
O26 -0.01362 -0.00981 -0.00742
O27 0.00029 -0.00019 -0.00042
O28 0.00238 0.00040 -0.00187
O29 -0.00282 -0.00065 0.00037
O30 0.00134 -0.00006 -0.00154
O31 -0.00338 0.00245 -0.00231
O32 0.00339 -0.00020 0.00056
O33 -0.00036 0.00021 0.00104
O34 0.00027 -0.00337 -0.00374
O35 0.00648 0.00085 0.00197
O36 0.00476 -0.01360 -0.01273
K1 0.00104 0.00165 -0.00143
V1 -0.00223 0.00249 0.00053
V2 -0.00078 0.00193 0.00148
V3 0.42933 -0.14719 -0.11296
V4 -0.00851 0.01932 -0.00549
V5 -0.01692 -0.01338 -0.01195
V6 0.00545 0.00028 -0.01535
V7 0.00062 0.00325 0.00174
V8 -0.01082 0.00770 0.00822
V9 0.00831 -0.01013 -0.00417
V10 0.00351 -0.01556 -0.00842
V11 0.00044 0.00197 0.00461
V12 0.00093 -0.00222 0.01774
Ag1 0.00990 -0.00901 -0.01072
Ag2 -0.00573 0.00281 -0.00057
Au1 -0.00018 0.00015 0.00143
Au2 -0.00052 0.00000 0.00026
Au3 -0.00061 -0.00009 0.00027
Au4 0.00006 -0.00085 0.00144
Au5 0.00000 -0.00041 0.00090
Au6 0.00081 0.00062 0.00118
Au7 -0.00272 -0.00006 0.00036
Au8 -0.00089 -0.00240 0.00013
Au9 -0.00027 0.00315 0.00247

O5 moved by -0.01500 -0.00001 0.00000
O1 -0.00020 0.00369 0.00237
O2 0.00115 0.00097 0.00203
O3 -0.00871 0.00197 -0.00888
O4 -0.00268 -0.00102 0.00113
O5 0.47182 -0.20066 -0.15853
O6 -0.00335 0.00429 -0.00500
O7 -0.02053 0.02491 -0.03145
O8 0.00125 -0.00024 -0.00023
O9 -0.02720 -0.02520 0.02341
O10 0.02640 0.02741 0.02862
O11 -0.00302 -0.00129 -0.00154
O12 -0.00226 -0.00219 -0.00110
O13 -0.01398 -0.00548 -0.00525
O14 -0.01004 -0.00279 -0.00201
O15 -0.00252 0.00150 0.00919
O16 -0.00391 0.00087 -0.00587
O17 0.00141 -0.00082 -0.00013
O18 -0.00084 -0.00505 0.00096
O19 -0.00145 0.00166 -0.00218
O20 0.00465 -0.00025 -0.00087
O21 0.00312 0.00488 -0.00523
O22 0.00420 -0.00700 -0.00575
O23 0.01103 0.00504 0.00323
O24 -0.00340 0.00221 0.00142
O25 -0.00101 0.01466 0.01385
O26 -0.00073 0.00364 0.00411
O27 0.00039 0.00031 0.00086
O28 0.00367 -0.00029 -0.00329
O29 -0.00259 -0.00011 0.00023
O30 0.00563 -0.00606 0.00252
O31 0.00226 -0.00335 0.00307
O32 0.01294 -0.00210 -0.00328
O33 -0.00201 -0.00190 0.00360
O34 0.00074 -0.00225 -0.00247
O35 0.00033 -0.00028 0.00112
O36 0.00347 -0.01045 -0.00832
K1 -0.00496 -0.00315 0.00101
V1 0.00038 -0.00690 -0.00352
V2 -0.00199 0.00360 -0.00353
V3 -0.45135 0.17448 0.13919
V4 0.00805 -0.01477 0.00710
V5 0.01388 0.01124 0.00807
V6 0.00611 -0.00197 0.01602
V7 -0.00261 -0.00010 0.00557
V8 -0.00986 0.00528 0.00378
V9 -0.00155 -0.01139 -0.01115
V10 -0.00443 0.00239 -0.00687
V11 -0.00260 0.00277 -0.00091
V12 0.01211 0.00994 -0.01222
Ag1 -0.00721 0.01160 0.00662
Ag2 -0.00058 0.00383 0.00126
Au1 -0.00045 -0.00114 0.00078
Au2 0.00046 0.00017 0.00043
Au3 -0.00023 0.00011 -0.00112
Au4 -0.00069 -0.00120 -0.00035
Au5 -0.00136 0.00130 -0.00003
Au6 0.00087 0.00025 0.00007
Au7 0.00010 -0.00017 0.00046
Au8 -0.00049 -0.00359 0.00155
Au9 0.00439 -0.00180 -0.00254

O5 moved by 0.00685 0.01334 0.00000
O1 0.00153 0.00087 0.00004
O2 -0.00031 0.00036 0.00082
O3 -0.00756 -0.00057 -0.00359
O4 -0.00190 -0.00020 0.00001
O5 -0.04522 -0.03121 0.00367
O6 -0.00109 0.00192 -0.00181
O7 -0.00321 0.00066 0.00091
O8 0.00164 -0.00026 -0.00038
O9 0.01631 -0.00902 -0.01013
O10 -0.02315 -0.00657 -0.00649
O11 0.00091 -0.00058 -0.00126
O12 -0.00193 -0.00437 -0.00429
O13 0.00636 0.00190 0.00299
O14 -0.00124 -0.00062 0.00058
O15 0.00020 0.01215 0.00685
O16 -0.00025 -0.00185 0.00354
O17 0.00029 -0.00027 -0.00066
O18 0.00182 0.00235 -0.00003
O19 -0.00129 0.00173 -0.00196
O20 -0.00062 0.00113 0.00059
O21 0.00045 0.00133 -0.00193
O22 -0.00096 -0.00188 -0.00336
O23 0.00965 0.00444 0.00218
O24 -0.00321 -0.00027 0.00025
O25 -0.00073 0.01350 0.01233
O26 -0.00423 0.00056 0.00284
O27 0.00037 0.00014 0.00030
O28 0.00521 0.00315 -0.00410
O29 -0.00296 -0.00016 0.00042
O30 0.00413 -0.00374 0.00142
O31 -0.00160 0.00088 -0.00076
O32 0.00768 0.00059 -0.00129
O33 -0.00092 -0.00046 0.00200
O34 0.00048 -0.00284 -0.00326
O35 0.00445 0.00087 0.00194
O36 0.00425 -0.01249 -0.01099
K1 -0.00113 -0.00431 0.00012
V1 -0.00065 -0.00233 -0.00133
V2 -0.00197 0.00325 -0.00154
V3 0.05947 0.04674 0.01104
V4 0.00075 -0.00031 0.00109
V5 -0.00756 -0.00258 -0.00587
V6 0.00776 0.00386 0.00108
V7 -0.00091 0.00071 0.00392
V8 -0.01027 0.00679 0.00653
V9 -0.00052 -0.01309 -0.00936
V10 -0.00299 -0.01560 -0.00658
V11 -0.00042 0.00159 0.00288
V12 0.00476 0.00114 0.00701
Ag1 -0.00261 0.00257 -0.00010
Ag2 -0.00426 0.00369 0.00028
Au1 -0.00050 0.00042 0.00187
Au2 -0.00008 0.00021 0.00053
Au3 -0.00049 0.00005 -0.00036
Au4 -0.00032 -0.00099 0.00073
Au5 -0.00070 0.00068 0.00057
Au6 0.00079 0.00033 0.00063
Au7 -0.00142 -0.00034 0.00008
Au8 -0.00042 -0.00366 0.00020
Au9 0.00031 0.00001 -0.00078

O5 moved by -0.00685 -0.01334 0.00000
O1 0.00082 0.00064 -0.00003
O2 -0.00016 0.00049 0.00117
O3 -0.00383 0.00068 0.00371
O4 -0.00173 0.00001 -0.00015
O5 0.03357 0.03296 -0.00102
O6 -0.00040 0.00154 -0.00083
O7 0.00775 -0.00149 -0.00051
O8 0.00100 0.00001 -0.00004
O9 -0.02101 0.00831 0.01146
O10 0.02197 -0.00581 -0.00650
O11 0.00091 -0.00113 -0.00006
O12 -0.00220 -0.00309 -0.00282
O13 -0.00232 0.00202 0.00113
O14 -0.00181 -0.00110 -0.00067
O15 -0.00288 0.00372 0.01059
O16 -0.00081 0.00294 -0.00360
O17 0.00025 -0.00068 -0.00018
O18 -0.00229 -0.00269 -0.00020
O19 -0.00103 0.00150 -0.00173
O20 0.00056 0.00118 0.00213
O21 0.00008 -0.00018 -0.00056
O22 0.00021 -0.00223 -0.00391
O23 0.01024 0.00485 0.00245
O24 -0.00236 -0.00186 -0.00119
O25 -0.00078 0.01158 0.01080
O26 -0.01027 -0.00692 -0.00637
O27 0.00031 -0.00002 0.00012
O28 0.00080 -0.00310 -0.00104
O29 -0.00242 -0.00061 0.00017
O30 0.00278 -0.00232 -0.00053
O31 0.00047 -0.00178 0.00153
O32 0.00857 -0.00286 -0.00140
O33 -0.00143 -0.00121 0.00261
O34 0.00053 -0.00278 -0.00296
O35 0.00238 -0.00029 0.00114
O36 0.00400 -0.01158 -0.01009
K1 -0.00284 0.00288 -0.00056
V1 -0.00122 -0.00199 -0.00159
V2 -0.00078 0.00224 -0.00043
V3 -0.04879 -0.03606 0.00200
V4 -0.00135 0.00534 0.00034
V5 0.00443 0.00046 0.00192
V6 0.00371 -0.00564 -0.00052
V7 -0.00101 0.00262 0.00347
V8 -0.01040 0.00620 0.00555
V9 0.00752 -0.00828 -0.00577
V10 0.00205 0.00229 -0.00879
V11 -0.00177 0.00316 0.00085
V12 0.00824 0.00653 -0.00137
Ag1 0.00383 0.00117 -0.00254
Ag2 -0.00205 0.00290 0.00037
Au1 -0.00013 -0.00138 0.00036
Au2 0.00001 -0.00004 0.00015
Au3 -0.00036 -0.00003 -0.00046
Au4 -0.00031 -0.00105 0.00036
Au5 -0.00065 0.00018 0.00032
Au6 0.00089 0.00054 0.00064
Au7 -0.00123 0.00012 0.00077
Au8 -0.00095 -0.00232 0.00146
Au9 0.00371 0.00148 0.00085

O5 moved by 0.00007 0.00543 0.01398
O1 0.00104 0.00215 0.00138
O2 0.00117 0.00105 0.00204
O3 -0.00538 -0.00190 -0.00123
O4 -0.00297 -0.00141 0.00164
O5 0.20923 -0.11961 -0.13114
O6 -0.00036 0.00137 -0.00064
O7 0.00256 0.00624 -0.02904
O8 0.00132 -0.00024 -0.00017
O9 -0.01278 -0.01666 0.00694
O10 -0.01776 0.01261 0.01006
O11 -0.00075 -0.00063 -0.00128
O12 -0.00230 -0.00302 -0.00245
O13 -0.00403 -0.00345 -0.00408
O14 -0.00602 -0.00146 -0.00120
O15 -0.00219 0.00322 0.00742
O16 0.00289 0.00234 -0.00086
O17 0.00120 -0.00072 -0.00019
O18 -0.00073 0.00068 -0.00169
O19 -0.00130 0.00145 -0.00185
O20 0.00231 0.00020 0.00443
O21 0.00107 0.00259 -0.00289
O22 0.00348 -0.00748 -0.00690
O23 0.01100 0.00532 0.00329
O24 -0.00311 0.00034 0.00021
O25 -0.00094 0.01507 0.01434
O26 0.00098 0.00710 0.00687
O27 0.00039 0.00054 0.00116
O28 0.00487 0.00186 -0.00457
O29 -0.00325 -0.00032 0.00068
O30 0.00606 -0.00600 0.00350
O31 0.00058 -0.00208 0.00198
O32 0.01090 -0.00148 -0.00240
O33 -0.00207 -0.00188 0.00363
O34 0.00055 -0.00243 -0.00225
O35 0.00235 -0.00032 0.00151
O36 0.00345 -0.01050 -0.00837
K1 -0.00239 -0.00239 0.00239
V1 -0.00143 -0.00330 -0.00445
V2 -0.00226 0.00412 -0.00455
V3 -0.16937 0.11294 0.12863
V4 0.00417 -0.00626 0.00284
V5 -0.00123 0.00124 0.00499
V6 0.00192 0.00114 -0.00038
V7 -0.00134 0.00183 0.00520
V8 -0.01010 0.00542 0.00342
V9 -0.00416 -0.01370 -0.01233
V10 -0.00273 -0.00493 -0.00286
V11 -0.00101 0.00293 -0.00056
V12 0.00985 0.00675 -0.00486
Ag1 -0.01683 0.01506 0.01403
Ag2 -0.00315 0.00379 0.00130
Au1 -0.00038 -0.00120 0.00216
Au2 0.00032 0.00007 0.00032
Au3 -0.00024 0.00003 -0.00116
Au4 -0.00061 -0.00123 -0.00025
Au5 -0.00084 -0.00006 -0.00071
Au6 0.00087 0.00012 -0.00011
Au7 -0.00057 -0.00024 0.00022
Au8 -0.00071 -0.00323 0.00134
Au9 0.00079 -0.00144 -0.00245

O5 moved by -0.00007 -0.00543 -0.01398
O1 0.00131 -0.00062 -0.00136
O2 -0.00162 -0.00020 -0.00006
O3 -0.00605 0.00198 0.00126
O4 -0.00066 0.00122 -0.00177
O5 -0.21347 0.11903 0.13497
O6 -0.00115 0.00211 -0.00204
O7 0.00179 -0.00658 0.02874
O8 0.00132 0.00000 -0.00025
O9 0.00852 0.01584 -0.00592
O10 0.01624 -0.02435 -0.02285
O11 0.00252 -0.00109 -0.00005
O12 -0.00184 -0.00446 -0.00467
O13 0.00802 0.00739 0.00824
O14 0.00290 -0.00027 0.00110
O15 -0.00053 0.01262 0.01013
O16 -0.00397 -0.00125 0.00079
O17 -0.00067 -0.00022 -0.00064
O18 0.00019 -0.00109 0.00146
O19 -0.00101 0.00178 -0.00182
O20 -0.00234 0.00208 -0.00168
O21 -0.00047 -0.00135 0.00031
O22 -0.00433 0.00357 -0.00022
O23 0.00889 0.00396 0.00134
O24 -0.00246 -0.00241 -0.00109
O25 -0.00058 0.01002 0.00879
O26 -0.01553 -0.01359 -0.01045
O27 0.00029 -0.00043 -0.00074
O28 0.00112 -0.00184 -0.00054
O29 -0.00215 -0.00045 -0.00009
O30 0.00085 -0.00006 -0.00262
O31 -0.00175 0.00122 -0.00126
O32 0.00537 -0.00083 -0.00028
O33 -0.00028 0.00022 0.00098
O34 0.00045 -0.00320 -0.00398
O35 0.00448 0.00090 0.00158
O36 0.00480 -0.01359 -0.01274
K1 -0.00152 0.00105 -0.00288
V1 -0.00043 -0.00107 0.00154
V2 -0.00048 0.00138 0.00260
V3 0.17100 -0.09982 -0.11480
V4 -0.00468 0.01101 -0.00134
V5 -0.00163 -0.00329 -0.00882
V6 0.00954 -0.00290 0.00106
V7 -0.00063 0.00138 0.00212
V8 -0.01059 0.00758 0.00866
V9 0.01117 -0.00767 -0.00283
V10 0.00182 -0.00821 -0.01259
V11 -0.00115 0.00181 0.00433
V12 0.00318 0.00088 0.01057
Ag1 0.01984 -0.01242 -0.01800
Ag2 -0.00312 0.00282 -0.00065
Au1 -0.00026 0.00024 0.00004
Au2 -0.00039 0.00010 0.00037
Au3 -0.00060 -0.00001 0.00033
Au4 -0.00002 -0.00081 0.00135
Au5 -0.00051 0.00094 0.00160
Au6 0.00081 0.00076 0.00138
Au7 -0.00208 0.00002 0.00063
Au8 -0.00067 -0.00276 0.00033
Au9 0.00317 0.00289 0.00247

O6 moved by 0.01500 0.00001 0.00000
O1 0.00426 -0.02559 -0.01789
O2 0.02585 -0.00232 0.01701
O3 -0.00936 0.02113 0.01557
O4 -0.02754 -0.01101 0.02115
O5 -0.00155 -0.00149 0.00201
O6 -0.17585 0.13845 -0.15084
O7 0.00261 -0.00090 0.00116
O8 -0.00164 0.00049 0.00080
O9 -0.00009 0.00051 0.00032
O10 -0.00037 -0.00849 -0.00610
O11 0.00123 -0.00067 0.00019
O12 -0.00021 -0.00290 -0.00493
O13 0.00101 0.00449 0.00567
O14 -0.00502 -0.00205 -0.00054
O15 -0.00113 0.00883 0.01053
O16 -0.02134 -0.02277 0.01333
O17 -0.00131 0.00053 0.00103
O18 0.00262 -0.00389 0.00347
O19 -0.00194 0.00218 -0.00273
O20 0.02526 -0.00992 0.00892
O21 -0.00086 -0.00063 0.00044
O22 -0.00057 -0.00128 -0.00243
O23 0.00905 0.00181 0.00139
O24 -0.00311 0.00033 0.00135
O25 -0.00046 0.01265 0.01168
O26 -0.00678 -0.00316 -0.00089
O27 -0.00010 -0.00245 -0.00191
O28 0.00247 -0.00099 -0.00090
O29 0.00256 0.00491 -0.00101
O30 0.00570 -0.00581 0.00390
O31 0.00225 -0.00033 0.00008
O32 0.00830 -0.00146 -0.00127
O33 0.00144 0.00065 0.00032
O34 0.00243 -0.00248 -0.00513
O35 0.00755 0.00069 -0.00544
O36 0.00533 -0.01488 -0.01128
K1 -0.00402 -0.00188 -0.00223
V1 0.10044 -0.08595 0.06142
V2 0.00699 0.01562 -0.00766
V3 0.00015 0.00864 0.00547
V4 -0.00019 0.00248 -0.00264
V5 0.00736 0.00620 -0.01613
V6 0.06167 -0.01780 0.05298
V7 0.00229 0.00103 0.00188
V8 -0.01031 0.00994 0.00927
V9 0.00209 -0.00852 -0.01011
V10 -0.00216 -0.00566 -0.01221
V11 -0.01041 -0.00014 0.00618
V12 -0.00195 0.00169 0.00580
Ag1 0.00088 0.00167 -0.00323
Ag2 -0.00283 0.00279 -0.00079
Au1 -0.00075 -0.00040 -0.00022
Au2 0.00008 -0.00046 0.00012
Au3 -0.00122 -0.00051 0.00014
Au4 -0.00138 -0.00389 -0.00226
Au5 0.00029 0.00157 0.00295
Au6 0.00011 0.00044 0.00162
Au7 -0.00040 -0.00100 0.00014
Au8 0.00123 -0.00282 0.00139
Au9 0.00137 0.00478 0.00109

O6 moved by -0.01500 -0.00001 0.00000
O1 -0.00193 0.02671 0.01756
O2 -0.02571 0.00282 -0.01449
O3 -0.00199 -0.02133 -0.01564
O4 0.02354 0.01083 -0.02104
O5 -0.00673 0.00194 -0.00014
O6 0.17303 -0.13116 0.14735
O7 0.00176 0.00039 -0.00115
O8 0.00426 -0.00073 -0.00122
O9 -0.00428 -0.00136 0.00078
O10 -0.00044 -0.00371 -0.00696
O11 0.00055 -0.00104 -0.00152
O12 -0.00394 -0.00459 -0.00219
O13 0.00300 -0.00054 -0.00151
O14 0.00193 0.00033 0.00045
O15 -0.00159 0.00694 0.00698
O16 0.02041 0.02400 -0.01338
O17 0.00186 -0.00147 -0.00187
O18 -0.00317 0.00350 -0.00372
O19 -0.00039 0.00105 -0.00098
O20 -0.02575 0.01257 -0.00668
O21 0.00143 0.00184 -0.00300
O22 -0.00021 -0.00278 -0.00480
O23 0.01085 0.00747 0.00325
O24 -0.00246 -0.00242 -0.00225
O25 -0.00105 0.01245 0.01146
O26 -0.00771 -0.00315 -0.00256
O27 0.00077 0.00255 0.00231
O28 0.00354 0.00104 -0.00423
O29 -0.00793 -0.00571 0.00160
O30 0.00124 -0.00028 -0.00297
O31 -0.00342 -0.00053 0.00065
O32 0.00799 -0.00082 -0.00142
O33 -0.00378 -0.00232 0.00429
O34 -0.00143 -0.00314 -0.00110
O35 -0.00077 -0.00012 0.00850
O36 0.00292 -0.00920 -0.00979
K1 0.00011 0.00058 0.00177
V1 -0.10069 0.07759 -0.06143
V2 -0.00971 -0.01002 0.00566
V3 0.00626 0.00319 0.00928
V4 -0.00033 0.00231 0.00414
V5 -0.01029 -0.00828 0.01229
V6 -0.05051 0.01676 -0.05421
V7 -0.00424 0.00224 0.00551
V8 -0.01038 0.00308 0.00281
V9 0.00485 -0.01286 -0.00509
V10 0.00123 -0.00751 -0.00317
V11 0.00819 0.00490 -0.00242
V12 0.01507 0.00599 -0.00013
Ag1 0.00070 0.00176 0.00022
Ag2 -0.00347 0.00382 0.00145
Au1 0.00012 -0.00056 0.00240
Au2 -0.00015 0.00062 0.00057
Au3 0.00040 0.00053 -0.00096
Au4 0.00075 0.00177 0.00326
Au5 -0.00168 -0.00076 -0.00215
Au6 0.00156 0.00042 -0.00036
Au7 -0.00223 0.00078 0.00070
Au8 -0.00262 -0.00318 0.00027
Au9 0.00267 -0.00320 -0.00096

O6 moved by 0.00685 0.01334 0.00000
O1 -0.00723 0.01704 0.00264
O2 -0.01388 -0.02191 0.00278
O3 -0.00154 -0.01491 -0.00013
O4 0.00369 0.01121 -0.01418
O5 -0.00522 0.00080 0.00057
O6 0.03787 -0.13430 0.04924
O7 0.00190 0.00020 -0.00060
O8 0.00287 -0.00052 -0.00119
O9 -0.00196 0.00014 -0.00051
O10 -0.00036 -0.00476 -0.00634
O11 0.00068 -0.00097 -0.00118
O12 -0.00235 -0.00424 -0.00280
O13 0.00243 0.00096 0.00039
O14 0.00088 0.00084 0.00114
O15 -0.00144 0.00736 0.00787
O16 -0.00054 0.01009 -0.01737
O17 0.00122 -0.00081 -0.00129
O18 -0.00170 0.00188 -0.00197
O19 -0.00101 0.00190 -0.00130
O20 -0.00780 0.00085 0.00581
O21 0.00075 0.00110 -0.00199
O22 -0.00032 -0.00226 -0.00414
O23 0.01060 0.00629 0.00275
O24 -0.00268 -0.00159 -0.00117
O25 -0.00078 0.01257 0.01154
O26 -0.00757 -0.00315 -0.00217
O27 0.00044 0.00161 0.00125
O28 0.00348 0.00076 -0.00358
O29 0.00497 0.00418 0.00174
O30 0.00212 -0.00117 -0.00186
O31 0.00074 -0.00301 0.00310
O32 0.00811 -0.00136 -0.00162
O33 -0.00061 0.00073 0.00135
O34 -0.00004 -0.00352 -0.00301
O35 0.00804 -0.00173 -0.00068
O36 0.00366 -0.01075 -0.01019
K1 -0.00135 -0.00016 0.00031
V1 -0.03694 0.11732 -0.05574
V2 -0.00619 -0.00543 0.00412
V3 0.00391 0.00394 0.00804
V4 -0.00008 0.00228 0.00225
V5 -0.00772 -0.00654 0.00533
V6 0.02456 0.02415 0.01729
V7 -0.00267 0.00185 0.00421
V8 -0.01076 0.00330 0.00580
V9 0.00419 -0.01213 -0.00602
V10 -0.00003 -0.00711 -0.00519
V11 -0.00521 0.00391 0.00085
V12 0.00368 0.00576 0.00187
Ag1 0.00081 0.00180 -0.00076
Ag2 -0.00333 0.00350 0.00105
Au1 -0.00013 -0.00046 0.00165
Au2 -0.00011 0.00043 0.00074
Au3 -0.00078 -0.00078 -0.00106
Au4 0.00013 -0.00069 0.00190
Au5 -0.00136 0.00070 0.00039
Au6 0.00077 0.00094 0.00067
Au7 -0.00108 -0.00160 -0.00084
Au8 -0.00069 -0.00198 0.00109
Au9 0.00298 -0.00253 -0.00080

O6 moved by -0.00685 -0.01334 0.00000
O1 0.00984 -0.01580 -0.00255
O2 0.01365 0.02308 -0.00079
O3 -0.00988 0.01506 0.00022
O4 -0.00727 -0.01152 0.01419
O5 -0.00305 -0.00036 0.00132
O6 -0.04270 0.13860 -0.05492
O7 0.00248 -0.00072 0.00062
O8 -0.00024 0.00029 0.00077
O9 -0.00238 -0.00097 0.00159
O10 -0.00044 -0.00745 -0.00670
O11 0.00110 -0.00074 -0.00015
O12 -0.00177 -0.00327 -0.00437
O13 0.00157 0.00301 0.00379
O14 -0.00399 -0.00258 -0.00123
O15 -0.00128 0.00842 0.00966
O16 -0.00071 -0.00902 0.01708
O17 -0.00068 -0.00013 0.00045
O18 0.00117 -0.00228 0.00173
O19 -0.00131 0.00135 -0.00239
O20 0.00796 0.00137 -0.00314
O21 -0.00018 0.00010 -0.00054
O22 -0.00046 -0.00179 -0.00308
O23 0.00928 0.00297 0.00188
O24 -0.00289 -0.00048 0.00027
O25 -0.00073 0.01254 0.01162
O26 -0.00693 -0.00316 -0.00127
O27 0.00023 -0.00149 -0.00083
O28 0.00253 -0.00073 -0.00154
O29 -0.01049 -0.00506 -0.00119
O30 0.00482 -0.00493 0.00280
O31 -0.00190 0.00216 -0.00238
O32 0.00818 -0.00093 -0.00108
O33 -0.00174 -0.00239 0.00327
O34 0.00105 -0.00209 -0.00322
O35 -0.00129 0.00230 0.00380
O36 0.00459 -0.01331 -0.01088
K1 -0.00259 -0.00115 -0.00079
V1 0.03696 -0.12224 0.05403
V2 0.00346 0.01097 -0.00615
V3 0.00245 0.00791 0.00666
V4 -0.00045 0.00252 -0.00077
V5 0.00481 0.00446 -0.00923
V6 -0.01211 -0.02597 -0.01479
V7 0.00072 0.00142 0.00315
V8 -0.00990 0.00969 0.00627
V9 0.00275 -0.00926 -0.00920
V10 -0.00091 -0.00606 -0.01022
V11 0.00303 0.00078 0.00291
V12 0.00938 0.00193 0.00384
Ag1 0.00078 0.00163 -0.00226
Ag2 -0.00297 0.00310 -0.00040
Au1 -0.00050 -0.00049 0.00054
Au2 0.00004 -0.00027 -0.00005
Au3 -0.00007 0.00081 0.00024
Au4 -0.00077 -0.00136 -0.00085
Au5 0.00004 0.00018 0.00051
Au6 0.00091 -0.00007 0.00060
Au7 -0.00157 0.00139 0.00170
Au8 -0.00068 -0.00403 0.00056
Au9 0.00102 0.00407 0.00090

O6 moved by 0.00007 0.00543 0.01398
O1 -0.00255 -0.01117 -0.02761
O2 0.01786 0.00083 0.00930
O3 -0.00392 0.01703 0.02242
O4 -0.00951 -0.02079 0.01917
O5 -0.00166 -0.00148 0.00214
O6 -0.08895 0.04545 -0.21608
O7 0.00313 -0.00153 0.00188
O8 -0.00194 0.00098 0.00137
O9 -0.00198 -0.00117 0.00214
O10 -0.00042 -0.00840 -0.00672
O11 0.00141 -0.00065 0.00051
O12 -0.00019 -0.00546 -0.00689
O13 0.00114 0.00430 0.00592
O14 -0.00527 -0.00276 -0.00080
O15 -0.00116 0.00923 0.01111
O16 -0.01952 -0.02631 0.01755
O17 -0.00141 0.00027 0.00115
O18 0.00280 -0.00426 0.00391
O19 -0.00163 0.00245 -0.00181
O20 0.03010 -0.00824 -0.01191
O21 -0.00113 -0.00102 0.00127
O22 -0.00042 -0.00082 -0.00174
O23 0.00915 0.00273 0.00163
O24 -0.00303 0.00060 0.00177
O25 -0.00062 0.01322 0.01239
O26 -0.00647 -0.00306 -0.00055
O27 -0.00023 -0.00205 -0.00157
O28 0.00186 -0.00157 0.00004
O29 0.00061 0.00213 -0.00239
O30 0.00581 -0.00614 0.00451
O31 -0.00063 0.00250 -0.00263
O32 0.00784 -0.00074 -0.00056
O33 0.00092 0.00050 0.00040
O34 0.00098 -0.00362 -0.00627
O35 -0.00829 0.00164 0.00592
O36 0.00503 -0.01382 -0.01066
K1 -0.00386 -0.00194 -0.00226
V1 0.00250 0.01262 0.04130
V2 0.00776 0.01488 -0.00912
V3 0.00077 0.00977 0.00471
V4 -0.00049 0.00294 -0.00385
V5 0.00839 0.00780 -0.01784
V6 0.06454 -0.02729 0.15834
V7 0.00180 0.00091 0.00015
V8 -0.00997 0.00804 0.00863
V9 0.00223 -0.00865 -0.01159
V10 -0.00124 -0.00581 -0.01360
V11 -0.00575 0.00091 0.00960
V12 0.00830 0.00462 0.00737
Ag1 0.00081 0.00162 -0.00360
Ag2 -0.00284 0.00283 -0.00134
Au1 -0.00068 -0.00048 -0.00037
Au2 0.00011 -0.00052 -0.00051
Au3 -0.00054 -0.00004 0.00086
Au4 -0.00068 -0.00230 -0.00104
Au5 -0.00174 0.00488 0.00352
Au6 0.00105 -0.00006 0.00049
Au7 -0.00098 -0.00027 0.00093
Au8 0.00062 -0.00479 -0.00034
Au9 0.00212 0.00155 0.00123

O6 moved by -0.00007 -0.00543 -0.01398
O1 0.00487 0.01260 0.02747
O2 -0.01849 -0.00024 -0.00741
O3 -0.00770 -0.01737 -0.02326
O4 0.00617 0.02056 -0.01948
O5 -0.00667 0.00197 -0.00028
O6 0.09297 -0.04643 0.22256
O7 0.00123 0.00102 -0.00190
O8 0.00460 -0.00123 -0.00182
O9 -0.00239 0.00033 -0.00105
O10 -0.00039 -0.00377 -0.00633
O11 0.00036 -0.00107 -0.00185
O12 -0.00399 -0.00201 -0.00017
O13 0.00287 -0.00038 -0.00181
O14 0.00224 0.00108 0.00074
O15 -0.00156 0.00652 0.00637
O16 0.01888 0.02795 -0.01793
O17 0.00198 -0.00123 -0.00202
O18 -0.00339 0.00393 -0.00422
O19 -0.00069 0.00079 -0.00188
O20 -0.03089 0.01073 0.01517
O21 0.00173 0.00226 -0.00385
O22 -0.00036 -0.00325 -0.00551
O23 0.01077 0.00662 0.00304
O24 -0.00254 -0.00271 -0.00271
O25 -0.00090 0.01189 0.01077
O26 -0.00803 -0.00326 -0.00291
O27 0.00091 0.00219 0.00200
O28 0.00416 0.00163 -0.00520
O29 -0.00593 -0.00288 0.00303
O30 0.00108 0.00010 -0.00365
O31 -0.00055 -0.00340 0.00341
O32 0.00845 -0.00155 -0.00214
O33 -0.00328 -0.00215 0.00420
O34 0.00001 -0.00204 0.00006
O35 0.01526 -0.00108 -0.00287
O36 0.00320 -0.01021 -0.01041
K1 -0.00002 0.00066 0.00182
V1 -0.00488 -0.01593 -0.04419
V2 -0.01058 -0.00954 0.00724
V3 0.00567 0.00201 0.01005
V4 -0.00003 0.00186 0.00541
V5 -0.01149 -0.01003 0.01424
V6 -0.05773 0.02924 -0.16605
V7 -0.00382 0.00237 0.00726
V8 -0.01072 0.00489 0.00342
V9 0.00474 -0.01278 -0.00356
V10 0.00032 -0.00738 -0.00170
V11 0.00355 0.00389 -0.00590
V12 0.00484 0.00306 -0.00180
Ag1 0.00077 0.00182 0.00062
Ag2 -0.00347 0.00379 0.00201
Au1 0.00006 -0.00048 0.00258
Au2 -0.00018 0.00069 0.00121
Au3 -0.00030 0.00007 -0.00170
Au4 0.00009 0.00028 0.00216
Au5 0.00038 -0.00416 -0.00274
Au6 0.00063 0.00094 0.00077
Au7 -0.00165 0.00003 -0.00011
Au8 -0.00205 -0.00119 0.00201
Au9 0.00190 -0.00002 -0.00117

O7 moved by 0.01500 0.00001 0.00000
O1 0.00059 0.00239 0.00205
O2 0.00106 0.00097 0.00190
O3 -0.00556 -0.00094 0.00065
O4 -0.00400 -0.00211 0.00299
O5 0.01864 -0.01775 0.00837
O6 -0.00033 0.00120 -0.00010
O7 -0.15639 0.13724 -0.12665
O8 -0.00119 0.00151 0.00189
O9 -0.02387 -0.01691 0.00844
O10 0.00173 0.01433 0.01699
O11 0.02249 -0.00639 0.00858
O12 -0.00258 -0.00186 -0.00123
O13 0.00541 0.00245 -0.00027
O14 0.00298 -0.00003 -0.00597
O15 0.00091 0.00838 0.00701
O16 0.00242 0.00296 -0.00201
O17 -0.00294 0.00040 0.00076
O18 0.00239 -0.00022 -0.00079
O19 0.00172 -0.00143 0.00248
O20 0.00166 0.00023 0.00305
O21 -0.02145 -0.01309 0.01964
O22 -0.00167 -0.00427 -0.00611
O23 0.01120 0.00520 0.00365
O24 -0.00521 -0.01638 -0.02224
O25 -0.00028 0.01065 0.01171
O26 -0.00723 -0.00583 -0.00231
O27 0.00014 0.00115 0.00181
O28 0.00547 0.00092 -0.00475
O29 -0.00310 -0.00071 0.00061
O30 0.00259 -0.00284 0.00042
O31 0.00180 -0.00341 0.00322
O32 0.01170 0.00314 -0.00283
O33 -0.00187 -0.00190 0.00382
O34 0.00070 -0.00200 -0.00136
O35 0.00167 -0.00007 0.00166
O36 0.00443 -0.01174 -0.01004
K1 -0.00402 0.00336 0.00131
V1 -0.00060 -0.00346 -0.00637
V2 0.00327 0.00207 -0.00430
V3 0.08316 -0.03570 0.07548
V4 0.06765 -0.05991 0.02536
V5 -0.01013 -0.00359 0.00330
V6 0.00285 -0.00132 -0.00214
V7 0.00779 0.01471 -0.00250
V8 -0.01288 0.00829 0.00231
V9 0.00254 -0.00786 -0.00584
V10 -0.00946 -0.00869 -0.00388
V11 -0.00214 0.00328 -0.00215
V12 0.01114 0.00778 -0.00887
Ag1 -0.00213 0.00371 0.00074
Ag2 -0.00250 0.00160 0.00261
Au1 -0.00105 -0.00017 0.00220
Au2 0.00144 -0.00267 0.00120
Au3 -0.00023 -0.00028 -0.00136
Au4 -0.00033 -0.00151 0.00004
Au5 -0.00091 0.00038 -0.00098
Au6 0.00065 0.00054 -0.00063
Au7 -0.00042 0.00066 0.00143
Au8 0.00048 -0.00357 0.00121
Au9 0.00181 -0.00087 -0.00323

O7 moved by -0.01500 -0.00001 0.00000
O1 0.00174 -0.00084 -0.00201
O2 -0.00150 -0.00012 0.00009
O3 -0.00586 0.00103 -0.00058
O4 0.00035 0.00190 -0.00310
O5 -0.02649 0.01774 -0.00603
O6 -0.00117 0.00228 -0.00255
O7 0.16050 -0.13877 0.12409
O8 0.00384 -0.00176 -0.00233
O9 0.01927 0.01595 -0.00745
O10 -0.00254 -0.02618 -0.02969
O11 -0.02112 0.00508 -0.01025
O12 -0.00157 -0.00561 -0.00588
O13 -0.00143 0.00153 0.00445
O14 -0.00605 -0.00169 0.00590
O15 -0.00362 0.00739 0.01050
O16 -0.00350 -0.00185 0.00189
O17 0.00350 -0.00135 -0.00161
O18 -0.00293 -0.00017 0.00053
O19 -0.00406 0.00467 -0.00618
O20 -0.00168 0.00205 -0.00032
O21 0.02222 0.01426 -0.02234
O22 0.00090 0.00025 -0.00109
O23 0.00869 0.00408 0.00099
O24 -0.00031 0.01443 0.02164
O25 -0.00124 0.01446 0.01144
O26 -0.00726 -0.00047 -0.00114
O27 0.00054 -0.00103 -0.00137
O28 0.00053 -0.00087 -0.00038
O29 -0.00230 -0.00006 -0.00002
O30 0.00434 -0.00323 0.00051
O31 -0.00295 0.00253 -0.00248
O32 0.00455 -0.00543 0.00013
O33 -0.00048 0.00023 0.00080
O34 0.00031 -0.00361 -0.00486
O35 0.00515 0.00064 0.00143
O36 0.00381 -0.01232 -0.01103
K1 0.00011 -0.00466 -0.00179
V1 -0.00126 -0.00090 0.00341
V2 -0.00603 0.00344 0.00229
V3 -0.07588 0.04576 -0.05779
V4 -0.06873 0.06725 -0.02480
V5 0.00717 0.00149 -0.00718
V6 0.00857 -0.00045 0.00273
V7 -0.00976 -0.01150 0.00986
V8 -0.00779 0.00469 0.00975
V9 0.00443 -0.01358 -0.00935
V10 0.00858 -0.00451 -0.01151
V11 -0.00002 0.00146 0.00588
V12 0.00191 -0.00012 0.01447
Ag1 0.00366 -0.00025 -0.00371
Ag2 -0.00383 0.00498 -0.00194
Au1 0.00044 -0.00079 0.00000
Au2 -0.00156 0.00291 -0.00046
Au3 -0.00062 0.00030 0.00053
Au4 -0.00030 -0.00052 0.00105
Au5 -0.00045 0.00049 0.00185
Au6 0.00103 0.00033 0.00190
Au7 -0.00221 -0.00087 -0.00059
Au8 -0.00188 -0.00242 0.00046
Au9 0.00221 0.00231 0.00321

O7 moved by 0.00685 0.01334 0.00000
O1 0.00141 -0.00006 -0.00107
O2 -0.00111 0.00001 0.00020
O3 -0.00569 0.00120 0.00032
O4 -0.00102 0.00052 -0.00129
O5 -0.01615 0.00468 0.00568
O6 -0.00114 0.00225 -0.00228
O7 0.05474 -0.16531 0.05142
O8 0.00302 -0.00111 -0.00180
O9 -0.00083 0.01336 -0.02296
O10 0.00122 -0.02569 -0.01023
O11 -0.02299 -0.01819 -0.00764
O12 -0.00181 -0.00535 -0.00543
O13 0.00360 -0.00113 0.00123
O14 -0.00020 -0.00324 -0.00073
O15 -0.00196 0.00735 0.00886
O16 -0.00109 0.00037 -0.00025
O17 0.00336 -0.00120 -0.00215
O18 0.00110 -0.00324 0.00341
O19 -0.00380 0.00475 -0.00617
O20 -0.00102 0.00127 0.00047
O21 0.01235 0.02209 -0.02270
O22 -0.00010 0.00049 -0.00169
O23 0.00885 0.00414 0.00136
O24 -0.00569 0.01630 0.01510
O25 -0.00112 0.01374 0.01127
O26 -0.00806 -0.00118 -0.00157
O27 0.00052 0.00001 -0.00022
O28 0.00341 0.00317 -0.00323
O29 -0.00263 -0.00042 0.00000
O30 0.00294 -0.00151 0.00309
O31 -0.00257 0.00234 -0.00207
O32 0.01692 0.00420 0.00110
O33 -0.00024 0.00042 0.00084
O34 0.00041 -0.00326 -0.00392
O35 0.00584 0.00206 0.00244
O36 0.00408 -0.01215 -0.01095
K1 -0.00002 -0.00369 -0.00148
V1 -0.00051 -0.00148 0.00116
V2 -0.00466 0.00370 -0.00097
V3 0.01136 0.04420 0.00210
V4 -0.03338 0.12534 -0.02803
V5 -0.00161 0.00424 -0.00354
V6 0.00672 -0.00185 0.00182
V7 -0.01026 -0.01291 0.01087
V8 -0.00835 0.00444 0.00948
V9 0.00515 -0.01541 -0.00718
V10 -0.00485 -0.00662 -0.00950
V11 -0.00054 0.00124 0.00491
V12 0.00008 -0.00157 0.01328
Ag1 0.00153 0.00050 -0.00316
Ag2 -0.00662 -0.00010 -0.00029
Au1 -0.00058 0.00017 0.00170
Au2 0.00260 0.00087 0.00681
Au3 -0.00055 0.00022 0.00015
Au4 -0.00041 -0.00066 0.00140
Au5 -0.00048 0.00063 0.00111
Au6 0.00094 0.00057 0.00140
Au7 -0.00100 0.00042 0.00021
Au8 -0.00099 -0.00502 -0.00107
Au9 0.00190 0.00107 0.00038

O7 moved by -0.00685 -0.01334 0.00000
O1 0.00093 0.00157 0.00108
O2 0.00064 0.00083 0.00177
O3 -0.00574 -0.00109 -0.00027
O4 -0.00259 -0.00069 0.00114
O5 0.00766 -0.00408 -0.00365
O6 -0.00038 0.00124 -0.00040
O7 -0.04623 0.16037 -0.04876
O8 -0.00034 0.00084 0.00134
O9 -0.00328 -0.01422 0.02438
O10 -0.00208 0.01346 -0.00287
O11 0.02437 0.01603 0.00619
O12 -0.00232 -0.00212 -0.00169
O13 0.00030 0.00513 0.00303
O14 -0.00280 0.00152 0.00061
O15 -0.00078 0.00840 0.00865
O16 -0.00002 0.00071 0.00015
O17 -0.00277 0.00023 0.00128
O18 -0.00164 0.00282 -0.00363
O19 0.00144 -0.00147 0.00242
O20 0.00099 0.00102 0.00223
O21 -0.01169 -0.02058 0.01985
O22 -0.00065 -0.00451 -0.00548
O23 0.01103 0.00514 0.00326
O24 -0.00006 -0.01799 -0.01576
O25 -0.00040 0.01138 0.01188
O26 -0.00642 -0.00510 -0.00187
O27 0.00016 0.00009 0.00063
O28 0.00258 -0.00314 -0.00189
O29 -0.00275 -0.00036 0.00058
O30 0.00400 -0.00459 -0.00222
O31 0.00141 -0.00320 0.00281
O32 -0.00051 -0.00640 -0.00374
O33 -0.00210 -0.00208 0.00376
O34 0.00059 -0.00237 -0.00232
O35 0.00098 -0.00148 0.00064
O36 0.00416 -0.01191 -0.01013
K1 -0.00389 0.00235 0.00100
V1 -0.00136 -0.00287 -0.00404
V2 0.00186 0.00180 -0.00097
V3 -0.00562 -0.03202 0.01118
V4 0.02980 -0.11685 0.02805
V5 -0.00133 -0.00636 -0.00042
V6 0.00476 0.00008 -0.00116
V7 0.00819 0.01603 -0.00341
V8 -0.01229 0.00851 0.00263
V9 0.00178 -0.00598 -0.00803
V10 0.00395 -0.00650 -0.00590
V11 -0.00163 0.00351 -0.00114
V12 0.01298 0.00921 -0.00758
Ag1 0.00007 0.00292 0.00012
Ag2 0.00032 0.00674 0.00086
Au1 -0.00004 -0.00113 0.00049
Au2 -0.00268 -0.00066 -0.00604
Au3 -0.00030 -0.00020 -0.00097
Au4 -0.00022 -0.00137 -0.00030
Au5 -0.00087 0.00024 -0.00022
Au6 0.00074 0.00029 -0.00012
Au7 -0.00164 -0.00063 0.00064
Au8 -0.00039 -0.00096 0.00272
Au9 0.00213 0.00045 -0.00032

O7 moved by 0.00007 0.00543 0.01398
O1 0.00085 0.00203 0.00185
O2 0.00076 0.00082 0.00177
O3 -0.00551 -0.00041 0.00063
O4 -0.00375 -0.00194 0.00317
O5 0.01617 -0.00899 -0.02230
O6 0.00009 0.00085 0.00041
O7 -0.06791 0.02372 -0.18979
O8 -0.00040 0.00082 0.00109
O9 -0.01434 -0.01475 0.00748
O10 0.00735 0.00015 0.01590
O11 0.00621 -0.00548 -0.00007
O12 -0.00232 -0.00271 -0.00186
O13 0.00491 0.00069 -0.00049
O14 -0.00859 0.00014 0.00273
O15 -0.00130 0.00661 0.00633
O16 0.00004 0.00058 0.00015
O17 -0.00161 0.00033 0.00051
O18 -0.00092 0.00197 -0.00253
O19 0.00051 -0.00006 0.00075
O20 0.00083 0.00053 0.00267
O21 -0.00177 -0.01393 0.00625
O22 -0.00129 -0.00300 -0.00504
O23 0.01103 0.00517 0.00344
O24 -0.00861 0.00024 -0.01868
O25 -0.00064 0.01180 0.01173
O26 -0.00823 -0.00467 -0.00277
O27 0.00031 0.00146 0.00214
O28 0.00425 0.00106 -0.00409
O29 -0.00340 -0.00002 0.00112
O30 0.00318 -0.00083 0.00244
O31 0.00109 -0.00261 0.00264
O32 0.01056 0.00028 -0.00309
O33 -0.00213 -0.00205 0.00404
O34 0.00064 -0.00191 -0.00134
O35 0.00239 -0.00038 0.00156
O36 0.00401 -0.01105 -0.00947
K1 -0.00263 0.00131 0.00087
V1 -0.00075 -0.00261 -0.00621
V2 0.00049 0.00216 -0.00580
V3 0.07391 -0.04148 0.17874
V4 -0.01556 0.05437 0.02459
V5 0.00022 -0.00083 0.00273
V6 0.00433 -0.00026 -0.00254
V7 0.00421 0.00821 -0.00047
V8 -0.01162 0.00688 0.00246
V9 0.00446 -0.01185 -0.00608
V10 -0.00329 -0.00664 -0.00202
V11 -0.00097 0.00277 -0.00200
V12 0.00959 0.00723 -0.00588
Ag1 -0.00043 0.00260 0.00070
Ag2 -0.00584 0.00000 0.00312
Au1 0.00024 -0.00052 0.00062
Au2 0.00232 -0.00049 0.00297
Au3 -0.00031 -0.00019 -0.00141
Au4 -0.00030 -0.00131 -0.00019
Au5 -0.00088 0.00030 -0.00074
Au6 0.00080 0.00058 -0.00028
Au7 -0.00124 -0.00101 -0.00022
Au8 -0.00050 -0.00310 0.00151
Au9 0.00129 -0.00055 -0.00370

O7 moved by -0.00007 -0.00543 -0.01398
O1 0.00149 -0.00048 -0.00180
O2 -0.00119 0.00004 0.00023
O3 -0.00591 0.00049 -0.00058
O4 0.00009 0.00173 -0.00327
O5 -0.02394 0.00930 0.02359
O6 -0.00160 0.00263 -0.00307
O7 0.06728 -0.01867 0.18496
O8 0.00302 -0.00105 -0.00149
O9 0.00981 0.01376 -0.00634
O10 -0.00784 -0.01225 -0.02823
O11 -0.00416 0.00391 -0.00109
O12 -0.00183 -0.00476 -0.00524
O13 -0.00088 0.00330 0.00465
O14 0.00543 -0.00184 -0.00281
O15 -0.00141 0.00920 0.01120
O16 -0.00110 0.00053 -0.00028
O17 0.00212 -0.00128 -0.00133
O18 0.00039 -0.00234 0.00225
O19 -0.00279 0.00326 -0.00438
O20 -0.00083 0.00173 0.00007
O21 0.00213 0.01501 -0.00852
O22 0.00050 -0.00108 -0.00219
O23 0.00887 0.00412 0.00122
O24 0.00300 -0.00233 0.01769
O25 -0.00087 0.01328 0.01143
O26 -0.00625 -0.00167 -0.00068
O27 0.00036 -0.00134 -0.00171
O28 0.00175 -0.00104 -0.00103
O29 -0.00200 -0.00075 -0.00052
O30 0.00375 -0.00529 -0.00156
O31 -0.00223 0.00172 -0.00189
O32 0.00565 -0.00260 0.00037
O33 -0.00023 0.00037 0.00058
O34 0.00037 -0.00371 -0.00487
O35 0.00443 0.00095 0.00152
O36 0.00423 -0.01302 -0.01161
K1 -0.00131 -0.00257 -0.00132
V1 -0.00112 -0.00178 0.00324
V2 -0.00318 0.00335 0.00382
V3 -0.06359 0.04903 -0.15875
V4 0.01547 -0.05083 -0.02386
V5 -0.00322 -0.00131 -0.00653
V6 0.00708 -0.00150 0.00315
V7 -0.00607 -0.00476 0.00775
V8 -0.00909 0.00614 0.00958
V9 0.00247 -0.00948 -0.00913
V10 0.00239 -0.00655 -0.01336
V11 -0.00120 0.00198 0.00572
V12 0.00349 0.00047 0.01144
Ag1 0.00195 0.00086 -0.00367
Ag2 -0.00039 0.00666 -0.00247
Au1 -0.00087 -0.00044 0.00157
Au2 -0.00240 0.00062 -0.00234
Au3 -0.00053 0.00022 0.00057
Au4 -0.00034 -0.00073 0.00128
Au5 -0.00047 0.00057 0.00161
Au6 0.00088 0.00028 0.00154
Au7 -0.00140 0.00079 0.00107
Au8 -0.00087 -0.00289 0.00017
Au9 0.00272 0.00201 0.00367

O8 moved by 0.01500 0.00001 0.00000
O1 0.00207 -0.00086 -0.00277
O2 0.00340 0.00169 0.00212
O3 -0.00588 -0.00051 -0.00081
O4 0.02124 0.03214 -0.02487
O5 -0.00407 0.00056 0.00081
O6 -0.00374 0.00504 -0.00614
O7 -0.00037 0.00296 -0.00310
O8 -0.42379 0.08708 0.07556
O9 -0.00106 0.00094 -0.00136
O10 -0.00071 -0.00691 -0.00787
O11 -0.01259 -0.00513 -0.00340
O12 -0.00142 -0.00561 -0.00527
O13 0.00295 0.00043 -0.00102
O14 -0.00255 -0.00103 -0.00112
O15 -0.00080 0.00527 0.00633
O16 0.00060 0.00218 -0.00189
O17 -0.00453 0.00046 0.00155
O18 -0.00050 0.00002 -0.00092
O19 0.00313 0.00715 -0.00056
O20 -0.00062 0.00104 0.00144
O21 -0.00047 -0.00023 -0.00011
O22 0.00173 0.00501 -0.00641
O23 0.01549 0.00666 0.00452
O24 -0.00292 -0.00253 -0.00229
O25 0.00022 0.00762 0.00934
O26 -0.00434 -0.00297 -0.00011
O27 -0.00860 -0.03499 -0.03202
O28 0.00063 -0.00425 0.00068
O29 -0.00691 0.00092 0.00086
O30 0.02345 -0.02459 0.03655
O31 0.00151 -0.00270 0.00271
O32 0.00814 -0.00144 -0.00193
O33 0.00029 -0.00145 0.00770
O34 0.00229 -0.00342 0.00486
O35 0.00249 0.00005 0.00082
O36 0.01029 -0.00901 -0.00749
K1 -0.00218 -0.00037 0.00005
V1 -0.01099 -0.00975 0.01589
V2 0.39443 -0.09342 -0.08685
V3 0.00416 0.00460 0.01118
V4 0.00666 0.00277 0.00284
V5 -0.00149 -0.00043 0.00193
V6 0.00751 -0.00227 0.00439
V7 0.00241 -0.00830 0.00247
V8 -0.02461 -0.00305 -0.00522
V9 -0.00548 0.00666 -0.01470
V10 0.00054 -0.00223 -0.00609
V11 0.00102 0.00203 -0.00857
V12 0.00563 0.00745 0.00629
Ag1 -0.00024 0.00190 -0.00050
Ag2 -0.00127 0.00183 0.00245
Au1 0.00048 0.00006 0.00119
Au2 0.01234 0.03025 0.02427
Au3 -0.00214 0.00201 0.00091
Au4 -0.00056 -0.00075 -0.00037
Au5 -0.00114 0.00076 0.00005
Au6 0.00056 0.00236 0.00039
Au7 -0.00095 -0.00019 0.00122
Au8 -0.00056 -0.00250 0.00163
Au9 0.00180 0.00099 0.00077

O8 moved by -0.01500 -0.00001 0.00000
O1 0.00028 0.00235 0.00273
O2 -0.00379 -0.00081 -0.00011
O3 -0.00555 0.00059 0.00084
O4 -0.02449 -0.03151 0.02416
O5 -0.00421 -0.00010 0.00107
O6 0.00217 -0.00149 0.00338
O7 0.00466 -0.00340 0.00302
O8 0.39852 -0.07721 -0.06711
O9 -0.00325 -0.00174 0.00238
O10 -0.00011 -0.00531 -0.00522
O11 0.01452 0.00338 0.00206
O12 -0.00269 -0.00193 -0.00191
O13 0.00108 0.00350 0.00511
O14 -0.00059 -0.00070 0.00100
O15 -0.00191 0.01047 0.01115
O16 -0.00166 -0.00105 0.00174
O17 0.00502 -0.00138 -0.00236
O18 -0.00002 -0.00041 0.00065
O19 -0.00538 -0.00399 -0.00307
O20 0.00059 0.00123 0.00127
O21 0.00099 0.00137 -0.00239
O22 -0.00244 -0.00901 -0.00082
O23 0.00447 0.00262 0.00012
O24 -0.00267 0.00041 0.00134
O25 -0.00171 0.01739 0.01377
O26 -0.01011 -0.00335 -0.00330
O27 0.00884 0.03377 0.03120
O28 0.00535 0.00421 -0.00575
O29 0.00145 -0.00167 -0.00025
O30 -0.01625 0.01807 -0.03475
O31 -0.00264 0.00180 -0.00194
O32 0.00815 -0.00086 -0.00078
O33 -0.00261 -0.00021 -0.00312
O34 -0.00123 -0.00219 -0.01099
O35 0.00431 0.00053 0.00225
O36 -0.00220 -0.01506 -0.01358
K1 -0.00175 -0.00092 -0.00050
V1 0.00897 0.00525 -0.01850
V2 -0.36805 0.08998 0.07704
V3 0.00224 0.00720 0.00364
V4 -0.00686 0.00212 -0.00124
V5 -0.00143 -0.00166 -0.00568
V6 0.00396 0.00048 -0.00367
V7 -0.00438 0.01144 0.00484
V8 0.00383 0.01612 0.01730
V9 0.01229 -0.02776 -0.00062
V10 -0.00150 -0.01088 -0.00927
V11 -0.00322 0.00266 0.01213
V12 0.00741 0.00027 -0.00053
Ag1 0.00180 0.00153 -0.00252
Ag2 -0.00499 0.00476 -0.00177
Au1 -0.00110 -0.00102 0.00097
Au2 -0.01384 -0.03044 -0.02402
Au3 0.00117 -0.00184 -0.00160
Au4 -0.00007 -0.00129 0.00143
Au5 -0.00022 0.00013 0.00084
Au6 0.00112 -0.00148 0.00090
Au7 -0.00168 -0.00004 -0.00034
Au8 -0.00081 -0.00348 0.00005
Au9 0.00223 0.00052 -0.00068

O8 moved by 0.00685 0.01334 0.00000
O1 0.00143 0.00043 -0.00050
O2 0.00071 0.00093 0.00153
O3 -0.00574 -0.00008 -0.00011
O4 0.01185 -0.00395 -0.00532
O5 -0.00400 0.00019 0.00084
O6 -0.00157 0.00256 -0.00220
O7 0.00249 -0.00053 0.00015
O8 -0.11186 -0.11485 -0.06741
O9 -0.00205 -0.00026 0.00028
O10 -0.00040 -0.00614 -0.00656
O11 -0.00251 -0.00242 0.00586
O12 -0.00194 -0.00408 -0.00384
O13 0.00180 0.00164 0.00189
O14 -0.00181 -0.00096 -0.00002
O15 -0.00166 0.00805 0.00876
O16 -0.00044 0.00072 -0.00021
O17 -0.00097 0.00214 -0.00029
O18 -0.00085 -0.00009 -0.00010
O19 0.00481 0.00671 -0.00032
O20 -0.00012 0.00132 0.00140
O21 0.00286 0.00397 -0.00434
O22 0.00213 0.00367 -0.00850
O23 0.01172 0.00565 0.00352
O24 -0.00201 -0.00053 -0.00052
O25 -0.00072 0.01287 0.01186
O26 -0.00631 -0.00265 -0.00193
O27 -0.02155 -0.00718 -0.00642
O28 0.00247 0.00029 -0.00274
O29 -0.00338 0.00000 0.00048
O30 0.00343 -0.00587 0.00541
O31 -0.00029 -0.00093 0.00076
O32 0.00797 -0.00092 -0.00161
O33 -0.00109 -0.00266 0.00662
O34 -0.00042 -0.00329 -0.00550
O35 0.00320 0.00019 0.00145
O36 0.00704 -0.01261 -0.01062
K1 -0.00192 -0.00084 -0.00026
V1 -0.00270 -0.00460 0.00149
V2 0.11535 0.01898 -0.01362
V3 0.00294 0.00605 0.00748
V4 -0.00728 0.00027 0.00266
V5 -0.00108 -0.00055 -0.00190
V6 0.00618 -0.00111 0.00102
V7 -0.00407 -0.01046 0.00643
V8 -0.01985 0.00515 -0.00059
V9 0.00321 -0.01070 -0.00800
V10 0.00085 -0.00694 -0.00709
V11 0.00044 0.00606 -0.00039
V12 0.00642 0.00464 0.00332
Ag1 0.00008 0.00218 -0.00070
Ag2 -0.00250 0.00348 0.00261
Au1 -0.00200 0.00038 0.00184
Au2 0.01531 0.10863 0.08450
Au3 -0.00070 -0.00071 -0.00124
Au4 0.00004 -0.00162 -0.00022
Au5 -0.00096 0.00002 0.00018
Au6 0.00007 0.00271 -0.00070
Au7 -0.00128 -0.00017 0.00040
Au8 -0.00069 -0.00291 0.00096
Au9 0.00192 0.00075 0.00007

O8 moved by -0.00685 -0.01334 0.00000
O1 0.00090 0.00109 0.00052
O2 -0.00116 -0.00007 0.00046
O3 -0.00568 0.00016 0.00017
O4 -0.01518 0.00370 0.00504
O5 -0.00427 0.00026 0.00104
O6 0.00004 0.00094 -0.00049
O7 0.00187 0.00000 -0.00015
O8 0.11730 0.11206 0.06198
O9 -0.00229 -0.00057 0.00079
O10 -0.00041 -0.00606 -0.00650
O11 0.00428 0.00087 -0.00683
O12 -0.00219 -0.00341 -0.00329
O13 0.00221 0.00233 0.00227
O14 -0.00130 -0.00077 -0.00008
O15 -0.00106 0.00773 0.00877
O16 -0.00064 0.00038 0.00010
O17 0.00155 -0.00315 -0.00055
O18 0.00031 -0.00031 -0.00015
O19 -0.00734 -0.00367 -0.00342
O20 0.00009 0.00095 0.00132
O21 -0.00232 -0.00279 0.00180
O22 -0.00295 -0.00783 0.00145
O23 0.00814 0.00362 0.00111
O24 -0.00355 -0.00154 -0.00038
O25 -0.00080 0.01227 0.01132
O26 -0.00820 -0.00366 -0.00153
O27 0.02246 0.00728 0.00662
O28 0.00356 -0.00020 -0.00242
O29 -0.00201 -0.00078 0.00012
O30 0.00343 -0.00001 -0.00484
O31 -0.00088 0.00008 -0.00003
O32 0.00833 -0.00138 -0.00108
O33 -0.00127 0.00102 -0.00208
O34 0.00140 -0.00234 -0.00075
O35 0.00364 0.00040 0.00163
O36 0.00114 -0.01144 -0.01045
K1 -0.00200 -0.00046 -0.00021
V1 0.00085 0.00020 -0.00439
V2 -0.12030 -0.01470 0.01238
V3 0.00344 0.00578 0.00725
V4 0.00671 0.00455 -0.00115
V5 -0.00183 -0.00154 -0.00195
V6 0.00527 -0.00066 -0.00037
V7 0.00218 0.01393 0.00086
V8 -0.00067 0.00783 0.01276
V9 0.00381 -0.01087 -0.00715
V10 -0.00181 -0.00627 -0.00829
V11 -0.00264 -0.00135 0.00414
V12 0.00662 0.00302 0.00235
Ag1 0.00150 0.00124 -0.00233
Ag2 -0.00383 0.00312 -0.00196
Au1 0.00138 -0.00136 0.00034
Au2 -0.01619 -0.10469 -0.07928
Au3 -0.00022 0.00076 0.00043
Au4 -0.00068 -0.00041 0.00132
Au5 -0.00039 0.00086 0.00070
Au6 0.00159 -0.00178 0.00194
Au7 -0.00136 -0.00005 0.00045
Au8 -0.00069 -0.00308 0.00070
Au9 0.00211 0.00075 -0.00001

O8 moved by 0.00007 0.00543 0.01398
O1 0.00094 0.00147 0.00098
O2 -0.00156 -0.00059 0.00063
O3 -0.00570 0.00031 0.00081
O4 -0.01159 -0.01533 0.01020
O5 -0.00408 -0.00004 0.00103
O6 0.00039 -0.00003 0.00136
O7 0.00474 -0.00362 0.00294
O8 0.09549 -0.16825 -0.18191
O9 -0.00303 -0.00152 0.00240
O10 -0.00014 -0.00530 -0.00516
O11 0.00521 0.00916 0.00124
O12 -0.00219 -0.00318 -0.00287
O13 0.00089 0.00321 0.00479
O14 -0.00076 -0.00056 0.00108
O15 -0.00205 0.00962 0.01038
O16 -0.00161 -0.00087 0.00162
O17 0.00227 -0.00018 -0.00141
O18 -0.00039 -0.00060 0.00099
O19 -0.00068 0.00523 -0.00470
O20 -0.00009 0.00116 0.00179
O21 0.00286 0.00365 -0.00477
O22 -0.00199 -0.00700 -0.00337
O23 0.00851 0.00471 0.00203
O24 -0.00181 0.00026 0.00168
O25 -0.00099 0.01464 0.01193
O26 -0.00815 -0.00264 -0.00255
O27 -0.02454 0.01174 0.00948
O28 0.00336 0.00230 -0.00388
O29 -0.00183 -0.00059 0.00197
O30 0.00463 0.00244 -0.02192
O31 0.00022 -0.00131 0.00166
O32 0.00812 -0.00086 -0.00091
O33 0.00185 0.00000 0.00388
O34 0.00198 -0.00675 -0.00180
O35 0.00403 0.00048 0.00216
O36 0.00456 -0.01443 -0.01336
K1 -0.00175 -0.00113 -0.00096
V1 0.00441 0.00135 -0.01025
V2 -0.07037 0.05021 0.06204
V3 0.00200 0.00718 0.00374
V4 -0.01370 0.00188 -0.00061
V5 -0.00148 -0.00111 -0.00589
V6 0.00566 0.00034 -0.00258
V7 -0.00294 0.00105 0.01094
V8 -0.01443 0.00585 0.00928
V9 0.00727 -0.01779 -0.00475
V10 0.00049 -0.00877 -0.00894
V11 -0.00381 0.00431 -0.00318
V12 0.00596 0.00396 -0.00009
Ag1 0.00093 0.00141 -0.00139
Ag2 -0.00348 0.00348 0.00131
Au1 -0.00326 0.00069 0.00216
Au2 0.01188 0.11477 0.12169
Au3 0.00017 -0.00219 -0.00215
Au4 -0.00009 -0.00109 0.00094
Au5 -0.00076 -0.00012 0.00038
Au6 0.00034 0.00267 0.00096
Au7 -0.00121 -0.00080 -0.00056
Au8 -0.00078 -0.00332 0.00020
Au9 0.00208 0.00046 -0.00067

O8 moved by -0.00007 -0.00543 -0.01398
O1 0.00140 0.00005 -0.00096
O2 0.00113 0.00146 0.00137
O3 -0.00572 -0.00022 -0.00075
O4 0.00802 0.01513 -0.01035
O5 -0.00419 0.00049 0.00085
O6 -0.00191 0.00352 -0.00403
O7 -0.00036 0.00306 -0.00292
O8 -0.09322 0.15791 0.17242
O9 -0.00131 0.00069 -0.00132
O10 -0.00067 -0.00689 -0.00789
O11 -0.00326 -0.01027 -0.00224
O12 -0.00194 -0.00432 -0.00426
O13 0.00311 0.00075 -0.00062
O14 -0.00236 -0.00117 -0.00117
O15 -0.00068 0.00615 0.00714
O16 0.00052 0.00196 -0.00173
O17 -0.00173 -0.00075 0.00056
O18 -0.00015 0.00020 -0.00123
O19 -0.00163 -0.00199 0.00103
O20 0.00006 0.00112 0.00094
O21 -0.00226 -0.00241 0.00217
O22 0.00121 0.00292 -0.00386
O23 0.01141 0.00458 0.00262
O24 -0.00375 -0.00233 -0.00255
O25 -0.00052 0.01043 0.01118
O26 -0.00633 -0.00367 -0.00089
O27 0.02603 -0.01220 -0.00937
O28 0.00262 -0.00229 -0.00121
O29 -0.00358 -0.00017 -0.00140
O30 0.00236 -0.00871 0.02325
O31 -0.00137 0.00044 -0.00091
O32 0.00818 -0.00143 -0.00178
O33 -0.00427 -0.00169 0.00068
O34 -0.00099 0.00118 -0.00442
O35 0.00281 0.00010 0.00092
O36 0.00369 -0.00962 -0.00770
K1 -0.00217 -0.00018 0.00048
V1 -0.00629 -0.00572 0.00733
V2 0.06724 -0.04415 -0.06339
V3 0.00437 0.00466 0.01097
V4 0.01302 0.00300 0.00214
V5 -0.00143 -0.00097 0.00203
V6 0.00579 -0.00211 0.00321
V7 0.00093 0.00212 -0.00352
V8 -0.00627 0.00712 0.00273
V9 -0.00037 -0.00347 -0.01046
V10 -0.00140 -0.00437 -0.00645
V11 0.00168 0.00039 0.00692
V12 0.00708 0.00371 0.00576
Ag1 0.00062 0.00201 -0.00161
Ag2 -0.00279 0.00312 -0.00064
Au1 0.00262 -0.00165 0.00001
Au2 -0.01204 -0.10498 -0.11303
Au3 -0.00105 0.00227 0.00139
Au4 -0.00055 -0.00094 0.00014
Au5 -0.00061 0.00099 0.00050
Au6 0.00136 -0.00180 0.00032
Au7 -0.00143 0.00058 0.00142
Au8 -0.00060 -0.00267 0.00147
Au9 0.00194 0.00104 0.00074

O9 moved by 0.01500 0.00001 0.00000
O1 0.00129 0.00215 -0.00048
O2 0.00159 0.00124 -0.00014
O3 -0.00315 -0.00105 0.00119
O4 -0.00190 -0.00012 -0.00049
O5 0.02110 0.00862 -0.01407
O6 0.00133 0.00091 -0.00080
O7 -0.01961 0.01223 -0.01783
O8 0.00242 -0.00055 -0.00098
O9 -0.17304 -0.11612 0.12649
O10 0.00156 0.01516 0.01458
O11 -0.00239 -0.00135 -0.00177
O12 -0.00425 -0.02248 -0.01853
O13 0.00601 0.00032 0.00300
O14 0.00222 -0.00582 0.00147
O15 -0.00117 0.00992 0.00943
O16 0.00197 0.00076 0.00006
O17 0.00133 -0.00078 -0.00125
O18 0.00113 -0.00076 0.00096
O19 -0.00196 0.00263 -0.00335
O20 0.00630 -0.00002 0.00776
O21 0.00287 0.00401 -0.00476
O22 -0.00072 -0.00185 -0.00336
O23 0.00982 0.00489 0.00230
O24 -0.00236 0.00033 0.00128
O25 -0.00072 0.01192 0.01045
O26 -0.00943 -0.00458 -0.00400
O27 0.00013 -0.00082 -0.00127
O28 0.00173 0.00008 -0.00225
O29 -0.00462 0.00013 0.00042
O30 0.00212 -0.00177 -0.00116
O31 -0.02135 0.01630 -0.00675
O32 0.00779 0.00166 -0.00050
O33 0.00098 0.00202 -0.00058
O34 -0.00016 -0.00450 -0.00529
O35 0.02212 0.01067 -0.00820
O36 0.00440 -0.01264 -0.01165
K1 0.00213 -0.00100 -0.00221
V1 -0.00298 -0.00366 -0.00016
V2 -0.00149 0.00401 0.00256
V3 0.08958 0.06260 -0.02884
V4 0.00642 -0.00967 0.00511
V5 -0.00840 0.00116 -0.00441
V6 -0.00390 0.00209 -0.00148
V7 -0.00318 -0.00072 0.00603
V8 -0.01167 0.00540 0.00937
V9 0.00648 -0.01025 -0.00515
V10 0.00094 -0.00999 -0.00973
V11 0.00507 -0.00213 0.01263
V12 0.07039 0.02789 -0.05561
Ag1 -0.00187 0.00236 0.00022
Ag2 -0.00221 0.00476 -0.00085
Au1 -0.00038 -0.00041 0.00182
Au2 -0.00014 0.00069 0.00075
Au3 -0.00036 0.00060 0.00114
Au4 -0.00049 -0.00077 0.00146
Au5 -0.00005 -0.00020 -0.00067
Au6 0.00104 0.00081 0.00134
Au7 -0.00050 0.00055 0.00058
Au8 0.00060 -0.00212 -0.00181
Au9 0.00156 -0.00276 -0.00198

O9 moved by -0.01500 -0.00001 0.00000
O1 0.00105 -0.00060 0.00052
O2 -0.00203 -0.00038 0.00213
O3 -0.00826 0.00113 -0.00114
O4 -0.00175 -0.00008 0.00037
O5 -0.02862 -0.00779 0.01542
O6 -0.00286 0.00258 -0.00187
O7 0.02355 -0.01269 0.01756
O8 0.00023 0.00030 0.00055
O9 0.16684 0.11217 -0.12554
O10 -0.00234 -0.02693 -0.02718
O11 0.00413 -0.00037 0.00042
O12 0.00013 0.01525 0.01154
O13 -0.00205 0.00369 0.00120
O14 -0.00528 0.00411 -0.00155
O15 -0.00154 0.00587 0.00808
O16 -0.00306 0.00032 -0.00016
O17 -0.00077 -0.00017 0.00041
O18 -0.00166 0.00038 -0.00120
O19 -0.00037 0.00061 -0.00035
O20 -0.00636 0.00230 -0.00499
O21 -0.00227 -0.00276 0.00217
O22 -0.00005 -0.00219 -0.00385
O23 0.01007 0.00439 0.00233
O24 -0.00322 -0.00238 -0.00215
O25 -0.00080 0.01319 0.01271
O26 -0.00508 -0.00174 0.00054
O27 0.00054 0.00094 0.00170
O28 0.00428 -0.00001 -0.00287
O29 -0.00078 -0.00091 0.00017
O30 0.00481 -0.00431 0.00208
O31 0.02033 -0.01724 0.00735
O32 0.00851 -0.00394 -0.00220
O33 -0.00333 -0.00368 0.00519
O34 0.00117 -0.00112 -0.00093
O35 -0.01558 -0.01046 0.01185
O36 0.00385 -0.01142 -0.00943
K1 -0.00586 -0.00058 0.00166
V1 0.00113 -0.00072 -0.00280
V2 -0.00127 0.00151 -0.00454
V3 -0.08135 -0.04721 0.04183
V4 -0.00687 0.01432 -0.00357
V5 0.00540 -0.00327 0.00051
V6 0.01539 -0.00385 0.00208
V7 0.00120 0.00395 0.00136
V8 -0.00901 0.00758 0.00271
V9 0.00049 -0.01115 -0.01006
V10 -0.00189 -0.00325 -0.00566
V11 -0.00722 0.00686 -0.00888
V12 -0.05767 -0.02100 0.06306
Ag1 0.00340 0.00111 -0.00318
Ag2 -0.00414 0.00184 0.00141
Au1 -0.00025 -0.00054 0.00039
Au2 0.00007 -0.00052 -0.00006
Au3 -0.00047 -0.00062 -0.00202
Au4 -0.00014 -0.00127 -0.00037
Au5 -0.00131 0.00109 0.00156
Au6 0.00064 0.00006 -0.00007
Au7 -0.00212 -0.00076 0.00028
Au8 -0.00200 -0.00381 0.00354
Au9 0.00246 0.00417 0.00197

O9 moved by 0.00685 0.01334 0.00000
O1 0.00137 0.00310 -0.00059
O2 0.00215 0.00129 -0.00052
O3 -0.00305 -0.00264 0.00045
O4 -0.00180 0.00013 -0.00068
O5 0.02969 -0.01637 -0.01395
O6 0.00101 0.00151 -0.00189
O7 -0.02274 0.02701 -0.03033
O8 0.00302 -0.00078 -0.00145
O9 -0.18548 -0.24434 0.15451
O10 0.00668 0.02790 0.02179
O11 -0.00387 -0.00142 -0.00290
O12 -0.00723 -0.03583 -0.01704
O13 0.00572 0.00086 0.00342
O14 -0.00703 0.00135 0.00308
O15 -0.00111 0.01104 0.00987
O16 0.00018 -0.00235 0.00325
O17 0.00200 -0.00092 -0.00160
O18 -0.00011 0.00212 -0.00046
O19 -0.00252 0.00328 -0.00427
O20 0.00285 -0.00184 0.00550
O21 0.00422 0.00608 -0.00674
O22 -0.00045 -0.00147 -0.00305
O23 0.00971 0.00468 0.00213
O24 -0.00344 0.00357 0.00394
O25 -0.00075 0.01200 0.01033
O26 -0.01019 -0.00508 -0.00397
O27 0.00003 -0.00131 -0.00187
O28 0.00241 0.00162 -0.00085
O29 -0.00616 0.00150 0.00141
O30 0.00194 -0.00172 -0.00153
O31 -0.01899 0.02336 -0.02410
O32 0.00778 0.00306 -0.00038
O33 0.00207 0.00371 -0.00219
O34 -0.00043 -0.00513 -0.00618
O35 0.02767 0.00980 -0.00368
O36 0.00454 -0.01307 -0.01227
K1 -0.00006 0.00429 -0.00338
V1 -0.00316 -0.00516 0.00054
V2 -0.00190 0.00460 0.00377
V3 0.11404 0.15891 -0.05508
V4 0.01079 -0.01964 0.00758
V5 -0.00252 0.00099 -0.00515
V6 -0.00208 0.00528 -0.00201
V7 -0.00427 -0.00213 0.00730
V8 -0.01197 0.00490 0.01129
V9 0.00719 -0.01007 -0.00616
V10 0.00113 -0.01388 -0.00953
V11 0.00991 -0.00609 0.01802
V12 0.04752 0.06035 -0.04563
Ag1 -0.00220 0.00290 0.00111
Ag2 -0.00365 0.00592 -0.00201
Au1 -0.00042 -0.00037 0.00213
Au2 -0.00018 0.00096 0.00140
Au3 -0.00019 0.00052 0.00067
Au4 -0.00058 -0.00067 0.00181
Au5 -0.00030 0.00063 -0.00035
Au6 0.00114 0.00097 0.00155
Au7 -0.00098 -0.00105 -0.00110
Au8 0.00220 -0.00121 -0.00113
Au9 0.00082 -0.00562 -0.00287

O9 moved by -0.00685 -0.01334 0.00000
O1 0.00096 -0.00149 0.00064
O2 -0.00256 -0.00041 0.00249
O3 -0.00834 0.00272 -0.00035
O4 -0.00185 -0.00032 0.00056
O5 -0.03668 0.01587 0.01532
O6 -0.00256 0.00201 -0.00083
O7 0.02622 -0.02696 0.02944
O8 -0.00036 0.00053 0.00101
O9 0.17281 0.23145 -0.15035
O10 -0.00714 -0.03872 -0.03377
O11 0.00551 -0.00032 0.00151
O12 0.00315 0.02896 0.01004
O13 -0.00160 0.00306 0.00077
O14 0.00397 -0.00317 -0.00314
O15 -0.00160 0.00479 0.00765
O16 -0.00124 0.00340 -0.00332
O17 -0.00143 -0.00003 0.00074
O18 -0.00037 -0.00251 0.00025
O19 0.00017 -0.00001 0.00054
O20 -0.00305 0.00407 -0.00284
O21 -0.00355 -0.00474 0.00405
O22 -0.00034 -0.00255 -0.00414
O23 0.01017 0.00459 0.00250
O24 -0.00217 -0.00556 -0.00474
O25 -0.00077 0.01310 0.01280
O26 -0.00436 -0.00126 0.00048
O27 0.00063 0.00142 0.00229
O28 0.00359 -0.00151 -0.00425
O29 0.00076 -0.00227 -0.00084
O30 0.00497 -0.00434 0.00244
O31 0.01769 -0.02406 0.02483
O32 0.00853 -0.00527 -0.00231
O33 -0.00439 -0.00533 0.00676
O34 0.00143 -0.00050 -0.00007
O35 -0.02093 -0.00925 0.00715
O36 0.00371 -0.01101 -0.00883
K1 -0.00366 -0.00571 0.00283
V1 0.00130 0.00072 -0.00347
V2 -0.00086 0.00094 -0.00570
V3 -0.09847 -0.13452 0.06351
V4 -0.01103 0.02393 -0.00593
V5 -0.00060 -0.00300 0.00122
V6 0.01358 -0.00704 0.00258
V7 0.00224 0.00530 0.00013
V8 -0.00871 0.00807 0.00085
V9 -0.00016 -0.01134 -0.00904
V10 -0.00211 0.00056 -0.00589
V11 -0.01203 0.01075 -0.01410
V12 -0.03591 -0.05409 0.05459
Ag1 0.00365 0.00059 -0.00402
Ag2 -0.00275 0.00072 0.00246
Au1 -0.00022 -0.00058 0.00009
Au2 0.00011 -0.00078 -0.00069
Au3 -0.00062 -0.00053 -0.00160
Au4 -0.00005 -0.00137 -0.00071
Au5 -0.00107 0.00029 0.00124
Au6 0.00055 -0.00009 -0.00028
Au7 -0.00162 0.00085 0.00195
Au8 -0.00369 -0.00489 0.00282
Au9 0.00317 0.00685 0.00273

O9 moved by 0.00007 0.00543 0.01398
O1 0.00123 -0.00039 0.00003
O2 -0.00183 -0.00038 0.00245
O3 -0.00845 -0.00102 -0.00233
O4 -0.00287 -0.00109 0.00195
O5 -0.01638 -0.00814 0.00447
O6 -0.00064 0.00080 0.00033
O7 0.00369 -0.02016 0.00917
O8 0.00005 0.00032 0.00106
O9 0.07605 0.02559 -0.21325
O10 0.00300 -0.01152 -0.02683
O11 0.00347 -0.00013 0.00073
O12 -0.00588 0.00879 0.01991
O13 0.00506 -0.00246 -0.00293
O14 -0.00592 0.00125 -0.00292
O15 -0.00138 0.00776 0.00949
O16 0.00052 0.00428 -0.00382
O17 -0.00109 0.00016 0.00091
O18 -0.00141 0.00068 -0.00147
O19 0.00045 -0.00012 0.00092
O20 0.00800 0.00229 0.00398
O21 -0.00206 -0.00252 0.00211
O22 -0.00105 -0.00225 -0.00332
O23 0.01058 0.00513 0.00315
O24 -0.00310 -0.00185 -0.00166
O25 -0.00106 0.01384 0.01374
O26 -0.00613 -0.00224 0.00031
O27 0.00058 0.00148 0.00275
O28 0.00334 0.00435 -0.00131
O29 -0.00078 -0.00137 0.00015
O30 0.00471 -0.00440 0.00536
O31 0.01759 -0.02195 0.01295
O32 0.00846 -0.00309 -0.00248
O33 -0.00354 -0.00423 0.00586
O34 0.00111 -0.00128 -0.00048
O35 -0.02422 -0.00982 -0.01267
O36 0.00370 -0.01116 -0.00893
K1 -0.00254 -0.00066 0.00355
V1 0.00045 0.00037 -0.00451
V2 -0.00131 0.00243 -0.00769
V3 0.01358 0.04938 0.03706
V4 -0.00626 0.01169 -0.00392
V5 0.00224 -0.00006 0.00711
V6 0.00547 -0.00241 0.00354
V7 0.00087 0.00291 -0.00048
V8 -0.00992 0.00758 0.00099
V9 0.00319 -0.01213 -0.01326
V10 -0.00265 -0.00806 -0.00575
V11 -0.00821 0.00842 -0.01108
V12 -0.05472 -0.03140 0.18631
Ag1 0.00199 0.00131 -0.00274
Ag2 -0.00778 0.00432 -0.00355
Au1 -0.00027 -0.00069 0.00013
Au2 -0.00004 -0.00031 -0.00093
Au3 -0.00013 -0.00092 -0.00395
Au4 -0.00018 -0.00155 -0.00068
Au5 -0.00091 -0.00090 -0.00049
Au6 0.00064 0.00005 -0.00052
Au7 -0.00152 -0.00039 0.00092
Au8 0.00255 0.00457 0.00137
Au9 0.00169 0.00128 0.00124

O9 moved by -0.00007 -0.00543 -0.01398
O1 0.00111 0.00191 -0.00002
O2 0.00134 0.00121 -0.00044
O3 -0.00302 0.00113 0.00237
O4 -0.00076 0.00090 -0.00207
O5 0.00795 0.00884 -0.00238
O6 -0.00090 0.00269 -0.00301
O7 0.00095 0.01961 -0.00890
O8 0.00256 -0.00056 -0.00147
O9 -0.07482 -0.02092 0.20560
O10 -0.00381 -0.00069 0.01373
O11 -0.00165 -0.00160 -0.00204
O12 0.00151 -0.01594 -0.02615
O13 -0.00113 0.00647 0.00711
O14 0.00294 -0.00302 0.00280
O15 -0.00134 0.00797 0.00800
O16 -0.00162 -0.00316 0.00368
O17 0.00162 -0.00110 -0.00174
O18 0.00089 -0.00110 0.00125
O19 -0.00277 0.00335 -0.00460
O20 -0.00801 0.00002 -0.00128
O21 0.00260 0.00368 -0.00462
O22 0.00029 -0.00179 -0.00391
O23 0.00931 0.00415 0.00149
O24 -0.00248 -0.00025 0.00075
O25 -0.00045 0.01126 0.00942
O26 -0.00833 -0.00406 -0.00374
O27 0.00010 -0.00135 -0.00229
O28 0.00269 -0.00440 -0.00385
O29 -0.00457 0.00057 0.00043
O30 0.00224 -0.00169 -0.00445
O31 -0.01832 0.02069 -0.01208
O32 0.00784 0.00073 -0.00024
O33 0.00115 0.00251 -0.00120
O34 -0.00009 -0.00431 -0.00571
O35 0.03039 0.01021 0.01520
O36 0.00454 -0.01290 -0.01212
K1 -0.00129 -0.00080 -0.00402
V1 -0.00226 -0.00471 0.00157
V2 -0.00142 0.00305 0.00566
V3 -0.00778 -0.03857 -0.02296
V4 0.00567 -0.00671 0.00534
V5 -0.00523 -0.00207 -0.01097
V6 0.00612 0.00058 -0.00288
V7 -0.00280 0.00040 0.00783
V8 -0.01073 0.00542 0.01104
V9 0.00370 -0.00925 -0.00192
V10 0.00169 -0.00502 -0.00965
V11 0.00591 -0.00359 0.01462
V12 0.06308 0.03474 -0.17177
Ag1 -0.00039 0.00211 -0.00029
Ag2 0.00141 0.00216 0.00412
Au1 -0.00036 -0.00026 0.00206
Au2 -0.00003 0.00047 0.00162
Au3 -0.00070 0.00088 0.00299
Au4 -0.00045 -0.00049 0.00176
Au5 -0.00046 0.00179 0.00138
Au6 0.00103 0.00082 0.00178
Au7 -0.00112 0.00019 -0.00004
Au8 -0.00388 -0.01038 0.00036
Au9 0.00233 0.00020 -0.00114

O10 moved by 0.01500 0.00001 0.00000
O1 -0.00790 0.00345 0.00266
O2 0.00122 0.00092 0.00140
O3 -0.00596 -0.00061 -0.00118
O4 -0.00270 -0.00099 0.00107
O5 -0.03054 -0.01165 -0.01252
O6 -0.00074 0.00178 -0.00138
O7 0.00444 0.00030 0.00795
O8 0.00101 0.00004 0.00001
O9 -0.00010 0.00645 0.00136
O10 -0.05932 -0.06420 -0.06818
O11 0.00194 -0.00073 -0.00037
O12 -0.00173 -0.00324 -0.00468
O13 0.00121 0.00216 0.00217
O14 0.01018 -0.00098 0.00022
O15 -0.00142 0.00705 0.00802
O16 0.00194 0.00132 -0.00216
O17 -0.00012 -0.00034 -0.00031
O18 0.00248 -0.00136 -0.00003
O19 -0.00073 0.00117 -0.00123
O20 0.00189 -0.00171 0.00314
O21 -0.00076 -0.00054 -0.00010
O22 -0.00045 -0.00204 -0.00363
O23 0.01056 0.00490 0.00288
O24 -0.00278 -0.00159 -0.00025
O25 -0.00078 0.01260 0.01177
O26 -0.00693 -0.00312 -0.00147
O27 0.00026 0.00013 0.00028
O28 0.00370 0.00089 -0.00316
O29 -0.00269 -0.00074 0.00006
O30 0.00353 -0.00305 0.00080
O31 -0.00126 0.00039 -0.00041
O32 0.00983 0.00147 -0.00390
O33 -0.00085 -0.00060 0.00208
O34 0.00039 -0.00305 -0.00322
O35 0.00460 0.00085 0.00164
O36 0.00412 -0.01180 -0.01026
K1 -0.00200 -0.00087 -0.00013
V1 -0.00183 -0.00325 -0.00320
V2 -0.00070 0.00331 -0.00170
V3 0.07425 0.07088 0.07511
V4 -0.00145 0.00583 -0.00172
V5 -0.00886 -0.00109 -0.00145
V6 0.00320 0.00035 0.00164
V7 -0.00021 0.00231 0.00289
V8 -0.01129 0.00631 0.00545
V9 0.00297 -0.01104 -0.00755
V10 -0.00370 -0.00704 -0.00510
V11 -0.00124 0.00243 0.00271
V12 0.00462 0.00047 0.00649
Ag1 0.00095 0.00182 -0.00197
Ag2 -0.00344 0.00262 -0.00010
Au1 -0.00037 -0.00045 0.00111
Au2 -0.00006 -0.00006 0.00016
Au3 -0.00029 0.00020 0.00020
Au4 -0.00034 -0.00115 0.00033
Au5 -0.00088 0.00025 0.00023
Au6 0.00096 0.00047 0.00046
Au7 0.00069 0.00078 0.00131
Au8 -0.00070 -0.00365 0.00060
Au9 0.01419 -0.00296 -0.00483

O10 moved by -0.01500 -0.00001 0.00000
O1 0.01030 -0.00164 -0.00237
O2 -0.00163 -0.00005 0.00060
O3 -0.00547 0.00069 0.00119
O4 -0.00098 0.00076 -0.00114
O5 0.02194 0.01212 0.01441
O6 -0.00080 0.00173 -0.00133
O7 0.00014 -0.00116 -0.00778
O8 0.00162 -0.00028 -0.00043
O9 -0.00403 -0.00713 -0.00063
O10 0.05756 0.05241 0.05547
O11 -0.00011 -0.00098 -0.00095
O12 -0.00241 -0.00428 -0.00247
O13 0.00279 0.00176 0.00195
O14 -0.01361 -0.00077 -0.00035
O15 -0.00130 0.00870 0.00948
O16 -0.00300 -0.00028 0.00204
O17 0.00066 -0.00060 -0.00052
O18 -0.00299 0.00099 -0.00028
O19 -0.00158 0.00205 -0.00245
O20 -0.00195 0.00397 -0.00044
O21 0.00130 0.00171 -0.00241
O22 -0.00033 -0.00202 -0.00359
O23 0.00934 0.00438 0.00177
O24 -0.00280 -0.00052 -0.00071
O25 -0.00074 0.01252 0.01140
O26 -0.00755 -0.00318 -0.00196
O27 0.00042 0.00000 0.00016
O28 0.00232 -0.00083 -0.00198
O29 -0.00273 -0.00002 0.00055
O30 0.00341 -0.00304 0.00015
O31 0.00007 -0.00122 0.00111
O32 0.00644 -0.00376 0.00118
O33 -0.00151 -0.00107 0.00255
O34 0.00062 -0.00256 -0.00300
O35 0.00227 -0.00025 0.00144
O36 0.00412 -0.01225 -0.01080
K1 -0.00192 -0.00047 -0.00032
V1 0.00000 -0.00121 0.00019
V2 -0.00204 0.00222 -0.00033
V3 -0.06637 -0.05806 -0.05936
V4 0.00085 -0.00089 0.00317
V5 0.00597 -0.00091 -0.00230
V6 0.00829 -0.00208 -0.00095
V7 -0.00172 0.00098 0.00446
V8 -0.00940 0.00667 0.00658
V9 0.00394 -0.01037 -0.00768
V10 0.00277 -0.00615 -0.01020
V11 -0.00089 0.00228 0.00104
V12 0.00834 0.00715 -0.00068
Ag1 0.00066 0.00160 -0.00109
Ag2 -0.00288 0.00397 0.00075
Au1 -0.00026 -0.00051 0.00108
Au2 -0.00001 0.00022 0.00052
Au3 -0.00055 -0.00016 -0.00103
Au4 -0.00029 -0.00090 0.00076
Au5 -0.00049 0.00066 0.00060
Au6 0.00072 0.00040 0.00079
Au7 -0.00334 -0.00098 -0.00045
Au8 -0.00068 -0.00238 0.00110
Au9 -0.01050 0.00301 0.00348

O10 moved by 0.00685 0.01334 0.00000
O1 -0.00529 0.00319 0.01048
O2 0.00316 0.00183 0.00180
O3 -0.00628 -0.00009 -0.00289
O4 -0.00381 -0.00226 0.00262
O5 -0.04487 0.00951 0.00690
O6 -0.00293 0.00425 -0.00456
O7 0.02096 -0.02837 0.02041
O8 0.00047 0.00027 0.00052
O9 0.01731 0.02617 -0.01353
O10 -0.07702 -0.36849 -0.32487
O11 0.00352 -0.00058 0.00020
O12 -0.00126 -0.00481 -0.00659
O13 0.00045 -0.00032 -0.00061
O14 0.00117 -0.00384 -0.00225
O15 -0.00158 0.00475 0.00685
O16 -0.00014 -0.00059 -0.00141
O17 -0.00064 -0.00011 0.00002
O18 0.00239 -0.00187 -0.00006
O19 0.00019 0.00018 0.00017
O20 -0.00277 0.00216 -0.00362
O21 -0.00234 -0.00255 0.00179
O22 -0.00062 -0.00237 -0.00414
O23 0.01157 0.00539 0.00406
O24 -0.00370 -0.00318 -0.00447
O25 -0.00082 0.01312 0.01274
O26 -0.00498 -0.00148 0.00040
O27 0.00027 0.00073 0.00101
O28 0.00527 0.00268 -0.00444
O29 -0.00452 0.00072 0.00117
O30 0.00416 -0.00366 0.00206
O31 -0.00319 0.00328 -0.00268
O32 0.01499 0.00307 -0.00961
O33 -0.00142 -0.00102 0.00312
O34 0.00041 -0.00229 -0.00244
O35 0.00768 0.00288 0.00203
O36 0.00396 -0.01097 -0.00917
K1 -0.00202 -0.00314 0.00047
V1 -0.00023 -0.00950 -0.00599
V2 -0.00003 0.00382 -0.00383
V3 0.08753 0.25672 0.23038
V4 -0.00480 0.01586 -0.00068
V5 -0.00289 0.00475 0.00220
V6 0.00798 -0.00070 0.00526
V7 0.00097 0.00356 0.00140
V8 -0.01200 0.00639 0.00341
V9 0.00052 -0.01220 -0.00870
V10 -0.00845 -0.00472 -0.00284
V11 0.00095 -0.00038 0.00235
V12 -0.00247 -0.00448 0.01788
Ag1 0.00314 0.00085 -0.00406
Ag2 -0.00473 0.00129 -0.00072
Au1 -0.00037 -0.00048 0.00070
Au2 -0.00001 -0.00007 -0.00014
Au3 -0.00090 -0.00007 0.00064
Au4 -0.00054 -0.00140 -0.00005
Au5 -0.00124 0.00149 0.00138
Au6 0.00116 0.00056 -0.00019
Au7 -0.00054 0.00116 0.00150
Au8 0.00005 -0.00263 0.00010
Au9 0.00916 0.09798 0.07852

O10 moved by -0.00685 -0.01334 0.00000
O1 0.00751 -0.00120 -0.00976
O2 -0.00350 -0.00093 0.00021
O3 -0.00514 0.00020 0.00298
O4 0.00011 0.00200 -0.00267
O5 0.03787 -0.00906 -0.00491
O6 0.00130 -0.00065 0.00175
O7 -0.01705 0.02861 -0.02081
O8 0.00217 -0.00052 -0.00095
O9 -0.02189 -0.02740 0.01446
O10 0.07946 0.36287 0.32140
O11 -0.00180 -0.00114 -0.00156
O12 -0.00286 -0.00260 -0.00055
O13 0.00356 0.00434 0.00484
O14 -0.00415 0.00213 0.00218
O15 -0.00115 0.01105 0.01068
O16 -0.00096 0.00170 0.00131
O17 0.00119 -0.00083 -0.00086
O18 -0.00289 0.00146 -0.00016
O19 -0.00254 0.00308 -0.00389
O20 0.00265 0.00017 0.00633
O21 0.00295 0.00381 -0.00439
O22 -0.00016 -0.00167 -0.00306
O23 0.00830 0.00388 0.00057
O24 -0.00186 0.00116 0.00366
O25 -0.00069 0.01197 0.01039
O26 -0.00953 -0.00485 -0.00387
O27 0.00040 -0.00062 -0.00060
O28 0.00072 -0.00266 -0.00067
O29 -0.00089 -0.00149 -0.00058
O30 0.00277 -0.00244 -0.00114
O31 0.00205 -0.00416 0.00343
O32 0.00127 -0.00529 0.00684
O33 -0.00093 -0.00065 0.00148
O34 0.00061 -0.00332 -0.00379
O35 -0.00089 -0.00232 0.00105
O36 0.00430 -0.01312 -0.01192
K1 -0.00189 0.00185 -0.00095
V1 -0.00160 0.00499 0.00302
V2 -0.00270 0.00174 0.00183
V3 -0.08425 -0.25666 -0.23094
V4 0.00434 -0.01128 0.00213
V5 -0.00010 -0.00689 -0.00618
V6 0.00363 -0.00118 -0.00461
V7 -0.00294 -0.00034 0.00600
V8 -0.00865 0.00662 0.00870
V9 0.00645 -0.00917 -0.00649
V10 0.00758 -0.00847 -0.01262
V11 -0.00314 0.00513 0.00142
V12 0.01559 0.01207 -0.01242
Ag1 -0.00163 0.00261 0.00110
Ag2 -0.00155 0.00534 0.00138
Au1 -0.00026 -0.00047 0.00150
Au2 -0.00005 0.00024 0.00084
Au3 0.00004 0.00010 -0.00143
Au4 -0.00011 -0.00065 0.00113
Au5 -0.00012 -0.00054 -0.00050
Au6 0.00052 0.00031 0.00146
Au7 -0.00205 -0.00136 -0.00064
Au8 -0.00144 -0.00338 0.00160
Au9 -0.00597 -0.09213 -0.07276

O10 moved by 0.00007 0.00543 0.01398
O1 -0.00165 0.01131 0.00258
O2 0.00387 0.00221 0.00228
O3 -0.00647 -0.00142 -0.00511
O4 -0.00484 -0.00327 0.00438
O5 -0.04757 0.02237 0.01574
O6 -0.00130 0.00280 -0.00290
O7 0.03086 -0.02661 0.03428
O8 -0.00021 0.00061 0.00118
O9 0.02446 0.02794 -0.03253
O10 -0.07549 -0.44772 -0.47494
O11 0.00555 0.00005 0.00085
O12 -0.00264 -0.00788 -0.00642
O13 0.00033 -0.00188 -0.00269
O14 -0.00550 -0.00421 -0.00449
O15 -0.00164 0.00515 0.00805
O16 0.00109 0.00181 -0.00368
O17 -0.00114 0.00008 0.00079
O18 -0.00114 0.00018 -0.00260
O19 0.00150 -0.00112 0.00214
O20 0.00536 -0.00524 0.00020
O21 -0.00396 -0.00472 0.00425
O22 -0.00044 -0.00247 -0.00372
O23 0.01341 0.00647 0.00590
O24 -0.00310 -0.00433 -0.00518
O25 -0.00097 0.01385 0.01429
O26 -0.00411 -0.00103 0.00143
O27 0.00017 0.00128 0.00202
O28 0.00395 0.00091 -0.00305
O29 -0.00524 0.00098 0.00168
O30 0.00488 -0.00439 0.00360
O31 -0.00404 0.00390 -0.00372
O32 0.00870 -0.00499 -0.00356
O33 -0.00174 -0.00129 0.00358
O34 0.00038 -0.00259 -0.00196
O35 0.00715 0.00258 0.00112
O36 0.00359 -0.00991 -0.00790
K1 -0.00199 -0.00336 0.00149
V1 -0.00072 -0.00890 -0.00842
V2 0.00074 0.00405 -0.00655
V3 0.07919 0.29155 0.31357
V4 -0.01054 0.02218 -0.00484
V5 0.00149 0.00404 0.00819
V6 0.00122 -0.00009 0.00853
V7 0.00172 0.00512 -0.00153
V8 -0.01385 0.00555 0.00088
V9 0.00014 -0.01197 -0.01168
V10 -0.00106 -0.00385 -0.00461
V11 0.00204 -0.00067 0.00188
V12 -0.00021 -0.00035 0.02267
Ag1 0.00417 0.00041 -0.00482
Ag2 -0.00530 0.00071 -0.00062
Au1 -0.00020 -0.00085 -0.00020
Au2 0.00001 -0.00047 -0.00066
Au3 -0.00087 -0.00061 -0.00048
Au4 -0.00055 -0.00173 -0.00041
Au5 -0.00048 -0.00049 0.00302
Au6 0.00122 0.00076 -0.00101
Au7 -0.00146 0.00125 0.00163
Au8 -0.00043 -0.00178 0.00246
Au9 0.00364 0.13011 0.13563

O10 moved by -0.00007 -0.00543 -0.01398
O1 0.00397 -0.00884 -0.00193
O2 -0.00419 -0.00131 -0.00027
O3 -0.00494 0.00155 0.00525
O4 0.00114 0.00300 -0.00441
O5 0.04118 -0.02266 -0.01430
O6 -0.00037 0.00085 0.00004
O7 -0.02736 0.02691 -0.03524
O8 0.00285 -0.00086 -0.00161
O9 -0.02971 -0.02964 0.03484
O10 0.08194 0.44768 0.47184
O11 -0.00390 -0.00177 -0.00222
O12 -0.00147 0.00056 -0.00061
O13 0.00370 0.00596 0.00699
O14 0.00269 0.00251 0.00443
O15 -0.00108 0.01071 0.00953
O16 -0.00220 -0.00067 0.00359
O17 0.00171 -0.00103 -0.00164
O18 0.00054 -0.00058 0.00241
O19 -0.00387 0.00440 -0.00590
O20 -0.00558 0.00766 0.00244
O21 0.00460 0.00604 -0.00690
O22 -0.00034 -0.00156 -0.00346
O23 0.00643 0.00277 -0.00129
O24 -0.00242 0.00236 0.00452
O25 -0.00054 0.01124 0.00882
O26 -0.01044 -0.00533 -0.00494
O27 0.00050 -0.00119 -0.00162
O28 0.00198 -0.00096 -0.00201
O29 -0.00014 -0.00175 -0.00110
O30 0.00205 -0.00170 -0.00269
O31 0.00297 -0.00488 0.00454
O32 0.00743 0.00260 0.00100
O33 -0.00060 -0.00039 0.00102
O34 0.00064 -0.00303 -0.00428
O35 -0.00045 -0.00205 0.00194
O36 0.00466 -0.01419 -0.01321
K1 -0.00193 0.00214 -0.00199
V1 -0.00113 0.00440 0.00552
V2 -0.00346 0.00152 0.00457
V3 -0.08058 -0.30414 -0.32010
V4 0.01024 -0.01796 0.00624
V5 -0.00448 -0.00633 -0.01228
V6 0.01049 -0.00188 -0.00792
V7 -0.00372 -0.00193 0.00896
V8 -0.00677 0.00748 0.01128
V9 0.00688 -0.00935 -0.00350
V10 0.00036 -0.00933 -0.01104
V11 -0.00430 0.00548 0.00186
V12 0.01343 0.00799 -0.01750
Ag1 -0.00274 0.00308 0.00193
Ag2 -0.00094 0.00595 0.00130
Au1 -0.00044 -0.00011 0.00240
Au2 -0.00008 0.00064 0.00137
Au3 0.00001 0.00062 -0.00032
Au4 -0.00010 -0.00032 0.00149
Au5 -0.00088 0.00141 -0.00210
Au6 0.00046 0.00011 0.00229
Au7 -0.00113 -0.00145 -0.00076
Au8 -0.00097 -0.00419 -0.00073
Au9 0.00040 -0.11623 -0.12454

O11 moved by 0.01500 0.00001 0.00000
O1 0.00096 0.00134 0.00082
O2 -0.00012 0.00036 0.00114
O3 -0.00538 0.00190 0.00207
O4 -0.00383 -0.00240 0.00251
O5 -0.00021 -0.00179 -0.00007
O6 -0.00040 0.00132 -0.00059
O7 0.02416 -0.03856 0.02035
O8 -0.01219 0.00304 0.00320
O9 -0.00546 -0.00405 0.00475
O10 0.00063 -0.00360 -0.00238
O11 -0.41482 -0.07366 -0.07966
O12 -0.00219 -0.00309 -0.00279
O13 0.00481 0.00639 -0.00525
O14 -0.00661 -0.00223 -0.00108
O15 0.01232 0.00561 0.00597
O16 0.00115 0.00264 -0.00228
O17 0.00525 -0.00152 -0.00223
O18 0.00637 0.00002 -0.00931
O19 -0.00503 0.00668 -0.00794
O20 0.00012 0.00119 0.00213
O21 0.02744 0.02967 -0.03902
O22 0.00108 0.00351 -0.00020
O23 0.00939 0.00441 0.00239
O24 -0.01442 0.03374 0.03730
O25 0.00092 0.00597 0.01374
O26 -0.01235 -0.00481 -0.00433
O27 0.00018 0.00159 0.00144
O28 0.00796 -0.00691 -0.00327
O29 -0.00333 -0.00022 0.00082
O30 0.00336 -0.00263 -0.00036
O31 0.00046 -0.00164 0.00204
O32 0.01718 -0.00331 -0.00347
O33 -0.00092 -0.00042 0.00226
O34 0.00086 -0.00162 -0.00105
O35 0.00279 0.00033 0.00149
O36 0.00375 -0.01013 -0.00894
K1 0.00103 -0.00136 -0.00030
V1 0.00025 -0.00181 -0.00410
V2 0.00437 0.00179 -0.00271
V3 -0.00635 0.01535 -0.01092
V4 0.37559 0.07379 0.08101
V5 0.00020 -0.00356 0.01311
V6 0.00470 -0.00348 -0.00132
V7 -0.01411 -0.02033 0.01397
V8 -0.00727 0.00199 0.00715
V9 0.00536 -0.00101 -0.00664
V10 -0.02535 0.00606 0.00430
V11 -0.00150 0.00135 -0.00077
V12 0.00792 0.00455 -0.00127
Ag1 0.00000 0.00001 -0.00123
Ag2 -0.00236 0.00210 0.00158
Au1 0.00034 -0.00133 0.00037
Au2 0.01579 -0.01816 -0.02068
Au3 -0.00043 -0.00002 -0.00089
Au4 -0.00103 -0.00087 0.00066
Au5 -0.00067 0.00037 -0.00017
Au6 0.00089 0.00045 -0.00039
Au7 -0.00071 0.00003 -0.00043
Au8 -0.00217 -0.00360 0.00053
Au9 0.00167 0.00056 -0.00106

O11 moved by -0.01500 -0.00001 0.00000
O1 0.00137 0.00021 -0.00076
O2 -0.00032 0.00049 0.00085
O3 -0.00603 -0.00176 -0.00195
O4 0.00012 0.00215 -0.00254
O5 -0.00799 0.00220 0.00193
O6 -0.00108 0.00214 -0.00203
O7 -0.01948 0.03713 -0.01996
O8 0.01494 -0.00326 -0.00359
O9 0.00106 0.00316 -0.00359
O10 -0.00142 -0.00854 -0.01059
O11 0.38969 0.06378 0.06948
O12 -0.00195 -0.00437 -0.00431
O13 -0.00073 -0.00243 0.00932
O14 0.00345 0.00048 0.00094
O15 -0.01546 0.01007 0.01146
O16 -0.00222 -0.00154 0.00216
O17 -0.00462 0.00055 0.00134
O18 -0.00688 -0.00045 0.00920
O19 0.00265 -0.00335 0.00413
O20 -0.00016 0.00109 0.00061
O21 -0.02644 -0.02786 0.03558
O22 -0.00184 -0.00744 -0.00697
O23 0.01049 0.00488 0.00226
O24 0.00817 -0.03453 -0.03676
O25 -0.00237 0.01906 0.00938
O26 -0.00220 -0.00154 0.00083
O27 0.00049 -0.00141 -0.00096
O28 -0.00190 0.00710 -0.00194
O29 -0.00209 -0.00055 -0.00021
O30 0.00352 -0.00339 0.00123
O31 -0.00159 0.00074 -0.00125
O32 -0.00077 0.00105 0.00079
O33 -0.00143 -0.00125 0.00237
O34 0.00015 -0.00396 -0.00511
O35 0.00406 0.00027 0.00161
O36 0.00449 -0.01390 -0.01210
K1 -0.00489 0.00003 -0.00017
V1 -0.00208 -0.00253 0.00106
V2 -0.00681 0.00357 0.00059
V3 0.01259 -0.00338 0.02536
V4 -0.34777 -0.06198 -0.07193
V5 -0.00320 0.00150 -0.01679
V6 0.00674 0.00167 0.00187
V7 0.01195 0.02321 -0.00640
V8 -0.01338 0.01091 0.00492
V9 0.00154 -0.02031 -0.00845
V10 0.02436 -0.01938 -0.01980
V11 -0.00067 0.00337 0.00442
V12 0.00512 0.00311 0.00683
Ag1 0.00156 0.00339 -0.00177
Ag2 -0.00391 0.00447 -0.00089
Au1 -0.00094 0.00041 0.00187
Au2 -0.01714 0.01883 0.02180
Au3 -0.00042 0.00004 0.00005
Au4 0.00039 -0.00116 0.00044
Au5 -0.00069 0.00050 0.00104
Au6 0.00078 0.00042 0.00166
Au7 -0.00190 -0.00023 0.00125
Au8 0.00073 -0.00243 0.00110
Au9 0.00236 0.00092 0.00108

O11 moved by 0.00685 0.01334 0.00000
O1 0.00094 0.00128 0.00077
O2 -0.00034 0.00028 0.00099
O3 -0.00542 0.00163 0.00172
O4 -0.00413 -0.00237 0.00259
O5 -0.00195 -0.00063 0.00067
O6 -0.00043 0.00135 -0.00072
O7 0.00706 -0.03240 0.01047
O8 -0.00854 0.00152 0.01028
O9 -0.00411 -0.00241 0.00330
O10 0.00018 -0.00473 -0.00384
O11 -0.24919 -0.17161 -0.13089
O12 -0.00216 -0.00317 -0.00295
O13 0.00640 0.00687 -0.00846
O14 -0.00500 -0.00167 -0.00148
O15 0.00567 0.00394 0.00552
O16 0.00101 0.00205 -0.00199
O17 0.00388 -0.00108 -0.00239
O18 0.00361 -0.00328 -0.00204
O19 -0.00400 0.00616 -0.00720
O20 0.00005 0.00120 0.00192
O21 0.02586 0.02306 -0.02849
O22 0.00116 0.00268 -0.00086
O23 0.00975 0.00474 0.00225
O24 0.01156 0.02087 0.02502
O25 -0.00165 0.01156 0.00800
O26 -0.01151 -0.00146 -0.00457
O27 -0.00041 0.00232 0.00151
O28 0.00068 -0.00037 -0.00224
O29 -0.00299 -0.00036 0.00077
O30 0.00060 0.00069 -0.00326
O31 0.00014 -0.00123 0.00168
O32 0.01494 -0.00226 -0.00212
O33 -0.00076 -0.00049 0.00242
O34 0.00080 -0.00202 -0.00147
O35 0.00321 0.00060 0.00160
O36 0.00409 -0.01013 -0.00928
K1 0.00018 -0.00264 -0.00201
V1 0.00045 -0.00153 -0.00389
V2 0.01132 -0.00110 -0.00099
V3 -0.00260 0.01092 -0.00403
V4 0.20396 0.07923 0.05970
V5 -0.00304 0.00236 0.01097
V6 0.00491 -0.00304 -0.00096
V7 -0.01212 -0.01722 0.01279
V8 -0.00884 0.00213 0.00708
V9 0.01031 -0.01423 -0.00285
V10 -0.00895 0.00362 -0.00316
V11 -0.00166 0.00195 -0.00034
V12 0.00722 0.00390 0.00002
Ag1 -0.00028 0.00003 -0.00177
Ag2 -0.00242 0.00200 0.00094
Au1 0.00149 -0.00030 0.00168
Au2 0.00259 0.08501 0.05856
Au3 -0.00041 -0.00010 -0.00081
Au4 -0.00082 -0.00081 0.00081
Au5 -0.00058 0.00044 -0.00013
Au6 0.00112 0.00130 0.00194
Au7 -0.00080 0.00016 -0.00021
Au8 -0.00182 -0.00388 0.00024
Au9 0.00182 0.00066 -0.00082

O11 moved by -0.00685 -0.01334 0.00000
O1 0.00139 0.00027 -0.00074
O2 -0.00010 0.00058 0.00100
O3 -0.00600 -0.00152 -0.00165
O4 0.00048 0.00219 -0.00270
O5 -0.00627 0.00105 0.00120
O6 -0.00107 0.00213 -0.00194
O7 -0.00269 0.03115 -0.01029
O8 0.01142 -0.00195 -0.01116
O9 -0.00027 0.00153 -0.00216
O10 -0.00098 -0.00743 -0.00915
O11 0.23990 0.17425 0.13120
O12 -0.00198 -0.00430 -0.00416
O13 -0.00245 -0.00305 0.01279
O14 0.00189 -0.00005 0.00133
O15 -0.00845 0.01184 0.01197
O16 -0.00209 -0.00093 0.00188
O17 -0.00325 0.00011 0.00150
O18 -0.00405 0.00292 0.00172
O19 0.00161 -0.00286 0.00341
O20 -0.00007 0.00108 0.00081
O21 -0.02479 -0.02149 0.02550
O22 -0.00194 -0.00667 -0.00631
O23 0.01013 0.00453 0.00239
O24 -0.01663 -0.02246 -0.02513
O25 0.00015 0.01348 0.01515
O26 -0.00303 -0.00486 0.00110
O27 0.00109 -0.00221 -0.00108
O28 0.00537 0.00038 -0.00290
O29 -0.00242 -0.00041 -0.00017
O30 0.00635 -0.00680 0.00423
O31 -0.00129 0.00035 -0.00092
O32 0.00146 -0.00004 -0.00058
O33 -0.00158 -0.00118 0.00219
O34 0.00021 -0.00359 -0.00474
O35 0.00363 -0.00002 0.00149
O36 0.00414 -0.01392 -0.01177
K1 -0.00407 0.00134 0.00154
V1 -0.00232 -0.00284 0.00094
V2 -0.01408 0.00658 -0.00112
V3 0.00887 0.00098 0.01855
V4 -0.19433 -0.07420 -0.05524
V5 0.00008 -0.00461 -0.01477
V6 0.00654 0.00126 0.00157
V7 0.01003 0.02023 -0.00527
V8 -0.01179 0.01079 0.00501
V9 -0.00338 -0.00701 -0.01234
V10 0.00773 -0.01674 -0.01220
V11 -0.00051 0.00277 0.00405
V12 0.00583 0.00377 0.00560
Ag1 0.00185 0.00338 -0.00124
Ag2 -0.00386 0.00461 -0.00029
Au1 -0.00211 -0.00065 0.00051
Au2 -0.00264 -0.08901 -0.06254
Au3 -0.00044 0.00013 -0.00002
Au4 0.00018 -0.00122 0.00030
Au5 -0.00078 0.00043 0.00101
Au6 0.00058 -0.00045 -0.00068
Au7 -0.00183 -0.00036 0.00105
Au8 0.00041 -0.00213 0.00141
Au9 0.00220 0.00083 0.00087

O11 moved by 0.00007 0.00543 0.01398
O1 0.00098 0.00142 0.00102
O2 -0.00004 0.00040 0.00123
O3 -0.00558 0.00092 0.00114
O4 -0.00433 -0.00267 0.00302
O5 -0.00316 -0.00080 0.00080
O6 0.00011 0.00071 0.00032
O7 0.00898 -0.01807 0.00559
O8 -0.00275 0.00765 0.00201
O9 -0.00338 -0.00235 0.00297
O10 -0.00008 -0.00521 -0.00496
O11 -0.09515 -0.15558 -0.18503
O12 -0.00200 -0.00330 -0.00263
O13 0.00186 -0.00199 0.00012
O14 -0.00314 -0.00184 0.00371
O15 0.00022 0.00428 0.00441
O16 -0.00169 -0.00102 0.00161
O17 0.00187 -0.00044 -0.00131
O18 -0.00766 0.00025 0.00413
O19 -0.00192 0.00379 -0.00396
O20 -0.00067 0.00133 0.00223
O21 0.00179 0.00989 -0.02246
O22 0.00048 0.00018 -0.00294
O23 0.00992 0.00470 0.00269
O24 0.02623 0.00869 0.01032
O25 0.00065 0.00681 0.01050
O26 -0.00984 -0.00289 -0.00351
O27 -0.00043 0.00180 0.00200
O28 0.00274 0.00388 -0.00559
O29 -0.00355 0.00004 0.00118
O30 0.00164 -0.00077 -0.00227
O31 0.00042 -0.00153 0.00202
O32 0.01202 -0.00096 -0.00195
O33 -0.00122 -0.00105 0.00313
O34 0.00081 -0.00146 -0.00074
O35 0.00380 0.00034 0.00198
O36 0.00431 -0.01088 -0.00972
K1 -0.00088 -0.00301 -0.00175
V1 -0.00005 -0.00126 -0.00482
V2 0.01154 0.00049 -0.00337
V3 -0.00101 0.00984 -0.00043
V4 0.06175 0.04614 0.06723
V5 0.00338 0.00550 -0.00768
V6 0.00653 -0.00024 -0.00242
V7 -0.00621 -0.00703 0.00770
V8 -0.01020 0.00453 0.00539
V9 0.00495 -0.01076 0.00013
V10 0.00329 -0.00606 -0.00079
V11 -0.00089 0.00185 -0.00152
V12 0.00626 0.00449 -0.00019
Ag1 0.00069 0.00139 -0.00084
Ag2 -0.00296 0.00405 0.00168
Au1 0.00172 0.00047 0.00242
Au2 -0.00892 0.11013 0.11805
Au3 -0.00055 -0.00017 -0.00111
Au4 -0.00077 -0.00099 0.00047
Au5 -0.00061 0.00038 -0.00033
Au6 0.00155 0.00003 0.00258
Au7 -0.00132 -0.00098 -0.00084
Au8 -0.00136 -0.00364 0.00026
Au9 0.00187 0.00056 -0.00088

O11 moved by -0.00007 -0.00543 -0.01398
O1 0.00136 0.00011 -0.00100
O2 -0.00041 0.00046 0.00076
O3 -0.00584 -0.00083 -0.00109
O4 0.00072 0.00254 -0.00318
O5 -0.00511 0.00124 0.00108
O6 -0.00162 0.00277 -0.00300
O7 -0.00463 0.01758 -0.00561
O8 0.00555 -0.00855 -0.00281
O9 -0.00096 0.00152 -0.00191
O10 -0.00073 -0.00698 -0.00809
O11 0.09667 0.16396 0.19302
O12 -0.00214 -0.00418 -0.00450
O13 0.00215 0.00595 0.00400
O14 0.00003 0.00010 -0.00375
O15 -0.00290 0.01150 0.01312
O16 0.00061 0.00211 -0.00173
O17 -0.00129 -0.00053 0.00046
O18 0.00697 -0.00064 -0.00426
O19 -0.00043 -0.00053 0.00023
O20 0.00065 0.00094 0.00048
O21 -0.00120 -0.00850 0.01968
O22 -0.00127 -0.00422 -0.00425
O23 0.00997 0.00458 0.00194
O24 -0.03096 -0.01033 -0.01097
O25 -0.00217 0.01833 0.01266
O26 -0.00464 -0.00346 0.00008
O27 0.00113 -0.00171 -0.00162
O28 0.00329 -0.00384 0.00045
O29 -0.00185 -0.00081 -0.00059
O30 0.00532 -0.00535 0.00326
O31 -0.00158 0.00067 -0.00129
O32 0.00431 -0.00134 -0.00075
O33 -0.00113 -0.00061 0.00147
O34 0.00019 -0.00416 -0.00550
O35 0.00303 0.00025 0.00111
O36 0.00392 -0.01319 -0.01135
K1 -0.00304 0.00170 0.00128
V1 -0.00183 -0.00312 0.00191
V2 -0.01453 0.00498 0.00137
V3 0.00740 0.00197 0.01519
V4 -0.06228 -0.04174 -0.06635
V5 -0.00626 -0.00751 0.00384
V6 0.00491 -0.00152 0.00306
V7 0.00423 0.01023 -0.00030
V8 -0.01044 0.00844 0.00669
V9 0.00193 -0.01054 -0.01539
V10 -0.00431 -0.00708 -0.01450
V11 -0.00127 0.00287 0.00528
V12 0.00678 0.00317 0.00587
Ag1 0.00089 0.00204 -0.00218
Ag2 -0.00335 0.00254 -0.00103
Au1 -0.00237 -0.00144 -0.00024
Au2 0.00850 -0.11966 -0.12587
Au3 -0.00029 0.00020 0.00029
Au4 0.00013 -0.00104 0.00062
Au5 -0.00075 0.00050 0.00122
Au6 0.00014 0.00083 -0.00133
Au7 -0.00132 0.00076 0.00168
Au8 -0.00002 -0.00235 0.00140
Au9 0.00215 0.00093 0.00094

O12 moved by 0.01500 0.00001 0.00000
O1 0.00121 0.00122 0.00036
O2 0.00212 0.00299 -0.00158
O3 -0.00632 -0.00126 -0.00125
O4 -0.00160 0.00021 -0.00031
O5 -0.00396 0.00028 0.00067
O6 0.00112 0.00044 0.00119
O7 0.00169 0.00027 -0.00045
O8 0.00191 -0.00030 -0.00027
O9 -0.00448 -0.00528 -0.00145
O10 -0.00007 -0.00539 -0.00746
O11 0.00078 -0.00089 -0.00057
O12 -0.05588 0.00812 0.00711
O13 0.00189 0.00234 0.00236
O14 0.00076 -0.00301 0.00262
O15 -0.00147 0.00799 0.00886
O16 0.00152 0.00305 -0.00168
O17 0.00058 -0.00066 -0.00067
O18 0.00000 -0.00052 0.00006
O19 -0.00058 0.00112 -0.00109
O20 0.01473 -0.00083 -0.00026
O21 0.00037 0.00066 -0.00132
O22 -0.00031 -0.00197 -0.00345
O23 0.01098 0.00561 0.00318
O24 -0.00280 -0.00101 -0.00026
O25 -0.00083 0.01261 0.01185
O26 -0.00727 -0.00319 -0.00172
O27 -0.00867 -0.00097 -0.00084
O28 0.00277 -0.00022 -0.00237
O29 -0.00200 -0.00089 0.00010
O30 0.00326 -0.00281 0.00031
O31 -0.00290 -0.00386 -0.00521
O32 0.00787 -0.00030 -0.00066
O33 -0.00119 -0.00087 0.00244
O34 0.00074 -0.00356 -0.00268
O35 -0.00223 0.02128 0.02149
O36 0.00385 -0.01145 -0.00997
K1 -0.00194 -0.00030 0.00003
V1 -0.00412 -0.00299 -0.00241
V2 -0.00231 0.00267 -0.00063
V3 0.00360 0.00538 0.00970
V4 -0.00002 0.00198 0.00071
V5 -0.00460 -0.00193 -0.00226
V6 -0.00095 -0.00028 0.00123
V7 -0.00161 0.00184 0.00329
V8 -0.01143 0.00566 0.00460
V9 0.00378 -0.01089 -0.00796
V10 0.00021 -0.00649 -0.00806
V11 -0.00204 0.00455 0.00088
V12 0.05149 -0.02036 -0.01921
Ag1 0.00067 0.00169 -0.00144
Ag2 -0.00295 0.00329 0.00022
Au1 -0.00025 -0.00054 0.00100
Au2 0.00000 0.00010 0.00035
Au3 0.01463 0.00233 0.00213
Au4 -0.00035 -0.00048 0.00060
Au5 0.00282 0.00015 0.00028
Au6 0.00094 0.00032 0.00002
Au7 -0.00127 0.00012 0.00106
Au8 -0.00194 -0.00489 -0.00097
Au9 0.00205 0.00005 -0.00022

O12 moved by -0.01500 -0.00001 0.00000
O1 0.00114 0.00029 -0.00037
O2 -0.00255 -0.00215 0.00358
O3 -0.00508 0.00132 0.00128
O4 -0.00198 -0.00035 0.00013
O5 -0.00434 0.00017 0.00122
O6 -0.00261 0.00302 -0.00387
O7 0.00270 -0.00082 0.00050
O8 0.00065 0.00007 -0.00014
O9 -0.00007 0.00418 0.00275
O10 -0.00075 -0.00683 -0.00563
O11 0.00102 -0.00082 -0.00075
O12 0.05237 -0.01698 -0.01554
O13 0.00212 0.00161 0.00181
O14 -0.00385 0.00129 -0.00274
O15 -0.00125 0.00778 0.00867
O16 -0.00259 -0.00196 0.00153
O17 -0.00004 -0.00030 -0.00017
O18 -0.00055 0.00013 -0.00031
O19 -0.00175 0.00212 -0.00260
O20 -0.01434 0.00300 0.00290
O21 0.00019 0.00054 -0.00122
O22 -0.00047 -0.00210 -0.00377
O23 0.00893 0.00368 0.00146
O24 -0.00277 -0.00107 -0.00064
O25 -0.00068 0.01249 0.01130
O26 -0.00721 -0.00312 -0.00172
O27 0.00935 0.00145 0.00160
O28 0.00323 0.00025 -0.00274
O29 -0.00343 0.00013 0.00049
O30 0.00372 -0.00332 0.00068
O31 0.00148 0.00316 0.00562
O32 0.00844 -0.00200 -0.00204
O33 -0.00115 -0.00076 0.00214
O34 0.00027 -0.00211 -0.00358
O35 0.00950 -0.02119 -0.01888
O36 0.00439 -0.01261 -0.01110
K1 -0.00197 -0.00101 -0.00051
V1 0.00222 -0.00138 -0.00046
V2 -0.00044 0.00271 -0.00148
V3 0.00286 0.00657 0.00500
V4 -0.00053 0.00284 0.00076
V5 0.00166 -0.00015 -0.00158
V6 0.01229 -0.00141 -0.00052
V7 -0.00034 0.00144 0.00407
V8 -0.00926 0.00729 0.00748
V9 0.00314 -0.01047 -0.00728
V10 -0.00112 -0.00669 -0.00736
V11 -0.00002 0.00014 0.00301
V12 -0.03949 0.03106 0.02777
Ag1 0.00091 0.00174 -0.00159
Ag2 -0.00335 0.00331 0.00041
Au1 -0.00038 -0.00042 0.00119
Au2 -0.00006 0.00005 0.00033
Au3 -0.01555 -0.00360 -0.00418
Au4 -0.00027 -0.00153 0.00044
Au5 -0.00415 0.00078 0.00066
Au6 0.00073 0.00056 0.00125
Au7 -0.00136 -0.00038 -0.00017
Au8 0.00044 -0.00112 0.00265
Au9 0.00198 0.00146 0.00029

O12 moved by 0.00685 0.01334 0.00000
O1 0.00180 0.00070 -0.00150
O2 0.00227 0.00165 -0.00507
O3 -0.00383 -0.00286 -0.00279
O4 -0.00061 0.00148 -0.00164
O5 -0.00539 0.00031 0.00147
O6 0.00086 0.00030 -0.00150
O7 0.00360 -0.00245 0.00170
O8 -0.00007 0.00031 0.00012
O9 -0.01971 -0.02598 0.02036
O10 0.00023 -0.00707 -0.01041
O11 0.00140 -0.00060 -0.00031
O12 -0.01621 -0.36272 -0.29470
O13 0.00286 -0.00092 0.00062
O14 -0.00722 -0.00046 -0.00590
O15 -0.00147 0.00879 0.01012
O16 0.00003 -0.00022 -0.00046
O17 -0.00085 -0.00014 0.00078
O18 -0.00220 0.00193 -0.00166
O19 -0.00054 0.00112 -0.00074
O20 0.00804 -0.00252 -0.00136
O21 -0.00033 -0.00033 -0.00006
O22 0.00000 -0.00114 -0.00208
O23 0.01236 0.00671 0.00396
O24 -0.00235 -0.00042 -0.00030
O25 -0.00089 0.01316 0.01245
O26 -0.00697 -0.00302 -0.00117
O27 -0.00205 -0.00279 0.00586
O28 0.00203 -0.00038 -0.00095
O29 -0.00666 0.00198 0.00152
O30 0.00424 -0.00405 0.00202
O31 -0.02166 0.02489 -0.01631
O32 0.00644 0.00081 -0.00002
O33 0.00113 0.00234 -0.00036
O34 -0.00018 -0.00432 -0.00503
O35 0.03249 0.01831 0.01712
O36 0.00389 -0.01120 -0.00965
K1 -0.00057 -0.00169 -0.00054
V1 -0.00374 -0.00257 0.00131
V2 -0.00197 -0.00102 -0.00419
V3 0.00783 0.01590 0.00867
V4 -0.00176 0.00351 -0.00076
V5 0.00346 0.00163 0.00107
V6 -0.00215 0.00578 0.00531
V7 -0.00008 0.00135 0.00130
V8 -0.01285 0.00339 0.00550
V9 0.00360 -0.01031 -0.00995
V10 0.00370 -0.00862 -0.00922
V11 0.00931 -0.00400 0.01399
V12 0.01059 0.25417 0.20011
Ag1 0.00077 0.00183 -0.00203
Ag2 -0.00381 0.00386 -0.00175
Au1 -0.00047 -0.00035 0.00042
Au2 0.00007 -0.00012 0.00000
Au3 0.00200 0.09092 0.07403
Au4 0.00008 -0.00016 0.00161
Au5 0.00272 0.00066 0.00089
Au6 0.00158 0.00018 0.00095
Au7 -0.00219 0.00152 -0.00051
Au8 -0.00297 -0.00686 0.00020
Au9 0.00238 -0.00021 -0.00053

O12 moved by -0.00685 -0.01334 0.00000
O1 0.00054 0.00086 0.00154
O2 -0.00264 -0.00078 0.00710
O3 -0.00760 0.00299 0.00289
O4 -0.00291 -0.00153 0.00139
O5 -0.00282 0.00013 0.00039
O6 -0.00235 0.00321 -0.00118
O7 0.00073 0.00199 -0.00173
O8 0.00263 -0.00053 -0.00053
O9 0.01584 0.02590 -0.01996
O10 -0.00101 -0.00504 -0.00257
O11 0.00037 -0.00111 -0.00102
O12 0.01016 0.36027 0.29464
O13 0.00113 0.00494 0.00359
O14 0.00415 -0.00130 0.00584
O15 -0.00125 0.00696 0.00737
O16 -0.00112 0.00130 0.00040
O17 0.00142 -0.00083 -0.00164
O18 0.00169 -0.00236 0.00144
O19 -0.00179 0.00212 -0.00297
O20 -0.00817 0.00478 0.00410
O21 0.00093 0.00156 -0.00252
O22 -0.00079 -0.00294 -0.00516
O23 0.00752 0.00256 0.00068
O24 -0.00323 -0.00166 -0.00059
O25 -0.00062 0.01193 0.01069
O26 -0.00752 -0.00329 -0.00228
O27 0.00259 0.00337 -0.00471
O28 0.00398 0.00040 -0.00418
O29 0.00134 -0.00277 -0.00096
O30 0.00274 -0.00209 -0.00104
O31 0.02087 -0.02620 0.01732
O32 0.00990 -0.00316 -0.00271
O33 -0.00351 -0.00405 0.00502
O34 0.00118 -0.00123 -0.00117
O35 -0.02617 -0.01835 -0.01460
O36 0.00435 -0.01286 -0.01143
K1 -0.00338 0.00041 0.00008
V1 0.00173 -0.00197 -0.00418
V2 -0.00081 0.00639 0.00214
V3 -0.00160 -0.00430 0.00603
V4 0.00125 0.00125 0.00228
V5 -0.00646 -0.00372 -0.00506
V6 0.01364 -0.00763 -0.00477
V7 -0.00191 0.00194 0.00612
V8 -0.00778 0.00961 0.00656
V9 0.00332 -0.01104 -0.00525
V10 -0.00469 -0.00453 -0.00617
V11 -0.01164 0.00874 -0.01046
V12 0.00507 -0.25596 -0.20638
Ag1 0.00081 0.00160 -0.00098
Ag2 -0.00246 0.00274 0.00244
Au1 -0.00016 -0.00060 0.00178
Au2 -0.00013 0.00027 0.00068
Au3 -0.00343 -0.08652 -0.06959
Au4 -0.00069 -0.00181 -0.00053
Au5 -0.00409 0.00024 0.00002
Au6 0.00011 0.00069 0.00034
Au7 -0.00045 -0.00174 0.00140
Au8 0.00157 0.00103 0.00150
Au9 0.00165 0.00172 0.00057

O12 moved by 0.00007 0.00543 0.01398
O1 0.00216 -0.00177 -0.00394
O2 -0.00810 -0.00751 0.00229
O3 -0.00276 -0.00317 -0.00356
O4 -0.00209 -0.00022 -0.00019
O5 -0.00691 0.00064 0.00217
O6 -0.00173 0.00289 -0.00578
O7 0.00501 -0.00429 0.00363
O8 -0.00096 0.00061 0.00044
O9 -0.02268 -0.01681 0.03438
O10 -0.00125 -0.00923 -0.00973
O11 0.00182 -0.00047 0.00029
O12 0.01233 -0.46000 -0.45848
O13 0.00286 -0.00080 0.00140
O14 -0.00217 -0.00511 -0.00168
O15 -0.00134 0.00958 0.01161
O16 0.00088 0.00001 -0.00207
O17 -0.00232 0.00067 0.00226
O18 -0.00136 0.00100 -0.00058
O19 -0.00065 0.00119 -0.00068
O20 0.00169 -0.00184 -0.00262
O21 -0.00136 -0.00152 0.00151
O22 0.00016 -0.00037 -0.00104
O23 0.01244 0.00663 0.00389
O24 -0.00232 -0.00010 0.00039
O25 -0.00083 0.01351 0.01313
O26 -0.00669 -0.00291 -0.00061
O27 0.00265 0.00435 -0.00159
O28 0.00145 -0.00082 0.00032
O29 -0.00636 0.00199 0.00086
O30 0.00500 -0.00486 0.00362
O31 -0.02898 0.02937 -0.03222
O32 0.00600 0.00032 0.00053
O33 0.00201 0.00336 -0.00167
O34 0.00039 -0.00589 -0.00575
O35 0.04593 0.01131 0.00881
O36 0.00400 -0.01178 -0.00970
K1 -0.00008 -0.00228 -0.00083
V1 0.00532 0.00106 0.00517
V2 -0.00096 -0.00033 -0.00644
V3 0.01245 0.02088 0.00262
V4 -0.00244 0.00489 -0.00324
V5 -0.00040 0.00165 0.00045
V6 -0.00100 0.00529 0.01019
V7 0.00197 0.00079 -0.00057
V8 -0.01300 0.00346 0.00636
V9 0.00335 -0.01003 -0.01208
V10 0.00416 -0.00897 -0.01188
V11 0.00859 -0.00318 0.01897
V12 -0.01575 0.32170 0.32233
Ag1 0.00084 0.00186 -0.00283
Ag2 -0.00428 0.00369 -0.00313
Au1 -0.00057 -0.00016 -0.00024
Au2 0.00003 -0.00051 -0.00028
Au3 -0.00577 0.11548 0.12035
Au4 -0.00050 -0.00232 0.00237
Au5 0.00207 0.00127 0.00135
Au6 0.00146 -0.00034 0.00051
Au7 -0.00159 0.00150 0.00108
Au8 -0.00298 -0.00501 -0.00006
Au9 0.00318 0.00169 0.00024

O12 moved by -0.00007 -0.00543 -0.01398
O1 0.00017 0.00334 0.00404
O2 0.00780 0.00844 -0.00036
O3 -0.00873 0.00336 0.00372
O4 -0.00141 0.00017 -0.00009
O5 -0.00126 -0.00021 -0.00031
O6 0.00020 0.00064 0.00313
O7 -0.00069 0.00387 -0.00369
O8 0.00349 -0.00083 -0.00085
O9 0.01903 0.01657 -0.03442
O10 0.00042 -0.00287 -0.00311
O11 -0.00005 -0.00124 -0.00162
O12 -0.01826 0.46824 0.46231
O13 0.00111 0.00486 0.00284
O14 -0.00077 0.00333 0.00173
O15 -0.00138 0.00615 0.00585
O16 -0.00197 0.00111 0.00201
O17 0.00292 -0.00166 -0.00314
O18 0.00090 -0.00148 0.00041
O19 -0.00168 0.00204 -0.00303
O20 -0.00202 0.00419 0.00540
O21 0.00196 0.00277 -0.00411
O22 -0.00095 -0.00372 -0.00622
O23 0.00744 0.00264 0.00075
O24 -0.00326 -0.00199 -0.00127
O25 -0.00068 0.01157 0.01000
O26 -0.00780 -0.00341 -0.00285
O27 -0.00198 -0.00326 0.00264
O28 0.00457 0.00085 -0.00547
O29 0.00113 -0.00283 -0.00032
O30 0.00200 -0.00129 -0.00261
O31 0.02894 -0.03128 0.03439
O32 0.01037 -0.00267 -0.00330
O33 -0.00447 -0.00516 0.00640
O34 0.00061 0.00041 -0.00038
O35 -0.04078 -0.01092 -0.00585
O36 0.00423 -0.01228 -0.01138
K1 -0.00391 0.00103 0.00037
V1 -0.00740 -0.00564 -0.00808
V2 -0.00182 0.00573 0.00444
V3 -0.00636 -0.00959 0.01201
V4 0.00195 -0.00015 0.00477
V5 -0.00273 -0.00380 -0.00452
V6 0.01268 -0.00730 -0.00978
V7 -0.00400 0.00252 0.00803
V8 -0.00757 0.00961 0.00568
V9 0.00356 -0.01130 -0.00311
V10 -0.00522 -0.00412 -0.00350
V11 -0.01109 0.00802 -0.01576
V12 0.03105 -0.34131 -0.33830
Ag1 0.00073 0.00157 -0.00017
Ag2 -0.00199 0.00290 0.00384
Au1 -0.00006 -0.00079 0.00245
Au2 -0.00009 0.00066 0.00096
Au3 0.00503 -0.10399 -0.11117
Au4 -0.00011 0.00034 -0.00131
Au5 -0.00348 -0.00037 -0.00045
Au6 0.00023 0.00119 0.00078
Au7 -0.00102 -0.00171 -0.00014
Au8 0.00161 -0.00085 0.00192
Au9 0.00087 -0.00013 -0.00020

O13 moved by 0.01500 0.00001 0.00000
O1 0.00107 0.00072 0.00012
O2 -0.00047 0.00034 0.00104
O3 -0.00597 0.00011 -0.00046
O4 -0.00134 0.00034 -0.00065
O5 0.01180 -0.00315 -0.00423
O6 -0.00176 0.00274 -0.00265
O7 0.00562 -0.00012 0.00305
O8 0.00226 -0.00084 -0.00114
O9 0.00188 0.00161 0.00311
O10 -0.00119 -0.00741 -0.00778
O11 0.00365 0.00270 -0.00221
O12 -0.00219 -0.00270 -0.00302
O13 -0.07961 0.02850 0.03262
O14 -0.01598 0.01666 0.01735
O15 -0.00117 0.00680 0.00880
O16 -0.00114 -0.00343 -0.00807
O17 0.00043 -0.00066 -0.00041
O18 -0.00090 -0.00445 -0.00332
O19 -0.00112 0.00167 -0.00167
O20 0.00110 0.00103 0.00099
O21 0.00130 0.00163 -0.00225
O22 -0.00544 -0.00144 -0.00372
O23 0.01013 0.00475 0.00235
O24 -0.00297 -0.00035 0.00069
O25 -0.00087 0.01300 0.01170
O26 -0.01134 -0.00606 -0.00313
O27 0.00042 -0.00035 -0.00015
O28 0.00171 -0.00064 -0.00149
O29 -0.00245 0.00037 0.00073
O30 0.00314 -0.00307 0.00138
O31 0.00005 -0.00115 0.00090
O32 0.00980 -0.00195 -0.00201
O33 -0.00147 -0.00119 0.00251
O34 0.00037 -0.00301 -0.00353
O35 0.00499 -0.00066 0.00311
O36 0.00408 -0.01153 -0.01000
K1 -0.00223 -0.00080 -0.00028
V1 -0.00048 -0.00289 -0.00071
V2 -0.00294 0.00325 -0.00058
V3 -0.00555 0.00742 0.00746
V4 -0.00376 0.00097 -0.00014
V5 0.06316 -0.03774 -0.03868
V6 0.00516 -0.00416 0.00300
V7 -0.00196 0.00123 0.00402
V8 -0.01014 0.00621 0.00565
V9 0.00504 -0.01043 -0.00788
V10 -0.00265 -0.00342 -0.00992
V11 -0.00109 0.00299 0.00180
V12 0.00473 0.00376 0.00066
Ag1 0.01800 0.01368 0.01091
Ag2 0.01082 -0.00533 -0.00732
Au1 -0.00008 -0.00105 0.00124
Au2 -0.00063 0.00140 -0.00105
Au3 -0.00043 0.00003 -0.00031
Au4 -0.00019 -0.00096 0.00051
Au5 -0.00084 0.00047 0.00070
Au6 0.00089 0.00031 0.00073
Au7 -0.00245 -0.00147 -0.00044
Au8 -0.00082 -0.00346 0.00167
Au9 0.00196 0.00118 0.00043

O13 moved by -0.01500 -0.00001 0.00000
O1 0.00126 0.00081 -0.00010
O2 0.00002 0.00051 0.00094
O3 -0.00545 0.00000 0.00054
O4 -0.00230 -0.00054 0.00053
O5 -0.02042 0.00364 0.00622
O6 0.00023 0.00076 -0.00004
O7 -0.00122 -0.00031 -0.00306
O8 0.00040 0.00058 0.00069
O9 -0.00617 -0.00248 -0.00189
O10 0.00039 -0.00472 -0.00521
O11 -0.00189 -0.00439 0.00088
O12 -0.00195 -0.00476 -0.00408
O13 0.08273 -0.02075 -0.02469
O14 0.01302 -0.01815 -0.01719
O15 -0.00156 0.00901 0.00873
O16 0.00033 0.00484 0.00783
O17 0.00014 -0.00029 -0.00044
O18 0.00060 0.00390 0.00334
O19 -0.00122 0.00159 -0.00205
O20 -0.00108 0.00124 0.00173
O21 -0.00073 -0.00041 -0.00031
O22 0.00466 -0.00271 -0.00358
O23 0.00976 0.00453 0.00229
O24 -0.00262 -0.00171 -0.00156
O25 -0.00065 0.01213 0.01147
O26 -0.00307 -0.00021 -0.00030
O27 0.00026 0.00047 0.00057
O28 0.00429 0.00071 -0.00364
O29 -0.00294 -0.00112 -0.00012
O30 0.00379 -0.00302 -0.00042
O31 -0.00120 0.00027 -0.00014
O32 0.00653 -0.00036 -0.00070
O33 -0.00088 -0.00047 0.00210
O34 0.00063 -0.00262 -0.00270
O35 0.00184 0.00124 -0.00001
O36 0.00416 -0.01254 -0.01108
K1 -0.00170 -0.00049 -0.00020
V1 -0.00136 -0.00150 -0.00221
V2 0.00014 0.00227 -0.00141
V3 0.01194 0.00434 0.00719
V4 0.00326 0.00377 0.00163
V5 -0.06547 0.03294 0.03203
V6 0.00620 0.00228 -0.00232
V7 -0.00001 0.00204 0.00339
V8 -0.01052 0.00676 0.00644
V9 0.00190 -0.01099 -0.00736
V10 0.00161 -0.00974 -0.00553
V11 -0.00110 0.00176 0.00195
V12 0.00833 0.00392 0.00492
Ag1 -0.01710 -0.01097 -0.01471
Ag2 -0.01648 0.01126 0.00737
Au1 -0.00055 0.00011 0.00095
Au2 0.00054 -0.00124 0.00175
Au3 -0.00042 -0.00001 -0.00052
Au4 -0.00045 -0.00107 0.00058
Au5 -0.00052 0.00040 0.00018
Au6 0.00079 0.00055 0.00054
Au7 -0.00023 0.00117 0.00122
Au8 -0.00056 -0.00253 -0.00001
Au9 0.00205 0.00031 -0.00037

O13 moved by 0.00685 0.01334 0.00000
O1 0.00142 0.00098 0.00005
O2 0.00040 0.00072 0.00138
O3 -0.00505 -0.00267 -0.00473
O4 -0.00241 -0.00078 0.00099
O5 0.00983 -0.00476 -0.00531
O6 0.00105 0.00000 0.00117
O7 0.00414 -0.00356 0.00145
O8 0.00038 -0.00009 0.00041
O9 -0.00184 0.00019 -0.00246
O10 -0.00059 -0.00914 -0.00992
O11 0.00608 0.00375 -0.00637
O12 -0.00180 -0.00637 -0.00481
O13 -0.01077 -0.24598 -0.21022
O14 0.02387 0.01436 0.01697
O15 -0.00207 0.00560 0.00597
O16 -0.02057 -0.03260 0.01640
O17 -0.00259 0.00041 0.00045
O18 -0.01834 0.02291 -0.01361
O19 0.00109 -0.00036 0.00150
O20 -0.00194 0.00142 0.00149
O21 0.00292 0.00378 -0.00417
O22 -0.00257 0.00837 0.00532
O23 0.01088 0.00516 0.00293
O24 -0.00240 -0.00085 -0.00228
O25 -0.00095 0.01261 0.01176
O26 -0.01156 -0.00719 -0.00345
O27 0.00034 0.00085 0.00147
O28 0.00392 0.00232 -0.00416
O29 -0.00411 0.00117 0.00176
O30 0.00347 -0.00292 0.00072
O31 -0.00231 0.00136 -0.00105
O32 0.00515 0.00040 -0.00064
O33 -0.00240 -0.00198 0.00405
O34 0.00039 -0.00205 -0.00201
O35 0.00027 0.00026 -0.00169
O36 0.00414 -0.01133 -0.00955
K1 -0.00224 -0.00224 0.00049
V1 -0.00253 -0.00103 -0.00327
V2 -0.00022 0.00262 -0.00293
V3 -0.00246 0.01268 0.01172
V4 -0.00594 0.00267 0.00396
V5 -0.00380 0.22970 0.18974
V6 0.00977 0.01001 -0.00071
V7 -0.00153 -0.00440 -0.00149
V8 -0.01155 0.00742 0.00274
V9 0.00427 -0.01167 -0.00645
V10 0.00934 -0.01186 0.00364
V11 0.00289 0.00097 0.00043
V12 0.00969 0.00551 0.00700
Ag1 0.01439 0.01089 0.00572
Ag2 -0.00310 -0.00017 -0.00182
Au1 0.00011 -0.00080 0.00185
Au2 0.00032 0.00082 0.00019
Au3 -0.00044 0.00012 -0.00078
Au4 -0.00014 -0.00122 0.00000
Au5 -0.00064 0.00030 0.00041
Au6 0.00082 0.00048 0.00020
Au7 -0.00408 -0.00272 -0.00108
Au8 -0.00053 -0.00270 0.00048
Au9 0.00212 0.00065 0.00017

O13 moved by -0.00685 -0.01334 0.00000
O1 0.00092 0.00056 -0.00002
O2 -0.00084 0.00014 0.00061
O3 -0.00639 0.00273 0.00480
O4 -0.00124 0.00056 -0.00109
O5 -0.01808 0.00523 0.00719
O6 -0.00252 0.00344 -0.00377
O7 0.00020 0.00303 -0.00145
O8 0.00226 -0.00015 -0.00084
O9 -0.00252 -0.00101 0.00350
O10 -0.00023 -0.00307 -0.00315
O11 -0.00430 -0.00539 0.00495
O12 -0.00234 -0.00111 -0.00231
O13 0.01907 0.24398 0.20467
O14 -0.02663 -0.01571 -0.01662
O15 -0.00063 0.01010 0.01152
O16 0.01913 0.03303 -0.01626
O17 0.00315 -0.00136 -0.00130
O18 0.01763 -0.02309 0.01325
O19 -0.00342 0.00360 -0.00520
O20 0.00186 0.00088 0.00125
O21 -0.00237 -0.00259 0.00163
O22 0.00182 -0.01244 -0.01258
O23 0.00901 0.00413 0.00171
O24 -0.00318 -0.00125 0.00136
O25 -0.00057 0.01251 0.01142
O26 -0.00282 0.00100 0.00003
O27 0.00034 -0.00072 -0.00103
O28 0.00213 -0.00224 -0.00102
O29 -0.00131 -0.00191 -0.00116
O30 0.00347 -0.00319 0.00023
O31 0.00114 -0.00223 0.00179
O32 0.01112 -0.00269 -0.00205
O33 0.00003 0.00030 0.00058
O34 0.00062 -0.00357 -0.00420
O35 0.00660 0.00036 0.00479
O36 0.00409 -0.01272 -0.01151
K1 -0.00168 0.00093 -0.00095
V1 0.00065 -0.00331 0.00029
V2 -0.00253 0.00290 0.00091
V3 0.00880 -0.00080 0.00308
V4 0.00548 0.00219 -0.00246
V5 -0.00212 -0.22519 -0.18361
V6 0.00173 -0.01170 0.00130
V7 -0.00044 0.00766 0.00886
V8 -0.00912 0.00555 0.00930
V9 0.00260 -0.00977 -0.00877
V10 -0.01022 -0.00127 -0.01887
V11 -0.00503 0.00378 0.00330
V12 0.00335 0.00212 -0.00128
Ag1 -0.01388 -0.00821 -0.00962
Ag2 -0.00337 0.00683 0.00252
Au1 -0.00073 -0.00015 0.00033
Au2 -0.00039 -0.00068 0.00045
Au3 -0.00041 -0.00009 -0.00006
Au4 -0.00050 -0.00082 0.00109
Au5 -0.00071 0.00056 0.00046
Au6 0.00086 0.00039 0.00106
Au7 0.00143 0.00237 0.00190
Au8 -0.00086 -0.00327 0.00116
Au9 0.00190 0.00085 -0.00012

O13 moved by 0.00007 0.00543 0.01398
O1 0.00151 0.00137 0.00078
O2 0.00129 0.00107 0.00218
O3 -0.00509 -0.00351 -0.00540
O4 -0.00412 -0.00231 0.00350
O5 0.00559 -0.00375 -0.00592
O6 0.00353 -0.00267 0.00516
O7 0.00018 -0.00145 -0.00259
O8 -0.00209 0.00129 0.00243
O9 -0.00193 0.00043 -0.00656
O10 -0.00023 -0.01004 -0.01143
O11 -0.00434 -0.00731 -0.00156
O12 -0.00168 -0.00671 -0.00425
O13 0.03957 -0.34677 -0.38105
O14 0.04613 0.01226 0.01351
O15 -0.00135 0.00260 0.00402
O16 -0.02983 -0.02576 0.03994
O17 -0.00399 0.00090 0.00100
O18 -0.02956 0.03411 -0.03313
O19 0.00255 -0.00161 0.00369
O20 -0.00460 0.00190 0.00215
O21 0.00120 0.00214 -0.00243
O22 -0.00101 0.01189 0.00793
O23 0.01170 0.00562 0.00373
O24 -0.00184 -0.00304 -0.00602
O25 -0.00080 0.01152 0.01169
O26 -0.01240 -0.00821 -0.00420
O27 0.00022 0.00209 0.00305
O28 0.00560 0.00351 -0.00603
O29 -0.00533 0.00105 0.00308
O30 0.00337 -0.00245 0.00034
O31 -0.00187 0.00078 -0.00034
O32 0.00440 0.00062 -0.00095
O33 -0.00330 -0.00296 0.00566
O34 0.00052 -0.00091 0.00002
O35 0.00395 -0.00209 0.00071
O36 0.00411 -0.01039 -0.00829
K1 -0.00221 -0.00216 0.00142
V1 -0.00388 0.00082 -0.00727
V2 0.00346 0.00132 -0.00565
V3 0.00065 0.01180 0.01758
V4 0.00369 0.00543 0.00851
V5 -0.04658 0.31924 0.34876
V6 0.01542 0.01965 -0.00690
V7 -0.00030 -0.00449 -0.00463
V8 -0.01245 0.00765 -0.00041
V9 0.00383 -0.01171 -0.00502
V10 0.01048 -0.01186 0.01122
V11 0.00456 0.00043 -0.00274
V12 0.00542 0.00577 0.00793
Ag1 0.01170 0.00791 0.00252
Ag2 -0.01070 0.00395 0.00072
Au1 -0.00011 -0.00140 0.00178
Au2 0.00000 -0.00180 0.00284
Au3 -0.00055 0.00003 -0.00166
Au4 -0.00022 -0.00152 -0.00053
Au5 -0.00055 0.00000 -0.00022
Au6 0.00079 0.00075 -0.00067
Au7 -0.00452 -0.00142 -0.00325
Au8 -0.00026 -0.00204 0.00132
Au9 0.00226 0.00045 -0.00004

O13 moved by -0.00007 -0.00543 -0.01398
O1 0.00083 0.00016 -0.00076
O2 -0.00172 -0.00021 -0.00018
O3 -0.00630 0.00351 0.00526
O4 0.00046 0.00209 -0.00359
O5 -0.01352 0.00411 0.00771
O6 -0.00498 0.00609 -0.00774
O7 0.00421 0.00090 0.00261
O8 0.00474 -0.00153 -0.00286
O9 -0.00243 -0.00124 0.00756
O10 -0.00058 -0.00224 -0.00171
O11 0.00602 0.00555 0.00036
O12 -0.00246 -0.00082 -0.00290
O13 -0.03168 0.32460 0.36226
O14 -0.04784 -0.01375 -0.01333
O15 -0.00137 0.01309 0.01343
O16 0.02800 0.02612 -0.03906
O17 0.00456 -0.00184 -0.00184
O18 0.02829 -0.03381 0.03187
O19 -0.00486 0.00483 -0.00737
O20 0.00446 0.00039 0.00059
O21 -0.00066 -0.00096 -0.00008
O22 0.00018 -0.01602 -0.01520
O23 0.00819 0.00366 0.00091
O24 -0.00373 0.00094 0.00506
O25 -0.00072 0.01363 0.01150
O26 -0.00192 0.00206 0.00085
O27 0.00045 -0.00196 -0.00261
O28 0.00048 -0.00332 0.00081
O29 -0.00012 -0.00178 -0.00243
O30 0.00359 -0.00369 0.00066
O31 0.00065 -0.00160 0.00103
O32 0.01181 -0.00289 -0.00172
O33 0.00093 0.00128 -0.00102
O34 0.00048 -0.00469 -0.00622
O35 0.00279 0.00272 0.00229
O36 0.00411 -0.01367 -0.01279
K1 -0.00172 0.00082 -0.00186
V1 0.00198 -0.00515 0.00428
V2 -0.00622 0.00422 0.00359
V3 0.00555 0.00026 -0.00265
V4 -0.00408 -0.00051 -0.00698
V5 0.03962 -0.29424 -0.32881
V6 -0.00378 -0.02095 0.00757
V7 -0.00168 0.00776 0.01196
V8 -0.00822 0.00535 0.01244
V9 0.00299 -0.00975 -0.01022
V10 -0.01124 -0.00137 -0.02626
V11 -0.00664 0.00427 0.00648
V12 0.00775 0.00190 -0.00210
Ag1 -0.01120 -0.00533 -0.00631
Ag2 0.00523 0.00204 -0.00047
Au1 -0.00051 0.00044 0.00042
Au2 -0.00010 0.00192 -0.00218
Au3 -0.00031 0.00000 0.00081
Au4 -0.00040 -0.00052 0.00162
Au5 -0.00080 0.00086 0.00109
Au6 0.00090 0.00009 0.00194
Au7 0.00188 0.00108 0.00392
Au8 -0.00111 -0.00397 0.00030
Au9 0.00175 0.00105 0.00009

O14 moved by 0.01500 0.00001 0.00000
O1 0.00114 0.00286 0.00173
O2 -0.00077 0.00030 0.00132
O3 -0.00543 0.00393 0.00167
O4 -0.00174 0.00001 0.00016
O5 0.00431 -0.00382 -0.00232
O6 -0.00420 0.00622 -0.00705
O7 0.00669 -0.00110 -0.00725
O8 0.00035 0.00009 0.00055
O9 0.00156 -0.00858 -0.00104
O10 0.01167 -0.00919 -0.00973
O11 -0.00412 -0.00214 -0.00182
O12 0.00022 -0.01128 -0.00137
O13 -0.01212 0.03718 0.03798
O14 -0.39369 -0.07856 -0.08997
O15 -0.00087 0.00889 0.01130
O16 0.02419 0.02766 -0.03419
O17 -0.00049 -0.00025 0.00047
O18 0.01908 -0.02999 0.01771
O19 -0.00025 0.00077 -0.00031
O20 0.00492 0.00082 0.00000
O21 0.00256 0.00322 -0.00395
O22 -0.00029 0.00156 -0.00026
O23 0.01029 0.00469 0.00267
O24 -0.00012 0.00195 -0.00937
O25 -0.00108 0.01320 0.01244
O26 -0.00798 -0.00354 -0.00209
O27 0.00070 0.00161 0.00273
O28 0.00084 -0.00327 0.00004
O29 -0.01529 0.00266 0.00382
O30 0.00440 -0.00434 0.00211
O31 -0.00070 0.00007 -0.00043
O32 0.01163 -0.00195 -0.00223
O33 -0.00350 -0.00344 0.00522
O34 0.00051 -0.00104 -0.00166
O35 -0.00172 -0.00098 0.00020
O36 0.00380 -0.01117 -0.00913
K1 -0.00129 -0.00130 0.00096
V1 0.00161 -0.00672 -0.00098
V2 -0.00131 0.00165 -0.00418
V3 -0.01670 0.02056 0.01971
V4 0.00045 0.00123 0.01522
V5 0.35891 0.07435 0.09515
V6 -0.00329 -0.02072 0.01009
V7 -0.00213 -0.00206 0.00097
V8 -0.00918 0.00719 0.00251
V9 0.00485 -0.00996 -0.01054
V10 -0.00979 0.00067 -0.02175
V11 0.00459 0.00063 -0.00029
V12 0.00923 0.01403 0.00321
Ag1 -0.00145 0.00050 -0.00284
Ag2 0.00010 0.00217 -0.00055
Au1 -0.00069 -0.00035 0.00035
Au2 0.00052 0.00009 0.00017
Au3 -0.00062 -0.00021 -0.00160
Au4 -0.00012 -0.00120 -0.00019
Au5 -0.00150 0.00075 0.00022
Au6 0.00085 0.00025 0.00012
Au7 0.01035 -0.02126 -0.02440
Au8 -0.00063 -0.00330 0.00148
Au9 0.00273 -0.00006 -0.00084

O14 moved by -0.01500 -0.00001 0.00000
O1 0.00120 -0.00135 -0.00173
O2 0.00033 0.00055 0.00066
O3 -0.00600 -0.00393 -0.00165
O4 -0.00191 -0.00021 -0.00030
O5 -0.01265 0.00425 0.00420
O6 0.00275 -0.00283 0.00449
O7 -0.00234 0.00062 0.00716
O8 0.00231 -0.00034 -0.00100
O9 -0.00595 0.00764 0.00220
O10 -0.01212 -0.00294 -0.00325
O11 0.00594 0.00044 0.00054
O12 -0.00440 0.00388 -0.00572
O13 0.01693 -0.03453 -0.03515
O14 0.41712 0.08614 0.10065
O15 -0.00186 0.00685 0.00615
O16 -0.02571 -0.02720 0.03497
O17 0.00107 -0.00070 -0.00134
O18 -0.01991 0.03035 -0.01833
O19 -0.00211 0.00250 -0.00343
O20 -0.00503 0.00147 0.00276
O21 -0.00201 -0.00203 0.00142
O22 -0.00051 -0.00569 -0.00704
O23 0.00959 0.00460 0.00197
O24 -0.00553 -0.00400 0.00858
O25 -0.00042 0.01189 0.01069
O26 -0.00650 -0.00276 -0.00136
O27 -0.00003 -0.00153 -0.00236
O28 0.00522 0.00338 -0.00523
O29 0.00977 -0.00345 -0.00330
O30 0.00251 -0.00172 -0.00124
O31 -0.00041 -0.00100 0.00121
O32 0.00462 -0.00033 -0.00045
O33 0.00122 0.00183 -0.00069
O34 0.00051 -0.00466 -0.00463
O35 0.00863 0.00160 0.00291
O36 0.00445 -0.01291 -0.01198
K1 -0.00265 0.00005 -0.00147
V1 -0.00348 0.00243 -0.00196
V2 -0.00145 0.00388 0.00228
V3 0.02310 -0.00860 -0.00489
V4 -0.00088 0.00353 -0.01391
V5 -0.38996 -0.08438 -0.10875
V6 0.01488 0.01932 -0.00965
V7 0.00017 0.00539 0.00649
V8 -0.01153 0.00576 0.00966
V9 0.00207 -0.01145 -0.00459
V10 0.00898 -0.01397 0.00661
V11 -0.00708 0.00428 0.00418
V12 0.00382 -0.00649 0.00237
Ag1 0.00310 0.00300 -0.00008
Ag2 -0.00651 0.00452 0.00127
Au1 0.00007 -0.00060 0.00187
Au2 -0.00061 0.00007 0.00053
Au3 -0.00022 0.00024 0.00077
Au4 -0.00052 -0.00083 0.00130
Au5 0.00016 0.00011 0.00065
Au6 0.00083 0.00063 0.00116
Au7 -0.01161 0.02043 0.02478
Au8 -0.00075 -0.00269 0.00016
Au9 0.00127 0.00153 0.00086

O14 moved by 0.00685 0.01334 0.00000
O1 0.00141 0.00297 0.00163
O2 -0.00047 0.00059 0.00112
O3 -0.00510 0.00321 0.00139
O4 -0.00151 0.00006 0.00017
O5 0.00141 -0.00225 -0.00086
O6 -0.00337 0.00603 -0.00663
O7 0.00495 -0.00341 -0.00123
O8 0.00073 -0.00005 0.00044
O9 -0.00489 0.00043 0.00010
O10 0.00495 -0.01047 -0.01005
O11 -0.00261 -0.00164 -0.00202
O12 -0.00293 -0.00576 -0.00712
O13 0.01067 0.02514 0.02794
O14 -0.25356 -0.18568 -0.14604
O15 -0.00110 0.00855 0.01062
O16 0.02347 0.02231 -0.02491
O17 -0.00033 -0.00030 0.00029
O18 0.00503 -0.02870 0.00985
O19 -0.00045 0.00094 -0.00069
O20 0.00385 0.00116 -0.00031
O21 0.00227 0.00259 -0.00354
O22 -0.00025 0.00064 -0.00103
O23 0.01005 0.00458 0.00249
O24 0.00153 0.00237 -0.01223
O25 -0.00105 0.01319 0.01237
O26 -0.00765 -0.00319 -0.00186
O27 0.00067 0.00130 0.00247
O28 0.00160 -0.00192 -0.00057
O29 -0.01220 0.00204 0.01230
O30 0.00420 -0.00402 0.00193
O31 -0.00339 0.00338 -0.00344
O32 0.01014 -0.00136 -0.00152
O33 -0.00365 -0.00323 0.00505
O34 -0.00011 -0.00025 -0.00158
O35 -0.00025 0.00206 -0.00008
O36 0.00381 -0.01127 -0.00934
K1 -0.00111 -0.00231 0.00074
V1 0.00032 -0.00671 -0.00082
V2 -0.00168 0.00211 -0.00379
V3 -0.00255 0.01636 0.01217
V4 -0.00170 0.00638 0.01270
V5 0.21431 0.08465 0.06906
V6 -0.00292 -0.01853 0.00908
V7 -0.00195 -0.00128 0.00160
V8 -0.00896 0.00731 0.00305
V9 0.00447 -0.01044 -0.01000
V10 -0.00642 -0.00265 -0.01760
V11 0.01152 -0.00238 0.00177
V12 0.01277 0.00068 0.00761
Ag1 -0.00095 0.00047 -0.00305
Ag2 -0.00120 0.00196 -0.00144
Au1 -0.00054 -0.00042 0.00048
Au2 0.00042 0.00022 0.00014
Au3 -0.00025 0.00061 0.00064
Au4 -0.00005 -0.00109 -0.00014
Au5 -0.00131 0.00082 0.00044
Au6 0.00084 0.00017 0.00016
Au7 -0.00233 0.08673 0.06076
Au8 -0.00099 -0.00398 0.00081
Au9 0.00438 0.00126 0.00054

O14 moved by -0.00685 -0.01334 0.00000
O1 0.00094 -0.00145 -0.00162
O2 0.00003 0.00027 0.00087
O3 -0.00633 -0.00318 -0.00138
O4 -0.00214 -0.00026 -0.00029
O5 -0.00977 0.00272 0.00276
O6 0.00193 -0.00261 0.00406
O7 -0.00065 0.00289 0.00132
O8 0.00192 -0.00020 -0.00087
O9 0.00052 -0.00121 0.00098
O10 -0.00573 -0.00173 -0.00297
O11 0.00440 -0.00008 0.00075
O12 -0.00123 -0.00165 0.00001
O13 -0.00701 -0.02179 -0.02463
O14 0.26264 0.18014 0.14527
O15 -0.00163 0.00718 0.00683
O16 -0.02515 -0.02164 0.02526
O17 0.00089 -0.00065 -0.00115
O18 -0.00568 0.02912 -0.01035
O19 -0.00188 0.00231 -0.00303
O20 -0.00396 0.00113 0.00307
O21 -0.00172 -0.00141 0.00100
O22 -0.00053 -0.00473 -0.00622
O23 0.00983 0.00470 0.00215
O24 -0.00706 -0.00434 0.01121
O25 -0.00046 0.01190 0.01077
O26 -0.00683 -0.00311 -0.00158
O27 0.00000 -0.00119 -0.00206
O28 0.00446 0.00204 -0.00463
O29 0.00659 -0.00261 -0.01131
O30 0.00272 -0.00205 -0.00103
O31 0.00222 -0.00422 0.00413
O32 0.00610 -0.00091 -0.00116
O33 0.00131 0.00157 -0.00046
O34 0.00111 -0.00537 -0.00465
O35 0.00715 -0.00148 0.00318
O36 0.00443 -0.01280 -0.01175
K1 -0.00282 0.00104 -0.00124
V1 -0.00221 0.00240 -0.00214
V2 -0.00108 0.00341 0.00184
V3 0.00919 -0.00460 0.00249
V4 0.00123 -0.00146 -0.01131
V5 -0.22848 -0.08729 -0.07682
V6 0.01449 0.01706 -0.00860
V7 0.00000 0.00458 0.00581
V8 -0.01172 0.00567 0.00905
V9 0.00245 -0.01098 -0.00515
V10 0.00562 -0.01063 0.00248
V11 -0.01374 0.00717 0.00212
V12 0.00026 0.00679 -0.00195
Ag1 0.00257 0.00301 0.00009
Ag2 -0.00516 0.00466 0.00211
Au1 -0.00008 -0.00053 0.00173
Au2 -0.00050 -0.00007 0.00054
Au3 -0.00061 -0.00057 -0.00147
Au4 -0.00058 -0.00094 0.00124
Au5 -0.00003 0.00004 0.00044
Au6 0.00084 0.00070 0.00111
Au7 -0.00033 -0.08295 -0.05519
Au8 -0.00038 -0.00201 0.00085
Au9 -0.00038 0.00023 -0.00048

O14 moved by 0.00007 0.00543 0.01398
O1 0.00152 0.00230 0.00130
O2 -0.00032 0.00053 0.00143
O3 -0.00540 0.00162 0.00003
O4 -0.00194 -0.00039 0.00082
O5 -0.00159 -0.00033 -0.00025
O6 -0.00164 0.00414 -0.00378
O7 -0.00298 0.00075 0.00271
O8 0.00027 0.00041 0.00083
O9 -0.00255 0.00393 -0.00319
O10 -0.00013 -0.00977 -0.01088
O11 -0.00055 -0.00191 0.00308
O12 -0.00033 -0.01066 -0.00423
O13 0.02398 0.01408 0.01566
O14 -0.12088 -0.17264 -0.20239
O15 -0.00102 0.00841 0.00986
O16 0.00039 0.01049 -0.02466
O17 -0.00076 -0.00010 0.00059
O18 0.00749 -0.01717 0.00698
O19 -0.00006 0.00045 0.00001
O20 0.00185 0.00149 0.00052
O21 -0.00076 -0.00068 0.00026
O22 -0.00036 -0.00074 -0.00220
O23 0.01029 0.00471 0.00270
O24 -0.00339 -0.00414 -0.00157
O25 -0.00091 0.01301 0.01264
O26 -0.00702 -0.00340 -0.00139
O27 0.00065 0.00169 0.00290
O28 0.00200 -0.00189 -0.00079
O29 -0.00672 0.00753 0.00394
O30 0.00436 -0.00412 0.00221
O31 -0.00246 0.00186 -0.00229
O32 0.00935 -0.00197 -0.00162
O33 -0.00362 -0.00343 0.00516
O34 -0.00012 -0.00093 -0.00126
O35 0.00077 0.00043 0.00060
O36 0.00382 -0.01122 -0.00924
K1 -0.00179 -0.00092 0.00100
V1 -0.00077 -0.00454 -0.00216
V2 -0.00094 0.00205 -0.00463
V3 0.00732 0.00632 0.01330
V4 0.00377 0.00684 -0.00337
V5 0.09348 0.04881 0.07747
V6 0.00105 -0.01024 0.00462
V7 -0.00008 0.00190 0.00060
V8 -0.00939 0.00749 0.00248
V9 0.00365 -0.00998 -0.01031
V10 -0.00563 -0.00270 -0.01543
V11 0.01164 -0.00044 -0.00049
V12 0.00844 0.00502 0.01067
Ag1 -0.00040 0.00078 -0.00274
Ag2 -0.00230 0.00179 -0.00091
Au1 -0.00054 -0.00056 0.00027
Au2 -0.00010 -0.00095 -0.00096
Au3 0.00033 -0.00060 0.00151
Au4 -0.00010 -0.00118 -0.00033
Au5 -0.00121 0.00056 0.00018
Au6 0.00073 0.00012 -0.00007
Au7 -0.01250 0.11912 0.12205
Au8 -0.00069 -0.00313 0.00141
Au9 0.00477 0.00208 0.00135

O14 moved by -0.00007 -0.00543 -0.01398
O1 0.00083 -0.00076 -0.00127
O2 -0.00013 0.00033 0.00056
O3 -0.00602 -0.00157 -0.00001
O4 -0.00171 0.00019 -0.00093
O5 -0.00673 0.00079 0.00214
O6 0.00018 -0.00070 0.00117
O7 0.00745 -0.00128 -0.00279
O8 0.00238 -0.00066 -0.00126
O9 -0.00180 -0.00476 0.00429
O10 -0.00070 -0.00242 -0.00217
O11 0.00236 0.00022 -0.00446
O12 -0.00380 0.00313 -0.00288
O13 -0.02067 -0.01069 -0.01192
O14 0.11945 0.16086 0.19268
O15 -0.00170 0.00734 0.00764
O16 -0.00156 -0.00968 0.02500
O17 0.00132 -0.00085 -0.00144
O18 -0.00806 0.01686 -0.00728
O19 -0.00227 0.00279 -0.00371
O20 -0.00192 0.00081 0.00222
O21 0.00132 0.00188 -0.00280
O22 -0.00042 -0.00333 -0.00504
O23 0.00959 0.00457 0.00193
O24 -0.00221 0.00208 0.00075
O25 -0.00060 0.01210 0.01052
O26 -0.00746 -0.00291 -0.00206
O27 0.00003 -0.00157 -0.00247
O28 0.00403 0.00196 -0.00436
O29 0.00119 -0.00766 -0.00305
O30 0.00256 -0.00196 -0.00129
O31 0.00128 -0.00272 0.00298
O32 0.00692 -0.00031 -0.00107
O33 0.00126 0.00171 -0.00053
O34 0.00112 -0.00468 -0.00494
O35 0.00608 0.00018 0.00248
O36 0.00442 -0.01284 -0.01183
K1 -0.00214 -0.00035 -0.00149
V1 -0.00113 0.00021 -0.00080
V2 -0.00182 0.00347 0.00265
V3 -0.00086 0.00547 0.00134
V4 -0.00433 -0.00211 0.00480
V5 -0.09769 -0.05051 -0.08065
V6 0.01045 0.00862 -0.00404
V7 -0.00188 0.00138 0.00678
V8 -0.01127 0.00549 0.00958
V9 0.00329 -0.01143 -0.00488
V10 0.00471 -0.01048 0.00009
V11 -0.01366 0.00526 0.00427
V12 0.00463 0.00254 -0.00496
Ag1 0.00201 0.00267 -0.00024
Ag2 -0.00403 0.00483 0.00157
Au1 -0.00009 -0.00040 0.00193
Au2 0.00003 0.00111 0.00165
Au3 -0.00119 0.00063 -0.00233
Au4 -0.00054 -0.00085 0.00142
Au5 -0.00014 0.00030 0.00070
Au6 0.00094 0.00075 0.00133
Au7 0.01012 -0.10963 -0.11247
Au8 -0.00069 -0.00286 0.00025
Au9 -0.00074 -0.00059 -0.00130

O15 moved by 0.01500 0.00001 0.00000
O1 0.00125 0.00077 -0.00003
O2 0.00023 0.00068 0.00137
O3 -0.00565 0.00004 -0.00002
O4 -0.00130 0.00031 -0.00068
O5 -0.00299 0.00136 -0.00040
O6 -0.00053 0.00154 -0.00105
O7 0.00445 -0.00210 0.00078
O8 0.00188 -0.00075 -0.00071
O9 -0.00199 -0.00024 0.00045
O10 -0.00046 -0.00630 -0.00674
O11 0.01498 -0.00002 0.00067
O12 -0.00218 -0.00381 -0.00351
O13 0.00221 0.00109 0.00248
O14 -0.00107 -0.00083 0.00029
O15 -0.05714 -0.02678 -0.03134
O16 -0.00120 -0.00028 0.00071
O17 0.00246 -0.00317 0.00146
O18 -0.00056 0.00504 0.00664
O19 -0.00100 0.00136 -0.00165
O20 -0.00022 0.00114 0.00130
O21 0.00237 0.00198 -0.00352
O22 -0.00057 -0.00270 -0.00427
O23 0.01011 0.00457 0.00224
O24 -0.00352 -0.00021 0.00036
O25 -0.00063 0.01306 0.01102
O26 -0.00655 -0.00263 -0.00164
O27 0.00027 -0.00040 -0.00023
O28 0.00214 0.00396 0.00101
O29 -0.00279 -0.00032 0.00036
O30 0.00325 -0.00279 0.00015
O31 -0.00078 -0.00023 0.00026
O32 0.00116 -0.02124 -0.02106
O33 -0.00161 -0.00130 0.00266
O34 0.00045 -0.00284 -0.00331
O35 0.00313 -0.00059 0.00078
O36 -0.00567 -0.01069 -0.00870
K1 -0.00204 -0.00111 -0.00051
V1 -0.00176 -0.00239 -0.00134
V2 -0.00232 0.00329 0.00018
V3 0.00070 0.00609 0.00849
V4 -0.00671 0.00176 0.00046
V5 -0.00242 0.00132 -0.00488
V6 0.00597 -0.00028 -0.00001
V7 -0.00400 0.00252 0.00471
V8 -0.01099 0.00771 0.00639
V9 0.00277 -0.01296 -0.00619
V10 0.04540 0.02782 0.02787
V11 -0.00069 0.00262 0.00197
V12 0.00729 0.00382 0.00294
Ag1 0.00117 0.00155 -0.00129
Ag2 -0.00312 0.00367 0.00023
Au1 0.01791 0.00854 0.00875
Au2 0.00270 0.00038 0.00082
Au3 -0.00037 0.00007 -0.00038
Au4 -0.00037 -0.00168 0.00080
Au5 -0.00053 0.00040 0.00046
Au6 0.00089 0.00060 0.00127
Au7 -0.00138 -0.00017 0.00026
Au8 -0.00198 -0.00105 0.00279
Au9 0.00197 0.00077 0.00003

O15 moved by -0.01500 -0.00001 0.00000
O1 0.00109 0.00075 0.00005
O2 -0.00069 0.00018 0.00061
O3 -0.00577 0.00005 0.00007
O4 -0.00234 -0.00051 0.00054
O5 -0.00528 -0.00093 0.00229
O6 -0.00099 0.00195 -0.00163
O7 -0.00008 0.00156 -0.00073
O8 0.00078 0.00050 0.00028
O9 -0.00236 -0.00060 0.00063
O10 -0.00034 -0.00587 -0.00630
O11 -0.01280 -0.00163 -0.00192
O12 -0.00196 -0.00368 -0.00362
O13 0.00182 0.00292 0.00176
O14 -0.00207 -0.00091 -0.00040
O15 0.05509 0.04364 0.04989
O16 0.00012 0.00141 -0.00085
O17 -0.00189 0.00223 -0.00230
O18 -0.00025 -0.00506 -0.00703
O19 -0.00127 0.00182 -0.00198
O20 0.00021 0.00113 0.00141
O21 -0.00180 -0.00075 0.00098
O22 -0.00020 -0.00134 -0.00291
O23 0.00971 0.00468 0.00237
O24 -0.00204 -0.00183 -0.00122
O25 -0.00089 0.01209 0.01218
O26 -0.00798 -0.00371 -0.00181
O27 0.00040 0.00051 0.00065
O28 0.00363 -0.00414 -0.00580
O29 -0.00260 -0.00046 0.00022
O30 0.00370 -0.00333 0.00080
O31 -0.00040 -0.00061 0.00045
O32 0.01560 0.01942 0.01880
O33 -0.00069 -0.00031 0.00188
O34 0.00056 -0.00278 -0.00293
O35 0.00373 0.00117 0.00230
O36 0.01394 -0.01376 -0.01268
K1 -0.00187 -0.00019 0.00004
V1 -0.00008 -0.00198 -0.00157
V2 -0.00046 0.00225 -0.00217
V3 0.00568 0.00574 0.00617
V4 0.00611 0.00297 0.00094
V5 -0.00039 -0.00354 0.00103
V6 0.00545 -0.00150 0.00067
V7 0.00199 0.00073 0.00259
V8 -0.00973 0.00540 0.00580
V9 0.00428 -0.00839 -0.00916
V10 -0.04771 -0.04370 -0.04593
V11 -0.00150 0.00208 0.00184
V12 0.00579 0.00385 0.00275
Ag1 0.00039 0.00193 -0.00176
Ag2 -0.00319 0.00295 0.00042
Au1 -0.01822 -0.00819 -0.00534
Au2 -0.00276 -0.00027 -0.00018
Au3 -0.00048 -0.00004 -0.00045
Au4 -0.00024 -0.00039 0.00034
Au5 -0.00082 0.00048 0.00043
Au6 0.00079 0.00026 -0.00001
Au7 -0.00126 -0.00005 0.00059
Au8 0.00046 -0.00494 -0.00111
Au9 0.00206 0.00073 0.00004

O15 moved by 0.00685 0.01334 0.00000
O1 0.00117 0.00188 0.00158
O2 0.00143 0.00109 0.00261
O3 -0.00619 0.00106 0.00079
O4 -0.00205 -0.00025 0.00091
O5 0.00207 0.00202 -0.00468
O6 0.00020 0.00067 0.00048
O7 0.00364 -0.00183 -0.00062
O8 -0.00075 0.00094 0.00071
O9 -0.00028 0.00188 -0.00047
O10 -0.00117 -0.00898 -0.00820
O11 0.00521 -0.00344 -0.00238
O12 -0.00203 -0.00290 -0.00223
O13 0.00111 -0.00022 -0.00212
O14 -0.00040 -0.00062 0.00054
O15 -0.05785 -0.36105 -0.32565
O16 -0.00219 -0.00155 0.00188
O17 -0.00141 -0.00001 -0.00442
O18 0.01839 -0.02511 0.01858
O19 -0.00345 0.00426 -0.00420
O20 -0.00067 0.00132 0.00164
O21 0.00076 0.00052 -0.00347
O22 -0.00173 -0.00158 -0.00604
O23 0.01258 0.00636 0.00349
O24 -0.00464 -0.00304 -0.00258
O25 0.00007 0.01117 0.00851
O26 -0.00356 -0.00083 -0.00135
O27 0.00021 0.00047 0.00076
O28 0.01869 0.02797 -0.01190
O29 -0.00330 -0.00020 0.00083
O30 0.00123 0.00065 -0.00286
O31 0.00041 -0.00123 0.00210
O32 -0.02468 -0.00403 -0.00314
O33 -0.00316 -0.00311 0.00467
O34 0.00053 -0.00235 -0.00250
O35 0.00460 0.00107 0.00225
O36 -0.00441 -0.00900 0.00541
K1 -0.00335 -0.00177 -0.00110
V1 -0.00274 -0.00240 -0.00406
V2 0.00084 -0.00006 -0.00059
V3 -0.00340 0.00801 0.01263
V4 0.00051 0.00767 0.00573
V5 -0.00596 0.01037 -0.00288
V6 0.00719 -0.00013 -0.00205
V7 0.00050 0.00047 0.00741
V8 -0.00712 -0.00018 0.00112
V9 -0.00542 -0.01813 0.00550
V10 0.04777 0.26258 0.23113
V11 -0.00016 0.00369 -0.00083
V12 0.00331 0.00210 0.00122
Ag1 0.00131 -0.00054 -0.00010
Ag2 -0.00253 0.00155 0.00132
Au1 0.02159 0.09632 0.07260
Au2 -0.00036 0.00093 0.00140
Au3 -0.00017 0.00024 -0.00116
Au4 -0.00073 -0.00066 0.00167
Au5 -0.00089 0.00010 -0.00003
Au6 0.00021 0.00047 0.00171
Au7 -0.00123 -0.00007 0.00017
Au8 0.00057 -0.00347 0.00072
Au9 0.00187 0.00091 -0.00041

O15 moved by -0.00685 -0.01334 0.00000
O1 0.00116 -0.00032 -0.00153
O2 -0.00186 -0.00022 -0.00061
O3 -0.00524 -0.00096 -0.00073
O4 -0.00160 0.00004 -0.00101
O5 -0.01034 -0.00162 0.00659
O6 -0.00168 0.00278 -0.00311
O7 0.00069 0.00133 0.00059
O8 0.00338 -0.00118 -0.00112
O9 -0.00405 -0.00269 0.00154
O10 0.00035 -0.00324 -0.00486
O11 -0.00351 0.00169 0.00102
O12 -0.00211 -0.00457 -0.00487
O13 0.00289 0.00412 0.00619
O14 -0.00267 -0.00109 -0.00062
O15 0.05536 0.37163 0.33562
O16 0.00106 0.00260 -0.00194
O17 0.00206 -0.00100 0.00359
O18 -0.01843 0.02401 -0.01842
O19 0.00124 -0.00113 0.00064
O20 0.00064 0.00096 0.00108
O21 -0.00018 0.00069 0.00089
O22 0.00094 -0.00249 -0.00121
O23 0.00724 0.00289 0.00113
O24 -0.00096 0.00091 0.00162
O25 -0.00160 0.01387 0.01463
O26 -0.01088 -0.00546 -0.00209
O27 0.00046 -0.00035 -0.00032
O28 -0.01248 -0.02733 0.00694
O29 -0.00210 -0.00057 -0.00023
O30 0.00566 -0.00669 0.00373
O31 -0.00157 0.00036 -0.00135
O32 0.04012 0.00163 0.00028
O33 0.00084 0.00148 -0.00010
O34 0.00048 -0.00326 -0.00370
O35 0.00229 -0.00046 0.00086
O36 0.01268 -0.01554 -0.02714
K1 -0.00060 0.00045 0.00063
V1 0.00086 -0.00199 0.00107
V2 -0.00355 0.00554 -0.00141
V3 0.00975 0.00383 0.00215
V4 -0.00092 -0.00280 -0.00410
V5 0.00294 -0.01221 -0.00097
V6 0.00427 -0.00160 0.00264
V7 -0.00263 0.00290 -0.00003
V8 -0.01361 0.01326 0.01094
V9 0.01225 -0.00326 -0.02044
V10 -0.04867 -0.26527 -0.23261
V11 -0.00202 0.00101 0.00456
V12 0.00969 0.00553 0.00442
Ag1 0.00028 0.00395 -0.00290
Ag2 -0.00376 0.00503 -0.00063
Au1 -0.02201 -0.10179 -0.07675
Au2 0.00023 -0.00079 -0.00073
Au3 -0.00068 -0.00021 0.00033
Au4 0.00012 -0.00145 -0.00058
Au5 -0.00046 0.00078 0.00091
Au6 0.00148 0.00040 -0.00048
Au7 -0.00141 -0.00015 0.00067
Au8 -0.00201 -0.00260 0.00089
Au9 0.00216 0.00059 0.00045

O15 moved by 0.00007 0.00543 0.01398
O1 0.00103 0.00295 0.00279
O2 0.00320 0.00217 0.00433
O3 -0.00647 0.00156 0.00159
O4 -0.00252 -0.00055 0.00165
O5 -0.00215 -0.00097 -0.00184
O6 0.00126 -0.00046 0.00244
O7 0.00075 0.00038 -0.00321
O8 -0.00188 0.00158 0.00144
O9 -0.00078 0.00136 0.00054
O10 -0.00139 -0.00893 -0.00729
O11 -0.00257 -0.00414 -0.00517
O12 -0.00194 -0.00197 -0.00067
O13 0.00161 -0.00173 -0.00337
O14 0.00127 -0.00001 0.00095
O15 -0.05277 -0.46955 -0.49987
O16 -0.00338 -0.00323 0.00374
O17 0.00615 -0.00719 -0.00101
O18 0.02842 -0.02229 0.03401
O19 -0.00159 0.00250 -0.00228
O20 -0.00101 0.00143 0.00230
O21 0.00158 0.00207 -0.00504
O22 -0.00250 -0.00302 -0.00855
O23 0.01321 0.00680 0.00427
O24 -0.00496 -0.00458 -0.00481
O25 -0.00046 0.00888 0.00792
O26 -0.00373 -0.00071 -0.00195
O27 0.00015 0.00034 0.00139
O28 0.02866 0.03326 -0.03480
O29 -0.00379 0.00001 0.00136
O30 0.00034 0.00185 -0.00429
O31 0.00131 -0.00205 0.00361
O32 -0.03567 0.01067 0.01000
O33 -0.00397 -0.00395 0.00609
O34 0.00045 -0.00177 -0.00142
O35 0.00567 0.00167 0.00388
O36 -0.00188 -0.00425 -0.00383
K1 -0.00396 -0.00196 -0.00099
V1 -0.00469 -0.00315 -0.00652
V2 0.00240 -0.00094 -0.00117
V3 0.00230 0.00780 0.01174
V4 0.00534 0.00790 0.01161
V5 -0.01238 0.01692 -0.00671
V6 0.00795 0.00082 -0.00487
V7 -0.00615 0.00255 0.01038
V8 -0.00711 0.00023 -0.00229
V9 -0.00534 -0.01571 0.01048
V10 0.04228 0.32689 0.35493
V11 0.00028 0.00379 -0.00347
V12 0.00132 0.00163 -0.00151
Ag1 0.00156 -0.00023 0.00149
Ag2 -0.00242 0.00113 0.00261
Au1 0.01914 0.11881 0.12103
Au2 -0.00222 0.00117 0.00142
Au3 -0.00015 0.00050 -0.00198
Au4 0.00013 -0.00273 0.00312
Au5 -0.00104 -0.00014 -0.00038
Au6 0.00020 -0.00010 0.00062
Au7 -0.00121 -0.00024 -0.00015
Au8 0.00205 -0.00370 -0.00296
Au9 0.00205 0.00062 -0.00131

O15 moved by -0.00007 -0.00543 -0.01398
O1 0.00130 -0.00138 -0.00272
O2 -0.00361 -0.00128 -0.00233
O3 -0.00497 -0.00145 -0.00152
O4 -0.00113 0.00036 -0.00174
O5 -0.00597 0.00147 0.00360
O6 -0.00273 0.00390 -0.00503
O7 0.00363 -0.00089 0.00314
O8 0.00449 -0.00181 -0.00185
O9 -0.00349 -0.00211 0.00049
O10 0.00056 -0.00336 -0.00582
O11 0.00403 0.00238 0.00377
O12 -0.00220 -0.00546 -0.00639
O13 0.00233 0.00556 0.00728
O14 -0.00427 -0.00169 -0.00101
O15 0.04827 0.47094 0.50569
O16 0.00222 0.00423 -0.00376
O17 -0.00545 0.00613 0.00023
O18 -0.02797 0.02100 -0.03316
O19 -0.00061 0.00062 -0.00127
O20 0.00097 0.00085 0.00043
O21 -0.00101 -0.00090 0.00246
O22 0.00170 -0.00108 0.00123
O23 0.00659 0.00245 0.00033
O24 -0.00066 0.00239 0.00377
O25 -0.00105 0.01607 0.01511
O26 -0.01060 -0.00553 -0.00144
O27 0.00052 -0.00022 -0.00095
O28 -0.02165 -0.03200 0.02824
O29 -0.00161 -0.00078 -0.00076
O30 0.00648 -0.00778 0.00508
O31 -0.00246 0.00118 -0.00283
O32 0.05022 -0.01272 -0.01242
O33 0.00166 0.00233 -0.00153
O34 0.00056 -0.00382 -0.00478
O35 0.00125 -0.00103 -0.00071
O36 0.01002 -0.02074 -0.01781
K1 -0.00003 0.00061 0.00049
V1 0.00276 -0.00125 0.00348
V2 -0.00504 0.00635 -0.00079
V3 0.00388 0.00407 0.00324
V4 -0.00569 -0.00287 -0.00985
V5 0.00917 -0.01838 0.00293
V6 0.00354 -0.00253 0.00542
V7 0.00397 0.00092 -0.00297
V8 -0.01363 0.01282 0.01434
V9 0.01197 -0.00575 -0.02512
V10 -0.03944 -0.31313 -0.34641
V11 -0.00247 0.00090 0.00718
V12 0.01160 0.00595 0.00714
Ag1 0.00002 0.00360 -0.00452
Ag2 -0.00385 0.00539 -0.00191
Au1 -0.02113 -0.13214 -0.13062
Au2 0.00212 -0.00103 -0.00076
Au3 -0.00070 -0.00047 0.00114
Au4 -0.00074 0.00064 -0.00203
Au5 -0.00030 0.00102 0.00126
Au6 0.00149 0.00099 0.00063
Au7 -0.00144 0.00002 0.00099
Au8 -0.00340 -0.00244 0.00439
Au9 0.00199 0.00089 0.00135

O16 moved by 0.01500 0.00001 0.00000
O1 0.00034 0.00392 0.00208
O2 -0.00379 -0.00064 -0.00046
O3 -0.00903 0.01845 0.02105
O4 0.00115 0.00314 -0.00419
O5 -0.00074 -0.00120 0.00515
O6 -0.02156 0.01259 -0.02597
O7 0.00516 -0.00239 0.00143
O8 0.00245 -0.00059 -0.00118
O9 0.00034 -0.00091 0.00188
O10 0.00206 -0.00690 -0.00445
O11 0.00258 0.00002 -0.00226
O12 -0.00002 -0.00415 -0.00188
O13 0.00123 -0.02017 -0.02053
O14 0.02366 0.01389 -0.00499
O15 -0.00202 0.00638 0.00632
O16 -0.16598 -0.13174 0.14698
O17 0.00122 -0.00079 -0.00135
O18 -0.02320 0.01899 -0.00961
O19 -0.00294 0.00331 -0.00455
O20 0.02432 0.00818 -0.01042
O21 0.00089 0.00141 -0.00257
O22 -0.00026 -0.00433 -0.00604
O23 0.00764 0.00292 0.00042
O24 -0.00249 0.00033 -0.00109
O25 -0.00047 0.01178 0.00990
O26 -0.00722 -0.00273 -0.00189
O27 0.00081 -0.00022 -0.00011
O28 0.00495 0.00296 -0.00466
O29 -0.00287 0.00247 0.00106
O30 0.00279 -0.00202 -0.00127
O31 0.00196 -0.00041 0.00161
O32 0.00552 -0.00039 -0.00092
O33 -0.00163 -0.00097 0.00273
O34 0.00095 -0.00070 -0.00318
O35 0.00738 -0.00556 0.00284
O36 0.00445 -0.01326 -0.01230
K1 -0.00429 -0.00331 -0.00233
V1 0.00862 -0.01529 0.00733
V2 -0.00380 0.00063 0.00238
V3 -0.00613 0.00937 0.00314
V4 -0.00329 0.00201 0.00354
V5 0.08993 0.04711 -0.08884
V6 0.06549 0.05255 -0.02347
V7 -0.00118 0.00195 0.00788
V8 -0.00671 0.00783 0.00924
V9 0.00262 -0.01148 -0.00420
V10 0.00748 -0.01214 0.00375
V11 -0.00104 -0.00194 0.00090
V12 -0.00212 0.00582 -0.00148
Ag1 0.00274 0.00267 -0.00154
Ag2 -0.00531 0.00515 0.00209
Au1 -0.00017 -0.00019 0.00220
Au2 -0.00007 0.00061 0.00143
Au3 -0.00131 -0.00002 -0.00123
Au4 -0.00015 -0.00048 0.00121
Au5 -0.00020 0.00282 0.00132
Au6 0.00058 0.00037 0.00179
Au7 -0.00207 -0.00310 -0.00278
Au8 0.00122 -0.00270 0.00053
Au9 0.00152 0.00108 -0.00041

O16 moved by -0.01500 -0.00001 0.00000
O1 0.00201 -0.00240 -0.00207
O2 0.00336 0.00150 0.00245
O3 -0.00231 -0.01853 -0.02128
O4 -0.00480 -0.00334 0.00408
O5 -0.00751 0.00164 -0.00328
O6 0.02022 -0.00905 0.02345
O7 -0.00076 0.00186 -0.00142
O8 0.00019 0.00034 0.00075
O9 -0.00469 0.00008 -0.00078
O10 -0.00287 -0.00529 -0.00859
O11 -0.00079 -0.00173 0.00091
O12 -0.00413 -0.00333 -0.00524
O13 0.00267 0.02376 0.02444
O14 -0.02625 -0.01516 0.00446
O15 -0.00070 0.00937 0.01117
O16 0.16411 0.13301 -0.14397
O17 -0.00067 -0.00016 0.00050
O18 0.02239 -0.01922 0.00943
O19 0.00060 -0.00007 0.00084
O20 -0.02480 -0.00635 0.01355
O21 -0.00031 -0.00019 0.00001
O22 -0.00052 0.00026 -0.00119
O23 0.01225 0.00637 0.00422
O24 -0.00308 -0.00241 0.00017
O25 -0.00104 0.01333 0.01324
O26 -0.00727 -0.00358 -0.00156
O27 -0.00013 0.00034 0.00053
O28 0.00107 -0.00291 -0.00048
O29 -0.00253 -0.00325 -0.00046
O30 0.00414 -0.00406 0.00218
O31 -0.00314 -0.00046 -0.00088
O32 0.01076 -0.00190 -0.00178
O33 -0.00073 -0.00071 0.00189
O34 0.00005 -0.00493 -0.00304
O35 -0.00058 0.00612 0.00025
O36 0.00379 -0.01080 -0.00877
K1 0.00038 0.00201 0.00187
V1 -0.01050 0.01096 -0.01026
V2 0.00104 0.00489 -0.00436
V3 0.01245 0.00249 0.01158
V4 0.00274 0.00279 -0.00199
V5 -0.09171 -0.04708 0.08130
V6 -0.05435 -0.05623 0.02506
V7 -0.00079 0.00131 -0.00048
V8 -0.01396 0.00516 0.00284
V9 0.00433 -0.00992 -0.01099
V10 -0.00840 -0.00103 -0.01907
V11 -0.00110 0.00673 0.00284
V12 0.01524 0.00184 0.00714
Ag1 -0.00113 0.00077 -0.00145
Ag2 -0.00101 0.00148 -0.00142
Au1 -0.00046 -0.00076 0.00000
Au2 0.00000 -0.00045 -0.00073
Au3 0.00047 0.00005 0.00040
Au4 -0.00048 -0.00156 -0.00012
Au5 -0.00119 -0.00202 -0.00051
Au6 0.00110 0.00051 -0.00053
Au7 -0.00056 0.00278 0.00355
Au8 -0.00262 -0.00329 0.00112
Au9 0.00249 0.00042 0.00047

O16 moved by 0.00685 0.01334 0.00000
O1 -0.00022 0.00663 0.00362
O2 -0.00628 -0.00143 -0.00203
O3 -0.00608 0.03504 0.03185
O4 0.00338 0.00576 -0.00749
O5 -0.00282 -0.00264 0.00545
O6 -0.03071 0.02676 -0.04577
O7 0.00569 -0.00252 0.00118
O8 0.00326 -0.00090 -0.00178
O9 -0.00084 -0.00359 0.00583
O10 0.00145 -0.00797 -0.00383
O11 0.00350 0.00007 -0.00309
O12 0.00106 -0.00581 -0.00259
O13 -0.00215 -0.03948 -0.02096
O14 0.03441 0.01531 0.00352
O15 -0.00241 0.00550 0.00475
O16 -0.19128 -0.28612 0.18808
O17 0.00174 -0.00100 -0.00200
O18 -0.02315 0.03346 -0.02993
O19 -0.00369 0.00402 -0.00576
O20 0.04393 -0.00818 -0.01258
O21 0.00136 0.00209 -0.00348
O22 -0.00031 -0.00519 -0.00698
O23 0.00646 0.00231 -0.00052
O24 -0.00242 0.00137 -0.00101
O25 -0.00032 0.01128 0.00904
O26 -0.00721 -0.00262 -0.00204
O27 0.00092 -0.00015 -0.00014
O28 0.00639 0.00561 -0.00635
O29 -0.00298 0.00437 0.00131
O30 0.00213 -0.00113 -0.00253
O31 0.00100 0.00225 0.00012
O32 0.00276 0.00158 0.00052
O33 -0.00143 -0.00008 0.00288
O34 0.00117 0.00031 -0.00341
O35 -0.00512 0.00189 0.00380
O36 0.00453 -0.01359 -0.01311
K1 -0.00575 -0.00491 -0.00380
V1 0.01600 -0.02626 0.01514
V2 -0.00542 -0.00123 0.00486
V3 -0.00480 0.01298 0.00146
V4 -0.00435 0.00091 0.00498
V5 0.06640 0.07800 -0.08416
V6 0.09165 0.16998 -0.05971
V7 -0.00159 0.00191 0.01000
V8 -0.00500 0.00819 0.01045
V9 0.00211 -0.01220 -0.00182
V10 0.01536 -0.01860 0.01220
V11 -0.00054 -0.00613 0.00197
V12 0.00330 0.00759 -0.00240
Ag1 0.00302 0.00352 -0.00200
Ag2 -0.00607 0.00588 0.00246
Au1 -0.00007 0.00001 0.00284
Au2 -0.00016 0.00104 0.00187
Au3 -0.00115 0.00050 -0.00105
Au4 0.00000 -0.00005 0.00194
Au5 -0.00125 0.00434 0.00389
Au6 0.00055 0.00062 0.00224
Au7 -0.00189 -0.00402 -0.00312
Au8 0.00166 -0.00498 -0.00145
Au9 0.00225 -0.00028 -0.00132

O16 moved by -0.00685 -0.01334 0.00000
O1 0.00260 -0.00521 -0.00368
O2 0.00596 0.00234 0.00408
O3 -0.00538 -0.03636 -0.03300
O4 -0.00711 -0.00604 0.00749
O5 -0.00531 0.00313 -0.00356
O6 0.02999 -0.02359 0.04411
O7 -0.00129 0.00196 -0.00114
O8 -0.00064 0.00066 0.00137
O9 -0.00353 0.00280 -0.00479
O10 -0.00222 -0.00421 -0.00925
O11 -0.00176 -0.00180 0.00178
O12 -0.00527 -0.00163 -0.00453
O13 0.00581 0.04245 0.02503
O14 -0.03716 -0.01684 -0.00384
O15 -0.00031 0.01025 0.01276
O16 0.19494 0.30139 -0.18915
O17 -0.00119 0.00005 0.00117
O18 0.02263 -0.03386 0.02963
O19 0.00138 -0.00080 0.00209
O20 -0.04544 0.01102 0.01586
O21 -0.00080 -0.00088 0.00093
O22 -0.00047 0.00115 -0.00024
O23 0.01347 0.00702 0.00521
O24 -0.00315 -0.00350 0.00008
O25 -0.00120 0.01383 0.01412
O26 -0.00727 -0.00367 -0.00140
O27 -0.00025 0.00026 0.00056
O28 -0.00039 -0.00559 0.00123
O29 -0.00244 -0.00519 -0.00070
O30 0.00481 -0.00497 0.00348
O31 -0.00224 -0.00311 0.00058
O32 0.01352 -0.00387 -0.00319
O33 -0.00092 -0.00163 0.00172
O34 -0.00017 -0.00597 -0.00280
O35 0.01189 -0.00116 -0.00073
O36 0.00371 -0.01046 -0.00794
K1 0.00191 0.00365 0.00340
V1 -0.01818 0.02231 -0.01831
V2 0.00271 0.00682 -0.00690
V3 0.01106 -0.00117 0.01333
V4 0.00383 0.00394 -0.00346
V5 -0.06544 -0.07677 0.07382
V6 -0.08808 -0.18771 0.06809
V7 -0.00037 0.00136 -0.00265
V8 -0.01573 0.00480 0.00160
V9 0.00483 -0.00919 -0.01341
V10 -0.01629 0.00552 -0.02769
V11 -0.00156 0.01102 0.00177
V12 0.01000 0.00000 0.00815
Ag1 -0.00140 -0.00011 -0.00096
Ag2 -0.00024 0.00073 -0.00180
Au1 -0.00056 -0.00096 -0.00065
Au2 0.00008 -0.00088 -0.00118
Au3 0.00032 -0.00047 0.00023
Au4 -0.00064 -0.00200 -0.00088
Au5 -0.00017 -0.00367 -0.00325
Au6 0.00113 0.00025 -0.00099
Au7 -0.00066 0.00377 0.00392
Au8 -0.00314 -0.00102 0.00311
Au9 0.00174 0.00182 0.00142

O16 moved by 0.00007 0.00543 0.01398
O1 0.00175 -0.00108 -0.00129
O2 0.00244 0.00157 0.00239
O3 0.00051 -0.00197 -0.02021
O4 -0.00401 -0.00247 0.00312
O5 0.00122 0.00022 0.00081
O6 0.00304 -0.01443 0.01193
O7 0.00127 -0.00007 0.00017
O8 0.00022 0.00035 0.00072
O9 -0.00197 0.00175 -0.00259
O10 -0.00205 -0.00714 -0.00925
O11 -0.00040 -0.00159 0.00068
O12 -0.00264 -0.00422 -0.00564
O13 -0.00673 0.01013 0.02776
O14 -0.02352 -0.00668 -0.01835
O15 -0.00095 0.00881 0.01067
O16 0.08371 0.02996 -0.18985
O17 -0.00062 -0.00020 0.00048
O18 0.01333 -0.01752 0.00952
O19 0.00053 0.00001 0.00100
O20 -0.00986 -0.00170 0.00377
O21 -0.00055 -0.00048 0.00025
O22 -0.00052 -0.00010 -0.00148
O23 0.01179 0.00589 0.00382
O24 -0.00298 -0.00191 -0.00014
O25 -0.00102 0.01332 0.01318
O26 -0.00704 -0.00336 -0.00124
O27 0.00000 0.00066 0.00091
O28 0.00146 -0.00252 -0.00061
O29 -0.00238 -0.00222 -0.00045
O30 0.00424 -0.00411 0.00227
O31 -0.00180 -0.00053 -0.00037
O32 0.01006 -0.00223 -0.00188
O33 -0.00090 -0.00003 0.00263
O34 0.00033 -0.00374 -0.00280
O35 0.00268 0.00155 -0.00063
O36 0.00370 -0.01068 -0.00871
K1 -0.00082 0.00058 0.00123
V1 -0.00797 0.00619 -0.00842
V2 0.00049 0.00399 -0.00439
V3 0.00270 0.00625 0.01173
V4 0.00156 0.00358 -0.00168
V5 -0.07334 -0.04959 0.16500
V6 0.01755 0.04206 0.02203
V7 -0.00071 0.00166 -0.00044
V8 -0.01250 0.00521 0.00199
V9 0.00389 -0.01011 -0.01101
V10 -0.00669 -0.00124 -0.01728
V11 -0.00187 0.00367 0.00241
V12 0.00857 0.00339 0.00822
Ag1 -0.00042 0.00038 -0.00356
Ag2 -0.00160 0.00169 -0.00107
Au1 -0.00044 -0.00074 0.00002
Au2 0.00007 -0.00041 -0.00070
Au3 -0.00044 -0.00019 -0.00066
Au4 -0.00043 -0.00142 -0.00041
Au5 -0.00171 0.00026 0.00151
Au6 0.00107 0.00059 -0.00044
Au7 -0.00022 0.00287 0.00260
Au8 -0.00127 -0.00279 0.00172
Au9 0.00215 0.00086 0.00099

O16 moved by -0.00007 -0.00543 -0.01398
O1 0.00058 0.00263 0.00132
O2 -0.00291 -0.00072 -0.00042
O3 -0.01192 0.00207 0.02028
O4 0.00040 0.00231 -0.00328
O5 -0.00951 0.00020 0.00109
O6 -0.00474 0.01789 -0.01480
O7 0.00314 -0.00047 -0.00014
O8 0.00243 -0.00060 -0.00116
O9 -0.00236 -0.00261 0.00371
O10 0.00126 -0.00506 -0.00377
O11 0.00221 -0.00010 -0.00203
O12 -0.00148 -0.00330 -0.00150
O13 0.01112 -0.00633 -0.02450
O14 0.02083 0.00498 0.01873
O15 -0.00178 0.00694 0.00682
O16 -0.09021 -0.03480 0.19490
O17 0.00118 -0.00076 -0.00134
O18 -0.01412 0.01735 -0.00986
O19 -0.00287 0.00325 -0.00472
O20 0.01009 0.00385 -0.00120
O21 0.00113 0.00170 -0.00282
O22 -0.00026 -0.00398 -0.00576
O23 0.00808 0.00338 0.00080
O24 -0.00259 -0.00016 -0.00077
O25 -0.00050 0.01179 0.00997
O26 -0.00744 -0.00295 -0.00221
O27 0.00068 -0.00053 -0.00048
O28 0.00457 0.00260 -0.00454
O29 -0.00303 0.00148 0.00106
O30 0.00268 -0.00196 -0.00136
O31 0.00063 -0.00030 0.00109
O32 0.00619 -0.00004 -0.00080
O33 -0.00145 -0.00162 0.00199
O34 0.00068 -0.00187 -0.00343
O35 0.00403 -0.00092 0.00374
O36 0.00454 -0.01339 -0.01237
K1 -0.00312 -0.00191 -0.00172
V1 0.00617 -0.01069 0.00557
V2 -0.00327 0.00150 0.00244
V3 0.00358 0.00562 0.00292
V4 -0.00214 0.00122 0.00320
V5 0.07460 0.05193 -0.17379
V6 -0.00553 -0.04221 -0.02097
V7 -0.00126 0.00161 0.00786
V8 -0.00813 0.00778 0.01010
V9 0.00305 -0.01130 -0.00416
V10 0.00583 -0.01200 0.00200
V11 -0.00028 0.00101 0.00136
V12 0.00452 0.00431 -0.00256
Ag1 0.00205 0.00307 0.00057
Ag2 -0.00474 0.00495 0.00174
Au1 -0.00019 -0.00021 0.00218
Au2 -0.00014 0.00058 0.00140
Au3 -0.00040 0.00022 -0.00017
Au4 -0.00020 -0.00062 0.00151
Au5 0.00036 0.00064 -0.00058
Au6 0.00061 0.00029 0.00170
Au7 -0.00244 -0.00317 -0.00180
Au8 -0.00010 -0.00321 -0.00008
Au9 0.00188 0.00063 -0.00093

O17 moved by 0.01500 0.00001 0.00000
O1 0.00123 -0.00024 -0.00094
O2 -0.01209 -0.00221 -0.00114
O3 -0.00569 -0.00048 -0.00093
O4 -0.00168 0.00028 0.00027
O5 -0.00528 0.00083 0.00171
O6 -0.00231 0.00360 -0.00384
O7 -0.00101 0.00480 -0.00392
O8 -0.00342 0.00090 0.00154
O9 -0.00113 0.00096 -0.00143
O10 -0.00079 -0.00692 -0.00771
O11 0.00579 0.00060 0.00042
O12 -0.00176 -0.00515 -0.00579
O13 0.00214 -0.00128 -0.00118
O14 -0.00232 -0.00114 -0.00104
O15 0.00079 0.00480 0.01611
O16 0.00038 0.00169 -0.00145
O17 -0.39608 0.08267 0.07566
O18 0.00184 -0.00236 0.00199
O19 0.02369 -0.01930 0.03490
O20 0.00013 0.00118 0.00102
O21 0.02401 0.03439 -0.02489
O22 -0.01503 -0.03874 -0.03763
O23 0.01336 0.00608 0.00397
O24 -0.00261 -0.00284 -0.00358
O25 0.01284 0.01551 0.01443
O26 0.00077 -0.00017 0.00245
O27 0.00208 0.00744 -0.00137
O28 0.00698 -0.00001 0.00750
O29 -0.00310 -0.00034 0.00008
O30 0.00669 0.00381 0.00177
O31 -0.00063 -0.00052 0.00006
O32 0.00365 -0.00005 -0.00047
O33 -0.00404 -0.00509 0.00616
O34 0.00075 -0.00431 -0.00450
O35 0.00265 0.00009 0.00084
O36 0.00591 -0.01690 -0.01215
K1 -0.00270 -0.00057 -0.00004
V1 0.00324 -0.00159 0.00065
V2 0.00189 -0.00712 -0.00232
V3 0.00532 0.00433 0.01144
V4 -0.00941 -0.00750 0.01806
V5 -0.00258 0.00195 0.00110
V6 0.00608 -0.00169 0.00306
V7 0.36042 -0.08962 -0.08060
V8 -0.02259 0.02291 -0.00580
V9 -0.01706 -0.02404 -0.02322
V10 0.00083 -0.00435 -0.02041
V11 0.00076 0.00615 0.00197
V12 0.00653 0.00478 0.00598
Ag1 -0.00137 0.00399 -0.00128
Ag2 -0.00002 0.00455 0.00131
Au1 -0.00060 0.00181 0.00089
Au2 -0.00039 -0.00032 -0.00050
Au3 -0.00072 0.00002 0.00091
Au4 0.01484 0.02502 0.02686
Au5 -0.00129 0.00025 0.00046
Au6 0.00140 0.00133 0.00154
Au7 -0.00117 0.00010 0.00126
Au8 -0.00015 -0.00283 0.00126
Au9 0.00205 0.00085 0.00051

O17 moved by -0.01500 -0.00001 0.00000
O1 0.00110 0.00182 0.00100
O2 0.01149 0.00303 0.00308
O3 -0.00573 0.00058 0.00101
O4 -0.00193 -0.00044 -0.00042
O5 -0.00298 -0.00039 0.00016
O6 0.00085 -0.00016 0.00124
O7 0.00544 -0.00541 0.00400
O8 0.00613 -0.00118 -0.00199
O9 -0.00323 -0.00181 0.00256
O10 -0.00001 -0.00526 -0.00530
O11 -0.00408 -0.00234 -0.00178
O12 -0.00238 -0.00229 -0.00128
O13 0.00184 0.00532 0.00542
O14 -0.00076 -0.00058 0.00097
O15 -0.00356 0.01095 0.00131
O16 -0.00150 -0.00064 0.00139
O17 0.42305 -0.09393 -0.08612
O18 -0.00240 0.00199 -0.00225
O19 -0.02640 0.02298 -0.03946
O20 -0.00015 0.00109 0.00170
O21 -0.02382 -0.03401 0.02285
O22 0.01506 0.03605 0.03164
O23 0.00647 0.00318 0.00064
O24 -0.00297 0.00079 0.00273
O25 -0.01394 0.00955 0.00865
O26 -0.01530 -0.00612 -0.00588
O27 -0.00145 -0.00741 0.00177
O28 -0.00100 0.00001 -0.01253
O29 -0.00229 -0.00043 0.00052
O30 0.00019 -0.00979 -0.00094
O31 -0.00054 -0.00034 0.00069
O32 0.01269 -0.00225 -0.00226
O33 0.00174 0.00349 -0.00162
O34 0.00025 -0.00130 -0.00171
O35 0.00421 0.00050 0.00227
O36 0.00230 -0.00705 -0.00888
K1 -0.00121 -0.00074 -0.00045
V1 -0.00535 -0.00291 -0.00370
V2 -0.00463 0.01277 0.00044
V3 0.00102 0.00752 0.00320
V4 0.00901 0.01246 -0.01683
V5 -0.00033 -0.00408 -0.00505
V6 0.00536 -0.00005 -0.00251
V7 -0.39047 0.10215 0.09658
V8 0.00210 -0.01021 0.01804
V9 0.02404 0.00250 0.00790
V10 -0.00170 -0.00879 0.00521
V11 -0.00293 -0.00147 0.00177
V12 0.00651 0.00286 -0.00040
Ag1 0.00302 -0.00067 -0.00178
Ag2 -0.00639 0.00196 -0.00072
Au1 -0.00003 -0.00278 0.00130
Au2 0.00032 0.00050 0.00121
Au3 -0.00012 -0.00001 -0.00174
Au4 -0.01408 -0.02658 -0.02536
Au5 -0.00006 0.00063 0.00043
Au6 0.00025 -0.00043 -0.00024
Au7 -0.00147 -0.00032 -0.00043
Au8 -0.00124 -0.00315 0.00039
Au9 0.00199 0.00064 -0.00046

O17 moved by 0.00685 0.01334 0.00000
O1 0.00159 0.00123 -0.00018
O2 -0.00254 -0.00178 0.00695
O3 -0.00567 0.00003 -0.00005
O4 0.00062 0.00266 -0.00282
O5 -0.00435 0.00056 0.00104
O6 -0.00059 0.00180 -0.00147
O7 0.00150 0.00095 -0.00060
O8 -0.00006 0.00261 -0.00001
O9 -0.00196 -0.00009 0.00035
O10 -0.00047 -0.00618 -0.00666
O11 0.00222 -0.00031 -0.00007
O12 -0.00209 -0.00396 -0.00365
O13 0.00190 0.00144 0.00151
O14 -0.00171 -0.00092 -0.00018
O15 -0.00275 0.00819 0.00514
O16 -0.00039 0.00069 -0.00029
O17 -0.10958 -0.10337 -0.05743
O18 -0.00018 -0.00070 0.00000
O19 -0.00175 -0.00082 0.00243
O20 0.00007 0.00114 0.00126
O21 0.01502 -0.00287 -0.00750
O22 -0.02302 -0.00918 -0.00952
O23 0.01066 0.00506 0.00203
O24 -0.00267 -0.00143 -0.00106
O25 0.00526 0.01110 0.01111
O26 -0.00488 -0.00224 -0.00007
O27 0.00305 0.00548 -0.00490
O28 0.00409 -0.00286 0.00417
O29 -0.00297 -0.00008 0.00016
O30 0.00894 0.00332 0.00140
O31 -0.00080 -0.00037 0.00046
O32 0.00751 -0.00083 -0.00148
O33 -0.00168 -0.00082 0.00230
O34 0.00023 -0.00251 -0.00316
O35 0.00316 0.00018 0.00154
O36 0.00429 -0.01185 -0.01028
K1 -0.00214 -0.00068 -0.00040
V1 -0.00731 -0.00490 0.00045
V2 -0.00405 -0.00901 0.00188
V3 0.00348 0.00539 0.00800
V4 -0.00240 -0.00055 0.00406
V5 -0.00152 -0.00057 -0.00136
V6 0.00557 -0.00090 0.00057
V7 0.10853 0.01976 -0.00993
V8 -0.01059 0.00639 0.00577
V9 -0.00950 -0.01290 -0.01567
V10 0.00179 -0.00121 -0.00848
V11 -0.00001 0.00199 0.00211
V12 0.00683 0.00423 0.00302
Ag1 0.00084 0.00122 -0.00165
Ag2 -0.00224 0.00298 -0.00056
Au1 -0.00083 0.00102 0.00013
Au2 0.00028 -0.00067 -0.00038
Au3 -0.00074 0.00078 0.00185
Au4 0.01561 0.09433 0.07625
Au5 -0.00074 0.00044 0.00055
Au6 -0.00090 0.00173 0.00197
Au7 -0.00143 -0.00002 0.00042
Au8 -0.00064 -0.00288 0.00083
Au9 0.00209 0.00076 0.00011

O17 moved by -0.00685 -0.01334 0.00000
O1 0.00074 0.00028 0.00019
O2 0.00208 0.00246 -0.00533
O3 -0.00575 0.00006 0.00011
O4 -0.00424 -0.00283 0.00269
O5 -0.00393 -0.00010 0.00085
O6 -0.00092 0.00168 -0.00119
O7 0.00288 -0.00149 0.00063
O8 0.00267 -0.00279 -0.00042
O9 -0.00238 -0.00074 0.00073
O10 -0.00034 -0.00602 -0.00639
O11 -0.00044 -0.00141 -0.00126
O12 -0.00205 -0.00352 -0.00347
O13 0.00209 0.00252 0.00266
O14 -0.00140 -0.00081 0.00009
O15 0.00007 0.00755 0.01241
O16 -0.00069 0.00040 0.00018
O17 0.10722 0.10477 0.06140
O18 -0.00036 0.00030 -0.00024
O19 -0.00041 0.00387 -0.00575
O20 -0.00010 0.00114 0.00146
O21 -0.01478 0.00415 0.00512
O22 0.02217 0.00508 0.00249
O23 0.00925 0.00424 0.00263
O24 -0.00290 -0.00065 0.00016
O25 -0.00669 0.01397 0.01204
O26 -0.00957 -0.00406 -0.00335
O27 -0.00230 -0.00525 0.00516
O28 0.00193 0.00285 -0.00921
O29 -0.00243 -0.00069 0.00043
O30 -0.00181 -0.00916 -0.00045
O31 -0.00036 -0.00049 0.00027
O32 0.00877 -0.00145 -0.00123
O33 -0.00070 -0.00089 0.00235
O34 0.00077 -0.00312 -0.00308
O35 0.00368 0.00040 0.00155
O36 0.00396 -0.01225 -0.01081
K1 -0.00179 -0.00062 -0.00007
V1 0.00551 0.00054 -0.00341
V2 0.00125 0.01433 -0.00377
V3 0.00289 0.00645 0.00671
V4 0.00186 0.00539 -0.00260
V5 -0.00140 -0.00151 -0.00250
V6 0.00588 -0.00087 0.00006
V7 -0.10812 -0.01561 0.01644
V8 -0.01019 0.00675 0.00618
V9 0.01623 -0.00849 0.00034
V10 -0.00268 -0.01195 -0.00689
V11 -0.00213 0.00278 0.00163
V12 0.00620 0.00342 0.00264
Ag1 0.00074 0.00220 -0.00137
Ag2 -0.00406 0.00361 0.00119
Au1 0.00021 -0.00201 0.00207
Au2 -0.00035 0.00083 0.00106
Au3 -0.00011 -0.00075 -0.00267
Au4 -0.01564 -0.09950 -0.07931
Au5 -0.00062 0.00043 0.00033
Au6 0.00257 -0.00085 -0.00070
Au7 -0.00121 -0.00019 0.00043
Au8 -0.00073 -0.00311 0.00084
Au9 0.00193 0.00074 -0.00004

O17 moved by 0.00007 0.00543 0.01398
O1 0.00176 0.00194 0.00128
O2 0.00347 0.00605 0.00138
O3 -0.00568 0.00067 0.00104
O4 -0.00045 0.00109 -0.00190
O5 -0.00428 0.00013 0.00110
O6 0.00094 -0.00016 0.00125
O7 0.00360 -0.00306 0.00231
O8 0.00346 -0.00002 -0.00113
O9 -0.00305 -0.00136 0.00248
O10 -0.00026 -0.00556 -0.00531
O11 -0.00113 -0.00209 -0.00105
O12 -0.00236 -0.00219 -0.00103
O13 0.00195 0.00328 0.00352
O14 -0.00063 -0.00051 0.00096
O15 -0.00057 0.00347 0.00727
O16 -0.00152 -0.00082 0.00150
O17 0.10642 -0.15508 -0.18081
O18 0.00073 -0.00136 0.00127
O19 -0.00179 0.00739 -0.02569
O20 -0.00021 0.00109 0.00172
O21 -0.00991 -0.01681 0.00853
O22 -0.02264 0.01301 0.00873
O23 0.00868 0.00441 0.00146
O24 -0.00300 -0.00033 0.00058
O25 -0.00098 0.00913 0.00737
O26 -0.00955 -0.00350 -0.00282
O27 -0.00108 -0.00645 -0.00108
O28 0.00859 0.00028 0.00261
O29 -0.00264 -0.00025 0.00066
O30 0.00388 0.00096 -0.00287
O31 -0.00045 -0.00065 0.00132
O32 0.00981 -0.00187 0.00158
O33 -0.00058 0.00094 0.00091
O34 0.00000 -0.00153 -0.00209
O35 0.00426 0.00069 0.00244
O36 0.00351 -0.00976 -0.01028
K1 -0.00192 -0.00089 -0.00099
V1 -0.01164 -0.00421 -0.00376
V2 -0.00277 0.00353 0.00657
V3 0.00277 0.00683 0.00426
V4 0.00506 0.00740 -0.00803
V5 -0.00218 -0.00069 -0.00495
V6 0.00551 0.00001 -0.00262
V7 -0.08422 0.05303 0.07084
V8 -0.00495 -0.00064 0.01056
V9 -0.00156 -0.01041 -0.00220
V10 -0.00425 -0.00118 -0.01277
V11 -0.00096 0.00052 0.00095
V12 0.00619 0.00315 -0.00068
Ag1 0.00210 -0.00014 -0.00187
Ag2 -0.00401 0.00171 -0.00097
Au1 -0.00071 0.00117 0.00192
Au2 0.00023 0.00031 0.00095
Au3 -0.00103 -0.00048 0.00171
Au4 0.01251 0.10088 0.11280
Au5 -0.00021 0.00055 0.00033
Au6 -0.00222 0.00185 0.00210
Au7 -0.00152 -0.00023 -0.00047
Au8 -0.00064 -0.00382 -0.00033
Au9 0.00212 0.00054 -0.00057

O17 moved by -0.00007 -0.00543 -0.01398
O1 0.00056 -0.00045 -0.00130
O2 -0.00413 -0.00587 0.00020
O3 -0.00574 -0.00058 -0.00099
O4 -0.00322 -0.00131 0.00183
O5 -0.00398 0.00031 0.00077
O6 -0.00247 0.00368 -0.00396
O7 0.00078 0.00253 -0.00230
O8 -0.00081 -0.00025 0.00071
O9 -0.00129 0.00053 -0.00140
O10 -0.00055 -0.00663 -0.00775
O11 0.00289 0.00037 -0.00030
O12 -0.00177 -0.00530 -0.00610
O13 0.00205 0.00070 0.00065
O14 -0.00247 -0.00122 -0.00106
O15 -0.00215 0.01228 0.01021
O16 0.00043 0.00192 -0.00161
O17 -0.10456 0.16376 0.18966
O18 -0.00128 0.00097 -0.00152
O19 -0.00061 -0.00397 0.02158
O20 0.00018 0.00119 0.00100
O21 0.01044 0.01798 -0.01105
O22 0.02122 -0.01645 -0.01560
O23 0.01118 0.00486 0.00316
O24 -0.00258 -0.00173 -0.00148
O25 -0.00056 0.01598 0.01579
O26 -0.00499 -0.00282 -0.00064
O27 0.00177 0.00660 0.00152
O28 -0.00245 -0.00021 -0.00761
O29 -0.00275 -0.00052 -0.00006
O30 0.00303 -0.00704 0.00376
O31 -0.00071 -0.00020 -0.00060
O32 0.00650 -0.00044 -0.00424
O33 -0.00173 -0.00257 0.00367
O34 0.00101 -0.00410 -0.00414
O35 0.00259 -0.00010 0.00064
O36 0.00472 -0.01426 -0.01075
K1 -0.00200 -0.00042 0.00052
V1 0.01000 -0.00019 0.00082
V2 0.00006 0.00207 -0.00859
V3 0.00359 0.00501 0.01046
V4 -0.00556 -0.00260 0.00952
V5 -0.00074 -0.00141 0.00108
V6 0.00595 -0.00179 0.00327
V7 0.08170 -0.05018 -0.06425
V8 -0.01565 0.01348 0.00156
V9 0.00858 -0.01096 -0.01291
V10 0.00328 -0.01193 -0.00257
V11 -0.00124 0.00419 0.00281
V12 0.00684 0.00449 0.00634
Ag1 -0.00049 0.00354 -0.00117
Ag2 -0.00232 0.00488 0.00162
Au1 0.00007 -0.00214 0.00026
Au2 -0.00030 -0.00015 -0.00025
Au3 0.00018 0.00050 -0.00256
Au4 -0.01331 -0.11218 -0.12036
Au5 -0.00114 0.00032 0.00056
Au6 0.00391 -0.00098 -0.00084
Au7 -0.00112 0.00001 0.00132
Au8 -0.00074 -0.00218 0.00199
Au9 0.00190 0.00096 0.00064

O18 moved by 0.01500 0.00001 0.00000
O1 0.00162 0.00087 0.00025
O2 0.00103 0.00096 0.00206
O3 -0.00516 -0.00255 -0.00227
O4 -0.00250 -0.00109 0.00147
O5 -0.00356 0.00225 -0.00034
O6 0.00215 -0.00137 0.00319
O7 0.00485 -0.00009 -0.00077
O8 0.00108 -0.00065 -0.00014
O9 -0.00077 -0.00098 -0.00048
O10 0.00233 -0.00452 -0.00805
O11 0.00749 0.00005 -0.00892
O12 -0.00179 -0.00607 -0.00387
O13 0.00124 -0.01798 -0.02143
O14 0.01812 -0.00504 0.00991
O15 -0.00151 0.02843 0.03076
O16 -0.02351 -0.01348 0.02035
O17 0.00239 -0.00146 0.00102
O18 -0.17199 0.12790 -0.13109
O19 -0.00101 0.00136 -0.00106
O20 -0.00341 0.00150 0.00226
O21 0.00331 0.00247 -0.00259
O22 0.00040 -0.00404 -0.00367
O23 0.01127 0.00541 0.00336
O24 -0.00003 -0.00013 -0.00214
O25 -0.00163 0.01493 0.01467
O26 -0.00965 -0.00393 -0.00187
O27 0.00053 0.00081 0.00179
O28 -0.02029 -0.02390 0.00819
O29 -0.00511 0.00091 0.00225
O30 0.00590 -0.00625 0.00386
O31 -0.00174 0.00019 -0.00042
O32 0.03270 -0.01345 0.00219
O33 -0.00323 -0.00289 0.00499
O34 0.00036 -0.00189 -0.00167
O35 0.00292 -0.00277 0.00024
O36 0.00295 -0.01001 -0.00742
K1 -0.00004 -0.00247 0.00191
V1 -0.00373 -0.00008 -0.00475
V2 -0.00279 0.00386 -0.00499
V3 -0.00326 0.00342 0.01008
V4 -0.01057 -0.00118 0.00389
V5 0.07101 -0.05770 0.02679
V6 0.01271 0.01307 -0.00610
V7 -0.00417 0.00239 0.00154
V8 -0.00919 0.00472 0.00094
V9 0.01077 -0.00562 -0.02126
V10 0.08603 -0.03973 0.06920
V11 0.00346 0.00155 -0.00097
V12 0.00865 0.00790 0.00458
Ag1 0.00253 0.00209 0.00064
Ag2 -0.00543 0.00710 0.00223
Au1 -0.00099 -0.00087 -0.00272
Au2 0.00111 0.00124 0.00134
Au3 -0.00068 0.00016 -0.00146
Au4 -0.00034 -0.00125 -0.00078
Au5 -0.00072 -0.00011 0.00024
Au6 0.00103 0.00005 -0.00043
Au7 -0.00118 -0.00168 -0.00015
Au8 -0.00136 -0.00131 0.00445
Au9 0.00139 0.00096 0.00119

O18 moved by -0.01500 -0.00001 0.00000
O1 0.00072 0.00066 -0.00023
O2 -0.00148 -0.00010 -0.00008
O3 -0.00627 0.00261 0.00229
O4 -0.00114 0.00089 -0.00159
O5 -0.00469 -0.00180 0.00222
O6 -0.00364 0.00483 -0.00583
O7 -0.00047 -0.00043 0.00079
O8 0.00156 0.00040 -0.00029
O9 -0.00356 0.00015 0.00156
O10 -0.00313 -0.00765 -0.00500
O11 -0.00576 -0.00176 0.00754
O12 -0.00234 -0.00142 -0.00325
O13 0.00270 0.02167 0.02518
O14 -0.02083 0.00296 -0.00968
O15 -0.00117 -0.01310 -0.01358
O16 0.02206 0.01456 -0.02020
O17 -0.00184 0.00051 -0.00188
O18 0.17191 -0.12708 0.13410
O19 -0.00132 0.00188 -0.00264
O20 0.00336 0.00078 0.00046
O21 -0.00276 -0.00127 0.00005
O22 -0.00118 -0.00002 -0.00357
O23 0.00861 0.00388 0.00128
O24 -0.00554 -0.00195 0.00124
O25 0.00013 0.01016 0.00847
O26 -0.00482 -0.00237 -0.00157
O27 0.00015 -0.00069 -0.00137
O28 0.02660 0.02414 -0.01323
O29 -0.00029 -0.00168 -0.00166
O30 0.00102 0.00017 -0.00294
O31 0.00057 -0.00108 0.00115
O32 -0.01687 0.01154 -0.00534
O33 0.00088 0.00123 -0.00038
O34 0.00065 -0.00374 -0.00456
O35 0.00392 0.00335 0.00285
O36 0.00529 -0.01406 -0.01366
K1 -0.00381 0.00128 -0.00237
V1 0.00186 -0.00427 0.00181
V2 0.00003 0.00165 0.00301
V3 0.00958 0.00842 0.00464
V4 0.01012 0.00600 -0.00237
V5 -0.07258 0.05268 -0.02932
V6 -0.00122 -0.01472 0.00671
V7 0.00223 0.00087 0.00587
V8 -0.01149 0.00825 0.01114
V9 -0.00385 -0.01578 0.00610
V10 -0.08873 0.02862 -0.08862
V11 -0.00562 0.00320 0.00474
V12 0.00437 -0.00019 0.00107
Ag1 -0.00092 0.00136 -0.00364
Ag2 -0.00089 -0.00048 -0.00156
Au1 0.00038 -0.00003 0.00499
Au2 -0.00120 -0.00108 -0.00065
Au3 -0.00017 -0.00013 0.00062
Au4 -0.00028 -0.00078 0.00188
Au5 -0.00063 0.00098 0.00065
Au6 0.00065 0.00083 0.00169
Au7 -0.00145 0.00137 0.00093
Au8 -0.00002 -0.00475 -0.00286
Au9 0.00262 0.00054 -0.00113

O18 moved by 0.00685 0.01334 0.00000
O1 0.00105 0.00088 0.00003
O2 -0.00102 0.00011 0.00046
O3 -0.00542 0.00309 0.00275
O4 -0.00113 0.00076 -0.00122
O5 0.00046 0.00143 0.00106
O6 -0.00270 0.00407 -0.00460
O7 0.00338 -0.00319 0.00286
O8 0.00140 -0.00035 -0.00056
O9 -0.00204 0.00191 -0.00007
O10 -0.00020 -0.00650 -0.00642
O11 0.00408 -0.00365 -0.00274
O12 -0.00223 -0.00251 -0.00341
O13 -0.00198 0.01767 0.01410
O14 -0.01931 -0.01762 -0.00574
O15 0.00309 -0.00948 0.00864
O16 0.00602 0.01892 -0.01705
O17 -0.00068 -0.00044 -0.00105
O18 0.03260 -0.14218 0.03495
O19 -0.00142 0.00200 -0.00245
O20 0.00241 0.00106 0.00022
O21 0.00046 0.00133 -0.00225
O22 -0.00079 -0.00055 -0.00299
O23 0.00926 0.00424 0.00170
O24 -0.00289 -0.00287 -0.00060
O25 -0.00041 0.01130 0.00994
O26 -0.00600 -0.00220 -0.00151
O27 0.00029 -0.00039 -0.00052
O28 -0.00002 0.01117 -0.02075
O29 -0.00135 -0.00082 -0.00099
O30 0.00201 -0.00086 -0.00174
O31 -0.00054 0.00049 0.00174
O32 -0.00042 0.00042 0.00487
O33 -0.00050 -0.00023 0.00142
O34 0.00060 -0.00295 -0.00354
O35 0.00307 0.00197 0.00185
O36 0.00463 -0.01276 -0.01156
K1 -0.00543 -0.00408 -0.00278
V1 0.00068 -0.00391 0.00076
V2 -0.00103 0.00194 0.00149
V3 -0.00050 0.00594 0.00539
V4 -0.00149 0.00590 0.00010
V5 -0.02869 0.10961 -0.03010
V6 0.00011 -0.01311 0.00534
V7 -0.00037 -0.00005 0.00471
V8 -0.01031 0.00711 0.00818
V9 -0.00113 -0.01491 -0.00004
V10 0.02397 0.02907 0.00196
V11 -0.00357 0.00285 0.00201
V12 0.00642 -0.00003 0.00257
Ag1 -0.00020 -0.00037 -0.00341
Ag2 -0.00174 0.00101 -0.00097
Au1 -0.00052 -0.00062 0.00109
Au2 0.00036 0.00087 0.00079
Au3 -0.00038 0.00011 0.00000
Au4 -0.00026 -0.00081 0.00106
Au5 -0.00070 0.00070 0.00100
Au6 0.00076 0.00067 0.00116
Au7 -0.00019 0.00014 0.00396
Au8 -0.00130 -0.00279 0.00049
Au9 0.00176 0.00149 0.00041

O18 moved by -0.00685 -0.01334 0.00000
O1 0.00129 0.00066 0.00000
O2 0.00058 0.00075 0.00154
O3 -0.00599 -0.00301 -0.00271
O4 -0.00252 -0.00098 0.00113
O5 -0.00878 -0.00098 0.00081
O6 0.00123 -0.00063 0.00199
O7 0.00099 0.00270 -0.00288
O8 0.00123 0.00011 0.00015
O9 -0.00230 -0.00273 0.00115
O10 -0.00060 -0.00567 -0.00663
O11 -0.00240 0.00193 0.00144
O12 -0.00191 -0.00498 -0.00371
O13 0.00616 -0.01404 -0.01010
O14 0.01654 0.01629 0.00577
O15 -0.00578 0.02529 0.00886
O16 -0.00712 -0.01815 0.01724
O17 0.00124 -0.00052 0.00022
O18 -0.03727 0.14434 -0.03805
O19 -0.00090 0.00123 -0.00123
O20 -0.00248 0.00123 0.00252
O21 0.00013 -0.00012 -0.00029
O22 0.00002 -0.00353 -0.00423
O23 0.01065 0.00505 0.00296
O24 -0.00265 0.00076 -0.00036
O25 -0.00111 0.01381 0.01324
O26 -0.00849 -0.00411 -0.00193
O27 0.00038 0.00052 0.00097
O28 0.00576 -0.01116 0.01540
O29 -0.00408 0.00007 0.00161
O30 0.00493 -0.00523 0.00267
O31 -0.00064 -0.00134 -0.00100
O32 0.01696 -0.00278 -0.00767
O33 -0.00188 -0.00147 0.00322
O34 0.00040 -0.00266 -0.00267
O35 0.00376 -0.00142 0.00122
O36 0.00360 -0.01128 -0.00949
K1 0.00160 0.00294 0.00231
V1 -0.00257 -0.00043 -0.00374
V2 -0.00172 0.00356 -0.00351
V3 0.00688 0.00584 0.00936
V4 0.00098 -0.00110 0.00147
V5 0.02816 -0.11402 0.02738
V6 0.01142 0.01148 -0.00480
V7 -0.00161 0.00334 0.00263
V8 -0.01036 0.00586 0.00383
V9 0.00809 -0.00647 -0.01523
V10 -0.02378 -0.04245 -0.01554
V11 0.00145 0.00189 0.00169
V12 0.00666 0.00771 0.00310
Ag1 0.00179 0.00382 0.00043
Ag2 -0.00458 0.00562 0.00165
Au1 -0.00010 -0.00035 0.00112
Au2 -0.00043 -0.00072 -0.00011
Au3 -0.00047 -0.00009 -0.00084
Au4 -0.00037 -0.00123 0.00002
Au5 -0.00065 0.00016 -0.00013
Au6 0.00091 0.00020 0.00009
Au7 -0.00245 -0.00038 -0.00318
Au8 -0.00009 -0.00317 0.00121
Au9 0.00227 0.00001 -0.00035

O18 moved by 0.00007 0.00543 0.01398
O1 0.00134 0.00142 0.00075
O2 0.00094 0.00094 0.00200
O3 -0.00554 -0.00094 -0.00073
O4 -0.00283 -0.00130 0.00184
O5 -0.00336 0.00097 -0.00058
O6 0.00126 -0.00038 0.00195
O7 0.00157 0.00250 -0.00262
O8 0.00066 0.00028 0.00059
O9 -0.00136 -0.00025 -0.00055
O10 -0.00071 -0.00658 -0.00871
O11 -0.00759 0.00029 0.00325
O12 -0.00201 -0.00452 -0.00327
O13 -0.00261 -0.00045 -0.01637
O14 0.00432 -0.00517 0.00204
O15 0.00665 0.01309 0.03158
O16 -0.00251 -0.01599 0.00927
O17 0.00146 -0.00116 0.00078
O18 -0.07559 0.01733 -0.19247
O19 -0.00044 0.00103 -0.00035
O20 -0.00244 0.00170 0.00231
O21 0.00052 0.00005 -0.00042
O22 -0.00014 -0.00302 -0.00379
O23 0.01111 0.00529 0.00332
O24 -0.00040 -0.00228 -0.00283
O25 -0.00124 0.01377 0.01368
O26 -0.00893 -0.00417 -0.00194
O27 0.00044 0.00090 0.00182
O28 -0.00984 -0.01848 0.00569
O29 -0.00443 0.00040 0.00166
O30 0.00508 -0.00521 0.00292
O31 -0.00123 0.00115 0.00111
O32 0.02999 -0.00714 -0.01871
O33 -0.00300 -0.00276 0.00519
O34 0.00049 -0.00167 -0.00138
O35 0.00304 -0.00159 0.00066
O36 0.00335 -0.01019 -0.00749
K1 -0.00284 -0.00262 0.00258
V1 -0.00279 -0.00122 -0.00495
V2 -0.00124 0.00323 -0.00481
V3 0.00181 0.00528 0.01261
V4 0.00036 0.00209 0.00442
V5 -0.01795 0.04972 0.01970
V6 0.01061 0.00658 -0.00476
V7 -0.00234 0.00319 0.00133
V8 -0.00965 0.00547 0.00090
V9 0.00822 -0.00654 -0.01692
V10 0.07504 -0.04279 0.15894
V11 0.00122 0.00169 -0.00233
V12 0.00828 0.00411 0.00387
Ag1 0.00120 0.00075 -0.00015
Ag2 -0.00429 0.00508 0.00166
Au1 -0.00141 -0.00078 -0.00331
Au2 0.00003 -0.00090 -0.00069
Au3 -0.00062 0.00018 -0.00139
Au4 -0.00034 -0.00131 -0.00057
Au5 -0.00071 0.00014 -0.00031
Au6 0.00098 0.00018 -0.00042
Au7 -0.00008 -0.00027 0.00182
Au8 -0.00213 0.00022 0.00298
Au9 0.00262 0.00065 -0.00035

O18 moved by -0.00007 -0.00543 -0.01398
O1 0.00099 0.00012 -0.00072
O2 -0.00140 -0.00009 -0.00003
O3 -0.00588 0.00105 0.00080
O4 -0.00080 0.00110 -0.00197
O5 -0.00486 -0.00052 0.00247
O6 -0.00280 0.00390 -0.00467
O7 0.00279 -0.00304 0.00265
O8 0.00198 -0.00052 -0.00101
O9 -0.00297 -0.00056 0.00162
O10 -0.00011 -0.00565 -0.00435
O11 0.00943 -0.00203 -0.00460
O12 -0.00213 -0.00294 -0.00385
O13 0.00662 0.00442 0.02058
O14 -0.00760 0.00328 -0.00229
O15 -0.00974 0.00255 -0.01488
O16 0.00160 0.01713 -0.00959
O17 -0.00094 0.00023 -0.00164
O18 0.08080 -0.02323 0.19780
O19 -0.00188 0.00221 -0.00334
O20 0.00244 0.00059 0.00039
O21 0.00003 0.00114 -0.00211
O22 -0.00065 -0.00101 -0.00342
O23 0.00876 0.00399 0.00131
O24 -0.00521 0.00019 0.00194
O25 -0.00027 0.01131 0.00946
O26 -0.00554 -0.00213 -0.00150
O27 0.00023 -0.00078 -0.00140
O28 0.01612 0.01878 -0.01089
O29 -0.00094 -0.00118 -0.00110
O30 0.00183 -0.00084 -0.00203
O31 0.00007 -0.00199 -0.00035
O32 -0.01416 0.00491 0.01652
O33 0.00066 0.00111 -0.00059
O34 0.00052 -0.00396 -0.00485
O35 0.00380 0.00222 0.00245
O36 0.00490 -0.01389 -0.01361
K1 -0.00106 0.00137 -0.00304
V1 0.00096 -0.00317 0.00204
V2 -0.00150 0.00227 0.00285
V3 0.00454 0.00658 0.00210
V4 -0.00078 0.00275 -0.00296
V5 0.01447 -0.05039 -0.02296
V6 0.00078 -0.00849 0.00547
V7 0.00043 0.00007 0.00606
V8 -0.01104 0.00754 0.01120
V9 -0.00134 -0.01491 0.00184
V10 -0.08069 0.03374 -0.17998
V11 -0.00344 0.00305 0.00609
V12 0.00475 0.00349 0.00180
Ag1 0.00037 0.00269 -0.00289
Ag2 -0.00200 0.00149 -0.00102
Au1 0.00081 -0.00014 0.00560
Au2 -0.00012 0.00105 0.00137
Au3 -0.00023 -0.00015 0.00056
Au4 -0.00029 -0.00072 0.00168
Au5 -0.00064 0.00074 0.00120
Au6 0.00069 0.00070 0.00169
Au7 -0.00256 0.00006 -0.00092
Au8 0.00079 -0.00630 -0.00137
Au9 0.00141 0.00086 0.00041

O19 moved by 0.01500 0.00001 0.00000
O1 0.00191 -0.00194 -0.00045
O2 -0.00069 -0.00242 0.00040
O3 -0.00583 0.00076 0.00144
O4 0.00106 0.00151 -0.00246
O5 -0.00383 -0.00008 0.00090
O6 -0.00153 0.00231 -0.00205
O7 0.00508 -0.00470 0.00349
O8 0.00555 0.00453 -0.00153
O9 -0.00296 -0.00152 0.00270
O10 0.00002 -0.00478 -0.00415
O11 -0.00296 -0.00205 -0.00099
O12 -0.00148 -0.00334 -0.00316
O13 0.00205 0.00449 0.00509
O14 -0.00063 -0.00054 0.00101
O15 -0.00122 0.00519 0.00930
O16 -0.00232 -0.00140 0.00253
O17 0.02557 -0.01431 0.00432
O18 -0.00011 -0.00058 0.00080
O19 -0.18875 0.13724 -0.16529
O20 -0.00142 0.00170 0.00281
O21 -0.02402 -0.02133 0.01122
O22 -0.00049 0.02147 0.01631
O23 0.03526 0.00683 0.02029
O24 -0.00339 0.00074 0.00244
O25 0.00245 0.01298 0.00858
O26 -0.00761 -0.00268 -0.00413
O27 0.00234 0.00052 -0.00169
O28 0.00464 0.00017 -0.00194
O29 -0.00563 0.00001 0.00146
O30 0.00598 -0.00262 -0.00026
O31 0.00225 -0.00376 0.00421
O32 0.01048 -0.00186 -0.00001
O33 -0.02915 -0.01656 0.02389
O34 0.00012 -0.00546 -0.00562
O35 0.00417 0.00053 0.00229
O36 0.01222 -0.04087 -0.02728
K1 -0.00163 -0.00100 -0.00126
V1 -0.00089 0.00115 0.00145
V2 -0.00966 -0.00030 0.00292
V3 0.00160 0.00700 0.00249
V4 0.00754 0.01010 -0.01316
V5 -0.00125 -0.00150 -0.00678
V6 0.00931 -0.00102 -0.00207
V7 0.06955 -0.02568 0.06771
V8 0.08951 -0.06668 0.06356
V9 -0.00334 -0.01178 -0.00360
V10 -0.00283 -0.00394 -0.00984
V11 0.00725 0.01730 -0.00523
V12 0.00429 0.00607 -0.00042
Ag1 0.00267 -0.00010 -0.00140
Ag2 -0.00528 0.00136 -0.00180
Au1 -0.00014 0.00566 0.00135
Au2 0.00073 -0.00018 0.00036
Au3 -0.00176 -0.00012 0.00064
Au4 -0.00015 0.00118 0.00374
Au5 -0.00236 -0.00176 -0.00310
Au6 0.00006 -0.00048 0.00132
Au7 -0.00121 -0.00056 0.00024
Au8 -0.00084 -0.00340 -0.00014
Au9 0.00171 0.00046 -0.00145

O19 moved by -0.01500 -0.00001 0.00000
O1 0.00042 0.00350 0.00047
O2 0.00023 0.00328 0.00158
O3 -0.00560 -0.00067 -0.00139
O4 -0.00471 -0.00171 0.00234
O5 -0.00443 0.00052 0.00098
O6 0.00002 0.00118 -0.00061
O7 -0.00070 0.00416 -0.00346
O8 -0.00296 -0.00477 0.00110
O9 -0.00138 0.00069 -0.00162
O10 -0.00083 -0.00741 -0.00889
O11 0.00472 0.00032 -0.00035
O12 -0.00266 -0.00414 -0.00395
O13 0.00195 -0.00052 -0.00091
O14 -0.00248 -0.00119 -0.00110
O15 -0.00149 0.01060 0.00824
O16 0.00122 0.00248 -0.00263
O17 -0.02452 0.01293 -0.00474
O18 -0.00042 0.00017 -0.00103
O19 0.18776 -0.13753 0.16196
O20 0.00140 0.00056 -0.00010
O21 0.02427 0.02234 -0.01382
O22 -0.00036 -0.02514 -0.02329
O23 -0.01592 0.00271 -0.01620
O24 -0.00219 -0.00281 -0.00333
O25 -0.00395 0.01212 0.01456
O26 -0.00685 -0.00364 0.00068
O27 -0.00166 -0.00040 0.00212
O28 0.00140 -0.00011 -0.00320
O29 0.00026 -0.00078 -0.00087
O30 0.00095 -0.00346 0.00117
O31 -0.00343 0.00291 -0.00350
O32 0.00580 -0.00044 -0.00268
O33 0.02724 0.01493 -0.01952
O34 0.00090 -0.00014 -0.00057
O35 0.00267 0.00005 0.00080
O36 -0.00404 0.01733 0.00654
K1 -0.00229 -0.00031 0.00079
V1 -0.00095 -0.00556 -0.00440
V2 0.00697 0.00578 -0.00491
V3 0.00477 0.00484 0.01223
V4 -0.00803 -0.00529 0.01460
V5 -0.00167 -0.00058 0.00291
V6 0.00213 -0.00074 0.00268
V7 -0.07046 0.02764 -0.05744
V8 -0.11250 0.08396 -0.05493
V9 0.01022 -0.00964 -0.01160
V10 0.00187 -0.00924 -0.00559
V11 -0.00946 -0.01266 0.00899
V12 0.00875 0.00157 0.00608
Ag1 -0.00106 0.00352 -0.00164
Ag2 -0.00104 0.00522 0.00244
Au1 -0.00051 -0.00671 0.00078
Au2 -0.00081 0.00035 0.00034
Au3 0.00093 0.00015 -0.00147
Au4 -0.00045 -0.00313 -0.00255
Au5 0.00100 0.00273 0.00408
Au6 0.00160 0.00136 -0.00006
Au7 -0.00143 0.00035 0.00061
Au8 -0.00054 -0.00260 0.00180
Au9 0.00233 0.00103 0.00152

O19 moved by 0.00685 0.01334 0.00000
O1 0.00098 0.00178 0.00019
O2 0.00014 0.00177 0.00117
O3 -0.00570 -0.00020 -0.00055
O4 -0.00141 0.00124 -0.00082
O5 -0.00404 0.00022 0.00071
O6 -0.00061 0.00201 -0.00088
O7 0.00079 0.00222 -0.00173
O8 0.00827 0.00470 0.00160
O9 -0.00163 0.00027 -0.00060
O10 -0.00060 -0.00675 -0.00759
O11 0.00360 0.00083 0.00037
O12 -0.00225 -0.00383 -0.00368
O13 0.00206 0.00112 0.00115
O14 -0.00191 -0.00100 -0.00057
O15 -0.00151 0.00945 0.00881
O16 0.00015 0.00130 -0.00107
O17 -0.00716 0.00064 0.00435
O18 -0.00043 0.00014 -0.00047
O19 0.03642 -0.11826 0.05031
O20 0.00082 0.00106 0.00057
O21 -0.00138 0.01151 -0.02039
O22 0.00274 -0.01658 -0.00339
O23 -0.00075 -0.01827 0.00130
O24 -0.00246 -0.00174 -0.00187
O25 -0.00004 0.01199 0.01192
O26 -0.00535 -0.00364 -0.00170
O27 0.00007 -0.00044 0.00031
O28 0.00316 0.00060 -0.00354
O29 -0.00143 -0.00068 -0.00064
O30 0.00473 -0.00531 0.00309
O31 -0.00202 0.00144 -0.00178
O32 0.00707 -0.00109 -0.00196
O33 0.00211 0.01126 -0.01028
O34 0.00059 -0.00149 -0.00202
O35 0.00298 0.00019 0.00124
O36 -0.00524 0.00263 -0.00812
K1 -0.00216 -0.00050 0.00038
V1 -0.00131 -0.00481 -0.00149
V2 -0.00561 0.00378 -0.00208
V3 0.00376 0.00532 0.00978
V4 -0.00618 -0.00320 0.00815
V5 -0.00148 -0.00103 -0.00010
V6 0.00407 -0.00082 0.00102
V7 0.01856 0.02703 0.01234
V8 -0.04195 0.10728 -0.04012
V9 0.00141 -0.00813 -0.00777
V10 0.00018 -0.00830 -0.00704
V11 -0.00524 -0.00555 0.00651
V12 0.00760 0.00257 0.00455
Ag1 0.00075 0.00234 -0.00215
Ag2 -0.00259 0.00382 0.00075
Au1 0.00047 -0.00490 0.00104
Au2 0.00034 -0.00152 -0.00113
Au3 -0.00036 0.00054 -0.00029
Au4 -0.00080 -0.00090 0.00014
Au5 -0.00047 0.00012 0.00178
Au6 0.00011 -0.00047 -0.00030
Au7 -0.00139 0.00015 0.00085
Au8 -0.00058 -0.00275 0.00115
Au9 0.00210 0.00087 0.00059

O19 moved by -0.00685 -0.01334 0.00000
O1 0.00135 -0.00025 -0.00017
O2 -0.00059 -0.00090 0.00082
O3 -0.00572 0.00028 0.00060
O4 -0.00223 -0.00144 0.00070
O5 -0.00423 0.00023 0.00117
O6 -0.00090 0.00146 -0.00179
O7 0.00358 -0.00274 0.00174
O8 -0.00552 -0.00483 -0.00199
O9 -0.00271 -0.00109 0.00167
O10 -0.00021 -0.00545 -0.00547
O11 -0.00182 -0.00253 -0.00170
O12 -0.00190 -0.00366 -0.00345
O13 0.00194 0.00283 0.00300
O14 -0.00121 -0.00073 0.00047
O15 -0.00122 0.00632 0.00870
O16 -0.00124 -0.00020 0.00095
O17 0.00757 -0.00154 -0.00513
O18 -0.00011 -0.00053 0.00021
O19 -0.03608 0.12129 -0.05163
O20 -0.00083 0.00122 0.00215
O21 0.00212 -0.01035 0.01811
O22 -0.00352 0.01245 -0.00382
O23 0.02049 0.02728 0.00325
O24 -0.00311 -0.00034 0.00097
O25 -0.00151 0.01314 0.01127
O26 -0.00910 -0.00266 -0.00174
O27 0.00060 0.00055 0.00012
O28 0.00284 -0.00056 -0.00160
O29 -0.00395 -0.00010 0.00123
O30 0.00220 -0.00079 -0.00216
O31 0.00084 -0.00228 0.00249
O32 0.00922 -0.00120 -0.00074
O33 -0.00455 -0.01281 0.01476
O34 0.00041 -0.00413 -0.00421
O35 0.00386 0.00039 0.00185
O36 0.01324 -0.02651 -0.01299
K1 -0.00177 -0.00081 -0.00085
V1 -0.00057 0.00044 -0.00145
V2 0.00285 0.00177 0.00009
V3 0.00261 0.00652 0.00495
V4 0.00567 0.00799 -0.00664
V5 -0.00143 -0.00106 -0.00374
V6 0.00737 -0.00094 -0.00038
V7 -0.02172 -0.02337 -0.00693
V8 0.02016 -0.09451 0.05162
V9 0.00554 -0.01329 -0.00748
V10 -0.00111 -0.00487 -0.00833
V11 0.00305 0.01025 -0.00271
V12 0.00545 0.00507 0.00113
Ag1 0.00084 0.00110 -0.00088
Ag2 -0.00371 0.00280 -0.00008
Au1 -0.00107 0.00389 0.00113
Au2 -0.00040 0.00167 0.00181
Au3 -0.00048 -0.00052 -0.00054
Au4 0.00016 -0.00115 0.00094
Au5 -0.00089 0.00078 -0.00086
Au6 0.00157 0.00134 0.00156
Au7 -0.00126 -0.00036 0.00000
Au8 -0.00080 -0.00323 0.00052
Au9 0.00193 0.00063 -0.00052

O19 moved by 0.00007 0.00543 0.01398
O1 0.00169 -0.00090 -0.00001
O2 -0.00074 -0.00158 0.00042
O3 -0.00578 0.00095 0.00171
O4 0.00024 0.00119 -0.00211
O5 -0.00381 -0.00001 0.00094
O6 -0.00137 0.00274 -0.00136
O7 0.00515 -0.00505 0.00379
O8 0.00448 0.00198 -0.00253
O9 -0.00321 -0.00174 0.00316
O10 0.00001 -0.00476 -0.00407
O11 -0.00297 -0.00265 -0.00123
O12 -0.00154 -0.00304 -0.00282
O13 0.00219 0.00461 0.00539
O14 -0.00040 -0.00049 0.00122
O15 -0.00129 0.00639 0.00920
O16 -0.00246 -0.00163 0.00305
O17 0.02771 -0.01118 -0.01817
O18 0.00038 -0.00101 0.00146
O19 -0.10738 0.06176 -0.20990
O20 -0.00118 0.00139 0.00268
O21 -0.01745 -0.02370 0.01573
O22 0.00606 0.01435 0.02259
O23 0.02748 0.00527 0.01356
O24 -0.00328 0.00050 0.00236
O25 0.00107 0.01152 0.00845
O26 -0.01270 -0.00318 -0.00254
O27 0.00080 -0.00055 -0.00257
O28 0.00351 -0.00075 -0.00118
O29 -0.00576 0.00039 0.00197
O30 0.00369 -0.00067 -0.00233
O31 0.00227 -0.00390 0.00453
O32 0.01029 -0.00177 0.00007
O33 -0.01118 -0.02321 0.02159
O34 0.00003 -0.00501 -0.00525
O35 0.00444 0.00067 0.00248
O36 0.00324 -0.02326 -0.03878
K1 -0.00167 -0.00102 -0.00162
V1 -0.00023 -0.00071 0.00106
V2 -0.00549 0.00160 0.00564
V3 0.00177 0.00712 0.00198
V4 0.00780 0.01124 -0.01384
V5 -0.00152 -0.00121 -0.00763
V6 0.00858 -0.00100 -0.00311
V7 0.06331 -0.03306 0.15863
V8 -0.00241 0.01616 0.05073
V9 0.00384 -0.01120 -0.00358
V10 -0.00240 -0.00378 -0.01033
V11 0.00765 0.01629 -0.00621
V12 0.00414 0.00578 -0.00125
Ag1 0.00263 -0.00101 -0.00346
Ag2 -0.00502 0.00129 -0.00164
Au1 0.00018 0.00056 0.00148
Au2 0.00022 0.00045 0.00100
Au3 -0.00059 -0.00039 -0.00045
Au4 -0.00140 0.00322 0.00319
Au5 -0.00187 -0.00075 -0.00206
Au6 0.00057 0.00040 0.00209
Au7 -0.00121 -0.00056 -0.00040
Au8 -0.00084 -0.00348 -0.00029
Au9 0.00175 0.00040 -0.00143

O19 moved by -0.00007 -0.00543 -0.01398
O1 0.00065 0.00241 0.00004
O2 0.00027 0.00238 0.00155
O3 -0.00564 -0.00085 -0.00164
O4 -0.00388 -0.00141 0.00200
O5 -0.00444 0.00045 0.00093
O6 -0.00014 0.00074 -0.00131
O7 -0.00074 0.00446 -0.00373
O8 -0.00192 -0.00226 0.00207
O9 -0.00114 0.00090 -0.00206
O10 -0.00081 -0.00742 -0.00895
O11 0.00468 0.00090 -0.00013
O12 -0.00259 -0.00444 -0.00430
O13 0.00181 -0.00062 -0.00118
O14 -0.00269 -0.00122 -0.00130
O15 -0.00143 0.00936 0.00832
O16 0.00135 0.00270 -0.00313
O17 -0.02655 0.01002 0.01673
O18 -0.00091 0.00061 -0.00170
O19 0.09986 -0.05436 0.19921
O20 0.00114 0.00089 0.00006
O21 0.01762 0.02447 -0.01806
O22 -0.00649 -0.01804 -0.02893
O23 -0.00756 0.00431 -0.00888
O24 -0.00230 -0.00255 -0.00323
O25 -0.00253 0.01358 0.01465
O26 -0.00183 -0.00313 -0.00092
O27 -0.00012 0.00070 0.00300
O28 0.00253 0.00080 -0.00395
O29 0.00035 -0.00117 -0.00137
O30 0.00325 -0.00538 0.00321
O31 -0.00341 0.00301 -0.00376
O32 0.00604 -0.00054 -0.00275
O33 0.00859 0.02157 -0.01687
O34 0.00098 -0.00062 -0.00097
O35 0.00241 -0.00009 0.00062
O36 0.00499 -0.00072 0.01795
K1 -0.00224 -0.00029 0.00114
V1 -0.00160 -0.00362 -0.00400
V2 0.00279 0.00386 -0.00759
V3 0.00458 0.00473 0.01268
V4 -0.00818 -0.00631 0.01512
V5 -0.00140 -0.00089 0.00371
V6 0.00291 -0.00076 0.00371
V7 -0.06087 0.03269 -0.14481
V8 -0.01786 -0.00390 -0.03877
V9 0.00303 -0.01021 -0.01154
V10 0.00141 -0.00936 -0.00507
V11 -0.00980 -0.01143 0.00989
V12 0.00888 0.00189 0.00688
Ag1 -0.00099 0.00439 0.00041
Ag2 -0.00133 0.00526 0.00226
Au1 -0.00081 -0.00154 0.00070
Au2 -0.00030 -0.00026 -0.00029
Au3 -0.00026 0.00041 -0.00038
Au4 0.00077 -0.00513 -0.00202
Au5 0.00049 0.00164 0.00294
Au6 0.00110 0.00046 -0.00083
Au7 -0.00144 0.00034 0.00124
Au8 -0.00054 -0.00251 0.00194
Au9 0.00228 0.00110 0.00148

O20 moved by 0.01500 0.00001 0.00000
O1 0.00252 -0.00433 -0.00227
O2 0.00426 0.00174 0.00264
O3 -0.01474 -0.03731 -0.03511
O4 -0.00527 -0.00445 0.00478
O5 -0.00882 0.00197 0.00281
O6 0.02493 -0.02043 0.04026
O7 0.00387 -0.00226 0.00166
O8 0.00071 0.00007 -0.00037
O9 0.00416 -0.00033 0.00899
O10 0.00155 -0.01011 0.00094
O11 0.00103 -0.00086 -0.00139
O12 0.01225 -0.00203 -0.00222
O13 0.00309 -0.00073 -0.00177
O14 0.00346 0.00100 0.00125
O15 -0.00157 0.00724 0.00792
O16 0.02417 0.03860 -0.02574
O17 0.00042 -0.00045 -0.00065
O18 -0.00369 0.00433 -0.00451
O19 -0.00260 0.00329 -0.00376
O20 -0.43469 0.06730 0.06197
O21 0.00056 0.00099 -0.00182
O22 -0.00029 -0.00284 -0.00453
O23 -0.00078 0.00356 0.00171
O24 -0.00253 -0.00273 -0.00223
O25 -0.00034 0.01141 0.00976
O26 -0.00788 -0.00321 -0.00233
O27 0.00049 -0.00119 -0.00084
O28 0.00380 0.00139 -0.00417
O29 -0.00772 0.00133 0.00182
O30 0.00366 -0.00330 0.00069
O31 0.00776 0.01029 -0.00053
O32 0.00721 -0.00127 -0.00115
O33 -0.00033 0.00058 0.00162
O34 0.00267 0.00329 -0.00620
O35 0.01397 0.00252 0.00373
O36 0.00430 -0.01270 -0.01108
K1 0.00118 -0.00113 0.00010
V1 -0.01389 0.01724 -0.01421
V2 0.00096 0.00661 -0.00177
V3 0.00300 0.00792 -0.00619
V4 -0.00136 0.00459 0.00229
V5 -0.01344 -0.01165 0.01749
V6 0.39834 -0.07483 -0.06787
V7 -0.00030 0.00138 0.00572
V8 -0.00849 0.00620 0.00803
V9 0.00307 -0.01000 -0.00525
V10 0.00184 -0.00766 -0.00343
V11 0.00119 -0.01118 0.00503
V12 -0.02341 -0.00858 -0.00949
Ag1 0.00111 0.00167 -0.00028
Ag2 -0.00424 0.00353 0.00015
Au1 -0.00028 -0.00046 0.00134
Au2 0.00002 0.00026 0.00097
Au3 0.00002 0.00080 0.00028
Au4 -0.00096 -0.00124 0.00048
Au5 0.01766 0.02515 0.02419
Au6 0.00082 0.00081 0.00136
Au7 -0.00159 0.00006 -0.00027
Au8 -0.00267 -0.00208 0.00109
Au9 0.00181 0.00225 0.00034

O20 moved by -0.01500 -0.00001 0.00000
O1 -0.00016 0.00575 0.00225
O2 -0.00465 -0.00086 -0.00061
O3 0.00275 0.03595 0.03382
O4 0.00158 0.00419 -0.00482
O5 0.00052 -0.00150 -0.00088
O6 -0.02607 0.02348 -0.04197
O7 0.00052 0.00172 -0.00165
O8 0.00192 -0.00032 -0.00007
O9 -0.00850 -0.00046 -0.00808
O10 -0.00229 -0.00205 -0.01390
O11 0.00074 -0.00085 0.00003
O12 -0.01681 -0.00533 -0.00477
O13 0.00091 0.00466 0.00586
O14 -0.00649 -0.00268 -0.00132
O15 -0.00114 0.00850 0.00956
O16 -0.02491 -0.03664 0.02514
O17 0.00014 -0.00050 -0.00021
O18 0.00309 -0.00465 0.00419
O19 0.00022 -0.00001 0.00000
O20 0.40615 -0.05682 -0.05169
O21 0.00003 0.00024 -0.00076
O22 -0.00049 -0.00124 -0.00272
O23 0.02077 0.00576 0.00300
O24 -0.00304 0.00059 0.00127
O25 -0.00116 0.01366 0.01334
O26 -0.00663 -0.00311 -0.00114
O27 0.00019 0.00128 0.00125
O28 0.00223 -0.00132 -0.00101
O29 0.00227 -0.00204 -0.00120
O30 0.00327 -0.00278 0.00022
O31 -0.00888 -0.01139 0.00134
O32 0.00910 -0.00105 -0.00156
O33 -0.00205 -0.00229 0.00302
O34 -0.00162 -0.00882 0.00002
O35 -0.00703 -0.00197 -0.00068
O36 0.00395 -0.01142 -0.01004
K1 -0.00504 -0.00018 -0.00056
V1 0.01184 -0.02129 0.01108
V2 -0.00370 -0.00104 -0.00022
V3 0.00326 0.00387 0.02080
V4 0.00083 0.00025 -0.00072
V5 0.01036 0.00940 -0.02106
V6 -0.35693 0.06599 0.06188
V7 -0.00165 0.00188 0.00173
V8 -0.01196 0.00691 0.00417
V9 0.00387 -0.01138 -0.00986
V10 -0.00277 -0.00550 -0.01186
V11 -0.00342 0.01580 -0.00136
V12 0.03650 0.01644 0.01530
Ag1 0.00048 0.00175 -0.00269
Ag2 -0.00207 0.00308 0.00053
Au1 -0.00035 -0.00049 0.00087
Au2 -0.00009 -0.00010 -0.00027
Au3 -0.00085 -0.00081 -0.00116
Au4 0.00032 -0.00080 0.00060
Au5 -0.02029 -0.02466 -0.02372
Au6 0.00085 0.00007 -0.00010
Au7 -0.00105 -0.00028 0.00109
Au8 0.00120 -0.00384 0.00061
Au9 0.00221 -0.00074 -0.00027

O20 moved by 0.00685 0.01334 0.00000
O1 0.00129 0.00031 -0.00012
O2 0.00098 0.00091 0.00082
O3 -0.03053 -0.01060 -0.00889
O4 -0.00292 -0.00078 0.00069
O5 -0.00503 0.00035 0.00115
O6 0.00081 -0.00332 0.00638
O7 0.00214 -0.00063 -0.00002
O8 0.00097 0.00019 -0.00035
O9 -0.00032 -0.00279 0.00644
O10 -0.00207 -0.00563 -0.01019
O11 0.00100 -0.00083 -0.00082
O12 0.00285 -0.00575 -0.00476
O13 0.00240 0.00107 0.00094
O14 0.00043 0.00014 0.00080
O15 -0.00145 0.00777 0.00859
O16 0.01731 0.00481 -0.00941
O17 0.00038 -0.00049 -0.00056
O18 -0.00151 0.00162 -0.00150
O19 -0.00130 0.00203 -0.00233
O20 -0.13586 -0.11116 -0.06242
O21 0.00041 0.00078 -0.00150
O22 -0.00036 -0.00222 -0.00381
O23 0.00767 0.00275 0.00799
O24 -0.00283 -0.00115 -0.00067
O25 -0.00070 0.01225 0.01140
O26 -0.00743 -0.00322 -0.00177
O27 0.00005 0.00013 -0.00010
O28 0.00330 0.00056 -0.00294
O29 -0.00384 0.00422 -0.00007
O30 0.00335 -0.00301 0.00054
O31 0.01065 0.00892 0.00010
O32 0.00780 -0.00080 -0.00129
O33 0.00147 0.00250 -0.00083
O34 0.00282 0.00044 -0.00883
O35 0.00541 0.00108 0.00278
O36 0.00436 -0.01137 -0.01049
K1 -0.00148 -0.00221 -0.00243
V1 -0.00223 0.00006 -0.00307
V2 -0.00017 0.00305 -0.00085
V3 0.00509 0.01103 0.00592
V4 -0.00045 0.00252 0.00115
V5 -0.00555 -0.00533 0.00413
V6 0.14063 0.01644 -0.00798
V7 -0.00103 0.00157 0.00423
V8 -0.01662 0.00270 0.00771
V9 0.00348 -0.01052 -0.00720
V10 0.00031 -0.00731 -0.00644
V11 -0.00536 -0.01162 0.00892
V12 -0.00997 0.00426 -0.00374
Ag1 0.00077 0.00175 -0.00129
Ag2 -0.00352 0.00340 0.00008
Au1 -0.00017 -0.00056 0.00116
Au2 -0.00016 0.00022 0.00034
Au3 -0.00153 0.00105 0.00074
Au4 -0.00045 -0.00098 0.00067
Au5 0.01656 0.10204 0.08144
Au6 0.00072 0.00132 0.00246
Au7 -0.00087 -0.00097 -0.00058
Au8 -0.00100 -0.00359 0.00063
Au9 0.00130 0.00258 -0.00090

O20 moved by -0.00685 -0.01334 0.00000
O1 0.00105 0.00124 0.00016
O2 -0.00147 -0.00006 0.00114
O3 0.01911 0.01075 0.00873
O4 -0.00070 0.00062 -0.00085
O5 -0.00323 0.00009 0.00076
O6 -0.00249 0.00698 -0.00938
O7 0.00224 0.00011 0.00003
O8 0.00169 -0.00044 -0.00007
O9 -0.00404 0.00200 -0.00542
O10 0.00123 -0.00653 -0.00291
O11 0.00078 -0.00089 -0.00052
O12 -0.00702 -0.00170 -0.00235
O13 0.00159 0.00290 0.00323
O14 -0.00354 -0.00186 -0.00090
O15 -0.00127 0.00800 0.00892
O16 -0.01805 -0.00374 0.00916
O17 0.00017 -0.00046 -0.00028
O18 0.00095 -0.00199 0.00123
O19 -0.00102 0.00120 -0.00135
O20 0.13746 0.11168 0.06063
O21 0.00016 0.00044 -0.00106
O22 -0.00042 -0.00185 -0.00342
O23 0.01223 0.00672 -0.00297
O24 -0.00274 -0.00093 -0.00024
O25 -0.00082 0.01285 0.01175
O26 -0.00707 -0.00310 -0.00168
O27 0.00063 -0.00001 0.00053
O28 0.00271 -0.00052 -0.00220
O29 -0.00152 -0.00511 0.00069
O30 0.00358 -0.00307 0.00037
O31 -0.01223 -0.01012 0.00061
O32 0.00849 -0.00150 -0.00140
O33 -0.00385 -0.00421 0.00546
O34 -0.00187 -0.00611 0.00277
O35 0.00134 -0.00050 0.00030
O36 0.00387 -0.01265 -0.01055
K1 -0.00245 0.00091 0.00199
V1 0.00048 -0.00460 0.00024
V2 -0.00261 0.00244 -0.00113
V3 0.00123 0.00080 0.00879
V4 -0.00007 0.00228 0.00036
V5 0.00265 0.00320 -0.00797
V6 -0.13008 -0.01984 0.00906
V7 -0.00094 0.00170 0.00315
V8 -0.00410 0.01026 0.00435
V9 0.00347 -0.01087 -0.00799
V10 -0.00124 -0.00587 -0.00893
V11 0.00330 0.01661 -0.00535
V12 0.02324 0.00332 0.00947
Ag1 0.00081 0.00168 -0.00173
Ag2 -0.00278 0.00321 0.00058
Au1 -0.00045 -0.00040 0.00103
Au2 0.00009 -0.00006 0.00035
Au3 0.00067 -0.00103 -0.00157
Au4 -0.00018 -0.00106 0.00042
Au5 -0.01850 -0.09778 -0.07628
Au6 0.00096 -0.00046 -0.00120
Au7 -0.00178 0.00076 0.00144
Au8 -0.00037 -0.00239 0.00104
Au9 0.00272 -0.00105 0.00096

O20 moved by 0.00007 0.00543 0.01398
O1 0.00074 0.00235 0.00008
O2 -0.00117 0.00041 0.00049
O3 -0.03466 0.00939 0.00781
O4 -0.00153 0.00095 -0.00099
O5 -0.00162 -0.00188 0.00442
O6 0.00258 0.00452 -0.01939
O7 0.00343 -0.00178 0.00166
O8 0.00136 -0.00003 0.00018
O9 0.00332 -0.00009 0.00346
O10 0.00025 -0.01124 -0.00810
O11 0.00162 -0.00063 0.00019
O12 -0.00415 -0.00697 -0.00748
O13 0.00162 0.00240 0.00297
O14 -0.00292 -0.00189 -0.00034
O15 -0.00141 0.00827 0.00965
O16 -0.00897 -0.01371 0.00689
O17 -0.00002 -0.00043 -0.00010
O18 0.00067 -0.00191 0.00170
O19 0.00041 -0.00006 0.00021
O20 0.07359 -0.15201 -0.17413
O21 -0.00039 -0.00038 -0.00009
O22 -0.00034 -0.00156 -0.00281
O23 0.01343 0.01097 0.00205
O24 -0.00295 -0.00030 0.00045
O25 -0.00112 0.01372 0.01361
O26 -0.00650 -0.00292 -0.00081
O27 -0.00012 0.00082 0.00068
O28 0.00230 -0.00074 -0.00119
O29 -0.00085 -0.00017 -0.00057
O30 0.00344 -0.00313 0.00106
O31 0.00084 0.00396 -0.00393
O32 0.00772 -0.00089 -0.00083
O33 -0.00024 0.00003 0.00089
O34 -0.00132 -0.00925 -0.00318
O35 -0.00089 0.00045 0.00099
O36 0.00420 -0.01074 -0.00907
K1 -0.00331 -0.00346 -0.00317
V1 0.00290 -0.00739 0.00176
V2 -0.00134 0.00166 -0.00156
V3 -0.00246 0.01232 0.00222
V4 -0.00110 0.00325 -0.00150
V5 0.00352 0.00325 -0.00900
V6 -0.04104 0.04085 0.05859
V7 -0.00129 0.00228 0.00133
V8 -0.01942 0.00407 0.00298
V9 0.00364 -0.01125 -0.01035
V10 -0.00032 -0.00608 -0.01032
V11 -0.00121 0.00474 0.00920
V12 0.00275 0.00523 0.00902
Ag1 0.00106 0.00152 -0.00278
Ag2 -0.00330 0.00307 -0.00066
Au1 -0.00005 -0.00074 0.00060
Au2 -0.00018 -0.00006 -0.00046
Au3 -0.00236 0.00119 0.00093
Au4 0.00009 -0.00097 0.00042
Au5 0.01222 0.11253 0.12186
Au6 0.00027 -0.00005 0.00252
Au7 -0.00113 -0.00025 0.00078
Au8 0.00010 -0.00418 0.00043
Au9 0.00163 0.00294 0.00074

O20 moved by -0.00007 -0.00543 -0.01398
O1 0.00160 -0.00085 -0.00007
O2 0.00074 0.00046 0.00151
O3 0.02402 -0.00974 -0.00791
O4 -0.00213 -0.00117 0.00090
O5 -0.00668 0.00236 -0.00260
O6 -0.00405 -0.00116 0.01700
O7 0.00094 0.00126 -0.00164
O8 0.00128 -0.00021 -0.00061
O9 -0.00778 -0.00075 -0.00245
O10 -0.00106 -0.00092 -0.00491
O11 0.00016 -0.00108 -0.00152
O12 0.00004 -0.00052 0.00034
O13 0.00238 0.00155 0.00119
O14 -0.00016 0.00018 0.00027
O15 -0.00131 0.00750 0.00787
O16 0.00786 0.01479 -0.00698
O17 0.00058 -0.00052 -0.00075
O18 -0.00123 0.00153 -0.00195
O19 -0.00271 0.00325 -0.00387
O20 -0.07346 0.14470 0.16775
O21 0.00096 0.00158 -0.00245
O22 -0.00043 -0.00250 -0.00441
O23 0.00667 -0.00103 0.00297
O24 -0.00262 -0.00178 -0.00135
O25 -0.00039 0.01138 0.00955
O26 -0.00801 -0.00340 -0.00264
O27 0.00079 -0.00070 -0.00026
O28 0.00371 0.00078 -0.00395
O29 -0.00454 -0.00057 0.00115
O30 0.00349 -0.00295 -0.00014
O31 -0.00197 -0.00481 0.00470
O32 0.00856 -0.00140 -0.00186
O33 -0.00208 -0.00168 0.00367
O34 0.00230 0.00356 -0.00302
O35 0.00776 0.00015 0.00212
O36 0.00404 -0.01329 -0.01196
K1 -0.00060 0.00219 0.00272
V1 -0.00480 0.00310 -0.00473
V2 -0.00140 0.00386 -0.00043
V3 0.00888 -0.00057 0.01249
V4 0.00057 0.00155 0.00300
V5 -0.00644 -0.00534 0.00512
V6 0.05147 -0.04218 -0.05744
V7 -0.00069 0.00100 0.00603
V8 -0.00144 0.00892 0.00906
V9 0.00331 -0.01014 -0.00484
V10 -0.00060 -0.00711 -0.00507
V11 -0.00101 -0.00007 -0.00539
V12 0.01022 0.00241 -0.00345
Ag1 0.00052 0.00192 -0.00023
Ag2 -0.00300 0.00353 0.00132
Au1 -0.00057 -0.00022 0.00159
Au2 0.00011 0.00023 0.00115
Au3 0.00148 -0.00115 -0.00175
Au4 -0.00073 -0.00107 0.00067
Au5 -0.01339 -0.10256 -0.11283
Au6 0.00142 0.00092 -0.00124
Au7 -0.00151 0.00003 0.00005
Au8 -0.00149 -0.00181 0.00124
Au9 0.00241 -0.00144 -0.00067

O21 moved by 0.01500 0.00001 0.00000
O1 0.00114 0.00003 -0.00099
O2 -0.00211 -0.00084 -0.00061
O3 -0.00607 -0.00127 -0.00159
O4 -0.00267 -0.00050 0.00094
O5 -0.00692 0.00187 0.00114
O6 -0.00190 0.00285 -0.00329
O7 -0.01957 0.02441 -0.01163
O8 0.00059 0.00317 0.00126
O9 0.00040 0.00264 -0.00316
O10 -0.00143 -0.00854 -0.01016
O11 0.02760 0.01358 -0.00468
O12 -0.00198 -0.00449 -0.00505
O13 0.00301 0.00443 0.00213
O14 0.00073 0.00021 -0.00159
O15 0.00072 0.00735 0.01034
O16 0.00005 0.00145 -0.00131
O17 0.02445 0.00419 -0.01341
O18 0.00275 -0.00156 0.00065
O19 -0.02548 0.01203 -0.02471
O20 0.00025 0.00114 0.00063
O21 -0.16920 -0.15011 0.13214
O22 -0.00108 0.02097 0.02049
O23 0.00701 0.00366 0.00057
O24 -0.00459 -0.02119 -0.02003
O25 0.00153 0.01169 0.01344
O26 -0.00366 -0.00682 0.00043
O27 0.00074 0.00250 0.00071
O28 0.00583 -0.00015 -0.00195
O29 -0.00188 -0.00068 -0.00040
O30 0.00551 -0.00309 0.00186
O31 -0.00118 0.00044 -0.00113
O32 0.01179 -0.00208 0.00469
O33 0.00156 0.00245 -0.00124
O34 0.00088 -0.00304 -0.00328
O35 0.00361 0.00082 0.00148
O36 0.00317 -0.00954 -0.00878
K1 -0.00399 0.00109 0.00114
V1 0.00274 -0.00103 0.00030
V2 -0.00026 -0.00127 -0.00325
V3 0.01132 -0.00107 0.02197
V4 0.06451 0.02989 -0.05802
V5 -0.00523 -0.00280 0.00114
V6 0.00573 -0.00095 0.00361
V7 0.09067 0.08638 -0.04225
V8 -0.00152 -0.00537 0.01444
V9 -0.00542 -0.00902 -0.01196
V10 -0.00937 -0.00388 -0.01151
V11 -0.00307 0.00024 0.00458
V12 0.00529 0.00286 0.00699
Ag1 0.00252 0.00095 -0.00318
Ag2 -0.00581 -0.00067 -0.00152
Au1 -0.00073 -0.00008 0.00083
Au2 -0.00087 -0.00344 -0.00423
Au3 -0.00057 -0.00009 0.00066
Au4 -0.00059 0.00114 0.00256
Au5 -0.00041 0.00071 0.00099
Au6 0.00001 0.00035 -0.00052
Au7 -0.00151 0.00020 0.00161
Au8 0.00075 -0.00340 0.00047
Au9 0.00221 0.00126 0.00125

O21 moved by -0.01500 -0.00001 0.00000
O1 0.00119 0.00151 0.00102
O2 0.00166 0.00169 0.00259
O3 -0.00535 0.00137 0.00165
O4 -0.00097 0.00032 -0.00105
O5 -0.00132 -0.00143 0.00074
O6 0.00040 0.00062 0.00063
O7 0.02413 -0.02507 0.01158
O8 0.00206 -0.00341 -0.00170
O9 -0.00474 -0.00347 0.00424
O10 0.00063 -0.00364 -0.00288
O11 -0.02627 -0.01571 0.00375
O12 -0.00216 -0.00298 -0.00207
O13 0.00098 -0.00047 0.00205
O14 -0.00384 -0.00194 0.00150
O15 -0.00344 0.00842 0.00717
O16 -0.00115 -0.00036 0.00121
O17 -0.02342 -0.00472 0.01214
O18 -0.00332 0.00118 -0.00091
O19 0.02285 -0.00885 0.02081
O20 -0.00028 0.00114 0.00209
O21 0.16907 0.14843 -0.13551
O22 0.00022 -0.02475 -0.02732
O23 0.01286 0.00562 0.00406
O24 -0.00090 0.01943 0.01935
O25 -0.00304 0.01341 0.00971
O26 -0.01080 0.00052 -0.00387
O27 -0.00006 -0.00237 -0.00029
O28 0.00018 0.00019 -0.00318
O29 -0.00351 -0.00009 0.00100
O30 0.00143 -0.00299 -0.00094
O31 0.00002 -0.00131 0.00187
O32 0.00446 -0.00022 -0.00736
O33 -0.00390 -0.00411 0.00584
O34 0.00013 -0.00258 -0.00294
O35 0.00323 -0.00024 0.00161
O36 0.00506 -0.01450 -0.01227
K1 0.00008 -0.00240 -0.00161
V1 -0.00460 -0.00335 -0.00325
V2 -0.00253 0.00673 0.00127
V3 -0.00496 0.01290 -0.00728
V4 -0.06565 -0.02650 0.06194
V5 0.00234 0.00071 -0.00504
V6 0.00572 -0.00081 -0.00299
V7 -0.09128 -0.07927 0.04762
V8 -0.01912 0.01828 -0.00236
V9 0.01232 -0.01240 -0.00325
V10 0.00850 -0.00930 -0.00388
V11 0.00090 0.00449 -0.00084
V12 0.00775 0.00479 -0.00134
Ag1 -0.00091 0.00246 0.00017
Ag2 -0.00052 0.00726 0.00216
Au1 0.00012 -0.00087 0.00136
Au2 0.00080 0.00369 0.00499
Au3 -0.00028 0.00012 -0.00149
Au4 -0.00003 -0.00309 -0.00138
Au5 -0.00094 0.00017 -0.00010
Au6 0.00165 0.00052 0.00179
Au7 -0.00113 -0.00042 -0.00078
Au8 -0.00214 -0.00259 0.00119
Au9 0.00182 0.00024 -0.00119

O21 moved by 0.00685 0.01334 0.00000
O1 0.00112 -0.00016 -0.00144
O2 -0.00328 -0.00130 -0.00154
O3 -0.00615 -0.00185 -0.00232
O4 -0.00267 0.00018 0.00165
O5 -0.00914 0.00365 0.00185
O6 -0.00238 0.00332 -0.00421
O7 -0.01999 0.03863 -0.02973
O8 0.00028 0.00515 0.00189
O9 0.00202 0.00485 -0.00564
O10 -0.00187 -0.00988 -0.01228
O11 0.03862 0.01489 0.00261
O12 -0.00197 -0.00506 -0.00591
O13 0.00337 0.00585 0.00254
O14 0.00184 0.00044 -0.00231
O15 0.00080 0.00694 0.01119
O16 0.00044 0.00208 -0.00211
O17 0.04227 -0.01799 -0.01583
O18 0.00276 -0.00093 -0.00027
O19 -0.03206 0.02744 -0.04369
O20 0.00045 0.00114 0.00009
O21 -0.21415 -0.30693 0.18410
O22 0.00514 0.03857 0.03043
O23 0.00499 0.00286 -0.00117
O24 -0.00800 -0.03888 -0.02182
O25 0.00194 0.01069 0.01344
O26 -0.01013 -0.00532 0.00088
O27 0.00094 0.00372 0.00088
O28 0.00458 -0.00326 0.00117
O29 -0.00122 -0.00086 -0.00086
O30 0.00496 -0.00100 0.00092
O31 -0.00191 0.00135 -0.00236
O32 0.00682 -0.00416 0.00214
O33 0.00362 0.00520 -0.00418
O34 0.00096 -0.00304 -0.00333
O35 0.00364 0.00065 0.00113
O36 0.00240 -0.00730 -0.00745
K1 -0.00460 0.00178 0.00122
V1 0.00467 -0.00052 0.00074
V2 0.00019 -0.00488 -0.00328
V3 0.01715 -0.00708 0.03085
V4 0.04492 0.05894 -0.05208
V5 -0.00632 -0.00469 0.00263
V6 0.00545 -0.00110 0.00536
V7 0.12642 0.21865 -0.08642
V8 0.00545 -0.01530 0.02230
V9 -0.00127 -0.00793 -0.01285
V10 -0.00638 -0.00107 -0.01298
V11 -0.00438 -0.00162 0.00677
V12 0.00510 0.00220 0.00982
Ag1 0.00330 -0.00133 -0.00470
Ag2 -0.00737 -0.00307 -0.00292
Au1 0.00000 -0.00134 -0.00008
Au2 -0.00087 -0.00457 -0.00542
Au3 -0.00056 0.00001 0.00116
Au4 -0.00121 0.00176 0.00494
Au5 -0.00019 0.00091 0.00165
Au6 0.00026 0.00099 -0.00032
Au7 -0.00166 0.00042 0.00213
Au8 0.00054 -0.00243 0.00103
Au9 0.00231 0.00159 0.00199

O21 moved by -0.00685 -0.01334 0.00000
O1 0.00121 0.00169 0.00146
O2 0.00279 0.00212 0.00347
O3 -0.00527 0.00194 0.00237
O4 -0.00097 -0.00035 -0.00175
O5 0.00094 -0.00323 -0.00003
O6 0.00086 0.00017 0.00153
O7 0.02432 -0.03913 0.02980
O8 0.00238 -0.00535 -0.00233
O9 -0.00635 -0.00566 0.00669
O10 0.00107 -0.00230 -0.00077
O11 -0.03713 -0.01677 -0.00374
O12 -0.00217 -0.00242 -0.00122
O13 0.00063 -0.00183 0.00166
O14 -0.00492 -0.00215 0.00219
O15 -0.00353 0.00885 0.00637
O16 -0.00153 -0.00098 0.00199
O17 -0.04046 0.01622 0.01448
O18 -0.00334 0.00058 -0.00002
O19 0.02888 -0.02391 0.03912
O20 -0.00047 0.00114 0.00263
O21 0.20591 0.29241 -0.18269
O22 -0.00574 -0.04114 -0.03643
O23 0.01479 0.00638 0.00574
O24 0.00273 0.03781 0.02101
O25 -0.00337 0.01439 0.00974
O26 -0.00425 -0.00107 -0.00429
O27 -0.00025 -0.00356 -0.00046
O28 0.00146 0.00326 -0.00627
O29 -0.00417 0.00008 0.00144
O30 0.00204 -0.00510 0.00003
O31 0.00073 -0.00220 0.00308
O32 0.00925 0.00181 -0.00496
O33 -0.00590 -0.00678 0.00869
O34 0.00005 -0.00257 -0.00287
O35 0.00320 -0.00007 0.00195
O36 0.00580 -0.01667 -0.01355
K1 0.00068 -0.00308 -0.00168
V1 -0.00647 -0.00385 -0.00368
V2 -0.00300 0.01028 0.00127
V3 -0.01081 0.01887 -0.01602
V4 -0.04837 -0.05722 0.05874
V5 0.00341 0.00255 -0.00650
V6 0.00599 -0.00068 -0.00472
V7 -0.11732 -0.19794 0.08436
V8 -0.02585 0.02794 -0.01001
V9 0.00796 -0.01342 -0.00245
V10 0.00561 -0.01211 -0.00245
V11 0.00217 0.00628 -0.00298
V12 0.00795 0.00545 -0.00413
Ag1 -0.00160 0.00467 0.00165
Ag2 0.00095 0.00958 0.00349
Au1 -0.00060 0.00035 0.00224
Au2 0.00072 0.00477 0.00614
Au3 -0.00029 0.00001 -0.00197
Au4 0.00061 -0.00364 -0.00362
Au5 -0.00116 -0.00003 -0.00074
Au6 0.00140 -0.00014 0.00157
Au7 -0.00097 -0.00064 -0.00128
Au8 -0.00196 -0.00352 0.00065
Au9 0.00171 -0.00010 -0.00192

O21 moved by 0.00007 0.00543 0.01398
O1 0.00108 0.00178 0.00136
O2 0.00125 0.00122 0.00217
O3 -0.00555 0.00134 0.00170
O4 -0.00130 0.00116 0.00006
O5 -0.00202 -0.00127 0.00067
O6 0.00040 0.00059 0.00103
O7 0.01686 -0.02142 0.00991
O8 0.00210 -0.00237 -0.00165
O9 -0.00418 -0.00284 0.00365
O10 0.00027 -0.00450 -0.00366
O11 -0.02358 -0.00755 -0.01567
O12 -0.00210 -0.00282 -0.00194
O13 0.00146 0.00051 0.00208
O14 -0.00312 -0.00164 0.00130
O15 -0.00296 0.00638 0.00617
O16 -0.00146 -0.00069 0.00154
O17 -0.00959 -0.00332 0.00384
O18 -0.00082 -0.00064 0.00068
O19 0.00261 -0.01597 0.01253
O20 -0.00037 0.00116 0.00215
O21 0.07275 0.03656 -0.19020
O22 0.00552 -0.00481 -0.02588
O23 0.01241 0.00579 0.00412
O24 -0.00916 0.00598 0.02273
O25 -0.00049 0.01182 0.00900
O26 -0.00918 -0.00165 -0.00404
O27 0.00019 -0.00106 0.00016
O28 0.00322 0.00247 -0.00501
O29 -0.00362 -0.00004 0.00105
O30 0.00242 -0.00295 -0.00066
O31 0.00043 -0.00162 0.00231
O32 0.01690 -0.00024 0.00238
O33 -0.00333 -0.00349 0.00530
O34 0.00029 -0.00213 -0.00238
O35 0.00366 0.00050 0.00219
O36 0.00491 -0.01374 -0.01175
K1 -0.00051 -0.00205 -0.00122
V1 -0.00300 -0.00329 -0.00462
V2 -0.00299 0.00370 0.00059
V3 -0.00286 0.01195 -0.00426
V4 -0.06310 -0.03964 0.15420
V5 0.00069 0.00115 -0.00489
V6 0.00601 -0.00058 -0.00333
V7 0.00924 0.03737 0.03131
V8 -0.01763 0.01498 -0.00161
V9 0.00602 -0.01088 -0.00142
V10 -0.00204 -0.00633 -0.00349
V11 0.00045 0.00371 -0.00142
V12 0.00650 0.00434 -0.00139
Ag1 0.00015 0.00137 -0.00010
Ag2 -0.00175 0.00538 0.00160
Au1 -0.00005 -0.00047 0.00206
Au2 0.00096 0.00367 0.00374
Au3 -0.00030 0.00016 -0.00140
Au4 -0.00085 -0.00127 0.00071
Au5 -0.00094 0.00022 -0.00045
Au6 0.00048 0.00018 0.00048
Au7 -0.00113 -0.00044 -0.00074
Au8 -0.00112 -0.00413 -0.00038
Au9 0.00185 0.00036 -0.00122

O21 moved by -0.00007 -0.00543 -0.01398
O1 0.00126 -0.00024 -0.00132
O2 -0.00168 -0.00035 -0.00016
O3 -0.00587 -0.00124 -0.00163
O4 -0.00234 -0.00136 -0.00019
O5 -0.00621 0.00170 0.00120
O6 -0.00190 0.00288 -0.00368
O7 -0.01220 0.02058 -0.00979
O8 0.00056 0.00208 0.00120
O9 -0.00019 0.00198 -0.00254
O10 -0.00107 -0.00767 -0.00935
O11 0.02485 0.00575 0.01392
O12 -0.00204 -0.00465 -0.00516
O13 0.00252 0.00343 0.00208
O14 -0.00003 -0.00011 -0.00137
O15 0.00022 0.00939 0.01131
O16 0.00036 0.00177 -0.00164
O17 0.00991 0.00259 -0.00452
O18 0.00025 0.00026 -0.00094
O19 -0.00472 0.01925 -0.01602
O20 0.00034 0.00112 0.00057
O21 -0.06718 -0.02970 0.18205
O22 -0.00630 0.00077 0.01865
O23 0.00749 0.00349 0.00054
O24 0.00327 -0.00797 -0.02280
O25 -0.00104 0.01332 0.01415
O26 -0.00525 -0.00465 0.00058
O27 0.00049 0.00115 0.00027
O28 0.00278 -0.00240 -0.00015
O29 -0.00179 -0.00073 -0.00045
O30 0.00451 -0.00316 0.00159
O31 -0.00158 0.00075 -0.00156
O32 -0.00052 -0.00204 -0.00504
O33 0.00094 0.00178 -0.00064
O34 0.00072 -0.00350 -0.00385
O35 0.00318 0.00008 0.00090
O36 0.00334 -0.01034 -0.00933
K1 -0.00338 0.00072 0.00074
V1 0.00109 -0.00109 0.00167
V2 0.00021 0.00186 -0.00258
V3 0.00914 -0.00004 0.01882
V4 0.05894 0.04056 -0.14769
V5 -0.00355 -0.00322 0.00100
V6 0.00544 -0.00118 0.00392
V7 -0.01206 -0.03604 -0.02409
V8 -0.00311 -0.00187 0.01357
V9 0.00091 -0.01055 -0.01376
V10 0.00118 -0.00687 -0.01182
V11 -0.00259 0.00106 0.00513
V12 0.00655 0.00332 0.00701
Ag1 0.00142 0.00207 -0.00289
Ag2 -0.00454 0.00127 -0.00093
Au1 -0.00058 -0.00049 0.00014
Au2 -0.00102 -0.00342 -0.00299
Au3 -0.00054 -0.00014 0.00056
Au4 0.00023 -0.00078 0.00033
Au5 -0.00041 0.00065 0.00132
Au6 0.00120 0.00068 0.00079
Au7 -0.00150 0.00022 0.00157
Au8 -0.00028 -0.00186 0.00204
Au9 0.00217 0.00113 0.00127

O22 moved by 0.01500 0.00001 0.00000
O1 0.00108 0.00098 0.00041
O2 0.00010 -0.00008 0.00065
O3 -0.00579 -0.00001 -0.00034
O4 -0.00116 0.00066 -0.00071
O5 -0.00872 0.00194 0.00445
O6 -0.00093 0.00191 -0.00143
O7 0.00089 0.00071 -0.00132
O8 0.00340 0.00167 -0.00264
O9 -0.00250 -0.00029 -0.00025
O10 -0.00046 -0.00634 -0.00650
O11 0.00238 0.00015 -0.00012
O12 -0.00199 -0.00333 -0.00312
O13 -0.00305 0.00217 0.00147
O14 -0.00143 -0.00075 -0.00005
O15 -0.00154 0.00647 0.00704
O16 -0.00043 0.00056 -0.00019
O17 -0.01470 -0.01827 -0.01710
O18 0.00052 -0.00106 0.00049
O19 -0.00108 0.00502 0.00363
O20 0.00008 0.00113 0.00141
O21 -0.00021 0.00716 0.00240
O22 -0.08260 -0.02818 -0.02959
O23 0.01098 0.00521 0.00263
O24 -0.00304 -0.00045 -0.00033
O25 -0.00159 0.01397 0.01276
O26 0.00863 0.00225 0.00172
O27 0.00018 -0.00105 -0.00035
O28 0.00645 -0.00141 -0.00497
O29 -0.00298 -0.00034 0.00031
O30 0.00761 -0.00592 -0.00113
O31 -0.00012 -0.00086 0.00090
O32 0.01069 -0.00362 -0.00029
O33 -0.00227 -0.00215 0.00348
O34 0.00040 -0.00274 -0.00318
O35 0.00425 0.00085 0.00227
O36 0.00380 -0.01243 -0.01015
K1 -0.00250 -0.00063 0.00005
V1 -0.00117 -0.00281 -0.00140
V2 -0.00393 0.00292 0.00089
V3 0.00464 0.00496 0.00792
V4 -0.00179 -0.00071 0.00365
V5 -0.00230 -0.00084 -0.00224
V6 0.00586 -0.00079 0.00048
V7 0.06305 0.04038 0.03964
V8 -0.01201 0.00972 0.00306
V9 -0.00526 -0.01061 -0.00872
V10 -0.00338 -0.00406 -0.00670
V11 -0.00058 0.00319 0.00112
V12 0.00518 0.00344 0.00237
Ag1 0.02225 -0.01474 -0.01466
Ag2 0.00929 0.00985 0.00763
Au1 0.00011 -0.00045 0.00160
Au2 -0.00060 0.00060 -0.00066
Au3 -0.00044 0.00007 -0.00058
Au4 -0.00127 0.00014 0.00179
Au5 -0.00083 0.00034 0.00022
Au6 0.00084 -0.00011 0.00020
Au7 -0.00119 -0.00015 0.00046
Au8 -0.00084 -0.00395 0.00176
Au9 0.00202 0.00075 -0.00013

O22 moved by -0.01500 -0.00001 0.00000
O1 0.00126 0.00056 -0.00038
O2 -0.00055 0.00091 0.00132
O3 -0.00563 0.00010 0.00041
O4 -0.00246 -0.00083 0.00057
O5 0.00053 -0.00150 -0.00262
O6 -0.00057 0.00157 -0.00123
O7 0.00347 -0.00124 0.00133
O8 -0.00077 -0.00190 0.00220
O9 -0.00184 -0.00052 0.00128
O10 -0.00035 -0.00587 -0.00657
O11 -0.00055 -0.00184 -0.00120
O12 -0.00214 -0.00415 -0.00399
O13 0.00704 0.00190 0.00278
O14 -0.00165 -0.00097 -0.00004
O15 -0.00118 0.00928 0.01045
O16 -0.00068 0.00052 0.00009
O17 0.01540 0.01708 0.01603
O18 -0.00106 0.00066 -0.00073
O19 -0.00098 -0.00204 -0.00713
O20 -0.00011 0.00115 0.00131
O21 0.00105 -0.00579 -0.00525
O22 0.08117 0.02009 0.01883
O23 0.00893 0.00409 0.00203
O24 -0.00253 -0.00166 -0.00061
O25 0.00010 0.01108 0.01034
O26 -0.02345 -0.00867 -0.00521
O27 0.00050 0.00114 0.00075
O28 -0.00041 0.00135 -0.00013
O29 -0.00242 -0.00043 0.00028
O30 -0.00063 -0.00013 0.00193
O31 -0.00104 0.00000 -0.00016
O32 0.00559 0.00131 -0.00241
O33 -0.00009 0.00047 0.00114
O34 0.00060 -0.00288 -0.00304
O35 0.00261 -0.00026 0.00083
O36 0.00445 -0.01165 -0.01094
K1 -0.00142 -0.00067 -0.00053
V1 -0.00070 -0.00157 -0.00154
V2 0.00120 0.00256 -0.00280
V3 0.00173 0.00689 0.00684
V4 0.00116 0.00547 -0.00205
V5 -0.00063 -0.00126 -0.00164
V6 0.00560 -0.00097 0.00013
V7 -0.06442 -0.03440 -0.02971
V8 -0.00875 0.00333 0.00894
V9 0.01221 -0.01071 -0.00641
V10 0.00246 -0.00904 -0.00869
V11 -0.00158 0.00156 0.00262
V12 0.00782 0.00420 0.00331
Ag1 -0.02156 0.01924 0.01241
Ag2 -0.01500 -0.00266 -0.00640
Au1 -0.00074 -0.00050 0.00059
Au2 0.00052 -0.00044 0.00135
Au3 -0.00041 -0.00004 -0.00025
Au4 0.00060 -0.00210 -0.00062
Au5 -0.00053 0.00054 0.00066
Au6 0.00083 0.00099 0.00107
Au7 -0.00145 -0.00007 0.00038
Au8 -0.00054 -0.00203 -0.00011
Au9 0.00201 0.00076 0.00019

O22 moved by 0.00685 0.01334 0.00000
O1 0.00120 0.00128 0.00096
O2 0.00096 0.00110 0.00137
O3 -0.00594 0.00020 0.00064
O4 0.00065 0.00268 -0.00245
O5 -0.00178 -0.00112 -0.00191
O6 -0.00017 0.00124 0.00000
O7 -0.00040 0.00368 -0.00286
O8 0.00853 0.00325 -0.00714
O9 -0.00218 0.00010 -0.00025
O10 -0.00044 -0.00656 -0.00681
O11 0.00642 0.00178 0.00081
O12 -0.00198 -0.00269 -0.00211
O13 0.00020 0.01220 0.01121
O14 0.00173 0.00022 0.00077
O15 -0.00205 0.00801 0.00677
O16 -0.00253 -0.00157 0.00257
O17 -0.03946 0.00144 0.00247
O18 -0.00171 0.00183 -0.00174
O19 0.01941 -0.02171 0.02561
O20 -0.00068 0.00131 0.00176
O21 0.02018 0.03263 -0.01375
O22 -0.05972 -0.27753 -0.22384
O23 0.01214 0.00564 0.00352
O24 -0.00268 -0.00324 -0.00276
O25 -0.00147 0.01073 0.00950
O26 -0.00629 -0.00553 -0.00268
O27 -0.00027 -0.00370 -0.00193
O28 0.00407 -0.00391 -0.00384
O29 -0.00334 -0.00022 0.00054
O30 0.00676 -0.00487 -0.00302
O31 0.00020 -0.00128 0.00157
O32 0.00639 -0.00075 -0.00420
O33 -0.00378 -0.00379 0.00523
O34 0.00011 -0.00252 -0.00329
O35 0.00508 0.00089 0.00278
O36 0.00526 -0.01522 -0.01334
K1 -0.00241 -0.00031 -0.00040
V1 -0.00437 -0.00406 -0.00194
V2 -0.00785 0.00468 0.00505
V3 0.00349 0.00436 0.00934
V4 -0.01139 -0.00645 0.01570
V5 -0.00221 -0.00644 -0.00745
V6 0.00713 0.00015 -0.00200
V7 0.05784 0.25683 0.20495
V8 -0.01823 0.01802 -0.00105
V9 0.00128 -0.00468 -0.00389
V10 0.00243 -0.00482 -0.00422
V11 0.00062 0.00428 0.00008
V12 0.00424 0.00321 0.00116
Ag1 -0.00104 -0.00020 -0.00087
Ag2 0.00865 0.00571 0.00539
Au1 -0.00005 -0.00052 0.00089
Au2 -0.00037 0.00131 -0.00211
Au3 -0.00049 0.00010 -0.00075
Au4 0.00117 -0.00253 0.00006
Au5 -0.00094 0.00033 0.00004
Au6 0.00061 -0.00040 0.00033
Au7 -0.00149 -0.00036 0.00015
Au8 -0.00112 -0.00306 0.00177
Au9 0.00207 0.00080 -0.00040

O22 moved by -0.00685 -0.01334 0.00000
O1 0.00114 0.00024 -0.00094
O2 -0.00143 -0.00028 0.00060
O3 -0.00548 -0.00012 -0.00059
O4 -0.00427 -0.00286 0.00231
O5 -0.00651 0.00155 0.00380
O6 -0.00134 0.00224 -0.00268
O7 0.00480 -0.00427 0.00291
O8 -0.00584 -0.00347 0.00657
O9 -0.00218 -0.00093 0.00125
O10 -0.00037 -0.00564 -0.00625
O11 -0.00465 -0.00348 -0.00214
O12 -0.00216 -0.00481 -0.00502
O13 0.00370 -0.00815 -0.00695
O14 -0.00481 -0.00194 -0.00086
O15 -0.00068 0.00778 0.01076
O16 0.00144 0.00265 -0.00267
O17 0.04080 -0.00231 -0.00309
O18 0.00114 -0.00220 0.00147
O19 -0.02201 0.02538 -0.02954
O20 0.00065 0.00097 0.00095
O21 -0.01987 -0.03209 0.01111
O22 0.05752 0.28381 0.23059
O23 0.00773 0.00363 0.00110
O24 -0.00287 0.00127 0.00191
O25 -0.00003 0.01440 0.01368
O26 -0.00805 -0.00073 -0.00072
O27 0.00095 0.00381 0.00233
O28 0.00194 0.00393 -0.00127
O29 -0.00206 -0.00055 0.00005
O30 0.00025 -0.00124 0.00393
O31 -0.00138 0.00044 -0.00085
O32 0.00984 -0.00151 0.00149
O33 0.00145 0.00214 -0.00064
O34 0.00089 -0.00311 -0.00294
O35 0.00176 -0.00031 0.00031
O36 0.00296 -0.00881 -0.00772
K1 -0.00151 -0.00100 -0.00007
V1 0.00252 -0.00032 -0.00097
V2 0.00507 0.00084 -0.00706
V3 0.00289 0.00752 0.00537
V4 0.01091 0.01122 -0.01447
V5 -0.00073 0.00432 0.00357
V6 0.00432 -0.00191 0.00264
V7 -0.05999 -0.26471 -0.21198
V8 -0.00242 -0.00511 0.01313
V9 0.00555 -0.01675 -0.01143
V10 -0.00326 -0.00842 -0.01120
V11 -0.00278 0.00044 0.00370
V12 0.00879 0.00443 0.00455
Ag1 0.00274 0.00372 -0.00213
Ag2 -0.01385 0.00154 -0.00389
Au1 -0.00057 -0.00044 0.00131
Au2 0.00029 -0.00113 0.00281
Au3 -0.00036 -0.00008 -0.00006
Au4 -0.00177 0.00063 0.00110
Au5 -0.00042 0.00054 0.00086
Au6 0.00105 0.00126 0.00095
Au7 -0.00115 0.00013 0.00069
Au8 -0.00025 -0.00290 -0.00010
Au9 0.00196 0.00071 0.00047

O22 moved by 0.00007 0.00543 0.01398
O1 0.00108 0.00196 0.00212
O2 0.00142 0.00137 0.00247
O3 -0.00608 0.00079 0.00181
O4 -0.00077 0.00117 -0.00084
O5 -0.00030 -0.00139 -0.00397
O6 0.00062 0.00038 0.00154
O7 -0.00095 0.00430 -0.00354
O8 0.00120 -0.00300 -0.00076
O9 -0.00188 0.00023 0.00046
O10 -0.00043 -0.00680 -0.00657
O11 0.00599 0.00125 -0.00001
O12 -0.00190 -0.00185 -0.00106
O13 0.00209 0.01556 0.01383
O14 0.00293 0.00065 0.00127
O15 -0.00223 0.00598 0.00424
O16 -0.00363 -0.00269 0.00411
O17 -0.04497 0.01368 0.01192
O18 -0.00106 0.00148 -0.00135
O19 0.02544 -0.01761 0.03723
O20 -0.00114 0.00144 0.00223
O21 0.03046 0.03586 -0.03800
O22 -0.03004 -0.32594 -0.33865
O23 0.01352 0.00612 0.00425
O24 -0.00290 -0.00626 -0.00506
O25 -0.00113 0.00882 0.00729
O26 -0.01571 -0.00859 -0.00639
O27 -0.00024 -0.00287 -0.00091
O28 0.00484 -0.00254 -0.00487
O29 -0.00360 -0.00013 0.00106
O30 0.00334 -0.00202 -0.00562
O31 0.00123 -0.00221 0.00311
O32 0.01256 -0.00636 -0.00207
O33 -0.00455 -0.00489 0.00659
O34 0.00010 -0.00216 -0.00253
O35 0.00642 0.00145 0.00377
O36 0.00601 -0.01660 -0.01371
K1 -0.00222 -0.00021 -0.00084
V1 -0.00501 -0.00392 -0.00474
V2 -0.00031 0.00413 0.00417
V3 0.00342 0.00429 0.00976
V4 -0.01060 -0.00469 0.01999
V5 -0.00270 -0.00719 -0.00982
V6 0.00791 0.00033 -0.00447
V7 0.03864 0.29122 0.31424
V8 -0.02371 0.02292 -0.00592
V9 0.00572 -0.00502 0.00207
V10 -0.00341 -0.00243 -0.00084
V11 0.00085 0.00510 -0.00234
V12 0.00241 0.00251 -0.00094
Ag1 -0.01062 0.00613 0.00643
Ag2 0.00399 0.00253 0.00175
Au1 -0.00032 0.00050 0.00158
Au2 -0.00065 0.00127 -0.00012
Au3 -0.00039 -0.00010 -0.00140
Au4 0.00223 -0.00254 -0.00231
Au5 -0.00105 0.00023 -0.00039
Au6 0.00062 -0.00020 0.00051
Au7 -0.00155 -0.00056 -0.00027
Au8 -0.00111 -0.00372 0.00157
Au9 0.00211 0.00083 -0.00108

O22 moved by -0.00007 -0.00543 -0.01398
O1 0.00125 -0.00043 -0.00210
O2 -0.00192 -0.00056 -0.00054
O3 -0.00535 -0.00070 -0.00176
O4 -0.00292 -0.00143 0.00078
O5 -0.00794 0.00181 0.00576
O6 -0.00213 0.00310 -0.00422
O7 0.00538 -0.00497 0.00363
O8 0.00130 0.00267 0.00043
O9 -0.00245 -0.00104 0.00056
O10 -0.00038 -0.00541 -0.00650
O11 -0.00430 -0.00300 -0.00135
O12 -0.00224 -0.00563 -0.00607
O13 0.00183 -0.01152 -0.00961
O14 -0.00601 -0.00238 -0.00136
O15 -0.00048 0.00979 0.01330
O16 0.00254 0.00378 -0.00422
O17 0.04683 -0.01483 -0.01301
O18 0.00049 -0.00183 0.00108
O19 -0.02837 0.02135 -0.04180
O20 0.00112 0.00084 0.00049
O21 -0.03064 -0.03531 0.03660
O22 0.03283 0.34741 0.35213
O23 0.00628 0.00312 0.00034
O24 -0.00267 0.00428 0.00424
O25 -0.00038 0.01637 0.01595
O26 0.00154 0.00236 0.00301
O27 0.00093 0.00304 0.00137
O28 0.00119 0.00262 -0.00028
O29 -0.00179 -0.00064 -0.00047
O30 0.00357 -0.00406 0.00657
O31 -0.00240 0.00136 -0.00239
O32 0.00368 0.00409 -0.00071
O33 0.00225 0.00328 -0.00204
O34 0.00091 -0.00346 -0.00369
O35 0.00044 -0.00087 -0.00067
O36 0.00220 -0.00735 -0.00726
K1 -0.00170 -0.00111 0.00039
V1 0.00322 -0.00042 0.00178
V2 -0.00227 0.00137 -0.00632
V3 0.00287 0.00761 0.00497
V4 0.01022 0.00959 -0.01881
V5 -0.00024 0.00510 0.00597
V6 0.00354 -0.00209 0.00511
V7 -0.04438 -0.31439 -0.32864
V8 0.00330 -0.01029 0.01807
V9 0.00107 -0.01657 -0.01745
V10 0.00256 -0.01086 -0.01455
V11 -0.00304 -0.00041 0.00610
V12 0.01062 0.00513 0.00664
Ag1 0.01129 -0.00188 -0.00886
Ag2 -0.00948 0.00467 -0.00064
Au1 -0.00031 -0.00145 0.00062
Au2 0.00058 -0.00109 0.00087
Au3 -0.00046 0.00011 0.00059
Au4 -0.00284 0.00062 0.00360
Au5 -0.00030 0.00065 0.00129
Au6 0.00105 0.00108 0.00076
Au7 -0.00110 0.00034 0.00111
Au8 -0.00030 -0.00223 0.00008
Au9 0.00193 0.00069 0.00113

O23 moved by 0.01500 0.00001 0.00000
O1 0.00286 -0.00735 0.00071
O2 -0.00426 0.00000 -0.00100
O3 -0.00594 0.00128 0.00133
O4 -0.00132 -0.00066 -0.00167
O5 -0.00522 0.00044 0.00200
O6 -0.00167 0.00296 -0.00267
O7 0.00345 -0.00214 0.00190
O8 0.00686 -0.00094 -0.00147
O9 -0.00229 -0.00061 0.00131
O10 0.00021 -0.00456 -0.00335
O11 0.00033 -0.00079 -0.00071
O12 -0.00104 -0.00154 -0.00173
O13 0.00218 0.00295 0.00360
O14 -0.00120 -0.00092 0.00035
O15 -0.00115 0.01081 0.01121
O16 -0.00287 -0.00223 0.00304
O17 0.00374 -0.00146 -0.00141
O18 0.00107 -0.00168 0.00172
O19 0.02462 -0.02374 0.02685
O20 -0.01069 0.00408 0.00384
O21 -0.00267 -0.00343 0.00296
O22 0.00064 -0.00006 -0.00047
O23 -0.36007 -0.15423 -0.12086
O24 -0.00300 -0.00045 0.00055
O25 0.00126 0.01301 0.00245
O26 -0.01090 -0.00455 -0.00237
O27 0.00882 -0.00507 -0.00467
O28 0.00465 0.00191 -0.00399
O29 0.00038 -0.00089 -0.00086
O30 0.00366 -0.00340 -0.00151
O31 -0.00312 0.00359 -0.00319
O32 0.00659 -0.00073 -0.00014
O33 0.02294 0.02410 -0.02865
O34 0.00166 0.00267 -0.00136
O35 0.00313 0.00039 0.00199
O36 -0.02606 0.01794 0.01538
K1 -0.00206 -0.00099 -0.00065
V1 0.00234 0.00290 0.00418
V2 -0.00880 0.01098 0.00811
V3 0.00289 0.00530 0.00360
V4 0.00144 0.00422 -0.00331
V5 -0.00080 0.00024 -0.00566
V6 0.01186 -0.00149 -0.00157
V7 -0.01014 0.00919 -0.01293
V8 0.34681 0.16171 0.12755
V9 0.00435 -0.00731 -0.00015
V10 -0.00082 -0.01022 -0.01186
V11 -0.01123 -0.01567 0.01124
V12 0.00754 -0.00030 0.00187
Ag1 0.00070 0.00201 -0.00318
Ag2 -0.00383 0.00297 -0.00019
Au1 0.00056 -0.00339 0.00027
Au2 -0.00030 -0.00024 0.00057
Au3 0.00044 -0.00066 -0.00064
Au4 -0.00098 -0.00118 0.00137
Au5 0.00513 -0.01849 -0.01721
Au6 0.00010 -0.00178 0.00132
Au7 -0.00209 0.00004 0.00011
Au8 -0.00035 -0.00318 -0.00044
Au9 0.00164 0.00061 -0.00148

O23 moved by -0.01500 -0.00001 0.00000
O1 -0.00046 0.00881 -0.00069
O2 0.00376 0.00085 0.00296
O3 -0.00549 -0.00117 -0.00126
O4 -0.00230 0.00051 0.00149
O5 -0.00307 0.00001 -0.00011
O6 0.00013 0.00055 -0.00001
O7 0.00094 0.00160 -0.00186
O8 -0.00417 0.00070 0.00105
O9 -0.00204 -0.00023 -0.00021
O10 -0.00101 -0.00761 -0.00965
O11 0.00144 -0.00092 -0.00061
O12 -0.00309 -0.00593 -0.00538
O13 0.00181 0.00103 0.00059
O14 -0.00190 -0.00080 -0.00044
O15 -0.00154 0.00501 0.00635
O16 0.00174 0.00328 -0.00310
O17 -0.00315 0.00049 0.00055
O18 -0.00158 0.00126 -0.00193
O19 -0.02659 0.02647 -0.03002
O20 0.01088 -0.00187 -0.00121
O21 0.00319 0.00458 -0.00546
O22 -0.00141 -0.00396 -0.00671
O23 0.35991 0.14934 0.11429
O24 -0.00258 -0.00162 -0.00144
O25 -0.00271 0.01208 0.02064
O26 -0.00362 -0.00178 -0.00108
O27 -0.00838 0.00525 0.00514
O28 0.00138 -0.00184 -0.00115
O29 -0.00574 0.00011 0.00144
O30 0.00327 -0.00272 0.00246
O31 0.00192 -0.00440 0.00387
O32 0.00967 -0.00156 -0.00253
O33 -0.02498 -0.02535 0.03265
O34 -0.00064 -0.00821 -0.00482
O35 0.00370 0.00020 0.00110
O36 0.03325 -0.04134 -0.03587
K1 -0.00187 -0.00032 0.00017
V1 -0.00419 -0.00720 -0.00700
V2 0.00597 -0.00551 -0.01010
V3 0.00347 0.00653 0.01106
V4 -0.00195 0.00061 0.00476
V5 -0.00210 -0.00231 0.00174
V6 -0.00026 -0.00033 0.00213
V7 0.00808 -0.00582 0.02009
V8 -0.34576 -0.13558 -0.10524
V9 0.00257 -0.01401 -0.01494
V10 -0.00012 -0.00299 -0.00359
V11 0.00895 0.02016 -0.00736
V12 0.00549 0.00791 0.00379
Ag1 0.00088 0.00142 0.00014
Ag2 -0.00248 0.00363 0.00084
Au1 -0.00129 0.00234 0.00185
Au2 0.00022 0.00038 0.00011
Au3 -0.00130 0.00068 -0.00019
Au4 0.00035 -0.00085 -0.00027
Au5 -0.00760 0.02001 0.01876
Au6 0.00158 0.00264 -0.00010
Au7 -0.00056 -0.00025 0.00074
Au8 -0.00102 -0.00282 0.00208
Au9 0.00239 0.00085 0.00154

O23 moved by 0.00685 0.01334 0.00000
O1 -0.00075 0.00129 -0.00356
O2 -0.00294 0.00093 -0.00059
O3 -0.00650 0.00137 0.00091
O4 -0.00242 -0.00035 -0.00089
O5 -0.00499 0.00030 0.00209
O6 -0.00367 0.00522 -0.00489
O7 0.00327 -0.00189 0.00168
O8 0.00568 -0.00041 -0.00078
O9 -0.00201 -0.00057 0.00138
O10 0.00011 -0.00475 -0.00355
O11 0.00042 -0.00061 -0.00072
O12 -0.00075 -0.00110 -0.00145
O13 0.00218 0.00289 0.00354
O14 -0.00135 -0.00096 0.00024
O15 -0.00132 0.01100 0.01128
O16 -0.00313 -0.00227 0.00316
O17 0.00318 -0.00119 -0.00101
O18 0.00103 -0.00163 0.00164
O19 0.01252 -0.03414 0.02114
O20 -0.00577 0.00088 0.00853
O21 -0.00196 -0.00259 0.00231
O22 0.00058 -0.00034 -0.00100
O23 -0.29863 -0.25998 -0.18205
O24 -0.00298 -0.00053 0.00042
O25 0.00249 0.01178 -0.00019
O26 -0.01090 -0.00439 -0.00242
O27 0.00440 -0.00422 -0.00342
O28 0.00479 0.00190 -0.00411
O29 -0.00009 -0.00056 -0.00138
O30 0.00430 -0.00447 0.00055
O31 -0.00292 0.00430 -0.00374
O32 0.00677 -0.00081 -0.00024
O33 0.02615 0.02537 -0.03002
O34 0.00185 0.00397 -0.00054
O35 0.00332 0.00066 0.00182
O36 0.00135 0.02196 0.01752
K1 -0.00211 -0.00113 -0.00071
V1 0.00417 -0.00504 0.00244
V2 -0.00475 0.00839 0.00320
V3 0.00273 0.00578 0.00389
V4 0.00114 0.00388 -0.00270
V5 -0.00062 0.00038 -0.00554
V6 0.01655 -0.00279 0.00003
V7 -0.00901 0.00704 -0.01076
V8 0.26901 0.17954 0.12050
V9 0.00360 -0.00541 -0.00096
V10 -0.00098 -0.01002 -0.01162
V11 -0.01201 -0.01883 0.01219
V12 0.00661 -0.00087 0.00224
Ag1 0.00073 0.00201 -0.00314
Ag2 -0.00373 0.00296 -0.00027
Au1 0.00113 -0.00477 -0.00058
Au2 -0.00017 -0.00058 0.00048
Au3 0.00206 -0.00018 0.00000
Au4 -0.00123 -0.00163 0.00099
Au5 -0.00589 0.07574 0.05855
Au6 0.00148 0.00157 -0.00074
Au7 -0.00198 0.00006 0.00035
Au8 -0.00026 -0.00312 -0.00040
Au9 0.00222 0.00095 0.00092

O23 moved by -0.00685 -0.01334 0.00000
O1 0.00311 0.00012 0.00355
O2 0.00242 -0.00009 0.00255
O3 -0.00491 -0.00130 -0.00085
O4 -0.00118 0.00015 0.00074
O5 -0.00330 0.00015 -0.00019
O6 0.00220 -0.00179 0.00231
O7 0.00112 0.00134 -0.00164
O8 -0.00295 0.00015 0.00034
O9 -0.00233 -0.00026 -0.00030
O10 -0.00091 -0.00741 -0.00946
O11 0.00134 -0.00110 -0.00062
O12 -0.00340 -0.00637 -0.00565
O13 0.00182 0.00109 0.00065
O14 -0.00174 -0.00075 -0.00032
O15 -0.00140 0.00483 0.00628
O16 0.00204 0.00338 -0.00326
O17 -0.00254 0.00020 0.00013
O18 -0.00155 0.00122 -0.00186
O19 -0.01456 0.03623 -0.02416
O20 0.00604 0.00113 -0.00638
O21 0.00246 0.00370 -0.00476
O22 -0.00135 -0.00363 -0.00613
O23 0.29971 0.26739 0.18364
O24 -0.00260 -0.00154 -0.00131
O25 -0.00398 0.01332 0.02339
O26 -0.00364 -0.00194 -0.00105
O27 -0.00368 0.00432 0.00382
O28 0.00125 -0.00182 -0.00104
O29 -0.00523 -0.00024 0.00193
O30 0.00265 -0.00162 0.00033
O31 0.00169 -0.00509 0.00438
O32 0.00950 -0.00148 -0.00243
O33 -0.02793 -0.02651 0.03401
O34 -0.00084 -0.00951 -0.00560
O35 0.00351 -0.00008 0.00126
O36 0.00675 -0.04499 -0.03760
K1 -0.00181 -0.00018 0.00024
V1 -0.00604 0.00088 -0.00532
V2 0.00179 -0.00279 -0.00506
V3 0.00364 0.00602 0.01078
V4 -0.00162 0.00096 0.00412
V5 -0.00231 -0.00247 0.00165
V6 -0.00519 0.00101 0.00048
V7 0.00687 -0.00365 0.01775
V8 -0.27142 -0.15999 -0.10072
V9 0.00331 -0.01598 -0.01407
V10 0.00004 -0.00320 -0.00382
V11 0.00970 0.02323 -0.00828
V12 0.00648 0.00846 0.00342
Ag1 0.00086 0.00143 0.00010
Ag2 -0.00258 0.00364 0.00092
Au1 -0.00171 0.00364 0.00269
Au2 0.00009 0.00073 0.00021
Au3 -0.00290 0.00019 -0.00085
Au4 0.00059 -0.00040 0.00011
Au5 0.00441 -0.07929 -0.06269
Au6 0.00020 -0.00078 0.00198
Au7 -0.00068 -0.00027 0.00051
Au8 -0.00112 -0.00288 0.00205
Au9 0.00183 0.00048 -0.00086

O23 moved by 0.00007 0.00543 0.01398
O1 0.00241 -0.00507 -0.00192
O2 -0.00287 0.00017 -0.00024
O3 -0.00661 0.00066 0.00107
O4 -0.00064 0.00179 -0.00274
O5 -0.00513 0.00051 0.00208
O6 -0.00263 0.00384 -0.00358
O7 0.00364 -0.00222 0.00208
O8 0.00415 0.00012 -0.00060
O9 -0.00209 -0.00063 0.00164
O10 0.00021 -0.00426 -0.00291
O11 0.00086 -0.00088 -0.00026
O12 -0.00092 -0.00176 -0.00198
O13 0.00207 0.00281 0.00357
O14 -0.00121 -0.00088 0.00038
O15 -0.00144 0.00990 0.01083
O16 -0.00295 -0.00218 0.00302
O17 0.00239 -0.00171 -0.00091
O18 0.00099 -0.00167 0.00171
O19 0.01683 -0.01800 0.01725
O20 -0.00101 0.00628 0.00093
O21 -0.00173 -0.00275 0.00229
O22 0.00010 -0.00057 -0.00161
O23 -0.15843 -0.20649 -0.21416
O24 -0.00288 -0.00058 0.00063
O25 -0.00286 0.00784 0.01324
O26 -0.00882 -0.00393 -0.00100
O27 0.00045 -0.00229 -0.00265
O28 0.00256 -0.00023 -0.00149
O29 -0.00092 -0.00023 -0.00069
O30 0.00207 -0.00251 0.00001
O31 -0.00145 0.00233 -0.00174
O32 0.00673 -0.00071 -0.00010
O33 0.00539 0.00967 -0.02811
O34 0.00121 0.00086 -0.00214
O35 0.00330 0.00041 0.00198
O36 0.01982 0.01381 0.01026
K1 -0.00208 -0.00116 -0.00114
V1 0.00138 -0.00191 0.00496
V2 -0.00159 0.00270 0.00234
V3 0.00270 0.00552 0.00321
V4 0.00030 0.00432 -0.00314
V5 -0.00076 0.00031 -0.00565
V6 0.01576 -0.00118 -0.00112
V7 -0.00791 0.00724 -0.00934
V8 0.12480 0.10530 0.10572
V9 0.00641 -0.00985 -0.01061
V10 0.00021 -0.00778 -0.01172
V11 -0.00763 -0.00946 0.00775
V12 0.00598 0.00130 0.00190
Ag1 0.00066 0.00160 -0.00299
Ag2 -0.00337 0.00297 -0.00066
Au1 0.00078 -0.00353 -0.00119
Au2 -0.00003 -0.00044 0.00035
Au3 0.00288 0.00050 0.00044
Au4 -0.00074 -0.00095 0.00119
Au5 -0.01102 0.10480 0.11190
Au6 0.00163 0.00265 0.00053
Au7 -0.00199 -0.00010 0.00019
Au8 -0.00035 -0.00311 -0.00041
Au9 0.00339 -0.00122 0.00333

O23 moved by -0.00007 -0.00543 -0.01398
O1 -0.00004 0.00655 0.00197
O2 0.00239 0.00068 0.00222
O3 -0.00478 -0.00058 -0.00103
O4 -0.00298 -0.00198 0.00261
O5 -0.00316 -0.00005 -0.00020
O6 0.00116 -0.00038 0.00097
O7 0.00074 0.00168 -0.00206
O8 -0.00145 -0.00037 0.00017
O9 -0.00225 -0.00020 -0.00057
O10 -0.00102 -0.00791 -0.01014
O11 0.00091 -0.00084 -0.00107
O12 -0.00324 -0.00572 -0.00514
O13 0.00193 0.00117 0.00060
O14 -0.00189 -0.00084 -0.00047
O15 -0.00128 0.00591 0.00672
O16 0.00186 0.00331 -0.00314
O17 -0.00179 0.00073 0.00005
O18 -0.00152 0.00127 -0.00195
O19 -0.01892 0.02104 -0.02072
O20 0.00110 -0.00465 0.00139
O21 0.00226 0.00392 -0.00481
O22 -0.00088 -0.00345 -0.00559
O23 0.17328 0.22409 0.22801
O24 -0.00270 -0.00150 -0.00153
O25 0.00135 0.01720 0.00988
O26 -0.00571 -0.00240 -0.00245
O27 0.00025 0.00239 0.00305
O28 0.00347 0.00030 -0.00366
O29 -0.00443 -0.00057 0.00125
O30 0.00486 -0.00358 0.00091
O31 0.00021 -0.00312 0.00239
O32 0.00955 -0.00158 -0.00259
O33 -0.00750 -0.01095 0.03193
O34 -0.00020 -0.00640 -0.00402
O35 0.00353 0.00017 0.00111
O36 -0.01113 -0.03679 -0.03065
K1 -0.00184 -0.00014 0.00068
V1 -0.00326 -0.00236 -0.00787
V2 -0.00125 0.00286 -0.00427
V3 0.00368 0.00629 0.01149
V4 -0.00080 0.00050 0.00461
V5 -0.00218 -0.00241 0.00178
V6 -0.00449 -0.00067 0.00170
V7 0.00589 -0.00392 0.01659
V8 -0.14070 -0.09097 -0.09367
V9 0.00054 -0.01152 -0.00451
V10 -0.00115 -0.00543 -0.00369
V11 0.00533 0.01386 -0.00389
V12 0.00711 0.00629 0.00378
Ag1 0.00092 0.00184 -0.00004
Ag2 -0.00293 0.00363 0.00131
Au1 -0.00137 0.00249 0.00328
Au2 -0.00005 0.00060 0.00033
Au3 -0.00373 -0.00047 -0.00125
Au4 0.00010 -0.00109 -0.00009
Au5 0.00916 -0.11391 -0.11980
Au6 0.00007 -0.00177 0.00070
Au7 -0.00066 -0.00012 0.00066
Au8 -0.00103 -0.00288 0.00206
Au9 0.00064 0.00272 -0.00332

O24 moved by 0.01500 0.00001 0.00000
O1 0.00107 0.00095 0.00025
O2 -0.00025 0.00040 0.00093
O3 -0.00657 -0.00033 -0.00044
O4 -0.00202 -0.00029 0.00009
O5 -0.00355 -0.00055 0.00090
O6 -0.00107 0.00201 -0.00169
O7 -0.00043 -0.00199 -0.00563
O8 0.00119 0.00080 0.00045
O9 -0.00173 -0.00131 0.00055
O10 -0.00039 -0.00716 -0.00650
O11 -0.01046 0.02062 0.02147
O12 -0.00208 -0.00324 -0.00324
O13 0.00183 0.00250 0.00288
O14 0.00115 0.00256 -0.00203
O15 -0.00211 0.00616 0.00707
O16 -0.00025 0.00081 -0.00037
O17 0.00043 -0.00044 -0.00066
O18 0.00249 -0.00177 0.00305
O19 -0.00174 0.00228 -0.00261
O20 0.00024 0.00096 0.00125
O21 -0.00173 -0.00467 -0.00581
O22 -0.00064 -0.00182 -0.00385
O23 0.00974 0.00455 0.00227
O24 -0.07934 0.02204 0.02117
O25 -0.00092 0.01306 0.01186
O26 -0.00494 -0.00477 0.00124
O27 0.00022 0.00008 0.00015
O28 0.00541 0.00300 -0.00382
O29 -0.00227 -0.00062 -0.00007
O30 0.00385 -0.00349 0.00063
O31 0.00023 -0.00094 0.00042
O32 0.03233 -0.00303 -0.00403
O33 -0.00085 -0.00049 0.00192
O34 0.00053 -0.00296 -0.00324
O35 0.00412 0.00113 0.00221
O36 0.00417 -0.01217 -0.01070
K1 0.01180 -0.01160 -0.00640
V1 -0.00055 -0.00246 -0.00158
V2 -0.00082 0.00296 -0.00118
V3 0.00307 0.00862 0.00617
V4 0.06073 -0.02128 -0.02342
V5 -0.00522 -0.00188 -0.00332
V6 0.00584 -0.00067 0.00113
V7 -0.00089 -0.00053 0.00544
V8 -0.01015 0.00618 0.00668
V9 0.00007 -0.01169 -0.00886
V10 -0.00845 -0.00520 -0.00666
V11 -0.00183 0.00245 0.00225
V12 0.00469 0.00304 0.00211
Ag1 0.00130 0.00191 -0.00168
Ag2 -0.00324 0.00308 0.00030
Au1 -0.00032 -0.00024 0.00152
Au2 -0.00121 -0.00166 -0.00060
Au3 -0.00033 -0.00011 -0.00030
Au4 -0.00038 -0.00098 0.00077
Au5 -0.00067 0.00055 0.00044
Au6 0.00081 0.00043 0.00066
Au7 -0.00120 0.00008 0.00098
Au8 -0.00073 -0.00347 0.00006
Au9 0.00201 0.00059 -0.00057

O24 moved by -0.01500 -0.00001 0.00000
O1 0.00126 0.00059 -0.00022
O2 -0.00020 0.00046 0.00106
O3 -0.00484 0.00044 0.00051
O4 -0.00163 0.00009 -0.00020
O5 -0.00476 0.00102 0.00099
O6 -0.00043 0.00145 -0.00096
O7 0.00449 0.00177 0.00534
O8 0.00145 -0.00107 -0.00090
O9 -0.00259 0.00055 0.00050
O10 -0.00042 -0.00507 -0.00658
O11 0.01210 -0.02268 -0.02318
O12 -0.00206 -0.00424 -0.00387
O13 0.00218 0.00145 0.00126
O14 -0.00426 -0.00432 0.00194
O15 -0.00063 0.00954 0.01038
O16 -0.00084 0.00028 0.00026
O17 0.00008 -0.00050 -0.00018
O18 -0.00302 0.00133 -0.00328
O19 -0.00055 0.00093 -0.00104
O20 -0.00027 0.00132 0.00147
O21 0.00198 0.00555 0.00350
O22 -0.00014 -0.00229 -0.00342
O23 0.01016 0.00474 0.00238
O24 0.07443 -0.02794 -0.02585
O25 -0.00059 0.01203 0.01128
O26 -0.00955 -0.00153 -0.00472
O27 0.00046 0.00005 0.00029
O28 0.00062 -0.00292 -0.00136
O29 -0.00313 -0.00015 0.00067
O30 0.00306 -0.00258 0.00028
O31 -0.00139 0.00008 0.00035
O32 -0.01527 0.00066 0.00123
O33 -0.00152 -0.00120 0.00272
O34 0.00047 -0.00265 -0.00297
O35 0.00273 -0.00053 0.00089
O36 0.00408 -0.01189 -0.01037
K1 -0.01635 0.01097 0.00632
V1 -0.00132 -0.00191 -0.00139
V2 -0.00193 0.00254 -0.00082
V3 0.00341 0.00312 0.00872
V4 -0.06153 0.02952 0.02873
V5 0.00230 -0.00015 -0.00053
V6 0.00562 -0.00111 -0.00054
V7 -0.00096 0.00396 0.00188
V8 -0.01055 0.00682 0.00536
V9 0.00688 -0.00972 -0.00627
V10 0.00749 -0.00790 -0.00863
V11 -0.00033 0.00229 0.00146
V12 0.00833 0.00458 0.00353
Ag1 0.00027 0.00152 -0.00134
Ag2 -0.00306 0.00351 0.00037
Au1 -0.00030 -0.00071 0.00069
Au2 0.00118 0.00190 0.00135
Au3 -0.00052 0.00014 -0.00053
Au4 -0.00025 -0.00106 0.00032
Au5 -0.00068 0.00032 0.00044
Au6 0.00086 0.00044 0.00060
Au7 -0.00143 -0.00029 -0.00015
Au8 -0.00062 -0.00247 0.00164
Au9 0.00202 0.00090 0.00064

O24 moved by 0.00685 0.01334 0.00000
O1 0.00114 0.00107 0.00058
O2 0.00020 0.00062 0.00138
O3 -0.00542 0.00576 0.00562
O4 -0.00263 -0.00074 0.00120
O5 -0.00672 0.00213 0.00137
O6 0.00032 0.00068 0.00054
O7 -0.01263 0.02302 -0.01064
O8 -0.00004 0.00147 0.00088
O9 -0.00077 0.00312 -0.00176
O10 -0.00088 -0.00848 -0.00895
O11 0.02599 0.01497 0.01590
O12 -0.00205 -0.00290 -0.00275
O13 0.00253 0.00213 0.00060
O14 0.00234 0.00268 -0.00467
O15 -0.00097 0.00476 0.00558
O16 0.00082 0.00248 -0.00175
O17 -0.00124 -0.00003 -0.00003
O18 0.00183 -0.00314 0.00101
O19 0.00013 0.00042 -0.00019
O20 -0.00137 0.00170 0.00178
O21 -0.01847 -0.03053 0.01451
O22 0.00005 -0.00445 -0.00776
O23 0.01037 0.00483 0.00264
O24 -0.01703 -0.28191 -0.26209
O25 -0.00012 0.00996 0.00976
O26 -0.01290 -0.00150 -0.00726
O27 0.00021 0.00062 0.00102
O28 0.00347 0.00055 -0.00433
O29 -0.00323 -0.00047 0.00066
O30 0.00170 -0.00076 -0.00091
O31 -0.00001 -0.00078 0.00226
O32 0.02308 -0.00581 -0.00458
O33 -0.00177 -0.00157 0.00328
O34 0.00058 -0.00206 -0.00194
O35 0.00486 0.00133 0.00236
O36 0.00429 -0.01170 -0.01035
K1 -0.00213 -0.00118 -0.00014
V1 -0.00143 -0.00160 -0.00352
V2 0.00194 0.00136 -0.00185
V3 0.01060 0.00092 0.01857
V4 0.00774 0.27339 0.24272
V5 -0.00582 -0.00059 0.00034
V6 0.00596 -0.00553 -0.00349
V7 0.00355 0.01016 0.00363
V8 -0.01124 0.00724 0.00446
V9 0.00785 -0.00927 -0.00208
V10 -0.00743 -0.00050 -0.00326
V11 -0.00085 0.00269 -0.00050
V12 0.00440 0.00071 0.00200
Ag1 0.00026 -0.00177 -0.00047
Ag2 -0.00358 0.00150 0.00104
Au1 -0.00008 -0.00059 0.00140
Au2 -0.00153 -0.00314 -0.00076
Au3 -0.00052 0.00003 -0.00087
Au4 -0.00030 -0.00104 0.00042
Au5 -0.00071 0.00031 0.00017
Au6 0.00089 0.00063 0.00047
Au7 -0.00041 0.00119 -0.00050
Au8 -0.00472 -0.00342 -0.00052
Au9 0.00193 0.00102 -0.00020

O24 moved by -0.00685 -0.01334 0.00000
O1 0.00120 0.00046 -0.00055
O2 -0.00065 0.00023 0.00060
O3 -0.00602 -0.00561 -0.00549
O4 -0.00101 0.00054 -0.00132
O5 -0.00155 -0.00168 0.00052
O6 -0.00183 0.00279 -0.00320
O7 0.01705 -0.02363 0.01056
O8 0.00269 -0.00173 -0.00130
O9 -0.00356 -0.00393 0.00282
O10 0.00006 -0.00368 -0.00410
O11 -0.02438 -0.01696 -0.01763
O12 -0.00209 -0.00457 -0.00436
O13 0.00148 0.00187 0.00358
O14 -0.00543 -0.00446 0.00465
O15 -0.00174 0.01100 0.01193
O16 -0.00189 -0.00136 0.00162
O17 0.00183 -0.00094 -0.00083
O18 -0.00231 0.00273 -0.00124
O19 -0.00249 0.00284 -0.00355
O20 0.00134 0.00058 0.00094
O21 0.01932 0.03228 -0.01730
O22 -0.00080 0.00041 0.00053
O23 0.00952 0.00445 0.00200
O24 0.00814 0.28680 0.27439
O25 -0.00139 0.01514 0.01340
O26 -0.00162 -0.00484 0.00379
O27 0.00046 -0.00050 -0.00059
O28 0.00256 -0.00051 -0.00080
O29 -0.00216 -0.00030 -0.00008
O30 0.00523 -0.00531 0.00183
O31 -0.00114 -0.00009 -0.00151
O32 -0.00677 0.00336 0.00183
O33 -0.00057 -0.00009 0.00133
O34 0.00043 -0.00357 -0.00429
O35 0.00200 -0.00073 0.00074
O36 0.00395 -0.01236 -0.01072
K1 -0.00178 -0.00012 -0.00033
V1 -0.00043 -0.00276 0.00058
V2 -0.00470 0.00414 -0.00013
V3 -0.00424 0.01085 -0.00389
V4 -0.00496 -0.27552 -0.25375
V5 0.00281 -0.00158 -0.00418
V6 0.00548 0.00372 0.00409
V7 -0.00554 -0.00691 0.00375
V8 -0.00942 0.00571 0.00763
V9 -0.00093 -0.01212 -0.01315
V10 0.00645 -0.01265 -0.01215
V11 -0.00133 0.00206 0.00425
V12 0.00861 0.00690 0.00365
Ag1 0.00133 0.00514 -0.00252
Ag2 -0.00273 0.00509 -0.00039
Au1 -0.00054 -0.00037 0.00080
Au2 0.00145 0.00341 0.00143
Au3 -0.00032 -0.00001 0.00004
Au4 -0.00033 -0.00099 0.00068
Au5 -0.00064 0.00056 0.00071
Au6 0.00079 0.00024 0.00080
Au7 -0.00224 -0.00139 0.00141
Au8 0.00324 -0.00254 0.00217
Au9 0.00210 0.00049 0.00028

O24 moved by 0.00007 0.00543 0.01398
O1 0.00117 0.00162 0.00132
O2 0.00081 0.00098 0.00197
O3 -0.00483 0.00805 0.00704
O4 -0.00343 -0.00151 0.00259
O5 -0.00699 0.00276 0.00112
O6 0.00142 -0.00036 0.00236
O7 -0.02359 0.03594 -0.03134
O8 -0.00089 0.00115 0.00191
O9 -0.00010 0.00490 -0.00304
O10 -0.00038 -0.01122 -0.01065
O11 0.04716 0.01027 0.00926
O12 -0.00188 -0.00343 -0.00248
O13 0.00329 -0.00050 -0.00325
O14 -0.00879 -0.00801 0.00033
O15 -0.00033 0.00438 0.00450
O16 -0.00061 0.00103 -0.00028
O17 -0.00329 0.00057 0.00048
O18 -0.00151 -0.00041 -0.00289
O19 0.00216 -0.00185 0.00287
O20 -0.00224 0.00201 0.00222
O21 -0.02519 -0.02402 0.03363
O22 -0.00005 -0.00555 -0.00887
O23 0.01108 0.00517 0.00337
O24 0.02731 -0.39776 -0.45927
O25 -0.00008 0.01016 0.01067
O26 -0.00870 -0.00364 -0.00475
O27 0.00029 0.00140 0.00246
O28 0.00411 0.00071 -0.00637
O29 -0.00499 0.00048 0.00210
O30 0.00224 -0.00146 0.00007
O31 -0.00044 -0.00043 0.00256
O32 0.01393 -0.00455 -0.00625
O33 -0.00319 -0.00299 0.00527
O34 0.00057 -0.00108 -0.00069
O35 0.00493 0.00088 0.00215
O36 0.00420 -0.01130 -0.00964
K1 -0.00688 0.00275 0.00241
V1 -0.00228 -0.00132 -0.00594
V2 0.00302 0.00115 -0.00439
V3 0.01121 0.00106 0.02574
V4 -0.03151 0.37113 0.44043
V5 0.00448 0.00298 0.00523
V6 0.00659 -0.00563 -0.00623
V7 0.00968 0.01901 -0.00124
V8 -0.01214 0.00872 0.00101
V9 0.00468 -0.00925 -0.00244
V10 -0.00518 -0.00149 0.00186
V11 0.00171 0.00185 -0.00309
V12 0.00448 0.00073 0.00230
Ag1 0.00012 -0.00037 0.00018
Ag2 -0.00370 0.00131 0.00230
Au1 0.00006 -0.00076 0.00122
Au2 -0.00160 -0.00160 -0.00361
Au3 -0.00085 0.00036 -0.00193
Au4 -0.00017 -0.00136 -0.00016
Au5 -0.00083 0.00014 -0.00028
Au6 0.00075 0.00043 -0.00031
Au7 0.00015 0.00083 -0.00259
Au8 -0.00649 -0.00387 0.00011
Au9 0.00147 0.00078 -0.00108

O24 moved by -0.00007 -0.00543 -0.01398
O1 0.00116 -0.00008 -0.00129
O2 -0.00126 -0.00013 0.00002
O3 -0.00661 -0.00788 -0.00693
O4 -0.00022 0.00131 -0.00271
O5 -0.00121 -0.00235 0.00072
O6 -0.00293 0.00383 -0.00502
O7 0.02853 -0.03710 0.03222
O8 0.00356 -0.00141 -0.00237
O9 -0.00428 -0.00577 0.00416
O10 -0.00043 -0.00090 -0.00235
O11 -0.04647 -0.01198 -0.01059
O12 -0.00226 -0.00405 -0.00463
O13 0.00070 0.00448 0.00745
O14 0.00576 0.00630 -0.00056
O15 -0.00239 0.01145 0.01307
O16 -0.00044 0.00010 0.00013
O17 0.00390 -0.00154 -0.00133
O18 0.00095 0.00006 0.00263
O19 -0.00451 0.00512 -0.00659
O20 0.00222 0.00027 0.00050
O21 0.02624 0.02573 -0.03684
O22 -0.00075 0.00154 0.00177
O23 0.00880 0.00411 0.00127
O24 -0.03476 0.42851 0.48959
O25 -0.00144 0.01500 0.01252
O26 -0.00564 -0.00275 0.00144
O27 0.00039 -0.00128 -0.00204
O28 0.00191 -0.00066 0.00124
O29 -0.00042 -0.00124 -0.00150
O30 0.00473 -0.00469 0.00090
O31 -0.00073 -0.00044 -0.00183
O32 0.00197 0.00223 0.00353
O33 0.00083 0.00132 -0.00065
O34 0.00044 -0.00454 -0.00553
O35 0.00190 -0.00030 0.00093
O36 0.00403 -0.01275 -0.01142
K1 0.00249 -0.00367 -0.00275
V1 0.00041 -0.00305 0.00299
V2 -0.00582 0.00438 0.00237
V3 -0.00495 0.01074 -0.01123
V4 0.03387 -0.39930 -0.47036
V5 -0.00751 -0.00521 -0.00909
V6 0.00484 0.00383 0.00685
V7 -0.01176 -0.01599 0.00854
V8 -0.00852 0.00424 0.01105
V9 0.00209 -0.01217 -0.01292
V10 0.00438 -0.01180 -0.01735
V11 -0.00387 0.00288 0.00684
V12 0.00859 0.00693 0.00333
Ag1 0.00147 0.00386 -0.00318
Ag2 -0.00259 0.00533 -0.00165
Au1 -0.00068 -0.00019 0.00097
Au2 0.00150 0.00182 0.00443
Au3 -0.00001 -0.00033 0.00109
Au4 -0.00047 -0.00068 0.00126
Au5 -0.00053 0.00073 0.00116
Au6 0.00093 0.00043 0.00158
Au7 -0.00273 -0.00096 0.00339
Au8 0.00501 -0.00209 0.00162
Au9 0.00256 0.00072 0.00115

O25 moved by 0.01500 0.00001 0.00000
O1 0.00110 0.00105 0.00022
O2 -0.00010 0.00082 0.00132
O3 -0.00569 -0.00014 -0.00026
O4 -0.00234 -0.00079 0.00067
O5 -0.00388 0.00012 0.00078
O6 -0.00046 0.00156 -0.00112
O7 0.00267 -0.00091 0.00038
O8 0.00230 -0.00058 -0.00029
O9 -0.00213 -0.00042 0.00021
O10 -0.00042 -0.00616 -0.00674
O11 0.00252 -0.00271 0.00156
O12 -0.00214 -0.00386 -0.00360
O13 0.00189 0.00182 0.00210
O14 -0.00189 -0.00103 -0.00015
O15 -0.00123 0.00877 0.00875
O16 -0.00026 0.00090 -0.00048
O17 0.01349 -0.00062 -0.00064
O18 -0.00116 0.00066 -0.00099
O19 0.00206 0.00081 0.00038
O20 0.00040 0.00100 0.00102
O21 0.00258 0.00241 -0.00166
O22 -0.00123 -0.00238 -0.00384
O23 0.01192 0.00727 -0.00098
O24 -0.00296 -0.00023 -0.00003
O25 -0.06061 0.06451 0.06446
O26 -0.03298 0.01158 0.01148
O27 0.00059 -0.00035 0.00101
O28 0.00459 -0.00129 -0.00918
O29 -0.00128 -0.00081 0.00002
O30 0.00500 -0.00900 -0.00049
O31 -0.00129 0.00038 -0.00051
O32 0.00879 -0.00125 -0.00157
O33 -0.00106 -0.00075 0.00223
O34 -0.00789 -0.00482 -0.00506
O35 0.00320 0.00017 0.00139
O36 0.00373 -0.01095 -0.00970
K1 -0.00183 -0.00063 0.00020
V1 -0.00131 -0.00236 -0.00238
V2 -0.00306 0.00548 -0.00403
V3 0.00284 0.00624 0.00739
V4 -0.00276 0.00206 -0.00076
V5 -0.00077 -0.00150 -0.00129
V6 0.00500 -0.00085 0.00069
V7 -0.00849 0.00199 0.00312
V8 -0.01352 0.00376 0.00586
V9 0.07409 -0.07595 -0.07039
V10 -0.00176 -0.00988 -0.00501
V11 -0.00221 0.00327 0.00371
V12 0.00708 0.00338 0.00334
Ag1 0.00092 0.00198 -0.00164
Ag2 -0.00334 0.00393 0.00071
Au1 -0.00027 -0.00112 0.00065
Au2 -0.00005 0.00064 0.00057
Au3 -0.00023 -0.00015 -0.00095
Au4 0.00167 -0.00200 -0.00042
Au5 -0.00074 0.00094 0.00103
Au6 0.01293 0.00808 0.00728
Au7 -0.00138 0.00006 0.00055
Au8 -0.00072 -0.00292 0.00095
Au9 0.00209 0.00076 0.00014

O25 moved by -0.01500 -0.00001 0.00000
O1 0.00124 0.00049 -0.00019
O2 -0.00038 0.00002 0.00066
O3 -0.00573 0.00022 0.00030
O4 -0.00133 0.00055 -0.00074
O5 -0.00438 0.00031 0.00109
O6 -0.00105 0.00192 -0.00156
O7 0.00171 0.00039 -0.00037
O8 0.00037 0.00032 -0.00014
O9 -0.00220 -0.00040 0.00085
O10 -0.00039 -0.00604 -0.00633
O11 -0.00076 0.00100 -0.00288
O12 -0.00200 -0.00363 -0.00353
O13 0.00211 0.00214 0.00207
O14 -0.00123 -0.00070 0.00005
O15 -0.00149 0.00703 0.00881
O16 -0.00082 0.00020 0.00035
O17 -0.01330 -0.00031 -0.00017
O18 0.00060 -0.00102 0.00070
O19 -0.00434 0.00245 -0.00407
O20 -0.00041 0.00129 0.00170
O21 -0.00200 -0.00121 -0.00083
O22 0.00046 -0.00163 -0.00333
O23 0.00796 0.00204 0.00559
O24 -0.00262 -0.00182 -0.00087
O25 0.05810 -0.03961 -0.04142
O26 0.01817 -0.01788 -0.01492
O27 0.00009 0.00051 -0.00054
O28 0.00163 0.00167 0.00389
O29 -0.00408 0.00002 0.00057
O30 0.00216 0.00269 0.00174
O31 0.00009 -0.00120 0.00119
O32 0.00754 -0.00105 -0.00114
O33 -0.00132 -0.00095 0.00241
O34 0.00894 -0.00107 -0.00141
O35 0.00363 0.00041 0.00170
O36 0.00450 -0.01309 -0.01134
K1 -0.00209 -0.00068 -0.00063
V1 -0.00052 -0.00198 -0.00057
V2 0.00021 0.00010 0.00188
V3 0.00351 0.00561 0.00736
V4 0.00226 0.00273 0.00220
V5 -0.00213 -0.00061 -0.00254
V6 0.00644 -0.00091 -0.00003
V7 0.00656 0.00120 0.00414
V8 -0.00715 0.00915 0.00619
V9 -0.06567 0.05344 0.05407
V10 0.00074 -0.00342 -0.01035
V11 0.00007 0.00154 0.00012
V12 0.00598 0.00426 0.00236
Ag1 0.00068 0.00149 -0.00137
Ag2 -0.00298 0.00269 -0.00005
Au1 -0.00036 0.00017 0.00154
Au2 -0.00003 -0.00044 0.00008
Au3 -0.00061 0.00016 0.00011
Au4 -0.00232 -0.00006 0.00149
Au5 -0.00062 -0.00007 -0.00010
Au6 -0.01144 -0.00579 -0.00472
Au7 -0.00126 -0.00027 0.00030
Au8 -0.00066 -0.00307 0.00072
Au9 0.00194 0.00074 -0.00007

O25 moved by 0.00685 0.01334 0.00000
O1 0.00116 0.00150 0.00065
O2 0.00165 0.00197 0.00214
O3 -0.00563 0.00087 0.00109
O4 0.00053 0.00313 -0.00298
O5 -0.00588 0.00210 0.00255
O6 -0.00053 0.00163 -0.00058
O7 0.00070 0.00151 -0.00133
O8 -0.00261 0.00221 0.00080
O9 -0.00271 -0.00067 0.00173
O10 -0.00038 -0.00557 -0.00558
O11 -0.00419 0.00034 -0.00591
O12 -0.00205 -0.00320 -0.00288
O13 0.00234 0.00176 0.00113
O14 -0.00112 -0.00059 0.00020
O15 -0.00087 0.00667 0.00589
O16 -0.00111 -0.00022 0.00086
O17 0.00907 -0.00333 -0.00273
O18 0.00147 -0.00218 0.00159
O19 0.00068 0.00046 -0.00151
O20 -0.00084 0.00129 0.00225
O21 0.00055 -0.00002 -0.00163
O22 0.00051 -0.00471 -0.00638
O23 0.01123 0.00484 -0.00330
O24 -0.00240 -0.00352 -0.00149
O25 0.02018 -0.28920 -0.25287
O26 0.01170 0.01345 0.01939
O27 -0.00046 -0.00146 -0.00201
O28 -0.01418 -0.02638 0.01210
O29 -0.00420 0.00000 0.00060
O30 -0.01680 0.02098 -0.01346
O31 0.00031 -0.00150 0.00185
O32 0.00675 -0.00109 -0.00080
O33 0.00017 0.00110 0.00061
O34 -0.00235 -0.00539 0.00282
O35 0.00379 0.00046 0.00196
O36 0.00522 -0.01225 -0.01251
K1 -0.00230 -0.00034 -0.00241
V1 -0.00330 -0.00505 -0.00120
V2 0.00863 -0.00415 0.01130
V3 0.00546 0.00418 0.00666
V4 0.00411 0.00502 0.00293
V5 -0.00272 0.00020 -0.00284
V6 0.00664 -0.00108 -0.00132
V7 -0.00657 0.00729 0.00785
V8 -0.01340 0.00622 0.00980
V9 -0.01770 0.17940 0.16166
V10 0.00256 0.00348 -0.00761
V11 -0.00175 -0.00155 -0.00130
V12 0.00596 0.00409 0.00095
Ag1 -0.00169 -0.00066 -0.00230
Ag2 -0.00171 0.00182 -0.00050
Au1 -0.00041 -0.00162 0.00061
Au2 -0.00075 0.00162 -0.00076
Au3 0.00024 -0.00006 0.00009
Au4 0.00143 -0.00082 0.00078
Au5 -0.00039 0.00131 0.00163
Au6 0.00786 0.09814 0.07332
Au7 -0.00110 -0.00027 0.00028
Au8 -0.00065 -0.00293 0.00061
Au9 0.00186 0.00080 -0.00047

O25 moved by -0.00685 -0.01334 0.00000
O1 0.00118 0.00004 -0.00062
O2 -0.00209 -0.00110 -0.00014
O3 -0.00579 -0.00076 -0.00102
O4 -0.00415 -0.00330 0.00283
O5 -0.00241 -0.00163 -0.00066
O6 -0.00097 0.00185 -0.00207
O7 0.00365 -0.00199 0.00131
O8 0.00520 -0.00243 -0.00122
O9 -0.00162 -0.00015 -0.00064
O10 -0.00043 -0.00662 -0.00745
O11 0.00595 -0.00203 0.00457
O12 -0.00209 -0.00427 -0.00423
O13 0.00167 0.00220 0.00302
O14 -0.00199 -0.00113 -0.00030
O15 -0.00186 0.00903 0.01156
O16 0.00001 0.00130 -0.00094
O17 -0.00847 0.00240 0.00187
O18 -0.00196 0.00174 -0.00179
O19 -0.00302 0.00276 -0.00218
O20 0.00080 0.00100 0.00048
O21 0.00000 0.00124 -0.00095
O22 -0.00129 0.00062 -0.00088
O23 0.00859 0.00442 0.00788
O24 -0.00317 0.00141 0.00055
O25 -0.01888 0.31538 0.27383
O26 -0.02609 -0.01930 -0.02218
O27 0.00115 0.00153 0.00242
O28 0.01973 0.02589 -0.01672
O29 -0.00113 -0.00078 -0.00002
O30 0.02345 -0.02677 0.01431
O31 -0.00152 0.00069 -0.00118
O32 0.00948 -0.00120 -0.00188
O33 -0.00262 -0.00289 0.00411
O34 0.00348 -0.00057 -0.00966
O35 0.00305 0.00013 0.00113
O36 0.00303 -0.01183 -0.00858
K1 -0.00164 -0.00096 0.00192
V1 0.00141 0.00066 -0.00174
V2 -0.01127 0.00965 -0.01310
V3 0.00093 0.00763 0.00806
V4 -0.00456 -0.00024 -0.00134
V5 -0.00021 -0.00225 -0.00103
V6 0.00483 -0.00070 0.00191
V7 0.00461 -0.00396 -0.00040
V8 -0.00715 0.00692 0.00223
V9 0.02174 -0.19699 -0.16981
V10 -0.00341 -0.01642 -0.00779
V11 -0.00040 0.00636 0.00508
V12 0.00710 0.00352 0.00472
Ag1 0.00322 0.00406 -0.00073
Ag2 -0.00456 0.00475 0.00114
Au1 -0.00023 0.00066 0.00161
Au2 0.00068 -0.00147 0.00142
Au3 -0.00109 0.00009 -0.00095
Au4 -0.00205 -0.00122 0.00030
Au5 -0.00098 -0.00047 -0.00073
Au6 -0.00572 -0.10217 -0.07750
Au7 -0.00155 0.00006 0.00058
Au8 -0.00072 -0.00306 0.00105
Au9 0.00217 0.00070 0.00053

O25 moved by 0.00007 0.00543 0.01398
O1 0.00120 0.00120 0.00089
O2 0.00217 0.00199 0.00227
O3 -0.00564 0.00184 0.00239
O4 0.00186 0.00450 -0.00460
O5 -0.00702 0.00292 0.00371
O6 -0.00061 0.00164 -0.00022
O7 0.00158 0.00023 -0.00034
O8 -0.00259 0.00228 0.00010
O9 -0.00345 -0.00126 0.00354
O10 -0.00021 -0.00472 -0.00379
O11 0.00049 -0.00480 -0.00250
O12 -0.00179 -0.00269 -0.00201
O13 0.00227 0.00203 0.00171
O14 -0.00050 -0.00030 0.00096
O15 -0.00171 0.00427 0.00506
O16 -0.00240 -0.00171 0.00275
O17 0.00427 -0.00350 -0.00483
O18 0.00352 -0.00440 0.00409
O19 -0.00379 0.00305 -0.00589
O20 -0.00211 0.00192 0.00358
O21 0.00171 0.00106 -0.00436
O22 0.00128 -0.00587 -0.00801
O23 0.00159 -0.00376 0.00548
O24 -0.00232 -0.00428 -0.00111
O25 0.07121 -0.42825 -0.45755
O26 0.03695 0.01420 0.01938
O27 0.00045 -0.00401 -0.00324
O28 -0.02421 -0.02540 0.03035
O29 -0.00590 0.00047 0.00108
O30 -0.02592 0.02979 -0.03423
O31 0.00187 -0.00303 0.00424
O32 0.00495 -0.00053 -0.00015
O33 -0.00118 -0.00037 0.00188
O34 0.00166 0.00263 -0.00313
O35 0.00440 0.00076 0.00257
O36 0.00599 -0.01494 -0.01506
K1 -0.00268 -0.00059 -0.00446
V1 -0.00384 -0.00539 -0.00068
V2 0.00813 -0.00332 0.01849
V3 0.00614 0.00395 0.00385
V4 -0.00008 0.00576 0.00382
V5 -0.00370 0.00181 -0.00599
V6 0.00879 -0.00132 -0.00356
V7 -0.00415 0.00642 0.01435
V8 -0.00403 0.01180 0.01295
V9 -0.07350 0.29572 0.32556
V10 0.00877 0.01255 -0.01399
V11 -0.00071 -0.00192 -0.00525
V12 0.00477 0.00459 -0.00195
Ag1 -0.00255 -0.00191 -0.00255
Ag2 -0.00107 0.00081 -0.00080
Au1 0.00001 -0.00035 0.00182
Au2 -0.00028 0.00187 0.00142
Au3 -0.00017 -0.00033 -0.00065
Au4 0.00063 -0.00006 0.00172
Au5 -0.00101 -0.00069 0.00189
Au6 0.00228 0.11086 0.11024
Au7 -0.00098 -0.00076 -0.00004
Au8 -0.00065 -0.00320 0.00013
Au9 0.00178 0.00076 -0.00135

O25 moved by -0.00007 -0.00543 -0.01398
O1 0.00115 0.00034 -0.00085
O2 -0.00261 -0.00112 -0.00028
O3 -0.00578 -0.00171 -0.00229
O4 -0.00541 -0.00459 0.00439
O5 -0.00131 -0.00240 -0.00177
O6 -0.00089 0.00185 -0.00243
O7 0.00271 -0.00066 0.00028
O8 0.00508 -0.00246 -0.00047
O9 -0.00089 0.00045 -0.00245
O10 -0.00059 -0.00745 -0.00921
O11 0.00114 0.00315 0.00103
O12 -0.00235 -0.00475 -0.00508
O13 0.00174 0.00191 0.00239
O14 -0.00261 -0.00143 -0.00106
O15 -0.00098 0.01140 0.01227
O16 0.00127 0.00277 -0.00281
O17 -0.00340 0.00253 0.00395
O18 -0.00398 0.00392 -0.00427
O19 0.00144 0.00014 0.00220
O20 0.00205 0.00040 -0.00082
O21 -0.00117 0.00014 0.00175
O22 -0.00203 0.00170 0.00066
O23 0.01818 0.01302 -0.00081
O24 -0.00324 0.00210 0.00014
O25 -0.06564 0.44042 0.46824
O26 -0.04960 -0.01996 -0.02216
O27 0.00024 0.00397 0.00357
O28 0.02946 0.02471 -0.03465
O29 0.00064 -0.00127 -0.00051
O30 0.03188 -0.03488 0.03382
O31 -0.00312 0.00225 -0.00361
O32 0.01124 -0.00175 -0.00252
O33 -0.00132 -0.00148 0.00291
O34 -0.00070 -0.00917 -0.00368
O35 0.00243 -0.00018 0.00052
O36 0.00225 -0.00919 -0.00607
K1 -0.00127 -0.00070 0.00391
V1 0.00189 0.00095 -0.00225
V2 -0.01063 0.00879 -0.01998
V3 0.00031 0.00780 0.01088
V4 -0.00024 -0.00090 -0.00209
V5 0.00076 -0.00382 0.00212
V6 0.00272 -0.00049 0.00412
V7 0.00209 -0.00295 -0.00676
V8 -0.01639 0.00147 -0.00100
V9 0.07305 -0.29274 -0.31854
V10 -0.00951 -0.02519 -0.00134
V11 -0.00145 0.00678 0.00902
V12 0.00831 0.00298 0.00761
Ag1 0.00399 0.00521 -0.00051
Ag2 -0.00518 0.00575 0.00143
Au1 -0.00066 -0.00064 0.00040
Au2 0.00018 -0.00172 -0.00083
Au3 -0.00069 0.00037 -0.00020
Au4 -0.00120 -0.00201 -0.00065
Au5 -0.00037 0.00152 -0.00100
Au6 -0.00083 -0.12166 -0.11848
Au7 -0.00168 0.00056 0.00090
Au8 -0.00072 -0.00279 0.00152
Au9 0.00225 0.00073 0.00140

O26 moved by 0.01500 0.00001 0.00000
O1 0.00092 0.00112 0.00046
O2 -0.00052 0.00065 0.00086
O3 -0.00532 0.00100 0.00183
O4 -0.00411 -0.00267 0.00295
O5 -0.01052 0.00686 0.00717
O6 -0.00030 0.00115 -0.00029
O7 0.00222 -0.00121 -0.00068
O8 0.00418 -0.00053 -0.00103
O9 -0.00432 -0.00256 0.00254
O10 -0.00010 -0.00372 -0.00409
O11 -0.00418 -0.00300 -0.00258
O12 -0.00210 -0.00342 -0.00310
O13 -0.00219 -0.00085 -0.00251
O14 -0.00232 -0.00095 0.00021
O15 -0.00065 0.01161 0.01097
O16 -0.00051 0.00058 0.00013
O17 0.00830 -0.00197 -0.00233
O18 -0.00265 0.00241 -0.00292
O19 -0.00154 0.00393 -0.00861
O20 -0.00063 0.00126 0.00211
O21 0.00385 -0.00461 -0.00138
O22 0.01578 -0.00923 -0.01008
O23 0.00632 0.00244 0.00153
O24 -0.00050 -0.00853 0.00084
O25 -0.02578 0.04644 0.04430
O26 -0.46507 -0.14661 -0.18099
O27 0.00098 0.00127 0.00243
O28 0.02987 0.02518 -0.02989
O29 -0.00364 -0.00018 0.00078
O30 0.02523 -0.03172 0.02047
O31 0.00020 -0.00136 0.00181
O32 0.01105 -0.00138 -0.00201
O33 0.00094 0.00161 -0.00012
O34 0.00141 -0.00124 -0.00129
O35 0.00343 0.00025 0.00162
O36 0.00501 -0.01217 -0.01605
K1 0.00182 0.00037 -0.00308
V1 0.00075 -0.00166 -0.00405
V2 -0.00928 0.00948 -0.01479
V3 0.00777 0.00375 0.00467
V4 0.00159 0.01461 0.00110
V5 -0.00037 -0.00180 -0.00075
V6 0.00579 -0.00170 -0.00194
V7 -0.01662 0.01104 0.01672
V8 -0.00788 0.00635 0.01564
V9 0.44136 0.10391 0.14821
V10 -0.00779 -0.02293 -0.00138
V11 -0.00220 -0.00094 -0.00067
V12 0.00706 0.00436 0.00034
Ag1 0.00498 0.00789 0.00510
Ag2 -0.00541 0.00362 0.00112
Au1 -0.00056 -0.00069 0.00066
Au2 0.00005 0.00018 0.00148
Au3 -0.00063 -0.00009 -0.00083
Au4 -0.00131 -0.00148 0.00077
Au5 -0.00033 0.00054 0.00019
Au6 -0.00138 -0.00149 -0.00151
Au7 -0.00110 -0.00047 -0.00008
Au8 -0.00112 -0.00313 0.00058
Au9 0.00206 0.00046 -0.00054

O26 moved by -0.01500 -0.00001 0.00000
O1 0.00142 0.00040 -0.00045
O2 0.00007 0.00021 0.00112
O3 -0.00612 -0.00093 -0.00181
O4 0.00054 0.00255 -0.00315
O5 0.00239 -0.00656 -0.00542
O6 -0.00123 0.00235 -0.00242
O7 0.00219 0.00064 0.00073
O8 -0.00159 0.00031 0.00063
O9 0.00003 0.00176 -0.00152
O10 -0.00072 -0.00853 -0.00902
O11 0.00597 0.00133 0.00128
O12 -0.00204 -0.00407 -0.00404
O13 0.00608 0.00473 0.00654
O14 -0.00083 -0.00079 -0.00033
O15 -0.00207 0.00411 0.00652
O16 -0.00056 0.00054 -0.00028
O17 -0.00778 0.00101 0.00148
O18 0.00218 -0.00287 0.00274
O19 -0.00078 -0.00068 0.00483
O20 0.00062 0.00101 0.00058
O21 -0.00328 0.00568 -0.00112
O22 -0.01632 0.00528 0.00296
O23 0.01360 0.00687 0.00310
O24 -0.00513 0.00652 -0.00170
O25 0.02542 -0.02237 -0.02211
O26 0.47881 0.15152 0.19305
O27 -0.00031 -0.00120 -0.00207
O28 -0.02426 -0.02555 0.02541
O29 -0.00174 -0.00060 -0.00020
O30 -0.01859 0.02630 -0.01987
O31 -0.00139 0.00053 -0.00112
O32 0.00522 -0.00092 -0.00068
O33 -0.00330 -0.00329 0.00474
O34 -0.00043 -0.00442 -0.00497
O35 0.00341 0.00034 0.00147
O36 0.00317 -0.01189 -0.00498
K1 -0.00574 -0.00171 0.00281
V1 -0.00264 -0.00273 0.00119
V2 0.00658 -0.00408 0.01302
V3 -0.00159 0.00823 0.01017
V4 -0.00204 -0.00983 0.00028
V5 -0.00255 -0.00018 -0.00302
V6 0.00565 -0.00006 0.00265
V7 0.01452 -0.00772 -0.00933
V8 -0.01274 0.00655 -0.00363
V9 -0.46420 -0.13669 -0.17917
V10 0.00687 0.00997 -0.01410
V11 0.00004 0.00570 0.00449
V12 0.00596 0.00327 0.00541
Ag1 -0.00249 -0.00357 -0.00753
Ag2 -0.00090 0.00296 -0.00051
Au1 -0.00006 -0.00027 0.00157
Au2 -0.00011 -0.00002 -0.00083
Au3 -0.00022 0.00012 0.00001
Au4 0.00070 -0.00055 0.00035
Au5 -0.00103 0.00033 0.00072
Au6 0.00315 0.00250 0.00290
Au7 -0.00154 0.00026 0.00094
Au8 -0.00025 -0.00286 0.00108
Au9 0.00197 0.00104 0.00062

O26 moved by 0.00685 0.01334 0.00000
O1 0.00099 0.00101 0.00030
O2 -0.00037 0.00081 0.00086
O3 -0.00543 0.00053 0.00122
O4 -0.00296 -0.00136 0.00175
O5 -0.01305 0.01011 0.01110
O6 -0.00055 0.00148 -0.00077
O7 -0.00020 0.00251 -0.00298
O8 0.00278 0.00011 -0.00025
O9 -0.00442 -0.00266 0.00282
O10 -0.00024 -0.00334 -0.00401
O11 -0.00287 0.00061 -0.00221
O12 -0.00211 -0.00345 -0.00317
O13 -0.00256 -0.00215 -0.00391
O14 -0.00226 -0.00077 -0.00022
O15 -0.00055 0.01167 0.01126
O16 -0.00014 0.00090 -0.00030
O17 0.00656 -0.00160 -0.00145
O18 -0.00202 0.00228 -0.00285
O19 -0.00090 0.00194 -0.00465
O20 -0.00034 0.00116 0.00195
O21 -0.00139 -0.00220 0.00030
O22 0.01183 -0.01024 -0.00991
O23 0.00705 0.00304 0.00146
O24 -0.00319 -0.00203 -0.00122
O25 0.00059 0.03768 0.03894
O26 -0.34775 -0.16857 -0.14618
O27 0.00072 0.00090 0.00172
O28 0.03061 0.01962 -0.02402
O29 -0.00340 -0.00028 0.00064
O30 0.00686 -0.03537 0.00876
O31 0.00013 -0.00128 0.00148
O32 0.01023 -0.00114 -0.00235
O33 0.00076 0.00124 0.00011
O34 0.00100 -0.00153 -0.00174
O35 0.00325 0.00020 0.00148
O36 0.00592 -0.01291 -0.01762
K1 0.00016 0.00188 -0.00165
V1 0.00015 -0.00217 -0.00292
V2 -0.00640 0.00568 -0.01020
V3 0.01105 0.00109 0.00507
V4 0.00528 0.00266 0.00176
V5 -0.00110 -0.00160 0.00056
V6 0.00549 -0.00153 -0.00111
V7 -0.00723 0.01101 0.01070
V8 -0.01030 0.00924 0.01392
V9 0.30425 0.12998 0.11952
V10 -0.00742 -0.02196 -0.00218
V11 -0.00215 -0.00024 0.00000
V12 0.00731 0.00458 0.00046
Ag1 0.01518 0.01741 0.00981
Ag2 -0.00405 0.00364 0.00088
Au1 -0.00066 0.00010 -0.00009
Au2 -0.00040 -0.00071 0.00021
Au3 -0.00056 -0.00003 -0.00072
Au4 -0.00108 -0.00170 0.00052
Au5 -0.00035 0.00060 0.00016
Au6 0.00024 -0.00191 -0.00169
Au7 -0.00113 -0.00037 0.00019
Au8 -0.00095 -0.00303 0.00089
Au9 0.00212 0.00044 -0.00041

O26 moved by -0.00685 -0.01334 0.00000
O1 0.00135 0.00051 -0.00028
O2 -0.00008 0.00005 0.00112
O3 -0.00600 -0.00045 -0.00120
O4 -0.00063 0.00121 -0.00193
O5 0.00482 -0.00965 -0.00915
O6 -0.00097 0.00202 -0.00193
O7 0.00455 -0.00301 0.00298
O8 -0.00019 -0.00034 -0.00015
O9 0.00009 0.00184 -0.00176
O10 -0.00058 -0.00887 -0.00906
O11 0.00467 -0.00230 0.00089
O12 -0.00203 -0.00404 -0.00396
O13 0.00641 0.00592 0.00785
O14 -0.00089 -0.00097 0.00011
O15 -0.00216 0.00411 0.00624
O16 -0.00092 0.00022 0.00016
O17 -0.00607 0.00066 0.00062
O18 0.00156 -0.00275 0.00269
O19 -0.00142 0.00127 0.00099
O20 0.00033 0.00112 0.00076
O21 0.00188 0.00341 -0.00283
O22 -0.01256 0.00619 0.00274
O23 0.01283 0.00625 0.00317
O24 -0.00242 0.00002 0.00033
O25 -0.00221 -0.01303 -0.01635
O26 0.34805 0.16224 0.15041
O27 -0.00005 -0.00083 -0.00135
O28 -0.02511 -0.01982 0.01923
O29 -0.00199 -0.00049 -0.00006
O30 -0.00004 0.03005 -0.00801
O31 -0.00130 0.00043 -0.00078
O32 0.00601 -0.00115 -0.00032
O33 -0.00311 -0.00291 0.00450
O34 0.00001 -0.00411 -0.00450
O35 0.00359 0.00038 0.00160
O36 0.00232 -0.01119 -0.00357
K1 -0.00409 -0.00319 0.00131
V1 -0.00202 -0.00222 0.00004
V2 0.00375 -0.00023 0.00843
V3 -0.00474 0.01079 0.00970
V4 -0.00574 0.00197 -0.00027
V5 -0.00184 -0.00035 -0.00431
V6 0.00595 -0.00024 0.00179
V7 0.00542 -0.00776 -0.00344
V8 -0.01038 0.00380 -0.00186
V9 -0.31312 -0.15304 -0.14326
V10 0.00650 0.00896 -0.01331
V11 -0.00001 0.00498 0.00380
V12 0.00573 0.00307 0.00525
Ag1 -0.01186 -0.01240 -0.01169
Ag2 -0.00222 0.00295 -0.00026
Au1 0.00002 -0.00104 0.00230
Au2 0.00033 0.00087 0.00045
Au3 -0.00029 0.00006 -0.00010
Au4 0.00046 -0.00034 0.00059
Au5 -0.00101 0.00027 0.00073
Au6 0.00141 0.00286 0.00302
Au7 -0.00151 0.00016 0.00066
Au8 -0.00042 -0.00296 0.00077
Au9 0.00191 0.00106 0.00048

O26 moved by 0.00007 0.00543 0.01398
O1 0.00101 0.00118 0.00075
O2 0.00008 0.00057 0.00132
O3 -0.00500 0.00137 0.00229
O4 -0.00322 -0.00203 0.00236
O5 -0.01199 0.01070 0.00971
O6 0.00003 0.00087 0.00023
O7 0.00066 0.00149 -0.00231
O8 0.00288 -0.00092 -0.00054
O9 -0.00482 -0.00218 0.00364
O10 -0.00017 -0.00327 -0.00357
O11 -0.00214 -0.00159 -0.00207
O12 -0.00208 -0.00309 -0.00259
O13 -0.00040 -0.00032 -0.00160
O14 -0.00205 -0.00078 0.00016
O15 -0.00108 0.00908 0.00896
O16 -0.00054 0.00043 0.00040
O17 0.00525 -0.00093 -0.00150
O18 -0.00069 0.00062 -0.00106
O19 -0.00324 0.00251 -0.00303
O20 -0.00059 0.00136 0.00229
O21 0.00097 0.00209 -0.00360
O22 0.00486 -0.00671 -0.00866
O23 0.00883 0.00398 0.00301
O24 -0.00058 -0.00733 -0.00132
O25 0.01640 0.03184 0.03131
O26 -0.23367 -0.10880 -0.15127
O27 0.00072 0.00083 0.00153
O28 0.00108 0.00373 -0.02836
O29 -0.00372 -0.00013 0.00093
O30 0.01518 -0.02434 0.00955
O31 0.00032 -0.00163 0.00261
O32 0.00928 -0.00088 -0.00175
O33 -0.00136 -0.00096 0.00273
O34 0.00053 -0.00169 -0.00168
O35 0.00338 0.00015 0.00164
O36 0.00327 -0.01400 -0.01043
K1 -0.00164 0.00056 -0.00386
V1 -0.00054 -0.00160 -0.00433
V2 -0.00661 0.00695 -0.01021
V3 0.01080 0.00046 0.00388
V4 0.00107 0.00611 0.00680
V5 -0.00156 -0.00082 -0.00140
V6 0.00580 -0.00183 -0.00291
V7 -0.00221 0.00399 0.01021
V8 -0.00822 0.00741 0.00487
V9 0.19747 0.08694 0.13840
V10 -0.00394 -0.01307 -0.00534
V11 -0.00106 0.00158 -0.00159
V12 0.00751 0.00457 -0.00092
Ag1 0.00949 0.00977 0.00473
Ag2 -0.00318 0.00372 0.00151
Au1 -0.00015 0.00052 0.00178
Au2 -0.00011 0.00012 0.00111
Au3 -0.00063 -0.00009 -0.00110
Au4 -0.00084 -0.00149 0.00038
Au5 -0.00069 0.00014 -0.00036
Au6 0.00180 -0.00188 -0.00162
Au7 -0.00107 -0.00045 0.00004
Au8 -0.00096 -0.00313 0.00060
Au9 0.00205 0.00034 -0.00075

O26 moved by -0.00007 -0.00543 -0.01398
O1 0.00132 0.00036 -0.00072
O2 -0.00052 0.00029 0.00067
O3 -0.00641 -0.00126 -0.00221
O4 -0.00042 0.00184 -0.00248
O5 0.00370 -0.01008 -0.00773
O6 -0.00153 0.00261 -0.00288
O7 0.00369 -0.00198 0.00229
O8 -0.00026 0.00069 0.00012
O9 0.00046 0.00135 -0.00253
O10 -0.00065 -0.00890 -0.00945
O11 0.00390 -0.00010 0.00072
O12 -0.00206 -0.00438 -0.00453
O13 0.00439 0.00425 0.00569
O14 -0.00108 -0.00095 -0.00026
O15 -0.00164 0.00666 0.00851
O16 -0.00054 0.00068 -0.00052
O17 -0.00473 -0.00001 0.00066
O18 0.00018 -0.00105 0.00083
O19 0.00091 0.00072 -0.00066
O20 0.00057 0.00092 0.00044
O21 -0.00041 -0.00085 0.00103
O22 -0.00570 0.00271 0.00148
O23 0.01107 0.00531 0.00165
O24 -0.00499 0.00521 0.00038
O25 -0.01863 -0.00725 -0.00857
O26 0.22657 0.10373 0.14781
O27 -0.00005 -0.00072 -0.00110
O28 0.00504 -0.00380 0.02350
O29 -0.00168 -0.00064 -0.00033
O30 -0.00822 0.01835 -0.00865
O31 -0.00148 0.00076 -0.00185
O32 0.00701 -0.00141 -0.00095
O33 -0.00101 -0.00073 0.00190
O34 0.00049 -0.00394 -0.00455
O35 0.00346 0.00043 0.00145
O36 0.00496 -0.01005 -0.01063
K1 -0.00234 -0.00190 0.00359
V1 -0.00133 -0.00277 0.00137
V2 0.00386 -0.00144 0.00823
V3 -0.00437 0.01131 0.01082
V4 -0.00155 -0.00136 -0.00521
V5 -0.00137 -0.00122 -0.00243
V6 0.00564 0.00004 0.00350
V7 0.00032 -0.00077 -0.00288
V8 -0.01245 0.00558 0.00713
V9 -0.19784 -0.10965 -0.15390
V10 0.00301 -0.00004 -0.01001
V11 -0.00110 0.00317 0.00531
V12 0.00555 0.00308 0.00655
Ag1 -0.00734 -0.00588 -0.00759
Ag2 -0.00309 0.00288 -0.00085
Au1 -0.00048 -0.00148 0.00044
Au2 0.00004 0.00004 -0.00043
Au3 -0.00021 0.00012 0.00027
Au4 0.00022 -0.00055 0.00071
Au5 -0.00067 0.00073 0.00124
Au6 -0.00020 0.00281 0.00294
Au7 -0.00157 0.00024 0.00081
Au8 -0.00041 -0.00286 0.00106
Au9 0.00198 0.00115 0.00081

O27 moved by 0.01500 0.00001 0.00000
O1 0.00147 0.00135 -0.00075
O2 0.00088 0.00106 0.00128
O3 -0.00574 -0.00037 -0.00028
O4 -0.00287 0.00819 0.00452
O5 -0.00418 0.00028 0.00097
O6 -0.00119 0.00207 -0.00206
O7 0.00198 0.00005 -0.00015
O8 -0.00719 -0.02018 -0.01920
O9 -0.00235 -0.00063 0.00086
O10 -0.00049 -0.00612 -0.00669
O11 0.00075 -0.00162 -0.00120
O12 -0.01109 -0.00190 -0.00198
O13 0.00207 0.00194 0.00197
O14 -0.00119 -0.00067 0.00021
O15 -0.00142 0.00777 0.00860
O16 -0.00008 0.00097 -0.00058
O17 0.00205 0.00162 -0.00277
O18 -0.00008 -0.00034 0.00004
O19 0.00083 0.00029 -0.00082
O20 0.00014 0.00074 0.00103
O21 0.00068 0.00107 -0.00162
O22 -0.00055 -0.00262 -0.00400
O23 0.01867 0.00475 0.00233
O24 -0.00291 -0.00113 -0.00048
O25 -0.00051 0.01153 0.01211
O26 -0.00661 -0.00306 -0.00136
O27 -0.05070 -0.01974 -0.01614
O28 0.00240 -0.00077 -0.00189
O29 -0.00096 -0.00206 0.00219
O30 0.00192 0.00165 0.00677
O31 -0.00029 -0.00079 0.00062
O32 0.00797 -0.00111 -0.00141
O33 0.00061 -0.00007 0.00107
O34 0.00052 -0.00340 -0.00359
O35 0.00431 0.00059 0.00168
O36 0.00338 -0.01138 -0.00994
K1 -0.00198 -0.00055 -0.00036
V1 -0.00262 -0.00481 0.00138
V2 0.04963 0.02972 0.02411
V3 0.00348 0.00605 0.00759
V4 0.00022 0.00210 0.00103
V5 -0.00216 -0.00126 -0.00177
V6 0.00526 -0.00059 0.00141
V7 -0.00366 0.00201 0.00496
V8 -0.01620 0.00499 0.00467
V9 0.00267 -0.00836 -0.01037
V10 -0.00012 -0.00600 -0.00790
V11 -0.00375 0.00388 0.00208
V12 0.00534 0.00340 0.00203
Ag1 0.00064 0.00166 -0.00156
Ag2 -0.00283 0.00331 0.00023
Au1 -0.00013 -0.00077 0.00087
Au2 -0.00095 0.00209 0.00200
Au3 0.01517 -0.00289 -0.00287
Au4 -0.00044 -0.00124 -0.00014
Au5 0.00112 0.00084 0.00076
Au6 0.00085 0.00118 0.00081
Au7 -0.00128 -0.00060 0.00035
Au8 -0.00069 -0.00305 0.00081
Au9 0.00217 0.00089 0.00056

O27 moved by -0.01500 -0.00001 0.00000
O1 0.00086 0.00023 0.00081
O2 -0.00136 -0.00022 0.00071
O3 -0.00569 0.00046 0.00034
O4 -0.00102 -0.00848 -0.00433
O5 -0.00408 0.00017 0.00091
O6 -0.00031 0.00138 -0.00057
O7 0.00238 -0.00055 0.00014
O8 0.01026 0.02035 0.01918
O9 -0.00194 -0.00016 0.00015
O10 -0.00032 -0.00607 -0.00636
O11 0.00105 -0.00009 -0.00013
O12 0.00694 -0.00594 -0.00548
O13 0.00192 0.00202 0.00219
O14 -0.00193 -0.00105 -0.00031
O15 -0.00129 0.00799 0.00891
O16 -0.00102 0.00013 0.00047
O17 -0.00149 -0.00258 0.00195
O18 -0.00047 -0.00004 -0.00030
O19 -0.00317 0.00295 -0.00283
O20 -0.00016 0.00155 0.00169
O21 -0.00012 0.00014 -0.00093
O22 -0.00022 -0.00141 -0.00322
O23 0.00148 0.00450 0.00229
O24 -0.00267 -0.00096 -0.00044
O25 -0.00101 0.01360 0.01109
O26 -0.00790 -0.00326 -0.00210
O27 0.05230 0.02108 0.01772
O28 0.00363 0.00083 -0.00327
O29 -0.00443 0.00131 -0.00161
O30 0.00478 -0.00745 -0.00597
O31 -0.00082 -0.00013 0.00016
O32 0.00834 -0.00120 -0.00130
O33 -0.00299 -0.00159 0.00356
O34 0.00049 -0.00220 -0.00260
O35 0.00245 -0.00003 0.00140
O36 0.00483 -0.01265 -0.01110
K1 -0.00195 -0.00075 -0.00010
V1 0.00085 0.00048 -0.00444
V2 -0.05349 -0.02710 -0.02884
V3 0.00287 0.00574 0.00717
V4 -0.00071 0.00271 0.00049
V5 -0.00074 -0.00083 -0.00207
V6 0.00620 -0.00118 -0.00081
V7 0.00170 0.00125 0.00238
V8 -0.00448 0.00791 0.00730
V9 0.00434 -0.01313 -0.00481
V10 -0.00085 -0.00718 -0.00746
V11 0.00158 0.00084 0.00161
V12 0.00770 0.00439 0.00376
Ag1 0.00094 0.00177 -0.00145
Ag2 -0.00347 0.00330 0.00044
Au1 -0.00050 -0.00018 0.00134
Au2 0.00075 -0.00191 -0.00131
Au3 -0.01602 0.00425 0.00332
Au4 -0.00017 -0.00075 0.00119
Au5 -0.00251 0.00005 0.00014
Au6 0.00083 -0.00031 0.00045
Au7 -0.00135 0.00036 0.00054
Au8 -0.00068 -0.00293 0.00087
Au9 0.00186 0.00060 -0.00050

O27 moved by 0.00685 0.01334 0.00000
O1 0.00224 -0.00108 -0.00270
O2 0.00492 0.00395 0.00254
O3 -0.00569 0.00009 0.00025
O4 0.01982 0.03457 -0.01313
O5 -0.00438 0.00045 0.00134
O6 -0.00320 0.00460 -0.00474
O7 0.00307 -0.00066 0.00148
O8 -0.03366 -0.00097 -0.00080
O9 -0.00302 -0.00146 0.00239
O10 -0.00038 -0.00546 -0.00566
O11 0.00217 0.00039 0.00015
O12 -0.00719 -0.00558 0.00149
O13 0.00166 0.00295 0.00360
O14 0.00002 -0.00024 0.00142
O15 -0.00180 0.00845 0.00870
O16 -0.00058 0.00067 0.00031
O17 0.00770 0.00242 -0.00849
O18 0.00049 -0.00107 0.00107
O19 0.00014 0.00031 -0.00173
O20 -0.00104 0.00159 0.00170
O21 0.00264 0.00336 -0.00349
O22 -0.00144 -0.00558 -0.00535
O23 0.00923 0.00278 0.00087
O24 -0.00283 -0.00052 0.00062
O25 -0.00102 0.01076 0.00847
O26 -0.00583 -0.00280 -0.00093
O27 -0.04113 -0.38084 -0.31247
O28 0.00102 -0.00254 -0.00030
O29 -0.00190 -0.00189 -0.00193
O30 0.01933 -0.02610 0.02109
O31 -0.00109 0.00046 -0.00043
O32 0.00757 -0.00087 -0.00110
O33 -0.00076 -0.00166 0.00166
O34 -0.00002 -0.00382 -0.00553
O35 0.00540 0.00089 0.00179
O36 0.00441 -0.01399 -0.01233
K1 -0.00201 -0.00054 -0.00099
V1 -0.01389 -0.00997 0.01469
V2 0.04604 0.28229 0.22897
V3 0.00327 0.00640 0.00520
V4 -0.00372 0.00054 0.00014
V5 -0.00317 -0.00177 -0.00414
V6 0.00719 -0.00235 0.00160
V7 -0.00846 0.00452 0.00827
V8 -0.01135 0.01132 0.00927
V9 -0.00068 0.00014 -0.00902
V10 0.00108 -0.00526 -0.00926
V11 -0.00171 0.00446 0.00493
V12 0.00566 -0.00014 -0.00079
Ag1 0.00085 0.00147 -0.00159
Ag2 -0.00231 0.00390 -0.00164
Au1 -0.00032 -0.00162 0.00096
Au2 0.00094 -0.00192 0.00109
Au3 0.00856 0.08793 0.06951
Au4 -0.00008 0.00037 -0.00113
Au5 -0.00091 0.00109 0.00125
Au6 0.00072 0.00006 0.00057
Au7 -0.00132 0.00007 0.00100
Au8 -0.00081 -0.00320 0.00052
Au9 0.00157 0.00065 0.00075

O27 moved by -0.00685 -0.01334 0.00000
O1 0.00007 0.00252 0.00273
O2 -0.00530 -0.00306 -0.00053
O3 -0.00575 -0.00001 -0.00019
O4 -0.02309 -0.03394 0.01305
O5 -0.00389 0.00000 0.00054
O6 0.00166 -0.00110 0.00205
O7 0.00131 0.00014 -0.00146
O8 0.03547 0.00059 0.00019
O9 -0.00127 0.00068 -0.00139
O10 -0.00042 -0.00672 -0.00737
O11 -0.00035 -0.00207 -0.00147
O12 0.00319 -0.00237 -0.00934
O13 0.00233 0.00104 0.00059
O14 -0.00311 -0.00147 -0.00150
O15 -0.00093 0.00731 0.00879
O16 -0.00051 0.00043 -0.00041
O17 -0.00712 -0.00344 0.00772
O18 -0.00102 0.00066 -0.00130
O19 -0.00251 0.00294 -0.00200
O20 0.00102 0.00069 0.00103
O21 -0.00205 -0.00212 0.00091
O22 0.00065 0.00148 -0.00189
O23 0.01054 0.00650 0.00378
O24 -0.00275 -0.00155 -0.00150
O25 -0.00049 0.01430 0.01461
O26 -0.00862 -0.00350 -0.00250
O27 0.04151 0.37413 0.30394
O28 0.00496 0.00254 -0.00479
O29 -0.00339 0.00106 0.00256
O30 -0.01200 0.01937 -0.01978
O31 0.00005 -0.00147 0.00128
O32 0.00873 -0.00143 -0.00160
O33 -0.00159 -0.00004 0.00296
O34 0.00102 -0.00183 -0.00072
O35 0.00133 -0.00034 0.00128
O36 0.00384 -0.01010 -0.00878
K1 -0.00192 -0.00076 0.00050
V1 0.01188 0.00569 -0.01733
V2 -0.04901 -0.26506 -0.21662
V3 0.00307 0.00538 0.00952
V4 0.00317 0.00424 0.00136
V5 0.00022 -0.00035 0.00024
V6 0.00430 0.00057 -0.00099
V7 0.00644 -0.00123 -0.00081
V8 -0.00924 0.00173 0.00290
V9 0.00755 -0.02135 -0.00616
V10 -0.00202 -0.00788 -0.00613
V11 -0.00062 0.00042 -0.00121
V12 0.00738 0.00795 0.00654
Ag1 0.00073 0.00196 -0.00142
Ag2 -0.00398 0.00272 0.00228
Au1 -0.00031 0.00067 0.00124
Au2 -0.00109 0.00198 -0.00046
Au3 -0.00865 -0.09243 -0.07568
Au4 -0.00054 -0.00239 0.00217
Au5 -0.00049 -0.00024 -0.00038
Au6 0.00097 0.00079 0.00071
Au7 -0.00130 -0.00035 -0.00014
Au8 -0.00056 -0.00278 0.00115
Au9 0.00247 0.00084 -0.00072

O27 moved by 0.00007 0.00543 0.01398
O1 0.00139 -0.00353 -0.00259
O2 0.00349 0.00334 0.00171
O3 -0.00571 0.00009 0.00070
O4 0.02640 0.02863 -0.03711
O5 -0.00482 0.00071 0.00190
O6 -0.00367 0.00498 -0.00522
O7 0.00406 -0.00168 0.00303
O8 -0.04145 0.01163 0.00951
O9 -0.00384 -0.00224 0.00429
O10 -0.00032 -0.00500 -0.00463
O11 0.00258 0.00060 0.00129
O12 -0.00368 0.00089 -0.00648
O13 0.00151 0.00388 0.00499
O14 0.00141 0.00053 0.00274
O15 -0.00194 0.00891 0.00962
O16 -0.00095 0.00031 0.00097
O17 0.00161 -0.00415 -0.00291
O18 0.00149 -0.00207 0.00255
O19 -0.00275 0.00233 -0.00517
O20 -0.00144 0.00157 0.00197
O21 0.00167 0.00215 -0.00239
O22 -0.00131 -0.00538 -0.00465
O23 0.00345 0.00242 -0.00053
O24 -0.00285 0.00007 0.00191
O25 -0.00020 0.00928 0.00777
O26 -0.00465 -0.00249 -0.00035
O27 -0.02408 -0.47283 -0.47432
O28 -0.00012 -0.00393 0.00154
O29 0.00452 -0.00650 0.00165
O30 0.02641 -0.02216 0.03564
O31 -0.00017 -0.00058 0.00049
O32 0.00715 -0.00068 -0.00037
O33 0.00053 -0.00005 -0.00015
O34 -0.00022 -0.00534 -0.00763
O35 0.00574 0.00091 0.00206
O36 0.00500 -0.01525 -0.01417
K1 -0.00205 -0.00045 -0.00192
V1 -0.01117 -0.00622 0.01637
V2 0.03344 0.34389 0.34578
V3 0.00339 0.00658 0.00240
V4 -0.00490 0.00084 -0.00241
V5 -0.00483 -0.00223 -0.00662
V6 0.00785 -0.00235 0.00104
V7 -0.00229 0.00432 0.00777
V8 -0.00805 0.01150 0.01539
V9 -0.00550 0.00575 -0.01272
V10 0.00170 -0.00435 -0.01196
V11 -0.00758 0.00655 0.00754
V12 0.00571 0.00018 -0.00310
Ag1 0.00093 0.00119 -0.00206
Ag2 -0.00201 0.00373 -0.00317
Au1 -0.00031 -0.00172 0.00118
Au2 0.00180 -0.00196 -0.00101
Au3 0.00207 0.10748 0.11415
Au4 -0.00064 0.00072 0.00113
Au5 -0.00201 0.00132 0.00151
Au6 0.00027 0.00077 0.00123
Au7 -0.00060 -0.00153 0.00155
Au8 -0.00088 -0.00354 0.00020
Au9 0.00141 0.00013 0.00006

O27 moved by -0.00007 -0.00543 -0.01398
O1 0.00095 0.00491 0.00254
O2 -0.00379 -0.00240 0.00033
O3 -0.00573 0.00000 -0.00063
O4 -0.02902 -0.02799 0.03542
O5 -0.00345 -0.00025 -0.00002
O6 0.00208 -0.00142 0.00246
O7 0.00031 0.00117 -0.00300
O8 0.04247 -0.01168 -0.00975
O9 -0.00043 0.00148 -0.00332
O10 -0.00047 -0.00716 -0.00839
O11 -0.00073 -0.00225 -0.00256
O12 -0.00045 -0.00931 -0.00128
O13 0.00248 0.00012 -0.00078
O14 -0.00447 -0.00222 -0.00280
O15 -0.00079 0.00685 0.00787
O16 -0.00015 0.00080 -0.00108
O17 -0.00086 0.00326 0.00191
O18 -0.00200 0.00165 -0.00276
O19 0.00045 0.00089 0.00143
O20 0.00140 0.00072 0.00076
O21 -0.00101 -0.00084 -0.00025
O22 0.00050 0.00122 -0.00264
O23 0.01624 0.00687 0.00519
O24 -0.00273 -0.00214 -0.00278
O25 -0.00134 0.01574 0.01518
O26 -0.00974 -0.00380 -0.00306
O27 0.02198 0.45771 0.46309
O28 0.00607 0.00387 -0.00660
O29 -0.00980 0.00568 -0.00102
O30 -0.01872 0.01537 -0.03365
O31 -0.00085 -0.00045 0.00039
O32 0.00914 -0.00162 -0.00234
O33 -0.00289 -0.00167 0.00479
O34 0.00123 -0.00032 0.00135
O35 0.00098 -0.00035 0.00101
O36 0.00327 -0.00889 -0.00697
K1 -0.00188 -0.00084 0.00142
V1 0.00900 0.00182 -0.01883
V2 -0.03325 -0.31110 -0.32534
V3 0.00294 0.00518 0.01231
V4 0.00427 0.00389 0.00393
V5 0.00185 0.00009 0.00270
V6 0.00368 0.00053 -0.00039
V7 0.00008 -0.00099 -0.00015
V8 -0.01255 0.00167 -0.00318
V9 0.01220 -0.02661 -0.00239
V10 -0.00261 -0.00875 -0.00345
V11 0.00520 -0.00159 -0.00385
V12 0.00733 0.00759 0.00880
Ag1 0.00065 0.00223 -0.00096
Ag2 -0.00426 0.00289 0.00377
Au1 -0.00031 0.00076 0.00101
Au2 -0.00189 0.00197 0.00149
Au3 -0.00275 -0.11931 -0.12496
Au4 0.00004 -0.00276 -0.00015
Au5 0.00061 -0.00049 -0.00065
Au6 0.00144 0.00004 0.00006
Au7 -0.00203 0.00125 -0.00069
Au8 -0.00049 -0.00243 0.00147
Au9 0.00262 0.00138 -0.00001

O28 moved by 0.01500 0.00001 0.00000
O1 0.00147 -0.00018 -0.00166
O2 -0.00035 0.00062 0.00081
O3 -0.00415 0.00003 0.00014
O4 0.00087 0.00304 -0.00363
O5 -0.00479 0.00304 0.00187
O6 -0.00129 0.00255 -0.00288
O7 0.00465 -0.00106 0.00164
O8 -0.00105 0.00048 -0.00004
O9 -0.00345 -0.00043 0.00090
O10 0.00028 -0.00390 -0.00632
O11 0.00579 -0.00603 0.00103
O12 -0.00230 -0.00472 -0.00486
O13 0.00071 0.00364 0.00417
O14 -0.00374 -0.00134 -0.00094
O15 -0.00211 0.02568 0.02865
O16 0.00139 0.00336 -0.00282
O17 0.00430 -0.00131 0.00579
O18 -0.02360 0.00864 -0.01729
O19 0.00047 0.00096 -0.00108
O20 0.00077 0.00107 0.00063
O21 0.00311 0.00091 -0.00117
O22 0.00303 -0.00259 -0.00146
O23 0.01158 0.00579 0.00137
O24 -0.00040 -0.00176 0.00100
O25 0.00075 -0.00749 -0.00971
O26 0.02021 0.01458 -0.01098
O27 -0.00028 -0.00185 -0.00237
O28 -0.17376 -0.13719 0.11884
O29 -0.00161 -0.00070 -0.00046
O30 -0.01845 0.01560 -0.01044
O31 -0.00261 0.00132 -0.00166
O32 0.02727 0.00644 -0.01126
O33 -0.00133 -0.00094 0.00192
O34 0.00022 -0.00378 -0.00498
O35 0.00127 -0.00109 -0.00015
O36 0.00407 -0.01069 -0.01036
K1 0.00320 0.00135 0.00082
V1 -0.00249 -0.00283 0.00268
V2 0.00489 -0.00267 0.01147
V3 0.00286 0.00248 0.00531
V4 -0.00958 0.00370 -0.00284
V5 0.00590 -0.01222 0.00218
V6 0.00374 -0.00275 0.00246
V7 -0.00834 0.00305 0.00037
V8 -0.01190 0.00486 0.00669
V9 0.08644 0.02599 -0.06501
V10 0.07082 0.05671 -0.03894
V11 -0.00076 0.00376 0.00592
V12 0.01126 0.00470 0.00523
Ag1 -0.00154 -0.00108 -0.00257
Ag2 -0.00205 0.00460 -0.00174
Au1 -0.00091 -0.00217 -0.00123
Au2 0.00074 0.00096 0.00049
Au3 -0.00027 0.00032 0.00045
Au4 0.00037 -0.00154 -0.00014
Au5 -0.00063 0.00053 0.00123
Au6 0.00050 0.00171 0.00361
Au7 -0.00152 0.00011 0.00068
Au8 0.00048 -0.00095 -0.00063
Au9 0.00185 0.00070 0.00133

O28 moved by -0.01500 -0.00001 0.00000
O1 0.00087 0.00170 0.00168
O2 -0.00010 0.00024 0.00118
O3 -0.00727 0.00005 -0.00010
O4 -0.00449 -0.00321 0.00348
O5 -0.00349 -0.00259 0.00002
O6 -0.00022 0.00093 0.00021
O7 -0.00029 0.00054 -0.00163
O8 0.00367 -0.00071 -0.00039
O9 -0.00090 -0.00042 0.00017
O10 -0.00110 -0.00830 -0.00672
O11 -0.00406 0.00430 -0.00236
O12 -0.00184 -0.00277 -0.00227
O13 0.00329 0.00030 -0.00003
O14 0.00064 -0.00039 0.00085
O15 -0.00060 -0.01015 -0.01144
O16 -0.00249 -0.00227 0.00272
O17 -0.00369 0.00035 -0.00666
O18 0.02332 -0.00895 0.01719
O19 -0.00277 0.00227 -0.00261
O20 -0.00080 0.00121 0.00209
O21 -0.00254 0.00030 -0.00137
O22 -0.00383 -0.00147 -0.00578
O23 0.00831 0.00349 0.00325
O24 -0.00518 -0.00032 -0.00190
O25 -0.00225 0.03220 0.03248
O26 -0.03392 -0.02029 0.00709
O27 0.00094 0.00195 0.00278
O28 0.17845 0.13796 -0.12146
O29 -0.00378 -0.00007 0.00105
O30 0.02504 -0.02147 0.01139
O31 0.00143 -0.00217 0.00238
O32 -0.01136 -0.00924 0.00897
O33 -0.00102 -0.00072 0.00269
O34 0.00078 -0.00186 -0.00127
O35 0.00557 0.00168 0.00324
O36 0.00418 -0.01338 -0.01073
K1 -0.00690 -0.00255 -0.00097
V1 0.00062 -0.00154 -0.00559
V2 -0.00760 0.00814 -0.01334
V3 0.00354 0.00939 0.00940
V4 0.00911 0.00113 0.00435
V5 -0.00882 0.01019 -0.00604
V6 0.00770 0.00099 -0.00182
V7 0.00630 0.00024 0.00702
V8 -0.00880 0.00812 0.00541
V9 -0.07798 -0.04563 0.04644
V10 -0.07241 -0.07229 0.02463
V11 -0.00140 0.00097 -0.00214
V12 0.00179 0.00296 0.00046
Ag1 0.00306 0.00446 -0.00048
Ag2 -0.00426 0.00204 0.00238
Au1 0.00030 0.00128 0.00346
Au2 -0.00082 -0.00080 0.00018
Au3 -0.00058 -0.00029 -0.00127
Au4 -0.00098 -0.00050 0.00123
Au5 -0.00073 0.00034 -0.00033
Au6 0.00117 -0.00076 -0.00226
Au7 -0.00112 -0.00033 0.00016
Au8 -0.00188 -0.00512 0.00223
Au9 0.00219 0.00080 -0.00128

O28 moved by 0.00685 0.01334 0.00000
O1 0.00159 -0.00050 -0.00212
O2 -0.00004 0.00063 0.00087
O3 -0.00404 0.00010 -0.00001
O4 0.00262 0.00539 -0.00610
O5 -0.00415 0.00446 0.00198
O6 -0.00189 0.00331 -0.00402
O7 0.00407 0.00213 0.00066
O8 -0.00354 0.00234 0.00124
O9 -0.00271 0.00111 0.00426
O10 0.00066 -0.00283 -0.00642
O11 -0.00315 -0.00033 0.00271
O12 -0.00238 -0.00447 -0.00483
O13 0.00082 0.00529 0.00524
O14 -0.00546 -0.00153 -0.00208
O15 0.00176 0.04115 0.03840
O16 0.00291 0.00604 -0.00538
O17 0.00220 -0.00368 0.00382
O18 -0.03185 0.02575 -0.03382
O19 -0.00026 0.00181 -0.00240
O20 0.00154 0.00103 0.00033
O21 0.00143 -0.00241 0.00230
O22 -0.00002 -0.00556 -0.00380
O23 0.01234 0.00615 0.00124
O24 0.00090 -0.00218 0.00116
O25 -0.00141 -0.02238 -0.01222
O26 0.02803 0.01304 -0.00571
O27 -0.00065 -0.00299 -0.00384
O28 -0.19685 -0.28422 0.15718
O29 -0.00102 -0.00091 -0.00098
O30 -0.01648 0.02681 -0.03254
O31 -0.00287 0.00142 -0.00208
O32 0.04614 -0.01212 -0.01561
O33 -0.00142 -0.00089 0.00185
O34 0.00008 -0.00420 -0.00568
O35 0.00010 -0.00153 -0.00104
O36 0.00381 -0.00920 -0.00948
K1 0.00149 0.00351 -0.00184
V1 -0.00332 -0.00370 0.00514
V2 0.01181 -0.00853 0.01994
V3 0.00132 -0.00188 0.00570
V4 -0.00559 0.00410 -0.00424
V5 0.01249 -0.02318 0.00666
V6 0.00258 -0.00461 0.00421
V7 -0.00639 0.00779 0.00105
V8 -0.01157 0.00273 0.00689
V9 0.06310 0.05224 -0.04845
V10 0.09510 0.18187 -0.07441
V11 -0.00104 0.00449 0.00734
V12 0.01351 0.00556 0.00397
Ag1 -0.00193 -0.00298 -0.00309
Ag2 0.00084 0.00073 -0.00193
Au1 -0.00158 -0.00432 -0.00307
Au2 0.00062 -0.00121 -0.00119
Au3 -0.00019 0.00054 0.00077
Au4 -0.00003 -0.00090 -0.00002
Au5 -0.00075 0.00064 0.00145
Au6 0.00070 0.00176 0.00362
Au7 -0.00153 0.00027 0.00106
Au8 -0.00221 -0.00168 0.00553
Au9 0.00176 0.00075 0.00183

O28 moved by -0.00685 -0.01334 0.00000
O1 0.00075 0.00204 0.00215
O2 -0.00041 0.00024 0.00112
O3 -0.00742 -0.00005 0.00004
O4 -0.00627 -0.00560 0.00599
O5 -0.00416 -0.00405 -0.00009
O6 0.00040 0.00016 0.00138
O7 0.00023 -0.00264 -0.00070
O8 0.00614 -0.00256 -0.00164
O9 -0.00162 -0.00197 -0.00322
O10 -0.00149 -0.00940 -0.00661
O11 0.00482 -0.00125 -0.00406
O12 -0.00176 -0.00301 -0.00228
O13 0.00321 -0.00143 -0.00119
O14 0.00246 -0.00018 0.00204
O15 -0.00470 -0.02684 -0.02210
O16 -0.00408 -0.00505 0.00538
O17 -0.00143 0.00279 -0.00455
O18 0.03234 -0.02656 0.03447
O19 -0.00199 0.00137 -0.00122
O20 -0.00158 0.00125 0.00240
O21 -0.00086 0.00368 -0.00491
O22 -0.00070 0.00153 -0.00342
O23 0.00751 0.00311 0.00340
O24 -0.00655 0.00012 -0.00209
O25 -0.00019 0.04668 0.03506
O26 -0.04180 -0.01915 0.00191
O27 0.00132 0.00309 0.00426
O28 0.20872 0.30005 -0.16521
O29 -0.00439 0.00014 0.00158
O30 0.02336 -0.03278 0.03328
O31 0.00172 -0.00230 0.00282
O32 -0.03123 0.01046 0.01351
O33 -0.00093 -0.00077 0.00276
O34 0.00093 -0.00143 -0.00055
O35 0.00679 0.00215 0.00418
O36 0.00445 -0.01494 -0.01165
K1 -0.00521 -0.00477 0.00164
V1 0.00145 -0.00067 -0.00811
V2 -0.01450 0.01407 -0.02197
V3 0.00515 0.01382 0.00903
V4 0.00531 0.00070 0.00586
V5 -0.01570 0.02158 -0.01066
V6 0.00893 0.00295 -0.00362
V7 0.00425 -0.00454 0.00636
V8 -0.00914 0.01034 0.00520
V9 -0.05315 -0.07125 0.02869
V10 -0.10493 -0.21235 0.06678
V11 -0.00112 0.00023 -0.00362
V12 -0.00055 0.00209 0.00171
Ag1 0.00344 0.00642 0.00006
Ag2 -0.00722 0.00603 0.00265
Au1 0.00101 0.00362 0.00545
Au2 -0.00074 0.00134 0.00185
Au3 -0.00066 -0.00051 -0.00160
Au4 -0.00057 -0.00119 0.00110
Au5 -0.00061 0.00023 -0.00057
Au6 0.00094 -0.00082 -0.00224
Au7 -0.00111 -0.00050 -0.00023
Au8 0.00087 -0.00444 -0.00418
Au9 0.00228 0.00074 -0.00179

O28 moved by 0.00007 0.00543 0.01398
O1 0.00093 0.00182 0.00183
O2 0.00050 0.00106 0.00199
O3 -0.00524 0.00262 0.00249
O4 -0.00392 -0.00264 0.00300
O5 -0.00336 -0.00048 -0.00006
O6 0.00043 0.00037 0.00118
O7 0.00048 0.00122 -0.00168
O8 0.00276 -0.00093 -0.00034
O9 -0.00188 0.00187 0.00266
O10 -0.00064 -0.00683 -0.00638
O11 -0.00229 0.00094 -0.00286
O12 -0.00199 -0.00225 -0.00158
O13 0.00275 0.00089 0.00043
O14 -0.00033 -0.00019 0.00071
O15 0.00325 0.00691 -0.00958
O16 -0.00141 -0.00065 0.00137
O17 0.00958 0.00056 0.00432
O18 0.00079 -0.01519 0.00657
O19 -0.00051 0.00051 -0.00033
O20 -0.00099 0.00148 0.00231
O21 0.00081 0.00291 -0.00365
O22 -0.00311 -0.00356 -0.00629
O23 0.00932 0.00414 0.00350
O24 -0.00283 -0.00266 -0.00337
O25 -0.00724 0.02026 0.03090
O26 -0.02352 -0.00918 -0.02348
O27 0.00068 0.00118 0.00231
O28 0.06189 0.01500 -0.16758
O29 -0.00373 -0.00016 0.00116
O30 0.01651 -0.01958 0.00964
O31 0.00100 -0.00209 0.00365
O32 0.00372 -0.00712 -0.00077
O33 -0.00200 -0.00166 0.00381
O34 0.00058 -0.00182 -0.00104
O35 0.00472 0.00092 0.00260
O36 0.00416 -0.01268 -0.01047
K1 0.00038 -0.00009 0.00738
V1 -0.00097 -0.00181 -0.00602
V2 -0.00584 0.00748 -0.01092
V3 0.00262 0.00461 0.00912
V4 0.00353 0.00176 0.00656
V5 -0.00622 0.00459 -0.00429
V6 0.00697 -0.00171 -0.00376
V7 -0.00439 0.00299 0.00732
V8 -0.00994 0.00848 0.00363
V9 -0.05858 -0.04176 0.12506
V10 0.01151 0.03808 0.02067
V11 -0.00110 0.00216 -0.00326
V12 0.00475 0.00280 -0.00191
Ag1 0.00170 0.00334 -0.00034
Ag2 -0.00136 0.00076 0.00311
Au1 -0.00032 -0.00084 0.00184
Au2 -0.00012 -0.00020 0.00074
Au3 -0.00053 -0.00014 -0.00152
Au4 -0.00017 -0.00231 -0.00061
Au5 -0.00080 0.00012 -0.00041
Au6 0.00182 -0.00074 -0.00318
Au7 -0.00113 -0.00033 -0.00016
Au8 -0.00376 -0.00300 0.00497
Au9 0.00205 0.00077 -0.00101

O28 moved by -0.00007 -0.00543 -0.01398
O1 0.00141 -0.00029 -0.00181
O2 -0.00095 -0.00020 -0.00001
O3 -0.00616 -0.00251 -0.00241
O4 0.00030 0.00247 -0.00315
O5 -0.00492 0.00097 0.00196
O6 -0.00194 0.00311 -0.00385
O7 0.00389 -0.00170 0.00167
O8 -0.00015 0.00070 -0.00007
O9 -0.00247 -0.00266 -0.00153
O10 -0.00016 -0.00533 -0.00667
O11 0.00398 -0.00263 0.00155
O12 -0.00216 -0.00523 -0.00554
O13 0.00124 0.00309 0.00375
O14 -0.00281 -0.00154 -0.00082
O15 -0.00603 0.00876 0.02717
O16 0.00035 0.00179 -0.00152
O17 -0.00912 -0.00154 -0.00523
O18 -0.00158 0.01484 -0.00707
O19 -0.00180 0.00272 -0.00336
O20 0.00097 0.00080 0.00040
O21 -0.00023 -0.00172 0.00112
O22 0.00237 -0.00051 -0.00092
O23 0.01059 0.00516 0.00113
O24 -0.00271 0.00054 0.00246
O25 0.00603 0.00471 -0.00840
O26 0.00940 0.00290 0.02064
O27 -0.00002 -0.00108 -0.00190
O28 -0.06093 -0.01978 0.16617
O29 -0.00166 -0.00062 -0.00057
O30 -0.00985 0.01376 -0.00883
O31 -0.00218 0.00124 -0.00292
O32 0.01281 0.00465 -0.00211
O33 -0.00036 -0.00002 0.00080
O34 0.00043 -0.00381 -0.00521
O35 0.00209 -0.00035 0.00046
O36 0.00408 -0.01136 -0.01058
K1 -0.00386 -0.00108 -0.00739
V1 -0.00091 -0.00256 0.00311
V2 0.00317 -0.00205 0.00908
V3 0.00376 0.00714 0.00561
V4 -0.00404 0.00308 -0.00507
V5 0.00340 -0.00685 0.00051
V6 0.00446 -0.00010 0.00439
V7 0.00234 0.00030 0.00000
V8 -0.01076 0.00447 0.00844
V9 0.06913 0.02354 -0.14452
V10 -0.01176 -0.04956 -0.03573
V11 -0.00107 0.00260 0.00703
V12 0.00836 0.00486 0.00756
Ag1 -0.00017 0.00004 -0.00269
Ag2 -0.00488 0.00580 -0.00247
Au1 -0.00030 -0.00008 0.00032
Au2 0.00004 0.00035 -0.00008
Au3 -0.00031 0.00017 0.00070
Au4 -0.00045 0.00027 0.00170
Au5 -0.00056 0.00075 0.00130
Au6 -0.00016 0.00167 0.00455
Au7 -0.00151 0.00011 0.00101
Au8 0.00234 -0.00297 -0.00322
Au9 0.00198 0.00074 0.00108

O29 moved by 0.01500 0.00001 0.00000
O1 0.01176 0.00410 0.00351
O2 0.00619 0.00243 0.00291
O3 -0.00320 0.00701 -0.00262
O4 -0.00079 -0.00097 0.00524
O5 -0.00425 -0.00002 0.00045
O6 0.00446 0.00779 -0.00021
O7 0.00179 0.00001 -0.00084
O8 -0.00283 0.00125 0.00021
O9 -0.00407 -0.00329 0.00367
O10 -0.00039 -0.00814 -0.00845
O11 0.00028 -0.00086 -0.00156
O12 -0.00135 -0.00856 -0.00567
O13 0.00225 0.00032 -0.00001
O14 -0.01414 -0.00496 -0.00261
O15 -0.00145 0.00727 0.00785
O16 -0.00069 0.00036 0.00036
O17 -0.00013 -0.00057 -0.00032
O18 -0.00264 0.00255 -0.00301
O19 -0.00407 0.00452 -0.00620
O20 -0.00498 0.00237 0.00286
O21 0.00109 0.00183 -0.00272
O22 -0.00067 -0.00260 -0.00434
O23 0.01297 0.00595 0.00366
O24 -0.00236 -0.00185 -0.00255
O25 0.00062 0.01014 0.00905
O26 -0.00818 -0.00345 -0.00268
O27 0.00205 -0.00001 0.00786
O28 0.00408 0.00134 -0.00418
O29 -0.40105 0.08692 0.08425
O30 0.00548 -0.00515 0.00300
O31 0.02103 -0.02160 0.03191
O32 0.00822 -0.00099 -0.00151
O33 0.02184 0.03110 -0.02062
O34 -0.01029 -0.03543 -0.03375
O35 0.00658 0.00049 0.00221
O36 0.00538 -0.01375 -0.01340
K1 -0.00033 -0.00163 0.00080
V1 -0.01710 -0.01286 -0.01348
V2 0.00106 0.00218 -0.01110
V3 0.00482 0.00927 0.00904
V4 -0.00028 0.00261 0.00372
V5 0.00426 -0.00044 0.00139
V6 0.00750 -0.01235 0.00050
V7 0.00083 0.00052 0.00719
V8 -0.02026 -0.00176 0.02193
V9 0.00172 -0.00724 -0.00397
V10 0.00053 -0.00776 -0.00431
V11 0.36679 -0.09409 -0.08619
V12 -0.00304 0.02079 -0.00386
Ag1 0.00095 0.00190 -0.00073
Ag2 -0.00328 0.00356 0.00071
Au1 -0.00060 -0.00021 0.00158
Au2 0.00019 -0.00003 0.00104
Au3 -0.00103 0.00181 -0.00090
Au4 -0.00104 -0.00068 0.00030
Au5 -0.00100 0.00083 -0.00070
Au6 -0.00049 0.00263 0.00186
Au7 0.00991 0.02867 0.02155
Au8 -0.00127 -0.00313 0.00145
Au9 0.00266 0.00184 0.00048

O29 moved by -0.01500 -0.00001 0.00000
O1 -0.00913 -0.00259 -0.00350
O2 -0.00673 -0.00156 -0.00092
O3 -0.00828 -0.00699 0.00265
O4 -0.00288 0.00076 -0.00532
O5 -0.00402 0.00047 0.00144
O6 -0.00603 -0.00420 -0.00252
O7 0.00259 -0.00054 0.00088
O8 0.00553 -0.00151 -0.00064
O9 -0.00024 0.00252 -0.00266
O10 -0.00043 -0.00403 -0.00458
O11 0.00152 -0.00086 0.00026
O12 -0.00279 0.00117 -0.00141
O13 0.00176 0.00372 0.00426
O14 0.01090 0.00330 0.00253
O15 -0.00126 0.00852 0.00970
O16 -0.00036 0.00079 -0.00050
O17 0.00068 -0.00038 -0.00051
O18 0.00218 -0.00300 0.00285
O19 0.00181 -0.00134 0.00260
O20 0.00501 -0.00015 -0.00016
O21 -0.00054 -0.00065 0.00021
O22 -0.00010 -0.00145 -0.00286
O23 0.00686 0.00331 0.00095
O24 -0.00322 -0.00021 0.00171
O25 -0.00218 0.01503 0.01417
O26 -0.00628 -0.00285 -0.00074
O27 -0.00142 0.00010 -0.00752
O28 0.00190 -0.00133 -0.00091
O29 0.42253 -0.09856 -0.09364
O30 0.00142 -0.00091 -0.00211
O31 -0.02252 0.02118 -0.03195
O32 0.00808 -0.00131 -0.00119
O33 -0.02457 -0.03360 0.02578
O34 0.01184 0.03104 0.02873
O35 0.00020 0.00009 0.00085
O36 0.00283 -0.01027 -0.00761
K1 -0.00362 0.00036 -0.00134
V1 0.01534 0.00839 0.01054
V2 -0.00380 0.00337 0.00928
V3 0.00156 0.00251 0.00565
V4 -0.00024 0.00219 -0.00231
V5 -0.00751 -0.00177 -0.00542
V6 0.00400 0.01069 0.00018
V7 -0.00281 0.00277 0.00011
V8 -0.00025 0.01489 -0.01015
V9 0.00525 -0.01422 -0.01133
V10 -0.00150 -0.00538 -0.01117
V11 -0.39732 0.10862 0.09879
V12 0.01623 -0.01344 0.00966
Ag1 0.00063 0.00153 -0.00231
Ag2 -0.00302 0.00304 -0.00007
Au1 -0.00003 -0.00075 0.00059
Au2 -0.00027 0.00020 -0.00038
Au3 0.00019 -0.00179 0.00005
Au4 0.00043 -0.00138 0.00078
Au5 -0.00036 0.00004 0.00162
Au6 0.00230 -0.00191 -0.00073
Au7 -0.01112 -0.02846 -0.02016
Au8 -0.00010 -0.00286 0.00021
Au9 0.00135 -0.00033 -0.00038

O29 moved by 0.00685 0.01334 0.00000
O1 0.00559 -0.00021 -0.00021
O2 0.00147 0.00139 0.00219
O3 -0.00314 0.00492 -0.00391
O4 -0.00207 -0.00196 0.00411
O5 -0.00443 0.00046 0.00065
O6 0.00648 0.00678 0.00074
O7 0.00171 -0.00001 -0.00009
O8 0.00056 0.00031 -0.00015
O9 -0.00260 -0.00011 0.00044
O10 -0.00072 -0.00577 -0.00661
O11 0.00076 -0.00091 -0.00066
O12 -0.00220 -0.00337 -0.00326
O13 0.00276 0.00241 0.00198
O14 -0.00455 -0.00188 0.00547
O15 -0.00134 0.00775 0.00865
O16 0.00194 0.00394 -0.00300
O17 0.00013 -0.00023 -0.00036
O18 -0.00022 0.00004 -0.00031
O19 -0.00214 0.00247 -0.00292
O20 -0.00081 0.00566 0.00070
O21 0.00039 0.00083 -0.00148
O22 -0.00048 -0.00215 -0.00377
O23 0.01090 0.00531 0.00308
O24 -0.00280 -0.00139 -0.00061
O25 -0.00050 0.01202 0.01102
O26 -0.00749 -0.00328 -0.00193
O27 -0.00036 -0.00067 -0.00179
O28 0.00322 0.00025 -0.00294
O29 -0.10987 -0.11556 -0.06000
O30 0.00375 -0.00350 0.00084
O31 -0.00102 -0.00261 0.00493
O32 0.00827 -0.00118 -0.00150
O33 0.01388 -0.00394 -0.00413
O34 -0.02224 -0.00892 -0.00872
O35 0.00431 0.00062 0.00118
O36 0.00442 -0.01254 -0.01116
K1 -0.00126 -0.00041 0.00086
V1 -0.01105 -0.00289 -0.00833
V2 0.00029 0.00611 -0.00306
V3 0.00440 0.00539 0.00798
V4 0.00002 0.00261 0.00088
V5 -0.00848 -0.00358 -0.00026
V6 0.00130 -0.01275 0.00382
V7 -0.00038 0.00126 0.00448
V8 -0.01252 0.00374 0.00926
V9 0.00319 -0.00991 -0.00685
V10 -0.00068 -0.00655 -0.00719
V11 0.10984 0.01866 -0.01098
V12 0.00624 0.00373 0.00280
Ag1 0.00072 0.00172 -0.00123
Ag2 -0.00312 0.00320 0.00038
Au1 -0.00038 -0.00042 0.00115
Au2 -0.00003 0.00004 0.00036
Au3 -0.00129 0.00233 -0.00175
Au4 -0.00066 -0.00152 0.00027
Au5 -0.00034 -0.00054 -0.00058
Au6 0.00066 -0.00021 -0.00007
Au7 0.01267 0.10606 0.07941
Au8 -0.00095 -0.00283 0.00110
Au9 0.00020 0.00180 0.00110

O29 moved by -0.00685 -0.01334 0.00000
O1 -0.00319 0.00172 0.00023
O2 -0.00189 -0.00053 -0.00019
O3 -0.00823 -0.00475 0.00383
O4 -0.00157 0.00174 -0.00416
O5 -0.00385 -0.00001 0.00123
O6 -0.00775 -0.00309 -0.00335
O7 0.00266 -0.00051 0.00010
O8 0.00208 -0.00055 -0.00028
O9 -0.00176 -0.00075 0.00068
O10 -0.00010 -0.00644 -0.00646
O11 0.00103 -0.00080 -0.00067
O12 -0.00194 -0.00414 -0.00389
O13 0.00123 0.00155 0.00218
O14 0.00147 0.00003 -0.00592
O15 -0.00138 0.00802 0.00887
O16 -0.00299 -0.00281 0.00286
O17 0.00042 -0.00071 -0.00048
O18 -0.00031 -0.00043 0.00007
O19 -0.00016 0.00074 -0.00074
O20 0.00076 -0.00328 0.00199
O21 0.00017 0.00037 -0.00106
O22 -0.00030 -0.00192 -0.00346
O23 0.00899 0.00397 0.00157
O24 -0.00278 -0.00068 -0.00028
O25 -0.00103 0.01310 0.01214
O26 -0.00700 -0.00303 -0.00152
O27 0.00105 0.00080 0.00224
O28 0.00279 -0.00021 -0.00218
O29 0.10105 0.11797 0.06575
O30 0.00318 -0.00259 0.00008
O31 -0.00001 0.00155 -0.00385
O32 0.00802 -0.00111 -0.00120
O33 -0.01658 0.00225 0.00895
O34 0.02298 0.00330 0.00273
O35 0.00256 -0.00003 0.00192
O36 0.00382 -0.01151 -0.00990
K1 -0.00265 -0.00088 -0.00134
V1 0.00902 -0.00145 0.00531
V2 -0.00302 -0.00058 0.00107
V3 0.00200 0.00647 0.00674
V4 -0.00055 0.00219 0.00061
V5 0.00559 0.00147 -0.00362
V6 0.01005 0.01078 -0.00308
V7 -0.00158 0.00202 0.00288
V8 -0.00816 0.00929 0.00273
V9 0.00375 -0.01148 -0.00836
V10 -0.00027 -0.00662 -0.00821
V11 -0.10931 -0.01292 0.01380
V12 0.00672 0.00410 0.00280
Ag1 0.00086 0.00171 -0.00178
Ag2 -0.00319 0.00341 0.00027
Au1 -0.00025 -0.00054 0.00104
Au2 -0.00004 0.00012 0.00033
Au3 0.00047 -0.00236 0.00094
Au4 0.00002 -0.00053 0.00082
Au5 -0.00101 0.00140 0.00146
Au6 0.00110 0.00106 0.00133
Au7 -0.01438 -0.11042 -0.08309
Au8 -0.00043 -0.00316 0.00056
Au9 0.00384 -0.00029 -0.00102

O29 moved by 0.00007 0.00543 0.01398
O1 0.00146 -0.00188 -0.00325
O2 -0.00249 0.00054 0.00084
O3 -0.00767 -0.00529 0.00044
O4 0.00064 0.00034 0.00124
O5 -0.00417 0.00046 0.00126
O6 -0.00004 0.00483 -0.00427
O7 0.00236 -0.00066 0.00112
O8 0.00230 -0.00028 0.00145
O9 -0.00186 0.00138 -0.00069
O10 -0.00076 -0.00456 -0.00521
O11 0.00143 -0.00063 0.00029
O12 -0.00244 -0.00128 -0.00298
O13 0.00266 0.00379 0.00466
O14 0.00275 0.00989 0.00190
O15 -0.00127 0.00847 0.00974
O16 0.00119 0.00264 -0.00234
O17 0.00009 -0.00040 -0.00004
O18 0.00202 -0.00289 0.00260
O19 0.00006 -0.00010 0.00078
O20 0.00199 0.00159 0.00040
O21 -0.00047 -0.00040 0.00000
O22 -0.00036 -0.00172 -0.00288
O23 0.00869 0.00349 0.00187
O24 -0.00321 -0.00047 0.00145
O25 -0.00117 0.01324 0.01244
O26 -0.00671 -0.00302 -0.00105
O27 0.00152 -0.00351 0.00059
O28 0.00219 -0.00111 -0.00117
O29 0.11247 -0.16829 -0.17591
O30 0.00396 -0.00366 0.00146
O31 -0.00025 0.00534 -0.02156
O32 0.00815 -0.00131 -0.00125
O33 -0.01173 -0.01811 0.01194
O34 -0.02432 0.01002 0.00750
O35 0.00251 0.00070 0.00110
O36 0.00379 -0.01142 -0.00946
K1 -0.00264 0.00001 -0.00164
V1 -0.00422 -0.00206 0.00165
V2 -0.00383 0.00471 -0.00517
V3 0.00339 0.00402 0.00591
V4 -0.00036 0.00251 -0.00225
V5 -0.01414 -0.00221 -0.00536
V6 0.00453 0.00086 0.00676
V7 -0.00117 0.00257 0.00104
V8 -0.00493 0.01109 -0.00274
V9 0.00354 -0.01072 -0.01015
V10 -0.00151 -0.00542 -0.01079
V11 -0.08744 0.05847 0.07409
V12 0.01070 -0.00386 0.00571
Ag1 0.00064 0.00152 -0.00213
Ag2 -0.00296 0.00292 -0.00046
Au1 -0.00022 -0.00072 0.00058
Au2 0.00008 -0.00062 -0.00055
Au3 -0.00088 0.00216 -0.00004
Au4 -0.00029 -0.00167 0.00039
Au5 -0.00032 0.00011 0.00092
Au6 0.00119 -0.00192 -0.00096
Au7 0.00883 0.10369 0.11035
Au8 -0.00047 -0.00290 0.00046
Au9 -0.00080 0.00174 0.00141

O29 moved by -0.00007 -0.00543 -0.01398
O1 0.00085 0.00341 0.00327
O2 0.00200 0.00031 0.00114
O3 -0.00374 0.00539 -0.00039
O4 -0.00423 -0.00053 -0.00132
O5 -0.00410 -0.00001 0.00062
O6 -0.00149 -0.00134 0.00157
O7 0.00201 0.00014 -0.00111
O8 0.00036 0.00003 -0.00187
O9 -0.00244 -0.00217 0.00171
O10 -0.00004 -0.00764 -0.00784
O11 0.00036 -0.00108 -0.00162
O12 -0.00170 -0.00615 -0.00410
O13 0.00133 0.00017 -0.00051
O14 -0.00597 -0.01217 -0.00233
O15 -0.00145 0.00730 0.00778
O16 -0.00230 -0.00156 0.00226
O17 0.00047 -0.00055 -0.00081
O18 -0.00255 0.00252 -0.00284
O19 -0.00237 0.00333 -0.00446
O20 -0.00200 0.00065 0.00234
O21 0.00104 0.00161 -0.00255
O22 -0.00042 -0.00234 -0.00435
O23 0.01117 0.00578 0.00275
O24 -0.00236 -0.00160 -0.00235
O25 -0.00036 0.01188 0.01073
O26 -0.00778 -0.00329 -0.00239
O27 -0.00082 0.00359 -0.00017
O28 0.00382 0.00115 -0.00396
O29 -0.11673 0.17743 0.18499
O30 0.00295 -0.00241 -0.00055
O31 -0.00105 -0.00594 0.02181
O32 0.00815 -0.00098 -0.00145
O33 0.00931 0.01636 -0.00727
O34 0.02450 -0.01501 -0.01334
O35 0.00429 -0.00012 0.00197
O36 0.00445 -0.01261 -0.01160
K1 -0.00131 -0.00128 0.00114
V1 0.00241 -0.00229 -0.00452
V2 0.00105 0.00084 0.00321
V3 0.00296 0.00778 0.00882
V4 -0.00016 0.00228 0.00374
V5 0.01131 0.00002 0.00145
V6 0.00698 -0.00254 -0.00617
V7 -0.00080 0.00071 0.00634
V8 -0.01571 0.00191 0.01476
V9 0.00341 -0.01069 -0.00506
V10 0.00056 -0.00775 -0.00460
V11 0.08469 -0.05404 -0.07101
V12 0.00242 0.01131 0.00001
Ag1 0.00094 0.00191 -0.00088
Ag2 -0.00334 0.00369 0.00112
Au1 -0.00041 -0.00024 0.00161
Au2 -0.00015 0.00078 0.00123
Au3 0.00002 -0.00213 -0.00080
Au4 -0.00033 -0.00037 0.00070
Au5 -0.00103 0.00077 -0.00002
Au6 0.00053 0.00273 0.00216
Au7 -0.01113 -0.11361 -0.11686
Au8 -0.00090 -0.00308 0.00121
Au9 0.00484 -0.00025 -0.00134

O30 moved by 0.01500 0.00001 0.00000
O1 0.00034 0.00251 0.00215
O2 -0.00278 -0.00057 0.00055
O3 -0.00552 0.00081 0.00133
O4 -0.02553 -0.01883 0.01193
O5 -0.00628 0.00209 0.00302
O6 0.00147 -0.00092 0.00222
O7 0.00131 -0.00042 -0.00025
O8 0.02101 -0.01014 0.00465
O9 -0.00351 -0.00142 0.00226
O10 -0.00035 -0.00535 -0.00530
O11 0.00082 -0.00405 -0.00139
O12 -0.00230 -0.00279 -0.00233
O13 0.00168 0.00214 0.00190
O14 -0.00061 -0.00052 0.00078
O15 -0.00159 0.00550 0.00638
O16 -0.00122 -0.00062 0.00124
O17 0.00355 0.00390 -0.00168
O18 0.00218 -0.00310 0.00274
O19 0.00135 0.00175 -0.00167
O20 0.00018 0.00092 0.00142
O21 0.00234 0.00120 -0.00264
O22 0.00371 -0.00050 -0.00436
O23 0.01013 0.00547 0.00050
O24 -0.00239 -0.00324 -0.00094
O25 0.00069 -0.01100 -0.01056
O26 0.01490 -0.01077 0.01380
O27 -0.00108 0.01822 0.01719
O28 -0.01889 -0.01117 0.01613
O29 -0.00067 -0.00111 0.00110
O30 -0.15471 0.11841 -0.13113
O31 -0.00087 -0.00024 0.00077
O32 0.00557 -0.00080 -0.00036
O33 0.00059 0.00027 0.00144
O34 0.00076 -0.00370 -0.00253
O35 0.00428 0.00060 0.00222
O36 0.00779 -0.01158 -0.01385
K1 -0.00229 -0.00067 -0.00292
V1 0.00656 0.00286 -0.01414
V2 0.07651 -0.02704 0.06730
V3 0.00603 0.00486 0.00511
V4 0.00030 0.00602 0.00249
V5 -0.00341 0.00095 -0.00406
V6 0.00457 0.00003 -0.00342
V7 -0.00835 -0.00118 0.00605
V8 -0.01629 0.00644 0.01027
V9 0.07532 -0.06500 0.02269
V10 0.00614 0.00628 -0.01250
V11 -0.00339 0.00347 0.00119
V12 0.00659 0.00234 -0.00067
Ag1 -0.00227 0.00006 -0.00239
Ag2 -0.00235 0.00202 0.00122
Au1 -0.00110 -0.00147 0.00181
Au2 0.00094 0.00025 0.00337
Au3 -0.00024 -0.00092 -0.00158
Au4 0.00025 -0.00169 0.00043
Au5 -0.00029 0.00076 0.00082
Au6 0.00048 0.00402 0.00286
Au7 -0.00141 -0.00032 -0.00045
Au8 -0.00083 -0.00339 0.00053
Au9 0.00215 0.00034 -0.00071

O30 moved by -0.01500 -0.00001 0.00000
O1 0.00200 -0.00100 -0.00214
O2 0.00235 0.00144 0.00143
O3 -0.00590 -0.00071 -0.00127
O4 0.02217 0.01883 -0.01202
O5 -0.00199 -0.00164 -0.00114
O6 -0.00299 0.00441 -0.00490
O7 0.00306 -0.00013 0.00025
O8 -0.01870 0.01025 -0.00552
O9 -0.00083 0.00060 -0.00119
O10 -0.00046 -0.00685 -0.00775
O11 0.00097 0.00233 0.00007
O12 -0.00184 -0.00470 -0.00480
O13 0.00233 0.00181 0.00225
O14 -0.00250 -0.00121 -0.00087
O15 -0.00114 0.01024 0.01111
O16 0.00013 0.00171 -0.00135
O17 -0.00295 -0.00486 0.00084
O18 -0.00270 0.00269 -0.00297
O19 -0.00367 0.00149 -0.00202
O20 -0.00021 0.00137 0.00130
O21 -0.00175 0.00001 0.00008
O22 -0.00452 -0.00358 -0.00287
O23 0.00974 0.00382 0.00414
O24 -0.00318 0.00113 0.00004
O25 -0.00218 0.03570 0.03330
O26 -0.02890 0.00401 -0.01682
O27 0.00180 -0.01844 -0.01698
O28 0.02458 0.01127 -0.02106
O29 -0.00473 0.00033 -0.00052
O30 0.16138 -0.12256 0.13383
O31 -0.00030 -0.00061 -0.00005
O32 0.01071 -0.00149 -0.00233
O33 -0.00295 -0.00196 0.00319
O34 0.00024 -0.00194 -0.00371
O35 0.00256 -0.00002 0.00087
O36 0.00047 -0.01246 -0.00724
K1 -0.00163 -0.00064 0.00243
V1 -0.00844 -0.00723 0.01126
V2 -0.08024 0.03394 -0.07219
V3 0.00035 0.00698 0.00963
V4 -0.00085 -0.00116 -0.00098
V5 0.00049 -0.00301 0.00021
V6 0.00689 -0.00180 0.00406
V7 0.00631 0.00447 0.00134
V8 -0.00436 0.00654 0.00181
V9 -0.06722 0.04078 -0.03646
V10 -0.00705 -0.01936 -0.00291
V11 0.00124 0.00128 0.00258
V12 0.00645 0.00531 0.00635
Ag1 0.00380 0.00333 -0.00065
Ag2 -0.00402 0.00459 -0.00048
Au1 0.00048 0.00051 0.00038
Au2 -0.00105 -0.00014 -0.00277
Au3 -0.00060 0.00099 0.00081
Au4 -0.00087 -0.00035 0.00065
Au5 -0.00107 0.00010 0.00008
Au6 0.00119 -0.00306 -0.00151
Au7 -0.00123 0.00011 0.00131
Au8 -0.00055 -0.00260 0.00113
Au9 0.00187 0.00116 0.00078

O30 moved by 0.00685 0.01334 0.00000
O1 0.00166 -0.00012 -0.00127
O2 0.00198 0.00211 0.00197
O3 -0.00582 -0.00049 -0.00083
O4 -0.00204 0.00967 -0.01906
O5 -0.00246 -0.00099 -0.00014
O6 -0.00219 0.00366 -0.00389
O7 0.00195 0.00113 0.00146
O8 -0.00849 0.00201 0.00483
O9 -0.00166 -0.00015 -0.00024
O10 -0.00038 -0.00635 -0.00701
O11 0.00119 0.00125 -0.00021
O12 -0.00195 -0.00440 -0.00427
O13 0.00183 0.00221 0.00253
O14 -0.00228 -0.00109 -0.00055
O15 -0.00122 0.01034 0.01088
O16 0.00005 0.00147 -0.00105
O17 0.00774 0.00460 0.00155
O18 -0.00199 0.00211 -0.00229
O19 0.00036 -0.00077 0.00142
O20 -0.00015 0.00119 0.00125
O21 0.00118 0.00295 -0.00260
O22 -0.00107 -0.00182 -0.00278
O23 0.00972 0.00375 0.00249
O24 -0.00301 0.00044 -0.00010
O25 -0.00524 0.02830 0.02205
O26 -0.02286 -0.02575 -0.00735
O27 0.00376 -0.01639 -0.00028
O28 0.00954 0.01611 -0.01822
O29 -0.00365 -0.00020 -0.00012
O30 0.03655 -0.15147 0.03908
O31 -0.00062 -0.00029 0.00004
O32 0.00973 -0.00131 -0.00263
O33 -0.00132 -0.00068 0.00187
O34 0.00030 -0.00217 -0.00350
O35 0.00285 0.00008 0.00101
O36 0.00612 -0.01361 -0.01176
K1 -0.00173 -0.00046 0.00131
V1 -0.00726 -0.00716 0.00683
V2 0.02113 0.03074 0.00899
V3 0.00147 0.00665 0.00683
V4 -0.00087 -0.00192 0.00081
V5 -0.00012 -0.00269 -0.00046
V6 0.00623 -0.00149 0.00289
V7 -0.00512 0.00203 0.00210
V8 -0.01107 0.01071 0.00605
V9 -0.02942 0.10999 -0.04033
V10 -0.00555 -0.01750 -0.00358
V11 -0.00021 0.00117 0.00251
V12 0.00678 0.00463 0.00465
Ag1 0.00130 0.00336 -0.00126
Ag2 -0.00139 0.00462 -0.00141
Au1 -0.00139 -0.00181 0.00019
Au2 -0.00107 -0.00042 0.00019
Au3 -0.00058 0.00024 -0.00071
Au4 -0.00004 -0.00238 -0.00098
Au5 -0.00063 0.00060 0.00064
Au6 0.00145 -0.00247 -0.00041
Au7 -0.00127 0.00003 0.00087
Au8 -0.00066 -0.00277 0.00152
Au9 0.00190 0.00100 0.00045

O30 moved by -0.00685 -0.01334 0.00000
O1 0.00068 0.00166 0.00130
O2 -0.00243 -0.00127 0.00002
O3 -0.00560 0.00059 0.00090
O4 -0.00184 -0.00993 0.01878
O5 -0.00584 0.00146 0.00204
O6 0.00069 -0.00019 0.00124
O7 0.00241 -0.00164 -0.00144
O8 0.01132 -0.00231 -0.00534
O9 -0.00269 -0.00069 0.00135
O10 -0.00043 -0.00583 -0.00603
O11 0.00059 -0.00299 -0.00113
O12 -0.00220 -0.00307 -0.00285
O13 0.00217 0.00176 0.00163
O14 -0.00082 -0.00063 0.00046
O15 -0.00149 0.00541 0.00662
O16 -0.00115 -0.00039 0.00096
O17 -0.00731 -0.00567 -0.00245
O18 0.00149 -0.00254 0.00208
O19 -0.00268 0.00402 -0.00514
O20 0.00013 0.00109 0.00148
O21 -0.00060 -0.00174 0.00005
O22 0.00031 -0.00224 -0.00446
O23 0.01014 0.00554 0.00214
O24 -0.00256 -0.00253 -0.00081
O25 0.00388 -0.00348 0.00096
O26 0.00872 0.01991 0.00404
O27 -0.00305 0.01649 0.00068
O28 -0.00355 -0.01631 0.01335
O29 -0.00174 -0.00057 0.00072
O30 -0.03358 0.14811 -0.04107
O31 -0.00054 -0.00058 0.00070
O32 0.00653 -0.00097 -0.00005
O33 -0.00102 -0.00099 0.00274
O34 0.00072 -0.00347 -0.00272
O35 0.00400 0.00050 0.00208
O36 0.00215 -0.01047 -0.00936
K1 -0.00219 -0.00084 -0.00180
V1 0.00543 0.00282 -0.00985
V2 -0.02291 -0.02531 -0.00925
V3 0.00492 0.00518 0.00786
V4 0.00037 0.00674 0.00069
V5 -0.00282 0.00063 -0.00342
V6 0.00521 -0.00027 -0.00229
V7 0.00313 0.00120 0.00529
V8 -0.00960 0.00228 0.00606
V9 0.03893 -0.13381 0.02647
V10 0.00467 0.00444 -0.01187
V11 -0.00197 0.00358 0.00122
V12 0.00626 0.00301 0.00098
Ag1 0.00024 0.00005 -0.00177
Ag2 -0.00486 0.00197 0.00202
Au1 0.00074 0.00085 0.00202
Au2 0.00100 0.00059 0.00053
Au3 -0.00026 -0.00022 -0.00010
Au4 -0.00060 0.00036 0.00208
Au5 -0.00073 0.00027 0.00024
Au6 0.00021 0.00340 0.00171
Au7 -0.00137 -0.00025 -0.00003
Au8 -0.00072 -0.00323 0.00013
Au9 0.00212 0.00049 -0.00039

O30 moved by 0.00007 0.00543 0.01398
O1 0.00045 0.00228 0.00229
O2 -0.00241 -0.00082 0.00064
O3 -0.00561 0.00086 0.00144
O4 -0.01856 -0.01939 0.01489
O5 -0.00493 0.00137 0.00240
O6 0.00144 -0.00106 0.00261
O7 0.00221 0.00317 0.00157
O8 0.02664 -0.00902 -0.01701
O9 -0.00322 -0.00142 0.00533
O10 -0.00010 -0.00482 -0.00439
O11 0.00029 -0.00293 -0.00172
O12 -0.00215 -0.00250 -0.00162
O13 0.00284 0.00186 0.00221
O14 -0.00047 -0.00028 0.00105
O15 -0.00157 0.00602 0.00666
O16 -0.00178 -0.00118 0.00202
O17 0.00407 0.00115 -0.00281
O18 0.00174 -0.00265 0.00244
O19 -0.00168 0.00370 -0.00450
O20 0.00012 0.00118 0.00191
O21 0.00159 0.00127 -0.00264
O22 -0.00288 -0.00516 -0.00810
O23 0.00798 0.00519 0.00187
O24 -0.00279 -0.00155 -0.00004
O25 -0.00389 0.00924 -0.00870
O26 0.00107 -0.01211 0.00243
O27 0.00773 0.00830 0.02395
O28 -0.00044 -0.02063 0.00819
O29 -0.00110 -0.00099 0.00129
O30 -0.07435 0.01687 -0.18305
O31 0.00009 -0.00105 0.00191
O32 0.00624 -0.00052 -0.00007
O33 -0.00073 -0.00091 0.00269
O34 0.00060 -0.00348 -0.00289
O35 0.00419 0.00052 0.00252
O36 0.00419 -0.01224 -0.01178
K1 -0.00266 -0.00044 -0.00237
V1 0.00625 0.00349 -0.01457
V2 0.05878 -0.02734 0.15810
V3 0.00306 0.00439 0.00197
V4 0.00166 0.00161 0.00239
V5 -0.00291 0.00004 -0.00528
V6 0.00525 0.00021 -0.00421
V7 -0.00491 0.00247 0.01088
V8 -0.01005 0.00519 0.00801
V9 -0.00607 0.03530 0.02119
V10 0.00540 0.00321 -0.01208
V11 -0.00288 0.00376 -0.00006
V12 0.00662 0.00326 -0.00298
Ag1 -0.00028 0.00074 -0.00171
Ag2 0.00179 0.00419 -0.00334
Au1 -0.00055 -0.00031 0.00265
Au2 -0.00248 0.00697 0.00125
Au3 -0.00091 -0.00116 -0.00372
Au4 -0.00031 -0.00121 0.00097
Au5 -0.00082 -0.00002 0.00019
Au6 0.00105 0.00090 0.00160
Au7 -0.00136 -0.00059 -0.00054
Au8 -0.00063 -0.00320 -0.00023
Au9 0.00215 0.00028 -0.00109

O30 moved by -0.00007 -0.00543 -0.01398
O1 0.00190 -0.00077 -0.00229
O2 0.00201 0.00171 0.00137
O3 -0.00581 -0.00077 -0.00140
O4 0.01527 0.01952 -0.01520
O5 -0.00330 -0.00094 -0.00055
O6 -0.00298 0.00458 -0.00532
O7 0.00217 -0.00362 -0.00153
O8 -0.02457 0.00892 0.01710
O9 -0.00111 0.00060 -0.00423
O10 -0.00070 -0.00737 -0.00866
O11 0.00150 0.00127 0.00041
O12 -0.00199 -0.00499 -0.00552
O13 0.00118 0.00208 0.00196
O14 -0.00266 -0.00145 -0.00115
O15 -0.00115 0.00975 0.01086
O16 0.00070 0.00229 -0.00214
O17 -0.00341 -0.00208 0.00199
O18 -0.00230 0.00229 -0.00272
O19 -0.00066 -0.00048 0.00083
O20 -0.00014 0.00111 0.00081
O21 -0.00100 -0.00002 0.00006
O22 0.00203 0.00105 0.00087
O23 0.01192 0.00408 0.00278
O24 -0.00279 -0.00051 -0.00086
O25 0.00239 0.01588 0.03189
O26 -0.01573 0.00554 -0.00607
O27 -0.00741 -0.00840 -0.02442
O28 0.00666 0.02064 -0.01353
O29 -0.00434 0.00024 -0.00071
O30 0.08679 -0.02827 0.19046
O31 -0.00125 0.00017 -0.00117
O32 0.01007 -0.00176 -0.00263
O33 -0.00165 -0.00078 0.00195
O34 0.00040 -0.00213 -0.00333
O35 0.00263 0.00005 0.00056
O36 0.00401 -0.01182 -0.00925
K1 -0.00126 -0.00086 0.00192
V1 -0.00822 -0.00794 0.01180
V2 -0.06592 0.03686 -0.16650
V3 0.00326 0.00744 0.01272
V4 -0.00219 0.00312 -0.00087
V5 0.00002 -0.00215 0.00144
V6 0.00622 -0.00199 0.00487
V7 0.00290 0.00083 -0.00349
V8 -0.01056 0.00780 0.00399
V9 0.01247 -0.05532 -0.03582
V10 -0.00638 -0.01652 -0.00325
V11 0.00076 0.00096 0.00380
V12 0.00643 0.00443 0.00867
Ag1 0.00187 0.00271 -0.00130
Ag2 -0.00811 0.00252 0.00402
Au1 -0.00008 -0.00063 -0.00045
Au2 0.00242 -0.00695 -0.00063
Au3 0.00007 0.00125 0.00299
Au4 -0.00031 -0.00083 0.00010
Au5 -0.00054 0.00089 0.00069
Au6 0.00062 -0.00002 -0.00036
Au7 -0.00128 0.00037 0.00140
Au8 -0.00074 -0.00278 0.00189
Au9 0.00188 0.00122 0.00116

O31 moved by 0.01500 0.00001 0.00000
O1 0.00311 0.00137 -0.00173
O2 0.00202 0.00118 -0.00287
O3 -0.00282 -0.00016 -0.00231
O4 -0.00013 0.00075 -0.00087
O5 -0.00694 0.00051 0.00209
O6 0.00208 0.00176 -0.00140
O7 0.00455 -0.00371 0.00311
O8 0.00340 -0.00086 0.00092
O9 -0.02285 -0.01035 0.02362
O10 -0.00106 -0.00869 -0.00926
O11 0.00191 -0.00058 0.00030
O12 -0.00422 -0.02633 -0.02553
O13 0.00262 -0.00027 0.00161
O14 -0.00170 -0.00394 -0.00085
O15 -0.00155 0.00910 0.01031
O16 0.00199 0.00106 -0.00157
O17 0.00023 -0.00071 -0.00020
O18 -0.00143 0.00046 -0.00106
O19 0.00169 -0.00145 0.00238
O20 0.00828 0.00976 -0.00050
O21 -0.00031 -0.00057 0.00026
O22 0.00007 -0.00138 -0.00192
O23 0.00741 0.00334 0.00194
O24 -0.00198 -0.00081 -0.00038
O25 -0.00145 0.01394 0.01373
O26 -0.00645 -0.00276 -0.00092
O27 0.00060 -0.00071 0.00088
O28 0.00098 -0.00152 -0.00025
O29 0.01929 -0.01233 0.00540
O30 0.00318 -0.00293 0.00114
O31 -0.17105 0.12351 -0.12725
O32 0.00556 0.00068 0.00079
O33 -0.02551 -0.02231 0.01608
O34 0.00060 0.01657 0.01529
O35 0.02689 -0.00455 0.01182
O36 0.00294 -0.00989 -0.00792
K1 0.00048 -0.00218 0.00071
V1 -0.00797 -0.00352 0.00194
V2 -0.00386 0.00402 -0.00197
V3 0.01069 0.01862 0.00304
V4 -0.00262 0.00465 -0.00159
V5 -0.00074 0.00221 0.00015
V6 -0.00597 -0.00114 0.00523
V7 -0.00245 0.00270 -0.00086
V8 -0.00213 0.01310 -0.00804
V9 0.00490 -0.01200 -0.01200
V10 0.00460 -0.00791 -0.01050
V11 0.07406 -0.02662 0.06474
V12 0.08472 -0.06093 0.03377
Ag1 0.00062 0.00154 -0.00238
Ag2 -0.00378 0.00367 -0.00221
Au1 -0.00011 -0.00104 0.00033
Au2 -0.00006 -0.00023 -0.00073
Au3 -0.00058 0.00269 0.00108
Au4 0.00023 -0.00054 0.00110
Au5 0.00038 -0.00094 0.00010
Au6 0.00043 -0.00081 -0.00123
Au7 -0.00193 0.00267 0.00252
Au8 -0.00045 -0.00555 0.00089
Au9 0.00157 0.00038 0.00100

O31 moved by -0.01500 -0.00001 0.00000
O1 -0.00077 0.00017 0.00176
O2 -0.00243 -0.00032 0.00485
O3 -0.00861 0.00024 0.00236
O4 -0.00349 -0.00094 0.00074
O5 -0.00130 -0.00006 -0.00021
O6 -0.00359 0.00172 -0.00127
O7 -0.00019 0.00320 -0.00311
O8 -0.00075 0.00061 -0.00134
O9 0.01881 0.00946 -0.02278
O10 0.00026 -0.00348 -0.00377
O11 -0.00013 -0.00113 -0.00163
O12 0.00012 0.01922 0.01886
O13 0.00137 0.00425 0.00256
O14 -0.00142 0.00222 0.00075
O15 -0.00117 0.00667 0.00720
O16 -0.00311 0.00003 0.00147
O17 0.00032 -0.00025 -0.00065
O18 0.00089 -0.00083 0.00082
O19 -0.00399 0.00467 -0.00606
O20 -0.00837 -0.00742 0.00323
O21 0.00088 0.00178 -0.00281
O22 -0.00085 -0.00268 -0.00530
O23 0.01244 0.00593 0.00269
O24 -0.00360 -0.00126 -0.00051
O25 -0.00007 0.01117 0.00944
O26 -0.00804 -0.00355 -0.00253
O27 0.00008 0.00084 -0.00044
O28 0.00502 0.00156 -0.00487
O29 -0.02426 0.01117 -0.00438
O30 0.00375 -0.00315 -0.00022
O31 0.17008 -0.12687 0.12622
O32 0.01073 -0.00298 -0.00349
O33 0.02281 0.02039 -0.01145
O34 0.00038 -0.02180 -0.02121
O35 -0.02058 0.00559 -0.00911
O36 0.00529 -0.01415 -0.01314
K1 -0.00431 0.00086 -0.00134
V1 0.00605 -0.00087 -0.00489
V2 0.00108 0.00148 -0.00004
V3 -0.00436 -0.00687 0.01169
V4 0.00209 0.00014 0.00308
V5 -0.00215 -0.00435 -0.00402
V6 0.01753 -0.00065 -0.00463
V7 0.00047 0.00058 0.00822
V8 -0.01849 -0.00009 0.02002
V9 0.00205 -0.00939 -0.00321
V10 -0.00555 -0.00527 -0.00491
V11 -0.07490 0.02987 -0.05792
V12 -0.07315 0.07204 -0.02975
Ag1 0.00096 0.00189 -0.00064
Ag2 -0.00252 0.00294 0.00287
Au1 -0.00052 0.00009 0.00186
Au2 -0.00001 0.00039 0.00141
Au3 -0.00025 -0.00275 -0.00198
Au4 -0.00085 -0.00148 -0.00001
Au5 -0.00175 0.00182 0.00080
Au6 0.00123 0.00163 0.00242
Au7 -0.00070 -0.00280 -0.00158
Au8 -0.00095 -0.00037 0.00084
Au9 0.00245 0.00111 -0.00094

O31 moved by 0.00685 0.01334 0.00000
O1 0.00170 -0.00049 -0.00014
O2 0.00114 -0.00085 0.00079
O3 -0.00755 -0.00108 -0.00043
O4 -0.00202 0.00007 -0.00038
O5 -0.00284 0.00035 -0.00013
O6 0.00063 -0.00089 0.00249
O7 0.00061 0.00231 -0.00225
O8 0.00026 0.00007 -0.00073
O9 0.00323 0.01119 -0.01562
O10 0.00001 -0.00393 -0.00489
O11 0.00029 -0.00098 -0.00117
O12 -0.00630 0.01320 0.00475
O13 0.00165 0.00308 0.00219
O14 -0.00114 0.00131 0.00039
O15 -0.00127 0.00755 0.00826
O16 0.00064 0.00345 -0.00190
O17 0.00018 -0.00048 -0.00058
O18 -0.00023 0.00072 0.00069
O19 -0.00284 0.00360 -0.00452
O20 0.01355 0.00973 0.00289
O21 0.00079 0.00145 -0.00225
O22 -0.00056 -0.00240 -0.00430
O23 0.01235 0.00692 0.00362
O24 -0.00287 -0.00105 -0.00037
O25 -0.00037 0.01172 0.01059
O26 -0.00773 -0.00340 -0.00233
O27 0.00016 0.00082 0.00002
O28 0.00364 0.00039 -0.00353
O29 -0.01187 0.00197 0.00505
O30 0.00350 -0.00293 0.00016
O31 0.03499 -0.15732 0.03892
O32 0.00939 -0.00172 -0.00238
O33 -0.00143 0.01022 -0.01698
O34 0.00339 -0.01845 -0.00494
O35 -0.01357 -0.01857 0.00037
O36 0.00471 -0.01301 -0.01184
K1 -0.00168 0.00198 -0.00118
V1 -0.00239 0.00139 -0.00257
V2 -0.00033 0.00143 -0.00049
V3 -0.00129 -0.00330 0.01115
V4 0.00099 0.00056 0.00215
V5 -0.00253 -0.00493 -0.00128
V6 0.00214 0.00029 -0.00041
V7 -0.00031 0.00086 0.00623
V8 -0.01708 0.00041 0.01467
V9 0.00305 -0.00996 -0.00555
V10 -0.00262 -0.00603 -0.00725
V11 0.02290 0.02713 0.01720
V12 -0.03264 0.12987 -0.03637
Ag1 0.00073 0.00189 -0.00088
Ag2 -0.00261 0.00339 0.00180
Au1 -0.00042 -0.00013 0.00145
Au2 -0.00003 0.00023 0.00089
Au3 0.00013 -0.00278 -0.00126
Au4 -0.00023 -0.00064 0.00067
Au5 -0.00073 -0.00163 -0.00148
Au6 0.00074 0.00086 0.00032
Au7 -0.00186 -0.00092 0.00031
Au8 0.00060 -0.00202 0.00314
Au9 0.00121 -0.00053 -0.00079

O31 moved by -0.00685 -0.01334 0.00000
O1 0.00060 0.00206 0.00022
O2 -0.00152 0.00171 0.00118
O3 -0.00391 0.00116 0.00049
O4 -0.00163 -0.00027 0.00026
O5 -0.00541 0.00009 0.00200
O6 -0.00214 0.00435 -0.00513
O7 0.00374 -0.00279 0.00222
O8 0.00237 -0.00031 0.00030
O9 -0.00756 -0.01186 0.01648
O10 -0.00081 -0.00825 -0.00815
O11 0.00148 -0.00073 -0.00017
O12 0.00197 -0.02030 -0.01177
O13 0.00234 0.00091 0.00199
O14 -0.00196 -0.00300 -0.00047
O15 -0.00144 0.00820 0.00924
O16 -0.00174 -0.00236 0.00179
O17 0.00038 -0.00048 -0.00028
O18 -0.00030 -0.00112 -0.00095
O19 0.00050 -0.00036 0.00081
O20 -0.01334 -0.00725 -0.00013
O21 -0.00021 -0.00023 -0.00032
O22 -0.00022 -0.00167 -0.00295
O23 0.00755 0.00237 0.00103
O24 -0.00271 -0.00103 -0.00053
O25 -0.00114 0.01337 0.01255
O26 -0.00677 -0.00291 -0.00113
O27 0.00051 -0.00069 0.00040
O28 0.00239 -0.00033 -0.00162
O29 0.00630 -0.00267 -0.00439
O30 0.00343 -0.00315 0.00075
O31 -0.03207 0.15379 -0.03528
O32 0.00693 -0.00059 -0.00034
O33 -0.00071 -0.01187 0.02178
O34 -0.00241 0.01283 -0.00127
O35 0.02009 0.01874 0.00269
O36 0.00354 -0.01106 -0.00924
K1 -0.00224 -0.00329 0.00068
V1 0.00051 -0.00579 -0.00043
V2 -0.00242 0.00407 -0.00147
V3 0.00760 0.01506 0.00363
V4 -0.00149 0.00422 -0.00063
V5 -0.00041 0.00282 -0.00259
V6 0.00937 -0.00202 0.00102
V7 -0.00166 0.00241 0.00118
V8 -0.00361 0.01255 -0.00255
V9 0.00389 -0.01143 -0.00962
V10 0.00165 -0.00714 -0.00810
V11 -0.02616 -0.02235 -0.01512
V12 0.04295 -0.11989 0.04060
Ag1 0.00085 0.00154 -0.00213
Ag2 -0.00369 0.00322 -0.00112
Au1 -0.00021 -0.00082 0.00076
Au2 -0.00004 -0.00006 -0.00019
Au3 -0.00096 0.00275 0.00039
Au4 -0.00041 -0.00139 0.00042
Au5 -0.00063 0.00249 0.00235
Au6 0.00094 0.00002 0.00093
Au7 -0.00077 0.00066 0.00053
Au8 -0.00196 -0.00394 -0.00143
Au9 0.00283 0.00202 0.00085

O31 moved by 0.00007 0.00543 0.01398
O1 0.00228 0.00009 -0.00172
O2 -0.00502 0.00139 0.00235
O3 -0.00501 -0.00154 -0.00337
O4 -0.00165 -0.00053 0.00056
O5 -0.00562 0.00031 0.00191
O6 -0.00097 0.00369 -0.00398
O7 0.00379 -0.00254 0.00232
O8 0.00270 -0.00062 0.00093
O9 -0.00286 -0.01616 0.01110
O10 -0.00082 -0.00759 -0.00839
O11 0.00200 -0.00038 0.00038
O12 -0.00840 -0.00780 -0.02361
O13 0.00223 0.00109 0.00219
O14 -0.00213 -0.00302 -0.00098
O15 -0.00138 0.00938 0.01078
O16 0.00063 0.00078 -0.00092
O17 -0.00005 -0.00019 0.00034
O18 -0.00078 0.00186 0.00040
O19 0.00126 -0.00112 0.00204
O20 0.00301 0.00319 -0.00208
O21 -0.00080 -0.00097 0.00082
O22 -0.00005 -0.00128 -0.00183
O23 0.00806 0.00322 0.00185
O24 -0.00293 0.00087 0.00100
O25 -0.00127 0.01397 0.01396
O26 -0.00622 -0.00284 -0.00008
O27 0.00044 -0.00050 0.00046
O28 0.00173 -0.00117 0.00055
O29 0.01969 -0.00806 -0.01662
O30 0.00391 -0.00355 0.00197
O31 -0.07694 0.01566 -0.18350
O32 0.00648 -0.00018 0.00001
O33 -0.01648 -0.02035 0.01607
O34 0.00765 0.00547 0.01785
O35 0.01163 -0.00264 0.00374
O36 0.00324 -0.01061 -0.00833
K1 0.00123 -0.00226 -0.00112
V1 0.00031 -0.00197 0.00141
V2 -0.00288 0.00430 -0.00292
V3 0.00795 0.01371 0.00407
V4 -0.00191 0.00295 -0.00286
V5 0.00031 -0.00095 -0.00049
V6 0.00176 -0.00044 0.00635
V7 -0.00139 0.00253 -0.00108
V8 -0.00352 0.01285 -0.00608
V9 0.00394 -0.01148 -0.01307
V10 0.00178 -0.00825 -0.01199
V11 0.06578 -0.03102 0.15945
V12 -0.01039 0.04953 0.03071
Ag1 0.00089 0.00182 -0.00252
Ag2 -0.00365 0.00362 -0.00175
Au1 -0.00016 -0.00090 0.00013
Au2 -0.00006 -0.00043 -0.00067
Au3 -0.00002 -0.00009 0.00045
Au4 -0.00045 -0.00189 -0.00004
Au5 -0.00057 0.00005 0.00113
Au6 -0.00013 -0.00092 -0.00266
Au7 -0.00288 0.00410 0.00110
Au8 0.00086 -0.00306 0.00289
Au9 0.00184 0.00085 0.00141

O31 moved by -0.00007 -0.00543 -0.01398
O1 0.00008 0.00146 0.00172
O2 0.00454 -0.00051 -0.00037
O3 -0.00637 0.00167 0.00343
O4 -0.00197 0.00034 -0.00070
O5 -0.00268 0.00014 -0.00001
O6 -0.00053 -0.00019 0.00128
O7 0.00061 0.00197 -0.00228
O8 -0.00002 0.00036 -0.00134
O9 -0.00169 0.01539 -0.00980
O10 0.00001 -0.00462 -0.00467
O11 -0.00021 -0.00133 -0.00171
O12 0.00424 0.00037 0.01647
O13 0.00177 0.00286 0.00198
O14 -0.00099 0.00125 0.00087
O15 -0.00134 0.00639 0.00674
O16 -0.00174 0.00027 0.00085
O17 0.00061 -0.00077 -0.00119
O18 0.00023 -0.00227 -0.00067
O19 -0.00354 0.00432 -0.00568
O20 -0.00318 -0.00096 0.00477
O21 0.00137 0.00218 -0.00336
O22 -0.00072 -0.00278 -0.00538
O23 0.01177 0.00602 0.00277
O24 -0.00263 -0.00296 -0.00191
O25 -0.00025 0.01115 0.00922
O26 -0.00827 -0.00347 -0.00336
O27 0.00024 0.00061 -0.00004
O28 0.00426 0.00119 -0.00567
O29 -0.02456 0.00715 0.01668
O30 0.00302 -0.00252 -0.00104
O31 0.07017 -0.01134 0.17872
O32 0.00978 -0.00210 -0.00267
O33 0.01378 0.01833 -0.01124
O34 -0.00630 -0.01090 -0.02330
O35 -0.00454 0.00341 -0.00050
O36 0.00498 -0.01342 -0.01271
K1 -0.00502 0.00093 0.00042
V1 -0.00223 -0.00242 -0.00429
V2 0.00008 0.00122 0.00094
V3 -0.00153 -0.00174 0.01059
V4 0.00136 0.00189 0.00435
V5 -0.00320 -0.00108 -0.00339
V6 0.00971 -0.00137 -0.00572
V7 -0.00060 0.00075 0.00842
V8 -0.01703 0.00023 0.01796
V9 0.00303 -0.00994 -0.00217
V10 -0.00265 -0.00493 -0.00341
V11 -0.06369 0.03216 -0.14996
V12 0.02412 -0.04351 -0.02555
Ag1 0.00069 0.00161 -0.00050
Ag2 -0.00266 0.00298 0.00238
Au1 -0.00046 -0.00006 0.00206
Au2 -0.00001 0.00059 0.00134
Au3 -0.00081 0.00009 -0.00126
Au4 -0.00017 -0.00014 0.00114
Au5 -0.00079 0.00084 -0.00021
Au6 0.00178 0.00174 0.00382
Au7 0.00022 -0.00421 -0.00020
Au8 -0.00226 -0.00297 -0.00129
Au9 0.00218 0.00064 -0.00135

O32 moved by 0.01500 0.00001 0.00000
O1 0.00164 -0.00092 -0.00259
O2 -0.00133 0.00009 -0.00006
O3 -0.00452 -0.00183 -0.00171
O4 -0.00078 0.00109 -0.00186
O5 -0.00895 0.00220 0.00319
O6 -0.00059 0.00162 -0.00163
O7 0.00579 0.00765 -0.00044
O8 0.00133 -0.00034 -0.00018
O9 -0.00256 -0.00069 0.00099
O10 0.00133 0.00080 -0.00851
O11 0.00992 0.00209 0.00225
O12 -0.00236 -0.00557 -0.00523
O13 0.00365 -0.00226 -0.00029
O14 0.00199 -0.00039 0.00108
O15 -0.00880 -0.02548 -0.02521
O16 -0.00319 -0.00422 0.00391
O17 -0.00427 0.00115 0.00077
O18 0.02475 -0.02298 0.03262
O19 0.00119 -0.00081 0.00137
O20 -0.00096 0.00123 0.00087
O21 0.00396 -0.00263 0.00927
O22 0.00219 -0.00528 0.00245
O23 0.00838 0.00389 0.00108
O24 0.02068 0.00358 0.00415
O25 -0.00012 0.01068 0.00889
O26 -0.00431 -0.00227 -0.00085
O27 0.00015 -0.00051 -0.00065
O28 0.02243 0.03403 -0.02077
O29 -0.00263 -0.00028 0.00025
O30 0.00087 0.00011 -0.00283
O31 -0.00321 0.00232 -0.00250
O32 -0.43870 0.08298 0.09865
O33 -0.00008 0.00043 0.00083
O34 0.00041 -0.00314 -0.00396
O35 -0.01009 -0.00275 -0.00205
O36 0.00612 -0.01527 -0.01417
K1 -0.00279 -0.00149 -0.00144
V1 -0.00104 -0.00086 0.00168
V2 -0.00009 0.00212 0.00251
V3 0.00612 -0.00295 0.00664
V4 -0.02430 -0.01394 -0.01703
V5 -0.01163 0.01685 -0.00879
V6 0.00702 0.00357 0.00075
V7 0.00159 0.00529 -0.00967
V8 -0.01241 0.01108 0.00913
V9 -0.00399 -0.01690 0.00637
V10 0.40378 -0.09824 -0.11303
V11 -0.00013 0.00127 0.00514
V12 0.01354 0.00491 0.00512
Ag1 -0.00038 0.00380 -0.00266
Ag2 -0.00252 0.00458 -0.00126
Au1 -0.00192 0.00087 0.00448
Au2 -0.00114 -0.00005 -0.00008
Au3 -0.00044 0.00000 0.00023
Au4 0.00009 -0.00124 0.00109
Au5 -0.00016 0.00053 0.00129
Au6 0.00056 0.00043 0.00145
Au7 -0.00197 -0.00008 0.00055
Au8 0.01067 0.02119 0.02885
Au9 0.00219 0.00092 0.00152

O32 moved by -0.01500 -0.00001 0.00000
O1 0.00071 0.00241 0.00255
O2 0.00085 0.00075 0.00201
O3 -0.00687 0.00187 0.00172
O4 -0.00283 -0.00125 0.00168
O5 0.00060 -0.00171 -0.00127
O6 -0.00091 0.00187 -0.00107
O7 -0.00136 -0.00828 0.00052
O8 0.00134 0.00007 -0.00027
O9 -0.00184 -0.00021 0.00014
O10 -0.00206 -0.01288 -0.00453
O11 -0.00802 -0.00385 -0.00363
O12 -0.00180 -0.00198 -0.00195
O13 0.00038 0.00613 0.00442
O14 -0.00502 -0.00133 -0.00114
O15 0.00564 0.03997 0.04143
O16 0.00204 0.00519 -0.00392
O17 0.00477 -0.00208 -0.00158
O18 -0.02482 0.02201 -0.03197
O19 -0.00349 0.00402 -0.00504
O20 0.00093 0.00104 0.00184
O21 -0.00337 0.00386 -0.01191
O22 -0.00291 0.00122 -0.00958
O23 0.01146 0.00537 0.00352
O24 -0.02691 -0.00554 -0.00490
O25 -0.00138 0.01439 0.01420
O26 -0.01014 -0.00402 -0.00258
O27 0.00052 0.00061 0.00105
O28 -0.01617 -0.03309 0.01525
O29 -0.00277 -0.00049 0.00034
O30 0.00601 -0.00613 0.00367
O31 0.00195 -0.00311 0.00313
O32 0.42731 -0.07576 -0.09075
O33 -0.00223 -0.00205 0.00372
O34 0.00059 -0.00250 -0.00230
O35 0.01706 0.00325 0.00505
O36 0.00219 -0.00889 -0.00701
K1 -0.00113 0.00016 0.00093
V1 -0.00082 -0.00349 -0.00451
V2 -0.00267 0.00338 -0.00440
V3 0.00024 0.01465 0.00796
V4 0.02362 0.01882 0.01857
V5 0.00854 -0.01856 0.00475
V6 0.00440 -0.00523 -0.00010
V7 -0.00362 -0.00203 0.01685
V8 -0.00829 0.00198 0.00305
V9 0.01083 -0.00460 -0.02133
V10 -0.37518 0.07661 0.08807
V11 -0.00200 0.00342 -0.00128
V12 -0.00012 0.00291 0.00069
Ag1 0.00193 -0.00032 -0.00040
Ag2 -0.00376 0.00205 0.00188
Au1 0.00115 -0.00169 -0.00211
Au2 0.00103 0.00024 0.00079
Au3 -0.00041 0.00002 -0.00104
Au4 -0.00070 -0.00081 0.00003
Au5 -0.00118 0.00035 -0.00039
Au6 0.00111 0.00045 -0.00016
Au7 -0.00069 -0.00014 0.00030
Au8 -0.01359 -0.02765 -0.02756
Au9 0.00185 0.00059 -0.00145

O32 moved by 0.00685 0.01334 0.00000
O1 0.00128 0.00037 -0.00028
O2 -0.00056 0.00031 0.00099
O3 -0.00636 0.00039 0.00019
O4 -0.00168 0.00012 -0.00028
O5 -0.00546 0.00239 0.00115
O6 -0.00097 0.00162 -0.00105
O7 0.00753 0.00661 -0.00017
O8 0.00106 0.00015 -0.00006
O9 0.00014 0.00234 -0.00221
O10 0.00267 -0.00004 -0.01213
O11 0.00303 0.00038 0.00091
O12 -0.00144 -0.00296 -0.00351
O13 0.00204 0.00199 0.00196
O14 -0.00068 -0.00051 -0.00039
O15 -0.02261 -0.00062 0.00214
O16 -0.00106 0.00080 -0.00026
O17 -0.00081 0.00006 -0.00049
O18 -0.00013 -0.00305 0.00593
O19 -0.00073 0.00090 -0.00112
O20 -0.00054 0.00158 0.00122
O21 0.00113 -0.00341 0.00538
O22 -0.00143 -0.00199 -0.00644
O23 0.00961 0.00446 0.00212
O24 0.00640 -0.00265 -0.00014
O25 -0.00056 0.01180 0.01089
O26 -0.00611 -0.00264 -0.00112
O27 0.00029 0.00006 0.00017
O28 0.01900 0.00055 -0.01078
O29 -0.00252 -0.00045 0.00016
O30 0.00258 -0.00192 -0.00033
O31 -0.00014 -0.00059 0.00053
O32 -0.11743 -0.10768 -0.06219
O33 -0.00102 -0.00070 0.00211
O34 0.00054 -0.00278 -0.00310
O35 0.00084 -0.00010 0.00946
O36 0.00455 -0.01275 -0.01127
K1 -0.00245 -0.00069 -0.00037
V1 -0.00077 -0.00150 -0.00126
V2 -0.00075 0.00228 -0.00036
V3 0.00038 -0.00487 0.00974
V4 -0.01441 -0.00150 -0.00791
V5 -0.00202 -0.00083 -0.00203
V6 0.00737 -0.00137 0.00036
V7 0.00191 0.00687 0.00210
V8 -0.01074 0.00760 0.00654
V9 0.00116 -0.01321 -0.00368
V10 0.12432 0.00389 -0.02558
V11 -0.00142 0.00251 0.00200
V12 -0.00055 0.00146 0.00481
Ag1 0.00105 0.00168 -0.00212
Ag2 -0.00319 0.00318 -0.00021
Au1 -0.00060 -0.00118 0.00060
Au2 -0.00016 -0.00047 -0.00019
Au3 -0.00045 -0.00006 -0.00037
Au4 -0.00027 -0.00101 0.00051
Au5 -0.00069 0.00048 0.00046
Au6 0.00071 0.00045 0.00070
Au7 -0.00151 -0.00008 0.00070
Au8 0.01088 0.10276 0.08519
Au9 0.00170 0.00156 0.00240

O32 moved by -0.00685 -0.01334 0.00000
O1 0.00105 0.00116 0.00030
O2 0.00010 0.00054 0.00099
O3 -0.00507 -0.00030 -0.00012
O4 -0.00195 -0.00031 0.00014
O5 -0.00279 -0.00198 0.00074
O6 -0.00054 0.00186 -0.00163
O7 -0.00336 -0.00736 0.00016
O8 0.00158 -0.00039 -0.00037
O9 -0.00451 -0.00321 0.00332
O10 -0.00353 -0.01227 -0.00073
O11 -0.00129 -0.00211 -0.00225
O12 -0.00269 -0.00451 -0.00361
O13 0.00196 0.00200 0.00224
O14 -0.00245 -0.00122 0.00028
O15 0.02015 0.01637 0.01510
O16 -0.00001 0.00033 0.00011
O17 0.00136 -0.00103 -0.00034
O18 -0.00055 0.00289 -0.00651
O19 -0.00160 0.00235 -0.00259
O20 0.00053 0.00069 0.00150
O21 -0.00056 0.00467 -0.00801
O22 0.00063 -0.00204 -0.00081
O23 0.01028 0.00483 0.00252
O24 -0.01206 0.00066 -0.00073
O25 -0.00096 0.01329 0.01224
O26 -0.00837 -0.00366 -0.00233
O27 0.00038 0.00005 0.00025
O28 -0.01259 -0.00038 0.00543
O29 -0.00288 -0.00032 0.00043
O30 0.00432 -0.00412 0.00120
O31 -0.00103 -0.00027 0.00019
O32 0.13662 0.10347 0.05469
O33 -0.00133 -0.00096 0.00249
O34 0.00046 -0.00285 -0.00313
O35 0.00600 0.00083 -0.00604
O36 0.00371 -0.01132 -0.00981
K1 -0.00147 -0.00061 -0.00011
V1 -0.00108 -0.00286 -0.00166
V2 -0.00199 0.00321 -0.00159
V3 0.00605 0.01686 0.00489
V4 0.01414 0.00627 0.00949
V5 -0.00082 -0.00144 -0.00178
V6 0.00405 -0.00041 0.00028
V7 -0.00391 -0.00361 0.00528
V8 -0.00994 0.00537 0.00554
V9 0.00575 -0.00824 -0.01142
V10 -0.12744 -0.01877 0.01097
V11 -0.00075 0.00222 0.00177
V12 0.01357 0.00623 0.00089
Ag1 0.00052 0.00176 -0.00090
Ag2 -0.00308 0.00343 0.00085
Au1 -0.00014 0.00027 0.00161
Au2 0.00008 0.00064 0.00088
Au3 -0.00040 0.00009 -0.00046
Au4 -0.00036 -0.00103 0.00058
Au5 -0.00066 0.00038 0.00043
Au6 0.00096 0.00042 0.00057
Au7 -0.00113 -0.00014 0.00015
Au8 -0.01329 -0.10540 -0.07922
Au9 0.00233 -0.00006 -0.00234

O32 moved by 0.00007 0.00543 0.01398
O1 0.00078 0.00239 0.00262
O2 0.00077 0.00095 0.00209
O3 -0.00732 0.00147 0.00116
O4 -0.00297 -0.00127 0.00176
O5 -0.00203 -0.00009 -0.00011
O6 -0.00079 0.00139 -0.00024
O7 0.00237 0.00438 -0.00295
O8 0.00068 0.00002 0.00028
O9 -0.00037 0.00137 -0.00204
O10 -0.00181 -0.01227 -0.00788
O11 -0.00183 -0.00068 -0.00122
O12 -0.00111 -0.00201 -0.00173
O13 0.00111 0.00378 0.00241
O14 -0.00264 -0.00056 -0.00074
O15 -0.02691 0.01783 0.02024
O16 0.00010 0.00321 -0.00203
O17 0.00148 -0.00110 0.00244
O18 -0.00110 0.00730 -0.02271
O19 -0.00016 0.00049 -0.00023
O20 0.00013 0.00127 0.00193
O21 0.00552 0.00039 0.00283
O22 -0.00028 -0.00491 -0.00516
O23 0.01120 0.00528 0.00347
O24 -0.00574 -0.00463 -0.00521
O25 -0.00099 0.01325 0.01271
O26 -0.00793 -0.00385 -0.00174
O27 0.00030 0.00045 0.00122
O28 -0.00347 -0.01627 0.00216
O29 -0.00279 -0.00051 0.00038
O30 0.00449 -0.00498 0.00272
O31 0.00207 -0.00311 0.00310
O32 0.12268 -0.17023 -0.20169
O33 -0.00212 -0.00207 0.00374
O34 0.00061 -0.00234 -0.00215
O35 0.00737 0.00937 0.00500
O36 0.00346 -0.01103 -0.00909
K1 -0.00208 -0.00002 0.00086
V1 -0.00108 -0.00290 -0.00496
V2 -0.00109 0.00352 -0.00399
V3 0.00220 0.00568 0.01441
V4 -0.00469 0.00229 0.00635
V5 0.00288 -0.00913 0.00131
V6 0.00690 -0.00340 -0.00062
V7 -0.00382 0.00660 -0.00050
V8 -0.01097 0.00627 0.00282
V9 0.00695 -0.00790 -0.01442
V10 -0.08763 0.04374 0.06963
V11 -0.00198 0.00352 -0.00126
V12 -0.00696 0.00213 0.00125
Ag1 0.00115 0.00130 -0.00065
Ag2 -0.00339 0.00415 0.00156
Au1 0.00030 -0.00237 -0.00156
Au2 0.00048 -0.00046 -0.00007
Au3 -0.00031 -0.00010 -0.00116
Au4 -0.00027 -0.00177 -0.00063
Au5 -0.00112 0.00041 -0.00052
Au6 0.00094 0.00033 -0.00015
Au7 -0.00093 -0.00017 0.00044
Au8 0.01067 0.11576 0.12415
Au9 0.00110 -0.00015 0.00235

O32 moved by -0.00007 -0.00543 -0.01398
O1 0.00155 -0.00087 -0.00258
O2 -0.00123 -0.00010 -0.00010
O3 -0.00412 -0.00137 -0.00110
O4 -0.00068 0.00107 -0.00188
O5 -0.00626 0.00056 0.00200
O6 -0.00071 0.00208 -0.00240
O7 0.00200 -0.00490 0.00297
O8 0.00196 -0.00027 -0.00070
O9 -0.00397 -0.00220 0.00308
O10 0.00100 0.00005 -0.00518
O11 0.00365 -0.00103 -0.00010
O12 -0.00301 -0.00545 -0.00536
O13 0.00289 0.00015 0.00171
O14 -0.00044 -0.00115 0.00066
O15 0.02507 -0.00265 -0.00315
O16 -0.00122 -0.00216 0.00197
O17 -0.00095 0.00016 -0.00332
O18 0.00071 -0.00798 0.02290
O19 -0.00216 0.00275 -0.00346
O20 -0.00017 0.00102 0.00079
O21 -0.00507 0.00083 -0.00549
O22 -0.00049 0.00087 -0.00202
O23 0.00868 0.00401 0.00116
O24 0.00027 0.00257 0.00432
O25 -0.00052 0.01184 0.01044
O26 -0.00655 -0.00245 -0.00170
O27 0.00038 -0.00033 -0.00080
O28 0.00951 0.01635 -0.00730
O29 -0.00261 -0.00026 0.00021
O30 0.00243 -0.00109 -0.00181
O31 -0.00322 0.00220 -0.00235
O32 -0.10736 0.15777 0.18934
O33 -0.00023 0.00040 0.00088
O34 0.00040 -0.00328 -0.00407
O35 -0.00038 -0.00817 -0.00158
O36 0.00480 -0.01306 -0.01200
K1 -0.00184 -0.00129 -0.00133
V1 -0.00078 -0.00144 0.00201
V2 -0.00166 0.00199 0.00200
V3 0.00415 0.00607 0.00033
V4 0.00409 0.00245 -0.00496
V5 -0.00586 0.00721 -0.00520
V6 0.00459 0.00166 0.00123
V7 0.00189 -0.00339 0.00784
V8 -0.00971 0.00672 0.00925
V9 0.00000 -0.01350 -0.00077
V10 0.08706 -0.05642 -0.08428
V11 -0.00020 0.00123 0.00500
V12 0.01984 0.00561 0.00447
Ag1 0.00042 0.00214 -0.00237
Ag2 -0.00291 0.00246 -0.00091
Au1 -0.00098 0.00147 0.00382
Au2 -0.00056 0.00063 0.00076
Au3 -0.00053 0.00012 0.00032
Au4 -0.00035 -0.00027 0.00173
Au5 -0.00024 0.00046 0.00141
Au6 0.00073 0.00055 0.00142
Au7 -0.00172 -0.00006 0.00041
Au8 -0.01232 -0.11198 -0.11386
Au9 0.00294 0.00165 -0.00227

O33 moved by 0.01500 0.00001 0.00000
O1 0.00449 -0.00082 0.00155
O2 0.00153 -0.00144 0.00256
O3 -0.00538 0.00210 0.00004
O4 0.00054 0.00011 0.00024
O5 -0.00332 0.00009 0.00003
O6 0.00187 0.00103 0.00119
O7 0.00149 0.00114 -0.00156
O8 0.00274 -0.00076 0.00331
O9 -0.00001 0.00212 -0.00297
O10 -0.00007 -0.00654 -0.00696
O11 0.00115 -0.00053 -0.00085
O12 -0.00210 -0.00111 -0.00109
O13 0.00171 0.00077 0.00029
O14 -0.00391 -0.00244 -0.00204
O15 -0.00181 0.00588 0.00653
O16 -0.00099 0.00050 0.00027
O17 -0.00260 0.00045 -0.00016
O18 -0.00232 0.00163 -0.00278
O19 -0.02914 0.01972 -0.01935
O20 0.00085 0.00369 0.00135
O21 0.00300 0.00455 -0.00510
O22 -0.00147 -0.00440 -0.00631
O23 0.03366 0.02251 0.00224
O24 -0.00245 -0.00189 -0.00228
O25 -0.00063 0.01406 0.01108
O26 -0.00513 -0.00207 -0.00234
O27 0.00214 -0.00040 0.00222
O28 0.00285 -0.00017 -0.00337
O29 0.02076 0.00503 -0.01336
O30 0.00522 -0.00411 0.00136
O31 -0.02490 0.01155 -0.02052
O32 0.00922 -0.00152 -0.00222
O33 -0.17646 -0.14178 0.14359
O34 0.00105 0.02127 0.01732
O35 0.00062 -0.00027 0.00087
O36 0.01027 -0.02981 -0.03122
K1 -0.00234 -0.00072 0.00176
V1 -0.00876 0.00081 -0.00433
V2 -0.00713 0.00346 -0.00512
V3 0.00156 0.00403 0.01006
V4 -0.00185 0.00089 0.00534
V5 0.00285 -0.00037 0.00128
V6 0.00536 -0.00466 -0.00160
V7 0.00674 -0.00418 0.01832
V8 0.07185 0.03944 -0.06223
V9 0.00116 -0.01199 -0.00688
V10 -0.00005 -0.00507 -0.00264
V11 0.07841 0.06958 -0.03458
V12 0.01484 -0.00950 0.00825
Ag1 0.00111 0.00181 0.00006
Ag2 -0.00280 0.00386 0.00136
Au1 0.00025 0.00172 0.00288
Au2 0.00043 -0.00045 -0.00029
Au3 -0.00157 0.00058 -0.00138
Au4 0.00048 -0.00058 0.00039
Au5 -0.00208 -0.00381 -0.00200
Au6 0.00020 -0.00333 -0.00091
Au7 -0.00151 0.00229 0.00135
Au8 -0.00066 -0.00247 0.00088
Au9 0.00103 0.00055 -0.00153

O33 moved by -0.01500 -0.00001 0.00000
O1 -0.00216 0.00236 -0.00154
O2 -0.00194 0.00229 -0.00059
O3 -0.00604 -0.00200 0.00001
O4 -0.00418 -0.00030 -0.00037
O5 -0.00496 0.00036 0.00185
O6 -0.00336 0.00245 -0.00384
O7 0.00289 -0.00166 0.00157
O8 -0.00015 0.00052 -0.00375
O9 -0.00432 -0.00294 0.00405
O10 -0.00074 -0.00565 -0.00608
O11 0.00063 -0.00119 -0.00049
O12 -0.00205 -0.00635 -0.00601
O13 0.00229 0.00321 0.00388
O14 0.00081 0.00071 0.00195
O15 -0.00090 0.00990 0.01100
O16 -0.00010 0.00061 -0.00037
O17 0.00319 -0.00141 -0.00070
O18 0.00179 -0.00203 0.00255
O19 0.02728 -0.01674 0.01577
O20 -0.00086 -0.00141 0.00136
O21 -0.00246 -0.00336 0.00257
O22 0.00070 0.00037 -0.00089
O23 -0.01425 -0.01370 0.00272
O24 -0.00313 -0.00019 0.00138
O25 -0.00089 0.01106 0.01210
O26 -0.00937 -0.00424 -0.00111
O27 -0.00146 0.00052 -0.00179
O28 0.00316 0.00021 -0.00175
O29 -0.02567 -0.00536 0.01350
O30 0.00168 -0.00195 -0.00045
O31 0.02344 -0.01246 0.02106
O32 0.00707 -0.00077 -0.00047
O33 0.17455 0.13860 -0.14128
O34 -0.00007 -0.02655 -0.02314
O35 0.00621 0.00086 0.00222
O36 -0.00209 0.00610 0.01054
K1 -0.00159 -0.00058 -0.00223
V1 0.00685 -0.00520 0.00139
V2 0.00442 0.00203 0.00313
V3 0.00481 0.00780 0.00465
V4 0.00135 0.00393 -0.00386
V5 -0.00578 -0.00173 -0.00517
V6 0.00606 0.00285 0.00223
V7 -0.00875 0.00748 -0.01105
V8 -0.09412 -0.02838 0.07788
V9 0.00582 -0.00942 -0.00834
V10 -0.00090 -0.00810 -0.01277
V11 -0.07944 -0.06176 0.03653
V12 -0.00178 0.01709 -0.00259
Ag1 0.00046 0.00162 -0.00309
Ag2 -0.00351 0.00274 -0.00071
Au1 -0.00090 -0.00273 -0.00075
Au2 -0.00051 0.00062 0.00097
Au3 0.00074 -0.00056 0.00055
Au4 -0.00109 -0.00145 0.00072
Au5 0.00072 0.00479 0.00298
Au6 0.00147 0.00413 0.00211
Au7 -0.00112 -0.00243 -0.00042
Au8 -0.00071 -0.00352 0.00077
Au9 0.00298 0.00095 0.00160

O33 moved by 0.00685 0.01334 0.00000
O1 0.00408 -0.00067 0.00199
O2 -0.00234 0.00048 0.00427
O3 -0.00524 0.00308 -0.00002
O4 -0.00051 -0.00184 0.00271
O5 -0.00282 0.00006 -0.00044
O6 0.00180 0.00228 0.00077
O7 0.00091 0.00213 -0.00254
O8 0.00136 -0.00199 0.00278
O9 0.00138 0.00399 -0.00559
O10 -0.00004 -0.00658 -0.00703
O11 0.00137 -0.00056 -0.00103
O12 -0.00214 0.00072 0.00042
O13 0.00155 0.00045 -0.00039
O14 -0.00500 -0.00279 -0.00296
O15 -0.00201 0.00489 0.00555
O16 -0.00087 0.00137 0.00054
O17 -0.00484 0.00193 0.00060
O18 -0.00305 0.00221 -0.00379
O19 -0.02795 0.02909 -0.03854
O20 0.00168 0.00502 0.00110
O21 0.00444 0.00690 -0.00730
O22 -0.00204 -0.00547 -0.00782
O23 0.04260 0.02739 0.00640
O24 -0.00232 -0.00233 -0.00300
O25 -0.00061 0.01522 0.01114
O26 -0.00409 -0.00170 -0.00250
O27 0.00183 -0.00131 0.00236
O28 0.00283 -0.00008 -0.00371
O29 0.03734 -0.01629 -0.01575
O30 0.00524 -0.00386 0.00091
O31 -0.03106 0.02603 -0.03597
O32 0.00974 -0.00175 -0.00277
O33 -0.20945 -0.29136 0.18402
O34 0.00810 0.03947 0.02388
O35 -0.00113 -0.00062 -0.00012
O36 0.00922 -0.04642 -0.03110
K1 -0.00270 -0.00055 0.00283
V1 -0.00630 0.00071 -0.00656
V2 -0.00545 0.00607 -0.00558
V3 0.00067 0.00249 0.01172
V4 -0.00247 -0.00013 0.00775
V5 0.00467 -0.00024 0.00218
V6 0.00512 -0.00781 -0.00159
V7 0.01286 -0.00914 0.02684
V8 0.03918 0.06206 -0.04262
V9 0.00052 -0.01329 -0.00671
V10 -0.00009 -0.00435 -0.00052
V11 0.11172 0.20072 -0.07906
V12 0.02052 -0.01930 0.01297
Ag1 0.00116 0.00191 0.00076
Ag2 -0.00255 0.00408 0.00205
Au1 0.00056 0.00204 0.00231
Au2 0.00021 -0.00010 -0.00028
Au3 -0.00089 -0.00033 -0.00220
Au4 0.00047 -0.00206 -0.00061
Au5 -0.00266 -0.00524 -0.00253
Au6 -0.00065 -0.00662 -0.00181
Au7 -0.00257 0.00286 0.00353
Au8 -0.00060 -0.00212 0.00134
Au9 0.00130 0.00125 -0.00127

O33 moved by -0.00685 -0.01334 0.00000
O1 -0.00164 0.00214 -0.00196
O2 0.00194 0.00032 -0.00228
O3 -0.00617 -0.00294 0.00007
O4 -0.00311 0.00162 -0.00281
O5 -0.00545 0.00040 0.00232
O6 -0.00323 0.00116 -0.00336
O7 0.00345 -0.00264 0.00254
O8 0.00115 0.00170 -0.00327
O9 -0.00566 -0.00476 0.00657
O10 -0.00076 -0.00559 -0.00599
O11 0.00040 -0.00117 -0.00032
O12 -0.00202 -0.00812 -0.00745
O13 0.00245 0.00351 0.00454
O14 0.00185 0.00104 0.00282
O15 -0.00071 0.01088 0.01197
O16 -0.00023 -0.00025 -0.00062
O17 0.00544 -0.00292 -0.00148
O18 0.00250 -0.00259 0.00353
O19 0.02583 -0.02601 0.03503
O20 -0.00165 -0.00271 0.00159
O21 -0.00388 -0.00570 0.00475
O22 0.00128 0.00144 0.00061
O23 -0.02324 -0.01845 -0.00146
O24 -0.00326 0.00025 0.00209
O25 -0.00091 0.00996 0.01206
O26 -0.01038 -0.00460 -0.00095
O27 -0.00118 0.00143 -0.00191
O28 0.00317 0.00011 -0.00142
O29 -0.04144 0.01472 0.01581
O30 0.00164 -0.00217 -0.00005
O31 0.02902 -0.02654 0.03590
O32 0.00655 -0.00054 0.00007
O33 0.20026 0.27511 -0.17588
O34 -0.00676 -0.04347 -0.02899
O35 0.00786 0.00118 0.00317
O36 -0.00094 0.02339 0.01025
K1 -0.00123 -0.00075 -0.00326
V1 0.00423 -0.00499 0.00359
V2 0.00282 -0.00057 0.00359
V3 0.00567 0.00928 0.00302
V4 0.00197 0.00494 -0.00623
V5 -0.00752 -0.00186 -0.00605
V6 0.00626 0.00593 0.00217
V7 -0.01493 0.01241 -0.01946
V8 -0.06327 -0.05191 0.05990
V9 0.00645 -0.00817 -0.00852
V10 -0.00084 -0.00880 -0.01484
V11 -0.10414 -0.17979 0.07357
V12 -0.00722 0.02656 -0.00719
Ag1 0.00042 0.00153 -0.00378
Ag2 -0.00375 0.00253 -0.00138
Au1 -0.00120 -0.00306 -0.00023
Au2 -0.00031 0.00031 0.00097
Au3 0.00006 0.00033 0.00133
Au4 -0.00105 0.00004 0.00172
Au5 0.00125 0.00620 0.00356
Au6 0.00229 0.00722 0.00287
Au7 -0.00005 -0.00293 -0.00244
Au8 -0.00078 -0.00385 0.00034
Au9 0.00271 0.00021 0.00131

O33 moved by 0.00007 0.00543 0.01398
O1 0.00114 0.00000 -0.00227
O2 -0.00172 0.00066 -0.00075
O3 -0.00580 -0.00098 0.00013
O4 -0.00145 0.00159 -0.00232
O5 -0.00495 0.00048 0.00176
O6 -0.00206 0.00203 -0.00281
O7 0.00321 -0.00180 0.00186
O8 0.00616 0.00122 0.00120
O9 -0.00383 -0.00241 0.00354
O10 -0.00054 -0.00525 -0.00576
O11 0.00098 -0.00065 0.00000
O12 -0.00195 -0.00532 -0.00532
O13 0.00206 0.00330 0.00409
O14 0.00025 0.00012 0.00141
O15 -0.00118 0.00935 0.01078
O16 -0.00020 0.00129 0.00028
O17 0.00236 -0.00156 -0.00072
O18 0.00149 -0.00179 0.00262
O19 0.01338 -0.01411 0.01476
O20 -0.00014 -0.00073 0.00102
O21 -0.00183 -0.00262 0.00194
O22 0.00022 -0.00048 -0.00149
O23 -0.00976 -0.00834 -0.01888
O24 -0.00303 -0.00019 0.00135
O25 -0.00080 0.01155 0.01166
O26 -0.00863 -0.00391 -0.00106
O27 -0.00055 -0.00050 -0.00172
O28 0.00261 -0.00027 -0.00126
O29 -0.01259 -0.00329 0.00444
O30 0.00305 -0.00322 0.00087
O31 0.00452 -0.01880 0.01363
O32 0.00725 -0.00083 -0.00052
O33 0.08261 0.03220 -0.17250
O34 0.00662 -0.00538 -0.02563
O35 0.00579 0.00097 0.00252
O36 -0.00619 -0.00444 0.00955
K1 -0.00161 -0.00057 -0.00185
V1 0.00191 -0.00198 0.00373
V2 -0.00316 0.00273 0.00223
V3 0.00426 0.00708 0.00429
V4 0.00027 0.00359 -0.00357
V5 -0.00412 -0.00187 -0.00592
V6 0.00482 0.00050 0.00166
V7 -0.00701 0.00699 -0.00793
V8 -0.08023 -0.03163 0.15517
V9 0.00495 -0.00911 -0.00897
V10 -0.00060 -0.00730 -0.01252
V11 0.00785 0.03835 0.02891
V12 -0.00030 0.01347 -0.00211
Ag1 0.00065 0.00155 -0.00288
Ag2 -0.00337 0.00292 -0.00084
Au1 0.00002 -0.00242 -0.00198
Au2 0.00010 -0.00069 -0.00013
Au3 0.00009 -0.00012 0.00090
Au4 -0.00058 -0.00077 0.00105
Au5 0.00021 0.00387 0.00140
Au6 0.00086 0.00092 0.00140
Au7 -0.00230 -0.00043 0.00140
Au8 -0.00080 -0.00338 0.00022
Au9 0.00162 0.00039 0.00001

O33 moved by -0.00007 -0.00543 -0.01398
O1 0.00119 0.00156 0.00230
O2 0.00132 0.00018 0.00271
O3 -0.00562 0.00105 -0.00007
O4 -0.00220 -0.00177 0.00218
O5 -0.00333 -0.00003 0.00013
O6 0.00055 0.00143 0.00016
O7 0.00117 0.00127 -0.00184
O8 -0.00348 -0.00144 -0.00161
O9 -0.00053 0.00156 -0.00243
O10 -0.00028 -0.00695 -0.00730
O11 0.00079 -0.00107 -0.00133
O12 -0.00219 -0.00218 -0.00182
O13 0.00194 0.00067 0.00009
O14 -0.00333 -0.00183 -0.00148
O15 -0.00154 0.00643 0.00676
O16 -0.00089 -0.00021 -0.00039
O17 -0.00176 0.00058 -0.00014
O18 -0.00201 0.00138 -0.00285
O19 -0.01544 0.01709 -0.01819
O20 0.00012 0.00297 0.00169
O21 0.00237 0.00379 -0.00445
O22 -0.00099 -0.00356 -0.00571
O23 0.02922 0.01735 0.02293
O24 -0.00254 -0.00188 -0.00224
O25 -0.00071 0.01353 0.01149
O26 -0.00589 -0.00242 -0.00239
O27 0.00121 0.00062 0.00213
O28 0.00341 0.00032 -0.00386
O29 0.00701 0.00271 -0.00370
O30 0.00386 -0.00285 0.00004
O31 -0.00548 0.01796 -0.01273
O32 0.00903 -0.00146 -0.00217
O33 -0.07986 -0.02869 0.17257
O34 -0.00559 -0.00019 0.01945
O35 0.00107 -0.00039 0.00058
O36 0.01402 -0.01949 -0.02998
K1 -0.00231 -0.00073 0.00137
V1 -0.00380 -0.00241 -0.00665
V2 0.00045 0.00278 -0.00415
V3 0.00213 0.00478 0.01042
V4 -0.00077 0.00123 0.00503
V5 0.00116 -0.00022 0.00204
V6 0.00662 -0.00221 -0.00103
V7 0.00494 -0.00364 0.01515
V8 0.05581 0.04116 -0.13876
V9 0.00203 -0.01227 -0.00623
V10 -0.00034 -0.00589 -0.00290
V11 -0.01082 -0.03538 -0.02536
V12 0.01329 -0.00568 0.00772
Ag1 0.00093 0.00188 -0.00016
Ag2 -0.00294 0.00368 0.00149
Au1 -0.00064 0.00141 0.00409
Au2 -0.00018 0.00086 0.00082
Au3 -0.00092 0.00014 -0.00172
Au4 -0.00005 -0.00125 0.00006
Au5 -0.00157 -0.00290 -0.00048
Au6 0.00082 -0.00005 -0.00014
Au7 -0.00031 0.00019 -0.00060
Au8 -0.00057 -0.00261 0.00144
Au9 0.00240 0.00110 0.00007

O34 moved by 0.01500 0.00001 0.00000
O1 0.00019 0.00171 0.00077
O2 0.01220 0.00047 0.00090
O3 -0.00575 -0.00067 -0.00027
O4 0.00035 0.00066 -0.00166
O5 -0.00438 0.00032 0.00097
O6 0.00118 0.00014 -0.00022
O7 0.00239 -0.00047 0.00023
O8 0.00308 -0.00206 0.00213
O9 -0.00284 -0.00113 0.00148
O10 -0.00052 -0.00614 -0.00664
O11 0.00125 -0.00071 -0.00039
O12 -0.00184 -0.00464 -0.00335
O13 0.00187 0.00193 0.00214
O14 -0.00156 -0.00154 -0.00044
O15 -0.00142 0.00795 0.00868
O16 -0.00009 0.00107 -0.00045
O17 0.00052 -0.00091 -0.00080
O18 -0.00040 -0.00002 -0.00020
O19 -0.00156 0.00194 -0.00249
O20 0.00213 0.00267 -0.00120
O21 0.00066 0.00093 -0.00163
O22 -0.00049 -0.00242 -0.00390
O23 0.01111 0.00557 0.00272
O24 -0.00276 -0.00097 -0.00040
O25 -0.00918 0.01377 0.01265
O26 -0.00629 -0.00306 -0.00172
O27 0.00035 -0.00055 -0.00035
O28 0.00270 -0.00034 -0.00232
O29 -0.01398 -0.02031 -0.01833
O30 0.00370 -0.00338 0.00069
O31 -0.00035 0.00259 0.00669
O32 0.00805 -0.00106 -0.00127
O33 -0.00048 0.00733 0.00553
O34 -0.05706 -0.04028 -0.03811
O35 0.00409 0.00041 0.00171
O36 0.00417 -0.01196 -0.01122
K1 -0.00176 -0.00068 -0.00044
V1 -0.00744 -0.00368 -0.00231
V2 -0.00426 0.00420 -0.00075
V3 0.00365 0.00645 0.00703
V4 -0.00091 0.00230 0.00073
V5 -0.00129 -0.00136 -0.00170
V6 0.00292 -0.00017 0.00104
V7 -0.00145 0.00188 0.00468
V8 -0.01271 0.00360 0.00908
V9 0.00191 -0.01055 -0.00798
V10 -0.00011 -0.00640 -0.00765
V11 0.05342 0.04635 0.04362
V12 0.00517 0.00658 0.00016
Ag1 0.00081 0.00165 -0.00149
Ag2 -0.00318 0.00344 0.00014
Au1 -0.00022 -0.00038 0.00172
Au2 -0.00010 -0.00045 0.00012
Au3 -0.00044 0.00066 -0.00019
Au4 0.00156 -0.00029 0.00130
Au5 -0.00082 0.00051 -0.00027
Au6 0.01694 0.00013 0.00099
Au7 -0.00221 0.00200 0.00170
Au8 -0.00079 -0.00315 0.00078
Au9 0.00228 0.00050 -0.00019

O34 moved by -0.01500 -0.00001 0.00000
O1 0.00215 -0.00022 -0.00078
O2 -0.01301 0.00039 0.00108
O3 -0.00567 0.00074 0.00033
O4 -0.00395 -0.00088 0.00153
O5 -0.00391 0.00014 0.00092
O6 -0.00268 0.00334 -0.00249
O7 0.00199 -0.00006 -0.00021
O8 -0.00045 0.00180 -0.00254
O9 -0.00152 0.00028 -0.00037
O10 -0.00029 -0.00604 -0.00640
O11 0.00054 -0.00101 -0.00094
O12 -0.00230 -0.00287 -0.00380
O13 0.00213 0.00205 0.00205
O14 -0.00157 -0.00018 0.00035
O15 -0.00130 0.00782 0.00884
O16 -0.00099 0.00002 0.00034
O17 0.00002 -0.00005 -0.00005
O18 -0.00011 -0.00039 -0.00002
O19 -0.00078 0.00133 -0.00124
O20 -0.00217 -0.00040 0.00391
O21 -0.00009 0.00029 -0.00092
O22 -0.00029 -0.00165 -0.00333
O23 0.00880 0.00373 0.00192
O24 -0.00282 -0.00110 -0.00049
O25 0.00764 0.01169 0.01084
O26 -0.00814 -0.00323 -0.00169
O27 0.00032 0.00064 0.00074
O28 0.00326 0.00033 -0.00274
O29 0.00816 0.01917 0.01857
O30 0.00318 -0.00265 0.00019
O31 -0.00060 -0.00377 -0.00582
O32 0.00823 -0.00124 -0.00142
O33 -0.00163 -0.00886 -0.00125
O34 0.05707 0.03369 0.03095
O35 0.00278 0.00018 0.00138
O36 0.00408 -0.01214 -0.00989
K1 -0.00216 -0.00063 -0.00006
V1 0.00560 -0.00062 -0.00053
V2 0.00151 0.00134 -0.00119
V3 0.00274 0.00539 0.00767
V4 0.00037 0.00251 0.00075
V5 -0.00167 -0.00075 -0.00221
V6 0.00854 -0.00157 -0.00038
V7 -0.00051 0.00139 0.00273
V8 -0.00806 0.00933 0.00311
V9 0.00507 -0.01097 -0.00736
V10 -0.00080 -0.00674 -0.00778
V11 -0.05411 -0.03910 -0.03746
V12 0.00778 0.00117 0.00548
Ag1 0.00077 0.00178 -0.00154
Ag2 -0.00312 0.00316 0.00051
Au1 -0.00041 -0.00057 0.00047
Au2 0.00002 0.00063 0.00051
Au3 -0.00041 -0.00062 -0.00063
Au4 -0.00217 -0.00174 -0.00019
Au5 -0.00057 0.00032 0.00121
Au6 -0.01537 -0.00054 -0.00091
Au7 -0.00030 -0.00224 -0.00084
Au8 -0.00058 -0.00284 0.00089
Au9 0.00175 0.00098 0.00025

O34 moved by 0.00685 0.01334 0.00000
O1 0.00030 -0.00115 -0.00169
O2 0.00170 -0.00201 -0.00073
O3 -0.00598 -0.00301 -0.00122
O4 -0.00124 -0.00096 -0.00083
O5 -0.00474 0.00050 0.00123
O6 0.00044 0.00013 -0.00121
O7 0.00299 -0.00116 0.00127
O8 0.00152 -0.00117 -0.00288
O9 -0.00395 -0.00226 0.00299
O10 -0.00067 -0.00549 -0.00660
O11 0.00208 -0.00055 0.00064
O12 -0.00260 -0.00533 -0.00595
O13 0.00177 0.00279 0.00357
O14 0.00003 0.00054 0.00087
O15 -0.00141 0.00838 0.00951
O16 0.00153 0.00294 -0.00196
O17 -0.00095 0.00032 0.00025
O18 0.00048 -0.00068 0.00114
O19 -0.00369 0.00427 -0.00518
O20 0.00633 0.00235 -0.00616
O21 0.00026 0.00062 -0.00073
O22 -0.00036 -0.00194 -0.00323
O23 0.01527 0.00929 0.00428
O24 -0.00291 -0.00020 0.00089
O25 -0.00634 0.01171 0.01860
O26 -0.00537 -0.00254 -0.00087
O27 -0.00018 -0.00091 -0.00213
O28 0.00200 -0.00110 -0.00112
O29 -0.03685 -0.00029 0.00050
O30 0.00275 -0.00210 -0.00052
O31 0.01631 -0.02304 0.02020
O32 0.00782 -0.00092 -0.00093
O33 0.02014 0.03300 -0.01060
O34 -0.05771 -0.37348 -0.30732
O35 0.00524 0.00061 0.00194
O36 0.00528 -0.01353 -0.01320
K1 -0.00148 -0.00040 -0.00152
V1 -0.00178 0.00266 0.00184
V2 -0.00157 0.00463 0.00188
V3 0.00439 0.00696 0.00577
V4 -0.00166 0.00219 -0.00121
V5 -0.00524 -0.00317 -0.00334
V6 -0.00105 0.00211 0.00335
V7 0.00067 -0.00027 0.00444
V8 -0.02397 -0.00359 0.02109
V9 0.00364 -0.01416 -0.01147
V10 0.00003 -0.00612 -0.00979
V11 0.05734 0.26666 0.22107
V12 0.00189 0.01447 0.00022
Ag1 0.00080 0.00168 -0.00183
Ag2 -0.00320 0.00356 -0.00057
Au1 -0.00064 -0.00027 0.00194
Au2 -0.00011 0.00005 0.00089
Au3 -0.00047 -0.00059 -0.00041
Au4 -0.00043 -0.00035 0.00146
Au5 -0.00007 0.00268 -0.00175
Au6 0.01198 0.09282 0.07297
Au7 0.00051 -0.00165 0.00131
Au8 -0.00100 -0.00323 0.00090
Au9 0.00214 -0.00032 0.00000

O34 moved by -0.00685 -0.01334 0.00000
O1 0.00204 0.00273 0.00177
O2 -0.00201 0.00288 0.00272
O3 -0.00543 0.00315 0.00129
O4 -0.00241 0.00078 0.00072
O5 -0.00353 -0.00004 0.00065
O6 -0.00191 0.00334 -0.00142
O7 0.00137 0.00065 -0.00128
O8 0.00100 0.00098 0.00240
O9 -0.00035 0.00148 -0.00197
O10 -0.00013 -0.00670 -0.00643
O11 -0.00032 -0.00118 -0.00199
O12 -0.00153 -0.00209 -0.00109
O13 0.00223 0.00116 0.00057
O14 -0.00319 -0.00230 -0.00099
O15 -0.00131 0.00738 0.00799
O16 -0.00265 -0.00188 0.00189
O17 0.00150 -0.00128 -0.00110
O18 -0.00102 0.00029 -0.00140
O19 0.00140 -0.00107 0.00153
O20 -0.00640 -0.00006 0.00885
O21 0.00032 0.00059 -0.00182
O22 -0.00040 -0.00211 -0.00400
O23 0.00454 -0.00005 0.00033
O24 -0.00266 -0.00191 -0.00181
O25 0.00468 0.01387 0.00529
O26 -0.00904 -0.00375 -0.00255
O27 0.00086 0.00107 0.00259
O28 0.00396 0.00110 -0.00395
O29 0.03238 -0.00040 0.00025
O30 0.00408 -0.00386 0.00135
O31 -0.01795 0.02286 -0.01992
O32 0.00848 -0.00137 -0.00176
O33 -0.02288 -0.03548 0.01518
O34 0.05953 0.37409 0.31019
O35 0.00154 -0.00005 0.00114
O36 0.00296 -0.01046 -0.00785
K1 -0.00245 -0.00091 0.00107
V1 -0.00018 -0.00712 -0.00489
V2 -0.00103 0.00074 -0.00385
V3 0.00197 0.00483 0.00897
V4 0.00117 0.00263 0.00274
V5 0.00237 0.00110 -0.00051
V6 0.01257 -0.00392 -0.00281
V7 -0.00267 0.00356 0.00295
V8 0.00348 0.01659 -0.00935
V9 0.00333 -0.00735 -0.00380
V10 -0.00095 -0.00701 -0.00558
V11 -0.06020 -0.27362 -0.23206
V12 0.01126 -0.00706 0.00545
Ag1 0.00077 0.00175 -0.00119
Ag2 -0.00309 0.00303 0.00123
Au1 -0.00001 -0.00068 0.00029
Au2 0.00003 0.00017 -0.00021
Au3 -0.00039 0.00064 -0.00043
Au4 -0.00015 -0.00166 -0.00035
Au5 -0.00129 -0.00177 0.00267
Au6 -0.01072 -0.08691 -0.06612
Au7 -0.00309 0.00153 -0.00040
Au8 -0.00037 -0.00275 0.00077
Au9 0.00189 0.00181 0.00007

O34 moved by 0.00007 0.00543 0.01398
O1 0.00062 -0.00255 -0.00359
O2 -0.00558 -0.00233 -0.00255
O3 -0.00586 -0.00267 -0.00046
O4 0.00006 0.00060 -0.00262
O5 -0.00493 0.00047 0.00186
O6 -0.00251 0.00246 -0.00504
O7 0.00410 -0.00225 0.00287
O8 0.00843 -0.00647 0.00198
O9 -0.00478 -0.00316 0.00479
O10 -0.00059 -0.00508 -0.00566
O11 0.00319 -0.00003 0.00188
O12 -0.00189 -0.00643 -0.00631
O13 0.00155 0.00366 0.00526
O14 0.00045 0.00071 0.00185
O15 -0.00155 0.00878 0.01046
O16 0.00012 0.00111 -0.00030
O17 -0.00156 0.00055 0.00070
O18 0.00141 -0.00157 0.00258
O19 -0.00443 0.00496 -0.00608
O20 -0.00077 -0.00324 0.00055
O21 0.00004 0.00039 -0.00020
O22 -0.00042 -0.00207 -0.00277
O23 0.01344 0.00815 0.00324
O24 -0.00297 0.00057 0.00198
O25 -0.00319 0.01980 0.01184
O26 -0.00491 -0.00235 -0.00015
O27 -0.00033 -0.00249 -0.00421
O28 0.00089 -0.00219 0.00081
O29 -0.04307 0.01202 0.01064
O30 0.00364 -0.00324 0.00047
O31 0.02298 -0.02062 0.03153
O32 0.00725 -0.00066 -0.00039
O33 0.02581 0.02913 -0.03239
O34 -0.04319 -0.44809 -0.45710
O35 0.00628 0.00108 0.00203
O36 0.00525 -0.01489 -0.01346
K1 -0.00136 -0.00057 -0.00269
V1 0.00217 0.00280 0.00790
V2 -0.00764 0.00655 0.00427
V3 0.00426 0.00787 0.00318
V4 -0.00321 0.00210 -0.00319
V5 -0.00595 -0.00292 -0.00661
V6 0.00574 0.00201 0.00321
V7 0.00153 -0.00050 0.00401
V8 -0.02082 -0.00004 0.02289
V9 0.00446 -0.01413 -0.01484
V10 0.00067 -0.00584 -0.01257
V11 0.04563 0.31038 0.32773
V12 -0.00310 0.01913 -0.00330
Ag1 0.00093 0.00167 -0.00248
Ag2 -0.00317 0.00371 -0.00157
Au1 -0.00045 -0.00072 0.00102
Au2 0.00046 -0.00174 0.00121
Au3 -0.00095 0.00011 0.00018
Au4 -0.00150 -0.00034 0.00157
Au5 -0.00084 0.00226 0.00087
Au6 0.00714 0.11206 0.11483
Au7 0.00186 -0.00193 -0.00051
Au8 -0.00090 -0.00348 0.00069
Au9 0.00207 -0.00046 0.00016

O34 moved by -0.00007 -0.00543 -0.01398
O1 0.00173 0.00418 0.00370
O2 0.00541 0.00319 0.00453
O3 -0.00556 0.00286 0.00057
O4 -0.00371 -0.00074 0.00248
O5 -0.00334 -0.00001 0.00002
O6 0.00099 0.00103 0.00243
O7 0.00025 0.00176 -0.00290
O8 -0.00592 0.00627 -0.00246
O9 0.00051 0.00242 -0.00381
O10 -0.00020 -0.00711 -0.00736
O11 -0.00145 -0.00172 -0.00325
O12 -0.00221 -0.00096 -0.00063
O13 0.00246 0.00029 -0.00114
O14 -0.00363 -0.00249 -0.00202
O15 -0.00117 0.00695 0.00702
O16 -0.00129 -0.00010 0.00027
O17 0.00213 -0.00151 -0.00156
O18 -0.00195 0.00118 -0.00284
O19 0.00221 -0.00183 0.00251
O20 0.00061 0.00551 0.00230
O21 0.00053 0.00081 -0.00236
O22 -0.00034 -0.00199 -0.00447
O23 0.00628 0.00103 0.00133
O24 -0.00260 -0.00269 -0.00293
O25 0.00165 0.00624 0.01194
O26 -0.00949 -0.00394 -0.00325
O27 0.00101 0.00267 0.00471
O28 0.00505 0.00218 -0.00586
O29 0.03936 -0.01310 -0.01032
O30 0.00317 -0.00270 0.00034
O31 -0.02495 0.02054 -0.03180
O32 0.00904 -0.00164 -0.00231
O33 -0.02922 -0.03185 0.03861
O34 0.04782 0.45768 0.46348
O35 0.00044 -0.00053 0.00103
O36 0.00295 -0.00903 -0.00750
K1 -0.00259 -0.00074 0.00225
V1 -0.00413 -0.00738 -0.01101
V2 0.00509 -0.00126 -0.00622
V3 0.00207 0.00389 0.01158
V4 0.00276 0.00274 0.00475
V5 0.00316 0.00090 0.00277
V6 0.00591 -0.00385 -0.00278
V7 -0.00358 0.00384 0.00334
V8 0.00054 0.01319 -0.01136
V9 0.00254 -0.00735 -0.00041
V10 -0.00158 -0.00727 -0.00279
V11 -0.05238 -0.33235 -0.34669
V12 0.01642 -0.01204 0.00895
Ag1 0.00063 0.00175 -0.00053
Ag2 -0.00312 0.00288 0.00225
Au1 -0.00020 -0.00025 0.00119
Au2 -0.00054 0.00196 -0.00052
Au3 0.00007 -0.00003 -0.00104
Au4 0.00092 -0.00167 -0.00046
Au5 -0.00054 -0.00136 0.00012
Au6 -0.00497 -0.09978 -0.10433
Au7 -0.00452 0.00186 0.00156
Au8 -0.00047 -0.00250 0.00098
Au9 0.00195 0.00197 -0.00009

O35 moved by 0.01500 0.00001 0.00000
O1 0.00271 0.00220 -0.00604
O2 -0.00511 -0.00183 -0.00010
O3 0.02370 -0.00394 -0.00301
O4 0.00071 0.00264 -0.00331
O5 -0.00104 -0.00019 -0.00007
O6 0.00341 0.00484 -0.01513
O7 0.00043 0.00341 -0.00252
O8 0.00039 0.00010 0.00037
O9 0.01679 0.01742 -0.03621
O10 0.00077 -0.00182 -0.00408
O11 0.00026 -0.00076 -0.00028
O12 -0.00813 0.03300 0.02967
O13 0.00360 -0.00243 0.00439
O14 -0.00676 -0.00239 -0.00231
O15 -0.00167 0.00937 0.01061
O16 0.00346 -0.01100 0.00368
O17 -0.00052 -0.00036 0.00045
O18 -0.00081 -0.00028 -0.00051
O19 -0.00040 0.00072 -0.00039
O20 0.01053 -0.00192 -0.00210
O21 0.00048 0.00075 -0.00106
O22 0.00044 -0.00056 -0.00093
O23 0.00967 0.00469 0.00219
O24 -0.00208 0.00023 0.00070
O25 -0.00098 0.01309 0.01245
O26 -0.00724 -0.00336 -0.00169
O27 0.00129 0.00190 0.00210
O28 0.00081 -0.00267 -0.00006
O29 0.00052 -0.00105 -0.00043
O30 0.00434 -0.00415 0.00174
O31 0.02338 -0.03199 0.02128
O32 -0.00536 0.00298 0.00134
O33 -0.00400 -0.00450 0.00631
O34 0.00116 -0.00104 -0.00062
O35 -0.45534 -0.09903 -0.06504
O36 0.00372 -0.01144 -0.00977
K1 -0.00290 0.00018 0.00053
V1 0.00258 -0.00533 0.01168
V2 -0.00267 -0.00127 -0.00353
V3 -0.00595 -0.00939 0.01264
V4 0.00066 -0.00072 0.00010
V5 0.00391 0.00894 -0.00480
V6 -0.02563 0.01968 0.01980
V7 -0.00105 0.00059 0.00083
V8 -0.00815 0.00758 0.00255
V9 0.00442 -0.00979 -0.01045
V10 0.00622 -0.00689 -0.01036
V11 -0.01054 0.00943 -0.01432
V12 0.41943 0.10533 0.07778
Ag1 -0.00017 0.00181 -0.00243
Ag2 -0.00125 0.00456 -0.00121
Au1 -0.00024 -0.00057 0.00050
Au2 0.00011 -0.00033 -0.00020
Au3 -0.00231 -0.00201 -0.00236
Au4 0.00017 -0.00073 0.00007
Au5 -0.00155 0.00025 0.00073
Au6 0.00054 0.00026 0.00009
Au7 -0.00160 -0.00041 0.00115
Au8 0.01088 -0.03101 -0.02062
Au9 0.00194 -0.00081 0.00022

O35 moved by -0.01500 -0.00001 0.00000
O1 -0.00032 -0.00068 0.00595
O2 0.00461 0.00264 0.00205
O3 -0.03592 0.00379 0.00279
O4 -0.00432 -0.00280 0.00316
O5 -0.00719 0.00064 0.00193
O6 -0.00490 -0.00137 0.01259
O7 0.00391 -0.00384 0.00247
O8 0.00221 -0.00034 -0.00078
O9 -0.02092 -0.01787 0.03629
O10 -0.00156 -0.01027 -0.00893
O11 0.00152 -0.00094 -0.00104
O12 0.00364 -0.03903 -0.03546
O13 0.00043 0.00632 -0.00022
O14 0.00358 0.00062 0.00217
O15 -0.00107 0.00646 0.00698
O16 -0.00451 0.01222 -0.00385
O17 0.00105 -0.00059 -0.00126
O18 0.00019 -0.00002 0.00020
O19 -0.00190 0.00248 -0.00325
O20 -0.01047 0.00428 0.00488
O21 0.00010 0.00045 -0.00146
O22 -0.00120 -0.00345 -0.00622
O23 0.01024 0.00462 0.00247
O24 -0.00347 -0.00228 -0.00158
O25 -0.00054 0.01204 0.01074
O26 -0.00726 -0.00296 -0.00176
O27 -0.00057 -0.00172 -0.00160
O28 0.00511 0.00264 -0.00497
O29 -0.00586 0.00026 0.00101
O30 0.00262 -0.00197 -0.00077
O31 -0.02411 0.03026 -0.02002
O32 0.02179 -0.00517 -0.00395
O33 0.00158 0.00274 -0.00160
O34 -0.00014 -0.00454 -0.00553
O35 0.43354 0.08901 0.06041
O36 0.00451 -0.01259 -0.01127
K1 -0.00102 -0.00146 -0.00097
V1 -0.00450 0.00101 -0.01441
V2 -0.00010 0.00670 0.00144
V3 0.01217 0.02093 0.00220
V4 -0.00121 0.00545 0.00137
V5 -0.00681 -0.01092 0.00100
V6 0.03697 -0.02157 -0.01925
V7 -0.00091 0.00267 0.00645
V8 -0.01250 0.00541 0.00941
V9 0.00256 -0.01157 -0.00486
V10 -0.00675 -0.00645 -0.00521
V11 0.00823 -0.00455 0.01774
V12 -0.37569 -0.08804 -0.06516
Ag1 0.00172 0.00163 -0.00060
Ag2 -0.00500 0.00206 0.00186
Au1 -0.00039 -0.00039 0.00168
Au2 -0.00017 0.00048 0.00087
Au3 0.00132 0.00187 0.00138
Au4 -0.00078 -0.00129 0.00099
Au5 0.00014 0.00058 0.00013
Au6 0.00113 0.00060 0.00115
Au7 -0.00105 0.00018 -0.00027
Au8 -0.01385 0.02532 0.02267
Au9 0.00209 0.00230 -0.00016

O35 moved by 0.00685 0.01334 0.00000
O1 0.00343 0.00149 -0.00832
O2 -0.00356 -0.00095 0.00008
O3 0.01235 -0.00663 -0.00373
O4 0.00002 0.00160 -0.00230
O5 -0.00221 0.00035 -0.00024
O6 0.00154 0.00099 -0.00558
O7 0.00105 0.00335 -0.00254
O8 0.00069 -0.00002 0.00023
O9 0.01606 0.01248 -0.02771
O10 0.00062 -0.00179 -0.00410
O11 0.00063 -0.00052 -0.00056
O12 0.01444 0.02172 0.01892
O13 0.00188 0.00034 0.00071
O14 -0.00509 0.00080 -0.00188
O15 -0.00228 0.00971 0.01043
O16 -0.00391 -0.00061 0.00126
O17 -0.00027 -0.00044 0.00036
O18 -0.00322 0.00282 -0.00327
O19 -0.00060 0.00100 -0.00074
O20 0.00685 -0.00051 -0.00001
O21 0.00084 0.00079 -0.00103
O22 0.00048 -0.00101 -0.00142
O23 0.00990 0.00498 0.00225
O24 -0.00173 0.00019 0.00038
O25 -0.00096 0.01302 0.01234
O26 -0.00729 -0.00332 -0.00182
O27 0.00104 0.00137 0.00149
O28 0.00078 -0.00240 -0.00035
O29 -0.00104 -0.00046 0.00026
O30 0.00414 -0.00390 0.00140
O31 0.00583 -0.03144 0.01348
O32 -0.00060 0.00154 0.00767
O33 -0.00298 -0.00317 0.00506
O34 0.00090 -0.00171 -0.00130
O35 -0.28989 -0.19118 -0.12080
O36 0.00384 -0.01156 -0.00991
K1 -0.00237 0.00016 0.00051
V1 -0.00076 0.00026 0.00777
V2 -0.00233 0.00010 -0.00283
V3 -0.00460 -0.00812 0.01194
V4 -0.00078 -0.00092 0.00060
V5 0.00472 -0.00212 0.00105
V6 -0.00485 0.01444 0.00936
V7 -0.00123 0.00106 0.00123
V8 -0.00895 0.00698 0.00354
V9 0.00446 -0.00985 -0.00990
V10 0.01268 -0.00925 -0.00874
V11 -0.00712 0.00642 -0.00931
V12 0.25615 0.10827 0.06146
Ag1 0.00028 0.00208 -0.00171
Ag2 -0.00188 0.00453 0.00098
Au1 -0.00027 -0.00061 0.00058
Au2 0.00008 -0.00019 -0.00003
Au3 -0.00198 -0.00250 -0.00281
Au4 0.00008 -0.00079 0.00003
Au5 -0.00132 -0.00041 0.00030
Au6 0.00067 0.00031 0.00019
Au7 -0.00191 -0.00101 0.00026
Au8 -0.00306 0.07301 0.05767
Au9 0.00263 0.00120 -0.00086

O35 moved by -0.00685 -0.01334 0.00000
O1 -0.00111 0.00000 0.00845
O2 0.00309 0.00179 0.00186
O3 -0.02388 0.00673 0.00366
O4 -0.00364 -0.00176 0.00215
O5 -0.00602 0.00010 0.00209
O6 -0.00297 0.00254 0.00279
O7 0.00328 -0.00382 0.00250
O8 0.00194 -0.00023 -0.00065
O9 -0.01996 -0.01304 0.02825
O10 -0.00142 -0.01035 -0.00890
O11 0.00115 -0.00120 -0.00077
O12 -0.01796 -0.02843 -0.02516
O13 0.00214 0.00356 0.00348
O14 0.00192 -0.00253 0.00176
O15 -0.00044 0.00605 0.00710
O16 0.00285 0.00162 -0.00134
O17 0.00081 -0.00051 -0.00119
O18 0.00269 -0.00324 0.00307
O19 -0.00171 0.00223 -0.00293
O20 -0.00673 0.00279 0.00273
O21 -0.00027 0.00042 -0.00152
O22 -0.00125 -0.00303 -0.00578
O23 0.00998 0.00430 0.00239
O24 -0.00384 -0.00226 -0.00128
O25 -0.00056 0.01210 0.01082
O26 -0.00721 -0.00300 -0.00163
O27 -0.00035 -0.00122 -0.00103
O28 0.00520 0.00244 -0.00475
O29 -0.00430 -0.00034 0.00032
O30 0.00280 -0.00220 -0.00046
O31 -0.00686 0.02967 -0.01235
O32 0.01715 -0.00398 -0.01080
O33 0.00057 0.00142 -0.00036
O34 0.00011 -0.00386 -0.00486
O35 0.28271 0.19518 0.12563
O36 0.00440 -0.01248 -0.01115
K1 -0.00156 -0.00145 -0.00097
V1 -0.00110 -0.00476 -0.01058
V2 -0.00044 0.00537 0.00081
V3 0.01086 0.01972 0.00286
V4 0.00027 0.00567 0.00090
V5 -0.00761 0.00023 -0.00494
V6 0.01588 -0.01612 -0.00862
V7 -0.00073 0.00220 0.00611
V8 -0.01169 0.00602 0.00846
V9 0.00250 -0.01154 -0.00533
V10 -0.01359 -0.00398 -0.00680
V11 0.00481 -0.00158 0.01276
V12 -0.22992 -0.09932 -0.05288
Ag1 0.00128 0.00135 -0.00132
Ag2 -0.00439 0.00207 -0.00031
Au1 -0.00036 -0.00034 0.00161
Au2 -0.00015 0.00035 0.00071
Au3 0.00112 0.00242 0.00187
Au4 -0.00069 -0.00123 0.00105
Au5 -0.00006 0.00127 0.00057
Au6 0.00100 0.00056 0.00106
Au7 -0.00073 0.00079 0.00061
Au8 0.00157 -0.08346 -0.06065
Au9 0.00142 0.00030 0.00090

O35 moved by 0.00007 0.00543 0.01398
O1 0.00018 -0.00305 -0.00018
O2 -0.00124 0.00029 0.00389
O3 0.00124 -0.00469 -0.00624
O4 -0.00280 -0.00127 0.00145
O5 -0.00352 0.00056 0.00053
O6 -0.00717 0.00185 0.00358
O7 0.00215 0.00144 -0.00091
O8 0.00056 0.00013 0.00039
O9 -0.00757 0.00077 -0.01803
O10 -0.00010 -0.00463 -0.00655
O11 0.00084 -0.00065 -0.00030
O12 0.02482 0.00720 0.00418
O13 0.00311 -0.00201 0.00191
O14 -0.00331 -0.00098 -0.00090
O15 -0.00238 0.00945 0.01096
O16 -0.00143 0.00394 -0.00309
O17 -0.00047 -0.00014 0.00051
O18 -0.00259 0.00201 -0.00259
O19 -0.00038 0.00085 -0.00047
O20 0.00292 0.00127 0.00076
O21 0.00042 0.00026 -0.00041
O22 0.00049 -0.00093 -0.00136
O23 0.01039 0.00485 0.00272
O24 -0.00188 -0.00024 0.00008
O25 -0.00095 0.01315 0.01256
O26 -0.00720 -0.00328 -0.00163
O27 0.00059 0.00047 0.00085
O28 0.00091 -0.00239 -0.00029
O29 -0.00197 -0.00101 0.00025
O30 0.00421 -0.00408 0.00193
O31 0.00747 -0.01345 0.00638
O32 0.00376 0.00877 0.00126
O33 -0.00203 -0.00252 0.00421
O34 0.00070 -0.00234 -0.00246
O35 -0.09045 -0.15559 -0.16410
O36 0.00400 -0.01179 -0.00973
K1 -0.00182 -0.00023 0.00055
V1 0.00172 0.00191 -0.00677
V2 -0.00068 0.00319 -0.00362
V3 0.00043 0.00110 0.00928
V4 -0.00146 0.00089 -0.00018
V5 -0.00037 -0.00041 0.00374
V6 0.01091 0.00156 0.00797
V7 -0.00068 0.00118 0.00060
V8 -0.01033 0.00710 0.00356
V9 0.00438 -0.00985 -0.01034
V10 0.01286 -0.00769 -0.01012
V11 -0.00516 0.00536 -0.00471
V12 0.07237 0.05139 0.06062
Ag1 0.00030 0.00181 -0.00178
Ag2 -0.00277 0.00358 0.00075
Au1 -0.00032 -0.00070 0.00036
Au2 0.00005 -0.00019 -0.00015
Au3 -0.00135 -0.00196 -0.00229
Au4 -0.00043 -0.00182 -0.00046
Au5 -0.00095 -0.00048 0.00021
Au6 0.00076 0.00024 0.00011
Au7 -0.00150 -0.00016 0.00069
Au8 -0.00982 0.09910 0.11206
Au9 0.00253 0.00283 0.00075

O35 moved by -0.00007 -0.00543 -0.01398
O1 0.00215 0.00454 0.00018
O2 0.00077 0.00056 -0.00186
O3 -0.01255 0.00476 0.00630
O4 -0.00083 0.00108 -0.00158
O5 -0.00474 -0.00012 0.00135
O6 0.00549 0.00164 -0.00613
O7 0.00220 -0.00193 0.00089
O8 0.00208 -0.00037 -0.00081
O9 0.00328 -0.00146 0.01869
O10 -0.00070 -0.00752 -0.00645
O11 0.00094 -0.00107 -0.00104
O12 -0.02813 -0.01407 -0.01102
O13 0.00088 0.00600 0.00226
O14 0.00019 -0.00076 0.00081
O15 -0.00032 0.00630 0.00652
O16 0.00035 -0.00288 0.00297
O17 0.00102 -0.00081 -0.00135
O18 0.00207 -0.00241 0.00238
O19 -0.00195 0.00239 -0.00323
O20 -0.00291 0.00100 0.00194
O21 0.00016 0.00096 -0.00215
O22 -0.00126 -0.00312 -0.00587
O23 0.00949 0.00443 0.00191
O24 -0.00371 -0.00184 -0.00098
O25 -0.00057 0.01195 0.01059
O26 -0.00730 -0.00303 -0.00182
O27 0.00010 -0.00033 -0.00040
O28 0.00510 0.00246 -0.00484
O29 -0.00341 0.00023 0.00033
O30 0.00272 -0.00201 -0.00101
O31 -0.00859 0.01258 -0.00563
O32 0.01269 -0.01165 -0.00428
O33 -0.00034 0.00084 0.00041
O34 0.00031 -0.00327 -0.00375
O35 0.09800 0.16614 0.17606
O36 0.00425 -0.01227 -0.01134
K1 -0.00211 -0.00107 -0.00102
V1 -0.00354 -0.00622 0.00386
V2 -0.00207 0.00231 0.00163
V3 0.00587 0.01060 0.00544
V4 0.00096 0.00388 0.00168
V5 -0.00256 -0.00162 -0.00766
V6 0.00044 -0.00324 -0.00721
V7 -0.00128 0.00208 0.00678
V8 -0.01033 0.00589 0.00851
V9 0.00256 -0.01155 -0.00486
V10 -0.01393 -0.00557 -0.00532
V11 0.00298 -0.00062 0.00845
V12 -0.06030 -0.04438 -0.05564
Ag1 0.00127 0.00163 -0.00125
Ag2 -0.00351 0.00303 -0.00009
Au1 -0.00031 -0.00025 0.00184
Au2 -0.00012 0.00036 0.00084
Au3 0.00044 0.00193 0.00140
Au4 -0.00020 -0.00022 0.00155
Au5 -0.00042 0.00136 0.00067
Au6 0.00091 0.00063 0.00115
Au7 -0.00114 -0.00006 0.00016
Au8 0.00796 -0.11448 -0.11827
Au9 0.00152 -0.00133 -0.00072

O36 moved by 0.01500 0.00001 0.00000
O1 0.00110 0.00207 0.00129
O2 0.00095 -0.00245 0.00343
O3 -0.00571 -0.00007 -0.00026
O4 0.00316 -0.00038 0.00085
O5 -0.00350 0.00004 0.00030
O6 0.00044 0.00061 0.00007
O7 0.00250 -0.00046 -0.00003
O8 0.00764 -0.00001 0.00018
O9 -0.00190 -0.00010 -0.00003
O10 -0.00040 -0.00628 -0.00701
O11 0.00052 -0.00069 -0.00052
O12 -0.00234 -0.00385 -0.00363
O13 0.00196 0.00204 0.00207
O14 -0.00188 -0.00104 -0.00029
O15 -0.01119 0.00343 0.00434
O16 -0.00022 0.00082 -0.00060
O17 0.00207 -0.00122 -0.00079
O18 -0.00142 0.00097 -0.00139
O19 0.00689 -0.01296 0.00267
O20 0.00017 0.00132 0.00138
O21 -0.00066 -0.00081 0.00012
O22 -0.00070 -0.00059 -0.00214
O23 -0.01957 0.01693 0.01440
O24 -0.00274 -0.00087 -0.00043
O25 -0.00114 0.01396 0.01300
O26 -0.00633 -0.00161 -0.00323
O27 -0.00039 0.00073 0.00085
O28 0.00296 -0.00030 -0.00240
O29 -0.00143 -0.00070 0.00006
O30 0.00708 -0.00271 0.00043
O31 -0.00175 0.00082 -0.00104
O32 0.01009 -0.00168 -0.00186
O33 0.00492 0.00157 -0.00951
O34 0.00055 -0.00153 -0.00238
O35 0.00303 0.00018 0.00146
O36 -0.08370 0.06679 0.05288
K1 -0.00190 -0.00065 0.00015
V1 -0.00452 -0.00014 -0.00696
V2 -0.00942 0.00101 -0.00198
V3 0.00251 0.00600 0.00818
V4 -0.00018 0.00280 -0.00018
V5 -0.00078 -0.00177 -0.00103
V6 0.00446 -0.00021 0.00038
V7 -0.00540 0.00499 -0.00350
V8 0.08501 -0.09396 -0.08267
V9 0.00100 -0.01519 -0.00720
V10 -0.00169 -0.00433 -0.00473
V11 -0.00432 -0.00336 0.00526
V12 0.00755 0.00306 0.00370
Ag1 0.00167 0.00113 -0.00049
Ag2 -0.00341 0.00337 0.00050
Au1 0.01769 0.02724 0.02579
Au2 0.00196 -0.00034 -0.00003
Au3 0.00019 0.00038 -0.00019
Au4 -0.00061 0.00000 0.00084
Au5 0.00033 -0.00001 -0.00003
Au6 0.00102 0.00018 0.00022
Au7 -0.00139 0.00003 0.00052
Au8 -0.00076 -0.00285 0.00108
Au9 0.00191 0.00062 0.00015

O36 moved by -0.01500 -0.00001 0.00000
O1 0.00123 -0.00057 -0.00130
O2 -0.00138 0.00332 -0.00146
O3 -0.00571 0.00017 0.00033
O4 -0.00695 0.00026 -0.00106
O5 -0.00479 0.00042 0.00160
O6 -0.00197 0.00289 -0.00276
O7 0.00188 -0.00006 0.00005
O8 -0.00486 -0.00023 -0.00060
O9 -0.00245 -0.00074 0.00112
O10 -0.00041 -0.00590 -0.00601
O11 0.00126 -0.00102 -0.00082
O12 -0.00180 -0.00362 -0.00348
O13 0.00204 0.00193 0.00211
O14 -0.00122 -0.00068 0.00020
O15 0.00841 0.01256 0.01344
O16 -0.00088 0.00025 0.00052
O17 -0.00153 0.00027 -0.00006
O18 0.00092 -0.00139 0.00118
O19 -0.00934 0.01613 -0.00663
O20 -0.00018 0.00095 0.00134
O21 0.00123 0.00204 -0.00268
O22 -0.00006 -0.00350 -0.00509
O23 0.03968 -0.00750 -0.00963
O24 -0.00283 -0.00121 -0.00047
O25 -0.00037 0.01111 0.01011
O26 -0.00816 -0.00472 -0.00020
O27 0.00106 -0.00065 -0.00047
O28 0.00307 0.00036 -0.00274
O29 -0.00398 -0.00006 0.00054
O30 -0.00024 -0.00342 0.00055
O31 0.00060 -0.00170 0.00179
O32 0.00617 -0.00060 -0.00082
O33 -0.00740 -0.00346 0.01417
O34 0.00046 -0.00409 -0.00385
O35 0.00382 0.00041 0.00163
O36 0.09398 -0.08862 -0.07203
K1 -0.00203 -0.00066 -0.00063
V1 0.00268 -0.00430 0.00417
V2 0.00675 0.00458 0.00006
V3 0.00387 0.00583 0.00651
V4 -0.00035 0.00199 0.00167
V5 -0.00215 -0.00030 -0.00288
V6 0.00703 -0.00158 0.00023
V7 0.00347 -0.00170 0.01095
V8 -0.10715 0.10587 0.09385
V9 0.00594 -0.00611 -0.00802
V10 0.00074 -0.00890 -0.01072
V11 0.00221 0.00814 -0.00154
V12 0.00548 0.00460 0.00195
Ag1 -0.00011 0.00232 -0.00255
Ag2 -0.00289 0.00323 0.00015
Au1 -0.01878 -0.02943 -0.02479
Au2 -0.00204 0.00049 0.00072
Au3 -0.00104 -0.00037 -0.00064
Au4 -0.00002 -0.00208 0.00027
Au5 -0.00184 0.00087 0.00089
Au6 0.00065 0.00069 0.00104
Au7 -0.00125 -0.00024 0.00032
Au8 -0.00062 -0.00314 0.00058
Au9 0.00213 0.00087 -0.00008

O36 moved by 0.00685 0.01334 0.00000
O1 0.00175 -0.00169 -0.00121
O2 -0.00621 0.00300 -0.00544
O3 -0.00583 0.00035 0.00065
O4 -0.00197 -0.00028 -0.00059
O5 -0.00523 0.00039 0.00201
O6 -0.00272 0.00378 -0.00338
O7 0.00258 -0.00060 0.00102
O8 0.00687 -0.00204 -0.00158
O9 -0.00258 -0.00101 0.00139
O10 -0.00020 -0.00522 -0.00510
O11 0.00239 0.00025 0.00009
O12 -0.00169 -0.00323 -0.00358
O13 0.00243 0.00246 0.00344
O14 -0.00093 -0.00058 0.00047
O15 -0.00454 0.00850 0.01387
O16 -0.00149 -0.00033 0.00138
O17 -0.00326 0.00162 0.00062
O18 0.00103 -0.00135 0.00173
O19 -0.02322 0.02274 -0.02107
O20 -0.00049 0.00213 0.00221
O21 0.00206 0.00350 -0.00365
O22 -0.00089 -0.00437 -0.00617
O23 0.02265 0.02978 0.02369
O24 -0.00290 -0.00057 0.00009
O25 0.00002 0.01251 0.00976
O26 -0.00693 -0.00323 -0.00398
O27 0.00058 -0.00185 -0.00164
O28 0.00422 0.00220 -0.00405
O29 -0.00363 -0.00026 0.00065
O30 0.00553 -0.00464 0.00091
O31 0.00076 -0.00179 0.00179
O32 0.00617 -0.00064 -0.00089
O33 -0.01415 -0.02610 0.01430
O34 0.00061 -0.00378 -0.00493
O35 0.00375 0.00044 0.00166
O36 0.03064 -0.34061 -0.26187
K1 -0.00197 -0.00073 -0.00063
V1 0.00481 -0.00019 0.00239
V2 -0.00490 0.00767 0.00141
V3 0.00383 0.00583 0.00538
V4 -0.00223 0.00027 0.00088
V5 -0.00217 -0.00077 -0.00466
V6 0.00884 -0.00187 -0.00018
V7 0.00926 -0.00439 0.01603
V8 -0.04633 0.19438 0.14078
V9 0.00030 -0.01085 -0.00399
V10 -0.00058 -0.01161 -0.01157
V11 0.00182 0.00924 0.00065
V12 0.00531 0.00450 0.00189
Ag1 0.00056 0.00320 -0.00233
Ag2 -0.00317 0.00368 0.00021
Au1 0.02465 0.11702 0.10229
Au2 0.00162 0.00027 0.00078
Au3 -0.00081 -0.00085 -0.00040
Au4 -0.00080 0.00113 -0.00080
Au5 -0.00441 -0.00238 -0.00152
Au6 0.00096 -0.00047 0.00043
Au7 -0.00125 -0.00017 0.00041
Au8 -0.00044 -0.00308 0.00044
Au9 0.00192 0.00067 -0.00050

O36 moved by -0.00685 -0.01334 0.00000
O1 0.00059 0.00324 0.00128
O2 0.00575 -0.00212 0.00737
O3 -0.00559 -0.00026 -0.00060
O4 -0.00163 0.00006 0.00050
O5 -0.00302 0.00005 -0.00015
O6 0.00124 -0.00033 0.00075
O7 0.00179 0.00008 -0.00101
O8 -0.00422 0.00178 0.00116
O9 -0.00175 0.00019 -0.00033
O10 -0.00061 -0.00699 -0.00797
O11 -0.00062 -0.00197 -0.00143
O12 -0.00246 -0.00425 -0.00353
O13 0.00157 0.00148 0.00070
O14 -0.00218 -0.00115 -0.00057
O15 0.00169 0.00754 0.00430
O16 0.00040 0.00142 -0.00149
O17 0.00386 -0.00260 -0.00148
O18 -0.00150 0.00089 -0.00191
O19 0.02114 -0.01970 0.01756
O20 0.00049 0.00011 0.00048
O21 -0.00149 -0.00230 0.00110
O22 0.00010 0.00036 -0.00105
O23 -0.00296 -0.02126 -0.01982
O24 -0.00268 -0.00151 -0.00101
O25 -0.00153 0.01261 0.01339
O26 -0.00752 -0.00306 0.00055
O27 0.00011 0.00199 0.00209
O28 0.00188 -0.00202 -0.00117
O29 -0.00170 -0.00053 -0.00007
O30 0.00140 -0.00142 -0.00001
O31 -0.00196 0.00096 -0.00109
O32 0.01004 -0.00164 -0.00180
O33 0.01213 0.02501 -0.01015
O34 0.00041 -0.00179 -0.00124
O35 0.00309 0.00015 0.00144
O36 -0.02706 0.31373 0.23948
K1 -0.00196 -0.00058 0.00016
V1 -0.00675 -0.00411 -0.00545
V2 0.00209 -0.00220 -0.00341
V3 0.00253 0.00602 0.00937
V4 0.00173 0.00455 0.00064
V5 -0.00078 -0.00126 0.00080
V6 0.00258 0.00012 0.00079
V7 -0.01133 0.00764 -0.00878
V8 0.02961 -0.18484 -0.13378
V9 0.00655 -0.01067 -0.01113
V10 -0.00037 -0.00164 -0.00385
V11 -0.00410 -0.00469 0.00312
V12 0.00774 0.00312 0.00378
Ag1 0.00102 0.00025 -0.00069
Ag2 -0.00313 0.00292 0.00046
Au1 -0.02464 -0.11153 -0.09316
Au2 -0.00172 -0.00010 -0.00009
Au3 -0.00003 0.00087 -0.00044
Au4 0.00018 -0.00318 0.00191
Au5 0.00307 0.00338 0.00244
Au6 0.00073 0.00134 0.00082
Au7 -0.00140 -0.00004 0.00044
Au8 -0.00093 -0.00292 0.00122
Au9 0.00211 0.00082 0.00056

O36 moved by 0.00007 0.00543 0.01398
O1 0.00209 -0.00239 -0.00120
O2 -0.00230 -0.00290 -0.00198
O3 -0.00588 0.00080 0.00170
O4 -0.00105 0.00147 -0.00391
O5 -0.00674 0.00090 0.00344
O6 -0.00242 0.00345 -0.00277
O7 0.00276 -0.00104 0.00175
O8 0.00522 -0.00247 -0.00310
O9 -0.00341 -0.00198 0.00308
O10 -0.00008 -0.00440 -0.00372
O11 0.00303 0.00011 0.00020
O12 -0.00135 -0.00285 -0.00296
O13 0.00268 0.00293 0.00457
O14 0.00009 -0.00014 0.00127
O15 0.00104 0.02542 0.01253
O16 -0.00263 -0.00173 0.00319
O17 -0.00295 0.00155 -0.00012
O18 0.00341 -0.00349 0.00495
O19 -0.02699 0.02319 -0.04219
O20 -0.00070 0.00178 0.00301
O21 0.00277 0.00436 -0.00459
O22 -0.00017 -0.00631 -0.00688
O23 0.04372 0.02905 0.02259
O24 -0.00300 -0.00060 0.00055
O25 0.00039 0.00986 0.00705
O26 -0.01240 -0.00815 -0.00042
O27 0.00111 -0.00295 -0.00340
O28 0.00372 0.00206 -0.00359
O29 -0.00597 0.00044 0.00127
O30 0.00058 -0.00340 -0.00075
O31 0.00259 -0.00380 0.00437
O32 0.00361 0.00011 0.00005
O33 -0.02675 -0.02302 0.03341
O34 -0.00009 -0.00589 -0.00594
O35 0.00432 0.00067 0.00230
O36 0.08440 -0.44795 -0.42295
K1 -0.00201 -0.00081 -0.00168
V1 0.00043 -0.00038 0.00451
V2 -0.00155 0.00686 0.00748
V3 0.00517 0.00570 0.00284
V4 -0.00263 0.00024 0.00070
V5 -0.00363 0.00028 -0.00826
V6 0.01025 -0.00157 -0.00259
V7 0.00803 -0.00292 0.02042
V8 -0.11304 0.27619 0.26763
V9 0.00813 -0.00494 -0.00268
V10 0.00030 -0.01416 -0.01726
V11 0.00953 0.01856 -0.00610
V12 0.00390 0.00584 -0.00089
Ag1 0.00003 0.00319 -0.00426
Ag2 -0.00306 0.00349 -0.00029
Au1 0.02235 0.12564 0.14042
Au2 0.00104 0.00097 0.00138
Au3 -0.00143 -0.00121 -0.00034
Au4 -0.00004 0.00102 0.00127
Au5 -0.00590 -0.00150 -0.00297
Au6 0.00114 0.00052 0.00145
Au7 -0.00121 -0.00052 0.00012
Au8 -0.00031 -0.00342 -0.00030
Au9 0.00185 0.00020 -0.00134

O36 moved by -0.00007 -0.00543 -0.01398
O1 0.00024 0.00400 0.00131
O2 0.00201 0.00364 0.00408
O3 -0.00554 -0.00072 -0.00166
O4 -0.00247 -0.00170 0.00385
O5 -0.00149 -0.00048 -0.00160
O6 0.00101 -0.00006 0.00022
O7 0.00162 0.00050 -0.00175
O8 -0.00271 0.00222 0.00265
O9 -0.00091 0.00117 -0.00202
O10 -0.00074 -0.00782 -0.00935
O11 -0.00127 -0.00184 -0.00155
O12 -0.00281 -0.00463 -0.00414
O13 0.00132 0.00100 -0.00045
O14 -0.00320 -0.00159 -0.00137
O15 -0.00368 -0.00884 0.00553
O16 0.00154 0.00281 -0.00331
O17 0.00364 -0.00256 -0.00077
O18 -0.00387 0.00301 -0.00510
O19 0.02555 -0.02066 0.04010
O20 0.00072 0.00047 -0.00036
O21 -0.00227 -0.00324 0.00211
O22 -0.00062 0.00242 -0.00023
O23 -0.02521 -0.02054 -0.01853
O24 -0.00259 -0.00148 -0.00147
O25 -0.00191 0.01532 0.01615
O26 -0.00200 0.00190 -0.00303
O27 -0.00043 0.00314 0.00390
O28 0.00240 -0.00186 -0.00166
O29 0.00068 -0.00124 -0.00071
O30 0.00639 -0.00262 0.00161
O31 -0.00382 0.00301 -0.00371
O32 0.01258 -0.00238 -0.00272
O33 0.02511 0.02204 -0.02962
O34 0.00108 0.00035 -0.00014
O35 0.00251 -0.00008 0.00080
O36 -0.08844 0.43264 0.40679
K1 -0.00192 -0.00050 0.00123
V1 -0.00257 -0.00392 -0.00780
V2 -0.00131 -0.00152 -0.00955
V3 0.00116 0.00616 0.01194
V4 0.00218 0.00463 0.00079
V5 0.00067 -0.00229 0.00441
V6 0.00110 -0.00015 0.00318
V7 -0.01028 0.00627 -0.01349
V8 0.10254 -0.28422 -0.27107
V9 -0.00137 -0.01671 -0.01241
V10 -0.00126 0.00095 0.00188
V11 -0.01194 -0.01429 0.00988
V12 0.00917 0.00175 0.00657
Ag1 0.00157 0.00024 0.00130
Ag2 -0.00325 0.00310 0.00097
Au1 -0.02072 -0.11410 -0.12838
Au2 -0.00114 -0.00079 -0.00068
Au3 0.00060 0.00124 -0.00048
Au4 -0.00056 -0.00304 -0.00010
Au5 0.00462 0.00250 0.00409
Au6 0.00057 0.00039 -0.00022
Au7 -0.00143 0.00031 0.00074
Au8 -0.00105 -0.00259 0.00195
Au9 0.00219 0.00128 0.00141

K1 moved by 0.01500 0.00001 0.00000
O1 0.00098 0.00123 0.00046
O2 -0.00077 0.00026 0.00103
O3 0.01321 0.00465 0.00823
O4 -0.00159 0.00022 -0.00036
O5 -0.00114 -0.00033 0.00069
O6 -0.00283 0.00350 -0.00407
O7 0.00011 0.00298 -0.00196
O8 0.00111 0.00004 -0.00005
O9 0.00173 -0.00032 -0.00010
O10 -0.00045 -0.00614 -0.00653
O11 0.00385 0.00000 0.00014
O12 -0.00206 -0.00218 -0.00212
O13 0.00174 0.00180 0.00189
O14 -0.00088 -0.00025 -0.00011
O15 -0.00145 0.00638 0.00724
O16 -0.00288 -0.00258 0.00241
O17 -0.00047 -0.00029 -0.00044
O18 0.00159 -0.00514 0.00081
O19 -0.00083 0.00123 -0.00139
O20 0.00311 0.00009 0.00030
O21 -0.00175 -0.00131 0.00102
O22 -0.00093 -0.00225 -0.00380
O23 0.00985 0.00452 0.00224
O24 0.01162 -0.00881 -0.00285
O25 -0.00063 0.01211 0.01098
O26 -0.00348 -0.00271 -0.00157
O27 0.00033 0.00002 0.00014
O28 0.00794 0.00113 -0.00092
O29 -0.00106 -0.00044 -0.00040
O30 0.00313 -0.00261 -0.00046
O31 0.00177 -0.00133 0.00411
O32 0.00731 -0.00127 -0.00141
O33 -0.00155 -0.00147 0.00293
O34 0.00070 -0.00237 -0.00262
O35 0.00246 0.00031 0.00169
O36 0.00419 -0.01207 -0.01057
K1 -0.06186 0.00724 -0.01211
V1 0.00044 -0.00362 -0.00078
V2 -0.00093 0.00217 -0.00052
V3 0.00000 0.00067 0.00996
V4 0.00149 -0.00585 -0.00681
V5 -0.00336 0.00275 -0.00455
V6 0.00797 0.00819 0.00888
V7 0.00043 0.00283 0.00287
V8 -0.01016 0.00709 0.00563
V9 -0.00093 -0.01207 -0.00193
V10 0.00611 0.00153 -0.00238
V11 -0.00481 0.00401 -0.00156
V12 0.01301 -0.00216 -0.00511
Ag1 0.00230 0.00392 -0.00365
Ag2 -0.00175 0.00226 0.00143
Au1 -0.00033 -0.00027 0.00120
Au2 -0.00020 -0.00020 -0.00001
Au3 -0.00032 -0.00023 -0.00040
Au4 -0.00031 -0.00100 0.00055
Au5 -0.00083 0.00075 0.00065
Au6 0.00076 0.00042 0.00067
Au7 -0.00125 -0.00261 0.00266
Au8 0.00040 -0.00314 0.00081
Au9 0.00216 0.00074 -0.00006

K1 moved by -0.01500 -0.00001 0.00000
O1 0.00136 0.00031 -0.00044
O2 0.00031 0.00060 0.00096
O3 -0.02366 -0.00403 -0.00742
O4 -0.00205 -0.00041 0.00024
O5 -0.00715 0.00084 0.00120
O6 0.00131 -0.00002 0.00140
O7 0.00425 -0.00349 0.00195
O8 0.00153 -0.00028 -0.00038
O9 -0.00626 -0.00027 0.00127
O10 -0.00036 -0.00604 -0.00651
O11 -0.00207 -0.00173 -0.00147
O12 -0.00208 -0.00532 -0.00501
O13 0.00227 0.00216 0.00228
O14 -0.00224 -0.00148 0.00001
O15 -0.00127 0.00939 0.01028
O16 0.00178 0.00365 -0.00250
O17 0.00101 -0.00066 -0.00040
O18 -0.00219 0.00471 -0.00109
O19 -0.00149 0.00201 -0.00230
O20 -0.00312 0.00220 0.00243
O21 0.00232 0.00252 -0.00357
O22 0.00015 -0.00180 -0.00342
O23 0.01004 0.00477 0.00240
O24 -0.01652 0.00604 0.00157
O25 -0.00089 0.01299 0.01216
O26 -0.01103 -0.00361 -0.00194
O27 0.00035 0.00011 0.00029
O28 -0.00216 -0.00122 -0.00451
O29 -0.00434 -0.00033 0.00100
O30 0.00379 -0.00346 0.00137
O31 -0.00301 0.00050 -0.00329
O32 0.00896 -0.00101 -0.00127
O33 -0.00081 -0.00021 0.00169
O34 0.00031 -0.00326 -0.00360
O35 0.00435 0.00026 0.00139
O36 0.00405 -0.01199 -0.01050
K1 0.05684 -0.00858 0.01146
V1 -0.00229 -0.00075 -0.00215
V2 -0.00182 0.00333 -0.00146
V3 0.00644 0.01110 0.00476
V4 -0.00201 0.01061 0.00827
V5 0.00046 -0.00481 0.00068
V6 0.00350 -0.00988 -0.00820
V7 -0.00239 0.00044 0.00450
V8 -0.01052 0.00589 0.00643
V9 0.00795 -0.00932 -0.01320
V10 -0.00705 -0.01481 -0.01312
V11 0.00266 0.00074 0.00528
V12 0.00003 0.00993 0.01088
Ag1 -0.00072 -0.00045 0.00060
Ag2 -0.00455 0.00436 -0.00079
Au1 -0.00030 -0.00068 0.00099
Au2 0.00013 0.00037 0.00070
Au3 -0.00053 0.00026 -0.00043
Au4 -0.00032 -0.00103 0.00055
Au5 -0.00053 0.00011 0.00022
Au6 0.00092 0.00046 0.00060
Au7 -0.00142 0.00239 -0.00181
Au8 -0.00178 -0.00285 0.00085
Au9 0.00187 0.00075 0.00013

K1 moved by 0.00685 0.01334 0.00000
O1 0.00115 0.00119 0.00027
O2 -0.00070 0.00023 0.00078
O3 0.01064 0.00373 0.00697
O4 -0.00129 0.00046 -0.00075
O5 -0.00059 -0.00466 0.00099
O6 -0.00280 0.00360 -0.00423
O7 0.00482 -0.00365 0.00284
O8 0.00147 -0.00036 -0.00047
O9 -0.00055 0.00473 -0.00169
O10 -0.00060 -0.00853 -0.00822
O11 0.00161 -0.00213 -0.00189
O12 -0.00175 -0.00423 -0.00401
O13 0.00174 0.00039 0.00117
O14 -0.00185 -0.00194 0.00018
O15 -0.00181 0.00629 0.00720
O16 -0.00398 -0.00394 0.00345
O17 0.00001 -0.00046 -0.00063
O18 -0.00111 -0.00519 -0.00055
O19 -0.00132 0.00176 -0.00211
O20 0.00099 -0.00069 -0.00132
O21 0.00091 0.00137 -0.00220
O22 -0.00062 -0.00179 -0.00340
O23 0.00961 0.00427 0.00192
O24 -0.00641 0.00021 -0.00016
O25 -0.00068 0.01265 0.01124
O26 -0.00461 -0.00089 -0.00130
O27 0.00043 0.00010 0.00034
O28 0.00697 0.00376 -0.00260
O29 -0.00283 0.00028 0.00034
O30 0.00330 -0.00265 0.00016
O31 -0.00085 0.00249 -0.00074
O32 0.00704 -0.00087 -0.00090
O33 -0.00141 -0.00100 0.00262
O34 0.00057 -0.00234 -0.00291
O35 0.00371 0.00073 0.00184
O36 0.00416 -0.01212 -0.01067
K1 -0.02223 -0.03037 -0.01840
V1 0.00013 -0.00379 -0.00013
V2 -0.00183 0.00240 -0.00050
V3 -0.00630 0.01788 0.00800
V4 -0.00392 0.00659 0.00340
V5 -0.00050 0.00808 -0.00517
V6 0.01134 0.00781 0.00919
V7 -0.00097 0.00068 0.00398
V8 -0.00969 0.00682 0.00630
V9 -0.00029 -0.01463 -0.00426
V10 0.01022 -0.00135 0.00045
V11 -0.00079 0.00107 0.00119
V12 0.00308 0.00065 0.00697
Ag1 0.00389 0.00349 -0.00469
Ag2 -0.00334 0.00288 0.00002
Au1 -0.00029 -0.00025 0.00126
Au2 0.00028 0.00064 0.00090
Au3 -0.00063 0.00030 -0.00059
Au4 -0.00027 -0.00085 0.00064
Au5 -0.00101 0.00125 0.00115
Au6 0.00078 0.00043 0.00080
Au7 -0.00277 0.00192 -0.00260
Au8 -0.00019 -0.00346 0.00045
Au9 0.00192 0.00100 0.00011

K1 moved by -0.00685 -0.01334 0.00000
O1 0.00118 0.00034 -0.00025
O2 0.00024 0.00062 0.00121
O3 -0.02133 -0.00344 -0.00637
O4 -0.00235 -0.00066 0.00063
O5 -0.00762 0.00526 0.00088
O6 0.00128 -0.00012 0.00155
O7 -0.00042 0.00309 -0.00280
O8 0.00117 0.00012 0.00004
O9 -0.00382 -0.00544 0.00276
O10 -0.00021 -0.00368 -0.00483
O11 0.00014 0.00042 0.00057
O12 -0.00239 -0.00325 -0.00311
O13 0.00225 0.00359 0.00300
O14 -0.00128 0.00023 -0.00029
O15 -0.00091 0.00947 0.01033
O16 0.00288 0.00503 -0.00357
O17 0.00054 -0.00049 -0.00021
O18 0.00049 0.00462 0.00031
O19 -0.00100 0.00148 -0.00158
O20 -0.00101 0.00295 0.00400
O21 -0.00033 -0.00015 -0.00037
O22 -0.00016 -0.00226 -0.00382
O23 0.01028 0.00502 0.00272
O24 0.00081 -0.00226 -0.00077
O25 -0.00083 0.01244 0.01191
O26 -0.00991 -0.00542 -0.00221
O27 0.00025 0.00002 0.00009
O28 -0.00110 -0.00381 -0.00264
O29 -0.00257 -0.00105 0.00027
O30 0.00362 -0.00343 0.00075
O31 -0.00033 -0.00334 0.00150
O32 0.00926 -0.00143 -0.00180
O33 -0.00095 -0.00068 0.00200
O34 0.00044 -0.00328 -0.00331
O35 0.00312 -0.00015 0.00125
O36 0.00408 -0.01194 -0.01040
K1 0.01788 0.02873 0.01762
V1 -0.00199 -0.00058 -0.00281
V2 -0.00092 0.00311 -0.00148
V3 0.01252 -0.00587 0.00672
V4 0.00342 -0.00170 -0.00185
V5 -0.00240 -0.01026 0.00132
V6 0.00021 -0.00955 -0.00846
V7 -0.00100 0.00258 0.00341
V8 -0.01098 0.00616 0.00576
V9 0.00730 -0.00675 -0.01087
V10 -0.01135 -0.01185 -0.01604
V11 -0.00136 0.00368 0.00253
V12 0.01002 0.00694 -0.00133
Ag1 -0.00227 -0.00004 0.00161
Ag2 -0.00295 0.00372 0.00064
Au1 -0.00034 -0.00070 0.00093
Au2 -0.00035 -0.00048 -0.00021
Au3 -0.00022 -0.00027 -0.00024
Au4 -0.00037 -0.00118 0.00045
Au5 -0.00035 -0.00038 -0.00026
Au6 0.00090 0.00044 0.00046
Au7 0.00017 -0.00216 0.00351
Au8 -0.00119 -0.00254 0.00122
Au9 0.00210 0.00050 -0.00004

K1 moved by 0.00007 0.00543 0.01398
O1 0.00108 0.00075 -0.00029
O2 -0.00069 0.00008 0.00024
O3 0.00842 0.00317 0.00559
O4 -0.00061 0.00131 -0.00203
O5 -0.00440 -0.00074 0.00329
O6 -0.00308 0.00371 -0.00464
O7 0.00507 -0.00425 0.00338
O8 0.00168 -0.00040 -0.00101
O9 -0.00407 -0.00063 0.00449
O10 -0.00039 -0.00637 -0.00574
O11 0.00057 -0.00334 -0.00210
O12 -0.00169 -0.00468 -0.00442
O13 0.00191 0.00214 0.00309
O14 -0.00067 -0.00096 0.00112
O15 -0.00178 0.00673 0.00795
O16 -0.00349 -0.00349 0.00350
O17 0.00049 -0.00077 -0.00116
O18 0.00104 -0.00499 0.00374
O19 -0.00225 0.00288 -0.00385
O20 0.00012 -0.00192 -0.00155
O21 0.00219 0.00213 -0.00339
O22 -0.00012 -0.00221 -0.00399
O23 0.00944 0.00420 0.00138
O24 -0.01256 0.00382 0.00143
O25 -0.00036 0.01021 0.00833
O26 -0.00960 -0.00246 -0.00531
O27 0.00025 -0.00063 -0.00111
O28 0.00440 -0.00095 0.00511
O29 -0.00206 0.00054 -0.00122
O30 0.00097 -0.00006 -0.00275
O31 -0.00022 -0.00053 -0.00083
O32 0.00675 -0.00058 -0.00022
O33 0.00066 0.00146 -0.00017
O34 0.00032 -0.00397 -0.00509
O35 0.00442 0.00088 0.00226
O36 0.00449 -0.01266 -0.01180
K1 -0.01039 -0.02734 -0.04343
V1 0.00023 -0.00371 0.00159
V2 -0.00130 0.00162 0.00323
V3 0.00170 0.01244 0.00156
V4 -0.00535 0.01102 0.00578
V5 -0.00231 0.00356 -0.00761
V6 0.01227 0.00823 0.00768
V7 -0.00204 0.00055 0.00630
V8 -0.01040 0.00571 0.00994
V9 0.01129 -0.01067 0.00834
V10 0.00923 0.00238 -0.00817
V11 -0.00232 0.00024 0.01075
V12 -0.00395 0.01062 0.00550
Ag1 -0.00069 -0.00031 -0.00188
Ag2 -0.00273 0.00261 -0.00057
Au1 -0.00022 -0.00036 0.00156
Au2 0.00033 0.00093 0.00141
Au3 -0.00036 -0.00001 0.00023
Au4 -0.00032 -0.00065 0.00119
Au5 -0.00102 0.00153 0.00160
Au6 0.00086 0.00097 0.00170
Au7 -0.00033 -0.00374 0.00138
Au8 -0.00053 -0.00368 -0.00008
Au9 0.00211 0.00062 -0.00018

K1 moved by -0.00007 -0.00543 -0.01398
O1 0.00126 0.00078 0.00032
O2 0.00024 0.00077 0.00174
O3 -0.01924 -0.00282 -0.00529
O4 -0.00304 -0.00151 0.00192
O5 -0.00389 0.00122 -0.00140
O6 0.00156 -0.00023 0.00197
O7 -0.00071 0.00375 -0.00339
O8 0.00097 0.00016 0.00058
O9 -0.00035 -0.00013 -0.00334
O10 -0.00042 -0.00581 -0.00729
O11 0.00117 0.00167 0.00080
O12 -0.00245 -0.00280 -0.00269
O13 0.00210 0.00183 0.00108
O14 -0.00245 -0.00077 -0.00122
O15 -0.00093 0.00904 0.00955
O16 0.00238 0.00456 -0.00359
O17 0.00006 -0.00018 0.00031
O18 -0.00161 0.00460 -0.00404
O19 -0.00008 0.00036 0.00016
O20 -0.00018 0.00413 0.00421
O21 -0.00162 -0.00091 0.00083
O22 -0.00066 -0.00186 -0.00324
O23 0.01045 0.00508 0.00326
O24 0.00734 -0.00617 -0.00240
O25 -0.00115 0.01490 0.01484
O26 -0.00489 -0.00387 0.00170
O27 0.00042 0.00076 0.00154
O28 0.00127 0.00090 -0.01077
O29 -0.00335 -0.00129 0.00179
O30 0.00598 -0.00604 0.00368
O31 -0.00105 -0.00031 0.00183
O32 0.00956 -0.00172 -0.00248
O33 -0.00300 -0.00312 0.00478
O34 0.00069 -0.00165 -0.00113
O35 0.00243 -0.00030 0.00083
O36 0.00376 -0.01140 -0.00927
K1 0.00634 0.02607 0.04342
V1 -0.00209 -0.00065 -0.00454
V2 -0.00146 0.00389 -0.00523
V3 0.00470 -0.00065 0.01313
V4 0.00494 -0.00627 -0.00425
V5 -0.00059 -0.00564 0.00375
V6 -0.00065 -0.00995 -0.00705
V7 0.00008 0.00272 0.00108
V8 -0.01027 0.00727 0.00213
V9 -0.00449 -0.01069 -0.02385
V10 -0.01029 -0.01564 -0.00718
V11 0.00010 0.00449 -0.00692
V12 0.01683 -0.00287 0.00016
Ag1 0.00226 0.00375 -0.00111
Ag2 -0.00356 0.00400 0.00124
Au1 -0.00040 -0.00059 0.00064
Au2 -0.00040 -0.00078 -0.00073
Au3 -0.00049 0.00004 -0.00106
Au4 -0.00032 -0.00139 -0.00010
Au5 -0.00034 -0.00065 -0.00071
Au6 0.00081 -0.00010 -0.00044
Au7 -0.00229 0.00346 -0.00054
Au8 -0.00085 -0.00231 0.00174
Au9 0.00191 0.00088 0.00024

V1 moved by 0.01500 0.00001 0.00000
O1 0.06359 -0.05915 -0.04815
O2 0.37733 0.10769 0.05543
O3 -0.00465 -0.00663 -0.00952
O4 0.07001 0.00234 -0.07185
O5 -0.00542 0.00121 0.00001
O6 0.09885 -0.08837 0.03667
O7 0.00249 0.00008 0.00005
O8 -0.00876 0.00304 0.00438
O9 -0.00426 -0.00190 0.00260
O10 -0.00138 -0.00493 -0.00684
O11 0.00205 0.00011 -0.00009
O12 -0.00526 -0.00521 0.00391
O13 0.00244 -0.00004 -0.00029
O14 0.00100 -0.00073 0.00010
O15 -0.00220 0.00627 0.00536
O16 0.00906 0.01492 -0.01330
O17 0.00453 -0.00985 -0.00834
O18 -0.00308 0.00308 -0.00340
O19 -0.00113 0.00119 -0.00096
O20 -0.01296 0.00623 0.00362
O21 0.00398 0.00500 -0.00523
O22 -0.00063 -0.00580 -0.00659
O23 0.01330 0.00871 0.00326
O24 -0.00240 -0.00181 -0.00161
O25 -0.00114 0.01009 0.00943
O26 -0.00553 -0.00280 -0.00144
O27 -0.00142 -0.01367 -0.00541
O28 0.00145 -0.00186 -0.00187
O29 -0.01878 -0.00324 -0.00194
O30 0.01103 -0.01410 0.01253
O31 -0.00758 0.00149 0.00110
O32 0.00806 -0.00092 -0.00162
O33 -0.00897 -0.00268 0.00612
O34 -0.00608 -0.00035 -0.00063
O35 0.00702 -0.00131 0.00502
O36 0.00046 -0.00356 -0.01218
K1 -0.00059 -0.00015 0.00081
V1 -0.67880 -0.00046 -0.00938
V2 0.03013 0.05328 -0.03591
V3 0.00471 0.00601 0.00787
V4 -0.00350 0.00073 0.00386
V5 -0.00729 -0.00643 0.00847
V6 0.03140 -0.02683 0.05689
V7 -0.01315 0.00565 0.00961
V8 -0.00466 -0.00653 0.00247
V9 -0.00047 -0.00168 -0.00934
V10 0.00248 -0.00511 -0.00310
V11 0.02998 -0.00222 -0.00491
V12 0.01472 0.00597 -0.01253
Ag1 0.00095 0.00127 0.00043
Ag2 -0.00270 0.00422 -0.00020
Au1 0.00085 -0.00110 0.00606
Au2 0.00087 -0.00124 -0.00116
Au3 0.00096 0.00540 -0.00072
Au4 0.01436 0.03516 0.03458
Au5 0.00055 -0.00318 -0.00125
Au6 0.00334 0.00031 0.00049
Au7 -0.00252 0.00286 0.00234
Au8 -0.00181 -0.00319 0.00014
Au9 0.00516 -0.00526 -0.00383

V1 moved by -0.01500 -0.00001 0.00000
O1 -0.06176 0.06070 0.04809
O2 -0.35025 -0.09461 -0.04615
O3 -0.00676 0.00656 0.00941
O4 -0.07525 -0.00389 0.07699
O5 -0.00281 -0.00077 0.00184
O6 -0.10229 0.09793 -0.04270
O7 0.00183 -0.00054 -0.00010
O8 0.01121 -0.00322 -0.00477
O9 -0.00014 0.00101 -0.00145
O10 0.00046 -0.00740 -0.00632
O11 -0.00028 -0.00181 -0.00124
O12 0.00108 -0.00231 -0.01090
O13 0.00156 0.00399 0.00444
O14 -0.00408 -0.00096 -0.00016
O15 -0.00053 0.00946 0.01210
O16 -0.01003 -0.01367 0.01306
O17 -0.00407 0.00897 0.00760
O18 0.00252 -0.00345 0.00313
O19 -0.00120 0.00205 -0.00277
O20 0.01275 -0.00393 -0.00082
O21 -0.00336 -0.00375 0.00261
O22 -0.00016 0.00171 -0.00068
O23 0.00676 0.00060 0.00147
O24 -0.00318 -0.00028 0.00069
O25 -0.00035 0.01498 0.01368
O26 -0.00893 -0.00350 -0.00201
O27 0.00204 0.01354 0.00565
O28 0.00456 0.00190 -0.00328
O29 0.01368 0.00266 0.00273
O30 -0.00399 0.00788 -0.01146
O31 0.00645 -0.00245 -0.00017
O32 0.00827 -0.00138 -0.00111
O33 0.00663 0.00114 -0.00157
O34 0.00697 -0.00525 -0.00556
O35 -0.00006 0.00194 -0.00186
O36 0.00767 -0.02027 -0.00895
K1 -0.00332 -0.00114 -0.00128
V1 0.65235 -0.02217 -0.00357
V2 -0.03253 -0.04737 0.03392
V3 0.00171 0.00592 0.00696
V4 0.00298 0.00402 -0.00229
V5 0.00426 0.00429 -0.01225
V6 -0.01973 0.02510 -0.05605
V7 0.01108 -0.00228 -0.00207
V8 -0.01611 0.01914 0.00954
V9 0.00735 -0.01960 -0.00584
V10 -0.00345 -0.00802 -0.01220
V11 -0.03215 0.00681 0.00846
V12 -0.00172 0.00178 0.01780
Ag1 0.00063 0.00215 -0.00342
Ag2 -0.00360 0.00239 0.00086
Au1 -0.00148 0.00020 -0.00382
Au2 -0.00093 0.00139 0.00185
Au3 -0.00181 -0.00533 -0.00005
Au4 -0.01452 -0.03678 -0.03316
Au5 -0.00192 0.00407 0.00211
Au6 -0.00167 0.00061 0.00081
Au7 -0.00003 -0.00314 -0.00154
Au8 0.00041 -0.00282 0.00156
Au9 -0.00078 0.00722 0.00425

V1 moved by 0.00685 0.01334 0.00000
O1 -0.02451 0.24995 0.16684
O2 0.28709 0.13146 0.05552
O3 -0.00474 0.00719 0.00656
O4 0.04782 0.03401 -0.06859
O5 -0.00055 -0.00163 0.00032
O6 -0.02905 0.11776 -0.03176
O7 0.00118 0.00118 -0.00087
O8 -0.01001 0.00236 0.00492
O9 -0.00445 -0.00337 0.00480
O10 -0.00175 -0.01236 -0.01041
O11 0.00175 0.00008 0.00030
O12 -0.00427 -0.00433 0.00306
O13 0.00159 0.00251 0.00327
O14 -0.00443 -0.00326 -0.00126
O15 -0.00193 0.00704 0.00634
O16 -0.00775 -0.01108 0.00903
O17 0.00285 -0.00781 -0.00483
O18 0.00030 -0.00138 0.00034
O19 0.00185 -0.00275 0.00156
O20 0.01109 -0.00296 -0.00017
O21 0.00302 0.00378 -0.00460
O22 -0.00105 -0.00536 -0.00603
O23 0.01589 0.00127 0.00497
O24 -0.00285 -0.00068 -0.00043
O25 -0.00110 0.00864 0.00864
O26 -0.00599 -0.00322 -0.00095
O27 -0.00277 -0.01291 -0.00377
O28 0.00171 -0.00207 -0.00141
O29 -0.01935 0.00240 -0.00215
O30 0.01144 -0.01543 0.01428
O31 -0.00496 0.00464 -0.00071
O32 0.00927 -0.00096 -0.00220
O33 -0.00206 -0.00021 0.00367
O34 -0.00388 0.00389 0.00070
O35 0.00225 0.00352 0.00550
O36 0.00433 -0.00720 -0.00999
K1 -0.00260 -0.00136 -0.00084
V1 -0.30438 -0.63799 -0.09977
V2 0.03792 0.05831 -0.04395
V3 0.00312 0.01313 0.01031
V4 -0.00235 -0.00008 0.00239
V5 0.00448 0.00452 -0.00820
V6 -0.01831 0.01472 -0.03861
V7 -0.01109 0.00732 0.00790
V8 -0.01861 0.00805 -0.00174
V9 -0.00075 0.00051 -0.01026
V10 -0.00046 -0.00428 -0.00678
V11 0.01714 -0.01323 -0.00395
V12 0.01327 0.00098 -0.01147
Ag1 0.00080 0.00127 -0.00114
Ag2 -0.00234 0.00353 -0.00076
Au1 -0.00007 -0.00298 0.00343
Au2 0.00079 -0.00181 -0.00099
Au3 0.00215 0.00835 0.00009
Au4 0.01448 0.02961 0.02609
Au5 -0.00106 0.00453 0.00166
Au6 0.00245 0.00136 0.00174
Au7 0.00042 0.00314 0.00273
Au8 -0.00105 -0.00531 0.00172
Au9 0.00004 0.02501 0.01994

V1 moved by -0.00685 -0.01334 0.00000
O1 0.03222 -0.25880 -0.17760
O2 -0.26911 -0.12627 -0.04908
O3 -0.00667 -0.00733 -0.00668
O4 -0.05394 -0.03572 0.07379
O5 -0.00771 0.00209 0.00153
O6 0.02470 -0.11147 0.02622
O7 0.00316 -0.00166 0.00084
O8 0.01245 -0.00255 -0.00528
O9 0.00005 0.00249 -0.00367
O10 0.00091 0.00007 -0.00276
O11 0.00004 -0.00178 -0.00162
O12 0.00006 -0.00314 -0.01006
O13 0.00242 0.00143 0.00086
O14 0.00138 0.00156 0.00120
O15 -0.00080 0.00871 0.01114
O16 0.00685 0.01244 -0.00935
O17 -0.00226 0.00683 0.00395
O18 -0.00087 0.00103 -0.00062
O19 -0.00415 0.00596 -0.00524
O20 -0.01144 0.00535 0.00295
O21 -0.00239 -0.00249 0.00197
O22 0.00026 0.00124 -0.00124
O23 0.00393 0.00808 -0.00033
O24 -0.00272 -0.00141 -0.00049
O25 -0.00041 0.01642 0.01446
O26 -0.00849 -0.00310 -0.00250
O27 0.00350 0.01276 0.00379
O28 0.00428 0.00210 -0.00372
O29 0.01437 -0.00317 0.00288
O30 -0.00440 0.00920 -0.01321
O31 0.00381 -0.00555 0.00153
O32 0.00703 -0.00133 -0.00051
O33 -0.00027 -0.00143 0.00093
O34 0.00481 -0.00953 -0.00693
O35 0.00466 -0.00291 -0.00236
O36 0.00392 -0.01685 -0.01109
K1 -0.00129 0.00008 0.00038
V1 0.28319 0.63786 0.09986
V2 -0.04042 -0.05203 0.04229
V3 0.00329 -0.00129 0.00447
V4 0.00180 0.00483 -0.00082
V5 -0.00755 -0.00671 0.00448
V6 0.03014 -0.01669 0.03997
V7 0.00893 -0.00395 -0.00040
V8 -0.00204 0.00495 0.01383
V9 0.00766 -0.02177 -0.00492
V10 -0.00045 -0.00889 -0.00853
V11 -0.01942 0.01802 0.00769
V12 -0.00016 0.00667 0.01687
Ag1 0.00077 0.00216 -0.00184
Ag2 -0.00396 0.00308 0.00142
Au1 -0.00057 0.00203 -0.00123
Au2 -0.00085 0.00194 0.00165
Au3 -0.00300 -0.00832 -0.00090
Au4 -0.01493 -0.03152 -0.02477
Au5 -0.00028 -0.00371 -0.00085
Au6 -0.00079 -0.00049 -0.00046
Au7 -0.00302 -0.00339 -0.00194
Au8 -0.00036 -0.00070 -0.00001
Au9 0.00410 -0.02347 -0.01993

V1 moved by 0.00007 0.00543 0.01398
O1 -0.06895 0.31157 0.27608
O2 0.12323 0.07157 0.06597
O3 -0.00672 0.00043 -0.00251
O4 -0.05901 0.00392 0.15392
O5 -0.00056 -0.00155 -0.00183
O6 0.02678 -0.02136 0.05549
O7 -0.00285 0.00534 -0.00704
O8 0.01452 -0.00480 -0.00580
O9 -0.00152 0.00008 -0.00170
O10 -0.00234 -0.01279 -0.01354
O11 -0.00138 -0.00195 -0.00324
O12 -0.00328 -0.00040 0.00307
O13 0.00246 0.00032 -0.00193
O14 -0.00271 -0.00139 -0.00142
O15 -0.00133 0.00509 0.00445
O16 0.00305 0.00663 -0.00626
O17 0.00256 -0.00076 -0.00342
O18 -0.00260 0.00268 -0.00437
O19 0.00279 -0.00150 0.00246
O20 -0.00504 0.00290 0.00196
O21 0.00238 0.00256 -0.00564
O22 -0.00055 -0.00324 -0.00710
O23 0.01698 0.00393 0.00907
O24 -0.00297 -0.00286 -0.00388
O25 -0.00167 0.01211 0.01127
O26 -0.00948 -0.00355 -0.00418
O27 0.00210 0.01262 0.01117
O28 0.00661 0.00448 -0.00873
O29 -0.01767 -0.00013 0.00337
O30 -0.00647 0.00872 -0.01494
O31 0.00208 -0.00148 0.00369
O32 0.01149 -0.00237 -0.00464
O33 -0.00279 -0.00419 0.00889
O34 -0.00090 0.00342 0.00592
O35 0.01431 0.00516 -0.00407
O36 -0.00035 -0.00481 -0.00645
K1 -0.00183 0.00005 0.00198
V1 -0.00388 -0.35127 -0.63878
V2 -0.04053 -0.05271 0.03171
V3 0.00516 0.00948 0.01975
V4 0.00330 -0.00015 0.00966
V5 -0.00243 -0.00301 0.00730
V6 0.02233 -0.01888 0.02471
V7 -0.00812 0.00399 0.00725
V8 -0.01701 0.00172 -0.01241
V9 0.00855 -0.02019 0.00147
V10 -0.00438 -0.00739 0.00190
V11 0.00684 -0.00550 -0.01657
V12 -0.00656 -0.00478 -0.00095
Ag1 0.00058 0.00206 0.00110
Ag2 -0.00346 0.00331 0.00455
Au1 0.00155 -0.00032 0.00534
Au2 -0.00036 0.00188 0.00270
Au3 0.00088 0.00139 -0.00367
Au4 0.00919 0.00946 0.01406
Au5 -0.00098 0.00166 -0.00155
Au6 0.00169 0.00189 -0.00028
Au7 0.00133 0.00239 0.00172
Au8 -0.00119 -0.00178 0.00691
Au9 -0.00087 0.03227 0.02803

V1 moved by -0.00007 -0.00543 -0.01398
O1 0.07803 -0.33702 -0.29268
O2 -0.12013 -0.07102 -0.06462
O3 -0.00465 -0.00071 0.00235
O4 0.04978 -0.00840 -0.14562
O5 -0.00772 0.00200 0.00369
O6 -0.02944 0.02539 -0.05902
O7 0.00720 -0.00584 0.00702
O8 -0.01202 0.00464 0.00545
O9 -0.00290 -0.00099 0.00282
O10 0.00156 0.00054 0.00037
O11 0.00316 0.00023 0.00190
O12 -0.00084 -0.00713 -0.01025
O13 0.00156 0.00360 0.00605
O14 -0.00034 -0.00031 0.00135
O15 -0.00139 0.01069 0.01306
O16 -0.00392 -0.00524 0.00589
O17 -0.00201 -0.00017 0.00263
O18 0.00202 -0.00301 0.00407
O19 -0.00510 0.00473 -0.00612
O20 0.00470 -0.00052 0.00078
O21 -0.00180 -0.00134 0.00306
O22 -0.00024 -0.00083 -0.00013
O23 0.00288 0.00539 -0.00446
O24 -0.00260 0.00077 0.00297
O25 0.00016 0.01296 0.01185
O26 -0.00501 -0.00278 0.00074
O27 -0.00138 -0.01264 -0.01098
O28 -0.00061 -0.00444 0.00360
O29 0.01257 -0.00067 -0.00279
O30 0.01349 -0.01487 0.01598
O31 -0.00327 0.00061 -0.00299
O32 0.00477 0.00010 0.00197
O33 0.00045 0.00251 -0.00430
O34 0.00194 -0.00907 -0.01214
O35 -0.00774 -0.00480 0.00735
O36 0.00856 -0.01925 -0.01459
K1 -0.00207 -0.00134 -0.00243
V1 -0.00152 0.37919 0.64496
V2 0.03761 0.05810 -0.03346
V3 0.00127 0.00233 -0.00503
V4 -0.00383 0.00493 -0.00812
V5 -0.00065 0.00080 -0.01097
V6 -0.01050 0.01713 -0.02282
V7 0.00612 -0.00068 0.00014
V8 -0.00366 0.01129 0.02447
V9 -0.00163 -0.00112 -0.01666
V10 0.00350 -0.00581 -0.01725
V11 -0.00913 0.01040 0.02046
V12 0.01992 0.01262 0.00674
Ag1 0.00100 0.00138 -0.00409
Ag2 -0.00283 0.00331 -0.00390
Au1 -0.00216 -0.00064 -0.00314
Au2 0.00030 -0.00174 -0.00205
Au3 -0.00170 -0.00134 0.00285
Au4 -0.00992 -0.01189 -0.01343
Au5 -0.00035 -0.00082 0.00239
Au6 -0.00006 -0.00103 0.00151
Au7 -0.00396 -0.00264 -0.00090
Au8 -0.00021 -0.00427 -0.00531
Au9 0.00477 -0.03127 -0.02821

V2 moved by 0.01500 0.00001 0.00000
O1 -0.00066 0.00624 0.00917
O2 -0.01093 -0.00569 -0.00234
O3 -0.00548 0.00135 0.00151
O4 0.08512 0.08782 -0.02396
O5 -0.00353 -0.00075 0.00036
O6 0.00754 -0.00791 0.01216
O7 0.00680 -0.00627 0.00426
O8 0.36741 -0.05888 -0.04756
O9 -0.00226 -0.00092 0.00077
O10 0.00026 -0.00495 -0.00474
O11 0.00650 0.01054 0.00885
O12 -0.00296 -0.00397 -0.00307
O13 0.00047 0.00405 0.00644
O14 -0.00151 -0.00124 0.00054
O15 -0.00229 0.01080 0.01159
O16 -0.00295 -0.00277 0.00325
O17 0.00345 -0.00510 -0.00011
O18 -0.00168 0.00092 -0.00042
O19 -0.00945 0.00121 -0.00608
O20 0.00230 0.00133 0.00132
O21 0.00141 0.00181 -0.00347
O22 -0.00292 -0.00790 -0.00026
O23 0.00260 0.00480 0.00217
O24 -0.00223 0.00238 0.00291
O25 -0.00237 0.02446 0.01689
O26 -0.01508 -0.00477 -0.00664
O27 0.05193 0.02776 0.02580
O28 0.00920 0.01152 -0.01186
O29 -0.00036 0.00026 -0.00256
O30 0.08232 -0.01926 0.07546
O31 -0.00302 0.00197 -0.00212
O32 0.00943 -0.00111 -0.00106
O33 -0.00696 -0.00256 0.00114
O34 -0.00235 -0.00164 -0.01029
O35 0.00212 -0.00011 0.00244
O36 -0.00399 -0.01176 -0.01067
K1 -0.00152 -0.00139 0.00014
V1 0.03024 0.02579 -0.05425
V2 -0.64521 -0.00158 0.01174
V3 0.00034 0.00738 0.00313
V4 -0.01542 -0.00018 -0.00437
V5 0.00119 -0.00166 -0.00721
V6 0.00145 0.00267 -0.00923
V7 0.00448 0.01565 0.00274
V8 0.01504 0.00822 0.01031
V9 0.02789 -0.05652 0.01796
V10 -0.00311 -0.01559 -0.00703
V11 0.00494 0.00076 0.01602
V12 0.00838 0.00251 0.00194
Ag1 0.00334 0.00217 -0.00219
Ag2 -0.00826 0.00527 -0.00077
Au1 0.00316 0.00037 0.00195
Au2 0.01456 -0.04059 -0.03434
Au3 0.00222 0.00231 0.00165
Au4 0.00062 0.00226 0.00246
Au5 -0.00156 -0.00143 -0.00026
Au6 0.00182 -0.00475 0.00084
Au7 -0.00187 0.00026 0.00080
Au8 -0.00072 -0.00340 -0.00011
Au9 0.00216 -0.00020 -0.00173

V2 moved by -0.01500 -0.00001 0.00000
O1 0.00306 -0.00489 -0.00934
O2 0.01066 0.00660 0.00440
O3 -0.00595 -0.00128 -0.00147
O4 -0.08709 -0.08227 0.02127
O5 -0.00474 0.00120 0.00152
O6 -0.00918 0.01153 -0.01501
O7 -0.00251 0.00584 -0.00434
O8 -0.39502 0.06755 0.05492
O9 -0.00204 0.00013 0.00025
O10 -0.00108 -0.00727 -0.00835
O11 -0.00466 -0.01227 -0.01018
O12 -0.00109 -0.00361 -0.00413
O13 0.00355 -0.00013 -0.00234
O14 -0.00164 -0.00049 -0.00068
O15 -0.00043 0.00492 0.00588
O16 0.00188 0.00389 -0.00339
O17 -0.00307 0.00421 -0.00066
O18 0.00114 -0.00130 0.00015
O19 0.00718 0.00218 0.00234
O20 -0.00237 0.00097 0.00142
O21 -0.00085 -0.00062 0.00092
O22 0.00220 0.00399 -0.00702
O23 0.01735 0.00457 0.00256
O24 -0.00334 -0.00451 -0.00387
O25 0.00092 0.00041 0.00609
O26 0.00077 -0.00150 0.00324
O27 -0.05118 -0.02677 -0.02466
O28 -0.00328 -0.01164 0.00686
O29 -0.00521 -0.00097 0.00318
O30 -0.07439 0.01168 -0.06959
O31 0.00193 -0.00291 0.00293
O32 0.00685 -0.00118 -0.00164
O33 0.00459 0.00080 0.00366
O34 0.00342 -0.00400 0.00425
O35 0.00469 0.00069 0.00063
O36 0.01219 -0.01222 -0.01032
K1 -0.00241 0.00009 -0.00060
V1 -0.03245 -0.03014 0.05168
V2 0.67112 -0.00810 -0.02567
V3 0.00605 0.00441 0.01169
V4 0.01514 0.00507 0.00603
V5 -0.00409 -0.00040 0.00346
V6 0.01011 -0.00449 0.00997
V7 -0.00635 -0.01275 0.00470
V8 -0.03592 0.00451 0.00144
V9 -0.02133 0.03552 -0.03312
V10 0.00220 0.00255 -0.00832
V11 -0.00702 0.00401 -0.01269
V12 0.00462 0.00525 0.00383
Ag1 -0.00179 0.00126 -0.00080
Ag2 0.00204 0.00133 0.00137
Au1 -0.00378 -0.00127 0.00028
Au2 -0.01522 0.04132 0.03547
Au3 -0.00342 -0.00182 -0.00206
Au4 -0.00124 -0.00430 -0.00141
Au5 0.00014 0.00229 0.00112
Au6 -0.00012 0.00566 0.00049
Au7 -0.00075 -0.00048 0.00008
Au8 -0.00065 -0.00258 0.00179
Au9 0.00185 0.00172 0.00183

V2 moved by 0.00685 0.01334 0.00000
O1 -0.00293 0.01339 0.01508
O2 -0.02056 -0.01228 -0.00519
O3 -0.00548 0.00210 0.00256
O4 0.10610 0.21107 -0.04516
O5 -0.00461 0.00068 0.00165
O6 0.01447 -0.01678 0.02200
O7 0.00370 -0.00175 0.00091
O8 0.09366 0.03073 -0.00140
O9 -0.00110 0.00061 -0.00014
O10 0.00039 -0.00477 -0.00479
O11 0.00272 0.00099 0.00293
O12 -0.00253 -0.00760 -0.00480
O13 0.00173 0.00258 0.00285
O14 -0.00252 -0.00117 -0.00039
O15 -0.00133 0.00616 0.00772
O16 -0.00356 -0.00404 0.00387
O17 -0.00689 -0.00958 0.00310
O18 0.00008 -0.00102 0.00072
O19 -0.00762 0.00376 -0.00574
O20 0.00446 -0.00022 0.00084
O21 -0.00269 -0.00455 0.00077
O22 -0.00142 -0.00299 -0.00152
O23 0.01392 0.00654 0.00141
O24 -0.00234 -0.00096 0.00014
O25 0.00089 0.00982 0.01127
O26 -0.00472 -0.00405 0.00010
O27 0.04918 0.26691 0.21413
O28 0.00095 -0.00363 0.00127
O29 -0.00209 0.00353 -0.00056
O30 0.01267 0.03174 -0.01336
O31 -0.00057 -0.00123 0.00144
O32 0.00816 -0.00131 -0.00041
O33 -0.00322 0.00136 0.00055
O34 0.00044 -0.00097 -0.00327
O35 -0.00074 -0.00071 0.00272
O36 -0.00123 -0.00614 -0.00885
K1 -0.00228 -0.00108 -0.00112
V1 0.05857 0.04310 -0.09202
V2 -0.30514 -0.60775 -0.08898
V3 0.00166 0.00396 0.00444
V4 -0.00276 0.00533 -0.00044
V5 0.00112 0.00082 -0.00551
V6 -0.00254 0.00618 -0.01607
V7 0.01462 0.01216 -0.00189
V8 -0.00064 -0.00438 0.00589
V9 -0.00830 0.00402 -0.02041
V10 0.00068 -0.00249 -0.00950
V11 0.00069 -0.00335 0.00273
V12 0.00912 0.00810 0.00378
Ag1 0.00122 0.00058 -0.00215
Ag2 -0.00274 0.00206 -0.00335
Au1 0.00139 0.00064 0.00319
Au2 -0.00026 -0.00622 -0.00934
Au3 0.00136 0.02511 0.02168
Au4 0.00116 0.00738 0.00359
Au5 -0.00180 0.00076 0.00100
Au6 -0.00066 0.00378 0.00196
Au7 -0.00128 -0.00093 0.00165
Au8 -0.00045 -0.00315 -0.00020
Au9 0.00189 -0.00085 -0.00137

V2 moved by -0.00685 -0.01334 0.00000
O1 0.00523 -0.01200 -0.01503
O2 0.02015 0.01322 0.00728
O3 -0.00594 -0.00201 -0.00248
O4 -0.09917 -0.19445 0.03586
O5 -0.00367 -0.00020 0.00025
O6 -0.01598 0.02021 -0.02452
O7 0.00067 0.00125 -0.00090
O8 -0.09132 -0.02894 0.00007
O9 -0.00323 -0.00142 0.00121
O10 -0.00118 -0.00741 -0.00824
O11 -0.00080 -0.00257 -0.00416
O12 -0.00165 -0.00005 -0.00237
O13 0.00227 0.00139 0.00132
O14 -0.00060 -0.00055 0.00029
O15 -0.00141 0.00955 0.00971
O16 0.00244 0.00510 -0.00394
O17 0.00782 0.00893 -0.00418
O18 -0.00060 0.00060 -0.00095
O19 0.00538 -0.00058 0.00210
O20 -0.00448 0.00251 0.00189
O21 0.00339 0.00585 -0.00349
O22 0.00060 -0.00123 -0.00581
O23 0.00601 0.00278 0.00323
O24 -0.00322 -0.00114 -0.00104
O25 -0.00240 0.01509 0.01161
O26 -0.00954 -0.00228 -0.00343
O27 -0.04793 -0.27935 -0.23064
O28 0.00486 0.00345 -0.00619
O29 -0.00325 -0.00427 0.00116
O30 -0.00467 -0.03799 0.01392
O31 -0.00058 0.00034 -0.00067
O32 0.00811 -0.00098 -0.00228
O33 0.00079 -0.00310 0.00408
O34 0.00054 -0.00464 -0.00304
O35 0.00752 0.00128 0.00038
O36 0.00935 -0.01786 -0.01224
K1 -0.00166 -0.00022 0.00062
V1 -0.05958 -0.04682 0.08754
V2 0.28951 0.60583 0.11699
V3 0.00470 0.00781 0.01024
V4 0.00206 -0.00056 0.00206
V5 -0.00402 -0.00289 0.00161
V6 0.01398 -0.00789 0.01657
V7 -0.01707 -0.00876 0.00957
V8 -0.01999 0.01742 0.00612
V9 0.01492 -0.02422 0.00504
V10 -0.00150 -0.01048 -0.00590
V11 -0.00282 0.00816 0.00108
V12 0.00395 -0.00042 0.00186
Ag1 0.00034 0.00283 -0.00087
Ag2 -0.00347 0.00455 0.00388
Au1 -0.00196 -0.00160 -0.00096
Au2 0.00032 0.00571 0.00946
Au3 -0.00202 -0.02490 -0.02279
Au4 -0.00176 -0.00951 -0.00265
Au5 0.00042 0.00009 -0.00012
Au6 0.00233 -0.00292 -0.00067
Au7 -0.00135 0.00069 -0.00079
Au8 -0.00093 -0.00284 0.00186
Au9 0.00212 0.00237 0.00147

V2 moved by 0.00007 0.00543 0.01398
O1 0.00262 0.00192 -0.00250
O2 0.00269 0.00153 0.00178
O3 -0.00593 -0.00093 -0.00248
O4 -0.01065 0.00214 0.03998
O5 -0.00209 -0.00120 -0.00157
O6 -0.00238 0.00464 -0.00594
O7 -0.00112 0.00181 -0.00583
O8 -0.10771 0.04848 0.06148
O9 0.00160 0.00337 -0.00777
O10 -0.00084 -0.00840 -0.01068
O11 -0.00094 -0.00133 -0.00363
O12 -0.00169 -0.00882 -0.00832
O13 0.00256 -0.00037 -0.00217
O14 -0.00495 -0.00231 -0.00336
O15 -0.00008 0.00651 0.00767
O16 0.00183 0.00387 -0.00429
O17 -0.00456 0.00023 0.00717
O18 -0.00360 0.00381 -0.00530
O19 0.00133 -0.00044 0.00507
O20 0.00064 0.00107 0.00040
O21 -0.00328 -0.00304 0.00211
O22 0.00137 0.00413 -0.00022
O23 0.02127 0.00536 0.00526
O24 -0.00287 -0.00245 -0.00389
O25 -0.00256 0.02344 0.02415
O26 -0.01773 -0.00628 -0.00801
O27 0.03371 0.31276 0.32420
O28 0.01260 0.01247 -0.01558
O29 -0.01227 0.00373 -0.00466
O30 0.06037 -0.01237 0.15686
O31 -0.00099 -0.00027 -0.00102
O32 0.01115 -0.00223 -0.00364
O33 -0.00477 -0.00245 0.00610
O34 0.00120 0.00059 0.00224
O35 -0.00036 -0.00076 -0.00050
O36 0.00248 -0.00668 -0.00247
K1 -0.00173 -0.00040 0.00345
V1 -0.01536 -0.01742 0.01600
V2 0.01442 -0.34342 -0.66385
V3 0.00260 0.00483 0.01801
V4 0.00698 0.00542 0.00453
V5 0.00203 -0.00174 0.00761
V6 0.00564 -0.00286 0.00700
V7 0.00446 -0.00326 -0.00889
V8 -0.01478 -0.00037 -0.01113
V9 0.03402 -0.06324 0.01230
V10 -0.00721 -0.01459 0.00119
V11 0.01133 -0.00513 -0.00045
V12 0.00757 0.00790 0.01455
Ag1 0.00121 0.00304 -0.00012
Ag2 -0.00722 0.00357 0.01081
Au1 -0.00073 0.00085 0.00013
Au2 -0.00778 0.00835 0.01204
Au3 -0.00005 0.03198 0.02882
Au4 0.00043 0.00082 -0.00230
Au5 -0.00175 0.00176 0.00105
Au6 0.00023 0.00102 -0.00276
Au7 -0.00109 0.00145 0.00510
Au8 -0.00044 -0.00194 0.00273
Au9 0.00117 0.00187 0.00353

V2 moved by -0.00007 -0.00543 -0.01398
O1 -0.00031 -0.00076 0.00237
O2 -0.00288 -0.00054 0.00025
O3 -0.00550 0.00099 0.00251
O4 0.00779 -0.00275 -0.04117
O5 -0.00617 0.00165 0.00344
O6 0.00067 -0.00095 0.00300
O7 0.00548 -0.00232 0.00581
O8 0.10778 -0.04979 -0.06279
O9 -0.00592 -0.00418 0.00879
O10 0.00003 -0.00378 -0.00236
O11 0.00273 -0.00036 0.00234
O12 -0.00247 0.00123 0.00101
O13 0.00144 0.00433 0.00632
O14 0.00187 0.00061 0.00329
O15 -0.00263 0.00922 0.00980
O16 -0.00288 -0.00272 0.00413
O17 0.00519 -0.00117 -0.00806
O18 0.00308 -0.00421 0.00507
O19 -0.00369 0.00364 -0.00881
O20 -0.00071 0.00122 0.00233
O21 0.00383 0.00422 -0.00462
O22 -0.00216 -0.00824 -0.00697
O23 -0.00160 0.00393 -0.00062
O24 -0.00270 0.00036 0.00298
O25 0.00103 0.00155 -0.00122
O26 0.00336 0.00006 0.00466
O27 -0.03619 -0.34195 -0.34701
O28 -0.00666 -0.01250 0.01055
O29 0.00715 -0.00465 0.00541
O30 -0.04829 0.00134 -0.14819
O31 -0.00009 -0.00069 0.00182
O32 0.00514 -0.00007 0.00095
O33 0.00245 0.00078 -0.00154
O34 -0.00022 -0.00626 -0.00855
O35 0.00717 0.00134 0.00356
O36 0.00577 -0.01741 -0.01860
K1 -0.00219 -0.00089 -0.00393
V1 0.01298 0.01307 -0.01771
V2 -0.01727 0.38610 0.67884
V3 0.00379 0.00698 -0.00323
V4 -0.00745 -0.00056 -0.00303
V5 -0.00502 -0.00038 -0.01144
V6 0.00592 0.00101 -0.00619
V7 -0.00643 0.00666 0.01627
V8 -0.00573 0.01349 0.02337
V9 -0.02702 0.04171 -0.02730
V10 0.00629 0.00152 -0.01657
V11 -0.01380 0.01007 0.00432
V12 0.00544 -0.00023 -0.00888
Ag1 0.00036 0.00038 -0.00290
Ag2 0.00091 0.00305 -0.01015
Au1 0.00013 -0.00181 0.00202
Au2 0.00784 -0.00871 -0.01185
Au3 -0.00074 -0.03259 -0.02988
Au4 -0.00107 -0.00288 0.00334
Au5 0.00037 -0.00090 -0.00018
Au6 0.00143 -0.00014 0.00403
Au7 -0.00154 -0.00174 -0.00428
Au8 -0.00094 -0.00404 -0.00105
Au9 0.00287 -0.00037 -0.00349

V3 moved by 0.01500 0.00001 0.00000
O1 -0.00044 -0.00009 -0.00054
O2 -0.00186 -0.00028 0.00155
O3 -0.00940 0.00242 -0.00617
O4 -0.00038 0.00121 -0.00182
O5 0.45111 -0.17343 -0.12570
O6 -0.00386 0.00417 -0.00493
O7 0.08115 -0.03066 0.08325
O8 0.00227 -0.00090 -0.00119
O9 0.08227 0.07257 -0.01694
O10 0.06985 0.05524 0.05616
O11 -0.00866 -0.00247 -0.00452
O12 -0.00171 0.00145 0.00462
O13 -0.00681 0.00011 0.00019
O14 -0.02124 0.00263 0.00292
O15 -0.00386 0.00172 0.01032
O16 -0.00983 -0.00354 0.00104
O17 0.00243 -0.00125 -0.00057
O18 -0.00667 -0.00113 -0.00117
O19 -0.00274 0.00307 -0.00390
O20 -0.00010 0.00336 -0.00566
O21 0.00847 0.01221 -0.01230
O22 0.00108 -0.00241 -0.00313
O23 0.00968 0.00429 0.00195
O24 -0.00298 0.00747 0.00500
O25 -0.00110 0.01529 0.01366
O26 -0.00254 0.00334 0.00391
O27 0.00064 0.00002 0.00048
O28 0.00265 -0.00197 -0.00240
O29 -0.00106 0.00011 0.00031
O30 0.00632 -0.00646 0.00168
O31 0.00700 -0.00933 0.00889
O32 0.01115 -0.00587 -0.00061
O33 -0.00280 -0.00281 0.00423
O34 0.00096 -0.00168 -0.00238
O35 -0.00570 -0.00374 0.00021
O36 0.00343 -0.01094 -0.00879
K1 -0.00519 -0.00962 0.00165
V1 0.00060 -0.00311 0.00092
V2 -0.00423 0.00252 -0.00155
V3 -0.75024 0.08916 0.02140
V4 0.02096 -0.04311 0.02254
V5 0.03205 0.00626 0.00150
V6 0.01855 -0.00374 0.01618
V7 -0.00617 -0.00612 0.00731
V8 -0.00730 0.00540 0.00483
V9 -0.00313 -0.01306 -0.01291
V10 0.00524 0.00797 -0.00969
V11 -0.00488 0.00473 -0.00426
V12 0.02665 0.02644 -0.04305
Ag1 0.02042 -0.00818 -0.01704
Ag2 0.00370 0.00987 0.00714
Au1 0.00001 -0.00084 -0.00165
Au2 0.00100 0.00114 0.00228
Au3 -0.00049 -0.00029 -0.00175
Au4 -0.00044 -0.00083 -0.00003
Au5 -0.00116 0.00142 0.00270
Au6 0.00072 -0.00004 0.00065
Au7 -0.00243 -0.00309 -0.00244
Au8 -0.00027 -0.00036 0.00178
Au9 0.00930 0.00576 0.00584

V3 moved by -0.01500 -0.00001 0.00000
O1 0.00271 0.00177 0.00067
O2 0.00145 0.00114 0.00045
O3 -0.00209 -0.00230 0.00608
O4 -0.00330 -0.00144 0.00174
O5 -0.42959 0.15718 0.11555
O6 0.00226 -0.00060 0.00214
O7 -0.07785 0.03186 -0.08779
O8 0.00035 0.00065 0.00077
O9 -0.08862 -0.07854 0.01960
O10 -0.07077 -0.06621 -0.06781
O11 0.01027 0.00070 0.00317
O12 -0.00244 -0.00880 -0.01160
O13 0.01067 0.00378 0.00393
O14 0.01855 -0.00461 -0.00324
O15 0.00111 0.01395 0.00723
O16 0.00875 0.00474 -0.00133
O17 -0.00187 0.00029 -0.00027
O18 0.00617 0.00057 0.00103
O19 0.00043 0.00016 0.00023
O20 0.00016 -0.00112 0.00824
O21 -0.00780 -0.01087 0.00962
O22 -0.00183 -0.00159 -0.00403
O23 0.01025 0.00501 0.00273
O24 -0.00263 -0.00939 -0.00577
O25 -0.00043 0.00985 0.00953
O26 -0.01188 -0.00960 -0.00729
O27 0.00003 0.00011 -0.00003
O28 0.00334 0.00200 -0.00271
O29 -0.00433 -0.00091 0.00026
O30 0.00063 0.00034 -0.00072
O31 -0.00808 0.00841 -0.00811
O32 0.00528 0.00353 -0.00215
O33 0.00045 0.00114 0.00040
O34 0.00005 -0.00394 -0.00384
O35 0.01243 0.00435 0.00283
O36 0.00480 -0.01310 -0.01226
K1 0.00124 0.00822 -0.00210
V1 -0.00240 -0.00139 -0.00391
V2 0.00148 0.00301 -0.00050
V3 0.72934 -0.05730 0.00769
V4 -0.02124 0.04768 -0.02106
V5 -0.03509 -0.00820 -0.00527
V6 -0.00706 0.00183 -0.01518
V7 0.00415 0.00927 0.00002
V8 -0.01339 0.00755 0.00718
V9 0.01002 -0.00838 -0.00238
V10 -0.00629 -0.02086 -0.00577
V11 0.00264 0.00002 0.00798
V12 -0.01355 -0.01896 0.04876
Ag1 -0.01869 0.01146 0.01379
Ag2 -0.00996 -0.00329 -0.00653
Au1 -0.00065 -0.00015 0.00384
Au2 -0.00107 -0.00096 -0.00160
Au3 -0.00034 0.00030 0.00089
Au4 -0.00019 -0.00122 0.00111
Au5 -0.00023 -0.00051 -0.00183
Au6 0.00096 0.00091 0.00060
Au7 -0.00010 0.00295 0.00335
Au8 -0.00111 -0.00567 -0.00008
Au9 -0.00512 -0.00482 -0.00625

V3 moved by 0.00685 0.01334 0.00000
O1 0.00103 -0.00523 -0.00310
O2 -0.00435 -0.00116 0.00156
O3 -0.00632 0.00190 0.00247
O4 -0.00015 0.00160 -0.00187
O5 0.05282 0.03933 0.00447
O6 0.00028 -0.00040 0.00198
O7 0.00160 0.04207 -0.02570
O8 0.00062 0.00024 0.00026
O9 0.08086 0.14885 -0.01051
O10 0.09032 0.25520 0.22631
O11 0.00477 -0.00089 0.00099
O12 -0.00244 0.00901 0.01064
O13 -0.00058 0.00716 0.00440
O14 0.00235 0.00456 0.00023
O15 -0.00234 0.00717 0.01052
O16 -0.00170 0.00419 -0.00137
O17 -0.00014 -0.00063 0.00031
O18 -0.00548 0.00065 -0.00172
O19 -0.00094 0.00121 -0.00124
O20 0.00169 0.00633 0.00269
O21 -0.00211 -0.00380 0.00316
O22 -0.00057 -0.00332 -0.00450
O23 0.00927 0.00464 0.00172
O24 -0.00041 -0.00332 -0.00005
O25 -0.00063 0.01193 0.01141
O26 -0.00714 -0.00406 -0.00287
O27 0.00061 0.00048 0.00083
O28 -0.00028 -0.00718 -0.00117
O29 0.00105 -0.00224 -0.00069
O30 0.00381 -0.00339 -0.00091
O31 0.01416 -0.01942 0.01730
O32 0.00148 -0.01028 0.00162
O33 -0.00358 -0.00425 0.00525
O34 0.00118 -0.00148 -0.00121
O35 -0.01421 -0.00857 -0.00085
O36 0.00389 -0.01168 -0.00993
K1 -0.00796 0.00943 0.00133
V1 -0.00023 0.00461 0.00027
V2 -0.00137 0.00007 -0.00124
V3 -0.26369 -0.56280 -0.15500
V4 -0.01529 0.01846 -0.01353
V5 0.00533 -0.01159 -0.00330
V6 0.00788 -0.00642 -0.00281
V7 0.00071 0.00597 0.00216
V8 -0.00828 0.00757 0.00361
V9 0.00403 -0.00728 -0.00673
V10 0.01451 0.00499 -0.01376
V11 -0.01002 0.01046 -0.01081
V12 0.04692 0.04046 -0.08009
Ag1 0.00125 0.00143 -0.00084
Ag2 0.00423 0.00510 0.01083
Au1 0.00011 -0.00121 -0.00055
Au2 0.00007 -0.00079 0.00024
Au3 -0.00077 -0.00091 -0.00156
Au4 -0.00001 -0.00104 0.00007
Au5 0.00012 -0.00179 0.00215
Au6 0.00043 0.00003 0.00049
Au7 -0.00448 0.00017 0.00137
Au8 -0.00003 0.00439 0.00338
Au9 0.00815 0.02547 0.02389

V3 moved by -0.00685 -0.01334 0.00000
O1 0.00140 0.00692 0.00314
O2 0.00395 0.00203 0.00041
O3 -0.00505 -0.00184 -0.00232
O4 -0.00351 -0.00181 0.00176
O5 -0.06335 -0.03939 -0.00068
O6 -0.00179 0.00390 -0.00468
O7 0.00145 -0.04277 0.02621
O8 0.00205 -0.00050 -0.00070
O9 -0.09492 -0.16347 0.01734
O10 -0.08816 -0.25471 -0.22124
O11 -0.00324 -0.00082 -0.00239
O12 -0.00170 -0.01641 -0.01779
O13 0.00468 -0.00323 -0.00020
O14 -0.00540 -0.00640 -0.00030
O15 -0.00038 0.00873 0.00712
O16 0.00068 -0.00304 0.00126
O17 0.00073 -0.00033 -0.00115
O18 0.00484 -0.00096 0.00143
O19 -0.00140 0.00205 -0.00248
O20 -0.00180 -0.00411 0.00002
O21 0.00288 0.00522 -0.00593
O22 -0.00019 -0.00066 -0.00264
O23 0.01062 0.00465 0.00292
O24 -0.00515 0.00143 -0.00055
O25 -0.00089 0.01319 0.01175
O26 -0.00744 -0.00231 -0.00064
O27 0.00006 -0.00037 -0.00040
O28 0.00617 0.00718 -0.00381
O29 -0.00645 0.00146 0.00128
O30 0.00310 -0.00272 0.00184
O31 -0.01541 0.01868 -0.01675
O32 0.01445 0.00771 -0.00411
O33 0.00126 0.00262 -0.00068
O34 -0.00018 -0.00415 -0.00504
O35 0.02103 0.00911 0.00385
O36 0.00436 -0.01240 -0.01117
K1 0.00427 -0.01093 -0.00184
V1 -0.00166 -0.00899 -0.00317
V2 -0.00141 0.00549 -0.00072
V3 0.28132 0.57833 0.14148
V4 0.01502 -0.01477 0.01509
V5 -0.00831 0.00942 -0.00059
V6 0.00350 0.00460 0.00331
V7 -0.00280 -0.00288 0.00523
V8 -0.01240 0.00540 0.00853
V9 0.00307 -0.01408 -0.00858
V10 -0.01493 -0.01830 -0.00191
V11 0.00791 -0.00578 0.01470
V12 -0.03452 -0.03352 0.08729
Ag1 0.00005 0.00212 -0.00192
Ag2 -0.01054 0.00166 -0.01038
Au1 -0.00074 0.00024 0.00275
Au2 -0.00014 0.00097 0.00045
Au3 -0.00005 0.00091 0.00069
Au4 -0.00063 -0.00100 0.00102
Au5 -0.00149 0.00270 -0.00128
Au6 0.00126 0.00085 0.00077
Au7 0.00188 -0.00037 -0.00051
Au8 -0.00137 -0.01030 -0.00161
Au9 -0.00456 -0.02425 -0.02350

V3 moved by 0.00007 0.00543 0.01398
O1 0.00214 -0.00636 -0.00659
O2 -0.00544 -0.00172 -0.00147
O3 -0.00381 0.00310 0.00761
O4 0.00352 0.00513 -0.00801
O5 -0.17407 0.11064 0.12102
O6 -0.00160 0.00210 -0.00267
O7 0.04751 -0.01130 0.15308
O8 0.00437 -0.00152 -0.00282
O9 -0.01512 0.00423 0.04640
O10 0.08997 0.30938 0.31923
O11 -0.01277 -0.00377 -0.00584
O12 -0.00005 0.00096 -0.00397
O13 0.00267 0.00894 0.01178
O14 0.01530 -0.00010 0.00577
O15 -0.00024 0.01363 0.01148
O16 -0.00329 -0.00144 0.00529
O17 0.00356 -0.00170 -0.00272
O18 0.00134 -0.00310 0.00602
O19 -0.00534 0.00606 -0.00846
O20 -0.01206 0.00795 -0.00392
O21 0.01149 0.01431 -0.01595
O22 -0.00023 -0.00063 -0.00237
O23 0.00622 0.00286 -0.00129
O24 -0.00296 0.00889 0.01248
O25 -0.00062 0.01106 0.00790
O26 -0.01060 -0.00579 -0.00622
O27 0.00059 -0.00213 -0.00362
O28 -0.00015 -0.00330 -0.00001
O29 0.00013 -0.00140 -0.00152
O30 0.00099 -0.00200 -0.00587
O31 0.00014 -0.00069 0.00030
O32 0.00433 -0.00112 0.00564
O33 0.00064 0.00137 -0.00116
O34 0.00041 -0.00397 -0.00606
O35 0.00263 -0.00036 0.00184
O36 0.00493 -0.01458 -0.01419
K1 -0.00146 0.00456 -0.00549
V1 -0.00048 0.00360 0.01012
V2 -0.00486 0.00071 0.01000
V3 0.02751 -0.41398 -0.68873
V4 0.02791 -0.05046 0.01714
V5 -0.00963 -0.00920 -0.02247
V6 0.01751 -0.00652 -0.00802
V7 -0.00843 -0.00797 0.01291
V8 -0.00641 0.00626 0.01525
V9 0.00917 -0.00642 -0.00198
V10 0.00495 -0.01087 -0.02053
V11 -0.00379 0.00327 0.00670
V12 -0.00026 -0.00833 0.00325
Ag1 -0.01013 0.00610 0.00577
Ag2 0.00289 0.00992 -0.00016
Au1 -0.00112 0.00021 0.00410
Au2 0.00025 0.00172 0.00329
Au3 -0.00150 0.00050 0.00327
Au4 -0.00001 0.00000 0.00255
Au5 0.00094 0.00051 0.00698
Au6 0.00063 0.00046 0.00321
Au7 -0.00513 0.00175 0.00214
Au8 -0.00039 -0.00053 -0.00219
Au9 0.00730 0.03107 0.03178

V3 moved by -0.00007 -0.00543 -0.01398
O1 0.00027 0.00793 0.00672
O2 0.00499 0.00258 0.00346
O3 -0.00760 -0.00294 -0.00744
O4 -0.00716 -0.00533 0.00790
O5 0.17329 -0.11138 -0.11883
O6 0.00000 0.00145 -0.00007
O7 -0.04793 0.01620 -0.16013
O8 -0.00173 0.00127 0.00239
O9 0.01025 -0.00510 -0.04439
O10 -0.08239 -0.29573 -0.31072
O11 0.01434 0.00199 0.00440
O12 -0.00399 -0.00805 -0.00299
O13 0.00139 -0.00489 -0.00754
O14 -0.01801 -0.00162 -0.00581
O15 -0.00249 0.00216 0.00601
O16 0.00217 0.00251 -0.00532
O17 -0.00298 0.00074 0.00186
O18 -0.00186 0.00271 -0.00622
O19 0.00298 -0.00279 0.00472
O20 0.01164 -0.00539 0.00647
O21 -0.01078 -0.01296 0.01323
O22 -0.00055 -0.00335 -0.00481
O23 0.01361 0.00639 0.00588
O24 -0.00256 -0.01088 -0.01313
O25 -0.00089 0.01405 0.01524
O26 -0.00390 -0.00050 0.00278
O27 0.00009 0.00224 0.00405
O28 0.00616 0.00336 -0.00515
O29 -0.00549 0.00061 0.00210
O30 0.00595 -0.00405 0.00683
O31 -0.00109 -0.00042 0.00067
O32 0.01191 -0.00121 -0.00828
O33 -0.00302 -0.00308 0.00581
O34 0.00061 -0.00161 -0.00014
O35 0.00396 0.00085 0.00124
O36 0.00331 -0.00949 -0.00690
K1 -0.00249 -0.00582 0.00505
V1 -0.00136 -0.00794 -0.01298
V2 0.00208 0.00481 -0.01203
V3 -0.03191 0.39468 0.68801
V4 -0.02840 0.05513 -0.01575
V5 0.00655 0.00696 0.01839
V6 -0.00571 0.00460 0.00845
V7 0.00640 0.01110 -0.00549
V8 -0.01418 0.00675 -0.00315
V9 -0.00223 -0.01506 -0.01321
V10 -0.00586 -0.00236 0.00512
V11 0.00149 0.00156 -0.00311
V12 0.01358 0.01588 0.00115
Ag1 0.01162 -0.00261 -0.00865
Ag2 -0.00906 -0.00326 0.00100
Au1 0.00049 -0.00116 -0.00191
Au2 -0.00030 -0.00153 -0.00256
Au3 0.00064 -0.00046 -0.00408
Au4 -0.00063 -0.00204 -0.00147
Au5 -0.00228 0.00042 -0.00601
Au6 0.00104 0.00040 -0.00193
Au7 0.00250 -0.00192 -0.00127
Au8 -0.00099 -0.00544 0.00388
Au9 -0.00349 -0.02896 -0.03136

V4 moved by 0.01500 0.00001 0.00000
O1 0.00168 -0.00024 -0.00143
O2 0.00026 0.00088 0.00131
O3 -0.00545 -0.00025 -0.00082
O4 0.00252 0.00441 -0.00496
O5 -0.01233 0.00563 0.00358
O6 -0.00068 0.00190 -0.00164
O7 0.07055 -0.07285 0.01088
O8 0.00812 -0.01146 -0.01018
O9 0.00442 0.00838 -0.00925
O10 -0.00152 -0.01057 -0.01579
O11 0.34761 0.03409 0.04562
O12 -0.00182 -0.00556 -0.00521
O13 -0.00149 -0.00260 0.00801
O14 -0.00096 -0.00288 0.00502
O15 -0.00773 0.01201 0.01314
O16 -0.00353 -0.00248 0.00311
O17 -0.00883 0.00182 0.00439
O18 -0.01063 0.00379 -0.00109
O19 0.00656 -0.00897 0.01074
O20 -0.00111 0.00149 0.00034
O21 0.06566 0.02057 -0.07661
O22 -0.00183 -0.01369 -0.01009
O23 0.01162 0.00532 0.00263
O24 0.05765 -0.02589 -0.02714
O25 -0.00324 0.01866 0.00930
O26 -0.00550 0.00207 -0.00241
O27 0.00081 -0.00404 -0.00309
O28 -0.00634 -0.00139 0.00209
O29 -0.00273 -0.00005 0.00007
O30 0.00404 -0.00404 0.00291
O31 -0.00293 0.00216 -0.00237
O32 -0.01612 -0.00504 -0.00462
O33 -0.00277 -0.00250 0.00352
O34 -0.00013 -0.00405 -0.00580
O35 0.00434 -0.00080 0.00064
O36 0.00420 -0.01428 -0.01221
K1 -0.00015 -0.00567 -0.00379
V1 -0.00416 -0.00284 0.00260
V2 -0.01657 0.00783 0.00476
V3 0.02408 -0.02195 0.04809
V4 -0.59432 0.01187 0.02095
V5 0.01118 0.00356 -0.01968
V6 0.00735 0.00134 0.00092
V7 0.02605 0.04983 -0.02451
V8 -0.01527 0.01449 0.00199
V9 0.01212 -0.02170 -0.00781
V10 0.03965 -0.01431 -0.01508
V11 0.00151 0.00355 0.00532
V12 0.00484 0.00216 0.01111
Ag1 0.00185 0.00237 -0.00183
Ag2 -0.00543 0.00549 -0.00143
Au1 0.00150 -0.00107 -0.00005
Au2 0.01448 0.03551 0.03614
Au3 -0.00045 0.00049 0.00015
Au4 0.00086 -0.00164 -0.00119
Au5 -0.00083 0.00030 0.00136
Au6 0.00149 -0.00021 0.00354
Au7 -0.00203 -0.00101 -0.00060
Au8 -0.00243 0.00056 0.00416
Au9 0.00230 0.00149 0.00231

V4 moved by -0.01500 -0.00001 0.00000
O1 0.00065 0.00179 0.00148
O2 -0.00071 -0.00003 0.00068
O3 -0.00595 0.00042 0.00096
O4 -0.00622 -0.00464 0.00490
O5 0.00422 -0.00523 -0.00176
O6 -0.00081 0.00156 -0.00100
O7 -0.06582 0.06803 -0.00995
O8 -0.00542 0.01121 0.00974
O9 -0.00885 -0.00931 0.01047
O10 0.00077 -0.00148 0.00294
O11 -0.37583 -0.04273 -0.05449
O12 -0.00233 -0.00191 -0.00190
O13 0.00554 0.00664 -0.00396
O14 -0.00230 0.00109 -0.00520
O15 0.00511 0.00380 0.00441
O16 0.00249 0.00363 -0.00326
O17 0.00960 -0.00285 -0.00529
O18 0.01007 -0.00407 0.00063
O19 -0.00902 0.01236 -0.01462
O20 0.00108 0.00080 0.00240
O21 -0.06448 -0.01747 0.06967
O22 0.00110 0.00988 0.00307
O23 0.00824 0.00395 0.00200
O24 -0.06461 0.02200 0.02419
O25 0.00179 0.00632 0.01389
O26 -0.00914 -0.00845 -0.00112
O27 -0.00013 0.00420 0.00355
O28 0.01235 0.00125 -0.00716
O29 -0.00269 -0.00072 0.00054
O30 0.00289 -0.00204 -0.00199
O31 0.00178 -0.00305 0.00314
O32 0.03184 0.00245 0.00165
O33 0.00043 0.00085 0.00109
O34 0.00115 -0.00153 -0.00037
O35 0.00247 0.00134 0.00241
O36 0.00402 -0.00973 -0.00881
K1 -0.00365 0.00437 0.00335
V1 0.00232 -0.00151 -0.00560
V2 0.01401 -0.00246 -0.00688
V3 -0.01808 0.03376 -0.03369
V4 0.62544 0.00508 -0.00562
V5 -0.01407 -0.00580 0.01623
V6 0.00406 -0.00319 -0.00037
V7 -0.02843 -0.04699 0.03193
V8 -0.00531 -0.00163 0.01011
V9 -0.00515 0.00060 -0.00743
V10 -0.04049 0.00122 -0.00023
V11 -0.00367 0.00115 -0.00165
V12 0.00831 0.00553 -0.00554
Ag1 -0.00029 0.00099 -0.00117
Ag2 -0.00084 0.00116 0.00209
Au1 -0.00211 0.00008 0.00220
Au2 -0.01512 -0.03576 -0.03587
Au3 -0.00040 -0.00046 -0.00099
Au4 -0.00151 -0.00038 0.00229
Au5 -0.00053 0.00057 -0.00048
Au6 0.00021 0.00105 -0.00229
Au7 -0.00057 0.00082 0.00139
Au8 0.00089 -0.00650 -0.00243
Au9 0.00171 -0.00001 -0.00229

V4 moved by 0.00685 0.01334 0.00000
O1 0.00115 0.00112 0.00029
O2 0.00138 0.00142 0.00216
O3 -0.00598 -0.00426 -0.00319
O4 0.00036 0.00215 -0.00282
O5 0.00737 -0.00798 -0.00207
O6 -0.00065 0.00166 -0.00091
O7 -0.02143 0.11496 -0.00220
O8 0.00469 -0.00757 -0.00440
O9 -0.00986 -0.01275 0.01127
O10 0.00207 0.00395 0.00374
O11 0.22050 0.06216 0.04440
O12 -0.00234 -0.00324 -0.00242
O13 -0.00083 0.00076 0.00729
O14 -0.00228 0.00265 0.00479
O15 -0.00481 0.01530 0.01377
O16 -0.00225 -0.00216 0.00303
O17 -0.01267 0.00214 0.00594
O18 -0.00821 0.00676 -0.00285
O19 0.00915 -0.01228 0.01571
O20 0.00143 0.00042 0.00203
O21 0.05696 0.05611 -0.09434
O22 -0.00381 -0.01469 -0.01031
O23 0.01230 0.00558 0.00402
O24 0.00061 0.27833 0.25067
O25 -0.00221 0.01817 0.01264
O26 0.00453 -0.00603 0.00357
O27 0.00028 -0.00350 -0.00208
O28 -0.00014 0.00050 -0.00150
O29 -0.00252 -0.00012 0.00025
O30 0.00693 -0.00946 0.00316
O31 0.00035 -0.00211 0.00072
O32 -0.01773 0.00074 -0.00426
O33 -0.00324 -0.00342 0.00469
O34 0.00012 -0.00356 -0.00458
O35 0.00108 -0.00210 0.00044
O36 0.00451 -0.01537 -0.01248
K1 -0.00850 0.00497 0.00335
V1 -0.00385 -0.00419 -0.00137
V2 -0.01063 0.00920 0.00286
V3 -0.02764 0.03060 -0.03882
V4 -0.27119 -0.61131 -0.15566
V5 0.00784 -0.00321 -0.01578
V6 0.00499 0.00424 0.00020
V7 0.04166 0.06553 -0.03755
V8 -0.01765 0.01775 -0.00155
V9 -0.00596 -0.01313 -0.01491
V10 0.02695 -0.02253 -0.01310
V11 -0.00020 0.00477 0.00142
V12 0.01203 0.00989 -0.00442
Ag1 0.00053 0.00809 0.00054
Ag2 0.00049 0.01351 0.00157
Au1 0.00032 -0.00050 0.00102
Au2 0.01285 0.02674 0.02171
Au3 -0.00011 -0.00004 -0.00063
Au4 0.00075 -0.00250 -0.00159
Au5 -0.00103 0.00008 0.00003
Au6 0.00095 -0.00105 0.00140
Au7 -0.00285 -0.00235 0.00154
Au8 0.00307 0.00162 0.00587
Au9 0.00235 -0.00051 -0.00032

V4 moved by -0.00685 -0.01334 0.00000
O1 0.00119 0.00043 -0.00025
O2 -0.00184 -0.00058 -0.00019
O3 -0.00543 0.00434 0.00324
O4 -0.00405 -0.00239 0.00275
O5 -0.01541 0.00829 0.00388
O6 -0.00086 0.00182 -0.00176
O7 0.02959 -0.12102 0.00404
O8 -0.00206 0.00736 0.00401
O9 0.00540 0.01177 -0.01005
O10 -0.00284 -0.01597 -0.01662
O11 -0.23027 -0.06436 -0.04895
O12 -0.00181 -0.00423 -0.00469
O13 0.00487 0.00323 -0.00317
O14 -0.00084 -0.00443 -0.00498
O15 0.00213 0.00052 0.00379
O16 0.00120 0.00330 -0.00317
O17 0.01349 -0.00318 -0.00687
O18 0.00763 -0.00711 0.00252
O19 -0.01165 0.01568 -0.01963
O20 -0.00144 0.00185 0.00070
O21 -0.05266 -0.05170 0.08444
O22 0.00301 0.01094 0.00353
O23 0.00755 0.00368 0.00060
O24 -0.00945 -0.27197 -0.23819
O25 0.00068 0.00696 0.01054
O26 -0.01887 -0.00036 -0.00693
O27 0.00040 0.00367 0.00254
O28 0.00611 -0.00051 -0.00359
O29 -0.00288 -0.00065 0.00035
O30 0.00001 0.00339 -0.00224
O31 -0.00151 0.00122 0.00003
O32 0.03331 -0.00304 0.00141
O33 0.00092 0.00178 -0.00010
O34 0.00089 -0.00206 -0.00162
O35 0.00571 0.00265 0.00261
O36 0.00371 -0.00864 -0.00855
K1 0.00455 -0.00625 -0.00381
V1 0.00203 -0.00017 -0.00160
V2 0.00802 -0.00379 -0.00495
V3 0.03385 -0.01864 0.05318
V4 0.27868 0.61100 0.15315
V5 -0.01085 0.00108 0.01211
V6 0.00642 -0.00602 0.00043
V7 -0.04387 -0.06292 0.04456
V8 -0.00292 -0.00492 0.01369
V9 0.01282 -0.00834 -0.00040
V10 -0.02765 0.00928 -0.00237
V11 -0.00199 -0.00006 0.00230
V12 0.00110 -0.00219 0.00999
Ag1 0.00103 -0.00463 -0.00353
Ag2 -0.00677 -0.00695 -0.00093
Au1 -0.00093 -0.00046 0.00116
Au2 -0.01317 -0.02658 -0.02110
Au3 -0.00073 0.00006 -0.00020
Au4 -0.00140 0.00049 0.00272
Au5 -0.00032 0.00079 0.00085
Au6 0.00073 0.00191 -0.00012
Au7 0.00024 0.00217 -0.00074
Au8 -0.00447 -0.00754 -0.00413
Au9 0.00167 0.00198 0.00034

V4 moved by 0.00007 0.00543 0.01398
O1 0.00131 -0.00113 -0.00287
O2 -0.00239 -0.00059 -0.00092
O3 -0.00665 -0.00612 -0.00603
O4 0.00042 0.00138 -0.00443
O5 -0.00374 -0.00075 0.00002
O6 -0.00390 0.00490 -0.00698
O7 0.00325 0.01899 0.03773
O8 0.00338 -0.00013 -0.00196
O9 -0.00253 -0.00216 0.00022
O10 -0.00149 -0.00131 -0.00595
O11 0.09689 0.04214 0.06700
O12 -0.00225 -0.00477 -0.00618
O13 0.00062 0.00614 0.00948
O14 0.01181 0.00669 -0.00541
O15 -0.00187 0.01543 0.01869
O16 0.00190 0.00310 -0.00303
O17 0.01296 -0.00472 -0.00570
O18 0.00130 -0.00030 0.00351
O19 -0.01134 0.01230 -0.01704
O20 0.00220 0.00047 -0.00031
O21 -0.04300 -0.00787 0.13510
O22 0.00111 0.00940 0.00866
O23 0.00684 0.00326 -0.00026
O24 -0.03783 0.40527 0.46916
O25 -0.00227 0.01668 0.01423
O26 -0.00240 -0.00441 0.00624
O27 0.00049 -0.00143 -0.00301
O28 0.00005 -0.00310 0.00427
O29 0.00021 -0.00165 -0.00220
O30 0.00638 -0.00624 0.00302
O31 -0.00194 0.00097 -0.00358
O32 -0.01480 -0.00029 0.00407
O33 0.00257 0.00354 -0.00326
O34 0.00046 -0.00496 -0.00640
O35 0.00169 -0.00034 0.00028
O36 0.00340 -0.01240 -0.01128
K1 -0.01209 0.00903 0.00449
V1 0.00134 -0.00269 0.00663
V2 -0.00726 0.00562 0.00291
V3 0.00689 -0.00436 0.00674
V4 0.01160 -0.43584 -0.75190
V5 -0.01703 -0.01104 -0.00795
V6 0.00418 0.00102 0.00945
V7 -0.03519 -0.04804 0.02676
V8 -0.00380 -0.00125 0.01712
V9 -0.00063 -0.01402 -0.02027
V10 0.01218 -0.01509 -0.02726
V11 -0.00491 0.00164 0.01007
V12 0.00879 0.00536 0.00752
Ag1 0.00209 0.00447 -0.00471
Ag2 -0.00407 0.00394 -0.00354
Au1 -0.00051 -0.00011 0.00019
Au2 0.01065 0.01094 0.01274
Au3 -0.00016 -0.00013 0.00196
Au4 -0.00077 -0.00009 0.00315
Au5 -0.00036 0.00084 0.00208
Au6 0.00165 0.00037 0.00309
Au7 -0.00291 0.00112 0.00737
Au8 0.00633 0.00101 0.00470
Au9 0.00316 0.00135 0.00383

V4 moved by -0.00007 -0.00543 -0.01398
O1 0.00102 0.00268 0.00291
O2 0.00194 0.00145 0.00291
O3 -0.00479 0.00607 0.00598
O4 -0.00405 -0.00156 0.00431
O5 -0.00428 0.00102 0.00182
O6 0.00236 -0.00139 0.00428
O7 0.00195 -0.01982 -0.03634
O8 -0.00072 -0.00021 0.00141
O9 -0.00200 0.00104 0.00114
O10 0.00065 -0.01047 -0.00683
O11 -0.09773 -0.04280 -0.06736
O12 -0.00190 -0.00267 -0.00091
O13 0.00333 -0.00211 -0.00517
O14 -0.01451 -0.00813 0.00513
O15 -0.00091 0.00036 -0.00116
O16 -0.00295 -0.00198 0.00291
O17 -0.01226 0.00369 0.00477
O18 -0.00184 -0.00008 -0.00368
O19 0.00890 -0.00898 0.01319
O20 -0.00217 0.00179 0.00304
O21 0.04792 0.01387 -0.14392
O22 -0.00194 -0.01334 -0.01565
O23 0.01304 0.00601 0.00489
O24 0.02942 -0.37362 -0.43835
O25 0.00076 0.00847 0.00890
O26 -0.01203 -0.00193 -0.00960
O27 0.00020 0.00154 0.00341
O28 0.00591 0.00315 -0.00934
O29 -0.00557 0.00086 0.00276
O30 0.00054 0.00016 -0.00214
O31 0.00081 -0.00188 0.00433
O32 0.03047 -0.00199 -0.00670
O33 -0.00490 -0.00519 0.00785
O34 0.00055 -0.00067 0.00016
O35 0.00510 0.00091 0.00280
O36 0.00483 -0.01163 -0.00977
K1 0.00791 -0.01009 -0.00487
V1 -0.00317 -0.00171 -0.00957
V2 0.00448 -0.00016 -0.00487
V3 -0.00107 0.01635 0.00659
V4 -0.01132 0.40035 0.72653
V5 0.01381 0.00876 0.00379
V6 0.00722 -0.00271 -0.00875
V7 0.03329 0.05137 -0.01956
V8 -0.01683 0.01415 -0.00500
V9 0.00755 -0.00747 0.00504
V10 -0.01280 0.00175 0.01163
V11 0.00268 0.00312 -0.00630
V12 0.00437 0.00240 -0.00205
Ag1 -0.00050 -0.00102 0.00171
Ag2 -0.00216 0.00278 0.00420
Au1 -0.00006 -0.00082 0.00205
Au2 -0.01053 -0.01039 -0.01158
Au3 -0.00068 0.00015 -0.00278
Au4 0.00013 -0.00191 -0.00203
Au5 -0.00099 0.00004 -0.00120
Au6 0.00001 0.00051 -0.00182
Au7 0.00026 -0.00129 -0.00643
Au8 -0.00764 -0.00692 -0.00298
Au9 0.00088 0.00016 -0.00375

V5 moved by 0.01500 0.00001 0.00000
O1 0.00105 -0.00205 -0.00210
O2 0.00218 0.00114 0.00123
O3 -0.00547 -0.01053 -0.00547
O4 -0.00372 -0.00188 0.00171
O5 -0.01944 0.00145 0.00083
O6 0.00813 -0.00991 0.01388
O7 -0.00647 0.00401 0.00032
O8 0.00131 0.00031 -0.00043
O9 -0.00906 0.00215 0.00362
O10 -0.00786 -0.00385 -0.00415
O11 0.00267 -0.00345 0.00558
O12 -0.00523 0.00352 -0.00510
O13 0.06668 -0.03142 -0.03065
O14 0.38773 0.05999 0.08369
O15 -0.00238 0.00333 -0.00115
O16 0.08962 0.02679 -0.08764
O17 -0.00084 0.00003 -0.00140
O18 0.07080 -0.06646 0.00814
O19 -0.00097 0.00149 -0.00188
O20 -0.01203 0.00268 0.00620
O21 -0.00353 -0.00296 0.00242
O22 -0.00126 -0.00249 -0.00483
O23 0.01059 0.00526 0.00284
O24 -0.00659 -0.00398 0.00724
O25 -0.00007 0.01079 0.00986
O26 -0.00613 -0.00328 -0.00175
O27 -0.00037 -0.00150 -0.00279
O28 0.01040 0.01214 -0.01250
O29 0.00319 -0.01132 -0.00916
O30 0.00151 -0.00052 -0.00209
O31 0.00013 -0.00200 0.00285
O32 -0.00201 0.00336 0.00167
O33 0.00317 0.00383 -0.00239
O34 0.00070 -0.00722 -0.00632
O35 0.00886 0.00450 0.00110
O36 0.00481 -0.01317 -0.01241
K1 -0.00387 0.00142 -0.00195
V1 -0.00675 0.00761 -0.00618
V2 0.00125 0.00431 0.00222
V3 0.03679 -0.00375 0.00216
V4 0.01237 0.00647 -0.01763
V5 -0.67869 -0.02564 -0.00998
V6 0.03042 0.05271 -0.03058
V7 0.00161 0.00430 0.00438
V8 -0.01430 0.00562 0.00977
V9 -0.00071 -0.01358 0.00085
V10 0.02965 -0.03696 0.03927
V11 -0.01554 0.00870 0.00727
V12 0.01105 -0.01076 0.00405
Ag1 -0.00144 0.00421 0.00097
Ag2 -0.00170 -0.00123 -0.00309
Au1 0.00041 -0.00018 0.00368
Au2 -0.00108 -0.00095 -0.00136
Au3 0.00058 -0.00053 0.00234
Au4 -0.00070 -0.00115 0.00138
Au5 0.00082 -0.00050 -0.00151
Au6 0.00087 0.00110 0.00107
Au7 0.01530 0.03485 0.03526
Au8 -0.00068 -0.00500 -0.00091
Au9 0.00424 0.00012 -0.00042

V5 moved by -0.01500 -0.00001 0.00000
O1 0.00130 0.00353 0.00209
O2 -0.00260 -0.00027 0.00076
O3 -0.00596 0.01041 0.00539
O4 0.00008 0.00168 -0.00184
O5 0.01138 -0.00090 0.00115
O6 -0.00953 0.01325 -0.01635
O7 0.01084 -0.00457 -0.00012
O8 0.00137 -0.00056 -0.00003
O9 0.00474 -0.00279 -0.00255
O10 0.00697 -0.00834 -0.00890
O11 -0.00073 0.00179 -0.00680
O12 0.00104 -0.01086 -0.00205
O13 -0.06194 0.03603 0.03558
O14 -0.36120 -0.05376 -0.07405
O15 -0.00036 0.01228 0.01846
O16 -0.09203 -0.02816 0.09328
O17 0.00141 -0.00099 0.00053
O18 -0.07279 0.07106 -0.00986
O19 -0.00138 0.00176 -0.00185
O20 0.01178 -0.00033 -0.00344
O21 0.00404 0.00410 -0.00491
O22 0.00041 -0.00167 -0.00250
O23 0.00929 0.00403 0.00180
O24 0.00093 0.00186 -0.00794
O25 -0.00144 0.01431 0.01328
O26 -0.00831 -0.00299 -0.00166
O27 0.00104 0.00158 0.00317
O28 -0.00430 -0.01197 0.00726
O29 -0.00860 0.01055 0.00971
O30 0.00541 -0.00555 0.00299
O31 -0.00128 0.00111 -0.00211
O32 0.01814 -0.00564 -0.00431
O33 -0.00546 -0.00545 0.00693
O34 0.00031 0.00154 0.00005
O35 -0.00187 -0.00385 0.00203
O36 0.00344 -0.01090 -0.00868
K1 -0.00006 -0.00269 0.00146
V1 0.00482 -0.01185 0.00323
V2 -0.00402 0.00124 -0.00413
V3 -0.03038 0.01543 0.01242
V4 -0.01288 -0.00157 0.01871
V5 0.64736 0.01141 -0.00965
V6 -0.01865 -0.05414 0.03116
V7 -0.00354 -0.00094 0.00306
V8 -0.00640 0.00734 0.00237
V9 0.00757 -0.00784 -0.01598
V10 -0.03030 0.02386 -0.05437
V11 0.01315 -0.00380 -0.00337
V12 0.00193 0.01809 0.00167
Ag1 0.00331 -0.00066 -0.00380
Ag2 -0.00484 0.00798 0.00388
Au1 -0.00102 -0.00076 -0.00146
Au2 0.00097 0.00110 0.00206
Au3 -0.00145 0.00058 -0.00316
Au4 0.00008 -0.00089 -0.00028
Au5 -0.00216 0.00135 0.00239
Au6 0.00081 -0.00023 0.00020
Au7 -0.01751 -0.03478 -0.03397
Au8 -0.00071 -0.00097 0.00255
Au9 -0.00025 0.00143 0.00052

V5 moved by 0.00685 0.01334 0.00000
O1 0.00127 -0.00334 -0.00264
O2 0.00249 0.00128 0.00225
O3 -0.00690 -0.01149 -0.00570
O4 -0.00397 -0.00246 0.00254
O5 -0.02197 0.00486 0.00152
O6 0.00978 -0.01242 0.01756
O7 -0.00403 0.00817 -0.00214
O8 0.00185 0.00030 -0.00046
O9 -0.00333 0.00171 0.00253
O10 -0.00390 0.00077 -0.00279
O11 -0.00059 0.00261 0.00665
O12 -0.00429 0.00263 -0.00285
O13 0.00139 0.22603 0.17925
O14 0.24621 0.07525 0.06579
O15 0.00032 0.01593 0.01706
O16 0.08054 0.06735 -0.10751
O17 0.00244 -0.00115 -0.00018
O18 -0.01831 0.10759 -0.00215
O19 -0.00148 0.00178 -0.00209
O20 -0.01493 0.00240 0.00753
O21 -0.00304 -0.00385 0.00361
O22 -0.00059 -0.00770 -0.00789
O23 0.01138 0.00576 0.00353
O24 -0.00532 -0.00148 0.00665
O25 -0.00083 0.01316 0.01292
O26 -0.00744 -0.00347 -0.00144
O27 -0.00018 -0.00127 -0.00202
O28 -0.00353 -0.01163 0.00506
O29 0.00061 -0.00824 -0.00403
O30 0.00433 -0.00445 0.00132
O31 0.00266 -0.00653 0.00365
O32 0.01918 -0.00682 -0.00480
O33 0.00142 0.00181 -0.00083
O34 0.00032 -0.00684 -0.00563
O35 0.01464 -0.00346 0.00405
O36 0.00378 -0.01198 -0.01041
K1 0.00052 0.00778 0.00046
V1 -0.00838 0.01039 -0.00856
V2 -0.00072 0.00560 -0.00100
V3 0.02489 -0.01223 0.00267
V4 0.00975 -0.00005 -0.01546
V5 -0.32445 -0.58571 -0.11193
V6 0.04295 0.06504 -0.04181
V7 -0.00084 0.00862 0.00431
V8 -0.01304 0.00410 0.00662
V9 0.00671 -0.00616 -0.01430
V10 -0.03381 0.01587 -0.04794
V11 -0.01118 0.01012 0.00534
V12 -0.00238 0.00063 -0.00222
Ag1 0.01020 0.01111 0.01280
Ag2 -0.01310 0.01189 0.00788
Au1 -0.00005 -0.00082 0.00020
Au2 -0.00167 -0.00239 -0.00012
Au3 0.00022 -0.00106 0.00088
Au4 -0.00076 -0.00150 0.00041
Au5 0.00066 -0.00134 -0.00166
Au6 0.00113 0.00046 0.00035
Au7 0.01236 0.02668 0.02105
Au8 -0.00203 0.00140 0.00335
Au9 0.00303 0.00074 0.00083

V5 moved by -0.00685 -0.01334 0.00000
O1 0.00108 0.00483 0.00263
O2 -0.00291 -0.00041 -0.00026
O3 -0.00448 0.01133 0.00539
O4 0.00031 0.00225 -0.00265
O5 0.01401 -0.00442 0.00042
O6 -0.01117 0.01577 -0.02004
O7 0.00840 -0.00867 0.00220
O8 0.00079 -0.00054 0.00002
O9 -0.00097 -0.00251 -0.00143
O10 0.00305 -0.01300 -0.01029
O11 0.00237 -0.00428 -0.00784
O12 0.00016 -0.01010 -0.00428
O13 0.00600 -0.23039 -0.18631
O14 -0.23663 -0.07615 -0.06160
O15 -0.00307 -0.00034 0.00026
O16 -0.08623 -0.06952 0.11590
O17 -0.00190 0.00020 -0.00067
O18 0.01446 -0.10369 0.00014
O19 -0.00085 0.00146 -0.00161
O20 0.01466 -0.00007 -0.00474
O21 0.00354 0.00500 -0.00611
O22 -0.00021 0.00362 0.00064
O23 0.00852 0.00353 0.00112
O24 -0.00034 -0.00059 -0.00741
O25 -0.00067 0.01192 0.01022
O26 -0.00699 -0.00282 -0.00198
O27 0.00085 0.00137 0.00242
O28 0.00968 0.01187 -0.01033
O29 -0.00596 0.00742 0.00453
O30 0.00259 -0.00162 -0.00042
O31 -0.00382 0.00564 -0.00289
O32 -0.00311 0.00463 0.00217
O33 -0.00372 -0.00343 0.00539
O34 0.00068 0.00116 -0.00063
O35 -0.00792 0.00415 -0.00102
O36 0.00446 -0.01210 -0.01070
K1 -0.00446 -0.00898 -0.00095
V1 0.00644 -0.01463 0.00559
V2 -0.00201 -0.00008 -0.00095
V3 -0.01866 0.02413 0.01210
V4 -0.01012 0.00484 0.01673
V5 0.31309 0.58969 0.10761
V6 -0.03139 -0.06632 0.04283
V7 -0.00109 -0.00530 0.00308
V8 -0.00768 0.00888 0.00551
V9 0.00013 -0.01528 -0.00080
V10 0.03313 -0.02920 0.03304
V11 0.00882 -0.00527 -0.00150
V12 0.01549 0.00707 0.00791
Ag1 -0.00861 -0.00771 -0.01594
Ag2 0.00676 -0.00524 -0.00721
Au1 -0.00056 -0.00013 0.00205
Au2 0.00155 0.00251 0.00085
Au3 -0.00107 0.00109 -0.00172
Au4 0.00013 -0.00054 0.00069
Au5 -0.00199 0.00219 0.00250
Au6 0.00055 0.00042 0.00092
Au7 -0.01480 -0.02696 -0.02009
Au8 0.00066 -0.00745 -0.00175
Au9 0.00097 0.00075 -0.00075

V5 moved by 0.00007 0.00543 0.01398
O1 0.00015 0.00036 -0.00089
O2 -0.00384 -0.00101 -0.00150
O3 -0.00569 0.01085 0.01154
O4 0.00232 0.00431 -0.00659
O5 -0.01785 0.00258 0.00782
O6 -0.01129 0.01250 -0.01792
O7 0.00611 -0.00174 0.00526
O8 0.00507 -0.00182 -0.00355
O9 -0.00367 -0.00218 0.01064
O10 -0.00006 0.00048 0.00317
O11 0.01373 0.00720 -0.00703
O12 -0.00273 0.00092 -0.00179
O13 -0.04165 0.29980 0.32669
O14 0.12583 0.04688 0.07902
O15 -0.00322 0.01224 0.00885
O16 -0.06495 -0.02143 0.16018
O17 0.00421 -0.00171 -0.00284
O18 0.00584 0.01170 0.03529
O19 -0.00583 0.00592 -0.00922
O20 0.01399 -0.00149 -0.00300
O21 0.00249 0.00274 -0.00420
O22 -0.00060 -0.00982 -0.01080
O23 0.00696 0.00299 -0.00021
O24 -0.00441 0.00232 0.00696
O25 -0.00033 0.01186 0.00885
O26 -0.00646 -0.00125 -0.00187
O27 0.00040 -0.00256 -0.00389
O28 0.00291 0.00031 -0.00294
O29 0.00076 -0.00144 -0.00317
O30 0.00217 -0.00149 -0.00308
O31 0.00257 -0.00296 0.00283
O32 0.00808 -0.00114 -0.00121
O33 0.00210 0.00215 -0.00318
O34 0.00063 -0.00525 -0.00761
O35 0.00432 0.00252 0.00661
O36 0.00473 -0.01511 -0.01520
K1 -0.00306 0.00021 -0.00448
V1 0.00674 -0.01041 0.01008
V2 -0.00653 0.00245 0.00842
V3 0.00901 -0.00270 -0.01278
V4 -0.01508 -0.00528 -0.00583
V5 -0.01219 -0.33434 -0.66603
V6 -0.02270 -0.05292 0.02495
V7 -0.00284 0.00423 0.01463
V8 -0.00808 0.00593 0.01715
V9 0.00376 -0.01070 -0.00380
V10 0.00661 -0.01759 -0.00401
V11 -0.00958 0.00518 0.00801
V12 0.00427 -0.00034 -0.00851
Ag1 0.01625 0.01567 0.01429
Ag2 -0.01850 0.01764 0.01170
Au1 0.00084 0.00019 0.00451
Au2 -0.00119 0.00213 0.00707
Au3 0.00042 -0.00015 0.00256
Au4 -0.00039 -0.00024 0.00272
Au5 -0.00119 0.00153 0.00301
Au6 0.00080 0.00050 0.00314
Au7 0.00849 0.01193 0.01328
Au8 -0.00088 -0.00232 -0.00175
Au9 0.00223 0.00117 -0.00033

V5 moved by -0.00007 -0.00543 -0.01398
O1 0.00219 0.00114 0.00089
O2 0.00340 0.00187 0.00349
O3 -0.00570 -0.01085 -0.01171
O4 -0.00599 -0.00453 0.00650
O5 0.00987 -0.00219 -0.00602
O6 0.00988 -0.00910 0.01542
O7 -0.00175 0.00125 -0.00532
O8 -0.00247 0.00159 0.00315
O9 -0.00063 0.00132 -0.00963
O10 -0.00071 -0.01269 -0.01623
O11 -0.01232 -0.00921 0.00588
O12 -0.00141 -0.00842 -0.00528
O13 0.04996 -0.32408 -0.34685
O14 -0.12467 -0.04953 -0.07992
O15 0.00055 0.00316 0.00839
O16 0.05881 0.01694 -0.15395
O17 -0.00370 0.00078 0.00199
O18 -0.00714 -0.01212 -0.03677
O19 0.00354 -0.00271 0.00556
O20 -0.01422 0.00384 0.00581
O21 -0.00197 -0.00154 0.00166
O22 -0.00020 0.00590 0.00367
O23 0.01293 0.00630 0.00485
O24 -0.00114 -0.00445 -0.00799
O25 -0.00117 0.01321 0.01428
O26 -0.00799 -0.00505 -0.00157
O27 0.00027 0.00269 0.00432
O28 0.00330 0.00005 -0.00244
O29 -0.00613 0.00070 0.00384
O30 0.00474 -0.00456 0.00398
O31 -0.00370 0.00206 -0.00205
O32 0.00796 -0.00105 -0.00144
O33 -0.00445 -0.00384 0.00780
O34 0.00037 -0.00037 0.00140
O35 0.00250 -0.00193 -0.00353
O36 0.00352 -0.00896 -0.00588
K1 -0.00091 -0.00157 0.00400
V1 -0.00865 0.00614 -0.01306
V2 0.00385 0.00304 -0.01042
V3 -0.00287 0.01472 0.02773
V4 0.01487 0.01022 0.00759
V5 0.00638 0.36821 0.68163
V6 0.03421 0.05120 -0.02422
V7 0.00090 -0.00102 -0.00732
V8 -0.01262 0.00708 -0.00508
V9 0.00305 -0.01079 -0.01122
V10 -0.00699 0.00427 -0.01006
V11 0.00739 -0.00038 -0.00430
V12 0.00875 0.00808 0.01416
Ag1 -0.01491 -0.01246 -0.01754
Ag2 0.01245 -0.01128 -0.01120
Au1 -0.00146 -0.00118 -0.00227
Au2 0.00112 -0.00204 -0.00646
Au3 -0.00126 0.00017 -0.00340
Au4 -0.00024 -0.00180 -0.00162
Au5 -0.00015 -0.00070 -0.00217
Au6 0.00088 0.00036 -0.00188
Au7 -0.01134 -0.01253 -0.01290
Au8 -0.00048 -0.00365 0.00337
Au9 0.00172 0.00031 0.00034

V6 moved by 0.01500 0.00001 0.00000
O1 -0.00091 0.01114 0.00324
O2 -0.00790 -0.00229 -0.00331
O3 0.05174 0.01330 0.01228
O4 0.00502 0.00881 -0.01007
O5 -0.00453 0.00271 -0.00406
O6 0.05532 -0.00689 0.06904
O7 -0.00065 0.00227 -0.00243
O8 0.00308 -0.00051 -0.00014
O9 -0.01182 -0.00431 0.00184
O10 -0.00292 -0.00237 -0.01289
O11 -0.00013 -0.00125 0.00035
O12 -0.00863 -0.00926 -0.00878
O13 0.00150 0.00669 0.01043
O14 -0.01053 -0.00597 -0.00301
O15 -0.00111 0.00939 0.01052
O16 0.05940 0.07273 -0.01591
O17 0.00064 -0.00083 -0.00052
O18 0.00664 -0.01007 0.00891
O19 0.00241 -0.00206 0.00258
O20 0.36182 -0.03694 -0.03076
O21 0.00030 0.00031 -0.00086
O22 -0.00026 -0.00052 -0.00187
O23 0.01603 0.01377 0.00964
O24 -0.00267 -0.00087 0.00036
O25 -0.00147 0.01393 0.01427
O26 -0.00719 -0.00346 -0.00154
O27 -0.00014 0.00191 0.00172
O28 0.00103 -0.00252 -0.00024
O29 -0.00103 -0.00616 0.00126
O30 0.00231 -0.00187 -0.00050
O31 -0.01234 0.00165 -0.00466
O32 0.00943 0.00007 -0.00056
O33 -0.00152 -0.00129 0.00151
O34 -0.00229 -0.00897 -0.00080
O35 -0.02830 0.00488 0.00574
O36 0.00284 -0.00787 -0.00726
K1 0.00033 0.00443 0.00468
V1 0.02439 -0.04231 0.03164
V2 -0.00567 -0.00426 0.00162
V3 0.01598 0.00186 0.02117
V4 0.00136 0.00080 -0.00021
V5 0.02287 0.02813 -0.04375
V6 -0.58173 -0.01161 -0.00564
V7 -0.00341 0.00226 -0.00007
V8 -0.02056 0.00121 -0.00082
V9 0.00561 -0.01179 -0.01080
V10 -0.00349 -0.00404 -0.01576
V11 0.00851 0.01694 0.00032
V12 0.05180 0.01248 0.01184
Ag1 -0.00078 0.00121 -0.00189
Ag2 -0.00177 0.00287 -0.00056
Au1 0.00000 -0.00104 0.00062
Au2 -0.00024 0.00004 -0.00065
Au3 0.00178 0.00061 0.00023
Au4 0.00072 -0.00016 0.00189
Au5 0.00953 -0.03634 -0.03492
Au6 0.00152 0.00079 -0.00177
Au7 -0.00076 0.00284 0.00261
Au8 -0.00212 -0.00858 -0.00323
Au9 0.00297 -0.00358 -0.00007

V6 moved by -0.01500 -0.00001 0.00000
O1 0.00332 -0.00987 -0.00337
O2 0.00767 0.00324 0.00534
O3 -0.06482 -0.01121 -0.01039
O4 -0.00876 -0.00914 0.01009
O5 -0.00386 -0.00220 0.00603
O6 -0.05680 0.00943 -0.06789
O7 0.00508 -0.00287 0.00249
O8 -0.00046 0.00028 -0.00029
O9 0.00746 0.00338 -0.00054
O10 0.00217 -0.00988 -0.00005
O11 0.00191 -0.00047 -0.00170
O12 0.00460 0.00168 0.00157
O13 0.00255 -0.00290 -0.00648
O14 0.00765 0.00429 0.00301
O15 -0.00162 0.00636 0.00698
O16 -0.06037 -0.06779 0.01442
O17 -0.00008 -0.00012 -0.00033
O18 -0.00731 0.00983 -0.00931
O19 -0.00478 0.00534 -0.00634
O20 -0.39342 0.04631 0.04004
O21 0.00029 0.00092 -0.00172
O22 -0.00051 -0.00355 -0.00537
O23 0.00392 -0.00445 -0.00494
O24 -0.00289 -0.00129 -0.00134
O25 -0.00003 0.01115 0.00883
O26 -0.00733 -0.00286 -0.00193
O27 0.00080 -0.00181 -0.00132
O28 0.00499 0.00259 -0.00493
O29 -0.00452 0.00548 -0.00062
O30 0.00463 -0.00421 0.00143
O31 0.01116 -0.00229 0.00528
O32 0.00681 -0.00232 -0.00209
O33 -0.00082 -0.00037 0.00307
O34 0.00333 0.00345 -0.00547
O35 0.03429 -0.00398 -0.00236
O36 0.00542 -0.01623 -0.01384
K1 -0.00414 -0.00580 -0.00520
V1 -0.02678 0.03842 -0.03469
V2 0.00298 0.00987 -0.00362
V3 -0.00963 0.01010 -0.00680
V4 -0.00193 0.00409 0.00178
V5 -0.02624 -0.03029 0.04030
V6 0.62786 -0.00318 -0.00549
V7 0.00146 0.00100 0.00750
V8 0.00004 0.01188 0.01305
V9 0.00133 -0.00959 -0.00432
V10 0.00270 -0.00919 0.00048
V11 -0.01061 -0.01256 0.00358
V12 -0.03858 -0.00481 -0.00622
Ag1 0.00237 0.00222 -0.00105
Ag2 -0.00457 0.00376 0.00120
Au1 -0.00063 0.00009 0.00158
Au2 0.00017 0.00014 0.00135
Au3 -0.00261 -0.00056 -0.00103
Au4 -0.00137 -0.00189 -0.00080
Au5 -0.01139 0.03766 0.03623
Au6 0.00018 0.00011 0.00303
Au7 -0.00187 -0.00303 -0.00180
Au8 0.00054 0.00251 0.00482
Au9 0.00107 0.00511 0.00018

V6 moved by 0.00685 0.01334 0.00000
O1 0.00261 -0.00047 0.00049
O2 0.00290 0.00050 0.00245
O3 0.03495 0.31637 0.24439
O4 -0.00355 -0.00256 0.00330
O5 -0.00326 0.00559 -0.00111
O6 0.01004 0.03086 -0.00972
O7 0.00047 0.00017 -0.00024
O8 0.00088 0.00011 0.00084
O9 -0.00397 0.00262 -0.00225
O10 -0.00050 -0.00468 -0.00854
O11 -0.00188 -0.00201 0.00081
O12 -0.00465 0.00024 -0.00243
O13 -0.00116 0.01647 0.02058
O14 -0.02351 -0.01184 -0.00692
O15 -0.00070 0.00904 0.01100
O16 0.07922 0.19510 -0.03045
O17 -0.00030 -0.00027 0.00026
O18 0.01534 -0.02348 0.01852
O19 0.00036 0.00005 0.00004
O20 0.10909 0.03346 0.00523
O21 0.00022 0.00028 -0.00071
O22 -0.00026 -0.00034 -0.00203
O23 0.01225 0.00726 0.00612
O24 -0.00255 -0.00566 -0.00271
O25 -0.00106 0.01299 0.01251
O26 -0.00794 -0.00356 -0.00241
O27 0.00038 -0.00071 0.00012
O28 0.00043 -0.00408 -0.00110
O29 -0.01191 -0.00940 0.00478
O30 0.00377 -0.00356 0.00149
O31 -0.00613 0.00168 -0.00192
O32 0.01267 -0.00309 -0.00246
O33 -0.00461 -0.00615 0.00519
O34 -0.00017 -0.00301 -0.00034
O35 0.00742 0.00826 0.00333
O36 0.00415 -0.01143 -0.00920
K1 0.00705 0.00623 0.00882
V1 -0.01264 0.00760 -0.01437
V2 -0.00009 0.00503 -0.00381
V3 0.00660 -0.00022 0.01020
V4 0.00253 0.00573 0.00044
V5 0.05775 0.05412 -0.08794
V6 -0.27917 -0.63325 -0.14039
V7 -0.00112 0.00138 0.00083
V8 -0.01246 0.00806 0.00254
V9 0.00520 -0.00997 -0.00986
V10 -0.01133 0.00371 -0.02112
V11 0.01535 0.01125 -0.00558
V12 0.01718 -0.00584 0.00473
Ag1 -0.00086 -0.00083 0.00008
Ag2 -0.00128 0.00133 -0.00091
Au1 -0.00050 -0.00084 0.00027
Au2 0.00010 -0.00051 -0.00056
Au3 0.00011 0.00044 0.00011
Au4 -0.00036 -0.00171 0.00010
Au5 -0.00304 -0.00806 -0.00862
Au6 0.00103 -0.00047 -0.00061
Au7 0.00028 0.00820 0.00453
Au8 -0.00971 -0.00075 0.00307
Au9 0.00036 0.00464 0.00112

V6 moved by -0.00685 -0.01334 0.00000
O1 -0.00022 0.00167 -0.00071
O2 -0.00306 0.00042 -0.00035
O3 -0.04417 -0.32882 -0.26276
O4 -0.00035 0.00211 -0.00311
O5 -0.00496 -0.00512 0.00295
O6 -0.01044 -0.02755 0.00703
O7 0.00386 -0.00065 0.00022
O8 0.00171 -0.00034 -0.00125
O9 -0.00045 -0.00347 0.00327
O10 -0.00033 -0.00747 -0.00461
O11 0.00364 0.00029 -0.00212
O12 0.00040 -0.00766 -0.00469
O13 0.00508 -0.01256 -0.01632
O14 0.02038 0.01014 0.00694
O15 -0.00201 0.00674 0.00655
O16 -0.07225 -0.17710 0.02321
O17 0.00083 -0.00067 -0.00109
O18 -0.01577 0.02290 -0.01854
O19 -0.00267 0.00318 -0.00372
O20 -0.11043 -0.02908 -0.00330
O21 0.00034 0.00091 -0.00181
O22 -0.00052 -0.00370 -0.00517
O23 0.00776 0.00220 -0.00133
O24 -0.00304 0.00360 0.00186
O25 -0.00045 0.01212 0.01066
O26 -0.00655 -0.00275 -0.00103
O27 0.00028 0.00078 0.00025
O28 0.00557 0.00410 -0.00399
O29 0.00699 0.00893 -0.00449
O30 0.00319 -0.00257 -0.00052
O31 0.00504 -0.00266 0.00273
O32 0.00365 0.00079 -0.00023
O33 0.00238 0.00458 -0.00072
O34 0.00115 -0.00273 -0.00596
O35 -0.00066 -0.00751 -0.00023
O36 0.00411 -0.01264 -0.01186
K1 -0.01105 -0.00755 -0.00942
V1 0.01020 -0.01066 0.01088
V2 -0.00250 0.00069 0.00172
V3 -0.00014 0.01202 0.00471
V4 -0.00301 -0.00096 0.00100
V5 -0.05970 -0.05512 0.08234
V6 0.27987 0.62339 0.17011
V7 -0.00081 0.00188 0.00649
V8 -0.00840 0.00488 0.00960
V9 0.00173 -0.01139 -0.00539
V10 0.01029 -0.01679 0.00556
V11 -0.01803 -0.00631 0.00956
V12 -0.00394 0.01360 0.00098
Ag1 0.00245 0.00423 -0.00305
Ag2 -0.00501 0.00527 0.00155
Au1 -0.00013 -0.00012 0.00191
Au2 -0.00017 0.00066 0.00123
Au3 -0.00090 -0.00044 -0.00094
Au4 -0.00029 -0.00037 0.00096
Au5 0.00191 0.00820 0.00887
Au6 0.00065 0.00134 0.00185
Au7 -0.00289 -0.00851 -0.00379
Au8 0.00822 -0.00523 -0.00141
Au9 0.00366 -0.00312 -0.00104

V6 moved by 0.00007 0.00543 0.01398
O1 -0.00235 0.01512 0.01080
O2 -0.01535 -0.00554 -0.00558
O3 0.01302 0.37382 0.38428
O4 0.01011 0.01271 -0.01648
O5 -0.01818 0.01016 -0.00280
O6 0.04582 0.00417 0.15308
O7 -0.00024 0.00216 -0.00353
O8 0.00459 -0.00116 -0.00225
O9 -0.00280 -0.00004 0.00299
O10 0.00120 -0.00168 0.00024
O11 -0.00151 -0.00180 -0.00278
O12 -0.00112 0.00373 0.00595
O13 0.00329 0.00447 0.00156
O14 0.00052 0.00020 0.00023
O15 -0.00146 0.00577 0.00506
O16 -0.00272 0.00834 0.03430
O17 0.00258 -0.00140 -0.00267
O18 -0.00129 0.00072 -0.00271
O19 -0.00341 0.00353 -0.00602
O20 -0.08491 0.04293 0.05887
O21 0.00333 0.00423 -0.00620
O22 -0.00020 -0.00414 -0.00711
O23 0.00804 0.00469 0.00089
O24 -0.00193 -0.00727 -0.00635
O25 -0.00041 0.01062 0.00835
O26 -0.00966 -0.00368 -0.00506
O27 0.00148 0.00023 0.00029
O28 0.00434 0.00193 -0.00769
O29 -0.00669 0.00049 0.00710
O30 0.00031 0.00105 -0.00523
O31 0.00383 -0.00305 0.00752
O32 0.01011 -0.00230 -0.00280
O33 -0.00434 -0.00401 0.00544
O34 0.00140 0.00113 -0.00050
O35 0.02862 0.00275 0.00897
O36 0.00444 -0.01309 -0.01327
K1 0.00914 0.00630 0.00782
V1 0.04259 -0.05956 0.03761
V2 -0.00904 -0.00757 0.00891
V3 0.01673 -0.00642 0.00193
V4 0.00114 0.00360 0.01006
V5 -0.01110 -0.01380 0.00795
V6 0.00003 -0.39899 -0.69815
V7 -0.00374 0.00104 0.01175
V8 -0.00490 0.00919 0.00908
V9 0.00570 -0.01244 0.00102
V10 -0.00186 -0.00478 0.00003
V11 0.00219 -0.00155 -0.00935
V12 -0.00831 -0.00525 -0.01535
Ag1 0.00002 0.00098 0.00678
Ag2 -0.00360 0.00364 0.00273
Au1 -0.00018 -0.00015 0.00357
Au2 -0.00004 0.00101 0.00203
Au3 -0.00121 0.00043 -0.00181
Au4 0.00044 0.00060 0.00351
Au5 -0.01109 0.01079 0.01060
Au6 0.00001 0.00061 0.00313
Au7 -0.00042 0.00213 -0.00187
Au8 -0.01202 0.00361 0.00452
Au9 0.00110 0.00083 -0.00340

V6 moved by -0.00007 -0.00543 -0.01398
O1 0.00467 -0.01367 -0.01095
O2 0.01500 0.00649 0.00762
O3 -0.02532 -0.40721 -0.40995
O4 -0.01380 -0.01292 0.01642
O5 0.01028 -0.01002 0.00482
O6 -0.04211 -0.00482 -0.14603
O7 0.00466 -0.00270 0.00356
O8 -0.00195 0.00092 0.00182
O9 -0.00154 -0.00081 -0.00197
O10 -0.00207 -0.01056 -0.01340
O11 0.00334 0.00011 0.00143
O12 -0.00308 -0.01121 -0.01303
O13 0.00068 -0.00096 0.00229
O14 -0.00331 -0.00179 -0.00026
O15 -0.00127 0.00997 0.01240
O16 0.00263 -0.00705 -0.03558
O17 -0.00203 0.00045 0.00182
O18 0.00051 -0.00077 0.00219
O19 0.00108 -0.00029 0.00231
O20 0.08340 -0.04177 -0.05687
O21 -0.00277 -0.00302 0.00365
O22 -0.00059 0.00006 -0.00013
O23 0.01185 0.00464 0.00381
O24 -0.00366 0.00532 0.00552
O25 -0.00110 0.01450 0.01481
O26 -0.00479 -0.00262 0.00164
O27 -0.00080 -0.00014 0.00012
O28 0.00172 -0.00183 0.00255
O29 0.00135 -0.00124 -0.00651
O30 0.00663 -0.00713 0.00615
O31 -0.00508 0.00213 -0.00683
O32 0.00612 0.00004 0.00012
O33 0.00195 0.00230 -0.00078
O34 -0.00040 -0.00679 -0.00568
O35 -0.02243 -0.00222 -0.00595
O36 0.00381 -0.01098 -0.00781
K1 -0.01334 -0.00778 -0.00846
V1 -0.04418 0.05481 -0.04012
V2 0.00629 0.01312 -0.01089
V3 -0.01063 0.01850 0.01306
V4 -0.00171 0.00114 -0.00860
V5 0.00752 0.01147 -0.01038
V6 0.00812 0.43700 0.71561
V7 0.00180 0.00224 -0.00435
V8 -0.01574 0.00385 0.00299
V9 0.00120 -0.00898 -0.01622
V10 0.00109 -0.00853 -0.01522
V11 -0.00432 0.00642 0.01305
V12 0.02174 0.01307 0.02118
Ag1 0.00160 0.00247 -0.00988
Ag2 -0.00273 0.00299 -0.00206
Au1 -0.00045 -0.00079 -0.00137
Au2 -0.00003 -0.00085 -0.00133
Au3 0.00041 -0.00043 0.00094
Au4 -0.00107 -0.00266 -0.00244
Au5 0.00980 -0.01031 -0.01021
Au6 0.00165 0.00025 -0.00185
Au7 -0.00224 -0.00238 0.00267
Au8 0.01069 -0.00969 -0.00291
Au9 0.00291 0.00069 0.00347

V7 moved by 0.01500 0.00001 0.00000
O1 0.00096 0.00462 0.00264
O2 0.00506 0.00994 0.00879
O3 -0.00541 0.00090 0.00113
O4 -0.00182 -0.00047 -0.00121
O5 -0.00248 -0.00057 0.00083
O6 0.00253 -0.00186 0.00309
O7 0.01103 -0.01523 0.01133
O8 0.00480 -0.00541 -0.00030
O9 -0.00437 -0.00296 0.00352
O10 0.00035 -0.00427 -0.00431
O11 -0.01225 -0.00664 -0.00401
O12 -0.00270 -0.00237 -0.00085
O13 0.00098 0.00192 0.00291
O14 -0.00270 -0.00137 0.00113
O15 -0.00438 0.01121 0.00200
O16 -0.00075 -0.00005 0.00048
O17 0.39050 -0.07604 -0.06809
O18 -0.00350 0.00217 -0.00252
O19 0.06829 -0.01090 0.06706
O20 0.00067 0.00074 0.00119
O21 0.09051 0.08792 -0.02421
O22 0.06375 0.03144 0.02742
O23 0.00074 0.00035 -0.00343
O24 -0.00276 0.00413 0.00917
O25 -0.00833 0.01014 0.00922
O26 -0.02268 -0.00231 -0.00340
O27 -0.00236 -0.00702 0.00169
O28 -0.00430 -0.00217 -0.00539
O29 -0.00087 -0.00065 0.00019
O30 -0.00385 -0.00401 -0.00335
O31 -0.00205 0.00108 -0.00063
O32 0.01082 0.00076 -0.00521
O33 0.00662 0.01088 -0.00873
O34 0.00003 -0.00068 -0.00118
O35 0.00336 0.00005 0.00198
O36 -0.00037 0.00194 -0.00598
K1 -0.00054 -0.00136 -0.00110
V1 -0.01310 -0.00727 -0.00716
V2 0.00399 0.01797 -0.00104
V3 -0.00203 0.01057 -0.00242
V4 0.02713 0.03650 -0.04952
V5 0.00113 -0.00226 -0.00352
V6 0.00328 0.00020 -0.00310
V7 -0.68127 0.00324 0.02610
V8 0.02448 -0.03987 0.04477
V9 0.03764 -0.00405 0.00192
V10 0.00907 -0.01177 0.00916
V11 -0.00541 -0.00658 0.00466
V12 0.00875 0.00251 -0.00106
Ag1 -0.00155 -0.00145 -0.00317
Ag2 -0.00153 0.00771 0.00367
Au1 0.00034 -0.00716 0.00161
Au2 0.00088 0.00358 0.00322
Au3 0.00077 0.00069 -0.00350
Au4 0.01231 -0.03616 -0.03581
Au5 0.00059 0.00136 0.00210
Au6 0.00315 0.00105 0.00109
Au7 -0.00157 -0.00014 -0.00086
Au8 -0.00168 -0.00282 0.00153
Au9 0.00208 0.00027 -0.00053

V7 moved by -0.01500 -0.00001 0.00000
O1 0.00137 -0.00305 -0.00258
O2 -0.00558 -0.00916 -0.00689
O3 -0.00601 -0.00080 -0.00106
O4 -0.00183 0.00027 0.00111
O5 -0.00572 0.00098 0.00100
O6 -0.00400 0.00531 -0.00569
O7 -0.00655 0.01455 -0.01119
O8 -0.00199 0.00512 -0.00020
O9 0.00001 0.00211 -0.00241
O10 -0.00115 -0.00790 -0.00872
O11 0.01383 0.00490 0.00260
O12 -0.00144 -0.00507 -0.00622
O13 0.00294 0.00214 0.00134
O14 -0.00040 -0.00035 -0.00120
O15 0.00161 0.00461 0.01539
O16 -0.00036 0.00112 -0.00056
O17 -0.36036 0.06585 0.05870
O18 0.00291 -0.00251 0.00224
O19 -0.07167 0.01567 -0.07579
O20 -0.00069 0.00154 0.00153
O21 -0.09140 -0.09264 0.02389
O22 -0.06372 -0.03616 -0.03530
O23 0.01896 0.00884 0.00799
O24 -0.00282 -0.00607 -0.00989
O25 0.00672 0.01498 0.01395
O26 0.00845 -0.00409 -0.00015
O27 0.00299 0.00699 -0.00124
O28 0.01033 0.00228 0.00003
O29 -0.00451 -0.00013 0.00040
O30 0.01081 -0.00227 0.00428
O31 0.00088 -0.00194 0.00137
O32 0.00562 -0.00311 0.00244
O33 -0.00887 -0.01241 0.01321
O34 0.00098 -0.00492 -0.00501
O35 0.00351 0.00054 0.00114
O36 0.00851 -0.02576 -0.01491
K1 -0.00336 0.00005 0.00064
V1 0.01111 0.00278 0.00408
V2 -0.00683 -0.01211 -0.00097
V3 0.00830 0.00132 0.01704
V4 -0.02737 -0.03173 0.05077
V5 -0.00402 0.00010 -0.00041
V6 0.00815 -0.00195 0.00366
V7 0.65062 0.01545 -0.00578
V8 -0.04475 0.05250 -0.03271
V9 -0.03066 -0.01719 -0.01698
V10 -0.01004 -0.00153 -0.02415
V11 0.00319 0.01121 -0.00091
V12 0.00427 0.00511 0.00664
Ag1 0.00343 0.00465 0.00006
Ag2 -0.00500 -0.00127 -0.00314
Au1 -0.00099 0.00618 0.00054
Au2 -0.00095 -0.00341 -0.00251
Au3 -0.00163 -0.00071 0.00266
Au4 -0.01256 0.03379 0.03656
Au5 -0.00193 -0.00047 -0.00120
Au6 -0.00150 -0.00021 0.00014
Au7 -0.00106 -0.00008 0.00170
Au8 0.00027 -0.00317 0.00011
Au9 0.00195 0.00123 0.00058

V7 moved by 0.00685 0.01334 0.00000
O1 0.00134 0.00091 0.00044
O2 0.00152 0.00225 0.00441
O3 -0.00531 0.00097 0.00091
O4 -0.00497 -0.00504 0.00222
O5 -0.00190 -0.00185 0.00177
O6 0.00020 0.00059 -0.00021
O7 0.01783 -0.02744 0.01912
O8 -0.00610 -0.01036 0.00240
O9 -0.00523 -0.00420 0.00410
O10 0.00052 -0.00363 -0.00282
O11 -0.02442 -0.01229 -0.00697
O12 -0.00218 -0.00351 -0.00302
O13 0.00121 -0.00392 -0.00116
O14 -0.00538 -0.00232 0.00121
O15 -0.00192 0.00776 0.00714
O16 -0.00034 0.00042 0.00014
O17 0.08647 0.02772 -0.00304
O18 -0.00104 -0.00118 0.00108
O19 0.00658 0.03291 -0.01476
O20 0.00008 0.00100 0.00187
O21 0.10972 0.20305 -0.03939
O22 0.06177 0.26303 0.21300
O23 0.01233 0.00458 0.00419
O24 -0.00476 0.01090 0.01686
O25 -0.00379 0.01688 0.01286
O26 -0.00600 0.00232 -0.00220
O27 -0.00054 -0.00038 0.00241
O28 0.00094 0.00456 -0.00465
O29 -0.00285 -0.00038 0.00108
O30 -0.00243 -0.00169 -0.00118
O31 -0.00032 -0.00098 0.00122
O32 0.01253 0.00327 0.00025
O33 -0.00269 -0.00351 0.00541
O34 0.00052 -0.00385 -0.00349
O35 0.00247 0.00009 0.00135
O36 0.00503 -0.01312 -0.00986
K1 -0.00026 -0.00246 -0.00108
V1 -0.00284 -0.00063 -0.00336
V2 0.01397 0.01354 -0.00747
V3 -0.00598 0.01593 -0.00914
V4 0.05486 0.05965 -0.08537
V5 0.00202 0.00419 -0.00235
V6 0.00516 -0.00093 -0.00158
V7 -0.30365 -0.59881 -0.10424
V8 -0.02020 0.01642 -0.00535
V9 0.01489 -0.02030 -0.00657
V10 -0.00074 -0.01197 -0.00603
V11 -0.00015 0.00502 -0.00031
V12 0.00837 0.00500 -0.00044
Ag1 -0.01223 0.01395 0.00786
Ag2 0.00877 0.01674 0.01122
Au1 -0.00176 0.00323 0.00198
Au2 0.00141 0.00797 0.00644
Au3 -0.00010 -0.00079 -0.00187
Au4 -0.00153 -0.00556 -0.00679
Au5 -0.00077 0.00009 0.00011
Au6 0.00176 0.00113 0.00193
Au7 -0.00100 -0.00040 -0.00064
Au8 -0.00061 -0.00461 0.00129
Au9 0.00174 0.00006 -0.00093

V7 moved by -0.00685 -0.01334 0.00000
O1 0.00097 0.00064 -0.00041
O2 -0.00208 -0.00154 -0.00255
O3 -0.00611 -0.00089 -0.00087
O4 0.00120 0.00476 -0.00218
O5 -0.00636 0.00230 0.00010
O6 -0.00171 0.00289 -0.00246
O7 -0.01354 0.02708 -0.01932
O8 0.00835 0.00983 -0.00261
O9 0.00092 0.00341 -0.00308
O10 -0.00134 -0.00859 -0.01027
O11 0.02619 0.01054 0.00551
O12 -0.00196 -0.00398 -0.00411
O13 0.00281 0.00787 0.00527
O14 0.00230 0.00060 -0.00133
O15 -0.00077 0.00799 0.01046
O16 -0.00073 0.00070 -0.00028
O17 -0.08580 -0.03040 0.00317
O18 0.00053 0.00077 -0.00131
O19 -0.00993 -0.02967 0.01147
O20 -0.00009 0.00127 0.00084
O21 -0.12075 -0.22035 0.04584
O22 -0.06249 -0.25518 -0.20341
O23 0.00731 0.00461 0.00032
O24 -0.00077 -0.01289 -0.01783
O25 0.00238 0.00820 0.01032
O26 -0.00845 -0.00869 -0.00121
O27 0.00123 0.00061 -0.00189
O28 0.00514 -0.00447 -0.00043
O29 -0.00251 -0.00041 -0.00050
O30 0.00929 -0.00431 0.00204
O31 -0.00087 0.00016 -0.00053
O32 0.00364 -0.00563 -0.00298
O33 0.00060 0.00209 -0.00107
O34 0.00051 -0.00173 -0.00268
O35 0.00438 0.00050 0.00174
O36 0.00312 -0.01068 -0.01100
K1 -0.00368 0.00117 0.00063
V1 0.00118 -0.00369 0.00032
V2 -0.01623 -0.00814 0.00523
V3 0.01242 -0.00416 0.02405
V4 -0.05612 -0.05575 0.08844
V5 -0.00499 -0.00626 -0.00144
V6 0.00626 -0.00084 0.00225
V7 0.31486 0.61180 0.08195
V8 0.00004 -0.00449 0.01795
V9 -0.00809 -0.00123 -0.00871
V10 -0.00023 -0.00120 -0.00952
V11 -0.00216 -0.00049 0.00414
V12 0.00467 0.00262 0.00617
Ag1 0.01379 -0.01053 -0.01086
Ag2 -0.01504 -0.01012 -0.01045
Au1 0.00114 -0.00423 0.00021
Au2 -0.00151 -0.00774 -0.00565
Au3 -0.00075 0.00081 0.00105
Au4 0.00065 0.00421 0.00856
Au5 -0.00056 0.00081 0.00080
Au6 -0.00014 -0.00024 -0.00068
Au7 -0.00164 0.00018 0.00150
Au8 -0.00078 -0.00135 0.00036
Au9 0.00229 0.00145 0.00100

V7 moved by 0.00007 0.00543 0.01398
O1 0.00110 -0.00061 -0.00300
O2 -0.00258 -0.00030 -0.00149
O3 -0.00540 -0.00184 -0.00348
O4 -0.00529 -0.00358 0.00341
O5 -0.00528 0.00066 0.00239
O6 -0.00265 0.00335 -0.00576
O7 0.00132 0.00161 -0.00222
O8 -0.00337 0.00019 0.00670
O9 -0.00086 0.00112 -0.00372
O10 -0.00088 -0.00744 -0.00984
O11 0.00229 0.00007 -0.00046
O12 -0.00236 -0.00624 -0.00722
O13 0.00214 -0.00604 -0.00553
O14 -0.00550 -0.00226 -0.00247
O15 -0.00005 0.01065 0.01470
O16 0.00347 0.00522 -0.00603
O17 -0.11354 0.05318 0.06710
O18 -0.00205 0.00112 -0.00239
O19 0.04514 -0.00080 0.13497
O20 0.00176 0.00076 -0.00061
O21 -0.01153 0.00270 0.04052
O22 0.04759 0.31335 0.32956
O23 -0.00283 -0.00171 -0.00607
O24 -0.00192 0.00215 0.00046
O25 -0.00110 0.01934 0.02130
O26 0.00835 0.00013 0.00444
O27 0.00166 0.00528 0.00315
O28 0.00037 0.00108 0.00124
O29 0.00021 -0.00119 -0.00170
O30 0.00462 -0.00513 0.00877
O31 -0.00445 0.00389 -0.00571
O32 -0.00302 0.00512 -0.00599
O33 0.01050 0.01320 -0.01276
O34 0.00150 -0.00329 -0.00340
O35 0.00041 -0.00098 -0.00123
O36 -0.00144 0.00150 -0.00043
K1 -0.00228 -0.00059 0.00192
V1 0.00586 0.00087 0.00173
V2 0.00288 -0.00114 -0.01399
V3 0.00370 0.00588 0.01276
V4 -0.00868 -0.00971 0.00859
V5 0.00013 0.00166 0.00902
V6 0.00240 -0.00224 0.00866
V7 0.00815 -0.36661 -0.65584
V8 0.03282 -0.04560 0.04810
V9 -0.00397 -0.01992 -0.02811
V10 0.01286 -0.01600 -0.01250
V11 -0.00786 -0.00778 0.01194
V12 0.01112 0.00328 0.01161
Ag1 -0.01536 0.02178 0.00824
Ag2 0.01177 0.01774 0.01197
Au1 -0.00117 -0.00073 -0.00177
Au2 0.00047 0.00049 -0.00127
Au3 -0.00117 -0.00004 0.00245
Au4 -0.00979 0.01101 0.01500
Au5 0.00030 0.00147 0.00366
Au6 0.00054 0.00148 -0.00006
Au7 -0.00117 0.00069 0.00204
Au8 0.00007 -0.00144 0.00607
Au9 0.00205 0.00118 0.00259

V7 moved by -0.00007 -0.00543 -0.01398
O1 0.00123 0.00215 0.00303
O2 0.00215 0.00113 0.00343
O3 -0.00602 0.00193 0.00352
O4 0.00168 0.00341 -0.00359
O5 -0.00294 -0.00024 -0.00052
O6 0.00115 0.00013 0.00311
O7 0.00327 -0.00247 0.00249
O8 0.00595 -0.00048 -0.00711
O9 -0.00351 -0.00198 0.00482
O10 0.00009 -0.00472 -0.00317
O11 -0.00081 -0.00190 -0.00092
O12 -0.00178 -0.00126 0.00009
O13 0.00184 0.00988 0.00963
O14 0.00236 0.00051 0.00239
O15 -0.00265 0.00517 0.00290
O16 -0.00455 -0.00413 0.00592
O17 0.11742 -0.05324 -0.06705
O18 0.00147 -0.00149 0.00214
O19 -0.05285 0.00868 -0.14673
O20 -0.00178 0.00151 0.00333
O21 0.01147 -0.00106 -0.04215
O22 -0.04428 -0.28964 -0.31429
O23 0.02258 0.01084 0.01060
O24 -0.00361 -0.00385 -0.00112
O25 -0.00035 0.00579 0.00184
O26 -0.02257 -0.00639 -0.00781
O27 -0.00098 -0.00514 -0.00276
O28 0.00563 -0.00103 -0.00629
O29 -0.00559 0.00042 0.00228
O30 0.00234 -0.00092 -0.00782
O31 0.00326 -0.00474 0.00642
O32 0.01904 -0.00717 0.00316
O33 -0.01272 -0.01476 0.01723
O34 -0.00049 -0.00229 -0.00279
O35 0.00639 0.00154 0.00430
O36 0.00966 -0.02540 -0.02045
K1 -0.00163 -0.00074 -0.00239
V1 -0.00777 -0.00530 -0.00466
V2 -0.00564 0.00656 0.01201
V3 0.00253 0.00609 0.00177
V4 0.00861 0.01471 -0.00833
V5 -0.00301 -0.00368 -0.01286
V6 0.00903 0.00049 -0.00804
V7 -0.01148 0.33484 0.64773
V8 -0.05361 0.05878 -0.03626
V9 0.01070 -0.00164 0.01270
V10 -0.01353 0.00267 -0.00311
V11 0.00566 0.01241 -0.00816
V12 0.00198 0.00440 -0.00594
Ag1 0.01670 -0.01804 -0.01116
Ag2 -0.01784 -0.01089 -0.01117
Au1 0.00056 -0.00031 0.00398
Au2 -0.00052 -0.00032 0.00203
Au3 0.00034 0.00008 -0.00328
Au4 0.00898 -0.01263 -0.01345
Au5 -0.00165 -0.00056 -0.00274
Au6 0.00108 -0.00059 0.00137
Au7 -0.00147 -0.00091 -0.00121
Au8 -0.00145 -0.00450 -0.00436
Au9 0.00198 0.00032 -0.00253

V8 moved by 0.01500 0.00001 0.00000
O1 -0.00234 0.00817 -0.00162
O2 0.00266 0.00426 0.00016
O3 -0.00531 -0.00293 -0.00225
O4 -0.00888 -0.00239 0.00408
O5 -0.00463 0.00055 0.00109
O6 -0.00071 0.00123 -0.00072
O7 -0.00036 0.00325 -0.00269
O8 -0.01303 -0.00369 -0.00326
O9 -0.00350 -0.00156 0.00143
O10 -0.00134 -0.00748 -0.00975
O11 0.00392 -0.00079 -0.00061
O12 -0.00315 -0.00602 -0.00555
O13 0.00219 0.00053 0.00039
O14 -0.00037 0.00009 0.00059
O15 -0.00195 0.01196 0.01081
O16 0.00306 0.00470 -0.00400
O17 -0.01197 0.00561 0.00296
O18 0.00091 -0.00079 0.00087
O19 0.10129 -0.08821 0.04169
O20 0.00178 -0.00685 -0.00528
O21 0.00901 0.01360 -0.01412
O22 -0.00200 -0.00998 -0.01486
O23 0.34456 0.12416 0.08924
O24 -0.00259 -0.00217 -0.00195
O25 -0.00390 0.01070 0.01888
O26 -0.00486 -0.00437 0.00099
O27 -0.00550 0.00187 0.00193
O28 0.00150 -0.00051 -0.00193
O29 -0.01261 0.00227 0.00506
O30 -0.00253 -0.00077 -0.00017
O31 0.00754 -0.01215 0.01208
O32 0.00606 -0.00053 -0.00223
O33 0.08291 0.01528 -0.07968
O34 -0.00179 -0.01693 -0.00891
O35 0.00558 0.00071 0.00137
O36 0.10017 -0.10270 -0.08953
K1 -0.00178 -0.00002 -0.00056
V1 0.00484 -0.01429 -0.00388
V2 0.02416 0.00060 -0.00504
V3 0.00623 0.00666 0.01119
V4 -0.00518 -0.00328 0.00994
V5 -0.00541 -0.00200 0.00087
V6 -0.00456 0.00209 0.00495
V7 0.03355 -0.02755 0.06111
V8 -0.69655 0.01856 0.00500
V9 0.01065 -0.01030 -0.01872
V10 0.00056 -0.00825 -0.00885
V11 0.03121 0.05720 -0.03213
V12 0.00206 0.01282 0.00058
Ag1 -0.00099 0.00327 -0.00169
Ag2 -0.00171 0.00415 0.00132
Au1 0.00160 -0.01236 -0.00623
Au2 -0.00171 0.00268 0.00201
Au3 0.00334 0.00012 -0.00017
Au4 0.00073 -0.00444 -0.00127
Au5 0.01414 0.03298 0.03123
Au6 0.00255 0.00681 0.00011
Au7 0.00004 -0.00101 -0.00098
Au8 -0.00101 -0.00315 0.00218
Au9 0.00342 0.00062 0.00458

V8 moved by -0.01500 -0.00001 0.00000
O1 0.00477 -0.00683 0.00170
O2 -0.00325 -0.00342 0.00176
O3 -0.00611 0.00304 0.00233
O4 0.00520 0.00211 -0.00416
O5 -0.00367 -0.00009 0.00082
O6 -0.00079 0.00224 -0.00191
O7 0.00474 -0.00380 0.00273
O8 0.01542 0.00327 0.00266
O9 -0.00084 0.00073 -0.00034
O10 0.00054 -0.00468 -0.00325
O11 -0.00218 -0.00096 -0.00076
O12 -0.00099 -0.00142 -0.00152
O13 0.00181 0.00345 0.00379
O14 -0.00272 -0.00181 -0.00068
O15 -0.00069 0.00402 0.00690
O16 -0.00420 -0.00364 0.00396
O17 0.01271 -0.00661 -0.00389
O18 -0.00139 0.00034 -0.00105
O19 -0.10074 0.08534 -0.04140
O20 -0.00171 0.00901 0.00787
O21 -0.00857 -0.01254 0.01169
O22 0.00125 0.00612 0.00782
O23 -0.34807 -0.12820 -0.09473
O24 -0.00299 0.00009 0.00106
O25 0.00248 0.01446 0.00412
O26 -0.00973 -0.00199 -0.00446
O27 0.00623 -0.00179 -0.00155
O28 0.00459 0.00065 -0.00328
O29 0.00740 -0.00311 -0.00452
O30 0.00941 -0.00524 0.00096
O31 -0.00884 0.01142 -0.01149
O32 0.01017 -0.00175 -0.00043
O33 -0.08309 -0.01470 0.07870
O34 0.00284 0.01156 0.00291
O35 0.00123 -0.00013 0.00172
O36 -0.09199 0.08097 0.07060
K1 -0.00214 -0.00129 0.00008
V1 -0.00661 0.01022 0.00100
V2 -0.02681 0.00503 0.00322
V3 0.00015 0.00515 0.00346
V4 0.00477 0.00815 -0.00852
V5 0.00249 -0.00004 -0.00481
V6 0.01605 -0.00393 -0.00444
V7 -0.03565 0.03073 -0.05387
V8 0.69493 0.01021 0.01738
V9 -0.00368 -0.01108 0.00384
V10 -0.00153 -0.00507 -0.00667
V11 -0.03361 -0.05277 0.03581
V12 0.01104 -0.00529 0.00507
Ag1 0.00257 0.00017 -0.00140
Ag2 -0.00461 0.00243 -0.00066
Au1 -0.00249 0.01103 0.00815
Au2 0.00155 -0.00246 -0.00127
Au3 -0.00417 -0.00014 -0.00070
Au4 -0.00136 0.00239 0.00241
Au5 -0.01579 -0.03233 -0.03055
Au6 -0.00087 -0.00600 0.00107
Au7 -0.00270 0.00081 0.00183
Au8 -0.00036 -0.00284 -0.00053
Au9 0.00062 0.00081 -0.00456

V8 moved by 0.00685 0.01334 0.00000
O1 0.00023 0.00611 0.00056
O2 0.00684 -0.00334 0.00279
O3 -0.00547 -0.00282 -0.00174
O4 -0.00164 -0.00091 0.00173
O5 -0.00328 0.00011 0.00007
O6 0.00231 -0.00324 0.00227
O7 0.00264 -0.00154 0.00025
O8 -0.01386 0.00132 -0.00338
O9 -0.00375 -0.00203 0.00241
O10 -0.00099 -0.00676 -0.00889
O11 -0.00171 -0.00313 -0.00160
O12 -0.00328 -0.00751 -0.00632
O13 0.00185 0.00239 0.00201
O14 -0.00038 0.00006 0.00100
O15 -0.00061 0.00248 0.00650
O16 0.00226 0.00350 -0.00349
O17 0.00953 -0.00550 -0.00270
O18 -0.00130 0.00096 -0.00120
O19 -0.02083 0.09621 -0.02445
O20 0.00045 -0.00611 -0.00254
O21 -0.00632 -0.00978 0.00734
O22 0.00173 0.00452 0.00322
O23 0.29011 0.16072 0.09357
O24 -0.00298 -0.00064 0.00066
O25 -0.00454 0.01258 0.01944
O26 -0.00629 -0.00096 -0.00069
O27 -0.00360 0.00635 0.00358
O28 0.00088 -0.00327 0.00083
O29 -0.01458 0.00184 0.00647
O30 0.00068 0.00224 -0.00272
O31 0.00897 -0.01483 0.01521
O32 0.01125 -0.00184 -0.00160
O33 0.06881 0.04870 -0.08854
O34 -0.00310 -0.01796 -0.00852
O35 0.00537 0.00047 0.00205
O36 -0.04371 0.18376 0.13225
K1 -0.00134 -0.00031 -0.00115
V1 -0.00975 -0.00038 -0.00996
V2 0.01198 -0.01001 -0.00491
V3 0.00361 0.00784 0.00824
V4 0.00471 0.00750 -0.00547
V5 -0.00401 -0.00347 -0.00045
V6 -0.00364 0.00448 0.00341
V7 -0.02650 0.02005 -0.03234
V8 -0.31413 -0.60345 -0.08836
V9 0.00809 -0.01842 -0.01868
V10 -0.00131 -0.00037 -0.00542
V11 0.04151 0.06877 -0.04337
V12 0.00139 0.01614 -0.00119
Ag1 0.00124 -0.00031 0.00043
Ag2 -0.00355 0.00236 -0.00011
Au1 -0.00427 0.02333 0.01686
Au2 0.00023 0.00309 0.00245
Au3 0.00293 0.00105 0.00110
Au4 -0.00047 0.00285 0.00203
Au5 0.01638 0.03292 0.02677
Au6 0.00401 0.00995 0.00140
Au7 -0.00005 -0.00157 -0.00101
Au8 -0.00142 -0.00340 0.00168
Au9 0.00270 -0.00083 0.00225

V8 moved by -0.00685 -0.01334 0.00000
O1 0.00211 -0.00461 -0.00052
O2 -0.00721 0.00411 -0.00081
O3 -0.00595 0.00296 0.00184
O4 -0.00203 0.00069 -0.00186
O5 -0.00499 0.00033 0.00182
O6 -0.00383 0.00675 -0.00495
O7 0.00177 0.00096 -0.00019
O8 0.01618 -0.00158 0.00281
O9 -0.00059 0.00119 -0.00132
O10 0.00019 -0.00542 -0.00411
O11 0.00342 0.00138 0.00024
O12 -0.00085 0.00007 -0.00074
O13 0.00216 0.00160 0.00219
O14 -0.00273 -0.00179 -0.00110
O15 -0.00210 0.01334 0.01110
O16 -0.00342 -0.00249 0.00346
O17 -0.00867 0.00441 0.00176
O18 0.00079 -0.00139 0.00100
O19 0.02101 -0.09517 0.02303
O20 -0.00051 0.00838 0.00528
O21 0.00667 0.01070 -0.00965
O22 -0.00246 -0.00833 -0.01022
O23 -0.29035 -0.15828 -0.09728
O24 -0.00260 -0.00142 -0.00154
O25 0.00317 0.01253 0.00350
O26 -0.00833 -0.00539 -0.00277
O27 0.00436 -0.00623 -0.00316
O28 0.00519 0.00337 -0.00600
O29 0.00938 -0.00268 -0.00594
O30 0.00622 -0.00829 0.00358
O31 -0.01025 0.01410 -0.01460
O32 0.00503 -0.00046 -0.00106
O33 -0.06734 -0.04797 0.08586
O34 0.00410 0.01263 0.00265
O35 0.00145 0.00011 0.00105
O36 0.04670 -0.20290 -0.14693
K1 -0.00258 -0.00100 0.00067
V1 0.00786 -0.00401 0.00704
V2 -0.01462 0.01550 0.00297
V3 0.00274 0.00399 0.00640
V4 -0.00508 -0.00258 0.00680
V5 0.00112 0.00142 -0.00351
V6 0.01527 -0.00632 -0.00289
V7 0.02404 -0.01642 0.03883
V8 0.31308 0.61843 0.10871
V9 -0.00115 -0.00286 0.00375
V10 0.00033 -0.01281 -0.01002
V11 -0.04380 -0.06452 0.04673
V12 0.01168 -0.00861 0.00682
Ag1 0.00036 0.00373 -0.00350
Ag2 -0.00278 0.00422 0.00075
Au1 0.00359 -0.02438 -0.01475
Au2 -0.00033 -0.00290 -0.00171
Au3 -0.00379 -0.00103 -0.00195
Au4 -0.00018 -0.00484 -0.00087
Au5 -0.01786 -0.03215 -0.02619
Au6 -0.00236 -0.00918 -0.00016
Au7 -0.00260 0.00137 0.00188
Au8 0.00005 -0.00260 -0.00004
Au9 0.00133 0.00231 -0.00219

V8 moved by 0.00007 0.00543 0.01398
O1 -0.00132 0.00842 0.00375
O2 0.00568 -0.00003 0.00821
O3 -0.00536 -0.00109 -0.00307
O4 -0.00239 -0.00449 0.00771
O5 -0.00162 -0.00044 -0.00186
O6 0.00350 -0.00199 0.00331
O7 -0.00063 0.00393 -0.00503
O8 -0.01283 -0.00050 0.00302
O9 0.00054 0.00302 -0.00541
O10 -0.00100 -0.00862 -0.01113
O11 0.00030 -0.00125 -0.00193
O12 -0.00370 -0.00471 -0.00401
O13 0.00153 -0.00084 -0.00281
O14 -0.00462 -0.00209 -0.00271
O15 -0.00069 -0.00037 0.00123
O16 0.00292 0.00411 -0.00601
O17 -0.00475 0.00183 0.00044
O18 -0.00566 0.00510 -0.00769
O19 0.02781 -0.02059 0.05573
O20 0.00166 0.00047 -0.00243
O21 0.00377 0.00684 -0.00800
O22 -0.00197 -0.00382 -0.00835
O23 0.16985 0.10613 0.10021
O24 -0.00229 -0.00264 -0.00397
O25 -0.00191 0.01697 0.01891
O26 0.00179 0.00168 -0.00442
O27 -0.00145 0.00627 0.00903
O28 0.00303 -0.00062 -0.00394
O29 0.00929 -0.00427 -0.00527
O30 0.00739 -0.00332 0.00205
O31 -0.01131 0.01162 -0.01387
O32 0.01263 -0.00247 -0.00415
O33 -0.05152 -0.00173 0.13318
O34 0.00222 0.00816 0.00728
O35 0.00062 -0.00065 -0.00031
O36 -0.12004 0.28120 0.26628
K1 -0.00212 -0.00016 0.00318
V1 -0.00885 -0.00569 -0.02042
V2 0.00356 -0.00434 -0.01829
V3 0.00169 0.00455 0.01701
V4 -0.00109 -0.00049 0.00991
V5 0.00167 -0.00304 0.00971
V6 -0.00269 0.00036 0.00396
V7 0.01832 -0.01635 0.03216
V8 -0.01044 -0.35654 -0.65267
V9 -0.00781 -0.02120 -0.00975
V10 -0.00079 -0.00125 0.00576
V11 -0.03591 -0.05163 0.03103
V12 0.01437 -0.00464 0.01175
Ag1 0.00156 0.00204 0.00564
Ag2 -0.00257 0.00417 0.00293
Au1 -0.00569 0.03406 0.02902
Au2 0.00106 0.00179 0.00105
Au3 0.00204 0.00182 -0.00106
Au4 -0.00004 -0.00068 -0.00190
Au5 0.01180 0.01636 0.02019
Au6 0.00165 0.00125 -0.00324
Au7 -0.00170 0.00123 0.00253
Au8 -0.00114 -0.00210 0.00308
Au9 0.00364 0.00125 0.00443

V8 moved by -0.00007 -0.00543 -0.01398
O1 0.00369 -0.00690 -0.00374
O2 -0.00611 0.00084 -0.00619
O3 -0.00606 0.00120 0.00314
O4 -0.00123 0.00429 -0.00779
O5 -0.00662 0.00087 0.00372
O6 -0.00501 0.00548 -0.00599
O7 0.00504 -0.00451 0.00507
O8 0.01523 0.00026 -0.00344
O9 -0.00487 -0.00383 0.00648
O10 0.00019 -0.00357 -0.00191
O11 0.00142 -0.00049 0.00058
O12 -0.00043 -0.00272 -0.00306
O13 0.00246 0.00481 0.00697
O14 0.00151 0.00036 0.00262
O15 -0.00208 0.01608 0.01634
O16 -0.00404 -0.00303 0.00593
O17 0.00559 -0.00290 -0.00134
O18 0.00513 -0.00551 0.00747
O19 -0.02901 0.02291 -0.05827
O20 -0.00170 0.00181 0.00511
O21 -0.00339 -0.00590 0.00569
O22 0.00120 0.00008 0.00135
O23 -0.15747 -0.09840 -0.09568
O24 -0.00330 0.00059 0.00310
O25 0.00038 0.00818 0.00429
O26 -0.01612 -0.00788 0.00091
O27 0.00212 -0.00612 -0.00859
O28 0.00303 0.00072 -0.00122
O29 -0.01449 0.00339 0.00576
O30 -0.00041 -0.00274 -0.00114
O31 0.01000 -0.01235 0.01442
O32 0.00368 0.00017 0.00147
O33 0.05387 0.00472 -0.13483
O34 -0.00123 -0.01360 -0.01326
O35 0.00620 0.00124 0.00340
O36 0.11676 -0.28239 -0.27131
K1 -0.00181 -0.00115 -0.00364
V1 0.00697 0.00132 0.01744
V2 -0.00630 0.00974 0.01621
V3 0.00463 0.00729 -0.00231
V4 0.00069 0.00541 -0.00858
V5 -0.00457 0.00098 -0.01362
V6 0.01419 -0.00218 -0.00336
V7 -0.02077 0.01973 -0.02587
V8 0.00309 0.34369 0.65437
V9 0.01453 -0.00041 -0.00551
V10 -0.00018 -0.01185 -0.02109
V11 0.03370 0.05625 -0.02731
V12 -0.00128 0.01216 -0.00609
Ag1 0.00005 0.00139 -0.00859
Ag2 -0.00375 0.00241 -0.00228
Au1 0.00533 -0.03445 -0.02675
Au2 -0.00115 -0.00160 -0.00034
Au3 -0.00287 -0.00179 0.00026
Au4 -0.00060 -0.00133 0.00304
Au5 -0.01306 -0.01528 -0.01904
Au6 0.00002 -0.00040 0.00448
Au7 -0.00096 -0.00141 -0.00164
Au8 -0.00023 -0.00390 -0.00145
Au9 0.00037 0.00024 -0.00439

V9 moved by 0.01500 0.00001 0.00000
O1 0.00161 -0.00009 -0.00067
O2 0.00167 0.00016 0.00108
O3 -0.00649 -0.00063 -0.00157
O4 0.00521 0.00850 -0.00965
O5 0.00084 -0.00687 -0.00460
O6 -0.00214 0.00327 -0.00327
O7 0.00122 0.00214 0.00014
O8 -0.00763 0.00411 0.00232
O9 0.00084 0.00220 -0.00079
O10 -0.00090 -0.00920 -0.00897
O11 0.00286 0.00591 -0.00163
O12 -0.00175 -0.00376 -0.00368
O13 0.00357 0.00209 0.00245
O14 -0.00017 -0.00045 -0.00003
O15 -0.00212 -0.00175 0.00313
O16 -0.00139 -0.00054 0.00081
O17 -0.02005 -0.00427 -0.00411
O18 0.00709 -0.00918 0.00848
O19 -0.00791 0.00271 -0.00172
O20 -0.00040 0.00134 0.00144
O21 -0.00859 0.00006 0.00171
O22 -0.00920 0.00009 -0.00185
O23 0.01092 0.00440 0.00559
O24 -0.00622 0.00572 -0.00165
O25 0.06910 -0.04597 -0.04510
O26 0.46114 0.11763 0.17230
O27 -0.00051 -0.00421 -0.00772
O28 0.08445 0.02235 -0.07798
O29 -0.00445 0.00020 0.00014
O30 0.07411 -0.07579 0.01865
O31 0.00083 -0.00161 0.00129
O32 0.00068 0.00010 0.00194
O33 -0.00355 -0.00302 0.00476
O34 -0.00111 -0.00188 -0.00251
O35 0.00435 0.00091 0.00227
O36 0.00161 -0.01429 -0.00447
K1 -0.00643 -0.00264 0.00909
V1 -0.00488 -0.00492 0.00510
V2 0.02331 -0.02288 0.04166
V3 -0.00342 0.00986 0.01204
V4 0.00836 -0.01275 0.00218
V5 -0.00562 0.00482 -0.00376
V6 0.00785 -0.00002 0.00242
V7 0.03311 -0.00303 -0.00264
V8 -0.00322 0.00801 -0.00677
V9 -0.75113 -0.03439 -0.08102
V10 0.02122 0.03902 -0.02995
V11 0.00058 0.00289 0.00013
V12 0.00358 0.00417 0.00398
Ag1 0.02013 0.01828 0.00710
Ag2 0.00292 -0.00304 -0.00600
Au1 0.00053 0.00353 0.00227
Au2 -0.00006 -0.00338 -0.00168
Au3 -0.00052 0.00068 0.00059
Au4 -0.00134 0.00233 0.00333
Au5 -0.00115 -0.00007 -0.00073
Au6 0.00779 -0.00472 -0.00448
Au7 -0.00129 0.00002 0.00083
Au8 0.00023 -0.00343 -0.00037
Au9 0.00192 0.00126 0.00016

V9 moved by -0.01500 -0.00001 0.00000
O1 0.00074 0.00161 0.00068
O2 -0.00210 0.00073 0.00094
O3 -0.00494 0.00069 0.00158
O4 -0.00873 -0.00858 0.00941
O5 -0.00904 0.00725 0.00643
O6 0.00062 0.00023 0.00058
O7 0.00312 -0.00261 -0.00016
O8 0.01013 -0.00434 -0.00268
O9 -0.00515 -0.00299 0.00181
O10 0.00007 -0.00303 -0.00413
O11 -0.00096 -0.00752 0.00036
O12 -0.00239 -0.00374 -0.00346
O13 0.00044 0.00182 0.00167
O14 -0.00295 -0.00128 -0.00008
O15 -0.00063 0.01735 0.01425
O16 0.00032 0.00165 -0.00095
O17 0.02107 0.00355 0.00352
O18 -0.00754 0.00871 -0.00865
O19 0.00565 0.00039 -0.00175
O20 0.00040 0.00093 0.00125
O21 0.00915 0.00132 -0.00435
O22 0.00828 -0.00410 -0.00531
O23 0.00913 0.00498 -0.00092
O24 0.00059 -0.00765 0.00073
O25 -0.07063 0.06975 0.06712
O26 -0.44443 -0.11202 -0.15888
O27 0.00115 0.00418 0.00798
O28 -0.07997 -0.02396 0.07778
O29 -0.00092 -0.00098 0.00044
O30 -0.06845 0.07412 -0.01906
O31 -0.00203 0.00079 -0.00061
O32 0.01549 -0.00235 -0.00464
O33 0.00111 0.00126 -0.00006
O34 0.00206 -0.00384 -0.00382
O35 0.00248 -0.00033 0.00081
O36 0.00655 -0.00980 -0.01645
K1 0.00245 0.00133 -0.00944
V1 0.00292 0.00051 -0.00796
V2 -0.02588 0.02846 -0.04347
V3 0.00974 0.00201 0.00279
V4 -0.00891 0.01723 -0.00060
V5 0.00267 -0.00683 -0.00004
V6 0.00357 -0.00173 -0.00173
V7 -0.03521 0.00623 0.00987
V8 -0.01756 0.00501 0.01846
V9 0.72902 -0.00127 0.04547
V10 -0.02203 -0.05210 0.01467
V11 -0.00269 0.00195 0.00371
V12 0.00947 0.00347 0.00176
Ag1 -0.01839 -0.01461 -0.01000
Ag2 -0.00918 0.00968 0.00666
Au1 -0.00116 -0.00445 -0.00002
Au2 -0.00002 0.00354 0.00231
Au3 -0.00030 -0.00064 -0.00138
Au4 0.00081 -0.00446 -0.00232
Au5 -0.00023 0.00095 0.00163
Au6 -0.00595 0.00608 0.00628
Au7 -0.00136 -0.00023 0.00004
Au8 -0.00159 -0.00256 0.00205
Au9 0.00211 0.00024 -0.00009

V9 moved by 0.00685 0.01334 0.00000
O1 0.00074 0.00145 0.00144
O2 -0.00276 -0.00210 -0.00005
O3 -0.00620 0.00004 -0.00056
O4 -0.01104 -0.01215 0.01152
O5 -0.00130 -0.00572 -0.00344
O6 0.00054 0.00002 0.00068
O7 0.00429 -0.00519 0.00125
O8 0.01245 -0.00592 -0.00293
O9 -0.00038 0.00122 -0.00162
O10 -0.00093 -0.00888 -0.00836
O11 0.01025 -0.00575 0.00182
O12 -0.00211 -0.00329 -0.00319
O13 0.00297 0.00095 0.00173
O14 -0.00025 -0.00074 0.00068
O15 -0.00371 -0.00296 0.00380
O16 -0.00163 -0.00110 0.00136
O17 -0.02064 0.00159 -0.00327
O18 0.00765 -0.01087 0.01034
O19 -0.00519 0.00520 -0.00347
O20 0.00042 0.00110 0.00093
O21 -0.00224 0.00231 -0.00083
O22 -0.00438 0.00492 0.00034
O23 0.01337 0.00828 0.00313
O24 -0.00522 0.00388 -0.00034
O25 -0.02470 0.20136 0.17779
O26 0.31469 0.13697 0.13807
O27 0.00206 0.00770 0.00821
O28 0.07062 0.05507 -0.08397
O29 -0.00040 -0.00092 0.00051
O30 -0.01295 0.11121 -0.00520
O31 -0.00109 0.00035 -0.00045
O32 -0.00078 -0.00026 0.00274
O33 -0.00341 -0.00382 0.00572
O34 -0.00003 -0.00588 -0.00471
O35 0.00464 0.00102 0.00252
O36 -0.00112 -0.01107 -0.00285
K1 -0.00523 -0.00488 0.00531
V1 0.00519 0.00359 -0.01031
V2 -0.03097 0.02607 -0.04478
V3 -0.00194 0.01220 0.01192
V4 -0.00619 -0.00172 -0.00271
V5 -0.00592 0.00753 -0.00500
V6 0.00573 0.00072 -0.00085
V7 0.02035 -0.01297 -0.00301
V8 -0.00669 -0.00084 -0.00666
V9 -0.35558 -0.58678 -0.19729
V10 0.03095 0.04640 -0.03998
V11 -0.00135 0.00692 0.00291
V12 0.00440 0.00166 0.00317
Ag1 0.01687 0.01440 0.00537
Ag2 -0.00559 -0.00013 0.00509
Au1 0.00234 0.00642 0.00371
Au2 -0.00016 0.00511 0.00211
Au3 -0.00010 -0.00088 -0.00050
Au4 0.00131 0.00226 0.00372
Au5 -0.00139 -0.00025 0.00061
Au6 0.00126 0.02047 0.01815
Au7 -0.00149 -0.00003 0.00021
Au8 -0.00019 -0.00402 -0.00019
Au9 0.00221 0.00074 -0.00029

V9 moved by -0.00685 -0.01334 0.00000
O1 0.00161 0.00008 -0.00143
O2 0.00237 0.00298 0.00207
O3 -0.00523 0.00005 0.00061
O4 0.00758 0.01215 -0.01181
O5 -0.00694 0.00612 0.00527
O6 -0.00206 0.00348 -0.00336
O7 0.00006 0.00469 -0.00127
O8 -0.01005 0.00578 0.00256
O9 -0.00392 -0.00201 0.00266
O10 0.00011 -0.00335 -0.00472
O11 -0.00866 0.00415 -0.00321
O12 -0.00203 -0.00420 -0.00395
O13 0.00103 0.00299 0.00240
O14 -0.00285 -0.00098 -0.00078
O15 0.00103 0.01855 0.01339
O16 0.00054 0.00219 -0.00147
O17 0.02174 -0.00254 0.00257
O18 -0.00808 0.01038 -0.01050
O19 0.00291 -0.00200 -0.00017
O20 -0.00044 0.00119 0.00179
O21 0.00286 -0.00106 -0.00174
O22 0.00352 -0.00902 -0.00759
O23 0.00660 0.00103 0.00151
O24 -0.00036 -0.00597 -0.00060
O25 0.02699 -0.18134 -0.16323
O26 -0.31247 -0.14105 -0.13233
O27 -0.00141 -0.00778 -0.00797
O28 -0.06818 -0.05687 0.08511
O29 -0.00500 0.00016 0.00007
O30 0.01622 -0.11251 0.00419
O31 -0.00008 -0.00121 0.00117
O32 0.01693 -0.00202 -0.00542
O33 0.00100 0.00209 -0.00104
O34 0.00104 0.00023 -0.00156
O35 0.00220 -0.00043 0.00058
O36 0.00922 -0.01299 -0.01805
K1 0.00127 0.00355 -0.00576
V1 -0.00718 -0.00802 0.00748
V2 0.02843 -0.02075 0.04334
V3 0.00825 -0.00033 0.00291
V4 0.00575 0.00657 0.00427
V5 0.00297 -0.00953 0.00116
V6 0.00574 -0.00249 0.00150
V7 -0.02256 0.01632 0.01045
V8 -0.01395 0.01370 0.01851
V9 0.34885 0.56515 0.17637
V10 -0.03190 -0.05912 0.02507
V11 -0.00077 -0.00217 0.00083
V12 0.00862 0.00599 0.00254
Ag1 -0.01513 -0.01091 -0.00831
Ag2 -0.00060 0.00666 -0.00450
Au1 -0.00296 -0.00734 -0.00148
Au2 0.00010 -0.00503 -0.00150
Au3 -0.00074 0.00093 -0.00030
Au4 -0.00193 -0.00435 -0.00271
Au5 0.00002 0.00111 0.00029
Au6 0.00044 -0.01951 -0.01676
Au7 -0.00115 -0.00018 0.00065
Au8 -0.00117 -0.00198 0.00184
Au9 0.00182 0.00076 0.00036

V9 moved by 0.00007 0.00543 0.01398
O1 0.00150 -0.00053 -0.00256
O2 -0.00254 -0.00093 -0.00061
O3 -0.00626 -0.00291 -0.00418
O4 -0.00199 0.00032 -0.00141
O5 -0.00061 -0.00450 -0.00324
O6 -0.00233 0.00365 -0.00530
O7 0.00486 -0.00311 0.00218
O8 0.00082 -0.00030 -0.00001
O9 0.00031 0.00010 -0.00593
O10 -0.00047 -0.00786 -0.01046
O11 0.00522 0.00046 0.00651
O12 -0.00246 -0.00585 -0.00697
O13 0.00187 0.00285 0.00393
O14 -0.00404 -0.00201 -0.00201
O15 -0.00080 0.01805 0.02047
O16 0.00232 0.00451 -0.00479
O17 -0.01889 0.00013 0.00486
O18 -0.01107 0.01153 -0.01230
O19 0.00213 0.00080 0.00222
O20 0.00237 0.00040 -0.00131
O21 -0.00318 -0.00195 0.00582
O22 -0.00150 0.00492 0.00570
O23 0.01791 0.00942 -0.00225
O24 -0.00438 0.00617 0.00258
O25 -0.07823 0.29198 0.32306
O26 0.19542 0.09247 0.14608
O27 -0.00135 0.00362 -0.00026
O28 -0.03783 0.00285 0.12055
O29 0.00199 -0.00169 -0.00178
O30 0.01185 0.00698 0.04201
O31 -0.00515 0.00435 -0.00723
O32 0.01870 -0.00355 -0.00612
O33 -0.00101 -0.00110 0.00168
O34 0.00031 -0.00815 -0.00965
O35 0.00114 -0.00058 -0.00051
O36 0.00287 -0.00773 -0.00510
K1 0.00283 -0.00128 0.01627
V1 0.00059 -0.00134 0.00365
V2 0.00612 -0.00864 0.00360
V3 -0.00263 0.01129 0.01265
V4 -0.00443 -0.00404 -0.01064
V5 0.00530 -0.00966 0.00512
V6 0.00235 -0.00118 0.00841
V7 0.01027 -0.00683 -0.01695
V8 -0.02052 -0.00295 0.00366
V9 -0.07070 -0.39325 -0.70261
V10 -0.02712 -0.06040 0.01100
V11 -0.00161 0.00679 0.01383
V12 0.00944 0.00255 0.01296
Ag1 0.01213 0.01065 0.00214
Ag2 -0.00807 0.00946 -0.00030
Au1 0.00028 0.00010 -0.00208
Au2 -0.00042 0.00218 -0.00280
Au3 0.00089 0.00044 0.00340
Au4 0.00292 0.00147 0.00248
Au5 -0.00082 0.00163 0.00421
Au6 -0.00352 0.03023 0.03100
Au7 -0.00185 0.00097 0.00173
Au8 -0.00105 -0.00211 0.00318
Au9 0.00210 0.00109 0.00247

V9 moved by -0.00007 -0.00543 -0.01398
O1 0.00086 0.00203 0.00256
O2 0.00212 0.00181 0.00260
O3 -0.00518 0.00300 0.00422
O4 -0.00143 -0.00026 0.00102
O5 -0.00763 0.00487 0.00507
O6 0.00078 -0.00012 0.00258
O7 -0.00048 0.00256 -0.00213
O8 0.00156 0.00015 -0.00038
O9 -0.00463 -0.00094 0.00696
O10 -0.00034 -0.00435 -0.00258
O11 -0.00347 -0.00215 -0.00788
O12 -0.00168 -0.00162 -0.00015
O13 0.00214 0.00106 0.00019
O14 0.00094 0.00028 0.00193
O15 -0.00189 -0.00242 -0.00322
O16 -0.00344 -0.00345 0.00472
O17 0.01991 -0.00108 -0.00573
O18 0.01070 -0.01207 0.01224
O19 -0.00449 0.00243 -0.00595
O20 -0.00243 0.00190 0.00406
O21 0.00380 0.00318 -0.00844
O22 0.00071 -0.00901 -0.01294
O23 0.00169 -0.00030 0.00702
O24 -0.00122 -0.00826 -0.00346
O25 0.08477 -0.29250 -0.32266
O26 -0.20038 -0.09788 -0.14862
O27 0.00210 -0.00388 0.00048
O28 0.03949 -0.00682 -0.11968
O29 -0.00738 0.00091 0.00236
O30 -0.00561 -0.01293 -0.04229
O31 0.00398 -0.00520 0.00793
O32 -0.00259 0.00133 0.00353
O33 -0.00142 -0.00066 0.00301
O34 0.00074 0.00243 0.00328
O35 0.00570 0.00117 0.00360
O36 0.00543 -0.01642 -0.01609
K1 -0.00664 -0.00009 -0.01642
V1 -0.00259 -0.00314 -0.00640
V2 -0.00840 0.01410 -0.00428
V3 0.00895 0.00064 0.00208
V4 0.00391 0.00892 0.01217
V5 -0.00828 0.00772 -0.00902
V6 0.00917 -0.00060 -0.00776
V7 -0.01243 0.01023 0.02451
V8 0.00014 0.01623 0.00853
V9 0.06448 0.40160 0.70366
V10 0.02619 0.04737 -0.02624
V11 -0.00053 -0.00206 -0.01012
V12 0.00357 0.00508 -0.00724
Ag1 -0.01063 -0.00734 -0.00525
Ag2 0.00192 -0.00291 0.00079
Au1 -0.00091 -0.00105 0.00430
Au2 0.00035 -0.00203 0.00345
Au3 -0.00175 -0.00042 -0.00426
Au4 -0.00353 -0.00357 -0.00142
Au5 -0.00055 -0.00081 -0.00333
Au6 0.00500 -0.02999 -0.03001
Au7 -0.00080 -0.00117 -0.00088
Au8 -0.00031 -0.00390 -0.00156
Au9 0.00192 0.00041 -0.00242

V10 moved by 0.01500 0.00001 0.00000
O1 0.00035 0.00250 0.00303
O2 -0.00027 0.00023 0.00137
O3 -0.00838 0.00261 0.00217
O4 -0.00420 -0.00266 0.00313
O5 -0.00025 -0.00462 0.00042
O6 -0.00245 0.00311 -0.00270
O7 -0.00684 -0.00044 -0.00293
O8 0.00233 0.00088 0.00043
O9 -0.00075 0.00068 -0.00222
O10 -0.00360 -0.01337 -0.00444
O11 -0.02423 0.00268 0.00235
O12 -0.00141 0.00061 -0.00025
O13 -0.00010 0.01397 0.00896
O14 -0.01084 -0.00277 -0.00477
O15 0.04528 0.03878 0.04115
O16 0.00733 0.01417 -0.01205
O17 0.00146 0.00142 -0.00515
O18 0.08804 -0.01935 0.09306
O19 -0.00347 0.00351 -0.00458
O20 0.00227 0.00083 0.00162
O21 -0.00867 -0.00164 -0.00197
O22 -0.00329 0.00263 -0.00857
O23 0.00957 0.00424 0.00319
O24 -0.01063 -0.00472 -0.00407
O25 -0.00199 0.01649 0.01974
O26 -0.01450 -0.00721 -0.00379
O27 0.00069 0.00161 0.00191
O28 0.07481 0.07788 -0.02030
O29 -0.00168 -0.00114 -0.00053
O30 0.01001 -0.01210 0.01022
O31 0.00446 -0.00541 0.00462
O32 0.38221 -0.05524 -0.06963
O33 -0.00073 -0.00060 0.00206
O34 0.00085 -0.00244 -0.00206
O35 0.00992 0.01173 0.01143
O36 0.00298 -0.01159 -0.00997
K1 0.00464 0.00818 0.00685
V1 0.00205 -0.00369 -0.00507
V2 -0.00397 0.00532 -0.00918
V3 0.00900 0.01931 0.00787
V4 0.03972 0.01240 0.00989
V5 0.02836 -0.05390 0.02583
V6 0.00265 -0.01137 0.00286
V7 0.00861 -0.00345 0.01959
V8 -0.00934 0.00510 0.00631
V9 0.02491 0.01353 -0.04554
V10 -0.64281 -0.01129 -0.02821
V11 -0.00475 0.00339 -0.00134
V12 -0.01021 -0.00181 -0.00220
Ag1 0.00144 0.00114 -0.00157
Ag2 -0.00535 0.00133 0.00211
Au1 0.00332 0.00211 0.00431
Au2 -0.00078 -0.00371 -0.00325
Au3 -0.00036 -0.00045 -0.00100
Au4 -0.00067 -0.00051 0.00188
Au5 -0.00124 0.00072 -0.00056
Au6 0.00110 -0.00016 -0.00137
Au7 -0.00020 0.00057 0.00195
Au8 0.01714 -0.03911 -0.03735
Au9 0.00243 0.00116 -0.00366

V10 moved by -0.01500 -0.00001 0.00000
O1 0.00200 -0.00102 -0.00306
O2 -0.00023 0.00061 0.00058
O3 -0.00304 -0.00258 -0.00217
O4 0.00057 0.00249 -0.00329
O5 -0.00819 0.00514 0.00155
O6 0.00095 0.00037 0.00002
O7 0.01121 0.00018 0.00284
O8 0.00029 -0.00108 -0.00082
O9 -0.00358 -0.00151 0.00330
O10 0.00286 0.00134 -0.00867
O11 0.02548 -0.00410 -0.00341
O12 -0.00273 -0.00814 -0.00691
O13 0.00416 -0.01021 -0.00497
O14 0.00793 0.00112 0.00472
O15 -0.04783 -0.02244 -0.02286
O16 -0.00854 -0.01326 0.01211
O17 -0.00107 -0.00231 0.00439
O18 -0.08667 0.01666 -0.08717
O19 0.00123 -0.00035 0.00099
O20 -0.00234 0.00146 0.00110
O21 0.00920 0.00265 -0.00028
O22 0.00255 -0.00677 0.00145
O23 0.01028 0.00503 0.00142
O24 0.00530 0.00269 0.00322
O25 0.00053 0.00847 0.00321
O26 0.00018 0.00092 0.00043
O27 -0.00003 -0.00151 -0.00150
O28 -0.06837 -0.07345 0.01413
O29 -0.00371 0.00037 0.00112
O30 -0.00320 0.00618 -0.00948
O31 -0.00569 0.00460 -0.00397
O32 -0.39671 0.06153 0.07649
O33 -0.00158 -0.00102 0.00251
O34 0.00016 -0.00319 -0.00418
O35 -0.00303 -0.01115 -0.00835
O36 0.00541 -0.01259 -0.01126
K1 -0.00851 -0.00933 -0.00724
V1 -0.00389 -0.00063 0.00222
V2 0.00134 0.00014 0.00730
V3 -0.00254 -0.00787 0.00691
V4 -0.04039 -0.00782 -0.00865
V5 -0.03162 0.05215 -0.02967
V6 0.00884 0.00975 -0.00223
V7 -0.01049 0.00694 -0.01265
V8 -0.01142 0.00800 0.00584
V9 -0.01837 -0.03495 0.03076
V10 0.67168 -0.01450 -0.00402
V11 0.00260 0.00132 0.00517
V12 0.02347 0.00960 0.00802
Ag1 0.00010 0.00238 -0.00148
Ag2 -0.00091 0.00520 -0.00145
Au1 -0.00432 -0.00265 -0.00156
Au2 0.00060 0.00378 0.00383
Au3 -0.00049 0.00047 0.00018
Au4 0.00007 -0.00153 -0.00077
Au5 -0.00012 0.00016 0.00145
Au6 0.00056 0.00105 0.00268
Au7 -0.00246 -0.00080 -0.00110
Au8 -0.01911 0.03361 0.03953
Au9 0.00163 0.00039 0.00373

V10 moved by 0.00685 0.01334 0.00000
O1 0.00084 0.00116 0.00060
O2 -0.00131 0.00028 0.00037
O3 -0.00615 -0.00269 -0.00210
O4 -0.00485 -0.00391 0.00359
O5 -0.01019 -0.00680 0.00410
O6 -0.00070 0.00140 -0.00082
O7 -0.00375 0.00045 -0.00168
O8 0.00563 -0.00198 -0.00114
O9 -0.00447 -0.00557 -0.00002
O10 -0.00228 -0.00741 -0.00379
O11 0.00083 0.00513 -0.00063
O12 -0.00167 -0.00384 -0.00355
O13 0.00385 0.00066 0.00273
O14 0.00077 -0.00110 0.00126
O15 0.05161 0.26368 0.22374
O16 -0.00196 -0.00282 0.00340
O17 0.00288 0.00477 0.00085
O18 0.00977 0.04300 -0.01560
O19 0.00013 -0.00043 0.00068
O20 0.00006 0.00078 0.00207
O21 -0.00141 0.00389 -0.00310
O22 0.00048 0.00081 -0.00218
O23 0.00654 0.00269 0.00230
O24 -0.00528 0.00272 0.00066
O25 -0.00423 0.02578 0.02895
O26 -0.02521 -0.01295 -0.00566
O27 0.00103 0.00182 0.00270
O28 0.09765 0.21154 -0.03770
O29 -0.00331 -0.00014 0.00082
O30 0.01792 -0.02410 0.02094
O31 0.00057 -0.00156 0.00030
O32 0.10817 0.02463 -0.00676
O33 0.00037 0.00080 0.00093
O34 0.00081 -0.00227 -0.00209
O35 0.00626 0.00304 0.00609
O36 0.00559 -0.01791 -0.01512
K1 0.00842 0.00490 0.01109
V1 0.00173 -0.00123 -0.00456
V2 -0.01068 0.01211 -0.01564
V3 0.01845 0.01722 0.00162
V4 0.01119 -0.00528 0.00182
V5 -0.01501 0.01174 -0.01382
V6 0.00665 0.00346 -0.00029
V7 -0.00117 -0.00379 0.00341
V8 -0.01127 0.01279 0.00850
V9 0.05425 0.03271 -0.08981
V10 -0.30451 -0.62415 -0.12456
V11 -0.00169 0.00013 0.00038
V12 0.00252 0.00532 0.00344
Ag1 0.00134 0.00978 -0.00054
Ag2 -0.00865 0.01250 0.00262
Au1 0.00311 0.02230 0.02603
Au2 -0.00338 0.00041 0.00098
Au3 -0.00075 -0.00050 -0.00082
Au4 0.00042 -0.00267 0.00164
Au5 -0.00056 0.00050 0.00005
Au6 0.00092 -0.00114 -0.00172
Au7 -0.00117 -0.00054 0.00014
Au8 0.00223 -0.00980 -0.01299
Au9 0.00258 -0.00034 -0.00212

V10 moved by -0.00685 -0.01334 0.00000
O1 0.00150 0.00037 -0.00057
O2 0.00084 0.00057 0.00161
O3 -0.00530 0.00271 0.00208
O4 0.00118 0.00368 -0.00367
O5 0.00214 0.00735 -0.00236
O6 -0.00079 0.00205 -0.00181
O7 0.00821 -0.00105 0.00171
O8 -0.00299 0.00174 0.00073
O9 0.00023 0.00478 0.00095
O10 0.00147 -0.00485 -0.00935
O11 0.00093 -0.00672 -0.00073
O12 -0.00246 -0.00365 -0.00358
O13 0.00017 0.00311 0.00117
O14 -0.00368 -0.00062 -0.00128
O15 -0.05403 -0.25941 -0.22302
O16 0.00067 0.00370 -0.00329
O17 -0.00222 -0.00565 -0.00165
O18 -0.00925 -0.04324 0.01466
O19 -0.00244 0.00365 -0.00435
O20 -0.00013 0.00151 0.00066
O21 0.00193 -0.00271 0.00051
O22 -0.00128 -0.00481 -0.00511
O23 0.01330 0.00657 0.00233
O24 -0.00040 -0.00481 -0.00159
O25 0.00269 -0.00074 -0.00575
O26 0.01074 0.00666 0.00238
O27 -0.00035 -0.00168 -0.00225
O28 -0.08251 -0.19289 0.02531
O29 -0.00212 -0.00062 -0.00021
O30 -0.01093 0.01791 -0.01985
O31 -0.00172 0.00070 0.00043
O32 -0.09194 -0.02453 0.00332
O33 -0.00272 -0.00246 0.00368
O34 0.00020 -0.00335 -0.00413
O35 0.00073 -0.00234 -0.00289
O36 0.00262 -0.00631 -0.00596
K1 -0.01210 -0.00613 -0.01129
V1 -0.00357 -0.00311 0.00157
V2 0.00789 -0.00654 0.01350
V3 -0.01246 -0.00532 0.01335
V4 -0.01161 0.01021 -0.00026
V5 0.01172 -0.01269 0.00974
V6 0.00491 -0.00504 0.00088
V7 -0.00079 0.00705 0.00408
V8 -0.00938 0.00023 0.00356
V9 -0.04656 -0.05333 0.07309
V10 0.29225 0.59963 0.13679
V11 -0.00045 0.00456 0.00332
V12 0.01035 0.00232 0.00234
Ag1 0.00026 -0.00639 -0.00251
Ag2 0.00224 -0.00581 -0.00191
Au1 -0.00360 -0.02298 -0.02421
Au2 0.00325 -0.00025 -0.00030
Au3 -0.00010 0.00051 -0.00002
Au4 -0.00103 0.00060 -0.00054
Au5 -0.00080 0.00038 0.00083
Au6 0.00074 0.00205 0.00302
Au7 -0.00148 0.00031 0.00070
Au8 -0.00347 0.00324 0.01393
Au9 0.00146 0.00187 0.00218

V10 moved by 0.00007 0.00543 0.01398
O1 0.00139 -0.00161 -0.00370
O2 -0.00415 -0.00128 -0.00263
O3 -0.00364 -0.00257 -0.00264
O4 0.00019 0.00206 -0.00421
O5 -0.00809 -0.00023 0.00662
O6 -0.00463 0.00615 -0.00866
O7 0.00493 -0.00362 0.00691
O8 0.00434 -0.00118 -0.00190
O9 -0.00529 -0.00366 0.00320
O10 0.00179 -0.00140 -0.00407
O11 0.01642 -0.00012 0.00600
O12 -0.00235 -0.00600 -0.00779
O13 0.00105 0.01207 0.01476
O14 -0.01207 -0.00432 -0.00486
O15 0.04396 0.32000 0.34456
O16 0.00805 0.01210 -0.01211
O17 -0.01068 0.00646 -0.00606
O18 0.06412 -0.01063 0.16115
O19 -0.00216 0.00210 -0.00356
O20 0.00353 0.00033 -0.00077
O21 -0.00233 -0.00134 0.00372
O22 0.00139 0.00142 0.00345
O23 0.00477 0.00181 -0.00103
O24 -0.00145 0.00533 0.00862
O25 0.00054 0.01586 0.01114
O26 -0.00717 -0.00355 -0.00173
O27 0.00034 -0.00106 -0.00276
O28 -0.00264 0.00984 0.03836
O29 0.00008 -0.00126 -0.00202
O30 0.00357 -0.00315 -0.00014
O31 -0.00365 0.00180 -0.00542
O32 -0.11715 0.04784 0.07557
O33 0.00410 0.00487 -0.00503
O34 0.00063 -0.00489 -0.00691
O35 0.00097 -0.00046 -0.00086
O36 0.00771 -0.02001 -0.02002
K1 0.00607 0.00611 0.00013
V1 0.00382 -0.00279 0.00800
V2 -0.00400 0.00382 0.00440
V3 0.00661 0.00281 -0.00588
V4 -0.00966 -0.00457 -0.01899
V5 0.03133 -0.05124 0.01630
V6 -0.00091 -0.00725 0.01120
V7 0.01258 -0.00568 -0.00165
V8 -0.01194 0.01225 0.01926
V9 -0.00099 -0.02102 -0.00538
V10 -0.01320 -0.36899 -0.68556
V11 -0.00420 0.00022 0.01249
V12 0.01449 0.00763 0.00822
Ag1 -0.00100 0.00626 -0.00622
Ag2 -0.00216 0.00376 -0.00414
Au1 0.00192 0.02883 0.03555
Au2 -0.00441 0.00236 0.00245
Au3 -0.00053 -0.00017 0.00220
Au4 0.00053 0.00005 0.00644
Au5 -0.00002 0.00125 0.00253
Au6 -0.00022 0.00099 0.00420
Au7 -0.00128 0.00059 0.00247
Au8 -0.01013 0.00644 0.01312
Au9 0.00087 0.00065 0.00372

V10 moved by -0.00007 -0.00543 -0.01398
O1 0.00095 0.00315 0.00372
O2 0.00374 0.00216 0.00465
O3 -0.00772 0.00257 0.00261
O4 -0.00380 -0.00221 0.00405
O5 -0.00017 0.00069 -0.00476
O6 0.00314 -0.00269 0.00602
O7 -0.00059 0.00308 -0.00694
O8 -0.00176 0.00096 0.00149
O9 0.00093 0.00282 -0.00205
O10 -0.00260 -0.01083 -0.00894
O11 -0.01503 -0.00164 -0.00740
O12 -0.00179 -0.00148 0.00068
O13 0.00289 -0.00826 -0.01087
O14 0.00913 0.00266 0.00487
O15 -0.05069 -0.33313 -0.35162
O16 -0.00926 -0.01116 0.01217
O17 0.01160 -0.00770 0.00540
O18 -0.05900 0.00497 -0.15424
O19 -0.00009 0.00107 -0.00006
O20 -0.00356 0.00194 0.00348
O21 0.00291 0.00257 -0.00635
O22 -0.00223 -0.00554 -0.01079
O23 0.01510 0.00747 0.00565
O24 -0.00419 -0.00745 -0.00957
O25 -0.00208 0.00889 0.01177
O26 -0.00705 -0.00262 -0.00167
O27 0.00032 0.00114 0.00316
O28 0.00932 -0.00987 -0.04458
O29 -0.00547 0.00049 0.00262
O30 0.00316 -0.00265 0.00077
O31 0.00247 -0.00267 0.00613
O32 0.12985 -0.05115 -0.07913
O33 -0.00645 -0.00654 0.00963
O34 0.00038 -0.00072 0.00068
O35 0.00587 0.00107 0.00402
O36 0.00047 -0.00415 -0.00115
K1 -0.00992 -0.00734 -0.00067
V1 -0.00575 -0.00160 -0.01092
V2 0.00139 0.00157 -0.00619
V3 -0.00024 0.00911 0.02061
V4 0.00941 0.00956 0.02075
V5 -0.03426 0.04930 -0.02008
V6 0.01239 0.00564 -0.01057
V7 -0.01486 0.00913 0.00925
V8 -0.00874 0.00073 -0.00724
V9 0.00739 -0.00045 -0.00852
V10 0.01372 0.39256 0.68942
V11 0.00205 0.00451 -0.00870
V12 -0.00139 0.00010 -0.00256
Ag1 0.00259 -0.00283 0.00320
Ag2 -0.00406 0.00271 0.00478
Au1 -0.00253 -0.03034 -0.03385
Au2 0.00433 -0.00226 -0.00181
Au3 -0.00031 0.00020 -0.00303
Au4 -0.00116 -0.00216 -0.00541
Au5 -0.00133 -0.00037 -0.00163
Au6 0.00190 -0.00013 -0.00294
Au7 -0.00138 -0.00083 -0.00167
Au8 0.00893 -0.01288 -0.01199
Au9 0.00314 0.00084 -0.00366

V11 moved by 0.01500 0.00001 0.00000
O1 -0.00565 -0.00077 -0.00167
O2 -0.01470 0.00221 0.00325
O3 -0.00946 -0.00606 0.00279
O4 -0.00778 -0.00169 -0.00079
O5 -0.00261 0.00020 0.00102
O6 -0.01009 0.00181 -0.00631
O7 0.00113 0.00089 -0.00030
O8 0.00352 0.00049 -0.00343
O9 0.00402 0.00882 -0.01070
O10 -0.00057 -0.00369 -0.00403
O11 0.00048 -0.00129 -0.00028
O12 -0.00310 0.00868 0.00230
O13 0.00200 0.00646 0.00640
O14 0.00426 0.01037 0.00914
O15 -0.00095 0.00873 0.00992
O16 -0.00052 0.00109 -0.00111
O17 0.00214 -0.00025 -0.00039
O18 0.00431 -0.00538 0.00440
O19 0.00728 -0.00741 0.01106
O20 0.00235 -0.00498 0.00358
O21 -0.00171 -0.00208 0.00142
O22 0.00011 -0.00036 -0.00216
O23 -0.00023 -0.00242 -0.00190
O24 -0.00354 -0.00037 0.00232
O25 -0.00195 0.01242 0.01208
O26 -0.00835 -0.00379 -0.00144
O27 -0.00235 0.00082 -0.00700
O28 0.00331 -0.00011 -0.00252
O29 0.39419 -0.07822 -0.07017
O30 0.00112 -0.00083 -0.00236
O31 0.07314 -0.01024 0.07101
O32 0.00908 -0.00201 -0.00197
O33 0.07713 0.07735 -0.01836
O34 0.05414 0.03571 0.03420
O35 -0.00605 -0.00163 -0.00205
O36 0.00080 -0.00692 -0.00083
K1 -0.00572 0.00160 -0.00242
V1 0.03018 0.00247 0.00528
V2 0.00455 0.00163 0.01308
V3 -0.00060 -0.00229 0.00769
V4 0.00233 0.00207 -0.00325
V5 -0.01591 -0.00498 -0.00956
V6 0.01530 0.01315 -0.00168
V7 -0.00534 0.00501 -0.00489
V8 0.02228 0.03782 -0.04387
V9 0.00513 -0.01190 -0.00777
V10 -0.00416 -0.00538 -0.01154
V11 -0.67087 0.01113 0.01884
V12 0.03645 -0.04719 0.03075
Ag1 0.00041 0.00153 -0.00254
Ag2 -0.00273 0.00239 0.00075
Au1 -0.00027 -0.00176 -0.00056
Au2 -0.00028 0.00065 0.00107
Au3 0.00113 -0.00479 0.00013
Au4 -0.00152 -0.00363 -0.00118
Au5 0.00032 0.00442 0.00260
Au6 0.00451 0.00374 0.00373
Au7 0.01482 -0.04003 -0.03205
Au8 0.00065 -0.00201 0.00166
Au9 0.00445 0.00078 0.00063

V11 moved by -0.01500 -0.00001 0.00000
O1 0.00789 0.00229 0.00166
O2 0.01444 -0.00153 -0.00145
O3 -0.00203 0.00600 -0.00269
O4 0.00418 0.00160 0.00046
O5 -0.00565 0.00025 0.00087
O6 0.00852 0.00152 0.00369
O7 0.00325 -0.00142 0.00033
O8 -0.00072 -0.00080 0.00298
O9 -0.00827 -0.00953 0.01163
O10 -0.00022 -0.00846 -0.00898
O11 0.00132 -0.00043 -0.00102
O12 -0.00107 -0.01591 -0.00926
O13 0.00199 -0.00243 -0.00216
O14 -0.00739 -0.01204 -0.00924
O15 -0.00177 0.00706 0.00763
O16 -0.00058 -0.00001 0.00103
O17 -0.00155 -0.00074 -0.00048
O18 -0.00477 0.00492 -0.00456
O19 -0.00946 0.01051 -0.01457
O20 -0.00225 0.00713 -0.00090
O21 0.00226 0.00326 -0.00394
O22 -0.00088 -0.00368 -0.00505
O23 0.01995 0.01164 0.00645
O24 -0.00204 -0.00168 -0.00316
O25 0.00033 0.01277 0.01116
O26 -0.00611 -0.00252 -0.00198
O27 0.00298 -0.00069 0.00727
O28 0.00267 0.00012 -0.00257
O29 -0.36987 0.06764 0.06181
O30 0.00575 -0.00518 0.00321
O31 -0.07577 0.01104 -0.07545
O32 0.00721 -0.00029 -0.00072
O33 -0.08067 -0.08427 0.02510
O34 -0.05339 -0.04181 -0.04086
O35 0.01271 0.00215 0.00512
O36 0.00735 -0.01695 -0.02002
K1 0.00176 -0.00287 0.00187
V1 -0.03193 -0.00671 -0.00797
V2 -0.00741 0.00383 -0.01467
V3 0.00692 0.01401 0.00699
V4 -0.00286 0.00272 0.00466
V5 0.01276 0.00278 0.00549
V6 -0.00383 -0.01456 0.00220
V7 0.00327 -0.00168 0.01217
V8 -0.04258 -0.02485 0.05554
V9 0.00186 -0.00958 -0.00752
V10 0.00319 -0.00776 -0.00395
V11 0.64068 0.00882 -0.00149
V12 -0.02306 0.05448 -0.02510
Ag1 0.00116 0.00191 -0.00050
Ag2 -0.00357 0.00421 -0.00011
Au1 -0.00035 0.00078 0.00272
Au2 0.00019 -0.00049 -0.00042
Au3 -0.00199 0.00477 -0.00102
Au4 0.00098 0.00165 0.00233
Au5 -0.00169 -0.00354 -0.00166
Au6 -0.00248 -0.00335 -0.00289
Au7 -0.01691 0.03924 0.03259
Au8 -0.00201 -0.00397 -0.00002
Au9 -0.00043 0.00067 -0.00060

V11 moved by 0.00685 0.01334 0.00000
O1 -0.00219 0.00636 0.00194
O2 0.00342 0.00355 0.00036
O3 -0.00638 -0.00007 0.00239
O4 -0.00365 0.00232 -0.00207
O5 -0.00378 -0.00039 0.00175
O6 -0.00729 0.00457 -0.00613
O7 0.00251 -0.00127 0.00082
O8 0.00198 0.00400 -0.00131
O9 -0.00326 -0.00250 0.00354
O10 -0.00040 -0.00777 -0.00720
O11 -0.00020 -0.00101 -0.00100
O12 -0.00055 -0.00539 -0.00327
O13 0.00254 0.00234 0.00286
O14 -0.00058 0.00025 0.00291
O15 -0.00093 0.00947 0.01018
O16 -0.00446 -0.00587 0.00339
O17 0.00451 -0.00250 -0.00135
O18 0.00108 -0.00171 0.00095
O19 0.01600 -0.01720 0.02283
O20 -0.01121 -0.00978 0.00801
O21 -0.00250 -0.00359 0.00236
O22 0.00056 0.00028 -0.00094
O23 -0.01062 -0.01147 -0.00572
O24 -0.00306 -0.00047 0.00019
O25 -0.00049 0.00821 0.00935
O26 -0.01069 -0.00453 -0.00192
O27 0.00048 0.00172 0.00035
O28 0.00438 0.00145 -0.00335
O29 0.08146 0.02744 0.00074
O30 0.00338 -0.00374 0.00117
O31 0.00772 0.03243 -0.01062
O32 0.00763 -0.00091 -0.00079
O33 0.08819 0.18763 -0.03058
O34 0.06304 0.27172 0.23158
O35 0.00522 0.00023 0.00239
O36 -0.00248 -0.00006 0.00580
K1 -0.00224 -0.00168 -0.00242
V1 0.00923 -0.01370 -0.00073
V2 -0.00010 -0.00280 0.00001
V3 0.00349 0.00915 0.00559
V4 0.00199 0.00412 -0.00248
V5 -0.00235 0.00205 -0.00469
V6 0.02351 0.00740 -0.00536
V7 -0.01085 0.00996 -0.01239
V8 0.05294 0.06193 -0.08376
V9 0.00463 -0.00691 -0.00512
V10 -0.00124 -0.00870 -0.01042
V11 -0.29318 -0.59322 -0.13169
V12 -0.00560 0.01417 -0.00868
Ag1 0.00070 0.00165 -0.00287
Ag2 -0.00356 0.00271 -0.00031
Au1 -0.00086 -0.00316 -0.00026
Au2 0.00037 -0.00043 0.00174
Au3 -0.00157 0.00334 0.00061
Au4 -0.00247 -0.00016 0.00129
Au5 0.00177 0.01129 0.00365
Au6 0.00432 0.02660 0.02325
Au7 -0.00087 -0.00552 -0.00710
Au8 -0.00028 -0.00375 0.00080
Au9 0.00286 0.00190 0.00171

V11 moved by -0.00685 -0.01334 0.00000
O1 0.00463 -0.00486 -0.00189
O2 -0.00389 -0.00274 0.00165
O3 -0.00503 0.00031 -0.00223
O4 0.00007 -0.00245 0.00193
O5 -0.00446 0.00084 0.00014
O6 0.00569 -0.00100 0.00338
O7 0.00186 0.00077 -0.00083
O8 0.00060 -0.00428 0.00087
O9 -0.00088 0.00185 -0.00271
O10 -0.00038 -0.00437 -0.00576
O11 0.00198 -0.00071 -0.00034
O12 -0.00355 -0.00187 -0.00357
O13 0.00144 0.00165 0.00131
O14 -0.00267 -0.00211 -0.00312
O15 -0.00179 0.00628 0.00733
O16 0.00321 0.00683 -0.00333
O17 -0.00395 0.00154 0.00049
O18 -0.00161 0.00129 -0.00119
O19 -0.01830 0.02047 -0.02665
O20 0.01068 0.01167 -0.00493
O21 0.00309 0.00482 -0.00495
O22 -0.00134 -0.00434 -0.00631
O23 0.03044 0.02066 0.01021
O24 -0.00252 -0.00163 -0.00111
O25 -0.00099 0.01706 0.01386
O26 -0.00377 -0.00176 -0.00153
O27 0.00022 -0.00162 0.00015
O28 0.00161 -0.00143 -0.00178
O29 -0.08712 -0.03009 0.00088
O30 0.00354 -0.00231 -0.00027
O31 -0.01004 -0.03309 0.01173
O32 0.00869 -0.00141 -0.00192
O33 -0.10073 -0.20670 0.04416
O34 -0.06159 -0.26489 -0.22043
O35 0.00136 0.00033 0.00065
O36 0.01076 -0.02384 -0.02690
K1 -0.00174 0.00038 0.00202
V1 -0.01113 0.00923 -0.00220
V2 -0.00267 0.00823 -0.00207
V3 0.00274 0.00251 0.00913
V4 -0.00251 0.00067 0.00401
V5 -0.00037 -0.00409 0.00070
V6 -0.01146 -0.00934 0.00573
V7 0.00890 -0.00672 0.01988
V8 -0.07449 -0.04976 0.09734
V9 0.00231 -0.01451 -0.01007
V10 0.00028 -0.00442 -0.00493
V11 0.30310 0.60620 0.10492
V12 0.01907 -0.00776 0.01458
Ag1 0.00088 0.00178 -0.00014
Ag2 -0.00273 0.00389 0.00099
Au1 0.00024 0.00219 0.00240
Au2 -0.00045 0.00062 -0.00105
Au3 0.00071 -0.00329 -0.00147
Au4 0.00188 -0.00186 -0.00018
Au5 -0.00316 -0.01025 -0.00259
Au6 -0.00281 -0.02589 -0.02168
Au7 -0.00188 0.00594 0.00855
Au8 -0.00108 -0.00221 0.00085
Au9 0.00111 -0.00041 -0.00167

V11 moved by 0.00007 0.00543 0.01398
O1 0.00153 0.00726 0.00822
O2 0.01547 0.00095 0.00453
O3 -0.00538 0.00560 0.00246
O4 -0.00537 -0.00123 0.00356
O5 -0.00170 -0.00028 -0.00111
O6 0.00233 -0.00029 0.00663
O7 -0.00124 0.00421 -0.00543
O8 -0.00859 0.00411 -0.00618
O9 0.00630 0.00876 -0.01367
O10 0.00040 -0.00711 -0.00728
O11 -0.00191 -0.00191 -0.00386
O12 -0.00227 0.00672 0.00776
O13 0.00216 -0.00014 -0.00242
O14 -0.00426 -0.00154 -0.00323
O15 -0.00119 0.00552 0.00492
O16 -0.00301 -0.00156 0.00180
O17 0.00178 -0.00114 -0.00183
O18 -0.00320 0.00166 -0.00528
O19 -0.00220 0.00369 -0.00515
O20 -0.00195 0.00382 0.00857
O21 0.00201 0.00316 -0.00501
O22 -0.00078 -0.00291 -0.00638
O23 0.01194 0.00556 0.00313
O24 -0.00239 -0.00361 -0.00460
O25 0.00123 0.00664 0.00516
O26 -0.01086 -0.00436 -0.00499
O27 0.00110 0.00374 0.00608
O28 0.00726 0.00444 -0.00952
O29 -0.12197 0.05612 0.07344
O30 0.00316 -0.00267 -0.00109
O31 0.04417 0.00464 0.13815
O32 0.01075 -0.00231 -0.00360
O33 -0.01060 0.00192 0.04335
O34 0.05624 0.33201 0.34614
O35 -0.00911 -0.00332 -0.00248
O36 0.00517 -0.01086 -0.01239
K1 -0.00456 -0.00052 0.00768
V1 -0.00874 -0.01067 -0.01983
V2 0.01161 -0.00541 -0.00326
V3 -0.00170 -0.00174 0.01557
V4 0.00346 0.00105 0.00913
V5 0.00567 0.00192 0.00407
V6 0.00960 -0.00720 -0.01001
V7 -0.00169 0.00081 0.01002
V8 -0.02160 -0.00729 0.01889
V9 0.00199 -0.00701 0.00466
V10 -0.00316 -0.00765 0.00246
V11 0.00455 -0.38885 -0.67713
V12 0.04177 -0.04960 0.02507
Ag1 0.00088 0.00212 0.00075
Ag2 -0.00287 0.00324 0.00426
Au1 -0.00155 0.00036 0.00449
Au2 0.00013 0.00198 0.00524
Au3 -0.00160 0.00129 -0.00376
Au4 -0.00236 0.00118 0.00178
Au5 0.00003 0.00276 -0.00333
Au6 0.00336 0.03368 0.02996
Au7 -0.00981 0.00960 0.01326
Au8 0.00010 -0.00152 0.00255
Au9 0.00147 0.00215 -0.00090

V11 moved by -0.00007 -0.00543 -0.01398
O1 0.00084 -0.00568 -0.00818
O2 -0.01557 -0.00009 -0.00254
O3 -0.00605 -0.00548 -0.00244
O4 0.00169 0.00103 -0.00364
O5 -0.00657 0.00073 0.00298
O6 -0.00378 0.00378 -0.00923
O7 0.00560 -0.00472 0.00542
O8 0.01092 -0.00419 0.00556
O9 -0.01055 -0.00951 0.01461
O10 -0.00120 -0.00504 -0.00573
O11 0.00366 0.00017 0.00250
O12 -0.00184 -0.01404 -0.01464
O13 0.00184 0.00412 0.00659
O14 0.00117 -0.00020 0.00308
O15 -0.00152 0.01024 0.01259
O16 0.00193 0.00268 -0.00194
O17 -0.00118 0.00017 0.00097
O18 0.00268 -0.00206 0.00506
O19 0.00012 -0.00069 0.00178
O20 0.00185 -0.00155 -0.00583
O21 -0.00148 -0.00201 0.00251
O22 0.00002 -0.00111 -0.00081
O23 0.00767 0.00354 0.00142
O24 -0.00319 0.00153 0.00371
O25 -0.00274 0.01859 0.01819
O26 -0.00363 -0.00195 0.00156
O27 -0.00040 -0.00355 -0.00556
O28 -0.00126 -0.00440 0.00442
O29 0.12016 -0.05618 -0.07207
O30 0.00368 -0.00332 0.00195
O31 -0.05036 -0.00100 -0.14469
O32 0.00554 0.00001 0.00091
O33 0.00745 -0.00348 -0.03762
O34 -0.05034 -0.30901 -0.32890
O35 0.01578 0.00382 0.00550
O36 0.00302 -0.01288 -0.00847
K1 0.00067 -0.00074 -0.00826
V1 0.00668 0.00614 0.01669
V2 -0.01405 0.01070 0.00115
V3 0.00803 0.01347 -0.00084
V4 -0.00392 0.00378 -0.00766
V5 -0.00864 -0.00407 -0.00792
V6 0.00186 0.00532 0.01063
V7 -0.00041 0.00256 -0.00285
V8 0.00160 0.02050 -0.00810
V9 0.00499 -0.01441 -0.01985
V10 0.00220 -0.00551 -0.01789
V11 -0.00966 0.35803 0.66331
V12 -0.02877 0.05728 -0.01960
Ag1 0.00069 0.00130 -0.00377
Ag2 -0.00343 0.00335 -0.00360
Au1 0.00089 -0.00132 -0.00226
Au2 -0.00020 -0.00174 -0.00451
Au3 0.00078 -0.00129 0.00292
Au4 0.00175 -0.00318 -0.00066
Au5 -0.00138 -0.00188 0.00427
Au6 -0.00171 -0.03215 -0.02845
Au7 0.00700 -0.00931 -0.01191
Au8 -0.00146 -0.00444 -0.00085
Au9 0.00249 -0.00064 0.00100

V12 moved by 0.01500 0.00001 0.00000
O1 -0.00128 -0.00136 0.00619
O2 0.00128 0.00009 0.00564
O3 -0.01439 0.00518 0.00534
O4 -0.00447 -0.00246 0.00287
O5 -0.00964 0.00111 0.00417
O6 -0.00929 0.00300 -0.00007
O7 0.00677 -0.00979 0.00693
O8 0.00042 0.00022 -0.00094
O9 0.06182 0.01394 -0.07014
O10 -0.00222 -0.01519 -0.01017
O11 0.00227 -0.00079 -0.00097
O12 0.04331 -0.02420 -0.02116
O13 0.00020 0.00644 -0.00086
O14 0.00106 0.00474 -0.00025
O15 -0.00061 0.00393 0.00481
O16 -0.00925 0.00108 0.00199
O17 0.00027 -0.00013 -0.00089
O18 0.00188 -0.00144 0.00225
O19 -0.00339 0.00397 -0.00528
O20 -0.03034 -0.00227 -0.00135
O21 -0.00094 -0.00036 -0.00091
O22 -0.00170 -0.00389 -0.00726
O23 0.01094 0.00415 0.00186
O24 -0.00460 -0.00246 -0.00206
O25 -0.00020 0.01163 0.01005
O26 -0.00670 -0.00255 -0.00091
O27 -0.00079 -0.00027 -0.00048
O28 0.00771 0.00546 -0.00662
O29 -0.01224 0.00428 0.00292
O30 0.00355 -0.00280 0.00047
O31 0.07908 -0.08620 0.01469
O32 0.01501 -0.01258 -0.01131
O33 0.00705 0.01040 -0.00933
O34 -0.00077 -0.00731 -0.01168
O35 0.38499 0.06475 0.04056
O36 0.00515 -0.01392 -0.01263
K1 0.00455 -0.00794 -0.00867
V1 0.00735 0.00105 -0.01677
V2 0.00047 0.00464 -0.00064
V3 0.02300 0.04112 -0.01393
V4 -0.00198 0.00938 0.00039
V5 0.00318 -0.01325 0.00035
V6 0.05083 -0.01211 -0.01152
V7 0.00127 0.00255 0.00819
V8 -0.01474 0.00306 0.01576
V9 0.00054 -0.01155 -0.00414
V10 -0.01720 -0.00239 -0.00084
V11 0.02849 -0.02678 0.05070
V12 -0.62151 0.01182 0.00541
Ag1 0.00274 0.00153 -0.00114
Ag2 -0.00751 0.00146 0.00142
Au1 -0.00051 0.00011 0.00202
Au2 -0.00013 0.00042 0.00101
Au3 0.00226 -0.00168 -0.00212
Au4 -0.00080 -0.00182 -0.00032
Au5 -0.00076 0.00524 0.00398
Au6 0.00119 0.00125 0.00228
Au7 -0.00064 -0.00330 -0.00124
Au8 0.01716 0.03747 0.03479
Au9 0.00281 0.00534 -0.00040

V12 moved by -0.01500 -0.00001 0.00000
O1 0.00366 0.00293 -0.00630
O2 -0.00193 0.00066 -0.00371
O3 0.00324 -0.00509 -0.00529
O4 0.00093 0.00236 -0.00310
O5 0.00155 -0.00072 -0.00232
O6 0.00773 0.00067 -0.00297
O7 -0.00246 0.00945 -0.00704
O8 0.00219 -0.00046 0.00052
O9 -0.06624 -0.01413 0.06763
O10 0.00149 0.00321 -0.00271
O11 -0.00052 -0.00092 -0.00035
O12 -0.04765 0.01575 0.01333
O13 0.00381 -0.00254 0.00510
O14 -0.00436 -0.00654 0.00007
O15 -0.00212 0.01188 0.01276
O16 0.00812 -0.00031 -0.00189
O17 0.00025 -0.00082 0.00008
O18 -0.00242 0.00104 -0.00248
O19 0.00107 -0.00074 0.00161
O20 0.02960 0.00429 0.00381
O21 0.00152 0.00158 -0.00163
O22 0.00094 -0.00012 0.00008
O23 0.00889 0.00507 0.00272
O24 -0.00097 0.00042 0.00121
O25 -0.00131 0.01349 0.01312
O26 -0.00779 -0.00376 -0.00253
O27 0.00157 0.00047 0.00097
O28 -0.00176 -0.00549 0.00156
O29 0.00702 -0.00507 -0.00241
O30 0.00341 -0.00332 0.00048
O31 -0.07880 0.07972 -0.01204
O32 0.00133 0.01031 0.00862
O33 -0.00955 -0.01223 0.01412
O34 0.00182 0.00187 0.00566
O35 -0.41019 -0.07396 -0.04444
O36 0.00308 -0.01013 -0.00844
K1 -0.00843 0.00653 0.00806
V1 -0.00908 -0.00559 0.01432
V2 -0.00328 0.00075 -0.00141
V3 -0.01717 -0.02980 0.02868
V4 0.00149 -0.00470 0.00109
V5 -0.00593 0.01153 -0.00442
V6 -0.03958 0.01059 0.01238
V7 -0.00321 0.00069 -0.00088
V8 -0.00578 0.01000 -0.00377
V9 0.00642 -0.00982 -0.01113
V10 0.01650 -0.01089 -0.01474
V11 -0.03099 0.03149 -0.04726
V12 0.66726 0.01318 0.01083
Ag1 -0.00119 0.00191 -0.00189
Ag2 0.00130 0.00514 -0.00067
Au1 -0.00012 -0.00106 0.00017
Au2 0.00006 -0.00027 -0.00033
Au3 -0.00351 0.00122 0.00088
Au4 0.00020 -0.00020 0.00140
Au5 -0.00068 -0.00424 -0.00299
Au6 0.00047 -0.00040 -0.00104
Au7 -0.00200 0.00307 0.00212
Au8 -0.01915 -0.04406 -0.03358
Au9 0.00125 -0.00386 0.00040

V12 moved by 0.00685 0.01334 0.00000
O1 -0.00164 0.00058 0.00578
O2 0.00113 0.00488 0.00429
O3 -0.01147 0.00810 0.00560
O4 -0.00434 -0.00334 0.00369
O5 -0.01201 0.00072 0.00520
O6 -0.00657 0.00520 -0.00110
O7 0.00777 -0.01174 0.00913
O8 0.00410 -0.00080 -0.00011
O9 0.04968 0.05271 -0.08307
O10 -0.00424 -0.01697 -0.00937
O11 0.00216 -0.00109 -0.00008
O12 -0.00610 0.25939 0.20789
O13 0.00108 0.00580 0.00193
O14 0.00891 -0.00610 0.00408
O15 -0.00103 0.00439 0.00557
O16 -0.00276 0.00370 -0.00071
O17 0.00114 -0.00036 -0.00127
O18 0.00430 -0.00647 0.00346
O19 -0.00017 0.00041 -0.00067
O20 -0.02513 0.00585 -0.00087
O21 -0.00112 -0.00101 -0.00016
O22 -0.00133 -0.00332 -0.00635
O23 0.00674 0.00163 0.00083
O24 -0.00429 -0.00441 -0.00306
O25 -0.00090 0.01262 0.01146
O26 -0.00651 -0.00238 -0.00085
O27 -0.00063 -0.00388 -0.00211
O28 0.00591 0.00380 -0.00590
O29 0.00826 -0.00632 -0.00273
O30 0.00218 -0.00145 -0.00066
O31 -0.02192 0.11465 -0.00794
O32 0.01214 -0.00919 -0.00642
O33 -0.00929 -0.01264 0.01279
O34 0.00232 0.00472 0.00417
O35 0.26314 0.09081 0.04140
O36 0.00391 -0.01185 -0.00993
K1 -0.00441 -0.00431 0.00257
V1 0.00467 -0.00447 -0.01528
V2 -0.00176 0.00851 0.00116
V3 0.03235 0.04831 -0.02459
V4 -0.00254 0.01234 -0.00065
V5 -0.01224 -0.00338 -0.00617
V6 0.03412 -0.01973 -0.00860
V7 -0.00113 0.00384 0.00451
V8 -0.00427 0.01318 -0.00082
V9 0.00245 -0.01340 -0.00634
V10 -0.01312 -0.00058 -0.00258
V11 -0.03290 0.02336 -0.04010
V12 -0.28072 -0.60865 -0.13640
Ag1 0.00222 0.00078 -0.00202
Ag2 -0.00745 0.00064 -0.00178
Au1 -0.00019 -0.00063 0.00152
Au2 -0.00016 0.00022 0.00026
Au3 0.00165 0.02396 0.02064
Au4 -0.00136 -0.00258 0.00109
Au5 0.00288 0.00447 0.00425
Au6 0.00100 -0.00037 0.00087
Au7 -0.00169 0.00567 0.00158
Au8 0.01470 0.02730 0.02199
Au9 0.00444 0.00886 0.00102

V12 moved by -0.00685 -0.01334 0.00000
O1 0.00404 0.00095 -0.00585
O2 -0.00164 -0.00406 -0.00234
O3 0.00018 -0.00799 -0.00553
O4 0.00077 0.00321 -0.00388
O5 0.00392 -0.00029 -0.00336
O6 0.00503 -0.00166 -0.00168
O7 -0.00348 0.01144 -0.00926
O8 -0.00147 0.00055 -0.00030
O9 -0.05229 -0.05223 0.07897
O10 0.00339 0.00494 -0.00329
O11 -0.00040 -0.00062 -0.00125
O12 -0.00135 -0.25604 -0.20138
O13 0.00288 -0.00177 0.00231
O14 -0.01182 0.00423 -0.00407
O15 -0.00169 0.01143 0.01199
O16 0.00163 -0.00271 0.00065
O17 -0.00059 -0.00060 0.00043
O18 -0.00485 0.00609 -0.00371
O19 -0.00214 0.00281 -0.00299
O20 0.02449 -0.00351 0.00349
O21 0.00172 0.00224 -0.00240
O22 0.00056 -0.00073 -0.00084
O23 0.01310 0.00763 0.00378
O24 -0.00126 0.00238 0.00221
O25 -0.00062 0.01250 0.01171
O26 -0.00798 -0.00394 -0.00261
O27 0.00133 0.00409 0.00264
O28 0.00003 -0.00387 0.00084
O29 -0.01339 0.00542 0.00324
O30 0.00476 -0.00466 0.00160
O31 0.02443 -0.12012 0.01118
O32 0.00411 0.00695 0.00381
O33 0.00676 0.01074 -0.00798
O34 -0.00129 -0.01015 -0.01022
O35 -0.27160 -0.09182 -0.04151
O36 0.00432 -0.01219 -0.01112
K1 0.00041 0.00308 -0.00301
V1 -0.00657 0.00009 0.01258
V2 -0.00103 -0.00304 -0.00316
V3 -0.02635 -0.03732 0.03886
V4 0.00205 -0.00770 0.00213
V5 0.00926 0.00121 0.00218
V6 -0.02256 0.01796 0.00924
V7 -0.00086 -0.00057 0.00282
V8 -0.01627 -0.00012 0.01277
V9 0.00452 -0.00796 -0.00891
V10 0.01243 -0.01267 -0.01297
V11 0.03036 -0.01838 0.04322
V12 0.30794 0.61070 0.13480
Ag1 -0.00067 0.00266 -0.00099
Ag2 0.00126 0.00596 0.00259
Au1 -0.00044 -0.00033 0.00066
Au2 0.00009 -0.00006 0.00042
Au3 -0.00262 -0.02396 -0.02146
Au4 0.00076 0.00057 -0.00003
Au5 -0.00424 -0.00354 -0.00326
Au6 0.00066 0.00122 0.00036
Au7 -0.00097 -0.00580 -0.00065
Au8 -0.01632 -0.03331 -0.02048
Au9 -0.00039 -0.00735 -0.00097

V12 moved by 0.00007 0.00543 0.01398
O1 -0.00034 0.00488 0.00537
O2 0.01183 0.00677 -0.00615
O3 -0.00789 0.00644 0.00855
O4 -0.00062 0.00078 -0.00201
O5 0.00766 -0.00257 -0.00465
O6 0.00120 0.00045 0.00411
O7 -0.00728 0.01333 -0.01259
O8 0.00579 -0.00158 -0.00253
O9 -0.04577 -0.00324 0.16353
O10 0.00171 0.00535 0.00758
O11 -0.00261 -0.00195 -0.00300
O12 -0.03459 0.34406 0.33729
O13 -0.00004 0.00808 0.00548
O14 0.00260 0.00081 0.00760
O15 -0.00127 0.00545 0.00451
O16 -0.00391 -0.00171 0.00608
O17 0.00361 -0.00183 -0.00370
O18 0.00283 -0.00363 0.00234
O19 -0.00336 0.00402 -0.00607
O20 -0.01641 0.00270 0.00765
O21 0.00382 0.00544 -0.00718
O22 -0.00097 -0.00376 -0.00725
O23 0.00755 0.00333 0.00092
O24 -0.00373 -0.00267 -0.00150
O25 -0.00046 0.01054 0.00788
O26 -0.00940 -0.00425 -0.00472
O27 -0.00066 -0.00485 -0.00514
O28 0.00556 0.00063 -0.00794
O29 -0.00272 -0.00045 0.00020
O30 -0.00034 0.00116 -0.00719
O31 0.00578 0.00691 0.04416
O32 0.01061 -0.00139 -0.00366
O33 -0.00102 0.00017 0.00077
O34 -0.00102 -0.00023 -0.00404
O35 0.10562 0.05118 0.05898
O36 0.00466 -0.01301 -0.01308
K1 -0.01151 0.00729 0.00195
V1 -0.01445 -0.01142 -0.00524
V2 -0.00277 0.00620 0.01097
V3 -0.03123 -0.04876 0.02501
V4 0.00689 -0.00638 0.00947
V5 -0.00555 -0.00566 -0.01311
V6 0.01766 -0.00895 -0.01867
V7 -0.00506 0.00076 0.01262
V8 -0.00910 0.00677 0.01153
V9 0.00462 -0.01184 0.00244
V10 -0.00735 -0.00190 -0.00260
V11 0.00638 -0.00934 0.00745
V12 0.00051 -0.40403 -0.67752
Ag1 -0.00006 0.00185 0.00116
Ag2 0.00146 0.00362 0.01153
Au1 -0.00020 -0.00028 0.00351
Au2 -0.00024 0.00134 0.00227
Au3 0.00076 0.03198 0.02937
Au4 -0.00092 0.00080 0.00584
Au5 0.00387 0.00347 0.00227
Au6 0.00191 0.00137 0.00411
Au7 -0.00170 0.00202 -0.00235
Au8 0.00710 0.00476 0.01087
Au9 0.00258 0.00095 -0.00348

V12 moved by -0.00007 -0.00543 -0.01398
O1 0.00263 -0.00328 -0.00526
O2 -0.01188 -0.00566 0.00789
O3 -0.00361 -0.00633 -0.00849
O4 -0.00293 -0.00089 0.00181
O5 -0.01582 0.00292 0.00645
O6 -0.00269 0.00299 -0.00666
O7 0.01159 -0.01376 0.01251
O8 -0.00317 0.00134 0.00213
O9 0.04674 0.00743 -0.17287
O10 -0.00252 -0.01740 -0.02043
O11 0.00439 0.00024 0.00166
O12 0.02807 -0.32217 -0.32216
O13 0.00402 -0.00409 -0.00134
O14 -0.00564 -0.00256 -0.00767
O15 -0.00145 0.01032 0.01300
O16 0.00277 0.00286 -0.00617
O17 -0.00303 0.00086 0.00283
O18 -0.00340 0.00327 -0.00264
O19 0.00108 -0.00083 0.00244
O20 0.01602 -0.00033 -0.00487
O21 -0.00323 -0.00422 0.00461
O22 0.00019 -0.00029 0.00003
O23 0.01230 0.00592 0.00371
O24 -0.00183 0.00064 0.00066
O25 -0.00106 0.01457 0.01528
O26 -0.00508 -0.00207 0.00129
O27 0.00132 0.00511 0.00576
O28 0.00044 -0.00059 0.00284
O29 -0.00242 -0.00043 0.00036
O30 0.00728 -0.00726 0.00815
O31 -0.00598 -0.00768 -0.04234
O32 0.00569 -0.00095 0.00090
O33 -0.00157 -0.00214 0.00413
O34 0.00199 -0.00502 -0.00197
O35 -0.10085 -0.04953 -0.05498
O36 0.00356 -0.01101 -0.00795
K1 0.00772 -0.00869 -0.00241
V1 0.01222 0.00682 0.00211
V2 -0.00002 -0.00072 -0.01295
V3 0.03767 0.06071 -0.01049
V4 -0.00740 0.01109 -0.00799
V5 0.00262 0.00347 0.00927
V6 -0.00585 0.00699 0.01905
V7 0.00303 0.00254 -0.00527
V8 -0.01142 0.00633 0.00032
V9 0.00233 -0.00955 -0.01769
V10 0.00647 -0.01134 -0.01278
V11 -0.00914 0.01420 -0.00510
V12 0.01070 0.37449 0.66994
Ag1 0.00162 0.00159 -0.00416
Ag2 -0.00777 0.00297 -0.01089
Au1 -0.00043 -0.00069 -0.00131
Au2 0.00017 -0.00118 -0.00160
Au3 -0.00153 -0.03137 -0.02990
Au4 0.00030 -0.00276 -0.00471
Au5 -0.00524 -0.00255 -0.00135
Au6 -0.00022 -0.00049 -0.00282
Au7 -0.00094 -0.00222 0.00324
Au8 -0.00827 -0.01013 -0.00866
Au9 0.00143 0.00052 0.00354

Ag1 moved by 0.01500 0.00001 0.00000
O1 0.00110 0.00089 -0.00004
O2 -0.00027 0.00044 0.00095
O3 -0.00490 0.00045 0.00085
O4 -0.00220 -0.00032 0.00020
O5 0.00392 -0.00730 -0.01494
O6 -0.00066 0.00171 -0.00130
O7 -0.00072 0.00206 -0.00218
O8 0.00030 -0.00040 0.00006
O9 -0.00481 -0.00237 0.00258
O10 -0.00026 -0.00346 -0.00382
O11 0.00010 -0.00165 -0.00046
O12 -0.00219 -0.00371 -0.00351
O13 0.01995 0.00940 0.01220
O14 -0.00383 -0.00167 -0.00102
O15 -0.00097 0.00825 0.00943
O16 0.00138 0.00203 -0.00196
O17 -0.00190 0.00070 0.00051
O18 0.00145 -0.00219 0.00108
O19 0.00068 0.00063 0.00045
O20 0.00030 0.00096 0.00172
O21 0.00199 0.00246 -0.00268
O22 0.02202 -0.01619 -0.01081
O23 0.00986 0.00462 0.00219
O24 -0.00228 -0.00191 -0.00084
O25 -0.00063 0.00972 0.00914
O26 -0.00391 0.00953 0.00178
O27 0.00019 0.00020 0.00031
O28 0.00070 -0.00182 -0.00081
O29 -0.00254 -0.00055 0.00020
O30 0.00042 -0.00086 -0.00152
O31 -0.00075 -0.00041 0.00047
O32 0.00699 -0.00026 -0.00130
O33 -0.00085 -0.00059 0.00206
O34 0.00052 -0.00281 -0.00296
O35 0.00247 0.00021 0.00106
O36 0.00501 -0.01274 -0.01108
K1 -0.00046 0.00201 -0.00285
V1 -0.00077 -0.00225 -0.00167
V2 0.00119 0.00193 -0.00023
V3 0.02270 -0.00342 -0.00070
V4 0.00082 0.00157 0.00246
V5 -0.00385 0.01076 0.01022
V6 0.00415 -0.00194 -0.00012
V7 -0.00347 -0.01169 -0.00829
V8 -0.01211 0.00788 0.00630
V9 0.02269 -0.00267 0.00134
V10 0.00020 -0.00631 -0.00972
V11 -0.00145 0.00246 0.00194
V12 0.00849 0.00445 0.00168
Ag1 -0.09158 0.00886 0.00320
Ag2 0.00839 0.00318 0.00085
Au1 -0.00017 -0.00580 0.00696
Au2 -0.00027 0.00032 0.00034
Au3 -0.00040 -0.00003 -0.00040
Au4 -0.00031 -0.00109 0.00022
Au5 -0.00059 0.00044 0.00036
Au6 0.00089 0.00091 0.00086
Au7 -0.00103 0.00008 0.00069
Au8 -0.00080 -0.00309 0.00079
Au9 0.00206 0.00033 -0.00024

Ag1 moved by -0.01500 -0.00001 0.00000
O1 0.00124 0.00065 0.00007
O2 -0.00018 0.00042 0.00104
O3 -0.00652 -0.00036 -0.00079
O4 -0.00144 0.00012 -0.00031
O5 -0.01318 0.00874 0.01822
O6 -0.00084 0.00176 -0.00136
O7 0.00508 -0.00256 0.00213
O8 0.00234 0.00015 -0.00049
O9 0.00046 0.00149 -0.00150
O10 -0.00055 -0.00868 -0.00919
O11 0.00167 -0.00006 -0.00087
O12 -0.00195 -0.00378 -0.00361
O13 -0.01516 -0.00437 -0.00686
O14 0.00073 -0.00005 0.00093
O15 -0.00174 0.00749 0.00808
O16 -0.00249 -0.00095 0.00187
O17 0.00248 -0.00166 -0.00136
O18 -0.00201 0.00183 -0.00135
O19 -0.00304 0.00263 -0.00420
O20 -0.00033 0.00132 0.00100
O21 -0.00144 -0.00128 0.00015
O22 -0.02177 0.01058 0.00251
O23 0.01004 0.00467 0.00246
O24 -0.00330 -0.00018 -0.00006
O25 -0.00088 0.01536 0.01397
O26 -0.01137 -0.01704 -0.00594
O27 0.00049 -0.00008 0.00012
O28 0.00530 0.00186 -0.00428
O29 -0.00286 -0.00022 0.00039
O30 0.00650 -0.00517 0.00243
O31 -0.00041 -0.00045 0.00026
O32 0.00930 -0.00203 -0.00140
O33 -0.00150 -0.00109 0.00256
O34 0.00048 -0.00282 -0.00327
O35 0.00436 0.00037 0.00202
O36 0.00323 -0.01131 -0.00997
K1 -0.00348 -0.00336 0.00243
V1 -0.00109 -0.00212 -0.00127
V2 -0.00394 0.00357 -0.00176
V3 -0.01640 0.01531 0.01554
V4 -0.00132 0.00322 -0.00096
V5 0.00092 -0.01285 -0.01408
V6 0.00730 0.00018 0.00074
V7 0.00149 0.01498 0.01569
V8 -0.00855 0.00506 0.00576
V9 -0.01584 -0.01887 -0.01660
V10 -0.00114 -0.00685 -0.00565
V11 -0.00071 0.00228 0.00181
V12 0.00456 0.00322 0.00398
Ag1 0.09299 -0.00468 -0.00709
Ag2 -0.01439 0.00342 -0.00018
Au1 -0.00038 0.00486 -0.00478
Au2 0.00022 -0.00014 0.00033
Au3 -0.00045 0.00005 -0.00043
Au4 -0.00032 -0.00094 0.00087
Au5 -0.00076 0.00043 0.00052
Au6 0.00079 -0.00003 0.00041
Au7 -0.00161 -0.00030 0.00016
Au8 -0.00058 -0.00290 0.00087
Au9 0.00198 0.00116 0.00030

Ag1 moved by 0.00685 0.01334 0.00000
O1 0.00117 0.00082 -0.00003
O2 0.00001 0.00054 0.00117
O3 -0.00518 0.00143 0.00200
O4 -0.00158 0.00031 -0.00043
O5 -0.00947 0.00194 0.00442
O6 -0.00075 0.00183 -0.00145
O7 0.00260 -0.00130 0.00064
O8 0.00102 0.00014 -0.00053
O9 -0.00283 -0.00045 0.00076
O10 -0.00024 -0.00581 -0.00619
O11 -0.00097 -0.00212 -0.00051
O12 -0.00215 -0.00359 -0.00345
O13 0.02155 0.00933 0.01170
O14 -0.00370 -0.00193 -0.00112
O15 -0.00135 0.00588 0.00806
O16 0.00119 0.00260 -0.00275
O17 0.00136 -0.00151 -0.00117
O18 0.00084 -0.00337 0.00035
O19 -0.00193 0.00261 -0.00393
O20 0.00010 0.00111 0.00132
O21 0.00038 -0.00121 -0.00120
O22 -0.00540 -0.00245 -0.00510
O23 0.01017 0.00479 0.00209
O24 -0.00239 -0.00495 -0.00127
O25 -0.00047 0.00877 0.00802
O26 -0.00136 0.01439 0.00218
O27 0.00022 -0.00010 -0.00015
O28 -0.00051 -0.00427 0.00117
O29 -0.00246 -0.00054 0.00010
O30 0.00062 0.00036 -0.00232
O31 -0.00081 -0.00017 0.00042
O32 0.00946 -0.00173 -0.00136
O33 -0.00095 -0.00058 0.00198
O34 0.00046 -0.00282 -0.00308
O35 0.00306 0.00058 0.00128
O36 0.00399 -0.01060 -0.01004
K1 0.00065 0.00133 -0.00364
V1 -0.00125 -0.00246 -0.00114
V2 0.00020 0.00104 0.00114
V3 0.00348 0.00573 0.00621
V4 0.00086 0.00803 0.00178
V5 -0.00038 0.01269 0.01390
V6 0.00455 -0.00366 0.00030
V7 -0.00478 0.00929 0.01197
V8 -0.00976 0.00440 0.00752
V9 0.02675 -0.00189 0.00295
V10 -0.00073 0.00196 -0.00751
V11 -0.00142 0.00244 0.00228
V12 0.00725 0.00326 0.00275
Ag1 -0.03488 -0.05592 -0.03041
Ag2 0.00128 0.00027 -0.00160
Au1 -0.00543 0.00709 -0.01203
Au2 0.00009 0.00000 0.00040
Au3 -0.00034 0.00019 -0.00035
Au4 -0.00035 -0.00106 0.00090
Au5 -0.00064 0.00052 0.00049
Au6 0.00108 0.00109 0.00106
Au7 -0.00110 0.00015 0.00070
Au8 -0.00074 -0.00323 0.00076
Au9 0.00194 0.00080 0.00002

Ag1 moved by -0.00685 -0.01334 0.00000
O1 0.00117 0.00072 0.00006
O2 -0.00045 0.00031 0.00082
O3 -0.00624 -0.00135 -0.00195
O4 -0.00206 -0.00051 0.00031
O5 0.00104 -0.00155 -0.00254
O6 -0.00075 0.00164 -0.00121
O7 0.00173 0.00082 -0.00068
O8 0.00162 -0.00038 0.00009
O9 -0.00153 -0.00042 0.00034
O10 -0.00056 -0.00634 -0.00681
O11 0.00275 0.00042 -0.00081
O12 -0.00199 -0.00389 -0.00367
O13 -0.01640 -0.00480 -0.00649
O14 0.00061 0.00021 0.00102
O15 -0.00136 0.00985 0.00942
O16 -0.00227 -0.00152 0.00264
O17 -0.00078 0.00052 0.00031
O18 -0.00139 0.00299 -0.00066
O19 -0.00042 0.00063 0.00021
O20 -0.00012 0.00117 0.00141
O21 0.00015 0.00239 -0.00130
O22 0.00481 -0.00182 -0.00230
O23 0.00973 0.00451 0.00256
O24 -0.00320 0.00293 0.00037
O25 -0.00102 0.01629 0.01511
O26 -0.01497 -0.02232 -0.00671
O27 0.00046 0.00021 0.00058
O28 0.00652 0.00428 -0.00626
O29 -0.00294 -0.00023 0.00050
O30 0.00630 -0.00641 0.00322
O31 -0.00035 -0.00070 0.00032
O32 0.00685 -0.00058 -0.00134
O33 -0.00141 -0.00110 0.00264
O34 0.00055 -0.00281 -0.00315
O35 0.00377 0.00000 0.00180
O36 0.00424 -0.01344 -0.01100
K1 -0.00462 -0.00266 0.00325
V1 -0.00061 -0.00191 -0.00180
V2 -0.00295 0.00445 -0.00312
V3 0.00309 0.00601 0.00845
V4 -0.00134 -0.00332 -0.00031
V5 -0.00252 -0.01469 -0.01756
V6 0.00689 0.00190 0.00032
V7 0.00294 -0.00579 -0.00449
V8 -0.01090 0.00857 0.00455
V9 -0.02007 -0.01958 -0.01827
V10 -0.00023 -0.01502 -0.00782
V11 -0.00074 0.00231 0.00146
V12 0.00580 0.00441 0.00289
Ag1 0.03734 0.06045 0.02793
Ag2 -0.00756 0.00627 0.00222
Au1 0.00458 -0.00787 0.01382
Au2 -0.00015 0.00016 0.00027
Au3 -0.00050 -0.00016 -0.00048
Au4 -0.00029 -0.00096 0.00019
Au5 -0.00072 0.00035 0.00038
Au6 0.00060 -0.00021 0.00021
Au7 -0.00154 -0.00037 0.00015
Au8 -0.00063 -0.00277 0.00091
Au9 0.00209 0.00069 0.00004

Ag1 moved by 0.00007 0.00543 0.01398
O1 0.00123 0.00039 -0.00075
O2 -0.00140 -0.00006 -0.00001
O3 -0.00579 -0.00072 -0.00437
O4 -0.00111 0.00088 -0.00138
O5 -0.01686 0.00823 0.01987
O6 -0.00238 0.00340 -0.00412
O7 0.00495 -0.00389 0.00390
O8 0.00232 0.00039 -0.00043
O9 -0.00038 0.00178 -0.00169
O10 -0.00075 -0.00894 -0.00926
O11 0.00052 -0.00164 0.00019
O12 -0.00201 -0.00427 -0.00463
O13 0.01912 0.00587 0.00800
O14 -0.00327 -0.00213 -0.00115
O15 -0.00121 0.00834 0.01082
O16 -0.00026 0.00054 -0.00265
O17 0.00135 -0.00138 -0.00115
O18 0.00185 -0.00415 0.00239
O19 -0.00171 0.00150 -0.00478
O20 0.00110 0.00081 0.00012
O21 -0.00154 -0.00299 0.00138
O22 -0.01851 0.00703 0.00183
O23 0.00852 0.00381 0.00113
O24 -0.00287 -0.00133 0.00052
O25 -0.00078 0.01076 0.00983
O26 0.00024 0.00980 0.00227
O27 0.00027 -0.00009 -0.00048
O28 0.00101 -0.00254 0.00027
O29 -0.00190 -0.00051 -0.00036
O30 0.00205 -0.00136 -0.00078
O31 -0.00145 0.00075 -0.00105
O32 0.00784 -0.00164 -0.00047
O33 0.00032 0.00084 0.00023
O34 0.00050 -0.00316 -0.00397
O35 0.00258 0.00066 0.00117
O36 0.00486 -0.01267 -0.01249
K1 -0.00315 -0.00262 -0.00065
V1 0.00071 -0.00284 0.00150
V2 -0.00185 0.00187 0.00126
V3 -0.01471 0.01552 0.01257
V4 -0.00031 0.00713 -0.00322
V5 0.00168 0.01638 0.01278
V6 0.00514 0.00005 0.00806
V7 -0.00356 0.01766 0.01482
V8 -0.00992 0.00749 0.01283
V9 0.01744 -0.00549 -0.00245
V10 -0.00073 -0.00211 -0.01237
V11 -0.00210 0.00144 0.00465
V12 0.00681 0.00277 0.00594
Ag1 0.00794 -0.05648 -0.07384
Ag2 -0.00240 -0.00010 -0.00362
Au1 0.00326 -0.01230 0.00908
Au2 0.00005 -0.00014 -0.00057
Au3 -0.00043 0.00004 0.00019
Au4 -0.00049 -0.00034 0.00077
Au5 -0.00056 0.00089 0.00122
Au6 0.00089 0.00070 0.00120
Au7 -0.00129 0.00019 0.00090
Au8 -0.00075 -0.00329 0.00026
Au9 0.00187 0.00121 0.00074

Ag1 moved by -0.00007 -0.00543 -0.01398
O1 0.00111 0.00115 0.00078
O2 0.00095 0.00092 0.00200
O3 -0.00563 0.00080 0.00437
O4 -0.00253 -0.00108 0.00126
O5 0.00671 -0.00696 -0.01686
O6 0.00087 0.00009 0.00145
O7 -0.00061 0.00339 -0.00393
O8 0.00031 -0.00065 0.00000
O9 -0.00398 -0.00265 0.00280
O10 -0.00001 -0.00321 -0.00373
O11 0.00125 -0.00008 -0.00151
O12 -0.00213 -0.00321 -0.00249
O13 -0.01384 -0.00119 -0.00317
O14 0.00023 0.00042 0.00109
O15 -0.00151 0.00739 0.00666
O16 -0.00089 0.00046 0.00257
O17 -0.00077 0.00041 0.00029
O18 -0.00242 0.00378 -0.00267
O19 -0.00065 0.00178 0.00106
O20 -0.00112 0.00146 0.00259
O21 0.00211 0.00421 -0.00393
O22 0.01884 -0.01185 -0.00931
O23 0.01140 0.00549 0.00352
O24 -0.00270 -0.00075 -0.00143
O25 -0.00071 0.01431 0.01330
O26 -0.01569 -0.01679 -0.00580
O27 0.00041 0.00021 0.00091
O28 0.00499 0.00257 -0.00537
O29 -0.00351 -0.00026 0.00096
O30 0.00487 -0.00470 0.00169
O31 0.00030 -0.00161 0.00179
O32 0.00846 -0.00066 -0.00224
O33 -0.00269 -0.00253 0.00440
O34 0.00050 -0.00246 -0.00225
O35 0.00424 -0.00007 0.00191
O36 0.00336 -0.01137 -0.00856
K1 -0.00078 0.00130 0.00018
V1 -0.00257 -0.00153 -0.00444
V2 -0.00090 0.00363 -0.00324
V3 0.02097 -0.00366 0.00214
V4 -0.00021 -0.00236 0.00474
V5 -0.00447 -0.01832 -0.01661
V6 0.00631 -0.00176 -0.00732
V7 0.00170 -0.01449 -0.00743
V8 -0.01075 0.00543 -0.00086
V9 -0.01057 -0.01591 -0.01276
V10 -0.00020 -0.01103 -0.00300
V11 -0.00005 0.00330 -0.00092
V12 0.00624 0.00490 -0.00030
Ag1 -0.00583 0.05942 0.06953
Ag2 -0.00390 0.00670 0.00427
Au1 -0.00400 0.01173 -0.00704
Au2 -0.00011 0.00031 0.00127
Au3 -0.00041 -0.00002 -0.00103
Au4 -0.00015 -0.00169 0.00032
Au5 -0.00080 -0.00002 -0.00034
Au6 0.00079 0.00017 0.00007
Au7 -0.00136 -0.00042 -0.00007
Au8 -0.00062 -0.00271 0.00141
Au9 0.00216 0.00028 -0.00068

Ag2 moved by 0.01500 0.00001 0.00000
O1 0.00115 0.00077 0.00004
O2 -0.00039 0.00030 0.00080
O3 -0.00591 -0.00018 0.00004
O4 -0.00248 -0.00102 0.00091
O5 -0.00671 0.00030 0.00090
O6 -0.00044 0.00137 -0.00086
O7 0.00287 -0.00449 -0.00128
O8 0.00319 -0.00034 -0.00051
O9 -0.00117 -0.00141 -0.00396
O10 -0.00069 -0.00775 -0.00823
O11 0.00168 -0.00044 -0.00062
O12 -0.00187 -0.00460 -0.00446
O13 0.01525 -0.00436 -0.00342
O14 0.00176 -0.00032 0.00066
O15 -0.00132 0.00855 0.00925
O16 -0.00270 -0.00164 0.00249
O17 0.00348 -0.00110 -0.00111
O18 -0.00255 0.00258 -0.00242
O19 -0.00329 0.00334 -0.00449
O20 -0.00110 0.00128 0.00114
O21 -0.00237 -0.00273 0.00153
O22 0.01139 0.00389 0.00064
O23 0.00927 0.00435 0.00221
O24 -0.00288 -0.00147 -0.00087
O25 -0.00094 0.01425 0.01313
O26 -0.00949 -0.00302 -0.00180
O27 0.00066 0.00084 0.00112
O28 0.00413 0.00396 -0.00222
O29 -0.00283 -0.00028 0.00046
O30 0.00433 -0.00151 0.00514
O31 -0.00121 0.00050 -0.00052
O32 0.00877 -0.00153 -0.00146
O33 -0.00082 -0.00035 0.00189
O34 0.00047 -0.00286 -0.00312
O35 0.00530 0.00074 0.00176
O36 0.00386 -0.01191 -0.01047
K1 -0.00056 -0.00159 0.00057
V1 -0.00048 -0.00150 -0.00208
V2 -0.00655 0.00582 -0.00653
V3 0.01003 0.01074 0.01191
V4 -0.00257 0.00768 -0.00232
V5 0.00011 -0.01299 -0.01386
V6 0.00712 0.00050 -0.00069
V7 0.00075 0.01412 0.01471
V8 -0.00888 0.00530 0.00711
V9 0.00953 -0.01665 -0.01071
V10 -0.00270 -0.01156 -0.00471
V11 -0.00066 0.00169 0.00243
V12 0.00210 0.00119 0.00884
Ag1 0.01203 0.00085 -0.00044
Ag2 -0.04571 0.00736 -0.00212
Au1 -0.00015 -0.00052 0.00122
Au2 0.00067 -0.00247 0.00259
Au3 -0.00051 -0.00001 -0.00040
Au4 -0.00055 -0.00085 0.00081
Au5 -0.00064 0.00048 0.00056
Au6 0.00088 0.00028 0.00036
Au7 -0.00164 -0.00028 0.00016
Au8 -0.00014 -0.00221 0.00000
Au9 0.00209 0.00091 0.00031

Ag2 moved by -0.01500 -0.00001 0.00000
O1 0.00119 0.00077 -0.00001
O2 -0.00006 0.00055 0.00118
O3 -0.00551 0.00026 0.00000
O4 -0.00117 0.00081 -0.00102
O5 -0.00155 0.00013 0.00097
O6 -0.00107 0.00210 -0.00181
O7 0.00154 0.00401 0.00128
O8 -0.00053 0.00009 0.00008
O9 -0.00311 0.00059 0.00515
O10 -0.00013 -0.00446 -0.00483
O11 0.00012 -0.00126 -0.00071
O12 -0.00227 -0.00288 -0.00267
O13 -0.01204 0.00936 0.00848
O14 -0.00484 -0.00139 -0.00074
O15 -0.00139 0.00720 0.00825
O16 0.00159 0.00271 -0.00258
O17 -0.00290 0.00013 0.00025
O18 0.00199 -0.00295 0.00216
O19 0.00095 -0.00009 0.00078
O20 0.00108 0.00100 0.00157
O21 0.00293 0.00392 -0.00407
O22 -0.01290 -0.00893 -0.00872
O23 0.01062 0.00494 0.00244
O24 -0.00270 -0.00060 -0.00003
O25 -0.00058 0.01087 0.01004
O26 -0.00498 -0.00328 -0.00163
O27 0.00002 -0.00072 -0.00068
O28 0.00192 -0.00397 -0.00291
O29 -0.00257 -0.00049 0.00013
O30 0.00266 -0.00456 -0.00428
O31 0.00005 -0.00136 0.00125
O32 0.00753 -0.00077 -0.00124
O33 -0.00154 -0.00132 0.00273
O34 0.00053 -0.00276 -0.00311
O35 0.00155 -0.00015 0.00133
O36 0.00438 -0.01214 -0.01059
K1 -0.00335 0.00027 -0.00103
V1 -0.00138 -0.00286 -0.00087
V2 0.00375 -0.00029 0.00451
V3 -0.00364 0.00114 0.00287
V4 0.00202 -0.00286 0.00380
V5 -0.00304 0.01094 0.01003
V6 0.00433 -0.00224 0.00132
V7 -0.00272 -0.01089 -0.00736
V8 -0.01178 0.00766 0.00495
V9 -0.00257 -0.00482 -0.00453
V10 0.00174 -0.00162 -0.01064
V11 -0.00150 0.00305 0.00132
V12 0.01091 0.00646 -0.00316
Ag1 -0.01076 0.00261 -0.00261
Ag2 0.04104 -0.00085 0.00274
Au1 -0.00048 -0.00043 0.00097
Au2 -0.00074 0.00270 -0.00195
Au3 -0.00034 0.00003 -0.00044
Au4 -0.00008 -0.00118 0.00029
Au5 -0.00072 0.00039 0.00033
Au6 0.00080 0.00059 0.00090
Au7 -0.00100 0.00005 0.00068
Au8 -0.00124 -0.00381 0.00170
Au9 0.00194 0.00059 -0.00024

Ag2 moved by 0.00685 0.01334 0.00000
O1 0.00105 0.00097 0.00036
O2 -0.00054 0.00014 0.00066
O3 -0.00593 0.00051 0.00029
O4 -0.00237 -0.00056 0.00066
O5 -0.00579 0.00090 0.00115
O6 -0.00106 0.00200 -0.00174
O7 0.00103 -0.00480 -0.00276
O8 0.00086 0.00063 -0.00049
O9 -0.00041 0.00106 -0.00122
O10 -0.00113 -0.00857 -0.00915
O11 0.00020 -0.00142 0.00039
O12 -0.00199 -0.00357 -0.00381
O13 0.00086 -0.00083 0.00023
O14 -0.00106 -0.00143 -0.00085
O15 -0.00102 0.00628 0.00769
O16 0.00010 0.00128 -0.00112
O17 0.00290 -0.00167 -0.00190
O18 0.00205 -0.00295 0.00207
O19 -0.00385 0.00380 -0.00547
O20 -0.00031 0.00120 0.00104
O21 -0.00446 -0.00545 0.00376
O22 0.01016 -0.00020 -0.00264
O23 0.00935 0.00432 0.00203
O24 -0.00301 -0.00295 -0.00191
O25 -0.00029 0.01157 0.01060
O26 -0.00797 -0.00290 -0.00143
O27 0.00049 0.00100 0.00079
O28 0.00467 -0.00145 -0.00356
O29 -0.00253 -0.00056 0.00009
O30 0.00271 -0.00043 0.00264
O31 -0.00055 -0.00008 0.00030
O32 0.00953 -0.00203 -0.00033
O33 -0.00052 -0.00009 0.00155
O34 0.00062 -0.00264 -0.00280
O35 0.00539 0.00115 0.00165
O36 0.00406 -0.01163 -0.01045
K1 -0.00226 -0.00102 -0.00055
V1 0.00008 -0.00206 -0.00167
V2 -0.00196 0.00199 -0.00241
V3 0.01224 0.00678 0.01629
V4 0.00058 0.01415 -0.00373
V5 -0.00486 0.00410 0.00223
V6 0.00597 -0.00201 0.00085
V7 0.00375 0.01868 0.01787
V8 -0.00891 0.00463 0.00787
V9 0.00056 -0.01386 -0.00291
V10 -0.00316 0.00116 -0.00972
V11 -0.00169 0.00188 0.00215
V12 0.00288 0.00081 0.00659
Ag1 0.00588 -0.00160 -0.00310
Ag2 -0.01875 -0.01680 -0.01527
Au1 -0.00059 -0.00042 0.00118
Au2 -0.00095 0.00251 -0.00388
Au3 -0.00046 0.00001 -0.00037
Au4 -0.00077 -0.00045 0.00122
Au5 -0.00065 0.00065 0.00055
Au6 0.00082 0.00059 0.00094
Au7 -0.00109 0.00026 0.00089
Au8 0.00003 -0.00159 -0.00186
Au9 0.00208 0.00099 0.00053

Ag2 moved by -0.00685 -0.01334 0.00000
O1 0.00129 0.00056 -0.00033
O2 0.00008 0.00071 0.00132
O3 -0.00549 -0.00043 -0.00024
O4 -0.00126 0.00038 -0.00079
O5 -0.00253 -0.00043 0.00074
O6 -0.00044 0.00147 -0.00092
O7 0.00342 0.00437 0.00270
O8 0.00177 -0.00087 0.00008
O9 -0.00388 -0.00190 0.00239
O10 0.00032 -0.00364 -0.00393
O11 0.00160 -0.00027 -0.00170
O12 -0.00215 -0.00391 -0.00331
O13 0.00314 0.00486 0.00400
O14 -0.00199 -0.00029 0.00075
O15 -0.00170 0.00948 0.00982
O16 -0.00121 -0.00021 0.00103
O17 -0.00231 0.00070 0.00105
O18 -0.00262 0.00259 -0.00235
O19 0.00153 -0.00055 0.00178
O20 0.00029 0.00108 0.00168
O21 0.00500 0.00661 -0.00626
O22 -0.01206 -0.00450 -0.00543
O23 0.01055 0.00497 0.00261
O24 -0.00256 0.00085 0.00099
O25 -0.00123 0.01353 0.01255
O26 -0.00649 -0.00340 -0.00200
O27 0.00019 -0.00089 -0.00038
O28 0.00139 0.00140 -0.00157
O29 -0.00287 -0.00021 0.00050
O30 0.00425 -0.00565 -0.00177
O31 -0.00062 -0.00078 0.00044
O32 0.00671 -0.00028 -0.00237
O33 -0.00184 -0.00158 0.00307
O34 0.00039 -0.00299 -0.00343
O35 0.00145 -0.00057 0.00145
O36 0.00418 -0.01243 -0.01061
K1 -0.00167 -0.00029 0.00008
V1 -0.00195 -0.00230 -0.00126
V2 -0.00076 0.00349 0.00048
V3 -0.00571 0.00497 -0.00135
V4 -0.00116 -0.00915 0.00516
V5 0.00191 -0.00632 -0.00619
V6 0.00548 0.00027 -0.00022
V7 -0.00581 -0.01550 -0.01064
V8 -0.01177 0.00834 0.00419
V9 0.00635 -0.00748 -0.01232
V10 0.00231 -0.01438 -0.00565
V11 -0.00046 0.00286 0.00160
V12 0.01016 0.00686 -0.00094
Ag1 -0.00432 0.00510 0.00011
Ag2 0.01356 0.02415 0.01668
Au1 -0.00004 -0.00053 0.00101
Au2 0.00077 -0.00224 0.00438
Au3 -0.00038 0.00001 -0.00046
Au4 0.00014 -0.00158 -0.00013
Au5 -0.00071 0.00022 0.00033
Au6 0.00085 0.00028 0.00032
Au7 -0.00155 -0.00048 -0.00004
Au8 -0.00150 -0.00460 0.00380
Au9 0.00195 0.00052 -0.00046

Ag2 moved by 0.00007 0.00543 0.01398
O1 0.00136 -0.00008 -0.00138
O2 -0.00065 0.00017 0.00013
O3 -0.00543 -0.00003 -0.00041
O4 0.00062 0.00277 -0.00353
O5 -0.00519 0.00087 0.00186
O6 -0.00198 0.00321 -0.00376
O7 0.00373 -0.00301 0.00257
O8 0.00275 0.00160 0.00013
O9 -0.00258 -0.00144 -0.00237
O10 -0.00104 -0.00771 -0.00789
O11 0.00162 -0.00111 0.00108
O12 -0.00216 -0.00567 -0.00616
O13 -0.00820 0.00357 0.00267
O14 -0.00277 -0.00262 -0.00118
O15 -0.00132 0.00817 0.01007
O16 0.00174 0.00262 -0.00290
O17 0.00175 -0.00225 -0.00166
O18 0.00286 -0.00410 0.00341
O19 -0.00385 0.00365 -0.00536
O20 -0.00011 0.00097 0.00035
O21 -0.00287 -0.00373 0.00249
O22 0.00805 -0.00108 -0.00347
O23 0.00934 0.00419 0.00138
O24 -0.00290 -0.00097 0.00072
O25 -0.00018 0.01081 0.01020
O26 -0.00638 -0.00287 -0.00050
O27 0.00025 -0.00170 -0.00240
O28 0.00158 -0.00274 0.00032
O29 -0.00224 -0.00061 -0.00056
O30 0.00388 -0.00445 -0.00243
O31 -0.00283 0.00230 -0.00263
O32 0.00715 -0.00124 0.00025
O33 0.00000 0.00068 0.00040
O34 0.00038 -0.00359 -0.00456
O35 0.00244 0.00198 0.00143
O36 0.00430 -0.01210 -0.01107
K1 -0.00130 -0.00149 -0.00109
V1 -0.00109 -0.00314 0.00312
V2 -0.00167 -0.00135 0.01109
V3 0.01203 0.01331 0.00646
V4 -0.00113 0.00833 -0.00521
V5 -0.00646 0.01286 0.00970
V6 0.00475 -0.00246 0.00345
V7 0.00374 0.01602 0.01525
V8 -0.00909 0.00502 0.00955
V9 -0.00466 -0.00293 -0.00876
V10 0.00048 -0.00099 -0.01412
V11 -0.00100 0.00141 0.00616
V12 0.00682 0.00026 0.01565
Ag1 0.00130 -0.00173 -0.00543
Ag2 -0.00351 -0.02137 -0.03024
Au1 -0.00020 -0.00076 0.00077
Au2 0.00072 -0.00377 0.00097
Au3 -0.00040 0.00042 0.00073
Au4 -0.00061 -0.00021 0.00154
Au5 -0.00054 0.00079 0.00119
Au6 0.00069 0.00077 0.00115
Au7 -0.00100 0.00067 0.00136
Au8 -0.00117 -0.00533 0.00080
Au9 0.00220 0.00119 0.00061

Ag2 moved by -0.00007 -0.00543 -0.01398
O1 0.00097 0.00162 0.00141
O2 0.00020 0.00069 0.00185
O3 -0.00599 0.00012 0.00046
O4 -0.00428 -0.00299 0.00343
O5 -0.00310 -0.00042 0.00003
O6 0.00048 0.00026 0.00110
O7 0.00070 0.00257 -0.00256
O8 -0.00014 -0.00186 -0.00060
O9 -0.00155 0.00060 0.00371
O10 0.00023 -0.00450 -0.00517
O11 0.00017 -0.00060 -0.00240
O12 -0.00198 -0.00182 -0.00097
O13 0.01138 0.00092 0.00176
O14 -0.00026 0.00089 0.00109
O15 -0.00140 0.00758 0.00743
O16 -0.00284 -0.00155 0.00280
O17 -0.00112 0.00130 0.00081
O18 -0.00340 0.00372 -0.00366
O19 0.00152 -0.00040 0.00165
O20 0.00009 0.00131 0.00237
O21 0.00345 0.00494 -0.00504
O22 -0.00966 -0.00350 -0.00407
O23 0.01055 0.00510 0.00326
O24 -0.00268 -0.00111 -0.00161
O25 -0.00134 0.01431 0.01297
O26 -0.00812 -0.00344 -0.00296
O27 0.00043 0.00183 0.00284
O28 0.00448 0.00269 -0.00544
O29 -0.00316 -0.00016 0.00115
O30 0.00323 -0.00162 0.00314
O31 0.00166 -0.00314 0.00335
O32 0.00915 -0.00105 -0.00295
O33 -0.00235 -0.00235 0.00422
O34 0.00062 -0.00204 -0.00167
O35 0.00438 -0.00138 0.00168
O36 0.00393 -0.01196 -0.01000
K1 -0.00262 0.00018 0.00061
V1 -0.00077 -0.00122 -0.00607
V2 -0.00106 0.00692 -0.01324
V3 -0.00554 -0.00136 0.00823
V4 0.00061 -0.00354 0.00670
V5 0.00339 -0.01488 -0.01355
V6 0.00670 0.00071 -0.00282
V7 -0.00585 -0.01282 -0.00790
V8 -0.01158 0.00795 0.00252
V9 0.01171 -0.01859 -0.00641
V10 -0.00141 -0.01217 -0.00126
V11 -0.00115 0.00333 -0.00240
V12 0.00624 0.00734 -0.00981
Ag1 0.00031 0.00517 0.00242
Ag2 -0.00161 0.02795 0.03089
Au1 -0.00042 -0.00019 0.00143
Au2 -0.00084 0.00405 -0.00032
Au3 -0.00044 -0.00040 -0.00156
Au4 -0.00002 -0.00182 -0.00045
Au5 -0.00081 0.00008 -0.00031
Au6 0.00099 0.00010 0.00011
Au7 -0.00164 -0.00089 -0.00051
Au8 -0.00024 -0.00076 0.00092
Au9 0.00182 0.00031 -0.00055

Au1 moved by 0.01500 0.00001 0.00000
O1 0.00110 0.00063 -0.00017
O2 -0.00043 0.00100 0.00177
O3 -0.00576 0.00011 0.00002
O4 -0.00303 -0.00062 -0.00041
O5 -0.00399 -0.00006 0.00097
O6 -0.00118 0.00216 -0.00189
O7 0.00143 -0.00017 0.00054
O8 0.00210 -0.00242 -0.00246
O9 -0.00223 -0.00048 0.00061
O10 -0.00047 -0.00614 -0.00639
O11 0.00152 0.00084 0.00087
O12 -0.00200 -0.00395 -0.00375
O13 0.00223 0.00232 0.00214
O14 -0.00193 -0.00093 -0.00027
O15 0.01643 0.02311 0.02437
O16 -0.00040 0.00075 -0.00027
O17 0.00000 -0.00092 -0.00068
O18 -0.00090 -0.00013 -0.00131
O19 -0.00089 0.00230 -0.00152
O20 0.00003 0.00128 0.00158
O21 -0.00016 0.00113 -0.00119
O22 0.00003 -0.00192 -0.00364
O23 0.01083 0.00573 0.00301
O24 -0.00280 -0.00079 -0.00017
O25 -0.00072 0.01243 0.01198
O26 -0.00748 -0.00339 -0.00144
O27 0.00052 -0.00002 0.00027
O28 0.00246 -0.00105 -0.00218
O29 -0.00297 -0.00031 0.00037
O30 0.00266 -0.00380 0.00050
O31 -0.00039 -0.00064 0.00060
O32 0.00662 -0.00060 -0.00086
O33 -0.00054 -0.00007 0.00231
O34 0.00061 -0.00320 -0.00308
O35 0.00350 0.00030 0.00154
O36 0.02251 0.00635 0.00539
K1 -0.00198 -0.00062 -0.00015
V1 0.00026 -0.00249 0.00061
V2 0.00215 0.00281 -0.00155
V3 0.00352 0.00622 0.00641
V4 0.00159 0.00222 0.00061
V5 -0.00077 -0.00109 -0.00066
V6 0.00603 -0.00125 0.00059
V7 -0.00035 -0.00031 0.00345
V8 -0.00843 0.00124 0.00240
V9 0.00431 -0.00818 -0.00791
V10 0.00327 -0.00482 -0.00605
V11 -0.00108 0.00167 0.00083
V12 0.00632 0.00406 0.00287
Ag1 0.00084 -0.00398 0.00461
Ag2 -0.00298 0.00289 0.00061
Au1 -0.05787 -0.02257 -0.03979
Au2 0.00986 0.00086 0.00231
Au3 -0.00040 0.00043 -0.00090
Au4 0.00041 -0.00480 0.00326
Au5 -0.00137 0.00038 0.00057
Au6 0.00040 0.00108 -0.00024
Au7 -0.00128 -0.00016 0.00049
Au8 -0.00087 -0.00320 0.00042
Au9 0.00213 0.00078 0.00005

Au1 moved by -0.01500 -0.00001 0.00000
O1 0.00123 0.00093 0.00021
O2 -0.00002 -0.00013 0.00024
O3 -0.00566 -0.00002 0.00003
O4 -0.00067 0.00038 0.00035
O5 -0.00426 0.00050 0.00088
O6 -0.00031 0.00130 -0.00076
O7 0.00292 -0.00034 -0.00058
O8 0.00051 0.00219 0.00205
O9 -0.00210 -0.00033 0.00045
O10 -0.00035 -0.00607 -0.00668
O11 0.00024 -0.00255 -0.00220
O12 -0.00214 -0.00353 -0.00337
O13 0.00176 0.00162 0.00198
O14 -0.00117 -0.00080 0.00017
O15 -0.01968 -0.00756 -0.00693
O16 -0.00069 0.00034 0.00016
O17 0.00057 -0.00005 -0.00019
O18 0.00048 -0.00036 0.00116
O19 -0.00127 0.00077 -0.00199
O20 -0.00004 0.00100 0.00113
O21 0.00069 0.00002 -0.00133
O22 -0.00081 -0.00208 -0.00357
O23 0.00899 0.00349 0.00159
O24 -0.00278 -0.00132 -0.00076
O25 -0.00080 0.01267 0.01118
O26 -0.00698 -0.00289 -0.00199
O27 0.00015 0.00018 0.00019
O28 0.00367 0.00124 -0.00305
O29 -0.00241 -0.00046 0.00022
O30 0.00424 -0.00222 0.00039
O31 -0.00079 -0.00021 0.00012
O32 0.00968 -0.00166 -0.00182
O33 -0.00168 -0.00147 0.00215
O34 0.00041 -0.00240 -0.00312
O35 0.00335 0.00028 0.00155
O36 -0.01396 -0.03056 -0.02646
K1 -0.00195 -0.00069 -0.00032
V1 -0.00207 -0.00186 -0.00361
V2 -0.00480 0.00261 -0.00052
V3 0.00286 0.00561 0.00837
V4 -0.00203 0.00266 0.00094
V5 -0.00220 -0.00091 -0.00319
V6 0.00541 -0.00051 0.00003
V7 -0.00167 0.00363 0.00378
V8 -0.01251 0.01211 0.00995
V9 0.00261 -0.01328 -0.00721
V10 -0.00436 -0.00848 -0.00943
V11 -0.00116 0.00296 0.00294
V12 0.00671 0.00357 0.00281
Ag1 0.00063 0.00737 -0.00757
Ag2 -0.00332 0.00369 0.00007
Au1 0.05661 0.02169 0.04172
Au2 -0.00889 -0.00062 -0.00149
Au3 -0.00044 -0.00041 0.00007
Au4 -0.00103 0.00276 -0.00216
Au5 0.00002 0.00050 0.00032
Au6 0.00125 -0.00019 0.00147
Au7 -0.00137 -0.00005 0.00036
Au8 -0.00053 -0.00278 0.00125
Au9 0.00190 0.00072 0.00002

Au1 moved by 0.00685 0.01334 0.00000
O1 0.00095 0.00107 -0.00035
O2 0.00019 0.00177 0.00023
O3 -0.00570 0.00000 0.00001
O4 -0.00272 0.00048 -0.00095
O5 -0.00347 0.00069 0.00001
O6 -0.00087 0.00189 -0.00156
O7 0.00212 0.00028 0.00002
O8 0.00214 -0.00053 -0.00036
O9 -0.00214 -0.00036 0.00033
O10 -0.00041 -0.00615 -0.00682
O11 0.00040 0.00049 0.00073
O12 -0.00209 -0.00368 -0.00340
O13 0.00158 0.00206 0.00124
O14 -0.00161 -0.00089 -0.00022
O15 0.01406 0.11245 0.10202
O16 -0.00023 0.00099 -0.00054
O17 0.00221 -0.00021 0.00086
O18 -0.00087 -0.00017 -0.00093
O19 0.00452 -0.00531 0.00218
O20 0.00002 0.00111 0.00124
O21 0.00044 -0.00018 -0.00084
O22 -0.00018 -0.00203 -0.00270
O23 0.00771 0.00221 0.00088
O24 -0.00258 -0.00115 -0.00052
O25 -0.00132 0.01164 0.01225
O26 -0.00754 -0.00262 -0.00090
O27 0.00016 -0.00099 -0.00054
O28 0.00128 -0.00360 -0.00159
O29 -0.00258 -0.00041 0.00013
O30 0.00223 -0.00427 0.00098
O31 -0.00100 0.00008 -0.00016
O32 0.00850 -0.00220 -0.00244
O33 0.00114 0.00111 -0.00018
O34 0.00064 -0.00282 -0.00336
O35 0.00338 0.00021 0.00137
O36 0.03738 0.09426 0.06766
K1 -0.00179 -0.00051 -0.00014
V1 -0.00101 -0.00455 0.00047
V2 0.00094 0.00353 -0.00027
V3 0.00301 0.00551 0.00782
V4 0.00007 0.00257 0.00095
V5 -0.00091 -0.00149 -0.00051
V6 0.00535 -0.00114 0.00078
V7 -0.00667 0.00752 0.00076
V8 -0.01986 0.03322 0.02565
V9 0.00734 -0.00451 -0.00913
V10 0.00335 0.01584 0.01300
V11 -0.00223 -0.00009 0.00301
V12 0.00694 0.00351 0.00320
Ag1 -0.00378 0.00892 -0.01376
Ag2 -0.00311 0.00318 0.00016
Au1 -0.04566 -0.27046 -0.18741
Au2 0.00588 -0.00221 -0.00040
Au3 -0.00081 0.00026 -0.00015
Au4 -0.00380 0.00627 -0.00999
Au5 -0.00040 0.00077 0.00118
Au6 0.00163 0.00074 -0.00076
Au7 -0.00136 -0.00001 0.00043
Au8 -0.00097 -0.00295 0.00101
Au9 0.00209 0.00089 0.00035

Au1 moved by -0.00685 -0.01334 0.00000
O1 0.00138 0.00050 0.00040
O2 -0.00058 -0.00090 0.00182
O3 -0.00573 0.00010 0.00004
O4 -0.00092 -0.00069 0.00085
O5 -0.00474 -0.00026 0.00181
O6 -0.00061 0.00155 -0.00106
O7 0.00225 -0.00081 -0.00002
O8 0.00045 0.00032 -0.00003
O9 -0.00218 -0.00045 0.00073
O10 -0.00041 -0.00608 -0.00626
O11 0.00137 -0.00219 -0.00206
O12 -0.00205 -0.00380 -0.00371
O13 0.00240 0.00186 0.00287
O14 -0.00149 -0.00083 0.00013
O15 -0.01713 -0.09202 -0.07741
O16 -0.00087 0.00009 0.00044
O17 -0.00161 -0.00074 -0.00169
O18 0.00051 -0.00039 0.00086
O19 -0.00666 0.00842 -0.00560
O20 -0.00004 0.00116 0.00147
O21 0.00012 0.00137 -0.00171
O22 -0.00061 -0.00200 -0.00456
O23 0.01196 0.00698 0.00369
O24 -0.00300 -0.00095 -0.00042
O25 -0.00021 0.01345 0.01094
O26 -0.00694 -0.00372 -0.00254
O27 0.00051 0.00113 0.00100
O28 0.00490 0.00381 -0.00375
O29 -0.00280 -0.00036 0.00047
O30 0.00471 -0.00179 -0.00008
O31 -0.00018 -0.00093 0.00089
O32 0.00762 -0.00006 -0.00022
O33 -0.00334 -0.00259 0.00461
O34 0.00037 -0.00277 -0.00282
O35 0.00347 0.00039 0.00173
O36 -0.02949 -0.12524 -0.09648
K1 -0.00215 -0.00081 -0.00033
V1 -0.00091 0.00016 -0.00349
V2 -0.00369 0.00195 -0.00175
V3 0.00332 0.00636 0.00697
V4 -0.00056 0.00229 0.00061
V5 -0.00208 -0.00046 -0.00335
V6 0.00608 -0.00060 -0.00017
V7 0.00460 -0.00424 0.00653
V8 -0.00087 -0.02020 -0.01368
V9 -0.00053 -0.01695 -0.00594
V10 -0.00433 -0.02894 -0.02821
V11 -0.00001 0.00469 0.00074
V12 0.00608 0.00412 0.00246
Ag1 0.00561 -0.00572 0.01126
Ag2 -0.00318 0.00340 0.00051
Au1 0.04551 0.27164 0.19012
Au2 -0.00565 0.00228 0.00109
Au3 -0.00003 -0.00022 -0.00069
Au4 0.00291 -0.00795 0.01060
Au5 -0.00093 0.00012 -0.00027
Au6 0.00009 0.00016 0.00194
Au7 -0.00128 -0.00021 0.00041
Au8 -0.00040 -0.00305 0.00064
Au9 0.00194 0.00061 -0.00028

Au1 moved by 0.00007 0.00543 0.01398
O1 0.00114 0.00023 -0.00119
O2 -0.00172 0.00250 0.00246
O3 -0.00559 -0.00051 -0.00098
O4 -0.00361 -0.00041 0.00007
O5 -0.00360 0.00111 0.00139
O6 -0.00193 0.00292 -0.00324
O7 0.00332 0.00006 -0.00063
O8 0.00161 0.00086 0.00093
O9 -0.00147 0.00036 -0.00082
O10 -0.00038 -0.00655 -0.00781
O11 -0.00014 0.00035 0.00058
O12 -0.00218 -0.00435 -0.00454
O13 0.00194 0.00269 0.00211
O14 -0.00221 -0.00115 -0.00080
O15 0.00896 0.12795 0.14489
O16 0.00058 0.00198 -0.00180
O17 0.00094 -0.00123 0.00132
O18 -0.00392 0.00153 -0.00534
O19 0.00148 -0.00162 0.00032
O20 0.00022 0.00105 0.00079
O21 0.00017 -0.00092 0.00028
O22 0.00009 -0.00249 -0.00256
O23 0.00804 0.00209 -0.00013
O24 -0.00232 -0.00103 -0.00047
O25 -0.00141 0.01188 0.01261
O26 -0.00771 -0.00390 -0.00037
O27 0.00001 -0.00036 0.00002
O28 0.00029 -0.00449 -0.00025
O29 -0.00213 -0.00060 -0.00024
O30 0.00377 -0.00468 0.00270
O31 -0.00151 0.00056 -0.00114
O32 0.01154 -0.00377 -0.00376
O33 0.00142 0.00039 -0.00200
O34 0.00112 -0.00217 -0.00351
O35 0.00285 0.00000 0.00084
O36 0.03686 0.11331 0.11443
K1 -0.00180 -0.00048 0.00020
V1 0.00338 -0.00301 0.00306
V2 -0.00028 0.00479 -0.00227
V3 0.00047 0.00528 0.01095
V4 -0.00148 0.00300 -0.00022
V5 0.00102 -0.00337 0.00268
V6 0.00506 -0.00154 0.00316
V7 -0.00297 0.00510 -0.00066
V8 -0.02133 0.03823 0.03473
V9 0.00593 -0.00651 -0.01216
V10 0.00315 0.02731 0.02556
V11 -0.00310 0.00082 0.00614
V12 0.00758 0.00365 0.00538
Ag1 0.00441 -0.01087 0.00681
Ag2 -0.00304 0.00335 -0.00012
Au1 -0.04608 -0.28512 -0.32923
Au2 0.00339 -0.00282 -0.00279
Au3 -0.00019 0.00013 -0.00028
Au4 0.00097 -0.00917 0.00109
Au5 -0.00011 0.00097 0.00083
Au6 0.00083 -0.00007 -0.00031
Au7 -0.00139 0.00013 0.00079
Au8 -0.00096 -0.00251 0.00168
Au9 0.00203 0.00112 0.00084

Au1 moved by -0.00007 -0.00543 -0.01398
O1 0.00118 0.00136 0.00125
O2 0.00130 -0.00167 -0.00054
O3 -0.00583 0.00061 0.00104
O4 0.00000 0.00021 -0.00017
O5 -0.00467 -0.00065 0.00052
O6 0.00046 0.00052 0.00063
O7 0.00105 -0.00057 0.00060
O8 0.00102 -0.00110 -0.00134
O9 -0.00285 -0.00116 0.00187
O10 -0.00044 -0.00568 -0.00527
O11 0.00188 -0.00207 -0.00192
O12 -0.00196 -0.00313 -0.00257
O13 0.00208 0.00128 0.00201
O14 -0.00088 -0.00057 0.00070
O15 -0.01023 -0.09975 -0.11588
O16 -0.00168 -0.00091 0.00170
O17 -0.00033 0.00024 -0.00218
O18 0.00357 -0.00217 0.00523
O19 -0.00353 0.00462 -0.00367
O20 -0.00023 0.00122 0.00192
O21 0.00038 0.00209 -0.00282
O22 -0.00088 -0.00153 -0.00465
O23 0.01157 0.00710 0.00470
O24 -0.00327 -0.00109 -0.00048
O25 -0.00012 0.01319 0.01055
O26 -0.00672 -0.00236 -0.00308
O27 0.00066 0.00052 0.00045
O28 0.00592 0.00480 -0.00511
O29 -0.00324 -0.00018 0.00083
O30 0.00315 -0.00136 -0.00181
O31 0.00033 -0.00139 0.00186
O32 0.00448 0.00150 0.00109
O33 -0.00358 -0.00179 0.00642
O34 -0.00012 -0.00342 -0.00266
O35 0.00401 0.00060 0.00226
O36 -0.03081 -0.15017 -0.14502
K1 -0.00214 -0.00084 -0.00066
V1 -0.00536 -0.00137 -0.00616
V2 -0.00246 0.00063 0.00023
V3 0.00584 0.00656 0.00389
V4 0.00101 0.00188 0.00179
V5 -0.00399 0.00141 -0.00648
V6 0.00637 -0.00019 -0.00256
V7 0.00086 -0.00174 0.00790
V8 0.00059 -0.02554 -0.02294
V9 0.00090 -0.01499 -0.00291
V10 -0.00403 -0.04012 -0.04060
V11 0.00087 0.00376 -0.00242
V12 0.00544 0.00397 0.00029
Ag1 -0.00269 0.01382 -0.00956
Ag2 -0.00325 0.00323 0.00080
Au1 0.04602 0.28469 0.32921
Au2 -0.00337 0.00297 0.00343
Au3 -0.00064 -0.00009 -0.00056
Au4 -0.00165 0.00739 0.00000
Au5 -0.00122 -0.00008 0.00008
Au6 0.00088 0.00097 0.00155
Au7 -0.00125 -0.00035 0.00005
Au8 -0.00040 -0.00350 -0.00005
Au9 0.00200 0.00038 -0.00077

Au2 moved by 0.01500 0.00001 0.00000
O1 0.00111 0.00084 0.00009
O2 -0.00071 0.00025 0.00069
O3 -0.00572 -0.00002 0.00000
O4 -0.00174 -0.00071 -0.00089
O5 -0.00463 0.00043 0.00124
O6 -0.00064 0.00160 -0.00113
O7 0.00372 0.00189 0.00171
O8 0.01496 0.01106 0.00846
O9 -0.00227 -0.00052 0.00057
O10 -0.00043 -0.00606 -0.00649
O11 0.01782 -0.00637 -0.00797
O12 -0.00203 -0.00365 -0.00354
O13 0.00144 0.00267 0.00184
O14 -0.00100 -0.00064 -0.00021
O15 0.00133 0.00614 0.00708
O16 -0.00058 0.00044 0.00009
O17 -0.00008 0.00005 -0.00034
O18 0.00088 -0.00033 -0.00001
O19 -0.00040 0.00165 -0.00158
O20 0.00005 0.00097 0.00126
O21 -0.00051 0.00018 -0.00006
O22 -0.00093 -0.00210 -0.00423
O23 0.00970 0.00463 0.00234
O24 -0.00396 -0.00202 -0.00159
O25 -0.00077 0.01174 0.01163
O26 -0.00717 -0.00360 -0.00163
O27 -0.00045 0.00151 0.00147
O28 0.00378 0.00036 -0.00279
O29 -0.00248 -0.00049 0.00046
O30 0.00450 -0.00476 -0.00146
O31 -0.00060 -0.00041 0.00033
O32 0.00709 -0.00073 -0.00096
O33 -0.00072 -0.00079 0.00244
O34 0.00044 -0.00285 -0.00254
O35 0.00356 0.00035 0.00161
O36 0.00610 -0.01117 -0.00970
K1 -0.00212 -0.00022 -0.00002
V1 -0.00005 -0.00173 -0.00199
V2 0.01318 -0.00521 -0.00635
V3 0.00422 0.00551 0.00782
V4 0.01430 0.00948 0.00933
V5 -0.00246 -0.00233 -0.00265
V6 0.00552 -0.00063 0.00021
V7 -0.00006 0.00279 0.00376
V8 -0.01197 0.00761 0.00675
V9 0.00346 -0.01082 -0.00797
V10 -0.00118 -0.00989 -0.01101
V11 -0.00130 0.00295 0.00183
V12 0.00643 0.00375 0.00266
Ag1 0.00054 0.00196 -0.00151
Ag2 -0.00245 0.00195 0.00170
Au1 0.00854 0.00115 0.00395
Au2 -0.07413 -0.00038 -0.00804
Au3 -0.00068 -0.00019 -0.00051
Au4 0.00029 -0.00140 0.00078
Au5 -0.00036 0.00075 -0.00001
Au6 0.00141 -0.00228 0.00400
Au7 -0.00132 -0.00010 0.00040
Au8 -0.00048 -0.00299 0.00066
Au9 0.00204 0.00070 0.00002

Au2 moved by -0.01500 -0.00001 0.00000
O1 0.00122 0.00069 -0.00007
O2 0.00027 0.00061 0.00131
O3 -0.00570 0.00012 0.00006
O4 -0.00182 0.00060 0.00067
O5 -0.00364 0.00002 0.00063
O6 -0.00087 0.00189 -0.00154
O7 0.00073 -0.00251 -0.00164
O8 -0.01125 -0.01111 -0.00867
O9 -0.00207 -0.00031 0.00050
O10 -0.00038 -0.00613 -0.00656
O11 -0.01508 0.00447 0.00646
O12 -0.00209 -0.00385 -0.00359
O13 0.00260 0.00127 0.00227
O14 -0.00213 -0.00109 0.00011
O15 -0.00413 0.00961 0.01041
O16 -0.00050 0.00067 -0.00022
O17 0.00063 -0.00102 -0.00049
O18 -0.00144 -0.00004 -0.00028
O19 -0.00193 0.00161 -0.00212
O20 -0.00007 0.00130 0.00145
O21 0.00116 0.00111 -0.00256
O22 0.00018 -0.00193 -0.00297
O23 0.01022 0.00466 0.00231
O24 -0.00157 0.00011 0.00090
O25 -0.00075 0.01333 0.01150
O26 -0.00733 -0.00270 -0.00182
O27 0.00125 -0.00164 -0.00127
O28 0.00221 -0.00036 -0.00233
O29 -0.00294 -0.00028 0.00013
O30 0.00250 -0.00140 0.00249
O31 -0.00056 -0.00045 0.00041
O32 0.00927 -0.00158 -0.00175
O33 -0.00165 -0.00089 0.00219
O34 0.00056 -0.00275 -0.00365
O35 0.00327 0.00023 0.00147
O36 0.00210 -0.01287 -0.01136
K1 -0.00179 -0.00110 -0.00046
V1 -0.00184 -0.00265 -0.00092
V2 -0.01655 0.01072 0.00435
V3 0.00214 0.00633 0.00691
V4 -0.01536 -0.00458 -0.00781
V5 -0.00041 0.00025 -0.00118
V6 0.00593 -0.00114 0.00043
V7 -0.00190 0.00045 0.00362
V8 -0.00871 0.00530 0.00526
V9 0.00350 -0.01056 -0.00724
V10 0.00020 -0.00316 -0.00426
V11 -0.00083 0.00179 0.00192
V12 0.00662 0.00393 0.00302
Ag1 0.00103 0.00145 -0.00149
Ag2 -0.00386 0.00460 -0.00099
Au1 -0.01021 -0.00219 -0.00191
Au2 0.07383 0.00060 0.00877
Au3 -0.00022 0.00025 -0.00030
Au4 -0.00094 -0.00063 0.00030
Au5 -0.00099 0.00012 0.00089
Au6 0.00030 0.00317 -0.00277
Au7 -0.00132 -0.00011 0.00045
Au8 -0.00091 -0.00300 0.00101
Au9 0.00199 0.00079 0.00005

Au2 moved by 0.00685 0.01334 0.00000
O1 0.00132 0.00064 -0.00042
O2 -0.00019 0.00054 0.00094
O3 -0.00579 -0.00021 -0.00035
O4 0.00092 0.00191 -0.00220
O5 -0.00443 0.00048 0.00100
O6 -0.00119 0.00227 -0.00205
O7 0.00042 0.00269 -0.00049
O8 0.03474 0.09554 0.06956
O9 -0.00169 0.00012 -0.00004
O10 -0.00054 -0.00617 -0.00699
O11 -0.00820 0.09437 0.07137
O12 -0.00203 -0.00391 -0.00403
O13 0.00293 0.00245 0.00010
O14 -0.00131 -0.00062 -0.00116
O15 0.00019 0.00776 0.00873
O16 -0.00008 0.00122 -0.00075
O17 -0.00025 -0.00080 0.00005
O18 0.00129 0.00000 -0.00111
O19 -0.00107 0.00018 -0.00083
O20 0.00018 0.00112 0.00116
O21 -0.00315 -0.00251 0.00378
O22 -0.00018 -0.00109 -0.00314
O23 0.00957 0.00412 0.00204
O24 -0.00491 -0.00388 -0.00156
O25 -0.00029 0.01348 0.01281
O26 -0.00713 -0.00420 -0.00132
O27 0.00176 -0.00217 -0.00002
O28 0.00414 -0.00150 -0.00228
O29 -0.00271 -0.00042 -0.00030
O30 0.00416 -0.00446 0.00649
O31 -0.00086 -0.00014 -0.00024
O32 0.00755 -0.00144 -0.00150
O33 -0.00144 -0.00077 0.00162
O34 0.00000 -0.00263 -0.00467
O35 0.00312 0.00023 0.00135
O36 0.00467 -0.01126 -0.00945
K1 -0.00229 0.00023 0.00041
V1 -0.00170 -0.00326 0.00053
V2 -0.03113 0.01182 -0.00008
V3 0.00457 0.00439 0.00961
V4 0.03816 0.01606 0.01079
V5 -0.00283 -0.00359 0.00054
V6 0.00558 -0.00133 0.00137
V7 0.00251 0.00832 0.00169
V8 -0.00881 0.00880 0.00725
V9 0.00037 -0.00404 -0.00833
V10 -0.00413 -0.00605 -0.00779
V11 -0.00067 0.00184 0.00391
V12 0.00679 0.00378 0.00396
Ag1 0.00086 0.00164 -0.00165
Ag2 -0.00506 0.00617 -0.00405
Au1 0.00448 -0.00224 0.00068
Au2 -0.03445 -0.22326 -0.15278
Au3 -0.00069 0.00004 0.00004
Au4 -0.00035 -0.00095 0.00040
Au5 -0.00088 0.00048 0.00085
Au6 -0.00004 0.00190 -0.00580
Au7 -0.00133 0.00024 0.00097
Au8 -0.00049 -0.00276 0.00108
Au9 0.00201 0.00087 0.00035

Au2 moved by -0.00685 -0.01334 0.00000
O1 0.00102 0.00089 0.00045
O2 -0.00025 0.00032 0.00106
O3 -0.00563 0.00032 0.00041
O4 -0.00451 -0.00196 0.00201
O5 -0.00382 -0.00004 0.00088
O6 -0.00032 0.00121 -0.00063
O7 0.00402 -0.00340 0.00060
O8 -0.03102 -0.10016 -0.07539
O9 -0.00267 -0.00096 0.00113
O10 -0.00027 -0.00601 -0.00604
O11 0.00984 -0.09159 -0.06710
O12 -0.00210 -0.00359 -0.00310
O13 0.00111 0.00151 0.00398
O14 -0.00184 -0.00111 0.00106
O15 -0.00288 0.00793 0.00871
O16 -0.00099 -0.00011 0.00062
O17 0.00081 -0.00016 -0.00090
O18 -0.00183 -0.00041 0.00085
O19 -0.00129 0.00311 -0.00290
O20 -0.00020 0.00116 0.00156
O21 0.00394 0.00401 -0.00652
O22 -0.00059 -0.00298 -0.00405
O23 0.01035 0.00517 0.00261
O24 -0.00065 0.00202 0.00091
O25 -0.00123 0.01161 0.01034
O26 -0.00738 -0.00212 -0.00213
O27 -0.00102 0.00211 0.00027
O28 0.00186 0.00153 -0.00285
O29 -0.00272 -0.00034 0.00090
O30 0.00291 -0.00174 -0.00544
O31 -0.00029 -0.00074 0.00099
O32 0.00880 -0.00086 -0.00120
O33 -0.00092 -0.00090 0.00301
O34 0.00101 -0.00296 -0.00151
O35 0.00371 0.00035 0.00174
O36 0.00358 -0.01278 -0.01160
K1 -0.00162 -0.00155 -0.00089
V1 -0.00019 -0.00113 -0.00342
V2 0.02815 -0.00639 -0.00192
V3 0.00176 0.00749 0.00504
V4 -0.03876 -0.01113 -0.00902
V5 -0.00007 0.00156 -0.00432
V6 0.00586 -0.00045 -0.00074
V7 -0.00453 -0.00527 0.00574
V8 -0.01188 0.00410 0.00477
V9 0.00654 -0.01722 -0.00687
V10 0.00316 -0.00706 -0.00756
V11 -0.00148 0.00288 -0.00020
V12 0.00626 0.00390 0.00171
Ag1 0.00068 0.00177 -0.00135
Ag2 -0.00111 0.00026 0.00492
Au1 -0.00539 0.00140 0.00153
Au2 0.03358 0.22320 0.15307
Au3 -0.00018 0.00000 -0.00085
Au4 -0.00029 -0.00108 0.00069
Au5 -0.00047 0.00040 0.00002
Au6 0.00161 -0.00093 0.00680
Au7 -0.00131 -0.00045 -0.00013
Au8 -0.00089 -0.00323 0.00058
Au9 0.00202 0.00063 -0.00029

Au2 moved by 0.00007 0.00543 0.01398
O1 0.00134 0.00050 -0.00057
O2 -0.00024 0.00065 0.00088
O3 -0.00574 -0.00046 -0.00084
O4 0.00051 0.00385 -0.00164
O5 -0.00423 0.00052 0.00079
O6 -0.00118 0.00252 -0.00274
O7 0.00209 0.00681 -0.00022
O8 0.03481 0.10685 0.11197
O9 -0.00160 0.00071 -0.00133
O10 -0.00062 -0.00655 -0.00755
O11 -0.02540 0.11700 0.12670
O12 -0.00205 -0.00419 -0.00425
O13 0.00116 0.00256 0.00367
O14 -0.00174 -0.00093 -0.00174
O15 -0.00076 0.00901 0.00977
O16 0.00066 0.00193 -0.00185
O17 -0.00067 -0.00105 0.00050
O18 0.00109 -0.00010 -0.00160
O19 -0.00126 -0.00051 -0.00024
O20 0.00063 0.00086 0.00062
O21 -0.00524 -0.00440 0.00537
O22 -0.00113 -0.00368 -0.00297
O23 0.01007 0.00447 0.00221
O24 -0.00434 -0.00263 -0.00436
O25 -0.00033 0.01179 0.01367
O26 -0.00614 -0.00418 -0.00055
O27 0.00261 -0.00122 -0.00150
O28 0.00347 -0.00235 -0.00134
O29 -0.00210 -0.00070 -0.00074
O30 0.00645 -0.00501 0.00494
O31 -0.00168 0.00075 -0.00128
O32 0.00772 -0.00170 -0.00177
O33 -0.00196 -0.00117 0.00168
O34 0.00013 -0.00208 -0.00325
O35 0.00277 0.00012 0.00101
O36 0.00364 -0.01121 -0.00944
K1 -0.00239 0.00038 0.00077
V1 -0.00284 -0.00340 0.00215
V2 -0.04859 0.01460 0.00969
V3 0.00536 0.00437 0.01147
V4 0.04638 0.01199 0.01333
V5 -0.00344 -0.00153 0.00595
V6 0.00478 -0.00158 0.00264
V7 0.00293 0.00906 -0.00073
V8 -0.00791 0.00858 0.00651
V9 0.00034 -0.00507 -0.01206
V10 -0.00519 -0.00335 -0.00584
V11 -0.00018 0.00314 0.00710
V12 0.00727 0.00344 0.00541
Ag1 0.00086 0.00169 -0.00250
Ag2 -0.00193 -0.00076 0.00105
Au1 0.00175 -0.00320 -0.00205
Au2 -0.00880 -0.24727 -0.28243
Au3 -0.00076 0.00043 -0.00010
Au4 0.00006 -0.00119 0.00054
Au5 -0.00047 0.00080 0.00062
Au6 0.00176 -0.00668 0.00316
Au7 -0.00137 0.00051 0.00128
Au8 -0.00043 -0.00262 0.00133
Au9 0.00206 0.00086 0.00067

Au2 moved by -0.00007 -0.00543 -0.01398
O1 0.00100 0.00101 0.00056
O2 -0.00016 0.00022 0.00113
O3 -0.00568 0.00055 0.00089
O4 -0.00394 -0.00381 0.00123
O5 -0.00400 -0.00009 0.00108
O6 -0.00037 0.00100 0.00003
O7 0.00255 -0.00754 0.00046
O8 -0.03210 -0.11756 -0.12071
O9 -0.00278 -0.00157 0.00242
O10 -0.00019 -0.00562 -0.00546
O11 0.02764 -0.10814 -0.11919
O12 -0.00209 -0.00331 -0.00288
O13 0.00282 0.00137 0.00055
O14 -0.00142 -0.00081 0.00162
O15 -0.00196 0.00670 0.00767
O16 -0.00173 -0.00082 0.00171
O17 0.00122 0.00009 -0.00134
O18 -0.00162 -0.00030 0.00131
O19 -0.00109 0.00379 -0.00348
O20 -0.00066 0.00143 0.00212
O21 0.00593 0.00579 -0.00813
O22 0.00037 -0.00027 -0.00422
O23 0.00987 0.00483 0.00245
O24 -0.00123 0.00076 0.00368
O25 -0.00117 0.01325 0.00946
O26 -0.00836 -0.00214 -0.00290
O27 -0.00191 0.00105 0.00165
O28 0.00253 0.00235 -0.00377
O29 -0.00334 -0.00006 0.00134
O30 0.00058 -0.00121 -0.00376
O31 0.00054 -0.00164 0.00205
O32 0.00865 -0.00061 -0.00095
O33 -0.00040 -0.00050 0.00296
O34 0.00088 -0.00356 -0.00298
O35 0.00406 0.00046 0.00208
O36 0.00462 -0.01280 -0.01158
K1 -0.00152 -0.00169 -0.00124
V1 0.00091 -0.00104 -0.00494
V2 0.04604 -0.00943 -0.01187
V3 0.00097 0.00756 0.00314
V4 -0.04668 -0.00693 -0.01157
V5 0.00050 -0.00053 -0.00960
V6 0.00669 -0.00022 -0.00198
V7 -0.00494 -0.00598 0.00813
V8 -0.01281 0.00429 0.00548
V9 0.00656 -0.01617 -0.00316
V10 0.00414 -0.00970 -0.00944
V11 -0.00198 0.00156 -0.00348
V12 0.00577 0.00426 0.00025
Ag1 0.00068 0.00171 -0.00049
Ag2 -0.00430 0.00718 -0.00029
Au1 -0.00242 0.00227 0.00429
Au2 0.00744 0.24727 0.28240
Au3 -0.00011 -0.00037 -0.00071
Au4 -0.00070 -0.00083 0.00054
Au5 -0.00089 0.00007 0.00025
Au6 -0.00019 0.00790 -0.00209
Au7 -0.00126 -0.00072 -0.00043
Au8 -0.00096 -0.00337 0.00034
Au9 0.00196 0.00063 -0.00061

Au3 moved by 0.01500 0.00001 0.00000
O1 0.00120 0.00068 0.00052
O2 -0.00095 0.00111 0.00139
O3 -0.00575 0.00026 0.00012
O4 -0.00178 -0.00083 -0.00020
O5 -0.00432 0.00025 0.00112
O6 -0.00159 0.00179 -0.00148
O7 0.00238 -0.00049 0.00021
O8 -0.00038 0.00047 0.00024
O9 -0.00205 -0.00014 0.00067
O10 -0.00027 -0.00667 -0.00675
O11 0.00089 -0.00083 -0.00081
O12 0.01293 -0.00834 -0.00754
O13 0.00199 0.00199 0.00197
O14 -0.00175 -0.00054 0.00067
O15 -0.00130 0.00814 0.00895
O16 -0.00145 0.00017 0.00010
O17 -0.00002 -0.00069 -0.00101
O18 -0.00052 -0.00002 -0.00039
O19 -0.00253 0.00239 -0.00234
O20 0.00041 -0.00031 -0.00013
O21 0.00015 0.00054 -0.00113
O22 -0.00041 -0.00211 -0.00356
O23 0.01080 0.00697 0.00495
O24 -0.00269 -0.00120 -0.00083
O25 -0.00056 0.01319 0.01158
O26 -0.00744 -0.00320 -0.00193
O27 0.01582 0.00181 0.00212
O28 0.00315 0.00020 -0.00275
O29 -0.00328 -0.00108 0.00006
O30 0.00371 -0.00338 0.00012
O31 -0.00066 0.00018 0.00059
O32 0.00813 -0.00117 -0.00123
O33 -0.00236 -0.00081 0.00286
O34 0.00049 -0.00284 -0.00365
O35 0.00157 -0.00054 0.00089
O36 0.00475 -0.01280 -0.01135
K1 -0.00187 -0.00093 -0.00006
V1 0.00042 -0.00003 -0.00088
V2 0.00139 0.00310 -0.00090
V3 0.00308 0.00550 0.00635
V4 -0.00030 0.00275 0.00089
V5 -0.00044 -0.00085 -0.00114
V6 0.00797 -0.00148 -0.00038
V7 0.00023 0.00139 0.00300
V8 -0.00652 0.00839 0.00797
V9 0.00333 -0.01023 -0.00635
V10 -0.00041 -0.00697 -0.00766
V11 0.00044 0.00033 0.00135
V12 0.00935 0.00490 0.00383
Ag1 0.00082 0.00179 -0.00154
Ag2 -0.00323 0.00330 0.00035
Au1 -0.00030 -0.00092 0.00151
Au2 -0.00027 -0.00009 0.00006
Au3 -0.05662 0.00337 0.00258
Au4 0.00040 0.00186 -0.00251
Au5 0.01617 -0.00408 -0.00343
Au6 0.00031 -0.00056 0.00186
Au7 -0.00093 -0.00198 0.00298
Au8 -0.00084 -0.00277 0.00113
Au9 0.00151 0.00209 -0.00105

Au3 moved by -0.01500 -0.00001 0.00000
O1 0.00115 0.00083 -0.00050
O2 0.00054 -0.00020 0.00064
O3 -0.00569 -0.00014 -0.00004
O4 -0.00169 0.00081 -0.00009
O5 -0.00394 0.00020 0.00076
O6 0.00003 0.00175 -0.00122
O7 0.00199 -0.00001 -0.00020
O8 0.00292 -0.00068 -0.00063
O9 -0.00217 -0.00058 0.00024
O10 -0.00053 -0.00549 -0.00627
O11 0.00090 -0.00087 -0.00051
O12 -0.01724 0.00086 0.00041
O13 0.00200 0.00201 0.00222
O14 -0.00134 -0.00115 -0.00073
O15 -0.00142 0.00762 0.00855
O16 0.00033 0.00091 -0.00016
O17 0.00059 -0.00030 0.00013
O18 0.00000 -0.00039 0.00016
O19 0.00016 0.00088 -0.00141
O20 -0.00046 0.00260 0.00286
O21 0.00044 0.00070 -0.00144
O22 -0.00038 -0.00198 -0.00369
O23 0.00906 0.00229 -0.00032
O24 -0.00288 -0.00088 -0.00006
O25 -0.00094 0.01189 0.01153
O26 -0.00703 -0.00311 -0.00152
O27 -0.01535 -0.00174 -0.00175
O28 0.00284 -0.00018 -0.00236
O29 -0.00207 0.00027 0.00050
O30 0.00335 -0.00284 0.00097
O31 -0.00033 -0.00122 0.00029
O32 0.00817 -0.00113 -0.00147
O33 -0.00005 -0.00093 0.00180
O34 0.00052 -0.00277 -0.00258
O35 0.00519 0.00108 0.00216
O36 0.00351 -0.01129 -0.00975
K1 -0.00207 -0.00037 -0.00041
V1 -0.00236 -0.00440 -0.00194
V2 -0.00424 0.00215 -0.00130
V3 0.00322 0.00623 0.00837
V4 -0.00024 0.00203 0.00062
V5 -0.00247 -0.00126 -0.00277
V6 0.00358 -0.00036 0.00095
V7 -0.00218 0.00189 0.00443
V8 -0.01404 0.00469 0.00418
V9 0.00355 -0.01106 -0.00886
V10 -0.00054 -0.00617 -0.00773
V11 -0.00268 0.00449 0.00230
V12 0.00359 0.00302 0.00207
Ag1 0.00076 0.00164 -0.00147
Ag2 -0.00305 0.00330 0.00030
Au1 -0.00033 -0.00003 0.00068
Au2 0.00019 0.00025 0.00062
Au3 0.05459 -0.00302 -0.00312
Au4 -0.00102 -0.00391 0.00362
Au5 -0.01604 0.00465 0.00406
Au6 0.00134 0.00140 -0.00056
Au7 -0.00169 0.00177 -0.00215
Au8 -0.00055 -0.00322 0.00054
Au9 0.00251 -0.00055 0.00108

Au3 moved by 0.00685 0.01334 0.00000
O1 0.00059 -0.00016 0.00080
O2 -0.00268 0.00179 0.00279
O3 -0.00607 -0.00024 -0.00005
O4 -0.00439 -0.00484 0.00146
O5 -0.00430 0.00032 0.00101
O6 -0.00159 0.00120 -0.00122
O7 0.00201 -0.00001 -0.00023
O8 0.00216 -0.00145 -0.00150
O9 -0.00152 0.00001 -0.00044
O10 -0.00018 -0.00651 -0.00713
O11 0.00087 -0.00094 -0.00086
O12 0.00778 0.07916 0.06216
O13 0.00201 0.00209 0.00202
O14 -0.00183 -0.00001 -0.00056
O15 -0.00129 0.00820 0.00922
O16 -0.00099 0.00088 -0.00038
O17 0.00018 0.00017 -0.00148
O18 -0.00025 -0.00009 -0.00010
O19 -0.00190 0.00256 -0.00269
O20 0.00089 0.00117 0.00155
O21 0.00014 0.00064 -0.00110
O22 -0.00035 -0.00203 -0.00373
O23 0.00975 0.00583 0.00394
O24 -0.00286 -0.00104 -0.00032
O25 -0.00081 0.01283 0.01123
O26 -0.00742 -0.00318 -0.00192
O27 0.00368 0.09512 0.07666
O28 0.00334 0.00048 -0.00294
O29 -0.00135 0.00084 0.00164
O30 0.00278 -0.00259 -0.00102
O31 0.00188 -0.00424 0.00201
O32 0.00814 -0.00123 -0.00137
O33 -0.00121 -0.00143 0.00268
O34 0.00106 -0.00373 -0.00295
O35 0.00075 -0.00169 0.00000
O36 0.00474 -0.01341 -0.01168
K1 -0.00214 -0.00037 -0.00033
V1 0.00438 0.00467 -0.00218
V2 0.00170 0.02701 0.02059
V3 0.00285 0.00491 0.00766
V4 0.00013 0.00228 0.00079
V5 -0.00150 -0.00179 -0.00141
V6 0.00728 -0.00100 0.00031
V7 0.00016 0.00042 0.00378
V8 -0.00847 0.00836 0.00827
V9 0.00398 -0.01164 -0.00616
V10 -0.00086 -0.00704 -0.00773
V11 -0.00468 0.00696 0.00071
V12 0.00652 0.02891 0.02387
Ag1 0.00077 0.00194 -0.00157
Ag2 -0.00320 0.00332 0.00072
Au1 0.00007 -0.00064 0.00137
Au2 -0.00033 0.00010 0.00055
Au3 -0.02253 -0.23141 -0.16422
Au4 0.00363 0.00480 -0.01054
Au5 0.00314 -0.00422 -0.00223
Au6 -0.00038 -0.00002 -0.00009
Au7 -0.00430 0.00161 -0.00740
Au8 -0.00059 -0.00280 0.00131
Au9 0.00262 0.00116 -0.00154

Au3 moved by -0.00685 -0.01334 0.00000
O1 0.00174 0.00170 -0.00073
O2 0.00232 -0.00096 -0.00080
O3 -0.00537 0.00037 0.00015
O4 0.00099 0.00485 -0.00189
O5 -0.00395 0.00013 0.00087
O6 0.00007 0.00230 -0.00144
O7 0.00235 -0.00048 0.00023
O8 0.00024 0.00125 0.00112
O9 -0.00266 -0.00069 0.00128
O10 -0.00061 -0.00564 -0.00587
O11 0.00093 -0.00076 -0.00046
O12 -0.01110 -0.09136 -0.07547
O13 0.00198 0.00191 0.00218
O14 -0.00125 -0.00168 0.00051
O15 -0.00144 0.00756 0.00827
O16 -0.00012 0.00021 0.00030
O17 0.00044 -0.00117 0.00057
O18 -0.00027 -0.00032 -0.00013
O19 -0.00044 0.00068 -0.00104
O20 -0.00094 0.00115 0.00121
O21 0.00046 0.00062 -0.00149
O22 -0.00044 -0.00209 -0.00354
O23 0.01015 0.00344 0.00071
O24 -0.00272 -0.00104 -0.00058
O25 -0.00071 0.01224 0.01187
O26 -0.00705 -0.00313 -0.00152
O27 -0.00402 -0.09010 -0.06995
O28 0.00265 -0.00047 -0.00217
O29 -0.00400 -0.00160 -0.00105
O30 0.00432 -0.00368 0.00217
O31 -0.00281 0.00314 -0.00105
O32 0.00817 -0.00108 -0.00133
O33 -0.00118 -0.00030 0.00198
O34 -0.00007 -0.00188 -0.00329
O35 0.00585 0.00221 0.00306
O36 0.00351 -0.01067 -0.00941
K1 -0.00180 -0.00092 -0.00014
V1 -0.00643 -0.00909 -0.00065
V2 -0.00451 -0.02154 -0.02248
V3 0.00343 0.00679 0.00707
V4 -0.00069 0.00248 0.00073
V5 -0.00144 -0.00033 -0.00250
V6 0.00424 -0.00083 0.00023
V7 -0.00219 0.00289 0.00368
V8 -0.01213 0.00471 0.00385
V9 0.00289 -0.00961 -0.00906
V10 -0.00009 -0.00609 -0.00764
V11 0.00240 -0.00214 0.00291
V12 0.00652 -0.02120 -0.01823
Ag1 0.00081 0.00149 -0.00144
Ag2 -0.00308 0.00329 -0.00007
Au1 -0.00070 -0.00032 0.00083
Au2 0.00027 0.00003 0.00013
Au3 0.02214 0.23177 0.16274
Au4 -0.00453 -0.00728 0.01245
Au5 -0.00444 0.00498 0.00307
Au6 0.00210 0.00087 0.00139
Au7 0.00152 -0.00180 0.00800
Au8 -0.00078 -0.00317 0.00037
Au9 0.00144 0.00036 0.00153

Au3 moved by 0.00007 0.00543 0.01398
O1 0.00074 0.00039 0.00084
O2 -0.00069 -0.00010 0.00242
O3 -0.00611 0.00031 0.00024
O4 -0.00404 -0.00318 0.00198
O5 -0.00352 -0.00002 0.00030
O6 -0.00044 0.00058 0.00038
O7 0.00120 0.00093 -0.00152
O8 0.00304 -0.00224 -0.00201
O9 -0.00039 0.00023 -0.00360
O10 0.00022 -0.00537 -0.00710
O11 0.00045 -0.00108 -0.00134
O12 0.00189 0.09982 0.10743
O13 0.00210 0.00162 0.00102
O14 -0.00273 0.00108 0.00087
O15 -0.00131 0.00717 0.00766
O16 -0.00132 0.00047 -0.00034
O17 0.00153 0.00159 0.00073
O18 -0.00117 0.00075 -0.00138
O19 -0.00023 0.00149 -0.00200
O20 0.00093 0.00228 0.00270
O21 0.00127 0.00177 -0.00267
O22 -0.00053 -0.00231 -0.00457
O23 0.00947 0.00525 0.00312
O24 -0.00272 -0.00155 -0.00163
O25 -0.00131 0.01335 0.01087
O26 -0.00767 -0.00328 -0.00240
O27 -0.00396 0.12114 0.12397
O28 0.00391 0.00100 -0.00412
O29 -0.00245 -0.00098 0.00172
O30 0.00211 -0.00265 -0.00346
O31 0.00195 -0.00379 0.00256
O32 0.00874 -0.00144 -0.00203
O33 -0.00188 -0.00249 0.00422
O34 0.00094 -0.00326 -0.00230
O35 0.00083 -0.00193 -0.00020
O36 0.00448 -0.01256 -0.01077
K1 -0.00204 -0.00067 0.00041
V1 0.00063 0.00086 -0.00532
V2 0.00108 0.03515 0.02853
V3 0.00182 0.00498 0.01153
V4 0.00043 0.00178 0.00330
V5 0.00088 -0.00135 0.00104
V6 0.00656 -0.00060 -0.00106
V7 -0.00363 0.00114 0.00680
V8 -0.01000 0.00841 0.00538
V9 0.00460 -0.01169 -0.00315
V10 -0.00120 -0.00682 -0.00505
V11 -0.00234 0.00546 -0.00223
V12 0.00458 0.03648 0.03190
Ag1 0.00079 0.00186 -0.00094
Ag2 -0.00313 0.00335 0.00162
Au1 -0.00061 0.00005 0.00108
Au2 -0.00020 0.00062 0.00058
Au3 0.00355 -0.26798 -0.29874
Au4 -0.00309 -0.01007 0.00363
Au5 -0.00560 -0.00169 -0.00307
Au6 0.00142 -0.00078 -0.00013
Au7 0.00161 -0.00810 0.00373
Au8 -0.00048 -0.00236 0.00113
Au9 0.00108 -0.00102 -0.00053

Au3 moved by -0.00007 -0.00543 -0.01398
O1 0.00159 0.00110 -0.00082
O2 0.00031 0.00101 -0.00043
O3 -0.00533 -0.00018 -0.00014
O4 0.00066 0.00324 -0.00240
O5 -0.00474 0.00047 0.00159
O6 -0.00109 0.00293 -0.00306
O7 0.00317 -0.00142 0.00152
O8 -0.00068 0.00202 0.00161
O9 -0.00378 -0.00085 0.00447
O10 -0.00105 -0.00681 -0.00588
O11 0.00135 -0.00062 0.00002
O12 -0.00608 -0.11902 -0.12423
O13 0.00189 0.00239 0.00318
O14 -0.00035 -0.00284 -0.00098
O15 -0.00141 0.00860 0.00984
O16 0.00023 0.00063 0.00025
O17 -0.00094 -0.00250 -0.00155
O18 0.00067 -0.00117 0.00117
O19 -0.00209 0.00175 -0.00171
O20 -0.00099 0.00001 0.00002
O21 -0.00066 -0.00052 0.00008
O22 -0.00026 -0.00180 -0.00269
O23 0.01037 0.00403 0.00150
O24 -0.00285 -0.00054 0.00074
O25 -0.00021 0.01174 0.01221
O26 -0.00681 -0.00303 -0.00105
O27 0.00446 -0.10901 -0.11388
O28 0.00209 -0.00099 -0.00100
O29 -0.00287 0.00015 -0.00114
O30 0.00502 -0.00368 0.00458
O31 -0.00288 0.00267 -0.00158
O32 0.00757 -0.00087 -0.00068
O33 -0.00049 0.00077 0.00042
O34 0.00006 -0.00233 -0.00392
O35 0.00574 0.00248 0.00328
O36 0.00378 -0.01154 -0.01034
K1 -0.00190 -0.00062 -0.00089
V1 -0.00264 -0.00530 0.00254
V2 -0.00384 -0.02931 -0.03020
V3 0.00449 0.00671 0.00313
V4 -0.00097 0.00299 -0.00179
V5 -0.00386 -0.00078 -0.00500
V6 0.00495 -0.00125 0.00162
V7 0.00159 0.00217 0.00069
V8 -0.01062 0.00465 0.00674
V9 0.00228 -0.00955 -0.01199
V10 0.00024 -0.00631 -0.01034
V11 0.00004 -0.00063 0.00583
V12 0.00847 -0.02916 -0.02650
Ag1 0.00079 0.00157 -0.00207
Ag2 -0.00315 0.00326 -0.00096
Au1 -0.00002 -0.00101 0.00112
Au2 0.00015 -0.00050 0.00010
Au3 -0.00405 0.26767 0.29793
Au4 0.00231 0.00765 -0.00237
Au5 0.00431 0.00258 0.00401
Au6 0.00032 0.00159 0.00143
Au7 -0.00441 0.00830 -0.00310
Au8 -0.00088 -0.00360 0.00054
Au9 0.00303 0.00261 0.00054

Au4 moved by 0.01500 0.00001 0.00000
O1 0.00061 -0.00258 -0.00227
O2 0.01017 -0.00780 -0.00518
O3 -0.00572 -0.00007 -0.00008
O4 -0.00226 -0.00007 0.00086
O5 -0.00375 0.00002 0.00069
O6 -0.00187 0.00282 -0.00221
O7 0.00217 -0.00036 0.00006
O8 0.00107 0.00041 -0.00017
O9 -0.00234 -0.00063 0.00078
O10 -0.00044 -0.00634 -0.00669
O11 0.00017 -0.00105 -0.00108
O12 -0.00211 -0.00326 -0.00392
O13 0.00213 0.00213 0.00213
O14 -0.00135 -0.00067 0.00011
O15 -0.00143 0.00742 0.00936
O16 -0.00038 0.00083 -0.00029
O17 0.01425 0.00972 0.00946
O18 -0.00030 -0.00011 -0.00019
O19 -0.00107 0.00105 -0.00283
O20 -0.00067 0.00132 0.00174
O21 -0.00004 -0.00032 -0.00146
O22 -0.00133 0.00023 -0.00162
O23 0.00928 0.00396 0.00214
O24 -0.00285 -0.00099 -0.00031
O25 0.00126 0.01346 0.01216
O26 -0.00828 -0.00352 -0.00217
O27 0.00020 0.00035 -0.00029
O28 0.00369 -0.00002 -0.00242
O29 -0.00346 -0.00039 0.00033
O30 0.00404 -0.00303 0.00045
O31 -0.00003 -0.00061 0.00029
O32 0.00856 -0.00130 -0.00125
O33 -0.00038 -0.00037 0.00184
O34 0.00238 -0.00391 -0.00397
O35 0.00391 0.00049 0.00134
O36 0.00383 -0.01240 -0.01008
K1 -0.00195 -0.00060 -0.00026
V1 0.01386 0.00704 0.00518
V2 -0.00044 0.00395 -0.00066
V3 0.00306 0.00634 0.00754
V4 0.00094 0.00301 0.00001
V5 -0.00185 -0.00136 -0.00189
V6 0.00679 -0.00147 0.00137
V7 0.01174 -0.00603 -0.00350
V8 -0.00928 0.00577 0.00660
V9 0.00240 -0.00826 -0.00499
V10 -0.00086 -0.00557 -0.00716
V11 -0.00233 0.00052 0.00033
V12 0.00600 0.00288 0.00254
Ag1 0.00081 0.00167 -0.00167
Ag2 -0.00339 0.00290 0.00017
Au1 0.00039 -0.00462 0.00411
Au2 0.00059 -0.00027 0.00089
Au3 0.00028 0.00426 -0.00499
Au4 -0.07358 -0.00260 -0.00093
Au5 0.00012 0.00080 -0.00007
Au6 0.01889 -0.00037 0.00017
Au7 -0.00082 -0.00048 0.00082
Au8 -0.00069 -0.00301 0.00088
Au9 0.00168 0.00112 0.00025

Au4 moved by -0.01500 -0.00001 0.00000
O1 0.00164 0.00389 0.00214
O2 -0.01151 0.00876 0.00733
O3 -0.00570 0.00016 0.00013
O4 -0.00149 -0.00025 -0.00084
O5 -0.00451 0.00042 0.00118
O6 0.00027 0.00072 -0.00057
O7 0.00220 -0.00016 -0.00005
O8 0.00157 -0.00064 -0.00026
O9 -0.00200 -0.00021 0.00032
O10 -0.00039 -0.00588 -0.00638
O11 0.00159 -0.00066 -0.00027
O12 -0.00203 -0.00418 -0.00315
O13 0.00187 0.00186 0.00205
O14 -0.00175 -0.00105 -0.00021
O15 -0.00129 0.00830 0.00809
O16 -0.00071 0.00028 0.00017
O17 -0.01470 -0.01075 -0.01035
O18 -0.00024 -0.00027 -0.00007
O19 -0.00137 0.00228 -0.00099
O20 0.00062 0.00097 0.00099
O21 0.00052 0.00144 -0.00100
O22 0.00055 -0.00404 -0.00540
O23 0.01061 0.00532 0.00251
O24 -0.00273 -0.00109 -0.00059
O25 -0.00272 0.01159 0.01094
O26 -0.00626 -0.00282 -0.00131
O27 0.00047 -0.00029 0.00068
O28 0.00234 0.00006 -0.00274
O29 -0.00198 -0.00037 0.00028
O30 0.00292 -0.00308 0.00048
O31 -0.00112 -0.00026 0.00047
O32 0.00776 -0.00100 -0.00144
O33 -0.00195 -0.00128 0.00277
O34 -0.00135 -0.00168 -0.00222
O35 0.00296 0.00011 0.00174
O36 0.00441 -0.01160 -0.01095
K1 -0.00197 -0.00071 -0.00021
V1 -0.01507 -0.01122 -0.00811
V2 -0.00230 0.00162 -0.00135
V3 0.00331 0.00551 0.00720
V4 -0.00143 0.00181 0.00146
V5 -0.00107 -0.00075 -0.00197
V6 0.00470 -0.00031 -0.00069
V7 -0.01309 0.00920 0.01082
V8 -0.01137 0.00717 0.00548
V9 0.00455 -0.01302 -0.01009
V10 -0.00012 -0.00758 -0.00821
V11 0.00018 0.00413 0.00333
V12 0.00700 0.00476 0.00311
Ag1 0.00079 0.00174 -0.00133
Ag2 -0.00292 0.00369 0.00048
Au1 -0.00106 0.00365 -0.00190
Au2 -0.00064 0.00042 -0.00019
Au3 -0.00115 -0.00417 0.00409
Au4 0.07235 0.00054 0.00200
Au5 -0.00145 0.00009 0.00093
Au6 -0.01561 0.00118 0.00106
Au7 -0.00182 0.00026 0.00002
Au8 -0.00068 -0.00298 0.00079
Au9 0.00239 0.00041 -0.00017

Au4 moved by 0.00685 0.01334 0.00000
O1 0.00010 -0.00311 -0.00146
O2 -0.01587 0.08179 0.06700
O3 -0.00577 -0.00021 -0.00041
O4 -0.00461 -0.00214 0.00539
O5 -0.00381 0.00008 0.00065
O6 -0.00379 0.00390 -0.00363
O7 0.00174 0.00027 -0.00046
O8 0.00145 -0.00061 0.00002
O9 -0.00203 -0.00028 0.00006
O10 -0.00053 -0.00652 -0.00715
O11 0.00069 -0.00081 -0.00089
O12 -0.00163 -0.00291 -0.00519
O13 0.00211 0.00183 0.00173
O14 -0.00162 -0.00076 -0.00013
O15 -0.00197 0.00836 0.00713
O16 0.00002 0.00141 -0.00083
O17 0.02924 0.09115 0.07510
O18 -0.00050 0.00016 -0.00056
O19 0.00074 0.00056 0.00193
O20 -0.00052 0.00136 0.00153
O21 0.00200 0.00184 -0.00226
O22 0.00018 -0.00303 -0.00336
O23 0.00948 0.00378 0.00251
O24 -0.00278 -0.00106 -0.00069
O25 -0.00070 0.01360 0.01253
O26 -0.00814 -0.00379 -0.00220
O27 0.00005 0.00168 0.00105
O28 0.00286 0.00039 -0.00387
O29 -0.00274 -0.00105 -0.00006
O30 0.00314 -0.00411 0.00069
O31 0.00008 -0.00035 -0.00057
O32 0.00815 -0.00111 -0.00206
O33 -0.00041 -0.00185 0.00279
O34 0.00199 -0.00297 -0.00297
O35 0.00390 0.00048 0.00065
O36 0.00490 -0.01052 -0.00905
K1 -0.00194 -0.00047 0.00004
V1 0.03774 0.01613 0.00601
V2 0.00200 0.01037 -0.00179
V3 0.00331 0.00601 0.00846
V4 -0.00025 0.00148 0.00173
V5 -0.00176 -0.00162 -0.00101
V6 0.00699 -0.00222 0.00278
V7 -0.02628 0.00923 0.00757
V8 -0.01287 0.01148 0.00454
V9 0.00602 -0.00781 -0.00468
V10 -0.00020 -0.00798 -0.00566
V11 -0.00401 0.00356 0.00248
V12 0.00556 0.00217 0.00484
Ag1 0.00073 0.00168 -0.00093
Ag2 -0.00312 0.00360 0.00082
Au1 -0.00323 0.00629 -0.00861
Au2 -0.00010 0.00016 0.00033
Au3 0.00260 0.00690 -0.01321
Au4 -0.03483 -0.21975 -0.13821
Au5 0.00002 0.00074 0.00000
Au6 0.00781 -0.00356 -0.00148
Au7 -0.00066 -0.00029 0.00115
Au8 -0.00068 -0.00270 0.00130
Au9 0.00175 0.00115 0.00062

Au4 moved by -0.00685 -0.01334 0.00000
O1 0.00221 0.00438 0.00128
O2 0.01564 -0.08542 -0.07058
O3 -0.00565 0.00029 0.00046
O4 0.00069 0.00162 -0.00525
O5 -0.00447 0.00037 0.00123
O6 0.00221 -0.00032 0.00083
O7 0.00264 -0.00080 0.00048
O8 0.00119 0.00037 -0.00045
O9 -0.00232 -0.00056 0.00105
O10 -0.00029 -0.00568 -0.00591
O11 0.00107 -0.00091 -0.00045
O12 -0.00252 -0.00450 -0.00184
O13 0.00189 0.00216 0.00246
O14 -0.00148 -0.00096 0.00004
O15 -0.00076 0.00737 0.01031
O16 -0.00110 -0.00030 0.00071
O17 -0.02970 -0.08845 -0.07067
O18 -0.00005 -0.00054 0.00030
O19 -0.00322 0.00284 -0.00585
O20 0.00047 0.00092 0.00120
O21 -0.00151 -0.00082 -0.00021
O22 -0.00095 -0.00080 -0.00369
O23 0.01039 0.00549 0.00212
O24 -0.00279 -0.00102 -0.00021
O25 -0.00079 0.01147 0.01060
O26 -0.00640 -0.00254 -0.00127
O27 0.00062 -0.00160 -0.00066
O28 0.00317 -0.00035 -0.00127
O29 -0.00268 0.00027 0.00065
O30 0.00381 -0.00201 0.00024
O31 -0.00125 -0.00051 0.00131
O32 0.00817 -0.00119 -0.00064
O33 -0.00190 0.00023 0.00179
O34 -0.00100 -0.00260 -0.00319
O35 0.00298 0.00012 0.00244
O36 0.00332 -0.01351 -0.01201
K1 -0.00197 -0.00083 -0.00052
V1 -0.03943 -0.02048 -0.00915
V2 -0.00468 -0.00458 -0.00022
V3 0.00308 0.00585 0.00627
V4 -0.00022 0.00335 -0.00029
V5 -0.00117 -0.00050 -0.00286
V6 0.00450 0.00043 -0.00208
V7 0.02459 -0.00600 -0.00013
V8 -0.00774 0.00131 0.00758
V9 0.00097 -0.01349 -0.01042
V10 -0.00077 -0.00516 -0.00969
V11 0.00183 0.00111 0.00125
V12 0.00746 0.00543 0.00077
Ag1 0.00087 0.00174 -0.00208
Ag2 -0.00320 0.00298 -0.00018
Au1 0.00285 -0.00761 0.01129
Au2 0.00003 0.00000 0.00036
Au3 -0.00318 -0.00640 0.01155
Au4 0.03421 0.21871 0.14008
Au5 -0.00135 0.00014 0.00087
Au6 -0.00592 0.00431 0.00270
Au7 -0.00197 0.00008 -0.00030
Au8 -0.00070 -0.00329 0.00037
Au9 0.00231 0.00038 -0.00053

Au4 moved by 0.00007 0.00543 0.01398
O1 -0.00089 -0.00171 -0.00245
O2 -0.02827 0.10379 0.11761
O3 -0.00584 -0.00035 -0.00076
O4 -0.00514 -0.00247 0.00427
O5 -0.00322 -0.00004 0.00014
O6 -0.00443 0.00526 -0.00489
O7 0.00156 0.00109 -0.00136
O8 0.00058 -0.00079 0.00042
O9 -0.00125 0.00055 -0.00125
O10 -0.00066 -0.00675 -0.00751
O11 0.00102 -0.00060 -0.00085
O12 -0.00181 -0.00243 -0.00276
O13 0.00199 0.00135 0.00107
O14 -0.00231 -0.00122 -0.00083
O15 -0.00138 0.00924 0.01016
O16 0.00029 0.00202 -0.00176
O17 0.03400 0.10843 0.12161
O18 -0.00161 0.00113 -0.00188
O19 0.00247 -0.00057 0.00311
O20 -0.00018 0.00137 0.00118
O21 0.00278 0.00473 -0.00271
O22 0.00116 -0.00385 -0.00628
O23 0.01065 0.00448 0.00304
O24 -0.00256 -0.00129 -0.00118
O25 -0.00200 0.01350 0.01274
O26 -0.00726 -0.00349 -0.00196
O27 -0.00038 -0.00078 0.00182
O28 0.00218 -0.00008 -0.00420
O29 -0.00283 -0.00082 0.00007
O30 0.00314 -0.00505 0.00161
O31 0.00010 -0.00050 -0.00053
O32 0.00859 -0.00140 -0.00273
O33 -0.00116 -0.00246 0.00352
O34 0.00146 -0.00207 -0.00210
O35 0.00312 0.00002 0.00034
O36 0.00475 -0.01286 -0.00871
K1 -0.00195 -0.00049 0.00049
V1 0.04365 0.01394 0.00986
V2 0.00165 0.00803 -0.00514
V3 0.00272 0.00567 0.00987
V4 -0.00208 0.00053 0.00437
V5 -0.00074 -0.00179 0.00082
V6 0.00731 -0.00244 0.00458
V7 -0.04744 0.01554 0.01744
V8 -0.01325 0.01100 0.00195
V9 0.00736 -0.00790 -0.00570
V10 0.00095 -0.00682 -0.00116
V11 -0.00365 0.00476 0.00296
V12 0.00542 0.00431 0.00853
Ag1 0.00047 0.00222 -0.00121
Ag2 -0.00286 0.00408 0.00133
Au1 0.00088 -0.00913 0.00176
Au2 0.00006 -0.00009 0.00035
Au3 -0.00215 -0.00843 0.00241
Au4 -0.00201 -0.23522 -0.27865
Au5 -0.00098 0.00029 0.00043
Au6 -0.00029 -0.00305 -0.00398
Au7 -0.00145 0.00042 0.00065
Au8 -0.00067 -0.00236 0.00168
Au9 0.00238 0.00152 0.00037

Au4 moved by -0.00007 -0.00543 -0.01398
O1 0.00326 0.00295 0.00225
O2 0.02742 -0.11346 -0.12448
O3 -0.00557 0.00042 0.00079
O4 0.00133 0.00209 -0.00411
O5 -0.00503 0.00048 0.00171
O6 0.00277 -0.00159 0.00195
O7 0.00285 -0.00165 0.00139
O8 0.00206 0.00055 -0.00085
O9 -0.00312 -0.00141 0.00237
O10 -0.00016 -0.00546 -0.00556
O11 0.00071 -0.00113 -0.00050
O12 -0.00233 -0.00508 -0.00437
O13 0.00201 0.00264 0.00311
O14 -0.00079 -0.00050 0.00075
O15 -0.00133 0.00654 0.00737
O16 -0.00134 -0.00088 0.00161
O17 -0.03331 -0.09924 -0.11344
O18 0.00104 -0.00149 0.00160
O19 -0.00496 0.00398 -0.00707
O20 0.00011 0.00092 0.00155
O21 -0.00242 -0.00375 0.00043
O22 -0.00189 0.00008 -0.00068
O23 0.00924 0.00479 0.00160
O24 -0.00301 -0.00077 0.00031
O25 0.00047 0.01156 0.01036
O26 -0.00730 -0.00284 -0.00151
O27 0.00104 0.00082 -0.00143
O28 0.00383 0.00011 -0.00096
O29 -0.00263 0.00006 0.00054
O30 0.00382 -0.00108 -0.00066
O31 -0.00127 -0.00036 0.00129
O32 0.00776 -0.00091 0.00002
O33 -0.00117 0.00083 0.00107
O34 -0.00047 -0.00351 -0.00407
O35 0.00377 0.00057 0.00276
O36 0.00347 -0.01111 -0.01233
K1 -0.00196 -0.00082 -0.00096
V1 -0.04565 -0.01854 -0.01296
V2 -0.00434 -0.00232 0.00311
V3 0.00364 0.00621 0.00484
V4 0.00161 0.00436 -0.00301
V5 -0.00219 -0.00035 -0.00467
V6 0.00418 0.00061 -0.00382
V7 0.04526 -0.01199 -0.00986
V8 -0.00735 0.00180 0.01017
V9 -0.00035 -0.01339 -0.00941
V10 -0.00188 -0.00632 -0.01406
V11 0.00155 -0.00012 0.00071
V12 0.00762 0.00330 -0.00301
Ag1 0.00113 0.00118 -0.00179
Ag2 -0.00346 0.00251 -0.00068
Au1 -0.00144 0.00788 0.00048
Au2 -0.00012 0.00025 0.00035
Au3 0.00146 0.00884 -0.00341
Au4 0.00210 0.23345 0.27956
Au5 -0.00037 0.00059 0.00044
Au6 0.00195 0.00394 0.00527
Au7 -0.00119 -0.00064 0.00019
Au8 -0.00071 -0.00364 -0.00001
Au9 0.00167 0.00001 -0.00028

Au5 moved by 0.01500 0.00001 0.00000
O1 0.00098 0.00051 0.00047
O2 -0.00061 -0.00012 0.00097
O3 -0.00670 0.00016 0.00009
O4 -0.00155 -0.00011 -0.00007
O5 -0.00347 -0.00014 0.00091
O6 0.00029 0.00040 -0.00191
O7 0.00196 0.00007 -0.00034
O8 0.00088 -0.00021 -0.00026
O9 -0.00155 -0.00031 0.00027
O10 -0.00059 -0.00661 -0.00607
O11 0.00090 -0.00075 -0.00063
O12 0.00136 -0.00169 -0.00138
O13 0.00184 0.00211 0.00218
O14 -0.00237 -0.00116 -0.00049
O15 -0.00121 0.00757 0.00849
O16 0.00000 -0.00027 -0.00087
O17 -0.00033 -0.00023 -0.00003
O18 -0.00032 -0.00020 -0.00016
O19 -0.00279 0.00268 -0.00346
O20 0.01949 0.01124 0.01123
O21 0.00054 0.00100 -0.00171
O22 -0.00054 -0.00224 -0.00392
O23 0.01670 -0.00434 -0.00498
O24 -0.00278 -0.00109 -0.00060
O25 -0.00081 0.01290 0.01108
O26 -0.00691 -0.00297 -0.00182
O27 0.00214 -0.00111 -0.00075
O28 0.00306 -0.00008 -0.00265
O29 -0.00302 0.00015 0.00047
O30 0.00385 -0.00319 0.00036
O31 0.00046 -0.00101 0.00070
O32 0.00865 -0.00143 -0.00171
O33 -0.00251 -0.00224 0.00377
O34 0.00038 -0.00202 -0.00354
O35 0.00261 0.00003 0.00138
O36 0.00522 -0.01670 -0.01427
K1 -0.00210 -0.00094 -0.00047
V1 0.00030 -0.00324 -0.00140
V2 -0.00223 0.00197 -0.00178
V3 0.00275 0.00705 0.00865
V4 -0.00041 0.00208 0.00121
V5 0.00001 -0.00033 -0.00277
V6 0.01587 -0.00906 -0.00782
V7 0.00026 0.00088 0.00499
V8 0.00435 0.01794 0.01474
V9 0.00302 -0.01125 -0.00752
V10 -0.00103 -0.00617 -0.00716
V11 -0.00009 0.00459 0.00177
V12 0.00646 0.00777 0.00609
Ag1 0.00088 0.00171 -0.00138
Ag2 -0.00311 0.00332 0.00047
Au1 -0.00102 0.00017 0.00144
Au2 0.00028 -0.00031 0.00072
Au3 0.01494 -0.00385 -0.00414
Au4 0.00046 -0.00066 0.00008
Au5 -0.07567 0.00323 0.00240
Au6 0.00134 0.00301 -0.00359
Au7 -0.00065 -0.00046 0.00075
Au8 -0.00027 -0.00246 0.00055
Au9 0.00239 -0.00359 0.00344

Au5 moved by -0.01500 -0.00001 0.00000
O1 0.00136 0.00098 -0.00047
O2 0.00016 0.00099 0.00101
O3 -0.00467 -0.00029 -0.00024
O4 -0.00210 -0.00009 -0.00006
O5 -0.00483 0.00061 0.00097
O6 -0.00169 0.00299 -0.00064
O7 0.00242 -0.00060 0.00036
O8 0.00179 -0.00004 -0.00017
O9 -0.00281 -0.00053 0.00085
O10 -0.00021 -0.00554 -0.00692
O11 0.00088 -0.00096 -0.00070
O12 -0.00560 -0.00576 -0.00571
O13 0.00216 0.00186 0.00200
O14 -0.00072 -0.00056 0.00041
O15 -0.00150 0.00821 0.00904
O16 -0.00099 0.00145 0.00068
O17 0.00090 -0.00073 -0.00083
O18 -0.00022 -0.00019 -0.00009
O19 0.00057 0.00047 -0.00009
O20 -0.01848 -0.00888 -0.00844
O21 0.00001 0.00019 -0.00082
O22 -0.00024 -0.00181 -0.00329
O23 0.00401 0.01359 0.00957
O24 -0.00279 -0.00100 -0.00031
O25 -0.00070 0.01217 0.01203
O26 -0.00760 -0.00335 -0.00164
O27 -0.00149 0.00122 0.00117
O28 0.00295 0.00013 -0.00248
O29 -0.00238 -0.00094 0.00012
O30 0.00307 -0.00290 0.00055
O31 -0.00166 0.00021 0.00000
O32 0.00763 -0.00086 -0.00098
O33 0.00029 0.00073 0.00069
O34 0.00063 -0.00352 -0.00264
O35 0.00430 0.00057 0.00173
O36 0.00304 -0.00717 -0.00666
K1 -0.00181 -0.00035 0.00002
V1 -0.00217 -0.00111 -0.00154
V2 -0.00053 0.00359 -0.00015
V3 0.00367 0.00477 0.00607
V4 -0.00011 0.00273 0.00028
V5 -0.00296 -0.00178 -0.00108
V6 -0.00501 0.00724 0.00834
V7 -0.00227 0.00243 0.00231
V8 -0.02562 -0.00522 -0.00281
V9 0.00394 -0.01013 -0.00768
V10 0.00009 -0.00702 -0.00824
V11 -0.00209 0.00006 0.00202
V12 0.00653 -0.00028 -0.00056
Ag1 0.00070 0.00172 -0.00164
Ag2 -0.00319 0.00329 0.00018
Au1 0.00037 -0.00114 0.00075
Au2 -0.00035 0.00048 -0.00003
Au3 -0.01727 0.00416 0.00356
Au4 -0.00111 -0.00139 0.00102
Au5 0.07478 -0.00235 -0.00149
Au6 0.00036 -0.00217 0.00490
Au7 -0.00201 0.00026 0.00009
Au8 -0.00112 -0.00352 0.00111
Au9 0.00168 0.00511 -0.00340

Au5 moved by 0.00685 0.01334 0.00000
O1 0.00162 0.00125 0.00113
O2 -0.00071 -0.00042 0.00121
O3 -0.00457 -0.00163 0.00024
O4 -0.00107 -0.00071 0.00025
O5 -0.00460 0.00070 0.00021
O6 0.00081 0.00080 0.00290
O7 0.00203 0.00011 -0.00037
O8 0.00140 -0.00072 -0.00054
O9 -0.00246 0.00010 -0.00104
O10 -0.00067 -0.00522 -0.00763
O11 0.00083 -0.00077 -0.00073
O12 -0.00079 -0.00244 -0.00192
O13 0.00196 0.00189 0.00177
O14 -0.00164 -0.00075 -0.00022
O15 -0.00132 0.00743 0.00821
O16 0.00186 0.00315 -0.00176
O17 -0.00016 -0.00027 -0.00017
O18 -0.00078 0.00032 -0.00062
O19 -0.00386 0.00273 -0.00392
O20 0.03121 0.09233 0.07119
O21 0.00064 0.00112 -0.00181
O22 -0.00054 -0.00218 -0.00393
O23 -0.00443 0.08917 0.07268
O24 -0.00268 -0.00125 -0.00074
O25 -0.00033 0.01334 0.01000
O26 -0.00702 -0.00296 -0.00210
O27 0.00153 -0.00001 0.00042
O28 0.00313 0.00014 -0.00298
O29 -0.00249 -0.00129 0.00051
O30 0.00394 -0.00310 -0.00002
O31 -0.00132 -0.00211 0.00070
O32 0.00846 -0.00127 -0.00155
O33 -0.00552 -0.00510 0.00758
O34 0.00053 -0.00028 -0.00240
O35 0.00292 -0.00060 0.00089
O36 0.00420 -0.01676 -0.01303
K1 -0.00174 -0.00011 0.00044
V1 -0.00362 0.00319 -0.00252
V2 -0.00341 0.00360 -0.00055
V3 0.00385 0.00374 0.00901
V4 -0.00044 0.00197 0.00146
V5 -0.00163 -0.00208 -0.00070
V6 -0.02256 0.00416 0.00339
V7 0.00038 0.00053 0.00551
V8 0.02545 0.02937 0.01820
V9 0.00282 -0.01138 -0.00620
V10 -0.00048 -0.00647 -0.00665
V11 0.00286 0.01218 0.00056
V12 0.01067 0.00746 0.00644
Ag1 0.00083 0.00180 -0.00104
Ag2 -0.00309 0.00350 0.00066
Au1 -0.00070 0.00016 0.00161
Au2 0.00039 -0.00020 0.00090
Au3 0.00301 -0.00438 -0.00316
Au4 0.00035 -0.00072 0.00014
Au5 -0.03245 -0.21760 -0.14432
Au6 0.00227 0.00240 -0.00925
Au7 -0.00158 0.00006 0.00048
Au8 -0.00118 -0.00279 0.00146
Au9 -0.00007 0.00684 -0.00830

Au5 moved by -0.00685 -0.01334 0.00000
O1 0.00072 0.00026 -0.00111
O2 0.00028 0.00129 0.00078
O3 -0.00681 0.00152 -0.00034
O4 -0.00262 0.00047 -0.00032
O5 -0.00370 -0.00024 0.00168
O6 -0.00216 0.00253 -0.00534
O7 0.00234 -0.00064 0.00039
O8 0.00126 0.00049 0.00012
O9 -0.00189 -0.00093 0.00214
O10 -0.00013 -0.00695 -0.00535
O11 0.00094 -0.00095 -0.00061
O12 -0.00341 -0.00500 -0.00519
O13 0.00205 0.00208 0.00239
O14 -0.00145 -0.00097 0.00014
O15 -0.00139 0.00836 0.00932
O16 -0.00289 -0.00187 0.00158
O17 0.00074 -0.00069 -0.00069
O18 0.00024 -0.00071 0.00037
O19 0.00166 0.00034 0.00042
O20 -0.03026 -0.09392 -0.07382
O21 -0.00009 0.00006 -0.00071
O22 -0.00023 -0.00187 -0.00328
O23 0.02418 -0.07524 -0.06226
O24 -0.00289 -0.00085 -0.00018
O25 -0.00117 0.01170 0.01307
O26 -0.00752 -0.00337 -0.00136
O27 -0.00083 0.00008 -0.00005
O28 0.00291 -0.00008 -0.00217
O29 -0.00291 0.00052 0.00009
O30 0.00299 -0.00300 0.00095
O31 0.00016 0.00130 0.00002
O32 0.00783 -0.00103 -0.00115
O33 0.00340 0.00375 -0.00323
O34 0.00048 -0.00534 -0.00374
O35 0.00398 0.00119 0.00220
O36 0.00398 -0.00705 -0.00783
K1 -0.00217 -0.00118 -0.00090
V1 0.00171 -0.00739 -0.00049
V2 0.00068 0.00197 -0.00143
V3 0.00255 0.00806 0.00568
V4 -0.00006 0.00285 0.00003
V5 -0.00134 -0.00005 -0.00310
V6 0.03372 -0.00594 -0.00286
V7 -0.00240 0.00279 0.00175
V8 -0.04629 -0.01644 -0.00603
V9 0.00414 -0.00997 -0.00895
V10 -0.00047 -0.00673 -0.00874
V11 -0.00512 -0.00779 0.00323
V12 0.00228 0.00009 -0.00088
Ag1 0.00075 0.00164 -0.00198
Ag2 -0.00321 0.00310 0.00000
Au1 0.00005 -0.00115 0.00057
Au2 -0.00046 0.00036 -0.00021
Au3 -0.00393 0.00448 0.00236
Au4 -0.00100 -0.00132 0.00096
Au5 0.03090 0.21753 0.14448
Au6 -0.00072 -0.00169 0.01107
Au7 -0.00106 -0.00027 0.00037
Au8 -0.00021 -0.00319 0.00021
Au9 0.00388 -0.00503 0.00799

Au5 moved by 0.00007 0.00543 0.01398
O1 0.00191 -0.00063 0.00123
O2 0.00037 0.00018 0.00165
O3 -0.00334 -0.00039 -0.00148
O4 -0.00180 -0.00104 0.00086
O5 -0.00404 0.00041 -0.00046
O6 0.00213 0.00025 0.00421
O7 0.00086 0.00119 -0.00177
O8 0.00109 -0.00044 -0.00037
O9 -0.00343 -0.00052 -0.00085
O10 -0.00066 -0.00457 -0.00494
O11 0.00030 -0.00115 -0.00136
O12 -0.00234 -0.00302 -0.00256
O13 0.00226 0.00176 0.00132
O14 -0.00162 -0.00064 -0.00033
O15 -0.00136 0.00726 0.00796
O16 0.00130 0.00515 -0.00098
O17 0.00024 -0.00034 -0.00055
O18 -0.00068 0.00073 -0.00136
O19 -0.00525 0.00490 -0.00599
O20 0.03121 0.10352 0.11444
O21 0.00087 0.00171 -0.00267
O22 -0.00063 -0.00237 -0.00438
O23 -0.01357 0.11733 0.12352
O24 -0.00275 -0.00140 -0.00115
O25 -0.00004 0.01381 0.01211
O26 -0.00747 -0.00329 -0.00260
O27 0.00080 0.00094 0.00127
O28 0.00378 0.00079 -0.00385
O29 -0.00364 -0.00137 0.00102
O30 0.00393 -0.00300 0.00000
O31 -0.00141 -0.00283 0.00181
O32 0.00895 -0.00152 -0.00217
O33 -0.00497 -0.00427 0.00582
O34 -0.00014 -0.00383 -0.00160
O35 0.00367 -0.00031 0.00120
O36 0.00349 -0.01487 -0.01361
K1 -0.00164 0.00026 0.00099
V1 -0.00384 0.00238 -0.00470
V2 -0.00272 0.00419 -0.00036
V3 0.00563 0.00552 0.01393
V4 0.00055 0.00143 0.00291
V5 -0.00364 -0.00289 0.00186
V6 -0.04063 0.01033 0.01044
V7 0.00086 0.00020 0.00779
V8 0.03041 0.02680 0.02391
V9 0.00219 -0.01014 -0.00351
V10 -0.00129 -0.00656 -0.00531
V11 0.00232 0.00816 -0.00330
V12 0.01143 0.00680 0.00459
Ag1 0.00072 0.00185 -0.00060
Ag2 -0.00303 0.00344 0.00116
Au1 -0.00023 0.00035 0.00134
Au2 -0.00034 0.00069 0.00044
Au3 -0.00547 -0.00207 -0.00402
Au4 -0.00066 -0.00119 0.00055
Au5 0.00160 -0.24127 -0.27828
Au6 -0.00114 -0.00809 0.00639
Au7 -0.00122 -0.00010 0.00054
Au8 -0.00078 -0.00233 0.00110
Au9 0.00290 -0.00589 -0.00123

Au5 moved by -0.00007 -0.00543 -0.01398
O1 0.00045 0.00207 -0.00125
O2 -0.00082 0.00068 0.00033
O3 -0.00809 0.00022 0.00127
O4 -0.00186 0.00081 -0.00095
O5 -0.00429 0.00007 0.00237
O6 -0.00349 0.00305 -0.00661
O7 0.00354 -0.00174 0.00182
O8 0.00161 0.00019 -0.00007
O9 -0.00089 -0.00030 0.00197
O10 -0.00016 -0.00761 -0.00815
O11 0.00148 -0.00057 0.00001
O12 -0.00179 -0.00441 -0.00449
O13 0.00175 0.00218 0.00281
O14 -0.00143 -0.00105 0.00026
O15 -0.00136 0.00852 0.00957
O16 -0.00215 -0.00382 0.00057
O17 0.00035 -0.00062 -0.00031
O18 0.00010 -0.00107 0.00107
O19 0.00308 -0.00187 0.00254
O20 -0.03147 -0.11124 -0.12019
O21 -0.00034 -0.00055 0.00016
O22 -0.00014 -0.00167 -0.00281
O23 0.03403 -0.09737 -0.10986
O24 -0.00283 -0.00068 0.00025
O25 -0.00146 0.01134 0.01105
O26 -0.00706 -0.00304 -0.00087
O27 -0.00008 -0.00086 -0.00088
O28 0.00225 -0.00072 -0.00131
O29 -0.00176 0.00059 -0.00043
O30 0.00300 -0.00308 0.00089
O31 0.00022 0.00202 -0.00111
O32 0.00731 -0.00076 -0.00051
O33 0.00279 0.00280 -0.00148
O34 0.00117 -0.00169 -0.00460
O35 0.00324 0.00090 0.00190
O36 0.00465 -0.00894 -0.00726
K1 -0.00226 -0.00156 -0.00145
V1 0.00191 -0.00656 0.00172
V2 -0.00008 0.00140 -0.00155
V3 0.00072 0.00628 0.00061
V4 -0.00106 0.00341 -0.00144
V5 0.00065 0.00069 -0.00558
V6 0.05242 -0.01248 -0.01006
V7 -0.00288 0.00314 -0.00054
V8 -0.05093 -0.01359 -0.01165
V9 0.00476 -0.01123 -0.01159
V10 0.00038 -0.00666 -0.01007
V11 -0.00454 -0.00365 0.00711
V12 0.00151 0.00072 0.00099
Ag1 0.00086 0.00159 -0.00242
Ag2 -0.00328 0.00317 -0.00051
Au1 -0.00041 -0.00134 0.00084
Au2 0.00026 -0.00052 0.00026
Au3 0.00452 0.00206 0.00311
Au4 0.00001 -0.00086 0.00056
Au5 -0.00378 0.24187 0.27855
Au6 0.00263 0.00851 -0.00473
Au7 -0.00144 -0.00011 0.00030
Au8 -0.00060 -0.00364 0.00055
Au9 0.00108 0.00757 0.00131

Au6 moved by 0.01500 0.00001 0.00000
O1 0.00145 0.00064 -0.00015
O2 0.00036 0.00271 0.00346
O3 -0.00575 0.00008 0.00015
O4 -0.00236 0.00062 -0.00018
O5 -0.00417 0.00019 0.00099
O6 -0.00146 0.00202 -0.00119
O7 0.00199 -0.00004 -0.00013
O8 0.00102 -0.00082 -0.00046
O9 -0.00196 -0.00018 0.00024
O10 -0.00028 -0.00579 -0.00623
O11 0.00094 -0.00059 -0.00003
O12 -0.00197 -0.00296 -0.00319
O13 0.00205 0.00194 0.00203
O14 -0.00155 -0.00087 -0.00016
O15 -0.00131 0.00713 0.00834
O16 -0.00081 0.00034 0.00028
O17 0.00087 -0.00273 -0.00285
O18 -0.00007 -0.00039 0.00010
O19 -0.00192 0.00117 -0.00194
O20 -0.00003 0.00102 0.00081
O21 -0.00052 0.00039 -0.00159
O22 -0.00038 -0.00230 -0.00376
O23 0.00918 0.00572 0.00271
O24 -0.00281 -0.00099 -0.00058
O25 0.01147 0.01398 0.01267
O26 -0.00947 -0.00265 -0.00083
O27 0.00035 -0.00009 -0.00036
O28 0.00260 0.00000 -0.00145
O29 -0.00407 0.00006 0.00046
O30 0.00303 -0.00208 0.00028
O31 -0.00104 -0.00028 -0.00076
O32 0.00787 -0.00115 -0.00124
O33 -0.00188 -0.00224 0.00292
O34 0.01675 0.00180 0.00167
O35 0.00312 0.00025 0.00148
O36 0.00430 -0.01199 -0.01024
K1 -0.00205 -0.00068 -0.00020
V1 0.00153 -0.00169 -0.00078
V2 -0.00039 0.00055 -0.00075
V3 0.00307 0.00550 0.00730
V4 0.00037 0.00220 0.00173
V5 -0.00142 -0.00073 -0.00210
V6 0.00639 -0.00102 -0.00054
V7 0.00130 0.00154 0.00348
V8 -0.00859 0.00922 0.00579
V9 0.01039 -0.01384 -0.01108
V10 -0.00017 -0.00657 -0.00882
V11 0.00247 0.00470 0.00381
V12 0.00691 0.00379 0.00397
Ag1 0.00084 0.00195 -0.00154
Ag2 -0.00310 0.00325 0.00019
Au1 -0.00073 0.00058 0.00067
Au2 0.00052 -0.00112 0.00184
Au3 -0.00093 -0.00110 0.00059
Au4 0.01611 -0.00210 -0.00028
Au5 -0.00019 0.00186 -0.00214
Au6 -0.05569 -0.00530 -0.00348
Au7 -0.00152 -0.00027 0.00014
Au8 -0.00063 -0.00293 0.00075
Au9 0.00199 0.00022 0.00017

Au6 moved by -0.01500 -0.00001 0.00000
O1 0.00088 0.00092 0.00020
O2 -0.00077 -0.00184 -0.00147
O3 -0.00567 0.00003 -0.00008
O4 -0.00123 -0.00077 0.00002
O5 -0.00412 0.00027 0.00090
O6 -0.00002 0.00144 -0.00143
O7 0.00237 -0.00047 0.00012
O8 0.00158 0.00061 0.00007
O9 -0.00237 -0.00064 0.00083
O10 -0.00053 -0.00640 -0.00681
O11 0.00083 -0.00115 -0.00133
O12 -0.00218 -0.00450 -0.00390
O13 0.00195 0.00203 0.00212
O14 -0.00157 -0.00086 0.00006
O15 -0.00141 0.00861 0.00915
O16 -0.00029 0.00074 -0.00037
O17 -0.00028 0.00176 0.00199
O18 -0.00045 -0.00002 -0.00034
O19 -0.00037 0.00202 -0.00172
O20 0.00000 0.00128 0.00194
O21 0.00112 0.00084 -0.00100
O22 -0.00039 -0.00179 -0.00350
O23 0.01067 0.00352 0.00189
O24 -0.00276 -0.00112 -0.00034
O25 -0.01289 0.01101 0.01039
O26 -0.00494 -0.00365 -0.00260
O27 0.00032 0.00020 0.00078
O28 0.00327 -0.00009 -0.00353
O29 -0.00130 -0.00087 0.00011
O30 0.00374 -0.00384 0.00050
O31 -0.00024 -0.00047 0.00137
O32 0.00841 -0.00115 -0.00146
O33 -0.00061 0.00042 0.00183
O34 -0.01554 -0.00733 -0.00781
O35 0.00370 0.00033 0.00161
O36 0.00393 -0.01206 -0.01083
K1 -0.00189 -0.00063 -0.00028
V1 -0.00348 -0.00276 -0.00222
V2 -0.00232 0.00489 -0.00113
V3 0.00331 0.00631 0.00743
V4 -0.00091 0.00261 -0.00019
V5 -0.00149 -0.00134 -0.00177
V6 0.00505 -0.00075 0.00112
V7 -0.00335 0.00180 0.00397
V8 -0.01202 0.00381 0.00617
V9 -0.00334 -0.00775 -0.00430
V10 -0.00071 -0.00649 -0.00657
V11 -0.00451 0.00023 0.00008
V12 0.00619 0.00377 0.00170
Ag1 0.00073 0.00147 -0.00147
Ag2 -0.00318 0.00333 0.00047
Au1 0.00012 -0.00158 0.00156
Au2 -0.00060 0.00130 -0.00117
Au3 0.00010 0.00116 -0.00147
Au4 -0.01839 0.00016 0.00143
Au5 -0.00117 -0.00099 0.00302
Au6 0.05880 0.00617 0.00476
Au7 -0.00111 0.00005 0.00071
Au8 -0.00075 -0.00306 0.00091
Au9 0.00205 0.00127 -0.00010

Au6 moved by 0.00685 0.01334 0.00000
O1 0.00159 -0.00020 -0.00062
O2 -0.00107 0.00198 0.00282
O3 -0.00573 0.00013 -0.00008
O4 -0.00153 -0.00059 0.00019
O5 -0.00400 0.00003 0.00074
O6 -0.00107 0.00238 -0.00194
O7 0.00219 -0.00006 0.00004
O8 0.00287 0.00091 0.00126
O9 -0.00174 0.00006 -0.00011
O10 -0.00032 -0.00585 -0.00611
O11 0.00091 0.00013 -0.00111
O12 -0.00213 -0.00357 -0.00403
O13 0.00192 0.00206 0.00234
O14 -0.00173 -0.00105 -0.00034
O15 -0.00119 0.00748 0.00805
O16 -0.00074 0.00066 0.00018
O17 0.00134 -0.00063 -0.00055
O18 -0.00052 0.00012 -0.00043
O19 -0.00234 0.00094 -0.00174
O20 0.00029 0.00182 0.00039
O21 -0.00016 0.00111 -0.00189
O22 -0.00087 -0.00274 -0.00407
O23 0.00760 0.00737 0.00376
O24 -0.00280 -0.00083 -0.00060
O25 0.01048 0.11283 0.08846
O26 -0.00994 -0.00437 -0.00294
O27 0.00101 -0.00072 0.00058
O28 0.00385 0.00067 -0.00341
O29 -0.00121 -0.00187 -0.00122
O30 0.00634 -0.00707 0.00249
O31 -0.00194 0.00068 -0.00186
O32 0.00800 -0.00113 -0.00141
O33 -0.00489 -0.00676 0.00520
O34 0.00840 0.08628 0.06194
O35 0.00312 0.00022 0.00134
O36 0.00399 -0.01281 -0.01006
K1 -0.00202 -0.00066 0.00029
V1 0.00005 -0.00099 -0.00015
V2 -0.00551 0.00745 -0.00249
V3 0.00271 0.00552 0.00743
V4 -0.00052 0.00113 0.00161
V5 -0.00084 -0.00117 -0.00184
V6 0.00637 -0.00203 0.00048
V7 0.00062 0.00199 0.00444
V8 -0.00376 0.01443 0.00409
V9 0.00181 0.01034 0.01087
V10 -0.00085 -0.00784 -0.00717
V11 0.00367 0.02801 0.02448
V12 0.00745 0.00259 0.00470
Ag1 0.00122 0.00225 -0.00145
Ag2 -0.00326 0.00350 0.00049
Au1 0.00004 0.00001 0.00042
Au2 -0.00214 0.00214 -0.00680
Au3 -0.00155 -0.00049 -0.00109
Au4 0.00674 -0.00503 -0.00176
Au5 0.00193 0.00202 -0.00929
Au6 -0.03009 -0.23858 -0.16402
Au7 -0.00171 -0.00001 0.00073
Au8 -0.00059 -0.00281 0.00076
Au9 0.00221 0.00060 0.00002

Au6 moved by -0.00685 -0.01334 0.00000
O1 0.00074 0.00176 0.00068
O2 0.00063 -0.00113 -0.00084
O3 -0.00569 0.00001 0.00017
O4 -0.00207 0.00044 -0.00035
O5 -0.00430 0.00044 0.00116
O6 -0.00043 0.00110 -0.00070
O7 0.00217 -0.00044 -0.00005
O8 -0.00029 -0.00118 -0.00169
O9 -0.00258 -0.00087 0.00118
O10 -0.00049 -0.00634 -0.00691
O11 0.00084 -0.00187 -0.00027
O12 -0.00201 -0.00388 -0.00305
O13 0.00208 0.00190 0.00182
O14 -0.00140 -0.00069 0.00023
O15 -0.00154 0.00824 0.00942
O16 -0.00038 0.00040 -0.00024
O17 -0.00075 -0.00036 -0.00034
O18 0.00000 -0.00054 0.00019
O19 0.00000 0.00230 -0.00196
O20 -0.00036 0.00050 0.00239
O21 0.00075 0.00010 -0.00068
O22 0.00010 -0.00135 -0.00319
O23 0.01222 0.00200 0.00084
O24 -0.00277 -0.00129 -0.00033
O25 -0.01279 -0.08248 -0.05881
O26 -0.00432 -0.00188 -0.00044
O27 -0.00032 0.00082 -0.00014
O28 0.00196 -0.00082 -0.00150
O29 -0.00398 0.00105 0.00177
O30 0.00036 0.00123 -0.00179
O31 0.00060 -0.00137 0.00240
O32 0.00827 -0.00117 -0.00128
O33 0.00232 0.00490 -0.00032
O34 -0.00678 -0.09731 -0.07461
O35 0.00369 0.00036 0.00174
O36 0.00427 -0.01126 -0.01106
K1 -0.00191 -0.00065 -0.00077
V1 -0.00197 -0.00346 -0.00284
V2 0.00287 -0.00203 0.00063
V3 0.00367 0.00628 0.00728
V4 0.00002 0.00370 -0.00006
V5 -0.00205 -0.00088 -0.00204
V6 0.00514 0.00022 0.00008
V7 -0.00262 0.00132 0.00301
V8 -0.01671 -0.00133 0.00790
V9 0.00518 -0.03180 -0.02608
V10 -0.00003 -0.00517 -0.00823
V11 -0.00579 -0.02328 -0.02086
V12 0.00566 0.00493 0.00099
Ag1 0.00034 0.00116 -0.00157
Ag2 -0.00302 0.00308 0.00017
Au1 -0.00070 -0.00098 0.00183
Au2 0.00220 -0.00207 0.00778
Au3 0.00067 0.00054 0.00022
Au4 -0.00762 0.00316 0.00290
Au5 -0.00314 -0.00101 0.00960
Au6 0.03195 0.23939 0.16558
Au7 -0.00094 -0.00019 0.00012
Au8 -0.00078 -0.00318 0.00090
Au9 0.00181 0.00091 0.00003

Au6 moved by 0.00007 0.00543 0.01398
O1 0.00151 0.00046 -0.00006
O2 -0.00132 0.00143 0.00222
O3 -0.00572 -0.00010 -0.00076
O4 -0.00245 -0.00176 0.00199
O5 -0.00356 -0.00011 0.00021
O6 0.00017 0.00151 -0.00156
O7 0.00103 0.00120 -0.00142
O8 0.00174 -0.00081 0.00125
O9 -0.00137 0.00037 -0.00107
O10 -0.00055 -0.00684 -0.00776
O11 -0.00007 0.00138 0.00029
O12 -0.00267 -0.00320 -0.00416
O13 0.00205 0.00153 0.00107
O14 -0.00211 -0.00119 -0.00075
O15 -0.00069 0.00869 0.00818
O16 0.00050 0.00176 -0.00153
O17 0.00145 0.00084 0.00106
O18 -0.00139 0.00103 -0.00175
O19 -0.00085 0.00009 0.00020
O20 0.00080 0.00298 0.00232
O21 -0.00083 0.00041 -0.00146
O22 -0.00099 -0.00241 -0.00388
O23 0.00976 0.00373 0.00345
O24 -0.00276 -0.00116 -0.00138
O25 0.00743 0.13425 0.13069
O26 -0.00989 -0.00515 -0.00407
O27 0.00078 -0.00041 0.00110
O28 0.00609 0.00187 -0.00759
O29 -0.00054 -0.00244 -0.00140
O30 0.00667 -0.00692 0.00304
O31 -0.00282 0.00064 -0.00384
O32 0.00888 -0.00146 -0.00206
O33 -0.00405 -0.00483 0.00491
O34 0.00127 0.10049 0.10076
O35 0.00285 0.00007 0.00103
O36 0.00364 -0.01235 -0.00954
K1 -0.00194 -0.00049 0.00098
V1 -0.00115 -0.00059 -0.00246
V2 -0.00303 0.00632 -0.00549
V3 0.00304 0.00566 0.01005
V4 0.00226 0.00133 0.00364
V5 -0.00081 -0.00165 0.00084
V6 0.00363 -0.00147 0.00306
V7 -0.00032 0.00299 0.00290
V8 -0.00838 0.01031 0.00095
V9 -0.00350 0.01947 0.02308
V10 -0.00255 -0.00856 -0.00308
V11 0.00326 0.03420 0.03127
V12 0.00840 0.00274 0.00702
Ag1 0.00116 0.00222 -0.00104
Ag2 -0.00345 0.00384 0.00077
Au1 -0.00091 -0.00150 0.00037
Au2 0.00219 -0.00724 0.00301
Au3 0.00032 -0.00131 -0.00115
Au4 -0.00093 -0.00446 -0.00411
Au5 -0.00359 -0.00759 0.00578
Au6 -0.00508 -0.26700 -0.28614
Au7 -0.00162 0.00049 0.00063
Au8 -0.00066 -0.00272 0.00126
Au9 0.00168 0.00138 0.00013

Au6 moved by -0.00007 -0.00543 -0.01398
O1 0.00083 0.00112 0.00013
O2 0.00092 -0.00057 -0.00023
O3 -0.00570 0.00022 0.00083
O4 -0.00117 0.00160 -0.00213
O5 -0.00473 0.00058 0.00168
O6 -0.00167 0.00197 -0.00107
O7 0.00331 -0.00168 0.00140
O8 0.00083 0.00061 -0.00168
O9 -0.00296 -0.00117 0.00214
O10 -0.00026 -0.00535 -0.00529
O11 0.00183 -0.00306 -0.00160
O12 -0.00145 -0.00426 -0.00289
O13 0.00196 0.00244 0.00307
O14 -0.00101 -0.00055 0.00064
O15 -0.00201 0.00705 0.00926
O16 -0.00161 -0.00069 0.00145
O17 -0.00085 -0.00180 -0.00191
O18 0.00087 -0.00145 0.00152
O19 -0.00146 0.00311 -0.00387
O20 -0.00084 -0.00074 0.00038
O21 0.00139 0.00080 -0.00112
O22 0.00022 -0.00170 -0.00340
O23 0.01004 0.00548 0.00121
O24 -0.00281 -0.00095 0.00044
O25 -0.00869 -0.09727 -0.09834
O26 -0.00432 -0.00112 0.00070
O27 -0.00009 0.00049 -0.00068
O28 -0.00027 -0.00206 0.00263
O29 -0.00459 0.00163 0.00196
O30 0.00003 0.00109 -0.00236
O31 0.00147 -0.00127 0.00440
O32 0.00739 -0.00084 -0.00064
O33 0.00147 0.00289 -0.00003
O34 -0.00072 -0.11767 -0.11597
O35 0.00397 0.00051 0.00206
O36 0.00460 -0.01169 -0.01152
K1 -0.00199 -0.00082 -0.00146
V1 -0.00076 -0.00387 -0.00055
V2 0.00040 -0.00091 0.00365
V3 0.00335 0.00614 0.00470
V4 -0.00272 0.00350 -0.00204
V5 -0.00209 -0.00041 -0.00471
V6 0.00786 -0.00032 -0.00252
V7 -0.00168 0.00037 0.00456
V8 -0.01214 0.00279 0.01096
V9 0.01044 -0.04055 -0.03803
V10 0.00166 -0.00446 -0.01225
V11 -0.00546 -0.02980 -0.02783
V12 0.00470 0.00476 -0.00141
Ag1 0.00040 0.00119 -0.00197
Ag2 -0.00283 0.00274 -0.00011
Au1 0.00023 0.00050 0.00185
Au2 -0.00216 0.00706 -0.00212
Au3 -0.00123 0.00141 0.00028
Au4 0.00030 0.00242 0.00519
Au5 0.00243 0.00892 -0.00530
Au6 0.00681 0.26748 0.28738
Au7 -0.00104 -0.00068 0.00023
Au8 -0.00071 -0.00327 0.00040
Au9 0.00235 0.00011 -0.00006

Au7 moved by 0.01500 0.00001 0.00000
O1 0.00307 0.00083 0.00059
O2 -0.00127 0.00014 0.00081
O3 -0.00565 -0.00085 -0.00068
O4 -0.00105 0.00028 -0.00045
O5 -0.00557 0.00086 0.00153
O6 0.00017 0.00153 -0.00089
O7 0.00310 -0.00037 0.00014
O8 0.00170 -0.00026 -0.00004
O9 -0.00135 -0.00045 0.00033
O10 0.00164 -0.00624 -0.00660
O11 0.00150 -0.00058 -0.00078
O12 -0.00203 -0.00472 -0.00346
O13 0.00089 -0.00065 -0.00047
O14 0.00890 -0.00741 -0.00946
O15 -0.00142 0.00801 0.00883
O16 -0.00135 0.00019 0.00131
O17 0.00043 -0.00068 -0.00056
O18 -0.00018 0.00106 0.00070
O19 -0.00105 0.00148 -0.00167
O20 -0.00028 0.00180 0.00131
O21 0.00010 0.00031 -0.00096
O22 -0.00026 -0.00230 -0.00376
O23 0.00917 0.00431 0.00173
O24 -0.00267 -0.00006 0.00073
O25 -0.00083 0.01285 0.01185
O26 -0.00702 -0.00305 -0.00150
O27 0.00038 0.00001 0.00097
O28 0.00281 -0.00011 -0.00230
O29 0.00730 0.00943 0.00708
O30 0.00337 -0.00293 0.00036
O31 -0.00124 -0.00068 -0.00122
O32 0.00750 -0.00104 -0.00096
O33 -0.00142 -0.00220 0.00181
O34 -0.00051 -0.00020 -0.00056
O35 0.00315 -0.00024 0.00156
O36 0.00405 -0.01191 -0.01047
K1 -0.00186 -0.00234 0.00147
V1 -0.00217 0.00044 0.00042
V2 -0.00196 0.00308 -0.00086
V3 0.00202 0.00288 0.00437
V4 -0.00101 0.00103 -0.00043
V5 0.01523 0.00582 0.00600
V6 0.00628 0.00065 0.00069
V7 -0.00124 0.00213 0.00366
V8 -0.00895 0.00723 0.00533
V9 0.00351 -0.01092 -0.00809
V10 0.00068 -0.00700 -0.00747
V11 0.01507 -0.00521 -0.00430
V12 0.00720 0.00306 0.00273
Ag1 0.00109 0.00182 -0.00151
Ag2 -0.00348 0.00374 0.00051
Au1 -0.00027 -0.00054 0.00105
Au2 -0.00004 0.00007 0.00029
Au3 -0.00006 -0.00348 0.00419
Au4 0.00018 -0.00054 0.00022
Au5 0.00002 -0.00022 0.00082
Au6 0.00066 0.00010 0.00044
Au7 -0.07192 0.00296 -0.00487
Au8 -0.00042 -0.00241 0.00032
Au9 0.01736 0.00150 0.00016

Au7 moved by -0.01500 -0.00001 0.00000
O1 -0.00070 0.00065 -0.00060
O2 0.00077 0.00070 0.00116
O3 -0.00578 0.00092 0.00073
O4 -0.00258 -0.00047 0.00030
O5 -0.00275 -0.00038 0.00038
O6 -0.00166 0.00191 -0.00175
O7 0.00130 -0.00017 -0.00010
O8 0.00097 0.00001 -0.00039
O9 -0.00297 -0.00034 0.00073
O10 -0.00239 -0.00588 -0.00638
O11 0.00031 -0.00113 -0.00056
O12 -0.00212 -0.00272 -0.00363
O13 0.00310 0.00442 0.00443
O14 -0.01303 0.00593 0.00951
O15 -0.00130 0.00775 0.00868
O16 0.00017 0.00080 -0.00133
O17 0.00013 -0.00027 -0.00029
O18 -0.00044 -0.00135 -0.00103
O19 -0.00127 0.00175 -0.00202
O20 0.00026 0.00050 0.00140
O21 0.00047 0.00089 -0.00159
O22 -0.00052 -0.00178 -0.00348
O23 0.01070 0.00497 0.00289
O24 -0.00290 -0.00200 -0.00161
O25 -0.00070 0.01228 0.01132
O26 -0.00747 -0.00326 -0.00195
O27 0.00030 0.00008 -0.00059
O28 0.00320 0.00016 -0.00283
O29 -0.01375 -0.01039 -0.00674
O30 0.00355 -0.00314 0.00054
O31 -0.00001 -0.00009 0.00187
O32 0.00878 -0.00126 -0.00173
O33 -0.00103 0.00042 0.00292
O34 0.00140 -0.00522 -0.00546
O35 0.00369 0.00081 0.00153
O36 0.00419 -0.01215 -0.01060
K1 -0.00204 0.00105 -0.00195
V1 0.00032 -0.00471 -0.00328
V2 -0.00083 0.00243 -0.00110
V3 0.00435 0.00883 0.01023
V4 0.00045 0.00377 0.00190
V5 -0.01763 -0.00789 -0.00981
V6 0.00517 -0.00236 -0.00008
V7 -0.00073 0.00115 0.00372
V8 -0.01169 0.00577 0.00670
V9 0.00344 -0.01050 -0.00713
V10 -0.00159 -0.00619 -0.00789
V11 -0.01661 0.00995 0.00799
V12 0.00584 0.00456 0.00296
Ag1 0.00051 0.00162 -0.00151
Ag2 -0.00283 0.00288 0.00015
Au1 -0.00036 -0.00041 0.00115
Au2 -0.00004 0.00009 0.00040
Au3 -0.00082 0.00346 -0.00496
Au4 -0.00081 -0.00150 0.00087
Au5 -0.00135 0.00107 0.00008
Au6 0.00107 0.00075 0.00081
Au7 0.06900 -0.00326 0.00568
Au8 -0.00095 -0.00357 0.00133
Au9 -0.01180 0.00002 -0.00003

Au7 moved by 0.00685 0.01334 0.00000
O1 0.00134 0.00090 0.00074
O2 -0.00111 -0.00037 0.00045
O3 -0.00651 -0.00267 -0.00076
O4 -0.00169 0.00037 -0.00119
O5 -0.00476 0.00026 0.00118
O6 -0.00112 0.00054 -0.00083
O7 0.00328 -0.00012 -0.00087
O8 0.00144 -0.00021 -0.00079
O9 -0.00121 -0.00168 0.00065
O10 0.00129 -0.00529 -0.00559
O11 0.00130 -0.00053 -0.00162
O12 -0.00182 -0.00268 -0.00256
O13 0.00034 -0.00123 0.00041
O14 -0.01506 0.08828 0.06527
O15 -0.00144 0.00801 0.00863
O16 -0.00361 -0.00230 0.00452
O17 0.00053 -0.00058 -0.00060
O18 -0.00160 0.00138 -0.00030
O19 -0.00151 0.00202 -0.00237
O20 0.00002 0.00050 0.00157
O21 0.00047 0.00085 -0.00159
O22 -0.00036 -0.00239 -0.00403
O23 0.00971 0.00458 0.00202
O24 -0.00258 0.00063 0.00052
O25 -0.00064 0.01245 0.01117
O26 -0.00747 -0.00321 -0.00191
O27 -0.00007 0.00045 -0.00095
O28 0.00312 0.00024 -0.00277
O29 0.02679 0.10174 0.07264
O30 0.00322 -0.00274 -0.00014
O31 0.00151 -0.00254 0.00433
O32 0.00787 -0.00108 -0.00123
O33 0.00080 0.00028 0.00109
O34 0.00193 -0.00413 -0.00272
O35 0.00303 -0.00071 0.00180
O36 0.00421 -0.01210 -0.01085
K1 -0.00417 0.00178 -0.00415
V1 0.00119 0.00094 0.00106
V2 -0.00132 0.00194 0.00099
V3 -0.00003 0.00617 0.00712
V4 -0.00141 -0.00009 0.00205
V5 0.03703 0.01299 0.00884
V6 0.00860 0.00694 -0.00011
V7 -0.00112 0.00160 0.00455
V8 -0.01050 0.00579 0.00736
V9 0.00360 -0.01079 -0.00681
V10 0.00068 -0.00753 -0.00660
V11 -0.02896 0.01132 0.00344
V12 0.00402 0.01058 0.00202
Ag1 0.00110 0.00194 -0.00128
Ag2 -0.00346 0.00395 0.00099
Au1 -0.00034 -0.00039 0.00126
Au2 -0.00003 0.00042 0.00077
Au3 -0.00186 0.00097 -0.00702
Au4 -0.00042 -0.00082 0.00091
Au5 -0.00068 0.00047 0.00049
Au6 0.00061 0.00044 0.00103
Au7 -0.03019 -0.22099 -0.14852
Au8 -0.00036 -0.00257 0.00048
Au9 0.00839 -0.00198 -0.00219

Au7 moved by -0.00685 -0.01334 0.00000
O1 0.00099 0.00060 -0.00074
O2 0.00062 0.00122 0.00153
O3 -0.00491 0.00271 0.00076
O4 -0.00195 -0.00056 0.00106
O5 -0.00356 0.00020 0.00072
O6 -0.00036 0.00289 -0.00179
O7 0.00110 -0.00038 0.00088
O8 0.00124 -0.00004 0.00036
O9 -0.00311 0.00087 0.00042
O10 -0.00211 -0.00684 -0.00739
O11 0.00052 -0.00118 0.00030
O12 -0.00231 -0.00478 -0.00453
O13 0.00368 0.00497 0.00352
O14 0.01218 -0.09434 -0.07099
O15 -0.00128 0.00776 0.00887
O16 0.00231 0.00309 -0.00445
O17 0.00003 -0.00037 -0.00025
O18 0.00099 -0.00163 -0.00005
O19 -0.00081 0.00121 -0.00131
O20 -0.00005 0.00179 0.00115
O21 0.00009 0.00034 -0.00094
O22 -0.00042 -0.00169 -0.00322
O23 0.01016 0.00469 0.00261
O24 -0.00301 -0.00268 -0.00132
O25 -0.00088 0.01267 0.01200
O26 -0.00702 -0.00310 -0.00153
O27 0.00074 -0.00037 0.00132
O28 0.00290 -0.00019 -0.00237
O29 -0.03344 -0.09769 -0.06662
O30 0.00369 -0.00332 0.00104
O31 -0.00280 0.00181 -0.00375
O32 0.00840 -0.00121 -0.00146
O33 -0.00323 -0.00215 0.00362
O34 -0.00097 -0.00130 -0.00331
O35 0.00381 0.00130 0.00129
O36 0.00403 -0.01196 -0.01022
K1 0.00019 -0.00303 0.00361
V1 -0.00302 -0.00520 -0.00393
V2 -0.00146 0.00360 -0.00292
V3 0.00641 0.00560 0.00755
V4 0.00088 0.00484 -0.00062
V5 -0.03988 -0.01512 -0.01293
V6 0.00288 -0.00846 0.00070
V7 -0.00084 0.00170 0.00284
V8 -0.01013 0.00724 0.00464
V9 0.00335 -0.01063 -0.00840
V10 -0.00157 -0.00568 -0.00872
V11 0.02708 -0.00651 0.00028
V12 0.00907 -0.00311 0.00364
Ag1 0.00050 0.00151 -0.00173
Ag2 -0.00286 0.00267 -0.00032
Au1 -0.00028 -0.00057 0.00094
Au2 -0.00004 -0.00025 -0.00009
Au3 0.00113 -0.00099 0.00642
Au4 -0.00021 -0.00123 0.00019
Au5 -0.00066 0.00040 0.00040
Au6 0.00108 0.00041 0.00021
Au7 0.02821 0.22056 0.14968
Au8 -0.00101 -0.00341 0.00117
Au9 -0.00407 0.00335 0.00221

Au7 moved by 0.00007 0.00543 0.01398
O1 0.00028 0.00126 0.00088
O2 -0.00042 0.00002 0.00068
O3 -0.00627 -0.00083 0.00108
O4 -0.00229 -0.00009 -0.00098
O5 -0.00420 -0.00020 0.00087
O6 -0.00132 0.00007 -0.00021
O7 0.00341 -0.00090 -0.00073
O8 0.00205 -0.00054 -0.00132
O9 -0.00178 -0.00258 0.00175
O10 0.00074 -0.00502 -0.00519
O11 0.00018 -0.00102 -0.00218
O12 -0.00141 -0.00437 -0.00204
O13 0.00077 -0.00011 -0.00136
O14 -0.03224 0.10486 0.11408
O15 -0.00154 0.00772 0.00818
O16 -0.00463 -0.00277 0.00472
O17 0.00115 -0.00090 -0.00122
O18 -0.00144 0.00430 -0.00063
O19 -0.00147 0.00233 -0.00310
O20 -0.00059 0.00002 0.00211
O21 0.00150 0.00196 -0.00308
O22 -0.00036 -0.00244 -0.00433
O23 0.00968 0.00474 0.00203
O24 -0.00219 -0.00180 -0.00278
O25 -0.00058 0.01224 0.01098
O26 -0.00785 -0.00320 -0.00221
O27 0.00007 0.00088 0.00047
O28 0.00335 0.00071 -0.00350
O29 0.02687 0.11895 0.11553
O30 0.00255 -0.00203 -0.00110
O31 0.00226 -0.00228 0.00324
O32 0.00825 -0.00090 -0.00144
O33 0.00039 0.00247 0.00198
O34 0.00245 -0.00343 -0.00446
O35 0.00398 -0.00054 0.00212
O36 0.00426 -0.01213 -0.01095
K1 -0.00080 -0.00361 0.00046
V1 0.00199 0.00018 -0.00004
V2 -0.00091 0.00349 0.00412
V3 -0.00058 0.00889 0.00855
V4 -0.00153 0.00330 0.00767
V5 0.04338 0.00834 0.01194
V6 0.00887 0.00540 -0.00351
V7 -0.00220 0.00104 0.00587
V8 -0.01194 0.00526 0.00906
V9 0.00389 -0.01114 -0.00572
V10 0.00124 -0.00795 -0.00477
V11 -0.04560 0.01483 0.01362
V12 0.00382 0.00863 -0.00103
Ag1 0.00112 0.00196 -0.00100
Ag2 -0.00347 0.00411 0.00126
Au1 -0.00027 -0.00045 0.00155
Au2 -0.00006 0.00081 0.00115
Au3 0.00137 -0.00845 0.00314
Au4 -0.00007 -0.00045 0.00076
Au5 -0.00049 0.00046 0.00056
Au6 0.00053 0.00094 0.00085
Au7 -0.00453 -0.24439 -0.26906
Au8 -0.00066 -0.00305 0.00074
Au9 0.00333 -0.00258 -0.00403

Au7 moved by -0.00007 -0.00543 -0.01398
O1 0.00204 0.00022 -0.00091
O2 -0.00010 0.00082 0.00129
O3 -0.00517 0.00084 -0.00105
O4 -0.00136 -0.00011 0.00083
O5 -0.00414 0.00068 0.00104
O6 -0.00016 0.00335 -0.00241
O7 0.00097 0.00038 0.00078
O8 0.00065 0.00028 0.00088
O9 -0.00255 0.00178 -0.00068
O10 -0.00156 -0.00712 -0.00780
O11 0.00165 -0.00068 0.00087
O12 -0.00274 -0.00301 -0.00503
O13 0.00328 0.00383 0.00527
O14 0.02880 -0.11719 -0.12321
O15 -0.00119 0.00803 0.00930
O16 0.00341 0.00366 -0.00458
O17 -0.00058 -0.00007 0.00035
O18 0.00067 -0.00448 0.00015
O19 -0.00080 0.00088 -0.00055
O20 0.00056 0.00226 0.00061
O21 -0.00095 -0.00078 0.00056
O22 -0.00041 -0.00164 -0.00291
O23 0.01016 0.00453 0.00258
O24 -0.00338 -0.00025 0.00188
O25 -0.00094 0.01288 0.01219
O26 -0.00664 -0.00311 -0.00122
O27 0.00059 -0.00075 -0.00007
O28 0.00270 -0.00062 -0.00165
O29 -0.03259 -0.10919 -0.10727
O30 0.00435 -0.00402 0.00197
O31 -0.00354 0.00157 -0.00274
O32 0.00800 -0.00138 -0.00124
O33 -0.00296 -0.00439 0.00292
O34 -0.00145 -0.00194 -0.00151
O35 0.00288 0.00113 0.00098
O36 0.00397 -0.01191 -0.01009
K1 -0.00316 0.00236 -0.00098
V1 -0.00379 -0.00442 -0.00282
V2 -0.00185 0.00207 -0.00595
V3 0.00702 0.00283 0.00607
V4 0.00101 0.00147 -0.00635
V5 -0.04649 -0.01060 -0.01605
V6 0.00263 -0.00694 0.00409
V7 0.00021 0.00228 0.00150
V8 -0.00867 0.00780 0.00286
V9 0.00306 -0.01030 -0.00947
V10 -0.00211 -0.00530 -0.01048
V11 0.04324 -0.00974 -0.00971
V12 0.00926 -0.00116 0.00670
Ag1 0.00048 0.00149 -0.00202
Ag2 -0.00286 0.00251 -0.00060
Au1 -0.00035 -0.00051 0.00065
Au2 -0.00002 -0.00064 -0.00047
Au3 -0.00207 0.00809 -0.00376
Au4 -0.00056 -0.00158 0.00034
Au5 -0.00085 0.00040 0.00034
Au6 0.00117 -0.00010 0.00040
Au7 0.00325 0.24442 0.27124
Au8 -0.00070 -0.00293 0.00090
Au9 0.00068 0.00405 0.00408

Au8 moved by 0.01500 0.00001 0.00000
O1 0.00113 0.00066 -0.00077
O2 0.00026 0.00065 0.00081
O3 -0.00531 0.00653 0.00607
O4 -0.00199 -0.00031 0.00017
O5 -0.00433 0.00062 0.00077
O6 0.00116 0.00076 0.00043
O7 0.00336 -0.00119 0.00056
O8 0.00145 -0.00019 -0.00028
O9 -0.00084 0.00226 0.00290
O10 -0.00042 -0.00525 -0.00655
O11 -0.00054 -0.00136 -0.00117
O12 -0.00320 -0.00556 -0.00517
O13 0.00188 0.00222 0.00244
O14 -0.00150 -0.00124 0.00009
O15 -0.00252 0.00987 0.01078
O16 0.00136 0.00223 -0.00134
O17 0.00081 -0.00070 -0.00028
O18 -0.00090 -0.00057 -0.00151
O19 -0.00130 0.00182 -0.00208
O20 -0.00191 0.00176 0.00196
O21 0.00172 0.00126 -0.00197
O22 -0.00053 -0.00243 -0.00387
O23 0.01028 0.00495 0.00256
O24 -0.00285 -0.00544 -0.00485
O25 -0.00079 0.01261 0.01159
O26 -0.00768 -0.00323 -0.00198
O27 0.00034 -0.00007 0.00006
O28 0.00421 -0.00226 -0.00496
O29 -0.00328 -0.00038 0.00052
O30 0.00333 -0.00294 0.00048
O31 -0.00029 0.00084 0.00157
O32 0.02085 0.00644 0.00827
O33 -0.00115 -0.00075 0.00215
O34 0.00040 -0.00311 -0.00323
O35 0.01635 -0.00863 -0.00458
O36 0.00406 -0.01173 -0.01027
K1 -0.00086 -0.00065 -0.00008
V1 -0.00201 -0.00201 -0.00205
V2 -0.00142 0.00304 -0.00084
V3 0.00361 0.00646 0.00748
V4 -0.00195 0.00742 0.00619
V5 -0.00144 -0.00254 -0.00156
V6 0.00436 -0.01014 -0.00808
V7 -0.00194 0.00223 0.00427
V8 -0.01066 0.00583 0.00581
V9 0.00438 -0.01062 -0.00803
V10 0.01733 -0.01273 -0.01565
V11 0.00024 0.00214 0.00279
V12 0.02439 0.01198 0.00789
Ag1 0.00068 0.00171 -0.00158
Ag2 -0.00260 0.00390 -0.00043
Au1 -0.00051 -0.00070 0.00090
Au2 0.00017 0.00020 0.00058
Au3 -0.00059 0.00018 -0.00028
Au4 -0.00032 -0.00100 0.00056
Au5 -0.00025 -0.00033 0.00064
Au6 0.00090 0.00051 0.00063
Au7 -0.00106 0.00011 0.00036
Au8 -0.06482 -0.00591 0.00282
Au9 0.00278 0.00274 -0.00166

Au8 moved by -0.01500 -0.00001 0.00000
O1 0.00120 0.00086 0.00077
O2 -0.00073 0.00020 0.00118
O3 -0.00614 -0.00661 -0.00617
O4 -0.00164 0.00012 -0.00030
O5 -0.00394 -0.00018 0.00112
O6 -0.00270 0.00275 -0.00318
O7 0.00100 0.00071 -0.00056
O8 0.00119 -0.00005 -0.00014
O9 -0.00344 -0.00302 -0.00194
O10 -0.00039 -0.00693 -0.00649
O11 0.00237 -0.00034 -0.00014
O12 -0.00081 -0.00168 -0.00175
O13 0.00214 0.00171 0.00172
O14 -0.00162 -0.00048 -0.00020
O15 -0.00008 0.00571 0.00653
O16 -0.00247 -0.00119 0.00127
O17 -0.00028 -0.00024 -0.00057
O18 0.00044 0.00010 0.00135
O19 -0.00101 0.00141 -0.00160
O20 0.00196 0.00049 0.00073
O21 -0.00117 -0.00007 -0.00054
O22 -0.00022 -0.00161 -0.00332
O23 0.00961 0.00433 0.00208
O24 -0.00274 0.00345 0.00403
O25 -0.00073 0.01250 0.01157
O26 -0.00681 -0.00308 -0.00146
O27 0.00035 0.00021 0.00038
O28 0.00186 0.00241 -0.00023
O29 -0.00211 -0.00039 0.00006
O30 0.00361 -0.00314 0.00044
O31 -0.00078 -0.00179 -0.00075
O32 -0.00344 -0.00847 -0.01071
O33 -0.00120 -0.00092 0.00246
O34 0.00061 -0.00252 -0.00300
O35 -0.00834 0.00909 0.00753
O36 0.00420 -0.01235 -0.01082
K1 -0.00304 -0.00065 -0.00040
V1 0.00020 -0.00238 -0.00087
V2 -0.00134 0.00246 -0.00116
V3 0.00277 0.00537 0.00726
V4 0.00138 -0.00277 -0.00486
V5 -0.00146 0.00049 -0.00231
V6 0.00701 0.00866 0.00897
V7 0.00001 0.00104 0.00308
V8 -0.01002 0.00716 0.00626
V9 0.00256 -0.01078 -0.00717
V10 -0.01887 -0.00053 0.00022
V11 -0.00243 0.00261 0.00095
V12 -0.01199 -0.00427 -0.00213
Ag1 0.00090 0.00172 -0.00144
Ag2 -0.00370 0.00275 0.00103
Au1 -0.00017 -0.00023 0.00133
Au2 -0.00025 -0.00003 0.00010
Au3 -0.00030 -0.00018 -0.00057
Au4 -0.00031 -0.00103 0.00053
Au5 -0.00111 0.00120 0.00025
Au6 0.00078 0.00036 0.00063
Au7 -0.00159 -0.00034 0.00049
Au8 0.06196 -0.00033 -0.00127
Au9 0.00128 -0.00125 0.00173

Au8 moved by 0.00685 0.01334 0.00000
O1 0.00135 0.00171 -0.00154
O2 0.00025 0.00061 0.00006
O3 -0.00549 0.00222 0.00164
O4 -0.00168 0.00003 -0.00043
O5 -0.00371 -0.00054 0.00100
O6 0.00029 0.00222 -0.00260
O7 0.00221 -0.00245 0.00085
O8 0.00181 -0.00030 -0.00050
O9 -0.00065 0.00242 0.00814
O10 -0.00097 -0.00504 -0.00564
O11 -0.00027 -0.00169 -0.00128
O12 -0.00424 -0.00759 -0.00500
O13 0.00152 0.00258 0.00296
O14 -0.00179 -0.00188 0.00022
O15 -0.00016 0.00741 0.00953
O16 0.00058 -0.00082 0.00039
O17 0.00065 -0.00054 -0.00115
O18 0.00102 -0.00102 0.00265
O19 -0.00158 0.00213 -0.00257
O20 -0.00009 0.00043 0.00090
O21 0.00058 0.00164 -0.00296
O22 -0.00130 -0.00185 -0.00454
O23 0.00993 0.00474 0.00233
O24 -0.00328 -0.00327 -0.00323
O25 -0.00070 0.01261 0.01137
O26 -0.00756 -0.00316 -0.00198
O27 0.00029 -0.00018 -0.00031
O28 0.00541 -0.00051 -0.00384
O29 -0.00308 -0.00016 0.00040
O30 0.00304 -0.00258 0.00011
O31 -0.00275 0.00226 0.00008
O32 0.03598 0.09327 0.07270
O33 -0.00070 -0.00017 0.00163
O34 0.00032 -0.00311 -0.00356
O35 -0.01611 0.08977 0.06812
O36 0.00423 -0.01205 -0.01076
K1 -0.00159 -0.00104 -0.00067
V1 -0.00159 -0.00430 0.00035
V2 -0.00176 0.00291 0.00007
V3 0.00571 0.01220 0.00736
V4 0.00208 0.00764 0.00582
V5 -0.00327 0.00370 -0.00321
V6 0.00017 -0.00036 0.00095
V7 -0.00126 0.00018 0.00605
V8 -0.01062 0.00587 0.00692
V9 0.00349 -0.01149 -0.00659
V10 -0.02468 0.00066 -0.00594
V11 0.00039 0.00105 0.00414
V12 0.05104 0.01930 0.00761
Ag1 0.00065 0.00154 -0.00175
Ag2 -0.00213 0.00484 -0.00278
Au1 -0.00059 -0.00043 0.00143
Au2 0.00006 0.00037 0.00072
Au3 -0.00031 0.00016 0.00020
Au4 -0.00033 -0.00071 0.00104
Au5 -0.00002 0.00004 0.00117
Au6 0.00092 0.00062 0.00084
Au7 -0.00069 0.00015 0.00027
Au8 -0.03261 -0.22619 -0.14856
Au9 0.00357 0.00609 -0.00863

Au8 moved by -0.00685 -0.01334 0.00000
O1 0.00101 -0.00023 0.00150
O2 -0.00074 0.00022 0.00192
O3 -0.00587 -0.00222 -0.00164
O4 -0.00195 -0.00021 0.00028
O5 -0.00459 0.00099 0.00089
O6 -0.00179 0.00125 -0.00008
O7 0.00216 0.00195 -0.00084
O8 0.00083 0.00005 0.00008
O9 -0.00334 -0.00291 -0.00720
O10 0.00018 -0.00714 -0.00739
O11 0.00210 -0.00001 -0.00005
O12 0.00019 0.00035 -0.00188
O13 0.00247 0.00137 0.00118
O14 -0.00131 0.00016 -0.00032
O15 -0.00251 0.00816 0.00778
O16 -0.00170 0.00185 -0.00046
O17 -0.00013 -0.00040 0.00031
O18 -0.00142 0.00048 -0.00271
O19 -0.00073 0.00110 -0.00110
O20 0.00011 0.00186 0.00183
O21 -0.00001 -0.00042 0.00042
O22 0.00055 -0.00219 -0.00260
O23 0.00994 0.00454 0.00230
O24 -0.00234 0.00122 0.00236
O25 -0.00081 0.01249 0.01178
O26 -0.00692 -0.00315 -0.00146
O27 0.00040 0.00031 0.00075
O28 0.00063 0.00077 -0.00130
O29 -0.00231 -0.00062 0.00019
O30 0.00388 -0.00349 0.00081
O31 0.00165 -0.00323 0.00075
O32 -0.01836 -0.09938 -0.08065
O33 -0.00165 -0.00150 0.00299
O34 0.00069 -0.00250 -0.00266
O35 0.02288 -0.08433 -0.05943
O36 0.00403 -0.01204 -0.01034
K1 -0.00232 -0.00026 0.00020
V1 -0.00026 -0.00002 -0.00322
V2 -0.00100 0.00258 -0.00205
V3 0.00061 -0.00057 0.00736
V4 -0.00268 -0.00295 -0.00445
V5 0.00030 -0.00561 -0.00069
V6 0.01125 -0.00131 -0.00029
V7 -0.00068 0.00305 0.00127
V8 -0.01005 0.00714 0.00516
V9 0.00343 -0.00993 -0.00855
V10 0.02346 -0.01395 -0.00960
V11 -0.00258 0.00371 -0.00043
V12 -0.03806 -0.01148 -0.00175
Ag1 0.00091 0.00192 -0.00128
Ag2 -0.00406 0.00204 0.00313
Au1 -0.00006 -0.00051 0.00079
Au2 -0.00014 -0.00020 -0.00003
Au3 -0.00057 -0.00017 -0.00106
Au4 -0.00030 -0.00133 0.00005
Au5 -0.00135 0.00083 -0.00029
Au6 0.00075 0.00024 0.00043
Au7 -0.00197 -0.00037 0.00058
Au8 0.02988 0.21906 0.14937
Au9 0.00031 -0.00506 0.00939

Au8 moved by 0.00007 0.00543 0.01398
O1 0.00183 0.00135 0.00015
O2 -0.00120 -0.00014 -0.00044
O3 -0.00625 -0.00068 0.00021
O4 -0.00042 0.00132 -0.00209
O5 -0.00459 -0.00047 0.00163
O6 -0.00015 0.00212 -0.00337
O7 0.00233 -0.00313 0.00175
O8 0.00223 -0.00042 -0.00086
O9 -0.00431 -0.00055 0.00390
O10 -0.00086 -0.00645 -0.00429
O11 0.00044 -0.00158 -0.00120
O12 -0.00443 -0.00468 -0.00480
O13 0.00263 0.00138 0.00317
O14 -0.00106 -0.00155 0.00074
O15 0.00117 0.00620 0.00532
O16 -0.00071 -0.00258 0.00214
O17 0.00072 -0.00067 -0.00181
O18 0.00382 -0.00265 0.00432
O19 -0.00220 0.00257 -0.00350
O20 0.00056 0.00040 0.00077
O21 -0.00018 0.00128 -0.00316
O22 0.00013 -0.00134 -0.00342
O23 0.00870 0.00394 0.00131
O24 -0.00371 -0.00216 -0.00111
O25 -0.00062 0.01227 0.01090
O26 -0.00751 -0.00296 -0.00208
O27 0.00030 -0.00033 -0.00048
O28 0.00255 0.00605 -0.00091
O29 -0.00215 -0.00031 -0.00009
O30 0.00303 -0.00199 -0.00109
O31 -0.00137 0.00271 0.00133
O32 0.04338 0.10416 0.11430
O33 -0.00096 -0.00011 0.00128
O34 0.00040 -0.00277 -0.00343
O35 -0.02675 0.11496 0.11985
O36 0.00441 -0.01263 -0.01160
K1 -0.00204 -0.00121 -0.00120
V1 -0.00167 -0.00182 0.00508
V2 -0.00242 0.00212 0.00155
V3 0.00499 0.01050 0.00346
V4 0.00402 0.00723 0.00418
V5 -0.00381 0.00472 -0.00643
V6 -0.00012 0.00539 0.00425
V7 -0.00026 0.00108 0.00963
V8 -0.00912 0.00663 0.00858
V9 0.00218 -0.01155 -0.00451
V10 -0.04927 0.00166 0.00538
V11 0.00003 0.00149 0.00442
V12 0.05332 0.01468 0.01127
Ag1 0.00070 0.00160 -0.00216
Ag2 -0.00361 0.00129 0.00013
Au1 -0.00079 -0.00001 0.00200
Au2 -0.00020 0.00053 0.00081
Au3 -0.00009 0.00038 -0.00004
Au4 -0.00027 -0.00043 0.00141
Au5 -0.00075 0.00120 0.00068
Au6 0.00079 0.00046 0.00116
Au7 -0.00159 -0.00016 0.00034
Au8 -0.00063 -0.25026 -0.27436
Au9 0.00143 -0.00610 0.00102

Au8 moved by -0.00007 -0.00543 -0.01398
O1 0.00052 0.00018 -0.00013
O2 0.00069 0.00097 0.00241
O3 -0.00520 0.00072 -0.00023
O4 -0.00319 -0.00149 0.00192
O5 -0.00370 0.00093 0.00026
O6 -0.00134 0.00135 0.00067
O7 0.00204 0.00265 -0.00175
O8 0.00040 0.00018 0.00044
O9 0.00006 -0.00017 -0.00312
O10 0.00007 -0.00566 -0.00872
O11 0.00141 -0.00013 -0.00012
O12 0.00032 -0.00251 -0.00205
O13 0.00140 0.00249 0.00097
O14 -0.00207 -0.00018 -0.00084
O15 -0.00387 0.00932 0.01195
O16 -0.00039 0.00362 -0.00223
O17 -0.00021 -0.00027 0.00099
O18 -0.00424 0.00210 -0.00435
O19 -0.00010 0.00064 -0.00015
O20 -0.00051 0.00187 0.00193
O21 0.00077 -0.00007 0.00065
O22 -0.00091 -0.00269 -0.00380
O23 0.01117 0.00533 0.00331
O24 -0.00186 0.00012 0.00026
O25 -0.00089 0.01282 0.01223
O26 -0.00695 -0.00335 -0.00135
O27 0.00039 0.00046 0.00092
O28 0.00371 -0.00581 -0.00446
O29 -0.00320 -0.00048 0.00066
O30 0.00387 -0.00407 0.00200
O31 0.00046 -0.00382 -0.00031
O32 -0.02679 -0.11712 -0.12599
O33 -0.00144 -0.00162 0.00339
O34 0.00061 -0.00282 -0.00275
O35 0.03408 -0.10407 -0.10856
O36 0.00384 -0.01145 -0.00949
K1 -0.00190 -0.00010 0.00073
V1 -0.00020 -0.00250 -0.00785
V2 -0.00034 0.00335 -0.00353
V3 0.00133 0.00116 0.01127
V4 -0.00466 -0.00257 -0.00280
V5 0.00087 -0.00662 0.00256
V6 0.01141 -0.00697 -0.00349
V7 -0.00170 0.00217 -0.00243
V8 -0.01153 0.00640 0.00346
V9 0.00474 -0.00992 -0.01059
V10 0.04858 -0.01510 -0.02110
V11 -0.00226 0.00334 -0.00083
V12 -0.04008 -0.00669 -0.00537
Ag1 0.00084 0.00187 -0.00089
Ag2 -0.00261 0.00547 0.00040
Au1 0.00014 -0.00091 0.00023
Au2 0.00012 -0.00036 -0.00013
Au3 -0.00079 -0.00039 -0.00082
Au4 -0.00035 -0.00160 -0.00032
Au5 -0.00061 -0.00033 0.00021
Au6 0.00088 0.00041 0.00010
Au7 -0.00107 -0.00006 0.00051
Au8 -0.00229 0.24466 0.27700
Au9 0.00254 0.00730 -0.00084

Au9 moved by 0.01500 0.00001 0.00000
O1 0.01802 0.00127 0.00054
O2 -0.00095 0.00055 0.00050
O3 -0.00568 0.00072 -0.00013
O4 -0.00181 0.00003 0.00036
O5 -0.00643 -0.00049 -0.00005
O6 -0.00147 0.00324 -0.00184
O7 0.00192 -0.00021 -0.00082
O8 0.00110 -0.00012 -0.00014
O9 -0.00268 -0.00158 0.00068
O10 0.01205 -0.00369 -0.00549
O11 0.00053 -0.00089 -0.00080
O12 -0.00204 -0.00334 -0.00247
O13 0.00196 0.00215 0.00231
O14 -0.00081 0.00144 0.00201
O15 -0.00140 0.00776 0.00885
O16 -0.00101 0.00110 -0.00012
O17 0.00030 -0.00040 -0.00033
O18 -0.00087 -0.00017 0.00053
O19 -0.00148 0.00188 -0.00223
O20 -0.00023 0.00046 0.00123
O21 0.00049 0.00085 -0.00155
O22 -0.00039 -0.00196 -0.00354
O23 0.00956 0.00504 0.00362
O24 -0.00280 -0.00112 -0.00099
O25 -0.00068 0.01234 0.01140
O26 -0.00721 -0.00307 -0.00173
O27 0.00049 -0.00053 -0.00022
O28 0.00283 -0.00019 -0.00244
O29 -0.00203 -0.00277 -0.00181
O30 0.00361 -0.00324 0.00068
O31 -0.00100 -0.00114 0.00047
O32 0.00831 -0.00157 -0.00215
O33 -0.00214 -0.00112 0.00199
O34 0.00077 -0.00282 -0.00306
O35 0.00333 0.00099 0.00180
O36 0.00401 -0.01209 -0.01070
K1 -0.00182 -0.00082 -0.00007
V1 0.00212 -0.00605 -0.00307
V2 -0.00120 0.00259 -0.00183
V3 0.01044 0.00944 0.01187
V4 0.00006 0.00257 0.00188
V5 0.00075 -0.00107 -0.00170
V6 0.00670 -0.00324 0.00030
V7 -0.00092 0.00128 0.00387
V8 -0.00895 0.00654 0.00779
V9 0.00338 -0.01043 -0.00760
V10 -0.00007 -0.00617 -0.00909
V11 0.00132 0.00214 0.00144
V12 0.00732 0.00617 0.00249
Ag1 0.00083 0.00161 -0.00162
Ag2 -0.00307 0.00334 0.00052
Au1 -0.00020 -0.00045 0.00111
Au2 -0.00001 0.00006 0.00040
Au3 -0.00092 0.00091 -0.00179
Au4 -0.00066 -0.00115 0.00098
Au5 -0.00033 -0.00196 0.00234
Au6 0.00081 0.00067 0.00018
Au7 0.01247 -0.00059 0.00191
Au8 0.00006 -0.00156 -0.00033
Au9 -0.05430 -0.00113 -0.00435

Au9 moved by -0.01500 -0.00001 0.00000
O1 -0.01557 0.00006 -0.00073
O2 0.00050 0.00032 0.00150
O3 -0.00574 -0.00066 0.00018
O4 -0.00194 -0.00032 -0.00037
O5 -0.00178 0.00094 0.00193
O6 -0.00017 0.00038 -0.00098
O7 0.00232 -0.00017 0.00070
O8 0.00153 -0.00012 -0.00029
O9 -0.00179 0.00061 0.00051
O10 -0.01261 -0.00824 -0.00732
O11 0.00123 -0.00082 -0.00053
O12 -0.00211 -0.00412 -0.00465
O13 0.00205 0.00185 0.00189
O14 -0.00226 -0.00316 -0.00210
O15 -0.00131 0.00803 0.00867
O16 -0.00005 0.00004 -0.00001
O17 0.00024 -0.00055 -0.00051
O18 0.00036 -0.00023 -0.00075
O19 -0.00086 0.00138 -0.00148
O20 0.00017 0.00185 0.00152
O21 0.00010 0.00038 -0.00102
O22 -0.00039 -0.00209 -0.00368
O23 0.01031 0.00422 0.00098
O24 -0.00278 -0.00094 0.00012
O25 -0.00083 0.01277 0.01175
O26 -0.00730 -0.00325 -0.00173
O27 0.00018 0.00063 0.00062
O28 0.00317 0.00022 -0.00268
O29 -0.00334 0.00199 0.00239
O30 0.00333 -0.00285 0.00024
O31 -0.00012 0.00023 0.00030
O32 0.00797 -0.00069 -0.00051
O33 -0.00018 -0.00053 0.00259
O34 0.00024 -0.00282 -0.00319
O35 0.00348 -0.00044 0.00127
O36 0.00424 -0.01199 -0.01038
K1 -0.00211 -0.00047 -0.00042
V1 -0.00381 0.00151 0.00002
V2 -0.00150 0.00301 -0.00017
V3 -0.00398 0.00251 0.00300
V4 -0.00053 0.00212 -0.00038
V5 -0.00375 -0.00109 -0.00222
V6 0.00480 0.00144 0.00043
V7 -0.00105 0.00197 0.00352
V8 -0.01175 0.00644 0.00432
V9 0.00357 -0.01095 -0.00760
V10 -0.00088 -0.00701 -0.00632
V11 -0.00356 0.00267 0.00235
V12 0.00576 0.00152 0.00308
Ag1 0.00074 0.00182 -0.00139
Ag2 -0.00321 0.00328 0.00013
Au1 -0.00043 -0.00050 0.00109
Au2 -0.00006 0.00010 0.00029
Au3 0.00008 -0.00092 0.00101
Au4 0.00004 -0.00088 0.00011
Au5 -0.00103 0.00284 -0.00146
Au6 0.00087 0.00020 0.00108
Au7 -0.01669 0.00036 -0.00116
Au8 -0.00144 -0.00446 0.00201
Au9 0.05964 0.00262 0.00442

Au9 moved by 0.00685 0.01334 0.00000
O1 0.01401 0.09096 0.07757
O2 -0.00242 -0.00154 -0.00058
O3 -0.00533 -0.00079 0.00061
O4 -0.00050 0.00088 -0.00146
O5 -0.00289 -0.00200 -0.00088
O6 0.00241 -0.00265 0.00107
O7 0.00059 0.00086 -0.00206
O8 0.00143 -0.00023 -0.00042
O9 -0.00555 -0.00565 0.00302
O10 0.00297 0.08900 0.07062
O11 0.00056 -0.00088 -0.00090
O12 -0.00268 -0.00420 -0.00196
O13 0.00237 0.00177 0.00203
O14 -0.00192 0.00107 0.00182
O15 -0.00136 0.00799 0.00862
O16 -0.00046 -0.00039 0.00049
O17 0.00038 -0.00048 -0.00056
O18 -0.00037 0.00047 -0.00018
O19 -0.00157 0.00200 -0.00246
O20 0.00120 0.00196 0.00293
O21 0.00084 0.00134 -0.00201
O22 -0.00039 -0.00195 -0.00352
O23 0.00964 0.00511 0.00090
O24 -0.00293 -0.00072 -0.00078
O25 -0.00071 0.01250 0.01149
O26 -0.00749 -0.00330 -0.00205
O27 0.00053 -0.00039 -0.00054
O28 0.00287 -0.00006 -0.00249
O29 -0.00141 -0.00094 0.00005
O30 0.00317 -0.00270 -0.00005
O31 -0.00111 -0.00186 0.00094
O32 0.00834 -0.00060 -0.00283
O33 -0.00180 -0.00035 0.00159
O34 0.00041 -0.00378 -0.00388
O35 0.00197 0.00179 0.00322
O36 0.00397 -0.01208 -0.01112
K1 -0.00190 -0.00047 -0.00038
V1 -0.00514 0.02316 0.01771
V2 -0.00213 0.00156 0.00014
V3 0.01117 0.02990 0.02921
V4 0.00057 0.00084 0.00245
V5 -0.00104 -0.00079 -0.00154
V6 0.00232 0.00390 -0.00186
V7 -0.00138 0.00099 0.00437
V8 -0.00977 0.00499 0.00793
V9 0.00390 -0.01081 -0.00719
V10 0.00009 -0.00770 -0.00795
V11 0.00007 0.00340 0.00259
V12 0.01103 0.01090 0.00050
Ag1 0.00043 0.00191 -0.00120
Ag2 -0.00296 0.00349 0.00077
Au1 -0.00023 -0.00034 0.00141
Au2 -0.00006 0.00021 0.00043
Au3 0.00050 0.00021 -0.00266
Au4 -0.00016 -0.00086 0.00136
Au5 -0.00427 0.00710 -0.00798
Au6 0.00036 0.00063 0.00100
Au7 0.00582 -0.00326 -0.00086
Au8 0.00151 0.00257 -0.00828
Au9 -0.02553 -0.24172 -0.17616

Au9 moved by -0.00685 -0.01334 0.00000
O1 -0.01247 -0.08490 -0.07126
O2 0.00215 0.00247 0.00259
O3 -0.00608 0.00085 -0.00055
O4 -0.00329 -0.00123 0.00152
O5 -0.00517 0.00239 0.00272
O6 -0.00411 0.00630 -0.00399
O7 0.00360 -0.00119 0.00187
O8 0.00120 -0.00002 -0.00001
O9 0.00102 0.00466 -0.00172
O10 -0.00279 -0.10590 -0.09012
O11 0.00119 -0.00084 -0.00043
O12 -0.00145 -0.00327 -0.00520
O13 0.00164 0.00223 0.00218
O14 -0.00117 -0.00280 -0.00192
O15 -0.00136 0.00782 0.00892
O16 -0.00061 0.00153 -0.00062
O17 0.00017 -0.00046 -0.00028
O18 -0.00018 -0.00085 -0.00006
O19 -0.00078 0.00127 -0.00126
O20 -0.00127 0.00032 -0.00022
O21 -0.00025 -0.00010 -0.00056
O22 -0.00038 -0.00210 -0.00368
O23 0.01020 0.00416 0.00368
O24 -0.00264 -0.00132 -0.00007
O25 -0.00080 0.01261 0.01166
O26 -0.00702 -0.00303 -0.00142
O27 0.00014 0.00047 0.00092
O28 0.00312 0.00007 -0.00261
O29 -0.00394 0.00013 0.00051
O30 0.00377 -0.00340 0.00098
O31 -0.00005 0.00098 -0.00020
O32 0.00789 -0.00166 0.00020
O33 -0.00055 -0.00131 0.00301
O34 0.00060 -0.00186 -0.00237
O35 0.00481 -0.00118 -0.00011
O36 0.00429 -0.01200 -0.00997
K1 -0.00202 -0.00081 -0.00010
V1 0.00330 -0.02757 -0.02050
V2 -0.00056 0.00408 -0.00215
V3 -0.00478 -0.01815 -0.01461
V4 -0.00103 0.00381 -0.00095
V5 -0.00192 -0.00139 -0.00237
V6 0.00920 -0.00570 0.00259
V7 -0.00058 0.00225 0.00302
V8 -0.01088 0.00800 0.00420
V9 0.00307 -0.01056 -0.00802
V10 -0.00096 -0.00552 -0.00750
V11 -0.00226 0.00138 0.00121
V12 0.00213 -0.00323 0.00506
Ag1 0.00113 0.00153 -0.00180
Ag2 -0.00332 0.00314 -0.00012
Au1 -0.00040 -0.00061 0.00078
Au2 -0.00001 -0.00005 0.00026
Au3 -0.00140 -0.00022 0.00194
Au4 -0.00047 -0.00118 -0.00029
Au5 0.00316 -0.00654 0.00926
Au6 0.00132 0.00024 0.00027
Au7 -0.00880 0.00318 0.00174
Au8 -0.00273 -0.00808 0.00922
Au9 0.02937 0.24319 0.17676

Au9 moved by 0.00007 0.00543 0.01398
O1 0.00923 0.12142 0.13530
O2 -0.00243 -0.00228 -0.00102
O3 -0.00541 -0.00025 0.00126
O4 0.00054 0.00095 -0.00408
O5 -0.00077 -0.00264 -0.00131
O6 0.00152 -0.00160 0.00133
O7 -0.00149 0.00220 -0.00516
O8 0.00207 -0.00047 -0.00090
O9 -0.00538 -0.00442 0.00358
O10 -0.00544 0.10830 0.11920
O11 -0.00019 -0.00123 -0.00150
O12 -0.00255 -0.00444 -0.00270
O13 0.00253 0.00185 0.00199
O14 -0.00261 0.00045 0.00131
O15 -0.00135 0.00752 0.00754
O16 -0.00083 -0.00114 0.00161
O17 0.00076 -0.00064 -0.00104
O18 0.00088 -0.00009 -0.00058
O19 -0.00268 0.00304 -0.00400
O20 0.00078 0.00050 0.00317
O21 0.00162 0.00234 -0.00335
O22 -0.00054 -0.00239 -0.00454
O23 0.00848 0.00643 0.00424
O24 -0.00340 -0.00085 -0.00159
O25 -0.00065 0.01199 0.01042
O26 -0.00790 -0.00343 -0.00256
O27 0.00090 0.00050 -0.00020
O28 0.00419 0.00129 -0.00409
O29 -0.00189 0.00073 0.00160
O30 0.00263 -0.00208 -0.00121
O31 0.00020 -0.00224 0.00249
O32 0.00958 0.00090 -0.00022
O33 -0.00272 -0.00119 0.00228
O34 0.00021 -0.00315 -0.00336
O35 0.00301 -0.00027 0.00330
O36 0.00420 -0.01268 -0.01190
K1 -0.00205 -0.00041 -0.00059
V1 -0.00697 0.03179 0.02601
V2 -0.00335 0.00173 0.00340
V3 0.01074 0.03686 0.03836
V4 0.00218 0.00022 0.00555
V5 -0.00214 0.00008 -0.00259
V6 0.00410 0.00266 -0.00440
V7 -0.00166 0.00067 0.00680
V8 -0.00606 0.00602 0.01090
V9 0.00378 -0.01118 -0.00483
V10 -0.00374 -0.00759 -0.00370
V11 -0.00049 0.00436 0.00073
V12 0.00786 0.00756 -0.00211
Ag1 0.00038 0.00194 -0.00069
Ag2 -0.00283 0.00377 0.00090
Au1 -0.00029 -0.00010 0.00190
Au2 -0.00007 0.00048 0.00088
Au3 -0.00097 -0.00121 -0.00118
Au4 -0.00001 -0.00044 0.00092
Au5 0.00097 -0.00663 -0.00075
Au6 0.00077 0.00040 0.00100
Au7 -0.00092 -0.00369 -0.00352
Au8 -0.00150 -0.00955 0.00170
Au9 -0.00284 -0.28067 -0.31997

Au9 moved by -0.00007 -0.00543 -0.01398
O1 -0.00672 -0.10752 -0.12448
O2 0.00228 0.00320 0.00304
O3 -0.00600 0.00029 -0.00121
O4 -0.00438 -0.00139 0.00417
O5 -0.00721 0.00299 0.00314
O6 -0.00328 0.00533 -0.00434
O7 0.00566 -0.00246 0.00499
O8 0.00055 0.00023 0.00047
O9 0.00081 0.00335 -0.00226
O10 0.00458 -0.13302 -0.14297
O11 0.00194 -0.00048 0.00016
O12 -0.00157 -0.00301 -0.00442
O13 0.00147 0.00217 0.00223
O14 -0.00046 -0.00217 -0.00140
O15 -0.00136 0.00829 0.01001
O16 -0.00024 0.00228 -0.00174
O17 -0.00022 -0.00030 0.00021
O18 -0.00143 -0.00030 0.00035
O19 0.00030 0.00024 0.00025
O20 -0.00087 0.00182 -0.00044
O21 -0.00103 -0.00109 0.00077
O22 -0.00024 -0.00167 -0.00267
O23 0.01138 0.00287 0.00047
O24 -0.00216 -0.00121 0.00075
O25 -0.00086 0.01311 0.01272
O26 -0.00662 -0.00291 -0.00090
O27 -0.00020 -0.00040 0.00057
O28 0.00179 -0.00128 -0.00101
O29 -0.00348 -0.00151 -0.00101
O30 0.00432 -0.00403 0.00215
O31 -0.00134 0.00132 -0.00173
O32 0.00669 -0.00324 -0.00252
O33 0.00035 -0.00048 0.00232
O34 0.00080 -0.00251 -0.00291
O35 0.00378 0.00081 -0.00022
O36 0.00407 -0.01144 -0.00921
K1 -0.00187 -0.00087 0.00011
V1 0.00512 -0.03591 -0.02864
V2 0.00066 0.00395 -0.00537
V3 -0.00438 -0.02534 -0.02391
V4 -0.00266 0.00441 -0.00411
V5 -0.00081 -0.00226 -0.00135
V6 0.00747 -0.00448 0.00519
V7 -0.00028 0.00255 0.00061
V8 -0.01452 0.00698 0.00133
V9 0.00318 -0.01018 -0.01038
V10 0.00287 -0.00560 -0.01180
V11 -0.00170 0.00048 0.00307
V12 0.00527 0.00018 0.00762
Ag1 0.00118 0.00150 -0.00231
Ag2 -0.00346 0.00286 -0.00025
Au1 -0.00034 -0.00084 0.00029
Au2 0.00000 -0.00032 -0.00019
Au3 0.00006 0.00115 0.00039
Au4 -0.00065 -0.00162 0.00015
Au5 -0.00226 0.00728 0.00161
Au6 0.00090 0.00047 0.00029
Au7 -0.00177 0.00346 0.00438
Au8 0.00020 0.00389 -0.00018
Au9 0.00669 0.28233 0.32008
```

### The stretched cell

Its vectors, as rows in Å, are:

```
 8.8607  -0.0014   0.0049
 4.4112   8.3916  -0.0047
 0.0623   4.8236  12.4641
```

It returned this stress in GPa, positive in tension:

```
 0.3791  -0.0009  -0.0015
-0.0009   0.3856   0.0111
-0.0015   0.0111   0.3888
```

So its pressure is -0.3837 GPa from the relaxed cell's -0.0008, at a volume +1.20% from it. The largest force left on an atom is 17.5 meV/Å. Its displaced cells returned these forces in eV/Å, with the shifts in Å:

```
at rest
O1 0.00113 0.00052 -0.00012
O2 0.00002 0.00074 0.00115
O3 -0.00530 0.00015 0.00003
O4 -0.00161 -0.00021 0.00001
O5 -0.00391 0.00003 0.00046
O6 -0.00094 0.00181 -0.00135
O7 0.00195 -0.00064 -0.00011
O8 0.00105 -0.00021 0.00009
O9 -0.00192 -0.00024 0.00085
O10 -0.00001 -0.00531 -0.00684
O11 0.00053 -0.00098 -0.00081
O12 -0.00227 -0.00371 -0.00335
O13 0.00203 0.00204 0.00227
O14 -0.00131 -0.00038 0.00022
O15 -0.00206 0.00710 0.00913
O16 -0.00052 0.00025 0.00006
O17 0.00030 -0.00052 -0.00072
O18 -0.00042 -0.00022 -0.00003
O19 -0.00128 0.00146 -0.00183
O20 -0.00016 0.00095 0.00144
O21 0.00018 0.00057 -0.00129
O22 0.00000 -0.00192 -0.00341
O23 0.00981 0.00395 0.00150
O24 -0.00265 -0.00097 -0.00040
O25 0.00002 0.01358 0.01109
O26 -0.00703 -0.00248 -0.00105
O27 0.00020 0.00001 0.00013
O28 0.00312 -0.00063 -0.00277
O29 -0.00213 -0.00043 -0.00017
O30 0.00276 -0.00291 0.00158
O31 -0.00066 -0.00044 0.00040
O32 0.00789 -0.00094 -0.00091
O33 -0.00097 -0.00056 0.00241
O34 0.00068 -0.00260 -0.00306
O35 0.00284 -0.00024 0.00117
O36 0.00331 -0.01238 -0.01047
K1 -0.00181 -0.00067 -0.00019
V1 -0.00103 -0.00245 -0.00155
V2 -0.00133 0.00295 -0.00117
V3 0.00274 0.00528 0.00820
V4 -0.00015 0.00267 0.00088
V5 -0.00166 -0.00149 -0.00227
V6 0.00574 -0.00091 -0.00004
V7 -0.00101 0.00141 0.00402
V8 -0.00966 0.00755 0.00659
V9 0.00277 -0.01162 -0.00787
V10 -0.00021 -0.00614 -0.00841
V11 -0.00136 0.00213 0.00235
V12 0.00680 0.00436 0.00293
Ag1 0.00089 0.00177 -0.00145
Ag2 -0.00238 0.00352 -0.00132
Au1 -0.00010 -0.00089 0.00109
Au2 -0.00065 0.00008 0.00045
Au3 -0.00134 -0.00003 -0.00029
Au4 -0.00012 -0.00068 0.00020
Au5 0.00109 0.00049 0.00047
Au6 0.00056 0.00074 0.00041
Au7 -0.00099 -0.00029 0.00054
Au8 -0.00076 -0.00293 0.00111
Au9 0.00130 0.00091 0.00004

O1 moved by 0.01500 0.00000 0.00001
O1 -0.05881 0.05015 0.03726
O2 -0.01612 0.01913 0.01817
O3 -0.00549 0.00040 0.00071
O4 0.00005 -0.00241 -0.00759
O5 -0.00251 -0.00030 0.00044
O6 0.00159 -0.00905 -0.00173
O7 0.00138 -0.00006 -0.00067
O8 0.00193 -0.00038 -0.00012
O9 -0.00180 -0.00007 0.00084
O10 -0.00908 -0.00815 -0.00914
O11 0.00031 -0.00113 -0.00096
O12 -0.00223 -0.00298 -0.00258
O13 0.00194 0.00238 0.00252
O14 -0.00133 -0.00012 0.00047
O15 -0.00198 0.00708 0.00901
O16 -0.00134 -0.00087 0.00114
O17 0.00037 -0.00010 -0.00026
O18 0.00002 -0.00060 0.00031
O19 -0.00055 0.00088 -0.00106
O20 0.00116 0.00041 0.00115
O21 0.00016 0.00053 -0.00136
O22 -0.00009 -0.00184 -0.00351
O23 0.01154 0.00119 0.00378
O24 -0.00274 -0.00096 -0.00040
O25 -0.00006 0.01364 0.01112
O26 -0.00730 -0.00256 -0.00119
O27 0.00051 0.00112 -0.00006
O28 0.00342 -0.00033 -0.00315
O29 0.00623 -0.00079 0.00006
O30 0.00189 -0.00189 0.00039
O31 0.00104 -0.00092 0.00164
O32 0.00836 -0.00106 -0.00126
O33 0.00190 0.00079 0.00179
O34 -0.00010 -0.00297 -0.00342
O35 0.00450 0.00165 -0.00074
O36 0.00326 -0.01170 -0.00983
K1 -0.00200 -0.00058 -0.00032
V1 0.06151 -0.06152 -0.05128
V2 -0.00312 -0.00068 0.00184
V3 0.00112 0.00594 0.00897
V4 0.00037 0.00237 0.00114
V5 -0.00175 -0.00133 -0.00343
V6 0.00359 0.00178 -0.00455
V7 -0.00120 0.00171 0.00382
V8 -0.01313 0.00818 0.00386
V9 0.00324 -0.01237 -0.00723
V10 -0.00105 -0.00608 -0.00821
V11 -0.00759 0.00182 0.00276
V12 0.00421 0.00251 0.00210
Ag1 0.00081 0.00182 -0.00140
Ag2 -0.00238 0.00338 -0.00108
Au1 -0.00017 -0.00108 0.00114
Au2 -0.00071 0.00029 0.00057
Au3 -0.00128 -0.00066 -0.00056
Au4 -0.00064 -0.00155 -0.00161
Au5 0.00095 0.00110 0.00105
Au6 0.00082 0.00101 0.00063
Au7 0.00072 -0.00101 -0.00008
Au8 -0.00079 -0.00266 0.00171
Au9 0.01845 0.00951 0.00837

O1 moved by -0.01500 0.00000 -0.00001
O1 0.05956 -0.04870 -0.03730
O2 0.01567 -0.01742 -0.01567
O3 -0.00512 -0.00006 -0.00063
O4 -0.00307 0.00227 0.00747
O5 -0.00524 0.00033 0.00046
O6 -0.00327 0.01265 -0.00062
O7 0.00247 -0.00117 0.00039
O8 0.00020 -0.00005 0.00028
O9 -0.00208 -0.00045 0.00090
O10 0.00908 -0.00279 -0.00486
O11 0.00074 -0.00083 -0.00067
O12 -0.00232 -0.00442 -0.00408
O13 0.00212 0.00171 0.00201
O14 -0.00129 -0.00065 -0.00003
O15 -0.00214 0.00712 0.00923
O16 0.00029 0.00134 -0.00100
O17 0.00022 -0.00095 -0.00118
O18 -0.00087 0.00016 -0.00038
O19 -0.00199 0.00203 -0.00258
O20 -0.00144 0.00148 0.00174
O21 0.00023 0.00064 -0.00124
O22 0.00009 -0.00200 -0.00331
O23 0.00809 0.00666 -0.00075
O24 -0.00256 -0.00099 -0.00042
O25 0.00009 0.01351 0.01105
O26 -0.00677 -0.00241 -0.00093
O27 -0.00011 -0.00107 0.00034
O28 0.00283 -0.00091 -0.00241
O29 -0.01069 -0.00006 -0.00041
O30 0.00361 -0.00391 0.00273
O31 -0.00234 0.00006 -0.00083
O32 0.00744 -0.00082 -0.00057
O33 -0.00380 -0.00192 0.00308
O34 0.00145 -0.00218 -0.00267
O35 0.00115 -0.00212 0.00307
O36 0.00337 -0.01302 -0.01108
K1 -0.00163 -0.00075 -0.00006
V1 -0.06184 0.05467 0.04653
V2 0.00037 0.00648 -0.00414
V3 0.00439 0.00472 0.00756
V4 -0.00065 0.00293 0.00067
V5 -0.00155 -0.00163 -0.00112
V6 0.00783 -0.00358 0.00436
V7 -0.00086 0.00112 0.00424
V8 -0.00623 0.00693 0.00922
V9 0.00232 -0.01089 -0.00847
V10 0.00061 -0.00620 -0.00858
V11 0.00487 0.00236 0.00185
V12 0.00940 0.00618 0.00371
Ag1 0.00097 0.00172 -0.00149
Ag2 -0.00237 0.00365 -0.00156
Au1 -0.00003 -0.00069 0.00104
Au2 -0.00058 -0.00012 0.00034
Au3 -0.00141 0.00059 -0.00002
Au4 0.00055 0.00021 0.00203
Au5 0.00122 -0.00007 -0.00013
Au6 0.00032 0.00048 0.00020
Au7 -0.00268 0.00042 0.00115
Au8 -0.00075 -0.00323 0.00055
Au9 -0.01583 -0.00636 -0.00700

O1 moved by 0.00698 0.01328 -0.00001
O1 0.01933 -0.37094 -0.27213
O2 0.02448 0.02330 0.01930
O3 -0.00521 -0.00273 -0.00226
O4 -0.01819 -0.02605 0.01709
O5 -0.00599 0.00129 0.00121
O6 -0.02350 0.02559 -0.02358
O7 0.00324 -0.00211 0.00159
O8 0.00012 0.00009 0.00059
O9 -0.00061 0.00149 -0.00086
O10 -0.00197 -0.00560 0.00112
O11 0.00101 -0.00078 -0.00032
O12 -0.00185 -0.00347 -0.00513
O13 0.00198 0.00238 0.00284
O14 0.00057 0.00094 0.00129
O15 -0.00205 0.00817 0.01069
O16 0.00197 0.00423 -0.00313
O17 -0.00070 0.00075 0.00039
O18 -0.00017 -0.00027 0.00062
O19 -0.00325 0.00336 -0.00381
O20 -0.00418 0.00258 0.00228
O21 -0.00055 -0.00013 -0.00005
O22 0.00015 -0.00138 -0.00239
O23 0.00389 0.00612 -0.00363
O24 -0.00250 -0.00073 0.00038
O25 0.00024 0.01416 0.01130
O26 -0.00680 -0.00242 -0.00075
O27 0.00091 -0.00173 -0.00350
O28 0.00236 -0.00132 -0.00155
O29 0.00460 -0.00282 -0.00155
O30 0.00396 -0.00423 0.00319
O31 0.00050 -0.00190 0.00080
O32 0.00653 -0.00063 0.00036
O33 -0.00077 -0.00048 0.00164
O34 0.00115 -0.00502 -0.00539
O35 0.00493 0.00066 -0.00337
O36 0.00427 -0.01500 -0.01186
K1 -0.00149 -0.00043 -0.00033
V1 -0.02378 0.25541 0.17948
V2 0.00276 0.01179 -0.00242
V3 0.00152 0.00025 0.00368
V4 -0.00090 0.00342 -0.00128
V5 -0.00428 -0.00416 -0.00192
V6 0.01458 -0.00576 0.01396
V7 0.00246 -0.00004 0.00305
V8 -0.00491 0.00970 0.01126
V9 0.00221 -0.01082 -0.00932
V10 0.00112 -0.00658 -0.01044
V11 -0.00559 0.00771 0.00613
V12 0.00386 0.00410 0.00611
Ag1 0.00099 0.00175 -0.00181
Ag2 -0.00242 0.00373 -0.00213
Au1 -0.00028 -0.00067 0.00045
Au2 -0.00063 0.00002 0.00027
Au3 -0.00136 -0.00108 -0.00047
Au4 -0.00331 -0.00359 -0.00212
Au5 0.00081 0.00129 -0.00080
Au6 0.00052 0.00001 0.00055
Au7 -0.00016 -0.00055 0.00070
Au8 -0.00079 -0.00182 0.00148
Au9 0.01112 0.09094 0.07453

O1 moved by -0.00698 -0.01328 0.00001
O1 -0.01340 0.36724 0.26742
O2 -0.02403 -0.02105 -0.01639
O3 -0.00538 0.00295 0.00228
O4 0.01461 0.02492 -0.01663
O5 -0.00175 -0.00126 -0.00031
O6 0.02125 -0.02157 0.02051
O7 0.00060 0.00089 -0.00186
O8 0.00193 -0.00049 -0.00040
O9 -0.00333 -0.00209 0.00265
O10 0.00205 -0.00540 -0.01548
O11 0.00004 -0.00118 -0.00131
O12 -0.00270 -0.00395 -0.00157
O13 0.00208 0.00171 0.00171
O14 -0.00317 -0.00169 -0.00082
O15 -0.00207 0.00605 0.00759
O16 -0.00299 -0.00370 0.00323
O17 0.00127 -0.00176 -0.00181
O18 -0.00067 -0.00016 -0.00067
O19 0.00065 -0.00041 0.00011
O20 0.00379 -0.00065 0.00063
O21 0.00093 0.00128 -0.00254
O22 -0.00015 -0.00244 -0.00440
O23 0.01574 0.00178 0.00664
O24 -0.00279 -0.00119 -0.00117
O25 -0.00019 0.01300 0.01087
O26 -0.00727 -0.00255 -0.00136
O27 -0.00051 0.00169 0.00371
O28 0.00387 0.00005 -0.00397
O29 -0.00883 0.00196 0.00119
O30 0.00159 -0.00162 0.00001
O31 -0.00185 0.00098 0.00003
O32 0.00924 -0.00124 -0.00217
O33 -0.00121 -0.00063 0.00316
O34 0.00021 -0.00020 -0.00076
O35 0.00069 -0.00115 0.00568
O36 0.00235 -0.00977 -0.00911
K1 -0.00213 -0.00090 -0.00006
V1 0.01754 -0.25119 -0.17269
V2 -0.00535 -0.00571 0.00010
V3 0.00400 0.01040 0.01279
V4 0.00061 0.00186 0.00304
V5 0.00092 0.00115 -0.00264
V6 -0.00296 0.00396 -0.01384
V7 -0.00444 0.00283 0.00500
V8 -0.01433 0.00534 0.00205
V9 0.00333 -0.01239 -0.00643
V10 -0.00152 -0.00572 -0.00642
V11 0.00288 -0.00338 -0.00140
V12 0.00985 0.00476 -0.00032
Ag1 0.00078 0.00179 -0.00108
Ag2 -0.00233 0.00331 -0.00053
Au1 0.00007 -0.00109 0.00172
Au2 -0.00066 0.00014 0.00063
Au3 -0.00133 0.00102 -0.00009
Au4 0.00309 0.00210 0.00247
Au5 0.00136 -0.00030 0.00170
Au6 0.00061 0.00146 0.00029
Au7 -0.00178 -0.00004 0.00037
Au8 -0.00076 -0.00410 0.00073
Au9 -0.00807 -0.09366 -0.08007

O1 moved by 0.00007 0.00541 0.01399
O1 0.05661 -0.46859 -0.42393
O2 0.03953 0.01748 0.01269
O3 -0.00468 -0.00424 -0.00312
O4 -0.02604 -0.01653 0.03363
O5 -0.00735 0.00180 0.00167
O6 -0.02774 0.02516 -0.04237
O7 0.00466 -0.00367 0.00353
O8 -0.00213 0.00072 0.00112
O9 -0.00178 0.00011 0.00022
O10 0.00322 0.00482 -0.00444
O11 0.00160 -0.00042 0.00030
O12 -0.00183 -0.00541 -0.00733
O13 0.00217 0.00209 0.00319
O14 0.00108 0.00091 0.00150
O15 -0.00216 0.00914 0.01190
O16 0.00262 0.00496 -0.00396
O17 -0.00116 0.00030 0.00096
O18 -0.00023 -0.00021 0.00085
O19 -0.00267 0.00278 -0.00300
O20 -0.00420 0.00271 0.00165
O21 -0.00111 -0.00082 0.00105
O22 0.00044 -0.00085 -0.00112
O23 0.00765 0.00184 -0.00143
O24 -0.00232 -0.00040 0.00109
O25 0.00034 0.01429 0.01177
O26 -0.00642 -0.00234 -0.00019
O27 -0.00026 -0.00375 -0.00325
O28 0.00114 -0.00234 0.00022
O29 0.00209 -0.00309 -0.00305
O30 0.00552 -0.00621 0.00579
O31 -0.00211 0.00003 -0.00173
O32 0.00479 0.00011 0.00189
O33 -0.00008 0.00052 -0.00046
O34 0.00174 -0.00558 -0.00660
O35 -0.00247 -0.00606 0.00193
O36 0.00471 -0.01536 -0.01169
K1 -0.00125 -0.00055 -0.00054
V1 -0.06507 0.32723 0.29293
V2 0.00960 0.01945 -0.00930
V3 0.00213 0.00006 0.00046
V4 -0.00202 0.00413 -0.00348
V5 -0.00473 -0.00433 -0.00196
V6 0.01321 -0.00466 0.01789
V7 0.00311 -0.00007 0.00091
V8 -0.00840 0.00952 0.01212
V9 0.00175 -0.00917 -0.01193
V10 0.00346 -0.00719 -0.01269
V11 -0.00350 0.00700 0.01056
V12 0.01197 0.00738 0.00851
Ag1 0.00095 0.00168 -0.00237
Ag2 -0.00243 0.00405 -0.00325
Au1 -0.00036 -0.00102 -0.00026
Au2 -0.00055 -0.00049 -0.00009
Au3 -0.00094 0.00028 0.00025
Au4 -0.00344 -0.00233 -0.00282
Au5 0.00142 0.00160 0.00061
Au6 0.00030 -0.00018 0.00055
Au7 -0.00054 0.00013 0.00140
Au8 -0.00148 -0.00370 0.00165
Au9 0.00364 0.10724 0.12159

O1 moved by -0.00007 -0.00541 -0.01399
O1 -0.04853 0.45691 0.41881
O2 -0.03800 -0.01560 -0.01011
O3 -0.00590 0.00437 0.00307
O4 0.02207 0.01552 -0.03263
O5 -0.00038 -0.00177 -0.00077
O6 0.02483 -0.02075 0.03802
O7 -0.00083 0.00245 -0.00381
O8 0.00413 -0.00111 -0.00092
O9 -0.00217 -0.00071 0.00157
O10 -0.00327 -0.01629 -0.00980
O11 -0.00055 -0.00154 -0.00193
O12 -0.00272 -0.00205 0.00057
O13 0.00190 0.00199 0.00136
O14 -0.00366 -0.00166 -0.00104
O15 -0.00196 0.00510 0.00639
O16 -0.00355 -0.00431 0.00396
O17 0.00171 -0.00131 -0.00234
O18 -0.00063 -0.00019 -0.00091
O19 0.00002 0.00022 -0.00076
O20 0.00371 -0.00075 0.00128
O21 0.00148 0.00198 -0.00363
O22 -0.00044 -0.00296 -0.00565
O23 0.01182 0.00616 0.00432
O24 -0.00297 -0.00151 -0.00187
O25 -0.00029 0.01286 0.01039
O26 -0.00765 -0.00263 -0.00191
O27 0.00071 0.00365 0.00332
O28 0.00507 0.00107 -0.00572
O29 -0.00617 0.00220 0.00271
O30 0.00005 0.00032 -0.00255
O31 0.00078 -0.00097 0.00254
O32 0.01095 -0.00196 -0.00367
O33 -0.00193 -0.00164 0.00525
O34 -0.00036 0.00032 0.00040
O35 0.00803 0.00550 0.00044
O36 0.00193 -0.00948 -0.00931
K1 -0.00236 -0.00077 0.00014
V1 0.05749 -0.30751 -0.27972
V2 -0.01201 -0.01302 0.00695
V3 0.00340 0.01053 0.01595
V4 0.00173 0.00115 0.00523
V5 0.00132 0.00127 -0.00255
V6 -0.00145 0.00278 -0.01743
V7 -0.00503 0.00281 0.00714
V8 -0.01069 0.00558 0.00135
V9 0.00378 -0.01400 -0.00384
V10 -0.00381 -0.00513 -0.00419
V11 0.00074 -0.00254 -0.00575
V12 0.00180 0.00152 -0.00266
Ag1 0.00082 0.00186 -0.00051
Ag2 -0.00232 0.00301 0.00059
Au1 0.00016 -0.00073 0.00242
Au2 -0.00074 0.00065 0.00098
Au3 -0.00177 -0.00039 -0.00080
Au4 0.00318 0.00084 0.00299
Au5 0.00076 -0.00065 0.00026
Au6 0.00082 0.00163 0.00028
Au7 -0.00140 -0.00075 -0.00034
Au8 -0.00008 -0.00219 0.00054
Au9 -0.00158 -0.11737 -0.13208

O2 moved by 0.01500 0.00000 0.00001
O1 -0.01443 0.03571 0.02721
O2 -0.37779 -0.11558 -0.07277
O3 -0.00547 0.00207 0.00298
O4 0.02068 0.02089 -0.03383
O5 -0.00528 0.00063 0.00166
O6 0.02453 -0.02659 0.02820
O7 0.00330 -0.00236 0.00165
O8 0.00467 -0.00100 -0.00123
O9 -0.00010 0.00152 -0.00157
O10 0.00134 -0.00222 -0.00362
O11 0.00064 -0.00117 -0.00055
O12 0.00008 -0.00235 -0.01213
O13 0.00183 0.00291 0.00364
O14 -0.00184 -0.00041 0.00014
O15 -0.00165 0.00871 0.01212
O16 -0.00414 -0.00483 0.00504
O17 -0.01142 0.00294 0.00210
O18 0.00087 -0.00182 0.00182
O19 -0.00172 0.00202 -0.00264
O20 0.00432 -0.00009 0.00061
O21 -0.00179 -0.00202 0.00133
O22 0.00032 -0.00070 -0.00200
O23 0.00568 0.00290 -0.00074
O24 -0.00267 -0.00048 0.00056
O25 0.00023 0.01568 0.01288
O26 -0.00736 -0.00249 -0.00077
O27 0.00132 0.00525 0.00202
O28 0.00303 -0.00033 -0.00217
O29 0.00404 -0.00178 -0.00187
O30 0.00010 0.00106 -0.00243
O31 0.00129 0.00004 -0.00424
O32 0.00679 -0.00080 0.00007
O33 0.00070 -0.00323 0.00197
O34 0.01169 -0.00681 -0.00711
O35 -0.00188 -0.00145 0.00053
O36 0.00476 -0.01991 -0.00985
K1 -0.00237 -0.00093 -0.00060
V1 0.34871 0.11514 0.07425
V2 -0.01205 -0.01457 0.00874
V3 0.00119 0.00152 0.00405
V4 0.00035 0.00430 -0.00215
V5 0.00071 0.00036 -0.00697
V6 -0.00239 0.00687 -0.01861
V7 0.00447 0.00077 0.00162
V8 -0.00669 0.01416 0.01048
V9 0.00461 -0.01565 -0.00863
V10 -0.00020 -0.00732 -0.01219
V11 -0.01477 0.01245 0.01339
V12 0.00841 0.00514 0.01512
Ag1 0.00091 0.00203 -0.00284
Ag2 -0.00254 0.00326 -0.00173
Au1 -0.00051 -0.00053 -0.00070
Au2 -0.00114 0.00038 0.00039
Au3 -0.00213 -0.00250 0.00000
Au4 0.01072 -0.02386 -0.02062
Au5 0.00076 0.00029 0.00126
Au6 0.00111 -0.00051 -0.00031
Au7 -0.00196 -0.00069 0.00060
Au8 -0.00023 -0.00259 -0.00002
Au9 0.00038 -0.00147 -0.00156

O2 moved by -0.01500 0.00000 -0.00001
O1 0.01738 -0.03586 -0.02840
O2 0.40240 0.13001 0.08369
O3 -0.00512 -0.00181 -0.00298
O4 -0.02423 -0.02173 0.03465
O5 -0.00250 -0.00057 -0.00076
O6 -0.02683 0.03088 -0.03153
O7 0.00057 0.00112 -0.00191
O8 -0.00262 0.00059 0.00143
O9 -0.00376 -0.00202 0.00329
O10 -0.00141 -0.00846 -0.01013
O11 0.00042 -0.00079 -0.00109
O12 -0.00468 -0.00504 0.00548
O13 0.00222 0.00115 0.00088
O14 -0.00077 -0.00036 0.00030
O15 -0.00248 0.00546 0.00608
O16 0.00317 0.00541 -0.00500
O17 0.01186 -0.00396 -0.00348
O18 -0.00174 0.00141 -0.00192
O19 -0.00080 0.00086 -0.00099
O20 -0.00470 0.00202 0.00229
O21 0.00221 0.00321 -0.00397
O22 -0.00031 -0.00318 -0.00485
O23 0.01402 0.00501 0.00377
O24 -0.00262 -0.00147 -0.00139
O25 -0.00020 0.01145 0.00928
O26 -0.00670 -0.00248 -0.00134
O27 -0.00093 -0.00534 -0.00180
O28 0.00321 -0.00092 -0.00339
O29 -0.00836 0.00089 0.00152
O30 0.00545 -0.00695 0.00566
O31 -0.00264 -0.00091 0.00501
O32 0.00902 -0.00109 -0.00191
O33 -0.00269 0.00204 0.00292
O34 -0.01004 0.00161 0.00100
O35 0.00759 0.00098 0.00183
O36 0.00178 -0.00473 -0.01108
K1 -0.00125 -0.00039 0.00023
V1 -0.37686 -0.13190 -0.08490
V2 0.00954 0.02075 -0.01126
V3 0.00431 0.00909 0.01245
V4 -0.00067 0.00100 0.00399
V5 -0.00405 -0.00336 0.00251
V6 0.01398 -0.00882 0.01881
V7 -0.00673 0.00214 0.00652
V8 -0.01265 0.00082 0.00256
V9 0.00093 -0.00754 -0.00709
V10 -0.00022 -0.00495 -0.00455
V11 0.01215 -0.00812 -0.00867
V12 0.00525 0.00355 -0.00941
Ag1 0.00087 0.00151 -0.00003
Ag2 -0.00222 0.00378 -0.00090
Au1 0.00032 -0.00122 0.00288
Au2 -0.00014 -0.00022 0.00051
Au3 -0.00055 0.00246 -0.00055
Au4 -0.00964 0.02203 0.02049
Au5 0.00142 0.00069 -0.00034
Au6 0.00000 0.00197 0.00112
Au7 0.00001 0.00013 0.00049
Au8 -0.00131 -0.00328 0.00226
Au9 0.00234 0.00342 0.00177

O2 moved by 0.00698 0.01328 -0.00001
O1 0.00972 0.03034 0.02268
O2 -0.28128 -0.22219 -0.13684
O3 -0.00546 0.00167 0.00233
O4 0.02055 0.01936 -0.03191
O5 -0.00500 0.00046 0.00151
O6 0.00890 -0.03246 0.02102
O7 0.00309 -0.00214 0.00138
O8 0.00397 -0.00066 -0.00157
O9 -0.00039 0.00104 -0.00118
O10 0.00101 -0.00273 -0.00415
O11 0.00052 -0.00118 -0.00066
O12 0.00097 -0.00334 -0.01431
O13 0.00188 0.00281 0.00344
O14 -0.00163 -0.00022 0.00023
O15 -0.00164 0.00839 0.01195
O16 -0.00316 -0.00354 0.00407
O17 -0.00770 0.00061 0.00711
O18 0.00067 -0.00153 0.00155
O19 -0.00405 0.00438 -0.00519
O20 0.00309 0.00032 0.00103
O21 -0.00193 -0.00187 0.00119
O22 -0.00030 -0.00029 -0.00206
O23 0.00738 0.00416 -0.00007
O24 -0.00269 -0.00052 0.00052
O25 0.00048 0.01591 0.01289
O26 -0.00705 -0.00224 -0.00092
O27 0.00130 0.00571 0.00255
O28 0.00327 -0.00035 -0.00205
O29 0.00233 -0.00100 -0.00090
O30 0.00056 0.00122 -0.00246
O31 0.00086 -0.00165 -0.00041
O32 0.00709 -0.00085 0.00003
O33 -0.00168 -0.00105 0.00204
O34 0.00576 -0.00677 -0.00653
O35 -0.00125 -0.00119 0.00095
O36 0.00145 -0.01246 -0.01440
K1 -0.00222 -0.00091 -0.00067
V1 0.24760 0.13457 0.06815
V2 -0.01195 -0.01541 0.00844
V3 0.00142 0.00234 0.00471
V4 0.00051 0.00426 -0.00189
V5 0.00004 -0.00010 -0.00611
V6 -0.00067 0.00416 -0.01476
V7 0.01038 -0.00142 0.00308
V8 -0.00481 0.00527 0.01023
V9 0.00353 -0.01594 -0.00840
V10 -0.00042 -0.00679 -0.01180
V11 -0.00619 0.00898 0.00719
V12 0.00748 0.00907 0.01239
Ag1 0.00096 0.00198 -0.00261
Ag2 -0.00257 0.00317 -0.00172
Au1 0.00014 0.00031 0.00172
Au2 -0.00105 0.00040 0.00058
Au3 -0.00108 -0.00020 -0.00116
Au4 -0.00292 0.07574 0.06017
Au5 0.00046 -0.00015 0.00082
Au6 0.00274 0.00058 0.00078
Au7 -0.00167 -0.00108 0.00046
Au8 -0.00031 -0.00270 0.00002
Au9 0.00094 -0.00225 -0.00244

O2 moved by -0.00698 -0.01328 0.00001
O1 -0.00781 -0.03030 -0.02384
O2 0.29872 0.22344 0.13927
O3 -0.00513 -0.00143 -0.00234
O4 -0.02421 -0.02018 0.03254
O5 -0.00279 -0.00040 -0.00060
O6 -0.01091 0.03710 -0.02431
O7 0.00079 0.00087 -0.00161
O8 -0.00193 0.00027 0.00178
O9 -0.00347 -0.00154 0.00289
O10 -0.00104 -0.00792 -0.00958
O11 0.00053 -0.00078 -0.00097
O12 -0.00549 -0.00403 0.00751
O13 0.00217 0.00126 0.00108
O14 -0.00097 -0.00055 0.00022
O15 -0.00249 0.00579 0.00629
O16 0.00219 0.00413 -0.00403
O17 0.00800 -0.00141 -0.00800
O18 -0.00153 0.00112 -0.00163
O19 0.00145 -0.00141 0.00145
O20 -0.00349 0.00161 0.00187
O21 0.00230 0.00300 -0.00378
O22 0.00030 -0.00352 -0.00474
O23 0.01230 0.00376 0.00309
O24 -0.00260 -0.00142 -0.00134
O25 -0.00043 0.01123 0.00927
O26 -0.00700 -0.00272 -0.00118
O27 -0.00090 -0.00576 -0.00236
O28 0.00297 -0.00091 -0.00350
O29 -0.00667 0.00015 0.00057
O30 0.00501 -0.00711 0.00570
O31 -0.00224 0.00075 0.00129
O32 0.00871 -0.00103 -0.00186
O33 -0.00033 -0.00004 0.00280
O34 -0.00442 0.00157 0.00042
O35 0.00695 0.00071 0.00144
O36 0.00515 -0.01220 -0.00651
K1 -0.00139 -0.00042 0.00029
V1 -0.26634 -0.14365 -0.07575
V2 0.00943 0.02160 -0.01095
V3 0.00407 0.00824 0.01175
V4 -0.00081 0.00107 0.00367
V5 -0.00340 -0.00291 0.00164
V6 0.01229 -0.00607 0.01501
V7 -0.01234 0.00425 0.00507
V8 -0.01449 0.00962 0.00294
V9 0.00198 -0.00724 -0.00734
V10 -0.00001 -0.00546 -0.00498
V11 0.00372 -0.00478 -0.00259
V12 0.00618 -0.00025 -0.00669
Ag1 0.00083 0.00155 -0.00027
Ag2 -0.00219 0.00387 -0.00093
Au1 -0.00035 -0.00204 0.00045
Au2 -0.00023 -0.00025 0.00032
Au3 -0.00161 0.00015 0.00062
Au4 0.00279 -0.07292 -0.05516
Au5 0.00172 0.00113 0.00011
Au6 -0.00165 0.00090 0.00005
Au7 -0.00029 0.00050 0.00062
Au8 -0.00124 -0.00318 0.00221
Au9 0.00164 0.00419 0.00265

O2 moved by 0.00007 0.00541 0.01399
O1 0.02309 0.01643 0.01133
O2 -0.11821 -0.17957 -0.18642
O3 -0.00519 0.00110 0.00119
O4 0.00074 0.00627 -0.02536
O5 -0.00501 0.00038 0.00152
O6 0.01292 -0.01310 0.01284
O7 0.00306 -0.00225 0.00148
O8 0.00266 -0.00023 -0.00078
O9 -0.00267 -0.00104 0.00225
O10 0.00049 -0.00419 -0.00532
O11 0.00064 -0.00109 -0.00052
O12 -0.00367 -0.00830 -0.00324
O13 0.00207 0.00264 0.00359
O14 -0.00106 -0.00037 0.00065
O15 -0.00166 0.00878 0.01236
O16 -0.00236 -0.00291 0.00328
O17 -0.00292 0.00722 0.00009
O18 0.00076 -0.00153 0.00168
O19 -0.00294 0.00303 -0.00387
O20 0.00197 -0.00014 0.00119
O21 -0.00184 -0.00191 0.00120
O22 -0.00050 -0.00080 -0.00169
O23 0.00776 0.00355 0.00040
O24 -0.00271 -0.00044 0.00062
O25 0.00048 0.01519 0.01237
O26 -0.00711 -0.00243 -0.00074
O27 0.00072 0.00281 0.00087
O28 0.00303 -0.00063 -0.00162
O29 0.00018 -0.00015 -0.00046
O30 0.00198 -0.00074 -0.00019
O31 -0.00359 0.00057 0.00118
O32 0.00680 -0.00044 0.00022
O33 -0.00018 0.00217 -0.00032
O34 0.00071 -0.00517 -0.00636
O35 0.00090 -0.00074 0.00437
O36 0.00458 -0.01844 -0.01227
K1 -0.00185 -0.00095 -0.00095
V1 0.08398 0.06197 0.06721
V2 -0.00694 -0.00618 0.00358
V3 0.00296 0.00515 0.00496
V4 0.00031 0.00414 -0.00208
V5 -0.00110 -0.00005 -0.00601
V6 0.00041 0.00346 -0.01065
V7 0.01030 0.00025 0.00148
V8 -0.00859 0.00766 0.01342
V9 0.00285 -0.01378 -0.00899
V10 0.00013 -0.00697 -0.01239
V11 0.00087 0.00139 0.00632
V12 0.01119 0.00715 -0.00253
Ag1 0.00092 0.00197 -0.00272
Ag2 -0.00263 0.00318 -0.00222
Au1 0.00079 -0.00161 0.00348
Au2 -0.00099 0.00024 0.00038
Au3 -0.00073 0.00198 0.00000
Au4 -0.00907 0.11161 0.12148
Au5 0.00087 0.00054 0.00103
Au6 0.00358 0.00151 0.00159
Au7 -0.00124 -0.00095 0.00041
Au8 -0.00086 -0.00386 -0.00022
Au9 0.00091 -0.00140 -0.00206

O2 moved by -0.00007 -0.00541 -0.01399
O1 -0.02152 -0.01606 -0.01186
O2 0.11952 0.17138 0.17910
O3 -0.00541 -0.00082 -0.00114
O4 -0.00409 -0.00692 0.02591
O5 -0.00280 -0.00032 -0.00061
O6 -0.01490 0.01672 -0.01555
O7 0.00084 0.00096 -0.00169
O8 -0.00059 -0.00017 0.00097
O9 -0.00117 0.00055 -0.00055
O10 -0.00052 -0.00643 -0.00837
O11 0.00041 -0.00087 -0.00111
O12 -0.00086 0.00094 -0.00346
O13 0.00198 0.00145 0.00096
O14 -0.00155 -0.00039 -0.00019
O15 -0.00246 0.00542 0.00591
O16 0.00133 0.00342 -0.00316
O17 0.00335 -0.00764 -0.00112
O18 -0.00161 0.00110 -0.00173
O19 0.00035 -0.00008 0.00016
O20 -0.00232 0.00205 0.00170
O21 0.00219 0.00301 -0.00375
O22 0.00048 -0.00301 -0.00508
O23 0.01187 0.00435 0.00259
O24 -0.00258 -0.00150 -0.00142
O25 -0.00043 0.01197 0.00981
O26 -0.00695 -0.00253 -0.00137
O27 -0.00031 -0.00283 -0.00066
O28 0.00321 -0.00063 -0.00391
O29 -0.00446 -0.00071 0.00011
O30 0.00357 -0.00512 0.00340
O31 0.00231 -0.00147 -0.00040
O32 0.00900 -0.00145 -0.00204
O33 -0.00179 -0.00331 0.00516
O34 0.00063 -0.00002 0.00024
O35 0.00478 0.00026 -0.00209
O36 0.00203 -0.00631 -0.00868
K1 -0.00177 -0.00038 0.00056
V1 -0.08691 -0.06665 -0.06964
V2 0.00435 0.01226 -0.00599
V3 0.00252 0.00541 0.01145
V4 -0.00061 0.00121 0.00383
V5 -0.00223 -0.00293 0.00146
V6 0.01109 -0.00528 0.01058
V7 -0.01210 0.00261 0.00656
V8 -0.01070 0.00736 -0.00023
V9 0.00266 -0.00943 -0.00676
V10 -0.00056 -0.00529 -0.00443
V11 -0.00356 0.00286 -0.00168
V12 0.00236 0.00151 0.00839
Ag1 0.00087 0.00157 -0.00017
Ag2 -0.00214 0.00384 -0.00044
Au1 -0.00098 -0.00016 -0.00126
Au2 -0.00029 -0.00008 0.00052
Au3 -0.00198 -0.00205 -0.00055
Au4 0.00924 -0.10341 -0.11272
Au5 0.00131 0.00044 -0.00009
Au6 -0.00244 -0.00004 -0.00077
Au7 -0.00073 0.00037 0.00067
Au8 -0.00067 -0.00200 0.00244
Au9 0.00171 0.00327 0.00221

O3 moved by 0.01500 0.00000 0.00001
O1 0.00094 0.00073 0.00047
O2 -0.00018 0.00064 0.00130
O3 -0.08365 -0.00507 -0.00887
O4 -0.00203 -0.00063 0.00043
O5 -0.00096 -0.00331 0.00208
O6 -0.00502 0.00899 -0.00143
O7 0.00212 -0.00076 0.00014
O8 0.00090 -0.00016 0.00008
O9 0.00049 0.00128 -0.00231
O10 -0.00020 -0.00586 -0.00751
O11 0.00082 -0.00082 -0.00074
O12 -0.00276 -0.00155 -0.00133
O13 0.00178 0.00299 0.00262
O14 -0.00099 0.00013 0.00037
O15 -0.00199 0.00658 0.00855
O16 -0.00420 0.00208 0.00653
O17 0.00032 -0.00049 -0.00071
O18 0.00004 -0.00011 0.00004
O19 -0.00143 0.00157 -0.00198
O20 -0.00950 -0.02198 -0.02021
O21 -0.00014 0.00029 -0.00103
O22 -0.00008 -0.00214 -0.00373
O23 0.00958 0.00314 0.00080
O24 -0.00347 -0.00032 0.00014
O25 0.00005 0.01365 0.01113
O26 -0.00664 -0.00238 -0.00038
O27 0.00018 0.00003 0.00012
O28 0.00459 0.00039 -0.00280
O29 0.00030 0.00096 -0.00257
O30 0.00295 -0.00313 0.00178
O31 0.00204 -0.00362 0.00233
O32 0.00898 -0.00210 -0.00200
O33 -0.00066 -0.00024 0.00220
O34 0.00065 -0.00288 -0.00313
O35 0.02699 0.00345 0.00512
O36 0.00331 -0.01253 -0.01062
K1 0.01409 0.00658 0.00972
V1 -0.00009 -0.00183 -0.00297
V2 -0.00110 0.00313 -0.00146
V3 -0.00085 0.00650 0.00971
V4 0.00005 0.00233 0.00016
V5 -0.00144 -0.00302 -0.00169
V6 0.06662 0.00754 0.00865
V7 -0.00072 0.00169 0.00428
V8 -0.00919 0.00765 0.00697
V9 0.00198 -0.01176 -0.00832
V10 -0.00272 -0.00541 -0.00662
V11 -0.00483 0.00321 0.00230
V12 -0.00147 0.00249 0.00165
Ag1 0.00171 0.00191 -0.00157
Ag2 -0.00259 0.00336 -0.00092
Au1 -0.00015 -0.00085 0.00121
Au2 -0.00066 0.00001 0.00045
Au3 -0.00138 -0.00036 -0.00055
Au4 -0.00014 -0.00075 0.00010
Au5 -0.00001 0.00211 0.00220
Au6 0.00053 0.00073 0.00040
Au7 -0.00094 -0.00116 0.00028
Au8 -0.00110 -0.00234 0.00103
Au9 0.00127 0.00139 0.00019

O3 moved by -0.01500 0.00000 -0.00001
O1 0.00131 0.00036 -0.00069
O2 0.00018 0.00082 0.00100
O3 0.07339 0.00917 0.01268
O4 -0.00116 0.00023 -0.00044
O5 -0.00686 0.00342 -0.00118
O6 0.00283 -0.00511 -0.00158
O7 0.00177 -0.00052 -0.00036
O8 0.00122 -0.00026 0.00008
O9 -0.00431 -0.00171 0.00398
O10 0.00019 -0.00474 -0.00614
O11 0.00023 -0.00114 -0.00089
O12 -0.00179 -0.00581 -0.00531
O13 0.00228 0.00113 0.00196
O14 -0.00166 -0.00090 0.00007
O15 -0.00213 0.00761 0.00969
O16 0.00284 -0.00186 -0.00610
O17 0.00029 -0.00056 -0.00074
O18 -0.00085 -0.00040 -0.00006
O19 -0.00114 0.00137 -0.00169
O20 0.00908 0.02428 0.02348
O21 0.00052 0.00087 -0.00157
O22 0.00008 -0.00169 -0.00309
O23 0.01005 0.00478 0.00222
O24 -0.00181 -0.00165 -0.00096
O25 -0.00001 0.01349 0.01103
O26 -0.00744 -0.00259 -0.00174
O27 0.00023 -0.00002 0.00014
O28 0.00165 -0.00164 -0.00279
O29 -0.00455 -0.00184 0.00225
O30 0.00254 -0.00267 0.00136
O31 -0.00333 0.00270 -0.00145
O32 0.00682 0.00019 0.00016
O33 -0.00130 -0.00090 0.00264
O34 0.00072 -0.00229 -0.00299
O35 -0.02055 -0.00380 -0.00262
O36 0.00332 -0.01223 -0.01032
K1 -0.01853 -0.00841 -0.01079
V1 -0.00186 -0.00321 -0.00003
V2 -0.00158 0.00273 -0.00086
V3 0.00632 0.00399 0.00669
V4 -0.00034 0.00303 0.00163
V5 -0.00178 0.00014 -0.00303
V6 -0.05491 -0.01304 -0.01215
V7 -0.00130 0.00111 0.00378
V8 -0.01013 0.00746 0.00623
V9 0.00357 -0.01149 -0.00736
V10 0.00226 -0.00680 -0.01018
V11 0.00209 0.00106 0.00233
V12 0.01501 0.00615 0.00414
Ag1 0.00006 0.00163 -0.00132
Ag2 -0.00216 0.00366 -0.00172
Au1 -0.00005 -0.00093 0.00097
Au2 -0.00063 0.00016 0.00047
Au3 -0.00130 0.00030 -0.00003
Au4 -0.00010 -0.00060 0.00032
Au5 0.00224 -0.00122 -0.00135
Au6 0.00060 0.00074 0.00043
Au7 -0.00104 0.00058 0.00079
Au8 -0.00040 -0.00357 0.00112
Au9 0.00133 0.00042 -0.00011

O3 moved by 0.00698 0.01328 -0.00001
O1 0.00125 -0.00234 -0.00281
O2 0.00165 0.00135 0.00188
O3 -0.04628 -0.33853 -0.28542
O4 -0.00357 -0.00228 0.00238
O5 -0.00388 -0.00167 -0.00038
O6 0.01610 -0.01945 0.02318
O7 0.00122 0.00077 -0.00093
O8 0.00048 -0.00004 0.00032
O9 -0.00155 -0.00144 -0.00072
O10 -0.00069 -0.00546 -0.00860
O11 0.00229 -0.00017 -0.00027
O12 -0.00360 -0.00499 -0.00457
O13 0.00183 -0.00051 0.00008
O14 0.00235 0.00120 0.00126
O15 -0.00207 0.00775 0.00982
O16 0.01448 0.02898 -0.00940
O17 -0.00019 -0.00028 -0.00022
O18 -0.00243 0.00395 -0.00254
O19 -0.00067 0.00092 -0.00078
O20 -0.03758 -0.00474 -0.00248
O21 -0.00114 -0.00087 0.00057
O22 -0.00010 -0.00182 -0.00290
O23 0.01081 0.00449 0.00154
O24 -0.00338 0.00492 0.00496
O25 -0.00008 0.01445 0.01237
O26 -0.00596 -0.00238 0.00048
O27 -0.00016 0.00026 0.00012
O28 0.00390 0.00000 -0.00068
O29 0.00498 0.00174 -0.00629
O30 0.00351 -0.00389 0.00278
O31 0.00041 -0.00279 0.00021
O32 0.00684 -0.00045 -0.00061
O33 0.00098 0.00165 0.00054
O34 0.00013 -0.00529 -0.00460
O35 0.01003 -0.00254 0.00071
O36 0.00323 -0.01204 -0.00994
K1 0.00820 0.00418 0.00598
V1 -0.00614 0.00793 -0.00537
V2 -0.00007 0.00446 -0.00280
V3 0.00282 0.00677 0.01136
V4 -0.00040 -0.00145 -0.00361
V5 -0.01095 -0.00844 0.01131
V6 0.04139 0.32920 0.26311
V7 -0.00012 0.00208 0.00210
V8 -0.01220 0.00603 0.00627
V9 0.00170 -0.01145 -0.01084
V10 0.00093 -0.00937 -0.00836
V11 -0.00818 0.00495 0.00647
V12 0.00709 0.00875 0.00600
Ag1 0.00159 0.00301 -0.00276
Ag2 -0.00268 0.00401 -0.00143
Au1 -0.00007 -0.00093 0.00065
Au2 -0.00072 -0.00019 0.00007
Au3 -0.00117 -0.00055 -0.00009
Au4 -0.00021 -0.00089 -0.00015
Au5 0.00095 -0.00070 0.00142
Au6 0.00056 0.00077 0.00022
Au7 -0.00174 -0.00292 0.00043
Au8 0.00429 -0.00361 0.00069
Au9 0.00199 -0.00009 0.00029

O3 moved by -0.00698 -0.01328 0.00001
O1 0.00101 0.00338 0.00255
O2 -0.00161 0.00013 0.00044
O3 0.03904 0.32768 0.27016
O4 0.00034 0.00184 -0.00234
O5 -0.00386 0.00168 0.00133
O6 -0.01780 0.02278 -0.02578
O7 0.00271 -0.00209 0.00074
O8 0.00162 -0.00038 -0.00015
O9 -0.00230 0.00098 0.00242
O10 0.00066 -0.00516 -0.00510
O11 -0.00124 -0.00179 -0.00136
O12 -0.00095 -0.00245 -0.00215
O13 0.00219 0.00450 0.00445
O14 -0.00497 -0.00199 -0.00081
O15 -0.00205 0.00645 0.00844
O16 -0.01542 -0.02799 0.00969
O17 0.00079 -0.00077 -0.00123
O18 0.00156 -0.00439 0.00247
O19 -0.00189 0.00200 -0.00288
O20 0.03669 0.00644 0.00500
O21 0.00151 0.00202 -0.00315
O22 0.00010 -0.00201 -0.00390
O23 0.00883 0.00343 0.00146
O24 -0.00191 -0.00691 -0.00583
O25 0.00012 0.01270 0.00981
O26 -0.00811 -0.00258 -0.00259
O27 0.00057 -0.00025 0.00014
O28 0.00233 -0.00126 -0.00489
O29 -0.00929 -0.00260 0.00606
O30 0.00200 -0.00192 0.00037
O31 -0.00179 0.00194 0.00057
O32 0.00893 -0.00142 -0.00120
O33 -0.00294 -0.00278 0.00430
O34 0.00123 0.00012 -0.00151
O35 -0.00440 0.00201 0.00161
O36 0.00339 -0.01271 -0.01099
K1 -0.01251 -0.00571 -0.00687
V1 0.00409 -0.01281 0.00231
V2 -0.00260 0.00144 0.00045
V3 0.00259 0.00383 0.00508
V4 0.00008 0.00683 0.00540
V5 0.00763 0.00557 -0.01570
V6 -0.03227 -0.31948 -0.24740
V7 -0.00190 0.00072 0.00593
V8 -0.00712 0.00908 0.00690
V9 0.00385 -0.01180 -0.00487
V10 -0.00132 -0.00291 -0.00846
V11 0.00550 -0.00071 -0.00178
V12 0.00664 -0.00002 -0.00009
Ag1 0.00019 0.00052 -0.00018
Ag2 -0.00208 0.00301 -0.00123
Au1 -0.00013 -0.00084 0.00152
Au2 -0.00057 0.00036 0.00084
Au3 -0.00151 0.00050 -0.00050
Au4 -0.00002 -0.00047 0.00056
Au5 0.00122 0.00157 -0.00053
Au6 0.00057 0.00070 0.00060
Au7 -0.00021 0.00237 0.00061
Au8 -0.00582 -0.00231 0.00151
Au9 0.00060 0.00190 -0.00021

O3 moved by 0.00007 0.00541 0.01399
O1 0.00183 -0.00344 -0.00341
O2 0.00352 0.00202 0.00219
O3 -0.01776 -0.43855 -0.42786
O4 -0.00471 -0.00369 0.00416
O5 0.00365 -0.00750 0.00152
O6 0.02205 -0.01561 0.03525
O7 0.00213 -0.00008 0.00010
O8 0.00005 0.00011 0.00089
O9 -0.00101 -0.00100 -0.00134
O10 -0.00120 -0.00774 -0.01157
O11 0.00307 0.00013 0.00018
O12 -0.00386 -0.00694 -0.00687
O13 0.00140 -0.00402 -0.00222
O14 0.00155 0.00083 0.00040
O15 -0.00214 0.00819 0.01069
O16 0.02569 0.03398 -0.03491
O17 -0.00086 -0.00004 0.00036
O18 -0.00322 0.00513 -0.00318
O19 0.00034 -0.00006 0.00082
O20 -0.04653 0.00931 0.00933
O21 -0.00180 -0.00166 0.00174
O22 -0.00041 -0.00096 -0.00161
O23 0.01154 0.00477 0.00271
O24 -0.00326 0.00714 0.00621
O25 -0.00021 0.01512 0.01338
O26 -0.00493 -0.00208 0.00149
O27 -0.00023 0.00047 0.00063
O28 0.00338 -0.00057 0.00031
O29 -0.00161 -0.00217 -0.00129
O30 0.00424 -0.00481 0.00405
O31 -0.00274 -0.00013 -0.00348
O32 0.00578 0.00024 0.00008
O33 -0.00008 0.00041 0.00165
O34 0.00017 -0.00482 -0.00379
O35 -0.00204 -0.00402 -0.00401
O36 0.00308 -0.01138 -0.00887
K1 0.00501 0.00251 0.00412
V1 -0.01229 0.01360 -0.00958
V2 0.00059 0.00553 -0.00503
V3 -0.00231 0.01090 0.01440
V4 -0.00112 -0.00181 -0.00568
V5 -0.01038 -0.00690 0.01572
V6 0.01827 0.40956 0.41208
V7 0.00035 0.00201 -0.00053
V8 -0.01317 0.00600 0.00375
V9 0.00089 -0.01141 -0.01308
V10 0.00262 -0.01048 -0.00999
V11 -0.00140 0.00420 0.00622
V12 0.01291 0.00955 0.01124
Ag1 0.00161 0.00386 -0.00697
Ag2 -0.00239 0.00402 -0.00198
Au1 -0.00009 -0.00090 -0.00010
Au2 -0.00072 -0.00043 -0.00040
Au3 -0.00115 -0.00033 0.00007
Au4 -0.00025 -0.00117 -0.00056
Au5 0.00152 -0.00027 -0.00126
Au6 0.00068 0.00057 -0.00038
Au7 -0.00191 -0.00163 0.00167
Au8 0.00635 -0.00463 0.00152
Au9 0.00150 0.00104 0.00104

O3 moved by -0.00007 -0.00541 -0.01399
O1 0.00041 0.00441 0.00307
O2 -0.00343 -0.00052 0.00013
O3 0.00787 0.40636 0.40325
O4 0.00147 0.00324 -0.00411
O5 -0.01142 0.00753 -0.00053
O6 -0.02355 0.01895 -0.03729
O7 0.00179 -0.00124 -0.00029
O8 0.00206 -0.00053 -0.00072
O9 -0.00285 0.00050 0.00307
O10 0.00117 -0.00287 -0.00213
O11 -0.00202 -0.00209 -0.00181
O12 -0.00070 -0.00052 0.00013
O13 0.00266 0.00806 0.00672
O14 -0.00409 -0.00157 0.00008
O15 -0.00199 0.00600 0.00756
O16 -0.02622 -0.03303 0.03416
O17 0.00147 -0.00101 -0.00180
O18 0.00235 -0.00553 0.00310
O19 -0.00292 0.00299 -0.00450
O20 0.04516 -0.00750 -0.00646
O21 0.00218 0.00281 -0.00433
O22 0.00042 -0.00289 -0.00522
O23 0.00811 0.00314 0.00031
O24 -0.00206 -0.00916 -0.00708
O25 0.00025 0.01202 0.00879
O26 -0.00915 -0.00289 -0.00361
O27 0.00063 -0.00047 -0.00038
O28 0.00287 -0.00067 -0.00587
O29 -0.00250 0.00135 0.00086
O30 0.00127 -0.00100 -0.00090
O31 0.00143 -0.00077 0.00430
O32 0.01000 -0.00213 -0.00189
O33 -0.00183 -0.00148 0.00313
O34 0.00119 -0.00041 -0.00237
O35 0.00736 0.00354 0.00635
O36 0.00355 -0.01337 -0.01207
K1 -0.00929 -0.00412 -0.00483
V1 0.01009 -0.01824 0.00653
V2 -0.00324 0.00038 0.00270
V3 0.00771 -0.00026 0.00200
V4 0.00080 0.00719 0.00746
V5 0.00696 0.00394 -0.02013
V6 -0.00613 -0.37877 -0.38688
V7 -0.00236 0.00081 0.00858
V8 -0.00619 0.00907 0.00949
V9 0.00466 -0.01184 -0.00263
V10 -0.00301 -0.00181 -0.00680
V11 -0.00148 0.00010 -0.00143
V12 0.00082 -0.00072 -0.00533
Ag1 0.00018 -0.00038 0.00415
Ag2 -0.00238 0.00301 -0.00067
Au1 -0.00011 -0.00088 0.00228
Au2 -0.00057 0.00060 0.00131
Au3 -0.00152 0.00027 -0.00064
Au4 0.00001 -0.00018 0.00097
Au5 0.00061 0.00120 0.00207
Au6 0.00045 0.00092 0.00120
Au7 -0.00007 0.00100 -0.00064
Au8 -0.00802 -0.00125 0.00062
Au9 0.00111 0.00073 -0.00097

O4 moved by 0.01500 0.00000 0.00001
O1 0.00268 -0.01901 -0.01856
O2 0.02265 0.01437 -0.00179
O3 -0.00573 -0.00185 -0.00252
O4 -0.16708 -0.12637 0.13823
O5 -0.00303 -0.00050 -0.00058
O6 -0.02700 0.02126 -0.01683
O7 -0.00028 0.00152 -0.00298
O8 0.02320 0.00333 -0.01209
O9 -0.00202 -0.00022 -0.00019
O10 -0.00079 -0.00712 -0.00946
O11 -0.00160 -0.00264 -0.00298
O12 -0.00205 -0.00259 -0.00415
O13 0.00252 0.00113 0.00016
O14 -0.00116 -0.00003 0.00002
O15 -0.00154 0.00665 0.00866
O16 0.00255 0.00469 -0.00421
O17 0.00034 0.00218 -0.00018
O18 -0.00114 0.00098 -0.00155
O19 0.00141 0.00049 0.00064
O20 -0.00366 0.00160 0.00165
O21 -0.00073 -0.00005 -0.00045
O22 0.00061 0.00042 -0.00319
O23 0.01060 0.00301 0.00302
O24 -0.00286 -0.00182 -0.00184
O25 -0.00038 0.01663 0.01380
O26 -0.00953 -0.00264 -0.00255
O27 -0.00086 0.02457 0.02017
O28 0.00591 0.00297 -0.00658
O29 -0.00088 -0.00121 0.00261
O30 -0.02131 0.00926 -0.02080
O31 0.00093 -0.00152 0.00103
O32 0.00893 -0.00130 -0.00196
O33 0.00123 -0.00027 0.00261
O34 0.00251 -0.00302 -0.00117
O35 0.00532 0.00050 -0.00024
O36 0.00708 -0.01435 -0.00894
K1 -0.00155 -0.00017 0.00093
V1 0.07350 0.01815 -0.06887
V2 0.08336 0.07030 -0.03688
V3 0.00408 0.00640 0.01351
V4 0.00442 0.00296 0.00320
V5 -0.00363 -0.00302 0.00282
V6 0.01294 -0.00652 0.01472
V7 -0.00086 -0.00191 0.00162
V8 -0.01632 0.01092 0.00439
V9 0.00966 -0.02582 -0.00210
V10 -0.00258 -0.00843 -0.00545
V11 -0.00708 0.00312 -0.00140
V12 0.00401 0.00298 0.00468
Ag1 0.00061 0.00229 -0.00087
Ag2 -0.00297 0.00313 0.00119
Au1 -0.00139 -0.00124 -0.00053
Au2 -0.00067 0.00313 0.00189
Au3 -0.00130 -0.00314 -0.00174
Au4 -0.00059 -0.00378 -0.00238
Au5 0.00134 0.00108 0.00022
Au6 -0.00004 0.00116 -0.00051
Au7 -0.00025 -0.00057 0.00008
Au8 -0.00097 -0.00268 0.00249
Au9 0.00144 0.00259 0.00219

O4 moved by -0.01500 0.00000 -0.00001
O1 -0.00045 0.01968 0.01802
O2 -0.02222 -0.01256 0.00371
O3 -0.00487 0.00212 0.00256
O4 0.16403 0.12850 -0.13671
O5 -0.00478 0.00057 0.00149
O6 0.02473 -0.01739 0.01409
O7 0.00417 -0.00279 0.00275
O8 -0.02150 -0.00418 0.01265
O9 -0.00181 -0.00025 0.00188
O10 0.00076 -0.00349 -0.00423
O11 0.00266 0.00068 0.00135
O12 -0.00249 -0.00484 -0.00257
O13 0.00153 0.00295 0.00437
O14 -0.00145 -0.00074 0.00043
O15 -0.00259 0.00755 0.00959
O16 -0.00358 -0.00417 0.00431
O17 0.00026 -0.00323 -0.00125
O18 0.00029 -0.00141 0.00149
O19 -0.00398 0.00243 -0.00431
O20 0.00331 0.00032 0.00123
O21 0.00110 0.00118 -0.00214
O22 -0.00061 -0.00426 -0.00362
O23 0.00902 0.00488 -0.00001
O24 -0.00243 -0.00013 0.00103
O25 0.00043 0.01051 0.00835
O26 -0.00451 -0.00234 0.00046
O27 0.00135 -0.02490 -0.02033
O28 0.00032 -0.00422 0.00104
O29 -0.00334 0.00034 -0.00295
O30 0.02714 -0.01505 0.02417
O31 -0.00224 0.00062 -0.00021
O32 0.00685 -0.00058 0.00014
O33 -0.00318 -0.00086 0.00223
O34 -0.00114 -0.00217 -0.00495
O35 0.00035 -0.00098 0.00256
O36 -0.00043 -0.01040 -0.01198
K1 -0.00207 -0.00116 -0.00131
V1 -0.07433 -0.02177 0.06274
V2 -0.08745 -0.06774 0.03654
V3 0.00140 0.00414 0.00292
V4 -0.00472 0.00238 -0.00142
V5 0.00030 0.00003 -0.00735
V6 -0.00141 0.00468 -0.01470
V7 -0.00113 0.00476 0.00641
V8 -0.00298 0.00420 0.00879
V9 -0.00414 0.00265 -0.01364
V10 0.00215 -0.00384 -0.01136
V11 0.00431 0.00116 0.00609
V12 0.00956 0.00574 0.00122
Ag1 0.00117 0.00125 -0.00202
Ag2 -0.00179 0.00390 -0.00384
Au1 0.00120 -0.00053 0.00270
Au2 -0.00063 -0.00303 -0.00105
Au3 -0.00138 0.00315 0.00123
Au4 0.00037 0.00234 0.00270
Au5 0.00083 -0.00010 0.00071
Au6 0.00115 0.00032 0.00134
Au7 -0.00172 -0.00003 0.00100
Au8 -0.00056 -0.00318 -0.00026
Au9 0.00116 -0.00072 -0.00205

O4 moved by 0.00698 0.01328 -0.00001
O1 -0.00028 -0.03332 -0.01444
O2 0.02947 0.01693 0.00207
O3 -0.00589 -0.00264 -0.00372
O4 -0.18752 -0.26092 0.16140
O5 -0.00266 -0.00075 -0.00109
O6 -0.02317 0.02773 -0.03482
O7 -0.00092 0.00204 -0.00382
O8 0.03895 -0.01613 -0.01356
O9 -0.00201 -0.00004 -0.00055
O10 -0.00110 -0.00794 -0.01042
O11 -0.00264 -0.00309 -0.00394
O12 -0.00188 -0.00185 -0.00446
O13 0.00266 0.00073 -0.00050
O14 -0.00107 -0.00005 -0.00015
O15 -0.00143 0.00662 0.00866
O16 0.00394 0.00687 -0.00620
O17 0.00059 0.00333 -0.00024
O18 -0.00169 0.00176 -0.00242
O19 0.00132 0.00156 0.00034
O20 -0.00577 0.00267 0.00223
O21 -0.00068 0.00061 0.00025
O22 0.00088 0.00152 -0.00301
O23 0.00943 0.00368 0.00396
O24 -0.00294 -0.00196 -0.00223
O25 -0.00062 0.01867 0.01528
O26 -0.01076 -0.00273 -0.00365
O27 0.00657 0.04154 0.02476
O28 0.00736 0.00512 -0.00875
O29 -0.00222 -0.00217 0.00212
O30 -0.02511 0.02166 -0.03454
O31 0.00080 -0.00123 0.00048
O32 0.00944 -0.00143 -0.00236
O33 0.00026 -0.00198 0.00454
O34 0.00227 -0.00381 -0.00103
O35 0.00637 0.00049 -0.00080
O36 0.00523 -0.01345 -0.00834
K1 -0.00137 0.00000 0.00153
V1 0.03830 0.04155 -0.04269
V2 0.10698 0.18849 -0.07395
V3 0.00445 0.00689 0.01525
V4 0.00623 0.00309 0.00326
V5 -0.00427 -0.00389 0.00507
V6 0.01761 -0.01035 0.02161
V7 -0.00117 -0.00469 0.00131
V8 -0.01446 0.00956 0.00184
V9 0.01360 -0.03449 0.00205
V10 -0.00361 -0.00996 -0.00396
V11 -0.00544 0.00531 -0.00168
V12 0.00327 0.00169 0.00532
Ag1 0.00067 0.00256 -0.00044
Ag2 -0.00342 0.00318 0.00236
Au1 -0.00121 -0.00036 -0.00029
Au2 -0.00118 0.00361 0.00403
Au3 -0.00201 -0.00609 -0.00230
Au4 -0.00036 -0.00436 -0.00259
Au5 0.00119 0.00004 -0.00038
Au6 0.00077 0.00012 -0.00126
Au7 -0.00030 -0.00017 0.00019
Au8 -0.00108 -0.00259 0.00299
Au9 0.00164 0.00281 0.00170

O4 moved by -0.00698 -0.01328 0.00001
O1 0.00240 0.03352 0.01414
O2 -0.02918 -0.01534 -0.00011
O3 -0.00472 0.00293 0.00378
O4 0.19276 0.27575 -0.16687
O5 -0.00515 0.00082 0.00201
O6 0.02123 -0.02407 0.03203
O7 0.00484 -0.00334 0.00363
O8 -0.03807 0.01644 0.01416
O9 -0.00182 -0.00043 0.00224
O10 0.00109 -0.00265 -0.00324
O11 0.00374 0.00116 0.00237
O12 -0.00267 -0.00562 -0.00227
O13 0.00138 0.00336 0.00505
O14 -0.00154 -0.00071 0.00061
O15 -0.00270 0.00757 0.00958
O16 -0.00499 -0.00640 0.00635
O17 -0.00002 -0.00442 -0.00119
O18 0.00085 -0.00221 0.00239
O19 -0.00396 0.00139 -0.00406
O20 0.00543 -0.00075 0.00068
O21 0.00106 0.00052 -0.00286
O22 -0.00090 -0.00539 -0.00380
O23 0.01019 0.00424 -0.00097
O24 -0.00235 0.00002 0.00144
O25 0.00069 0.00840 0.00681
O26 -0.00319 -0.00222 0.00160
O27 -0.00644 -0.04316 -0.02555
O28 -0.00118 -0.00646 0.00330
O29 -0.00192 0.00134 -0.00243
O30 0.03146 -0.02784 0.03852
O31 -0.00209 0.00030 0.00037
O32 0.00633 -0.00046 0.00055
O33 -0.00223 0.00087 0.00028
O34 -0.00090 -0.00138 -0.00512
O35 -0.00073 -0.00099 0.00314
O36 0.00128 -0.01123 -0.01260
K1 -0.00225 -0.00134 -0.00193
V1 -0.03810 -0.04455 0.03609
V2 -0.11968 -0.19833 0.08099
V3 0.00102 0.00362 0.00111
V4 -0.00662 0.00226 -0.00150
V5 0.00096 0.00093 -0.00966
V6 -0.00606 0.00857 -0.02177
V7 -0.00079 0.00761 0.00676
V8 -0.00471 0.00544 0.01137
V9 -0.00827 0.01165 -0.01793
V10 0.00323 -0.00224 -0.01289
V11 0.00261 -0.00104 0.00638
V12 0.01033 0.00708 0.00056
Ag1 0.00111 0.00096 -0.00246
Ag2 -0.00132 0.00384 -0.00505
Au1 0.00105 -0.00139 0.00248
Au2 -0.00013 -0.00359 -0.00334
Au3 -0.00067 0.00628 0.00192
Au4 0.00020 0.00300 0.00290
Au5 0.00097 0.00091 0.00131
Au6 0.00032 0.00137 0.00213
Au7 -0.00166 -0.00045 0.00089
Au8 -0.00045 -0.00327 -0.00078
Au9 0.00094 -0.00096 -0.00154

O4 moved by 0.00007 0.00541 0.01399
O1 -0.00656 0.01178 0.02190
O2 -0.02381 -0.01222 -0.01644
O3 -0.00505 0.00164 0.00221
O4 0.07694 0.01673 -0.19078
O5 -0.00469 0.00048 0.00148
O6 0.01460 -0.01634 0.01646
O7 0.00407 -0.00284 0.00322
O8 -0.00994 -0.00170 0.00512
O9 -0.00229 -0.00052 0.00249
O10 0.00060 -0.00375 -0.00415
O11 0.00212 0.00010 0.00087
O12 -0.00238 -0.00449 -0.00314
O13 0.00162 0.00306 0.00453
O14 -0.00109 -0.00028 0.00087
O15 -0.00250 0.00810 0.01008
O16 -0.00324 -0.00381 0.00403
O17 0.00079 -0.00254 -0.00139
O18 0.00064 -0.00167 0.00189
O19 -0.00289 0.00213 -0.00360
O20 0.00278 -0.00010 0.00119
O21 0.00099 0.00218 -0.00131
O22 -0.00028 -0.00304 -0.00324
O23 0.00828 0.00387 -0.00028
O24 -0.00255 0.00005 0.00129
O25 0.00037 0.01147 0.00912
O26 -0.00494 -0.00197 0.00048
O27 0.00722 -0.00338 -0.02375
O28 0.00084 -0.00360 0.00059
O29 0.00191 0.00061 0.00046
O30 0.00710 -0.02156 0.01622
O31 -0.00111 -0.00039 0.00076
O32 0.00670 -0.00048 0.00023
O33 -0.00066 0.00119 0.00028
O34 -0.00037 -0.00312 -0.00502
O35 0.00085 -0.00083 0.00246
O36 0.00376 -0.01319 -0.01300
K1 -0.00199 -0.00108 -0.00144
V1 -0.06600 -0.02605 0.15706
V2 0.00909 0.03970 0.02659
V3 0.00166 0.00470 0.00252
V4 -0.00315 0.00217 -0.00269
V5 -0.00058 -0.00019 -0.00756
V6 -0.00059 0.00481 -0.01330
V7 -0.00228 0.00213 0.00584
V8 -0.00681 0.00745 0.01210
V9 -0.00310 -0.00122 -0.01342
V10 0.00182 -0.00473 -0.01205
V11 -0.00241 0.00171 0.00547
V12 0.00875 0.00581 0.00082
Ag1 0.00097 0.00140 -0.00225
Ag2 -0.00188 0.00386 -0.00358
Au1 -0.00044 -0.00128 0.00126
Au2 -0.00151 -0.00089 0.00061
Au3 -0.00181 -0.00010 0.00081
Au4 0.00071 0.00370 0.00180
Au5 0.00108 0.00063 0.00101
Au6 0.00070 0.00080 0.00175
Au7 -0.00122 -0.00108 0.00006
Au8 -0.00061 -0.00332 -0.00017
Au9 0.00175 -0.00049 -0.00337

O4 moved by -0.00007 -0.00541 -0.01399
O1 0.00919 -0.01108 -0.02296
O2 0.02444 0.01400 0.01933
O3 -0.00555 -0.00137 -0.00218
O4 -0.08621 -0.02227 0.19779
O5 -0.00311 -0.00042 -0.00057
O6 -0.01683 0.02031 -0.01947
O7 -0.00020 0.00159 -0.00347
O8 0.01228 0.00106 -0.00508
O9 -0.00155 0.00004 -0.00080
O10 -0.00063 -0.00687 -0.00956
O11 -0.00109 -0.00208 -0.00253
O12 -0.00217 -0.00291 -0.00355
O13 0.00244 0.00102 -0.00001
O14 -0.00151 -0.00048 -0.00042
O15 -0.00162 0.00611 0.00818
O16 0.00224 0.00437 -0.00397
O17 -0.00021 0.00154 -0.00003
O18 -0.00149 0.00125 -0.00197
O19 0.00033 0.00080 -0.00006
O20 -0.00316 0.00203 0.00171
O21 -0.00063 -0.00102 -0.00126
O22 0.00029 -0.00076 -0.00356
O23 0.01133 0.00402 0.00330
O24 -0.00274 -0.00200 -0.00211
O25 -0.00033 0.01571 0.01307
O26 -0.00915 -0.00299 -0.00260
O27 -0.00680 0.00334 0.02392
O28 0.00544 0.00240 -0.00618
O29 -0.00619 -0.00149 -0.00080
O30 -0.00183 0.01574 -0.01328
O31 -0.00020 -0.00052 0.00006
O32 0.00910 -0.00141 -0.00206
O33 -0.00128 -0.00232 0.00457
O34 0.00177 -0.00207 -0.00108
O35 0.00486 0.00036 -0.00015
O36 0.00285 -0.01158 -0.00793
K1 -0.00163 -0.00025 0.00107
V1 0.06862 0.02472 -0.16682
V2 -0.01108 -0.03213 -0.02858
V3 0.00384 0.00587 0.01394
V4 0.00290 0.00317 0.00446
V5 -0.00276 -0.00281 0.00307
V6 0.01220 -0.00672 0.01343
V7 0.00028 0.00063 0.00219
V8 -0.01251 0.00766 0.00105
V9 0.00869 -0.02219 -0.00224
V10 -0.00227 -0.00758 -0.00474
V11 -0.00038 0.00257 -0.00085
V12 0.00479 0.00288 0.00506
Ag1 0.00081 0.00215 -0.00063
Ag2 -0.00289 0.00317 0.00096
Au1 0.00023 -0.00047 0.00091
Au2 0.00020 0.00108 0.00035
Au3 -0.00087 0.00005 -0.00139
Au4 -0.00094 -0.00519 -0.00145
Au5 0.00110 0.00035 -0.00009
Au6 0.00042 0.00067 -0.00093
Au7 -0.00075 0.00049 0.00102
Au8 -0.00092 -0.00254 0.00240
Au9 0.00085 0.00237 0.00355

O5 moved by 0.01500 0.00000 0.00001
O1 0.00248 -0.00257 -0.00264
O2 -0.00136 0.00022 0.00018
O3 -0.00237 -0.00143 0.00867
O4 -0.00074 0.00072 -0.00119
O5 -0.45415 0.17903 0.14273
O6 0.00183 -0.00089 0.00244
O7 0.02416 -0.02637 0.03153
O8 0.00109 -0.00005 0.00014
O9 0.02240 0.02435 -0.02115
O10 -0.02370 -0.03842 -0.04284
O11 0.00451 -0.00052 0.00013
O12 -0.00211 -0.00506 -0.00573
O13 0.01717 0.00912 0.00937
O14 0.00683 0.00147 0.00221
O15 -0.00099 0.01298 0.00907
O16 0.00265 -0.00025 0.00555
O17 -0.00075 -0.00022 -0.00098
O18 0.00018 0.00441 -0.00124
O19 -0.00090 0.00132 -0.00139
O20 -0.00473 0.00232 0.00374
O21 -0.00276 -0.00395 0.00285
O22 -0.00437 0.00242 -0.00174
O23 0.00872 0.00360 0.00067
O24 -0.00201 -0.00442 -0.00225
O25 0.00017 0.01146 0.00885
O26 -0.01365 -0.00914 -0.00684
O27 0.00015 -0.00032 -0.00060
O28 0.00238 -0.00021 -0.00194
O29 -0.00222 -0.00066 -0.00010
O30 0.00052 0.00025 -0.00079
O31 -0.00363 0.00266 -0.00247
O32 0.00305 0.00023 0.00102
O33 -0.00013 0.00051 0.00111
O34 0.00047 -0.00319 -0.00379
O35 0.00591 0.00038 0.00160
O36 0.00387 -0.01403 -0.01269
K1 0.00124 0.00202 -0.00144
V1 -0.00240 0.00242 0.00051
V2 -0.00057 0.00204 0.00151
V3 0.43113 -0.14231 -0.10754
V4 -0.00871 0.02022 -0.00581
V5 -0.01641 -0.01299 -0.01178
V6 0.00545 0.00008 -0.01554
V7 0.00062 0.00355 0.00215
V8 -0.01010 0.00887 0.00880
V9 0.00807 -0.01108 -0.00433
V10 0.00378 -0.01506 -0.00909
V11 0.00015 0.00162 0.00522
V12 0.00117 -0.00201 0.01787
Ag1 0.00814 -0.00681 -0.00826
Ag2 -0.00503 0.00322 -0.00215
Au1 0.00009 -0.00024 0.00136
Au2 -0.00114 -0.00004 0.00033
Au3 -0.00152 -0.00009 0.00042
Au4 0.00027 -0.00049 0.00105
Au5 0.00180 -0.00034 0.00083
Au6 0.00052 0.00092 0.00103
Au7 -0.00240 -0.00030 0.00046
Au8 -0.00084 -0.00242 0.00029
Au9 -0.00123 0.00349 0.00263

O5 moved by -0.01500 0.00000 -0.00001
O1 -0.00026 0.00366 0.00243
O2 0.00142 0.00126 0.00214
O3 -0.00827 0.00168 -0.00867
O4 -0.00250 -0.00117 0.00124
O5 0.47370 -0.19386 -0.15267
O6 -0.00373 0.00452 -0.00517
O7 -0.02056 0.02551 -0.03248
O8 0.00102 -0.00038 0.00003
O9 -0.02657 -0.02536 0.02317
O10 0.02478 0.02879 0.03027
O11 -0.00350 -0.00145 -0.00179
O12 -0.00243 -0.00233 -0.00093
O13 -0.01291 -0.00512 -0.00491
O14 -0.00947 -0.00223 -0.00176
O15 -0.00315 0.00124 0.00918
O16 -0.00366 0.00072 -0.00533
O17 0.00133 -0.00082 -0.00046
O18 -0.00104 -0.00475 0.00116
O19 -0.00164 0.00159 -0.00224
O20 0.00439 -0.00043 -0.00091
O21 0.00320 0.00519 -0.00552
O22 0.00429 -0.00613 -0.00502
O23 0.01092 0.00430 0.00235
O24 -0.00330 0.00256 0.00149
O25 -0.00014 0.01575 0.01337
O26 -0.00027 0.00430 0.00487
O27 0.00026 0.00034 0.00087
O28 0.00390 -0.00097 -0.00363
O29 -0.00204 -0.00020 -0.00024
O30 0.00504 -0.00610 0.00400
O31 0.00235 -0.00359 0.00330
O32 0.01276 -0.00212 -0.00286
O33 -0.00183 -0.00164 0.00374
O34 0.00089 -0.00199 -0.00233
O35 -0.00026 -0.00087 0.00072
O36 0.00275 -0.01071 -0.00823
K1 -0.00485 -0.00355 0.00110
V1 0.00033 -0.00736 -0.00364
V2 -0.00211 0.00388 -0.00392
V3 -0.45473 0.16803 0.13520
V4 0.00846 -0.01514 0.00768
V5 0.01299 0.00998 0.00723
V6 0.00615 -0.00184 0.01552
V7 -0.00267 -0.00086 0.00582
V8 -0.00924 0.00623 0.00432
V9 -0.00271 -0.01228 -0.01153
V10 -0.00418 0.00277 -0.00765
V11 -0.00289 0.00265 -0.00057
V12 0.01242 0.01079 -0.01215
Ag1 -0.00528 0.00956 0.00435
Ag2 0.00027 0.00384 -0.00047
Au1 -0.00029 -0.00156 0.00084
Au2 -0.00014 0.00021 0.00059
Au3 -0.00116 0.00003 -0.00101
Au4 -0.00049 -0.00088 -0.00064
Au5 0.00037 0.00134 0.00009
Au6 0.00060 0.00055 -0.00021
Au7 0.00044 -0.00031 0.00061
Au8 -0.00069 -0.00345 0.00194
Au9 0.00392 -0.00183 -0.00268

O5 moved by 0.00698 0.01328 -0.00001
O1 0.00149 0.00048 -0.00017
O2 -0.00010 0.00065 0.00097
O3 -0.00689 -0.00068 -0.00299
O4 -0.00167 -0.00030 0.00007
O5 -0.05655 -0.02616 0.00704
O6 -0.00119 0.00190 -0.00170
O7 -0.00330 -0.00011 0.00172
O8 0.00138 -0.00034 -0.00008
O9 0.01638 -0.00846 -0.00934
O10 -0.02206 -0.00773 -0.00909
O11 0.00056 -0.00071 -0.00139
O12 -0.00215 -0.00427 -0.00408
O13 0.00609 0.00210 0.00329
O14 -0.00066 -0.00010 0.00086
O15 -0.00072 0.01075 0.00771
O16 -0.00015 -0.00199 0.00344
O17 0.00030 -0.00034 -0.00095
O18 0.00161 0.00215 0.00005
O19 -0.00142 0.00158 -0.00195
O20 -0.00086 0.00092 0.00084
O21 0.00028 0.00118 -0.00184
O22 -0.00063 -0.00175 -0.00317
O23 0.00947 0.00373 0.00134
O24 -0.00307 -0.00025 0.00032
O25 0.00010 0.01451 0.01177
O26 -0.00423 0.00084 0.00313
O27 0.00023 0.00007 0.00020
O28 0.00532 0.00246 -0.00422
O29 -0.00236 -0.00024 -0.00007
O30 0.00339 -0.00354 0.00251
O31 -0.00167 0.00087 -0.00076
O32 0.00756 0.00105 -0.00083
O33 -0.00069 -0.00016 0.00207
O34 0.00066 -0.00265 -0.00325
O35 0.00394 0.00038 0.00158
O36 0.00343 -0.01289 -0.01097
K1 -0.00070 -0.00379 0.00008
V1 -0.00079 -0.00243 -0.00138
V2 -0.00192 0.00342 -0.00166
V3 0.06940 0.04258 0.00860
V4 0.00078 0.00026 0.00109
V5 -0.00765 -0.00306 -0.00603
V6 0.00759 0.00360 0.00014
V7 -0.00091 0.00058 0.00425
V8 -0.00956 0.00789 0.00715
V9 -0.00109 -0.01396 -0.00959
V10 -0.00291 -0.01496 -0.00717
V11 -0.00074 0.00137 0.00342
V12 0.00494 0.00155 0.00720
Ag1 -0.00197 0.00297 -0.00020
Ag2 -0.00345 0.00386 -0.00138
Au1 -0.00028 -0.00003 0.00177
Au2 -0.00071 0.00018 0.00064
Au3 -0.00140 0.00000 -0.00022
Au4 -0.00011 -0.00063 0.00039
Au5 0.00108 0.00070 0.00059
Au6 0.00050 0.00063 0.00043
Au7 -0.00111 -0.00050 0.00020
Au8 -0.00049 -0.00361 0.00038
Au9 -0.00031 0.00040 -0.00073

O5 moved by -0.00698 -0.01328 0.00001
O1 0.00077 0.00053 -0.00010
O2 0.00013 0.00082 0.00134
O3 -0.00368 0.00100 0.00309
O4 -0.00154 -0.00011 -0.00006
O5 0.04538 0.02730 -0.00542
O6 -0.00068 0.00169 -0.00098
O7 0.00736 -0.00149 -0.00155
O8 0.00072 -0.00008 0.00026
O9 -0.02058 0.00811 0.01127
O10 0.02171 -0.00309 -0.00457
O11 0.00055 -0.00125 -0.00022
O12 -0.00239 -0.00312 -0.00261
O13 -0.00199 0.00194 0.00121
O14 -0.00189 -0.00066 -0.00040
O15 -0.00337 0.00354 0.01049
O16 -0.00085 0.00248 -0.00327
O17 0.00029 -0.00070 -0.00049
O18 -0.00239 -0.00254 -0.00009
O19 -0.00115 0.00134 -0.00171
O20 0.00052 0.00100 0.00204
O21 0.00004 -0.00010 -0.00067
O22 0.00066 -0.00213 -0.00369
O23 0.01015 0.00416 0.00164
O24 -0.00222 -0.00174 -0.00116
O25 -0.00006 0.01263 0.01038
O26 -0.00985 -0.00586 -0.00531
O27 0.00018 -0.00006 0.00006
O28 0.00092 -0.00371 -0.00133
O29 -0.00188 -0.00063 -0.00028
O30 0.00210 -0.00225 0.00062
O31 0.00037 -0.00178 0.00159
O32 0.00818 -0.00290 -0.00097
O33 -0.00126 -0.00096 0.00276
O34 0.00070 -0.00254 -0.00288
O35 0.00173 -0.00088 0.00075
O36 0.00320 -0.01188 -0.00998
K1 -0.00297 0.00229 -0.00043
V1 -0.00129 -0.00242 -0.00169
V2 -0.00074 0.00246 -0.00067
V3 -0.05965 -0.03288 0.00623
V4 -0.00117 0.00530 0.00060
V5 0.00413 0.00006 0.00141
V6 0.00392 -0.00543 -0.00027
V7 -0.00107 0.00229 0.00379
V8 -0.00976 0.00723 0.00605
V9 0.00668 -0.00926 -0.00608
V10 0.00249 0.00254 -0.00964
V11 -0.00201 0.00291 0.00126
V12 0.00862 0.00718 -0.00136
Ag1 0.00342 0.00085 -0.00234
Ag2 -0.00132 0.00316 -0.00126
Au1 0.00009 -0.00174 0.00044
Au2 -0.00059 -0.00002 0.00027
Au3 -0.00128 -0.00007 -0.00035
Au4 -0.00012 -0.00072 0.00002
Au5 0.00111 0.00027 0.00035
Au6 0.00062 0.00084 0.00040
Au7 -0.00088 -0.00009 0.00089
Au8 -0.00103 -0.00224 0.00183
Au9 0.00290 0.00140 0.00082

O5 moved by 0.00007 0.00541 0.01399
O1 0.00102 0.00189 0.00124
O2 0.00136 0.00131 0.00211
O3 -0.00498 -0.00161 -0.00114
O4 -0.00276 -0.00155 0.00173
O5 0.20064 -0.11159 -0.12437
O6 -0.00058 0.00148 -0.00071
O7 0.00222 0.00694 -0.02931
O8 0.00109 -0.00036 0.00009
O9 -0.01215 -0.01641 0.00700
O10 -0.01787 0.01138 0.00818
O11 -0.00118 -0.00077 -0.00148
O12 -0.00249 -0.00306 -0.00229
O13 -0.00381 -0.00310 -0.00359
O14 -0.00535 -0.00092 -0.00086
O15 -0.00274 0.00305 0.00765
O16 0.00274 0.00199 -0.00096
O17 0.00112 -0.00073 -0.00053
O18 -0.00088 0.00060 -0.00146
O19 -0.00147 0.00137 -0.00189
O20 0.00207 0.00016 0.00429
O21 0.00103 0.00269 -0.00301
O22 0.00366 -0.00676 -0.00627
O23 0.01083 0.00458 0.00241
O24 -0.00299 0.00052 0.00031
O25 -0.00003 0.01612 0.01379
O26 0.00119 0.00735 0.00727
O27 0.00025 0.00054 0.00113
O28 0.00510 0.00127 -0.00486
O29 -0.00266 -0.00038 0.00017
O30 0.00542 -0.00593 0.00487
O31 0.00057 -0.00217 0.00210
O32 0.01065 -0.00123 -0.00199
O33 -0.00183 -0.00155 0.00370
O34 0.00071 -0.00218 -0.00217
O35 0.00173 -0.00087 0.00111
O36 0.00276 -0.01083 -0.00838
K1 -0.00217 -0.00232 0.00248
V1 -0.00147 -0.00352 -0.00448
V2 -0.00236 0.00436 -0.00483
V3 -0.16363 0.10619 0.12642
V4 0.00445 -0.00621 0.00308
V5 -0.00140 0.00069 0.00438
V6 0.00201 0.00093 -0.00076
V7 -0.00138 0.00131 0.00545
V8 -0.00951 0.00642 0.00408
V9 -0.00514 -0.01463 -0.01262
V10 -0.00262 -0.00480 -0.00373
V11 -0.00133 0.00271 -0.00009
V12 0.01013 0.00732 -0.00464
Ag1 -0.01425 0.01323 0.01221
Ag2 -0.00221 0.00395 -0.00041
Au1 -0.00029 -0.00159 0.00209
Au2 -0.00030 0.00008 0.00046
Au3 -0.00116 -0.00004 -0.00103
Au4 -0.00040 -0.00089 -0.00053
Au5 0.00094 -0.00003 -0.00065
Au6 0.00059 0.00042 -0.00035
Au7 -0.00025 -0.00040 0.00035
Au8 -0.00082 -0.00316 0.00160
Au9 0.00017 -0.00126 -0.00237

O5 moved by -0.00007 -0.00541 -0.01399
O1 0.00125 -0.00085 -0.00149
O2 -0.00132 0.00016 0.00018
O3 -0.00562 0.00190 0.00118
O4 -0.00045 0.00113 -0.00172
O5 -0.20482 0.11086 0.12726
O6 -0.00131 0.00214 -0.00201
O7 0.00166 -0.00804 0.02881
O8 0.00101 -0.00006 0.00008
O9 0.00840 0.01597 -0.00536
O10 0.01711 -0.02160 -0.02167
O11 0.00223 -0.00119 -0.00015
O12 -0.00206 -0.00435 -0.00441
O13 0.00786 0.00717 0.00813
O14 0.00273 0.00015 0.00131
O15 -0.00138 0.01122 0.01065
O16 -0.00377 -0.00148 0.00111
O17 -0.00054 -0.00031 -0.00091
O18 0.00003 -0.00105 0.00142
O19 -0.00107 0.00155 -0.00175
O20 -0.00239 0.00174 -0.00138
O21 -0.00064 -0.00151 0.00040
O22 -0.00373 0.00307 -0.00044
O23 0.00879 0.00331 0.00058
O24 -0.00230 -0.00244 -0.00109
O25 0.00006 0.01101 0.00836
O26 -0.01531 -0.01249 -0.00949
O27 0.00015 -0.00054 -0.00088
O28 0.00112 -0.00255 -0.00066
O29 -0.00159 -0.00049 -0.00051
O30 0.00006 0.00014 -0.00176
O31 -0.00190 0.00129 -0.00131
O32 0.00511 -0.00066 0.00019
O33 -0.00011 0.00044 0.00112
O34 0.00065 -0.00302 -0.00397
O35 0.00394 0.00038 0.00122
O36 0.00387 -0.01394 -0.01259
K1 -0.00145 0.00095 -0.00289
V1 -0.00059 -0.00137 0.00142
V2 -0.00029 0.00152 0.00252
V3 0.16491 -0.09462 -0.11097
V4 -0.00475 0.01149 -0.00133
V5 -0.00187 -0.00363 -0.00890
V6 0.00949 -0.00274 0.00073
V7 -0.00064 0.00144 0.00253
V8 -0.00983 0.00870 0.00913
V9 0.01075 -0.00857 -0.00307
V10 0.00224 -0.00745 -0.01316
V11 -0.00140 0.00155 0.00480
V12 0.00345 0.00136 0.01055
Ag1 0.01734 -0.01041 -0.01598
Ag2 -0.00252 0.00309 -0.00225
Au1 0.00008 -0.00019 0.00009
Au2 -0.00099 0.00009 0.00045
Au3 -0.00152 -0.00001 0.00045
Au4 0.00018 -0.00048 0.00094
Au5 0.00124 0.00101 0.00159
Au6 0.00053 0.00106 0.00119
Au7 -0.00173 -0.00019 0.00072
Au8 -0.00071 -0.00270 0.00061
Au9 0.00236 0.00303 0.00240

O6 moved by 0.01500 0.00000 0.00001
O1 0.00355 -0.02627 -0.01824
O2 0.02601 -0.00173 0.01711
O3 -0.00919 0.02123 0.01623
O4 -0.02768 -0.01169 0.02157
O5 -0.00113 -0.00172 0.00151
O6 -0.17890 0.13998 -0.15310
O7 0.00234 -0.00126 0.00100
O8 -0.00200 0.00037 0.00124
O9 -0.00003 0.00059 0.00054
O10 0.00012 -0.00776 -0.00660
O11 0.00088 -0.00077 0.00009
O12 -0.00051 -0.00289 -0.00457
O13 0.00105 0.00469 0.00609
O14 -0.00492 -0.00165 -0.00031
O15 -0.00185 0.00800 0.01088
O16 -0.02213 -0.02359 0.01453
O17 -0.00146 0.00054 0.00082
O18 0.00265 -0.00420 0.00379
O19 -0.00220 0.00213 -0.00289
O20 0.02565 -0.01042 0.00802
O21 -0.00097 -0.00067 0.00044
O22 -0.00022 -0.00109 -0.00214
O23 0.00886 0.00103 0.00047
O24 -0.00298 0.00046 0.00144
O25 0.00034 0.01361 0.01114
O26 -0.00648 -0.00246 -0.00020
O27 -0.00024 -0.00260 -0.00205
O28 0.00257 -0.00172 -0.00110
O29 0.00262 0.00395 -0.00147
O30 0.00514 -0.00592 0.00522
O31 0.00216 -0.00051 0.00026
O32 0.00817 -0.00132 -0.00091
O33 0.00146 0.00078 0.00057
O34 0.00245 -0.00237 -0.00505
O35 0.00662 0.00019 -0.00507
O36 0.00442 -0.01520 -0.01123
K1 -0.00392 -0.00191 -0.00227
V1 0.10153 -0.08556 0.06015
V2 0.00714 0.01618 -0.00805
V3 -0.00041 0.00797 0.00665
V4 -0.00009 0.00269 -0.00253
V5 0.00754 0.00598 -0.01712
V6 0.06528 -0.01820 0.05488
V7 0.00250 0.00069 0.00223
V8 -0.00926 0.01097 0.00987
V9 0.00128 -0.00926 -0.01049
V10 -0.00212 -0.00495 -0.01301
V11 -0.01024 -0.00023 0.00632
V12 -0.00111 0.00254 0.00572
Ag1 0.00092 0.00169 -0.00324
Ag2 -0.00201 0.00296 -0.00240
Au1 -0.00060 -0.00081 -0.00016
Au2 -0.00053 -0.00049 0.00014
Au3 -0.00218 -0.00043 0.00029
Au4 -0.00117 -0.00365 -0.00272
Au5 0.00190 0.00210 0.00321
Au6 -0.00020 0.00072 0.00134
Au7 -0.00013 -0.00109 0.00034
Au8 0.00099 -0.00279 0.00176
Au9 0.00072 0.00511 0.00108

O6 moved by -0.01500 0.00000 -0.00001
O1 -0.00133 0.02691 0.01763
O2 -0.02539 0.00286 -0.01427
O3 -0.00132 -0.02125 -0.01631
O4 0.02410 0.01129 -0.02131
O5 -0.00669 0.00179 -0.00060
O6 0.17576 -0.13259 0.14984
O7 0.00155 -0.00002 -0.00122
O8 0.00408 -0.00079 -0.00106
O9 -0.00384 -0.00108 0.00117
O10 -0.00014 -0.00285 -0.00709
O11 0.00018 -0.00119 -0.00172
O12 -0.00404 -0.00454 -0.00213
O13 0.00301 -0.00062 -0.00156
O14 0.00233 0.00089 0.00076
O15 -0.00227 0.00621 0.00738
O16 0.02127 0.02424 -0.01436
O17 0.00205 -0.00158 -0.00225
O18 -0.00350 0.00377 -0.00385
O19 -0.00037 0.00079 -0.00078
O20 -0.02644 0.01270 -0.00559
O21 0.00134 0.00182 -0.00302
O22 0.00022 -0.00275 -0.00467
O23 0.01077 0.00686 0.00253
O24 -0.00231 -0.00241 -0.00225
O25 -0.00030 0.01354 0.01103
O26 -0.00759 -0.00251 -0.00191
O27 0.00064 0.00259 0.00228
O28 0.00368 0.00047 -0.00445
O29 -0.00684 -0.00483 0.00111
O30 0.00038 0.00010 -0.00205
O31 -0.00349 -0.00038 0.00055
O32 0.00761 -0.00055 -0.00090
O33 -0.00340 -0.00191 0.00426
O34 -0.00109 -0.00282 -0.00108
O35 -0.00100 -0.00068 0.00738
O36 0.00221 -0.00957 -0.00971
K1 0.00031 0.00058 0.00190
V1 -0.10188 0.07659 -0.06028
V2 -0.00977 -0.01020 0.00569
V3 0.00592 0.00257 0.00978
V4 -0.00022 0.00265 0.00430
V5 -0.01087 -0.00895 0.01260
V6 -0.05426 0.01724 -0.05712
V7 -0.00451 0.00212 0.00582
V8 -0.01008 0.00417 0.00333
V9 0.00426 -0.01397 -0.00524
V10 0.00170 -0.00733 -0.00381
V11 0.00747 0.00453 -0.00162
V12 0.01478 0.00619 0.00015
Ag1 0.00086 0.00185 0.00035
Ag2 -0.00275 0.00407 -0.00024
Au1 0.00040 -0.00097 0.00233
Au2 -0.00076 0.00065 0.00077
Au3 -0.00049 0.00037 -0.00086
Au4 0.00094 0.00221 0.00303
Au5 0.00026 -0.00120 -0.00236
Au6 0.00131 0.00075 -0.00051
Au7 -0.00183 0.00050 0.00073
Au8 -0.00254 -0.00309 0.00046
Au9 0.00189 -0.00321 -0.00094

O6 moved by 0.00698 0.01328 -0.00001
O1 -0.00721 0.01666 0.00234
O2 -0.01338 -0.02159 0.00271
O3 -0.00089 -0.01436 0.00060
O4 0.00351 0.01129 -0.01398
O5 -0.00501 0.00058 0.00013
O6 0.03554 -0.13114 0.04510
O7 0.00172 -0.00024 -0.00065
O8 0.00264 -0.00061 -0.00094
O9 -0.00168 0.00026 -0.00006
O10 -0.00001 -0.00400 -0.00660
O11 0.00033 -0.00111 -0.00132
O12 -0.00257 -0.00407 -0.00257
O13 0.00244 0.00097 0.00053
O14 0.00110 0.00125 0.00136
O15 -0.00212 0.00662 0.00829
O16 -0.00086 0.00944 -0.01709
O17 0.00129 -0.00087 -0.00160
O18 -0.00189 0.00193 -0.00192
O19 -0.00108 0.00170 -0.00115
O20 -0.00776 0.00080 0.00633
O21 0.00061 0.00102 -0.00194
O22 0.00009 -0.00216 -0.00393
O23 0.01039 0.00553 0.00190
O24 -0.00254 -0.00151 -0.00109
O25 -0.00003 0.01364 0.01110
O26 -0.00739 -0.00249 -0.00149
O27 0.00031 0.00160 0.00120
O28 0.00361 0.00013 -0.00377
O29 0.00420 0.00299 0.00104
O30 0.00136 -0.00094 -0.00079
O31 0.00047 -0.00267 0.00279
O32 0.00781 -0.00112 -0.00115
O33 -0.00049 0.00088 0.00161
O34 0.00019 -0.00325 -0.00293
O35 0.00702 -0.00212 -0.00075
O36 0.00291 -0.01113 -0.01012
K1 -0.00123 -0.00022 0.00035
V1 -0.03512 0.11555 -0.05318
V2 -0.00615 -0.00527 0.00397
V3 0.00347 0.00344 0.00869
V4 0.00002 0.00260 0.00230
V5 -0.00785 -0.00686 0.00503
V6 0.02624 0.02364 0.01732
V7 -0.00276 0.00168 0.00441
V8 -0.01002 0.00454 0.00621
V9 0.00354 -0.01314 -0.00628
V10 0.00030 -0.00680 -0.00596
V11 -0.00504 0.00337 0.00134
V12 0.00406 0.00593 0.00203
Ag1 0.00094 0.00188 -0.00073
Ag2 -0.00257 0.00372 -0.00065
Au1 0.00007 -0.00086 0.00158
Au2 -0.00073 0.00044 0.00086
Au3 -0.00167 -0.00079 -0.00090
Au4 0.00031 -0.00039 0.00165
Au5 0.00046 0.00045 0.00038
Au6 0.00049 0.00119 0.00044
Au7 -0.00088 -0.00173 -0.00058
Au8 -0.00073 -0.00197 0.00133
Au9 0.00221 -0.00234 -0.00077

O6 moved by -0.00698 -0.01328 0.00001
O1 0.00974 -0.01590 -0.00253
O2 0.01363 0.02337 -0.00039
O3 -0.00971 0.01472 -0.00052
O4 -0.00667 -0.01183 0.01414
O5 -0.00280 -0.00052 0.00080
O6 -0.04071 0.13546 -0.05072
O7 0.00219 -0.00105 0.00044
O8 -0.00055 0.00020 0.00112
O9 -0.00216 -0.00074 0.00176
O10 0.00000 -0.00663 -0.00707
O11 0.00073 -0.00085 -0.00030
O12 -0.00195 -0.00338 -0.00417
O13 0.00161 0.00311 0.00402
O14 -0.00371 -0.00203 -0.00091
O15 -0.00201 0.00759 0.00998
O16 -0.00034 -0.00897 0.01703
O17 -0.00070 -0.00018 0.00016
O18 0.00105 -0.00237 0.00187
O19 -0.00148 0.00123 -0.00251
O20 0.00763 0.00105 -0.00350
O21 -0.00025 0.00012 -0.00062
O22 -0.00009 -0.00167 -0.00287
O23 0.00923 0.00234 0.00109
O24 -0.00275 -0.00042 0.00029
O25 0.00007 0.01351 0.01108
O26 -0.00667 -0.00247 -0.00061
O27 0.00010 -0.00159 -0.00094
O28 0.00263 -0.00139 -0.00176
O29 -0.00854 -0.00394 -0.00142
O30 0.00416 -0.00490 0.00398
O31 -0.00179 0.00180 -0.00200
O32 0.00797 -0.00076 -0.00067
O33 -0.00145 -0.00199 0.00322
O34 0.00118 -0.00194 -0.00320
O35 -0.00143 0.00162 0.00310
O36 0.00372 -0.01363 -0.01081
K1 -0.00241 -0.00112 -0.00074
V1 0.03481 -0.12090 0.05119
V2 0.00351 0.01120 -0.00636
V3 0.00200 0.00712 0.00769
V4 -0.00033 0.00274 -0.00055
V5 0.00454 0.00389 -0.00962
V6 -0.01368 -0.02553 -0.01552
V7 0.00076 0.00113 0.00360
V8 -0.00929 0.01056 0.00698
V9 0.00200 -0.01009 -0.00948
V10 -0.00072 -0.00549 -0.01088
V11 0.00230 0.00085 0.00336
V12 0.00954 0.00281 0.00388
Ag1 0.00084 0.00167 -0.00218
Ag2 -0.00219 0.00331 -0.00200
Au1 -0.00027 -0.00091 0.00059
Au2 -0.00056 -0.00028 0.00004
Au3 -0.00102 0.00073 0.00033
Au4 -0.00054 -0.00099 -0.00128
Au5 0.00175 0.00054 0.00058
Au6 0.00063 0.00029 0.00039
Au7 -0.00111 0.00115 0.00167
Au8 -0.00079 -0.00390 0.00088
Au9 0.00037 0.00420 0.00089

O6 moved by 0.00007 0.00541 0.01399
O1 -0.00329 -0.01096 -0.02720
O2 0.01752 0.00111 0.00932
O3 -0.00283 0.01588 0.02309
O4 -0.00904 -0.02101 0.01895
O5 -0.00135 -0.00164 0.00162
O6 -0.09092 0.04458 -0.21260
O7 0.00285 -0.00187 0.00169
O8 -0.00219 0.00087 0.00176
O9 -0.00174 -0.00088 0.00216
O10 0.00006 -0.00752 -0.00712
O11 0.00105 -0.00074 0.00036
O12 -0.00065 -0.00527 -0.00636
O13 0.00122 0.00445 0.00618
O14 -0.00505 -0.00228 -0.00056
O15 -0.00190 0.00837 0.01141
O16 -0.01940 -0.02609 0.01810
O17 -0.00146 0.00023 0.00087
O18 0.00271 -0.00442 0.00408
O19 -0.00187 0.00246 -0.00195
O20 0.02970 -0.00837 -0.01283
O21 -0.00119 -0.00100 0.00119
O22 -0.00007 -0.00067 -0.00151
O23 0.00899 0.00193 0.00070
O24 -0.00289 0.00067 0.00179
O25 0.00022 0.01411 0.01177
O26 -0.00622 -0.00237 0.00008
O27 -0.00034 -0.00218 -0.00167
O28 0.00200 -0.00221 -0.00027
O29 0.00067 0.00153 -0.00258
O30 0.00519 -0.00617 0.00569
O31 -0.00057 0.00206 -0.00222
O32 0.00769 -0.00063 -0.00022
O33 0.00099 0.00074 0.00059
O34 0.00132 -0.00318 -0.00594
O35 -0.00720 0.00111 0.00456
O36 0.00412 -0.01408 -0.01065
K1 -0.00372 -0.00192 -0.00223
V1 0.00278 0.01283 0.04057
V2 0.00771 0.01511 -0.00930
V3 0.00023 0.00886 0.00591
V4 -0.00038 0.00314 -0.00360
V5 0.00821 0.00722 -0.01824
V6 0.06552 -0.02594 0.15594
V7 0.00185 0.00058 0.00060
V8 -0.00898 0.00889 0.00928
V9 0.00144 -0.00942 -0.01178
V10 -0.00114 -0.00513 -0.01421
V11 -0.00577 0.00050 0.00922
V12 0.00847 0.00514 0.00695
Ag1 0.00086 0.00164 -0.00354
Ag2 -0.00205 0.00303 -0.00291
Au1 -0.00052 -0.00087 -0.00027
Au2 -0.00051 -0.00054 -0.00045
Au3 -0.00150 0.00001 0.00095
Au4 -0.00048 -0.00199 -0.00147
Au5 -0.00004 0.00508 0.00356
Au6 0.00070 0.00034 0.00034
Au7 -0.00064 -0.00036 0.00107
Au8 0.00037 -0.00459 0.00015
Au9 0.00143 0.00183 0.00120

O6 moved by -0.00007 -0.00541 -0.01399
O1 0.00552 0.01190 0.02679
O2 -0.01766 0.00010 -0.00711
O3 -0.00800 -0.01598 -0.02395
O4 0.00612 0.02055 -0.01912
O5 -0.00652 0.00175 -0.00071
O6 0.09467 -0.04542 0.21862
O7 0.00104 0.00060 -0.00192
O8 0.00432 -0.00129 -0.00160
O9 -0.00213 0.00039 -0.00045
O10 -0.00008 -0.00306 -0.00655
O11 0.00000 -0.00122 -0.00200
O12 -0.00393 -0.00214 -0.00030
O13 0.00285 -0.00041 -0.00170
O14 0.00252 0.00155 0.00103
O15 -0.00222 0.00582 0.00682
O16 0.01879 0.02711 -0.01824
O17 0.00209 -0.00130 -0.00234
O18 -0.00361 0.00405 -0.00420
O19 -0.00069 0.00046 -0.00170
O20 -0.03076 0.01048 0.01627
O21 0.00158 0.00217 -0.00380
O22 0.00008 -0.00317 -0.00532
O23 0.01066 0.00602 0.00232
O24 -0.00240 -0.00264 -0.00263
O25 -0.00019 0.01304 0.01041
O26 -0.00785 -0.00259 -0.00220
O27 0.00075 0.00220 0.00194
O28 0.00425 0.00098 -0.00530
O29 -0.00485 -0.00238 0.00227
O30 0.00029 0.00040 -0.00259
O31 -0.00077 -0.00298 0.00307
O32 0.00809 -0.00125 -0.00160
O33 -0.00294 -0.00185 0.00423
O34 0.00003 -0.00204 -0.00018
O35 0.01297 -0.00162 -0.00224
O36 0.00250 -0.01063 -0.01028
K1 0.00014 0.00062 0.00188
V1 -0.00540 -0.01662 -0.04363
V2 -0.01044 -0.00939 0.00706
V3 0.00532 0.00164 0.01052
V4 0.00008 0.00220 0.00542
V5 -0.01171 -0.01032 0.01395
V6 -0.05868 0.02778 -0.16393
V7 -0.00392 0.00224 0.00746
V8 -0.01037 0.00616 0.00389
V9 0.00413 -0.01386 -0.00391
V10 0.00074 -0.00717 -0.00253
V11 0.00302 0.00383 -0.00457
V12 0.00522 0.00359 -0.00116
Ag1 0.00092 0.00191 0.00068
Ag2 -0.00272 0.00401 0.00028
Au1 0.00033 -0.00090 0.00246
Au2 -0.00078 0.00071 0.00136
Au3 -0.00118 -0.00007 -0.00153
Au4 0.00027 0.00065 0.00191
Au5 0.00223 -0.00425 -0.00271
Au6 0.00042 0.00115 0.00049
Au7 -0.00133 -0.00024 -0.00002
Au8 -0.00194 -0.00126 0.00207
Au9 0.00116 0.00001 -0.00113

O7 moved by 0.01500 0.00000 0.00001
O1 0.00058 0.00231 0.00214
O2 0.00139 0.00133 0.00211
O3 -0.00512 -0.00078 0.00058
O4 -0.00385 -0.00229 0.00312
O5 0.01867 -0.01797 0.00774
O6 -0.00055 0.00133 -0.00019
O7 -0.15706 0.13964 -0.12779
O8 -0.00176 0.00159 0.00238
O9 -0.02400 -0.01672 0.00869
O10 0.00109 0.01481 0.01724
O11 0.02246 -0.00632 0.00883
O12 -0.00276 -0.00196 -0.00104
O13 0.00492 0.00266 0.00031
O14 0.00297 0.00042 -0.00497
O15 -0.00016 0.00718 0.00734
O16 0.00233 0.00250 -0.00185
O17 -0.00305 0.00035 0.00059
O18 0.00204 -0.00023 -0.00063
O19 0.00175 -0.00172 0.00270
O20 0.00148 0.00013 0.00304
O21 -0.02183 -0.01362 0.02000
O22 -0.00112 -0.00423 -0.00586
O23 0.01111 0.00454 0.00276
O24 -0.00534 -0.01684 -0.02219
O25 0.00049 0.01174 0.01119
O26 -0.00693 -0.00515 -0.00162
O27 -0.00002 0.00119 0.00184
O28 0.00537 0.00023 -0.00489
O29 -0.00250 -0.00075 0.00014
O30 0.00189 -0.00270 0.00115
O31 0.00180 -0.00352 0.00336
O32 0.01166 0.00332 -0.00233
O33 -0.00173 -0.00169 0.00398
O34 0.00086 -0.00180 -0.00135
O35 0.00103 -0.00063 0.00128
O36 0.00365 -0.01212 -0.00998
K1 -0.00397 0.00344 0.00133
V1 -0.00075 -0.00388 -0.00656
V2 0.00372 0.00211 -0.00453
V3 0.08391 -0.03750 0.07613
V4 0.06963 -0.06027 0.02530
V5 -0.00992 -0.00400 0.00263
V6 0.00294 -0.00133 -0.00230
V7 0.00777 0.01484 -0.00259
V8 -0.01231 0.00948 0.00279
V9 0.00179 -0.00878 -0.00601
V10 -0.00870 -0.00787 -0.00466
V11 -0.00237 0.00316 -0.00172
V12 0.01143 0.00849 -0.00875
Ag1 -0.00220 0.00398 0.00093
Ag2 -0.00189 0.00150 0.00097
Au1 -0.00087 -0.00063 0.00195
Au2 0.00076 -0.00278 0.00090
Au3 -0.00112 -0.00033 -0.00126
Au4 -0.00014 -0.00121 -0.00038
Au5 0.00085 0.00035 -0.00088
Au6 0.00035 0.00081 -0.00077
Au7 -0.00015 0.00041 0.00154
Au8 0.00037 -0.00358 0.00152
Au9 0.00108 -0.00066 -0.00338

O7 moved by -0.01500 0.00000 -0.00001
O1 0.00167 -0.00125 -0.00237
O2 -0.00134 0.00015 0.00020
O3 -0.00548 0.00109 -0.00051
O4 0.00062 0.00186 -0.00308
O5 -0.02608 0.01759 -0.00637
O6 -0.00133 0.00228 -0.00250
O7 0.16080 -0.14208 0.12513
O8 0.00387 -0.00202 -0.00221
O9 0.01991 0.01612 -0.00709
O10 -0.00114 -0.02508 -0.03059
O11 -0.02182 0.00476 -0.01080
O12 -0.00179 -0.00545 -0.00565
O13 -0.00089 0.00143 0.00423
O14 -0.00556 -0.00119 0.00544
O15 -0.00397 0.00703 0.01093
O16 -0.00335 -0.00199 0.00196
O17 0.00366 -0.00139 -0.00203
O18 -0.00289 -0.00020 0.00057
O19 -0.00432 0.00465 -0.00637
O20 -0.00180 0.00177 -0.00014
O21 0.02240 0.01473 -0.02274
O22 0.00113 0.00043 -0.00092
O23 0.00852 0.00336 0.00023
O24 0.00011 0.01504 0.02169
O25 -0.00046 0.01542 0.01098
O26 -0.00713 0.00020 -0.00049
O27 0.00043 -0.00117 -0.00158
O28 0.00086 -0.00148 -0.00066
O29 -0.00175 -0.00012 -0.00048
O30 0.00362 -0.00310 0.00202
O31 -0.00311 0.00263 -0.00255
O32 0.00408 -0.00519 0.00051
O33 -0.00022 0.00057 0.00085
O34 0.00050 -0.00339 -0.00477
O35 0.00463 0.00014 0.00105
O36 0.00297 -0.01263 -0.01095
K1 0.00036 -0.00478 -0.00171
V1 -0.00132 -0.00102 0.00346
V2 -0.00639 0.00378 0.00216
V3 -0.07755 0.04623 -0.05679
V4 -0.07055 0.06827 -0.02454
V5 0.00656 0.00102 -0.00719
V6 0.00854 -0.00050 0.00220
V7 -0.00979 -0.01209 0.01062
V8 -0.00702 0.00561 0.01039
V9 0.00378 -0.01450 -0.00972
V10 0.00833 -0.00444 -0.01217
V11 -0.00036 0.00111 0.00640
V12 0.00217 0.00023 0.01457
Ag1 0.00394 -0.00042 -0.00378
Ag2 -0.00288 0.00554 -0.00360
Au1 0.00069 -0.00114 0.00023
Au2 -0.00210 0.00303 0.00006
Au3 -0.00156 0.00027 0.00069
Au4 -0.00010 -0.00014 0.00078
Au5 0.00133 0.00063 0.00181
Au6 0.00078 0.00066 0.00161
Au7 -0.00182 -0.00099 -0.00046
Au8 -0.00191 -0.00228 0.00070
Au9 0.00152 0.00241 0.00339

O7 moved by 0.00698 0.01328 -0.00001
O1 0.00137 -0.00042 -0.00131
O2 -0.00090 0.00031 0.00035
O3 -0.00533 0.00121 0.00026
O4 -0.00072 0.00052 -0.00133
O5 -0.01659 0.00461 0.00612
O6 -0.00131 0.00228 -0.00226
O7 0.05466 -0.16395 0.05202
O8 0.00286 -0.00122 -0.00162
O9 -0.00025 0.01400 -0.02221
O10 0.00193 -0.02502 -0.01116
O11 -0.02277 -0.01875 -0.00750
O12 -0.00205 -0.00523 -0.00524
O13 0.00269 -0.00038 0.00213
O14 0.00032 -0.00249 -0.00029
O15 -0.00270 0.00653 0.00917
O16 -0.00111 0.00002 -0.00001
O17 0.00341 -0.00128 -0.00251
O18 0.00080 -0.00299 0.00319
O19 -0.00399 0.00462 -0.00622
O20 -0.00110 0.00109 0.00059
O21 0.01176 0.02193 -0.02237
O22 0.00040 0.00073 -0.00134
O23 0.00871 0.00345 0.00059
O24 -0.00578 0.01651 0.01450
O25 -0.00031 0.01468 0.01080
O26 -0.00775 -0.00050 -0.00081
O27 0.00038 -0.00019 -0.00047
O28 0.00345 0.00218 -0.00321
O29 -0.00206 -0.00045 -0.00048
O30 0.00259 -0.00169 0.00353
O31 -0.00273 0.00242 -0.00218
O32 0.01612 0.00403 0.00139
O33 -0.00001 0.00073 0.00089
O34 0.00060 -0.00304 -0.00390
O35 0.00530 0.00151 0.00210
O36 0.00325 -0.01245 -0.01084
K1 0.00015 -0.00372 -0.00140
V1 -0.00065 -0.00168 0.00120
V2 -0.00459 0.00377 -0.00083
V3 0.01095 0.04395 0.00121
V4 -0.03224 0.12382 -0.02712
V5 -0.00193 0.00299 -0.00435
V6 0.00681 -0.00174 0.00141
V7 -0.01000 -0.01304 0.01131
V8 -0.00761 0.00546 0.01006
V9 0.00419 -0.01583 -0.00779
V10 -0.00441 -0.00615 -0.00992
V11 -0.00082 0.00091 0.00548
V12 0.00030 -0.00115 0.01341
Ag1 0.00192 0.00048 -0.00314
Ag2 -0.00618 -0.00011 -0.00218
Au1 -0.00036 -0.00035 0.00167
Au2 0.00167 0.00091 0.00680
Au3 -0.00147 0.00019 0.00031
Au4 -0.00021 -0.00028 0.00110
Au5 0.00129 0.00071 0.00116
Au6 0.00067 0.00087 0.00115
Au7 -0.00075 0.00021 0.00041
Au8 -0.00109 -0.00482 -0.00078
Au9 0.00122 0.00132 0.00047

O7 moved by -0.00698 -0.01328 0.00001
O1 0.00089 0.00144 0.00104
O2 0.00092 0.00116 0.00195
O3 -0.00528 -0.00089 -0.00021
O4 -0.00247 -0.00092 0.00132
O5 0.00856 -0.00440 -0.00505
O6 -0.00058 0.00134 -0.00046
O7 -0.04681 0.15844 -0.04965
O8 -0.00072 0.00078 0.00175
O9 -0.00335 -0.01452 0.02425
O10 -0.00200 0.01438 -0.00258
O11 0.02346 0.01636 0.00575
O12 -0.00249 -0.00218 -0.00146
O13 0.00128 0.00450 0.00248
O14 -0.00285 0.00172 0.00072
O15 -0.00145 0.00766 0.00909
O16 0.00005 0.00048 0.00013
O17 -0.00277 0.00021 0.00104
O18 -0.00165 0.00253 -0.00322
O19 0.00139 -0.00165 0.00250
O20 0.00078 0.00082 0.00228
O21 -0.01133 -0.02050 0.01951
O22 -0.00038 -0.00454 -0.00543
O23 0.01090 0.00444 0.00240
O24 0.00031 -0.01807 -0.01509
O25 0.00034 0.01249 0.01138
O26 -0.00630 -0.00444 -0.00129
O27 0.00003 0.00019 0.00070
O28 0.00278 -0.00345 -0.00232
O29 -0.00218 -0.00042 0.00012
O30 0.00293 -0.00414 -0.00041
O31 0.00140 -0.00331 0.00299
O32 -0.00024 -0.00584 -0.00316
O33 -0.00193 -0.00184 0.00392
O34 0.00075 -0.00216 -0.00225
O35 0.00035 -0.00200 0.00022
O36 0.00337 -0.01230 -0.01010
K1 -0.00376 0.00235 0.00100
V1 -0.00143 -0.00320 -0.00424
V2 0.00188 0.00211 -0.00147
V3 -0.00611 -0.03297 0.01373
V4 0.02901 -0.11510 0.02748
V5 -0.00141 -0.00599 -0.00028
V6 0.00471 -0.00008 -0.00146
V7 0.00789 0.01572 -0.00319
V8 -0.01169 0.00962 0.00317
V9 0.00135 -0.00741 -0.00795
V10 0.00402 -0.00608 -0.00692
V11 -0.00192 0.00336 -0.00076
V12 0.01331 0.00986 -0.00751
Ag1 -0.00011 0.00304 0.00022
Ag2 0.00148 0.00723 -0.00053
Au1 0.00017 -0.00142 0.00050
Au2 -0.00297 -0.00070 -0.00582
Au3 -0.00121 -0.00025 -0.00088
Au4 -0.00002 -0.00106 -0.00068
Au5 0.00090 0.00027 -0.00021
Au6 0.00046 0.00060 -0.00031
Au7 -0.00123 -0.00079 0.00068
Au8 -0.00045 -0.00103 0.00297
Au9 0.00138 0.00052 -0.00039

O7 moved by 0.00007 0.00541 0.01399
O1 0.00083 0.00190 0.00186
O2 0.00107 0.00116 0.00196
O3 -0.00511 -0.00026 0.00060
O4 -0.00353 -0.00206 0.00324
O5 0.01694 -0.00889 -0.02266
O6 -0.00013 0.00097 0.00030
O7 -0.06828 0.02584 -0.19041
O8 -0.00079 0.00081 0.00146
O9 -0.01427 -0.01452 0.00786
O10 0.00760 0.00017 0.01634
O11 0.00628 -0.00538 0.00008
O12 -0.00251 -0.00272 -0.00166
O13 0.00450 0.00105 0.00008
O14 -0.00715 0.00043 0.00212
O15 -0.00184 0.00598 0.00689
O16 0.00009 0.00036 0.00018
O17 -0.00166 0.00029 0.00029
O18 -0.00104 0.00182 -0.00227
O19 0.00051 -0.00035 0.00093
O20 0.00069 0.00040 0.00270
O21 -0.00208 -0.01434 0.00670
O22 -0.00075 -0.00297 -0.00484
O23 0.01090 0.00448 0.00255
O24 -0.00881 0.00051 -0.01876
O25 0.00014 0.01287 0.01122
O26 -0.00797 -0.00397 -0.00207
O27 0.00016 0.00141 0.00209
O28 0.00429 0.00036 -0.00429
O29 -0.00281 -0.00013 0.00059
O30 0.00259 -0.00075 0.00308
O31 0.00105 -0.00269 0.00274
O32 0.01010 0.00037 -0.00265
O33 -0.00193 -0.00176 0.00413
O34 0.00079 -0.00172 -0.00136
O35 0.00172 -0.00093 0.00116
O36 0.00329 -0.01149 -0.00949
K1 -0.00255 0.00136 0.00087
V1 -0.00088 -0.00297 -0.00631
V2 0.00074 0.00219 -0.00592
V3 0.07266 -0.04426 0.18045
V4 -0.01545 0.05410 0.02454
V5 -0.00037 -0.00161 0.00198
V6 0.00435 -0.00038 -0.00272
V7 0.00430 0.00837 -0.00043
V8 -0.01107 0.00809 0.00306
V9 0.00362 -0.01280 -0.00632
V10 -0.00275 -0.00632 -0.00319
V11 -0.00127 0.00261 -0.00147
V12 0.00995 0.00788 -0.00580
Ag1 -0.00043 0.00283 0.00082
Ag2 -0.00470 0.00068 0.00145
Au1 0.00029 -0.00091 0.00067
Au2 0.00148 -0.00051 0.00273
Au3 -0.00121 -0.00025 -0.00129
Au4 -0.00011 -0.00099 -0.00059
Au5 0.00089 0.00030 -0.00065
Au6 0.00052 0.00085 -0.00046
Au7 -0.00083 -0.00105 -0.00005
Au8 -0.00060 -0.00307 0.00183
Au9 0.00053 -0.00040 -0.00388

O7 moved by -0.00007 -0.00541 -0.01399
O1 0.00142 -0.00084 -0.00209
O2 -0.00101 0.00032 0.00035
O3 -0.00549 0.00054 -0.00055
O4 0.00029 0.00162 -0.00320
O5 -0.02426 0.00884 0.02301
O6 -0.00175 0.00264 -0.00300
O7 0.06721 -0.02143 0.18543
O8 0.00287 -0.00121 -0.00126
O9 0.01025 0.01389 -0.00611
O10 -0.00730 -0.01070 -0.02928
O11 -0.00497 0.00357 -0.00153
O12 -0.00204 -0.00468 -0.00502
O13 -0.00042 0.00305 0.00445
O14 0.00451 -0.00118 -0.00167
O15 -0.00227 0.00827 0.01138
O16 -0.00110 0.00016 -0.00008
O17 0.00222 -0.00134 -0.00171
O18 0.00020 -0.00224 0.00219
O19 -0.00303 0.00323 -0.00453
O20 -0.00098 0.00149 0.00020
O21 0.00223 0.01535 -0.00900
O22 0.00074 -0.00088 -0.00198
O23 0.00874 0.00342 0.00046
O24 0.00349 -0.00245 0.01788
O25 -0.00010 0.01427 0.01096
O26 -0.00609 -0.00102 -0.00004
O27 0.00025 -0.00140 -0.00182
O28 0.00194 -0.00164 -0.00125
O29 -0.00145 -0.00075 -0.00094
O30 0.00291 -0.00510 0.00004
O31 -0.00236 0.00178 -0.00191
O32 0.00560 -0.00227 0.00081
O33 -0.00003 0.00063 0.00071
O34 0.00057 -0.00347 -0.00476
O35 0.00393 0.00044 0.00116
O36 0.00334 -0.01328 -0.01145
K1 -0.00110 -0.00266 -0.00124
V1 -0.00120 -0.00194 0.00319
V2 -0.00334 0.00369 0.00357
V3 -0.06333 0.05045 -0.15892
V4 0.01562 -0.05007 -0.02353
V5 -0.00302 -0.00141 -0.00647
V6 0.00711 -0.00144 0.00264
V7 -0.00621 -0.00538 0.00836
V8 -0.00829 0.00704 0.01009
V9 0.00192 -0.01038 -0.00942
V10 0.00237 -0.00598 -0.01363
V11 -0.00147 0.00167 0.00614
V12 0.00369 0.00088 0.01157
Ag1 0.00216 0.00074 -0.00368
Ag2 0.00001 0.00640 -0.00410
Au1 -0.00049 -0.00087 0.00150
Au2 -0.00278 0.00064 -0.00188
Au3 -0.00147 0.00019 0.00071
Au4 -0.00013 -0.00037 0.00099
Au5 0.00130 0.00068 0.00157
Au6 0.00061 0.00062 0.00128
Au7 -0.00114 0.00047 0.00114
Au8 -0.00093 -0.00279 0.00041
Au9 0.00205 0.00218 0.00386

O8 moved by 0.01500 0.00000 0.00001
O1 0.00200 -0.00097 -0.00295
O2 0.00370 0.00217 0.00234
O3 -0.00546 -0.00042 -0.00085
O4 0.02094 0.03193 -0.02457
O5 -0.00388 0.00039 0.00037
O6 -0.00401 0.00523 -0.00618
O7 -0.00091 0.00290 -0.00346
O8 -0.42050 0.08720 0.08065
O9 -0.00082 0.00113 -0.00120
O10 -0.00030 -0.00620 -0.00836
O11 -0.01315 -0.00565 -0.00399
O12 -0.00168 -0.00565 -0.00510
O13 0.00298 0.00041 -0.00090
O14 -0.00232 -0.00053 -0.00086
O15 -0.00149 0.00468 0.00688
O16 0.00071 0.00194 -0.00188
O17 -0.00462 0.00076 0.00122
O18 -0.00058 -0.00007 -0.00074
O19 0.00328 0.00596 -0.00033
O20 -0.00075 0.00088 0.00150
O21 -0.00066 -0.00034 0.00002
O22 0.00258 0.00523 -0.00617
O23 0.01533 0.00581 0.00343
O24 -0.00282 -0.00261 -0.00237
O25 0.00087 0.00842 0.00888
O26 -0.00393 -0.00227 0.00069
O27 -0.00898 -0.03531 -0.03247
O28 0.00056 -0.00480 0.00068
O29 -0.00620 0.00080 0.00049
O30 0.02356 -0.02505 0.03749
O31 0.00142 -0.00269 0.00272
O32 0.00785 -0.00120 -0.00149
O33 0.00033 -0.00128 0.00687
O34 0.00260 -0.00313 0.00452
O35 0.00188 -0.00047 0.00044
O36 0.00866 -0.00954 -0.00760
K1 -0.00206 -0.00036 0.00009
V1 -0.01097 -0.01046 0.01566
V2 0.39205 -0.09161 -0.08999
V3 0.00390 0.00386 0.01226
V4 0.00735 0.00314 0.00317
V5 -0.00174 -0.00078 0.00174
V6 0.00751 -0.00240 0.00411
V7 0.00196 -0.00899 0.00261
V8 -0.02312 -0.00046 -0.00349
V9 -0.00610 0.00635 -0.01586
V10 0.00076 -0.00193 -0.00697
V11 0.00047 0.00174 -0.00800
V12 0.00595 0.00794 0.00644
Ag1 -0.00030 0.00195 -0.00051
Ag2 -0.00078 0.00202 0.00109
Au1 0.00036 -0.00030 0.00122
Au2 0.01129 0.02917 0.02372
Au3 -0.00319 0.00214 0.00118
Au4 -0.00030 -0.00059 -0.00081
Au5 0.00060 0.00082 0.00014
Au6 0.00023 0.00272 0.00033
Au7 -0.00057 -0.00040 0.00133
Au8 -0.00063 -0.00245 0.00195
Au9 0.00111 0.00119 0.00085

O8 moved by -0.01500 0.00000 -0.00001
O1 0.00027 0.00198 0.00263
O2 -0.00359 -0.00067 -0.00001
O3 -0.00514 0.00070 0.00088
O4 -0.02378 -0.03154 0.02403
O5 -0.00394 -0.00032 0.00055
O6 0.00206 -0.00155 0.00339
O7 0.00471 -0.00409 0.00314
O8 0.39492 -0.07758 -0.07124
O9 -0.00299 -0.00156 0.00284
O10 0.00026 -0.00443 -0.00536
O11 0.01434 0.00363 0.00233
O12 -0.00284 -0.00183 -0.00166
O13 0.00110 0.00364 0.00536
O14 -0.00032 -0.00024 0.00128
O15 -0.00263 0.00950 0.01135
O16 -0.00171 -0.00140 0.00195
O17 0.00516 -0.00176 -0.00262
O18 -0.00025 -0.00036 0.00067
O19 -0.00578 -0.00312 -0.00327
O20 0.00043 0.00101 0.00138
O21 0.00096 0.00141 -0.00253
O22 -0.00252 -0.00900 -0.00063
O23 0.00437 0.00208 -0.00043
O24 -0.00249 0.00063 0.00151
O25 -0.00082 0.01863 0.01325
O26 -0.01008 -0.00270 -0.00276
O27 0.00894 0.03399 0.03149
O28 0.00564 0.00347 -0.00616
O29 0.00190 -0.00165 -0.00082
O30 -0.01775 0.01877 -0.03345
O31 -0.00271 0.00177 -0.00189
O32 0.00792 -0.00069 -0.00034
O33 -0.00225 0.00016 -0.00207
O34 -0.00119 -0.00204 -0.01058
O35 0.00376 -0.00002 0.00187
O36 -0.00216 -0.01522 -0.01332
K1 -0.00157 -0.00096 -0.00046
V1 0.00874 0.00543 -0.01844
V2 -0.36582 0.08867 0.07947
V3 0.00162 0.00664 0.00425
V4 -0.00731 0.00229 -0.00130
V5 -0.00158 -0.00218 -0.00617
V6 0.00400 0.00054 -0.00410
V7 -0.00399 0.01169 0.00535
V8 0.00370 0.01564 0.01668
V9 0.01150 -0.02927 -0.00001
V10 -0.00120 -0.01029 -0.00983
V11 -0.00323 0.00250 0.01253
V12 0.00764 0.00085 -0.00048
Ag1 0.00206 0.00159 -0.00238
Ag2 -0.00395 0.00499 -0.00370
Au1 -0.00054 -0.00149 0.00092
Au2 -0.01399 -0.02940 -0.02326
Au3 0.00037 -0.00205 -0.00162
Au4 0.00007 -0.00077 0.00119
Au5 0.00157 0.00018 0.00080
Au6 0.00089 -0.00123 0.00052
Au7 -0.00140 -0.00020 -0.00022
Au8 -0.00090 -0.00340 0.00028
Au9 0.00148 0.00064 -0.00074

O8 moved by 0.00698 0.01328 -0.00001
O1 0.00138 0.00020 -0.00070
O2 0.00101 0.00131 0.00171
O3 -0.00533 0.00003 -0.00012
O4 0.01227 -0.00349 -0.00574
O5 -0.00375 -0.00001 0.00035
O6 -0.00185 0.00272 -0.00231
O7 0.00223 -0.00086 0.00001
O8 -0.11431 -0.11099 -0.06468
O9 -0.00179 -0.00009 0.00055
O10 -0.00001 -0.00537 -0.00690
O11 -0.00275 -0.00228 0.00611
O12 -0.00213 -0.00412 -0.00369
O13 0.00188 0.00161 0.00195
O14 -0.00162 -0.00049 0.00024
O15 -0.00233 0.00722 0.00908
O16 -0.00039 0.00046 -0.00015
O17 -0.00072 0.00253 -0.00064
O18 -0.00099 -0.00008 -0.00007
O19 0.00437 0.00550 -0.00032
O20 -0.00030 0.00110 0.00150
O21 0.00277 0.00398 -0.00436
O22 0.00262 0.00337 -0.00809
O23 0.01156 0.00485 0.00256
O24 -0.00185 -0.00039 -0.00043
O25 0.00004 0.01374 0.01138
O26 -0.00613 -0.00202 -0.00128
O27 -0.02123 -0.00810 -0.00731
O28 0.00260 -0.00030 -0.00296
O29 -0.00288 -0.00008 0.00008
O30 0.00273 -0.00576 0.00675
O31 -0.00031 -0.00099 0.00086
O32 0.00777 -0.00076 -0.00118
O33 -0.00096 -0.00226 0.00597
O34 -0.00003 -0.00321 -0.00465
O35 0.00258 -0.00036 0.00106
O36 0.00576 -0.01290 -0.01053
K1 -0.00176 -0.00086 -0.00021
V1 -0.00290 -0.00512 0.00173
V2 0.11835 0.01838 -0.01519
V3 0.00250 0.00542 0.00837
V4 -0.00719 0.00037 0.00283
V5 -0.00123 -0.00098 -0.00212
V6 0.00625 -0.00119 0.00074
V7 -0.00467 -0.01069 0.00685
V8 -0.01821 0.00673 0.00073
V9 0.00254 -0.01151 -0.00836
V10 0.00089 -0.00648 -0.00774
V11 -0.00008 0.00539 -0.00010
V12 0.00671 0.00525 0.00349
Ag1 0.00020 0.00223 -0.00071
Ag2 -0.00185 0.00373 0.00091
Au1 -0.00161 -0.00003 0.00175
Au2 0.01361 0.10691 0.08342
Au3 -0.00176 -0.00063 -0.00105
Au4 0.00025 -0.00137 -0.00067
Au5 0.00082 0.00015 0.00022
Au6 -0.00030 0.00287 -0.00080
Au7 -0.00093 -0.00037 0.00052
Au8 -0.00077 -0.00284 0.00123
Au9 0.00120 0.00093 0.00011

O8 moved by -0.00698 -0.01328 0.00001
O1 0.00087 0.00084 0.00045
O2 -0.00097 0.00018 0.00060
O3 -0.00527 0.00027 0.00018
O4 -0.01518 0.00301 0.00559
O5 -0.00407 0.00008 0.00057
O6 -0.00005 0.00092 -0.00042
O7 0.00166 -0.00043 -0.00024
O8 0.11915 0.10827 0.06001
O9 -0.00204 -0.00039 0.00114
O10 -0.00001 -0.00524 -0.00678
O11 0.00380 0.00048 -0.00739
O12 -0.00240 -0.00331 -0.00302
O13 0.00218 0.00248 0.00258
O14 -0.00100 -0.00028 0.00021
O15 -0.00180 0.00700 0.00920
O16 -0.00065 0.00004 0.00026
O17 0.00135 -0.00365 -0.00079
O18 0.00015 -0.00035 0.00001
O19 -0.00712 -0.00273 -0.00338
O20 -0.00002 0.00080 0.00138
O21 -0.00243 -0.00287 0.00180
O22 -0.00267 -0.00729 0.00145
O23 0.00804 0.00303 0.00042
O24 -0.00342 -0.00154 -0.00037
O25 0.00000 0.01345 0.01082
O26 -0.00796 -0.00295 -0.00084
O27 0.02186 0.00808 0.00734
O28 0.00367 -0.00090 -0.00262
O29 -0.00136 -0.00079 -0.00042
O30 0.00268 0.00016 -0.00395
O31 -0.00102 0.00011 -0.00006
O32 0.00802 -0.00113 -0.00064
O33 -0.00099 0.00117 -0.00120
O34 0.00138 -0.00198 -0.00150
O35 0.00309 -0.00013 0.00127
O36 0.00081 -0.01185 -0.01040
K1 -0.00186 -0.00048 -0.00017
V1 0.00084 0.00020 -0.00477
V2 -0.12306 -0.01379 0.01358
V3 0.00299 0.00513 0.00805
V4 0.00684 0.00499 -0.00106
V5 -0.00209 -0.00199 -0.00241
V6 0.00524 -0.00064 -0.00080
V7 0.00274 0.01371 0.00109
V8 -0.00099 0.00835 0.01254
V9 0.00307 -0.01191 -0.00731
V10 -0.00134 -0.00583 -0.00909
V11 -0.00267 -0.00115 0.00480
V12 0.00688 0.00346 0.00239
Ag1 0.00159 0.00131 -0.00219
Ag2 -0.00294 0.00329 -0.00357
Au1 0.00142 -0.00176 0.00041
Au2 -0.01580 -0.10317 -0.07812
Au3 -0.00101 0.00060 0.00048
Au4 -0.00049 0.00002 0.00109
Au5 0.00136 0.00084 0.00072
Au6 0.00140 -0.00134 0.00161
Au7 -0.00105 -0.00022 0.00056
Au8 -0.00076 -0.00303 0.00098
Au9 0.00140 0.00089 -0.00002

O8 moved by 0.00007 0.00541 0.01399
O1 0.00088 0.00128 0.00093
O2 -0.00147 -0.00040 0.00073
O3 -0.00528 0.00045 0.00083
O4 -0.01166 -0.01594 0.01064
O5 -0.00379 -0.00026 0.00052
O6 0.00032 -0.00009 0.00146
O7 0.00473 -0.00429 0.00303
O8 0.09938 -0.16824 -0.18297
O9 -0.00280 -0.00138 0.00276
O10 0.00022 -0.00447 -0.00538
O11 0.00529 0.00961 0.00185
O12 -0.00237 -0.00312 -0.00264
O13 0.00100 0.00323 0.00489
O14 -0.00054 -0.00010 0.00136
O15 -0.00274 0.00870 0.01060
O16 -0.00162 -0.00117 0.00177
O17 0.00250 -0.00020 -0.00181
O18 -0.00059 -0.00058 0.00100
O19 -0.00108 0.00459 -0.00469
O20 -0.00021 0.00093 0.00184
O21 0.00287 0.00374 -0.00492
O22 -0.00193 -0.00687 -0.00334
O23 0.00826 0.00394 0.00121
O24 -0.00161 0.00052 0.00188
O25 -0.00025 0.01577 0.01151
O26 -0.00809 -0.00198 -0.00196
O27 -0.02394 0.01134 0.00957
O28 0.00357 0.00164 -0.00420
O29 -0.00107 -0.00066 0.00157
O30 0.00346 0.00320 -0.02136
O31 0.00011 -0.00127 0.00165
O32 0.00790 -0.00068 -0.00050
O33 0.00157 0.00018 0.00325
O34 0.00202 -0.00598 -0.00215
O35 0.00344 -0.00004 0.00178
O36 0.00354 -0.01469 -0.01310
K1 -0.00156 -0.00118 -0.00091
V1 0.00450 0.00140 -0.01068
V2 -0.07352 0.05121 0.06438
V3 0.00143 0.00665 0.00443
V4 -0.01427 0.00197 -0.00066
V5 -0.00161 -0.00156 -0.00625
V6 0.00558 0.00036 -0.00303
V7 -0.00326 0.00100 0.01133
V8 -0.01271 0.00722 0.00981
V9 0.00682 -0.01920 -0.00470
V10 0.00055 -0.00826 -0.00950
V11 -0.00429 0.00395 -0.00224
V12 0.00626 0.00444 0.00000
Ag1 0.00118 0.00152 -0.00141
Ag2 -0.00267 0.00388 -0.00092
Au1 -0.00258 0.00019 0.00207
Au2 0.01016 0.11359 0.12177
Au3 -0.00081 -0.00228 -0.00204
Au4 0.00011 -0.00071 0.00061
Au5 0.00105 0.00001 0.00040
Au6 0.00000 0.00274 0.00071
Au7 -0.00089 -0.00102 -0.00048
Au8 -0.00086 -0.00324 0.00043
Au9 0.00136 0.00060 -0.00070

O8 moved by -0.00007 -0.00541 -0.01399
O1 0.00137 -0.00025 -0.00119
O2 0.00154 0.00189 0.00159
O3 -0.00532 -0.00015 -0.00077
O4 0.00851 0.01552 -0.01065
O5 -0.00402 0.00033 0.00041
O6 -0.00221 0.00372 -0.00417
O7 -0.00083 0.00297 -0.00324
O8 -0.09776 0.15775 0.17396
O9 -0.00104 0.00090 -0.00106
O10 -0.00025 -0.00614 -0.00830
O11 -0.00408 -0.01098 -0.00315
O12 -0.00217 -0.00432 -0.00407
O13 0.00305 0.00084 -0.00035
O14 -0.00208 -0.00068 -0.00092
O15 -0.00140 0.00551 0.00766
O16 0.00058 0.00167 -0.00166
O17 -0.00190 -0.00082 0.00036
O18 -0.00026 0.00014 -0.00104
O19 -0.00146 -0.00167 0.00105
O20 -0.00011 0.00097 0.00105
O21 -0.00248 -0.00256 0.00230
O22 0.00193 0.00303 -0.00347
O23 0.01140 0.00396 0.00179
O24 -0.00366 -0.00245 -0.00266
O25 0.00029 0.01135 0.01062
O26 -0.00595 -0.00297 -0.00013
O27 0.02514 -0.01189 -0.00964
O28 0.00263 -0.00294 -0.00130
O29 -0.00320 -0.00021 -0.00193
O30 0.00213 -0.00923 0.02495
O31 -0.00142 0.00038 -0.00083
O32 0.00788 -0.00120 -0.00132
O33 -0.00356 -0.00132 0.00155
O34 -0.00068 0.00084 -0.00398
O35 0.00223 -0.00044 0.00054
O36 0.00309 -0.01006 -0.00782
K1 -0.00206 -0.00016 0.00052
V1 -0.00660 -0.00631 0.00761
V2 0.07073 -0.04481 -0.06610
V3 0.00404 0.00390 0.01197
V4 0.01382 0.00344 0.00246
V5 -0.00170 -0.00140 0.00171
V6 0.00592 -0.00219 0.00296
V7 0.00120 0.00171 -0.00326
V8 -0.00665 0.00788 0.00332
V9 -0.00132 -0.00389 -0.01106
V10 -0.00095 -0.00399 -0.00732
V11 0.00159 0.00028 0.00691
V12 0.00733 0.00429 0.00587
Ag1 0.00058 0.00202 -0.00147
Ag2 -0.00206 0.00315 -0.00171
Au1 0.00237 -0.00197 0.00009
Au2 -0.01165 -0.10381 -0.11279
Au3 -0.00191 0.00228 0.00153
Au4 -0.00035 -0.00065 -0.00020
Au5 0.00112 0.00097 0.00054
Au6 0.00114 -0.00127 0.00013
Au7 -0.00109 0.00043 0.00157
Au8 -0.00066 -0.00262 0.00178
Au9 0.00124 0.00122 0.00078

O9 moved by 0.01500 0.00000 0.00001
O1 0.00127 0.00199 -0.00048
O2 0.00185 0.00151 0.00004
O3 -0.00290 -0.00069 0.00132
O4 -0.00171 -0.00027 -0.00036
O5 0.02094 0.00822 -0.01402
O6 0.00096 0.00108 -0.00087
O7 -0.02020 0.01264 -0.01841
O8 0.00214 -0.00064 -0.00070
O9 -0.16888 -0.11541 0.12353
O10 0.00115 0.01586 0.01408
O11 -0.00298 -0.00157 -0.00203
O12 -0.00520 -0.02209 -0.01808
O13 0.00579 0.00055 0.00309
O14 0.00232 -0.00475 0.00167
O15 -0.00196 0.00905 0.00995
O16 0.00189 0.00054 0.00005
O17 0.00138 -0.00082 -0.00153
O18 0.00080 -0.00075 0.00103
O19 -0.00211 0.00251 -0.00337
O20 0.00471 -0.00001 0.00651
O21 0.00290 0.00419 -0.00497
O22 -0.00046 -0.00188 -0.00331
O23 0.00970 0.00419 0.00147
O24 -0.00224 0.00045 0.00128
O25 -0.00001 0.01289 0.00995
O26 -0.00935 -0.00393 -0.00339
O27 -0.00001 -0.00095 -0.00140
O28 0.00162 -0.00067 -0.00235
O29 -0.00401 0.00010 -0.00009
O30 0.00131 -0.00164 -0.00008
O31 -0.02158 0.01579 -0.00629
O32 0.00749 0.00194 0.00009
O33 0.00121 0.00228 -0.00049
O34 0.00007 -0.00415 -0.00523
O35 0.02008 0.00940 -0.00810
O36 0.00355 -0.01301 -0.01156
K1 0.00155 0.00032 -0.00194
V1 -0.00312 -0.00399 -0.00031
V2 -0.00141 0.00426 0.00238
V3 0.08988 0.06069 -0.02486
V4 0.00692 -0.00976 0.00568
V5 -0.00816 0.00046 -0.00460
V6 -0.00262 0.00138 -0.00205
V7 -0.00328 -0.00110 0.00646
V8 -0.01090 0.00644 0.00997
V9 0.00602 -0.01098 -0.00536
V10 0.00140 -0.00937 -0.01062
V11 0.00449 -0.00251 0.01296
V12 0.07194 0.02798 -0.05458
Ag1 -0.00189 0.00249 0.00040
Ag2 -0.00160 0.00461 -0.00278
Au1 -0.00012 -0.00081 0.00171
Au2 -0.00072 0.00069 0.00094
Au3 -0.00124 0.00054 0.00118
Au4 -0.00031 -0.00042 0.00107
Au5 0.00166 -0.00007 -0.00049
Au6 0.00077 0.00111 0.00112
Au7 -0.00022 0.00034 0.00066
Au8 0.00053 -0.00178 -0.00170
Au9 0.00093 -0.00250 -0.00215

O9 moved by -0.01500 0.00000 -0.00001
O1 0.00098 -0.00093 0.00024
O2 -0.00180 -0.00003 0.00227
O3 -0.00770 0.00098 -0.00126
O4 -0.00151 -0.00016 0.00039
O5 -0.02803 -0.00777 0.01444
O6 -0.00285 0.00254 -0.00184
O7 0.02367 -0.01386 0.01791
O8 -0.00003 0.00022 0.00087
O9 0.16318 0.11179 -0.12198
O10 -0.00116 -0.02605 -0.02731
O11 0.00399 -0.00039 0.00039
O12 0.00069 0.01492 0.01150
O13 -0.00176 0.00357 0.00148
O14 -0.00488 0.00400 -0.00121
O15 -0.00216 0.00518 0.00831
O16 -0.00293 -0.00005 0.00008
O17 -0.00078 -0.00023 0.00008
O18 -0.00163 0.00032 -0.00108
O19 -0.00046 0.00043 -0.00030
O20 -0.00505 0.00192 -0.00359
O21 -0.00250 -0.00300 0.00236
O22 0.00047 -0.00193 -0.00348
O23 0.00992 0.00370 0.00152
O24 -0.00306 -0.00236 -0.00206
O25 0.00005 0.01427 0.01223
O26 -0.00472 -0.00104 0.00127
O27 0.00042 0.00096 0.00166
O28 0.00462 -0.00056 -0.00317
O29 -0.00024 -0.00097 -0.00026
O30 0.00419 -0.00417 0.00323
O31 0.02039 -0.01674 0.00696
O32 0.00830 -0.00381 -0.00192
O33 -0.00316 -0.00340 0.00532
O34 0.00130 -0.00104 -0.00090
O35 -0.01465 -0.01022 0.01097
O36 0.00308 -0.01175 -0.00938
K1 -0.00497 -0.00189 0.00148
V1 0.00106 -0.00092 -0.00280
V2 -0.00126 0.00164 -0.00472
V3 -0.08247 -0.04660 0.03958
V4 -0.00716 0.01494 -0.00388
V5 0.00477 -0.00346 0.00003
V6 0.01414 -0.00320 0.00195
V7 0.00125 0.00387 0.00158
V8 -0.00842 0.00866 0.00323
V9 -0.00045 -0.01226 -0.01038
V10 -0.00184 -0.00297 -0.00622
V11 -0.00721 0.00677 -0.00826
V12 -0.05872 -0.02005 0.06223
Ag1 0.00363 0.00109 -0.00324
Ag2 -0.00324 0.00241 0.00003
Au1 -0.00008 -0.00096 0.00047
Au2 -0.00057 -0.00051 -0.00002
Au3 -0.00144 -0.00063 -0.00181
Au4 0.00007 -0.00093 -0.00066
Au5 0.00052 0.00106 0.00143
Au6 0.00035 0.00037 -0.00029
Au7 -0.00175 -0.00093 0.00043
Au8 -0.00209 -0.00404 0.00398
Au9 0.00167 0.00423 0.00215

O9 moved by 0.00698 0.01328 -0.00001
O1 0.00136 0.00294 -0.00055
O2 0.00246 0.00158 -0.00032
O3 -0.00284 -0.00215 0.00067
O4 -0.00164 -0.00005 -0.00050
O5 0.03014 -0.01657 -0.01421
O6 0.00067 0.00160 -0.00180
O7 -0.02323 0.02773 -0.03091
O8 0.00276 -0.00089 -0.00119
O9 -0.18416 -0.24279 0.15091
O10 0.00645 0.02890 0.02133
O11 -0.00458 -0.00171 -0.00321
O12 -0.00830 -0.03518 -0.01613
O13 0.00561 0.00106 0.00364
O14 -0.00566 0.00114 0.00311
O15 -0.00192 0.01016 0.01044
O16 0.00029 -0.00217 0.00295
O17 0.00206 -0.00097 -0.00188
O18 -0.00037 0.00200 -0.00025
O19 -0.00270 0.00318 -0.00433
O20 0.00199 -0.00150 0.00495
O21 0.00433 0.00638 -0.00708
O22 -0.00011 -0.00143 -0.00292
O23 0.00960 0.00401 0.00130
O24 -0.00320 0.00357 0.00382
O25 -0.00005 0.01297 0.00985
O26 -0.01022 -0.00446 -0.00342
O27 -0.00014 -0.00149 -0.00198
O28 0.00230 0.00102 -0.00074
O29 -0.00564 0.00145 0.00086
O30 0.00119 -0.00165 -0.00041
O31 -0.01931 0.02328 -0.02426
O32 0.00751 0.00334 0.00027
O33 0.00237 0.00404 -0.00219
O34 -0.00019 -0.00483 -0.00623
O35 0.02596 0.00899 -0.00361
O36 0.00366 -0.01344 -0.01218
K1 0.00071 0.00373 -0.00336
V1 -0.00337 -0.00541 0.00029
V2 -0.00184 0.00489 0.00356
V3 0.11308 0.15731 -0.04961
V4 0.01148 -0.01976 0.00843
V5 -0.00290 0.00006 -0.00533
V6 -0.00104 0.00428 -0.00264
V7 -0.00439 -0.00264 0.00778
V8 -0.01121 0.00590 0.01195
V9 0.00689 -0.01073 -0.00650
V10 0.00152 -0.01321 -0.01056
V11 0.00940 -0.00660 0.01859
V12 0.04887 0.06049 -0.04584
Ag1 -0.00230 0.00306 0.00135
Ag2 -0.00303 0.00595 -0.00370
Au1 -0.00013 -0.00076 0.00198
Au2 -0.00076 0.00098 0.00161
Au3 -0.00099 0.00053 0.00064
Au4 -0.00041 -0.00033 0.00141
Au5 0.00147 0.00064 -0.00018
Au6 0.00086 0.00126 0.00137
Au7 -0.00058 -0.00116 -0.00089
Au8 0.00206 -0.00121 -0.00104
Au9 0.00019 -0.00532 -0.00309

O9 moved by -0.00698 -0.01328 0.00001
O1 0.00089 -0.00182 0.00033
O2 -0.00237 -0.00008 0.00261
O3 -0.00773 0.00244 -0.00057
O4 -0.00158 -0.00038 0.00053
O5 -0.03668 0.01572 0.01463
O6 -0.00258 0.00205 -0.00095
O7 0.02625 -0.02841 0.02979
O8 -0.00063 0.00046 0.00135
O9 0.17200 0.23018 -0.14633
O10 -0.00615 -0.03814 -0.03393
O11 0.00549 -0.00027 0.00153
O12 0.00385 0.02838 0.00952
O13 -0.00144 0.00298 0.00092
O14 0.00311 -0.00200 -0.00263
O15 -0.00219 0.00411 0.00784
O16 -0.00130 0.00264 -0.00280
O17 -0.00144 -0.00009 0.00042
O18 -0.00042 -0.00244 0.00023
O19 0.00012 -0.00023 0.00064
O20 -0.00244 0.00335 -0.00210
O21 -0.00386 -0.00511 0.00437
O22 0.00010 -0.00236 -0.00386
O23 0.01001 0.00387 0.00169
O24 -0.00213 -0.00541 -0.00453
O25 0.00009 0.01418 0.01231
O26 -0.00390 -0.00054 0.00127
O27 0.00054 0.00147 0.00223
O28 0.00393 -0.00221 -0.00477
O29 0.00138 -0.00232 -0.00122
O30 0.00430 -0.00415 0.00356
O31 0.01786 -0.02401 0.02504
O32 0.00828 -0.00514 -0.00208
O33 -0.00428 -0.00511 0.00697
O34 0.00155 -0.00037 0.00009
O35 -0.02035 -0.00950 0.00631
O36 0.00297 -0.01133 -0.00878
K1 -0.00415 -0.00515 0.00290
V1 0.00130 0.00045 -0.00338
V2 -0.00084 0.00104 -0.00586
V3 -0.09838 -0.13418 0.05993
V4 -0.01150 0.02459 -0.00652
V5 -0.00060 -0.00297 0.00072
V6 0.01257 -0.00610 0.00250
V7 0.00231 0.00534 0.00030
V8 -0.00812 0.00919 0.00132
V9 -0.00126 -0.01252 -0.00923
V10 -0.00197 0.00079 -0.00630
V11 -0.01209 0.01078 -0.01372
V12 -0.03677 -0.05320 0.05502
Ag1 0.00396 0.00053 -0.00413
Ag2 -0.00187 0.00111 0.00084
Au1 -0.00008 -0.00101 0.00021
Au2 -0.00053 -0.00080 -0.00068
Au3 -0.00165 -0.00062 -0.00130
Au4 0.00018 -0.00103 -0.00099
Au5 0.00070 0.00038 0.00112
Au6 0.00027 0.00022 -0.00053
Au7 -0.00136 0.00059 0.00198
Au8 -0.00370 -0.00476 0.00327
Au9 0.00238 0.00687 0.00297

O9 moved by 0.00007 0.00541 0.01399
O1 0.00117 -0.00062 -0.00021
O2 -0.00162 -0.00003 0.00255
O3 -0.00770 -0.00074 -0.00211
O4 -0.00257 -0.00109 0.00190
O5 -0.01558 -0.00789 0.00360
O6 -0.00094 0.00105 0.00000
O7 0.00341 -0.02001 0.00893
O8 -0.00035 0.00028 0.00138
O9 0.07372 0.02331 -0.21043
O10 0.00455 -0.00905 -0.02699
O11 0.00303 -0.00017 0.00064
O12 -0.00573 0.00845 0.02056
O13 0.00456 -0.00194 -0.00236
O14 -0.00528 0.00136 -0.00249
O15 -0.00205 0.00711 0.00985
O16 0.00043 0.00356 -0.00339
O17 -0.00099 0.00008 0.00058
O18 -0.00152 0.00069 -0.00139
O19 0.00029 -0.00024 0.00086
O20 0.00602 0.00202 0.00300
O21 -0.00220 -0.00265 0.00217
O22 -0.00102 -0.00251 -0.00356
O23 0.01037 0.00435 0.00225
O24 -0.00291 -0.00187 -0.00163
O25 -0.00020 0.01490 0.01325
O26 -0.00589 -0.00157 0.00095
O27 0.00044 0.00149 0.00269
O28 0.00340 0.00427 -0.00121
O29 -0.00014 -0.00149 -0.00033
O30 0.00415 -0.00441 0.00604
O31 0.01743 -0.02182 0.01320
O32 0.00834 -0.00303 -0.00220
O33 -0.00339 -0.00396 0.00600
O34 0.00125 -0.00110 -0.00044
O35 -0.02507 -0.01040 -0.01310
O36 0.00296 -0.01149 -0.00891
K1 -0.00171 -0.00152 0.00354
V1 0.00048 -0.00011 -0.00439
V2 -0.00117 0.00243 -0.00767
V3 0.01369 0.04901 0.03861
V4 -0.00610 0.01186 -0.00390
V5 0.00196 -0.00074 0.00609
V6 0.00554 -0.00234 0.00304
V7 0.00079 0.00294 -0.00001
V8 -0.00923 0.00867 0.00163
V9 0.00240 -0.01292 -0.01379
V10 -0.00265 -0.00804 -0.00630
V11 -0.00837 0.00835 -0.01062
V12 -0.05204 -0.02925 0.18432
Ag1 0.00224 0.00136 -0.00269
Ag2 -0.00792 0.00385 -0.00501
Au1 -0.00011 -0.00111 0.00019
Au2 -0.00057 -0.00049 -0.00081
Au3 -0.00106 -0.00094 -0.00386
Au4 0.00002 -0.00123 -0.00094
Au5 0.00091 -0.00063 -0.00030
Au6 0.00037 0.00032 -0.00072
Au7 -0.00119 -0.00048 0.00106
Au8 0.00243 0.00495 0.00157
Au9 0.00088 0.00120 0.00135

O9 moved by -0.00007 -0.00541 -0.01399
O1 0.00108 0.00165 -0.00005
O2 0.00162 0.00149 -0.00022
O3 -0.00294 0.00105 0.00215
O4 -0.00064 0.00068 -0.00187
O5 0.00759 0.00819 -0.00247
O6 -0.00097 0.00258 -0.00272
O7 0.00076 0.01866 -0.00887
O8 0.00243 -0.00069 -0.00119
O9 -0.07202 -0.01835 0.20346
O10 -0.00457 -0.00158 0.01326
O11 -0.00193 -0.00180 -0.00225
O12 0.00097 -0.01553 -0.02635
O13 -0.00057 0.00607 0.00691
O14 0.00278 -0.00217 0.00291
O15 -0.00208 0.00706 0.00840
O16 -0.00148 -0.00303 0.00348
O17 0.00157 -0.00113 -0.00202
O18 0.00069 -0.00116 0.00136
O19 -0.00285 0.00315 -0.00451
O20 -0.00635 -0.00009 -0.00014
O21 0.00254 0.00374 -0.00469
O22 0.00104 -0.00130 -0.00324
O23 0.00926 0.00354 0.00074
O24 -0.00238 -0.00008 0.00081
O25 0.00024 0.01225 0.00893
O26 -0.00814 -0.00339 -0.00303
O27 -0.00003 -0.00147 -0.00241
O28 0.00286 -0.00561 -0.00437
O29 -0.00406 0.00059 -0.00003
O30 0.00138 -0.00142 -0.00290
O31 -0.01833 0.02055 -0.01226
O32 0.00745 0.00109 0.00035
O33 0.00140 0.00279 -0.00112
O34 0.00012 -0.00407 -0.00565
O35 0.03007 0.00973 0.01489
O36 0.00366 -0.01326 -0.01201
K1 -0.00184 0.00005 -0.00393
V1 -0.00251 -0.00476 0.00129
V2 -0.00148 0.00343 0.00529
V3 -0.00877 -0.03948 -0.02287
V4 0.00571 -0.00634 0.00558
V5 -0.00535 -0.00227 -0.01064
V6 0.00607 0.00046 -0.00308
V7 -0.00277 -0.00009 0.00801
V8 -0.01007 0.00645 0.01152
V9 0.00309 -0.01031 -0.00192
V10 0.00221 -0.00415 -0.01054
V11 0.00552 -0.00399 0.01511
V12 0.06102 0.03369 -0.16964
Ag1 -0.00043 0.00217 -0.00022
Ag2 0.00311 0.00307 0.00229
Au1 -0.00009 -0.00066 0.00198
Au2 -0.00072 0.00064 0.00172
Au3 -0.00162 0.00082 0.00317
Au4 -0.00025 -0.00013 0.00133
Au5 0.00125 0.00162 0.00125
Au6 0.00074 0.00115 0.00154
Au7 -0.00078 -0.00010 0.00004
Au8 -0.00392 -0.01063 0.00071
Au9 0.00171 0.00061 -0.00123

O10 moved by 0.01500 0.00000 0.00001
O1 -0.00792 0.00318 0.00256
O2 0.00142 0.00119 0.00152
O3 -0.00550 -0.00052 -0.00101
O4 -0.00241 -0.00106 0.00103
O5 -0.02834 -0.01196 -0.01354
O6 -0.00083 0.00175 -0.00127
O7 0.00318 0.00082 0.00733
O8 0.00076 -0.00006 0.00029
O9 -0.00064 0.00635 0.00303
O10 -0.05440 -0.05537 -0.06140
O11 0.00144 -0.00084 -0.00053
O12 -0.00187 -0.00293 -0.00448
O13 0.00134 0.00230 0.00242
O14 0.00884 -0.00045 0.00055
O15 -0.00207 0.00642 0.00848
O16 0.00174 0.00119 -0.00193
O17 -0.00005 -0.00041 -0.00063
O18 0.00171 -0.00137 0.00035
O19 -0.00090 0.00108 -0.00128
O20 0.00200 -0.00183 0.00337
O21 -0.00079 -0.00049 -0.00019
O22 -0.00008 -0.00193 -0.00342
O23 0.01038 0.00421 0.00197
O24 -0.00265 -0.00143 -0.00007
O25 0.00001 0.01360 0.01122
O26 -0.00679 -0.00251 -0.00088
O27 0.00013 0.00005 0.00014
O28 0.00375 0.00018 -0.00329
O29 -0.00207 -0.00078 -0.00042
O30 0.00278 -0.00289 0.00181
O31 -0.00130 0.00029 -0.00031
O32 0.00977 0.00159 -0.00329
O33 -0.00062 -0.00030 0.00214
O34 0.00057 -0.00284 -0.00320
O35 0.00394 0.00026 0.00129
O36 0.00334 -0.01219 -0.01025
K1 -0.00183 -0.00077 -0.00012
V1 -0.00211 -0.00322 -0.00310
V2 -0.00068 0.00348 -0.00173
V3 0.06954 0.05982 0.06724
V4 -0.00114 0.00565 -0.00152
V5 -0.00845 -0.00181 -0.00196
V6 0.00301 0.00022 0.00108
V7 -0.00032 0.00206 0.00329
V8 -0.01058 0.00736 0.00615
V9 0.00238 -0.01189 -0.00775
V10 -0.00341 -0.00647 -0.00637
V11 -0.00156 0.00224 0.00319
V12 0.00509 0.00107 0.00613
Ag1 0.00094 0.00187 -0.00182
Ag2 -0.00263 0.00294 -0.00168
Au1 -0.00018 -0.00086 0.00113
Au2 -0.00068 -0.00007 0.00029
Au3 -0.00117 0.00020 0.00032
Au4 -0.00014 -0.00079 -0.00003
Au5 0.00099 0.00015 0.00033
Au6 0.00068 0.00076 0.00029
Au7 0.00083 0.00051 0.00137
Au8 -0.00076 -0.00350 0.00074
Au9 0.01429 -0.00126 -0.00354

O10 moved by -0.01500 0.00000 -0.00001
O1 0.01024 -0.00185 -0.00255
O2 -0.00134 0.00031 0.00080
O3 -0.00511 0.00081 0.00102
O4 -0.00085 0.00060 -0.00095
O5 0.02016 0.01201 0.01442
O6 -0.00109 0.00190 -0.00148
O7 0.00094 -0.00245 -0.00739
O8 0.00133 -0.00036 -0.00011
O9 -0.00297 -0.00668 -0.00168
O10 0.05358 0.04479 0.04759
O11 -0.00033 -0.00111 -0.00109
O12 -0.00268 -0.00453 -0.00226
O13 0.00271 0.00174 0.00207
O14 -0.01172 -0.00034 -0.00014
O15 -0.00206 0.00777 0.00977
O16 -0.00276 -0.00072 0.00203
O17 0.00064 -0.00063 -0.00080
O18 -0.00254 0.00095 -0.00045
O19 -0.00165 0.00183 -0.00236
O20 -0.00234 0.00372 -0.00049
O21 0.00113 0.00160 -0.00234
O22 0.00008 -0.00190 -0.00339
O23 0.00926 0.00369 0.00103
O24 -0.00265 -0.00054 -0.00079
O25 0.00003 0.01357 0.01098
O26 -0.00726 -0.00244 -0.00120
O27 0.00027 -0.00004 0.00013
O28 0.00251 -0.00142 -0.00226
O29 -0.00221 -0.00008 0.00008
O30 0.00274 -0.00294 0.00137
O31 -0.00006 -0.00114 0.00108
O32 0.00599 -0.00346 0.00145
O33 -0.00133 -0.00083 0.00271
O34 0.00080 -0.00235 -0.00292
O35 0.00177 -0.00074 0.00104
O36 0.00328 -0.01256 -0.01067
K1 -0.00180 -0.00060 -0.00025
V1 0.00006 -0.00178 -0.00007
V2 -0.00196 0.00244 -0.00067
V3 -0.06264 -0.04787 -0.04932
V4 0.00074 -0.00017 0.00324
V5 0.00515 -0.00109 -0.00248
V6 0.00851 -0.00201 -0.00109
V7 -0.00167 0.00077 0.00470
V8 -0.00876 0.00774 0.00700
V9 0.00313 -0.01137 -0.00801
V10 0.00299 -0.00582 -0.01039
V11 -0.00113 0.00200 0.00150
V12 0.00842 0.00760 -0.00011
Ag1 0.00087 0.00166 -0.00111
Ag2 -0.00215 0.00408 -0.00097
Au1 -0.00002 -0.00091 0.00104
Au2 -0.00061 0.00023 0.00061
Au3 -0.00151 -0.00024 -0.00089
Au4 -0.00010 -0.00058 0.00043
Au5 0.00117 0.00086 0.00056
Au6 0.00045 0.00071 0.00053
Au7 -0.00281 -0.00108 -0.00028
Au8 -0.00078 -0.00240 0.00150
Au9 -0.01207 0.00163 0.00225

O10 moved by 0.00698 0.01328 -0.00001
O1 -0.00553 0.00307 0.01099
O2 0.00348 0.00210 0.00194
O3 -0.00588 -0.00004 -0.00277
O4 -0.00361 -0.00243 0.00269
O5 -0.04432 0.00777 0.00467
O6 -0.00311 0.00429 -0.00443
O7 0.01988 -0.02848 0.01940
O8 0.00014 0.00021 0.00084
O9 0.01705 0.02632 -0.01096
O10 -0.06812 -0.35737 -0.32124
O11 0.00299 -0.00067 0.00009
O12 -0.00143 -0.00464 -0.00657
O13 0.00047 -0.00006 -0.00024
O14 0.00083 -0.00302 -0.00182
O15 -0.00214 0.00435 0.00736
O16 -0.00007 -0.00056 -0.00135
O17 -0.00063 -0.00015 -0.00023
O18 0.00158 -0.00179 0.00029
O19 0.00001 0.00010 0.00011
O20 -0.00242 0.00144 -0.00287
O21 -0.00237 -0.00257 0.00178
O22 -0.00029 -0.00225 -0.00389
O23 0.01142 0.00465 0.00305
O24 -0.00356 -0.00314 -0.00436
O25 0.00001 0.01416 0.01219
O26 -0.00478 -0.00089 0.00099
O27 0.00013 0.00077 0.00100
O28 0.00525 0.00191 -0.00447
O29 -0.00390 0.00061 0.00064
O30 0.00351 -0.00358 0.00316
O31 -0.00317 0.00306 -0.00261
O32 0.01458 0.00274 -0.00828
O33 -0.00117 -0.00068 0.00313
O34 0.00056 -0.00212 -0.00245
O35 0.00700 0.00222 0.00168
O36 0.00323 -0.01137 -0.00918
K1 -0.00177 -0.00307 0.00052
V1 -0.00056 -0.00949 -0.00605
V2 0.00004 0.00399 -0.00402
V3 0.07858 0.24682 0.22761
V4 -0.00462 0.01574 -0.00081
V5 -0.00279 0.00347 0.00168
V6 0.00758 -0.00083 0.00475
V7 0.00091 0.00335 0.00168
V8 -0.01138 0.00740 0.00414
V9 -0.00016 -0.01299 -0.00904
V10 -0.00777 -0.00444 -0.00426
V11 0.00067 -0.00048 0.00294
V12 -0.00212 -0.00383 0.01768
Ag1 0.00327 0.00086 -0.00399
Ag2 -0.00398 0.00165 -0.00212
Au1 -0.00023 -0.00091 0.00075
Au2 -0.00061 -0.00014 -0.00001
Au3 -0.00178 -0.00014 0.00086
Au4 -0.00035 -0.00106 -0.00044
Au5 0.00059 0.00129 0.00147
Au6 0.00087 0.00082 -0.00034
Au7 -0.00027 0.00089 0.00152
Au8 -0.00008 -0.00264 0.00035
Au9 0.01035 0.09977 0.07687

O10 moved by -0.00698 -0.01328 0.00001
O1 0.00768 -0.00157 -0.01056
O2 -0.00333 -0.00058 0.00039
O3 -0.00472 0.00036 0.00286
O4 0.00033 0.00194 -0.00259
O5 0.03770 -0.00770 -0.00359
O6 0.00111 -0.00055 0.00159
O7 -0.01642 0.02790 -0.01997
O8 0.00196 -0.00063 -0.00066
O9 -0.02113 -0.02722 0.01247
O10 0.07042 0.35197 0.31621
O11 -0.00198 -0.00130 -0.00173
O12 -0.00308 -0.00270 -0.00015
O13 0.00360 0.00419 0.00483
O14 -0.00333 0.00226 0.00228
O15 -0.00199 0.00988 0.01092
O16 -0.00097 0.00107 0.00147
O17 0.00123 -0.00089 -0.00121
O18 -0.00239 0.00134 -0.00032
O19 -0.00259 0.00284 -0.00380
O20 0.00200 0.00052 0.00574
O21 0.00278 0.00376 -0.00440
O22 0.00029 -0.00156 -0.00290
O23 0.00818 0.00322 -0.00007
O24 -0.00172 0.00126 0.00365
O25 0.00003 0.01299 0.00996
O26 -0.00931 -0.00409 -0.00311
O27 0.00028 -0.00078 -0.00076
O28 0.00098 -0.00318 -0.00105
O29 -0.00036 -0.00148 -0.00099
O30 0.00200 -0.00224 0.00000
O31 0.00186 -0.00396 0.00343
O32 0.00118 -0.00456 0.00640
O33 -0.00077 -0.00044 0.00169
O34 0.00081 -0.00307 -0.00368
O35 -0.00137 -0.00272 0.00064
O36 0.00340 -0.01341 -0.01177
K1 -0.00185 0.00176 -0.00091
V1 -0.00148 0.00446 0.00292
V2 -0.00268 0.00196 0.00166
V3 -0.07518 -0.24665 -0.22558
V4 0.00438 -0.01060 0.00253
V5 -0.00060 -0.00649 -0.00631
V6 0.00406 -0.00110 -0.00480
V7 -0.00293 -0.00058 0.00637
V8 -0.00793 0.00773 0.00909
V9 0.00573 -0.01023 -0.00669
V10 0.00741 -0.00785 -0.01264
V11 -0.00342 0.00476 0.00178
V12 0.01577 0.01246 -0.01202
Ag1 -0.00155 0.00270 0.00114
Ag2 -0.00076 0.00540 -0.00053
Au1 0.00003 -0.00086 0.00142
Au2 -0.00068 0.00031 0.00092
Au3 -0.00092 0.00008 -0.00139
Au4 0.00010 -0.00031 0.00084
Au5 0.00159 -0.00024 -0.00053
Au6 0.00026 0.00065 0.00117
Au7 -0.00165 -0.00146 -0.00042
Au8 -0.00146 -0.00324 0.00189
Au9 -0.00859 -0.09353 -0.07111

O10 moved by 0.00007 0.00541 0.01399
O1 -0.00188 0.01125 0.00299
O2 0.00425 0.00250 0.00244
O3 -0.00613 -0.00130 -0.00502
O4 -0.00474 -0.00348 0.00464
O5 -0.04926 0.02062 0.01363
O6 -0.00168 0.00302 -0.00303
O7 0.03098 -0.02823 0.03504
O8 -0.00067 0.00060 0.00156
O9 0.02453 0.02801 -0.03131
O10 -0.06596 -0.44406 -0.48285
O11 0.00526 0.00003 0.00076
O12 -0.00315 -0.00834 -0.00640
O13 0.00021 -0.00165 -0.00238
O14 -0.00511 -0.00346 -0.00395
O15 -0.00221 0.00464 0.00846
O16 0.00107 0.00174 -0.00366
O17 -0.00125 0.00009 0.00059
O18 -0.00135 0.00022 -0.00229
O19 0.00135 -0.00122 0.00214
O20 0.00534 -0.00498 0.00039
O21 -0.00420 -0.00503 0.00450
O22 -0.00011 -0.00231 -0.00349
O23 0.01323 0.00568 0.00470
O24 -0.00300 -0.00446 -0.00534
O25 -0.00008 0.01489 0.01372
O26 -0.00375 -0.00036 0.00211
O27 -0.00001 0.00142 0.00220
O28 0.00413 0.00037 -0.00329
O29 -0.00468 0.00089 0.00114
O30 0.00433 -0.00440 0.00479
O31 -0.00391 0.00363 -0.00356
O32 0.00848 -0.00444 -0.00322
O33 -0.00152 -0.00098 0.00365
O34 0.00054 -0.00229 -0.00193
O35 0.00635 0.00195 0.00078
O36 0.00294 -0.01031 -0.00790
K1 -0.00179 -0.00341 0.00158
V1 -0.00088 -0.00930 -0.00865
V2 0.00092 0.00418 -0.00704
V3 0.07043 0.29116 0.32558
V4 -0.01078 0.02304 -0.00514
V5 0.00130 0.00309 0.00755
V6 0.00141 -0.00031 0.00818
V7 0.00188 0.00504 -0.00135
V8 -0.01327 0.00661 0.00156
V9 -0.00084 -0.01286 -0.01196
V10 -0.00093 -0.00365 -0.00556
V11 0.00175 -0.00086 0.00240
V12 0.00005 0.00044 0.02283
Ag1 0.00446 0.00035 -0.00490
Ag2 -0.00453 0.00111 -0.00192
Au1 -0.00008 -0.00123 -0.00012
Au2 -0.00058 -0.00059 -0.00054
Au3 -0.00181 -0.00080 -0.00030
Au4 -0.00039 -0.00144 -0.00081
Au5 0.00131 -0.00044 0.00282
Au6 0.00091 0.00098 -0.00115
Au7 -0.00103 0.00099 0.00163
Au8 -0.00058 -0.00185 0.00275
Au9 0.00473 0.12946 0.13200

O10 moved by -0.00007 -0.00541 -0.01399
O1 0.00413 -0.00930 -0.00266
O2 -0.00408 -0.00097 -0.00010
O3 -0.00446 0.00164 0.00516
O4 0.00146 0.00299 -0.00453
O5 0.04341 -0.02122 -0.01308
O6 -0.00036 0.00076 0.00014
O7 -0.02798 0.02782 -0.03625
O8 0.00277 -0.00103 -0.00140
O9 -0.02926 -0.02929 0.03423
O10 0.07214 0.44603 0.48089
O11 -0.00433 -0.00200 -0.00242
O12 -0.00136 0.00109 -0.00022
O13 0.00388 0.00584 0.00704
O14 0.00277 0.00272 0.00444
O15 -0.00191 0.00966 0.00987
O16 -0.00213 -0.00120 0.00380
O17 0.00187 -0.00114 -0.00203
O18 0.00047 -0.00067 0.00228
O19 -0.00395 0.00419 -0.00586
O20 -0.00586 0.00701 0.00242
O21 0.00464 0.00628 -0.00717
O22 0.00011 -0.00149 -0.00328
O23 0.00634 0.00217 -0.00174
O24 -0.00223 0.00263 0.00478
O25 0.00012 0.01224 0.00842
O26 -0.01038 -0.00466 -0.00428
O27 0.00041 -0.00145 -0.00198
O28 0.00203 -0.00171 -0.00219
O29 0.00044 -0.00177 -0.00150
O30 0.00118 -0.00143 -0.00165
O31 0.00268 -0.00462 0.00445
O32 0.00714 0.00247 0.00154
O33 -0.00042 -0.00015 0.00116
O34 0.00083 -0.00290 -0.00421
O35 -0.00081 -0.00249 0.00152
O36 0.00370 -0.01448 -0.01307
K1 -0.00183 0.00216 -0.00200
V1 -0.00117 0.00429 0.00560
V2 -0.00355 0.00177 0.00471
V3 -0.07180 -0.30554 -0.33196
V4 0.01071 -0.01830 0.00681
V5 -0.00471 -0.00625 -0.01232
V6 0.01033 -0.00171 -0.00827
V7 -0.00393 -0.00232 0.00944
V8 -0.00600 0.00853 0.01173
V9 0.00647 -0.01031 -0.00375
V10 0.00074 -0.00865 -0.01151
V11 -0.00458 0.00520 0.00229
V12 0.01370 0.00823 -0.01745
Ag1 -0.00283 0.00325 0.00214
Ag2 -0.00018 0.00597 -0.00071
Au1 -0.00012 -0.00054 0.00230
Au2 -0.00071 0.00076 0.00147
Au3 -0.00089 0.00073 -0.00025
Au4 0.00014 0.00006 0.00121
Au5 0.00088 0.00146 -0.00185
Au6 0.00022 0.00049 0.00200
Au7 -0.00090 -0.00156 -0.00053
Au8 -0.00098 -0.00398 -0.00047
Au9 -0.00205 -0.11534 -0.12112

O11 moved by 0.01500 0.00000 0.00001
O1 0.00091 0.00119 0.00079
O2 0.00013 0.00068 0.00131
O3 -0.00500 0.00202 0.00207
O4 -0.00378 -0.00273 0.00275
O5 0.00013 -0.00208 -0.00059
O6 -0.00058 0.00138 -0.00061
O7 0.02424 -0.03883 0.02062
O8 -0.01264 0.00335 0.00383
O9 -0.00544 -0.00413 0.00507
O10 0.00088 -0.00293 -0.00257
O11 -0.41532 -0.07498 -0.07826
O12 -0.00238 -0.00304 -0.00254
O13 0.00522 0.00617 -0.00501
O14 -0.00622 -0.00156 -0.00115
O15 0.00970 0.00469 0.00639
O16 0.00127 0.00237 -0.00227
O17 0.00523 -0.00154 -0.00268
O18 0.00589 -0.00013 -0.00774
O19 -0.00518 0.00649 -0.00795
O20 0.00000 0.00097 0.00215
O21 0.02650 0.02966 -0.03892
O22 0.00142 0.00383 0.00000
O23 0.00923 0.00375 0.00155
O24 -0.01445 0.03390 0.03737
O25 0.00193 0.00699 0.01323
O26 -0.01212 -0.00425 -0.00347
O27 0.00004 0.00164 0.00150
O28 0.00728 -0.00566 -0.00358
O29 -0.00273 -0.00031 0.00032
O30 0.00251 -0.00239 0.00060
O31 0.00039 -0.00168 0.00209
O32 0.01626 -0.00265 -0.00281
O33 -0.00066 -0.00010 0.00229
O34 0.00101 -0.00142 -0.00105
O35 0.00225 -0.00020 0.00112
O36 0.00300 -0.01044 -0.00889
K1 0.00123 -0.00131 -0.00023
V1 0.00022 -0.00208 -0.00435
V2 0.00486 0.00193 -0.00314
V3 -0.00670 0.01536 -0.01034
V4 0.37733 0.07579 0.07939
V5 -0.00070 -0.00381 0.01282
V6 0.00464 -0.00353 -0.00159
V7 -0.01373 -0.02059 0.01454
V8 -0.00668 0.00303 0.00781
V9 0.00446 -0.00226 -0.00639
V10 -0.02180 0.00443 0.00170
V11 -0.00182 0.00111 -0.00027
V12 0.00819 0.00510 -0.00121
Ag1 0.00006 0.00010 -0.00110
Ag2 -0.00182 0.00191 -0.00006
Au1 0.00040 -0.00176 0.00034
Au2 0.01511 -0.01893 -0.02113
Au3 -0.00134 -0.00009 -0.00081
Au4 -0.00084 -0.00051 0.00041
Au5 0.00110 0.00041 -0.00010
Au6 0.00060 0.00060 -0.00063
Au7 -0.00033 -0.00010 -0.00021
Au8 -0.00231 -0.00354 0.00075
Au9 0.00095 0.00067 -0.00112

O11 moved by -0.01500 0.00000 -0.00001
O1 0.00134 -0.00013 -0.00100
O2 -0.00009 0.00080 0.00100
O3 -0.00559 -0.00167 -0.00196
O4 0.00048 0.00224 -0.00264
O5 -0.00788 0.00211 0.00149
O6 -0.00128 0.00221 -0.00205
O7 -0.02002 0.03664 -0.02044
O8 0.01485 -0.00372 -0.00361
O9 0.00154 0.00359 -0.00328
O10 -0.00089 -0.00763 -0.01102
O11 0.38932 0.06464 0.06792
O12 -0.00216 -0.00435 -0.00413
O13 -0.00110 -0.00212 0.00946
O14 0.00357 0.00077 0.00154
O15 -0.01416 0.00944 0.01179
O16 -0.00229 -0.00186 0.00238
O17 -0.00454 0.00047 0.00119
O18 -0.00671 -0.00033 0.00781
O19 0.00256 -0.00348 0.00418
O20 -0.00033 0.00093 0.00076
O21 -0.02573 -0.02792 0.03546
O22 -0.00140 -0.00753 -0.00674
O23 0.01039 0.00414 0.00145
O24 0.00848 -0.03455 -0.03673
O25 -0.00184 0.02010 0.00892
O26 -0.00200 -0.00076 0.00133
O27 0.00036 -0.00157 -0.00119
O28 -0.00099 0.00453 -0.00203
O29 -0.00154 -0.00056 -0.00064
O30 0.00295 -0.00336 0.00250
O31 -0.00169 0.00076 -0.00123
O32 -0.00036 0.00079 0.00100
O33 -0.00128 -0.00102 0.00256
O34 0.00036 -0.00374 -0.00502
O35 0.00343 -0.00027 0.00122
O36 0.00362 -0.01428 -0.01202
K1 -0.00479 -0.00005 -0.00015
V1 -0.00226 -0.00280 0.00117
V2 -0.00719 0.00381 0.00065
V3 0.01204 -0.00466 0.02645
V4 -0.34921 -0.06323 -0.07021
V5 -0.00270 0.00086 -0.01720
V6 0.00684 0.00166 0.00144
V7 0.01152 0.02302 -0.00632
V8 -0.01262 0.01199 0.00538
V9 0.00105 -0.02092 -0.00923
V10 0.02131 -0.01681 -0.01860
V11 -0.00092 0.00314 0.00487
V12 0.00541 0.00361 0.00698
Ag1 0.00170 0.00341 -0.00178
Ag2 -0.00292 0.00508 -0.00255
Au1 -0.00057 0.00001 0.00187
Au2 -0.01768 0.01959 0.02247
Au3 -0.00135 0.00003 0.00021
Au4 0.00059 -0.00084 0.00002
Au5 0.00109 0.00057 0.00102
Au6 0.00052 0.00087 0.00146
Au7 -0.00162 -0.00047 0.00126
Au8 0.00072 -0.00236 0.00142
Au9 0.00164 0.00113 0.00117

O11 moved by 0.00698 0.01328 -0.00001
O1 0.00089 0.00111 0.00073
O2 -0.00009 0.00060 0.00117
O3 -0.00502 0.00175 0.00174
O4 -0.00408 -0.00271 0.00283
O5 -0.00161 -0.00090 0.00014
O6 -0.00059 0.00139 -0.00070
O7 0.00733 -0.03354 0.01110
O8 -0.00934 0.00213 0.01109
O9 -0.00408 -0.00250 0.00377
O10 0.00052 -0.00394 -0.00398
O11 -0.25404 -0.17119 -0.13027
O12 -0.00235 -0.00311 -0.00269
O13 0.00670 0.00629 -0.00777
O14 -0.00470 -0.00116 -0.00137
O15 0.00394 0.00341 0.00606
O16 0.00108 0.00176 -0.00194
O17 0.00408 -0.00115 -0.00287
O18 0.00323 -0.00309 -0.00153
O19 -0.00424 0.00605 -0.00732
O20 -0.00008 0.00098 0.00196
O21 0.02558 0.02376 -0.02917
O22 0.00156 0.00304 -0.00054
O23 0.00954 0.00402 0.00140
O24 0.01108 0.02138 0.02500
O25 -0.00076 0.01218 0.00790
O26 -0.01165 -0.00082 -0.00395
O27 -0.00056 0.00244 0.00164
O28 0.00146 -0.00115 -0.00261
O29 -0.00239 -0.00044 0.00029
O30 -0.00026 0.00094 -0.00243
O31 0.00008 -0.00128 0.00175
O32 0.01414 -0.00181 -0.00164
O33 -0.00051 -0.00014 0.00239
O34 0.00098 -0.00179 -0.00142
O35 0.00264 0.00005 0.00124
O36 0.00331 -0.01045 -0.00919
K1 0.00042 -0.00268 -0.00199
V1 0.00042 -0.00177 -0.00416
V2 0.01205 -0.00105 -0.00143
V3 -0.00320 0.01083 -0.00376
V4 0.21001 0.08160 0.05996
V5 -0.00334 0.00182 0.01045
V6 0.00486 -0.00306 -0.00131
V7 -0.01222 -0.01799 0.01352
V8 -0.00802 0.00318 0.00783
V9 0.00976 -0.01455 -0.00302
V10 -0.00805 0.00238 -0.00445
V11 -0.00202 0.00164 0.00012
V12 0.00753 0.00447 -0.00001
Ag1 -0.00025 0.00005 -0.00162
Ag2 -0.00184 0.00188 -0.00060
Au1 0.00145 -0.00078 0.00160
Au2 0.00183 0.08363 0.05716
Au3 -0.00132 -0.00018 -0.00074
Au4 -0.00064 -0.00047 0.00053
Au5 0.00118 0.00048 -0.00003
Au6 0.00085 0.00149 0.00156
Au7 -0.00042 0.00000 -0.00004
Au8 -0.00195 -0.00379 0.00052
Au9 0.00110 0.00077 -0.00087

O11 moved by -0.00698 -0.01328 0.00001
O1 0.00136 -0.00005 -0.00096
O2 0.00014 0.00088 0.00114
O3 -0.00558 -0.00143 -0.00167
O4 0.00085 0.00229 -0.00279
O5 -0.00615 0.00094 0.00076
O6 -0.00129 0.00222 -0.00199
O7 -0.00343 0.03151 -0.01113
O8 0.01167 -0.00271 -0.01135
O9 0.00020 0.00198 -0.00201
O10 -0.00054 -0.00663 -0.00964
O11 0.24341 0.17336 0.13014
O12 -0.00220 -0.00429 -0.00401
O13 -0.00270 -0.00234 0.01245
O14 0.00208 0.00039 0.00177
O15 -0.00810 0.01080 0.01218
O16 -0.00210 -0.00124 0.00205
O17 -0.00340 0.00007 0.00138
O18 -0.00398 0.00268 0.00142
O19 0.00162 -0.00306 0.00357
O20 -0.00024 0.00092 0.00093
O21 -0.02472 -0.02225 0.02614
O22 -0.00155 -0.00680 -0.00621
O23 0.01008 0.00387 0.00159
O24 -0.01588 -0.02281 -0.02501
O25 0.00082 0.01491 0.01427
O26 -0.00246 -0.00415 0.00183
O27 0.00098 -0.00244 -0.00138
O28 0.00483 -0.00013 -0.00294
O29 -0.00187 -0.00042 -0.00063
O30 0.00578 -0.00678 0.00564
O31 -0.00139 0.00038 -0.00092
O32 0.00175 -0.00007 -0.00019
O33 -0.00143 -0.00097 0.00244
O34 0.00039 -0.00339 -0.00469
O35 0.00303 -0.00053 0.00110
O36 0.00331 -0.01429 -0.01172
K1 -0.00401 0.00135 0.00161
V1 -0.00249 -0.00313 0.00105
V2 -0.01470 0.00691 -0.00105
V3 0.00858 -0.00020 0.01995
V4 -0.19957 -0.07586 -0.05515
V5 -0.00004 -0.00494 -0.01493
V6 0.00663 0.00122 0.00122
V7 0.01007 0.02053 -0.00534
V8 -0.01126 0.01187 0.00538
V9 -0.00424 -0.00853 -0.01269
V10 0.00737 -0.01461 -0.01234
V11 -0.00072 0.00261 0.00454
V12 0.00607 0.00425 0.00583
Ag1 0.00202 0.00346 -0.00126
Ag2 -0.00290 0.00515 -0.00205
Au1 -0.00164 -0.00099 0.00057
Au2 -0.00310 -0.08761 -0.06086
Au3 -0.00137 0.00012 0.00017
Au4 0.00040 -0.00088 -0.00011
Au5 0.00100 0.00050 0.00097
Au6 0.00028 -0.00003 -0.00073
Au7 -0.00154 -0.00057 0.00112
Au8 0.00039 -0.00208 0.00168
Au9 0.00149 0.00104 0.00094

O11 moved by 0.00007 0.00541 0.01399
O1 0.00094 0.00123 0.00094
O2 0.00021 0.00073 0.00142
O3 -0.00517 0.00100 0.00114
O4 -0.00422 -0.00301 0.00323
O5 -0.00282 -0.00105 0.00028
O6 -0.00002 0.00074 0.00033
O7 0.00918 -0.01869 0.00593
O8 -0.00355 0.00846 0.00295
O9 -0.00328 -0.00233 0.00344
O10 0.00030 -0.00436 -0.00520
O11 -0.09460 -0.15488 -0.18249
O12 -0.00219 -0.00324 -0.00240
O13 0.00201 -0.00171 0.00017
O14 -0.00310 -0.00136 0.00408
O15 -0.00065 0.00381 0.00515
O16 -0.00163 -0.00122 0.00165
O17 0.00201 -0.00050 -0.00170
O18 -0.00707 0.00034 0.00314
O19 -0.00204 0.00360 -0.00395
O20 -0.00077 0.00113 0.00226
O21 0.00189 0.01029 -0.02280
O22 0.00088 0.00035 -0.00268
O23 0.00976 0.00403 0.00182
O24 0.02600 0.00826 0.00956
O25 0.00140 0.00834 0.01005
O26 -0.00977 -0.00215 -0.00292
O27 -0.00060 0.00196 0.00218
O28 0.00317 0.00250 -0.00547
O29 -0.00293 -0.00002 0.00069
O30 0.00075 -0.00049 -0.00131
O31 0.00030 -0.00150 0.00202
O32 0.01129 -0.00075 -0.00144
O33 -0.00100 -0.00074 0.00314
O34 0.00095 -0.00134 -0.00086
O35 0.00318 -0.00021 0.00155
O36 0.00350 -0.01121 -0.00964
K1 -0.00071 -0.00305 -0.00171
V1 -0.00012 -0.00148 -0.00505
V2 0.01220 0.00064 -0.00387
V3 -0.00157 0.00948 0.00003
V4 0.06128 0.04673 0.06714
V5 0.00350 0.00468 -0.00744
V6 0.00644 -0.00029 -0.00279
V7 -0.00643 -0.00747 0.00810
V8 -0.00944 0.00563 0.00608
V9 0.00483 -0.01176 -0.00051
V10 0.00265 -0.00587 -0.00205
V11 -0.00118 0.00161 -0.00094
V12 0.00664 0.00501 -0.00013
Ag1 0.00072 0.00142 -0.00074
Ag2 -0.00222 0.00402 0.00004
Au1 0.00168 -0.00008 0.00233
Au2 -0.00978 0.10905 0.11718
Au3 -0.00145 -0.00025 -0.00102
Au4 -0.00056 -0.00066 0.00016
Au5 0.00116 0.00039 -0.00024
Au6 0.00133 0.00032 0.00218
Au7 -0.00100 -0.00120 -0.00073
Au8 -0.00143 -0.00356 0.00057
Au9 0.00116 0.00068 -0.00086

O11 moved by -0.00007 -0.00541 -0.01399
O1 0.00132 -0.00019 -0.00119
O2 -0.00016 0.00075 0.00089
O3 -0.00543 -0.00070 -0.00108
O4 0.00103 0.00264 -0.00324
O5 -0.00498 0.00111 0.00064
O6 -0.00187 0.00288 -0.00304
O7 -0.00531 0.01744 -0.00618
O8 0.00582 -0.00953 -0.00315
O9 -0.00056 0.00187 -0.00175
O10 -0.00032 -0.00624 -0.00849
O11 0.09540 0.16303 0.19015
O12 -0.00235 -0.00418 -0.00430
O13 0.00206 0.00578 0.00432
O14 0.00049 0.00058 -0.00358
O15 -0.00344 0.01041 0.01312
O16 0.00060 0.00172 -0.00154
O17 -0.00139 -0.00056 0.00025
O18 0.00610 -0.00077 -0.00312
O19 -0.00056 -0.00066 0.00025
O20 0.00046 0.00077 0.00062
O21 -0.00150 -0.00897 0.01999
O22 -0.00089 -0.00416 -0.00409
O23 0.00986 0.00385 0.00117
O24 -0.03046 -0.00978 -0.01014
O25 -0.00137 0.01885 0.01213
O26 -0.00428 -0.00285 0.00083
O27 0.00103 -0.00199 -0.00197
O28 0.00309 -0.00376 -0.00008
O29 -0.00132 -0.00084 -0.00104
O30 0.00479 -0.00536 0.00453
O31 -0.00163 0.00062 -0.00121
O32 0.00452 -0.00114 -0.00039
O33 -0.00094 -0.00037 0.00167
O34 0.00040 -0.00385 -0.00528
O35 0.00249 -0.00028 0.00077
O36 0.00311 -0.01355 -0.01129
K1 -0.00291 0.00171 0.00133
V1 -0.00197 -0.00343 0.00199
V2 -0.01509 0.00521 0.00151
V3 0.00708 0.00104 0.01642
V4 -0.06163 -0.04180 -0.06598
V5 -0.00678 -0.00758 0.00293
V6 0.00505 -0.00153 0.00273
V7 0.00441 0.01021 -0.00005
V8 -0.00986 0.00946 0.00713
V9 0.00064 -0.01140 -0.01528
V10 -0.00315 -0.00639 -0.01470
V11 -0.00154 0.00264 0.00564
V12 0.00695 0.00371 0.00601
Ag1 0.00106 0.00211 -0.00216
Ag2 -0.00255 0.00300 -0.00269
Au1 -0.00190 -0.00170 -0.00017
Au2 0.00814 -0.11855 -0.12469
Au3 -0.00124 0.00020 0.00045
Au4 0.00032 -0.00069 0.00026
Au5 0.00103 0.00059 0.00117
Au6 -0.00021 0.00115 -0.00137
Au7 -0.00098 0.00061 0.00180
Au8 -0.00010 -0.00231 0.00164
Au9 0.00144 0.00113 0.00094

O12 moved by 0.01500 0.00000 0.00001
O1 0.00118 0.00097 0.00016
O2 0.00240 0.00312 -0.00128
O3 -0.00577 -0.00111 -0.00120
O4 -0.00136 0.00014 -0.00026
O5 -0.00376 0.00009 0.00022
O6 0.00082 0.00053 0.00088
O7 0.00147 -0.00016 -0.00053
O8 0.00160 -0.00035 0.00005
O9 -0.00498 -0.00569 -0.00055
O10 0.00040 -0.00461 -0.00811
O11 0.00043 -0.00100 -0.00071
O12 -0.05495 0.00085 0.00022
O13 0.00195 0.00233 0.00253
O14 0.00112 -0.00248 0.00277
O15 -0.00220 0.00725 0.00932
O16 0.00142 0.00252 -0.00165
O17 0.00057 -0.00071 -0.00092
O18 -0.00018 -0.00052 0.00015
O19 -0.00070 0.00097 -0.00106
O20 0.01283 -0.00070 0.00021
O21 0.00026 0.00061 -0.00131
O22 0.00009 -0.00182 -0.00318
O23 0.01077 0.00483 0.00226
O24 -0.00265 -0.00091 -0.00022
O25 -0.00004 0.01365 0.01139
O26 -0.00705 -0.00251 -0.00102
O27 -0.00872 -0.00112 -0.00106
O28 0.00284 -0.00090 -0.00251
O29 -0.00148 -0.00091 -0.00039
O30 0.00259 -0.00270 0.00152
O31 -0.00372 -0.00419 -0.00607
O32 0.00754 -0.00001 -0.00013
O33 -0.00099 -0.00056 0.00252
O34 0.00090 -0.00340 -0.00270
O35 -0.00137 0.02039 0.02052
O36 0.00308 -0.01183 -0.00994
K1 -0.00178 -0.00034 0.00006
V1 -0.00414 -0.00325 -0.00237
V2 -0.00228 0.00270 -0.00099
V3 0.00341 0.00513 0.01049
V4 0.00005 0.00227 0.00082
V5 -0.00477 -0.00232 -0.00250
V6 -0.00056 -0.00014 0.00115
V7 -0.00159 0.00159 0.00355
V8 -0.01074 0.00675 0.00526
V9 0.00307 -0.01180 -0.00832
V10 0.00064 -0.00606 -0.00889
V11 -0.00222 0.00427 0.00147
V12 0.05165 -0.01075 -0.01057
Ag1 0.00076 0.00175 -0.00141
Ag2 -0.00220 0.00352 -0.00150
Au1 -0.00001 -0.00095 0.00098
Au2 -0.00061 0.00009 0.00048
Au3 0.01396 0.00170 0.00183
Au4 -0.00008 -0.00011 0.00020
Au5 0.00404 0.00014 0.00024
Au6 0.00068 0.00062 -0.00014
Au7 -0.00086 -0.00015 0.00127
Au8 -0.00214 -0.00499 -0.00071
Au9 0.00138 0.00025 -0.00028

O12 moved by -0.01500 0.00000 -0.00001
O1 0.00108 0.00006 -0.00044
O2 -0.00235 -0.00166 0.00361
O3 -0.00481 0.00138 0.00122
O4 -0.00181 -0.00051 0.00022
O5 -0.00408 -0.00001 0.00072
O6 -0.00270 0.00307 -0.00360
O7 0.00245 -0.00117 0.00035
O8 0.00044 -0.00005 0.00015
O9 0.00092 0.00495 0.00246
O10 -0.00042 -0.00603 -0.00562
O11 0.00065 -0.00095 -0.00091
O12 0.05086 -0.00974 -0.00834
O13 0.00211 0.00173 0.00201
O14 -0.00372 0.00171 -0.00235
O15 -0.00193 0.00696 0.00896
O16 -0.00244 -0.00202 0.00174
O17 0.00002 -0.00034 -0.00051
O18 -0.00067 0.00009 -0.00021
O19 -0.00186 0.00195 -0.00260
O20 -0.01279 0.00252 0.00261
O21 0.00010 0.00052 -0.00125
O22 -0.00009 -0.00201 -0.00362
O23 0.00887 0.00307 0.00073
O24 -0.00264 -0.00102 -0.00058
O25 0.00008 0.01350 0.01079
O26 -0.00701 -0.00245 -0.00107
O27 0.00913 0.00148 0.00164
O28 0.00338 -0.00036 -0.00301
O29 -0.00280 0.00005 0.00004
O30 0.00297 -0.00317 0.00171
O31 0.00214 0.00345 0.00656
O32 0.00826 -0.00188 -0.00169
O33 -0.00094 -0.00053 0.00228
O34 0.00046 -0.00183 -0.00347
O35 0.00748 -0.02140 -0.01870
O36 0.00355 -0.01292 -0.01099
K1 -0.00183 -0.00100 -0.00045
V1 0.00204 -0.00165 -0.00064
V2 -0.00038 0.00306 -0.00148
V3 0.00216 0.00555 0.00590
V4 -0.00039 0.00308 0.00092
V5 0.00144 -0.00064 -0.00202
V6 0.01197 -0.00162 -0.00114
V7 -0.00041 0.00123 0.00446
V8 -0.00860 0.00833 0.00794
V9 0.00246 -0.01140 -0.00746
V10 -0.00102 -0.00623 -0.00797
V11 -0.00042 -0.00005 0.00336
V12 -0.03885 0.02263 0.01943
Ag1 0.00102 0.00179 -0.00149
Ag2 -0.00257 0.00351 -0.00117
Au1 -0.00018 -0.00083 0.00119
Au2 -0.00068 0.00007 0.00042
Au3 -0.01670 -0.00304 -0.00362
Au4 -0.00014 -0.00122 0.00017
Au5 -0.00184 0.00089 0.00075
Au6 0.00044 0.00086 0.00098
Au7 -0.00110 -0.00048 -0.00015
Au8 0.00048 -0.00089 0.00294
Au9 0.00122 0.00158 0.00037

O12 moved by 0.00698 0.01328 -0.00001
O1 0.00179 0.00065 -0.00154
O2 0.00237 0.00159 -0.00426
O3 -0.00364 -0.00266 -0.00269
O4 -0.00045 0.00137 -0.00144
O5 -0.00501 0.00011 0.00093
O6 0.00062 0.00050 -0.00152
O7 0.00324 -0.00271 0.00149
O8 -0.00041 0.00021 0.00046
O9 -0.01944 -0.02549 0.02024
O10 0.00090 -0.00627 -0.01135
O11 0.00106 -0.00071 -0.00044
O12 -0.02282 -0.36414 -0.29458
O13 0.00281 -0.00073 0.00083
O14 -0.00673 -0.00015 -0.00496
O15 -0.00223 0.00806 0.01054
O16 0.00016 -0.00025 -0.00042
O17 -0.00083 -0.00020 0.00044
O18 -0.00234 0.00196 -0.00157
O19 -0.00069 0.00102 -0.00079
O20 0.00747 -0.00234 -0.00100
O21 -0.00042 -0.00033 -0.00010
O22 0.00037 -0.00105 -0.00190
O23 0.01212 0.00587 0.00297
O24 -0.00221 -0.00036 -0.00020
O25 -0.00008 0.01423 0.01201
O26 -0.00674 -0.00235 -0.00051
O27 -0.00196 -0.00277 0.00588
O28 0.00206 -0.00104 -0.00108
O29 -0.00603 0.00183 0.00100
O30 0.00360 -0.00399 0.00316
O31 -0.02219 0.02518 -0.01595
O32 0.00607 0.00114 0.00054
O33 0.00131 0.00255 -0.00025
O34 0.00010 -0.00423 -0.00512
O35 0.03235 0.01723 0.01563
O36 0.00316 -0.01157 -0.00963
K1 -0.00047 -0.00163 -0.00047
V1 -0.00372 -0.00293 0.00120
V2 -0.00187 -0.00082 -0.00450
V3 0.00742 0.01527 0.00970
V4 -0.00160 0.00370 -0.00066
V5 0.00295 0.00088 0.00074
V6 -0.00146 0.00506 0.00469
V7 -0.00008 0.00109 0.00164
V8 -0.01228 0.00451 0.00622
V9 0.00290 -0.01120 -0.01030
V10 0.00418 -0.00815 -0.01010
V11 0.00882 -0.00433 0.01476
V12 0.01737 0.25927 0.20276
Ag1 0.00089 0.00185 -0.00192
Ag2 -0.00311 0.00412 -0.00344
Au1 -0.00027 -0.00081 0.00044
Au2 -0.00052 -0.00014 0.00011
Au3 0.00097 0.08862 0.07196
Au4 0.00028 0.00014 0.00122
Au5 0.00400 0.00068 0.00083
Au6 0.00124 0.00044 0.00077
Au7 -0.00183 0.00114 -0.00027
Au8 -0.00295 -0.00704 0.00052
Au9 0.00178 0.00010 -0.00071

O12 moved by -0.00698 -0.01328 0.00001
O1 0.00047 0.00042 0.00130
O2 -0.00225 -0.00009 0.00659
O3 -0.00696 0.00301 0.00279
O4 -0.00265 -0.00165 0.00134
O5 -0.00275 -0.00006 -0.00003
O6 -0.00249 0.00315 -0.00119
O7 0.00062 0.00148 -0.00174
O8 0.00243 -0.00062 -0.00027
O9 0.01608 0.02576 -0.01918
O10 -0.00090 -0.00426 -0.00227
O11 0.00000 -0.00125 -0.00119
O12 0.01670 0.36237 0.29550
O13 0.00123 0.00486 0.00375
O14 0.00416 -0.00066 0.00545
O15 -0.00190 0.00614 0.00770
O16 -0.00120 0.00073 0.00058
O17 0.00145 -0.00087 -0.00189
O18 0.00153 -0.00243 0.00154
O19 -0.00188 0.00191 -0.00288
O20 -0.00788 0.00422 0.00389
O21 0.00080 0.00150 -0.00250
O22 -0.00038 -0.00280 -0.00493
O23 0.00750 0.00201 0.00001
O24 -0.00309 -0.00158 -0.00060
O25 0.00012 0.01291 0.01015
O26 -0.00733 -0.00262 -0.00160
O27 0.00222 0.00322 -0.00492
O28 0.00418 -0.00023 -0.00447
O29 0.00185 -0.00273 -0.00138
O30 0.00197 -0.00188 0.00006
O31 0.02127 -0.02653 0.01705
O32 0.00977 -0.00308 -0.00239
O33 -0.00329 -0.00371 0.00512
O34 0.00125 -0.00088 -0.00098
O35 -0.02720 -0.01833 -0.01382
O36 0.00346 -0.01319 -0.01131
K1 -0.00319 0.00032 0.00009
V1 0.00149 -0.00212 -0.00423
V2 -0.00082 0.00658 0.00209
V3 -0.00207 -0.00495 0.00668
V4 0.00130 0.00159 0.00244
V5 -0.00635 -0.00385 -0.00540
V6 0.01299 -0.00696 -0.00485
V7 -0.00196 0.00174 0.00643
V8 -0.00700 0.01062 0.00697
V9 0.00263 -0.01200 -0.00543
V10 -0.00466 -0.00410 -0.00672
V11 -0.01171 0.00860 -0.01029
V12 -0.00156 -0.26049 -0.20933
Ag1 0.00089 0.00169 -0.00096
Ag2 -0.00162 0.00290 0.00083
Au1 0.00007 -0.00097 0.00174
Au2 -0.00076 0.00029 0.00079
Au3 -0.00422 -0.08441 -0.06738
Au4 -0.00050 -0.00143 -0.00081
Au5 -0.00185 0.00032 0.00013
Au6 -0.00011 0.00104 0.00009
Au7 -0.00015 -0.00173 0.00140
Au8 0.00139 0.00133 0.00173
Au9 0.00082 0.00172 0.00077

O12 moved by 0.00007 0.00541 0.01399
O1 0.00208 -0.00174 -0.00381
O2 -0.00762 -0.00650 0.00230
O3 -0.00271 -0.00298 -0.00346
O4 -0.00187 -0.00035 -0.00008
O5 -0.00659 0.00046 0.00161
O6 -0.00179 0.00296 -0.00540
O7 0.00469 -0.00466 0.00348
O8 -0.00129 0.00049 0.00079
O9 -0.02208 -0.01565 0.03453
O10 -0.00077 -0.00865 -0.01033
O11 0.00150 -0.00056 0.00015
O12 0.00315 -0.45844 -0.45618
O13 0.00281 -0.00062 0.00155
O14 -0.00208 -0.00423 -0.00155
O15 -0.00213 0.00881 0.01194
O16 0.00098 0.00007 -0.00193
O17 -0.00227 0.00059 0.00181
O18 -0.00163 0.00116 -0.00064
O19 -0.00077 0.00107 -0.00071
O20 0.00204 -0.00189 -0.00230
O21 -0.00141 -0.00150 0.00142
O22 0.00049 -0.00033 -0.00088
O23 0.01224 0.00583 0.00296
O24 -0.00216 -0.00007 0.00042
O25 0.00000 0.01459 0.01273
O26 -0.00641 -0.00221 0.00004
O27 0.00290 0.00450 -0.00155
O28 0.00145 -0.00142 0.00019
O29 -0.00566 0.00189 0.00038
O30 0.00437 -0.00479 0.00476
O31 -0.02879 0.02865 -0.03146
O32 0.00561 0.00062 0.00106
O33 0.00212 0.00343 -0.00140
O34 0.00069 -0.00579 -0.00579
O35 0.04522 0.00978 0.00700
O36 0.00325 -0.01204 -0.00965
K1 0.00004 -0.00223 -0.00070
V1 0.00490 0.00066 0.00482
V2 -0.00090 -0.00012 -0.00666
V3 0.01198 0.02028 0.00371
V4 -0.00236 0.00513 -0.00306
V5 -0.00046 0.00095 0.00024
V6 -0.00027 0.00447 0.00906
V7 0.00191 0.00055 -0.00022
V8 -0.01245 0.00451 0.00693
V9 0.00264 -0.01094 -0.01248
V10 0.00473 -0.00855 -0.01259
V11 0.00787 -0.00355 0.01933
V12 -0.00719 0.32333 0.32306
Ag1 0.00100 0.00183 -0.00268
Ag2 -0.00366 0.00398 -0.00480
Au1 -0.00041 -0.00065 -0.00015
Au2 -0.00052 -0.00054 -0.00017
Au3 -0.00712 0.11303 0.11914
Au4 -0.00034 -0.00195 0.00193
Au5 0.00354 0.00128 0.00136
Au6 0.00117 -0.00010 0.00036
Au7 -0.00128 0.00122 0.00115
Au8 -0.00287 -0.00515 0.00035
Au9 0.00252 0.00204 0.00008

O12 moved by -0.00007 -0.00541 -0.01399
O1 0.00016 0.00282 0.00362
O2 0.00780 0.00805 -0.00004
O3 -0.00795 0.00337 0.00361
O4 -0.00121 0.00007 -0.00005
O5 -0.00113 -0.00040 -0.00071
O6 -0.00012 0.00070 0.00272
O7 -0.00085 0.00347 -0.00376
O8 0.00329 -0.00089 -0.00060
O9 0.01894 0.01576 -0.03397
O10 0.00071 -0.00188 -0.00312
O11 -0.00045 -0.00140 -0.00177
O12 -0.00857 0.46695 0.46044
O13 0.00122 0.00480 0.00306
O14 -0.00035 0.00342 0.00213
O15 -0.00199 0.00536 0.00627
O16 -0.00203 0.00045 0.00209
O17 0.00292 -0.00167 -0.00329
O18 0.00087 -0.00168 0.00066
O19 -0.00180 0.00184 -0.00296
O20 -0.00263 0.00385 0.00523
O21 0.00181 0.00268 -0.00405
O22 -0.00050 -0.00354 -0.00597
O23 0.00737 0.00205 0.00003
O24 -0.00314 -0.00188 -0.00122
O25 0.00005 0.01253 0.00942
O26 -0.00765 -0.00276 -0.00215
O27 -0.00251 -0.00355 0.00241
O28 0.00480 0.00016 -0.00575
O29 0.00156 -0.00282 -0.00078
O30 0.00120 -0.00109 -0.00151
O31 0.02859 -0.03053 0.03368
O32 0.01025 -0.00257 -0.00295
O33 -0.00417 -0.00469 0.00634
O34 0.00067 0.00074 -0.00023
O35 -0.04123 -0.01043 -0.00475
O36 0.00337 -0.01272 -0.01130
K1 -0.00373 0.00095 0.00032
V1 -0.00718 -0.00576 -0.00790
V2 -0.00180 0.00591 0.00430
V3 -0.00677 -0.01028 0.01258
V4 0.00208 0.00014 0.00485
V5 -0.00306 -0.00399 -0.00498
V6 0.01197 -0.00651 -0.00934
V7 -0.00399 0.00230 0.00833
V8 -0.00677 0.01068 0.00623
V9 0.00287 -0.01224 -0.00324
V10 -0.00528 -0.00365 -0.00422
V11 -0.01092 0.00792 -0.01517
V12 0.02206 -0.34204 -0.33880
Ag1 0.00078 0.00171 -0.00020
Ag2 -0.00107 0.00305 0.00221
Au1 0.00021 -0.00112 0.00234
Au2 -0.00076 0.00069 0.00107
Au3 0.00457 -0.10174 -0.10976
Au4 0.00013 0.00064 -0.00155
Au5 -0.00141 -0.00028 -0.00040
Au6 -0.00004 0.00156 0.00049
Au7 -0.00067 -0.00180 0.00001
Au8 0.00136 -0.00058 0.00205
Au9 0.00010 -0.00017 -0.00001

O13 moved by 0.01500 0.00000 0.00001
O1 0.00103 0.00052 0.00002
O2 -0.00018 0.00068 0.00122
O3 -0.00555 0.00009 -0.00060
O4 -0.00111 0.00025 -0.00061
O5 0.01099 -0.00329 -0.00453
O6 -0.00193 0.00279 -0.00261
O7 0.00486 -0.00133 0.00279
O8 0.00201 -0.00088 -0.00077
O9 0.00188 0.00175 0.00287
O10 -0.00068 -0.00669 -0.00823
O11 0.00368 0.00268 -0.00227
O12 -0.00235 -0.00276 -0.00285
O13 -0.07593 0.02471 0.02721
O14 -0.01512 0.01724 0.01752
O15 -0.00180 0.00589 0.00906
O16 -0.00201 -0.00458 -0.00729
O17 0.00049 -0.00071 -0.00071
O18 -0.00170 -0.00405 -0.00381
O19 -0.00125 0.00152 -0.00166
O20 0.00080 0.00085 0.00105
O21 0.00119 0.00162 -0.00227
O22 -0.00507 -0.00132 -0.00364
O23 0.01002 0.00404 0.00153
O24 -0.00279 -0.00026 0.00061
O25 -0.00010 0.01398 0.01125
O26 -0.01078 -0.00519 -0.00233
O27 0.00028 -0.00041 -0.00022
O28 0.00181 -0.00095 -0.00178
O29 -0.00196 0.00034 0.00031
O30 0.00269 -0.00304 0.00218
O31 -0.00004 -0.00114 0.00093
O32 0.00953 -0.00179 -0.00163
O33 -0.00131 -0.00097 0.00270
O34 0.00055 -0.00274 -0.00339
O35 0.00453 -0.00104 0.00260
O36 0.00329 -0.01181 -0.00986
K1 -0.00208 -0.00091 -0.00018
V1 -0.00065 -0.00319 -0.00082
V2 -0.00286 0.00343 -0.00077
V3 -0.00560 0.00688 0.00866
V4 -0.00403 0.00152 -0.00012
V5 0.06252 -0.03137 -0.03192
V6 0.00536 -0.00380 0.00259
V7 -0.00202 0.00090 0.00430
V8 -0.00947 0.00723 0.00611
V9 0.00420 -0.01134 -0.00836
V10 -0.00241 -0.00314 -0.01014
V11 -0.00124 0.00272 0.00216
V12 0.00489 0.00420 0.00115
Ag1 0.01614 0.01176 0.00887
Ag2 0.01177 -0.00556 -0.00772
Au1 0.00006 -0.00150 0.00123
Au2 -0.00104 0.00141 -0.00112
Au3 -0.00134 0.00000 -0.00019
Au4 0.00000 -0.00063 0.00018
Au5 0.00094 0.00055 0.00071
Au6 0.00064 0.00063 0.00048
Au7 -0.00214 -0.00157 -0.00034
Au8 -0.00083 -0.00356 0.00207
Au9 0.00123 0.00132 0.00041

O13 moved by -0.01500 0.00000 -0.00001
O1 0.00121 0.00053 -0.00027
O2 0.00021 0.00080 0.00108
O3 -0.00505 0.00023 0.00069
O4 -0.00210 -0.00067 0.00063
O5 -0.01911 0.00340 0.00556
O6 0.00003 0.00084 -0.00012
O7 -0.00095 0.00012 -0.00302
O8 0.00012 0.00045 0.00092
O9 -0.00568 -0.00225 -0.00105
O10 0.00068 -0.00386 -0.00539
O11 -0.00263 -0.00461 0.00064
O12 -0.00219 -0.00463 -0.00383
O13 0.07929 -0.01680 -0.01893
O14 0.01264 -0.01778 -0.01682
O15 -0.00233 0.00836 0.00922
O16 0.00125 0.00539 0.00728
O17 0.00014 -0.00035 -0.00074
O18 0.00110 0.00346 0.00401
O19 -0.00134 0.00142 -0.00203
O20 -0.00108 0.00105 0.00183
O21 -0.00082 -0.00047 -0.00032
O22 0.00507 -0.00261 -0.00325
O23 0.00960 0.00385 0.00146
O24 -0.00251 -0.00167 -0.00138
O25 0.00013 0.01319 0.01094
O26 -0.00321 0.00028 0.00024
O27 0.00013 0.00041 0.00046
O28 0.00442 -0.00027 -0.00377
O29 -0.00228 -0.00119 -0.00065
O30 0.00283 -0.00280 0.00100
O31 -0.00127 0.00023 -0.00010
O32 0.00629 -0.00011 -0.00020
O33 -0.00063 -0.00015 0.00212
O34 0.00081 -0.00246 -0.00275
O35 0.00114 0.00055 -0.00026
O36 0.00333 -0.01295 -0.01109
K1 -0.00155 -0.00042 -0.00021
V1 -0.00140 -0.00172 -0.00225
V2 0.00016 0.00248 -0.00158
V3 0.01110 0.00360 0.00767
V4 0.00373 0.00376 0.00187
V5 -0.06542 0.02559 0.02450
V6 0.00605 0.00186 -0.00261
V7 -0.00001 0.00191 0.00376
V8 -0.00984 0.00787 0.00710
V9 0.00134 -0.01191 -0.00741
V10 0.00188 -0.00913 -0.00675
V11 -0.00151 0.00156 0.00253
V12 0.00872 0.00453 0.00464
Ag1 -0.01500 -0.00887 -0.01248
Ag2 -0.01589 0.01189 0.00453
Au1 -0.00025 -0.00027 0.00094
Au2 -0.00027 -0.00124 0.00203
Au3 -0.00135 -0.00006 -0.00039
Au4 -0.00024 -0.00072 0.00023
Au5 0.00125 0.00042 0.00023
Au6 0.00049 0.00084 0.00036
Au7 0.00012 0.00090 0.00137
Au8 -0.00071 -0.00230 0.00014
Au9 0.00136 0.00049 -0.00033

O13 moved by 0.00698 0.01328 -0.00001
O1 0.00138 0.00070 -0.00008
O2 0.00072 0.00108 0.00161
O3 -0.00460 -0.00284 -0.00486
O4 -0.00219 -0.00090 0.00105
O5 0.00940 -0.00474 -0.00554
O6 0.00097 -0.00006 0.00128
O7 0.00383 -0.00371 0.00134
O8 0.00006 -0.00020 0.00071
O9 -0.00150 0.00044 -0.00195
O10 -0.00008 -0.00823 -0.01019
O11 0.00568 0.00314 -0.00602
O12 -0.00204 -0.00621 -0.00457
O13 -0.01363 -0.24547 -0.21037
O14 0.02458 0.01405 0.01656
O15 -0.00266 0.00468 0.00618
O16 -0.02112 -0.03268 0.01710
O17 -0.00262 0.00036 0.00017
O18 -0.01879 0.02361 -0.01352
O19 0.00102 -0.00054 0.00159
O20 -0.00203 0.00128 0.00170
O21 0.00277 0.00378 -0.00416
O22 -0.00219 0.00861 0.00595
O23 0.01080 0.00448 0.00212
O24 -0.00224 -0.00072 -0.00218
O25 -0.00016 0.01366 0.01128
O26 -0.01068 -0.00609 -0.00254
O27 0.00020 0.00080 0.00137
O28 0.00414 0.00156 -0.00443
O29 -0.00367 0.00124 0.00138
O30 0.00271 -0.00279 0.00195
O31 -0.00242 0.00140 -0.00106
O32 0.00470 0.00059 -0.00005
O33 -0.00228 -0.00176 0.00426
O34 0.00053 -0.00179 -0.00191
O35 -0.00030 -0.00041 -0.00162
O36 0.00336 -0.01158 -0.00938
K1 -0.00222 -0.00230 0.00058
V1 -0.00275 -0.00121 -0.00343
V2 -0.00016 0.00281 -0.00309
V3 -0.00284 0.01157 0.01233
V4 -0.00562 0.00277 0.00404
V5 0.00143 0.23080 0.19082
V6 0.00992 0.01017 -0.00161
V7 -0.00142 -0.00485 -0.00147
V8 -0.01090 0.00847 0.00315
V9 0.00323 -0.01263 -0.00672
V10 0.01007 -0.01146 0.00313
V11 0.00284 0.00065 0.00086
V12 0.00985 0.00594 0.00688
Ag1 0.01154 0.00924 0.00367
Ag2 -0.00207 0.00019 -0.00358
Au1 0.00025 -0.00126 0.00188
Au2 -0.00016 0.00083 0.00033
Au3 -0.00134 0.00004 -0.00063
Au4 0.00008 -0.00092 -0.00036
Au5 0.00111 0.00035 0.00037
Au6 0.00056 0.00077 -0.00002
Au7 -0.00386 -0.00298 -0.00111
Au8 -0.00057 -0.00259 0.00065
Au9 0.00137 0.00087 0.00018

O13 moved by -0.00698 -0.01328 0.00001
O1 0.00087 0.00035 -0.00016
O2 -0.00066 0.00041 0.00070
O3 -0.00602 0.00311 0.00493
O4 -0.00104 0.00045 -0.00100
O5 -0.01720 0.00483 0.00646
O6 -0.00281 0.00363 -0.00392
O7 0.00004 0.00242 -0.00157
O8 0.00204 -0.00022 -0.00053
O9 -0.00234 -0.00090 0.00361
O10 0.00006 -0.00240 -0.00351
O11 -0.00462 -0.00504 0.00432
O12 -0.00250 -0.00121 -0.00213
O13 0.02163 0.24332 0.20486
O14 -0.02685 -0.01445 -0.01569
O15 -0.00144 0.00946 0.01206
O16 0.01973 0.03252 -0.01674
O17 0.00324 -0.00141 -0.00161
O18 0.01777 -0.02383 0.01335
O19 -0.00359 0.00347 -0.00526
O20 0.00165 0.00064 0.00121
O21 -0.00243 -0.00265 0.00160
O22 0.00221 -0.01247 -0.01280
O23 0.00883 0.00342 0.00088
O24 -0.00306 -0.00124 0.00136
O25 0.00020 0.01351 0.01092
O26 -0.00329 0.00124 0.00046
O27 0.00021 -0.00078 -0.00110
O28 0.00214 -0.00277 -0.00115
O29 -0.00060 -0.00209 -0.00172
O30 0.00282 -0.00304 0.00123
O31 0.00109 -0.00229 0.00187
O32 0.01105 -0.00247 -0.00177
O33 0.00033 0.00063 0.00058
O34 0.00083 -0.00340 -0.00420
O35 0.00599 -0.00005 0.00396
O36 0.00326 -0.01316 -0.01155
K1 -0.00140 0.00096 -0.00095
V1 0.00066 -0.00365 0.00030
V2 -0.00251 0.00309 0.00070
V3 0.00829 -0.00098 0.00415
V4 0.00537 0.00263 -0.00228
V5 -0.00752 -0.22696 -0.18512
V6 0.00162 -0.01193 0.00149
V7 -0.00060 0.00766 0.00950
V8 -0.00842 0.00662 0.01002
V9 0.00224 -0.01064 -0.00903
V10 -0.01043 -0.00078 -0.01980
V11 -0.00555 0.00363 0.00381
V12 0.00375 0.00275 -0.00096
Ag1 -0.01071 -0.00637 -0.00732
Ag2 -0.00284 0.00690 0.00096
Au1 -0.00044 -0.00052 0.00029
Au2 -0.00112 -0.00069 0.00053
Au3 -0.00135 -0.00009 0.00005
Au4 -0.00032 -0.00044 0.00077
Au5 0.00108 0.00063 0.00055
Au6 0.00056 0.00070 0.00085
Au7 0.00186 0.00226 0.00216
Au8 -0.00098 -0.00326 0.00154
Au9 0.00122 0.00094 -0.00011

O13 moved by 0.00007 0.00541 0.01399
O1 0.00149 0.00106 0.00059
O2 0.00163 0.00146 0.00242
O3 -0.00464 -0.00357 -0.00547
O4 -0.00391 -0.00247 0.00357
O5 0.00555 -0.00375 -0.00605
O6 0.00360 -0.00286 0.00534
O7 0.00037 -0.00099 -0.00252
O8 -0.00244 0.00112 0.00266
O9 -0.00169 0.00070 -0.00572
O10 0.00026 -0.00903 -0.01163
O11 -0.00476 -0.00711 -0.00189
O12 -0.00192 -0.00659 -0.00406
O13 0.03238 -0.34517 -0.37886
O14 0.04688 0.01127 0.01319
O15 -0.00182 0.00166 0.00420
O16 -0.02998 -0.02549 0.04066
O17 -0.00405 0.00083 0.00073
O18 -0.02936 0.03431 -0.03262
O19 0.00251 -0.00181 0.00382
O20 -0.00473 0.00181 0.00242
O21 0.00116 0.00220 -0.00250
O22 -0.00065 0.01215 0.00869
O23 0.01164 0.00499 0.00290
O24 -0.00172 -0.00288 -0.00575
O25 -0.00005 0.01274 0.01125
O26 -0.01132 -0.00698 -0.00321
O27 0.00009 0.00207 0.00298
O28 0.00572 0.00248 -0.00617
O29 -0.00493 0.00118 0.00273
O30 0.00249 -0.00230 0.00168
O31 -0.00210 0.00097 -0.00050
O32 0.00405 0.00088 -0.00030
O33 -0.00322 -0.00275 0.00589
O34 0.00060 -0.00071 0.00000
O35 0.00303 -0.00249 0.00020
O36 0.00337 -0.01061 -0.00806
K1 -0.00218 -0.00220 0.00150
V1 -0.00419 0.00074 -0.00744
V2 0.00353 0.00151 -0.00585
V3 0.00011 0.01066 0.01765
V4 0.00383 0.00522 0.00858
V5 -0.03936 0.31913 0.34909
V6 0.01554 0.01976 -0.00794
V7 -0.00021 -0.00503 -0.00471
V8 -0.01184 0.00868 -0.00003
V9 0.00277 -0.01277 -0.00530
V10 0.01124 -0.01152 0.01030
V11 0.00469 0.00007 -0.00213
V12 0.00602 0.00627 0.00794
Ag1 0.00831 0.00608 0.00100
Ag2 -0.00833 0.00356 -0.00226
Au1 -0.00009 -0.00184 0.00173
Au2 -0.00051 -0.00150 0.00273
Au3 -0.00145 -0.00006 -0.00150
Au4 0.00003 -0.00124 -0.00090
Au5 0.00119 -0.00003 -0.00027
Au6 0.00052 0.00101 -0.00084
Au7 -0.00430 -0.00171 -0.00335
Au8 -0.00035 -0.00182 0.00143
Au9 0.00151 0.00068 0.00002

O13 moved by -0.00007 -0.00541 -0.01399
O1 0.00077 -0.00002 -0.00084
O2 -0.00157 0.00003 -0.00010
O3 -0.00593 0.00377 0.00532
O4 0.00068 0.00202 -0.00352
O5 -0.01305 0.00374 0.00690
O6 -0.00543 0.00642 -0.00796
O7 0.00355 -0.00031 0.00232
O8 0.00455 -0.00154 -0.00250
O9 -0.00215 -0.00116 0.00735
O10 -0.00027 -0.00166 -0.00214
O11 0.00571 0.00511 0.00038
O12 -0.00262 -0.00088 -0.00266
O13 -0.02531 0.32299 0.36018
O14 -0.04809 -0.01186 -0.01248
O15 -0.00230 0.01248 0.01399
O16 0.02821 0.02529 -0.03957
O17 0.00467 -0.00188 -0.00216
O18 0.02783 -0.03408 0.03159
O19 -0.00506 0.00472 -0.00747
O20 0.00431 0.00011 0.00049
O21 -0.00083 -0.00109 -0.00004
O22 0.00060 -0.01607 -0.01557
O23 0.00799 0.00291 0.00010
O24 -0.00357 0.00092 0.00490
O25 0.00008 0.01445 0.01097
O26 -0.00259 0.00215 0.00120
O27 0.00032 -0.00206 -0.00271
O28 0.00057 -0.00358 0.00055
O29 0.00063 -0.00201 -0.00302
O30 0.00305 -0.00356 0.00154
O31 0.00073 -0.00181 0.00127
O32 0.01164 -0.00274 -0.00148
O33 0.00126 0.00161 -0.00104
O34 0.00076 -0.00447 -0.00610
O35 0.00255 0.00205 0.00206
O36 0.00324 -0.01415 -0.01288
K1 -0.00145 0.00083 -0.00186
V1 0.00208 -0.00559 0.00431
V2 -0.00620 0.00441 0.00342
V3 0.00519 0.00008 -0.00106
V4 -0.00402 0.00022 -0.00678
V5 0.03281 -0.29493 -0.32969
V6 -0.00386 -0.02113 0.00789
V7 -0.00182 0.00784 0.01270
V8 -0.00749 0.00643 0.01318
V9 0.00266 -0.01052 -0.01048
V10 -0.01150 -0.00081 -0.02680
V11 -0.00733 0.00416 0.00681
V12 0.00770 0.00247 -0.00191
Ag1 -0.00745 -0.00327 -0.00459
Ag2 0.00434 0.00286 -0.00071
Au1 -0.00010 0.00006 0.00045
Au2 -0.00081 0.00161 -0.00183
Au3 -0.00124 0.00001 0.00090
Au4 -0.00026 -0.00012 0.00131
Au5 0.00100 0.00100 0.00119
Au6 0.00062 0.00044 0.00167
Au7 0.00233 0.00099 0.00425
Au8 -0.00118 -0.00405 0.00075
Au9 0.00108 0.00114 0.00005

O14 moved by 0.01500 0.00000 0.00001
O1 0.00110 0.00263 0.00159
O2 -0.00051 0.00064 0.00145
O3 -0.00497 0.00406 0.00150
O4 -0.00147 -0.00002 0.00015
O5 0.00421 -0.00356 -0.00252
O6 -0.00453 0.00639 -0.00712
O7 0.00620 -0.00108 -0.00624
O8 0.00007 -0.00004 0.00083
O9 0.00166 -0.00713 -0.00080
O10 0.01041 -0.00833 -0.00991
O11 -0.00435 -0.00223 -0.00219
O12 0.00013 -0.01111 -0.00140
O13 -0.01147 0.03776 0.03852
O14 -0.39280 -0.07326 -0.08965
O15 -0.00166 0.00798 0.01167
O16 0.02440 0.02686 -0.03429
O17 -0.00047 -0.00031 0.00013
O18 0.01842 -0.03031 0.01778
O19 -0.00035 0.00059 -0.00026
O20 0.00482 0.00056 -0.00014
O21 0.00245 0.00323 -0.00397
O22 0.00009 0.00177 0.00009
O23 0.01017 0.00398 0.00182
O24 0.00009 0.00166 -0.00887
O25 -0.00027 0.01424 0.01197
O26 -0.00764 -0.00281 -0.00136
O27 0.00057 0.00163 0.00268
O28 0.00090 -0.00412 -0.00008
O29 -0.01473 0.00270 0.00343
O30 0.00371 -0.00425 0.00331
O31 -0.00088 0.00010 -0.00055
O32 0.01144 -0.00177 -0.00186
O33 -0.00348 -0.00332 0.00549
O34 0.00065 -0.00073 -0.00148
O35 -0.00226 -0.00180 -0.00012
O36 0.00301 -0.01143 -0.00899
K1 -0.00118 -0.00146 0.00103
V1 0.00148 -0.00708 -0.00099
V2 -0.00133 0.00175 -0.00438
V3 -0.01538 0.01787 0.01903
V4 0.00033 0.00145 0.01506
V5 0.35914 0.06856 0.09356
V6 -0.00338 -0.02046 0.01044
V7 -0.00211 -0.00236 0.00124
V8 -0.00849 0.00824 0.00290
V9 0.00409 -0.01082 -0.01089
V10 -0.00968 0.00146 -0.02223
V11 0.00485 0.00024 0.00009
V12 0.00939 0.01471 0.00360
Ag1 -0.00155 0.00045 -0.00294
Ag2 0.00103 0.00216 -0.00214
Au1 -0.00045 -0.00083 0.00032
Au2 -0.00007 0.00013 0.00037
Au3 -0.00151 -0.00035 -0.00144
Au4 0.00009 -0.00087 -0.00049
Au5 0.00028 0.00080 0.00035
Au6 0.00057 0.00055 -0.00013
Au7 0.00991 -0.02047 -0.02392
Au8 -0.00071 -0.00301 0.00181
Au9 0.00201 0.00015 -0.00081

O14 moved by -0.01500 0.00000 -0.00001
O1 0.00115 -0.00162 -0.00186
O2 0.00056 0.00083 0.00085
O3 -0.00564 -0.00385 -0.00147
O4 -0.00176 -0.00041 -0.00014
O5 -0.01209 0.00362 0.00345
O6 0.00271 -0.00286 0.00453
O7 -0.00232 -0.00017 0.00594
O8 0.00207 -0.00039 -0.00069
O9 -0.00554 0.00656 0.00258
O10 -0.01014 -0.00222 -0.00371
O11 0.00545 0.00029 0.00063
O12 -0.00471 0.00375 -0.00526
O13 0.01632 -0.03502 -0.03531
O14 0.41712 0.08135 0.10090
O15 -0.00247 0.00621 0.00653
O16 -0.02588 -0.02700 0.03531
O17 0.00110 -0.00074 -0.00159
O18 -0.01953 0.03063 -0.01821
O19 -0.00225 0.00236 -0.00345
O20 -0.00523 0.00135 0.00307
O21 -0.00211 -0.00211 0.00141
O22 -0.00012 -0.00567 -0.00698
O23 0.00945 0.00391 0.00117
O24 -0.00545 -0.00356 0.00817
O25 0.00031 0.01290 0.01018
O26 -0.00641 -0.00215 -0.00075
O27 -0.00017 -0.00166 -0.00248
O28 0.00539 0.00294 -0.00553
O29 0.01037 -0.00359 -0.00385
O30 0.00178 -0.00154 -0.00020
O31 -0.00039 -0.00106 0.00142
O32 0.00429 -0.00009 0.00006
O33 0.00161 0.00226 -0.00076
O34 0.00072 -0.00454 -0.00471
O35 0.00800 0.00136 0.00247
O36 0.00362 -0.01335 -0.01198
K1 -0.00245 0.00019 -0.00145
V1 -0.00357 0.00226 -0.00210
V2 -0.00134 0.00416 0.00212
V3 0.02090 -0.00723 -0.00255
V4 -0.00055 0.00385 -0.01347
V5 -0.39087 -0.07902 -0.10789
V6 0.01502 0.01900 -0.01071
V7 0.00011 0.00523 0.00688
V8 -0.01087 0.00683 0.01039
V9 0.00143 -0.01244 -0.00477
V10 0.00939 -0.01387 0.00565
V11 -0.00792 0.00420 0.00474
V12 0.00421 -0.00610 0.00219
Ag1 0.00341 0.00315 0.00014
Ag2 -0.00590 0.00496 -0.00044
Au1 0.00026 -0.00094 0.00188
Au2 -0.00124 0.00002 0.00055
Au3 -0.00118 0.00030 0.00086
Au4 -0.00033 -0.00048 0.00092
Au5 0.00191 0.00017 0.00058
Au6 0.00056 0.00093 0.00098
Au7 -0.01052 0.01929 0.02456
Au8 -0.00083 -0.00286 0.00038
Au9 0.00055 0.00164 0.00086

O14 moved by 0.00698 0.01328 -0.00001
O1 0.00136 0.00269 0.00143
O2 -0.00025 0.00087 0.00123
O3 -0.00469 0.00332 0.00131
O4 -0.00123 0.00004 0.00011
O5 0.00148 -0.00221 -0.00121
O6 -0.00372 0.00615 -0.00669
O7 0.00461 -0.00334 -0.00120
O8 0.00047 -0.00017 0.00073
O9 -0.00413 0.00020 0.00037
O10 0.00473 -0.00935 -0.01019
O11 -0.00277 -0.00180 -0.00227
O12 -0.00301 -0.00590 -0.00655
O13 0.01088 0.02478 0.02756
O14 -0.25187 -0.17707 -0.14339
O15 -0.00186 0.00770 0.01099
O16 0.02375 0.02160 -0.02513
O17 -0.00030 -0.00036 -0.00004
O18 0.00449 -0.02866 0.00997
O19 -0.00054 0.00075 -0.00062
O20 0.00385 0.00087 -0.00041
O21 0.00211 0.00257 -0.00350
O22 0.00011 0.00080 -0.00075
O23 0.00993 0.00389 0.00166
O24 0.00143 0.00176 -0.01096
O25 -0.00024 0.01422 0.01190
O26 -0.00734 -0.00251 -0.00115
O27 0.00055 0.00128 0.00238
O28 0.00168 -0.00268 -0.00070
O29 -0.01178 0.00233 0.01200
O30 0.00349 -0.00391 0.00307
O31 -0.00355 0.00337 -0.00351
O32 0.00988 -0.00117 -0.00113
O33 -0.00358 -0.00308 0.00527
O34 0.00000 0.00007 -0.00138
O35 -0.00100 0.00145 -0.00042
O36 0.00302 -0.01156 -0.00923
K1 -0.00102 -0.00242 0.00080
V1 0.00032 -0.00700 -0.00074
V2 -0.00171 0.00221 -0.00394
V3 -0.00302 0.01459 0.01261
V4 -0.00156 0.00616 0.01230
V5 0.21284 0.08071 0.06760
V6 -0.00306 -0.01837 0.00930
V7 -0.00194 -0.00151 0.00187
V8 -0.00829 0.00837 0.00348
V9 0.00371 -0.01130 -0.01033
V10 -0.00626 -0.00201 -0.01814
V11 0.01169 -0.00278 0.00223
V12 0.01330 0.00163 0.00758
Ag1 -0.00098 0.00047 -0.00306
Ag2 -0.00037 0.00206 -0.00302
Au1 -0.00030 -0.00088 0.00048
Au2 -0.00018 0.00024 0.00028
Au3 -0.00113 0.00047 0.00069
Au4 0.00014 -0.00076 -0.00042
Au5 0.00045 0.00085 0.00054
Au6 0.00058 0.00048 -0.00010
Au7 -0.00157 0.08423 0.05888
Au8 -0.00108 -0.00378 0.00107
Au9 0.00350 0.00136 0.00047

O14 moved by -0.00698 -0.01328 0.00001
O1 0.00091 -0.00166 -0.00169
O2 0.00030 0.00061 0.00107
O3 -0.00591 -0.00308 -0.00130
O4 -0.00199 -0.00047 -0.00009
O5 -0.00937 0.00230 0.00215
O6 0.00190 -0.00260 0.00408
O7 -0.00078 0.00204 0.00104
O8 0.00165 -0.00025 -0.00056
O9 0.00026 -0.00063 0.00133
O10 -0.00473 -0.00127 -0.00347
O11 0.00384 -0.00017 0.00070
O12 -0.00155 -0.00145 -0.00015
O13 -0.00717 -0.02128 -0.02384
O14 0.26127 0.17246 0.14319
O15 -0.00227 0.00647 0.00721
O16 -0.02536 -0.02150 0.02570
O17 0.00091 -0.00069 -0.00141
O18 -0.00543 0.02902 -0.01029
O19 -0.00203 0.00218 -0.00306
O20 -0.00426 0.00105 0.00334
O21 -0.00176 -0.00145 0.00093
O22 -0.00012 -0.00466 -0.00610
O23 0.00969 0.00400 0.00133
O24 -0.00668 -0.00360 0.01005
O25 0.00028 0.01292 0.01026
O26 -0.00671 -0.00245 -0.00095
O27 -0.00014 -0.00129 -0.00213
O28 0.00461 0.00151 -0.00490
O29 0.00733 -0.00302 -0.01198
O30 0.00200 -0.00188 0.00007
O31 0.00222 -0.00423 0.00428
O32 0.00584 -0.00069 -0.00067
O33 0.00165 0.00196 -0.00047
O34 0.00136 -0.00527 -0.00476
O35 0.00673 -0.00193 0.00277
O36 0.00361 -0.01321 -0.01172
K1 -0.00261 0.00111 -0.00122
V1 -0.00242 0.00216 -0.00237
V2 -0.00096 0.00370 0.00162
V3 0.00874 -0.00410 0.00375
V4 0.00132 -0.00072 -0.01062
V5 -0.22725 -0.08408 -0.07599
V6 0.01467 0.01683 -0.00952
V7 -0.00007 0.00435 0.00619
V8 -0.01104 0.00673 0.00975
V9 0.00181 -0.01196 -0.00535
V10 0.00598 -0.01038 0.00157
V11 -0.01450 0.00711 0.00260
V12 0.00029 0.00690 -0.00171
Ag1 0.00281 0.00311 0.00022
Ag2 -0.00444 0.00499 0.00039
Au1 0.00011 -0.00088 0.00172
Au2 -0.00112 -0.00009 0.00062
Au3 -0.00157 -0.00051 -0.00126
Au4 -0.00038 -0.00060 0.00083
Au5 0.00175 0.00012 0.00039
Au6 0.00055 0.00100 0.00094
Au7 -0.00037 -0.08095 -0.05317
Au8 -0.00045 -0.00208 0.00113
Au9 -0.00092 0.00044 -0.00040

O14 moved by 0.00007 0.00541 0.01399
O1 0.00146 0.00201 0.00108
O2 -0.00006 0.00086 0.00153
O3 -0.00497 0.00172 0.00003
O4 -0.00167 -0.00045 0.00079
O5 -0.00137 -0.00053 -0.00064
O6 -0.00189 0.00417 -0.00379
O7 -0.00256 0.00036 0.00168
O8 0.00000 0.00032 0.00114
O9 -0.00214 0.00352 -0.00263
O10 0.00033 -0.00871 -0.01094
O11 -0.00116 -0.00206 0.00304
O12 -0.00062 -0.01000 -0.00425
O13 0.02396 0.01302 0.01516
O14 -0.11895 -0.16687 -0.19893
O15 -0.00175 0.00763 0.01025
O16 0.00048 0.01018 -0.02475
O17 -0.00071 -0.00018 0.00024
O18 0.00737 -0.01730 0.00727
O19 -0.00013 0.00026 0.00008
O20 0.00182 0.00123 0.00051
O21 -0.00083 -0.00067 0.00020
O22 0.00001 -0.00059 -0.00194
O23 0.01017 0.00403 0.00187
O24 -0.00309 -0.00365 -0.00162
O25 -0.00010 0.01407 0.01216
O26 -0.00677 -0.00271 -0.00072
O27 0.00051 0.00165 0.00277
O28 0.00206 -0.00260 -0.00093
O29 -0.00623 0.00782 0.00387
O30 0.00365 -0.00400 0.00329
O31 -0.00264 0.00190 -0.00239
O32 0.00922 -0.00180 -0.00124
O33 -0.00352 -0.00324 0.00536
O34 -0.00003 -0.00061 -0.00108
O35 0.00016 -0.00015 0.00018
O36 0.00305 -0.01152 -0.00915
K1 -0.00166 -0.00091 0.00105
V1 -0.00079 -0.00479 -0.00210
V2 -0.00093 0.00218 -0.00476
V3 0.00595 0.00571 0.01386
V4 0.00400 0.00679 -0.00269
V5 0.09096 0.04649 0.07668
V6 0.00087 -0.01012 0.00447
V7 -0.00019 0.00164 0.00088
V8 -0.00876 0.00855 0.00295
V9 0.00295 -0.01090 -0.01062
V10 -0.00555 -0.00210 -0.01616
V11 0.01187 -0.00083 0.00004
V12 0.00906 0.00543 0.01047
Ag1 -0.00038 0.00083 -0.00270
Ag2 -0.00151 0.00205 -0.00244
Au1 -0.00032 -0.00100 0.00028
Au2 -0.00071 -0.00100 -0.00086
Au3 -0.00050 -0.00068 0.00154
Au4 0.00010 -0.00084 -0.00060
Au5 0.00057 0.00059 0.00025
Au6 0.00047 0.00042 -0.00031
Au7 -0.01160 0.11626 0.12035
Au8 -0.00077 -0.00299 0.00169
Au9 0.00383 0.00212 0.00127

O14 moved by -0.00007 -0.00541 -0.01399
O1 0.00081 -0.00096 -0.00133
O2 0.00011 0.00062 0.00077
O3 -0.00562 -0.00146 -0.00002
O4 -0.00155 0.00002 -0.00076
O5 -0.00648 0.00060 0.00157
O6 0.00005 -0.00059 0.00115
O7 0.00653 -0.00165 -0.00195
O8 0.00211 -0.00074 -0.00097
O9 -0.00171 -0.00399 0.00434
O10 -0.00037 -0.00189 -0.00274
O11 0.00224 0.00012 -0.00472
O12 -0.00391 0.00255 -0.00245
O13 -0.02057 -0.00946 -0.01101
O14 0.11781 0.15615 0.18976
O15 -0.00237 0.00656 0.00800
O16 -0.00161 -0.00997 0.02532
O17 0.00132 -0.00087 -0.00168
O18 -0.00825 0.01695 -0.00738
O19 -0.00243 0.00267 -0.00375
O20 -0.00219 0.00069 0.00240
O21 0.00118 0.00181 -0.00276
O22 -0.00001 -0.00325 -0.00488
O23 0.00945 0.00386 0.00112
O24 -0.00222 0.00174 0.00088
O25 0.00014 0.01309 0.01002
O26 -0.00729 -0.00225 -0.00138
O27 -0.00010 -0.00164 -0.00250
O28 0.00420 0.00138 -0.00462
O29 0.00186 -0.00807 -0.00394
O30 0.00186 -0.00182 -0.00014
O31 0.00130 -0.00278 0.00316
O32 0.00654 -0.00007 -0.00057
O33 0.00157 0.00208 -0.00051
O34 0.00138 -0.00457 -0.00502
O35 0.00552 -0.00031 0.00214
O36 0.00358 -0.01324 -0.01178
K1 -0.00197 -0.00039 -0.00145
V1 -0.00131 -0.00008 -0.00101
V2 -0.00174 0.00372 0.00242
V3 -0.00039 0.00480 0.00248
V4 -0.00434 -0.00152 0.00438
V5 -0.09547 -0.04906 -0.08056
V6 0.01068 0.00844 -0.00460
V7 -0.00182 0.00118 0.00715
V8 -0.01056 0.00656 0.01023
V9 0.00259 -0.01235 -0.00511
V10 0.00515 -0.01019 -0.00063
V11 -0.01448 0.00518 0.00468
V12 0.00457 0.00320 -0.00456
Ag1 0.00219 0.00273 -0.00016
Ag2 -0.00328 0.00500 -0.00020
Au1 0.00012 -0.00077 0.00191
Au2 -0.00058 0.00116 0.00178
Au3 -0.00220 0.00062 -0.00211
Au4 -0.00033 -0.00051 0.00101
Au5 0.00162 0.00038 0.00068
Au6 0.00065 0.00105 0.00114
Au7 0.01000 -0.10729 -0.11056
Au8 -0.00076 -0.00287 0.00052
Au9 -0.00123 -0.00030 -0.00119

O15 moved by 0.01500 0.00000 0.00001
O1 0.00121 0.00049 -0.00023
O2 0.00043 0.00100 0.00147
O3 -0.00523 0.00010 -0.00004
O4 -0.00108 0.00023 -0.00064
O5 -0.00283 0.00096 -0.00062
O6 -0.00074 0.00164 -0.00112
O7 0.00386 -0.00236 0.00079
O8 0.00163 -0.00081 -0.00041
O9 -0.00182 -0.00014 0.00083
O10 -0.00001 -0.00538 -0.00697
O11 0.01263 -0.00042 0.00045
O12 -0.00241 -0.00383 -0.00339
O13 0.00231 0.00123 0.00288
O14 -0.00091 -0.00037 0.00054
O15 -0.05502 -0.01562 -0.01942
O16 -0.00112 -0.00049 0.00075
O17 0.00267 -0.00315 0.00117
O18 -0.00193 0.00613 0.00676
O19 -0.00100 0.00108 -0.00151
O20 -0.00033 0.00094 0.00138
O21 0.00205 0.00200 -0.00329
O22 -0.00009 -0.00256 -0.00391
O23 0.00998 0.00386 0.00143
O24 -0.00318 -0.00011 0.00046
O25 0.00028 0.01449 0.01049
O26 -0.00646 -0.00205 -0.00098
O27 0.00013 -0.00044 -0.00033
O28 0.00111 0.00253 0.00203
O29 -0.00218 -0.00038 -0.00013
O30 0.00253 -0.00269 0.00131
O31 -0.00094 -0.00017 0.00019
O32 0.00289 -0.02043 -0.02042
O33 -0.00132 -0.00094 0.00267
O34 0.00064 -0.00266 -0.00332
O35 0.00244 -0.00123 0.00033
O36 -0.00635 -0.01087 -0.00862
K1 -0.00186 -0.00108 -0.00044
V1 -0.00183 -0.00267 -0.00131
V2 -0.00222 0.00345 -0.00001
V3 0.00049 0.00551 0.00892
V4 -0.00617 0.00176 0.00037
V5 -0.00234 0.00057 -0.00516
V6 0.00592 -0.00035 -0.00030
V7 -0.00410 0.00224 0.00488
V8 -0.01049 0.00894 0.00701
V9 0.00249 -0.01382 -0.00706
V10 0.04435 0.01569 0.01471
V11 -0.00101 0.00236 0.00260
V12 0.00782 0.00442 0.00312
Ag1 0.00115 0.00176 -0.00134
Ag2 -0.00232 0.00396 -0.00147
Au1 0.01814 0.00741 0.00851
Au2 0.00166 0.00043 0.00101
Au3 -0.00128 0.00002 -0.00022
Au4 -0.00005 -0.00142 0.00051
Au5 0.00125 0.00049 0.00047
Au6 0.00065 0.00100 0.00109
Au7 -0.00106 -0.00036 0.00039
Au8 -0.00226 -0.00086 0.00312
Au9 0.00125 0.00093 0.00004

O15 moved by -0.01500 0.00000 -0.00001
O1 0.00105 0.00055 -0.00004
O2 -0.00040 0.00048 0.00082
O3 -0.00537 0.00019 0.00009
O4 -0.00213 -0.00065 0.00066
O5 -0.00499 -0.00090 0.00156
O6 -0.00116 0.00199 -0.00160
O7 0.00005 0.00106 -0.00097
O8 0.00049 0.00039 0.00058
O9 -0.00202 -0.00034 0.00087
O10 0.00000 -0.00521 -0.00671
O11 -0.01123 -0.00149 -0.00200
O12 -0.00214 -0.00360 -0.00333
O13 0.00177 0.00289 0.00173
O14 -0.00173 -0.00041 -0.00010
O15 0.05137 0.03106 0.03897
O16 0.00010 0.00103 -0.00067
O17 -0.00206 0.00212 -0.00261
O18 0.00081 -0.00621 -0.00694
O19 -0.00151 0.00179 -0.00209
O20 0.00002 0.00096 0.00150
O21 -0.00168 -0.00084 0.00073
O22 0.00011 -0.00124 -0.00285
O23 0.00958 0.00400 0.00154
O24 -0.00210 -0.00180 -0.00122
O25 -0.00025 0.01271 0.01173
O26 -0.00764 -0.00293 -0.00113
O27 0.00028 0.00044 0.00058
O28 0.00488 -0.00400 -0.00725
O29 -0.00206 -0.00050 -0.00023
O30 0.00300 -0.00317 0.00189
O31 -0.00041 -0.00069 0.00059
O32 0.01337 0.01905 0.01907
O33 -0.00058 -0.00012 0.00209
O34 0.00072 -0.00254 -0.00282
O35 0.00325 0.00074 0.00199
O36 0.01299 -0.01427 -0.01262
K1 -0.00175 -0.00025 0.00006
V1 -0.00022 -0.00223 -0.00175
V2 -0.00047 0.00247 -0.00234
V3 0.00500 0.00503 0.00744
V4 0.00579 0.00351 0.00130
V5 -0.00088 -0.00369 0.00064
V6 0.00555 -0.00150 0.00026
V7 0.00205 0.00056 0.00307
V8 -0.00888 0.00629 0.00630
V9 0.00316 -0.00938 -0.00883
V10 -0.04583 -0.03088 -0.03451
V11 -0.00175 0.00188 0.00215
V12 0.00582 0.00431 0.00278
Ag1 0.00061 0.00183 -0.00158
Ag2 -0.00245 0.00309 -0.00118
Au1 -0.01803 -0.00787 -0.00510
Au2 -0.00295 -0.00031 -0.00014
Au3 -0.00140 -0.00008 -0.00035
Au4 -0.00017 0.00003 -0.00006
Au5 0.00094 0.00050 0.00048
Au6 0.00047 0.00046 -0.00026
Au7 -0.00092 -0.00022 0.00069
Au8 0.00059 -0.00500 -0.00089
Au9 0.00135 0.00089 0.00005

O15 moved by 0.00698 0.01328 -0.00001
O1 0.00114 0.00159 0.00134
O2 0.00166 0.00142 0.00268
O3 -0.00572 0.00102 0.00070
O4 -0.00177 -0.00027 0.00077
O5 0.00179 0.00131 -0.00428
O6 -0.00005 0.00082 0.00033
O7 0.00288 -0.00203 -0.00057
O8 -0.00082 0.00075 0.00091
O9 -0.00015 0.00194 0.00003
O10 -0.00061 -0.00781 -0.00833
O11 0.00394 -0.00334 -0.00237
O12 -0.00221 -0.00286 -0.00206
O13 0.00106 -0.00019 -0.00193
O14 -0.00032 -0.00017 0.00081
O15 -0.04685 -0.34622 -0.31749
O16 -0.00216 -0.00179 0.00199
O17 -0.00106 -0.00047 -0.00409
O18 0.01716 -0.02394 0.01762
O19 -0.00344 0.00399 -0.00403
O20 -0.00080 0.00115 0.00178
O21 0.00068 0.00077 -0.00339
O22 -0.00139 -0.00140 -0.00562
O23 0.01247 0.00548 0.00250
O24 -0.00424 -0.00276 -0.00235
O25 0.00093 0.01234 0.00776
O26 -0.00348 -0.00039 -0.00071
O27 0.00007 0.00034 0.00062
O28 0.01756 0.02690 -0.00955
O29 -0.00277 -0.00023 0.00036
O30 0.00061 0.00058 -0.00165
O31 0.00040 -0.00131 0.00218
O32 -0.02350 -0.00554 -0.00375
O33 -0.00293 -0.00281 0.00476
O34 0.00070 -0.00201 -0.00238
O35 0.00404 0.00053 0.00185
O36 -0.00507 -0.00938 0.00555
K1 -0.00318 -0.00169 -0.00100
V1 -0.00284 -0.00278 -0.00395
V2 0.00084 0.00036 -0.00066
V3 -0.00326 0.00715 0.01272
V4 0.00059 0.00704 0.00539
V5 -0.00562 0.00963 -0.00338
V6 0.00717 -0.00011 -0.00232
V7 0.00008 0.00015 0.00752
V8 -0.00712 0.00119 0.00184
V9 -0.00590 -0.01851 0.00494
V10 0.03833 0.24995 0.22319
V11 -0.00043 0.00342 -0.00036
V12 0.00363 0.00272 0.00126
Ag1 0.00137 -0.00042 -0.00010
Ag2 -0.00157 0.00179 -0.00037
Au1 0.02169 0.09513 0.07090
Au2 -0.00112 0.00089 0.00141
Au3 -0.00109 0.00015 -0.00099
Au4 -0.00045 -0.00048 0.00133
Au5 0.00090 0.00018 -0.00004
Au6 -0.00011 0.00070 0.00172
Au7 -0.00090 -0.00030 0.00028
Au8 0.00013 -0.00320 0.00109
Au9 0.00113 0.00099 -0.00035

O15 moved by -0.00698 -0.01328 0.00001
O1 0.00111 -0.00052 -0.00157
O2 -0.00160 0.00008 -0.00037
O3 -0.00488 -0.00071 -0.00064
O4 -0.00146 -0.00016 -0.00073
O5 -0.00961 -0.00129 0.00522
O6 -0.00182 0.00277 -0.00299
O7 0.00098 0.00076 0.00032
O8 0.00292 -0.00117 -0.00073
O9 -0.00367 -0.00240 0.00166
O10 0.00058 -0.00283 -0.00536
O11 -0.00296 0.00135 0.00072
O12 -0.00234 -0.00454 -0.00461
O13 0.00299 0.00421 0.00638
O14 -0.00226 -0.00059 -0.00035
O15 0.04360 0.35651 0.32919
O16 0.00109 0.00225 -0.00184
O17 0.00176 -0.00063 0.00267
O18 -0.01755 0.02288 -0.01735
O19 0.00098 -0.00117 0.00049
O20 0.00048 0.00075 0.00111
O21 -0.00031 0.00037 0.00078
O22 0.00138 -0.00244 -0.00121
O23 0.00709 0.00238 0.00048
O24 -0.00108 0.00079 0.00149
O25 -0.00092 0.01474 0.01442
O26 -0.01054 -0.00456 -0.00139
O27 0.00033 -0.00033 -0.00035
O28 -0.01114 -0.02754 0.00423
O29 -0.00148 -0.00064 -0.00070
O30 0.00487 -0.00637 0.00477
O31 -0.00172 0.00042 -0.00136
O32 0.03851 0.00355 0.00178
O33 0.00102 0.00173 0.00003
O34 0.00067 -0.00317 -0.00373
O35 0.00168 -0.00099 0.00050
O36 0.01172 -0.01585 -0.02713
K1 -0.00047 0.00035 0.00062
V1 0.00074 -0.00213 0.00081
V2 -0.00346 0.00551 -0.00170
V3 0.00874 0.00341 0.00374
V4 -0.00078 -0.00165 -0.00351
V5 0.00222 -0.01239 -0.00116
V6 0.00433 -0.00169 0.00221
V7 -0.00224 0.00275 0.00050
V8 -0.01226 0.01401 0.01134
V9 0.01135 -0.00468 -0.02042
V10 -0.03948 -0.25331 -0.22730
V11 -0.00232 0.00082 0.00504
V12 0.00993 0.00598 0.00459
Ag1 0.00042 0.00394 -0.00278
Ag2 -0.00318 0.00521 -0.00225
Au1 -0.02157 -0.10124 -0.07486
Au2 -0.00023 -0.00075 -0.00051
Au3 -0.00159 -0.00021 0.00040
Au4 0.00023 -0.00094 -0.00091
Au5 0.00129 0.00081 0.00098
Au6 0.00125 0.00077 -0.00093
Au7 -0.00108 -0.00029 0.00079
Au8 -0.00172 -0.00274 0.00107
Au9 0.00147 0.00082 0.00042

O15 moved by 0.00007 0.00541 0.01399
O1 0.00101 0.00266 0.00261
O2 0.00345 0.00248 0.00436
O3 -0.00602 0.00153 0.00150
O4 -0.00221 -0.00057 0.00150
O5 -0.00176 -0.00103 -0.00227
O6 0.00103 -0.00032 0.00228
O7 0.00031 0.00003 -0.00308
O8 -0.00192 0.00133 0.00160
O9 -0.00042 0.00164 0.00084
O10 -0.00087 -0.00791 -0.00755
O11 -0.00293 -0.00396 -0.00494
O12 -0.00205 -0.00191 -0.00050
O13 0.00148 -0.00183 -0.00339
O14 0.00146 0.00044 0.00125
O15 -0.03812 -0.46620 -0.50950
O16 -0.00353 -0.00367 0.00409
O17 0.00621 -0.00667 -0.00136
O18 0.02848 -0.02250 0.03480
O19 -0.00181 0.00244 -0.00238
O20 -0.00126 0.00132 0.00249
O21 0.00141 0.00229 -0.00498
O22 -0.00221 -0.00279 -0.00818
O23 0.01314 0.00588 0.00323
O24 -0.00462 -0.00432 -0.00458
O25 -0.00007 0.00914 0.00733
O26 -0.00374 -0.00026 -0.00132
O27 0.00004 0.00028 0.00127
O28 0.02823 0.03199 -0.03377
O29 -0.00340 0.00004 0.00093
O30 -0.00015 0.00166 -0.00297
O31 0.00145 -0.00224 0.00386
O32 -0.03653 0.00872 0.00954
O33 -0.00380 -0.00366 0.00632
O34 0.00057 -0.00128 -0.00104
O35 0.00530 0.00133 0.00360
O36 -0.00274 -0.00473 -0.00366
K1 -0.00381 -0.00193 -0.00087
V1 -0.00479 -0.00353 -0.00650
V2 0.00231 -0.00051 -0.00132
V3 0.00168 0.00700 0.01228
V4 0.00526 0.00748 0.01109
V5 -0.01213 0.01703 -0.00734
V6 0.00813 0.00095 -0.00524
V7 -0.00608 0.00204 0.01060
V8 -0.00703 0.00128 -0.00151
V9 -0.00608 -0.01565 0.01038
V10 0.02918 0.32695 0.36542
V11 0.00008 0.00345 -0.00333
V12 0.00119 0.00212 -0.00141
Ag1 0.00168 -0.00028 0.00160
Ag2 -0.00149 0.00129 0.00099
Au1 0.01931 0.11734 0.11874
Au2 -0.00270 0.00108 0.00139
Au3 -0.00108 0.00040 -0.00182
Au4 0.00039 -0.00237 0.00267
Au5 0.00071 -0.00012 -0.00036
Au6 -0.00028 -0.00008 0.00064
Au7 -0.00087 -0.00051 -0.00007
Au8 0.00171 -0.00356 -0.00269
Au9 0.00129 0.00073 -0.00123

O15 moved by -0.00007 -0.00541 -0.01399
O1 0.00124 -0.00158 -0.00282
O2 -0.00336 -0.00097 -0.00203
O3 -0.00459 -0.00121 -0.00143
O4 -0.00102 0.00015 -0.00145
O5 -0.00590 0.00113 0.00308
O6 -0.00287 0.00390 -0.00491
O7 0.00358 -0.00130 0.00279
O8 0.00399 -0.00173 -0.00141
O9 -0.00334 -0.00203 0.00081
O10 0.00082 -0.00279 -0.00618
O11 0.00370 0.00195 0.00325
O12 -0.00249 -0.00546 -0.00614
O13 0.00251 0.00578 0.00765
O14 -0.00397 -0.00119 -0.00077
O15 0.03337 0.46582 0.51464
O16 0.00242 0.00407 -0.00389
O17 -0.00546 0.00552 -0.00002
O18 -0.02831 0.02113 -0.03373
O19 -0.00063 0.00037 -0.00113
O20 0.00092 0.00058 0.00040
O21 -0.00104 -0.00118 0.00238
O22 0.00219 -0.00107 0.00129
O23 0.00641 0.00197 -0.00026
O24 -0.00071 0.00228 0.00365
O25 0.00010 0.01784 0.01473
O26 -0.01017 -0.00464 -0.00074
O27 0.00036 -0.00028 -0.00099
O28 -0.02100 -0.03208 0.02681
O29 -0.00086 -0.00091 -0.00127
O30 0.00556 -0.00733 0.00600
O31 -0.00275 0.00134 -0.00301
O32 0.05053 -0.01044 -0.01112
O33 0.00189 0.00258 -0.00154
O34 0.00080 -0.00388 -0.00506
O35 0.00046 -0.00175 -0.00119
O36 0.00925 -0.02094 -0.01782
K1 0.00012 0.00056 0.00047
V1 0.00265 -0.00139 0.00331
V2 -0.00487 0.00631 -0.00101
V3 0.00362 0.00358 0.00436
V4 -0.00539 -0.00194 -0.00908
V5 0.00853 -0.01936 0.00288
V6 0.00341 -0.00272 0.00509
V7 0.00385 0.00095 -0.00254
V8 -0.01235 0.01388 0.01466
V9 0.01132 -0.00761 -0.02555
V10 -0.02717 -0.31200 -0.35698
V11 -0.00284 0.00078 0.00797
V12 0.01227 0.00652 0.00724
Ag1 0.00011 0.00376 -0.00450
Ag2 -0.00324 0.00566 -0.00359
Au1 -0.02067 -0.13141 -0.12830
Au2 0.00137 -0.00094 -0.00050
Au3 -0.00161 -0.00046 0.00123
Au4 -0.00060 0.00096 -0.00226
Au5 0.00148 0.00111 0.00130
Au6 0.00141 0.00157 0.00017
Au7 -0.00111 -0.00008 0.00113
Au8 -0.00321 -0.00245 0.00467
Au9 0.00132 0.00110 0.00128

O16 moved by 0.01500 0.00000 0.00001
O1 0.00032 0.00374 0.00193
O2 -0.00362 -0.00036 -0.00038
O3 -0.00878 0.01881 0.02045
O4 0.00145 0.00321 -0.00426
O5 -0.00074 -0.00123 0.00441
O6 -0.02253 0.01291 -0.02592
O7 0.00480 -0.00279 0.00135
O8 0.00226 -0.00070 -0.00091
O9 0.00049 -0.00060 0.00200
O10 0.00224 -0.00598 -0.00487
O11 0.00231 -0.00012 -0.00235
O12 -0.00035 -0.00395 -0.00165
O13 0.00035 -0.02036 -0.02042
O14 0.02408 0.01436 -0.00463
O15 -0.00267 0.00558 0.00652
O16 -0.16596 -0.13073 0.14780
O17 0.00128 -0.00086 -0.00168
O18 -0.02337 0.01948 -0.00977
O19 -0.00308 0.00314 -0.00456
O20 0.02345 0.00737 -0.01064
O21 0.00079 0.00138 -0.00258
O22 0.00012 -0.00427 -0.00592
O23 0.00741 0.00214 -0.00042
O24 -0.00234 0.00035 -0.00096
O25 0.00026 0.01279 0.00943
O26 -0.00704 -0.00206 -0.00124
O27 0.00068 -0.00027 -0.00020
O28 0.00515 0.00243 -0.00500
O29 -0.00244 0.00250 0.00069
O30 0.00205 -0.00180 -0.00020
O31 0.00170 -0.00047 0.00160
O32 0.00520 -0.00025 -0.00046
O33 -0.00155 -0.00085 0.00294
O34 0.00113 -0.00049 -0.00301
O35 0.00628 -0.00491 0.00248
O36 0.00356 -0.01368 -0.01226
K1 -0.00415 -0.00336 -0.00230
V1 0.00868 -0.01575 0.00741
V2 -0.00386 0.00069 0.00229
V3 -0.00608 0.00832 0.00412
V4 -0.00324 0.00229 0.00348
V5 0.09178 0.04538 -0.08913
V6 0.06622 0.05123 -0.02354
V7 -0.00125 0.00179 0.00828
V8 -0.00579 0.00903 0.00973
V9 0.00194 -0.01248 -0.00439
V10 0.00790 -0.01181 0.00315
V11 -0.00107 -0.00203 0.00115
V12 -0.00112 0.00622 -0.00108
Ag1 0.00295 0.00274 -0.00139
Ag2 -0.00462 0.00550 0.00044
Au1 0.00005 -0.00059 0.00222
Au2 -0.00070 0.00066 0.00148
Au3 -0.00221 -0.00004 -0.00100
Au4 0.00005 -0.00010 0.00093
Au5 0.00134 0.00303 0.00175
Au6 0.00030 0.00070 0.00152
Au7 -0.00172 -0.00331 -0.00280
Au8 0.00095 -0.00272 0.00074
Au9 0.00075 0.00114 -0.00037

O16 moved by -0.01500 0.00000 -0.00001
O1 0.00194 -0.00271 -0.00219
O2 0.00368 0.00184 0.00269
O3 -0.00172 -0.01868 -0.02068
O4 -0.00468 -0.00364 0.00429
O5 -0.00705 0.00129 -0.00350
O6 0.02082 -0.00924 0.02336
O7 -0.00088 0.00150 -0.00156
O8 -0.00016 0.00028 0.00108
O9 -0.00433 0.00012 -0.00029
O10 -0.00226 -0.00463 -0.00880
O11 -0.00125 -0.00184 0.00071
O12 -0.00420 -0.00346 -0.00505
O13 0.00360 0.02407 0.02471
O14 -0.02616 -0.01467 0.00465
O15 -0.00145 0.00861 0.01172
O16 0.16404 0.13139 -0.14447
O17 -0.00068 -0.00019 0.00024
O18 0.02227 -0.01976 0.00979
O19 0.00051 -0.00021 0.00088
O20 -0.02418 -0.00589 0.01392
O21 -0.00042 -0.00023 -0.00001
O22 -0.00013 0.00043 -0.00090
O23 0.01222 0.00575 0.00342
O24 -0.00295 -0.00229 0.00013
O25 -0.00022 0.01436 0.01274
O26 -0.00702 -0.00290 -0.00087
O27 -0.00027 0.00028 0.00045
O28 0.00110 -0.00367 -0.00056
O29 -0.00182 -0.00337 -0.00103
O30 0.00346 -0.00401 0.00335
O31 -0.00304 -0.00043 -0.00080
O32 0.01057 -0.00163 -0.00136
O33 -0.00041 -0.00028 0.00188
O34 0.00023 -0.00471 -0.00311
O35 -0.00064 0.00440 -0.00015
O36 0.00307 -0.01108 -0.00868
K1 0.00054 0.00202 0.00192
V1 -0.01077 0.01089 -0.01050
V2 0.00119 0.00521 -0.00464
V3 0.01152 0.00225 0.01229
V4 0.00291 0.00304 -0.00168
V5 -0.09387 -0.04621 0.08078
V6 -0.05509 -0.05495 0.02448
V7 -0.00077 0.00102 -0.00023
V8 -0.01353 0.00608 0.00348
V9 0.00360 -0.01076 -0.01134
V10 -0.00831 -0.00047 -0.01992
V11 -0.00163 0.00634 0.00353
V12 0.01477 0.00251 0.00694
Ag1 -0.00114 0.00081 -0.00148
Ag2 -0.00016 0.00155 -0.00307
Au1 -0.00025 -0.00117 -0.00004
Au2 -0.00059 -0.00049 -0.00056
Au3 -0.00046 -0.00002 0.00042
Au4 -0.00028 -0.00126 -0.00052
Au5 0.00082 -0.00213 -0.00089
Au6 0.00082 0.00078 -0.00070
Au7 -0.00025 0.00263 0.00380
Au8 -0.00250 -0.00315 0.00146
Au9 0.00183 0.00067 0.00045

O16 moved by 0.00698 0.01328 -0.00001
O1 -0.00021 0.00645 0.00346
O2 -0.00615 -0.00120 -0.00196
O3 -0.00523 0.03576 0.03018
O4 0.00370 0.00591 -0.00759
O5 -0.00281 -0.00254 0.00473
O6 -0.03179 0.02714 -0.04535
O7 0.00527 -0.00293 0.00116
O8 0.00309 -0.00100 -0.00151
O9 -0.00055 -0.00294 0.00548
O10 0.00189 -0.00688 -0.00406
O11 0.00321 -0.00007 -0.00312
O12 0.00060 -0.00535 -0.00216
O13 -0.00331 -0.03909 -0.02065
O14 0.03442 0.01549 0.00392
O15 -0.00302 0.00473 0.00490
O16 -0.19131 -0.28182 0.18808
O17 0.00180 -0.00107 -0.00233
O18 -0.02296 0.03343 -0.02962
O19 -0.00381 0.00381 -0.00574
O20 0.04328 -0.00912 -0.01324
O21 0.00124 0.00203 -0.00344
O22 0.00008 -0.00515 -0.00690
O23 0.00613 0.00143 -0.00144
O24 -0.00226 0.00130 -0.00086
O25 0.00038 0.01232 0.00860
O26 -0.00703 -0.00196 -0.00139
O27 0.00080 -0.00020 -0.00022
O28 0.00659 0.00508 -0.00673
O29 -0.00257 0.00435 0.00095
O30 0.00137 -0.00086 -0.00150
O31 0.00094 0.00188 0.00040
O32 0.00247 0.00158 0.00098
O33 -0.00145 -0.00010 0.00334
O34 0.00135 0.00055 -0.00314
O35 -0.00381 0.00069 0.00343
O36 0.00361 -0.01406 -0.01305
K1 -0.00565 -0.00491 -0.00374
V1 0.01612 -0.02667 0.01518
V2 -0.00551 -0.00124 0.00477
V3 -0.00470 0.01128 0.00246
V4 -0.00427 0.00128 0.00477
V5 0.06755 0.07601 -0.08360
V6 0.09057 0.16775 -0.05909
V7 -0.00166 0.00179 0.01038
V8 -0.00387 0.00957 0.01075
V9 0.00145 -0.01325 -0.00200
V10 0.01574 -0.01819 0.01135
V11 -0.00071 -0.00606 0.00185
V12 0.00367 0.00760 -0.00220
Ag1 0.00326 0.00357 -0.00173
Ag2 -0.00537 0.00623 0.00077
Au1 0.00014 -0.00038 0.00284
Au2 -0.00078 0.00108 0.00190
Au3 -0.00207 0.00043 -0.00084
Au4 0.00020 0.00033 0.00167
Au5 0.00039 0.00450 0.00438
Au6 0.00026 0.00092 0.00196
Au7 -0.00154 -0.00425 -0.00314
Au8 0.00141 -0.00490 -0.00104
Au9 0.00141 -0.00012 -0.00121

O16 moved by -0.00698 -0.01328 0.00001
O1 0.00250 -0.00553 -0.00380
O2 0.00632 0.00273 0.00432
O3 -0.00541 -0.03688 -0.03126
O4 -0.00700 -0.00643 0.00773
O5 -0.00487 0.00264 -0.00380
O6 0.03071 -0.02382 0.04362
O7 -0.00134 0.00162 -0.00135
O8 -0.00100 0.00059 0.00170
O9 -0.00331 0.00250 -0.00382
O10 -0.00189 -0.00373 -0.00966
O11 -0.00219 -0.00191 0.00151
O12 -0.00521 -0.00204 -0.00455
O13 0.00701 0.04220 0.02510
O14 -0.03668 -0.01608 -0.00369
O15 -0.00111 0.00946 0.01336
O16 0.19491 0.29624 -0.18916
O17 -0.00121 0.00002 0.00090
O18 0.02214 -0.03388 0.02952
O19 0.00127 -0.00091 0.00209
O20 -0.04505 0.01158 0.01669
O21 -0.00087 -0.00089 0.00088
O22 -0.00008 0.00134 0.00010
O23 0.01354 0.00650 0.00448
O24 -0.00302 -0.00329 0.00002
O25 -0.00035 0.01484 0.01358
O26 -0.00702 -0.00300 -0.00071
O27 -0.00040 0.00020 0.00046
O28 -0.00036 -0.00635 0.00120
O29 -0.00171 -0.00527 -0.00129
O30 0.00416 -0.00497 0.00468
O31 -0.00234 -0.00277 0.00037
O32 0.01330 -0.00346 -0.00277
O33 -0.00050 -0.00106 0.00148
O34 0.00000 -0.00578 -0.00297
O35 0.00941 -0.00104 -0.00111
O36 0.00302 -0.01069 -0.00786
K1 0.00211 0.00363 0.00342
V1 -0.01850 0.02218 -0.01850
V2 0.00289 0.00721 -0.00718
V3 0.01009 -0.00074 0.01401
V4 0.00397 0.00410 -0.00300
V5 -0.06699 -0.07578 0.07265
V6 -0.08683 -0.18511 0.06689
V7 -0.00035 0.00102 -0.00238
V8 -0.01551 0.00553 0.00243
V9 0.00409 -0.00999 -0.01377
V10 -0.01617 0.00600 -0.02829
V11 -0.00196 0.01047 0.00284
V12 0.01015 0.00106 0.00815
Ag1 -0.00144 -0.00005 -0.00111
Ag2 0.00060 0.00081 -0.00341
Au1 -0.00034 -0.00139 -0.00067
Au2 -0.00052 -0.00092 -0.00099
Au3 -0.00060 -0.00048 0.00027
Au4 -0.00044 -0.00171 -0.00128
Au5 0.00175 -0.00373 -0.00368
Au6 0.00087 0.00055 -0.00115
Au7 -0.00034 0.00364 0.00417
Au8 -0.00304 -0.00097 0.00325
Au9 0.00115 0.00198 0.00132

O16 moved by 0.00007 0.00541 0.01399
O1 0.00172 -0.00150 -0.00149
O2 0.00283 0.00195 0.00264
O3 0.00130 -0.00169 -0.02073
O4 -0.00395 -0.00283 0.00343
O5 0.00100 0.00007 0.00008
O6 0.00368 -0.01490 0.01276
O7 0.00101 -0.00032 -0.00005
O8 -0.00012 0.00028 0.00106
O9 -0.00180 0.00175 -0.00206
O10 -0.00149 -0.00634 -0.00957
O11 -0.00085 -0.00171 0.00049
O12 -0.00301 -0.00406 -0.00530
O13 -0.00639 0.01092 0.02853
O14 -0.02370 -0.00635 -0.01824
O15 -0.00168 0.00808 0.01121
O16 0.08508 0.03061 -0.19004
O17 -0.00065 -0.00023 0.00023
O18 0.01348 -0.01825 0.01006
O19 0.00045 -0.00016 0.00110
O20 -0.01058 -0.00145 0.00461
O21 -0.00065 -0.00052 0.00025
O22 -0.00014 0.00012 -0.00114
O23 0.01173 0.00521 0.00300
O24 -0.00285 -0.00182 -0.00013
O25 -0.00020 0.01437 0.01270
O26 -0.00679 -0.00268 -0.00056
O27 -0.00014 0.00059 0.00082
O28 0.00148 -0.00332 -0.00069
O29 -0.00173 -0.00235 -0.00097
O30 0.00358 -0.00407 0.00345
O31 -0.00191 -0.00041 -0.00044
O32 0.00994 -0.00201 -0.00148
O33 -0.00062 0.00041 0.00273
O34 0.00048 -0.00355 -0.00280
O35 0.00241 0.00062 -0.00085
O36 0.00298 -0.01096 -0.00859
K1 -0.00060 0.00062 0.00132
V1 -0.00849 0.00650 -0.00890
V2 0.00066 0.00437 -0.00469
V3 0.00232 0.00558 0.01247
V4 0.00177 0.00379 -0.00148
V5 -0.07346 -0.04771 0.16320
V6 0.01591 0.03879 0.02227
V7 -0.00070 0.00136 -0.00028
V8 -0.01199 0.00618 0.00252
V9 0.00317 -0.01096 -0.01139
V10 -0.00678 -0.00054 -0.01830
V11 -0.00228 0.00333 0.00308
V12 0.00880 0.00364 0.00798
Ag1 -0.00048 0.00042 -0.00349
Ag2 -0.00069 0.00178 -0.00272
Au1 -0.00023 -0.00116 -0.00004
Au2 -0.00053 -0.00046 -0.00054
Au3 -0.00131 -0.00019 -0.00047
Au4 -0.00024 -0.00113 -0.00080
Au5 0.00019 0.00010 0.00105
Au6 0.00080 0.00085 -0.00061
Au7 0.00016 0.00282 0.00285
Au8 -0.00136 -0.00262 0.00202
Au9 0.00145 0.00112 0.00098

O16 moved by -0.00007 -0.00541 -0.01399
O1 0.00053 0.00257 0.00125
O2 -0.00281 -0.00047 -0.00036
O3 -0.01188 0.00200 0.02078
O4 0.00077 0.00244 -0.00345
O5 -0.00882 -0.00002 0.00086
O6 -0.00577 0.01850 -0.01568
O7 0.00292 -0.00099 -0.00014
O8 0.00223 -0.00070 -0.00089
O9 -0.00202 -0.00224 0.00379
O10 0.00149 -0.00427 -0.00408
O11 0.00194 -0.00023 -0.00214
O12 -0.00151 -0.00340 -0.00141
O13 0.01084 -0.00701 -0.02492
O14 0.02151 0.00562 0.01918
O15 -0.00245 0.00611 0.00702
O16 -0.09162 -0.03593 0.19554
O17 0.00126 -0.00083 -0.00168
O18 -0.01458 0.01804 -0.01021
O19 -0.00303 0.00310 -0.00478
O20 0.01052 0.00321 -0.00188
O21 0.00102 0.00167 -0.00284
O22 0.00013 -0.00397 -0.00569
O23 0.00787 0.00266 -0.00003
O24 -0.00244 -0.00010 -0.00068
O25 0.00024 0.01278 0.00946
O26 -0.00727 -0.00228 -0.00155
O27 0.00055 -0.00057 -0.00056
O28 0.00478 0.00210 -0.00488
O29 -0.00253 0.00152 0.00064
O30 0.00193 -0.00174 -0.00031
O31 0.00058 -0.00045 0.00123
O32 0.00580 0.00015 -0.00031
O33 -0.00133 -0.00152 0.00211
O34 0.00088 -0.00163 -0.00333
O35 0.00316 -0.00107 0.00320
O36 0.00364 -0.01381 -0.01235
K1 -0.00304 -0.00198 -0.00173
V1 0.00649 -0.01153 0.00591
V2 -0.00336 0.00149 0.00238
V3 0.00308 0.00500 0.00388
V4 -0.00213 0.00154 0.00325
V5 0.07441 0.04910 -0.17279
V6 -0.00385 -0.03901 -0.02196
V7 -0.00132 0.00146 0.00835
V8 -0.00729 0.00893 0.01068
V9 0.00237 -0.01229 -0.00431
V10 0.00644 -0.01181 0.00159
V11 -0.00044 0.00088 0.00162
V12 0.00483 0.00512 -0.00212
Ag1 0.00231 0.00314 0.00062
Ag2 -0.00411 0.00530 0.00009
Au1 0.00004 -0.00061 0.00222
Au2 -0.00076 0.00063 0.00146
Au3 -0.00136 0.00014 -0.00010
Au4 0.00000 -0.00023 0.00122
Au5 0.00200 0.00091 -0.00006
Au6 0.00033 0.00063 0.00145
Au7 -0.00216 -0.00349 -0.00182
Au8 -0.00017 -0.00326 0.00017
Au9 0.00115 0.00069 -0.00090

O17 moved by 0.01500 0.00000 0.00001
O1 0.00120 -0.00060 -0.00120
O2 -0.01169 -0.00202 -0.00110
O3 -0.00529 -0.00040 -0.00099
O4 -0.00155 0.00013 0.00041
O5 -0.00494 0.00059 0.00114
O6 -0.00267 0.00383 -0.00399
O7 -0.00137 0.00456 -0.00416
O8 -0.00381 0.00117 0.00191
O9 -0.00085 0.00116 -0.00105
O10 -0.00035 -0.00616 -0.00816
O11 0.00538 0.00066 0.00033
O12 -0.00200 -0.00512 -0.00555
O13 0.00219 -0.00133 -0.00105
O14 -0.00208 -0.00065 -0.00074
O15 0.00028 0.00426 0.01644
O16 0.00045 0.00142 -0.00140
O17 -0.39505 0.08167 0.07621
O18 0.00169 -0.00238 0.00211
O19 0.02346 -0.01933 0.03475
O20 -0.00004 0.00101 0.00114
O21 0.02352 0.03450 -0.02498
O22 -0.01429 -0.03914 -0.03808
O23 0.01333 0.00533 0.00314
O24 -0.00246 -0.00261 -0.00351
O25 0.01197 0.01623 0.01397
O26 0.00072 0.00017 0.00269
O27 0.00219 0.00727 -0.00157
O28 0.00649 -0.00070 0.00559
O29 -0.00253 -0.00041 -0.00038
O30 0.00643 0.00293 0.00256
O31 -0.00066 -0.00056 0.00012
O32 0.00352 -0.00003 0.00016
O33 -0.00386 -0.00480 0.00636
O34 0.00091 -0.00408 -0.00443
O35 0.00201 -0.00046 0.00043
O36 0.00494 -0.01734 -0.01203
K1 -0.00260 -0.00057 0.00003
V1 0.00357 -0.00173 0.00077
V2 0.00165 -0.00750 -0.00235
V3 0.00481 0.00358 0.01242
V4 -0.00927 -0.00767 0.01797
V5 -0.00274 0.00157 0.00082
V6 0.00620 -0.00176 0.00287
V7 0.36095 -0.08707 -0.07904
V8 -0.02179 0.02394 -0.00542
V9 -0.01610 -0.02278 -0.02169
V10 0.00081 -0.00424 -0.02093
V11 0.00046 0.00592 0.00240
V12 0.00688 0.00537 0.00609
Ag1 -0.00145 0.00420 -0.00116
Ag2 0.00086 0.00474 0.00010
Au1 -0.00057 0.00146 0.00098
Au2 -0.00094 -0.00054 -0.00045
Au3 -0.00166 0.00009 0.00096
Au4 0.01380 0.02410 0.02548
Au5 0.00048 0.00031 0.00043
Au6 0.00116 0.00160 0.00130
Au7 -0.00082 -0.00008 0.00137
Au8 -0.00021 -0.00275 0.00144
Au9 0.00132 0.00105 0.00057

O17 moved by -0.01500 0.00000 -0.00001
O1 0.00105 0.00170 0.00099
O2 0.01159 0.00347 0.00337
O3 -0.00531 0.00072 0.00107
O4 -0.00163 -0.00051 -0.00041
O5 -0.00286 -0.00052 -0.00023
O6 0.00084 -0.00026 0.00137
O7 0.00533 -0.00594 0.00402
O8 0.00597 -0.00164 -0.00177
O9 -0.00301 -0.00165 0.00279
O10 0.00034 -0.00443 -0.00549
O11 -0.00439 -0.00265 -0.00198
O12 -0.00255 -0.00226 -0.00110
O13 0.00184 0.00549 0.00566
O14 -0.00051 -0.00011 0.00121
O15 -0.00444 0.00992 0.00175
O16 -0.00151 -0.00095 0.00156
O17 0.42236 -0.09288 -0.08728
O18 -0.00255 0.00196 -0.00218
O19 -0.02640 0.02269 -0.03928
O20 -0.00027 0.00089 0.00175
O21 -0.02353 -0.03420 0.02292
O22 0.01509 0.03668 0.03253
O23 0.00624 0.00254 -0.00018
O24 -0.00283 0.00069 0.00277
O25 -0.01159 0.01087 0.00815
O26 -0.01485 -0.00512 -0.00478
O27 -0.00183 -0.00733 0.00179
O28 -0.00027 -0.00059 -0.01106
O29 -0.00171 -0.00046 0.00003
O30 -0.00096 -0.00864 0.00052
O31 -0.00067 -0.00033 0.00070
O32 0.01230 -0.00186 -0.00202
O33 0.00196 0.00375 -0.00160
O34 0.00045 -0.00109 -0.00168
O35 0.00368 -0.00002 0.00193
O36 0.00165 -0.00730 -0.00887
K1 -0.00101 -0.00077 -0.00043
V1 -0.00590 -0.00330 -0.00398
V2 -0.00429 0.01351 0.00010
V3 0.00065 0.00699 0.00390
V4 0.00909 0.01317 -0.01649
V5 -0.00058 -0.00459 -0.00545
V6 0.00528 -0.00003 -0.00302
V7 -0.39128 0.09899 0.09568
V8 0.00265 -0.00912 0.01880
V9 0.02167 -0.00058 0.00587
V10 -0.00116 -0.00802 0.00427
V11 -0.00320 -0.00171 0.00228
V12 0.00671 0.00333 -0.00031
Ag1 0.00331 -0.00078 -0.00177
Ag2 -0.00573 0.00221 -0.00283
Au1 0.00037 -0.00325 0.00119
Au2 -0.00036 0.00073 0.00139
Au3 -0.00102 -0.00016 -0.00153
Au4 -0.01267 -0.02498 -0.02465
Au5 0.00172 0.00068 0.00052
Au6 -0.00006 -0.00009 -0.00043
Au7 -0.00117 -0.00052 -0.00031
Au8 -0.00133 -0.00311 0.00077
Au9 0.00129 0.00076 -0.00051

O17 moved by 0.00698 0.01328 -0.00001
O1 0.00154 0.00103 -0.00029
O2 -0.00235 -0.00122 0.00720
O3 -0.00526 0.00011 -0.00008
O4 0.00082 0.00257 -0.00276
O5 -0.00413 0.00033 0.00057
O6 -0.00082 0.00192 -0.00155
O7 0.00116 0.00064 -0.00079
O8 -0.00012 0.00298 0.00026
O9 -0.00168 0.00012 0.00065
O10 -0.00007 -0.00539 -0.00700
O11 0.00192 -0.00035 -0.00019
O12 -0.00231 -0.00396 -0.00348
O13 0.00194 0.00142 0.00162
O14 -0.00149 -0.00045 0.00007
O15 -0.00328 0.00708 0.00628
O16 -0.00036 0.00041 -0.00020
O17 -0.11398 -0.09919 -0.05397
O18 -0.00027 -0.00074 0.00014
O19 -0.00163 -0.00114 0.00273
O20 -0.00006 0.00095 0.00133
O21 0.01533 -0.00233 -0.00784
O22 -0.02227 -0.01033 -0.01080
O23 0.01051 0.00433 0.00118
O24 -0.00254 -0.00133 -0.00105
O25 0.00521 0.01221 0.01072
O26 -0.00474 -0.00169 0.00041
O27 0.00294 0.00494 -0.00477
O28 0.00402 -0.00312 0.00293
O29 -0.00239 -0.00017 -0.00033
O30 0.00814 0.00227 0.00237
O31 -0.00090 -0.00036 0.00043
O32 0.00719 -0.00069 -0.00091
O33 -0.00148 -0.00058 0.00243
O34 0.00044 -0.00235 -0.00313
O35 0.00254 -0.00037 0.00115
O36 0.00345 -0.01229 -0.01016
K1 -0.00201 -0.00069 -0.00033
V1 -0.00733 -0.00526 0.00042
V2 -0.00457 -0.00885 0.00188
V3 0.00308 0.00471 0.00892
V4 -0.00236 -0.00055 0.00441
V5 -0.00173 -0.00094 -0.00165
V6 0.00560 -0.00093 0.00029
V7 0.11351 0.01926 -0.01029
V8 -0.00996 0.00757 0.00618
V9 -0.00877 -0.01304 -0.01493
V10 0.00162 -0.00127 -0.00962
V11 -0.00039 0.00184 0.00265
V12 0.00717 0.00475 0.00318
Ag1 0.00085 0.00140 -0.00157
Ag2 -0.00142 0.00332 -0.00194
Au1 -0.00068 0.00061 0.00018
Au2 -0.00031 -0.00078 -0.00038
Au3 -0.00166 0.00077 0.00186
Au4 0.01471 0.09245 0.07362
Au5 0.00103 0.00049 0.00059
Au6 -0.00100 0.00196 0.00162
Au7 -0.00108 -0.00021 0.00058
Au8 -0.00071 -0.00281 0.00107
Au9 0.00137 0.00091 0.00012

O17 moved by -0.00698 -0.01328 0.00001
O1 0.00071 -0.00001 0.00003
O2 0.00238 0.00253 -0.00525
O3 -0.00534 0.00019 0.00014
O4 -0.00401 -0.00296 0.00277
O5 -0.00369 -0.00026 0.00036
O6 -0.00107 0.00170 -0.00115
O7 0.00275 -0.00195 0.00059
O8 0.00220 -0.00333 -0.00009
O9 -0.00216 -0.00059 0.00105
O10 0.00005 -0.00522 -0.00668
O11 -0.00086 -0.00161 -0.00144
O12 -0.00223 -0.00346 -0.00322
O13 0.00210 0.00266 0.00292
O14 -0.00113 -0.00032 0.00038
O15 -0.00081 0.00711 0.01201
O16 -0.00068 0.00008 0.00031
O17 0.11180 0.10018 0.05709
O18 -0.00057 0.00029 -0.00019
O19 -0.00076 0.00389 -0.00603
O20 -0.00025 0.00095 0.00155
O21 -0.01530 0.00353 0.00544
O22 0.02223 0.00647 0.00418
O23 0.00915 0.00357 0.00183
O24 -0.00274 -0.00060 0.00025
O25 -0.00510 0.01491 0.01145
O26 -0.00929 -0.00327 -0.00249
O27 -0.00247 -0.00483 0.00486
O28 0.00223 0.00182 -0.00839
O29 -0.00187 -0.00069 -0.00002
O30 -0.00244 -0.00790 0.00081
O31 -0.00043 -0.00053 0.00038
O32 0.00858 -0.00118 -0.00092
O33 -0.00050 -0.00058 0.00244
O34 0.00092 -0.00285 -0.00301
O35 0.00314 -0.00012 0.00118
O36 0.00319 -0.01250 -0.01079
K1 -0.00161 -0.00065 -0.00005
V1 0.00531 0.00037 -0.00353
V2 0.00184 0.01454 -0.00413
V3 0.00240 0.00585 0.00748
V4 0.00204 0.00592 -0.00269
V5 -0.00159 -0.00203 -0.00290
V6 0.00590 -0.00089 -0.00037
V7 -0.11338 -0.01545 0.01751
V8 -0.00947 0.00769 0.00689
V9 0.01413 -0.01018 -0.00091
V10 -0.00201 -0.01099 -0.00720
V11 -0.00232 0.00246 0.00203
V12 0.00642 0.00397 0.00268
Ag1 0.00094 0.00214 -0.00132
Ag2 -0.00334 0.00370 -0.00073
Au1 0.00050 -0.00242 0.00200
Au2 -0.00098 0.00094 0.00128
Au3 -0.00103 -0.00083 -0.00241
Au4 -0.01425 -0.09676 -0.07716
Au5 0.00115 0.00048 0.00035
Au6 0.00213 -0.00047 -0.00078
Au7 -0.00090 -0.00038 0.00050
Au8 -0.00082 -0.00305 0.00114
Au9 0.00123 0.00090 -0.00004

O17 moved by 0.00007 0.00541 0.01399
O1 0.00170 0.00187 0.00128
O2 0.00372 0.00676 0.00196
O3 -0.00528 0.00076 0.00105
O4 -0.00014 0.00108 -0.00194
O5 -0.00404 -0.00006 0.00061
O6 0.00086 -0.00018 0.00129
O7 0.00347 -0.00360 0.00234
O8 0.00328 -0.00006 -0.00094
O9 -0.00277 -0.00117 0.00274
O10 0.00011 -0.00470 -0.00553
O11 -0.00163 -0.00232 -0.00125
O12 -0.00253 -0.00221 -0.00096
O13 0.00197 0.00336 0.00371
O14 -0.00043 -0.00006 0.00119
O15 -0.00124 0.00313 0.00765
O16 -0.00153 -0.00113 0.00166
O17 0.10659 -0.15126 -0.17665
O18 0.00053 -0.00131 0.00127
O19 -0.00194 0.00728 -0.02574
O20 -0.00033 0.00090 0.00178
O21 -0.01023 -0.01718 0.00884
O22 -0.02200 0.01211 0.00820
O23 0.00848 0.00370 0.00063
O24 -0.00286 -0.00025 0.00065
O25 -0.00026 0.01035 0.00721
O26 -0.00942 -0.00285 -0.00213
O27 -0.00131 -0.00614 -0.00117
O28 0.00776 -0.00040 0.00098
O29 -0.00208 -0.00029 0.00015
O30 0.00298 0.00054 -0.00162
O31 -0.00056 -0.00065 0.00128
O32 0.00966 -0.00165 0.00198
O33 -0.00040 0.00120 0.00099
O34 0.00022 -0.00139 -0.00210
O35 0.00367 0.00017 0.00208
O36 0.00270 -0.01009 -0.01017
K1 -0.00174 -0.00090 -0.00092
V1 -0.01211 -0.00468 -0.00397
V2 -0.00292 0.00381 0.00625
V3 0.00227 0.00624 0.00499
V4 0.00534 0.00798 -0.00808
V5 -0.00227 -0.00116 -0.00529
V6 0.00547 0.00003 -0.00303
V7 -0.08330 0.05227 0.07129
V8 -0.00417 0.00040 0.01115
V9 -0.00107 -0.01112 -0.00279
V10 -0.00422 -0.00131 -0.01303
V11 -0.00130 0.00034 0.00151
V12 0.00645 0.00365 -0.00051
Ag1 0.00224 -0.00009 -0.00182
Ag2 -0.00323 0.00201 -0.00269
Au1 -0.00045 0.00064 0.00186
Au2 -0.00039 0.00036 0.00103
Au3 -0.00198 -0.00050 0.00169
Au4 0.01188 0.09865 0.10985
Au5 0.00155 0.00059 0.00041
Au6 -0.00226 0.00208 0.00176
Au7 -0.00120 -0.00043 -0.00030
Au8 -0.00071 -0.00378 -0.00006
Au9 0.00140 0.00066 -0.00059

O17 moved by -0.00007 -0.00541 -0.01399
O1 0.00053 -0.00085 -0.00157
O2 -0.00387 -0.00592 -0.00003
O3 -0.00532 -0.00047 -0.00100
O4 -0.00310 -0.00152 0.00201
O5 -0.00376 0.00013 0.00030
O6 -0.00276 0.00384 -0.00403
O7 0.00043 0.00231 -0.00255
O8 -0.00117 -0.00039 0.00112
O9 -0.00107 0.00069 -0.00104
O10 -0.00013 -0.00591 -0.00815
O11 0.00266 0.00035 -0.00039
O12 -0.00201 -0.00520 -0.00575
O13 0.00207 0.00073 0.00083
O14 -0.00218 -0.00071 -0.00073
O15 -0.00288 0.01106 0.01059
O16 0.00049 0.00163 -0.00155
O17 -0.10487 0.15973 0.18483
O18 -0.00138 0.00088 -0.00133
O19 -0.00070 -0.00416 0.02166
O20 0.00001 0.00100 0.00111
O21 0.01056 0.01828 -0.01139
O22 0.02137 -0.01536 -0.01469
O23 0.01112 0.00417 0.00235
O24 -0.00243 -0.00167 -0.00146
O25 0.00028 0.01681 0.01497
O26 -0.00468 -0.00213 0.00001
O27 0.00173 0.00619 0.00143
O28 -0.00142 -0.00083 -0.00643
O29 -0.00216 -0.00058 -0.00050
O30 0.00251 -0.00636 0.00476
O31 -0.00076 -0.00023 -0.00049
O32 0.00614 -0.00025 -0.00376
O33 -0.00151 -0.00228 0.00380
O34 0.00115 -0.00381 -0.00404
O35 0.00201 -0.00065 0.00025
O36 0.00392 -0.01462 -0.01072
K1 -0.00188 -0.00044 0.00054
V1 0.01024 -0.00024 0.00087
V2 0.00030 0.00217 -0.00863
V3 0.00321 0.00432 0.01142
V4 -0.00563 -0.00265 0.00983
V5 -0.00105 -0.00182 0.00075
V6 0.00604 -0.00187 0.00298
V7 0.08075 -0.04989 -0.06402
V8 -0.01508 0.01456 0.00210
V9 0.00668 -0.01210 -0.01287
V10 0.00376 -0.01091 -0.00376
V11 -0.00146 0.00390 0.00319
V12 0.00714 0.00505 0.00638
Ag1 -0.00043 0.00360 -0.00110
Ag2 -0.00156 0.00501 0.00003
Au1 0.00024 -0.00242 0.00030
Au2 -0.00091 -0.00019 -0.00012
Au3 -0.00071 0.00045 -0.00228
Au4 -0.01211 -0.10912 -0.11794
Au5 0.00064 0.00039 0.00054
Au6 0.00341 -0.00061 -0.00093
Au7 -0.00078 -0.00016 0.00138
Au8 -0.00082 -0.00209 0.00228
Au9 0.00119 0.00117 0.00068

O18 moved by 0.01500 0.00000 0.00001
O1 0.00157 0.00057 0.00007
O2 0.00133 0.00129 0.00220
O3 -0.00485 -0.00236 -0.00201
O4 -0.00232 -0.00127 0.00157
O5 -0.00329 0.00197 -0.00078
O6 0.00214 -0.00147 0.00330
O7 0.00441 -0.00055 -0.00082
O8 0.00089 -0.00077 0.00013
O9 -0.00069 -0.00085 -0.00011
O10 0.00212 -0.00417 -0.00827
O11 0.00681 -0.00023 -0.00821
O12 -0.00202 -0.00603 -0.00379
O13 0.00059 -0.01803 -0.02089
O14 0.01786 -0.00493 0.01036
O15 -0.00340 0.02723 0.03156
O16 -0.02353 -0.01323 0.02056
O17 0.00242 -0.00147 0.00065
O18 -0.17088 0.12633 -0.13133
O19 -0.00114 0.00125 -0.00108
O20 -0.00366 0.00137 0.00253
O21 0.00308 0.00242 -0.00266
O22 0.00080 -0.00380 -0.00355
O23 0.01119 0.00471 0.00253
O24 -0.00009 -0.00012 -0.00196
O25 -0.00080 0.01580 0.01409
O26 -0.00956 -0.00322 -0.00129
O27 0.00041 0.00079 0.00172
O28 -0.02014 -0.02426 0.00780
O29 -0.00475 0.00097 0.00184
O30 0.00530 -0.00626 0.00521
O31 -0.00195 0.00032 -0.00048
O32 0.03263 -0.01307 0.00206
O33 -0.00305 -0.00259 0.00515
O34 0.00048 -0.00157 -0.00149
O35 0.00207 -0.00344 -0.00028
O36 0.00226 -0.01025 -0.00734
K1 -0.00008 -0.00280 0.00194
V1 -0.00391 -0.00020 -0.00488
V2 -0.00286 0.00418 -0.00531
V3 -0.00310 0.00318 0.01091
V4 -0.00992 -0.00065 0.00395
V5 0.06838 -0.05425 0.02436
V6 0.01284 0.01275 -0.00703
V7 -0.00414 0.00209 0.00213
V8 -0.00872 0.00562 0.00147
V9 0.01015 -0.00671 -0.02131
V10 0.09029 -0.04092 0.06949
V11 0.00346 0.00114 -0.00052
V12 0.00921 0.00839 0.00484
Ag1 0.00276 0.00212 0.00083
Ag2 -0.00485 0.00760 0.00051
Au1 -0.00059 -0.00121 -0.00269
Au2 0.00038 0.00121 0.00145
Au3 -0.00160 0.00008 -0.00127
Au4 -0.00021 -0.00094 -0.00107
Au5 0.00103 -0.00010 0.00015
Au6 0.00078 0.00032 -0.00067
Au7 -0.00087 -0.00198 -0.00022
Au8 -0.00140 -0.00115 0.00496
Au9 0.00071 0.00110 0.00099

O18 moved by -0.01500 0.00000 -0.00001
O1 0.00068 0.00047 -0.00032
O2 -0.00129 0.00019 0.00010
O3 -0.00575 0.00263 0.00204
O4 -0.00089 0.00085 -0.00155
O5 -0.00451 -0.00190 0.00170
O6 -0.00401 0.00507 -0.00598
O7 -0.00051 -0.00074 0.00062
O8 0.00122 0.00035 0.00004
O9 -0.00313 0.00037 0.00180
O10 -0.00213 -0.00642 -0.00541
O11 -0.00579 -0.00173 0.00655
O12 -0.00252 -0.00139 -0.00290
O13 0.00338 0.02186 0.02503
O14 -0.02010 0.00380 -0.00960
O15 -0.00065 -0.01348 -0.01364
O16 0.02215 0.01373 -0.02021
O17 -0.00182 0.00042 -0.00210
O18 0.17081 -0.12593 0.13479
O19 -0.00142 0.00168 -0.00259
O20 0.00331 0.00053 0.00037
O21 -0.00273 -0.00129 0.00008
O22 -0.00080 -0.00003 -0.00327
O23 0.00843 0.00318 0.00046
O24 -0.00520 -0.00182 0.00115
O25 0.00084 0.01134 0.00807
O26 -0.00448 -0.00174 -0.00081
O27 0.00000 -0.00078 -0.00147
O28 0.02669 0.02321 -0.01325
O29 0.00050 -0.00184 -0.00219
O30 0.00020 0.00045 -0.00206
O31 0.00063 -0.00123 0.00128
O32 -0.01732 0.01156 -0.00432
O33 0.00111 0.00148 -0.00034
O34 0.00088 -0.00363 -0.00465
O35 0.00360 0.00295 0.00261
O36 0.00436 -0.01452 -0.01361
K1 -0.00347 0.00157 -0.00231
V1 0.00183 -0.00467 0.00179
V2 0.00019 0.00171 0.00297
V3 0.00854 0.00739 0.00549
V4 0.00968 0.00601 -0.00217
V5 -0.07046 0.04856 -0.02764
V6 -0.00131 -0.01448 0.00694
V7 0.00214 0.00071 0.00594
V8 -0.01061 0.00948 0.01173
V9 -0.00463 -0.01653 0.00563
V10 -0.09268 0.03087 -0.09055
V11 -0.00619 0.00314 0.00524
V12 0.00436 0.00038 0.00102
Ag1 -0.00094 0.00144 -0.00372
Ag2 0.00006 -0.00056 -0.00314
Au1 0.00042 -0.00050 0.00494
Au2 -0.00169 -0.00105 -0.00055
Au3 -0.00110 -0.00014 0.00069
Au4 -0.00003 -0.00042 0.00149
Au5 0.00115 0.00107 0.00079
Au6 0.00034 0.00116 0.00150
Au7 -0.00110 0.00131 0.00123
Au8 -0.00014 -0.00479 -0.00282
Au9 0.00187 0.00072 -0.00091

O18 moved by 0.00698 0.01328 -0.00001
O1 0.00100 0.00067 -0.00009
O2 -0.00079 0.00042 0.00063
O3 -0.00496 0.00309 0.00255
O4 -0.00089 0.00071 -0.00120
O5 0.00041 0.00115 0.00056
O6 -0.00302 0.00427 -0.00471
O7 0.00308 -0.00334 0.00254
O8 0.00110 -0.00040 -0.00026
O9 -0.00182 0.00195 0.00033
O10 -0.00005 -0.00579 -0.00668
O11 0.00351 -0.00357 -0.00257
O12 -0.00242 -0.00246 -0.00311
O13 -0.00186 0.01808 0.01413
O14 -0.01928 -0.01689 -0.00552
O15 0.00278 -0.00971 0.00907
O16 0.00624 0.01834 -0.01712
O17 -0.00063 -0.00047 -0.00129
O18 0.02969 -0.14178 0.03391
O19 -0.00153 0.00182 -0.00241
O20 0.00238 0.00077 0.00020
O21 0.00037 0.00125 -0.00218
O22 -0.00043 -0.00049 -0.00276
O23 0.00912 0.00355 0.00088
O24 -0.00280 -0.00262 -0.00047
O25 0.00033 0.01238 0.00943
O26 -0.00572 -0.00153 -0.00082
O27 0.00016 -0.00046 -0.00061
O28 -0.00049 0.01043 -0.02089
O29 -0.00067 -0.00095 -0.00150
O30 0.00124 -0.00065 -0.00078
O31 -0.00058 0.00041 0.00196
O32 -0.00085 0.00020 0.00614
O33 -0.00032 -0.00001 0.00156
O34 0.00080 -0.00278 -0.00352
O35 0.00263 0.00144 0.00153
O36 0.00379 -0.01315 -0.01147
K1 -0.00556 -0.00427 -0.00262
V1 0.00063 -0.00429 0.00073
V2 -0.00091 0.00204 0.00140
V3 -0.00076 0.00540 0.00647
V4 -0.00137 0.00581 0.00019
V5 -0.02662 0.10907 -0.03013
V6 -0.00003 -0.01289 0.00545
V7 -0.00039 -0.00021 0.00492
V8 -0.00955 0.00822 0.00870
V9 -0.00187 -0.01574 -0.00033
V10 0.02587 0.02906 0.00089
V11 -0.00401 0.00276 0.00233
V12 0.00669 0.00054 0.00250
Ag1 -0.00023 -0.00028 -0.00340
Ag2 -0.00078 0.00106 -0.00259
Au1 -0.00039 -0.00097 0.00108
Au2 -0.00027 0.00081 0.00092
Au3 -0.00131 0.00007 0.00011
Au4 -0.00003 -0.00048 0.00070
Au5 0.00107 0.00079 0.00105
Au6 0.00049 0.00100 0.00097
Au7 0.00015 -0.00005 0.00413
Au8 -0.00135 -0.00288 0.00073
Au9 0.00103 0.00152 0.00039

O18 moved by -0.00698 -0.01328 0.00001
O1 0.00126 0.00038 -0.00016
O2 0.00085 0.00106 0.00169
O3 -0.00563 -0.00280 -0.00250
O4 -0.00234 -0.00116 0.00124
O5 -0.00827 -0.00108 0.00035
O6 0.00117 -0.00069 0.00207
O7 0.00082 0.00209 -0.00278
O8 0.00100 -0.00002 0.00044
O9 -0.00201 -0.00242 0.00137
O10 0.00004 -0.00480 -0.00700
O11 -0.00254 0.00160 0.00097
O12 -0.00212 -0.00498 -0.00359
O13 0.00610 -0.01435 -0.00977
O14 0.01701 0.01651 0.00610
O15 -0.00686 0.02396 0.00920
O16 -0.00730 -0.01816 0.01754
O17 0.00124 -0.00058 -0.00013
O18 -0.03464 0.14401 -0.03679
O19 -0.00102 0.00110 -0.00124
O20 -0.00275 0.00115 0.00271
O21 0.00001 -0.00011 -0.00039
O22 0.00044 -0.00336 -0.00405
O23 0.01053 0.00436 0.00213
O24 -0.00245 0.00066 -0.00039
O25 -0.00029 0.01478 0.01276
O26 -0.00835 -0.00343 -0.00128
O27 0.00025 0.00048 0.00088
O28 0.00645 -0.01172 0.01513
O29 -0.00361 0.00010 0.00117
O30 0.00428 -0.00518 0.00395
O31 -0.00076 -0.00128 -0.00114
O32 0.01688 -0.00213 -0.00806
O33 -0.00165 -0.00113 0.00331
O34 0.00056 -0.00240 -0.00259
O35 0.00303 -0.00197 0.00079
O36 0.00283 -0.01158 -0.00944
K1 0.00202 0.00308 0.00224
V1 -0.00273 -0.00057 -0.00386
V2 -0.00175 0.00386 -0.00379
V3 0.00625 0.00510 0.00997
V4 0.00106 -0.00047 0.00163
V5 0.02566 -0.11444 0.02677
V6 0.01161 0.01120 -0.00562
V7 -0.00164 0.00304 0.00308
V8 -0.00977 0.00686 0.00444
V9 0.00744 -0.00748 -0.01547
V10 -0.02516 -0.04155 -0.01596
V11 0.00132 0.00151 0.00232
V12 0.00694 0.00820 0.00338
Ag1 0.00203 0.00384 0.00054
Ag2 -0.00400 0.00600 -0.00003
Au1 0.00019 -0.00082 0.00110
Au2 -0.00102 -0.00066 -0.00001
Au3 -0.00138 -0.00013 -0.00069
Au4 -0.00020 -0.00088 -0.00031
Au5 0.00111 0.00018 -0.00013
Au6 0.00064 0.00048 -0.00016
Au7 -0.00213 -0.00057 -0.00312
Au8 -0.00019 -0.00295 0.00152
Au9 0.00157 0.00030 -0.00030

O18 moved by 0.00007 0.00541 0.01399
O1 0.00131 0.00108 0.00054
O2 0.00118 0.00126 0.00214
O3 -0.00520 -0.00084 -0.00067
O4 -0.00260 -0.00142 0.00185
O5 -0.00334 0.00079 -0.00096
O6 0.00118 -0.00043 0.00200
O7 0.00139 0.00190 -0.00253
O8 0.00045 0.00012 0.00084
O9 -0.00111 0.00000 -0.00027
O10 -0.00005 -0.00561 -0.00885
O11 -0.00664 0.00008 0.00212
O12 -0.00221 -0.00448 -0.00315
O13 -0.00297 0.00008 -0.01594
O14 0.00448 -0.00461 0.00245
O15 0.00635 0.01151 0.03290
O16 -0.00259 -0.01614 0.00950
O17 0.00151 -0.00120 0.00041
O18 -0.07689 0.01782 -0.18828
O19 -0.00060 0.00092 -0.00039
O20 -0.00262 0.00159 0.00250
O21 0.00049 0.00016 -0.00061
O22 0.00025 -0.00282 -0.00361
O23 0.01100 0.00458 0.00246
O24 -0.00051 -0.00213 -0.00264
O25 -0.00043 0.01475 0.01314
O26 -0.00874 -0.00341 -0.00128
O27 0.00032 0.00088 0.00174
O28 -0.00955 -0.01881 0.00512
O29 -0.00394 0.00039 0.00119
O30 0.00444 -0.00518 0.00418
O31 -0.00139 0.00130 0.00114
O32 0.02970 -0.00599 -0.01833
O33 -0.00280 -0.00244 0.00533
O34 0.00062 -0.00140 -0.00127
O35 0.00231 -0.00218 0.00019
O36 0.00268 -0.01049 -0.00745
K1 -0.00277 -0.00272 0.00260
V1 -0.00294 -0.00135 -0.00497
V2 -0.00132 0.00350 -0.00504
V3 0.00149 0.00433 0.01300
V4 0.00026 0.00239 0.00429
V5 -0.01663 0.04783 0.01969
V6 0.01072 0.00642 -0.00543
V7 -0.00241 0.00282 0.00187
V8 -0.00910 0.00643 0.00151
V9 0.00749 -0.00765 -0.01709
V10 0.07412 -0.04213 0.15380
V11 0.00102 0.00136 -0.00188
V12 0.00872 0.00450 0.00414
Ag1 0.00135 0.00086 -0.00001
Ag2 -0.00361 0.00542 0.00000
Au1 -0.00122 -0.00120 -0.00345
Au2 -0.00056 -0.00077 -0.00046
Au3 -0.00152 0.00010 -0.00120
Au4 -0.00017 -0.00100 -0.00085
Au5 0.00104 0.00014 -0.00032
Au6 0.00072 0.00044 -0.00065
Au7 0.00022 -0.00053 0.00177
Au8 -0.00217 0.00027 0.00344
Au9 0.00179 0.00089 -0.00026

O18 moved by -0.00007 -0.00541 -0.01399
O1 0.00094 -0.00003 -0.00078
O2 -0.00116 0.00021 0.00016
O3 -0.00541 0.00116 0.00074
O4 -0.00061 0.00100 -0.00184
O5 -0.00442 -0.00072 0.00188
O6 -0.00309 0.00408 -0.00475
O7 0.00250 -0.00319 0.00234
O8 0.00166 -0.00054 -0.00067
O9 -0.00272 -0.00046 0.00196
O10 0.00002 -0.00503 -0.00484
O11 0.00773 -0.00206 -0.00375
O12 -0.00233 -0.00291 -0.00355
O13 0.00703 0.00401 0.02051
O14 -0.00726 0.00368 -0.00216
O15 -0.01085 0.00259 -0.01549
O16 0.00172 0.01668 -0.00959
O17 -0.00094 0.00017 -0.00186
O18 0.08166 -0.02364 0.19349
O19 -0.00196 0.00200 -0.00327
O20 0.00233 0.00032 0.00037
O21 -0.00015 0.00096 -0.00194
O22 -0.00026 -0.00098 -0.00318
O23 0.00861 0.00330 0.00052
O24 -0.00481 0.00019 0.00185
O25 0.00047 0.01238 0.00902
O26 -0.00529 -0.00155 -0.00081
O27 0.00009 -0.00087 -0.00149
O28 0.01605 0.01780 -0.01073
O29 -0.00029 -0.00127 -0.00156
O30 0.00105 -0.00061 -0.00105
O31 0.00007 -0.00217 -0.00032
O32 -0.01437 0.00415 0.01699
O33 0.00087 0.00133 -0.00052
O34 0.00075 -0.00380 -0.00487
O35 0.00337 0.00173 0.00215
O36 0.00395 -0.01428 -0.01352
K1 -0.00084 0.00143 -0.00297
V1 0.00090 -0.00357 0.00190
V2 -0.00133 0.00238 0.00271
V3 0.00396 0.00625 0.00340
V4 -0.00048 0.00299 -0.00257
V5 0.01276 -0.04937 -0.02368
V6 0.00072 -0.00838 0.00543
V7 0.00044 -0.00002 0.00616
V8 -0.01023 0.00869 0.01171
V9 -0.00201 -0.01564 0.00147
V10 -0.07910 0.03386 -0.17585
V11 -0.00381 0.00291 0.00658
V12 0.00486 0.00416 0.00174
Ag1 0.00043 0.00268 -0.00292
Ag2 -0.00113 0.00158 -0.00266
Au1 0.00105 -0.00054 0.00572
Au2 -0.00074 0.00092 0.00136
Au3 -0.00116 -0.00016 0.00063
Au4 -0.00006 -0.00036 0.00128
Au5 0.00115 0.00084 0.00127
Au6 0.00040 0.00104 0.00149
Au7 -0.00220 -0.00005 -0.00064
Au8 0.00068 -0.00622 -0.00129
Au9 0.00081 0.00094 0.00034

O19 moved by 0.01500 0.00000 0.00001
O1 0.00184 -0.00205 -0.00057
O2 -0.00045 -0.00213 0.00050
O3 -0.00544 0.00091 0.00149
O4 0.00109 0.00135 -0.00233
O5 -0.00353 -0.00032 0.00038
O6 -0.00186 0.00252 -0.00225
O7 0.00499 -0.00529 0.00358
O8 0.00556 0.00390 -0.00133
O9 -0.00275 -0.00140 0.00299
O10 0.00036 -0.00403 -0.00449
O11 -0.00336 -0.00226 -0.00110
O12 -0.00169 -0.00334 -0.00294
O13 0.00207 0.00463 0.00533
O14 -0.00035 -0.00004 0.00132
O15 -0.00180 0.00448 0.00953
O16 -0.00232 -0.00168 0.00269
O17 0.02550 -0.01433 0.00395
O18 -0.00028 -0.00058 0.00085
O19 -0.18876 0.13640 -0.16428
O20 -0.00175 0.00169 0.00305
O21 -0.02419 -0.02183 0.01155
O22 -0.00089 0.02167 0.01683
O23 0.03523 0.00567 0.01879
O24 -0.00328 0.00081 0.00258
O25 0.00259 0.01385 0.00854
O26 -0.00719 -0.00202 -0.00356
O27 0.00201 0.00017 -0.00186
O28 0.00464 -0.00063 -0.00225
O29 -0.00518 0.00001 0.00104
O30 0.00517 -0.00262 0.00106
O31 0.00231 -0.00393 0.00445
O32 0.01031 -0.00159 0.00036
O33 -0.02890 -0.01611 0.02442
O34 0.00028 -0.00524 -0.00549
O35 0.00370 0.00009 0.00195
O36 0.00992 -0.04197 -0.02728
K1 -0.00144 -0.00102 -0.00123
V1 -0.00077 0.00066 0.00146
V2 -0.00964 0.00043 0.00281
V3 0.00111 0.00659 0.00323
V4 0.00775 0.01074 -0.01320
V5 -0.00149 -0.00203 -0.00720
V6 0.00961 -0.00117 -0.00240
V7 0.07042 -0.02483 0.06714
V8 0.09123 -0.06451 0.06362
V9 -0.00358 -0.01264 -0.00423
V10 -0.00272 -0.00357 -0.01024
V11 0.00725 0.01710 -0.00493
V12 0.00435 0.00667 -0.00042
Ag1 0.00298 -0.00015 -0.00131
Ag2 -0.00459 0.00159 -0.00372
Au1 0.00005 0.00528 0.00131
Au2 0.00004 -0.00014 0.00046
Au3 -0.00264 -0.00012 0.00063
Au4 -0.00003 0.00169 0.00351
Au5 -0.00057 -0.00186 -0.00304
Au6 -0.00012 0.00007 0.00113
Au7 -0.00087 -0.00078 0.00029
Au8 -0.00091 -0.00338 0.00018
Au9 0.00097 0.00060 -0.00135

O19 moved by -0.01500 0.00000 -0.00001
O1 0.00040 0.00312 0.00032
O2 0.00048 0.00361 0.00180
O3 -0.00516 -0.00061 -0.00143
O4 -0.00432 -0.00178 0.00236
O5 -0.00427 0.00038 0.00054
O6 -0.00003 0.00110 -0.00044
O7 -0.00108 0.00399 -0.00378
O8 -0.00350 -0.00431 0.00150
O9 -0.00109 0.00092 -0.00129
O10 -0.00039 -0.00658 -0.00919
O11 0.00439 0.00029 -0.00053
O12 -0.00285 -0.00407 -0.00375
O13 0.00198 -0.00054 -0.00079
O14 -0.00225 -0.00073 -0.00087
O15 -0.00231 0.00975 0.00876
O16 0.00128 0.00217 -0.00256
O17 -0.02440 0.01287 -0.00497
O18 -0.00055 0.00014 -0.00089
O19 0.18750 -0.13701 0.16095
O20 0.00144 0.00020 -0.00018
O21 0.02424 0.02277 -0.01418
O22 0.00081 -0.02510 -0.02340
O23 -0.01616 0.00248 -0.01633
O24 -0.00202 -0.00273 -0.00338
O25 -0.00254 0.01331 0.01362
O26 -0.00684 -0.00295 0.00145
O27 -0.00160 -0.00016 0.00212
O28 0.00162 -0.00060 -0.00330
O29 0.00096 -0.00088 -0.00140
O30 0.00034 -0.00319 0.00209
O31 -0.00366 0.00305 -0.00366
O32 0.00547 -0.00030 -0.00217
O33 0.02739 0.01502 -0.01984
O34 0.00109 0.00007 -0.00061
O35 0.00198 -0.00058 0.00038
O36 -0.00332 0.01774 0.00669
K1 -0.00218 -0.00032 0.00085
V1 -0.00128 -0.00560 -0.00456
V2 0.00702 0.00543 -0.00516
V3 0.00436 0.00396 0.01317
V4 -0.00803 -0.00539 0.01490
V5 -0.00183 -0.00093 0.00264
V6 0.00187 -0.00065 0.00231
V7 -0.07132 0.02632 -0.05616
V8 -0.11292 0.08390 -0.05392
V9 0.00907 -0.01062 -0.01151
V10 0.00227 -0.00871 -0.00662
V11 -0.01002 -0.01293 0.00963
V12 0.00924 0.00203 0.00628
Ag1 -0.00116 0.00368 -0.00161
Ag2 -0.00019 0.00542 0.00106
Au1 -0.00028 -0.00715 0.00080
Au2 -0.00135 0.00031 0.00046
Au3 -0.00003 0.00007 -0.00120
Au4 -0.00018 -0.00296 -0.00300
Au5 0.00275 0.00294 0.00407
Au6 0.00123 0.00141 -0.00031
Au7 -0.00111 0.00019 0.00079
Au8 -0.00062 -0.00248 0.00203
Au9 0.00164 0.00121 0.00144

O19 moved by 0.00698 0.01328 -0.00001
O1 0.00095 0.00148 0.00005
O2 0.00032 0.00204 0.00131
O3 -0.00528 -0.00008 -0.00052
O4 -0.00122 0.00105 -0.00065
O5 -0.00386 0.00005 0.00027
O6 -0.00077 0.00205 -0.00079
O7 0.00055 0.00182 -0.00187
O8 0.00722 0.00375 0.00163
O9 -0.00138 0.00045 -0.00025
O10 -0.00017 -0.00591 -0.00785
O11 0.00314 0.00067 0.00019
O12 -0.00244 -0.00376 -0.00344
O13 0.00209 0.00121 0.00137
O14 -0.00165 -0.00053 -0.00029
O15 -0.00226 0.00863 0.00923
O16 0.00014 0.00094 -0.00089
O17 -0.00678 0.00045 0.00411
O18 -0.00055 0.00008 -0.00032
O19 0.03348 -0.11604 0.04674
O20 0.00071 0.00081 0.00062
O21 -0.00199 0.01090 -0.01996
O22 0.00331 -0.01587 -0.00271
O23 -0.00096 -0.01857 0.00160
O24 -0.00232 -0.00164 -0.00181
O25 0.00039 0.01316 0.01163
O26 -0.00496 -0.00294 -0.00104
O27 -0.00012 -0.00051 0.00021
O28 0.00328 -0.00004 -0.00361
O29 -0.00083 -0.00076 -0.00111
O30 0.00392 -0.00496 0.00395
O31 -0.00212 0.00145 -0.00177
O32 0.00682 -0.00090 -0.00145
O33 0.00213 0.01101 -0.00988
O34 0.00076 -0.00129 -0.00205
O35 0.00237 -0.00037 0.00086
O36 -0.00623 0.00279 -0.00889
K1 -0.00202 -0.00052 0.00041
V1 -0.00134 -0.00490 -0.00167
V2 -0.00518 0.00382 -0.00209
V3 0.00331 0.00459 0.01058
V4 -0.00592 -0.00290 0.00797
V5 -0.00167 -0.00142 -0.00052
V6 0.00404 -0.00080 0.00055
V7 0.01987 0.02639 0.01402
V8 -0.03880 0.10715 -0.03814
V9 0.00060 -0.00956 -0.00841
V10 0.00048 -0.00773 -0.00794
V11 -0.00552 -0.00555 0.00698
V12 0.00793 0.00309 0.00462
Ag1 0.00087 0.00245 -0.00216
Ag2 -0.00183 0.00398 -0.00082
Au1 0.00071 -0.00539 0.00101
Au2 -0.00036 -0.00150 -0.00089
Au3 -0.00130 0.00043 -0.00017
Au4 -0.00053 -0.00070 -0.00017
Au5 0.00135 0.00021 0.00178
Au6 -0.00007 -0.00007 -0.00040
Au7 -0.00107 -0.00002 0.00097
Au8 -0.00065 -0.00268 0.00140
Au9 0.00138 0.00104 0.00054

O19 moved by -0.00698 -0.01328 0.00001
O1 0.00130 -0.00043 -0.00030
O2 -0.00028 -0.00054 0.00100
O3 -0.00532 0.00038 0.00057
O4 -0.00200 -0.00148 0.00067
O5 -0.00396 0.00001 0.00066
O6 -0.00111 0.00155 -0.00191
O7 0.00335 -0.00310 0.00166
O8 -0.00503 -0.00408 -0.00142
O9 -0.00246 -0.00092 0.00194
O10 0.00015 -0.00470 -0.00583
O11 -0.00209 -0.00262 -0.00182
O12 -0.00211 -0.00366 -0.00326
O13 0.00196 0.00286 0.00316
O14 -0.00097 -0.00024 0.00073
O15 -0.00187 0.00558 0.00902
O16 -0.00117 -0.00043 0.00100
O17 0.00725 -0.00144 -0.00549
O18 -0.00030 -0.00051 0.00026
O19 -0.03345 0.11887 -0.04812
O20 -0.00102 0.00110 0.00226
O21 0.00252 -0.00980 0.01764
O22 -0.00329 0.01196 -0.00408
O23 0.02043 0.02621 0.00133
O24 -0.00297 -0.00030 0.00100
O25 -0.00038 0.01401 0.01058
O26 -0.00907 -0.00201 -0.00105
O27 0.00053 0.00051 0.00005
O28 0.00295 -0.00121 -0.00194
O29 -0.00341 -0.00011 0.00075
O30 0.00159 -0.00087 -0.00078
O31 0.00078 -0.00231 0.00255
O32 0.00896 -0.00098 -0.00037
O33 -0.00417 -0.01201 0.01459
O34 0.00060 -0.00390 -0.00407
O35 0.00329 -0.00011 0.00146
O36 0.01260 -0.02735 -0.01210
K1 -0.00161 -0.00081 -0.00078
V1 -0.00075 0.00001 -0.00141
V2 0.00251 0.00211 -0.00026
V3 0.00217 0.00596 0.00584
V4 0.00562 0.00824 -0.00619
V5 -0.00165 -0.00155 -0.00400
V6 0.00744 -0.00102 -0.00061
V7 -0.02312 -0.02321 -0.00795
V8 0.01848 -0.09236 0.05085
V9 0.00495 -0.01370 -0.00737
V10 -0.00090 -0.00456 -0.00887
V11 0.00276 0.00977 -0.00224
V12 0.00568 0.00562 0.00127
Ag1 0.00092 0.00110 -0.00075
Ag2 -0.00292 0.00306 -0.00182
Au1 -0.00088 0.00356 0.00114
Au2 -0.00093 0.00165 0.00180
Au3 -0.00139 -0.00048 -0.00041
Au4 0.00029 -0.00067 0.00057
Au5 0.00083 0.00079 -0.00081
Au6 0.00120 0.00154 0.00123
Au7 -0.00091 -0.00056 0.00012
Au8 -0.00088 -0.00318 0.00082
Au9 0.00122 0.00078 -0.00045

O19 moved by 0.00007 0.00541 0.01399
O1 0.00163 -0.00106 -0.00015
O2 -0.00055 -0.00133 0.00051
O3 -0.00540 0.00110 0.00175
O4 0.00036 0.00111 -0.00203
O5 -0.00355 -0.00024 0.00046
O6 -0.00169 0.00301 -0.00156
O7 0.00506 -0.00562 0.00387
O8 0.00405 0.00150 -0.00227
O9 -0.00298 -0.00161 0.00343
O10 0.00035 -0.00398 -0.00437
O11 -0.00338 -0.00286 -0.00137
O12 -0.00173 -0.00307 -0.00262
O13 0.00222 0.00477 0.00564
O14 -0.00012 0.00000 0.00153
O15 -0.00192 0.00567 0.00945
O16 -0.00247 -0.00192 0.00323
O17 0.02767 -0.01127 -0.01853
O18 0.00021 -0.00102 0.00152
O19 -0.10696 0.05983 -0.20909
O20 -0.00151 0.00135 0.00292
O21 -0.01762 -0.02410 0.01597
O22 0.00601 0.01463 0.02336
O23 0.02746 0.00515 0.01205
O24 -0.00317 0.00057 0.00249
O25 0.00164 0.01242 0.00807
O26 -0.01242 -0.00254 -0.00187
O27 0.00078 -0.00057 -0.00256
O28 0.00359 -0.00145 -0.00152
O29 -0.00526 0.00042 0.00155
O30 0.00293 -0.00071 -0.00099
O31 0.00234 -0.00408 0.00477
O32 0.01007 -0.00148 0.00043
O33 -0.01084 -0.02288 0.02198
O34 0.00022 -0.00483 -0.00515
O35 0.00394 0.00022 0.00213
O36 0.00094 -0.02374 -0.03871
K1 -0.00149 -0.00103 -0.00158
V1 -0.00012 -0.00120 0.00108
V2 -0.00542 0.00179 0.00517
V3 0.00130 0.00669 0.00271
V4 0.00803 0.01185 -0.01384
V5 -0.00174 -0.00174 -0.00807
V6 0.00883 -0.00114 -0.00345
V7 0.06306 -0.03134 0.15737
V8 -0.00076 0.01666 0.05175
V9 0.00346 -0.01184 -0.00388
V10 -0.00228 -0.00345 -0.01082
V11 0.00763 0.01609 -0.00594
V12 0.00421 0.00642 -0.00120
Ag1 0.00298 -0.00103 -0.00338
Ag2 -0.00436 0.00152 -0.00357
Au1 0.00041 0.00017 0.00151
Au2 -0.00043 0.00051 0.00111
Au3 -0.00157 -0.00037 -0.00035
Au4 -0.00122 0.00364 0.00290
Au5 0.00000 -0.00069 -0.00202
Au6 0.00035 0.00080 0.00183
Au7 -0.00087 -0.00079 -0.00034
Au8 -0.00092 -0.00347 0.00004
Au9 0.00101 0.00056 -0.00134

O19 moved by -0.00007 -0.00541 -0.01399
O1 0.00062 0.00208 -0.00010
O2 0.00057 0.00275 0.00177
O3 -0.00520 -0.00079 -0.00168
O4 -0.00358 -0.00154 0.00206
O5 -0.00424 0.00029 0.00046
O6 -0.00020 0.00061 -0.00115
O7 -0.00112 0.00427 -0.00403
O8 -0.00202 -0.00194 0.00241
O9 -0.00086 0.00113 -0.00171
O10 -0.00037 -0.00661 -0.00928
O11 0.00436 0.00086 -0.00028
O12 -0.00281 -0.00435 -0.00408
O13 0.00183 -0.00065 -0.00107
O14 -0.00247 -0.00077 -0.00107
O15 -0.00221 0.00851 0.00881
O16 0.00141 0.00239 -0.00308
O17 -0.02646 0.01002 0.01649
O18 -0.00105 0.00058 -0.00156
O19 0.09919 -0.05285 0.19844
O20 0.00117 0.00056 -0.00002
O21 0.01758 0.02479 -0.01832
O22 -0.00566 -0.01809 -0.02926
O23 -0.00778 0.00302 -0.00901
O24 -0.00213 -0.00248 -0.00326
O25 -0.00156 0.01473 0.01407
O26 -0.00168 -0.00242 -0.00026
O27 -0.00037 0.00061 0.00281
O28 0.00268 0.00020 -0.00403
O29 0.00100 -0.00130 -0.00189
O30 0.00259 -0.00508 0.00411
O31 -0.00364 0.00316 -0.00392
O32 0.00576 -0.00042 -0.00223
O33 0.00865 0.02179 -0.01704
O34 0.00115 -0.00037 -0.00098
O35 0.00174 -0.00071 0.00021
O36 0.00569 -0.00093 0.01802
K1 -0.00213 -0.00031 0.00119
V1 -0.00193 -0.00366 -0.00417
V2 0.00279 0.00406 -0.00750
V3 0.00416 0.00388 0.01364
V4 -0.00820 -0.00639 0.01539
V5 -0.00158 -0.00124 0.00348
V6 0.00271 -0.00068 0.00335
V7 -0.06065 0.03056 -0.14289
V8 -0.01821 -0.00224 -0.03868
V9 0.00202 -0.01141 -0.01178
V10 0.00181 -0.00880 -0.00602
V11 -0.01034 -0.01169 0.01056
V12 0.00936 0.00232 0.00703
Ag1 -0.00113 0.00451 0.00045
Ag2 -0.00046 0.00546 0.00088
Au1 -0.00061 -0.00196 0.00065
Au2 -0.00087 -0.00032 -0.00018
Au3 -0.00112 0.00030 -0.00023
Au4 0.00099 -0.00487 -0.00241
Au5 0.00216 0.00168 0.00295
Au6 0.00077 0.00067 -0.00100
Au7 -0.00111 0.00020 0.00142
Au8 -0.00061 -0.00239 0.00216
Au9 0.00159 0.00125 0.00141

O20 moved by 0.01500 0.00000 0.00001
O1 0.00244 -0.00472 -0.00239
O2 0.00456 0.00210 0.00293
O3 -0.01489 -0.03768 -0.03540
O4 -0.00512 -0.00474 0.00500
O5 -0.00848 0.00166 0.00227
O6 0.02528 -0.02077 0.04006
O7 0.00360 -0.00258 0.00153
O8 0.00046 -0.00006 -0.00003
O9 0.00296 -0.00028 0.00742
O10 0.00218 -0.00892 0.00060
O11 0.00069 -0.00098 -0.00148
O12 0.01035 -0.00172 -0.00162
O13 0.00297 -0.00056 -0.00163
O14 0.00376 0.00158 0.00161
O15 -0.00223 0.00646 0.00819
O16 0.02348 0.03803 -0.02608
O17 0.00042 -0.00048 -0.00092
O18 -0.00394 0.00455 -0.00453
O19 -0.00290 0.00330 -0.00399
O20 -0.43470 0.06639 0.06687
O21 0.00050 0.00102 -0.00189
O22 0.00009 -0.00279 -0.00442
O23 -0.00100 0.00253 0.00061
O24 -0.00238 -0.00268 -0.00218
O25 0.00041 0.01237 0.00921
O26 -0.00769 -0.00251 -0.00168
O27 0.00036 -0.00138 -0.00103
O28 0.00389 0.00073 -0.00434
O29 -0.00705 0.00144 0.00125
O30 0.00302 -0.00325 0.00183
O31 0.00685 0.00833 -0.00002
O32 0.00697 -0.00099 -0.00068
O33 -0.00028 0.00067 0.00199
O34 0.00298 0.00354 -0.00582
O35 0.01186 0.00168 0.00297
O36 0.00351 -0.01317 -0.01115
K1 0.00142 -0.00106 0.00025
V1 -0.01417 0.01719 -0.01446
V2 0.00099 0.00701 -0.00196
V3 0.00259 0.00649 -0.00436
V4 -0.00128 0.00481 0.00244
V5 -0.01373 -0.01220 0.01708
V6 0.40064 -0.07189 -0.07161
V7 -0.00023 0.00111 0.00626
V8 -0.00714 0.00748 0.00875
V9 0.00239 -0.01080 -0.00551
V10 0.00221 -0.00740 -0.00409
V11 0.00055 -0.01110 0.00464
V12 -0.01835 -0.00601 -0.00796
Ag1 0.00133 0.00173 -0.00013
Ag2 -0.00351 0.00379 -0.00134
Au1 -0.00014 -0.00085 0.00140
Au2 -0.00058 0.00028 0.00102
Au3 -0.00093 0.00075 0.00042
Au4 -0.00078 -0.00095 0.00005
Au5 0.01806 0.02412 0.02337
Au6 0.00051 0.00117 0.00121
Au7 -0.00126 -0.00027 -0.00024
Au8 -0.00260 -0.00203 0.00132
Au9 0.00106 0.00254 0.00045

O20 moved by -0.01500 0.00000 -0.00001
O1 -0.00016 0.00565 0.00209
O2 -0.00445 -0.00060 -0.00058
O3 0.00370 0.03652 0.03412
O4 0.00185 0.00424 -0.00489
O5 0.00064 -0.00158 -0.00130
O6 -0.02677 0.02394 -0.04180
O7 0.00032 0.00127 -0.00173
O8 0.00164 -0.00036 0.00019
O9 -0.00680 -0.00017 -0.00584
O10 -0.00214 -0.00165 -0.01421
O11 0.00036 -0.00099 -0.00016
O12 -0.01526 -0.00560 -0.00498
O13 0.00109 0.00460 0.00609
O14 -0.00629 -0.00231 -0.00113
O15 -0.00189 0.00773 0.01004
O16 -0.02418 -0.03666 0.02568
O17 0.00019 -0.00057 -0.00052
O18 0.00303 -0.00491 0.00440
O19 0.00028 -0.00033 0.00026
O20 0.40572 -0.05649 -0.05602
O21 -0.00012 0.00015 -0.00072
O22 -0.00009 -0.00106 -0.00242
O23 0.02073 0.00537 0.00243
O24 -0.00291 0.00068 0.00132
O25 -0.00036 0.01475 0.01291
O26 -0.00639 -0.00245 -0.00045
O27 0.00005 0.00136 0.00127
O28 0.00238 -0.00195 -0.00126
O29 0.00275 -0.00225 -0.00158
O30 0.00250 -0.00257 0.00131
O31 -0.00814 -0.00941 0.00090
O32 0.00882 -0.00091 -0.00115
O33 -0.00170 -0.00183 0.00287
O34 -0.00158 -0.00866 -0.00026
O35 -0.00608 -0.00219 -0.00066
O36 0.00313 -0.01165 -0.00983
K1 -0.00498 -0.00028 -0.00063
V1 0.01190 -0.02177 0.01117
V2 -0.00364 -0.00105 -0.00039
V3 0.00280 0.00402 0.02066
V4 0.00097 0.00056 -0.00061
V5 0.01024 0.00906 -0.02133
V6 -0.35910 0.06326 0.06456
V7 -0.00176 0.00169 0.00185
V8 -0.01194 0.00777 0.00457
V9 0.00314 -0.01243 -0.01014
V10 -0.00262 -0.00488 -0.01263
V11 -0.00334 0.01528 -0.00003
V12 0.03195 0.01489 0.01392
Ag1 0.00047 0.00181 -0.00272
Ag2 -0.00126 0.00325 -0.00128
Au1 -0.00007 -0.00092 0.00078
Au2 -0.00071 -0.00011 -0.00009
Au3 -0.00173 -0.00084 -0.00103
Au4 0.00053 -0.00042 0.00035
Au5 -0.01715 -0.02353 -0.02284
Au6 0.00061 0.00031 -0.00038
Au7 -0.00072 -0.00033 0.00129
Au8 0.00100 -0.00377 0.00092
Au9 0.00154 -0.00071 -0.00035

O20 moved by 0.00698 0.01328 -0.00001
O1 0.00126 -0.00001 -0.00024
O2 0.00116 0.00120 0.00099
O3 -0.03009 -0.01192 -0.01018
O4 -0.00265 -0.00088 0.00073
O5 -0.00480 0.00010 0.00081
O6 0.00085 -0.00326 0.00661
O7 0.00199 -0.00102 -0.00007
O8 0.00073 0.00004 -0.00006
O9 -0.00052 -0.00222 0.00567
O10 -0.00147 -0.00523 -0.00977
O11 0.00063 -0.00096 -0.00096
O12 0.00225 -0.00532 -0.00429
O13 0.00238 0.00120 0.00114
O14 0.00068 0.00062 0.00109
O15 -0.00215 0.00701 0.00897
O16 0.01660 0.00419 -0.00910
O17 0.00041 -0.00053 -0.00085
O18 -0.00168 0.00161 -0.00137
O19 -0.00136 0.00181 -0.00226
O20 -0.14050 -0.10680 -0.05893
O21 0.00029 0.00072 -0.00148
O22 0.00004 -0.00211 -0.00360
O23 0.00734 0.00242 0.00749
O24 -0.00268 -0.00114 -0.00066
O25 0.00006 0.01326 0.01089
O26 -0.00724 -0.00254 -0.00110
O27 -0.00008 0.00006 -0.00016
O28 0.00339 -0.00011 -0.00312
O29 -0.00313 0.00416 -0.00048
O30 0.00264 -0.00288 0.00165
O31 0.00929 0.00705 0.00053
O32 0.00753 -0.00063 -0.00081
O33 0.00167 0.00274 -0.00068
O34 0.00315 0.00080 -0.00837
O35 0.00485 0.00053 0.00225
O36 0.00355 -0.01166 -0.01041
K1 -0.00121 -0.00210 -0.00226
V1 -0.00237 -0.00017 -0.00320
V2 -0.00019 0.00325 -0.00101
V3 0.00410 0.00979 0.00646
V4 -0.00036 0.00287 0.00125
V5 -0.00567 -0.00577 0.00363
V6 0.14702 0.01672 -0.01023
V7 -0.00107 0.00138 0.00450
V8 -0.01597 0.00376 0.00838
V9 0.00282 -0.01140 -0.00750
V10 0.00063 -0.00686 -0.00723
V11 -0.00605 -0.01166 0.00856
V12 -0.00740 0.00475 -0.00300
Ag1 0.00091 0.00180 -0.00121
Ag2 -0.00278 0.00360 -0.00153
Au1 0.00003 -0.00098 0.00114
Au2 -0.00075 0.00021 0.00047
Au3 -0.00237 0.00099 0.00080
Au4 -0.00025 -0.00066 0.00032
Au5 0.01733 0.10042 0.07995
Au6 0.00040 0.00162 0.00221
Au7 -0.00054 -0.00117 -0.00050
Au8 -0.00117 -0.00342 0.00095
Au9 0.00054 0.00271 -0.00082

O20 moved by -0.00698 -0.01328 0.00001
O1 0.00099 0.00108 0.00001
O2 -0.00116 0.00027 0.00130
O3 0.01947 0.01226 0.01001
O4 -0.00054 0.00049 -0.00075
O5 -0.00299 -0.00004 0.00013
O6 -0.00291 0.00706 -0.00965
O7 0.00191 -0.00026 -0.00015
O8 0.00139 -0.00046 0.00023
O9 -0.00334 0.00178 -0.00404
O10 0.00142 -0.00535 -0.00395
O11 0.00043 -0.00100 -0.00067
O12 -0.00683 -0.00206 -0.00240
O13 0.00167 0.00288 0.00340
O14 -0.00329 -0.00138 -0.00064
O15 -0.00197 0.00720 0.00929
O16 -0.01732 -0.00373 0.00908
O17 0.00019 -0.00052 -0.00059
O18 0.00082 -0.00202 0.00130
O19 -0.00120 0.00111 -0.00140
O20 0.14162 0.10724 0.05749
O21 0.00008 0.00043 -0.00110
O22 -0.00004 -0.00173 -0.00321
O23 0.01229 0.00565 -0.00414
O24 -0.00261 -0.00081 -0.00015
O25 -0.00003 0.01389 0.01128
O26 -0.00683 -0.00242 -0.00101
O27 0.00049 -0.00004 0.00043
O28 0.00285 -0.00114 -0.00243
O29 -0.00109 -0.00514 0.00016
O30 0.00287 -0.00293 0.00150
O31 -0.01096 -0.00821 0.00025
O32 0.00825 -0.00125 -0.00101
O33 -0.00365 -0.00390 0.00553
O34 -0.00185 -0.00604 0.00240
O35 0.00076 -0.00102 0.00008
O36 0.00308 -0.01306 -0.01050
K1 -0.00242 0.00078 0.00190
V1 0.00041 -0.00490 0.00022
V2 -0.00250 0.00261 -0.00133
V3 0.00134 0.00075 0.00994
V4 0.00005 0.00246 0.00051
V5 0.00238 0.00276 -0.00816
V6 -0.13614 -0.02030 0.01057
V7 -0.00095 0.00143 0.00354
V8 -0.00339 0.01132 0.00480
V9 0.00273 -0.01184 -0.00822
V10 -0.00104 -0.00543 -0.00958
V11 0.00343 0.01618 -0.00403
V12 0.02119 0.00390 0.00892
Ag1 0.00087 0.00175 -0.00169
Ag2 -0.00198 0.00343 -0.00111
Au1 -0.00022 -0.00080 0.00103
Au2 -0.00054 -0.00005 0.00044
Au3 -0.00033 -0.00105 -0.00137
Au4 0.00002 -0.00070 0.00009
Au5 -0.01583 -0.09623 -0.07487
Au6 0.00073 -0.00016 -0.00139
Au7 -0.00144 0.00059 0.00159
Au8 -0.00036 -0.00244 0.00126
Au9 0.00204 -0.00086 0.00090

O20 moved by 0.00007 0.00541 0.01399
O1 0.00066 0.00226 0.00002
O2 -0.00111 0.00065 0.00053
O3 -0.03368 0.00867 0.00765
O4 -0.00121 0.00104 -0.00112
O5 -0.00128 -0.00199 0.00375
O6 0.00138 0.00561 -0.02076
O7 0.00315 -0.00211 0.00150
O8 0.00108 -0.00010 0.00043
O9 0.00243 0.00019 0.00265
O10 0.00080 -0.01008 -0.00829
O11 0.00119 -0.00077 -0.00001
O12 -0.00389 -0.00673 -0.00705
O13 0.00163 0.00262 0.00331
O14 -0.00291 -0.00152 -0.00015
O15 -0.00212 0.00757 0.01013
O16 -0.00948 -0.01480 0.00822
O17 0.00004 -0.00050 -0.00041
O18 0.00071 -0.00219 0.00203
O19 0.00050 -0.00041 0.00052
O20 0.07736 -0.15042 -0.17297
O21 -0.00055 -0.00049 -0.00003
O22 0.00005 -0.00138 -0.00254
O23 0.01326 0.01097 0.00192
O24 -0.00282 -0.00023 0.00051
O25 -0.00031 0.01475 0.01310
O26 -0.00629 -0.00227 -0.00014
O27 -0.00026 0.00086 0.00069
O28 0.00243 -0.00138 -0.00140
O29 -0.00019 -0.00017 -0.00109
O30 0.00270 -0.00297 0.00213
O31 0.00062 0.00350 -0.00346
O32 0.00749 -0.00076 -0.00044
O33 0.00018 0.00051 0.00074
O34 -0.00109 -0.00855 -0.00345
O35 -0.00071 -0.00009 0.00074
O36 0.00343 -0.01089 -0.00887
K1 -0.00315 -0.00340 -0.00312
V1 0.00329 -0.00828 0.00204
V2 -0.00132 0.00166 -0.00167
V3 -0.00291 0.01089 0.00364
V4 -0.00088 0.00351 -0.00142
V5 0.00376 0.00309 -0.01001
V6 -0.04380 0.04140 0.05974
V7 -0.00141 0.00213 0.00144
V8 -0.01950 0.00489 0.00353
V9 0.00290 -0.01219 -0.01063
V10 -0.00024 -0.00554 -0.01124
V11 -0.00202 0.00403 0.00966
V12 0.00359 0.00548 0.00812
Ag1 0.00112 0.00155 -0.00277
Ag2 -0.00248 0.00326 -0.00223
Au1 0.00019 -0.00117 0.00055
Au2 -0.00079 -0.00010 -0.00025
Au3 -0.00316 0.00110 0.00098
Au4 0.00029 -0.00060 0.00013
Au5 0.01337 0.11102 0.12054
Au6 -0.00005 0.00023 0.00216
Au7 -0.00078 -0.00039 0.00091
Au8 -0.00011 -0.00398 0.00079
Au9 0.00089 0.00298 0.00073

O20 moved by -0.00007 -0.00541 -0.01399
O1 0.00159 -0.00125 -0.00030
O2 0.00117 0.00084 0.00179
O3 0.02386 -0.00877 -0.00773
O4 -0.00203 -0.00149 0.00118
O5 -0.00656 0.00208 -0.00288
O6 -0.00323 -0.00212 0.01834
O7 0.00075 0.00083 -0.00171
O8 0.00102 -0.00032 -0.00026
O9 -0.00635 -0.00068 -0.00099
O10 -0.00082 -0.00051 -0.00536
O11 -0.00013 -0.00119 -0.00162
O12 -0.00063 -0.00070 0.00033
O13 0.00242 0.00145 0.00122
O14 0.00032 0.00076 0.00062
O15 -0.00200 0.00664 0.00813
O16 0.00843 0.01528 -0.00809
O17 0.00057 -0.00055 -0.00103
O18 -0.00157 0.00177 -0.00208
O19 -0.00304 0.00329 -0.00414
O20 -0.07752 0.14276 0.16672
O21 0.00091 0.00163 -0.00254
O22 -0.00004 -0.00245 -0.00427
O23 0.00657 -0.00244 0.00143
O24 -0.00247 -0.00171 -0.00131
O25 0.00035 0.01240 0.00908
O26 -0.00779 -0.00270 -0.00197
O27 0.00066 -0.00085 -0.00043
O28 0.00382 0.00013 -0.00415
O29 -0.00405 -0.00067 0.00073
O30 0.00281 -0.00285 0.00103
O31 -0.00192 -0.00438 0.00430
O32 0.00828 -0.00112 -0.00137
O33 -0.00211 -0.00161 0.00404
O34 0.00242 0.00330 -0.00267
O35 0.00641 -0.00039 0.00160
O36 0.00320 -0.01383 -0.01203
K1 -0.00046 0.00209 0.00275
V1 -0.00540 0.00347 -0.00516
V2 -0.00133 0.00425 -0.00068
V3 0.00844 -0.00042 0.01276
V4 0.00057 0.00182 0.00318
V5 -0.00707 -0.00607 0.00544
V6 0.05438 -0.04280 -0.05930
V7 -0.00061 0.00069 0.00657
V8 0.00000 0.01022 0.00964
V9 0.00265 -0.01104 -0.00510
V10 -0.00017 -0.00675 -0.00559
V11 -0.00077 0.00017 -0.00491
V12 0.00994 0.00322 -0.00234
Ag1 0.00066 0.00199 -0.00012
Ag2 -0.00228 0.00377 -0.00041
Au1 -0.00038 -0.00061 0.00162
Au2 -0.00051 0.00026 0.00115
Au3 0.00044 -0.00114 -0.00155
Au4 -0.00052 -0.00076 0.00028
Au5 -0.01116 -0.10099 -0.11147
Au6 0.00118 0.00125 -0.00131
Au7 -0.00120 -0.00020 0.00016
Au8 -0.00144 -0.00188 0.00143
Au9 0.00172 -0.00116 -0.00063

O21 moved by 0.01500 0.00000 0.00001
O1 0.00109 -0.00029 -0.00119
O2 -0.00198 -0.00060 -0.00048
O3 -0.00563 -0.00117 -0.00159
O4 -0.00252 -0.00070 0.00108
O5 -0.00687 0.00173 0.00071
O6 -0.00210 0.00290 -0.00325
O7 -0.02004 0.02392 -0.01187
O8 0.00025 0.00315 0.00165
O9 0.00078 0.00296 -0.00294
O10 -0.00096 -0.00771 -0.01063
O11 0.02641 0.01349 -0.00463
O12 -0.00219 -0.00444 -0.00479
O13 0.00303 0.00445 0.00240
O14 0.00097 0.00060 -0.00124
O15 -0.00020 0.00669 0.01059
O16 0.00008 0.00112 -0.00117
O17 0.02405 0.00462 -0.01410
O18 0.00247 -0.00153 0.00081
O19 -0.02561 0.01156 -0.02458
O20 0.00015 0.00091 0.00067
O21 -0.16642 -0.14796 0.13086
O22 -0.00132 0.02123 0.02042
O23 0.00678 0.00300 -0.00015
O24 -0.00474 -0.02060 -0.01987
O25 0.00201 0.01306 0.01296
O26 -0.00330 -0.00599 0.00101
O27 0.00062 0.00241 0.00066
O28 0.00578 -0.00063 -0.00230
O29 -0.00126 -0.00076 -0.00087
O30 0.00468 -0.00300 0.00296
O31 -0.00130 0.00050 -0.00113
O32 0.01112 -0.00181 0.00435
O33 0.00182 0.00275 -0.00123
O34 0.00105 -0.00279 -0.00324
O35 0.00309 0.00029 0.00113
O36 0.00244 -0.00978 -0.00876
K1 -0.00380 0.00104 0.00116
V1 0.00275 -0.00116 0.00020
V2 -0.00016 -0.00098 -0.00351
V3 0.01085 -0.00207 0.02300
V4 0.06501 0.02959 -0.05712
V5 -0.00542 -0.00314 0.00057
V6 0.00570 -0.00095 0.00322
V7 0.08995 0.08371 -0.04036
V8 -0.00086 -0.00424 0.01509
V9 -0.00572 -0.01026 -0.01203
V10 -0.00830 -0.00390 -0.01217
V11 -0.00343 -0.00008 0.00510
V12 0.00551 0.00329 0.00711
Ag1 0.00280 0.00099 -0.00315
Ag2 -0.00511 -0.00031 -0.00327
Au1 -0.00069 -0.00061 0.00080
Au2 -0.00141 -0.00350 -0.00416
Au3 -0.00151 -0.00012 0.00071
Au4 -0.00042 0.00157 0.00238
Au5 0.00135 0.00080 0.00104
Au6 -0.00024 0.00061 -0.00061
Au7 -0.00118 0.00004 0.00169
Au8 0.00057 -0.00333 0.00080
Au9 0.00152 0.00141 0.00132

O21 moved by -0.01500 0.00000 -0.00001
O1 0.00116 0.00134 0.00095
O2 0.00202 0.00207 0.00279
O3 -0.00497 0.00148 0.00165
O4 -0.00069 0.00029 -0.00106
O5 -0.00092 -0.00167 0.00021
O6 0.00022 0.00071 0.00055
O7 0.02414 -0.02535 0.01159
O8 0.00186 -0.00357 -0.00149
O9 -0.00462 -0.00344 0.00464
O10 0.00095 -0.00289 -0.00303
O11 -0.02578 -0.01586 0.00339
O12 -0.00235 -0.00298 -0.00191
O13 0.00102 -0.00037 0.00215
O14 -0.00359 -0.00137 0.00170
O15 -0.00393 0.00753 0.00766
O16 -0.00113 -0.00063 0.00130
O17 -0.02298 -0.00524 0.01223
O18 -0.00333 0.00111 -0.00087
O19 0.02277 -0.00871 0.02073
O20 -0.00047 0.00100 0.00221
O21 0.16617 0.14639 -0.13427
O22 0.00123 -0.02480 -0.02686
O23 0.01283 0.00489 0.00314
O24 -0.00046 0.01898 0.01927
O25 -0.00197 0.01409 0.00922
O26 -0.01074 0.00104 -0.00311
O27 -0.00021 -0.00239 -0.00042
O28 0.00046 -0.00062 -0.00324
O29 -0.00299 -0.00011 0.00053
O30 0.00084 -0.00281 0.00020
O31 -0.00003 -0.00139 0.00194
O32 0.00463 -0.00007 -0.00615
O33 -0.00376 -0.00387 0.00606
O34 0.00031 -0.00240 -0.00288
O35 0.00258 -0.00078 0.00120
O36 0.00418 -0.01495 -0.01215
K1 0.00019 -0.00239 -0.00155
V1 -0.00482 -0.00375 -0.00331
V2 -0.00254 0.00682 0.00117
V3 -0.00538 0.01262 -0.00663
V4 -0.06594 -0.02567 0.06126
V5 0.00213 0.00017 -0.00514
V6 0.00579 -0.00088 -0.00331
V7 -0.09072 -0.07722 0.04645
V8 -0.01844 0.01929 -0.00189
V9 0.01122 -0.01300 -0.00372
V10 0.00794 -0.00839 -0.00466
V11 0.00070 0.00434 -0.00041
V12 0.00809 0.00542 -0.00125
Ag1 -0.00099 0.00253 0.00026
Ag2 0.00032 0.00733 0.00061
Au1 0.00050 -0.00117 0.00137
Au2 0.00011 0.00374 0.00514
Au3 -0.00118 0.00007 -0.00127
Au4 0.00021 -0.00285 -0.00189
Au5 0.00083 0.00019 -0.00010
Au6 0.00136 0.00087 0.00145
Au7 -0.00079 -0.00063 -0.00062
Au8 -0.00212 -0.00253 0.00142
Au9 0.00108 0.00040 -0.00124

O21 moved by 0.00698 0.01328 -0.00001
O1 0.00106 -0.00054 -0.00169
O2 -0.00325 -0.00112 -0.00149
O3 -0.00571 -0.00178 -0.00234
O4 -0.00259 -0.00010 0.00192
O5 -0.00930 0.00358 0.00149
O6 -0.00259 0.00335 -0.00414
O7 -0.02089 0.03864 -0.03034
O8 -0.00008 0.00521 0.00232
O9 0.00253 0.00533 -0.00556
O10 -0.00138 -0.00910 -0.01294
O11 0.03803 0.01538 0.00272
O12 -0.00220 -0.00499 -0.00564
O13 0.00342 0.00592 0.00285
O14 0.00213 0.00085 -0.00195
O15 0.00006 0.00646 0.01166
O16 0.00048 0.00174 -0.00198
O17 0.04230 -0.01756 -0.01677
O18 0.00255 -0.00100 0.00003
O19 -0.03269 0.02703 -0.04394
O20 0.00037 0.00087 0.00010
O21 -0.21209 -0.30733 0.18426
O22 0.00491 0.03973 0.03079
O23 0.00462 0.00214 -0.00187
O24 -0.00815 -0.03831 -0.02182
O25 0.00254 0.01194 0.01295
O26 -0.00950 -0.00470 0.00150
O27 0.00082 0.00364 0.00086
O28 0.00468 -0.00343 0.00055
O29 -0.00055 -0.00096 -0.00135
O30 0.00416 -0.00099 0.00209
O31 -0.00207 0.00147 -0.00242
O32 0.00637 -0.00368 0.00218
O33 0.00398 0.00559 -0.00433
O34 0.00115 -0.00278 -0.00330
O35 0.00316 0.00015 0.00081
O36 0.00173 -0.00746 -0.00743
K1 -0.00444 0.00175 0.00128
V1 0.00483 -0.00052 0.00060
V2 0.00033 -0.00455 -0.00369
V3 0.01693 -0.00848 0.03233
V4 0.04544 0.05812 -0.05210
V5 -0.00666 -0.00498 0.00199
V6 0.00540 -0.00106 0.00500
V7 0.12530 0.21751 -0.08509
V8 0.00633 -0.01427 0.02319
V9 -0.00178 -0.00918 -0.01276
V10 -0.00540 -0.00146 -0.01389
V11 -0.00485 -0.00205 0.00737
V12 0.00525 0.00252 0.01003
Ag1 0.00378 -0.00132 -0.00475
Ag2 -0.00679 -0.00264 -0.00478
Au1 -0.00007 -0.00173 -0.00004
Au2 -0.00141 -0.00486 -0.00543
Au3 -0.00150 -0.00001 0.00117
Au4 -0.00102 0.00221 0.00484
Au5 0.00158 0.00104 0.00172
Au6 -0.00001 0.00116 -0.00047
Au7 -0.00134 0.00028 0.00223
Au8 0.00045 -0.00244 0.00142
Au9 0.00163 0.00176 0.00211

O21 moved by -0.00698 -0.01328 0.00001
O1 0.00119 0.00158 0.00144
O2 0.00325 0.00256 0.00374
O3 -0.00489 0.00208 0.00240
O4 -0.00064 -0.00030 -0.00187
O5 0.00156 -0.00354 -0.00062
O6 0.00069 0.00028 0.00142
O7 0.02475 -0.03991 0.03018
O8 0.00222 -0.00559 -0.00216
O9 -0.00636 -0.00579 0.00723
O10 0.00136 -0.00150 -0.00074
O11 -0.03727 -0.01752 -0.00416
O12 -0.00235 -0.00243 -0.00106
O13 0.00063 -0.00179 0.00172
O14 -0.00471 -0.00160 0.00239
O15 -0.00419 0.00777 0.00665
O16 -0.00151 -0.00124 0.00209
O17 -0.04044 0.01571 0.01482
O18 -0.00344 0.00060 -0.00012
O19 0.02929 -0.02384 0.03943
O20 -0.00069 0.00103 0.00279
O21 0.20390 0.29273 -0.18288
O22 -0.00476 -0.04207 -0.03639
O23 0.01490 0.00571 0.00481
O24 0.00318 0.03739 0.02109
O25 -0.00244 0.01520 0.00926
O26 -0.00444 -0.00034 -0.00358
O27 -0.00040 -0.00359 -0.00061
O28 0.00159 0.00215 -0.00608
O29 -0.00369 0.00009 0.00099
O30 0.00142 -0.00485 0.00111
O31 0.00073 -0.00235 0.00321
O32 0.00920 0.00174 -0.00411
O33 -0.00585 -0.00662 0.00906
O34 0.00022 -0.00240 -0.00281
O35 0.00252 -0.00065 0.00151
O36 0.00486 -0.01721 -0.01344
K1 0.00081 -0.00308 -0.00165
V1 -0.00683 -0.00438 -0.00370
V2 -0.00306 0.01034 0.00132
V3 -0.01147 0.01898 -0.01581
V4 -0.04874 -0.05594 0.05910
V5 0.00334 0.00195 -0.00654
V6 0.00609 -0.00077 -0.00506
V7 -0.11643 -0.19717 0.08361
V8 -0.02540 0.02905 -0.00979
V9 0.00709 -0.01403 -0.00307
V10 0.00514 -0.01082 -0.00298
V11 0.00208 0.00624 -0.00264
V12 0.00834 0.00618 -0.00413
Ag1 -0.00188 0.00477 0.00182
Ag2 0.00191 0.00957 0.00204
Au1 -0.00010 -0.00007 0.00218
Au2 0.00005 0.00507 0.00638
Au3 -0.00119 -0.00004 -0.00173
Au4 0.00083 -0.00341 -0.00420
Au5 0.00060 -0.00005 -0.00076
Au6 0.00111 0.00030 0.00129
Au7 -0.00063 -0.00087 -0.00115
Au8 -0.00202 -0.00338 0.00081
Au9 0.00097 0.00005 -0.00202

O21 moved by 0.00007 0.00541 0.01399
O1 0.00105 0.00159 0.00126
O2 0.00155 0.00156 0.00236
O3 -0.00515 0.00145 0.00170
O4 -0.00105 0.00114 0.00008
O5 -0.00165 -0.00151 0.00015
O6 0.00022 0.00068 0.00096
O7 0.01680 -0.02187 0.01012
O8 0.00193 -0.00252 -0.00142
O9 -0.00404 -0.00281 0.00405
O10 0.00061 -0.00366 -0.00383
O11 -0.02388 -0.00796 -0.01589
O12 -0.00228 -0.00281 -0.00177
O13 0.00149 0.00060 0.00223
O14 -0.00286 -0.00109 0.00150
O15 -0.00343 0.00570 0.00666
O16 -0.00143 -0.00095 0.00165
O17 -0.00964 -0.00336 0.00375
O18 -0.00103 -0.00056 0.00062
O19 0.00266 -0.01612 0.01266
O20 -0.00055 0.00101 0.00227
O21 0.07250 0.03646 -0.18777
O22 0.00624 -0.00426 -0.02570
O23 0.01234 0.00511 0.00320
O24 -0.00925 0.00563 0.02316
O25 -0.00001 0.01299 0.00869
O26 -0.00879 -0.00108 -0.00327
O27 0.00005 -0.00111 0.00003
O28 0.00328 0.00151 -0.00498
O29 -0.00306 -0.00007 0.00057
O30 0.00173 -0.00273 0.00049
O31 0.00035 -0.00166 0.00233
O32 0.01558 -0.00016 0.00195
O33 -0.00319 -0.00327 0.00552
O34 0.00044 -0.00199 -0.00238
O35 0.00305 -0.00007 0.00176
O36 0.00406 -0.01418 -0.01169
K1 -0.00035 -0.00205 -0.00117
V1 -0.00316 -0.00366 -0.00467
V2 -0.00303 0.00379 0.00048
V3 -0.00337 0.01162 -0.00367
V4 -0.06094 -0.03772 0.15170
V5 0.00056 0.00057 -0.00511
V6 0.00604 -0.00063 -0.00366
V7 0.00800 0.03605 0.03243
V8 -0.01706 0.01605 -0.00114
V9 0.00522 -0.01190 -0.00231
V10 -0.00178 -0.00601 -0.00439
V11 0.00025 0.00361 -0.00092
V12 0.00685 0.00495 -0.00127
Ag1 0.00019 0.00146 -0.00002
Ag2 -0.00094 0.00547 -0.00005
Au1 0.00020 -0.00083 0.00203
Au2 0.00027 0.00377 0.00382
Au3 -0.00121 0.00011 -0.00121
Au4 -0.00059 -0.00099 0.00016
Au5 0.00084 0.00023 -0.00044
Au6 0.00030 0.00056 0.00033
Au7 -0.00080 -0.00064 -0.00059
Au8 -0.00126 -0.00394 -0.00010
Au9 0.00112 0.00050 -0.00124

O21 moved by -0.00007 -0.00541 -0.01399
O1 0.00120 -0.00053 -0.00150
O2 -0.00149 -0.00007 -0.00003
O3 -0.00544 -0.00113 -0.00163
O4 -0.00217 -0.00157 -0.00007
O5 -0.00612 0.00155 0.00076
O6 -0.00209 0.00292 -0.00364
O7 -0.01261 0.02027 -0.01022
O8 0.00019 0.00206 0.00157
O9 0.00018 0.00230 -0.00231
O10 -0.00062 -0.00692 -0.00981
O11 0.02444 0.00591 0.01384
O12 -0.00226 -0.00460 -0.00492
O13 0.00255 0.00346 0.00230
O14 0.00021 0.00030 -0.00104
O15 -0.00072 0.00850 0.01157
O16 0.00039 0.00144 -0.00152
O17 0.01001 0.00252 -0.00503
O18 0.00016 0.00014 -0.00068
O19 -0.00500 0.01909 -0.01612
O20 0.00023 0.00089 0.00063
O21 -0.06722 -0.02974 0.17972
O22 -0.00625 0.00046 0.01888
O23 0.00731 0.00278 -0.00019
O24 0.00363 -0.00749 -0.02311
O25 0.00003 0.01420 0.01349
O26 -0.00521 -0.00388 0.00116
O27 0.00036 0.00110 0.00022
O28 0.00295 -0.00274 -0.00060
O29 -0.00120 -0.00080 -0.00091
O30 0.00378 -0.00311 0.00268
O31 -0.00167 0.00076 -0.00151
O32 0.00027 -0.00171 -0.00375
O33 0.00121 0.00211 -0.00065
O34 0.00091 -0.00321 -0.00375
O35 0.00262 -0.00042 0.00057
O36 0.00257 -0.01060 -0.00925
K1 -0.00324 0.00069 0.00077
V1 0.00103 -0.00125 0.00157
V2 0.00034 0.00215 -0.00283
V3 0.00876 -0.00099 0.01992
V4 0.05712 0.03927 -0.14510
V5 -0.00383 -0.00352 0.00054
V6 0.00545 -0.00120 0.00355
V7 -0.01086 -0.03517 -0.02452
V8 -0.00233 -0.00081 0.01422
V9 0.00030 -0.01137 -0.01342
V10 0.00143 -0.00630 -0.01237
V11 -0.00296 0.00068 0.00558
V12 0.00675 0.00378 0.00709
Ag1 0.00159 0.00209 -0.00284
Ag2 -0.00380 0.00160 -0.00257
Au1 -0.00039 -0.00094 0.00015
Au2 -0.00154 -0.00352 -0.00284
Au3 -0.00148 -0.00017 0.00063
Au4 0.00037 -0.00039 0.00019
Au5 0.00135 0.00075 0.00137
Au6 0.00082 0.00091 0.00050
Au7 -0.00117 0.00005 0.00165
Au8 -0.00029 -0.00192 0.00231
Au9 0.00147 0.00131 0.00131

O22 moved by 0.01500 0.00000 0.00001
O1 0.00104 0.00074 0.00027
O2 0.00034 0.00023 0.00082
O3 -0.00538 0.00008 -0.00039
O4 -0.00099 0.00048 -0.00057
O5 -0.00820 0.00157 0.00382
O6 -0.00116 0.00202 -0.00151
O7 0.00082 0.00039 -0.00130
O8 0.00360 0.00144 -0.00264
O9 -0.00239 -0.00010 -0.00033
O10 -0.00009 -0.00561 -0.00686
O11 0.00197 0.00005 -0.00026
O12 -0.00218 -0.00333 -0.00296
O13 -0.00304 0.00227 0.00160
O14 -0.00119 -0.00031 0.00021
O15 -0.00216 0.00558 0.00735
O16 -0.00040 0.00027 -0.00009
O17 -0.01431 -0.01807 -0.01726
O18 0.00038 -0.00113 0.00060
O19 -0.00200 0.00552 0.00292
O20 -0.00007 0.00095 0.00149
O21 -0.00095 0.00680 0.00288
O22 -0.07936 -0.02491 -0.02664
O23 0.01079 0.00444 0.00175
O24 -0.00291 -0.00021 -0.00012
O25 -0.00070 0.01516 0.01237
O26 0.00796 0.00283 0.00237
O27 0.00005 -0.00099 -0.00034
O28 0.00651 -0.00194 -0.00509
O29 -0.00242 -0.00038 -0.00016
O30 0.00607 -0.00580 0.00137
O31 -0.00018 -0.00087 0.00094
O32 0.01062 -0.00318 -0.00009
O33 -0.00206 -0.00187 0.00362
O34 0.00058 -0.00255 -0.00313
O35 0.00378 0.00043 0.00197
O36 0.00302 -0.01263 -0.00993
K1 -0.00235 -0.00070 0.00015
V1 -0.00119 -0.00307 -0.00146
V2 -0.00448 0.00358 0.00019
V3 0.00410 0.00460 0.00874
V4 -0.00153 -0.00038 0.00340
V5 -0.00252 -0.00114 -0.00250
V6 0.00590 -0.00082 0.00021
V7 0.06278 0.03363 0.03435
V8 -0.01109 0.01046 0.00369
V9 -0.00570 -0.01190 -0.00900
V10 -0.00328 -0.00379 -0.00734
V11 -0.00085 0.00297 0.00159
V12 0.00521 0.00384 0.00263
Ag1 0.02046 -0.01204 -0.01284
Ag2 0.01132 0.00985 0.00673
Au1 0.00024 -0.00085 0.00164
Au2 -0.00110 0.00081 -0.00067
Au3 -0.00134 0.00002 -0.00044
Au4 -0.00109 0.00039 0.00136
Au5 0.00094 0.00038 0.00026
Au6 0.00055 0.00024 -0.00001
Au7 -0.00086 -0.00033 0.00057
Au8 -0.00084 -0.00403 0.00223
Au9 0.00130 0.00091 -0.00011

O22 moved by -0.01500 0.00000 -0.00001
O1 0.00122 0.00030 -0.00051
O2 -0.00030 0.00123 0.00147
O3 -0.00522 0.00023 0.00045
O4 -0.00221 -0.00089 0.00058
O5 0.00047 -0.00152 -0.00295
O6 -0.00072 0.00159 -0.00119
O7 0.00307 -0.00168 0.00109
O8 -0.00150 -0.00185 0.00279
O9 -0.00145 -0.00036 0.00198
O10 0.00006 -0.00503 -0.00684
O11 -0.00086 -0.00199 -0.00136
O12 -0.00236 -0.00408 -0.00374
O13 0.00710 0.00190 0.00302
O14 -0.00140 -0.00046 0.00025
O15 -0.00196 0.00862 0.01089
O16 -0.00065 0.00022 0.00022
O17 0.01506 0.01680 0.01559
O18 -0.00121 0.00069 -0.00064
O19 -0.00031 -0.00284 -0.00639
O20 -0.00025 0.00096 0.00139
O21 0.00159 -0.00550 -0.00574
O22 0.07882 0.01709 0.01621
O23 0.00886 0.00346 0.00125
O24 -0.00237 -0.00175 -0.00072
O25 0.00075 0.01195 0.00976
O26 -0.02232 -0.00789 -0.00452
O27 0.00035 0.00098 0.00058
O28 -0.00024 0.00059 -0.00043
O29 -0.00184 -0.00049 -0.00019
O30 -0.00055 0.00002 0.00170
O31 -0.00115 -0.00001 -0.00013
O32 0.00516 0.00128 -0.00172
O33 0.00011 0.00074 0.00123
O34 0.00077 -0.00264 -0.00300
O35 0.00191 -0.00090 0.00037
O36 0.00361 -0.01215 -0.01102
K1 -0.00127 -0.00063 -0.00054
V1 -0.00089 -0.00184 -0.00163
V2 0.00182 0.00229 -0.00246
V3 0.00138 0.00598 0.00770
V4 0.00112 0.00567 -0.00154
V5 -0.00082 -0.00183 -0.00207
V6 0.00561 -0.00100 -0.00030
V7 -0.06438 -0.02805 -0.02370
V8 -0.00832 0.00471 0.00944
V9 0.01125 -0.01129 -0.00666
V10 0.00287 -0.00842 -0.00949
V11 -0.00187 0.00131 0.00310
V12 0.00835 0.00486 0.00325
Ag1 -0.01956 0.01655 0.01065
Ag2 -0.01545 -0.00224 -0.00874
Au1 -0.00044 -0.00092 0.00053
Au2 -0.00021 -0.00065 0.00158
Au3 -0.00135 -0.00008 -0.00013
Au4 0.00081 -0.00168 -0.00088
Au5 0.00125 0.00060 0.00068
Au6 0.00056 0.00124 0.00084
Au7 -0.00111 -0.00026 0.00051
Au8 -0.00070 -0.00183 -0.00002
Au9 0.00130 0.00091 0.00019

O22 moved by 0.00698 0.01328 -0.00001
O1 0.00115 0.00112 0.00086
O2 0.00126 0.00153 0.00163
O3 -0.00554 0.00031 0.00067
O4 0.00076 0.00248 -0.00227
O5 -0.00215 -0.00105 -0.00194
O6 -0.00032 0.00128 -0.00001
O7 -0.00062 0.00352 -0.00305
O8 0.00857 0.00258 -0.00676
O9 -0.00213 0.00028 -0.00048
O10 -0.00006 -0.00578 -0.00711
O11 0.00621 0.00178 0.00068
O12 -0.00214 -0.00271 -0.00197
O13 0.00019 0.01241 0.01140
O14 0.00205 0.00065 0.00107
O15 -0.00269 0.00724 0.00718
O16 -0.00254 -0.00189 0.00277
O17 -0.03967 0.00065 0.00137
O18 -0.00173 0.00168 -0.00150
O19 0.01888 -0.02117 0.02523
O20 -0.00088 0.00116 0.00189
O21 0.01984 0.03325 -0.01333
O22 -0.05617 -0.27131 -0.21934
O23 0.01195 0.00490 0.00260
O24 -0.00259 -0.00316 -0.00265
O25 -0.00076 0.01202 0.00927
O26 -0.00600 -0.00454 -0.00195
O27 -0.00038 -0.00356 -0.00185
O28 0.00450 -0.00416 -0.00408
O29 -0.00280 -0.00023 0.00012
O30 0.00496 -0.00457 -0.00042
O31 0.00014 -0.00130 0.00162
O32 0.00661 -0.00096 -0.00333
O33 -0.00360 -0.00354 0.00545
O34 0.00031 -0.00237 -0.00323
O35 0.00467 0.00050 0.00252
O36 0.00423 -0.01576 -0.01338
K1 -0.00220 -0.00037 -0.00032
V1 -0.00452 -0.00437 -0.00213
V2 -0.00808 0.00537 0.00420
V3 0.00340 0.00380 0.01020
V4 -0.01148 -0.00651 0.01589
V5 -0.00266 -0.00685 -0.00802
V6 0.00718 0.00015 -0.00244
V7 0.05432 0.25170 0.20047
V8 -0.01739 0.01913 -0.00050
V9 0.00070 -0.00677 -0.00424
V10 0.00228 -0.00450 -0.00496
V11 0.00041 0.00412 0.00047
V12 0.00413 0.00358 0.00144
Ag1 0.00135 -0.00062 -0.00166
Ag2 0.00932 0.00521 0.00374
Au1 0.00032 -0.00091 0.00093
Au2 -0.00098 0.00134 -0.00196
Au3 -0.00140 0.00006 -0.00060
Au4 0.00152 -0.00238 -0.00047
Au5 0.00084 0.00035 0.00004
Au6 0.00036 -0.00001 0.00019
Au7 -0.00119 -0.00056 0.00022
Au8 -0.00111 -0.00319 0.00226
Au9 0.00135 0.00094 -0.00038

O22 moved by -0.00698 -0.01328 0.00001
O1 0.00110 -0.00008 -0.00112
O2 -0.00124 -0.00008 0.00066
O3 -0.00506 -0.00002 -0.00062
O4 -0.00396 -0.00289 0.00228
O5 -0.00569 0.00110 0.00288
O6 -0.00158 0.00234 -0.00271
O7 0.00454 -0.00487 0.00289
O8 -0.00641 -0.00299 0.00680
O9 -0.00174 -0.00076 0.00210
O10 0.00004 -0.00483 -0.00658
O11 -0.00516 -0.00372 -0.00230
O12 -0.00240 -0.00472 -0.00474
O13 0.00378 -0.00824 -0.00677
O14 -0.00463 -0.00142 -0.00062
O15 -0.00144 0.00699 0.01109
O16 0.00150 0.00238 -0.00264
O17 0.04105 -0.00161 -0.00258
O18 0.00086 -0.00209 0.00143
O19 -0.02168 0.02449 -0.02908
O20 0.00056 0.00074 0.00099
O21 -0.01972 -0.03279 0.01065
O22 0.05438 0.27745 0.22587
O23 0.00766 0.00298 0.00038
O24 -0.00268 0.00133 0.00190
O25 0.00081 0.01516 0.01293
O26 -0.00793 -0.00037 -0.00011
O27 0.00079 0.00356 0.00209
O28 0.00175 0.00289 -0.00144
O29 -0.00145 -0.00064 -0.00047
O30 0.00062 -0.00128 0.00357
O31 -0.00148 0.00043 -0.00083
O32 0.00910 -0.00088 0.00149
O33 0.00167 0.00243 -0.00064
O34 0.00105 -0.00282 -0.00291
O35 0.00100 -0.00098 -0.00019
O36 0.00238 -0.00897 -0.00754
K1 -0.00142 -0.00097 -0.00006
V1 0.00245 -0.00053 -0.00093
V2 0.00538 0.00054 -0.00656
V3 0.00208 0.00679 0.00618
V4 0.01121 0.01181 -0.01439
V5 -0.00068 0.00385 0.00345
V6 0.00432 -0.00196 0.00238
V7 -0.05615 -0.25955 -0.20629
V8 -0.00193 -0.00408 0.01370
V9 0.00474 -0.01649 -0.01159
V10 -0.00260 -0.00784 -0.01190
V11 -0.00314 0.00013 0.00425
V12 0.00945 0.00512 0.00447
Ag1 0.00058 0.00424 -0.00123
Ag2 -0.01301 0.00237 -0.00552
Au1 -0.00052 -0.00086 0.00125
Au2 -0.00032 -0.00116 0.00289
Au3 -0.00130 -0.00012 0.00004
Au4 -0.00173 0.00115 0.00095
Au5 0.00134 0.00063 0.00091
Au6 0.00075 0.00147 0.00065
Au7 -0.00079 -0.00003 0.00086
Au8 -0.00041 -0.00264 -0.00005
Au9 0.00125 0.00088 0.00046

O22 moved by 0.00007 0.00541 0.01399
O1 0.00106 0.00183 0.00204
O2 0.00178 0.00185 0.00280
O3 -0.00568 0.00092 0.00190
O4 -0.00058 0.00104 -0.00074
O5 -0.00084 -0.00124 -0.00389
O6 0.00053 0.00038 0.00158
O7 -0.00117 0.00417 -0.00378
O8 0.00098 -0.00308 -0.00063
O9 -0.00183 0.00042 0.00016
O10 -0.00003 -0.00597 -0.00687
O11 0.00568 0.00127 -0.00015
O12 -0.00204 -0.00187 -0.00090
O13 0.00201 0.01625 0.01441
O14 0.00335 0.00111 0.00161
O15 -0.00279 0.00537 0.00474
O16 -0.00371 -0.00308 0.00443
O17 -0.04571 0.01249 0.01097
O18 -0.00124 0.00149 -0.00126
O19 0.02560 -0.01750 0.03770
O20 -0.00140 0.00132 0.00238
O21 0.03020 0.03636 -0.03802
O22 -0.02650 -0.32166 -0.33568
O23 0.01341 0.00541 0.00329
O24 -0.00283 -0.00636 -0.00516
O25 -0.00056 0.01011 0.00709
O26 -0.01505 -0.00761 -0.00561
O27 -0.00037 -0.00277 -0.00083
O28 0.00510 -0.00297 -0.00504
O29 -0.00308 -0.00012 0.00064
O30 0.00193 -0.00166 -0.00355
O31 0.00119 -0.00225 0.00319
O32 0.01215 -0.00538 -0.00186
O33 -0.00448 -0.00476 0.00694
O34 0.00027 -0.00203 -0.00251
O35 0.00610 0.00113 0.00353
O36 0.00499 -0.01731 -0.01382
K1 -0.00195 -0.00024 -0.00080
V1 -0.00531 -0.00428 -0.00494
V2 -0.00054 0.00457 0.00356
V3 0.00341 0.00360 0.01060
V4 -0.01078 -0.00485 0.02037
V5 -0.00315 -0.00792 -0.01068
V6 0.00799 0.00037 -0.00504
V7 0.03362 0.28824 0.31218
V8 -0.02315 0.02439 -0.00563
V9 0.00511 -0.00699 0.00146
V10 -0.00298 -0.00249 -0.00167
V11 0.00074 0.00506 -0.00196
V12 0.00218 0.00285 -0.00065
Ag1 -0.00723 0.00413 0.00533
Ag2 0.00544 0.00271 0.00061
Au1 0.00003 0.00010 0.00158
Au2 -0.00130 0.00132 -0.00004
Au3 -0.00128 -0.00013 -0.00126
Au4 0.00268 -0.00240 -0.00292
Au5 0.00074 0.00021 -0.00039
Au6 0.00039 0.00018 0.00037
Au7 -0.00126 -0.00079 -0.00022
Au8 -0.00117 -0.00388 0.00204
Au9 0.00137 0.00092 -0.00099

O22 moved by -0.00007 -0.00541 -0.01399
O1 0.00119 -0.00080 -0.00230
O2 -0.00178 -0.00042 -0.00054
O3 -0.00492 -0.00062 -0.00185
O4 -0.00269 -0.00152 0.00082
O5 -0.00695 0.00128 0.00475
O6 -0.00242 0.00324 -0.00429
O7 0.00512 -0.00559 0.00364
O8 0.00099 0.00259 0.00089
O9 -0.00200 -0.00088 0.00147
O10 0.00001 -0.00466 -0.00684
O11 -0.00471 -0.00327 -0.00151
O12 -0.00251 -0.00554 -0.00581
O13 0.00197 -0.01207 -0.00980
O14 -0.00593 -0.00188 -0.00116
O15 -0.00133 0.00884 0.01354
O16 0.00267 0.00358 -0.00432
O17 0.04764 -0.01371 -0.01265
O18 0.00037 -0.00189 0.00118
O19 -0.02875 0.02090 -0.04222
O20 0.00109 0.00058 0.00050
O21 -0.03056 -0.03585 0.03659
O22 0.02917 0.34323 0.34936
O23 0.00612 0.00244 -0.00033
O24 -0.00246 0.00451 0.00443
O25 0.00061 0.01712 0.01516
O26 0.00129 0.00273 0.00357
O27 0.00078 0.00283 0.00112
O28 0.00116 0.00175 -0.00052
O29 -0.00116 -0.00075 -0.00099
O30 0.00357 -0.00416 0.00672
O31 -0.00253 0.00138 -0.00240
O32 0.00358 0.00352 -0.00003
O33 0.00258 0.00370 -0.00217
O34 0.00109 -0.00316 -0.00361
O35 -0.00041 -0.00162 -0.00119
O36 0.00160 -0.00734 -0.00701
K1 -0.00167 -0.00111 0.00043
V1 0.00331 -0.00058 0.00183
V2 -0.00196 0.00130 -0.00605
V3 0.00200 0.00703 0.00581
V4 0.01061 0.01028 -0.01891
V5 -0.00019 0.00493 0.00614
V6 0.00350 -0.00219 0.00498
V7 -0.03877 -0.31173 -0.32582
V8 0.00408 -0.00963 0.01890
V9 0.00028 -0.01642 -0.01735
V10 0.00265 -0.00990 -0.01516
V11 -0.00350 -0.00084 0.00668
V12 0.01140 0.00584 0.00656
Ag1 0.00823 0.00012 -0.00771
Ag2 -0.00928 0.00493 -0.00268
Au1 -0.00023 -0.00188 0.00060
Au2 0.00001 -0.00114 0.00100
Au3 -0.00141 0.00006 0.00070
Au4 -0.00289 0.00116 0.00353
Au5 0.00145 0.00078 0.00134
Au6 0.00073 0.00129 0.00046
Au7 -0.00072 0.00020 0.00130
Au8 -0.00039 -0.00194 0.00016
Au9 0.00124 0.00091 0.00107

O23 moved by 0.01500 0.00000 0.00001
O1 0.00288 -0.00711 0.00056
O2 -0.00417 0.00015 -0.00082
O3 -0.00554 0.00140 0.00140
O4 -0.00081 -0.00103 -0.00133
O5 -0.00502 0.00023 0.00150
O6 -0.00192 0.00298 -0.00270
O7 0.00325 -0.00257 0.00181
O8 0.00656 -0.00110 -0.00127
O9 -0.00203 -0.00041 0.00152
O10 0.00055 -0.00375 -0.00372
O11 -0.00005 -0.00098 -0.00086
O12 -0.00132 -0.00159 -0.00155
O13 0.00224 0.00305 0.00386
O14 -0.00095 -0.00044 0.00063
O15 -0.00185 0.01007 0.01162
O16 -0.00296 -0.00269 0.00330
O17 0.00387 -0.00163 -0.00174
O18 0.00098 -0.00176 0.00186
O19 0.02459 -0.02437 0.02711
O20 -0.01092 0.00385 0.00392
O21 -0.00287 -0.00368 0.00308
O22 0.00097 0.00002 -0.00021
O23 -0.36940 -0.15065 -0.11073
O24 -0.00286 -0.00037 0.00063
O25 0.00219 0.01414 0.00268
O26 -0.01073 -0.00373 -0.00188
O27 0.00829 -0.00473 -0.00432
O28 0.00485 0.00137 -0.00434
O29 0.00110 -0.00100 -0.00142
O30 0.00330 -0.00307 -0.00080
O31 -0.00323 0.00362 -0.00324
O32 0.00632 -0.00056 0.00025
O33 0.02236 0.02357 -0.02939
O34 0.00181 0.00271 -0.00141
O35 0.00256 -0.00014 0.00160
O36 -0.02403 0.01992 0.01654
K1 -0.00192 -0.00100 -0.00060
V1 0.00243 0.00310 0.00356
V2 -0.00971 0.01105 0.00783
V3 0.00251 0.00469 0.00443
V4 0.00163 0.00462 -0.00323
V5 -0.00097 -0.00018 -0.00613
V6 0.01211 -0.00138 -0.00215
V7 -0.01025 0.00916 -0.01287
V8 0.35539 0.15833 0.11736
V9 0.00363 -0.00895 0.00033
V10 -0.00052 -0.00982 -0.01262
V11 -0.01175 -0.01577 0.01179
V12 0.00794 0.00030 0.00208
Ag1 0.00089 0.00208 -0.00316
Ag2 -0.00311 0.00317 -0.00190
Au1 0.00028 -0.00398 0.00031
Au2 -0.00094 -0.00013 0.00066
Au3 -0.00081 -0.00084 -0.00063
Au4 -0.00072 -0.00076 0.00103
Au5 0.00721 -0.01924 -0.01779
Au6 -0.00016 -0.00145 0.00086
Au7 -0.00176 -0.00014 0.00028
Au8 -0.00039 -0.00314 -0.00011
Au9 0.00096 0.00057 -0.00142

O23 moved by -0.01500 0.00000 -0.00001
O1 -0.00057 0.00809 -0.00082
O2 0.00416 0.00133 0.00310
O3 -0.00507 -0.00108 -0.00132
O4 -0.00239 0.00065 0.00130
O5 -0.00281 -0.00016 -0.00056
O6 0.00000 0.00067 -0.00003
O7 0.00067 0.00126 -0.00199
O8 -0.00441 0.00069 0.00145
O9 -0.00180 -0.00007 0.00020
O10 -0.00056 -0.00683 -0.00991
O11 0.00111 -0.00097 -0.00076
O12 -0.00322 -0.00581 -0.00514
O13 0.00181 0.00105 0.00071
O14 -0.00166 -0.00034 -0.00018
O15 -0.00225 0.00419 0.00669
O16 0.00187 0.00314 -0.00312
O17 -0.00322 0.00056 0.00028
O18 -0.00179 0.00129 -0.00187
O19 -0.02678 0.02675 -0.03022
O20 0.01081 -0.00199 -0.00110
O21 0.00319 0.00476 -0.00560
O22 -0.00096 -0.00381 -0.00654
O23 0.36762 0.14435 0.10317
O24 -0.00244 -0.00156 -0.00142
O25 -0.00209 0.01300 0.01944
O26 -0.00336 -0.00125 -0.00023
O27 -0.00809 0.00478 0.00461
O28 0.00141 -0.00259 -0.00122
O29 -0.00531 0.00013 0.00105
O30 0.00222 -0.00277 0.00398
O31 0.00187 -0.00444 0.00399
O32 0.00943 -0.00131 -0.00205
O33 -0.02400 -0.02426 0.03355
O34 -0.00044 -0.00781 -0.00468
O35 0.00310 -0.00034 0.00074
O36 0.02966 -0.04388 -0.03680
K1 -0.00171 -0.00034 0.00021
V1 -0.00448 -0.00792 -0.00653
V2 0.00696 -0.00519 -0.01019
V3 0.00296 0.00586 0.01191
V4 -0.00192 0.00075 0.00494
V5 -0.00234 -0.00277 0.00152
V6 -0.00044 -0.00051 0.00199
V7 0.00813 -0.00624 0.02067
V8 -0.35169 -0.13010 -0.09460
V9 0.00188 -0.01423 -0.01595
V10 0.00010 -0.00251 -0.00428
V11 0.00889 0.01978 -0.00696
V12 0.00565 0.00837 0.00377
Ag1 0.00089 0.00147 0.00023
Ag2 -0.00165 0.00386 -0.00076
Au1 -0.00059 0.00210 0.00179
Au2 -0.00036 0.00028 0.00024
Au3 -0.00188 0.00077 0.00006
Au4 0.00048 -0.00059 -0.00061
Au5 -0.00619 0.02080 0.01935
Au6 0.00128 0.00292 -0.00006
Au7 -0.00022 -0.00045 0.00080
Au8 -0.00113 -0.00273 0.00230
Au9 0.00164 0.00121 0.00150

O23 moved by 0.00698 0.01328 -0.00001
O1 -0.00047 0.00037 -0.00318
O2 -0.00288 0.00115 -0.00041
O3 -0.00613 0.00163 0.00109
O4 -0.00205 -0.00046 -0.00074
O5 -0.00474 0.00008 0.00156
O6 -0.00395 0.00527 -0.00501
O7 0.00308 -0.00232 0.00159
O8 0.00530 -0.00059 -0.00059
O9 -0.00175 -0.00036 0.00155
O10 0.00048 -0.00398 -0.00395
O11 0.00008 -0.00081 -0.00082
O12 -0.00106 -0.00120 -0.00131
O13 0.00221 0.00300 0.00381
O14 -0.00110 -0.00048 0.00052
O15 -0.00203 0.01009 0.01154
O16 -0.00324 -0.00280 0.00343
O17 0.00323 -0.00132 -0.00133
O18 0.00091 -0.00170 0.00175
O19 0.01220 -0.03412 0.02180
O20 -0.00633 0.00123 0.00908
O21 -0.00211 -0.00278 0.00241
O22 0.00088 -0.00025 -0.00077
O23 -0.30157 -0.25091 -0.16987
O24 -0.00283 -0.00044 0.00051
O25 0.00314 0.01294 0.00069
O26 -0.01059 -0.00357 -0.00181
O27 0.00418 -0.00413 -0.00337
O28 0.00485 0.00118 -0.00430
O29 0.00070 -0.00068 -0.00194
O30 0.00364 -0.00415 0.00140
O31 -0.00303 0.00429 -0.00377
O32 0.00655 -0.00065 0.00014
O33 0.02515 0.02452 -0.03023
O34 0.00194 0.00371 -0.00064
O35 0.00272 0.00009 0.00142
O36 0.00307 0.02154 0.01655
K1 -0.00198 -0.00114 -0.00069
V1 0.00420 -0.00491 0.00240
V2 -0.00512 0.00854 0.00314
V3 0.00227 0.00513 0.00472
V4 0.00126 0.00425 -0.00261
V5 -0.00075 -0.00004 -0.00604
V6 0.01726 -0.00280 -0.00061
V7 -0.00907 0.00687 -0.01053
V8 0.27209 0.17540 0.11002
V9 0.00301 -0.00684 -0.00096
V10 -0.00066 -0.00942 -0.01230
V11 -0.01249 -0.01867 0.01262
V12 0.00712 -0.00025 0.00245
Ag1 0.00092 0.00205 -0.00309
Ag2 -0.00300 0.00317 -0.00196
Au1 0.00086 -0.00518 -0.00055
Au2 -0.00081 -0.00045 0.00053
Au3 0.00075 -0.00020 0.00009
Au4 -0.00095 -0.00122 0.00062
Au5 -0.00405 0.07307 0.05547
Au6 0.00112 0.00140 -0.00089
Au7 -0.00166 -0.00012 0.00049
Au8 -0.00030 -0.00308 -0.00004
Au9 0.00154 0.00102 0.00091

O23 moved by -0.00698 -0.01328 0.00001
O1 0.00276 0.00056 0.00291
O2 0.00286 0.00031 0.00269
O3 -0.00446 -0.00135 -0.00103
O4 -0.00112 0.00002 0.00074
O5 -0.00309 -0.00001 -0.00063
O6 0.00209 -0.00170 0.00238
O7 0.00084 0.00100 -0.00177
O8 -0.00310 0.00016 0.00074
O9 -0.00209 -0.00012 0.00014
O10 -0.00050 -0.00660 -0.00969
O11 0.00096 -0.00115 -0.00081
O12 -0.00350 -0.00620 -0.00538
O13 0.00185 0.00110 0.00075
O14 -0.00149 -0.00029 -0.00006
O15 -0.00210 0.00418 0.00676
O16 0.00219 0.00330 -0.00330
O17 -0.00254 0.00023 -0.00014
O18 -0.00173 0.00124 -0.00178
O19 -0.01449 0.03591 -0.02477
O20 0.00630 0.00043 -0.00673
O21 0.00239 0.00382 -0.00489
O22 -0.00088 -0.00350 -0.00596
O23 0.30209 0.25704 0.17042
O24 -0.00247 -0.00149 -0.00130
O25 -0.00308 0.01420 0.02153
O26 -0.00351 -0.00141 -0.00032
O27 -0.00373 0.00413 0.00360
O28 0.00142 -0.00240 -0.00126
O29 -0.00487 -0.00021 0.00155
O30 0.00190 -0.00166 0.00171
O31 0.00163 -0.00510 0.00449
O32 0.00920 -0.00123 -0.00194
O33 -0.02655 -0.02513 0.03442
O34 -0.00057 -0.00882 -0.00540
O35 0.00294 -0.00059 0.00091
O36 0.00352 -0.04524 -0.03650
K1 -0.00164 -0.00019 0.00031
V1 -0.00627 0.00022 -0.00543
V2 0.00224 -0.00256 -0.00538
V3 0.00321 0.00539 0.01163
V4 -0.00152 0.00113 0.00430
V5 -0.00257 -0.00293 0.00146
V6 -0.00581 0.00095 0.00042
V7 0.00688 -0.00394 0.01817
V8 -0.27289 -0.15399 -0.08988
V9 0.00250 -0.01642 -0.01461
V10 0.00023 -0.00291 -0.00459
V11 0.00961 0.02260 -0.00776
V12 0.00652 0.00889 0.00342
Ag1 0.00087 0.00150 0.00016
Ag2 -0.00178 0.00385 -0.00070
Au1 -0.00102 0.00324 0.00263
Au2 -0.00050 0.00061 0.00038
Au3 -0.00343 0.00014 -0.00068
Au4 0.00071 -0.00013 -0.00020
Au5 0.00606 -0.07642 -0.05939
Au6 0.00000 0.00002 0.00169
Au7 -0.00034 -0.00046 0.00059
Au8 -0.00122 -0.00279 0.00224
Au9 0.00108 0.00073 -0.00083

O23 moved by 0.00007 0.00541 0.01399
O1 0.00227 -0.00465 -0.00185
O2 -0.00250 0.00045 0.00001
O3 -0.00625 0.00092 0.00125
O4 -0.00052 0.00170 -0.00256
O5 -0.00483 0.00027 0.00154
O6 -0.00295 0.00393 -0.00375
O7 0.00335 -0.00254 0.00188
O8 0.00358 -0.00002 -0.00030
O9 -0.00185 -0.00044 0.00184
O10 0.00052 -0.00363 -0.00357
O11 0.00050 -0.00104 -0.00043
O12 -0.00124 -0.00190 -0.00185
O13 0.00209 0.00289 0.00376
O14 -0.00098 -0.00040 0.00064
O15 -0.00214 0.00887 0.01099
O16 -0.00297 -0.00261 0.00320
O17 0.00239 -0.00181 -0.00120
O18 0.00083 -0.00170 0.00176
O19 0.01588 -0.01660 0.01616
O20 -0.00151 0.00685 0.00172
O21 -0.00173 -0.00272 0.00216
O22 0.00041 -0.00054 -0.00152
O23 -0.14659 -0.19506 -0.19981
O24 -0.00273 -0.00051 0.00067
O25 -0.00179 0.00951 0.01204
O26 -0.00868 -0.00319 -0.00019
O27 0.00035 -0.00235 -0.00271
O28 0.00263 -0.00092 -0.00169
O29 -0.00033 -0.00032 -0.00117
O30 0.00112 -0.00226 0.00120
O31 -0.00146 0.00221 -0.00164
O32 0.00659 -0.00057 0.00021
O33 0.00448 0.00917 -0.02693
O34 0.00135 0.00068 -0.00223
O35 0.00273 -0.00009 0.00157
O36 0.02098 0.01092 0.00741
K1 -0.00196 -0.00116 -0.00110
V1 0.00129 -0.00229 0.00467
V2 -0.00116 0.00275 0.00227
V3 0.00230 0.00497 0.00423
V4 0.00040 0.00457 -0.00286
V5 -0.00092 -0.00014 -0.00601
V6 0.01644 -0.00118 -0.00174
V7 -0.00773 0.00678 -0.00837
V8 0.11337 0.09665 0.09660
V9 0.00597 -0.01057 -0.01101
V10 0.00045 -0.00706 -0.01223
V11 -0.00786 -0.00910 0.00794
V12 0.00640 0.00197 0.00204
Ag1 0.00080 0.00159 -0.00291
Ag2 -0.00260 0.00321 -0.00228
Au1 0.00056 -0.00382 -0.00099
Au2 -0.00066 -0.00034 0.00042
Au3 0.00164 0.00051 0.00066
Au4 -0.00050 -0.00057 0.00081
Au5 -0.00920 0.10209 0.10966
Au6 0.00135 0.00286 0.00035
Au7 -0.00161 -0.00027 0.00034
Au8 -0.00040 -0.00307 -0.00001
Au9 0.00263 -0.00088 0.00293

O23 moved by -0.00007 -0.00541 -0.01399
O1 0.00000 0.00566 0.00162
O2 0.00251 0.00102 0.00229
O3 -0.00432 -0.00062 -0.00121
O4 -0.00268 -0.00213 0.00258
O5 -0.00300 -0.00020 -0.00061
O6 0.00109 -0.00034 0.00110
O7 0.00056 0.00124 -0.00208
O8 -0.00142 -0.00041 0.00047
O9 -0.00198 -0.00002 -0.00015
O10 -0.00054 -0.00696 -0.01011
O11 0.00055 -0.00093 -0.00120
O12 -0.00332 -0.00552 -0.00486
O13 0.00196 0.00120 0.00078
O14 -0.00162 -0.00037 -0.00018
O15 -0.00199 0.00537 0.00731
O16 0.00194 0.00315 -0.00309
O17 -0.00175 0.00074 -0.00025
O18 -0.00167 0.00126 -0.00181
O19 -0.01823 0.01939 -0.01965
O20 0.00131 -0.00555 0.00079
O21 0.00206 0.00383 -0.00471
O22 -0.00041 -0.00325 -0.00527
O23 0.16231 0.21159 0.21216
O24 -0.00257 -0.00143 -0.00147
O25 0.00182 0.01759 0.01011
O26 -0.00542 -0.00179 -0.00192
O27 0.00008 0.00234 0.00295
O28 0.00363 -0.00031 -0.00388
O29 -0.00387 -0.00057 0.00079
O30 0.00439 -0.00355 0.00195
O31 0.00007 -0.00303 0.00237
O32 0.00918 -0.00132 -0.00202
O33 -0.00621 -0.00993 0.03102
O34 0.00001 -0.00580 -0.00383
O35 0.00293 -0.00040 0.00076
O36 -0.01383 -0.03470 -0.02780
K1 -0.00166 -0.00017 0.00073
V1 -0.00338 -0.00251 -0.00774
V2 -0.00158 0.00318 -0.00456
V3 0.00319 0.00556 0.01216
V4 -0.00069 0.00078 0.00459
V5 -0.00241 -0.00284 0.00146
V6 -0.00510 -0.00072 0.00162
V7 0.00566 -0.00393 0.01630
V8 -0.12906 -0.08076 -0.08373
V9 -0.00041 -0.01264 -0.00466
V10 -0.00088 -0.00525 -0.00462
V11 0.00501 0.01306 -0.00314
V12 0.00724 0.00669 0.00384
Ag1 0.00099 0.00195 0.00000
Ag2 -0.00216 0.00382 -0.00037
Au1 -0.00073 0.00197 0.00307
Au2 -0.00064 0.00051 0.00049
Au3 -0.00434 -0.00057 -0.00122
Au4 0.00026 -0.00079 -0.00039
Au5 0.01085 -0.11083 -0.11724
Au6 -0.00021 -0.00138 0.00046
Au7 -0.00038 -0.00031 0.00074
Au8 -0.00113 -0.00279 0.00221
Au9 -0.00004 0.00270 -0.00290

O24 moved by 0.01500 0.00000 0.00001
O1 0.00104 0.00074 0.00015
O2 0.00000 0.00071 0.00110
O3 -0.00612 -0.00024 -0.00045
O4 -0.00183 -0.00044 0.00020
O5 -0.00329 -0.00077 0.00041
O6 -0.00127 0.00209 -0.00171
O7 -0.00094 -0.00250 -0.00608
O8 0.00089 0.00075 0.00080
O9 -0.00150 -0.00102 0.00087
O10 -0.00001 -0.00637 -0.00687
O11 -0.01098 0.02011 0.02111
O12 -0.00228 -0.00321 -0.00301
O13 0.00189 0.00257 0.00303
O14 0.00146 0.00271 -0.00146
O15 -0.00260 0.00557 0.00758
O16 -0.00022 0.00052 -0.00027
O17 0.00047 -0.00051 -0.00095
O18 0.00214 -0.00178 0.00287
O19 -0.00189 0.00215 -0.00263
O20 0.00010 0.00078 0.00133
O21 -0.00212 -0.00488 -0.00601
O22 -0.00027 -0.00174 -0.00370
O23 0.00961 0.00386 0.00145
O24 -0.07466 0.01858 0.01760
O25 -0.00010 0.01412 0.01139
O26 -0.00464 -0.00397 0.00178
O27 0.00008 0.00005 0.00011
O28 0.00543 0.00207 -0.00400
O29 -0.00167 -0.00067 -0.00053
O30 0.00314 -0.00335 0.00180
O31 0.00020 -0.00098 0.00054
O32 0.02788 -0.00266 -0.00316
O33 -0.00064 -0.00022 0.00202
O34 0.00072 -0.00274 -0.00319
O35 0.00358 0.00060 0.00183
O36 0.00335 -0.01249 -0.01060
K1 0.01070 -0.01034 -0.00560
V1 -0.00064 -0.00274 -0.00170
V2 -0.00074 0.00314 -0.00143
V3 0.00251 0.00795 0.00700
V4 0.06242 -0.01770 -0.01999
V5 -0.00528 -0.00223 -0.00364
V6 0.00581 -0.00072 0.00078
V7 -0.00090 -0.00076 0.00580
V8 -0.00943 0.00721 0.00724
V9 -0.00062 -0.01258 -0.00906
V10 -0.00785 -0.00499 -0.00735
V11 -0.00216 0.00225 0.00267
V12 0.00494 0.00354 0.00216
Ag1 0.00143 0.00197 -0.00160
Ag2 -0.00248 0.00322 -0.00132
Au1 -0.00015 -0.00067 0.00147
Au2 -0.00188 -0.00164 -0.00051
Au3 -0.00125 -0.00014 -0.00020
Au4 -0.00018 -0.00063 0.00041
Au5 0.00109 0.00060 0.00048
Au6 0.00052 0.00072 0.00044
Au7 -0.00089 -0.00011 0.00108
Au8 -0.00120 -0.00355 0.00014
Au9 0.00126 0.00076 -0.00059

O24 moved by -0.01500 0.00000 -0.00001
O1 0.00122 0.00032 -0.00039
O2 0.00005 0.00077 0.00121
O3 -0.00447 0.00055 0.00052
O4 -0.00140 0.00001 -0.00017
O5 -0.00457 0.00087 0.00052
O6 -0.00061 0.00151 -0.00097
O7 0.00452 0.00150 0.00556
O8 0.00121 -0.00119 -0.00065
O9 -0.00232 0.00061 0.00080
O10 -0.00001 -0.00428 -0.00685
O11 0.01191 -0.02242 -0.02310
O12 -0.00227 -0.00420 -0.00368
O13 0.00217 0.00150 0.00147
O14 -0.00407 -0.00352 0.00192
O15 -0.00153 0.00858 0.01062
O16 -0.00083 -0.00002 0.00039
O17 0.00009 -0.00053 -0.00048
O18 -0.00297 0.00130 -0.00291
O19 -0.00064 0.00075 -0.00099
O20 -0.00043 0.00113 0.00156
O21 0.00216 0.00569 0.00366
O22 0.00027 -0.00213 -0.00316
O23 0.01003 0.00404 0.00155
O24 0.07004 -0.02428 -0.02221
O25 0.00014 0.01301 0.01077
O26 -0.00943 -0.00098 -0.00392
O27 0.00033 -0.00004 0.00016
O28 0.00083 -0.00329 -0.00160
O29 -0.00259 -0.00019 0.00019
O30 0.00236 -0.00244 0.00135
O31 -0.00152 0.00009 0.00030
O32 -0.01149 0.00071 0.00125
O33 -0.00132 -0.00091 0.00283
O34 0.00064 -0.00244 -0.00293
O35 0.00211 -0.00107 0.00052
O36 0.00328 -0.01227 -0.01033
K1 -0.01491 0.00963 0.00557
V1 -0.00144 -0.00215 -0.00141
V2 -0.00192 0.00274 -0.00093
V3 0.00307 0.00250 0.00957
V4 -0.06290 0.02651 0.02559
V5 0.00197 -0.00069 -0.00089
V6 0.00568 -0.00111 -0.00088
V7 -0.00101 0.00372 0.00217
V8 -0.00991 0.00791 0.00592
V9 0.00617 -0.01067 -0.00661
V10 0.00740 -0.00723 -0.00939
V11 -0.00056 0.00203 0.00198
V12 0.00864 0.00514 0.00370
Ag1 0.00035 0.00157 -0.00129
Ag2 -0.00228 0.00380 -0.00131
Au1 -0.00004 -0.00110 0.00071
Au2 0.00063 0.00188 0.00148
Au3 -0.00144 0.00009 -0.00038
Au4 -0.00005 -0.00073 0.00000
Au5 0.00109 0.00038 0.00046
Au6 0.00060 0.00075 0.00039
Au7 -0.00108 -0.00047 -0.00002
Au8 -0.00032 -0.00228 0.00210
Au9 0.00134 0.00106 0.00068

O24 moved by 0.00698 0.01328 -0.00001
O1 0.00110 0.00084 0.00044
O2 0.00045 0.00094 0.00155
O3 -0.00511 0.00560 0.00539
O4 -0.00246 -0.00091 0.00131
O5 -0.00670 0.00202 0.00094
O6 0.00017 0.00073 0.00051
O7 -0.01338 0.02306 -0.01092
O8 -0.00045 0.00156 0.00132
O9 -0.00047 0.00322 -0.00148
O10 -0.00041 -0.00776 -0.00943
O11 0.02538 0.01495 0.01529
O12 -0.00223 -0.00289 -0.00256
O13 0.00259 0.00225 0.00086
O14 0.00231 0.00251 -0.00367
O15 -0.00156 0.00423 0.00613
O16 0.00080 0.00207 -0.00158
O17 -0.00105 -0.00013 -0.00031
O18 0.00155 -0.00297 0.00101
O19 -0.00002 0.00031 -0.00022
O20 -0.00153 0.00149 0.00186
O21 -0.01820 -0.03024 0.01373
O22 0.00057 -0.00442 -0.00769
O23 0.01024 0.00415 0.00181
O24 -0.01880 -0.27973 -0.26117
O25 0.00053 0.01113 0.00942
O26 -0.01241 -0.00113 -0.00604
O27 0.00006 0.00062 0.00098
O28 0.00355 -0.00002 -0.00440
O29 -0.00264 -0.00052 0.00017
O30 0.00102 -0.00063 0.00008
O31 -0.00013 -0.00077 0.00218
O32 0.02084 -0.00489 -0.00377
O33 -0.00156 -0.00127 0.00336
O34 0.00073 -0.00191 -0.00196
O35 0.00432 0.00080 0.00197
O36 0.00349 -0.01205 -0.01027
K1 -0.00116 -0.00148 -0.00037
V1 -0.00153 -0.00184 -0.00364
V2 0.00219 0.00151 -0.00211
V3 0.01033 0.00002 0.01972
V4 0.01109 0.27237 0.24226
V5 -0.00578 -0.00109 -0.00003
V6 0.00601 -0.00535 -0.00375
V7 0.00321 0.00986 0.00392
V8 -0.01057 0.00827 0.00506
V9 0.00696 -0.01037 -0.00276
V10 -0.00678 -0.00078 -0.00421
V11 -0.00110 0.00247 0.00006
V12 0.00457 0.00127 0.00225
Ag1 0.00054 -0.00181 -0.00037
Ag2 -0.00285 0.00177 -0.00053
Au1 0.00001 -0.00102 0.00141
Au2 -0.00213 -0.00330 -0.00071
Au3 -0.00142 -0.00003 -0.00073
Au4 -0.00011 -0.00070 0.00007
Au5 0.00108 0.00034 0.00018
Au6 0.00061 0.00093 0.00026
Au7 -0.00013 0.00088 -0.00020
Au8 -0.00482 -0.00335 -0.00043
Au9 0.00119 0.00117 -0.00016

O24 moved by -0.00698 -0.01328 0.00001
O1 0.00115 0.00020 -0.00069
O2 -0.00041 0.00054 0.00076
O3 -0.00551 -0.00525 -0.00527
O4 -0.00077 0.00048 -0.00128
O5 -0.00111 -0.00196 -0.00002
O6 -0.00205 0.00288 -0.00320
O7 0.01733 -0.02444 0.01062
O8 0.00257 -0.00200 -0.00115
O9 -0.00335 -0.00367 0.00316
O10 0.00037 -0.00281 -0.00425
O11 -0.02448 -0.01719 -0.01731
O12 -0.00232 -0.00451 -0.00413
O13 0.00148 0.00187 0.00369
O14 -0.00490 -0.00332 0.00417
O15 -0.00255 0.00997 0.01213
O16 -0.00182 -0.00154 0.00167
O17 0.00169 -0.00094 -0.00114
O18 -0.00234 0.00252 -0.00104
O19 -0.00257 0.00264 -0.00348
O20 0.00120 0.00042 0.00103
O21 0.01884 0.03191 -0.01652
O22 -0.00055 0.00060 0.00087
O23 0.00938 0.00374 0.00118
O24 0.01029 0.28471 0.27351
O25 -0.00049 0.01603 0.01276
O26 -0.00167 -0.00387 0.00393
O27 0.00034 -0.00061 -0.00073
O28 0.00271 -0.00123 -0.00114
O29 -0.00160 -0.00035 -0.00053
O30 0.00449 -0.00518 0.00307
O31 -0.00118 -0.00013 -0.00136
O32 -0.00503 0.00289 0.00190
O33 -0.00039 0.00016 0.00147
O34 0.00063 -0.00328 -0.00417
O35 0.00137 -0.00127 0.00038
O36 0.00314 -0.01270 -0.01067
K1 -0.00245 0.00015 0.00000
V1 -0.00054 -0.00304 0.00054
V2 -0.00485 0.00437 -0.00024
V3 -0.00485 0.01046 -0.00335
V4 -0.00821 -0.27393 -0.25299
V5 0.00238 -0.00196 -0.00450
V6 0.00548 0.00349 0.00366
V7 -0.00526 -0.00707 0.00412
V8 -0.00875 0.00680 0.00815
V9 -0.00144 -0.01286 -0.01300
V10 0.00631 -0.01148 -0.01263
V11 -0.00165 0.00181 0.00463
V12 0.00900 0.00740 0.00361
Ag1 0.00126 0.00528 -0.00249
Ag2 -0.00192 0.00525 -0.00211
Au1 -0.00020 -0.00075 0.00077
Au2 0.00082 0.00357 0.00160
Au3 -0.00126 -0.00003 0.00016
Au4 -0.00013 -0.00065 0.00035
Au5 0.00111 0.00064 0.00076
Au6 0.00051 0.00055 0.00057
Au7 -0.00185 -0.00146 0.00133
Au8 0.00319 -0.00248 0.00263
Au9 0.00141 0.00066 0.00026

O24 moved by 0.00007 0.00541 0.01399
O1 0.00114 0.00143 0.00123
O2 0.00111 0.00133 0.00214
O3 -0.00456 0.00789 0.00686
O4 -0.00326 -0.00169 0.00269
O5 -0.00687 0.00267 0.00070
O6 0.00130 -0.00032 0.00231
O7 -0.02398 0.03544 -0.03141
O8 -0.00133 0.00125 0.00236
O9 0.00013 0.00488 -0.00269
O10 0.00016 -0.01049 -0.01123
O11 0.04683 0.00983 0.00826
O12 -0.00208 -0.00334 -0.00232
O13 0.00321 -0.00033 -0.00285
O14 -0.00826 -0.00666 0.00034
O15 -0.00098 0.00380 0.00504
O16 -0.00054 0.00076 -0.00021
O17 -0.00319 0.00048 0.00023
O18 -0.00156 -0.00032 -0.00267
O19 0.00212 -0.00207 0.00297
O20 -0.00239 0.00179 0.00233
O21 -0.02501 -0.02386 0.03370
O22 0.00054 -0.00550 -0.00884
O23 0.01098 0.00450 0.00253
O24 0.02277 -0.39574 -0.45847
O25 0.00061 0.01131 0.01028
O26 -0.00852 -0.00292 -0.00400
O27 0.00013 0.00140 0.00238
O28 0.00413 0.00023 -0.00635
O29 -0.00444 0.00042 0.00156
O30 0.00151 -0.00125 0.00093
O31 -0.00059 -0.00039 0.00244
O32 0.01361 -0.00392 -0.00519
O33 -0.00298 -0.00268 0.00536
O34 0.00069 -0.00094 -0.00071
O35 0.00437 0.00037 0.00176
O36 0.00344 -0.01170 -0.00960
K1 -0.00539 0.00178 0.00215
V1 -0.00240 -0.00160 -0.00608
V2 0.00334 0.00127 -0.00456
V3 0.01081 -0.00003 0.02672
V4 -0.02851 0.37029 0.44089
V5 0.00396 0.00214 0.00476
V6 0.00662 -0.00553 -0.00652
V7 0.00931 0.01903 -0.00107
V8 -0.01159 0.00984 0.00160
V9 0.00400 -0.01033 -0.00293
V10 -0.00455 -0.00169 0.00056
V11 0.00153 0.00163 -0.00247
V12 0.00471 0.00122 0.00256
Ag1 0.00032 -0.00037 0.00029
Ag2 -0.00293 0.00165 0.00078
Au1 0.00012 -0.00118 0.00124
Au2 -0.00215 -0.00175 -0.00353
Au3 -0.00171 0.00025 -0.00170
Au4 0.00002 -0.00106 -0.00052
Au5 0.00097 0.00016 -0.00029
Au6 0.00048 0.00072 -0.00050
Au7 0.00049 0.00060 -0.00231
Au8 -0.00640 -0.00368 0.00022
Au9 0.00067 0.00094 -0.00112

O24 moved by -0.00007 -0.00541 -0.01399
O1 0.00111 -0.00038 -0.00147
O2 -0.00107 0.00015 0.00016
O3 -0.00605 -0.00752 -0.00676
O4 0.00004 0.00126 -0.00267
O5 -0.00087 -0.00264 0.00019
O6 -0.00318 0.00393 -0.00501
O7 0.02844 -0.03733 0.03205
O8 0.00347 -0.00169 -0.00222
O9 -0.00400 -0.00539 0.00443
O10 -0.00018 -0.00006 -0.00240
O11 -0.04686 -0.01178 -0.00988
O12 -0.00246 -0.00407 -0.00438
O13 0.00084 0.00443 0.00742
O14 0.00572 0.00590 0.00000
O15 -0.00315 0.01046 0.01328
O16 -0.00047 -0.00022 0.00029
O17 0.00385 -0.00155 -0.00168
O18 0.00070 -0.00008 0.00260
O19 -0.00471 0.00501 -0.00666
O20 0.00208 0.00011 0.00056
O21 0.02586 0.02550 -0.03693
O22 -0.00057 0.00172 0.00216
O23 0.00864 0.00339 0.00047
O24 -0.02961 0.42656 0.48883
O25 -0.00058 0.01590 0.01194
O26 -0.00539 -0.00212 0.00202
O27 0.00028 -0.00139 -0.00212
O28 0.00212 -0.00148 0.00080
O29 0.00018 -0.00128 -0.00189
O30 0.00405 -0.00463 0.00227
O31 -0.00074 -0.00050 -0.00164
O32 0.00185 0.00201 0.00335
O33 0.00103 0.00156 -0.00052
O34 0.00066 -0.00424 -0.00541
O35 0.00130 -0.00086 0.00056
O36 0.00317 -0.01306 -0.01132
K1 0.00133 -0.00276 -0.00240
V1 0.00032 -0.00331 0.00299
V2 -0.00605 0.00465 0.00218
V3 -0.00544 0.01055 -0.01051
V4 0.03067 -0.39787 -0.47055
V5 -0.00738 -0.00524 -0.00930
V6 0.00486 0.00368 0.00645
V7 -0.01143 -0.01647 0.00901
V8 -0.00772 0.00525 0.01159
V9 0.00138 -0.01294 -0.01295
V10 0.00425 -0.01069 -0.01747
V11 -0.00425 0.00263 0.00716
V12 0.00891 0.00750 0.00327
Ag1 0.00147 0.00397 -0.00316
Ag2 -0.00182 0.00541 -0.00342
Au1 -0.00031 -0.00059 0.00093
Au2 0.00082 0.00198 0.00457
Au3 -0.00099 -0.00030 0.00112
Au4 -0.00026 -0.00030 0.00094
Au5 0.00122 0.00082 0.00123
Au6 0.00065 0.00074 0.00133
Au7 -0.00241 -0.00110 0.00335
Au8 0.00477 -0.00214 0.00205
Au9 0.00192 0.00088 0.00120

O25 moved by 0.01500 0.00000 0.00001
O1 0.00105 0.00081 0.00010
O2 0.00022 0.00114 0.00148
O3 -0.00527 0.00002 -0.00018
O4 -0.00203 -0.00076 0.00062
O5 -0.00375 0.00004 0.00040
O6 -0.00062 0.00158 -0.00105
O7 0.00242 -0.00126 0.00026
O8 0.00191 -0.00064 -0.00004
O9 -0.00194 -0.00030 0.00063
O10 -0.00002 -0.00532 -0.00695
O11 0.00241 -0.00286 0.00140
O12 -0.00233 -0.00379 -0.00335
O13 0.00191 0.00190 0.00226
O14 -0.00160 -0.00053 0.00015
O15 -0.00180 0.00802 0.00871
O16 -0.00027 0.00054 -0.00030
O17 0.01192 -0.00087 -0.00091
O18 -0.00125 0.00058 -0.00083
O19 0.00129 0.00056 0.00023
O20 0.00023 0.00080 0.00115
O21 0.00218 0.00233 -0.00198
O22 -0.00072 -0.00240 -0.00381
O23 0.01195 0.00634 -0.00138
O24 -0.00277 -0.00032 -0.00001
O25 -0.05456 0.05649 0.05233
O26 -0.03006 0.01323 0.01256
O27 0.00039 -0.00044 0.00080
O28 0.00351 -0.00357 -0.00853
O29 -0.00080 -0.00081 -0.00039
O30 0.00312 -0.00830 -0.00039
O31 -0.00126 0.00026 -0.00032
O32 0.00844 -0.00103 -0.00111
O33 -0.00084 -0.00043 0.00231
O34 -0.00773 -0.00447 -0.00480
O35 0.00263 -0.00036 0.00104
O36 0.00300 -0.01146 -0.00974
K1 -0.00168 -0.00065 0.00008
V1 -0.00148 -0.00268 -0.00245
V2 -0.00277 0.00543 -0.00368
V3 0.00251 0.00554 0.00810
V4 -0.00281 0.00231 -0.00030
V5 -0.00104 -0.00191 -0.00173
V6 0.00505 -0.00086 0.00020
V7 -0.00789 0.00191 0.00399
V8 -0.01275 0.00531 0.00618
V9 0.06800 -0.06597 -0.05768
V10 -0.00116 -0.00880 -0.00569
V11 -0.00259 0.00283 0.00385
V12 0.00733 0.00396 0.00328
Ag1 0.00089 0.00192 -0.00154
Ag2 -0.00251 0.00406 -0.00102
Au1 0.00000 -0.00156 0.00060
Au2 -0.00061 0.00051 0.00088
Au3 -0.00114 -0.00021 -0.00078
Au4 0.00174 -0.00156 -0.00065
Au5 0.00108 0.00101 0.00091
Au6 0.01336 0.00673 0.00522
Au7 -0.00105 -0.00013 0.00066
Au8 -0.00080 -0.00283 0.00119
Au9 0.00137 0.00092 0.00010

O25 moved by -0.01500 0.00000 -0.00001
O1 0.00120 0.00024 -0.00035
O2 -0.00021 0.00033 0.00082
O3 -0.00533 0.00027 0.00022
O4 -0.00122 0.00029 -0.00055
O5 -0.00405 0.00001 0.00051
O6 -0.00126 0.00203 -0.00166
O7 0.00148 -0.00003 -0.00047
O8 0.00023 0.00021 0.00021
O9 -0.00188 -0.00016 0.00104
O10 0.00000 -0.00530 -0.00674
O11 -0.00136 0.00090 -0.00301
O12 -0.00221 -0.00363 -0.00336
O13 0.00214 0.00218 0.00229
O14 -0.00103 -0.00025 0.00029
O15 -0.00233 0.00622 0.00960
O16 -0.00076 -0.00003 0.00040
O17 -0.01163 -0.00015 -0.00049
O18 0.00039 -0.00098 0.00074
O19 -0.00383 0.00238 -0.00388
O20 -0.00053 0.00110 0.00173
O21 -0.00181 -0.00119 -0.00055
O22 0.00072 -0.00139 -0.00295
O23 0.00767 0.00158 0.00435
O24 -0.00253 -0.00159 -0.00080
O25 0.05384 -0.02902 -0.02984
O26 0.01562 -0.01811 -0.01460
O27 0.00001 0.00049 -0.00049
O28 0.00296 0.00265 0.00284
O29 -0.00341 -0.00007 0.00004
O30 0.00264 0.00227 0.00388
O31 -0.00010 -0.00111 0.00108
O32 0.00737 -0.00086 -0.00072
O33 -0.00114 -0.00073 0.00255
O34 0.00914 -0.00099 -0.00158
O35 0.00303 -0.00013 0.00129
O36 0.00361 -0.01327 -0.01115
K1 -0.00194 -0.00069 -0.00042
V1 -0.00056 -0.00218 -0.00065
V2 0.00000 0.00053 0.00117
V3 0.00295 0.00503 0.00834
V4 0.00252 0.00300 0.00202
V5 -0.00225 -0.00108 -0.00278
V6 0.00643 -0.00097 -0.00025
V7 0.00591 0.00083 0.00393
V8 -0.00658 0.00974 0.00698
V9 -0.06114 0.04104 0.04033
V10 0.00066 -0.00361 -0.01110
V11 -0.00012 0.00152 0.00093
V12 0.00629 0.00473 0.00263
Ag1 0.00092 0.00166 -0.00134
Ag2 -0.00227 0.00298 -0.00161
Au1 -0.00020 -0.00022 0.00156
Au2 -0.00069 -0.00031 -0.00001
Au3 -0.00155 0.00014 0.00020
Au4 -0.00199 0.00019 0.00104
Au5 0.00109 -0.00004 0.00007
Au6 -0.01248 -0.00387 -0.00310
Au7 -0.00093 -0.00045 0.00042
Au8 -0.00072 -0.00303 0.00103
Au9 0.00123 0.00090 -0.00001

O25 moved by 0.00698 0.01328 -0.00001
O1 0.00115 0.00121 0.00045
O2 0.00200 0.00229 0.00230
O3 -0.00522 0.00094 0.00109
O4 0.00092 0.00326 -0.00319
O5 -0.00574 0.00199 0.00213
O6 -0.00076 0.00176 -0.00072
O7 0.00052 0.00104 -0.00136
O8 -0.00310 0.00212 0.00118
O9 -0.00254 -0.00055 0.00213
O10 -0.00001 -0.00472 -0.00585
O11 -0.00441 -0.00015 -0.00541
O12 -0.00223 -0.00311 -0.00261
O13 0.00233 0.00186 0.00148
O14 -0.00085 -0.00011 0.00052
O15 -0.00116 0.00587 0.00539
O16 -0.00111 -0.00052 0.00101
O17 0.00818 -0.00328 -0.00289
O18 0.00120 -0.00212 0.00161
O19 0.00014 0.00048 -0.00175
O20 -0.00104 0.00113 0.00234
O21 0.00065 0.00000 -0.00166
O22 0.00109 -0.00448 -0.00606
O23 0.01128 0.00415 -0.00335
O24 -0.00221 -0.00339 -0.00137
O25 0.01418 -0.30215 -0.25791
O26 0.01526 0.01343 0.01905
O27 -0.00057 -0.00193 -0.00254
O28 -0.01469 -0.02717 0.01239
O29 -0.00380 -0.00004 0.00013
O30 -0.01884 0.02307 -0.01447
O31 0.00036 -0.00166 0.00205
O32 0.00668 -0.00088 -0.00035
O33 0.00041 0.00145 0.00075
O34 -0.00223 -0.00501 0.00316
O35 0.00327 -0.00006 0.00158
O36 0.00419 -0.01240 -0.01211
K1 -0.00216 -0.00033 -0.00248
V1 -0.00362 -0.00540 -0.00101
V2 0.00948 -0.00434 0.01238
V3 0.00510 0.00350 0.00734
V4 0.00376 0.00538 0.00291
V5 -0.00285 -0.00030 -0.00332
V6 0.00674 -0.00112 -0.00164
V7 -0.00652 0.00664 0.00828
V8 -0.01247 0.00694 0.00999
V9 -0.01247 0.19610 0.16942
V10 0.00286 0.00450 -0.00798
V11 -0.00190 -0.00183 -0.00112
V12 0.00616 0.00469 0.00095
Ag1 -0.00174 -0.00081 -0.00236
Ag2 -0.00102 0.00217 -0.00201
Au1 -0.00005 -0.00194 0.00040
Au2 -0.00135 0.00147 -0.00069
Au3 -0.00073 -0.00010 0.00029
Au4 0.00149 -0.00051 0.00041
Au5 0.00139 0.00132 0.00154
Au6 0.00695 0.09409 0.07072
Au7 -0.00074 -0.00048 0.00037
Au8 -0.00077 -0.00287 0.00091
Au9 0.00115 0.00092 -0.00044

O25 moved by -0.00698 -0.01328 0.00001
O1 0.00110 -0.00016 -0.00069
O2 -0.00195 -0.00080 0.00001
O3 -0.00538 -0.00062 -0.00101
O4 -0.00412 -0.00366 0.00318
O5 -0.00209 -0.00190 -0.00118
O6 -0.00112 0.00186 -0.00198
O7 0.00334 -0.00229 0.00112
O8 0.00515 -0.00251 -0.00099
O9 -0.00129 0.00009 -0.00043
O10 -0.00002 -0.00588 -0.00781
O11 0.00544 -0.00177 0.00376
O12 -0.00231 -0.00429 -0.00408
O13 0.00173 0.00221 0.00304
O14 -0.00177 -0.00066 -0.00007
O15 -0.00298 0.00827 0.01282
O16 0.00005 0.00101 -0.00087
O17 -0.00752 0.00225 0.00144
O18 -0.00199 0.00163 -0.00162
O19 -0.00272 0.00243 -0.00190
O20 0.00071 0.00079 0.00056
O21 -0.00030 0.00115 -0.00093
O22 -0.00108 0.00062 -0.00079
O23 0.00828 0.00372 0.00630
O24 -0.00308 0.00143 0.00053
O25 -0.01137 0.32855 0.27648
O26 -0.02912 -0.01791 -0.02055
O27 0.00099 0.00188 0.00277
O28 0.02046 0.02536 -0.01745
O29 -0.00038 -0.00085 -0.00050
O30 0.02403 -0.02854 0.01748
O31 -0.00174 0.00083 -0.00130
O32 0.00904 -0.00099 -0.00145
O33 -0.00246 -0.00270 0.00418
O34 0.00372 -0.00051 -0.00991
O35 0.00240 -0.00043 0.00075
O36 0.00244 -0.01237 -0.00883
K1 -0.00148 -0.00100 0.00207
V1 0.00151 0.00048 -0.00208
V2 -0.01201 0.01022 -0.01453
V3 0.00041 0.00701 0.00906
V4 -0.00398 -0.00005 -0.00106
V5 -0.00048 -0.00263 -0.00123
V6 0.00478 -0.00073 0.00154
V7 0.00448 -0.00376 -0.00018
V8 -0.00674 0.00831 0.00314
V9 0.01507 -0.21405 -0.17674
V10 -0.00321 -0.01655 -0.00884
V11 -0.00082 0.00618 0.00586
V12 0.00746 0.00398 0.00491
Ag1 0.00348 0.00431 -0.00055
Ag2 -0.00371 0.00484 -0.00065
Au1 -0.00016 0.00016 0.00179
Au2 0.00005 -0.00131 0.00156
Au3 -0.00196 0.00004 -0.00088
Au4 -0.00171 -0.00085 -0.00001
Au5 0.00078 -0.00038 -0.00060
Au6 -0.00534 -0.09724 -0.07517
Au7 -0.00124 -0.00010 0.00072
Au8 -0.00075 -0.00299 0.00130
Au9 0.00145 0.00089 0.00052

O25 moved by 0.00007 0.00541 0.01399
O1 0.00119 0.00096 0.00068
O2 0.00247 0.00233 0.00244
O3 -0.00523 0.00184 0.00229
O4 0.00209 0.00447 -0.00464
O5 -0.00682 0.00270 0.00318
O6 -0.00088 0.00182 -0.00047
O7 0.00135 -0.00016 -0.00044
O8 -0.00289 0.00221 0.00050
O9 -0.00323 -0.00108 0.00387
O10 0.00011 -0.00394 -0.00418
O11 0.00011 -0.00468 -0.00249
O12 -0.00197 -0.00261 -0.00170
O13 0.00231 0.00210 0.00202
O14 -0.00023 0.00018 0.00125
O15 -0.00229 0.00320 0.00514
O16 -0.00236 -0.00194 0.00286
O17 0.00419 -0.00341 -0.00477
O18 0.00322 -0.00440 0.00411
O19 -0.00355 0.00300 -0.00586
O20 -0.00233 0.00177 0.00362
O21 0.00174 0.00103 -0.00413
O22 0.00181 -0.00548 -0.00750
O23 0.00215 -0.00330 0.00375
O24 -0.00215 -0.00403 -0.00099
O25 0.05647 -0.43203 -0.44875
O26 0.03915 0.01257 0.01768
O27 0.00026 -0.00432 -0.00364
O28 -0.02364 -0.02374 0.03014
O29 -0.00540 0.00040 0.00053
O30 -0.02674 0.02987 -0.03454
O31 0.00185 -0.00307 0.00434
O32 0.00490 -0.00034 0.00027
O33 -0.00079 0.00006 0.00189
O34 0.00198 0.00309 -0.00310
O35 0.00392 0.00029 0.00218
O36 0.00485 -0.01486 -0.01446
K1 -0.00256 -0.00058 -0.00438
V1 -0.00408 -0.00576 -0.00053
V2 0.00875 -0.00344 0.01861
V3 0.00576 0.00332 0.00473
V4 -0.00001 0.00603 0.00367
V5 -0.00383 0.00133 -0.00635
V6 0.00889 -0.00138 -0.00376
V7 -0.00446 0.00576 0.01398
V8 -0.00378 0.01180 0.01323
V9 -0.06003 0.30143 0.31943
V10 0.00881 0.01307 -0.01458
V11 -0.00083 -0.00216 -0.00468
V12 0.00495 0.00510 -0.00187
Ag1 -0.00258 -0.00195 -0.00263
Ag2 -0.00035 0.00124 -0.00228
Au1 0.00034 -0.00051 0.00162
Au2 -0.00088 0.00185 0.00119
Au3 -0.00109 -0.00037 -0.00042
Au4 0.00084 0.00020 0.00128
Au5 0.00074 -0.00060 0.00188
Au6 0.00010 0.10843 0.11148
Au7 -0.00061 -0.00097 0.00006
Au8 -0.00077 -0.00319 0.00048
Au9 0.00106 0.00086 -0.00123

O25 moved by -0.00007 -0.00541 -0.01399
O1 0.00108 0.00009 -0.00092
O2 -0.00241 -0.00084 -0.00012
O3 -0.00537 -0.00150 -0.00220
O4 -0.00521 -0.00479 0.00457
O5 -0.00105 -0.00257 -0.00221
O6 -0.00100 0.00181 -0.00223
O7 0.00248 -0.00103 0.00016
O8 0.00485 -0.00257 -0.00028
O9 -0.00060 0.00062 -0.00215
O10 -0.00013 -0.00665 -0.00946
O11 0.00080 0.00278 0.00075
O12 -0.00258 -0.00478 -0.00497
O13 0.00174 0.00196 0.00246
O14 -0.00238 -0.00095 -0.00081
O15 -0.00178 0.01092 0.01292
O16 0.00129 0.00241 -0.00270
O17 -0.00330 0.00234 0.00330
O18 -0.00399 0.00388 -0.00410
O19 0.00097 -0.00012 0.00220
O20 0.00198 0.00016 -0.00070
O21 -0.00140 0.00010 0.00151
O22 -0.00178 0.00155 0.00058
O23 0.01735 0.01115 -0.00071
O24 -0.00313 0.00199 0.00012
O25 -0.05104 0.44564 0.45955
O26 -0.05135 -0.01710 -0.01921
O27 0.00016 0.00417 0.00379
O28 0.02914 0.02183 -0.03487
O29 0.00128 -0.00129 -0.00090
O30 0.03129 -0.03473 0.03633
O31 -0.00326 0.00227 -0.00364
O32 0.01079 -0.00153 -0.00206
O33 -0.00131 -0.00136 0.00311
O34 -0.00066 -0.00917 -0.00359
O35 0.00174 -0.00078 0.00016
O36 0.00177 -0.00996 -0.00652
K1 -0.00108 -0.00074 0.00392
V1 0.00192 0.00079 -0.00255
V2 -0.01114 0.00929 -0.02047
V3 -0.00020 0.00715 0.01168
V4 -0.00011 -0.00063 -0.00171
V5 0.00049 -0.00424 0.00180
V6 0.00267 -0.00049 0.00363
V7 0.00233 -0.00275 -0.00575
V8 -0.01531 0.00355 -0.00013
V9 0.05980 -0.29966 -0.31373
V10 -0.00906 -0.02483 -0.00216
V11 -0.00190 0.00653 0.00939
V12 0.00868 0.00354 0.00773
Ag1 0.00421 0.00535 -0.00030
Ag2 -0.00436 0.00575 -0.00038
Au1 -0.00056 -0.00130 0.00056
Au2 -0.00043 -0.00170 -0.00037
Au3 -0.00160 0.00033 -0.00017
Au4 -0.00102 -0.00159 -0.00089
Au5 0.00142 0.00153 -0.00093
Au6 0.00085 -0.11854 -0.12035
Au7 -0.00138 0.00039 0.00103
Au8 -0.00075 -0.00267 0.00172
Au9 0.00154 0.00095 0.00129

O26 moved by 0.01500 0.00000 0.00001
O1 0.00087 0.00092 0.00037
O2 -0.00031 0.00088 0.00101
O3 -0.00491 0.00114 0.00188
O4 -0.00409 -0.00313 0.00339
O5 -0.01053 0.00666 0.00669
O6 -0.00040 0.00113 -0.00023
O7 0.00207 -0.00154 -0.00076
O8 0.00411 -0.00078 -0.00084
O9 -0.00421 -0.00257 0.00295
O10 0.00022 -0.00289 -0.00426
O11 -0.00453 -0.00349 -0.00274
O12 -0.00229 -0.00337 -0.00283
O13 -0.00181 -0.00018 -0.00161
O14 -0.00194 -0.00043 0.00051
O15 -0.00147 0.01076 0.01114
O16 -0.00051 0.00026 0.00030
O17 0.00807 -0.00205 -0.00271
O18 -0.00293 0.00257 -0.00292
O19 -0.00145 0.00388 -0.00856
O20 -0.00080 0.00106 0.00220
O21 0.00390 -0.00431 -0.00134
O22 0.01524 -0.00873 -0.00953
O23 0.00614 0.00189 0.00056
O24 -0.00028 -0.00827 0.00076
O25 -0.02229 0.05012 0.04486
O26 -0.47086 -0.13824 -0.17166
O27 0.00083 0.00129 0.00253
O28 0.02933 0.02319 -0.03059
O29 -0.00308 -0.00024 0.00030
O30 0.02445 -0.03307 0.02320
O31 0.00011 -0.00139 0.00188
O32 0.01086 -0.00113 -0.00162
O33 0.00124 0.00198 -0.00015
O34 0.00161 -0.00091 -0.00115
O35 0.00284 -0.00031 0.00122
O36 0.00428 -0.01239 -0.01573
K1 0.00196 0.00033 -0.00330
V1 0.00076 -0.00170 -0.00437
V2 -0.00987 0.01009 -0.01583
V3 0.00762 0.00316 0.00529
V4 0.00150 0.01510 0.00115
V5 -0.00055 -0.00261 -0.00139
V6 0.00580 -0.00172 -0.00240
V7 -0.01646 0.01011 0.01651
V8 -0.00732 0.00697 0.01670
V9 0.44797 0.09801 0.14007
V10 -0.00737 -0.02250 -0.00189
V11 -0.00248 -0.00130 -0.00023
V12 0.00739 0.00492 0.00034
Ag1 0.00285 0.00497 0.00318
Ag2 -0.00471 0.00375 -0.00081
Au1 -0.00029 -0.00118 0.00058
Au2 -0.00055 0.00037 0.00164
Au3 -0.00152 -0.00014 -0.00076
Au4 -0.00117 -0.00102 0.00045
Au5 0.00147 0.00062 0.00024
Au6 -0.00193 -0.00138 -0.00201
Au7 -0.00076 -0.00067 0.00003
Au8 -0.00117 -0.00309 0.00088
Au9 0.00135 0.00059 -0.00056

O26 moved by -0.01500 0.00000 -0.00001
O1 0.00139 0.00011 -0.00064
O2 0.00035 0.00060 0.00129
O3 -0.00571 -0.00087 -0.00186
O4 0.00094 0.00278 -0.00344
O5 0.00286 -0.00675 -0.00589
O6 -0.00151 0.00252 -0.00252
O7 0.00186 0.00021 0.00058
O8 -0.00205 0.00039 0.00104
O9 0.00043 0.00213 -0.00132
O10 -0.00025 -0.00777 -0.00948
O11 0.00559 0.00158 0.00114
O12 -0.00225 -0.00406 -0.00389
O13 0.00576 0.00419 0.00602
O14 -0.00070 -0.00035 -0.00008
O15 -0.00265 0.00340 0.00710
O16 -0.00050 0.00027 -0.00022
O17 -0.00751 0.00100 0.00127
O18 0.00215 -0.00307 0.00293
O19 -0.00111 -0.00094 0.00482
O20 0.00050 0.00084 0.00067
O21 -0.00354 0.00532 -0.00118
O22 -0.01504 0.00500 0.00283
O23 0.01351 0.00602 0.00243
O24 -0.00507 0.00639 -0.00153
O25 0.02341 -0.02411 -0.02370
O26 0.48647 0.14436 0.18474
O27 -0.00043 -0.00133 -0.00235
O28 -0.02346 -0.02482 0.02569
O29 -0.00115 -0.00063 -0.00066
O30 -0.01921 0.02794 -0.02038
O31 -0.00146 0.00052 -0.00111
O32 0.00489 -0.00075 -0.00018
O33 -0.00320 -0.00311 0.00499
O34 -0.00027 -0.00432 -0.00503
O35 0.00283 -0.00017 0.00111
O36 0.00229 -0.01236 -0.00518
K1 -0.00557 -0.00170 0.00313
V1 -0.00286 -0.00322 0.00136
V2 0.00726 -0.00431 0.01370
V3 -0.00233 0.00753 0.01124
V4 -0.00173 -0.00978 0.00050
V5 -0.00277 -0.00027 -0.00307
V6 0.00568 -0.00011 0.00241
V7 0.01433 -0.00726 -0.00847
V8 -0.01195 0.00806 -0.00356
V9 -0.47355 -0.13238 -0.17113
V10 0.00696 0.01042 -0.01503
V11 -0.00025 0.00559 0.00499
V12 0.00619 0.00377 0.00561
Ag1 -0.00023 -0.00064 -0.00554
Ag2 -0.00005 0.00326 -0.00187
Au1 0.00010 -0.00060 0.00162
Au2 -0.00074 -0.00021 -0.00077
Au3 -0.00116 0.00009 0.00021
Au4 0.00096 -0.00033 -0.00002
Au5 0.00071 0.00036 0.00071
Au6 0.00315 0.00300 0.00298
Au7 -0.00122 0.00009 0.00106
Au8 -0.00035 -0.00278 0.00133
Au9 0.00125 0.00123 0.00066

O26 moved by 0.00698 0.01328 -0.00001
O1 0.00094 0.00081 0.00020
O2 -0.00013 0.00105 0.00104
O3 -0.00503 0.00066 0.00125
O4 -0.00289 -0.00175 0.00213
O5 -0.01295 0.00963 0.01035
O6 -0.00067 0.00148 -0.00072
O7 -0.00038 0.00218 -0.00305
O8 0.00265 -0.00010 -0.00001
O9 -0.00427 -0.00262 0.00320
O10 0.00006 -0.00257 -0.00422
O11 -0.00336 0.00034 -0.00233
O12 -0.00231 -0.00341 -0.00291
O13 -0.00223 -0.00146 -0.00301
O14 -0.00190 -0.00029 0.00009
O15 -0.00139 0.01070 0.01142
O16 -0.00014 0.00058 -0.00016
O17 0.00624 -0.00167 -0.00183
O18 -0.00222 0.00235 -0.00273
O19 -0.00095 0.00189 -0.00473
O20 -0.00048 0.00095 0.00201
O21 -0.00124 -0.00221 0.00024
O22 0.01181 -0.00968 -0.00941
O23 0.00700 0.00248 0.00060
O24 -0.00287 -0.00228 -0.00104
O25 0.00317 0.03900 0.03752
O26 -0.34697 -0.15939 -0.13655
O27 0.00057 0.00090 0.00177
O28 0.02937 0.01744 -0.02437
O29 -0.00279 -0.00035 0.00015
O30 0.00615 -0.03640 0.01190
O31 0.00003 -0.00128 0.00152
O32 0.01004 -0.00092 -0.00192
O33 0.00098 0.00152 0.00017
O34 0.00116 -0.00131 -0.00168
O35 0.00265 -0.00035 0.00109
O36 0.00503 -0.01316 -0.01691
K1 0.00032 0.00185 -0.00174
V1 0.00010 -0.00226 -0.00320
V2 -0.00683 0.00619 -0.01103
V3 0.01081 0.00052 0.00573
V4 0.00540 0.00333 0.00197
V5 -0.00127 -0.00231 -0.00008
V6 0.00548 -0.00155 -0.00152
V7 -0.00742 0.01036 0.01088
V8 -0.00957 0.00987 0.01466
V9 0.30644 0.12593 0.11163
V10 -0.00699 -0.02118 -0.00291
V11 -0.00243 -0.00048 0.00051
V12 0.00762 0.00513 0.00050
Ag1 0.01196 0.01440 0.00756
Ag2 -0.00349 0.00378 -0.00089
Au1 -0.00034 -0.00050 -0.00008
Au2 -0.00099 -0.00059 0.00032
Au3 -0.00146 -0.00008 -0.00064
Au4 -0.00092 -0.00124 0.00020
Au5 0.00144 0.00068 0.00022
Au6 -0.00018 -0.00164 -0.00212
Au7 -0.00079 -0.00055 0.00030
Au8 -0.00101 -0.00299 0.00116
Au9 0.00142 0.00058 -0.00043

O26 moved by -0.00698 -0.01328 0.00001
O1 0.00132 0.00023 -0.00046
O2 0.00018 0.00043 0.00127
O3 -0.00558 -0.00038 -0.00122
O4 -0.00028 0.00138 -0.00217
O5 0.00517 -0.00956 -0.00936
O6 -0.00123 0.00216 -0.00201
O7 0.00426 -0.00343 0.00283
O8 -0.00059 -0.00029 0.00020
O9 0.00045 0.00215 -0.00152
O10 -0.00009 -0.00806 -0.00948
O11 0.00444 -0.00227 0.00071
O12 -0.00224 -0.00402 -0.00380
O13 0.00614 0.00537 0.00733
O14 -0.00075 -0.00049 0.00034
O15 -0.00272 0.00352 0.00683
O16 -0.00087 -0.00006 0.00024
O17 -0.00569 0.00063 0.00040
O18 0.00145 -0.00286 0.00275
O19 -0.00161 0.00101 0.00109
O20 0.00017 0.00095 0.00086
O21 0.00152 0.00336 -0.00279
O22 -0.01176 0.00585 0.00265
O23 0.01262 0.00541 0.00240
O24 -0.00245 0.00040 0.00024
O25 -0.00329 -0.01228 -0.01588
O26 0.34804 0.15430 0.14179
O27 -0.00017 -0.00094 -0.00157
O28 -0.02359 -0.01889 0.01915
O29 -0.00145 -0.00052 -0.00051
O30 -0.00074 0.03138 -0.00896
O31 -0.00136 0.00041 -0.00074
O32 0.00570 -0.00096 0.00013
O33 -0.00293 -0.00264 0.00465
O34 0.00020 -0.00390 -0.00447
O35 0.00301 -0.00013 0.00123
O36 0.00160 -0.01162 -0.00414
K1 -0.00395 -0.00319 0.00149
V1 -0.00219 -0.00266 0.00016
V2 0.00427 -0.00037 0.00890
V3 -0.00538 0.01007 0.01073
V4 -0.00564 0.00185 -0.00022
V5 -0.00207 -0.00053 -0.00436
V6 0.00600 -0.00028 0.00150
V7 0.00554 -0.00756 -0.00295
V8 -0.00976 0.00530 -0.00148
V9 -0.31688 -0.15068 -0.13544
V10 0.00658 0.00906 -0.01401
V11 -0.00031 0.00475 0.00422
V12 0.00597 0.00358 0.00540
Ag1 -0.00862 -0.00941 -0.00944
Ag2 -0.00124 0.00324 -0.00178
Au1 0.00013 -0.00127 0.00227
Au2 -0.00030 0.00074 0.00056
Au3 -0.00123 0.00002 0.00008
Au4 0.00070 -0.00012 0.00022
Au5 0.00075 0.00030 0.00073
Au6 0.00127 0.00319 0.00303
Au7 -0.00118 -0.00003 0.00079
Au8 -0.00051 -0.00287 0.00105
Au9 0.00118 0.00124 0.00052

O26 moved by 0.00007 0.00541 0.01399
O1 0.00098 0.00096 0.00063
O2 0.00029 0.00083 0.00145
O3 -0.00462 0.00147 0.00225
O4 -0.00308 -0.00233 0.00259
O5 -0.01184 0.01011 0.00894
O6 -0.00013 0.00091 0.00018
O7 0.00044 0.00121 -0.00241
O8 0.00275 -0.00114 -0.00029
O9 -0.00464 -0.00210 0.00394
O10 0.00013 -0.00254 -0.00385
O11 -0.00238 -0.00184 -0.00222
O12 -0.00226 -0.00308 -0.00238
O13 -0.00018 0.00008 -0.00100
O14 -0.00172 -0.00029 0.00043
O15 -0.00183 0.00820 0.00926
O16 -0.00054 0.00012 0.00052
O17 0.00477 -0.00101 -0.00177
O18 -0.00091 0.00066 -0.00097
O19 -0.00345 0.00242 -0.00305
O20 -0.00075 0.00119 0.00236
O21 0.00085 0.00200 -0.00353
O22 0.00520 -0.00645 -0.00829
O23 0.00858 0.00334 0.00233
O24 -0.00051 -0.00684 -0.00134
O25 0.01786 0.03117 0.02837
O26 -0.22295 -0.09929 -0.13921
O27 0.00058 0.00084 0.00150
O28 0.00055 0.00274 -0.02822
O29 -0.00312 -0.00019 0.00043
O30 0.01469 -0.02408 0.01179
O31 0.00019 -0.00162 0.00258
O32 0.00903 -0.00070 -0.00128
O33 -0.00115 -0.00069 0.00284
O34 0.00071 -0.00152 -0.00170
O35 0.00277 -0.00040 0.00124
O36 0.00261 -0.01410 -0.01060
K1 -0.00158 0.00058 -0.00377
V1 -0.00056 -0.00174 -0.00446
V2 -0.00692 0.00733 -0.01070
V3 0.01047 -0.00007 0.00466
V4 0.00118 0.00618 0.00680
V5 -0.00171 -0.00139 -0.00188
V6 0.00583 -0.00183 -0.00321
V7 -0.00208 0.00363 0.01043
V8 -0.00739 0.00855 0.00541
V9 0.18844 0.07995 0.12902
V10 -0.00355 -0.01235 -0.00615
V11 -0.00127 0.00142 -0.00102
V12 0.00780 0.00513 -0.00075
Ag1 0.00786 0.00835 0.00423
Ag2 -0.00255 0.00384 -0.00032
Au1 0.00010 0.00002 0.00169
Au2 -0.00069 0.00024 0.00119
Au3 -0.00154 -0.00015 -0.00099
Au4 -0.00067 -0.00108 0.00007
Au5 0.00107 0.00012 -0.00033
Au6 0.00126 -0.00157 -0.00176
Au7 -0.00075 -0.00064 0.00017
Au8 -0.00100 -0.00308 0.00088
Au9 0.00135 0.00048 -0.00074

O26 moved by -0.00007 -0.00541 -0.01399
O1 0.00128 0.00009 -0.00088
O2 -0.00024 0.00065 0.00086
O3 -0.00597 -0.00115 -0.00217
O4 -0.00014 0.00190 -0.00257
O5 0.00400 -0.00988 -0.00792
O6 -0.00175 0.00269 -0.00287
O7 0.00343 -0.00246 0.00217
O8 -0.00066 0.00072 0.00047
O9 0.00078 0.00163 -0.00222
O10 -0.00015 -0.00805 -0.00980
O11 0.00341 -0.00010 0.00058
O12 -0.00228 -0.00433 -0.00431
O13 0.00422 0.00397 0.00546
O14 -0.00091 -0.00048 0.00002
O15 -0.00229 0.00599 0.00897
O16 -0.00049 0.00039 -0.00042
O17 -0.00419 -0.00003 0.00034
O18 0.00009 -0.00113 0.00093
O19 0.00089 0.00049 -0.00061
O20 0.00043 0.00072 0.00054
O21 -0.00049 -0.00084 0.00094
O22 -0.00524 0.00267 0.00150
O23 0.01105 0.00455 0.00068
O24 -0.00477 0.00485 0.00050
O25 -0.01856 -0.00443 -0.00650
O26 0.21530 0.09518 0.13657
O27 -0.00017 -0.00084 -0.00124
O28 0.00577 -0.00410 0.02292
O29 -0.00114 -0.00068 -0.00077
O30 -0.00915 0.01831 -0.00865
O31 -0.00152 0.00073 -0.00175
O32 0.00675 -0.00118 -0.00055
O33 -0.00081 -0.00045 0.00200
O34 0.00066 -0.00367 -0.00442
O35 0.00290 -0.00009 0.00109
O36 0.00401 -0.01065 -0.01033
K1 -0.00209 -0.00194 0.00358
V1 -0.00152 -0.00315 0.00136
V2 0.00426 -0.00143 0.00835
V3 -0.00492 0.01055 0.01172
V4 -0.00144 -0.00088 -0.00495
V5 -0.00161 -0.00155 -0.00263
V6 0.00565 -0.00002 0.00311
V7 0.00012 -0.00086 -0.00244
V8 -0.01192 0.00656 0.00772
V9 -0.18913 -0.10414 -0.14462
V10 0.00313 0.00012 -0.01064
V11 -0.00145 0.00286 0.00567
V12 0.00581 0.00359 0.00659
Ag1 -0.00555 -0.00439 -0.00696
Ag2 -0.00219 0.00319 -0.00232
Au1 -0.00030 -0.00180 0.00051
Au2 -0.00060 -0.00008 -0.00029
Au3 -0.00115 0.00009 0.00041
Au4 0.00045 -0.00028 0.00034
Au5 0.00111 0.00085 0.00126
Au6 -0.00020 0.00310 0.00263
Au7 -0.00122 0.00006 0.00091
Au8 -0.00053 -0.00278 0.00133
Au9 0.00125 0.00133 0.00082

O27 moved by 0.01500 0.00000 0.00001
O1 0.00144 0.00118 -0.00087
O2 0.00113 0.00139 0.00145
O3 -0.00533 -0.00024 -0.00028
O4 -0.00284 0.00768 0.00460
O5 -0.00396 0.00009 0.00049
O6 -0.00137 0.00215 -0.00206
O7 0.00172 -0.00032 -0.00029
O8 -0.00768 -0.01965 -0.01837
O9 -0.00211 -0.00049 0.00117
O10 -0.00008 -0.00535 -0.00705
O11 0.00038 -0.00176 -0.00138
O12 -0.01121 -0.00155 -0.00147
O13 0.00210 0.00200 0.00216
O14 -0.00094 -0.00019 0.00047
O15 -0.00214 0.00699 0.00900
O16 -0.00005 0.00068 -0.00048
O17 0.00231 0.00146 -0.00312
O18 -0.00022 -0.00038 0.00015
O19 0.00052 0.00015 -0.00070
O20 0.00000 0.00055 0.00111
O21 0.00059 0.00104 -0.00164
O22 -0.00014 -0.00249 -0.00379
O23 0.01812 0.00410 0.00153
O24 -0.00277 -0.00107 -0.00046
O25 0.00021 0.01261 0.01154
O26 -0.00641 -0.00240 -0.00069
O27 -0.05041 -0.01843 -0.01522
O28 0.00248 -0.00138 -0.00207
O29 -0.00017 -0.00218 0.00175
O30 0.00116 0.00197 0.00791
O31 -0.00039 -0.00081 0.00063
O32 0.00771 -0.00090 -0.00097
O33 0.00068 0.00030 0.00115
O34 0.00071 -0.00321 -0.00354
O35 0.00379 0.00006 0.00129
O36 0.00264 -0.01164 -0.00980
K1 -0.00182 -0.00056 -0.00032
V1 -0.00266 -0.00505 0.00113
V2 0.04992 0.02880 0.02311
V3 0.00307 0.00544 0.00847
V4 0.00036 0.00237 0.00119
V5 -0.00238 -0.00170 -0.00210
V6 0.00527 -0.00065 0.00105
V7 -0.00377 0.00192 0.00515
V8 -0.01531 0.00600 0.00530
V9 0.00199 -0.00918 -0.01059
V10 0.00014 -0.00556 -0.00865
V11 -0.00417 0.00354 0.00268
V12 0.00554 0.00389 0.00211
Ag1 0.00072 0.00172 -0.00150
Ag2 -0.00213 0.00350 -0.00135
Au1 0.00007 -0.00116 0.00089
Au2 -0.00161 0.00204 0.00210
Au3 0.01423 -0.00415 -0.00386
Au4 -0.00018 -0.00089 -0.00054
Au5 0.00283 0.00095 0.00086
Au6 0.00058 0.00145 0.00064
Au7 -0.00089 -0.00081 0.00046
Au8 -0.00077 -0.00300 0.00107
Au9 0.00148 0.00111 0.00057

O27 moved by -0.01500 0.00000 -0.00001
O1 0.00082 -0.00009 0.00066
O2 -0.00112 0.00008 0.00086
O3 -0.00528 0.00055 0.00034
O4 -0.00063 -0.00820 -0.00427
O5 -0.00384 -0.00002 0.00042
O6 -0.00050 0.00144 -0.00061
O7 0.00216 -0.00094 0.00005
O8 0.01024 0.01963 0.01894
O9 -0.00168 0.00006 0.00045
O10 0.00006 -0.00526 -0.00664
O11 0.00070 -0.00019 -0.00025
O12 0.00664 -0.00621 -0.00555
O13 0.00196 0.00208 0.00237
O14 -0.00168 -0.00058 -0.00003
O15 -0.00199 0.00721 0.00925
O16 -0.00099 -0.00018 0.00060
O17 -0.00171 -0.00252 0.00171
O18 -0.00063 -0.00005 -0.00022
O19 -0.00308 0.00278 -0.00293
O20 -0.00031 0.00136 0.00178
O21 -0.00023 0.00009 -0.00093
O22 0.00016 -0.00132 -0.00301
O23 0.00175 0.00377 0.00145
O24 -0.00253 -0.00088 -0.00037
O25 -0.00017 0.01457 0.01068
O26 -0.00767 -0.00258 -0.00142
O27 0.05178 0.01966 0.01662
O28 0.00378 0.00015 -0.00351
O29 -0.00408 0.00133 -0.00211
O30 0.00413 -0.00751 -0.00487
O31 -0.00089 -0.00014 0.00022
O32 0.00809 -0.00099 -0.00086
O33 -0.00265 -0.00142 0.00369
O34 0.00065 -0.00197 -0.00256
O35 0.00181 -0.00057 0.00103
O36 0.00396 -0.01308 -0.01110
K1 -0.00180 -0.00077 -0.00005
V1 0.00068 0.00020 -0.00434
V2 -0.05370 -0.02577 -0.02818
V3 0.00239 0.00508 0.00798
V4 -0.00063 0.00298 0.00060
V5 -0.00092 -0.00129 -0.00242
V6 0.00622 -0.00117 -0.00115
V7 0.00176 0.00087 0.00285
V8 -0.00403 0.00903 0.00780
V9 0.00363 -0.01416 -0.00511
V10 -0.00060 -0.00674 -0.00815
V11 0.00143 0.00071 0.00195
V12 0.00806 0.00496 0.00388
Ag1 0.00106 0.00182 -0.00139
Ag2 -0.00263 0.00353 -0.00128
Au1 -0.00027 -0.00061 0.00130
Au2 0.00019 -0.00185 -0.00119
Au3 -0.01695 0.00542 0.00456
Au4 -0.00003 -0.00043 0.00091
Au5 -0.00068 0.00005 0.00009
Au6 0.00055 0.00003 0.00019
Au7 -0.00107 0.00020 0.00066
Au8 -0.00075 -0.00285 0.00115
Au9 0.00112 0.00071 -0.00048

O27 moved by 0.00698 0.01328 -0.00001
O1 0.00222 -0.00145 -0.00313
O2 0.00526 0.00433 0.00269
O3 -0.00530 0.00021 0.00024
O4 0.01995 0.03469 -0.01309
O5 -0.00423 0.00028 0.00091
O6 -0.00345 0.00478 -0.00485
O7 0.00289 -0.00123 0.00143
O8 -0.03417 -0.00138 -0.00063
O9 -0.00284 -0.00137 0.00278
O10 0.00000 -0.00457 -0.00585
O11 0.00189 0.00037 0.00014
O12 -0.00751 -0.00524 0.00199
O13 0.00170 0.00301 0.00381
O14 0.00033 0.00024 0.00170
O15 -0.00249 0.00759 0.00912
O16 -0.00055 0.00039 0.00039
O17 0.00771 0.00187 -0.00827
O18 0.00038 -0.00113 0.00122
O19 -0.00032 0.00027 -0.00166
O20 -0.00130 0.00146 0.00184
O21 0.00251 0.00330 -0.00349
O22 -0.00094 -0.00531 -0.00505
O23 0.00936 0.00210 0.00005
O24 -0.00267 -0.00041 0.00068
O25 -0.00030 0.01141 0.00788
O26 -0.00556 -0.00212 -0.00020
O27 -0.04040 -0.37415 -0.30766
O28 0.00104 -0.00322 -0.00033
O29 -0.00128 -0.00201 -0.00218
O30 0.01900 -0.02620 0.02270
O31 -0.00126 0.00050 -0.00042
O32 0.00727 -0.00066 -0.00060
O33 -0.00057 -0.00110 0.00170
O34 0.00023 -0.00346 -0.00530
O35 0.00496 0.00035 0.00138
O36 0.00344 -0.01422 -0.01213
K1 -0.00184 -0.00056 -0.00098
V1 -0.01415 -0.01068 0.01492
V2 0.04570 0.27858 0.22526
V3 0.00289 0.00579 0.00592
V4 -0.00378 0.00083 0.00016
V5 -0.00345 -0.00222 -0.00454
V6 0.00739 -0.00247 0.00130
V7 -0.00822 0.00437 0.00833
V8 -0.01052 0.01181 0.00965
V9 -0.00142 -0.00025 -0.01007
V10 0.00136 -0.00467 -0.01010
V11 -0.00214 0.00391 0.00542
V12 0.00577 0.00037 -0.00079
Ag1 0.00088 0.00151 -0.00159
Ag2 -0.00159 0.00413 -0.00314
Au1 0.00008 -0.00189 0.00101
Au2 0.00046 -0.00208 0.00093
Au3 0.00715 0.08588 0.06767
Au4 0.00016 0.00060 -0.00149
Au5 0.00089 0.00114 0.00127
Au6 0.00043 0.00047 0.00033
Au7 -0.00097 -0.00016 0.00108
Au8 -0.00091 -0.00315 0.00076
Au9 0.00081 0.00080 0.00090

O27 moved by -0.00698 -0.01328 0.00001
O1 0.00000 0.00240 0.00289
O2 -0.00516 -0.00282 -0.00036
O3 -0.00531 0.00009 -0.00018
O4 -0.02282 -0.03431 0.01318
O5 -0.00358 -0.00021 0.00002
O6 0.00154 -0.00114 0.00212
O7 0.00101 -0.00004 -0.00164
O8 0.03547 0.00083 0.00062
O9 -0.00094 0.00095 -0.00116
O10 -0.00002 -0.00603 -0.00781
O11 -0.00079 -0.00230 -0.00175
O12 0.00310 -0.00263 -0.00941
O13 0.00235 0.00109 0.00075
O14 -0.00293 -0.00099 -0.00124
O15 -0.00164 0.00661 0.00913
O16 -0.00050 0.00012 -0.00027
O17 -0.00709 -0.00296 0.00689
O18 -0.00121 0.00068 -0.00125
O19 -0.00228 0.00267 -0.00204
O20 0.00098 0.00045 0.00105
O21 -0.00212 -0.00213 0.00089
O22 0.00094 0.00144 -0.00178
O23 0.01016 0.00578 0.00294
O24 -0.00263 -0.00152 -0.00147
O25 0.00034 0.01570 0.01422
O26 -0.00846 -0.00283 -0.00188
O27 0.04053 0.36740 0.29905
O28 0.00517 0.00193 -0.00518
O29 -0.00286 0.00109 0.00187
O30 -0.01310 0.01977 -0.01917
O31 0.00004 -0.00152 0.00134
O32 0.00852 -0.00123 -0.00122
O33 -0.00138 -0.00004 0.00314
O34 0.00113 -0.00176 -0.00085
O35 0.00061 -0.00087 0.00093
O36 0.00319 -0.01056 -0.00884
K1 -0.00179 -0.00076 0.00058
V1 0.01194 0.00587 -0.01772
V2 -0.04866 -0.26122 -0.21355
V3 0.00256 0.00471 0.01048
V4 0.00345 0.00448 0.00160
V5 0.00010 -0.00079 -0.00003
V6 0.00414 0.00062 -0.00138
V7 0.00615 -0.00154 -0.00022
V8 -0.00872 0.00336 0.00363
V9 0.00690 -0.02280 -0.00565
V10 -0.00178 -0.00758 -0.00673
V11 -0.00075 0.00049 -0.00076
V12 0.00783 0.00848 0.00674
Ag1 0.00090 0.00202 -0.00130
Ag2 -0.00316 0.00290 0.00048
Au1 -0.00027 0.00012 0.00117
Au2 -0.00183 0.00214 -0.00008
Au3 -0.00901 -0.09028 -0.07339
Au4 -0.00038 -0.00195 0.00185
Au5 0.00124 -0.00018 -0.00035
Au6 0.00070 0.00099 0.00051
Au7 -0.00099 -0.00049 0.00001
Au8 -0.00061 -0.00269 0.00146
Au9 0.00179 0.00100 -0.00086

O27 moved by 0.00007 0.00541 0.01399
O1 0.00134 -0.00416 -0.00310
O2 0.00379 0.00377 0.00187
O3 -0.00531 0.00024 0.00068
O4 0.02672 0.02935 -0.03728
O5 -0.00471 0.00056 0.00148
O6 -0.00394 0.00518 -0.00532
O7 0.00397 -0.00239 0.00307
O8 -0.04212 0.01103 0.01006
O9 -0.00366 -0.00210 0.00466
O10 0.00002 -0.00405 -0.00466
O11 0.00240 0.00067 0.00141
O12 -0.00403 0.00122 -0.00615
O13 0.00156 0.00393 0.00521
O14 0.00172 0.00096 0.00299
O15 -0.00265 0.00805 0.00999
O16 -0.00092 0.00003 0.00106
O17 0.00147 -0.00413 -0.00308
O18 0.00136 -0.00214 0.00267
O19 -0.00306 0.00227 -0.00507
O20 -0.00173 0.00149 0.00214
O21 0.00160 0.00215 -0.00246
O22 -0.00080 -0.00508 -0.00429
O23 0.00388 0.00168 -0.00132
O24 -0.00265 0.00019 0.00195
O25 0.00044 0.00972 0.00709
O26 -0.00423 -0.00178 0.00039
O27 -0.02303 -0.46767 -0.47081
O28 -0.00020 -0.00470 0.00162
O29 0.00499 -0.00618 0.00095
O30 0.02688 -0.02278 0.03780
O31 -0.00043 -0.00047 0.00040
O32 0.00680 -0.00045 0.00015
O33 0.00060 0.00045 -0.00003
O34 0.00006 -0.00493 -0.00730
O35 0.00528 0.00038 0.00163
O36 0.00392 -0.01550 -0.01394
K1 -0.00185 -0.00049 -0.00191
V1 -0.01156 -0.00700 0.01688
V2 0.03254 0.34066 0.34309
V3 0.00301 0.00596 0.00295
V4 -0.00517 0.00114 -0.00238
V5 -0.00506 -0.00264 -0.00705
V6 0.00811 -0.00253 0.00071
V7 -0.00220 0.00407 0.00787
V8 -0.00719 0.01206 0.01544
V9 -0.00641 0.00586 -0.01408
V10 0.00206 -0.00368 -0.01275
V11 -0.00765 0.00589 0.00800
V12 0.00585 0.00055 -0.00293
Ag1 0.00093 0.00121 -0.00206
Ag2 -0.00136 0.00405 -0.00460
Au1 0.00012 -0.00196 0.00121
Au2 0.00146 -0.00222 -0.00137
Au3 0.00038 0.10570 0.11309
Au4 -0.00044 0.00096 0.00072
Au5 -0.00018 0.00131 0.00152
Au6 0.00001 0.00120 0.00097
Au7 -0.00027 -0.00164 0.00154
Au8 -0.00100 -0.00349 0.00043
Au9 0.00056 0.00019 0.00025

O27 moved by -0.00007 -0.00541 -0.01399
O1 0.00092 0.00505 0.00277
O2 -0.00360 -0.00221 0.00050
O3 -0.00530 0.00006 -0.00062
O4 -0.02894 -0.02894 0.03577
O5 -0.00310 -0.00048 -0.00055
O6 0.00197 -0.00148 0.00253
O7 -0.00007 0.00112 -0.00327
O8 0.04262 -0.01126 -0.00969
O9 -0.00011 0.00168 -0.00307
O10 -0.00003 -0.00652 -0.00899
O11 -0.00127 -0.00257 -0.00297
O12 -0.00050 -0.00955 -0.00118
O13 0.00249 0.00018 -0.00063
O14 -0.00428 -0.00169 -0.00250
O15 -0.00149 0.00615 0.00825
O16 -0.00012 0.00048 -0.00094
O17 -0.00068 0.00313 0.00150
O18 -0.00218 0.00167 -0.00269
O19 0.00051 0.00065 0.00136
O20 0.00140 0.00042 0.00076
O21 -0.00115 -0.00091 -0.00021
O22 0.00078 0.00115 -0.00259
O23 0.01555 0.00622 0.00434
O24 -0.00264 -0.00212 -0.00273
O25 -0.00043 0.01734 0.01488
O26 -0.00973 -0.00317 -0.00245
O27 0.02058 0.45250 0.45938
O28 0.00637 0.00335 -0.00709
O29 -0.00911 0.00526 -0.00126
O30 -0.02059 0.01625 -0.03357
O31 -0.00075 -0.00058 0.00055
O32 0.00898 -0.00144 -0.00198
O33 -0.00255 -0.00162 0.00487
O34 0.00130 -0.00031 0.00111
O35 0.00027 -0.00090 0.00068
O36 0.00273 -0.00933 -0.00706
K1 -0.00179 -0.00083 0.00150
V1 0.00919 0.00207 -0.01950
V2 -0.03235 -0.30765 -0.32309
V3 0.00243 0.00452 0.01344
V4 0.00475 0.00413 0.00416
V5 0.00168 -0.00038 0.00244
V6 0.00347 0.00066 -0.00077
V7 -0.00006 -0.00119 0.00039
V8 -0.01206 0.00322 -0.00211
V9 0.01171 -0.02856 -0.00159
V10 -0.00246 -0.00853 -0.00410
V11 0.00470 -0.00141 -0.00336
V12 0.00774 0.00828 0.00882
Ag1 0.00085 0.00233 -0.00083
Ag2 -0.00337 0.00300 0.00191
Au1 -0.00031 0.00018 0.00096
Au2 -0.00277 0.00223 0.00207
Au3 -0.00273 -0.11748 -0.12357
Au4 0.00024 -0.00232 -0.00041
Au5 0.00232 -0.00036 -0.00060
Au6 0.00114 0.00023 -0.00011
Au7 -0.00169 0.00100 -0.00045
Au8 -0.00052 -0.00235 0.00179
Au9 0.00204 0.00164 -0.00018

O28 moved by 0.01500 0.00000 0.00001
O1 0.00142 -0.00049 -0.00185
O2 -0.00007 0.00096 0.00097
O3 -0.00383 0.00026 0.00025
O4 0.00120 0.00315 -0.00377
O5 -0.00467 0.00292 0.00148
O6 -0.00150 0.00265 -0.00288
O7 0.00420 -0.00146 0.00146
O8 -0.00150 0.00053 0.00032
O9 -0.00342 -0.00038 0.00119
O10 0.00061 -0.00322 -0.00652
O11 0.00465 -0.00506 0.00078
O12 -0.00254 -0.00477 -0.00474
O13 0.00073 0.00384 0.00432
O14 -0.00354 -0.00086 -0.00072
O15 -0.00394 0.02421 0.02870
O16 0.00150 0.00311 -0.00282
O17 0.00371 -0.00129 0.00448
O18 -0.02370 0.00819 -0.01680
O19 0.00024 0.00085 -0.00111
O20 0.00060 0.00086 0.00073
O21 0.00284 0.00093 -0.00126
O22 0.00336 -0.00214 -0.00123
O23 0.01153 0.00498 0.00055
O24 -0.00035 -0.00171 0.00095
O25 0.00029 -0.00662 -0.00963
O26 0.01972 0.01382 -0.01043
O27 -0.00045 -0.00200 -0.00263
O28 -0.16813 -0.13087 0.11707
O29 -0.00104 -0.00076 -0.00092
O30 -0.01948 0.01643 -0.01061
O31 -0.00276 0.00133 -0.00171
O32 0.02523 0.00641 -0.00986
O33 -0.00118 -0.00074 0.00209
O34 0.00044 -0.00368 -0.00497
O35 0.00050 -0.00175 -0.00058
O36 0.00325 -0.01106 -0.01012
K1 0.00255 0.00087 -0.00045
V1 -0.00267 -0.00321 0.00277
V2 0.00558 -0.00278 0.01189
V3 0.00273 0.00192 0.00601
V4 -0.00864 0.00408 -0.00234
V5 0.00536 -0.01250 0.00204
V6 0.00380 -0.00289 0.00212
V7 -0.00776 0.00252 0.00081
V8 -0.01127 0.00592 0.00716
V9 0.08685 0.02065 -0.06431
V10 0.07120 0.05563 -0.03738
V11 -0.00106 0.00355 0.00641
V12 0.01180 0.00537 0.00540
Ag1 -0.00164 -0.00117 -0.00259
Ag2 -0.00159 0.00508 -0.00304
Au1 -0.00044 -0.00227 -0.00128
Au2 0.00002 0.00078 0.00057
Au3 -0.00119 0.00030 0.00062
Au4 0.00053 -0.00116 -0.00043
Au5 0.00112 0.00062 0.00127
Au6 0.00027 0.00211 0.00336
Au7 -0.00118 -0.00004 0.00087
Au8 0.00055 -0.00087 -0.00081
Au9 0.00116 0.00093 0.00120

O28 moved by -0.01500 0.00000 -0.00001
O1 0.00083 0.00152 0.00158
O2 0.00011 0.00052 0.00134
O3 -0.00677 0.00003 -0.00020
O4 -0.00439 -0.00355 0.00377
O5 -0.00315 -0.00286 -0.00055
O6 -0.00039 0.00097 0.00017
O7 -0.00031 0.00016 -0.00166
O8 0.00358 -0.00094 -0.00014
O9 -0.00042 -0.00012 0.00049
O10 -0.00063 -0.00739 -0.00715
O11 -0.00362 0.00309 -0.00241
O12 -0.00200 -0.00266 -0.00197
O13 0.00333 0.00022 0.00019
O14 0.00094 0.00009 0.00117
O15 -0.00016 -0.01021 -0.01073
O16 -0.00254 -0.00261 0.00294
O17 -0.00306 0.00024 -0.00593
O18 0.02309 -0.00853 0.01687
O19 -0.00278 0.00207 -0.00255
O20 -0.00091 0.00104 0.00215
O21 -0.00247 0.00022 -0.00131
O22 -0.00338 -0.00170 -0.00559
O23 0.00810 0.00292 0.00244
O24 -0.00494 -0.00023 -0.00175
O25 -0.00027 0.03337 0.03144
O26 -0.03304 -0.01824 0.00787
O27 0.00085 0.00199 0.00286
O28 0.17292 0.13036 -0.11995
O29 -0.00320 -0.00011 0.00057
O30 0.02465 -0.02202 0.01378
O31 0.00142 -0.00221 0.00250
O32 -0.00975 -0.00877 0.00839
O33 -0.00077 -0.00038 0.00273
O34 0.00092 -0.00152 -0.00118
O35 0.00517 0.00127 0.00291
O36 0.00338 -0.01370 -0.01083
K1 -0.00594 -0.00211 0.00036
V1 0.00059 -0.00169 -0.00584
V2 -0.00819 0.00864 -0.01412
V3 0.00278 0.00866 0.01038
V4 0.00836 0.00129 0.00409
V5 -0.00867 0.00957 -0.00657
V6 0.00769 0.00107 -0.00219
V7 0.00568 0.00031 0.00723
V8 -0.00808 0.00918 0.00605
V9 -0.07968 -0.04225 0.04518
V10 -0.07227 -0.07019 0.02159
V11 -0.00167 0.00071 -0.00168
V12 0.00181 0.00335 0.00049
Ag1 0.00337 0.00466 -0.00034
Ag2 -0.00321 0.00200 0.00039
Au1 0.00026 0.00056 0.00348
Au2 -0.00132 -0.00062 0.00032
Au3 -0.00149 -0.00036 -0.00118
Au4 -0.00075 -0.00020 0.00084
Au5 0.00106 0.00036 -0.00033
Au6 0.00085 -0.00057 -0.00244
Au7 -0.00080 -0.00055 0.00021
Au8 -0.00211 -0.00507 0.00298
Au9 0.00144 0.00089 -0.00113

O28 moved by 0.00698 0.01328 -0.00001
O1 0.00152 -0.00077 -0.00223
O2 0.00024 0.00099 0.00102
O3 -0.00373 0.00034 0.00010
O4 0.00288 0.00546 -0.00619
O5 -0.00394 0.00427 0.00163
O6 -0.00216 0.00346 -0.00405
O7 0.00373 0.00140 0.00061
O8 -0.00380 0.00237 0.00154
O9 -0.00267 0.00133 0.00504
O10 0.00098 -0.00218 -0.00655
O11 -0.00211 -0.00096 0.00219
O12 -0.00264 -0.00448 -0.00463
O13 0.00113 0.00517 0.00515
O14 -0.00542 -0.00105 -0.00189
O15 -0.00014 0.04012 0.03817
O16 0.00309 0.00582 -0.00547
O17 0.00191 -0.00330 0.00290
O18 -0.03181 0.02558 -0.03326
O19 -0.00056 0.00174 -0.00248
O20 0.00137 0.00080 0.00044
O21 0.00141 -0.00203 0.00180
O22 0.00047 -0.00494 -0.00348
O23 0.01235 0.00528 0.00042
O24 0.00076 -0.00194 0.00126
O25 -0.00266 -0.02095 -0.01062
O26 0.02683 0.01205 -0.00504
O27 -0.00078 -0.00315 -0.00411
O28 -0.18917 -0.27931 0.14941
O29 -0.00048 -0.00097 -0.00142
O30 -0.01689 0.02646 -0.03168
O31 -0.00290 0.00129 -0.00200
O32 0.04522 -0.01172 -0.01508
O33 -0.00129 -0.00072 0.00209
O34 0.00029 -0.00410 -0.00555
O35 -0.00075 -0.00227 -0.00155
O36 0.00296 -0.00953 -0.00916
K1 0.00075 0.00321 -0.00286
V1 -0.00345 -0.00418 0.00515
V2 0.01220 -0.00837 0.02000
V3 0.00107 -0.00251 0.00626
V4 -0.00544 0.00421 -0.00384
V5 0.01191 -0.02337 0.00676
V6 0.00262 -0.00480 0.00396
V7 -0.00603 0.00678 0.00157
V8 -0.01100 0.00372 0.00725
V9 0.06025 0.04694 -0.04489
V10 0.09325 0.18342 -0.07090
V11 -0.00140 0.00428 0.00760
V12 0.01419 0.00642 0.00374
Ag1 -0.00213 -0.00305 -0.00312
Ag2 0.00255 0.00094 -0.00402
Au1 -0.00099 -0.00441 -0.00309
Au2 -0.00012 -0.00118 -0.00090
Au3 -0.00113 0.00053 0.00093
Au4 0.00022 -0.00057 -0.00025
Au5 0.00098 0.00073 0.00151
Au6 0.00059 0.00226 0.00312
Au7 -0.00117 0.00012 0.00126
Au8 -0.00205 -0.00165 0.00583
Au9 0.00107 0.00097 0.00164

O28 moved by -0.00698 -0.01328 0.00001
O1 0.00073 0.00181 0.00198
O2 -0.00020 0.00050 0.00130
O3 -0.00690 -0.00007 -0.00008
O4 -0.00610 -0.00589 0.00624
O5 -0.00390 -0.00425 -0.00069
O6 0.00029 0.00014 0.00137
O7 0.00010 -0.00268 -0.00086
O8 0.00588 -0.00277 -0.00134
O9 -0.00117 -0.00184 -0.00339
O10 -0.00102 -0.00847 -0.00712
O11 0.00307 -0.00089 -0.00384
O12 -0.00191 -0.00293 -0.00206
O13 0.00294 -0.00118 -0.00073
O14 0.00292 0.00030 0.00239
O15 -0.00414 -0.02735 -0.02113
O16 -0.00420 -0.00542 0.00570
O17 -0.00113 0.00230 -0.00425
O18 0.03198 -0.02642 0.03408
O19 -0.00194 0.00113 -0.00112
O20 -0.00171 0.00111 0.00246
O21 -0.00105 0.00322 -0.00442
O22 -0.00042 0.00114 -0.00332
O23 0.00724 0.00259 0.00258
O24 -0.00612 0.00002 -0.00210
O25 0.00257 0.04734 0.03255
O26 -0.04026 -0.01687 0.00258
O27 0.00118 0.00314 0.00436
O28 0.20135 0.29429 -0.15806
O29 -0.00378 0.00011 0.00108
O30 0.02238 -0.03221 0.03467
O31 0.00159 -0.00219 0.00281
O32 -0.03080 0.01042 0.01384
O33 -0.00065 -0.00040 0.00274
O34 0.00108 -0.00110 -0.00058
O35 0.00647 0.00183 0.00394
O36 0.00368 -0.01530 -0.01183
K1 -0.00418 -0.00451 0.00272
V1 0.00137 -0.00071 -0.00827
V2 -0.01482 0.01430 -0.02240
V3 0.00450 0.01317 0.01015
V4 0.00535 0.00112 0.00570
V5 -0.01550 0.02087 -0.01144
V6 0.00892 0.00306 -0.00407
V7 0.00387 -0.00400 0.00649
V8 -0.00836 0.01147 0.00597
V9 -0.05192 -0.06807 0.02504
V10 -0.10236 -0.21309 0.06162
V11 -0.00133 -0.00004 -0.00294
V12 -0.00068 0.00229 0.00215
Ag1 0.00386 0.00661 0.00021
Ag2 -0.00740 0.00624 0.00144
Au1 0.00084 0.00288 0.00545
Au2 -0.00121 0.00132 0.00178
Au3 -0.00156 -0.00059 -0.00150
Au4 -0.00042 -0.00083 0.00065
Au5 0.00120 0.00025 -0.00057
Au6 0.00050 -0.00072 -0.00219
Au7 -0.00081 -0.00072 -0.00020
Au8 0.00055 -0.00434 -0.00394
Au9 0.00154 0.00085 -0.00158

O28 moved by 0.00007 0.00541 0.01399
O1 0.00088 0.00164 0.00174
O2 0.00070 0.00126 0.00210
O3 -0.00492 0.00245 0.00226
O4 -0.00384 -0.00298 0.00329
O5 -0.00299 -0.00069 -0.00060
O6 0.00022 0.00046 0.00106
O7 0.00030 0.00092 -0.00183
O8 0.00272 -0.00114 -0.00011
O9 -0.00157 0.00238 0.00337
O10 -0.00019 -0.00595 -0.00673
O11 -0.00205 0.00032 -0.00278
O12 -0.00214 -0.00216 -0.00129
O13 0.00282 0.00079 0.00058
O14 -0.00006 0.00031 0.00101
O15 0.00342 0.00806 -0.00901
O16 -0.00146 -0.00105 0.00159
O17 0.00803 0.00035 0.00269
O18 0.00059 -0.01526 0.00645
O19 -0.00078 0.00056 -0.00054
O20 -0.00110 0.00130 0.00239
O21 0.00064 0.00269 -0.00347
O22 -0.00260 -0.00337 -0.00599
O23 0.00909 0.00348 0.00265
O24 -0.00277 -0.00238 -0.00310
O25 -0.00627 0.02180 0.03112
O26 -0.02428 -0.00868 -0.02251
O27 0.00059 0.00128 0.00240
O28 0.06322 0.00797 -0.16827
O29 -0.00318 -0.00019 0.00068
O30 0.01598 -0.02015 0.01245
O31 0.00105 -0.00223 0.00378
O32 0.00432 -0.00661 -0.00052
O33 -0.00175 -0.00129 0.00390
O34 0.00070 -0.00151 -0.00083
O35 0.00421 0.00044 0.00221
O36 0.00335 -0.01293 -0.01044
K1 -0.00080 -0.00052 0.00564
V1 -0.00090 -0.00198 -0.00622
V2 -0.00648 0.00801 -0.01184
V3 0.00193 0.00363 0.01005
V4 0.00335 0.00176 0.00624
V5 -0.00625 0.00412 -0.00476
V6 0.00700 -0.00150 -0.00396
V7 -0.00401 0.00253 0.00732
V8 -0.00910 0.00929 0.00428
V9 -0.05908 -0.03768 0.12578
V10 0.01135 0.03927 0.02087
V11 -0.00138 0.00188 -0.00290
V12 0.00496 0.00338 -0.00209
Ag1 0.00195 0.00351 -0.00014
Ag2 -0.00002 0.00094 0.00117
Au1 -0.00036 -0.00164 0.00190
Au2 -0.00076 0.00001 0.00084
Au3 -0.00145 -0.00022 -0.00142
Au4 -0.00006 -0.00178 -0.00083
Au5 0.00099 0.00013 -0.00038
Au6 0.00161 -0.00040 -0.00360
Au7 -0.00079 -0.00056 -0.00006
Au8 -0.00387 -0.00292 0.00535
Au9 0.00131 0.00084 -0.00090

O28 moved by -0.00007 -0.00541 -0.01399
O1 0.00137 -0.00060 -0.00200
O2 -0.00065 0.00022 0.00021
O3 -0.00566 -0.00212 -0.00219
O4 0.00065 0.00259 -0.00331
O5 -0.00483 0.00079 0.00154
O6 -0.00210 0.00316 -0.00377
O7 0.00360 -0.00218 0.00160
O8 -0.00066 0.00074 0.00030
O9 -0.00228 -0.00281 -0.00161
O10 0.00018 -0.00464 -0.00695
O11 0.00303 -0.00226 0.00117
O12 -0.00241 -0.00525 -0.00541
O13 0.00122 0.00331 0.00396
O14 -0.00258 -0.00108 -0.00058
O15 -0.00759 0.00604 0.02735
O16 0.00046 0.00160 -0.00152
O17 -0.00749 -0.00142 -0.00416
O18 -0.00168 0.01488 -0.00677
O19 -0.00176 0.00236 -0.00311
O20 0.00079 0.00061 0.00049
O21 -0.00026 -0.00156 0.00091
O22 0.00263 -0.00047 -0.00081
O23 0.01056 0.00443 0.00033
O24 -0.00249 0.00041 0.00229
O25 0.00661 0.00518 -0.00963
O26 0.01061 0.00377 0.02102
O27 -0.00019 -0.00129 -0.00217
O28 -0.06216 -0.01390 0.16686
O29 -0.00105 -0.00068 -0.00104
O30 -0.01073 0.01461 -0.00943
O31 -0.00240 0.00135 -0.00298
O32 0.01172 0.00455 -0.00148
O33 -0.00020 0.00016 0.00093
O34 0.00066 -0.00369 -0.00532
O35 0.00143 -0.00094 0.00009
O36 0.00327 -0.01181 -0.01047
K1 -0.00246 -0.00071 -0.00567
V1 -0.00119 -0.00293 0.00317
V2 0.00390 -0.00220 0.00965
V3 0.00355 0.00684 0.00636
V4 -0.00365 0.00361 -0.00449
V5 0.00302 -0.00727 0.00030
V6 0.00446 -0.00037 0.00390
V7 0.00192 0.00030 0.00066
V8 -0.01025 0.00579 0.00890
V9 0.06844 0.01754 -0.14613
V10 -0.01117 -0.04988 -0.03728
V11 -0.00135 0.00241 0.00762
V12 0.00871 0.00534 0.00794
Ag1 -0.00022 -0.00003 -0.00277
Ag2 -0.00469 0.00606 -0.00382
Au1 0.00017 -0.00011 0.00023
Au2 -0.00054 0.00015 0.00005
Au3 -0.00123 0.00017 0.00085
Au4 -0.00017 0.00042 0.00124
Au5 0.00120 0.00086 0.00133
Au6 -0.00051 0.00193 0.00454
Au7 -0.00119 -0.00003 0.00115
Au8 0.00231 -0.00293 -0.00304
Au9 0.00129 0.00098 0.00099

O29 moved by 0.01500 0.00000 0.00001
O1 0.00969 0.00366 0.00303
O2 0.00617 0.00257 0.00290
O3 -0.00290 0.00689 -0.00215
O4 -0.00039 -0.00103 0.00468
O5 -0.00399 -0.00019 -0.00002
O6 0.00376 0.00657 -0.00027
O7 0.00157 -0.00038 -0.00092
O8 -0.00298 0.00105 0.00075
O9 -0.00379 -0.00318 0.00408
O10 0.00005 -0.00733 -0.00879
O11 -0.00006 -0.00096 -0.00167
O12 -0.00162 -0.00846 -0.00535
O13 0.00220 0.00026 0.00004
O14 -0.01391 -0.00454 -0.00242
O15 -0.00212 0.00642 0.00806
O16 -0.00081 -0.00004 0.00059
O17 -0.00011 -0.00060 -0.00064
O18 -0.00300 0.00278 -0.00310
O19 -0.00431 0.00450 -0.00631
O20 -0.00504 0.00234 0.00297
O21 0.00104 0.00188 -0.00278
O22 -0.00029 -0.00252 -0.00419
O23 0.01299 0.00539 0.00280
O24 -0.00220 -0.00179 -0.00253
O25 0.00131 0.01099 0.00855
O26 -0.00798 -0.00274 -0.00200
O27 0.00214 -0.00014 0.00769
O28 0.00419 0.00065 -0.00440
O29 -0.39912 0.08722 0.07884
O30 0.00491 -0.00518 0.00428
O31 0.02034 -0.02148 0.03210
O32 0.00798 -0.00077 -0.00106
O33 0.02192 0.03111 -0.02041
O34 -0.00898 -0.03526 -0.03431
O35 0.00598 0.00002 0.00188
O36 0.00443 -0.01390 -0.01327
K1 -0.00015 -0.00169 0.00100
V1 -0.01603 -0.01169 -0.01201
V2 0.00056 0.00242 -0.01166
V3 0.00431 0.00860 0.00983
V4 -0.00024 0.00288 0.00390
V5 0.00462 -0.00095 0.00133
V6 0.00763 -0.01178 -0.00035
V7 0.00081 0.00022 0.00762
V8 -0.01931 -0.00092 0.02262
V9 0.00114 -0.00790 -0.00437
V10 0.00087 -0.00734 -0.00484
V11 0.36712 -0.09367 -0.08025
V12 -0.00306 0.02098 -0.00392
Ag1 0.00109 0.00196 -0.00060
Ag2 -0.00256 0.00379 -0.00092
Au1 -0.00040 -0.00062 0.00165
Au2 -0.00037 -0.00003 0.00103
Au3 -0.00192 0.00172 -0.00060
Au4 -0.00081 -0.00036 -0.00004
Au5 0.00076 0.00072 -0.00068
Au6 -0.00103 0.00297 0.00173
Au7 0.00931 0.02800 0.02078
Au8 -0.00131 -0.00310 0.00165
Au9 0.00190 0.00198 0.00047

O29 moved by -0.01500 0.00000 -0.00001
O1 -0.00722 -0.00263 -0.00330
O2 -0.00622 -0.00108 -0.00059
O3 -0.00775 -0.00666 0.00217
O4 -0.00285 0.00059 -0.00462
O5 -0.00381 0.00026 0.00095
O6 -0.00570 -0.00286 -0.00250
O7 0.00233 -0.00091 0.00074
O8 0.00513 -0.00150 -0.00059
O9 -0.00001 0.00277 -0.00245
O10 -0.00008 -0.00326 -0.00487
O11 0.00114 -0.00100 0.00007
O12 -0.00293 0.00114 -0.00131
O13 0.00187 0.00390 0.00459
O14 0.01118 0.00385 0.00289
O15 -0.00200 0.00781 0.01024
O16 -0.00019 0.00060 -0.00051
O17 0.00071 -0.00044 -0.00079
O18 0.00224 -0.00329 0.00313
O19 0.00182 -0.00163 0.00274
O20 0.00476 -0.00050 -0.00012
O21 -0.00070 -0.00077 0.00025
O22 0.00029 -0.00129 -0.00260
O23 0.00658 0.00247 0.00016
O24 -0.00311 -0.00013 0.00178
O25 -0.00131 0.01623 0.01370
O26 -0.00606 -0.00223 -0.00008
O27 -0.00177 0.00012 -0.00751
O28 0.00202 -0.00194 -0.00110
O29 0.42221 -0.09900 -0.08875
O30 0.00057 -0.00061 -0.00115
O31 -0.02197 0.02103 -0.03209
O32 0.00780 -0.00112 -0.00076
O33 -0.02426 -0.03307 0.02579
O34 0.01084 0.03131 0.02941
O35 -0.00036 -0.00051 0.00043
O36 0.00218 -0.01081 -0.00760
K1 -0.00350 0.00039 -0.00146
V1 0.01406 0.00671 0.00892
V2 -0.00319 0.00351 0.00947
V3 0.00118 0.00190 0.00655
V4 -0.00006 0.00246 -0.00223
V5 -0.00828 -0.00215 -0.00605
V6 0.00390 0.01005 0.00035
V7 -0.00284 0.00262 0.00033
V8 0.00015 0.01617 -0.00973
V9 0.00443 -0.01541 -0.01146
V10 -0.00133 -0.00490 -0.01209
V11 -0.39856 0.10778 0.09334
V12 0.01681 -0.01257 0.00993
Ag1 0.00069 0.00158 -0.00232
Ag2 -0.00220 0.00323 -0.00175
Au1 0.00020 -0.00116 0.00051
Au2 -0.00093 0.00020 -0.00015
Au3 -0.00077 -0.00178 0.00001
Au4 0.00060 -0.00102 0.00044
Au5 0.00142 0.00027 0.00166
Au6 0.00229 -0.00165 -0.00103
Au7 -0.00987 -0.02818 -0.01917
Au8 -0.00021 -0.00276 0.00056
Au9 0.00067 -0.00014 -0.00035

O29 moved by 0.00698 0.01328 -0.00001
O1 0.00477 -0.00024 -0.00031
O2 0.00174 0.00164 0.00222
O3 -0.00290 0.00486 -0.00330
O4 -0.00173 -0.00200 0.00374
O5 -0.00416 0.00023 0.00017
O6 0.00524 0.00551 0.00047
O7 0.00150 -0.00039 -0.00025
O8 0.00025 0.00017 0.00026
O9 -0.00233 0.00000 0.00076
O10 -0.00029 -0.00505 -0.00696
O11 0.00036 -0.00104 -0.00080
O12 -0.00239 -0.00345 -0.00304
O13 0.00277 0.00250 0.00221
O14 -0.00435 -0.00119 0.00588
O15 -0.00204 0.00696 0.00901
O16 0.00196 0.00357 -0.00288
O17 0.00013 -0.00031 -0.00064
O18 -0.00040 0.00002 -0.00024
O19 -0.00230 0.00235 -0.00290
O20 -0.00082 0.00545 0.00091
O21 0.00030 0.00081 -0.00150
O22 -0.00009 -0.00202 -0.00355
O23 0.01080 0.00465 0.00222
O24 -0.00265 -0.00133 -0.00060
O25 0.00029 0.01294 0.01047
O26 -0.00731 -0.00261 -0.00127
O27 -0.00043 -0.00079 -0.00146
O28 0.00333 -0.00041 -0.00315
O29 -0.11241 -0.11057 -0.05877
O30 0.00311 -0.00345 0.00205
O31 -0.00125 -0.00257 0.00518
O32 0.00802 -0.00097 -0.00105
O33 0.01400 -0.00358 -0.00385
O34 -0.02118 -0.00952 -0.00998
O35 0.00362 0.00006 0.00079
O36 0.00359 -0.01282 -0.01110
K1 -0.00111 -0.00044 0.00104
V1 -0.01023 -0.00302 -0.00757
V2 0.00010 0.00619 -0.00354
V3 0.00382 0.00485 0.00885
V4 0.00016 0.00287 0.00106
V5 -0.00867 -0.00395 -0.00066
V6 0.00148 -0.01218 0.00300
V7 -0.00040 0.00103 0.00481
V8 -0.01176 0.00468 0.00993
V9 0.00251 -0.01071 -0.00711
V10 -0.00040 -0.00611 -0.00788
V11 0.11363 0.01758 -0.01008
V12 0.00652 0.00428 0.00286
Ag1 0.00082 0.00178 -0.00118
Ag2 -0.00235 0.00341 -0.00126
Au1 -0.00018 -0.00082 0.00116
Au2 -0.00062 0.00003 0.00044
Au3 -0.00227 0.00217 -0.00152
Au4 -0.00045 -0.00112 -0.00006
Au5 0.00144 -0.00051 -0.00060
Au6 0.00025 0.00019 -0.00026
Au7 0.01230 0.10330 0.07750
Au8 -0.00100 -0.00279 0.00136
Au9 -0.00035 0.00191 0.00099

O29 moved by -0.00698 -0.01328 0.00001
O1 -0.00246 0.00127 0.00005
O2 -0.00167 -0.00015 0.00009
O3 -0.00765 -0.00449 0.00324
O4 -0.00149 0.00155 -0.00366
O5 -0.00367 -0.00016 0.00076
O6 -0.00693 -0.00173 -0.00313
O7 0.00240 -0.00090 0.00004
O8 0.00185 -0.00058 -0.00009
O9 -0.00152 -0.00051 0.00097
O10 0.00027 -0.00558 -0.00673
O11 0.00070 -0.00092 -0.00082
O12 -0.00215 -0.00399 -0.00369
O13 0.00127 0.00158 0.00233
O14 0.00177 0.00030 -0.00576
O15 -0.00209 0.00725 0.00926
O16 -0.00296 -0.00302 0.00297
O17 0.00047 -0.00073 -0.00079
O18 -0.00043 -0.00046 0.00019
O19 -0.00023 0.00055 -0.00073
O20 0.00048 -0.00345 0.00195
O21 0.00006 0.00033 -0.00107
O22 0.00009 -0.00181 -0.00326
O23 0.00882 0.00323 0.00077
O24 -0.00265 -0.00061 -0.00019
O25 -0.00027 0.01422 0.01171
O26 -0.00676 -0.00236 -0.00084
O27 0.00085 0.00080 0.00174
O28 0.00291 -0.00084 -0.00239
O29 0.10485 0.11262 0.06332
O30 0.00240 -0.00237 0.00111
O31 0.00005 0.00148 -0.00403
O32 0.00776 -0.00092 -0.00077
O33 -0.01630 0.00245 0.00888
O34 0.02229 0.00434 0.00408
O35 0.00208 -0.00054 0.00155
O36 0.00304 -0.01192 -0.00982
K1 -0.00250 -0.00088 -0.00143
V1 0.00801 -0.00185 0.00440
V2 -0.00274 -0.00027 0.00118
V3 0.00169 0.00573 0.00756
V4 -0.00046 0.00247 0.00068
V5 0.00537 0.00095 -0.00391
V6 0.00993 0.01016 -0.00298
V7 -0.00162 0.00179 0.00320
V8 -0.00757 0.01046 0.00318
V9 0.00303 -0.01253 -0.00863
V10 -0.00003 -0.00617 -0.00896
V11 -0.11380 -0.01220 0.01391
V12 0.00699 0.00460 0.00294
Ag1 0.00096 0.00177 -0.00172
Ag2 -0.00242 0.00363 -0.00139
Au1 -0.00002 -0.00095 0.00101
Au2 -0.00067 0.00014 0.00046
Au3 -0.00039 -0.00227 0.00096
Au4 0.00021 -0.00024 0.00047
Au5 0.00075 0.00148 0.00153
Au6 0.00096 0.00125 0.00108
Au7 -0.01328 -0.10783 -0.08074
Au8 -0.00053 -0.00308 0.00086
Au9 0.00295 -0.00008 -0.00090

O29 moved by 0.00007 0.00541 0.01399
O1 0.00125 -0.00193 -0.00306
O2 -0.00203 0.00082 0.00097
O3 -0.00703 -0.00452 0.00009
O4 0.00073 0.00026 0.00090
O5 -0.00393 0.00023 0.00074
O6 -0.00055 0.00434 -0.00400
O7 0.00212 -0.00105 0.00093
O8 0.00210 -0.00035 0.00181
O9 -0.00163 0.00149 -0.00039
O10 -0.00037 -0.00384 -0.00558
O11 0.00102 -0.00076 0.00012
O12 -0.00264 -0.00133 -0.00277
O13 0.00274 0.00397 0.00499
O14 0.00311 0.01068 0.00261
O15 -0.00200 0.00771 0.01018
O16 0.00134 0.00240 -0.00233
O17 0.00012 -0.00048 -0.00036
O18 0.00196 -0.00306 0.00276
O19 0.00001 -0.00032 0.00089
O20 0.00180 0.00145 0.00043
O21 -0.00059 -0.00047 -0.00001
O22 0.00003 -0.00154 -0.00262
O23 0.00846 0.00272 0.00104
O24 -0.00307 -0.00041 0.00143
O25 -0.00032 0.01425 0.01187
O26 -0.00652 -0.00237 -0.00041
O27 0.00139 -0.00340 0.00036
O28 0.00231 -0.00173 -0.00139
O29 0.10797 -0.16375 -0.17074
O30 0.00325 -0.00352 0.00254
O31 -0.00018 0.00544 -0.02120
O32 0.00790 -0.00111 -0.00082
O33 -0.01145 -0.01757 0.01206
O34 -0.02378 0.00901 0.00620
O35 0.00191 0.00012 0.00071
O36 0.00302 -0.01173 -0.00939
K1 -0.00246 0.00001 -0.00160
V1 -0.00366 -0.00225 0.00161
V2 -0.00400 0.00487 -0.00518
V3 0.00287 0.00353 0.00686
V4 -0.00021 0.00278 -0.00206
V5 -0.01472 -0.00253 -0.00590
V6 0.00428 0.00028 0.00611
V7 -0.00124 0.00237 0.00130
V8 -0.00425 0.01207 -0.00231
V9 0.00281 -0.01164 -0.01034
V10 -0.00129 -0.00495 -0.01154
V11 -0.08261 0.05647 0.07202
V12 0.01117 -0.00316 0.00575
Ag1 0.00071 0.00156 -0.00211
Ag2 -0.00217 0.00313 -0.00208
Au1 0.00000 -0.00113 0.00054
Au2 -0.00053 -0.00066 -0.00041
Au3 -0.00187 0.00202 0.00006
Au4 -0.00009 -0.00125 0.00007
Au5 0.00147 0.00024 0.00090
Au6 0.00086 -0.00159 -0.00115
Au7 0.00837 0.10121 0.10885
Au8 -0.00057 -0.00283 0.00078
Au9 -0.00131 0.00181 0.00128

O29 moved by -0.00007 -0.00541 -0.01399
O1 0.00099 0.00298 0.00281
O2 0.00203 0.00065 0.00134
O3 -0.00357 0.00482 -0.00004
O4 -0.00391 -0.00067 -0.00084
O5 -0.00389 -0.00016 0.00018
O6 -0.00136 -0.00072 0.00127
O7 0.00177 -0.00023 -0.00115
O8 0.00003 -0.00007 -0.00162
O9 -0.00216 -0.00192 0.00202
O10 0.00035 -0.00677 -0.00810
O11 0.00004 -0.00120 -0.00175
O12 -0.00190 -0.00605 -0.00389
O13 0.00130 0.00011 -0.00046
O14 -0.00583 -0.01198 -0.00249
O15 -0.00213 0.00650 0.00809
O16 -0.00239 -0.00191 0.00247
O17 0.00049 -0.00057 -0.00109
O18 -0.00279 0.00265 -0.00281
O19 -0.00255 0.00323 -0.00454
O20 -0.00212 0.00041 0.00247
O21 0.00095 0.00161 -0.00257
O22 -0.00003 -0.00229 -0.00419
O23 0.01114 0.00515 0.00194
O24 -0.00223 -0.00152 -0.00223
O25 0.00034 0.01292 0.01032
O26 -0.00755 -0.00259 -0.00170
O27 -0.00097 0.00336 -0.00010
O28 0.00393 0.00047 -0.00415
O29 -0.11153 0.17274 0.17876
O30 0.00225 -0.00228 0.00060
O31 -0.00128 -0.00607 0.02155
O32 0.00789 -0.00078 -0.00100
O33 0.00944 0.01639 -0.00718
O34 0.02432 -0.01361 -0.01199
O35 0.00373 -0.00061 0.00160
O36 0.00360 -0.01301 -0.01153
K1 -0.00118 -0.00132 0.00119
V1 0.00164 -0.00264 -0.00464
V2 0.00131 0.00106 0.00285
V3 0.00259 0.00699 0.00955
V4 -0.00010 0.00254 0.00381
V5 0.01148 -0.00054 0.00131
V6 0.00727 -0.00204 -0.00622
V7 -0.00078 0.00045 0.00673
V8 -0.01504 0.00305 0.01547
V9 0.00274 -0.01162 -0.00540
V10 0.00087 -0.00733 -0.00529
V11 0.07962 -0.05258 -0.06800
V12 0.00251 0.01167 0.00018
Ag1 0.00107 0.00198 -0.00079
Ag2 -0.00259 0.00391 -0.00056
Au1 -0.00019 -0.00065 0.00162
Au2 -0.00077 0.00083 0.00131
Au3 -0.00083 -0.00207 -0.00065
Au4 -0.00013 -0.00011 0.00033
Au5 0.00071 0.00075 0.00004
Au6 0.00030 0.00301 0.00191
Au7 -0.00988 -0.11133 -0.11501
Au8 -0.00095 -0.00303 0.00144
Au9 0.00392 0.00001 -0.00119

O30 moved by 0.01500 0.00000 0.00001
O1 0.00027 0.00231 0.00211
O2 -0.00265 -0.00036 0.00074
O3 -0.00510 0.00090 0.00133
O4 -0.02571 -0.01934 0.01239
O5 -0.00617 0.00195 0.00261
O6 0.00143 -0.00102 0.00236
O7 0.00109 -0.00039 -0.00038
O8 0.02154 -0.01086 0.00466
O9 -0.00336 -0.00123 0.00272
O10 0.00001 -0.00446 -0.00548
O11 0.00032 -0.00429 -0.00170
O12 -0.00246 -0.00269 -0.00205
O13 0.00196 0.00201 0.00198
O14 -0.00034 -0.00005 0.00105
O15 -0.00230 0.00481 0.00694
O16 -0.00123 -0.00096 0.00142
O17 0.00402 0.00350 -0.00205
O18 0.00214 -0.00328 0.00297
O19 0.00114 0.00151 -0.00168
O20 0.00010 0.00069 0.00149
O21 0.00211 0.00111 -0.00261
O22 0.00330 -0.00121 -0.00458
O23 0.01035 0.00465 -0.00053
O24 -0.00225 -0.00315 -0.00093
O25 0.00026 -0.01099 -0.01082
O26 0.01503 -0.01028 0.01477
O27 -0.00125 0.01876 0.01816
O28 -0.01911 -0.01118 0.01585
O29 0.00005 -0.00118 0.00064
O30 -0.15568 0.11916 -0.13500
O31 -0.00103 -0.00017 0.00072
O32 0.00522 -0.00054 0.00015
O33 0.00065 0.00045 0.00153
O34 0.00098 -0.00362 -0.00272
O35 0.00371 0.00009 0.00186
O36 0.00611 -0.01212 -0.01314
K1 -0.00222 -0.00064 -0.00293
V1 0.00661 0.00296 -0.01457
V2 0.07961 -0.02765 0.06907
V3 0.00566 0.00401 0.00567
V4 0.00066 0.00613 0.00274
V5 -0.00363 0.00067 -0.00445
V6 0.00447 0.00012 -0.00389
V7 -0.00846 -0.00075 0.00677
V8 -0.01540 0.00741 0.01053
V9 0.07477 -0.06476 0.02340
V10 0.00642 0.00659 -0.01347
V11 -0.00377 0.00331 0.00191
V12 0.00688 0.00276 -0.00065
Ag1 -0.00230 -0.00001 -0.00254
Ag2 -0.00217 0.00257 0.00056
Au1 -0.00079 -0.00164 0.00181
Au2 0.00011 0.00092 0.00354
Au3 -0.00108 -0.00107 -0.00173
Au4 0.00044 -0.00133 0.00013
Au5 0.00149 0.00086 0.00091
Au6 0.00015 0.00445 0.00273
Au7 -0.00111 -0.00051 -0.00034
Au8 -0.00092 -0.00337 0.00078
Au9 0.00144 0.00043 -0.00072

O30 moved by -0.01500 0.00000 -0.00001
O1 0.00199 -0.00128 -0.00238
O2 0.00271 0.00185 0.00157
O3 -0.00550 -0.00059 -0.00127
O4 0.02279 0.01911 -0.01233
O5 -0.00165 -0.00188 -0.00169
O6 -0.00333 0.00465 -0.00507
O7 0.00281 -0.00091 0.00015
O8 -0.01981 0.01081 -0.00492
O9 -0.00047 0.00077 -0.00104
O10 -0.00003 -0.00615 -0.00821
O11 0.00075 0.00232 0.00008
O12 -0.00208 -0.00473 -0.00467
O13 0.00210 0.00206 0.00255
O14 -0.00227 -0.00072 -0.00060
O15 -0.00183 0.00938 0.01130
O16 0.00019 0.00146 -0.00130
O17 -0.00337 -0.00456 0.00061
O18 -0.00297 0.00283 -0.00301
O19 -0.00370 0.00141 -0.00198
O20 -0.00042 0.00122 0.00140
O21 -0.00173 0.00004 0.00002
O22 -0.00332 -0.00263 -0.00223
O23 0.00926 0.00325 0.00352
O24 -0.00303 0.00119 0.00012
O25 -0.00024 0.03776 0.03260
O26 -0.02864 0.00485 -0.01645
O27 0.00172 -0.01911 -0.01814
O28 0.02506 0.01000 -0.02122
O29 -0.00430 0.00031 -0.00099
O30 0.16120 -0.12330 0.14021
O31 -0.00030 -0.00071 0.00008
O32 0.01054 -0.00135 -0.00196
O33 -0.00261 -0.00159 0.00331
O34 0.00038 -0.00158 -0.00343
O35 0.00196 -0.00057 0.00047
O36 0.00053 -0.01262 -0.00780
K1 -0.00140 -0.00070 0.00253
V1 -0.00871 -0.00786 0.01154
V2 -0.08340 0.03504 -0.07456
V3 -0.00017 0.00654 0.01075
V4 -0.00099 -0.00074 -0.00097
V5 0.00031 -0.00363 -0.00008
V6 0.00703 -0.00195 0.00383
V7 0.00638 0.00358 0.00127
V8 -0.00390 0.00770 0.00268
V9 -0.06818 0.03885 -0.03766
V10 -0.00682 -0.01879 -0.00337
V11 0.00105 0.00097 0.00281
V12 0.00671 0.00594 0.00653
Ag1 0.00404 0.00350 -0.00038
Ag2 -0.00262 0.00446 -0.00318
Au1 0.00061 -0.00013 0.00036
Au2 -0.00143 -0.00082 -0.00271
Au3 -0.00159 0.00106 0.00121
Au4 -0.00066 -0.00003 0.00027
Au5 0.00069 0.00011 0.00004
Au6 0.00097 -0.00289 -0.00182
Au7 -0.00087 -0.00008 0.00143
Au8 -0.00061 -0.00250 0.00144
Au9 0.00116 0.00139 0.00081

O30 moved by 0.00698 0.01328 -0.00001
O1 0.00162 -0.00042 -0.00149
O2 0.00232 0.00252 0.00214
O3 -0.00541 -0.00038 -0.00083
O4 -0.00222 0.00991 -0.01948
O5 -0.00216 -0.00119 -0.00060
O6 -0.00249 0.00386 -0.00403
O7 0.00172 0.00062 0.00140
O8 -0.00865 0.00196 0.00548
O9 -0.00147 -0.00005 0.00005
O10 0.00002 -0.00559 -0.00734
O11 0.00085 0.00111 -0.00034
O12 -0.00215 -0.00439 -0.00404
O13 0.00189 0.00221 0.00266
O14 -0.00205 -0.00061 -0.00027
O15 -0.00196 0.00941 0.01108
O16 0.00013 0.00122 -0.00101
O17 0.00709 0.00369 0.00097
O18 -0.00219 0.00217 -0.00225
O19 0.00009 -0.00068 0.00115
O20 -0.00034 0.00101 0.00134
O21 0.00100 0.00279 -0.00248
O22 -0.00102 -0.00188 -0.00264
O23 0.00992 0.00310 0.00162
O24 -0.00287 0.00050 -0.00001
O25 -0.00447 0.03037 0.02068
O26 -0.02370 -0.02547 -0.00610
O27 0.00373 -0.01640 -0.00025
O28 0.00987 0.01473 -0.01851
O29 -0.00313 -0.00025 -0.00057
O30 0.03431 -0.15292 0.04034
O31 -0.00065 -0.00034 0.00015
O32 0.00957 -0.00116 -0.00216
O33 -0.00106 -0.00038 0.00203
O34 0.00046 -0.00185 -0.00332
O35 0.00227 -0.00046 0.00063
O36 0.00473 -0.01373 -0.01123
K1 -0.00154 -0.00050 0.00135
V1 -0.00749 -0.00770 0.00699
V2 0.02381 0.02983 0.01153
V3 0.00103 0.00608 0.00757
V4 -0.00071 -0.00152 0.00078
V5 -0.00034 -0.00316 -0.00070
V6 0.00633 -0.00163 0.00263
V7 -0.00473 0.00184 0.00263
V8 -0.01057 0.01111 0.00639
V9 -0.02878 0.11285 -0.04368
V10 -0.00527 -0.01673 -0.00421
V11 -0.00048 0.00092 0.00283
V12 0.00705 0.00519 0.00472
Ag1 0.00151 0.00340 -0.00111
Ag2 -0.00128 0.00497 -0.00224
Au1 -0.00105 -0.00214 0.00021
Au2 -0.00148 -0.00078 0.00031
Au3 -0.00159 0.00032 -0.00061
Au4 0.00005 -0.00208 -0.00123
Au5 0.00115 0.00068 0.00064
Au6 0.00124 -0.00236 -0.00071
Au7 -0.00091 -0.00016 0.00099
Au8 -0.00075 -0.00269 0.00174
Au9 0.00120 0.00120 0.00047

O30 moved by -0.00698 -0.01328 0.00001
O1 0.00063 0.00147 0.00125
O2 -0.00228 -0.00105 0.00017
O3 -0.00519 0.00069 0.00090
O4 -0.00124 -0.01039 0.01934
O5 -0.00568 0.00128 0.00155
O6 0.00062 -0.00026 0.00135
O7 0.00217 -0.00189 -0.00160
O8 0.01094 -0.00244 -0.00540
O9 -0.00238 -0.00044 0.00167
O10 -0.00004 -0.00501 -0.00632
O11 0.00019 -0.00310 -0.00130
O12 -0.00239 -0.00302 -0.00265
O13 0.00216 0.00187 0.00187
O14 -0.00055 -0.00016 0.00073
O15 -0.00216 0.00479 0.00717
O16 -0.00117 -0.00074 0.00114
O17 -0.00659 -0.00484 -0.00245
O18 0.00138 -0.00264 0.00223
O19 -0.00265 0.00363 -0.00483
O20 0.00002 0.00090 0.00155
O21 -0.00062 -0.00165 -0.00009
O22 0.00105 -0.00195 -0.00418
O23 0.00968 0.00480 0.00137
O24 -0.00242 -0.00246 -0.00080
O25 0.00467 -0.00354 0.00137
O26 0.01001 0.02097 0.00412
O27 -0.00328 0.01640 0.00049
O28 -0.00366 -0.01621 0.01321
O29 -0.00111 -0.00062 0.00023
O30 -0.03287 0.14979 -0.04026
O31 -0.00068 -0.00055 0.00067
O32 0.00618 -0.00071 0.00036
O33 -0.00088 -0.00073 0.00280
O34 0.00091 -0.00335 -0.00280
O35 0.00341 -0.00002 0.00170
O36 0.00192 -0.01105 -0.00975
K1 -0.00208 -0.00084 -0.00176
V1 0.00544 0.00283 -0.01017
V2 -0.02541 -0.02401 -0.01212
V3 0.00448 0.00446 0.00880
V4 0.00043 0.00688 0.00099
V5 -0.00300 0.00021 -0.00387
V6 0.00517 -0.00019 -0.00273
V7 0.00269 0.00093 0.00543
V8 -0.00875 0.00400 0.00684
V9 0.03688 -0.13852 0.02941
V10 0.00491 0.00457 -0.01268
V11 -0.00226 0.00336 0.00185
V12 0.00654 0.00351 0.00111
Ag1 0.00023 0.00011 -0.00180
Ag2 -0.00345 0.00205 -0.00043
Au1 0.00084 0.00037 0.00198
Au2 0.00019 0.00096 0.00063
Au3 -0.00109 -0.00038 0.00005
Au4 -0.00029 0.00073 0.00165
Au5 0.00104 0.00030 0.00030
Au6 -0.00014 0.00389 0.00158
Au7 -0.00107 -0.00044 0.00008
Au8 -0.00078 -0.00317 0.00047
Au9 0.00140 0.00061 -0.00039

O30 moved by 0.00007 0.00541 0.01399
O1 0.00040 0.00205 0.00220
O2 -0.00229 -0.00063 0.00077
O3 -0.00519 0.00096 0.00145
O4 -0.01815 -0.01980 0.01520
O5 -0.00499 0.00134 0.00210
O6 0.00135 -0.00110 0.00263
O7 0.00161 0.00214 0.00120
O8 0.02605 -0.00900 -0.01710
O9 -0.00301 -0.00124 0.00515
O10 0.00020 -0.00402 -0.00469
O11 -0.00018 -0.00327 -0.00189
O12 -0.00228 -0.00250 -0.00140
O13 0.00254 0.00220 0.00252
O14 -0.00016 0.00018 0.00130
O15 -0.00225 0.00523 0.00710
O16 -0.00178 -0.00150 0.00217
O17 0.00340 0.00080 -0.00309
O18 0.00176 -0.00292 0.00274
O19 -0.00166 0.00331 -0.00424
O20 -0.00004 0.00098 0.00196
O21 0.00145 0.00123 -0.00258
O22 -0.00122 -0.00408 -0.00723
O23 0.00753 0.00447 0.00118
O24 -0.00260 -0.00164 -0.00016
O25 -0.00386 0.00919 -0.01026
O26 0.00229 -0.01037 0.00388
O27 0.00767 0.00866 0.02450
O28 -0.00132 -0.02135 0.00945
O29 -0.00043 -0.00105 0.00078
O30 -0.07969 0.02007 -0.18306
O31 -0.00010 -0.00090 0.00184
O32 0.00576 -0.00025 0.00043
O33 -0.00057 -0.00063 0.00270
O34 0.00079 -0.00327 -0.00298
O35 0.00370 0.00004 0.00214
O36 0.00374 -0.01275 -0.01192
K1 -0.00253 -0.00047 -0.00240
V1 0.00622 0.00352 -0.01476
V2 0.06122 -0.02766 0.15848
V3 0.00323 0.00359 0.00298
V4 0.00174 0.00224 0.00251
V5 -0.00323 -0.00021 -0.00569
V6 0.00519 0.00027 -0.00460
V7 -0.00464 0.00168 0.01041
V8 -0.00922 0.00688 0.00889
V9 -0.00469 0.03237 0.02053
V10 0.00593 0.00403 -0.01314
V11 -0.00320 0.00352 0.00069
V12 0.00674 0.00360 -0.00264
Ag1 -0.00051 0.00075 -0.00173
Ag2 0.00279 0.00365 -0.00542
Au1 -0.00027 -0.00070 0.00247
Au2 -0.00275 0.00674 0.00138
Au3 -0.00183 -0.00125 -0.00384
Au4 -0.00009 -0.00079 0.00070
Au5 0.00097 0.00003 0.00021
Au6 0.00076 0.00121 0.00157
Au7 -0.00106 -0.00076 -0.00040
Au8 -0.00072 -0.00318 0.00009
Au9 0.00144 0.00040 -0.00107

O30 moved by -0.00007 -0.00541 -0.01399
O1 0.00187 -0.00102 -0.00247
O2 0.00238 0.00214 0.00156
O3 -0.00541 -0.00066 -0.00141
O4 0.01527 0.01970 -0.01536
O5 -0.00279 -0.00129 -0.00120
O6 -0.00327 0.00475 -0.00537
O7 0.00229 -0.00337 -0.00139
O8 -0.02450 0.00872 0.01779
O9 -0.00082 0.00077 -0.00344
O10 -0.00022 -0.00659 -0.00900
O11 0.00125 0.00136 0.00028
O12 -0.00227 -0.00492 -0.00532
O13 0.00152 0.00187 0.00203
O14 -0.00246 -0.00095 -0.00086
O15 -0.00188 0.00898 0.01116
O16 0.00074 0.00201 -0.00207
O17 -0.00271 -0.00182 0.00166
O18 -0.00262 0.00252 -0.00282
O19 -0.00092 -0.00040 0.00060
O20 -0.00028 0.00093 0.00093
O21 -0.00107 -0.00006 -0.00002
O22 0.00116 0.00020 0.00042
O23 0.01210 0.00340 0.00184
O24 -0.00270 -0.00027 -0.00064
O25 0.00391 0.01797 0.03246
O26 -0.01653 0.00514 -0.00618
O27 -0.00763 -0.00887 -0.02515
O28 0.00777 0.02005 -0.01518
O29 -0.00386 0.00020 -0.00114
O30 0.09077 -0.03120 0.19282
O31 -0.00122 0.00000 -0.00103
O32 0.01003 -0.00162 -0.00226
O33 -0.00141 -0.00051 0.00215
O34 0.00056 -0.00191 -0.00314
O35 0.00196 -0.00053 0.00019
O36 0.00285 -0.01201 -0.00898
K1 -0.00109 -0.00086 0.00204
V1 -0.00840 -0.00850 0.01183
V2 -0.06838 0.03754 -0.16716
V3 0.00220 0.00695 0.01341
V4 -0.00206 0.00302 -0.00074
V5 -0.00006 -0.00278 0.00116
V6 0.00632 -0.00210 0.00456
V7 0.00258 0.00118 -0.00237
V8 -0.01005 0.00823 0.00423
V9 0.00967 -0.05413 -0.03579
V10 -0.00639 -0.01644 -0.00362
V11 0.00051 0.00074 0.00399
V12 0.00687 0.00515 0.00853
Ag1 0.00231 0.00281 -0.00115
Ag2 -0.00747 0.00346 0.00269
Au1 0.00008 -0.00106 -0.00030
Au2 0.00147 -0.00671 -0.00053
Au3 -0.00085 0.00125 0.00337
Au4 -0.00013 -0.00057 -0.00032
Au5 0.00120 0.00095 0.00073
Au6 0.00036 0.00026 -0.00077
Au7 -0.00092 0.00017 0.00149
Au8 -0.00081 -0.00268 0.00213
Au9 0.00115 0.00142 0.00116

O31 moved by 0.01500 0.00000 0.00001
O1 0.00282 0.00096 -0.00186
O2 0.00200 0.00145 -0.00230
O3 -0.00262 -0.00002 -0.00215
O4 -0.00002 0.00060 -0.00080
O5 -0.00688 0.00045 0.00164
O6 0.00188 0.00160 -0.00118
O7 0.00440 -0.00426 0.00311
O8 0.00312 -0.00089 0.00116
O9 -0.02277 -0.01023 0.02387
O10 -0.00063 -0.00781 -0.00939
O11 0.00157 -0.00069 0.00011
O12 -0.00516 -0.02655 -0.02497
O13 0.00264 -0.00026 0.00165
O14 -0.00156 -0.00352 -0.00068
O15 -0.00233 0.00845 0.01087
O16 0.00184 0.00085 -0.00152
O17 0.00030 -0.00079 -0.00051
O18 -0.00171 0.00057 -0.00110
O19 0.00171 -0.00175 0.00261
O20 0.00731 0.00847 -0.00013
O21 -0.00045 -0.00068 0.00028
O22 0.00049 -0.00125 -0.00167
O23 0.00725 0.00265 0.00118
O24 -0.00179 -0.00082 -0.00038
O25 -0.00056 0.01507 0.01326
O26 -0.00624 -0.00211 -0.00028
O27 0.00046 -0.00086 0.00064
O28 0.00102 -0.00207 -0.00035
O29 0.01924 -0.01248 0.00510
O30 0.00239 -0.00270 0.00210
O31 -0.16926 0.12449 -0.12461
O32 0.00499 0.00098 0.00143
O33 -0.02540 -0.02162 0.01591
O34 0.00008 0.01632 0.01550
O35 0.02594 -0.00413 0.01110
O36 0.00219 -0.01029 -0.00786
K1 0.00034 -0.00215 0.00130
V1 -0.00762 -0.00344 0.00183
V2 -0.00373 0.00420 -0.00191
V3 0.01037 0.01780 0.00370
V4 -0.00254 0.00506 -0.00150
V5 -0.00077 0.00160 0.00007
V6 -0.00502 -0.00130 0.00436
V7 -0.00254 0.00256 -0.00069
V8 -0.00161 0.01422 -0.00758
V9 0.00418 -0.01306 -0.01229
V10 0.00529 -0.00763 -0.01138
V11 0.07159 -0.02503 0.06082
V12 0.08865 -0.06246 0.03459
Ag1 0.00075 0.00157 -0.00233
Ag2 -0.00312 0.00397 -0.00398
Au1 0.00017 -0.00149 0.00030
Au2 -0.00070 -0.00026 -0.00053
Au3 -0.00145 0.00259 0.00125
Au4 0.00040 -0.00023 0.00073
Au5 0.00211 -0.00080 0.00014
Au6 0.00023 -0.00047 -0.00152
Au7 -0.00164 0.00263 0.00274
Au8 -0.00048 -0.00568 0.00112
Au9 0.00087 0.00067 0.00098

O31 moved by -0.01500 0.00000 -0.00001
O1 -0.00056 0.00009 0.00160
O2 -0.00193 0.00003 0.00460
O3 -0.00799 0.00032 0.00221
O4 -0.00318 -0.00101 0.00081
O5 -0.00091 -0.00038 -0.00072
O6 -0.00377 0.00202 -0.00153
O7 -0.00051 0.00298 -0.00333
O8 -0.00101 0.00047 -0.00098
O9 0.01924 0.00969 -0.02242
O10 0.00061 -0.00278 -0.00427
O11 -0.00051 -0.00126 -0.00173
O12 0.00069 0.01952 0.01874
O13 0.00141 0.00435 0.00290
O14 -0.00106 0.00276 0.00112
O15 -0.00179 0.00576 0.00740
O16 -0.00290 -0.00035 0.00164
O17 0.00030 -0.00026 -0.00093
O18 0.00087 -0.00099 0.00105
O19 -0.00426 0.00466 -0.00626
O20 -0.00768 -0.00652 0.00302
O21 0.00082 0.00182 -0.00286
O22 -0.00048 -0.00258 -0.00514
O23 0.01235 0.00523 0.00180
O24 -0.00350 -0.00111 -0.00042
O25 0.00060 0.01209 0.00893
O26 -0.00782 -0.00286 -0.00182
O27 -0.00005 0.00088 -0.00037
O28 0.00521 0.00081 -0.00518
O29 -0.02310 0.01124 -0.00502
O30 0.00312 -0.00312 0.00106
O31 0.16844 -0.12819 0.12401
O32 0.01079 -0.00286 -0.00325
O33 0.02313 0.02028 -0.01109
O34 0.00123 -0.02113 -0.02134
O35 -0.02078 0.00407 -0.00913
O36 0.00443 -0.01445 -0.01306
K1 -0.00388 0.00080 -0.00184
V1 0.00550 -0.00147 -0.00493
V2 0.00104 0.00169 -0.00046
V3 -0.00494 -0.00733 0.01271
V4 0.00224 0.00026 0.00325
V5 -0.00252 -0.00462 -0.00462
V6 0.01660 -0.00055 -0.00445
V7 0.00051 0.00026 0.00871
V8 -0.01767 0.00091 0.02070
V9 0.00137 -0.01017 -0.00346
V10 -0.00572 -0.00466 -0.00547
V11 -0.07306 0.02785 -0.05327
V12 -0.07678 0.07490 -0.03053
Ag1 0.00103 0.00197 -0.00056
Ag2 -0.00164 0.00307 0.00134
Au1 -0.00037 -0.00029 0.00187
Au2 -0.00059 0.00042 0.00143
Au3 -0.00122 -0.00273 -0.00189
Au4 -0.00061 -0.00112 -0.00033
Au5 0.00006 0.00179 0.00082
Au6 0.00088 0.00190 0.00228
Au7 -0.00033 -0.00313 -0.00158
Au8 -0.00106 -0.00011 0.00115
Au9 0.00172 0.00114 -0.00090

O31 moved by 0.00698 0.01328 -0.00001
O1 0.00146 -0.00047 0.00004
O2 0.00139 -0.00035 0.00106
O3 -0.00686 -0.00083 -0.00032
O4 -0.00182 -0.00011 -0.00019
O5 -0.00252 0.00009 -0.00060
O6 0.00031 -0.00050 0.00199
O7 0.00036 0.00199 -0.00239
O8 0.00004 -0.00004 -0.00038
O9 0.00272 0.01127 -0.01489
O10 0.00034 -0.00329 -0.00535
O11 -0.00007 -0.00111 -0.00129
O12 -0.00713 0.01342 0.00395
O13 0.00170 0.00314 0.00247
O14 -0.00090 0.00171 0.00066
O15 -0.00195 0.00674 0.00861
O16 0.00056 0.00287 -0.00156
O17 0.00020 -0.00051 -0.00088
O18 -0.00033 0.00062 0.00092
O19 -0.00299 0.00348 -0.00455
O20 0.01127 0.00802 0.00308
O21 0.00073 0.00147 -0.00229
O22 -0.00016 -0.00228 -0.00407
O23 0.01220 0.00618 0.00273
O24 -0.00272 -0.00097 -0.00032
O25 0.00036 0.01270 0.01015
O26 -0.00752 -0.00271 -0.00165
O27 0.00002 0.00077 -0.00004
O28 0.00373 -0.00037 -0.00372
O29 -0.01119 0.00195 0.00473
O30 0.00283 -0.00283 0.00140
O31 0.03448 -0.15135 0.03836
O32 0.00924 -0.00155 -0.00199
O33 -0.00125 0.01031 -0.01669
O34 0.00374 -0.01770 -0.00443
O35 -0.01400 -0.01923 0.00023
O36 0.00385 -0.01335 -0.01179
K1 -0.00160 0.00191 -0.00094
V1 -0.00244 0.00053 -0.00285
V2 -0.00033 0.00173 -0.00083
V3 -0.00168 -0.00362 0.01201
V4 0.00109 0.00079 0.00231
V5 -0.00265 -0.00512 -0.00189
V6 0.00236 0.00001 -0.00056
V7 -0.00033 0.00058 0.00658
V8 -0.01627 0.00159 0.01515
V9 0.00242 -0.01083 -0.00591
V10 -0.00248 -0.00548 -0.00806
V11 0.02150 0.02745 0.01475
V12 -0.02821 0.12483 -0.03360
Ag1 0.00080 0.00194 -0.00081
Ag2 -0.00175 0.00361 0.00015
Au1 -0.00021 -0.00053 0.00145
Au2 -0.00062 0.00023 0.00096
Au3 -0.00074 -0.00282 -0.00117
Au4 -0.00004 -0.00034 0.00032
Au5 0.00109 -0.00145 -0.00130
Au6 0.00044 0.00121 0.00007
Au7 -0.00149 -0.00121 0.00042
Au8 0.00047 -0.00190 0.00349
Au9 0.00054 -0.00031 -0.00070

O31 moved by -0.00698 -0.01328 0.00001
O1 0.00076 0.00154 -0.00024
O2 -0.00129 0.00183 0.00124
O3 -0.00377 0.00112 0.00038
O4 -0.00140 -0.00032 0.00022
O5 -0.00528 -0.00003 0.00152
O6 -0.00220 0.00410 -0.00467
O7 0.00352 -0.00324 0.00215
O8 0.00206 -0.00038 0.00055
O9 -0.00657 -0.01160 0.01639
O10 -0.00036 -0.00731 -0.00833
O11 0.00112 -0.00085 -0.00034
O12 0.00236 -0.02046 -0.01057
O13 0.00235 0.00096 0.00208
O14 -0.00170 -0.00244 -0.00020
O15 -0.00217 0.00746 0.00964
O16 -0.00161 -0.00237 0.00168
O17 0.00041 -0.00054 -0.00057
O18 -0.00051 -0.00106 -0.00099
O19 0.00042 -0.00055 0.00088
O20 -0.01141 -0.00596 -0.00015
O21 -0.00035 -0.00031 -0.00030
O22 0.00015 -0.00156 -0.00275
O23 0.00743 0.00173 0.00026
O24 -0.00258 -0.00097 -0.00049
O25 -0.00032 0.01444 0.01201
O26 -0.00656 -0.00226 -0.00046
O27 0.00038 -0.00075 0.00029
O28 0.00253 -0.00086 -0.00185
O29 0.00678 -0.00276 -0.00502
O30 0.00268 -0.00299 0.00175
O31 -0.03203 0.14819 -0.03485
O32 0.00657 -0.00035 0.00015
O33 -0.00050 -0.01143 0.02172
O34 -0.00240 0.01251 -0.00168
O35 0.01938 0.01837 0.00208
O36 0.00277 -0.01141 -0.00915
K1 -0.00203 -0.00326 0.00053
V1 0.00035 -0.00545 -0.00029
V2 -0.00233 0.00415 -0.00150
V3 0.00712 0.01410 0.00444
V4 -0.00138 0.00453 -0.00053
V5 -0.00069 0.00213 -0.00267
V6 0.00917 -0.00180 0.00048
V7 -0.00169 0.00224 0.00148
V8 -0.00307 0.01349 -0.00191
V9 0.00312 -0.01240 -0.00980
V10 0.00202 -0.00680 -0.00874
V11 -0.02529 -0.02306 -0.01173
V12 0.03939 -0.11426 0.03823
Ag1 0.00098 0.00160 -0.00208
Ag2 -0.00300 0.00342 -0.00278
Au1 0.00001 -0.00124 0.00073
Au2 -0.00067 -0.00007 -0.00004
Au3 -0.00193 0.00271 0.00056
Au4 -0.00019 -0.00101 0.00009
Au5 0.00110 0.00242 0.00223
Au6 0.00069 0.00027 0.00075
Au7 -0.00048 0.00059 0.00064
Au8 -0.00198 -0.00393 -0.00123
Au9 0.00206 0.00213 0.00078

O31 moved by 0.00007 0.00541 0.01399
O1 0.00212 -0.00017 -0.00182
O2 -0.00412 0.00154 0.00203
O3 -0.00464 -0.00132 -0.00317
O4 -0.00139 -0.00055 0.00051
O5 -0.00549 0.00016 0.00147
O6 -0.00108 0.00351 -0.00369
O7 0.00362 -0.00310 0.00232
O8 0.00242 -0.00067 0.00118
O9 -0.00244 -0.01641 0.01185
O10 -0.00040 -0.00687 -0.00867
O11 0.00165 -0.00049 0.00021
O12 -0.00955 -0.00683 -0.02336
O13 0.00226 0.00111 0.00227
O14 -0.00202 -0.00260 -0.00081
O15 -0.00216 0.00868 0.01128
O16 0.00060 0.00061 -0.00091
O17 -0.00001 -0.00031 0.00000
O18 -0.00097 0.00203 0.00049
O19 0.00127 -0.00140 0.00225
O20 0.00259 0.00277 -0.00164
O21 -0.00091 -0.00105 0.00081
O22 0.00035 -0.00115 -0.00159
O23 0.00786 0.00249 0.00106
O24 -0.00272 0.00080 0.00096
O25 -0.00039 0.01506 0.01350
O26 -0.00598 -0.00218 0.00055
O27 0.00028 -0.00056 0.00028
O28 0.00177 -0.00176 0.00038
O29 0.02051 -0.00825 -0.01670
O30 0.00315 -0.00334 0.00301
O31 -0.07444 0.01705 -0.18302
O32 0.00604 0.00005 0.00054
O33 -0.01656 -0.01999 0.01618
O34 0.00760 0.00543 0.01865
O35 0.01105 -0.00253 0.00349
O36 0.00248 -0.01093 -0.00823
K1 0.00176 -0.00220 -0.00146
V1 0.00000 -0.00220 0.00124
V2 -0.00283 0.00437 -0.00296
V3 0.00768 0.01323 0.00475
V4 -0.00185 0.00339 -0.00271
V5 0.00029 -0.00158 -0.00058
V6 0.00204 -0.00060 0.00559
V7 -0.00150 0.00240 -0.00087
V8 -0.00289 0.01395 -0.00578
V9 0.00321 -0.01251 -0.01335
V10 0.00222 -0.00785 -0.01289
V11 0.06231 -0.03058 0.15804
V12 -0.00940 0.04752 0.03169
Ag1 0.00101 0.00183 -0.00248
Ag2 -0.00297 0.00391 -0.00347
Au1 0.00009 -0.00136 0.00009
Au2 -0.00068 -0.00047 -0.00050
Au3 -0.00082 -0.00030 0.00065
Au4 -0.00020 -0.00145 -0.00033
Au5 0.00123 0.00020 0.00111
Au6 -0.00036 -0.00058 -0.00299
Au7 -0.00257 0.00404 0.00127
Au8 0.00073 -0.00312 0.00296
Au9 0.00117 0.00111 0.00134

O31 moved by -0.00007 -0.00541 -0.01399
O1 0.00015 0.00122 0.00155
O2 0.00414 -0.00004 0.00026
O3 -0.00592 0.00166 0.00324
O4 -0.00180 0.00014 -0.00050
O5 -0.00234 -0.00009 -0.00053
O6 -0.00079 0.00012 0.00096
O7 0.00030 0.00177 -0.00249
O8 -0.00028 0.00023 -0.00099
O9 -0.00161 0.01600 -0.00994
O10 0.00038 -0.00376 -0.00502
O11 -0.00058 -0.00147 -0.00183
O12 0.00499 -0.00053 0.01665
O13 0.00180 0.00296 0.00227
O14 -0.00060 0.00178 0.00124
O15 -0.00197 0.00554 0.00699
O16 -0.00165 -0.00015 0.00106
O17 0.00061 -0.00075 -0.00144
O18 0.00012 -0.00249 -0.00056
O19 -0.00380 0.00429 -0.00585
O20 -0.00302 -0.00091 0.00450
O21 0.00128 0.00219 -0.00338
O22 -0.00035 -0.00268 -0.00521
O23 0.01171 0.00536 0.00191
O24 -0.00256 -0.00276 -0.00178
O25 0.00043 0.01210 0.00870
O26 -0.00808 -0.00278 -0.00265
O27 0.00013 0.00055 -0.00004
O28 0.00445 0.00050 -0.00591
O29 -0.02423 0.00724 0.01583
O30 0.00236 -0.00246 0.00015
O31 0.06764 -0.01280 0.17822
O32 0.00970 -0.00192 -0.00233
O33 0.01427 0.01853 -0.01114
O34 -0.00591 -0.01044 -0.02397
O35 -0.00511 0.00223 -0.00101
O36 0.00413 -0.01380 -0.01268
K1 -0.00526 0.00084 0.00088
V1 -0.00213 -0.00272 -0.00427
V2 0.00012 0.00154 0.00062
V3 -0.00214 -0.00255 0.01159
V4 0.00152 0.00199 0.00446
V5 -0.00358 -0.00133 -0.00398
V6 0.00947 -0.00126 -0.00566
V7 -0.00054 0.00043 0.00886
V8 -0.01631 0.00125 0.01879
V9 0.00236 -0.01075 -0.00241
V10 -0.00258 -0.00443 -0.00394
V11 -0.06092 0.03125 -0.14761
V12 0.02368 -0.04043 -0.02630
Ag1 0.00077 0.00171 -0.00043
Ag2 -0.00180 0.00312 0.00080
Au1 -0.00028 -0.00043 0.00208
Au2 -0.00061 0.00063 0.00140
Au3 -0.00185 0.00022 -0.00120
Au4 -0.00002 0.00010 0.00074
Au5 0.00095 0.00080 -0.00014
Au6 0.00146 0.00200 0.00372
Au7 0.00057 -0.00451 -0.00014
Au8 -0.00228 -0.00278 -0.00081
Au9 0.00142 0.00070 -0.00126

O32 moved by 0.01500 0.00000 0.00001
O1 0.00159 -0.00127 -0.00278
O2 -0.00111 0.00041 0.00009
O3 -0.00420 -0.00162 -0.00158
O4 -0.00055 0.00101 -0.00177
O5 -0.00880 0.00226 0.00262
O6 -0.00066 0.00157 -0.00148
O7 0.00577 0.00655 -0.00049
O8 0.00103 -0.00034 0.00014
O9 -0.00236 -0.00049 0.00144
O10 0.00191 0.00131 -0.00867
O11 0.00889 0.00164 0.00174
O12 -0.00264 -0.00565 -0.00514
O13 0.00366 -0.00245 -0.00011
O14 0.00231 0.00002 0.00150
O15 -0.00748 -0.02584 -0.02569
O16 -0.00324 -0.00451 0.00417
O17 -0.00411 0.00101 0.00062
O18 0.02478 -0.02364 0.03287
O19 0.00116 -0.00103 0.00144
O20 -0.00108 0.00102 0.00099
O21 0.00344 -0.00271 0.00814
O22 0.00276 -0.00476 0.00232
O23 0.00823 0.00326 0.00036
O24 0.01678 0.00335 0.00421
O25 0.00056 0.01194 0.00852
O26 -0.00402 -0.00159 -0.00018
O27 0.00002 -0.00061 -0.00082
O28 0.02072 0.03355 -0.02006
O29 -0.00203 -0.00033 -0.00021
O30 0.00007 0.00044 -0.00202
O31 -0.00361 0.00262 -0.00277
O32 -0.43593 0.06977 0.09749
O33 0.00017 0.00075 0.00085
O34 0.00060 -0.00304 -0.00406
O35 -0.01113 -0.00363 -0.00283
O36 0.00522 -0.01574 -0.01415
K1 -0.00273 -0.00154 -0.00141
V1 -0.00120 -0.00099 0.00163
V2 0.00007 0.00217 0.00250
V3 0.00552 -0.00404 0.00754
V4 -0.02252 -0.01145 -0.01509
V5 -0.01165 0.01690 -0.00943
V6 0.00702 0.00346 0.00012
V7 0.00128 0.00505 -0.00904
V8 -0.01158 0.01227 0.00969
V9 -0.00459 -0.01772 0.00580
V10 0.40410 -0.08519 -0.11235
V11 -0.00035 0.00094 0.00591
V12 0.01459 0.00552 0.00527
Ag1 -0.00021 0.00378 -0.00263
Ag2 -0.00161 0.00533 -0.00313
Au1 -0.00213 0.00041 0.00460
Au2 -0.00170 -0.00003 0.00003
Au3 -0.00137 -0.00003 0.00043
Au4 0.00035 -0.00091 0.00068
Au5 0.00160 0.00063 0.00129
Au6 0.00029 0.00078 0.00129
Au7 -0.00164 -0.00026 0.00060
Au8 0.01029 0.02043 0.02962
Au9 0.00148 0.00127 0.00143

O32 moved by -0.01500 0.00000 -0.00001
O1 0.00067 0.00227 0.00246
O2 0.00112 0.00106 0.00218
O3 -0.00636 0.00188 0.00160
O4 -0.00263 -0.00140 0.00174
O5 0.00091 -0.00215 -0.00166
O6 -0.00122 0.00205 -0.00125
O7 -0.00181 -0.00795 0.00034
O8 0.00110 -0.00010 0.00001
O9 -0.00154 -0.00005 0.00031
O10 -0.00187 -0.01183 -0.00500
O11 -0.00772 -0.00363 -0.00340
O12 -0.00192 -0.00184 -0.00163
O13 0.00042 0.00643 0.00461
O14 -0.00484 -0.00079 -0.00102
O15 0.00300 0.03876 0.04261
O16 0.00214 0.00490 -0.00394
O17 0.00467 -0.00204 -0.00202
O18 -0.02514 0.02259 -0.03202
O19 -0.00368 0.00393 -0.00508
O20 0.00076 0.00088 0.00188
O21 -0.00305 0.00387 -0.01080
O22 -0.00271 0.00093 -0.00904
O23 0.01134 0.00462 0.00260
O24 -0.02258 -0.00519 -0.00490
O25 -0.00051 0.01518 0.01360
O26 -0.00999 -0.00336 -0.00191
O27 0.00039 0.00060 0.00105
O28 -0.01427 -0.03389 0.01415
O29 -0.00221 -0.00054 -0.00014
O30 0.00539 -0.00619 0.00510
O31 0.00218 -0.00343 0.00347
O32 0.42338 -0.06327 -0.08869
O33 -0.00207 -0.00182 0.00392
O34 0.00076 -0.00217 -0.00210
O35 0.01691 0.00305 0.00507
O36 0.00147 -0.00911 -0.00689
K1 -0.00089 0.00018 0.00099
V1 -0.00086 -0.00389 -0.00461
V2 -0.00273 0.00371 -0.00475
V3 -0.00006 0.01447 0.00877
V4 0.02208 0.01687 0.01689
V5 0.00816 -0.01948 0.00471
V6 0.00445 -0.00518 -0.00017
V7 -0.00336 -0.00224 0.01690
V8 -0.00777 0.00291 0.00361
V9 0.01003 -0.00563 -0.02129
V10 -0.37454 0.06559 0.08596
V11 -0.00235 0.00328 -0.00110
V12 -0.00059 0.00337 0.00075
Ag1 0.00197 -0.00019 -0.00030
Ag2 -0.00312 0.00173 0.00044
Au1 0.00179 -0.00205 -0.00223
Au2 0.00036 0.00022 0.00090
Au3 -0.00132 -0.00003 -0.00098
Au4 -0.00056 -0.00046 -0.00025
Au5 0.00059 0.00036 -0.00033
Au6 0.00083 0.00070 -0.00043
Au7 -0.00035 -0.00033 0.00047
Au8 -0.01334 -0.02677 -0.02776
Au9 0.00112 0.00056 -0.00134

O32 moved by 0.00698 0.01328 -0.00001
O1 0.00124 0.00005 -0.00051
O2 -0.00037 0.00061 0.00113
O3 -0.00581 0.00036 0.00003
O4 -0.00144 0.00003 -0.00025
O5 -0.00512 0.00246 0.00063
O6 -0.00115 0.00170 -0.00112
O7 0.00738 0.00558 -0.00021
O8 0.00081 0.00003 0.00025
O9 0.00042 0.00254 -0.00196
O10 0.00308 0.00018 -0.01186
O11 0.00286 0.00017 0.00060
O12 -0.00161 -0.00291 -0.00330
O13 0.00204 0.00191 0.00216
O14 -0.00040 -0.00005 -0.00007
O15 -0.02185 -0.00330 0.00048
O16 -0.00114 0.00028 0.00005
O17 -0.00093 0.00000 -0.00070
O18 0.00023 -0.00397 0.00749
O19 -0.00073 0.00066 -0.00096
O20 -0.00062 0.00131 0.00128
O21 0.00092 -0.00324 0.00471
O22 -0.00071 -0.00224 -0.00537
O23 0.00942 0.00374 0.00129
O24 0.00499 -0.00205 0.00013
O25 0.00019 0.01291 0.01043
O26 -0.00581 -0.00196 -0.00046
O27 0.00016 -0.00001 0.00006
O28 0.01817 0.00054 -0.01052
O29 -0.00193 -0.00049 -0.00031
O30 0.00186 -0.00176 0.00071
O31 -0.00032 -0.00052 0.00045
O32 -0.13198 -0.10510 -0.05807
O33 -0.00078 -0.00039 0.00216
O34 0.00072 -0.00261 -0.00311
O35 0.00028 -0.00053 0.00927
O36 0.00379 -0.01327 -0.01134
K1 -0.00227 -0.00076 -0.00034
V1 -0.00082 -0.00172 -0.00126
V2 -0.00069 0.00246 -0.00048
V3 -0.00049 -0.00584 0.01078
V4 -0.01344 -0.00050 -0.00711
V5 -0.00234 -0.00060 -0.00272
V6 0.00722 -0.00120 0.00008
V7 0.00163 0.00628 0.00188
V8 -0.01008 0.00886 0.00717
V9 0.00047 -0.01415 -0.00396
V10 0.13980 0.00444 -0.03114
V11 -0.00167 0.00226 0.00259
V12 -0.00024 0.00192 0.00515
Ag1 0.00115 0.00178 -0.00211
Ag2 -0.00234 0.00391 -0.00195
Au1 -0.00057 -0.00149 0.00073
Au2 -0.00083 -0.00042 -0.00002
Au3 -0.00139 -0.00011 -0.00023
Au4 -0.00004 -0.00068 0.00016
Au5 0.00110 0.00055 0.00053
Au6 0.00043 0.00075 0.00052
Au7 -0.00119 -0.00028 0.00080
Au8 0.00977 0.10207 0.08543
Au9 0.00098 0.00173 0.00233

O32 moved by -0.00698 -0.01328 0.00001
O1 0.00101 0.00099 0.00025
O2 0.00041 0.00087 0.00117
O3 -0.00479 -0.00005 0.00004
O4 -0.00177 -0.00045 0.00026
O5 -0.00268 -0.00244 0.00030
O6 -0.00073 0.00192 -0.00159
O7 -0.00368 -0.00707 -0.00002
O8 0.00129 -0.00045 -0.00008
O9 -0.00429 -0.00306 0.00369
O10 -0.00316 -0.01090 -0.00165
O11 -0.00183 -0.00214 -0.00223
O12 -0.00293 -0.00449 -0.00339
O13 0.00202 0.00220 0.00240
O14 -0.00224 -0.00072 0.00050
O15 0.01793 0.01748 0.01750
O16 0.00013 0.00026 0.00003
O17 0.00154 -0.00106 -0.00073
O18 -0.00120 0.00377 -0.00786
O19 -0.00184 0.00228 -0.00272
O20 0.00032 0.00058 0.00161
O21 -0.00055 0.00444 -0.00736
O22 0.00069 -0.00158 -0.00146
O23 0.01020 0.00415 0.00171
O24 -0.01034 0.00018 -0.00091
O25 -0.00016 0.01423 0.01173
O26 -0.00825 -0.00299 -0.00164
O27 0.00025 0.00002 0.00019
O28 -0.01156 -0.00167 0.00478
O29 -0.00232 -0.00038 -0.00004
O30 0.00362 -0.00402 0.00241
O31 -0.00102 -0.00036 0.00035
O32 0.14997 0.10192 0.05180
O33 -0.00116 -0.00072 0.00266
O34 0.00064 -0.00259 -0.00302
O35 0.00540 0.00019 -0.00662
O36 0.00286 -0.01151 -0.00961
K1 -0.00135 -0.00057 -0.00005
V1 -0.00125 -0.00318 -0.00181
V2 -0.00196 0.00341 -0.00184
V3 0.00605 0.01656 0.00553
V4 0.01334 0.00580 0.00894
V5 -0.00091 -0.00255 -0.00177
V6 0.00424 -0.00065 -0.00014
V7 -0.00368 -0.00349 0.00615
V8 -0.00925 0.00623 0.00603
V9 0.00506 -0.00913 -0.01169
V10 -0.14157 -0.01886 0.01484
V11 -0.00106 0.00200 0.00213
V12 0.01382 0.00683 0.00075
Ag1 0.00062 0.00177 -0.00079
Ag2 -0.00238 0.00314 -0.00072
Au1 0.00027 -0.00024 0.00147
Au2 -0.00047 0.00059 0.00094
Au3 -0.00130 0.00005 -0.00034
Au4 -0.00019 -0.00068 0.00026
Au5 0.00108 0.00043 0.00041
Au6 0.00069 0.00073 0.00031
Au7 -0.00078 -0.00031 0.00029
Au8 -0.01242 -0.10478 -0.07903
Au9 0.00162 0.00008 -0.00226

O32 moved by 0.00007 0.00541 0.01399
O1 0.00076 0.00216 0.00241
O2 0.00099 0.00125 0.00227
O3 -0.00673 0.00141 0.00099
O4 -0.00271 -0.00136 0.00177
O5 -0.00170 -0.00024 -0.00062
O6 -0.00108 0.00155 -0.00044
O7 0.00218 0.00368 -0.00299
O8 0.00042 -0.00009 0.00056
O9 0.00006 0.00169 -0.00200
O10 -0.00130 -0.01085 -0.00841
O11 -0.00181 -0.00082 -0.00129
O12 -0.00120 -0.00185 -0.00144
O13 0.00106 0.00404 0.00274
O14 -0.00247 -0.00008 -0.00054
O15 -0.02719 0.01536 0.01958
O16 0.00012 0.00285 -0.00193
O17 0.00162 -0.00112 0.00209
O18 -0.00169 0.00824 -0.02265
O19 -0.00032 0.00040 -0.00029
O20 0.00003 0.00109 0.00193
O21 0.00473 0.00036 0.00192
O22 -0.00003 -0.00445 -0.00501
O23 0.01101 0.00452 0.00253
O24 -0.00518 -0.00411 -0.00455
O25 -0.00019 0.01427 0.01220
O26 -0.00775 -0.00316 -0.00105
O27 0.00017 0.00046 0.00120
O28 -0.00255 -0.01716 0.00195
O29 -0.00220 -0.00055 -0.00011
O30 0.00387 -0.00490 0.00394
O31 0.00220 -0.00333 0.00332
O32 0.11634 -0.16423 -0.19768
O33 -0.00195 -0.00181 0.00389
O34 0.00077 -0.00208 -0.00205
O35 0.00725 0.00917 0.00515
O36 0.00274 -0.01140 -0.00910
K1 -0.00182 -0.00004 0.00090
V1 -0.00112 -0.00322 -0.00498
V2 -0.00113 0.00371 -0.00425
V3 0.00131 0.00486 0.01523
V4 -0.00392 0.00261 0.00604
V5 0.00283 -0.00980 0.00087
V6 0.00673 -0.00333 -0.00073
V7 -0.00397 0.00606 0.00021
V8 -0.01028 0.00732 0.00346
V9 0.00629 -0.00899 -0.01473
V10 -0.08176 0.03919 0.06724
V11 -0.00230 0.00336 -0.00092
V12 -0.00755 0.00247 0.00153
Ag1 0.00125 0.00139 -0.00063
Ag2 -0.00273 0.00430 0.00014
Au1 0.00051 -0.00281 -0.00153
Au2 -0.00020 -0.00043 0.00011
Au3 -0.00125 -0.00015 -0.00106
Au4 -0.00007 -0.00146 -0.00098
Au5 0.00067 0.00043 -0.00041
Au6 0.00066 0.00060 -0.00036
Au7 -0.00061 -0.00036 0.00057
Au8 0.00989 0.11535 0.12371
Au9 0.00029 0.00000 0.00233

O32 moved by -0.00007 -0.00541 -0.01399
O1 0.00149 -0.00112 -0.00265
O2 -0.00095 0.00022 0.00004
O3 -0.00389 -0.00110 -0.00093
O4 -0.00051 0.00093 -0.00175
O5 -0.00612 0.00033 0.00155
O6 -0.00079 0.00205 -0.00225
O7 0.00172 -0.00497 0.00278
O8 0.00168 -0.00033 -0.00038
O9 -0.00389 -0.00216 0.00365
O10 0.00128 0.00021 -0.00528
O11 0.00291 -0.00113 -0.00033
O12 -0.00332 -0.00554 -0.00523
O13 0.00299 0.00001 0.00175
O14 -0.00011 -0.00067 0.00101
O15 0.02395 -0.00166 -0.00172
O16 -0.00120 -0.00239 0.00209
O17 -0.00103 0.00008 -0.00357
O18 0.00099 -0.00896 0.02301
O19 -0.00223 0.00252 -0.00337
O20 -0.00036 0.00082 0.00096
O21 -0.00446 0.00079 -0.00458
O22 0.00004 0.00064 -0.00176
O23 0.00861 0.00337 0.00047
O24 -0.00003 0.00219 0.00376
O25 0.00023 0.01287 0.00997
O26 -0.00630 -0.00180 -0.00105
O27 0.00024 -0.00045 -0.00095
O28 0.00883 0.01593 -0.00751
O29 -0.00205 -0.00032 -0.00024
O30 0.00163 -0.00090 -0.00079
O31 -0.00351 0.00240 -0.00249
O32 -0.10112 0.15212 0.18619
O33 0.00000 0.00069 0.00094
O34 0.00059 -0.00311 -0.00408
O35 -0.00142 -0.00904 -0.00248
O36 0.00390 -0.01338 -0.01186
K1 -0.00181 -0.00130 -0.00128
V1 -0.00095 -0.00166 0.00189
V2 -0.00153 0.00218 0.00190
V3 0.00414 0.00562 0.00120
V4 0.00355 0.00268 -0.00437
V5 -0.00620 0.00698 -0.00544
V6 0.00479 0.00153 0.00063
V7 0.00199 -0.00330 0.00779
V8 -0.00905 0.00779 0.00973
V9 -0.00074 -0.01426 -0.00099
V10 0.08137 -0.05092 -0.08334
V11 -0.00044 0.00091 0.00560
V12 0.02098 0.00632 0.00439
Ag1 0.00053 0.00216 -0.00226
Ag2 -0.00204 0.00274 -0.00279
Au1 -0.00076 0.00109 0.00377
Au2 -0.00110 0.00060 0.00080
Au3 -0.00144 0.00009 0.00049
Au4 -0.00016 0.00010 0.00140
Au5 0.00151 0.00055 0.00135
Au6 0.00046 0.00088 0.00120
Au7 -0.00137 -0.00023 0.00051
Au8 -0.01180 -0.11152 -0.11286
Au9 0.00231 0.00182 -0.00223

O33 moved by 0.01500 0.00000 0.00001
O1 0.00397 -0.00073 0.00133
O2 0.00173 -0.00091 0.00264
O3 -0.00498 0.00220 0.00017
O4 0.00059 0.00004 0.00023
O5 -0.00306 -0.00009 -0.00042
O6 0.00149 0.00107 0.00103
O7 0.00120 0.00083 -0.00169
O8 0.00233 -0.00087 0.00308
O9 0.00027 0.00237 -0.00274
O10 0.00034 -0.00571 -0.00726
O11 0.00084 -0.00062 -0.00099
O12 -0.00230 -0.00108 -0.00098
O13 0.00169 0.00075 0.00038
O14 -0.00385 -0.00200 -0.00186
O15 -0.00243 0.00507 0.00689
O16 -0.00109 0.00002 0.00053
O17 -0.00259 0.00044 -0.00049
O18 -0.00250 0.00162 -0.00268
O19 -0.02918 0.01966 -0.01917
O20 0.00056 0.00358 0.00164
O21 0.00296 0.00464 -0.00523
O22 -0.00108 -0.00431 -0.00624
O23 0.03275 0.02074 0.00068
O24 -0.00231 -0.00181 -0.00223
O25 0.00017 0.01512 0.01077
O26 -0.00481 -0.00145 -0.00164
O27 0.00186 -0.00041 0.00196
O28 0.00292 -0.00088 -0.00350
O29 0.02121 0.00476 -0.01362
O30 0.00437 -0.00386 0.00238
O31 -0.02506 0.01183 -0.02084
O32 0.00901 -0.00132 -0.00181
O33 -0.17397 -0.13826 0.14133
O34 0.00041 0.02142 0.01737
O35 -0.00008 -0.00091 0.00045
O36 0.00805 -0.03043 -0.03126
K1 -0.00224 -0.00078 0.00180
V1 -0.00837 0.00024 -0.00427
V2 -0.00676 0.00362 -0.00496
V3 0.00109 0.00327 0.01089
V4 -0.00178 0.00102 0.00552
V5 0.00288 -0.00070 0.00097
V6 0.00563 -0.00441 -0.00209
V7 0.00672 -0.00444 0.01878
V8 0.07045 0.03669 -0.05913
V9 0.00046 -0.01299 -0.00726
V10 0.00012 -0.00462 -0.00334
V11 0.08080 0.07013 -0.03323
V12 0.01552 -0.00880 0.00853
Ag1 0.00116 0.00187 0.00019
Ag2 -0.00195 0.00408 -0.00022
Au1 0.00058 0.00141 0.00278
Au2 -0.00023 -0.00043 -0.00012
Au3 -0.00242 0.00041 -0.00121
Au4 0.00062 -0.00028 0.00007
Au5 -0.00018 -0.00350 -0.00204
Au6 -0.00001 -0.00287 -0.00119
Au7 -0.00113 0.00218 0.00153
Au8 -0.00071 -0.00234 0.00119
Au9 0.00031 0.00069 -0.00138

O33 moved by -0.01500 0.00000 -0.00001
O1 -0.00173 0.00177 -0.00159
O2 -0.00166 0.00239 -0.00034
O3 -0.00562 -0.00189 -0.00012
O4 -0.00381 -0.00046 -0.00021
O5 -0.00476 0.00016 0.00134
O6 -0.00336 0.00254 -0.00372
O7 0.00270 -0.00212 0.00148
O8 -0.00026 0.00045 -0.00292
O9 -0.00410 -0.00284 0.00443
O10 -0.00036 -0.00489 -0.00641
O11 0.00022 -0.00134 -0.00064
O12 -0.00225 -0.00631 -0.00570
O13 0.00237 0.00334 0.00417
O14 0.00124 0.00123 0.00231
O15 -0.00169 0.00915 0.01139
O16 0.00005 0.00049 -0.00041
O17 0.00322 -0.00150 -0.00096
O18 0.00167 -0.00207 0.00265
O19 0.02706 -0.01698 0.01560
O20 -0.00087 -0.00168 0.00123
O21 -0.00262 -0.00352 0.00267
O22 0.00109 0.00051 -0.00055
O23 -0.01356 -0.01328 0.00266
O24 -0.00299 -0.00013 0.00142
O25 -0.00014 0.01204 0.01142
O26 -0.00926 -0.00352 -0.00046
O27 -0.00146 0.00042 -0.00171
O28 0.00332 -0.00037 -0.00204
O29 -0.02496 -0.00519 0.01284
O30 0.00112 -0.00194 0.00076
O31 0.02343 -0.01276 0.02145
O32 0.00677 -0.00056 0.00000
O33 0.17216 0.13526 -0.13855
O34 0.00090 -0.02628 -0.02309
O35 0.00574 0.00042 0.00188
O36 -0.00145 0.00603 0.01070
K1 -0.00138 -0.00056 -0.00218
V1 0.00626 -0.00516 0.00118
V2 0.00413 0.00225 0.00261
V3 0.00440 0.00727 0.00550
V4 0.00149 0.00433 -0.00378
V5 -0.00621 -0.00228 -0.00554
V6 0.00584 0.00253 0.00202
V7 -0.00878 0.00727 -0.01085
V8 -0.09127 -0.02335 0.07570
V9 0.00511 -0.01026 -0.00848
V10 -0.00055 -0.00766 -0.01350
V11 -0.08227 -0.06264 0.03607
V12 -0.00190 0.01744 -0.00267
Ag1 0.00062 0.00167 -0.00309
Ag2 -0.00282 0.00294 -0.00243
Au1 -0.00080 -0.00323 -0.00068
Au2 -0.00107 0.00061 0.00102
Au3 -0.00025 -0.00047 0.00064
Au4 -0.00084 -0.00107 0.00035
Au5 0.00236 0.00458 0.00307
Au6 0.00113 0.00427 0.00195
Au7 -0.00083 -0.00269 -0.00037
Au8 -0.00081 -0.00352 0.00102
Au9 0.00228 0.00112 0.00148

O33 moved by 0.00698 0.01328 -0.00001
O1 0.00369 -0.00064 0.00179
O2 -0.00150 0.00067 0.00418
O3 -0.00485 0.00319 0.00020
O4 -0.00031 -0.00166 0.00239
O5 -0.00256 -0.00013 -0.00086
O6 0.00142 0.00226 0.00070
O7 0.00060 0.00186 -0.00268
O8 0.00096 -0.00191 0.00271
O9 0.00165 0.00425 -0.00534
O10 0.00039 -0.00573 -0.00733
O11 0.00108 -0.00062 -0.00116
O12 -0.00231 0.00069 0.00043
O13 0.00151 0.00043 -0.00030
O14 -0.00498 -0.00238 -0.00281
O15 -0.00260 0.00407 0.00593
O16 -0.00104 0.00077 0.00097
O17 -0.00482 0.00191 0.00027
O18 -0.00320 0.00215 -0.00364
O19 -0.02805 0.02867 -0.03825
O20 0.00130 0.00493 0.00147
O21 0.00442 0.00703 -0.00747
O22 -0.00165 -0.00540 -0.00781
O23 0.04155 0.02543 0.00487
O24 -0.00218 -0.00224 -0.00293
O25 0.00022 0.01633 0.01086
O26 -0.00373 -0.00110 -0.00180
O27 0.00173 -0.00111 0.00233
O28 0.00287 -0.00082 -0.00377
O29 0.03769 -0.01648 -0.01591
O30 0.00439 -0.00363 0.00199
O31 -0.03091 0.02607 -0.03601
O32 0.00955 -0.00155 -0.00236
O33 -0.20656 -0.28605 0.17804
O34 0.00758 0.04004 0.02380
O35 -0.00189 -0.00134 -0.00054
O36 0.00631 -0.04669 -0.02991
K1 -0.00263 -0.00062 0.00283
V1 -0.00613 0.00004 -0.00624
V2 -0.00520 0.00580 -0.00562
V3 0.00018 0.00170 0.01253
V4 -0.00243 -0.00007 0.00792
V5 0.00480 -0.00047 0.00174
V6 0.00543 -0.00740 -0.00225
V7 0.01283 -0.00932 0.02726
V8 0.03808 0.05954 -0.03981
V9 -0.00025 -0.01431 -0.00715
V10 0.00003 -0.00389 -0.00129
V11 0.11312 0.19917 -0.07543
V12 0.02137 -0.01823 0.01332
Ag1 0.00118 0.00197 0.00089
Ag2 -0.00166 0.00430 0.00047
Au1 0.00096 0.00178 0.00199
Au2 -0.00039 -0.00014 -0.00006
Au3 -0.00182 -0.00044 -0.00195
Au4 0.00062 -0.00166 -0.00085
Au5 -0.00065 -0.00483 -0.00252
Au6 -0.00094 -0.00630 -0.00199
Au7 -0.00218 0.00275 0.00374
Au8 -0.00063 -0.00195 0.00164
Au9 0.00056 0.00130 -0.00116

O33 moved by -0.00698 -0.01328 0.00001
O1 -0.00135 0.00163 -0.00204
O2 0.00159 0.00076 -0.00188
O3 -0.00573 -0.00284 -0.00014
O4 -0.00288 0.00123 -0.00236
O5 -0.00525 0.00020 0.00178
O6 -0.00323 0.00133 -0.00333
O7 0.00330 -0.00314 0.00246
O8 0.00104 0.00145 -0.00258
O9 -0.00543 -0.00466 0.00695
O10 -0.00041 -0.00486 -0.00633
O11 -0.00002 -0.00135 -0.00048
O12 -0.00225 -0.00803 -0.00705
O13 0.00254 0.00365 0.00482
O14 0.00233 0.00158 0.00321
O15 -0.00153 0.01013 0.01233
O16 -0.00001 -0.00024 -0.00082
O17 0.00547 -0.00299 -0.00175
O18 0.00234 -0.00258 0.00358
O19 0.02566 -0.02586 0.03472
O20 -0.00157 -0.00300 0.00139
O21 -0.00405 -0.00589 0.00488
O22 0.00167 0.00160 0.00101
O23 -0.02238 -0.01783 -0.00155
O24 -0.00311 0.00030 0.00211
O25 -0.00019 0.01088 0.01136
O26 -0.01030 -0.00386 -0.00030
O27 -0.00134 0.00112 -0.00205
O28 0.00337 -0.00044 -0.00177
O29 -0.04065 0.01482 0.01504
O30 0.00107 -0.00214 0.00112
O31 0.02873 -0.02661 0.03603
O32 0.00624 -0.00034 0.00054
O33 0.19726 0.27014 -0.16956
O34 -0.00592 -0.04362 -0.02880
O35 0.00746 0.00083 0.00284
O36 0.00040 0.02293 0.00914
K1 -0.00100 -0.00071 -0.00318
V1 0.00387 -0.00485 0.00312
V2 0.00264 0.00008 0.00326
V3 0.00527 0.00878 0.00390
V4 0.00213 0.00540 -0.00613
V5 -0.00805 -0.00251 -0.00628
V6 0.00600 0.00546 0.00214
V7 -0.01493 0.01213 -0.01921
V8 -0.06060 -0.04710 0.05793
V9 0.00581 -0.00899 -0.00861
V10 -0.00045 -0.00836 -0.01550
V11 -0.10592 -0.17873 0.07104
V12 -0.00752 0.02657 -0.00733
Ag1 0.00060 0.00157 -0.00378
Ag2 -0.00310 0.00274 -0.00311
Au1 -0.00117 -0.00361 0.00007
Au2 -0.00092 0.00033 0.00097
Au3 -0.00085 0.00037 0.00134
Au4 -0.00081 0.00033 0.00128
Au5 0.00277 0.00589 0.00360
Au6 0.00204 0.00751 0.00262
Au7 0.00022 -0.00319 -0.00243
Au8 -0.00089 -0.00389 0.00058
Au9 0.00201 0.00048 0.00123

O33 moved by 0.00007 0.00541 0.01399
O1 0.00103 -0.00018 -0.00228
O2 -0.00134 0.00086 -0.00057
O3 -0.00539 -0.00088 0.00005
O4 -0.00132 0.00130 -0.00205
O5 -0.00475 0.00028 0.00127
O6 -0.00217 0.00219 -0.00280
O7 0.00300 -0.00227 0.00176
O8 0.00498 0.00082 0.00082
O9 -0.00360 -0.00231 0.00392
O10 -0.00018 -0.00451 -0.00607
O11 0.00057 -0.00086 -0.00020
O12 -0.00217 -0.00532 -0.00502
O13 0.00215 0.00343 0.00435
O14 0.00060 0.00061 0.00174
O15 -0.00194 0.00860 0.01127
O16 -0.00013 0.00121 0.00036
O17 0.00248 -0.00167 -0.00103
O18 0.00140 -0.00187 0.00279
O19 0.01374 -0.01467 0.01524
O20 -0.00011 -0.00100 0.00095
O21 -0.00203 -0.00284 0.00209
O22 0.00064 -0.00026 -0.00113
O23 -0.01102 -0.00917 -0.01893
O24 -0.00290 -0.00013 0.00139
O25 -0.00003 0.01264 0.01111
O26 -0.00852 -0.00322 -0.00039
O27 -0.00067 -0.00051 -0.00172
O28 0.00276 -0.00084 -0.00148
O29 -0.01207 -0.00301 0.00398
O30 0.00229 -0.00300 0.00187
O31 0.00435 -0.01882 0.01371
O32 0.00692 -0.00062 -0.00004
O33 0.08215 0.02828 -0.17800
O34 0.00749 -0.00423 -0.02557
O35 0.00527 0.00056 0.00218
O36 -0.00674 -0.00404 0.01122
K1 -0.00142 -0.00056 -0.00182
V1 0.00165 -0.00233 0.00332
V2 -0.00264 0.00281 0.00187
V3 0.00387 0.00657 0.00512
V4 0.00049 0.00401 -0.00352
V5 -0.00442 -0.00238 -0.00638
V6 0.00461 0.00020 0.00147
V7 -0.00725 0.00689 -0.00805
V8 -0.07897 -0.02838 0.15995
V9 0.00437 -0.01016 -0.00920
V10 -0.00031 -0.00687 -0.01340
V11 0.00859 0.03940 0.02931
V12 -0.00038 0.01388 -0.00222
Ag1 0.00077 0.00158 -0.00290
Ag2 -0.00266 0.00313 -0.00253
Au1 0.00021 -0.00290 -0.00222
Au2 -0.00057 -0.00055 0.00004
Au3 -0.00088 -0.00010 0.00094
Au4 -0.00038 -0.00039 0.00071
Au5 0.00204 0.00415 0.00155
Au6 0.00039 0.00087 0.00131
Au7 -0.00193 -0.00066 0.00135
Au8 -0.00090 -0.00338 0.00046
Au9 0.00098 0.00060 0.00004

O33 moved by -0.00007 -0.00541 -0.01399
O1 0.00122 0.00125 0.00203
O2 0.00143 0.00061 0.00286
O3 -0.00521 0.00116 0.00000
O4 -0.00191 -0.00172 0.00205
O5 -0.00308 -0.00021 -0.00034
O6 0.00028 0.00142 0.00010
O7 0.00090 0.00097 -0.00196
O8 -0.00285 -0.00123 -0.00065
O9 -0.00025 0.00181 -0.00218
O10 0.00016 -0.00611 -0.00762
O11 0.00049 -0.00111 -0.00143
O12 -0.00238 -0.00212 -0.00169
O13 0.00191 0.00066 0.00020
O14 -0.00319 -0.00136 -0.00126
O15 -0.00219 0.00562 0.00701
O16 -0.00091 -0.00072 -0.00025
O17 -0.00183 0.00060 -0.00043
O18 -0.00223 0.00142 -0.00283
O19 -0.01602 0.01732 -0.01863
O20 -0.00020 0.00286 0.00193
O21 0.00236 0.00393 -0.00462
O22 -0.00063 -0.00354 -0.00565
O23 0.03018 0.01678 0.02134
O24 -0.00239 -0.00180 -0.00219
O25 0.00007 0.01449 0.01106
O26 -0.00558 -0.00176 -0.00171
O27 0.00106 0.00052 0.00196
O28 0.00349 -0.00040 -0.00405
O29 0.00763 0.00234 -0.00418
O30 0.00320 -0.00281 0.00128
O31 -0.00546 0.01794 -0.01272
O32 0.00885 -0.00126 -0.00177
O33 -0.07877 -0.02416 0.17777
O34 -0.00612 -0.00090 0.01949
O35 0.00042 -0.00105 0.00016
O36 0.01294 -0.02054 -0.03145
K1 -0.00220 -0.00077 0.00141
V1 -0.00374 -0.00258 -0.00640
V2 0.00002 0.00308 -0.00417
V3 0.00163 0.00401 0.01127
V4 -0.00077 0.00135 0.00524
V5 0.00105 -0.00060 0.00182
V6 0.00687 -0.00198 -0.00155
V7 0.00513 -0.00400 0.01591
V8 0.05571 0.03994 -0.14191
V9 0.00121 -0.01306 -0.00653
V10 -0.00011 -0.00543 -0.00346
V11 -0.01210 -0.03686 -0.02490
V12 0.01391 -0.00502 0.00802
Ag1 0.00102 0.00196 -0.00002
Ag2 -0.00211 0.00390 -0.00013
Au1 -0.00040 0.00106 0.00431
Au2 -0.00073 0.00072 0.00087
Au3 -0.00179 0.00004 -0.00151
Au4 0.00015 -0.00096 -0.00029
Au5 0.00014 -0.00306 -0.00057
Au6 0.00073 0.00059 -0.00047
Au7 -0.00001 0.00004 -0.00031
Au8 -0.00063 -0.00248 0.00175
Au9 0.00161 0.00120 0.00005

O34 moved by 0.01500 0.00000 0.00001
O1 0.00035 0.00145 0.00062
O2 0.01073 0.00079 0.00112
O3 -0.00534 -0.00046 -0.00028
O4 0.00023 0.00062 -0.00147
O5 -0.00413 0.00012 0.00047
O6 0.00082 0.00032 -0.00012
O7 0.00214 -0.00083 0.00009
O8 0.00295 -0.00202 0.00223
O9 -0.00254 -0.00091 0.00173
O10 -0.00013 -0.00538 -0.00696
O11 0.00086 -0.00082 -0.00058
O12 -0.00205 -0.00449 -0.00306
O13 0.00190 0.00194 0.00224
O14 -0.00135 -0.00113 -0.00024
O15 -0.00210 0.00714 0.00900
O16 -0.00007 0.00078 -0.00036
O17 0.00053 -0.00092 -0.00107
O18 -0.00061 0.00001 -0.00017
O19 -0.00170 0.00178 -0.00247
O20 0.00212 0.00257 -0.00109
O21 0.00056 0.00090 -0.00167
O22 -0.00009 -0.00229 -0.00370
O23 0.01095 0.00478 0.00189
O24 -0.00260 -0.00093 -0.00039
O25 -0.00842 0.01483 0.01229
O26 -0.00606 -0.00242 -0.00104
O27 0.00023 -0.00053 -0.00036
O28 0.00285 -0.00097 -0.00259
O29 -0.01226 -0.01999 -0.01861
O30 0.00303 -0.00329 0.00183
O31 -0.00112 0.00318 0.00626
O32 0.00780 -0.00085 -0.00084
O33 -0.00109 0.00727 0.00653
O34 -0.05459 -0.03276 -0.03120
O35 0.00342 -0.00015 0.00131
O36 0.00339 -0.01213 -0.01115
K1 -0.00161 -0.00069 -0.00033
V1 -0.00707 -0.00392 -0.00250
V2 -0.00420 0.00423 -0.00087
V3 0.00318 0.00579 0.00792
V4 -0.00079 0.00256 0.00093
V5 -0.00136 -0.00178 -0.00190
V6 0.00287 -0.00029 0.00061
V7 -0.00144 0.00162 0.00500
V8 -0.01177 0.00467 0.00937
V9 0.00117 -0.01139 -0.00829
V10 0.00014 -0.00596 -0.00825
V11 0.05193 0.03860 0.03736
V12 0.00562 0.00680 0.00038
Ag1 0.00089 0.00170 -0.00140
Ag2 -0.00241 0.00366 -0.00148
Au1 0.00006 -0.00070 0.00172
Au2 -0.00064 -0.00048 0.00030
Au3 -0.00133 0.00055 -0.00004
Au4 0.00159 0.00002 0.00092
Au5 0.00105 0.00057 -0.00031
Au6 0.01691 -0.00031 -0.00003
Au7 -0.00208 0.00190 0.00181
Au8 -0.00087 -0.00308 0.00104
Au9 0.00152 0.00070 -0.00015

O34 moved by -0.01500 0.00000 -0.00001
O1 0.00190 -0.00044 -0.00091
O2 -0.01099 0.00070 0.00118
O3 -0.00526 0.00074 0.00034
O4 -0.00342 -0.00105 0.00148
O5 -0.00370 -0.00005 0.00047
O6 -0.00271 0.00330 -0.00263
O7 0.00177 -0.00047 -0.00029
O8 -0.00084 0.00158 -0.00204
O9 -0.00131 0.00041 0.00000
O10 0.00010 -0.00522 -0.00671
O11 0.00021 -0.00114 -0.00104
O12 -0.00250 -0.00295 -0.00368
O13 0.00215 0.00215 0.00232
O14 -0.00128 0.00037 0.00069
O15 -0.00202 0.00707 0.00927
O16 -0.00097 -0.00027 0.00048
O17 0.00007 -0.00013 -0.00038
O18 -0.00021 -0.00047 0.00015
O19 -0.00088 0.00117 -0.00123
O20 -0.00245 -0.00067 0.00395
O21 -0.00019 0.00024 -0.00091
O22 0.00010 -0.00155 -0.00311
O23 0.00870 0.00313 0.00110
O24 -0.00269 -0.00100 -0.00040
O25 0.00845 0.01267 0.01021
O26 -0.00794 -0.00252 -0.00104
O27 0.00017 0.00052 0.00057
O28 0.00334 -0.00034 -0.00288
O29 0.00756 0.01873 0.01787
O30 0.00243 -0.00247 0.00127
O31 0.00002 -0.00437 -0.00532
O32 0.00797 -0.00103 -0.00097
O33 -0.00060 -0.00826 -0.00203
O34 0.05498 0.02646 0.02397
O35 0.00228 -0.00032 0.00102
O36 0.00324 -0.01267 -0.00983
K1 -0.00201 -0.00064 -0.00008
V1 0.00502 -0.00091 -0.00050
V2 0.00154 0.00169 -0.00142
V3 0.00232 0.00477 0.00845
V4 0.00046 0.00278 0.00081
V5 -0.00200 -0.00121 -0.00268
V6 0.00863 -0.00151 -0.00066
V7 -0.00057 0.00118 0.00306
V8 -0.00766 0.01038 0.00395
V9 0.00440 -0.01197 -0.00758
V10 -0.00054 -0.00629 -0.00863
V11 -0.05333 -0.03167 -0.03006
V12 0.00788 0.00201 0.00545
Ag1 0.00088 0.00184 -0.00150
Ag2 -0.00235 0.00337 -0.00118
Au1 -0.00025 -0.00106 0.00046
Au2 -0.00067 0.00066 0.00056
Au3 -0.00136 -0.00060 -0.00053
Au4 -0.00180 -0.00137 -0.00050
Au5 0.00111 0.00037 0.00130
Au6 -0.01586 0.00052 -0.00033
Au7 0.00025 -0.00251 -0.00072
Au8 -0.00066 -0.00278 0.00117
Au9 0.00109 0.00111 0.00023

O34 moved by 0.00698 0.01328 -0.00001
O1 0.00042 -0.00125 -0.00168
O2 0.00141 -0.00145 -0.00042
O3 -0.00558 -0.00268 -0.00120
O4 -0.00113 -0.00084 -0.00078
O5 -0.00454 0.00030 0.00078
O6 0.00009 0.00035 -0.00100
O7 0.00273 -0.00153 0.00111
O8 0.00140 -0.00138 -0.00204
O9 -0.00357 -0.00203 0.00322
O10 -0.00028 -0.00475 -0.00683
O11 0.00170 -0.00065 0.00037
O12 -0.00286 -0.00535 -0.00576
O13 0.00185 0.00286 0.00368
O14 0.00034 0.00104 0.00118
O15 -0.00213 0.00772 0.01006
O16 0.00155 0.00267 -0.00189
O17 -0.00091 0.00023 -0.00009
O18 0.00040 -0.00077 0.00128
O19 -0.00380 0.00413 -0.00518
O20 0.00629 0.00229 -0.00562
O21 0.00019 0.00062 -0.00085
O22 0.00001 -0.00188 -0.00309
O23 0.01496 0.00813 0.00324
O24 -0.00276 -0.00021 0.00086
O25 -0.00552 0.01287 0.01831
O26 -0.00504 -0.00194 -0.00022
O27 -0.00033 -0.00079 -0.00204
O28 0.00203 -0.00179 -0.00125
O29 -0.03574 -0.00085 -0.00102
O30 0.00194 -0.00181 0.00054
O31 0.01541 -0.02218 0.01954
O32 0.00746 -0.00071 -0.00046
O33 0.01984 0.03336 -0.00918
O34 -0.05067 -0.36311 -0.30155
O35 0.00448 0.00012 0.00160
O36 0.00449 -0.01408 -0.01348
K1 -0.00133 -0.00040 -0.00145
V1 -0.00177 0.00187 0.00140
V2 -0.00160 0.00453 0.00176
V3 0.00392 0.00633 0.00662
V4 -0.00154 0.00245 -0.00097
V5 -0.00551 -0.00351 -0.00368
V6 -0.00089 0.00177 0.00291
V7 0.00070 -0.00041 0.00494
V8 -0.02296 -0.00232 0.02193
V9 0.00270 -0.01517 -0.01173
V10 0.00033 -0.00567 -0.01060
V11 0.05181 0.26029 0.21750
V12 0.00211 0.01447 0.00029
Ag1 0.00086 0.00171 -0.00179
Ag2 -0.00239 0.00378 -0.00223
Au1 -0.00042 -0.00068 0.00202
Au2 -0.00067 -0.00008 0.00106
Au3 -0.00133 -0.00060 -0.00033
Au4 -0.00024 -0.00005 0.00105
Au5 0.00177 0.00251 -0.00158
Au6 0.01128 0.08956 0.07027
Au7 0.00068 -0.00187 0.00138
Au8 -0.00105 -0.00316 0.00109
Au9 0.00142 -0.00001 0.00001

O34 moved by -0.00698 -0.01328 0.00001
O1 0.00184 0.00233 0.00147
O2 -0.00125 0.00294 0.00273
O3 -0.00502 0.00302 0.00128
O4 -0.00208 0.00043 0.00080
O5 -0.00328 -0.00023 0.00015
O6 -0.00195 0.00325 -0.00167
O7 0.00116 0.00026 -0.00135
O8 0.00060 0.00101 0.00217
O9 -0.00023 0.00159 -0.00158
O10 0.00026 -0.00585 -0.00684
O11 -0.00066 -0.00133 -0.00201
O12 -0.00168 -0.00201 -0.00087
O13 0.00221 0.00122 0.00083
O14 -0.00300 -0.00184 -0.00076
O15 -0.00199 0.00647 0.00819
O16 -0.00261 -0.00219 0.00203
O17 0.00152 -0.00129 -0.00136
O18 -0.00124 0.00034 -0.00135
O19 0.00127 -0.00123 0.00156
O20 -0.00664 -0.00038 0.00847
O21 0.00018 0.00051 -0.00173
O22 0.00001 -0.00194 -0.00373
O23 0.00460 -0.00027 -0.00027
O24 -0.00253 -0.00175 -0.00169
O25 0.00542 0.01473 0.00458
O26 -0.00894 -0.00300 -0.00186
O27 0.00074 0.00082 0.00233
O28 0.00417 0.00049 -0.00424
O29 0.03237 0.00005 0.00083
O30 0.00347 -0.00388 0.00252
O31 -0.01717 0.02192 -0.01913
O32 0.00832 -0.00118 -0.00136
O33 -0.02216 -0.03528 0.01394
O34 0.05239 0.36387 0.30418
O35 0.00114 -0.00063 0.00072
O36 0.00215 -0.01060 -0.00743
K1 -0.00230 -0.00093 0.00108
V1 -0.00039 -0.00684 -0.00459
V2 -0.00092 0.00124 -0.00409
V3 0.00155 0.00418 0.00980
V4 0.00126 0.00291 0.00276
V5 0.00223 0.00055 -0.00086
V6 0.01244 -0.00362 -0.00306
V7 -0.00275 0.00324 0.00310
V8 0.00380 0.01741 -0.00905
V9 0.00286 -0.00818 -0.00407
V10 -0.00073 -0.00657 -0.00622
V11 -0.05471 -0.26698 -0.22693
V12 0.01158 -0.00597 0.00557
Ag1 0.00091 0.00182 -0.00111
Ag2 -0.00237 0.00325 -0.00040
Au1 0.00021 -0.00108 0.00019
Au2 -0.00063 0.00030 -0.00016
Au3 -0.00137 0.00057 -0.00026
Au4 0.00006 -0.00128 -0.00063
Au5 0.00040 -0.00150 0.00255
Au6 -0.01065 -0.08343 -0.06413
Au7 -0.00260 0.00138 -0.00023
Au8 -0.00048 -0.00270 0.00113
Au9 0.00117 0.00182 0.00007

O34 moved by 0.00007 0.00541 0.01399
O1 0.00063 -0.00259 -0.00350
O2 -0.00510 -0.00184 -0.00211
O3 -0.00547 -0.00244 -0.00049
O4 0.00001 0.00062 -0.00249
O5 -0.00480 0.00029 0.00143
O6 -0.00270 0.00260 -0.00472
O7 0.00381 -0.00266 0.00269
O8 0.00784 -0.00570 0.00177
O9 -0.00448 -0.00307 0.00511
O10 -0.00023 -0.00434 -0.00594
O11 0.00278 -0.00013 0.00152
O12 -0.00217 -0.00658 -0.00618
O13 0.00168 0.00375 0.00536
O14 0.00085 0.00131 0.00225
O15 -0.00232 0.00817 0.01121
O16 0.00025 0.00099 -0.00032
O17 -0.00151 0.00046 0.00034
O18 0.00142 -0.00175 0.00281
O19 -0.00446 0.00470 -0.00598
O20 -0.00062 -0.00312 0.00039
O21 -0.00006 0.00036 -0.00029
O22 -0.00003 -0.00197 -0.00263
O23 0.01316 0.00716 0.00224
O24 -0.00282 0.00054 0.00197
O25 -0.00216 0.02112 0.01128
O26 -0.00456 -0.00175 0.00045
O27 -0.00047 -0.00231 -0.00403
O28 0.00093 -0.00274 0.00075
O29 -0.04304 0.01104 0.00878
O30 0.00266 -0.00279 0.00132
O31 0.02285 -0.02020 0.03198
O32 0.00682 -0.00043 0.00011
O33 0.02600 0.02925 -0.03181
O34 -0.03437 -0.44380 -0.45892
O35 0.00568 0.00065 0.00171
O36 0.00426 -0.01590 -0.01371
K1 -0.00118 -0.00055 -0.00265
V1 0.00211 0.00204 0.00712
V2 -0.00711 0.00634 0.00429
V3 0.00396 0.00732 0.00407
V4 -0.00303 0.00237 -0.00298
V5 -0.00648 -0.00331 -0.00695
V6 0.00552 0.00174 0.00279
V7 0.00153 -0.00065 0.00446
V8 -0.01996 0.00149 0.02392
V9 0.00340 -0.01542 -0.01478
V10 0.00097 -0.00543 -0.01362
V11 0.03859 0.30864 0.33096
V12 -0.00330 0.01964 -0.00339
Ag1 0.00096 0.00170 -0.00248
Ag2 -0.00234 0.00394 -0.00326
Au1 -0.00036 -0.00128 0.00115
Au2 -0.00012 -0.00175 0.00134
Au3 -0.00181 0.00013 0.00022
Au4 -0.00125 -0.00004 0.00118
Au5 0.00100 0.00230 0.00090
Au6 0.00597 0.10975 0.11476
Au7 0.00220 -0.00229 -0.00044
Au8 -0.00097 -0.00345 0.00089
Au9 0.00139 -0.00014 0.00016

O34 moved by -0.00007 -0.00541 -0.01399
O1 0.00163 0.00373 0.00333
O2 0.00539 0.00333 0.00442
O3 -0.00513 0.00284 0.00060
O4 -0.00323 -0.00100 0.00251
O5 -0.00301 -0.00022 -0.00051
O6 0.00081 0.00102 0.00207
O7 0.00006 0.00141 -0.00295
O8 -0.00586 0.00533 -0.00164
O9 0.00071 0.00268 -0.00352
O10 0.00022 -0.00626 -0.00772
O11 -0.00176 -0.00186 -0.00318
O12 -0.00233 -0.00075 -0.00034
O13 0.00238 0.00031 -0.00087
O14 -0.00354 -0.00213 -0.00187
O15 -0.00180 0.00600 0.00702
O16 -0.00137 -0.00057 0.00051
O17 0.00213 -0.00152 -0.00179
O18 -0.00227 0.00131 -0.00288
O19 0.00200 -0.00188 0.00244
O20 0.00015 0.00501 0.00262
O21 0.00042 0.00077 -0.00229
O22 0.00005 -0.00186 -0.00420
O23 0.00630 0.00063 0.00069
O24 -0.00247 -0.00252 -0.00282
O25 0.00219 0.00693 0.01150
O26 -0.00941 -0.00320 -0.00252
O27 0.00088 0.00237 0.00436
O28 0.00525 0.00144 -0.00622
O29 0.04050 -0.01219 -0.00935
O30 0.00273 -0.00289 0.00173
O31 -0.02499 0.02009 -0.03219
O32 0.00897 -0.00146 -0.00193
O33 -0.02901 -0.03138 0.03822
O34 0.03872 0.45402 0.46566
O35 -0.00013 -0.00117 0.00060
O36 0.00234 -0.00870 -0.00711
K1 -0.00247 -0.00079 0.00230
V1 -0.00429 -0.00713 -0.01037
V2 0.00464 -0.00065 -0.00661
V3 0.00149 0.00316 0.01237
V4 0.00278 0.00301 0.00480
V5 0.00329 0.00041 0.00243
V6 0.00617 -0.00364 -0.00305
V7 -0.00364 0.00352 0.00354
V8 0.00101 0.01375 -0.01127
V9 0.00217 -0.00790 -0.00097
V10 -0.00137 -0.00678 -0.00318
V11 -0.04511 -0.33120 -0.34938
V12 0.01718 -0.01148 0.00923
Ag1 0.00081 0.00183 -0.00041
Ag2 -0.00242 0.00307 0.00063
Au1 0.00015 -0.00052 0.00104
Au2 -0.00118 0.00198 -0.00043
Au3 -0.00090 -0.00014 -0.00082
Au4 0.00107 -0.00129 -0.00076
Au5 0.00116 -0.00130 0.00014
Au6 -0.00452 -0.09699 -0.10453
Au7 -0.00420 0.00185 0.00173
Au8 -0.00055 -0.00240 0.00133
Au9 0.00119 0.00196 -0.00008

O35 moved by 0.01500 0.00000 0.00001
O1 0.00283 0.00202 -0.00639
O2 -0.00474 -0.00142 -0.00009
O3 0.01817 -0.00428 -0.00355
O4 0.00090 0.00250 -0.00321
O5 -0.00080 -0.00034 -0.00061
O6 0.00288 0.00456 -0.01319
O7 0.00013 0.00315 -0.00276
O8 0.00010 -0.00001 0.00068
O9 0.01555 0.01695 -0.03589
O10 0.00108 -0.00109 -0.00460
O11 -0.00006 -0.00088 -0.00047
O12 -0.00685 0.03302 0.02977
O13 0.00373 -0.00243 0.00423
O14 -0.00647 -0.00208 -0.00200
O15 -0.00248 0.00869 0.01117
O16 0.00296 -0.00898 0.00320
O17 -0.00055 -0.00042 0.00015
O18 -0.00123 0.00000 -0.00069
O19 -0.00041 0.00047 -0.00025
O20 0.00886 -0.00143 -0.00147
O21 0.00044 0.00080 -0.00114
O22 0.00095 -0.00031 -0.00049
O23 0.00955 0.00397 0.00140
O24 -0.00190 0.00032 0.00076
O25 -0.00018 0.01418 0.01205
O26 -0.00703 -0.00269 -0.00104
O27 0.00122 0.00198 0.00210
O28 0.00074 -0.00351 -0.00011
O29 0.00108 -0.00125 -0.00086
O30 0.00365 -0.00403 0.00296
O31 0.02291 -0.03200 0.02126
O32 -0.00607 0.00361 0.00212
O33 -0.00392 -0.00435 0.00652
O34 0.00125 -0.00099 -0.00053
O35 -0.45057 -0.09652 -0.05678
O36 0.00292 -0.01173 -0.00964
K1 -0.00282 0.00018 0.00062
V1 0.00188 -0.00503 0.01174
V2 -0.00261 -0.00110 -0.00381
V3 -0.00616 -0.00979 0.01362
V4 0.00072 -0.00056 0.00033
V5 0.00332 0.00816 -0.00436
V6 -0.02087 0.01623 0.01646
V7 -0.00109 0.00023 0.00096
V8 -0.00758 0.00869 0.00293
V9 0.00383 -0.01071 -0.01084
V10 0.00731 -0.00641 -0.01137
V11 -0.01047 0.00961 -0.01390
V12 0.41896 0.10390 0.07079
Ag1 -0.00014 0.00185 -0.00228
Ag2 -0.00031 0.00505 -0.00344
Au1 0.00000 -0.00102 0.00045
Au2 -0.00050 -0.00030 -0.00007
Au3 -0.00354 -0.00210 -0.00223
Au4 0.00040 -0.00039 -0.00021
Au5 0.00017 0.00035 0.00070
Au6 0.00030 0.00055 -0.00019
Au7 -0.00119 -0.00044 0.00134
Au8 0.01051 -0.03183 -0.01982
Au9 0.00125 -0.00058 -0.00001

O35 moved by -0.01500 0.00000 -0.00001
O1 -0.00052 -0.00099 0.00605
O2 0.00473 0.00286 0.00236
O3 -0.02937 0.00441 0.00340
O4 -0.00408 -0.00290 0.00320
O5 -0.00697 0.00041 0.00150
O6 -0.00475 -0.00096 0.01060
O7 0.00373 -0.00434 0.00248
O8 0.00197 -0.00041 -0.00048
O9 -0.01921 -0.01705 0.03659
O10 -0.00108 -0.00942 -0.00904
O11 0.00112 -0.00107 -0.00115
O12 0.00202 -0.03898 -0.03513
O13 0.00035 0.00645 0.00030
O14 0.00379 0.00126 0.00241
O15 -0.00167 0.00559 0.00717
O16 -0.00396 0.00960 -0.00315
O17 0.00112 -0.00062 -0.00156
O18 0.00030 -0.00034 0.00057
O19 -0.00212 0.00242 -0.00335
O20 -0.00908 0.00339 0.00440
O21 -0.00007 0.00034 -0.00141
O22 -0.00092 -0.00348 -0.00624
O23 0.01009 0.00394 0.00161
O24 -0.00337 -0.00223 -0.00154
O25 0.00022 0.01299 0.01017
O26 -0.00704 -0.00228 -0.00106
O27 -0.00077 -0.00190 -0.00177
O28 0.00541 0.00219 -0.00533
O29 -0.00527 0.00036 0.00050
O30 0.00190 -0.00183 0.00025
O31 -0.02379 0.03024 -0.01992
O32 0.02197 -0.00537 -0.00385
O33 0.00190 0.00314 -0.00160
O34 0.00012 -0.00416 -0.00553
O35 0.42710 0.08553 0.05197
O36 0.00370 -0.01300 -0.01126
K1 -0.00080 -0.00149 -0.00098
V1 -0.00402 0.00017 -0.01463
V2 -0.00006 0.00692 0.00136
V3 0.01150 0.02005 0.00290
V4 -0.00106 0.00582 0.00140
V5 -0.00662 -0.01105 -0.00011
V6 0.03228 -0.01816 -0.01659
V7 -0.00092 0.00256 0.00696
V8 -0.01172 0.00642 0.01015
V9 0.00175 -0.01249 -0.00499
V10 -0.00730 -0.00603 -0.00565
V11 0.00760 -0.00518 0.01826
V12 -0.37446 -0.08571 -0.05865
Ag1 0.00191 0.00170 -0.00063
Ag2 -0.00440 0.00201 0.00078
Au1 -0.00020 -0.00075 0.00170
Au2 -0.00079 0.00045 0.00096
Au3 0.00071 0.00188 0.00150
Au4 -0.00062 -0.00095 0.00059
Au5 0.00197 0.00060 0.00022
Au6 0.00082 0.00091 0.00100
Au7 -0.00078 -0.00015 -0.00023
Au8 -0.01359 0.02627 0.02246
Au9 0.00135 0.00239 0.00007

O35 moved by 0.00698 0.01328 -0.00001
O1 0.00357 0.00122 -0.00847
O2 -0.00327 -0.00065 0.00023
O3 0.00893 -0.00584 -0.00370
O4 0.00022 0.00146 -0.00221
O5 -0.00190 0.00020 -0.00077
O6 0.00126 0.00104 -0.00484
O7 0.00076 0.00306 -0.00275
O8 0.00041 -0.00012 0.00055
O9 0.01507 0.01248 -0.02767
O10 0.00094 -0.00110 -0.00454
O11 0.00029 -0.00067 -0.00073
O12 0.01447 0.02147 0.01855
O13 0.00212 0.00014 0.00096
O14 -0.00511 0.00126 -0.00167
O15 -0.00312 0.00905 0.01106
O16 -0.00301 -0.00107 0.00120
O17 -0.00029 -0.00050 0.00008
O18 -0.00360 0.00304 -0.00337
O19 -0.00058 0.00072 -0.00055
O20 0.00579 -0.00030 0.00026
O21 0.00078 0.00083 -0.00112
O22 0.00103 -0.00074 -0.00092
O23 0.00978 0.00424 0.00148
O24 -0.00156 0.00028 0.00046
O25 -0.00018 0.01410 0.01195
O26 -0.00709 -0.00266 -0.00117
O27 0.00095 0.00139 0.00147
O28 0.00068 -0.00330 -0.00036
O29 -0.00038 -0.00064 -0.00022
O30 0.00346 -0.00380 0.00263
O31 0.00664 -0.03228 0.01449
O32 -0.00147 0.00228 0.00846
O33 -0.00295 -0.00312 0.00542
O34 0.00102 -0.00150 -0.00114
O35 -0.28883 -0.18888 -0.11609
O36 0.00301 -0.01184 -0.00976
K1 -0.00234 0.00016 0.00062
V1 -0.00103 0.00035 0.00771
V2 -0.00230 0.00028 -0.00312
V3 -0.00498 -0.00872 0.01286
V4 -0.00060 -0.00070 0.00079
V5 0.00468 -0.00241 0.00094
V6 -0.00358 0.01188 0.00760
V7 -0.00129 0.00070 0.00133
V8 -0.00832 0.00815 0.00380
V9 0.00387 -0.01074 -0.01035
V10 0.01397 -0.00867 -0.00987
V11 -0.00744 0.00657 -0.00933
V12 0.25702 0.10790 0.05691
Ag1 0.00032 0.00211 -0.00159
Ag2 -0.00091 0.00508 -0.00111
Au1 -0.00001 -0.00106 0.00050
Au2 -0.00053 -0.00017 0.00007
Au3 -0.00306 -0.00256 -0.00274
Au4 0.00029 -0.00048 -0.00029
Au5 0.00046 -0.00026 0.00033
Au6 0.00042 0.00059 -0.00009
Au7 -0.00154 -0.00112 0.00041
Au8 -0.00290 0.07250 0.05846
Au9 0.00198 0.00138 -0.00100

O35 moved by -0.00698 -0.01328 0.00001
O1 -0.00134 -0.00023 0.00833
O2 0.00329 0.00212 0.00202
O3 -0.01960 0.00613 0.00367
O4 -0.00341 -0.00185 0.00221
O5 -0.00587 -0.00013 0.00166
O6 -0.00307 0.00261 0.00204
O7 0.00311 -0.00428 0.00248
O8 0.00168 -0.00030 -0.00037
O9 -0.01849 -0.01269 0.02883
O10 -0.00095 -0.00945 -0.00909
O11 0.00077 -0.00130 -0.00090
O12 -0.01838 -0.02814 -0.02440
O13 0.00196 0.00389 0.00359
O14 0.00245 -0.00204 0.00210
O15 -0.00100 0.00516 0.00722
O16 0.00201 0.00150 -0.00105
O17 0.00088 -0.00055 -0.00151
O18 0.00277 -0.00350 0.00336
O19 -0.00197 0.00219 -0.00309
O20 -0.00598 0.00220 0.00262
O21 -0.00040 0.00032 -0.00146
O22 -0.00101 -0.00307 -0.00586
O23 0.00985 0.00365 0.00152
O24 -0.00373 -0.00221 -0.00126
O25 0.00022 0.01306 0.01024
O26 -0.00697 -0.00231 -0.00094
O27 -0.00053 -0.00135 -0.00118
O28 0.00553 0.00204 -0.00515
O29 -0.00381 -0.00025 -0.00014
O30 0.00206 -0.00203 0.00054
O31 -0.00781 0.03045 -0.01326
O32 0.01750 -0.00429 -0.01070
O33 0.00094 0.00192 -0.00050
O34 0.00034 -0.00364 -0.00492
O35 0.28017 0.19185 0.12038
O36 0.00361 -0.01290 -0.01116
K1 -0.00129 -0.00148 -0.00099
V1 -0.00107 -0.00536 -0.01067
V2 -0.00038 0.00557 0.00074
V3 0.01036 0.01903 0.00362
V4 0.00030 0.00599 0.00097
V5 -0.00798 -0.00038 -0.00551
V6 0.01472 -0.01362 -0.00757
V7 -0.00072 0.00210 0.00666
V8 -0.01097 0.00698 0.00932
V9 0.00169 -0.01250 -0.00542
V10 -0.01435 -0.00367 -0.00711
V11 0.00456 -0.00219 0.01371
V12 -0.23003 -0.09783 -0.04838
Ag1 0.00145 0.00143 -0.00131
Ag2 -0.00383 0.00195 -0.00152
Au1 -0.00019 -0.00071 0.00167
Au2 -0.00076 0.00033 0.00083
Au3 0.00035 0.00240 0.00206
Au4 -0.00052 -0.00087 0.00070
Au5 0.00171 0.00123 0.00060
Au6 0.00070 0.00088 0.00091
Au7 -0.00044 0.00053 0.00069
Au8 0.00126 -0.08288 -0.06089
Au9 0.00063 0.00045 0.00106

O35 moved by 0.00007 0.00541 0.01399
O1 0.00003 -0.00332 -0.00016
O2 -0.00106 0.00064 0.00425
O3 -0.00023 -0.00387 -0.00511
O4 -0.00263 -0.00142 0.00155
O5 -0.00325 0.00039 0.00002
O6 -0.00665 0.00201 0.00253
O7 0.00190 0.00111 -0.00107
O8 0.00030 0.00002 0.00070
O9 -0.00715 0.00126 -0.01789
O10 0.00029 -0.00387 -0.00687
O11 0.00049 -0.00077 -0.00049
O12 0.02395 0.00592 0.00302
O13 0.00308 -0.00153 0.00184
O14 -0.00311 -0.00046 -0.00070
O15 -0.00319 0.00873 0.01149
O16 -0.00095 0.00318 -0.00278
O17 -0.00049 -0.00018 0.00022
O18 -0.00292 0.00217 -0.00266
O19 -0.00043 0.00064 -0.00038
O20 0.00229 0.00114 0.00096
O21 0.00035 0.00029 -0.00052
O22 0.00099 -0.00069 -0.00097
O23 0.01024 0.00412 0.00188
O24 -0.00173 -0.00018 0.00013
O25 -0.00014 0.01418 0.01208
O26 -0.00700 -0.00262 -0.00099
O27 0.00045 0.00039 0.00073
O28 0.00093 -0.00321 -0.00042
O29 -0.00133 -0.00112 -0.00022
O30 0.00353 -0.00397 0.00307
O31 0.00741 -0.01339 0.00675
O32 0.00301 0.00958 0.00212
O33 -0.00191 -0.00232 0.00443
O34 0.00085 -0.00205 -0.00234
O35 -0.08202 -0.15414 -0.16068
O36 0.00319 -0.01208 -0.00963
K1 -0.00177 -0.00024 0.00061
V1 0.00200 0.00148 -0.00701
V2 -0.00064 0.00346 -0.00382
V3 -0.00014 0.00037 0.01010
V4 -0.00124 0.00117 0.00005
V5 -0.00031 -0.00120 0.00335
V6 0.01000 0.00075 0.00657
V7 -0.00070 0.00085 0.00083
V8 -0.00966 0.00821 0.00401
V9 0.00372 -0.01073 -0.01064
V10 0.01384 -0.00698 -0.01110
V11 -0.00547 0.00517 -0.00437
V12 0.06492 0.04950 0.05787
Ag1 0.00040 0.00186 -0.00166
Ag2 -0.00192 0.00387 -0.00070
Au1 -0.00007 -0.00113 0.00032
Au2 -0.00057 -0.00017 -0.00003
Au3 -0.00221 -0.00202 -0.00211
Au4 -0.00025 -0.00157 -0.00083
Au5 0.00087 -0.00030 0.00025
Au6 0.00050 0.00053 -0.00014
Au7 -0.00116 -0.00032 0.00080
Au8 -0.00911 0.09989 0.11312
Au9 0.00186 0.00296 0.00066

O35 moved by -0.00007 -0.00541 -0.01399
O1 0.00221 0.00431 -0.00010
O2 0.00108 0.00084 -0.00190
O3 -0.01028 0.00415 0.00517
O4 -0.00057 0.00100 -0.00154
O5 -0.00455 -0.00032 0.00090
O6 0.00462 0.00162 -0.00513
O7 0.00197 -0.00236 0.00082
O8 0.00180 -0.00044 -0.00053
O9 0.00337 -0.00158 0.01919
O10 -0.00031 -0.00671 -0.00677
O11 0.00056 -0.00119 -0.00114
O12 -0.02768 -0.01279 -0.00949
O13 0.00097 0.00563 0.00270
O14 0.00049 -0.00033 0.00115
O15 -0.00092 0.00547 0.00674
O16 -0.00008 -0.00270 0.00289
O17 0.00108 -0.00087 -0.00167
O18 0.00209 -0.00262 0.00264
O19 -0.00214 0.00229 -0.00329
O20 -0.00257 0.00076 0.00191
O21 0.00002 0.00086 -0.00207
O22 -0.00099 -0.00313 -0.00583
O23 0.00937 0.00377 0.00110
O24 -0.00357 -0.00176 -0.00094
O25 0.00018 0.01297 0.01010
O26 -0.00706 -0.00235 -0.00112
O27 -0.00003 -0.00036 -0.00045
O28 0.00530 0.00199 -0.00512
O29 -0.00290 0.00025 -0.00013
O30 0.00198 -0.00185 0.00008
O31 -0.00870 0.01252 -0.00594
O32 0.01292 -0.01205 -0.00428
O33 -0.00006 0.00119 0.00040
O34 0.00051 -0.00312 -0.00377
O35 0.08876 0.16375 0.17178
O36 0.00344 -0.01268 -0.01130
K1 -0.00186 -0.00109 -0.00100
V1 -0.00403 -0.00632 0.00394
V2 -0.00203 0.00242 0.00146
V3 0.00556 0.01005 0.00632
V4 0.00096 0.00414 0.00172
V5 -0.00303 -0.00173 -0.00794
V6 0.00142 -0.00251 -0.00654
V7 -0.00131 0.00195 0.00720
V8 -0.00966 0.00690 0.00919
V9 0.00183 -0.01251 -0.00508
V10 -0.01440 -0.00540 -0.00577
V11 0.00273 -0.00090 0.00907
V12 -0.05263 -0.04150 -0.05259
Ag1 0.00137 0.00168 -0.00124
Ag2 -0.00280 0.00317 -0.00195
Au1 -0.00012 -0.00063 0.00185
Au2 -0.00072 0.00034 0.00094
Au3 -0.00053 0.00191 0.00148
Au4 0.00002 0.00021 0.00123
Au5 0.00130 0.00128 0.00068
Au6 0.00063 0.00094 0.00096
Au7 -0.00082 -0.00027 0.00029
Au8 0.00705 -0.11517 -0.11867
Au9 0.00075 -0.00114 -0.00061

O36 moved by 0.01500 0.00000 0.00001
O1 0.00107 0.00163 0.00092
O2 0.00152 -0.00212 0.00362
O3 -0.00531 0.00007 -0.00019
O4 0.00209 0.00007 0.00035
O5 -0.00336 -0.00012 -0.00006
O6 0.00015 0.00078 -0.00010
O7 0.00229 -0.00089 -0.00003
O8 0.00652 -0.00026 0.00032
O9 -0.00169 0.00002 0.00038
O10 0.00002 -0.00541 -0.00719
O11 0.00022 -0.00082 -0.00066
O12 -0.00251 -0.00375 -0.00340
O13 0.00201 0.00211 0.00232
O14 -0.00160 -0.00056 0.00001
O15 -0.01177 0.00283 0.00459
O16 -0.00028 0.00044 -0.00036
O17 0.00194 -0.00124 -0.00111
O18 -0.00145 0.00085 -0.00110
O19 0.00525 -0.01268 0.00088
O20 0.00004 0.00111 0.00150
O21 -0.00069 -0.00073 0.00001
O22 -0.00028 -0.00074 -0.00206
O23 -0.01685 0.01785 0.01495
O24 -0.00261 -0.00079 -0.00033
O25 -0.00028 0.01471 0.01228
O26 -0.00604 -0.00108 -0.00235
O27 -0.00046 0.00048 0.00056
O28 0.00306 -0.00099 -0.00259
O29 -0.00101 -0.00071 -0.00038
O30 0.00551 -0.00280 0.00201
O31 -0.00178 0.00075 -0.00093
O32 0.00975 -0.00140 -0.00136
O33 0.00370 0.00015 -0.00843
O34 0.00076 -0.00132 -0.00254
O35 0.00245 -0.00037 0.00109
O36 -0.07414 0.05592 0.04183
K1 -0.00175 -0.00067 0.00013
V1 -0.00469 -0.00098 -0.00602
V2 -0.00816 0.00158 -0.00189
V3 0.00210 0.00535 0.00880
V4 -0.00011 0.00303 -0.00008
V5 -0.00103 -0.00215 -0.00157
V6 0.00468 -0.00031 -0.00007
V7 -0.00500 0.00469 -0.00248
V8 0.07585 -0.08201 -0.07069
V9 0.00049 -0.01518 -0.00789
V10 -0.00154 -0.00413 -0.00573
V11 -0.00417 -0.00301 0.00554
V12 0.00779 0.00363 0.00369
Ag1 0.00165 0.00126 -0.00056
Ag2 -0.00258 0.00359 -0.00129
Au1 0.01829 0.02589 0.02522
Au2 0.00121 -0.00033 0.00012
Au3 -0.00083 0.00027 -0.00008
Au4 -0.00036 0.00026 0.00063
Au5 0.00176 0.00000 -0.00026
Au6 0.00080 0.00042 -0.00002
Au7 -0.00106 -0.00015 0.00064
Au8 -0.00083 -0.00278 0.00134
Au9 0.00120 0.00077 0.00011

O36 moved by -0.01500 0.00000 -0.00001
O1 0.00118 -0.00061 -0.00120
O2 -0.00146 0.00363 -0.00133
O3 -0.00530 0.00024 0.00026
O4 -0.00541 -0.00045 -0.00039
O5 -0.00448 0.00020 0.00100
O6 -0.00206 0.00286 -0.00263
O7 0.00161 -0.00040 -0.00017
O8 -0.00430 -0.00016 -0.00014
O9 -0.00215 -0.00051 0.00134
O10 -0.00004 -0.00519 -0.00646
O11 0.00084 -0.00114 -0.00096
O12 -0.00203 -0.00366 -0.00330
O13 0.00205 0.00198 0.00223
O14 -0.00100 -0.00021 0.00045
O15 0.00757 0.01162 0.01394
O16 -0.00078 0.00004 0.00051
O17 -0.00135 0.00019 -0.00034
O18 0.00064 -0.00132 0.00109
O19 -0.00796 0.01554 -0.00484
O20 -0.00034 0.00078 0.00138
O21 0.00106 0.00189 -0.00261
O22 0.00031 -0.00314 -0.00477
O23 0.03681 -0.00989 -0.01190
O24 -0.00268 -0.00115 -0.00048
O25 0.00033 0.01242 0.00986
O26 -0.00803 -0.00390 0.00026
O27 0.00086 -0.00051 -0.00034
O28 0.00320 -0.00024 -0.00296
O29 -0.00326 -0.00015 0.00004
O30 -0.00007 -0.00305 0.00118
O31 0.00046 -0.00165 0.00175
O32 0.00600 -0.00047 -0.00044
O33 -0.00579 -0.00151 0.01332
O34 0.00061 -0.00389 -0.00360
O35 0.00323 -0.00011 0.00125
O36 0.08293 -0.07930 -0.06160
K1 -0.00188 -0.00066 -0.00053
V1 0.00264 -0.00397 0.00306
V2 0.00554 0.00439 -0.00039
V3 0.00339 0.00520 0.00758
V4 -0.00021 0.00230 0.00184
V5 -0.00231 -0.00080 -0.00302
V6 0.00686 -0.00153 -0.00003
V7 0.00303 -0.00186 0.01059
V8 -0.09690 0.09700 0.08383
V9 0.00506 -0.00798 -0.00784
V10 0.00111 -0.00820 -0.01117
V11 0.00150 0.00734 -0.00088
V12 0.00578 0.00509 0.00215
Ag1 0.00012 0.00230 -0.00237
Ag2 -0.00218 0.00345 -0.00136
Au1 -0.01890 -0.02887 -0.02421
Au2 -0.00252 0.00049 0.00078
Au3 -0.00186 -0.00034 -0.00050
Au4 0.00013 -0.00166 -0.00020
Au5 0.00027 0.00097 0.00117
Au6 0.00032 0.00106 0.00085
Au7 -0.00092 -0.00044 0.00044
Au8 -0.00070 -0.00309 0.00087
Au9 0.00141 0.00103 -0.00002

O36 moved by 0.00698 0.01328 -0.00001
O1 0.00169 -0.00188 -0.00127
O2 -0.00600 0.00280 -0.00475
O3 -0.00544 0.00051 0.00071
O4 -0.00159 -0.00029 -0.00048
O5 -0.00511 0.00022 0.00158
O6 -0.00290 0.00387 -0.00336
O7 0.00233 -0.00095 0.00084
O8 0.00608 -0.00208 -0.00130
O9 -0.00236 -0.00087 0.00176
O10 0.00016 -0.00443 -0.00540
O11 0.00208 0.00012 -0.00005
O12 -0.00190 -0.00317 -0.00327
O13 0.00252 0.00259 0.00375
O14 -0.00059 -0.00009 0.00079
O15 -0.00513 0.00763 0.01402
O16 -0.00156 -0.00074 0.00163
O17 -0.00335 0.00157 0.00032
O18 0.00101 -0.00152 0.00197
O19 -0.02446 0.02372 -0.02224
O20 -0.00073 0.00207 0.00245
O21 0.00206 0.00362 -0.00380
O22 -0.00035 -0.00461 -0.00622
O23 0.02542 0.02855 0.02170
O24 -0.00273 -0.00051 0.00012
O25 0.00068 0.01368 0.00949
O26 -0.00656 -0.00257 -0.00300
O27 0.00054 -0.00192 -0.00174
O28 0.00430 0.00154 -0.00415
O29 -0.00293 -0.00030 0.00023
O30 0.00428 -0.00429 0.00197
O31 0.00064 -0.00180 0.00186
O32 0.00579 -0.00049 -0.00041
O33 -0.01474 -0.02617 0.01520
O34 0.00096 -0.00383 -0.00549
O35 0.00322 -0.00006 0.00132
O36 0.02430 -0.35445 -0.26734
K1 -0.00183 -0.00074 -0.00063
V1 0.00439 -0.00039 0.00210
V2 -0.00478 0.00759 0.00157
V3 0.00351 0.00517 0.00617
V4 -0.00224 0.00044 0.00113
V5 -0.00242 -0.00117 -0.00522
V6 0.00911 -0.00192 -0.00074
V7 0.00945 -0.00467 0.01716
V8 -0.04105 0.21079 0.14984
V9 -0.00006 -0.01181 -0.00477
V10 -0.00011 -0.01090 -0.01258
V11 0.00187 0.00962 0.00120
V12 0.00557 0.00501 0.00184
Ag1 0.00057 0.00335 -0.00247
Ag2 -0.00237 0.00387 -0.00145
Au1 0.02435 0.11448 0.10080
Au2 0.00095 0.00021 0.00086
Au3 -0.00175 -0.00084 -0.00024
Au4 -0.00065 0.00132 -0.00112
Au5 -0.00272 -0.00233 -0.00162
Au6 0.00082 0.00004 0.00009
Au7 -0.00095 -0.00034 0.00047
Au8 -0.00050 -0.00304 0.00066
Au9 0.00121 0.00080 -0.00048

O36 moved by -0.00698 -0.01328 0.00001
O1 0.00057 0.00294 0.00106
O2 0.00604 -0.00132 0.00702
O3 -0.00516 -0.00021 -0.00066
O4 -0.00159 -0.00015 0.00054
O5 -0.00269 -0.00017 -0.00068
O6 0.00105 -0.00028 0.00070
O7 0.00156 -0.00034 -0.00106
O8 -0.00398 0.00165 0.00148
O9 -0.00146 0.00041 -0.00007
O10 -0.00019 -0.00620 -0.00829
O11 -0.00102 -0.00209 -0.00159
O12 -0.00265 -0.00424 -0.00342
O13 0.00154 0.00148 0.00076
O14 -0.00202 -0.00068 -0.00034
O15 0.00087 0.00685 0.00489
O16 0.00052 0.00123 -0.00151
O17 0.00401 -0.00265 -0.00178
O18 -0.00179 0.00101 -0.00195
O19 0.02219 -0.02103 0.01883
O20 0.00044 -0.00020 0.00042
O21 -0.00170 -0.00249 0.00123
O22 0.00034 0.00084 -0.00057
O23 -0.00605 -0.02145 -0.01944
O24 -0.00257 -0.00143 -0.00094
O25 -0.00064 0.01349 0.01268
O26 -0.00746 -0.00237 0.00090
O27 -0.00013 0.00195 0.00202
O28 0.00203 -0.00265 -0.00149
O29 -0.00125 -0.00058 -0.00059
O30 0.00124 -0.00150 0.00117
O31 -0.00200 0.00095 -0.00109
O32 0.00991 -0.00138 -0.00139
O33 0.01312 0.02566 -0.01083
O34 0.00041 -0.00130 -0.00059
O35 0.00246 -0.00042 0.00101
O36 -0.02254 0.32815 0.24614
K1 -0.00180 -0.00060 0.00026
V1 -0.00655 -0.00444 -0.00531
V2 0.00206 -0.00173 -0.00393
V3 0.00196 0.00539 0.01026
V4 0.00196 0.00491 0.00065
V5 -0.00093 -0.00174 0.00067
V6 0.00234 0.00011 0.00065
V7 -0.01158 0.00746 -0.00927
V8 0.02587 -0.20044 -0.14286
V9 0.00550 -0.01156 -0.01089
V10 -0.00033 -0.00146 -0.00428
V11 -0.00470 -0.00554 0.00351
V12 0.00803 0.00367 0.00403
Ag1 0.00122 0.00021 -0.00043
Ag2 -0.00239 0.00315 -0.00119
Au1 -0.02387 -0.10976 -0.09169
Au2 -0.00226 -0.00005 0.00005
Au3 -0.00094 0.00079 -0.00034
Au4 0.00043 -0.00269 0.00155
Au5 0.00492 0.00344 0.00261
Au6 0.00032 0.00143 0.00072
Au7 -0.00103 -0.00024 0.00062
Au8 -0.00102 -0.00283 0.00154
Au9 0.00139 0.00100 0.00056

O36 moved by 0.00007 0.00541 0.01399
O1 0.00194 -0.00238 -0.00127
O2 -0.00206 -0.00241 -0.00173
O3 -0.00549 0.00094 0.00170
O4 -0.00084 0.00120 -0.00336
O5 -0.00656 0.00070 0.00289
O6 -0.00262 0.00354 -0.00282
O7 0.00249 -0.00136 0.00149
O8 0.00471 -0.00243 -0.00262
O9 -0.00316 -0.00179 0.00333
O10 0.00025 -0.00368 -0.00410
O11 0.00267 0.00000 0.00007
O12 -0.00159 -0.00285 -0.00272
O13 0.00280 0.00308 0.00493
O14 0.00043 0.00035 0.00158
O15 0.00040 0.02472 0.01291
O16 -0.00266 -0.00205 0.00338
O17 -0.00291 0.00155 -0.00039
O18 0.00330 -0.00358 0.00505
O19 -0.02740 0.02286 -0.04211
O20 -0.00103 0.00174 0.00325
O21 0.00266 0.00435 -0.00465
O22 0.00041 -0.00650 -0.00686
O23 0.04537 0.02612 0.01889
O24 -0.00282 -0.00054 0.00054
O25 0.00100 0.01136 0.00707
O26 -0.01190 -0.00690 -0.00012
O27 0.00107 -0.00290 -0.00334
O28 0.00399 0.00161 -0.00387
O29 -0.00527 0.00038 0.00083
O30 0.00039 -0.00294 -0.00002
O31 0.00247 -0.00385 0.00446
O32 0.00327 0.00020 0.00045
O33 -0.02676 -0.02122 0.03472
O34 0.00016 -0.00618 -0.00627
O35 0.00382 0.00020 0.00195
O36 0.07025 -0.45556 -0.42197
K1 -0.00187 -0.00080 -0.00163
V1 0.00058 -0.00076 0.00401
V2 -0.00204 0.00691 0.00699
V3 0.00486 0.00506 0.00381
V4 -0.00261 0.00042 0.00096
V5 -0.00383 -0.00019 -0.00875
V6 0.01048 -0.00163 -0.00298
V7 0.00800 -0.00311 0.02097
V8 -0.10046 0.28659 0.27106
V9 0.00703 -0.00700 -0.00292
V10 0.00088 -0.01351 -0.01805
V11 0.00958 0.01889 -0.00566
V12 0.00411 0.00637 -0.00080
Ag1 0.00009 0.00334 -0.00432
Ag2 -0.00234 0.00369 -0.00186
Au1 0.02163 0.12294 0.13892
Au2 0.00043 0.00086 0.00141
Au3 -0.00231 -0.00114 -0.00020
Au4 0.00012 0.00122 0.00077
Au5 -0.00394 -0.00136 -0.00289
Au6 0.00096 0.00115 0.00105
Au7 -0.00091 -0.00072 0.00015
Au8 -0.00037 -0.00340 -0.00005
Au9 0.00113 0.00038 -0.00123

O36 moved by -0.00007 -0.00541 -0.01399
O1 0.00030 0.00351 0.00110
O2 0.00225 0.00377 0.00414
O3 -0.00510 -0.00064 -0.00166
O4 -0.00228 -0.00164 0.00343
O5 -0.00120 -0.00066 -0.00201
O6 0.00082 -0.00001 0.00023
O7 0.00141 0.00006 -0.00171
O8 -0.00272 0.00201 0.00278
O9 -0.00066 0.00134 -0.00166
O10 -0.00027 -0.00696 -0.00961
O11 -0.00163 -0.00198 -0.00171
O12 -0.00296 -0.00456 -0.00397
O13 0.00125 0.00096 -0.00043
O14 -0.00304 -0.00112 -0.00113
O15 -0.00446 -0.00970 0.00589
O16 0.00162 0.00254 -0.00327
O17 0.00364 -0.00265 -0.00110
O18 -0.00406 0.00306 -0.00501
O19 0.02573 -0.02060 0.04004
O20 0.00075 0.00013 -0.00043
O21 -0.00237 -0.00330 0.00215
O22 -0.00043 0.00285 0.00017
O23 -0.02714 -0.01889 -0.01637
O24 -0.00248 -0.00140 -0.00137
O25 -0.00096 0.01586 0.01516
O26 -0.00206 0.00200 -0.00200
O27 -0.00067 0.00297 0.00366
O28 0.00236 -0.00270 -0.00179
O29 0.00112 -0.00127 -0.00121
O30 0.00515 -0.00282 0.00313
O31 -0.00386 0.00304 -0.00373
O32 0.01241 -0.00207 -0.00224
O33 0.02553 0.02076 -0.03074
O34 0.00118 0.00107 0.00030
O35 0.00185 -0.00068 0.00040
O36 -0.07477 0.44065 0.40629
K1 -0.00176 -0.00055 0.00126
V1 -0.00292 -0.00409 -0.00741
V2 -0.00069 -0.00117 -0.00942
V3 0.00058 0.00552 0.01265
V4 0.00237 0.00498 0.00079
V5 0.00047 -0.00270 0.00422
V6 0.00091 -0.00015 0.00287
V7 -0.01030 0.00600 -0.01338
V8 0.09011 -0.29364 -0.27363
V9 -0.00166 -0.01647 -0.01273
V10 -0.00131 0.00120 0.00124
V11 -0.01254 -0.01510 0.01035
V12 0.00951 0.00228 0.00669
Ag1 0.00172 0.00019 0.00149
Ag2 -0.00242 0.00333 -0.00077
Au1 -0.01950 -0.11231 -0.12707
Au2 -0.00176 -0.00068 -0.00049
Au3 -0.00036 0.00109 -0.00037
Au4 -0.00032 -0.00256 -0.00028
Au5 0.00619 0.00246 0.00406
Au6 0.00019 0.00036 -0.00025
Au7 -0.00107 0.00014 0.00094
Au8 -0.00115 -0.00248 0.00225
Au9 0.00148 0.00142 0.00133

K1 moved by 0.01500 0.00000 0.00001
O1 0.00094 0.00098 0.00030
O2 -0.00054 0.00056 0.00118
O3 0.01144 0.00353 0.00675
O4 -0.00134 0.00015 -0.00033
O5 -0.00088 -0.00026 0.00019
O6 -0.00306 0.00359 -0.00410
O7 -0.00022 0.00271 -0.00217
O8 0.00081 -0.00003 0.00028
O9 0.00125 0.00090 0.00054
O10 -0.00002 -0.00525 -0.00683
O11 0.00354 -0.00007 0.00000
O12 -0.00225 -0.00219 -0.00193
O13 0.00176 0.00171 0.00200
O14 -0.00068 0.00018 0.00017
O15 -0.00212 0.00560 0.00761
O16 -0.00288 -0.00291 0.00261
O17 -0.00050 -0.00033 -0.00072
O18 0.00125 -0.00541 0.00092
O19 -0.00091 0.00104 -0.00133
O20 0.00305 -0.00005 0.00037
O21 -0.00182 -0.00134 0.00102
O22 -0.00054 -0.00207 -0.00349
O23 0.00971 0.00381 0.00139
O24 0.01048 -0.00730 -0.00192
O25 0.00015 0.01312 0.01046
O26 -0.00328 -0.00205 -0.00100
O27 0.00019 -0.00001 0.00010
O28 0.00725 -0.00013 -0.00225
O29 -0.00045 -0.00052 -0.00083
O30 0.00234 -0.00238 0.00060
O31 0.00141 -0.00129 0.00452
O32 0.00696 -0.00097 -0.00089
O33 -0.00140 -0.00126 0.00311
O34 0.00088 -0.00216 -0.00255
O35 0.00181 -0.00031 0.00124
O36 0.00338 -0.01243 -0.01050
K1 -0.05588 0.00599 -0.01059
V1 0.00035 -0.00392 -0.00080
V2 -0.00085 0.00230 -0.00069
V3 -0.00023 -0.00056 0.01086
V4 0.00143 -0.00571 -0.00668
V5 -0.00346 0.00261 -0.00493
V6 0.00757 0.00812 0.00845
V7 0.00039 0.00256 0.00306
V8 -0.00946 0.00822 0.00614
V9 -0.00138 -0.01294 -0.00182
V10 0.00652 0.00160 -0.00356
V11 -0.00504 0.00391 -0.00131
V12 0.01344 -0.00106 -0.00454
Ag1 0.00233 0.00411 -0.00373
Ag2 -0.00093 0.00259 -0.00034
Au1 -0.00013 -0.00065 0.00118
Au2 -0.00082 -0.00022 0.00008
Au3 -0.00125 -0.00026 -0.00031
Au4 -0.00009 -0.00066 0.00019
Au5 0.00093 0.00082 0.00071
Au6 0.00048 0.00073 0.00045
Au7 -0.00102 -0.00258 0.00259
Au8 -0.00001 -0.00302 0.00111
Au9 0.00143 0.00085 -0.00002

K1 moved by -0.01500 0.00000 -0.00001
O1 0.00131 0.00006 -0.00055
O2 0.00058 0.00091 0.00112
O3 -0.02118 -0.00275 -0.00600
O4 -0.00187 -0.00057 0.00035
O5 -0.00696 0.00038 0.00074
O6 0.00117 0.00003 0.00139
O7 0.00410 -0.00398 0.00195
O8 0.00130 -0.00040 -0.00011
O9 -0.00528 -0.00116 0.00124
O10 0.00000 -0.00535 -0.00684
O11 -0.00247 -0.00190 -0.00163
O12 -0.00230 -0.00524 -0.00479
O13 0.00229 0.00236 0.00253
O14 -0.00195 -0.00095 0.00028
O15 -0.00201 0.00861 0.01066
O16 0.00182 0.00339 -0.00247
O17 0.00109 -0.00071 -0.00073
O18 -0.00215 0.00495 -0.00100
O19 -0.00165 0.00189 -0.00233
O20 -0.00336 0.00195 0.00252
O21 0.00218 0.00248 -0.00359
O22 0.00054 -0.00175 -0.00331
O23 0.00992 0.00409 0.00161
O24 -0.01513 0.00472 0.00077
O25 -0.00011 0.01402 0.01170
O26 -0.01081 -0.00292 -0.00116
O27 0.00021 0.00003 0.00016
O28 -0.00124 -0.00124 -0.00356
O29 -0.00380 -0.00035 0.00049
O30 0.00316 -0.00342 0.00254
O31 -0.00281 0.00044 -0.00365
O32 0.00880 -0.00090 -0.00092
O33 -0.00055 0.00014 0.00173
O34 0.00048 -0.00304 -0.00358
O35 0.00383 -0.00019 0.00108
O36 0.00325 -0.01232 -0.01043
K1 0.05132 -0.00735 0.01006
V1 -0.00242 -0.00098 -0.00228
V2 -0.00182 0.00359 -0.00165
V3 0.00579 0.01106 0.00554
V4 -0.00173 0.01100 0.00840
V5 0.00017 -0.00556 0.00039
V6 0.00394 -0.00988 -0.00848
V7 -0.00240 0.00025 0.00496
V8 -0.00987 0.00688 0.00705
V9 0.00701 -0.01029 -0.01386
V10 -0.00695 -0.01398 -0.01337
V11 0.00233 0.00036 0.00598
V12 0.00014 0.00989 0.01052
Ag1 -0.00056 -0.00054 0.00081
Ag2 -0.00383 0.00445 -0.00232
Au1 -0.00007 -0.00112 0.00099
Au2 -0.00047 0.00039 0.00084
Au3 -0.00144 0.00020 -0.00027
Au4 -0.00014 -0.00070 0.00021
Au5 0.00125 0.00015 0.00022
Au6 0.00065 0.00075 0.00038
Au7 -0.00098 0.00199 -0.00151
Au8 -0.00150 -0.00284 0.00110
Au9 0.00117 0.00096 0.00010

K1 moved by 0.00698 0.01328 -0.00001
O1 0.00112 0.00093 0.00010
O2 -0.00048 0.00054 0.00094
O3 0.00925 0.00317 0.00580
O4 -0.00105 0.00039 -0.00071
O5 0.00001 -0.00436 0.00044
O6 -0.00303 0.00366 -0.00423
O7 0.00459 -0.00405 0.00275
O8 0.00121 -0.00046 -0.00017
O9 0.00058 0.00421 -0.00159
O10 -0.00009 -0.00767 -0.00856
O11 0.00135 -0.00227 -0.00201
O12 -0.00197 -0.00413 -0.00376
O13 0.00168 0.00038 0.00130
O14 -0.00175 -0.00150 0.00048
O15 -0.00245 0.00558 0.00757
O16 -0.00400 -0.00423 0.00365
O17 0.00002 -0.00051 -0.00091
O18 -0.00160 -0.00535 -0.00051
O19 -0.00142 0.00157 -0.00206
O20 0.00099 -0.00078 -0.00119
O21 0.00078 0.00130 -0.00215
O22 -0.00028 -0.00167 -0.00316
O23 0.00947 0.00356 0.00110
O24 -0.00553 0.00007 -0.00032
O25 0.00010 0.01369 0.01075
O26 -0.00439 -0.00023 -0.00064
O27 0.00030 0.00005 0.00026
O28 0.00635 0.00275 -0.00365
O29 -0.00227 0.00023 -0.00011
O30 0.00259 -0.00251 0.00124
O31 -0.00099 0.00243 -0.00037
O32 0.00671 -0.00065 -0.00042
O33 -0.00128 -0.00080 0.00281
O34 0.00075 -0.00211 -0.00282
O35 0.00310 0.00016 0.00143
O36 0.00334 -0.01246 -0.01058
K1 -0.02106 -0.02781 -0.01486
V1 0.00005 -0.00405 -0.00017
V2 -0.00180 0.00254 -0.00066
V3 -0.00721 0.01682 0.00883
V4 -0.00385 0.00668 0.00329
V5 -0.00039 0.00760 -0.00550
V6 0.01097 0.00777 0.00875
V7 -0.00098 0.00047 0.00423
V8 -0.00897 0.00792 0.00677
V9 -0.00087 -0.01541 -0.00440
V10 0.01015 -0.00152 -0.00087
V11 -0.00107 0.00093 0.00144
V12 0.00403 0.00100 0.00667
Ag1 0.00413 0.00371 -0.00488
Ag2 -0.00245 0.00309 -0.00156
Au1 -0.00009 -0.00064 0.00125
Au2 -0.00033 0.00063 0.00101
Au3 -0.00156 0.00025 -0.00045
Au4 -0.00006 -0.00051 0.00030
Au5 0.00073 0.00131 0.00118
Au6 0.00051 0.00075 0.00057
Au7 -0.00231 0.00175 -0.00250
Au8 -0.00045 -0.00334 0.00074
Au9 0.00118 0.00115 0.00016

K1 moved by -0.00698 -0.01328 0.00001
O1 0.00114 0.00011 -0.00035
O2 0.00052 0.00094 0.00137
O3 -0.01918 -0.00267 -0.00522
O4 -0.00217 -0.00081 0.00073
O5 -0.00776 0.00461 0.00047
O6 0.00113 -0.00004 0.00152
O7 -0.00067 0.00273 -0.00294
O8 0.00090 0.00004 0.00035
O9 -0.00442 -0.00459 0.00327
O10 0.00007 -0.00296 -0.00512
O11 -0.00033 0.00031 0.00040
O12 -0.00257 -0.00329 -0.00294
O13 0.00236 0.00372 0.00324
O14 -0.00088 0.00074 -0.00005
O15 -0.00167 0.00863 0.01071
O16 0.00296 0.00473 -0.00354
O17 0.00058 -0.00054 -0.00053
O18 0.00069 0.00477 0.00047
O19 -0.00114 0.00135 -0.00160
O20 -0.00130 0.00267 0.00404
O21 -0.00040 -0.00014 -0.00044
O22 0.00028 -0.00216 -0.00365
O23 0.01015 0.00433 0.00189
O24 0.00021 -0.00199 -0.00051
O25 -0.00006 0.01346 0.01142
O26 -0.00970 -0.00474 -0.00152
O27 0.00011 -0.00003 0.00000
O28 -0.00024 -0.00410 -0.00197
O29 -0.00199 -0.00109 -0.00023
O30 0.00291 -0.00330 0.00190
O31 -0.00035 -0.00331 0.00121
O32 0.00909 -0.00123 -0.00139
O33 -0.00068 -0.00033 0.00203
O34 0.00061 -0.00308 -0.00331
O35 0.00256 -0.00065 0.00089
O36 0.00329 -0.01229 -0.01035
K1 0.01701 0.02610 0.01417
V1 -0.00212 -0.00085 -0.00292
V2 -0.00086 0.00334 -0.00168
V3 0.01254 -0.00611 0.00757
V4 0.00356 -0.00125 -0.00148
V5 -0.00292 -0.01066 0.00097
V6 0.00062 -0.00957 -0.00872
V7 -0.00104 0.00233 0.00381
V8 -0.01035 0.00718 0.00642
V9 0.00648 -0.00781 -0.01126
V10 -0.01076 -0.01078 -0.01614
V11 -0.00166 0.00336 0.00322
V12 0.00962 0.00766 -0.00083
Ag1 -0.00229 -0.00014 0.00191
Ag2 -0.00230 0.00394 -0.00108
Au1 -0.00011 -0.00113 0.00092
Au2 -0.00096 -0.00047 -0.00010
Au3 -0.00113 -0.00030 -0.00013
Au4 -0.00017 -0.00084 0.00011
Au5 0.00145 -0.00033 -0.00024
Au6 0.00062 0.00073 0.00026
Au7 0.00037 -0.00236 0.00365
Au8 -0.00109 -0.00252 0.00148
Au9 0.00142 0.00067 -0.00008

K1 moved by 0.00007 0.00541 0.01399
O1 0.00103 0.00053 -0.00042
O2 -0.00047 0.00039 0.00042
O3 0.00732 0.00263 0.00497
O4 -0.00038 0.00124 -0.00197
O5 -0.00408 -0.00082 0.00286
O6 -0.00334 0.00383 -0.00468
O7 0.00483 -0.00465 0.00326
O8 0.00142 -0.00050 -0.00072
O9 -0.00314 -0.00106 0.00465
O10 0.00002 -0.00555 -0.00603
O11 0.00026 -0.00353 -0.00224
O12 -0.00191 -0.00458 -0.00413
O13 0.00195 0.00222 0.00329
O14 -0.00045 -0.00049 0.00141
O15 -0.00244 0.00603 0.00839
O16 -0.00348 -0.00374 0.00365
O17 0.00054 -0.00081 -0.00143
O18 0.00077 -0.00493 0.00374
O19 -0.00237 0.00272 -0.00384
O20 0.00011 -0.00201 -0.00146
O21 0.00206 0.00210 -0.00338
O22 0.00031 -0.00210 -0.00379
O23 0.00932 0.00349 0.00057
O24 -0.01123 0.00298 0.00117
O25 0.00026 0.01119 0.00790
O26 -0.00964 -0.00178 -0.00458
O27 0.00012 -0.00073 -0.00122
O28 0.00317 -0.00210 0.00327
O29 -0.00135 0.00056 -0.00171
O30 0.00023 0.00013 -0.00173
O31 0.00023 -0.00065 -0.00115
O32 0.00646 -0.00038 0.00021
O33 0.00084 0.00167 -0.00003
O34 0.00055 -0.00375 -0.00505
O35 0.00388 0.00039 0.00189
O36 0.00362 -0.01304 -0.01171
K1 -0.00936 -0.02315 -0.03851
V1 0.00015 -0.00406 0.00152
V2 -0.00122 0.00179 0.00309
V3 0.00110 0.01166 0.00236
V4 -0.00518 0.01115 0.00574
V5 -0.00236 0.00303 -0.00797
V6 0.01197 0.00812 0.00733
V7 -0.00205 0.00031 0.00663
V8 -0.00965 0.00681 0.01046
V9 0.01108 -0.01159 0.00758
V10 0.00888 0.00214 -0.00929
V11 -0.00292 0.00002 0.01095
V12 -0.00301 0.01039 0.00487
Ag1 -0.00070 -0.00041 -0.00178
Ag2 -0.00201 0.00289 -0.00225
Au1 0.00000 -0.00076 0.00155
Au2 -0.00028 0.00096 0.00152
Au3 -0.00128 -0.00002 0.00034
Au4 -0.00011 -0.00031 0.00083
Au5 0.00072 0.00161 0.00165
Au6 0.00060 0.00129 0.00149
Au7 -0.00012 -0.00392 0.00144
Au8 -0.00063 -0.00362 0.00022
Au9 0.00138 0.00078 -0.00015

K1 moved by -0.00007 -0.00541 -0.01399
O1 0.00122 0.00052 0.00017
O2 0.00051 0.00109 0.00188
O3 -0.01735 -0.00208 -0.00467
O4 -0.00284 -0.00167 0.00200
O5 -0.00375 0.00092 -0.00192
O6 0.00145 -0.00021 0.00198
O7 -0.00095 0.00338 -0.00348
O8 0.00069 0.00008 0.00089
O9 -0.00077 0.00064 -0.00289
O10 -0.00004 -0.00505 -0.00764
O11 0.00076 0.00162 0.00063
O12 -0.00263 -0.00283 -0.00257
O13 0.00211 0.00187 0.00125
O14 -0.00217 -0.00028 -0.00097
O15 -0.00168 0.00818 0.00987
O16 0.00243 0.00422 -0.00352
O17 0.00005 -0.00024 -0.00001
O18 -0.00163 0.00449 -0.00384
O19 -0.00019 0.00021 0.00017
O20 -0.00046 0.00385 0.00429
O21 -0.00169 -0.00095 0.00080
O22 -0.00031 -0.00174 -0.00303
O23 0.01031 0.00440 0.00243
O24 0.00626 -0.00516 -0.00205
O25 -0.00022 0.01597 0.01429
O26 -0.00442 -0.00320 0.00231
O27 0.00029 0.00075 0.00148
O28 0.00281 0.00079 -0.00924
O29 -0.00291 -0.00140 0.00133
O30 0.00530 -0.00596 0.00490
O31 -0.00165 -0.00022 0.00217
O32 0.00933 -0.00150 -0.00204
O33 -0.00279 -0.00278 0.00485
O34 0.00081 -0.00144 -0.00108
O35 0.00180 -0.00087 0.00045
O36 0.00301 -0.01172 -0.00923
K1 0.00554 0.02182 0.03851
V1 -0.00221 -0.00084 -0.00461
V2 -0.00145 0.00410 -0.00545
V3 0.00441 -0.00116 0.01401
V4 0.00499 -0.00586 -0.00395
V5 -0.00094 -0.00599 0.00342
V6 -0.00031 -0.00989 -0.00739
V7 0.00004 0.00250 0.00141
V8 -0.00968 0.00829 0.00274
V9 -0.00569 -0.01161 -0.02361
V10 -0.00941 -0.01449 -0.00750
V11 0.00013 0.00423 -0.00619
V12 0.01647 -0.00160 0.00098
Ag1 0.00248 0.00396 -0.00109
Ag2 -0.00274 0.00414 -0.00038
Au1 -0.00019 -0.00101 0.00062
Au2 -0.00102 -0.00080 -0.00062
Au3 -0.00141 -0.00004 -0.00092
Au4 -0.00013 -0.00104 -0.00043
Au5 0.00146 -0.00062 -0.00070
Au6 0.00053 0.00018 -0.00066
Au7 -0.00184 0.00327 -0.00037
Au8 -0.00090 -0.00224 0.00199
Au9 0.00121 0.00104 0.00023

V1 moved by 0.01500 0.00000 0.00001
O1 0.06254 -0.05508 -0.04442
O2 0.37656 0.10661 0.05620
O3 -0.00440 -0.00618 -0.00964
O4 0.07150 0.00330 -0.07144
O5 -0.00525 0.00103 -0.00040
O6 0.09975 -0.08815 0.03687
O7 0.00221 -0.00032 -0.00008
O8 -0.00889 0.00289 0.00491
O9 -0.00404 -0.00181 0.00309
O10 -0.00115 -0.00429 -0.00716
O11 0.00177 0.00002 -0.00022
O12 -0.00539 -0.00504 0.00372
O13 0.00240 -0.00009 -0.00029
O14 0.00124 -0.00014 0.00042
O15 -0.00287 0.00548 0.00574
O16 0.00928 0.01477 -0.01368
O17 0.00500 -0.01012 -0.00896
O18 -0.00330 0.00321 -0.00341
O19 -0.00103 0.00100 -0.00070
O20 -0.01330 0.00625 0.00417
O21 0.00400 0.00519 -0.00537
O22 -0.00015 -0.00580 -0.00655
O23 0.01335 0.00806 0.00244
O24 -0.00224 -0.00174 -0.00158
O25 -0.00044 0.01090 0.00888
O26 -0.00521 -0.00213 -0.00068
O27 -0.00149 -0.01397 -0.00571
O28 0.00149 -0.00248 -0.00190
O29 -0.01706 -0.00275 -0.00193
O30 0.01046 -0.01429 0.01382
O31 -0.00721 0.00138 0.00095
O32 0.00774 -0.00061 -0.00115
O33 -0.00829 -0.00230 0.00601
O34 -0.00542 -0.00018 -0.00051
O35 0.00585 -0.00174 0.00501
O36 -0.00041 -0.00416 -0.01173
K1 -0.00042 -0.00016 0.00088
V1 -0.67946 -0.00536 -0.01572
V2 0.02983 0.05373 -0.03582
V3 0.00444 0.00556 0.00861
V4 -0.00351 0.00092 0.00404
V5 -0.00771 -0.00694 0.00848
V6 0.03295 -0.02811 0.05581
V7 -0.01378 0.00538 0.01001
V8 -0.00492 -0.00515 0.00294
V9 -0.00126 -0.00233 -0.01010
V10 0.00283 -0.00474 -0.00377
V11 0.02684 -0.00207 -0.00387
V12 0.01488 0.00627 -0.01174
Ag1 0.00094 0.00134 0.00052
Ag2 -0.00198 0.00450 -0.00168
Au1 0.00152 -0.00139 0.00571
Au2 0.00027 -0.00127 -0.00115
Au3 0.00014 0.00539 -0.00040
Au4 0.01487 0.03553 0.03416
Au5 0.00223 -0.00320 -0.00141
Au6 0.00289 0.00083 0.00042
Au7 -0.00195 0.00235 0.00227
Au8 -0.00185 -0.00327 0.00038
Au9 0.00459 -0.00449 -0.00326

V1 moved by -0.01500 0.00000 -0.00001
O1 -0.06080 0.05627 0.04419
O2 -0.34904 -0.09299 -0.04658
O3 -0.00618 0.00634 0.00954
O4 -0.07631 -0.00516 0.07670
O5 -0.00252 -0.00097 0.00130
O6 -0.10366 0.09793 -0.04296
O7 0.00164 -0.00091 -0.00019
O8 0.01080 -0.00324 -0.00470
O9 0.00014 0.00127 -0.00132
O10 0.00102 -0.00647 -0.00664
O11 -0.00071 -0.00197 -0.00141
O12 0.00080 -0.00242 -0.01029
O13 0.00165 0.00416 0.00480
O14 -0.00381 -0.00059 0.00006
O15 -0.00126 0.00868 0.01247
O16 -0.01021 -0.01412 0.01367
O17 -0.00448 0.00913 0.00760
O18 0.00244 -0.00362 0.00333
O19 -0.00154 0.00193 -0.00300
O20 0.01279 -0.00432 -0.00120
O21 -0.00358 -0.00400 0.00272
O22 0.00014 0.00193 -0.00030
O23 0.00644 -0.00014 0.00064
O24 -0.00305 -0.00020 0.00075
O25 0.00049 0.01621 0.01325
O26 -0.00882 -0.00282 -0.00142
O27 0.00185 0.01373 0.00578
O28 0.00475 0.00123 -0.00366
O29 0.01305 0.00204 0.00174
O30 -0.00483 0.00833 -0.01051
O31 0.00591 -0.00236 0.00004
O32 0.00808 -0.00127 -0.00070
O33 0.00635 0.00130 -0.00124
O34 0.00667 -0.00499 -0.00558
O35 -0.00006 0.00130 -0.00260
O36 0.00693 -0.02038 -0.00926
K1 -0.00319 -0.00116 -0.00126
V1 0.65297 -0.01783 0.00256
V2 -0.03216 -0.04744 0.03347
V3 0.00108 0.00509 0.00791
V4 0.00320 0.00437 -0.00221
V5 0.00429 0.00392 -0.01293
V6 -0.02124 0.02632 -0.05570
V7 0.01163 -0.00247 -0.00182
V8 -0.01450 0.01990 0.01020
V9 0.00674 -0.02080 -0.00562
V10 -0.00328 -0.00751 -0.01296
V11 -0.02954 0.00620 0.00837
V12 -0.00131 0.00253 0.01722
Ag1 0.00084 0.00219 -0.00339
Ag2 -0.00277 0.00253 -0.00095
Au1 -0.00172 -0.00032 -0.00350
Au2 -0.00156 0.00142 0.00205
Au3 -0.00283 -0.00540 -0.00011
Au4 -0.01464 -0.03646 -0.03343
Au5 -0.00006 0.00419 0.00231
Au6 -0.00177 0.00069 0.00044
Au7 0.00006 -0.00299 -0.00124
Au8 0.00029 -0.00261 0.00188
Au9 -0.00160 0.00677 0.00371

V1 moved by 0.00698 0.01328 -0.00001
O1 -0.01916 0.24969 0.16643
O2 0.28730 0.13101 0.05616
O3 -0.00427 0.00718 0.00670
O4 0.04924 0.03469 -0.06906
O5 -0.00021 -0.00178 -0.00011
O6 -0.02676 0.11588 -0.03025
O7 0.00081 0.00094 -0.00113
O8 -0.01068 0.00229 0.00566
O9 -0.00428 -0.00319 0.00497
O10 -0.00117 -0.01148 -0.01089
O11 0.00143 0.00000 0.00020
O12 -0.00445 -0.00434 0.00303
O13 0.00156 0.00260 0.00348
O14 -0.00424 -0.00267 -0.00096
O15 -0.00263 0.00613 0.00662
O16 -0.00770 -0.01111 0.00926
O17 0.00323 -0.00820 -0.00548
O18 0.00020 -0.00151 0.00055
O19 0.00161 -0.00268 0.00138
O20 0.01086 -0.00323 -0.00035
O21 0.00313 0.00407 -0.00487
O22 -0.00062 -0.00537 -0.00600
O23 0.01626 0.00076 0.00398
O24 -0.00272 -0.00059 -0.00042
O25 -0.00042 0.00949 0.00804
O26 -0.00551 -0.00247 -0.00015
O27 -0.00288 -0.01364 -0.00431
O28 0.00168 -0.00288 -0.00137
O29 -0.01710 0.00214 -0.00218
O30 0.01116 -0.01604 0.01602
O31 -0.00458 0.00385 -0.00044
O32 0.00910 -0.00073 -0.00179
O33 -0.00198 -0.00019 0.00373
O34 -0.00350 0.00357 0.00051
O35 0.00194 0.00313 0.00511
O36 0.00293 -0.00727 -0.00999
K1 -0.00245 -0.00134 -0.00085
V1 -0.31497 -0.63803 -0.10310
V2 0.03862 0.06041 -0.04469
V3 0.00254 0.01224 0.01145
V4 -0.00236 -0.00003 0.00272
V5 0.00428 0.00395 -0.00863
V6 -0.01861 0.01491 -0.03766
V7 -0.01156 0.00692 0.00863
V8 -0.01775 0.00797 -0.00081
V9 -0.00174 0.00016 -0.01122
V10 -0.00031 -0.00350 -0.00747
V11 0.01515 -0.01182 -0.00292
V12 0.01325 0.00197 -0.01087
Ag1 0.00073 0.00130 -0.00105
Ag2 -0.00154 0.00374 -0.00222
Au1 0.00059 -0.00311 0.00349
Au2 0.00024 -0.00186 -0.00107
Au3 0.00130 0.00839 0.00030
Au4 0.01488 0.03050 0.02583
Au5 0.00070 0.00454 0.00175
Au6 0.00216 0.00172 0.00156
Au7 0.00074 0.00266 0.00260
Au8 -0.00127 -0.00525 0.00210
Au9 -0.00023 0.02554 0.02007

V1 moved by -0.00698 -0.01328 0.00001
O1 0.02652 -0.25922 -0.17761
O2 -0.26866 -0.12513 -0.04931
O3 -0.00632 -0.00711 -0.00682
O4 -0.05504 -0.03674 0.07461
O5 -0.00759 0.00186 0.00100
O6 0.02213 -0.10955 0.02481
O7 0.00306 -0.00218 0.00088
O8 0.01258 -0.00265 -0.00542
O9 0.00039 0.00267 -0.00323
O10 0.00112 0.00078 -0.00290
O11 -0.00036 -0.00195 -0.00182
O12 -0.00015 -0.00306 -0.00961
O13 0.00251 0.00145 0.00103
O14 0.00169 0.00193 0.00144
O15 -0.00150 0.00806 0.01160
O16 0.00685 0.01189 -0.00936
O17 -0.00257 0.00713 0.00399
O18 -0.00108 0.00112 -0.00065
O19 -0.00415 0.00558 -0.00502
O20 -0.01151 0.00526 0.00331
O21 -0.00269 -0.00285 0.00221
O22 0.00061 0.00148 -0.00085
O23 0.00330 0.00720 -0.00098
O24 -0.00257 -0.00136 -0.00040
O25 0.00046 0.01762 0.01409
O26 -0.00853 -0.00249 -0.00195
O27 0.00333 0.01338 0.00416
O28 0.00455 0.00162 -0.00418
O29 0.01318 -0.00301 0.00194
O30 -0.00553 0.01006 -0.01271
O31 0.00327 -0.00479 0.00132
O32 0.00669 -0.00115 -0.00005
O33 0.00004 -0.00090 0.00108
O34 0.00478 -0.00877 -0.00664
O35 0.00380 -0.00358 -0.00273
O36 0.00370 -0.01747 -0.01095
K1 -0.00114 0.00003 0.00048
V1 0.29376 0.63776 0.10277
V2 -0.04105 -0.05377 0.04268
V3 0.00298 -0.00168 0.00501
V4 0.00202 0.00531 -0.00089
V5 -0.00775 -0.00703 0.00424
V6 0.03051 -0.01696 0.03832
V7 0.00933 -0.00401 -0.00047
V8 -0.00156 0.00714 0.01401
V9 0.00724 -0.02327 -0.00450
V10 -0.00008 -0.00877 -0.00928
V11 -0.01796 0.01613 0.00759
V12 0.00041 0.00674 0.01649
Ag1 0.00105 0.00224 -0.00181
Ag2 -0.00322 0.00330 -0.00042
Au1 -0.00079 0.00134 -0.00131
Au2 -0.00152 0.00200 0.00194
Au3 -0.00399 -0.00845 -0.00085
Au4 -0.01493 -0.03173 -0.02518
Au5 0.00150 -0.00361 -0.00089
Au6 -0.00105 -0.00024 -0.00071
Au7 -0.00268 -0.00328 -0.00158
Au8 -0.00029 -0.00063 0.00015
Au9 0.00294 -0.02370 -0.02004

V1 moved by 0.00007 0.00541 0.01399
O1 -0.06229 0.31096 0.27532
O2 0.12211 0.07121 0.06666
O3 -0.00639 0.00071 -0.00231
O4 -0.05831 0.00222 0.15442
O5 -0.00021 -0.00174 -0.00224
O6 0.02584 -0.01927 0.05417
O7 -0.00324 0.00527 -0.00733
O8 0.01397 -0.00467 -0.00582
O9 -0.00136 0.00014 -0.00122
O10 -0.00167 -0.01202 -0.01406
O11 -0.00191 -0.00216 -0.00348
O12 -0.00338 -0.00046 0.00299
O13 0.00244 0.00033 -0.00176
O14 -0.00244 -0.00076 -0.00107
O15 -0.00194 0.00439 0.00484
O16 0.00318 0.00638 -0.00636
O17 0.00282 -0.00095 -0.00387
O18 -0.00276 0.00269 -0.00417
O19 0.00266 -0.00175 0.00251
O20 -0.00529 0.00277 0.00214
O21 0.00232 0.00254 -0.00567
O22 -0.00014 -0.00328 -0.00700
O23 0.01651 0.00355 0.00787
O24 -0.00288 -0.00281 -0.00390
O25 -0.00091 0.01340 0.01086
O26 -0.00942 -0.00292 -0.00351
O27 0.00182 0.01285 0.01139
O28 0.00685 0.00375 -0.00899
O29 -0.01516 -0.00013 0.00295
O30 -0.00738 0.00926 -0.01396
O31 0.00209 -0.00203 0.00385
O32 0.01130 -0.00215 -0.00418
O33 -0.00257 -0.00368 0.00854
O34 -0.00080 0.00311 0.00527
O35 0.01407 0.00452 -0.00463
O36 -0.00041 -0.00567 -0.00667
K1 -0.00163 0.00006 0.00199
V1 -0.01140 -0.35204 -0.63719
V2 -0.03974 -0.05271 0.03135
V3 0.00448 0.00870 0.02076
V4 0.00359 0.00006 0.00992
V5 -0.00271 -0.00356 0.00699
V6 0.02252 -0.01878 0.02372
V7 -0.00841 0.00393 0.00760
V8 -0.01630 0.00309 -0.01033
V9 0.00794 -0.02144 0.00154
V10 -0.00426 -0.00706 0.00112
V11 0.00567 -0.00461 -0.01463
V12 -0.00637 -0.00348 -0.00103
Ag1 0.00066 0.00222 0.00115
Ag2 -0.00260 0.00337 0.00280
Au1 0.00163 -0.00081 0.00488
Au2 -0.00096 0.00188 0.00298
Au3 0.00013 0.00131 -0.00356
Au4 0.00926 0.00989 0.01394
Au5 0.00076 0.00149 -0.00156
Au6 0.00151 0.00201 -0.00045
Au7 0.00154 0.00187 0.00151
Au8 -0.00133 -0.00160 0.00716
Au9 -0.00110 0.03262 0.02779

V1 moved by -0.00007 -0.00541 -0.01399
O1 0.07067 -0.33699 -0.29228
O2 -0.11850 -0.07004 -0.06495
O3 -0.00415 -0.00077 0.00215
O4 0.04958 -0.00704 -0.14610
O5 -0.00761 0.00182 0.00315
O6 -0.02883 0.02334 -0.05769
O7 0.00712 -0.00653 0.00709
O8 -0.01201 0.00433 0.00607
O9 -0.00256 -0.00069 0.00297
O10 0.00168 0.00136 0.00026
O11 0.00297 0.00020 0.00185
O12 -0.00116 -0.00700 -0.00975
O13 0.00163 0.00371 0.00625
O14 -0.00011 0.00002 0.00153
O15 -0.00219 0.00983 0.01342
O16 -0.00400 -0.00559 0.00621
O17 -0.00223 -0.00008 0.00248
O18 0.00187 -0.00307 0.00407
O19 -0.00521 0.00466 -0.00614
O20 0.00466 -0.00077 0.00077
O21 -0.00194 -0.00139 0.00307
O22 0.00014 -0.00056 0.00019
O23 0.00309 0.00438 -0.00490
O24 -0.00241 0.00087 0.00309
O25 0.00095 0.01371 0.01128
O26 -0.00464 -0.00206 0.00141
O27 -0.00137 -0.01299 -0.01137
O28 -0.00062 -0.00501 0.00346
O29 0.01114 -0.00077 -0.00330
O30 0.01298 -0.01514 0.01724
O31 -0.00345 0.00114 -0.00308
O32 0.00444 0.00029 0.00239
O33 0.00064 0.00255 -0.00373
O34 0.00220 -0.00833 -0.01140
O35 -0.00869 -0.00522 0.00715
O36 0.00701 -0.01909 -0.01423
K1 -0.00197 -0.00137 -0.00236
V1 0.00632 0.37978 0.64335
V2 0.03691 0.05848 -0.03346
V3 0.00106 0.00183 -0.00437
V4 -0.00391 0.00526 -0.00812
V5 -0.00076 0.00046 -0.01134
V6 -0.01063 0.01695 -0.02257
V7 0.00636 -0.00107 0.00044
V8 -0.00303 0.01205 0.02352
V9 -0.00241 -0.00172 -0.01728
V10 0.00391 -0.00525 -0.01792
V11 -0.00851 0.00902 0.01945
V12 0.02028 0.01237 0.00702
Ag1 0.00111 0.00132 -0.00403
Ag2 -0.00216 0.00368 -0.00546
Au1 -0.00181 -0.00097 -0.00270
Au2 -0.00033 -0.00174 -0.00211
Au3 -0.00279 -0.00133 0.00299
Au4 -0.00961 -0.01164 -0.01399
Au5 0.00144 -0.00054 0.00245
Au6 -0.00042 -0.00054 0.00125
Au7 -0.00351 -0.00248 -0.00045
Au8 -0.00022 -0.00432 -0.00501
Au9 0.00355 -0.03133 -0.02792

V2 moved by 0.01500 0.00000 0.00001
O1 -0.00059 0.00593 0.00924
O2 -0.01067 -0.00564 -0.00233
O3 -0.00506 0.00145 0.00156
O4 0.08457 0.08552 -0.02291
O5 -0.00313 -0.00104 -0.00024
O6 0.00743 -0.00800 0.01207
O7 0.00695 -0.00690 0.00444
O8 0.36497 -0.05859 -0.05091
O9 -0.00198 -0.00074 0.00118
O10 0.00063 -0.00412 -0.00493
O11 0.00657 0.01096 0.00915
O12 -0.00318 -0.00385 -0.00288
O13 0.00052 0.00414 0.00663
O14 -0.00132 -0.00082 0.00080
O15 -0.00294 0.00997 0.01184
O16 -0.00303 -0.00314 0.00352
O17 0.00319 -0.00566 -0.00042
O18 -0.00195 0.00106 -0.00053
O19 -0.00957 0.00155 -0.00622
O20 0.00214 0.00105 0.00141
O21 0.00136 0.00185 -0.00360
O22 -0.00312 -0.00779 -0.00036
O23 0.00149 0.00421 0.00173
O24 -0.00206 0.00268 0.00318
O25 -0.00135 0.02634 0.01670
O26 -0.01551 -0.00423 -0.00630
O27 0.05205 0.02665 0.02500
O28 0.00998 0.01094 -0.01282
O29 -0.00033 0.00022 -0.00325
O30 0.08484 -0.01872 0.07916
O31 -0.00301 0.00190 -0.00205
O32 0.00929 -0.00096 -0.00070
O33 -0.00642 -0.00218 0.00171
O34 -0.00215 -0.00149 -0.00970
O35 0.00154 -0.00066 0.00207
O36 -0.00354 -0.01261 -0.01102
K1 -0.00133 -0.00145 0.00024
V1 0.02980 0.02621 -0.05368
V2 -0.64587 0.00251 0.01101
V3 -0.00042 0.00695 0.00380
V4 -0.01594 -0.00013 -0.00447
V5 0.00115 -0.00225 -0.00764
V6 0.00136 0.00287 -0.00956
V7 0.00480 0.01476 0.00344
V8 0.01437 0.00936 0.01093
V9 0.02783 -0.05973 0.02002
V10 -0.00318 -0.01528 -0.00740
V11 0.00478 0.00063 0.01541
V12 0.00871 0.00310 0.00203
Ag1 0.00362 0.00223 -0.00191
Ag2 -0.00665 0.00562 -0.00333
Au1 0.00305 -0.00029 0.00177
Au2 0.01417 -0.04031 -0.03421
Au3 0.00133 0.00211 0.00176
Au4 0.00074 0.00285 0.00238
Au5 0.00029 -0.00135 -0.00040
Au6 0.00175 -0.00444 0.00038
Au7 -0.00158 0.00016 0.00097
Au8 -0.00078 -0.00329 0.00012
Au9 0.00140 -0.00013 -0.00187

V2 moved by -0.01500 0.00000 -0.00001
O1 0.00290 -0.00506 -0.00968
O2 0.01089 0.00717 0.00471
O3 -0.00554 -0.00116 -0.00153
O4 -0.08619 -0.08035 0.02048
O5 -0.00468 0.00112 0.00116
O6 -0.00945 0.01177 -0.01495
O7 -0.00314 0.00572 -0.00476
O8 -0.39288 0.06698 0.05924
O9 -0.00182 0.00031 0.00046
O10 -0.00065 -0.00652 -0.00879
O11 -0.00547 -0.01295 -0.01079
O12 -0.00128 -0.00366 -0.00392
O13 0.00355 -0.00010 -0.00217
O14 -0.00133 0.00004 -0.00039
O15 -0.00118 0.00419 0.00637
O16 0.00202 0.00368 -0.00344
O17 -0.00275 0.00470 -0.00095
O18 0.00111 -0.00150 0.00045
O19 0.00708 0.00150 0.00252
O20 -0.00250 0.00088 0.00150
O21 -0.00102 -0.00073 0.00103
O22 0.00318 0.00410 -0.00651
O23 0.01816 0.00377 0.00136
O24 -0.00324 -0.00466 -0.00404
O25 0.00144 0.00057 0.00531
O26 0.00163 -0.00069 0.00424
O27 -0.05157 -0.02582 -0.02403
O28 -0.00383 -0.01235 0.00740
O29 -0.00407 -0.00102 0.00295
O30 -0.07815 0.01129 -0.07079
O31 0.00176 -0.00286 0.00294
O32 0.00648 -0.00092 -0.00113
O33 0.00447 0.00097 0.00329
O34 0.00357 -0.00372 0.00373
O35 0.00410 0.00017 0.00024
O36 0.01016 -0.01209 -0.00985
K1 -0.00230 0.00012 -0.00061
V1 -0.03221 -0.03108 0.05094
V2 0.67150 -0.01138 -0.02606
V3 0.00593 0.00355 0.01271
V4 0.01590 0.00557 0.00640
V5 -0.00445 -0.00070 0.00321
V6 0.01023 -0.00475 0.00959
V7 -0.00676 -0.01231 0.00465
V8 -0.03387 0.00555 0.00199
V9 -0.02264 0.03685 -0.03572
V10 0.00279 0.00313 -0.00939
V11 -0.00745 0.00368 -0.01112
V12 0.00485 0.00573 0.00394
Ag1 -0.00187 0.00131 -0.00096
Ag2 0.00196 0.00140 0.00065
Au1 -0.00324 -0.00144 0.00043
Au2 -0.01604 0.04102 0.03556
Au3 -0.00440 -0.00172 -0.00192
Au4 -0.00096 -0.00421 -0.00202
Au5 0.00183 0.00231 0.00131
Au6 -0.00060 0.00596 0.00052
Au7 -0.00038 -0.00076 0.00014
Au8 -0.00075 -0.00256 0.00212
Au9 0.00119 0.00197 0.00200

V2 moved by 0.00698 0.01328 -0.00001
O1 -0.00289 0.01344 0.01569
O2 -0.02062 -0.01250 -0.00513
O3 -0.00501 0.00217 0.00266
O4 0.10462 0.20810 -0.04335
O5 -0.00437 0.00046 0.00115
O6 0.01466 -0.01719 0.02215
O7 0.00356 -0.00236 0.00086
O8 0.09735 0.02965 -0.00241
O9 -0.00079 0.00084 0.00003
O10 0.00075 -0.00396 -0.00509
O11 0.00257 0.00111 0.00309
O12 -0.00290 -0.00745 -0.00459
O13 0.00174 0.00267 0.00308
O14 -0.00237 -0.00077 -0.00015
O15 -0.00204 0.00562 0.00821
O16 -0.00371 -0.00453 0.00431
O17 -0.00743 -0.00959 0.00275
O18 -0.00003 -0.00112 0.00086
O19 -0.00733 0.00346 -0.00569
O20 0.00449 -0.00055 0.00078
O21 -0.00265 -0.00441 0.00053
O22 -0.00091 -0.00264 -0.00130
O23 0.01314 0.00584 0.00065
O24 -0.00218 -0.00079 0.00027
O25 0.00154 0.01103 0.01080
O26 -0.00452 -0.00338 0.00072
O27 0.04866 0.26325 0.21083
O28 0.00116 -0.00400 0.00087
O29 -0.00170 0.00335 -0.00114
O30 0.01341 0.03152 -0.01073
O31 -0.00066 -0.00114 0.00129
O32 0.00785 -0.00106 -0.00003
O33 -0.00293 0.00122 0.00094
O34 0.00046 -0.00101 -0.00333
O35 -0.00133 -0.00122 0.00241
O36 -0.00117 -0.00716 -0.00897
K1 -0.00216 -0.00114 -0.00107
V1 0.05867 0.04476 -0.09266
V2 -0.30802 -0.60019 -0.08891
V3 0.00123 0.00335 0.00530
V4 -0.00316 0.00545 -0.00028
V5 0.00111 0.00055 -0.00604
V6 -0.00308 0.00664 -0.01659
V7 0.01410 0.01064 -0.00115
V8 -0.00067 -0.00224 0.00678
V9 -0.00836 0.00228 -0.02021
V10 0.00086 -0.00238 -0.01023
V11 0.00059 -0.00285 0.00336
V12 0.00955 0.00843 0.00394
Ag1 0.00128 0.00068 -0.00206
Ag2 -0.00203 0.00253 -0.00454
Au1 0.00132 0.00011 0.00290
Au2 -0.00045 -0.00614 -0.00981
Au3 0.00049 0.02489 0.02174
Au4 0.00147 0.00800 0.00348
Au5 -0.00006 0.00090 0.00103
Au6 -0.00073 0.00384 0.00165
Au7 -0.00096 -0.00103 0.00178
Au8 -0.00049 -0.00309 0.00008
Au9 0.00109 -0.00088 -0.00147

V2 moved by -0.00698 -0.01328 0.00001
O1 0.00510 -0.01254 -0.01590
O2 0.02070 0.01405 0.00754
O3 -0.00559 -0.00187 -0.00258
O4 -0.09741 -0.19170 0.03431
O5 -0.00346 -0.00036 -0.00021
O6 -0.01654 0.02075 -0.02470
O7 0.00034 0.00109 -0.00107
O8 -0.09568 -0.02794 0.00173
O9 -0.00303 -0.00130 0.00166
O10 -0.00076 -0.00663 -0.00857
O11 -0.00137 -0.00293 -0.00461
O12 -0.00169 -0.00013 -0.00215
O13 0.00231 0.00141 0.00146
O14 -0.00025 0.00000 0.00060
O15 -0.00210 0.00854 0.00998
O16 0.00265 0.00500 -0.00415
O17 0.00842 0.00884 -0.00442
O18 -0.00080 0.00066 -0.00089
O19 0.00485 -0.00060 0.00208
O20 -0.00480 0.00247 0.00211
O21 0.00315 0.00565 -0.00327
O22 0.00088 -0.00134 -0.00562
O23 0.00653 0.00209 0.00234
O24 -0.00309 -0.00116 -0.00107
O25 -0.00151 0.01590 0.01111
O26 -0.00931 -0.00160 -0.00270
O27 -0.04760 -0.27553 -0.22722
O28 0.00488 0.00253 -0.00620
O29 -0.00250 -0.00419 0.00080
O30 -0.00692 -0.03745 0.01340
O31 -0.00066 0.00022 -0.00045
O32 0.00791 -0.00081 -0.00178
O33 0.00092 -0.00241 0.00391
O34 0.00088 -0.00417 -0.00288
O35 0.00695 0.00072 -0.00006
O36 0.00770 -0.01755 -0.01198
K1 -0.00147 -0.00020 0.00065
V1 -0.05988 -0.04895 0.08802
V2 0.29276 0.59818 0.11625
V3 0.00424 0.00714 0.01106
V4 0.00267 -0.00015 0.00216
V5 -0.00441 -0.00349 0.00146
V6 0.01456 -0.00841 0.01638
V7 -0.01661 -0.00769 0.00947
V8 -0.01862 0.01739 0.00636
V9 0.01360 -0.02432 0.00426
V10 -0.00117 -0.00972 -0.00661
V11 -0.00329 0.00719 0.00139
V12 0.00407 0.00031 0.00191
Ag1 0.00048 0.00284 -0.00084
Ag2 -0.00266 0.00452 0.00180
Au1 -0.00146 -0.00188 -0.00069
Au2 -0.00072 0.00566 0.01014
Au3 -0.00299 -0.02475 -0.02260
Au4 -0.00167 -0.00945 -0.00322
Au5 0.00222 0.00007 -0.00010
Au6 0.00186 -0.00237 -0.00079
Au7 -0.00101 0.00042 -0.00069
Au8 -0.00104 -0.00276 0.00213
Au9 0.00149 0.00271 0.00160

V2 moved by 0.00007 0.00541 0.01399
O1 0.00260 0.00181 -0.00257
O2 0.00305 0.00190 0.00193
O3 -0.00551 -0.00085 -0.00246
O4 -0.01019 0.00220 0.04006
O5 -0.00170 -0.00145 -0.00211
O6 -0.00264 0.00481 -0.00599
O7 -0.00145 0.00180 -0.00608
O8 -0.11001 0.04897 0.06443
O9 0.00188 0.00352 -0.00732
O10 -0.00031 -0.00772 -0.01130
O11 -0.00155 -0.00163 -0.00403
O12 -0.00212 -0.00883 -0.00812
O13 0.00257 -0.00029 -0.00201
O14 -0.00475 -0.00179 -0.00308
O15 -0.00080 0.00593 0.00810
O16 0.00191 0.00356 -0.00422
O17 -0.00459 0.00045 0.00666
O18 -0.00383 0.00394 -0.00527
O19 0.00147 -0.00064 0.00482
O20 0.00055 0.00087 0.00048
O21 -0.00342 -0.00322 0.00218
O22 0.00145 0.00392 -0.00022
O23 0.02100 0.00475 0.00446
O24 -0.00280 -0.00244 -0.00383
O25 -0.00139 0.02552 0.02346
O26 -0.01817 -0.00574 -0.00752
O27 0.03259 0.30949 0.32169
O28 0.01319 0.01180 -0.01639
O29 -0.01203 0.00361 -0.00493
O30 0.06138 -0.01120 0.15793
O31 -0.00086 -0.00050 -0.00081
O32 0.01100 -0.00205 -0.00327
O33 -0.00427 -0.00235 0.00606
O34 0.00137 0.00077 0.00236
O35 -0.00103 -0.00134 -0.00084
O36 0.00207 -0.00695 -0.00280
K1 -0.00160 -0.00040 0.00353
V1 -0.01520 -0.01765 0.01571
V2 0.01548 -0.34198 -0.66531
V3 0.00191 0.00416 0.01910
V4 0.00746 0.00570 0.00476
V5 0.00187 -0.00230 0.00734
V6 0.00564 -0.00290 0.00670
V7 0.00425 -0.00331 -0.00782
V8 -0.01454 0.00109 -0.00972
V9 0.03338 -0.06542 0.01533
V10 -0.00704 -0.01457 0.00059
V11 0.01061 -0.00482 -0.00086
V12 0.00801 0.00863 0.01447
Ag1 0.00161 0.00320 0.00001
Ag2 -0.00592 0.00347 0.00745
Au1 -0.00081 0.00020 0.00012
Au2 -0.00852 0.00879 0.01289
Au3 -0.00095 0.03202 0.02899
Au4 0.00065 0.00103 -0.00267
Au5 -0.00009 0.00177 0.00104
Au6 -0.00009 0.00122 -0.00300
Au7 -0.00065 0.00125 0.00515
Au8 -0.00048 -0.00185 0.00303
Au9 0.00038 0.00206 0.00376

V2 moved by -0.00007 -0.00541 -0.01399
O1 -0.00038 -0.00115 0.00216
O2 -0.00275 -0.00028 0.00043
O3 -0.00510 0.00112 0.00249
O4 0.00772 -0.00303 -0.04108
O5 -0.00611 0.00152 0.00302
O6 0.00056 -0.00098 0.00301
O7 0.00534 -0.00308 0.00583
O8 0.10930 -0.05042 -0.06510
O9 -0.00570 -0.00398 0.00897
O10 0.00029 -0.00288 -0.00238
O11 0.00260 -0.00031 0.00245
O12 -0.00245 0.00131 0.00124
O13 0.00148 0.00438 0.00654
O14 0.00218 0.00105 0.00356
O15 -0.00332 0.00824 0.01013
O16 -0.00291 -0.00300 0.00428
O17 0.00526 -0.00149 -0.00814
O18 0.00301 -0.00439 0.00523
O19 -0.00407 0.00354 -0.00852
O20 -0.00092 0.00104 0.00241
O21 0.00376 0.00433 -0.00472
O22 -0.00146 -0.00779 -0.00656
O23 -0.00158 0.00315 -0.00147
O24 -0.00249 0.00049 0.00302
O25 0.00140 0.00151 -0.00152
O26 0.00423 0.00087 0.00552
O27 -0.03524 -0.33857 -0.34458
O28 -0.00703 -0.01313 0.01095
O29 0.00806 -0.00462 0.00473
O30 -0.05059 0.00045 -0.14707
O31 -0.00039 -0.00048 0.00168
O32 0.00477 0.00017 0.00146
O33 0.00235 0.00124 -0.00128
O34 -0.00003 -0.00601 -0.00856
O35 0.00669 0.00084 0.00315
O36 0.00456 -0.01783 -0.01813
K1 -0.00202 -0.00092 -0.00392
V1 0.01263 0.01277 -0.01759
V2 -0.01824 0.38481 0.67985
V3 0.00358 0.00637 -0.00264
V4 -0.00772 -0.00031 -0.00300
V5 -0.00526 -0.00071 -0.01185
V6 0.00597 0.00099 -0.00659
V7 -0.00627 0.00625 0.01585
V8 -0.00464 0.01414 0.02307
V9 -0.02777 0.04204 -0.03085
V10 0.00663 0.00239 -0.01741
V11 -0.01363 0.00928 0.00567
V12 0.00555 0.00009 -0.00861
Ag1 0.00016 0.00032 -0.00291
Ag2 0.00115 0.00357 -0.01011
Au1 0.00065 -0.00199 0.00202
Au2 0.00738 -0.00912 -0.01248
Au3 -0.00165 -0.03272 -0.02979
Au4 -0.00089 -0.00241 0.00302
Au5 0.00224 -0.00081 -0.00011
Au6 0.00120 0.00028 0.00384
Au7 -0.00131 -0.00190 -0.00410
Au8 -0.00104 -0.00400 -0.00081
Au9 0.00223 -0.00025 -0.00370

V3 moved by 0.01500 0.00000 0.00001
O1 -0.00054 0.00005 -0.00054
O2 -0.00152 0.00007 0.00166
O3 -0.00891 0.00217 -0.00618
O4 -0.00028 0.00100 -0.00162
O5 0.45420 -0.16822 -0.12202
O6 -0.00416 0.00435 -0.00510
O7 0.08216 -0.03252 0.08291
O8 0.00218 -0.00109 -0.00098
O9 0.08321 0.07116 -0.01537
O10 0.06601 0.04739 0.04945
O11 -0.00894 -0.00274 -0.00475
O12 -0.00166 0.00139 0.00481
O13 -0.00640 0.00010 0.00030
O14 -0.01927 0.00240 0.00250
O15 -0.00434 0.00148 0.01028
O16 -0.00932 -0.00343 0.00106
O17 0.00239 -0.00123 -0.00096
O18 -0.00623 -0.00120 -0.00092
O19 -0.00290 0.00295 -0.00393
O20 -0.00022 0.00254 -0.00534
O21 0.00837 0.01242 -0.01246
O22 0.00137 -0.00185 -0.00263
O23 0.00960 0.00354 0.00119
O24 -0.00294 0.00785 0.00501
O25 -0.00020 0.01636 0.01323
O26 -0.00202 0.00408 0.00468
O27 0.00054 0.00002 0.00044
O28 0.00309 -0.00256 -0.00288
O29 -0.00055 -0.00006 -0.00019
O30 0.00568 -0.00641 0.00348
O31 0.00702 -0.00946 0.00912
O32 0.01074 -0.00613 -0.00047
O33 -0.00263 -0.00257 0.00441
O34 0.00111 -0.00148 -0.00217
O35 -0.00604 -0.00425 -0.00031
O36 0.00266 -0.01115 -0.00863
K1 -0.00483 -0.01030 0.00176
V1 0.00067 -0.00365 0.00070
V2 -0.00450 0.00292 -0.00206
V3 -0.75099 0.09888 0.02441
V4 0.02144 -0.04282 0.02315
V5 0.02882 0.00540 0.00106
V6 0.01757 -0.00333 0.01548
V7 -0.00608 -0.00671 0.00769
V8 -0.00671 0.00633 0.00524
V9 -0.00427 -0.01418 -0.01331
V10 0.00487 0.00752 -0.01003
V11 -0.00518 0.00466 -0.00394
V12 0.02682 0.02709 -0.04231
Ag1 0.02059 -0.00823 -0.01700
Ag2 0.00452 0.00913 0.00463
Au1 0.00025 -0.00127 -0.00129
Au2 0.00035 0.00125 0.00247
Au3 -0.00147 -0.00035 -0.00159
Au4 -0.00025 -0.00053 -0.00027
Au5 0.00055 0.00162 0.00253
Au6 0.00048 0.00029 0.00030
Au7 -0.00178 -0.00291 -0.00205
Au8 -0.00048 -0.00023 0.00230
Au9 0.00835 0.00442 0.00511

V3 moved by -0.01500 0.00000 -0.00001
O1 0.00273 0.00114 0.00039
O2 0.00160 0.00142 0.00066
O3 -0.00175 -0.00185 0.00608
O4 -0.00297 -0.00146 0.00169
O5 -0.43165 0.15191 0.11115
O6 0.00218 -0.00064 0.00227
O7 -0.07927 0.03304 -0.08768
O8 -0.00009 0.00066 0.00116
O9 -0.08912 -0.07681 0.01864
O10 -0.06616 -0.05717 -0.06210
O11 0.00982 0.00072 0.00310
O12 -0.00290 -0.00869 -0.01138
O13 0.01031 0.00390 0.00418
O14 0.01701 -0.00339 -0.00224
O15 0.00018 0.01265 0.00801
O16 0.00829 0.00403 -0.00111
O17 -0.00178 0.00018 -0.00047
O18 0.00541 0.00061 0.00096
O19 0.00035 -0.00004 0.00029
O20 -0.00001 -0.00068 0.00809
O21 -0.00790 -0.01114 0.00976
O22 -0.00135 -0.00192 -0.00411
O23 0.01006 0.00437 0.00183
O24 -0.00238 -0.00962 -0.00568
O25 0.00023 0.01083 0.00898
O26 -0.01197 -0.00899 -0.00671
O27 -0.00014 0.00000 -0.00016
O28 0.00313 0.00129 -0.00264
O29 -0.00368 -0.00082 -0.00018
O30 -0.00015 0.00056 -0.00028
O31 -0.00827 0.00850 -0.00827
O32 0.00516 0.00418 -0.00141
O33 0.00068 0.00144 0.00043
O34 0.00026 -0.00370 -0.00395
O35 0.01161 0.00378 0.00260
O36 0.00395 -0.01358 -0.01228
K1 0.00118 0.00885 -0.00213
V1 -0.00268 -0.00139 -0.00384
V2 0.00184 0.00299 -0.00035
V3 0.72868 -0.06826 0.00650
V4 -0.02151 0.04792 -0.02140
V5 -0.03220 -0.00822 -0.00550
V6 -0.00604 0.00138 -0.01518
V7 0.00401 0.00939 0.00030
V8 -0.01264 0.00874 0.00790
V9 0.00975 -0.00910 -0.00252
V10 -0.00538 -0.01954 -0.00687
V11 0.00238 -0.00039 0.00860
V12 -0.01319 -0.01854 0.04824
Ag1 -0.01863 0.01161 0.01386
Ag2 -0.00925 -0.00212 -0.00732
Au1 -0.00046 -0.00054 0.00346
Au2 -0.00163 -0.00108 -0.00157
Au3 -0.00120 0.00028 0.00099
Au4 0.00002 -0.00084 0.00067
Au5 0.00160 -0.00060 -0.00160
Au6 0.00065 0.00119 0.00052
Au7 -0.00010 0.00239 0.00319
Au8 -0.00106 -0.00566 -0.00005
Au9 -0.00558 -0.00316 -0.00551

V3 moved by 0.00698 0.01328 -0.00001
O1 0.00096 -0.00502 -0.00323
O2 -0.00403 -0.00075 0.00173
O3 -0.00583 0.00196 0.00216
O4 0.00001 0.00146 -0.00174
O5 0.06382 0.03505 0.00059
O6 -0.00003 -0.00012 0.00154
O7 0.00180 0.04186 -0.02744
O8 0.00036 0.00016 0.00059
O9 0.08095 0.14811 -0.00932
O10 0.07917 0.24627 0.22450
O11 0.00491 -0.00092 0.00096
O12 -0.00218 0.00889 0.01094
O13 -0.00036 0.00666 0.00426
O14 0.00137 0.00442 0.00035
O15 -0.00290 0.00633 0.01066
O16 -0.00189 0.00314 -0.00096
O17 -0.00023 -0.00063 0.00000
O18 -0.00505 0.00054 -0.00184
O19 -0.00088 0.00087 -0.00099
O20 0.00086 0.00562 0.00217
O21 -0.00245 -0.00416 0.00346
O22 0.00003 -0.00304 -0.00419
O23 0.00919 0.00390 0.00102
O24 -0.00036 -0.00331 -0.00030
O25 0.00014 0.01299 0.01099
O26 -0.00670 -0.00324 -0.00201
O27 0.00052 0.00047 0.00077
O28 0.00006 -0.00781 -0.00183
O29 0.00156 -0.00226 -0.00106
O30 0.00299 -0.00314 0.00034
O31 0.01396 -0.01925 0.01748
O32 0.00080 -0.01038 0.00175
O33 -0.00350 -0.00408 0.00555
O34 0.00133 -0.00125 -0.00101
O35 -0.01448 -0.00907 -0.00140
O36 0.00308 -0.01197 -0.00979
K1 -0.00824 0.00896 0.00132
V1 -0.00006 0.00387 0.00013
V2 -0.00131 0.00027 -0.00158
V3 -0.26142 -0.54693 -0.14841
V4 -0.01573 0.01979 -0.01339
V5 0.00473 -0.01041 -0.00320
V6 0.00805 -0.00586 -0.00244
V7 0.00082 0.00591 0.00224
V8 -0.00772 0.00874 0.00387
V9 0.00302 -0.00852 -0.00670
V10 0.01405 0.00460 -0.01346
V11 -0.01011 0.01032 -0.01057
V12 0.04695 0.04100 -0.07880
Ag1 0.00172 0.00122 -0.00122
Ag2 0.00553 0.00541 0.00830
Au1 0.00032 -0.00152 -0.00042
Au2 -0.00061 -0.00073 0.00024
Au3 -0.00180 -0.00092 -0.00138
Au4 0.00019 -0.00073 -0.00024
Au5 0.00184 -0.00132 0.00196
Au6 0.00018 0.00036 0.00016
Au7 -0.00386 -0.00012 0.00138
Au8 -0.00008 0.00433 0.00394
Au9 0.00652 0.02397 0.02361

V3 moved by -0.00698 -0.01328 0.00001
O1 0.00139 0.00621 0.00298
O2 0.00412 0.00225 0.00056
O3 -0.00471 -0.00169 -0.00202
O4 -0.00324 -0.00189 0.00177
O5 -0.07387 -0.03584 0.00212
O6 -0.00186 0.00375 -0.00426
O7 0.00078 -0.04344 0.02774
O8 0.00177 -0.00060 -0.00044
O9 -0.09451 -0.16238 0.01661
O10 -0.07739 -0.24568 -0.22096
O11 -0.00410 -0.00104 -0.00265
O12 -0.00237 -0.01623 -0.01769
O13 0.00451 -0.00260 0.00031
O14 -0.00395 -0.00529 0.00011
O15 -0.00123 0.00801 0.00773
O16 0.00092 -0.00258 0.00107
O17 0.00086 -0.00042 -0.00144
O18 0.00410 -0.00089 0.00173
O19 -0.00170 0.00208 -0.00270
O20 -0.00124 -0.00376 0.00073
O21 0.00302 0.00551 -0.00625
O22 -0.00002 -0.00072 -0.00254
O23 0.01044 0.00400 0.00198
O24 -0.00492 0.00156 -0.00021
O25 -0.00011 0.01417 0.01119
O26 -0.00747 -0.00179 -0.00017
O27 -0.00012 -0.00046 -0.00052
O28 0.00605 0.00652 -0.00355
O29 -0.00582 0.00139 0.00071
O30 0.00251 -0.00269 0.00283
O31 -0.01538 0.01850 -0.01687
O32 0.01460 0.00821 -0.00337
O33 0.00158 0.00301 -0.00077
O34 0.00002 -0.00396 -0.00515
O35 0.02015 0.00854 0.00365
O36 0.00355 -0.01281 -0.01117
K1 0.00485 -0.01047 -0.00174
V1 -0.00204 -0.00878 -0.00318
V2 -0.00138 0.00567 -0.00073
V3 0.27937 0.56314 0.13775
V4 0.01567 -0.01554 0.01524
V5 -0.00810 0.00736 -0.00136
V6 0.00337 0.00399 0.00225
V7 -0.00296 -0.00327 0.00582
V8 -0.01162 0.00634 0.00939
V9 0.00269 -0.01468 -0.00914
V10 -0.01396 -0.01701 -0.00362
V11 0.00743 -0.00612 0.01542
V12 -0.03402 -0.03302 0.08622
Ag1 -0.00020 0.00242 -0.00142
Ag2 -0.01035 0.00174 -0.01116
Au1 -0.00052 -0.00026 0.00259
Au2 -0.00069 0.00092 0.00067
Au3 -0.00085 0.00084 0.00076
Au4 -0.00043 -0.00063 0.00065
Au5 0.00033 0.00232 -0.00103
Au6 0.00096 0.00112 0.00067
Au7 0.00192 -0.00045 -0.00029
Au8 -0.00147 -0.01012 -0.00161
Au9 -0.00436 -0.02245 -0.02319

V3 moved by 0.00007 0.00541 0.01399
O1 0.00204 -0.00680 -0.00701
O2 -0.00527 -0.00140 -0.00129
O3 -0.00346 0.00313 0.00727
O4 0.00375 0.00509 -0.00800
O5 -0.16736 0.10437 0.11768
O6 -0.00148 0.00188 -0.00233
O7 0.04679 -0.01350 0.15398
O8 0.00430 -0.00169 -0.00260
O9 -0.01248 0.00754 0.04630
O10 0.07768 0.30902 0.33240
O11 -0.01316 -0.00415 -0.00617
O12 -0.00015 0.00114 -0.00356
O13 0.00307 0.00840 0.01125
O14 0.01336 0.00045 0.00574
O15 -0.00130 0.01218 0.01178
O16 -0.00329 -0.00199 0.00538
O17 0.00369 -0.00178 -0.00311
O18 0.00132 -0.00293 0.00546
O19 -0.00546 0.00589 -0.00847
O20 -0.01156 0.00698 -0.00326
O21 0.01146 0.01457 -0.01621
O22 0.00024 -0.00050 -0.00218
O23 0.00609 0.00217 -0.00191
O24 -0.00284 0.00927 0.01239
O25 0.00000 0.01198 0.00750
O26 -0.01058 -0.00515 -0.00554
O27 0.00050 -0.00234 -0.00394
O28 -0.00014 -0.00416 -0.00018
O29 0.00064 -0.00139 -0.00184
O30 -0.00004 -0.00175 -0.00469
O31 -0.00019 -0.00041 0.00011
O32 0.00396 -0.00072 0.00591
O33 0.00080 0.00157 -0.00098
O34 0.00063 -0.00379 -0.00592
O35 0.00229 -0.00089 0.00140
O36 0.00391 -0.01490 -0.01400
K1 -0.00145 0.00445 -0.00550
V1 -0.00061 0.00359 0.01007
V2 -0.00491 0.00102 0.01001
V3 0.03320 -0.40824 -0.69972
V4 0.02844 -0.05000 0.01843
V5 -0.00902 -0.00832 -0.02140
V6 0.01673 -0.00589 -0.00820
V7 -0.00852 -0.00849 0.01345
V8 -0.00551 0.00731 0.01559
V9 0.00889 -0.00709 -0.00211
V10 0.00513 -0.00984 -0.01994
V11 -0.00396 0.00297 0.00708
V12 -0.00008 -0.00783 0.00362
Ag1 -0.00974 0.00589 0.00559
Ag2 0.00289 0.00898 -0.00266
Au1 -0.00062 -0.00029 0.00364
Au2 -0.00037 0.00189 0.00345
Au3 -0.00255 0.00048 0.00358
Au4 0.00020 0.00041 0.00224
Au5 0.00261 0.00070 0.00635
Au6 0.00038 0.00082 0.00288
Au7 -0.00467 0.00124 0.00201
Au8 -0.00036 -0.00050 -0.00196
Au9 0.00613 0.03134 0.03217

V3 moved by -0.00007 -0.00541 -0.01399
O1 0.00029 0.00788 0.00686
O2 0.00531 0.00288 0.00360
O3 -0.00713 -0.00276 -0.00710
O4 -0.00697 -0.00551 0.00804
O5 0.16664 -0.10520 -0.11633
O6 -0.00048 0.00180 -0.00045
O7 -0.04757 0.01777 -0.16104
O8 -0.00219 0.00126 0.00277
O9 0.00816 -0.00793 -0.04365
O10 -0.07044 -0.29339 -0.32290
O11 0.01401 0.00212 0.00443
O12 -0.00428 -0.00816 -0.00298
O13 0.00105 -0.00423 -0.00664
O14 -0.01564 -0.00121 -0.00524
O15 -0.00283 0.00206 0.00647
O16 0.00222 0.00246 -0.00518
O17 -0.00306 0.00072 0.00165
O18 -0.00215 0.00250 -0.00547
O19 0.00287 -0.00293 0.00476
O20 0.01087 -0.00483 0.00599
O21 -0.01097 -0.01330 0.01346
O22 -0.00025 -0.00327 -0.00458
O23 0.01348 0.00568 0.00486
O24 -0.00239 -0.01112 -0.01294
O25 0.00004 0.01518 0.01466
O26 -0.00350 0.00022 0.00344
O27 -0.00009 0.00233 0.00419
O28 0.00638 0.00293 -0.00540
O29 -0.00485 0.00050 0.00149
O30 0.00557 -0.00404 0.00789
O31 -0.00093 -0.00071 0.00092
O32 0.01177 -0.00120 -0.00767
O33 -0.00278 -0.00273 0.00584
O34 0.00075 -0.00137 -0.00018
O35 0.00315 0.00032 0.00093
O36 0.00272 -0.00987 -0.00695
K1 -0.00220 -0.00573 0.00515
V1 -0.00144 -0.00846 -0.01307
V2 0.00221 0.00489 -0.01240
V3 -0.03708 0.38668 0.69870
V4 -0.02872 0.05524 -0.01679
V5 0.00556 0.00522 0.01664
V6 -0.00491 0.00392 0.00794
V7 0.00644 0.01118 -0.00537
V8 -0.01373 0.00782 -0.00238
V9 -0.00336 -0.01624 -0.01362
V10 -0.00552 -0.00251 0.00309
V11 0.00110 0.00139 -0.00254
V12 0.01392 0.01641 0.00104
Ag1 0.01142 -0.00229 -0.00834
Ag2 -0.00753 -0.00189 0.00016
Au1 0.00043 -0.00148 -0.00147
Au2 -0.00090 -0.00170 -0.00250
Au3 -0.00015 -0.00051 -0.00413
Au4 -0.00044 -0.00177 -0.00184
Au5 -0.00042 0.00035 -0.00534
Au6 0.00075 0.00064 -0.00204
Au7 0.00270 -0.00179 -0.00091
Au8 -0.00117 -0.00535 0.00419
Au9 -0.00374 -0.02887 -0.03171

V4 moved by 0.01500 0.00000 0.00001
O1 0.00164 -0.00059 -0.00170
O2 0.00053 0.00121 0.00146
O3 -0.00509 -0.00019 -0.00082
O4 0.00293 0.00462 -0.00510
O5 -0.01241 0.00563 0.00323
O6 -0.00087 0.00196 -0.00165
O7 0.07226 -0.07434 0.01104
O8 0.00840 -0.01198 -0.01045
O9 0.00508 0.00899 -0.00904
O10 -0.00092 -0.00983 -0.01648
O11 0.34880 0.03609 0.04406
O12 -0.00205 -0.00546 -0.00505
O13 -0.00183 -0.00209 0.00806
O14 -0.00093 -0.00226 0.00536
O15 -0.00799 0.01104 0.01338
O16 -0.00357 -0.00275 0.00331
O17 -0.00876 0.00177 0.00427
O18 -0.01022 0.00360 -0.00114
O19 0.00653 -0.00911 0.01085
O20 -0.00129 0.00132 0.00054
O21 0.06597 0.02021 -0.07421
O22 -0.00129 -0.01390 -0.01007
O23 0.01157 0.00457 0.00182
O24 0.05929 -0.02378 -0.02476
O25 -0.00261 0.01929 0.00894
O26 -0.00548 0.00287 -0.00178
O27 0.00070 -0.00432 -0.00349
O28 -0.00539 -0.00233 0.00168
O29 -0.00222 -0.00004 -0.00037
O30 0.00358 -0.00398 0.00402
O31 -0.00305 0.00220 -0.00240
O32 -0.01468 -0.00448 -0.00360
O33 -0.00260 -0.00226 0.00376
O34 0.00006 -0.00384 -0.00567
O35 0.00371 -0.00124 0.00034
O36 0.00335 -0.01475 -0.01219
K1 -0.00017 -0.00567 -0.00369
V1 -0.00438 -0.00314 0.00274
V2 -0.01715 0.00796 0.00500
V3 0.02403 -0.02375 0.04984
V4 -0.59861 0.00807 0.01568
V5 0.01064 0.00258 -0.01910
V6 0.00754 0.00131 0.00048
V7 0.02551 0.04981 -0.02431
V8 -0.01474 0.01557 0.00240
V9 0.01096 -0.02173 -0.00854
V10 0.03577 -0.01265 -0.01499
V11 0.00131 0.00332 0.00577
V12 0.00498 0.00256 0.01132
Ag1 0.00199 0.00228 -0.00185
Ag2 -0.00420 0.00635 -0.00306
Au1 0.00184 -0.00128 0.00024
Au2 0.01380 0.03579 0.03657
Au3 -0.00139 0.00048 0.00038
Au4 0.00107 -0.00134 -0.00158
Au5 0.00095 0.00040 0.00126
Au6 0.00132 0.00030 0.00316
Au7 -0.00175 -0.00126 -0.00049
Au8 -0.00203 0.00047 0.00424
Au9 0.00159 0.00174 0.00241

V4 moved by -0.01500 0.00000 -0.00001
O1 0.00061 0.00165 0.00147
O2 -0.00049 0.00026 0.00085
O3 -0.00548 0.00057 0.00096
O4 -0.00621 -0.00509 0.00520
O5 0.00477 -0.00561 -0.00237
O6 -0.00099 0.00163 -0.00103
O7 -0.06791 0.06860 -0.01024
O8 -0.00626 0.01159 0.01063
O9 -0.00902 -0.00957 0.01089
O10 0.00095 -0.00063 0.00301
O11 -0.37778 -0.04521 -0.05304
O12 -0.00250 -0.00194 -0.00164
O13 0.00594 0.00623 -0.00363
O14 -0.00182 0.00144 -0.00501
O15 0.00396 0.00320 0.00492
O16 0.00258 0.00331 -0.00325
O17 0.00958 -0.00290 -0.00576
O18 0.00937 -0.00394 0.00089
O19 -0.00922 0.01218 -0.01470
O20 0.00096 0.00059 0.00236
O21 -0.06496 -0.01714 0.06728
O22 0.00134 0.01033 0.00345
O23 0.00803 0.00330 0.00116
O24 -0.06602 0.02003 0.02194
O25 0.00271 0.00775 0.01327
O26 -0.00871 -0.00791 -0.00040
O27 -0.00030 0.00438 0.00379
O28 0.01163 0.00092 -0.00718
O29 -0.00205 -0.00083 0.00004
O30 0.00193 -0.00183 -0.00087
O31 0.00173 -0.00311 0.00324
O32 0.02995 0.00234 0.00154
O33 0.00067 0.00115 0.00107
O34 0.00131 -0.00132 -0.00041
O35 0.00193 0.00072 0.00195
O36 0.00325 -0.00995 -0.00870
K1 -0.00333 0.00436 0.00334
V1 0.00233 -0.00173 -0.00590
V2 0.01471 -0.00221 -0.00750
V3 -0.01890 0.03428 -0.03373
V4 0.62980 0.00972 -0.00049
V5 -0.01395 -0.00570 0.01495
V6 0.00392 -0.00322 -0.00062
V7 -0.02792 -0.04742 0.03239
V8 -0.00450 -0.00059 0.01083
V9 -0.00540 -0.00123 -0.00722
V10 -0.03611 0.00046 -0.00176
V11 -0.00403 0.00091 -0.00116
V12 0.00872 0.00620 -0.00555
Ag1 -0.00022 0.00118 -0.00102
Ag2 -0.00053 0.00071 0.00041
Au1 -0.00201 -0.00052 0.00190
Au2 -0.01566 -0.03606 -0.03606
Au3 -0.00129 -0.00054 -0.00096
Au4 -0.00132 0.00000 0.00200
Au5 0.00123 0.00058 -0.00033
Au6 -0.00018 0.00114 -0.00235
Au7 -0.00018 0.00070 0.00152
Au8 0.00036 -0.00628 -0.00197
Au9 0.00099 0.00006 -0.00237

V4 moved by 0.00698 0.01328 -0.00001
O1 0.00111 0.00092 0.00021
O2 0.00171 0.00178 0.00235
O3 -0.00551 -0.00400 -0.00312
O4 0.00075 0.00230 -0.00294
O5 0.00786 -0.00817 -0.00259
O6 -0.00089 0.00181 -0.00102
O7 -0.02051 0.11288 -0.00237
O8 0.00483 -0.00817 -0.00452
O9 -0.00966 -0.01241 0.01134
O10 0.00214 0.00447 0.00375
O11 0.22483 0.06400 0.04380
O12 -0.00253 -0.00328 -0.00224
O13 -0.00075 0.00070 0.00711
O14 -0.00217 0.00272 0.00499
O15 -0.00560 0.01370 0.01375
O16 -0.00227 -0.00238 0.00312
O17 -0.01307 0.00214 0.00604
O18 -0.00795 0.00625 -0.00262
O19 0.00944 -0.01273 0.01624
O20 0.00121 0.00034 0.00212
O21 0.05708 0.05506 -0.09179
O22 -0.00331 -0.01516 -0.01051
O23 0.01233 0.00490 0.00318
O24 0.00524 0.27650 0.24973
O25 -0.00153 0.01915 0.01214
O26 0.00480 -0.00505 0.00390
O27 0.00017 -0.00367 -0.00231
O28 0.00039 -0.00051 -0.00193
O29 -0.00198 -0.00015 -0.00019
O30 0.00618 -0.00920 0.00457
O31 0.00035 -0.00221 0.00091
O32 -0.01532 0.00091 -0.00348
O33 -0.00319 -0.00331 0.00506
O34 0.00030 -0.00335 -0.00451
O35 0.00040 -0.00257 0.00010
O36 0.00365 -0.01588 -0.01249
K1 -0.00848 0.00486 0.00325
V1 -0.00410 -0.00464 -0.00130
V2 -0.01118 0.00939 0.00294
V3 -0.02749 0.03059 -0.03730
V4 -0.28227 -0.60994 -0.15771
V5 0.00732 -0.00334 -0.01520
V6 0.00511 0.00401 -0.00011
V7 0.04155 0.06678 -0.03798
V8 -0.01728 0.01908 -0.00135
V9 -0.00634 -0.01418 -0.01480
V10 0.02441 -0.01981 -0.01294
V11 -0.00040 0.00476 0.00179
V12 0.01227 0.01048 -0.00430
Ag1 0.00022 0.00821 0.00065
Ag2 0.00130 0.01281 -0.00027
Au1 0.00085 -0.00078 0.00101
Au2 0.01233 0.02766 0.02234
Au3 -0.00104 -0.00004 -0.00046
Au4 0.00100 -0.00224 -0.00210
Au5 0.00073 0.00012 0.00000
Au6 0.00076 -0.00056 0.00121
Au7 -0.00247 -0.00245 0.00138
Au8 0.00299 0.00122 0.00589
Au9 0.00167 -0.00032 -0.00040

V4 moved by -0.00698 -0.01328 0.00001
O1 0.00114 0.00014 -0.00044
O2 -0.00168 -0.00032 -0.00006
O3 -0.00508 0.00430 0.00317
O4 -0.00402 -0.00277 0.00302
O5 -0.01545 0.00811 0.00344
O6 -0.00099 0.00181 -0.00169
O7 0.02807 -0.11944 0.00396
O8 -0.00274 0.00780 0.00474
O9 0.00568 0.01178 -0.00949
O10 -0.00213 -0.01490 -0.01725
O11 -0.23586 -0.06661 -0.04870
O12 -0.00202 -0.00413 -0.00445
O13 0.00484 0.00340 -0.00262
O14 -0.00045 -0.00355 -0.00464
O15 0.00151 0.00055 0.00456
O16 0.00127 0.00292 -0.00304
O17 0.01394 -0.00327 -0.00757
O18 0.00707 -0.00664 0.00249
O19 -0.01217 0.01582 -0.02012
O20 -0.00150 0.00156 0.00077
O21 -0.05297 -0.05065 0.08184
O22 0.00328 0.01164 0.00414
O23 0.00726 0.00298 -0.00020
O24 -0.01366 -0.27003 -0.23722
O25 0.00156 0.00802 0.01007
O26 -0.01872 0.00002 -0.00594
O27 0.00024 0.00374 0.00260
O28 0.00583 -0.00080 -0.00359
O29 -0.00227 -0.00072 -0.00015
O30 -0.00066 0.00340 -0.00142
O31 -0.00167 0.00130 -0.00009
O32 0.03050 -0.00280 0.00152
O33 0.00127 0.00222 -0.00026
O34 0.00107 -0.00183 -0.00160
O35 0.00522 0.00206 0.00220
O36 0.00295 -0.00883 -0.00840
K1 0.00483 -0.00617 -0.00362
V1 0.00208 -0.00024 -0.00183
V2 0.00868 -0.00360 -0.00540
V3 0.03280 -0.01989 0.05331
V4 0.29043 0.60996 0.15566
V5 -0.01073 0.00032 0.01084
V6 0.00635 -0.00585 0.00005
V7 -0.04379 -0.06458 0.04564
V8 -0.00194 -0.00412 0.01461
V9 0.01182 -0.00911 -0.00101
V10 -0.02463 0.00748 -0.00395
V11 -0.00236 -0.00052 0.00288
V12 0.00142 -0.00171 0.01007
Ag1 0.00153 -0.00464 -0.00351
Ag2 -0.00604 -0.00581 -0.00239
Au1 -0.00102 -0.00099 0.00115
Au2 -0.01389 -0.02752 -0.02154
Au3 -0.00164 -0.00002 -0.00011
Au4 -0.00125 0.00091 0.00255
Au5 0.00146 0.00086 0.00093
Au6 0.00036 0.00202 -0.00037
Au7 0.00053 0.00189 -0.00034
Au8 -0.00455 -0.00703 -0.00361
Au9 0.00091 0.00211 0.00044

V4 moved by 0.00007 0.00541 0.01399
O1 0.00125 -0.00150 -0.00312
O2 -0.00224 -0.00035 -0.00080
O3 -0.00612 -0.00593 -0.00602
O4 0.00068 0.00130 -0.00437
O5 -0.00373 -0.00085 -0.00046
O6 -0.00413 0.00496 -0.00690
O7 0.00271 0.01885 0.03709
O8 0.00333 -0.00038 -0.00186
O9 -0.00198 -0.00151 0.00018
O10 -0.00120 -0.00090 -0.00635
O11 0.09560 0.04272 0.06647
O12 -0.00247 -0.00481 -0.00590
O13 0.00066 0.00612 0.00944
O14 0.01176 0.00645 -0.00442
O15 -0.00287 0.01400 0.01842
O16 0.00176 0.00257 -0.00277
O17 0.01264 -0.00461 -0.00613
O18 0.00118 -0.00054 0.00344
O19 -0.01148 0.01199 -0.01695
O20 0.00205 0.00027 -0.00028
O21 -0.04273 -0.00842 0.13351
O22 0.00117 0.00967 0.00890
O23 0.00670 0.00257 -0.00095
O24 -0.03301 0.40410 0.46958
O25 -0.00120 0.01746 0.01356
O26 -0.00220 -0.00353 0.00661
O27 0.00038 -0.00162 -0.00313
O28 0.00056 -0.00371 0.00349
O29 0.00083 -0.00171 -0.00261
O30 0.00573 -0.00630 0.00434
O31 -0.00200 0.00098 -0.00346
O32 -0.01250 -0.00015 0.00409
O33 0.00277 0.00376 -0.00315
O34 0.00070 -0.00468 -0.00629
O35 0.00116 -0.00085 -0.00002
O36 0.00255 -0.01263 -0.01116
K1 -0.01199 0.00885 0.00438
V1 0.00125 -0.00286 0.00662
V2 -0.00752 0.00601 0.00276
V3 0.00697 -0.00496 0.00888
V4 0.00494 -0.43599 -0.75084
V5 -0.01623 -0.01040 -0.00847
V6 0.00428 0.00103 0.00906
V7 -0.03373 -0.04764 0.02741
V8 -0.00305 -0.00018 0.01755
V9 -0.00137 -0.01448 -0.01971
V10 0.01105 -0.01314 -0.02637
V11 -0.00532 0.00135 0.01042
V12 0.00893 0.00583 0.00767
Ag1 0.00221 0.00449 -0.00470
Ag2 -0.00334 0.00408 -0.00531
Au1 -0.00004 -0.00057 0.00020
Au2 0.00978 0.01087 0.01309
Au3 -0.00114 -0.00011 0.00197
Au4 -0.00054 0.00030 0.00285
Au5 0.00139 0.00098 0.00210
Au6 0.00129 0.00064 0.00264
Au7 -0.00257 0.00088 0.00698
Au8 0.00594 0.00061 0.00486
Au9 0.00251 0.00155 0.00394

V4 moved by -0.00007 -0.00541 -0.01399
O1 0.00100 0.00256 0.00288
O2 0.00228 0.00182 0.00311
O3 -0.00450 0.00609 0.00597
O4 -0.00389 -0.00171 0.00439
O5 -0.00383 0.00073 0.00133
O6 0.00222 -0.00132 0.00416
O7 0.00197 -0.02035 -0.03595
O8 -0.00121 -0.00013 0.00191
O9 -0.00205 0.00075 0.00180
O10 0.00114 -0.00930 -0.00706
O11 -0.09711 -0.04362 -0.06712
O12 -0.00209 -0.00257 -0.00077
O13 0.00335 -0.00197 -0.00478
O14 -0.01399 -0.00696 0.00471
O15 -0.00131 0.00024 -0.00014
O16 -0.00276 -0.00205 0.00288
O17 -0.01189 0.00348 0.00460
O18 -0.00202 0.00011 -0.00343
O19 0.00881 -0.00898 0.01315
O20 -0.00231 0.00162 0.00317
O21 0.04733 0.01431 -0.14214
O22 -0.00123 -0.01340 -0.01547
O23 0.01291 0.00531 0.00394
O24 0.02533 -0.37234 -0.43865
O25 0.00124 0.00973 0.00859
O26 -0.01180 -0.00146 -0.00864
O27 0.00004 0.00162 0.00337
O28 0.00564 0.00246 -0.00898
O29 -0.00504 0.00082 0.00223
O30 -0.00022 0.00048 -0.00122
O31 0.00071 -0.00192 0.00429
O32 0.02776 -0.00171 -0.00585
O33 -0.00470 -0.00486 0.00795
O34 0.00067 -0.00053 0.00015
O35 0.00446 0.00034 0.00234
O36 0.00407 -0.01210 -0.00976
K1 0.00810 -0.00994 -0.00468
V1 -0.00329 -0.00207 -0.00972
V2 0.00483 -0.00017 -0.00508
V3 -0.00201 0.01568 0.00616
V4 -0.00483 0.40101 0.72547
V5 0.01263 0.00726 0.00365
V6 0.00717 -0.00279 -0.00906
V7 0.03178 0.05051 -0.01957
V8 -0.01622 0.01520 -0.00432
V9 0.00688 -0.00885 0.00394
V10 -0.01121 0.00072 0.00933
V11 0.00251 0.00294 -0.00571
V12 0.00478 0.00298 -0.00199
Ag1 -0.00042 -0.00093 0.00183
Ag2 -0.00135 0.00305 0.00267
Au1 -0.00011 -0.00118 0.00201
Au2 -0.01088 -0.01032 -0.01172
Au3 -0.00155 0.00004 -0.00254
Au4 0.00030 -0.00163 -0.00241
Au5 0.00079 0.00000 -0.00117
Au6 -0.00017 0.00084 -0.00180
Au7 0.00058 -0.00142 -0.00581
Au8 -0.00742 -0.00641 -0.00259
Au9 0.00010 0.00027 -0.00385

V5 moved by 0.01500 0.00000 0.00001
O1 0.00104 -0.00240 -0.00227
O2 0.00241 0.00144 0.00148
O3 -0.00513 -0.01053 -0.00523
O4 -0.00357 -0.00213 0.00193
O5 -0.01852 0.00116 0.00042
O6 0.00830 -0.01008 0.01394
O7 -0.00630 0.00337 -0.00013
O8 0.00099 0.00031 -0.00009
O9 -0.00837 0.00195 0.00399
O10 -0.00685 -0.00296 -0.00448
O11 0.00161 -0.00334 0.00568
O12 -0.00539 0.00324 -0.00462
O13 0.06643 -0.02608 -0.02511
O14 0.38865 0.05509 0.08340
O15 -0.00280 0.00298 -0.00048
O16 0.09160 0.02609 -0.08712
O17 -0.00077 -0.00003 -0.00157
O18 0.06834 -0.06391 0.00871
O19 -0.00112 0.00137 -0.00190
O20 -0.01224 0.00274 0.00665
O21 -0.00363 -0.00312 0.00253
O22 -0.00089 -0.00264 -0.00479
O23 0.01049 0.00462 0.00203
O24 -0.00631 -0.00368 0.00684
O25 0.00063 0.01191 0.00940
O26 -0.00590 -0.00259 -0.00105
O27 -0.00053 -0.00164 -0.00288
O28 0.01020 0.01124 -0.01240
O29 0.00433 -0.01177 -0.00990
O30 0.00078 -0.00036 -0.00111
O31 0.00022 -0.00202 0.00308
O32 -0.00210 0.00347 0.00231
O33 0.00361 0.00434 -0.00247
O34 0.00100 -0.00717 -0.00657
O35 0.00788 0.00434 0.00087
O36 0.00396 -0.01357 -0.01234
K1 -0.00364 0.00173 -0.00188
V1 -0.00706 0.00755 -0.00641
V2 0.00146 0.00461 0.00204
V3 0.03328 -0.00359 0.00356
V4 0.01216 0.00643 -0.01630
V5 -0.67736 -0.02869 -0.01529
V6 0.03088 0.05183 -0.03226
V7 0.00153 0.00426 0.00463
V8 -0.01360 0.00664 0.01051
V9 -0.00131 -0.01435 0.00039
V10 0.02974 -0.03644 0.03642
V11 -0.01671 0.00860 0.00789
V12 0.01091 -0.00953 0.00352
Ag1 -0.00087 0.00437 0.00115
Ag2 -0.00128 -0.00079 -0.00444
Au1 0.00049 -0.00054 0.00360
Au2 -0.00165 -0.00110 -0.00134
Au3 -0.00030 -0.00046 0.00231
Au4 -0.00048 -0.00079 0.00091
Au5 0.00250 -0.00055 -0.00152
Au6 0.00056 0.00139 0.00093
Au7 0.01617 0.03449 0.03587
Au8 -0.00077 -0.00510 -0.00082
Au9 0.00330 0.00039 -0.00021

V5 moved by -0.01500 0.00000 -0.00001
O1 0.00123 0.00339 0.00198
O2 -0.00235 0.00005 0.00083
O3 -0.00548 0.01062 0.00516
O4 0.00035 0.00170 -0.00191
O5 0.01089 -0.00099 0.00059
O6 -0.01007 0.01356 -0.01646
O7 0.01018 -0.00470 0.00008
O8 0.00115 -0.00074 0.00023
O9 0.00456 -0.00225 -0.00230
O10 0.00675 -0.00765 -0.00919
O11 -0.00040 0.00143 -0.00717
O12 0.00081 -0.01053 -0.00211
O13 -0.06150 0.03087 0.03054
O14 -0.36139 -0.04839 -0.07317
O15 -0.00134 0.01108 0.01854
O16 -0.09403 -0.02806 0.09309
O17 0.00139 -0.00102 0.00011
O18 -0.07048 0.06822 -0.01021
O19 -0.00146 0.00157 -0.00180
O20 0.01170 -0.00077 -0.00372
O21 0.00392 0.00419 -0.00504
O22 0.00081 -0.00129 -0.00213
O23 0.00913 0.00328 0.00096
O24 0.00095 0.00171 -0.00745
O25 -0.00058 0.01523 0.01276
O26 -0.00811 -0.00233 -0.00103
O27 0.00093 0.00161 0.00309
O28 -0.00386 -0.01235 0.00674
O29 -0.00858 0.01088 0.00950
O30 0.00472 -0.00544 0.00424
O31 -0.00153 0.00110 -0.00226
O32 0.01772 -0.00534 -0.00407
O33 -0.00549 -0.00541 0.00722
O34 0.00036 0.00192 0.00039
O35 -0.00206 -0.00475 0.00151
O36 0.00268 -0.01121 -0.00863
K1 0.00000 -0.00303 0.00147
V1 0.00492 -0.01232 0.00331
V2 -0.00414 0.00132 -0.00431
V3 -0.02775 0.01400 0.01271
V4 -0.01243 -0.00100 0.01765
V5 0.64522 0.01431 -0.00535
V6 -0.01908 -0.05335 0.03215
V7 -0.00351 -0.00135 0.00347
V8 -0.00575 0.00844 0.00277
V9 0.00677 -0.00892 -0.01605
V10 -0.02986 0.02420 -0.05294
V11 0.01373 -0.00417 -0.00305
V12 0.00263 0.01794 0.00240
Ag1 0.00294 -0.00071 -0.00386
Ag2 -0.00373 0.00799 0.00193
Au1 -0.00067 -0.00122 -0.00140
Au2 0.00032 0.00125 0.00225
Au3 -0.00240 0.00043 -0.00288
Au4 0.00025 -0.00056 -0.00050
Au5 -0.00031 0.00151 0.00245
Au6 0.00056 0.00008 -0.00009
Au7 -0.01770 -0.03479 -0.03433
Au8 -0.00077 -0.00076 0.00301
Au9 -0.00074 0.00147 0.00032

V5 moved by 0.00698 0.01328 -0.00001
O1 0.00122 -0.00357 -0.00273
O2 0.00280 0.00161 0.00246
O3 -0.00659 -0.01118 -0.00529
O4 -0.00389 -0.00282 0.00283
O5 -0.02077 0.00431 0.00107
O6 0.01000 -0.01260 0.01754
O7 -0.00411 0.00690 -0.00241
O8 0.00164 0.00022 -0.00014
O9 -0.00317 0.00136 0.00280
O10 -0.00352 0.00092 -0.00332
O11 -0.00109 0.00240 0.00636
O12 -0.00445 0.00225 -0.00265
O13 0.00800 0.22670 0.18095
O14 0.24452 0.07208 0.06507
O15 -0.00053 0.01516 0.01799
O16 0.08104 0.06586 -0.10509
O17 0.00252 -0.00118 -0.00048
O18 -0.01525 0.10694 -0.00272
O19 -0.00168 0.00173 -0.00221
O20 -0.01528 0.00248 0.00802
O21 -0.00308 -0.00385 0.00349
O22 -0.00010 -0.00775 -0.00799
O23 0.01128 0.00510 0.00270
O24 -0.00506 -0.00142 0.00618
O25 -0.00006 0.01416 0.01242
O26 -0.00753 -0.00288 -0.00083
O27 -0.00032 -0.00138 -0.00210
O28 -0.00332 -0.01202 0.00474
O29 0.00144 -0.00846 -0.00462
O30 0.00373 -0.00440 0.00257
O31 0.00250 -0.00626 0.00349
O32 0.01927 -0.00634 -0.00454
O33 0.00187 0.00238 -0.00096
O34 0.00058 -0.00664 -0.00573
O35 0.01360 -0.00357 0.00333
O36 0.00301 -0.01234 -0.01038
K1 0.00096 0.00772 0.00048
V1 -0.00867 0.01026 -0.00882
V2 -0.00070 0.00610 -0.00136
V3 0.02290 -0.01084 0.00432
V4 0.00933 0.00064 -0.01407
V5 -0.33223 -0.58046 -0.11477
V6 0.04309 0.06346 -0.04327
V7 -0.00096 0.00842 0.00495
V8 -0.01249 0.00498 0.00745
V9 0.00617 -0.00722 -0.01461
V10 -0.03419 0.01648 -0.04828
V11 -0.01181 0.00969 0.00621
V12 -0.00150 0.00105 -0.00159
Ag1 0.01073 0.01087 0.01241
Ag2 -0.01288 0.01286 0.00611
Au1 0.00023 -0.00118 0.00010
Au2 -0.00233 -0.00236 -0.00016
Au3 -0.00067 -0.00094 0.00096
Au4 -0.00059 -0.00114 0.00000
Au5 0.00237 -0.00137 -0.00175
Au6 0.00083 0.00073 0.00016
Au7 0.01295 0.02636 0.02133
Au8 -0.00209 0.00106 0.00369
Au9 0.00232 0.00090 0.00075

V5 moved by -0.00698 -0.01328 0.00001
O1 0.00104 0.00457 0.00245
O2 -0.00272 -0.00012 -0.00014
O3 -0.00396 0.01123 0.00498
O4 0.00065 0.00237 -0.00279
O5 0.01323 -0.00426 -0.00010
O6 -0.01176 0.01609 -0.02006
O7 0.00800 -0.00817 0.00223
O8 0.00048 -0.00063 0.00030
O9 -0.00063 -0.00180 -0.00108
O10 0.00345 -0.01156 -0.01039
O11 0.00214 -0.00431 -0.00783
O12 -0.00008 -0.00965 -0.00406
O13 -0.00089 -0.23112 -0.18790
O14 -0.23463 -0.07220 -0.06041
O15 -0.00361 -0.00113 0.00007
O16 -0.08668 -0.06850 0.11362
O17 -0.00193 0.00014 -0.00098
O18 0.01118 -0.10303 0.00086
O19 -0.00088 0.00119 -0.00145
O20 0.01472 -0.00053 -0.00506
O21 0.00338 0.00494 -0.00601
O22 0.00008 0.00390 0.00116
O23 0.00835 0.00280 0.00030
O24 -0.00031 -0.00051 -0.00686
O25 0.00011 0.01298 0.00974
O26 -0.00648 -0.00206 -0.00125
O27 0.00072 0.00137 0.00233
O28 0.00970 0.01096 -0.01041
O29 -0.00563 0.00754 0.00418
O30 0.00176 -0.00139 0.00056
O31 -0.00381 0.00534 -0.00266
O32 -0.00371 0.00454 0.00279
O33 -0.00376 -0.00345 0.00573
O34 0.00078 0.00139 -0.00043
O35 -0.00803 0.00318 -0.00104
O36 0.00362 -0.01244 -0.01059
K1 -0.00459 -0.00896 -0.00089
V1 0.00653 -0.01503 0.00569
V2 -0.00195 -0.00019 -0.00095
V3 -0.01754 0.02144 0.01214
V4 -0.00948 0.00469 0.01562
V5 0.32096 0.58376 0.11029
V6 -0.03149 -0.06479 0.04357
V7 -0.00102 -0.00557 0.00308
V8 -0.00688 0.01011 0.00580
V9 -0.00073 -0.01606 -0.00103
V10 0.03402 -0.02890 0.03191
V11 0.00888 -0.00531 -0.00143
V12 0.01514 0.00770 0.00747
Ag1 -0.00894 -0.00736 -0.01542
Ag2 0.00809 -0.00578 -0.00874
Au1 -0.00041 -0.00058 0.00214
Au2 0.00099 0.00248 0.00110
Au3 -0.00202 0.00089 -0.00155
Au4 0.00036 -0.00021 0.00042
Au5 -0.00017 0.00232 0.00265
Au6 0.00029 0.00075 0.00067
Au7 -0.01473 -0.02703 -0.02013
Au8 0.00056 -0.00697 -0.00154
Au9 0.00025 0.00091 -0.00065

V5 moved by 0.00007 0.00541 0.01399
O1 0.00010 0.00032 -0.00087
O2 -0.00371 -0.00079 -0.00141
O3 -0.00523 0.01141 0.01132
O4 0.00257 0.00433 -0.00656
O5 -0.01685 0.00230 0.00708
O6 -0.01200 0.01309 -0.01825
O7 0.00558 -0.00285 0.00490
O8 0.00497 -0.00191 -0.00327
O9 -0.00338 -0.00204 0.01020
O10 0.00009 0.00088 0.00252
O11 0.01351 0.00670 -0.00661
O12 -0.00281 0.00079 -0.00149
O13 -0.03275 0.29889 0.32788
O14 0.12287 0.04533 0.07891
O15 -0.00398 0.01124 0.00922
O16 -0.06548 -0.02068 0.15951
O17 0.00431 -0.00176 -0.00316
O18 0.00521 0.01205 0.03500
O19 -0.00605 0.00582 -0.00935
O20 0.01376 -0.00193 -0.00338
O21 0.00221 0.00254 -0.00408
O22 -0.00009 -0.01003 -0.01109
O23 0.00672 0.00221 -0.00102
O24 -0.00422 0.00235 0.00674
O25 0.00037 0.01275 0.00838
O26 -0.00664 -0.00078 -0.00130
O27 0.00028 -0.00271 -0.00402
O28 0.00328 0.00013 -0.00348
O29 0.00158 -0.00168 -0.00372
O30 0.00147 -0.00124 -0.00200
O31 0.00266 -0.00328 0.00317
O32 0.00769 -0.00096 -0.00092
O33 0.00237 0.00235 -0.00319
O34 0.00094 -0.00507 -0.00753
O35 0.00434 0.00198 0.00605
O36 0.00375 -0.01560 -0.01524
K1 -0.00285 0.00016 -0.00448
V1 0.00693 -0.01110 0.01014
V2 -0.00663 0.00263 0.00827
V3 0.00830 -0.00219 -0.01048
V4 -0.01433 -0.00416 -0.00581
V5 -0.01749 -0.33374 -0.66644
V6 -0.02299 -0.05262 0.02668
V7 -0.00284 0.00430 0.01534
V8 -0.00717 0.00708 0.01784
V9 0.00323 -0.01173 -0.00392
V10 0.00679 -0.01696 -0.00390
V11 -0.01027 0.00528 0.00822
V12 0.00421 0.00052 -0.00797
Ag1 0.01678 0.01510 0.01381
Ag2 -0.01829 0.01862 0.00966
Au1 0.00118 -0.00020 0.00460
Au2 -0.00194 0.00214 0.00671
Au3 -0.00056 -0.00016 0.00248
Au4 -0.00021 0.00019 0.00238
Au5 0.00070 0.00175 0.00314
Au6 0.00049 0.00086 0.00287
Au7 0.00892 0.01154 0.01369
Au8 -0.00095 -0.00263 -0.00134
Au9 0.00154 0.00112 -0.00037

V5 moved by -0.00007 -0.00541 -0.01399
O1 0.00215 0.00068 0.00059
O2 0.00377 0.00228 0.00373
O3 -0.00533 -0.01120 -0.01150
O4 -0.00581 -0.00478 0.00662
O5 0.00931 -0.00229 -0.00624
O6 0.01022 -0.00956 0.01571
O7 -0.00169 0.00160 -0.00518
O8 -0.00291 0.00152 0.00347
O9 -0.00041 0.00154 -0.00856
O10 -0.00007 -0.01151 -0.01621
O11 -0.01282 -0.00894 0.00515
O12 -0.00173 -0.00823 -0.00516
O13 0.04020 -0.32309 -0.34781
O14 -0.12134 -0.04711 -0.07922
O15 -0.00009 0.00260 0.00878
O16 0.05928 0.01566 -0.15295
O17 -0.00375 0.00073 0.00172
O18 -0.00681 -0.01255 -0.03624
O19 0.00352 -0.00292 0.00573
O20 -0.01427 0.00391 0.00636
O21 -0.00189 -0.00142 0.00152
O22 0.00007 0.00634 0.00438
O23 0.01291 0.00568 0.00402
O24 -0.00105 -0.00434 -0.00766
O25 -0.00032 0.01438 0.01377
O26 -0.00737 -0.00418 -0.00080
O27 0.00013 0.00272 0.00428
O28 0.00316 -0.00108 -0.00231
O29 -0.00580 0.00085 0.00345
O30 0.00401 -0.00455 0.00514
O31 -0.00396 0.00235 -0.00231
O32 0.00784 -0.00083 -0.00084
O33 -0.00432 -0.00348 0.00801
O34 0.00041 -0.00012 0.00142
O35 0.00132 -0.00246 -0.00372
O36 0.00288 -0.00916 -0.00571
K1 -0.00082 -0.00155 0.00408
V1 -0.00905 0.00630 -0.01328
V2 0.00404 0.00324 -0.01063
V3 -0.00303 0.01289 0.02709
V4 0.01431 0.00962 0.00782
V5 0.01246 0.36684 0.68136
V6 0.03453 0.05081 -0.02664
V7 0.00085 -0.00155 -0.00738
V8 -0.01219 0.00804 -0.00465
V9 0.00218 -0.01160 -0.01163
V10 -0.00666 0.00453 -0.01166
V11 0.00751 -0.00095 -0.00356
V12 0.00935 0.00829 0.01382
Ag1 -0.01525 -0.01178 -0.01693
Ag2 0.01379 -0.01185 -0.01244
Au1 -0.00137 -0.00160 -0.00239
Au2 0.00065 -0.00205 -0.00588
Au3 -0.00212 0.00010 -0.00307
Au4 -0.00002 -0.00156 -0.00196
Au5 0.00150 -0.00080 -0.00224
Au6 0.00063 0.00061 -0.00204
Au7 -0.01112 -0.01252 -0.01307
Au8 -0.00057 -0.00322 0.00350
Au9 0.00099 0.00068 0.00041

V6 moved by 0.01500 0.00000 0.00001
O1 -0.00096 0.01143 0.00341
O2 -0.00807 -0.00224 -0.00335
O3 0.05459 0.01098 0.01011
O4 0.00553 0.00932 -0.01053
O5 -0.00432 0.00232 -0.00437
O6 0.05893 -0.00757 0.07050
O7 -0.00082 0.00197 -0.00257
O8 0.00279 -0.00056 0.00003
O9 -0.01030 -0.00356 0.00198
O10 -0.00273 -0.00189 -0.01288
O11 -0.00057 -0.00140 0.00009
O12 -0.00848 -0.00861 -0.00803
O13 0.00170 0.00682 0.01067
O14 -0.01038 -0.00554 -0.00293
O15 -0.00188 0.00860 0.01107
O16 0.06023 0.07033 -0.01676
O17 0.00076 -0.00093 -0.00087
O18 0.00657 -0.01041 0.00919
O19 0.00255 -0.00246 0.00292
O20 0.36391 -0.03529 -0.03441
O21 0.00015 0.00022 -0.00085
O22 0.00015 -0.00038 -0.00161
O23 0.01611 0.01369 0.00925
O24 -0.00257 -0.00074 0.00040
O25 -0.00067 0.01503 0.01383
O26 -0.00698 -0.00281 -0.00084
O27 -0.00027 0.00208 0.00180
O28 0.00118 -0.00314 -0.00045
O29 -0.00034 -0.00613 0.00047
O30 0.00148 -0.00158 0.00046
O31 -0.01146 0.00148 -0.00428
O32 0.00915 0.00009 -0.00024
O33 -0.00108 -0.00083 0.00130
O34 -0.00218 -0.00856 -0.00109
O35 -0.02409 0.00353 0.00462
O36 0.00223 -0.00801 -0.00705
K1 0.00006 0.00419 0.00447
V1 0.02582 -0.04423 0.03233
V2 -0.00575 -0.00464 0.00162
V3 0.01453 0.00178 0.02095
V4 0.00163 0.00106 0.00000
V5 0.02310 0.02741 -0.04420
V6 -0.59298 -0.00596 0.00038
V7 -0.00361 0.00212 0.00009
V8 -0.02091 0.00205 -0.00022
V9 0.00492 -0.01289 -0.01105
V10 -0.00352 -0.00337 -0.01660
V11 0.00731 0.01599 0.00152
V12 0.04596 0.01142 0.01062
Ag1 -0.00074 0.00129 -0.00191
Ag2 -0.00095 0.00298 -0.00228
Au1 0.00028 -0.00146 0.00051
Au2 -0.00084 0.00000 -0.00038
Au3 0.00092 0.00037 0.00017
Au4 0.00096 0.00029 0.00165
Au5 0.01252 -0.03602 -0.03500
Au6 0.00134 0.00103 -0.00195
Au7 -0.00042 0.00266 0.00284
Au8 -0.00189 -0.00777 -0.00230
Au9 0.00238 -0.00355 -0.00020

V6 moved by -0.01500 0.00000 -0.00001
O1 0.00329 -0.01065 -0.00381
O2 0.00833 0.00381 0.00570
O3 -0.06692 -0.00874 -0.00822
O4 -0.00885 -0.00988 0.01070
O5 -0.00361 -0.00219 0.00539
O6 -0.06056 0.01008 -0.06903
O7 0.00478 -0.00334 0.00242
O8 -0.00071 0.00014 0.00014
O9 0.00646 0.00300 -0.00008
O10 0.00277 -0.00877 -0.00068
O11 0.00163 -0.00056 -0.00173
O12 0.00404 0.00112 0.00126
O13 0.00240 -0.00292 -0.00635
O14 0.00800 0.00482 0.00348
O15 -0.00225 0.00559 0.00717
O16 -0.06104 -0.06595 0.01538
O17 -0.00016 -0.00011 -0.00057
O18 -0.00756 0.01014 -0.00941
O19 -0.00517 0.00543 -0.00666
O20 -0.39581 0.04399 0.04424
O21 0.00024 0.00095 -0.00176
O22 -0.00014 -0.00347 -0.00523
O23 0.00357 -0.00579 -0.00623
O24 -0.00270 -0.00128 -0.00129
O25 0.00072 0.01209 0.00830
O26 -0.00710 -0.00216 -0.00129
O27 0.00067 -0.00210 -0.00157
O28 0.00507 0.00192 -0.00514
O29 -0.00406 0.00536 -0.00076
O30 0.00404 -0.00424 0.00270
O31 0.01014 -0.00217 0.00499
O32 0.00658 -0.00192 -0.00153
O33 -0.00086 -0.00029 0.00350
O34 0.00358 0.00347 -0.00508
O35 0.02906 -0.00374 -0.00204
O36 0.00441 -0.01680 -0.01392
K1 -0.00357 -0.00560 -0.00490
V1 -0.02839 0.03978 -0.03550
V2 0.00314 0.01064 -0.00398
V3 -0.00908 0.00888 -0.00488
V4 -0.00199 0.00437 0.00184
V5 -0.02686 -0.03046 0.04007
V6 0.63876 -0.00829 -0.01282
V7 0.00162 0.00067 0.00802
V8 0.00177 0.01318 0.01358
V9 0.00063 -0.01033 -0.00461
V10 0.00325 -0.00896 -0.00012
V11 -0.00999 -0.01207 0.00330
V12 -0.03226 -0.00271 -0.00482
Ag1 0.00254 0.00224 -0.00090
Ag2 -0.00385 0.00407 -0.00037
Au1 -0.00048 -0.00031 0.00168
Au2 -0.00045 0.00017 0.00130
Au3 -0.00359 -0.00040 -0.00072
Au4 -0.00121 -0.00166 -0.00125
Au5 -0.01086 0.03744 0.03638
Au6 -0.00020 0.00047 0.00279
Au7 -0.00155 -0.00323 -0.00180
Au8 0.00019 0.00184 0.00445
Au9 0.00022 0.00540 0.00033

V6 moved by 0.00698 0.01328 -0.00001
O1 0.00254 -0.00062 0.00025
O2 0.00330 0.00084 0.00266
O3 0.03315 0.31814 0.24514
O4 -0.00337 -0.00273 0.00339
O5 -0.00318 0.00515 -0.00166
O6 0.01167 0.03042 -0.00717
O7 0.00026 -0.00003 -0.00052
O8 0.00054 0.00005 0.00113
O9 -0.00382 0.00235 -0.00163
O10 -0.00032 -0.00408 -0.00892
O11 -0.00229 -0.00211 0.00059
O12 -0.00458 -0.00029 -0.00251
O13 -0.00069 0.01666 0.02092
O14 -0.02306 -0.01122 -0.00667
O15 -0.00146 0.00833 0.01159
O16 0.07880 0.19192 -0.03320
O17 -0.00026 -0.00033 -0.00002
O18 0.01496 -0.02347 0.01850
O19 0.00030 -0.00015 0.00010
O20 0.11587 0.03357 0.00375
O21 0.00012 0.00026 -0.00074
O22 0.00015 -0.00017 -0.00172
O23 0.01241 0.00690 0.00561
O24 -0.00245 -0.00534 -0.00261
O25 -0.00025 0.01404 0.01205
O26 -0.00771 -0.00289 -0.00169
O27 0.00020 -0.00071 0.00002
O28 0.00045 -0.00483 -0.00102
O29 -0.01070 -0.00907 0.00349
O30 0.00310 -0.00352 0.00268
O31 -0.00599 0.00143 -0.00182
O32 0.01232 -0.00276 -0.00205
O33 -0.00403 -0.00545 0.00474
O34 -0.00013 -0.00304 -0.00056
O35 0.00566 0.00627 0.00234
O36 0.00335 -0.01163 -0.00906
K1 0.00695 0.00608 0.00869
V1 -0.01281 0.00726 -0.01396
V2 0.00006 0.00526 -0.00402
V3 0.00617 -0.00021 0.01115
V4 0.00272 0.00576 0.00072
V5 0.05707 0.05214 -0.08743
V6 -0.28494 -0.62877 -0.13894
V7 -0.00116 0.00110 0.00109
V8 -0.01251 0.00867 0.00335
V9 0.00452 -0.01080 -0.01031
V10 -0.01117 0.00404 -0.02189
V11 0.01386 0.01080 -0.00394
V12 0.01657 -0.00415 0.00487
Ag1 -0.00080 -0.00069 -0.00001
Ag2 -0.00046 0.00145 -0.00256
Au1 -0.00027 -0.00130 0.00023
Au2 -0.00050 -0.00052 -0.00040
Au3 -0.00082 0.00034 0.00020
Au4 -0.00018 -0.00137 -0.00027
Au5 -0.00017 -0.00823 -0.00970
Au6 0.00079 -0.00010 -0.00083
Au7 0.00062 0.00770 0.00472
Au8 -0.00823 -0.00091 0.00294
Au9 -0.00019 0.00451 0.00102

V6 moved by -0.00698 -0.01328 0.00001
O1 -0.00024 0.00135 -0.00074
O2 -0.00298 0.00071 -0.00025
O3 -0.04130 -0.33009 -0.26319
O4 -0.00011 0.00206 -0.00307
O5 -0.00458 -0.00506 0.00255
O6 -0.01257 -0.02694 0.00428
O7 0.00360 -0.00122 0.00028
O8 0.00152 -0.00045 -0.00093
O9 -0.00008 -0.00284 0.00328
O10 0.00027 -0.00650 -0.00486
O11 0.00333 0.00015 -0.00219
O12 -0.00006 -0.00709 -0.00420
O13 0.00466 -0.01263 -0.01627
O14 0.02043 0.01046 0.00723
O15 -0.00265 0.00588 0.00670
O16 -0.07193 -0.17499 0.02594
O17 0.00084 -0.00071 -0.00140
O18 -0.01571 0.02285 -0.01832
O19 -0.00285 0.00306 -0.00375
O20 -0.11790 -0.02940 -0.00158
O21 0.00023 0.00086 -0.00181
O22 -0.00015 -0.00364 -0.00506
O23 0.00735 0.00118 -0.00246
O24 -0.00286 0.00342 0.00186
O25 0.00029 0.01312 0.01014
O26 -0.00635 -0.00207 -0.00040
O27 0.00019 0.00068 0.00019
O28 0.00577 0.00355 -0.00449
O29 0.00690 0.00846 -0.00409
O30 0.00245 -0.00235 0.00053
O31 0.00473 -0.00243 0.00270
O32 0.00348 0.00087 0.00024
O33 0.00221 0.00442 -0.00005
O34 0.00147 -0.00226 -0.00565
O35 -0.00002 -0.00662 -0.00001
O36 0.00329 -0.01313 -0.01186
K1 -0.01065 -0.00744 -0.00921
V1 0.01019 -0.01091 0.01035
V2 -0.00257 0.00084 0.00157
V3 -0.00062 0.01074 0.00544
V4 -0.00298 -0.00045 0.00098
V5 -0.05943 -0.05406 0.08116
V6 0.28603 0.61896 0.16788
V7 -0.00082 0.00170 0.00689
V8 -0.00701 0.00638 0.00992
V9 0.00102 -0.01240 -0.00548
V10 0.01064 -0.01623 0.00490
V11 -0.01709 -0.00635 0.00885
V12 -0.00283 0.01295 0.00103
Ag1 0.00259 0.00421 -0.00284
Ag2 -0.00429 0.00557 -0.00010
Au1 0.00007 -0.00048 0.00193
Au2 -0.00080 0.00067 0.00129
Au3 -0.00181 -0.00042 -0.00077
Au4 -0.00008 -0.00002 0.00065
Au5 0.00258 0.00850 0.01001
Au6 0.00034 0.00157 0.00165
Au7 -0.00255 -0.00837 -0.00374
Au8 0.00660 -0.00495 -0.00073
Au9 0.00278 -0.00267 -0.00092

V6 moved by 0.00007 0.00541 0.01399
O1 -0.00209 0.01488 0.01049
O2 -0.01458 -0.00515 -0.00540
O3 0.00804 0.37805 0.38645
O4 0.01011 0.01265 -0.01616
O5 -0.01786 0.00938 -0.00313
O6 0.04776 0.00298 0.15164
O7 -0.00029 0.00171 -0.00348
O8 0.00436 -0.00125 -0.00204
O9 -0.00299 -0.00030 0.00336
O10 0.00136 -0.00097 -0.00012
O11 -0.00180 -0.00194 -0.00295
O12 -0.00100 0.00305 0.00534
O13 0.00341 0.00397 0.00132
O14 0.00154 0.00095 0.00067
O15 -0.00212 0.00506 0.00545
O16 -0.00301 0.00794 0.03376
O17 0.00274 -0.00147 -0.00301
O18 -0.00211 0.00166 -0.00335
O19 -0.00355 0.00330 -0.00601
O20 -0.08697 0.04294 0.06062
O21 0.00321 0.00420 -0.00620
O22 0.00027 -0.00417 -0.00704
O23 0.00776 0.00381 -0.00011
O24 -0.00181 -0.00706 -0.00625
O25 0.00024 0.01171 0.00796
O26 -0.00955 -0.00300 -0.00433
O27 0.00133 0.00019 0.00017
O28 0.00443 0.00133 -0.00768
O29 -0.00636 0.00039 0.00613
O30 -0.00047 0.00132 -0.00416
O31 0.00322 -0.00272 0.00696
O32 0.00956 -0.00181 -0.00219
O33 -0.00416 -0.00384 0.00564
O34 0.00147 0.00117 -0.00056
O35 0.02407 0.00159 0.00752
O36 0.00352 -0.01362 -0.01318
K1 0.00920 0.00616 0.00787
V1 0.04137 -0.05849 0.03640
V2 -0.00891 -0.00739 0.00877
V3 0.01611 -0.00618 0.00282
V4 0.00115 0.00386 0.01017
V5 -0.01291 -0.01522 0.01025
V6 0.00776 -0.40106 -0.70018
V7 -0.00384 0.00090 0.01216
V8 -0.00399 0.01058 0.00948
V9 0.00517 -0.01344 0.00067
V10 -0.00106 -0.00505 -0.00040
V11 0.00231 -0.00149 -0.00832
V12 -0.00614 -0.00349 -0.01352
Ag1 0.00037 0.00117 0.00663
Ag2 -0.00297 0.00390 0.00104
Au1 0.00008 -0.00059 0.00349
Au2 -0.00065 0.00110 0.00213
Au3 -0.00218 0.00034 -0.00157
Au4 0.00059 0.00096 0.00323
Au5 -0.00884 0.01046 0.01115
Au6 -0.00021 0.00085 0.00271
Au7 -0.00026 0.00158 -0.00168
Au8 -0.01012 0.00273 0.00386
Au9 0.00030 0.00083 -0.00327

V6 moved by -0.00007 -0.00541 -0.01399
O1 0.00432 -0.01391 -0.01092
O2 0.01472 0.00672 0.00777
O3 -0.01901 -0.41140 -0.41206
O4 -0.01338 -0.01310 0.01625
O5 0.01041 -0.00960 0.00418
O6 -0.04438 -0.00353 -0.14508
O7 0.00423 -0.00302 0.00329
O8 -0.00225 0.00083 0.00221
O9 -0.00084 -0.00018 -0.00172
O10 -0.00143 -0.00970 -0.01367
O11 0.00291 0.00000 0.00131
O12 -0.00360 -0.01047 -0.01201
O13 0.00060 -0.00035 0.00291
O14 -0.00384 -0.00160 -0.00015
O15 -0.00201 0.00912 0.01277
O16 0.00294 -0.00735 -0.03477
O17 -0.00214 0.00042 0.00156
O18 0.00103 -0.00176 0.00303
O19 0.00099 -0.00038 0.00234
O20 0.08504 -0.04219 -0.05842
O21 -0.00286 -0.00307 0.00363
O22 -0.00028 0.00032 0.00022
O23 0.01187 0.00414 0.00318
O24 -0.00350 0.00525 0.00552
O25 -0.00021 0.01545 0.01422
O26 -0.00448 -0.00195 0.00226
O27 -0.00092 -0.00021 0.00006
O28 0.00185 -0.00252 0.00212
O29 0.00216 -0.00124 -0.00649
O30 0.00599 -0.00714 0.00732
O31 -0.00462 0.00179 -0.00621
O32 0.00616 -0.00005 0.00039
O33 0.00218 0.00269 -0.00077
O34 -0.00013 -0.00640 -0.00553
O35 -0.01890 -0.00212 -0.00524
O36 0.00312 -0.01115 -0.00776
K1 -0.01310 -0.00766 -0.00842
V1 -0.04317 0.05324 -0.03907
V2 0.00625 0.01332 -0.01111
V3 -0.01090 0.01695 0.01383
V4 -0.00151 0.00141 -0.00845
V5 0.00897 0.01205 -0.01341
V6 -0.00004 0.43926 0.71734
V7 0.00184 0.00192 -0.00412
V8 -0.01531 0.00458 0.00371
V9 0.00033 -0.00982 -0.01641
V10 0.00081 -0.00737 -0.01623
V11 -0.00501 0.00589 0.01298
V12 0.02006 0.01235 0.01954
Ag1 0.00145 0.00239 -0.00961
Ag2 -0.00181 0.00316 -0.00367
Au1 -0.00027 -0.00117 -0.00132
Au2 -0.00064 -0.00093 -0.00122
Au3 -0.00046 -0.00042 0.00096
Au4 -0.00082 -0.00235 -0.00285
Au5 0.01111 -0.00987 -0.01070
Au6 0.00132 0.00061 -0.00188
Au7 -0.00174 -0.00221 0.00272
Au8 0.00864 -0.00867 -0.00169
Au9 0.00229 0.00101 0.00336

V7 moved by 0.01500 0.00000 0.00001
O1 0.00095 0.00454 0.00271
O2 0.00559 0.01060 0.00927
O3 -0.00501 0.00101 0.00116
O4 -0.00148 -0.00050 -0.00124
O5 -0.00223 -0.00076 0.00033
O6 0.00259 -0.00204 0.00324
O7 0.01077 -0.01543 0.01124
O8 0.00411 -0.00599 -0.00013
O9 -0.00419 -0.00284 0.00378
O10 0.00066 -0.00348 -0.00442
O11 -0.01218 -0.00695 -0.00430
O12 -0.00287 -0.00231 -0.00069
O13 0.00098 0.00216 0.00315
O14 -0.00241 -0.00085 0.00130
O15 -0.00516 0.01005 0.00263
O16 -0.00077 -0.00037 0.00064
O17 0.39131 -0.07459 -0.06808
O18 -0.00359 0.00216 -0.00248
O19 0.06902 -0.01070 0.06668
O20 0.00061 0.00048 0.00119
O21 0.08984 0.08653 -0.02490
O22 0.06405 0.02686 0.02359
O23 0.00052 -0.00028 -0.00406
O24 -0.00260 0.00386 0.00896
O25 -0.00693 0.01100 0.00850
O26 -0.02229 -0.00175 -0.00250
O27 -0.00258 -0.00673 0.00159
O28 -0.00359 -0.00266 -0.00522
O29 -0.00029 -0.00071 -0.00033
O30 -0.00466 -0.00329 -0.00212
O31 -0.00219 0.00113 -0.00071
O32 0.01027 0.00082 -0.00485
O33 0.00684 0.01111 -0.00883
O34 0.00024 -0.00040 -0.00112
O35 0.00277 -0.00051 0.00161
O36 -0.00075 0.00175 -0.00596
K1 -0.00041 -0.00137 -0.00104
V1 -0.01381 -0.00763 -0.00749
V2 0.00441 0.01742 -0.00112
V3 -0.00234 0.01008 -0.00168
V4 0.02671 0.03677 -0.04767
V5 0.00088 -0.00281 -0.00379
V6 0.00313 0.00028 -0.00356
V7 -0.68061 0.00807 0.03072
V8 0.02495 -0.03844 0.04548
V9 0.03425 -0.00582 0.00122
V10 0.00884 -0.01061 0.00747
V11 -0.00586 -0.00686 0.00523
V12 0.00906 0.00296 -0.00092
Ag1 -0.00107 -0.00161 -0.00325
Ag2 -0.00106 0.00754 0.00167
Au1 0.00094 -0.00751 0.00147
Au2 0.00010 0.00382 0.00351
Au3 -0.00008 0.00052 -0.00314
Au4 0.01329 -0.03569 -0.03617
Au5 0.00236 0.00147 0.00217
Au6 0.00262 0.00118 0.00074
Au7 -0.00125 -0.00034 -0.00064
Au8 -0.00177 -0.00272 0.00183
Au9 0.00137 0.00039 -0.00064

V7 moved by -0.01500 0.00000 -0.00001
O1 0.00130 -0.00345 -0.00292
O2 -0.00560 -0.00918 -0.00703
O3 -0.00559 -0.00069 -0.00108
O4 -0.00175 0.00007 0.00128
O5 -0.00552 0.00079 0.00054
O6 -0.00442 0.00562 -0.00588
O7 -0.00676 0.01398 -0.01132
O8 -0.00184 0.00550 0.00023
O9 0.00033 0.00234 -0.00206
O10 -0.00068 -0.00711 -0.00923
O11 0.01304 0.00496 0.00259
O12 -0.00168 -0.00507 -0.00596
O13 0.00299 0.00203 0.00147
O14 -0.00019 0.00009 -0.00083
O15 0.00099 0.00421 0.01550
O16 -0.00029 0.00084 -0.00049
O17 -0.36092 0.06446 0.05807
O18 0.00270 -0.00255 0.00238
O19 -0.07268 0.01516 -0.07542
O20 -0.00093 0.00142 0.00170
O21 -0.09079 -0.09114 0.02450
O22 -0.06311 -0.03141 -0.03110
O23 0.01892 0.00808 0.00698
O24 -0.00270 -0.00566 -0.00959
O25 0.00687 0.01618 0.01369
O26 0.00848 -0.00330 0.00030
O27 0.00294 0.00660 -0.00131
O28 0.00985 0.00147 -0.00054
O29 -0.00394 -0.00017 -0.00002
O30 0.01017 -0.00269 0.00531
O31 0.00086 -0.00202 0.00152
O32 0.00564 -0.00274 0.00295
O33 -0.00869 -0.01210 0.01353
O34 0.00112 -0.00477 -0.00498
O35 0.00294 0.00004 0.00075
O36 0.00729 -0.02626 -0.01480
K1 -0.00319 0.00003 0.00067
V1 0.01159 0.00261 0.00425
V2 -0.00715 -0.01118 -0.00126
V3 0.00773 0.00053 0.01799
V4 -0.02673 -0.03143 0.04919
V5 -0.00417 -0.00023 -0.00083
V6 0.00835 -0.00208 0.00342
V7 0.64954 0.00983 -0.00959
V8 -0.04390 0.05322 -0.03230
V9 -0.02868 -0.01731 -0.01682
V10 -0.00927 -0.00179 -0.02392
V11 0.00307 0.01103 -0.00054
V12 0.00450 0.00571 0.00670
Ag1 0.00316 0.00494 0.00028
Ag2 -0.00393 -0.00067 -0.00447
Au1 -0.00115 0.00571 0.00065
Au2 -0.00140 -0.00364 -0.00258
Au3 -0.00262 -0.00061 0.00255
Au4 -0.01314 0.03399 0.03623
Au5 -0.00016 -0.00048 -0.00122
Au6 -0.00152 0.00026 0.00005
Au7 -0.00072 -0.00025 0.00171
Au8 0.00021 -0.00315 0.00037
Au9 0.00123 0.00142 0.00072

V7 moved by 0.00698 0.01328 -0.00001
O1 0.00130 0.00081 0.00043
O2 0.00196 0.00275 0.00474
O3 -0.00491 0.00109 0.00090
O4 -0.00456 -0.00499 0.00202
O5 -0.00119 -0.00221 0.00106
O6 0.00006 0.00063 -0.00025
O7 0.01790 -0.02804 0.01950
O8 -0.00693 -0.01041 0.00268
O9 -0.00516 -0.00426 0.00472
O10 0.00087 -0.00281 -0.00290
O11 -0.02465 -0.01289 -0.00725
O12 -0.00239 -0.00348 -0.00280
O13 0.00112 -0.00395 -0.00113
O14 -0.00517 -0.00176 0.00140
O15 -0.00273 0.00677 0.00735
O16 -0.00028 0.00018 0.00018
O17 0.09312 0.02682 -0.00413
O18 -0.00125 -0.00107 0.00095
O19 0.00858 0.03210 -0.01206
O20 -0.00005 0.00084 0.00196
O21 0.10796 0.20253 -0.04062
O22 0.05658 0.25859 0.20827
O23 0.01224 0.00379 0.00322
O24 -0.00458 0.01081 0.01705
O25 -0.00267 0.01731 0.01201
O26 -0.00649 0.00276 -0.00150
O27 -0.00061 -0.00033 0.00229
O28 0.00101 0.00331 -0.00468
O29 -0.00232 -0.00039 0.00060
O30 -0.00264 -0.00154 -0.00051
O31 -0.00036 -0.00106 0.00132
O32 0.01214 0.00304 0.00046
O33 -0.00243 -0.00305 0.00538
O34 0.00068 -0.00349 -0.00337
O35 0.00177 -0.00053 0.00091
O36 0.00431 -0.01334 -0.00972
K1 -0.00015 -0.00246 -0.00106
V1 -0.00337 -0.00117 -0.00338
V2 0.01359 0.01239 -0.00696
V3 -0.00669 0.01579 -0.00881
V4 0.05501 0.06112 -0.08435
V5 0.00197 0.00361 -0.00237
V6 0.00516 -0.00100 -0.00189
V7 -0.30479 -0.59007 -0.10065
V8 -0.01916 0.01679 -0.00416
V9 0.01347 -0.01991 -0.00640
V10 -0.00050 -0.01084 -0.00623
V11 -0.00042 0.00461 0.00015
V12 0.00886 0.00568 -0.00047
Ag1 -0.01232 0.01323 0.00747
Ag2 0.00970 0.01637 0.01013
Au1 -0.00139 0.00259 0.00184
Au2 0.00075 0.00820 0.00666
Au3 -0.00103 -0.00080 -0.00162
Au4 -0.00087 -0.00549 -0.00775
Au5 0.00098 0.00014 0.00015
Au6 0.00138 0.00136 0.00153
Au7 -0.00065 -0.00060 -0.00050
Au8 -0.00078 -0.00435 0.00125
Au9 0.00101 0.00022 -0.00101

V7 moved by -0.00698 -0.01328 0.00001
O1 0.00094 0.00024 -0.00068
O2 -0.00204 -0.00142 -0.00256
O3 -0.00569 -0.00080 -0.00086
O4 0.00122 0.00447 -0.00183
O5 -0.00662 0.00227 -0.00015
O6 -0.00195 0.00298 -0.00246
O7 -0.01408 0.02693 -0.01992
O8 0.00862 0.00971 -0.00229
O9 0.00135 0.00382 -0.00309
O10 -0.00090 -0.00783 -0.01083
O11 0.02570 0.01089 0.00549
O12 -0.00216 -0.00394 -0.00391
O13 0.00295 0.00802 0.00563
O14 0.00258 0.00100 -0.00097
O15 -0.00136 0.00743 0.01100
O16 -0.00074 0.00034 -0.00009
O17 -0.09219 -0.02974 0.00363
O18 0.00044 0.00062 -0.00099
O19 -0.01207 -0.02919 0.00889
O20 -0.00026 0.00106 0.00091
O21 -0.11896 -0.21998 0.04717
O22 -0.05694 -0.25103 -0.19884
O23 0.00715 0.00402 -0.00034
O24 -0.00066 -0.01266 -0.01793
O25 0.00280 0.00982 0.01020
O26 -0.00753 -0.00779 -0.00056
O27 0.00103 0.00045 -0.00194
O28 0.00530 -0.00452 -0.00083
O29 -0.00189 -0.00049 -0.00096
O30 0.00809 -0.00419 0.00360
O31 -0.00099 0.00021 -0.00056
O32 0.00352 -0.00498 -0.00230
O33 0.00074 0.00217 -0.00082
O34 0.00070 -0.00166 -0.00270
O35 0.00391 0.00005 0.00142
O36 0.00224 -0.01115 -0.01101
K1 -0.00349 0.00114 0.00070
V1 0.00150 -0.00368 0.00019
V2 -0.01577 -0.00664 0.00437
V3 0.01224 -0.00531 0.02540
V4 -0.05605 -0.05670 0.08767
V5 -0.00534 -0.00657 -0.00210
V6 0.00631 -0.00082 0.00185
V7 0.31585 0.60336 0.07945
V8 0.00032 -0.00271 0.01786
V9 -0.00806 -0.00346 -0.00939
V10 0.00005 -0.00146 -0.01076
V11 -0.00245 -0.00055 0.00462
V12 0.00473 0.00299 0.00640
Ag1 0.01409 -0.00971 -0.01036
Ag2 -0.01445 -0.00935 -0.01267
Au1 0.00119 -0.00440 0.00034
Au2 -0.00207 -0.00797 -0.00565
Au3 -0.00166 0.00073 0.00105
Au4 0.00038 0.00479 0.00883
Au5 0.00123 0.00087 0.00082
Au6 -0.00031 0.00013 -0.00071
Au7 -0.00133 0.00002 0.00158
Au8 -0.00077 -0.00148 0.00095
Au9 0.00159 0.00161 0.00111

V7 moved by 0.00007 0.00541 0.01399
O1 0.00103 -0.00102 -0.00318
O2 -0.00247 -0.00011 -0.00148
O3 -0.00495 -0.00176 -0.00355
O4 -0.00503 -0.00377 0.00350
O5 -0.00478 0.00039 0.00175
O6 -0.00285 0.00334 -0.00567
O7 0.00080 0.00157 -0.00261
O8 -0.00397 0.00044 0.00701
O9 -0.00057 0.00132 -0.00316
O10 -0.00042 -0.00673 -0.01022
O11 0.00218 0.00003 -0.00063
O12 -0.00263 -0.00618 -0.00700
O13 0.00209 -0.00640 -0.00572
O14 -0.00533 -0.00177 -0.00226
O15 -0.00092 0.00971 0.01492
O16 0.00360 0.00496 -0.00612
O17 -0.11122 0.05246 0.06695
O18 -0.00198 0.00091 -0.00205
O19 0.04458 0.00007 0.13379
O20 0.00180 0.00042 -0.00065
O21 -0.01117 0.00298 0.04066
O22 0.04006 0.31090 0.32716
O23 -0.00316 -0.00231 -0.00640
O24 -0.00174 0.00213 0.00047
O25 0.00023 0.02004 0.02008
O26 0.00780 0.00072 0.00498
O27 0.00145 0.00503 0.00292
O28 0.00049 0.00033 0.00065
O29 0.00086 -0.00131 -0.00220
O30 0.00452 -0.00512 0.00891
O31 -0.00465 0.00400 -0.00579
O32 -0.00300 0.00457 -0.00499
O33 0.01084 0.01348 -0.01303
O34 0.00166 -0.00286 -0.00328
O35 -0.00040 -0.00166 -0.00168
O36 -0.00163 0.00181 -0.00035
K1 -0.00227 -0.00059 0.00195
V1 0.00582 0.00088 0.00164
V2 0.00301 -0.00117 -0.01327
V3 0.00318 0.00508 0.01378
V4 -0.00870 -0.00965 0.00946
V5 -0.00008 0.00157 0.00905
V6 0.00228 -0.00227 0.00843
V7 0.01422 -0.36455 -0.65337
V8 0.03334 -0.04439 0.04893
V9 -0.00465 -0.01947 -0.02678
V10 0.01228 -0.01440 -0.01344
V11 -0.00838 -0.00833 0.01254
V12 0.01180 0.00384 0.01170
Ag1 -0.01581 0.02113 0.00786
Ag2 0.01301 0.01773 0.01174
Au1 -0.00125 -0.00124 -0.00173
Au2 -0.00007 0.00038 -0.00117
Au3 -0.00204 -0.00011 0.00239
Au4 -0.00960 0.01106 0.01481
Au5 0.00203 0.00166 0.00367
Au6 0.00024 0.00154 -0.00039
Au7 -0.00082 0.00058 0.00220
Au8 -0.00001 -0.00134 0.00581
Au9 0.00137 0.00142 0.00248

V7 moved by -0.00007 -0.00541 -0.01399
O1 0.00121 0.00208 0.00293
O2 0.00253 0.00156 0.00373
O3 -0.00564 0.00206 0.00360
O4 0.00185 0.00338 -0.00352
O5 -0.00297 -0.00036 -0.00084
O6 0.00098 0.00028 0.00297
O7 0.00331 -0.00319 0.00265
O8 0.00602 -0.00090 -0.00682
O9 -0.00330 -0.00183 0.00489
O10 0.00041 -0.00385 -0.00342
O11 -0.00141 -0.00212 -0.00104
O12 -0.00191 -0.00125 0.00029
O13 0.00195 0.01035 0.01018
O14 0.00268 0.00098 0.00272
O15 -0.00319 0.00455 0.00342
O16 -0.00463 -0.00446 0.00623
O17 0.11511 -0.05260 -0.06753
O18 0.00110 -0.00133 0.00200
O19 -0.05253 0.00743 -0.14550
O20 -0.00211 0.00148 0.00354
O21 0.01092 -0.00136 -0.04236
O22 -0.03676 -0.28706 -0.31158
O23 0.02264 0.01005 0.00930
O24 -0.00350 -0.00369 -0.00103
O25 -0.00014 0.00713 0.00208
O26 -0.02162 -0.00563 -0.00701
O27 -0.00104 -0.00500 -0.00270
O28 0.00574 -0.00159 -0.00613
O29 -0.00509 0.00044 0.00185
O30 0.00103 -0.00067 -0.00573
O31 0.00330 -0.00487 0.00658
O32 0.01853 -0.00626 0.00307
O33 -0.01266 -0.01450 0.01772
O34 -0.00030 -0.00230 -0.00282
O35 0.00603 0.00116 0.00399
O36 0.00824 -0.02640 -0.02039
K1 -0.00134 -0.00077 -0.00234
V1 -0.00793 -0.00584 -0.00472
V2 -0.00569 0.00696 0.01094
V3 0.00216 0.00561 0.00243
V4 0.00884 0.01520 -0.00890
V5 -0.00320 -0.00447 -0.01356
V6 0.00919 0.00045 -0.00851
V7 -0.01678 0.33242 0.64599
V8 -0.05280 0.05969 -0.03600
V9 0.01000 -0.00391 0.01087
V10 -0.01247 0.00199 -0.00359
V11 0.00561 0.01250 -0.00782
V12 0.00186 0.00489 -0.00583
Ag1 0.01735 -0.01730 -0.01067
Ag2 -0.01752 -0.01046 -0.01423
Au1 0.00107 -0.00062 0.00393
Au2 -0.00120 -0.00020 0.00214
Au3 -0.00063 0.00006 -0.00296
Au4 0.00918 -0.01200 -0.01394
Au5 0.00016 -0.00065 -0.00270
Au6 0.00083 -0.00004 0.00126
Au7 -0.00116 -0.00117 -0.00114
Au8 -0.00153 -0.00448 -0.00357
Au9 0.00123 0.00039 -0.00240

V8 moved by 0.01500 0.00000 0.00001
O1 -0.00228 0.00756 -0.00161
O2 0.00293 0.00463 0.00073
O3 -0.00483 -0.00295 -0.00250
O4 -0.00829 -0.00226 0.00390
O5 -0.00435 0.00038 0.00052
O6 -0.00053 0.00118 -0.00035
O7 -0.00069 0.00304 -0.00300
O8 -0.01246 -0.00297 -0.00214
O9 -0.00316 -0.00133 0.00173
O10 -0.00091 -0.00676 -0.01014
O11 0.00349 -0.00073 -0.00072
O12 -0.00334 -0.00611 -0.00543
O13 0.00222 0.00055 0.00052
O14 -0.00011 0.00054 0.00083
O15 -0.00283 0.01054 0.01079
O16 0.00333 0.00476 -0.00420
O17 -0.01184 0.00561 0.00277
O18 0.00056 -0.00062 0.00075
O19 0.10223 -0.08770 0.04239
O20 0.00228 -0.00747 -0.00584
O21 0.00893 0.01380 -0.01433
O22 -0.00137 -0.00984 -0.01482
O23 0.35107 0.11945 0.07794
O24 -0.00241 -0.00212 -0.00203
O25 -0.00303 0.01199 0.01785
O26 -0.00476 -0.00361 0.00178
O27 -0.00540 0.00194 0.00200
O28 0.00157 -0.00123 -0.00194
O29 -0.01175 0.00228 0.00457
O30 -0.00301 -0.00087 0.00121
O31 0.00728 -0.01203 0.01199
O32 0.00596 -0.00041 -0.00175
O33 0.08089 0.01363 -0.07791
O34 -0.00135 -0.01650 -0.00875
O35 0.00489 0.00016 0.00100
O36 0.08984 -0.09477 -0.07997
K1 -0.00161 0.00000 -0.00044
V1 0.00380 -0.01397 -0.00415
V2 0.02281 0.00046 -0.00554
V3 0.00571 0.00591 0.01231
V4 -0.00523 -0.00327 0.01025
V5 -0.00559 -0.00257 0.00083
V6 -0.00556 0.00191 0.00492
V7 0.03334 -0.02771 0.06125
V8 -0.69122 0.01531 0.00182
V9 0.00945 -0.01111 -0.01879
V10 0.00101 -0.00732 -0.00933
V11 0.03057 0.05554 -0.03115
V12 0.00219 0.01321 0.00080
Ag1 -0.00094 0.00330 -0.00154
Ag2 -0.00091 0.00438 -0.00014
Au1 0.00175 -0.01122 -0.00489
Au2 -0.00196 0.00232 0.00196
Au3 0.00216 0.00018 0.00001
Au4 0.00093 -0.00417 -0.00180
Au5 0.01626 0.03369 0.03199
Au6 0.00226 0.00669 0.00010
Au7 0.00037 -0.00124 -0.00090
Au8 -0.00114 -0.00305 0.00237
Au9 0.00279 0.00097 0.00427

V8 moved by -0.01500 0.00000 -0.00001
O1 0.00462 -0.00671 0.00141
O2 -0.00304 -0.00317 0.00151
O3 -0.00577 0.00328 0.00259
O4 0.00505 0.00175 -0.00384
O5 -0.00349 -0.00030 0.00043
O6 -0.00135 0.00244 -0.00232
O7 0.00460 -0.00436 0.00282
O8 0.01437 0.00240 0.00216
O9 -0.00068 0.00085 -0.00002
O10 0.00090 -0.00381 -0.00349
O11 -0.00246 -0.00127 -0.00094
O12 -0.00120 -0.00126 -0.00122
O13 0.00184 0.00355 0.00404
O14 -0.00249 -0.00131 -0.00037
O15 -0.00121 0.00388 0.00766
O16 -0.00442 -0.00431 0.00439
O17 0.01262 -0.00669 -0.00430
O18 -0.00134 0.00012 -0.00074
O19 -0.10193 0.08448 -0.04202
O20 -0.00252 0.00927 0.00861
O21 -0.00869 -0.01280 0.01187
O22 0.00140 0.00619 0.00819
O23 -0.35605 -0.12489 -0.08437
O24 -0.00289 0.00019 0.00124
O25 0.00315 0.01521 0.00419
O26 -0.00940 -0.00140 -0.00391
O27 0.00588 -0.00196 -0.00178
O28 0.00475 0.00008 -0.00368
O29 0.00769 -0.00322 -0.00496
O30 0.00849 -0.00487 0.00181
O31 -0.00874 0.01128 -0.01133
O32 0.00976 -0.00146 -0.00004
O33 -0.08083 -0.01267 0.07730
O34 0.00275 0.01156 0.00283
O35 0.00076 -0.00066 0.00134
O36 -0.08292 0.07156 0.06046
K1 -0.00201 -0.00134 0.00005
V1 -0.00578 0.00937 0.00112
V2 -0.02544 0.00555 0.00336
V3 -0.00022 0.00462 0.00402
V4 0.00503 0.00867 -0.00857
V5 0.00227 -0.00036 -0.00546
V6 0.01713 -0.00381 -0.00512
V7 -0.03549 0.03043 -0.05334
V8 0.69205 0.01665 0.02145
V9 -0.00389 -0.01214 0.00338
V10 -0.00145 -0.00511 -0.00763
V11 -0.03356 -0.05160 0.03579
V12 0.01146 -0.00461 0.00505
Ag1 0.00273 0.00025 -0.00143
Ag2 -0.00388 0.00263 -0.00251
Au1 -0.00226 0.00905 0.00680
Au2 0.00059 -0.00210 -0.00100
Au3 -0.00484 -0.00028 -0.00062
Au4 -0.00116 0.00281 0.00226
Au5 -0.01441 -0.03298 -0.03128
Au6 -0.00113 -0.00527 0.00065
Au7 -0.00236 0.00067 0.00198
Au8 -0.00038 -0.00282 -0.00017
Au9 -0.00017 0.00079 -0.00423

V8 moved by 0.00698 0.01328 -0.00001
O1 0.00008 0.00571 0.00031
O2 0.00734 -0.00277 0.00312
O3 -0.00500 -0.00283 -0.00198
O4 -0.00175 -0.00065 0.00149
O5 -0.00295 -0.00009 -0.00049
O6 0.00224 -0.00305 0.00215
O7 0.00245 -0.00194 0.00021
O8 -0.01243 0.00148 -0.00239
O9 -0.00347 -0.00188 0.00276
O10 -0.00059 -0.00605 -0.00924
O11 -0.00209 -0.00313 -0.00170
O12 -0.00346 -0.00750 -0.00618
O13 0.00183 0.00244 0.00213
O14 -0.00013 0.00054 0.00126
O15 -0.00126 0.00165 0.00664
O16 0.00255 0.00364 -0.00371
O17 0.00941 -0.00550 -0.00292
O18 -0.00166 0.00116 -0.00133
O19 -0.01829 0.09469 -0.02382
O20 0.00081 -0.00666 -0.00299
O21 -0.00626 -0.00957 0.00706
O22 0.00192 0.00476 0.00352
O23 0.29165 0.15511 0.08128
O24 -0.00285 -0.00060 0.00069
O25 -0.00332 0.01318 0.01796
O26 -0.00650 -0.00048 0.00023
O27 -0.00372 0.00584 0.00329
O28 0.00097 -0.00402 0.00049
O29 -0.01413 0.00191 0.00591
O30 -0.00006 0.00166 -0.00063
O31 0.00890 -0.01485 0.01528
O32 0.01114 -0.00156 -0.00120
O33 0.06508 0.04602 -0.08511
O34 -0.00281 -0.01753 -0.00808
O35 0.00480 0.00000 0.00169
O36 -0.03848 0.19934 0.14030
K1 -0.00113 -0.00030 -0.00104
V1 -0.00989 -0.00164 -0.00936
V2 0.01160 -0.00894 -0.00527
V3 0.00304 0.00734 0.00916
V4 0.00470 0.00779 -0.00521
V5 -0.00427 -0.00413 -0.00049
V6 -0.00435 0.00412 0.00367
V7 -0.02580 0.01910 -0.03100
V8 -0.32180 -0.60831 -0.09157
V9 0.00748 -0.01754 -0.01843
V10 -0.00118 0.00002 -0.00568
V11 0.04130 0.06705 -0.04253
V12 0.00133 0.01651 -0.00112
Ag1 0.00136 -0.00038 0.00074
Ag2 -0.00279 0.00263 -0.00192
Au1 -0.00332 0.02406 0.01768
Au2 -0.00023 0.00275 0.00237
Au3 0.00178 0.00105 0.00112
Au4 -0.00033 0.00307 0.00166
Au5 0.01803 0.03303 0.02684
Au6 0.00371 0.00980 0.00118
Au7 0.00032 -0.00183 -0.00090
Au8 -0.00157 -0.00332 0.00193
Au9 0.00208 -0.00041 0.00217

V8 moved by -0.00698 -0.01328 0.00001
O1 0.00218 -0.00470 -0.00055
O2 -0.00723 0.00417 -0.00082
O3 -0.00560 0.00319 0.00209
O4 -0.00149 0.00021 -0.00148
O5 -0.00488 0.00016 0.00142
O6 -0.00415 0.00670 -0.00487
O7 0.00149 0.00059 -0.00037
O8 0.01429 -0.00190 0.00244
O9 -0.00035 0.00141 -0.00105
O10 0.00058 -0.00453 -0.00439
O11 0.00308 0.00114 0.00005
O12 -0.00107 0.00013 -0.00046
O13 0.00223 0.00167 0.00245
O14 -0.00248 -0.00132 -0.00081
O15 -0.00286 0.01261 0.01170
O16 -0.00367 -0.00323 0.00392
O17 -0.00849 0.00430 0.00138
O18 0.00086 -0.00163 0.00132
O19 0.01807 -0.09385 0.02243
O20 -0.00117 0.00856 0.00591
O21 0.00640 0.01042 -0.00939
O22 -0.00187 -0.00835 -0.01010
O23 -0.29239 -0.15376 -0.08569
O24 -0.00245 -0.00132 -0.00146
O25 0.00348 0.01397 0.00404
O26 -0.00767 -0.00452 -0.00236
O27 0.00420 -0.00583 -0.00305
O28 0.00534 0.00282 -0.00608
O29 0.01008 -0.00284 -0.00633
O30 0.00555 -0.00744 0.00373
O31 -0.01034 0.01410 -0.01460
O32 0.00463 -0.00033 -0.00059
O33 -0.06349 -0.04487 0.08294
O34 0.00415 0.01263 0.00232
O35 0.00086 -0.00049 0.00065
O36 0.03973 -0.21784 -0.15375
K1 -0.00250 -0.00104 0.00065
V1 0.00781 -0.00327 0.00629
V2 -0.01421 0.01482 0.00297
V3 0.00241 0.00321 0.00715
V4 -0.00486 -0.00233 0.00680
V5 0.00098 0.00119 -0.00416
V6 0.01605 -0.00602 -0.00385
V7 0.02328 -0.01594 0.03815
V8 0.32293 0.62379 0.11059
V9 -0.00195 -0.00562 0.00295
V10 0.00072 -0.01230 -0.01119
V11 -0.04418 -0.06331 0.04683
V12 0.01230 -0.00792 0.00695
Ag1 0.00044 0.00390 -0.00368
Ag2 -0.00200 0.00437 -0.00075
Au1 0.00307 -0.02590 -0.01555
Au2 -0.00109 -0.00255 -0.00142
Au3 -0.00448 -0.00111 -0.00171
Au4 0.00008 -0.00438 -0.00118
Au5 -0.01600 -0.03216 -0.02620
Au6 -0.00260 -0.00839 -0.00038
Au7 -0.00231 0.00126 0.00201
Au8 0.00004 -0.00255 0.00027
Au9 0.00052 0.00220 -0.00210

V8 moved by 0.00007 0.00541 0.01399
O1 -0.00116 0.00749 0.00333
O2 0.00615 0.00049 0.00812
O3 -0.00491 -0.00101 -0.00300
O4 -0.00248 -0.00395 0.00698
O5 -0.00133 -0.00061 -0.00228
O6 0.00333 -0.00207 0.00334
O7 -0.00088 0.00362 -0.00505
O8 -0.01141 -0.00029 0.00329
O9 0.00083 0.00324 -0.00503
O10 -0.00048 -0.00775 -0.01136
O11 0.00003 -0.00122 -0.00199
O12 -0.00381 -0.00452 -0.00386
O13 0.00145 -0.00090 -0.00277
O14 -0.00453 -0.00165 -0.00252
O15 -0.00128 -0.00096 0.00176
O16 0.00294 0.00365 -0.00588
O17 -0.00495 0.00185 0.00015
O18 -0.00588 0.00516 -0.00761
O19 0.02778 -0.02026 0.05574
O20 0.00175 0.00026 -0.00245
O21 0.00380 0.00711 -0.00823
O22 -0.00164 -0.00368 -0.00828
O23 0.15898 0.09725 0.08965
O24 -0.00216 -0.00255 -0.00389
O25 -0.00118 0.01754 0.01789
O26 0.00231 0.00213 -0.00365
O27 -0.00155 0.00583 0.00839
O28 0.00307 -0.00147 -0.00408
O29 0.00992 -0.00440 -0.00588
O30 0.00636 -0.00357 0.00390
O31 -0.01147 0.01178 -0.01412
O32 0.01242 -0.00218 -0.00367
O33 -0.05033 -0.00046 0.13758
O34 0.00215 0.00895 0.00779
O35 -0.00012 -0.00135 -0.00072
O36 -0.10595 0.29264 0.26898
K1 -0.00200 -0.00023 0.00322
V1 -0.00891 -0.00601 -0.01884
V2 0.00365 -0.00346 -0.01773
V3 0.00105 0.00375 0.01770
V4 -0.00113 -0.00044 0.01001
V5 0.00161 -0.00337 0.00950
V6 -0.00272 0.00053 0.00350
V7 0.01863 -0.01665 0.03292
V8 -0.01647 -0.35988 -0.64794
V9 -0.00829 -0.02081 -0.01103
V10 -0.00068 -0.00105 0.00503
V11 -0.03712 -0.05243 0.03169
V12 0.01497 -0.00418 0.01198
Ag1 0.00149 0.00211 0.00589
Ag2 -0.00165 0.00440 0.00126
Au1 -0.00418 0.03401 0.02840
Au2 0.00048 0.00149 0.00107
Au3 0.00095 0.00153 -0.00092
Au4 0.00011 -0.00038 -0.00214
Au5 0.01273 0.01491 0.01906
Au6 0.00151 0.00144 -0.00318
Au7 -0.00139 0.00109 0.00275
Au8 -0.00120 -0.00190 0.00332
Au9 0.00282 0.00139 0.00392

V8 moved by -0.00007 -0.00541 -0.01399
O1 0.00343 -0.00644 -0.00360
O2 -0.00607 0.00095 -0.00578
O3 -0.00568 0.00133 0.00307
O4 -0.00072 0.00353 -0.00692
O5 -0.00645 0.00066 0.00318
O6 -0.00522 0.00570 -0.00607
O7 0.00482 -0.00496 0.00487
O8 0.01334 -0.00012 -0.00311
O9 -0.00465 -0.00371 0.00672
O10 0.00046 -0.00286 -0.00231
O11 0.00097 -0.00076 0.00035
O12 -0.00073 -0.00284 -0.00280
O13 0.00260 0.00499 0.00730
O14 0.00192 0.00088 0.00297
O15 -0.00290 0.01511 0.01657
O16 -0.00400 -0.00317 0.00604
O17 0.00582 -0.00301 -0.00165
O18 0.00506 -0.00562 0.00758
O19 -0.02916 0.02233 -0.05830
O20 -0.00207 0.00165 0.00530
O21 -0.00363 -0.00623 0.00588
O22 0.00165 0.00017 0.00170
O23 -0.14571 -0.09030 -0.08643
O24 -0.00314 0.00064 0.00311
O25 0.00120 0.00965 0.00433
O26 -0.01621 -0.00699 0.00148
O27 0.00194 -0.00579 -0.00813
O28 0.00323 0.00028 -0.00149
O29 -0.01399 0.00344 0.00544
O30 -0.00080 -0.00223 -0.00073
O31 0.01001 -0.01255 0.01477
O32 0.00338 0.00030 0.00187
O33 0.05320 0.00402 -0.13943
O34 -0.00081 -0.01396 -0.01367
O35 0.00577 0.00087 0.00306
O36 0.10243 -0.29325 -0.27363
K1 -0.00163 -0.00111 -0.00359
V1 0.00683 0.00109 0.01572
V2 -0.00630 0.00925 0.01529
V3 0.00438 0.00682 -0.00132
V4 0.00095 0.00589 -0.00843
V5 -0.00491 0.00043 -0.01409
V6 0.01427 -0.00240 -0.00360
V7 -0.02110 0.01955 -0.02596
V8 0.00764 0.34703 0.65061
V9 0.01361 -0.00262 -0.00477
V10 0.00022 -0.01115 -0.02180
V11 0.03439 0.05664 -0.02708
V12 -0.00132 0.01277 -0.00611
Ag1 0.00032 0.00143 -0.00872
Ag2 -0.00313 0.00261 -0.00392
Au1 0.00426 -0.03520 -0.02616
Au2 -0.00179 -0.00130 -0.00014
Au3 -0.00361 -0.00159 0.00037
Au4 -0.00035 -0.00095 0.00260
Au5 -0.01045 -0.01367 -0.01781
Au6 -0.00040 0.00000 0.00399
Au7 -0.00060 -0.00165 -0.00164
Au8 -0.00032 -0.00396 -0.00112
Au9 -0.00023 0.00042 -0.00385

V9 moved by 0.01500 0.00000 0.00001
O1 0.00159 -0.00036 -0.00089
O2 0.00188 0.00066 0.00130
O3 -0.00610 -0.00066 -0.00171
O4 0.00536 0.00857 -0.00979
O5 0.00153 -0.00724 -0.00532
O6 -0.00244 0.00348 -0.00345
O7 0.00093 0.00151 -0.00003
O8 -0.00783 0.00413 0.00286
O9 0.00133 0.00269 -0.00069
O10 -0.00039 -0.00846 -0.00958
O11 0.00229 0.00609 -0.00125
O12 -0.00197 -0.00373 -0.00349
O13 0.00346 0.00183 0.00237
O14 0.00002 -0.00001 0.00026
O15 -0.00241 -0.00253 0.00345
O16 -0.00134 -0.00079 0.00088
O17 -0.01839 -0.00343 -0.00350
O18 0.00700 -0.00938 0.00860
O19 -0.00758 0.00226 -0.00125
O20 -0.00052 0.00120 0.00147
O21 -0.00830 0.00009 0.00157
O22 -0.00855 0.00029 -0.00158
O23 0.01076 0.00382 0.00500
O24 -0.00607 0.00564 -0.00152
O25 0.06458 -0.03631 -0.03450
O26 0.46992 0.11357 0.16494
O27 -0.00064 -0.00434 -0.00802
O28 0.08557 0.01811 -0.07652
O29 -0.00375 0.00013 -0.00036
O30 0.07368 -0.07545 0.02172
O31 0.00072 -0.00156 0.00126
O32 0.00053 0.00033 0.00241
O33 -0.00334 -0.00280 0.00501
O34 -0.00097 -0.00187 -0.00275
O35 0.00386 0.00044 0.00190
O36 0.00099 -0.01433 -0.00498
K1 -0.00604 -0.00261 0.00965
V1 -0.00510 -0.00543 0.00522
V2 0.02400 -0.02269 0.04154
V3 -0.00431 0.00917 0.01336
V4 0.00801 -0.01205 0.00208
V5 -0.00571 0.00457 -0.00398
V6 0.00788 -0.00005 0.00226
V7 0.03043 -0.00301 -0.00239
V8 -0.00304 0.00939 -0.00607
V9 -0.75617 -0.03847 -0.09208
V10 0.02093 0.03902 -0.03084
V11 0.00036 0.00294 0.00076
V12 0.00373 0.00457 0.00420
Ag1 0.02015 0.01847 0.00741
Ag2 0.00359 -0.00205 -0.00635
Au1 0.00057 0.00265 0.00238
Au2 -0.00066 -0.00352 -0.00189
Au3 -0.00148 0.00068 0.00081
Au4 -0.00079 0.00226 0.00263
Au5 0.00059 -0.00012 -0.00067
Au6 0.00729 -0.00328 -0.00300
Au7 -0.00096 -0.00014 0.00092
Au8 0.00007 -0.00335 -0.00006
Au9 0.00120 0.00145 0.00029

V9 moved by -0.01500 0.00000 -0.00001
O1 0.00067 0.00139 0.00062
O2 -0.00181 0.00085 0.00104
O3 -0.00451 0.00093 0.00172
O4 -0.00846 -0.00887 0.00968
O5 -0.00926 0.00722 0.00618
O6 0.00054 0.00016 0.00071
O7 0.00293 -0.00274 -0.00022
O8 0.00979 -0.00453 -0.00262
O9 -0.00514 -0.00312 0.00233
O10 0.00036 -0.00219 -0.00416
O11 -0.00112 -0.00794 -0.00031
O12 -0.00258 -0.00371 -0.00324
O13 0.00060 0.00220 0.00212
O14 -0.00264 -0.00076 0.00018
O15 -0.00174 0.01659 0.01468
O16 0.00032 0.00131 -0.00080
O17 0.01939 0.00259 0.00228
O18 -0.00775 0.00887 -0.00857
O19 0.00507 0.00053 -0.00219
O20 0.00023 0.00070 0.00139
O21 0.00865 0.00120 -0.00422
O22 0.00840 -0.00407 -0.00516
O23 0.00901 0.00416 -0.00197
O24 0.00072 -0.00743 0.00070
O25 -0.06454 0.06257 0.05600
O26 -0.45159 -0.10687 -0.15065
O27 0.00101 0.00421 0.00810
O28 -0.08096 -0.02090 0.07598
O29 -0.00047 -0.00101 -0.00001
O30 -0.06926 0.07396 -0.02001
O31 -0.00208 0.00071 -0.00051
O32 0.01513 -0.00217 -0.00423
O33 0.00132 0.00159 -0.00009
O34 0.00227 -0.00340 -0.00348
O35 0.00180 -0.00093 0.00042
O36 0.00557 -0.01046 -0.01583
K1 0.00236 0.00126 -0.00989
V1 0.00292 0.00049 -0.00822
V2 -0.02646 0.02862 -0.04368
V3 0.00972 0.00142 0.00315
V4 -0.00834 0.01706 -0.00024
V5 0.00237 -0.00746 -0.00050
V6 0.00360 -0.00176 -0.00226
V7 -0.03252 0.00575 0.01026
V8 -0.01638 0.00577 0.01889
V9 0.73137 0.00081 0.05600
V10 -0.02124 -0.05124 0.01414
V11 -0.00304 0.00143 0.00402
V12 0.00986 0.00414 0.00175
Ag1 -0.01819 -0.01467 -0.01017
Ag2 -0.00831 0.00913 0.00371
Au1 -0.00077 -0.00440 -0.00015
Au2 -0.00065 0.00366 0.00275
Au3 -0.00119 -0.00072 -0.00135
Au4 0.00065 -0.00369 -0.00230
Au5 0.00157 0.00110 0.00162
Au6 -0.00599 0.00525 0.00437
Au7 -0.00102 -0.00044 0.00018
Au8 -0.00159 -0.00251 0.00228
Au9 0.00141 0.00037 -0.00020

V9 moved by 0.00698 0.01328 -0.00001
O1 0.00069 0.00124 0.00138
O2 -0.00268 -0.00176 0.00014
O3 -0.00579 0.00002 -0.00066
O4 -0.01091 -0.01249 0.01177
O5 -0.00084 -0.00599 -0.00410
O6 0.00044 -0.00003 0.00078
O7 0.00401 -0.00519 0.00091
O8 0.01259 -0.00623 -0.00282
O9 0.00017 0.00173 -0.00134
O10 -0.00042 -0.00804 -0.00884
O11 0.00950 -0.00502 0.00157
O12 -0.00231 -0.00322 -0.00298
O13 0.00295 0.00081 0.00168
O14 0.00003 -0.00026 0.00094
O15 -0.00415 -0.00332 0.00481
O16 -0.00167 -0.00148 0.00156
O17 -0.01807 0.00180 -0.00295
O18 0.00742 -0.01094 0.01027
O19 -0.00510 0.00439 -0.00278
O20 0.00038 0.00091 0.00097
O21 -0.00253 0.00212 -0.00091
O22 -0.00425 0.00408 -0.00004
O23 0.01259 0.00743 0.00272
O24 -0.00507 0.00375 -0.00035
O25 -0.01554 0.21735 0.18123
O26 0.31755 0.13455 0.13059
O27 0.00201 0.00803 0.00869
O28 0.06812 0.05050 -0.07841
O29 0.00043 -0.00100 0.00004
O30 -0.01168 0.11461 -0.00658
O31 -0.00129 0.00048 -0.00058
O32 -0.00093 -0.00005 0.00306
O33 -0.00330 -0.00363 0.00580
O34 0.00019 -0.00588 -0.00508
O35 0.00411 0.00055 0.00217
O36 -0.00100 -0.01172 -0.00396
K1 -0.00496 -0.00477 0.00560
V1 0.00522 0.00355 -0.01063
V2 -0.03219 0.02665 -0.04570
V3 -0.00281 0.01136 0.01333
V4 -0.00539 -0.00185 -0.00203
V5 -0.00596 0.00705 -0.00533
V6 0.00563 0.00088 -0.00123
V7 0.01861 -0.01149 -0.00208
V8 -0.00607 0.00215 -0.00554
V9 -0.36753 -0.59921 -0.19772
V10 0.03038 0.04476 -0.04064
V11 -0.00177 0.00690 0.00373
V12 0.00466 0.00202 0.00334
Ag1 0.01673 0.01446 0.00551
Ag2 -0.00363 -0.00008 0.00225
Au1 0.00228 0.00556 0.00369
Au2 -0.00092 0.00487 0.00210
Au3 -0.00095 -0.00100 -0.00044
Au4 0.00168 0.00219 0.00307
Au5 0.00034 -0.00032 0.00061
Au6 0.00110 0.02145 0.01922
Au7 -0.00121 -0.00021 0.00031
Au8 -0.00032 -0.00395 0.00011
Au9 0.00146 0.00087 -0.00021

V9 moved by -0.00698 -0.01328 0.00001
O1 0.00157 -0.00021 -0.00164
O2 0.00278 0.00326 0.00220
O3 -0.00482 0.00028 0.00070
O4 0.00789 0.01227 -0.01193
O5 -0.00693 0.00600 0.00496
O6 -0.00234 0.00367 -0.00351
O7 -0.00013 0.00392 -0.00115
O8 -0.01075 0.00593 0.00306
O9 -0.00397 -0.00216 0.00300
O10 0.00039 -0.00261 -0.00488
O11 -0.00860 0.00316 -0.00324
O12 -0.00224 -0.00420 -0.00373
O13 0.00111 0.00324 0.00282
O14 -0.00264 -0.00051 -0.00050
O15 0.00009 0.01737 0.01311
O16 0.00063 0.00197 -0.00145
O17 0.01914 -0.00286 0.00162
O18 -0.00815 0.01040 -0.01025
O19 0.00258 -0.00150 -0.00084
O20 -0.00070 0.00099 0.00191
O21 0.00293 -0.00094 -0.00169
O22 0.00417 -0.00794 -0.00679
O23 0.00711 0.00048 0.00028
O24 -0.00022 -0.00570 -0.00050
O25 0.01930 -0.19666 -0.16879
O26 -0.31463 -0.13743 -0.12409
O27 -0.00163 -0.00825 -0.00863
O28 -0.06521 -0.05336 0.07864
O29 -0.00468 0.00014 -0.00040
O30 0.01356 -0.11556 0.00749
O31 -0.00004 -0.00137 0.00138
O32 0.01658 -0.00183 -0.00486
O33 0.00129 0.00245 -0.00091
O34 0.00117 0.00066 -0.00110
O35 0.00156 -0.00103 0.00016
O36 0.00751 -0.01302 -0.01683
K1 0.00130 0.00341 -0.00596
V1 -0.00742 -0.00852 0.00766
V2 0.02977 -0.02094 0.04391
V3 0.00821 -0.00077 0.00318
V4 0.00515 0.00722 0.00385
V5 0.00261 -0.00994 0.00081
V6 0.00589 -0.00271 0.00118
V7 -0.02083 0.01438 0.01016
V8 -0.01322 0.01287 0.01854
V9 0.35894 0.57697 0.17890
V10 -0.03084 -0.05656 0.02432
V11 -0.00092 -0.00262 0.00094
V12 0.00891 0.00669 0.00258
Ag1 -0.01480 -0.01087 -0.00833
Ag2 -0.00103 0.00705 -0.00496
Au1 -0.00248 -0.00733 -0.00149
Au2 -0.00036 -0.00478 -0.00127
Au3 -0.00172 0.00097 -0.00010
Au4 -0.00190 -0.00359 -0.00274
Au5 0.00183 0.00129 0.00034
Au6 0.00004 -0.01993 -0.01834
Au7 -0.00077 -0.00038 0.00078
Au8 -0.00120 -0.00192 0.00210
Au9 0.00114 0.00095 0.00030

V9 moved by 0.00007 0.00541 0.01399
O1 0.00145 -0.00086 -0.00272
O2 -0.00213 -0.00043 -0.00033
O3 -0.00581 -0.00267 -0.00404
O4 -0.00122 0.00095 -0.00209
O5 -0.00029 -0.00473 -0.00373
O6 -0.00256 0.00374 -0.00519
O7 0.00472 -0.00374 0.00218
O8 -0.00008 -0.00010 0.00033
O9 0.00069 0.00022 -0.00581
O10 0.00002 -0.00715 -0.01075
O11 0.00521 0.00047 0.00592
O12 -0.00274 -0.00586 -0.00688
O13 0.00169 0.00302 0.00402
O14 -0.00385 -0.00153 -0.00179
O15 -0.00203 0.01753 0.02130
O16 0.00240 0.00422 -0.00476
O17 -0.01646 0.00035 0.00422
O18 -0.01110 0.01163 -0.01221
O19 0.00171 0.00017 0.00250
O20 0.00228 0.00014 -0.00123
O21 -0.00322 -0.00176 0.00507
O22 -0.00124 0.00457 0.00532
O23 0.01822 0.00851 -0.00303
O24 -0.00416 0.00574 0.00253
O25 -0.06181 0.30081 0.31678
O26 0.18576 0.08683 0.13715
O27 -0.00142 0.00293 -0.00081
O28 -0.03855 0.00511 0.12254
O29 0.00253 -0.00171 -0.00218
O30 0.01250 0.00436 0.04302
O31 -0.00530 0.00436 -0.00726
O32 0.01823 -0.00336 -0.00580
O33 -0.00094 -0.00098 0.00182
O34 0.00047 -0.00798 -0.00942
O35 0.00044 -0.00121 -0.00088
O36 0.00200 -0.00855 -0.00525
K1 0.00336 -0.00133 0.01582
V1 0.00012 -0.00193 0.00394
V2 0.00758 -0.00915 0.00653
V3 -0.00327 0.01102 0.01359
V4 -0.00443 -0.00339 -0.00966
V5 0.00497 -0.01025 0.00492
V6 0.00233 -0.00131 0.00800
V7 0.00954 -0.00587 -0.01499
V8 -0.01964 -0.00067 0.00323
V9 -0.08120 -0.39520 -0.69049
V10 -0.02645 -0.06004 0.01026
V11 -0.00202 0.00644 0.01420
V12 0.00987 0.00314 0.01319
Ag1 0.01165 0.01019 0.00196
Ag2 -0.00747 0.00925 -0.00200
Au1 0.00070 -0.00011 -0.00188
Au2 -0.00109 0.00175 -0.00237
Au3 -0.00004 0.00040 0.00360
Au4 0.00310 0.00142 0.00190
Au5 0.00091 0.00178 0.00416
Au6 -0.00273 0.03062 0.02999
Au7 -0.00152 0.00082 0.00188
Au8 -0.00106 -0.00201 0.00334
Au9 0.00139 0.00137 0.00235

V9 moved by -0.00007 -0.00541 -0.01399
O1 0.00082 0.00187 0.00245
O2 0.00222 0.00194 0.00264
O3 -0.00481 0.00297 0.00408
O4 -0.00178 -0.00111 0.00184
O5 -0.00750 0.00472 0.00461
O6 0.00064 -0.00007 0.00243
O7 -0.00080 0.00241 -0.00235
O8 0.00192 -0.00021 -0.00012
O9 -0.00450 -0.00070 0.00746
O10 -0.00004 -0.00348 -0.00293
O11 -0.00418 -0.00241 -0.00757
O12 -0.00180 -0.00155 0.00018
O13 0.00236 0.00102 0.00048
O14 0.00125 0.00076 0.00225
O15 -0.00206 -0.00345 -0.00331
O16 -0.00346 -0.00375 0.00492
O17 0.01744 -0.00141 -0.00568
O18 0.01040 -0.01219 0.01231
O19 -0.00429 0.00275 -0.00621
O20 -0.00263 0.00179 0.00414
O21 0.00364 0.00291 -0.00770
O22 0.00124 -0.00843 -0.01214
O23 0.00111 -0.00078 0.00616
O24 -0.00115 -0.00770 -0.00332
O25 0.06805 -0.30005 -0.31652
O26 -0.19135 -0.09134 -0.13877
O27 0.00190 -0.00331 0.00085
O28 0.04027 -0.01018 -0.12185
O29 -0.00677 0.00084 0.00182
O30 -0.00768 -0.01019 -0.04096
O31 0.00396 -0.00523 0.00803
O32 -0.00261 0.00153 0.00408
O33 -0.00108 -0.00024 0.00307
O34 0.00093 0.00270 0.00315
O35 0.00524 0.00073 0.00321
O36 0.00468 -0.01629 -0.01579
K1 -0.00686 -0.00006 -0.01590
V1 -0.00233 -0.00308 -0.00684
V2 -0.00976 0.01500 -0.00761
V3 0.00869 -0.00037 0.00282
V4 0.00411 0.00881 0.01144
V5 -0.00834 0.00740 -0.00951
V6 0.00924 -0.00053 -0.00804
V7 -0.01174 0.00879 0.02319
V8 0.00060 0.01604 0.01008
V9 0.07681 0.40291 0.69022
V10 0.02598 0.04784 -0.02689
V11 -0.00068 -0.00218 -0.00954
V12 0.00370 0.00555 -0.00727
Ag1 -0.00994 -0.00677 -0.00495
Ag2 0.00281 -0.00225 -0.00078
Au1 -0.00089 -0.00165 0.00407
Au2 -0.00020 -0.00160 0.00323
Au3 -0.00267 -0.00046 -0.00420
Au4 -0.00331 -0.00282 -0.00152
Au5 0.00126 -0.00085 -0.00323
Au6 0.00366 -0.02978 -0.02943
Au7 -0.00046 -0.00140 -0.00080
Au8 -0.00045 -0.00387 -0.00117
Au9 0.00121 0.00045 -0.00227

V10 moved by 0.01500 0.00000 0.00001
O1 0.00030 0.00243 0.00300
O2 0.00001 0.00049 0.00160
O3 -0.00779 0.00271 0.00203
O4 -0.00396 -0.00281 0.00321
O5 0.00000 -0.00507 -0.00013
O6 -0.00285 0.00339 -0.00297
O7 -0.00656 -0.00081 -0.00274
O8 0.00202 0.00056 0.00062
O9 -0.00030 0.00088 -0.00219
O10 -0.00318 -0.01213 -0.00508
O11 -0.02123 0.00176 0.00151
O12 -0.00145 0.00083 0.00022
O13 -0.00009 0.01466 0.00948
O14 -0.01075 -0.00226 -0.00471
O15 0.04300 0.02786 0.03185
O16 0.00754 0.01393 -0.01232
O17 0.00121 0.00103 -0.00555
O18 0.09213 -0.02072 0.09240
O19 -0.00373 0.00352 -0.00477
O20 0.00224 0.00063 0.00152
O21 -0.00795 -0.00121 -0.00217
O22 -0.00305 0.00242 -0.00805
O23 0.00948 0.00360 0.00233
O24 -0.01015 -0.00433 -0.00374
O25 -0.00086 0.01741 0.01906
O26 -0.01411 -0.00637 -0.00305
O27 0.00057 0.00158 0.00193
O28 0.07506 0.07409 -0.01963
O29 -0.00101 -0.00122 -0.00103
O30 0.00931 -0.01204 0.01161
O31 0.00480 -0.00585 0.00501
O32 0.38166 -0.04293 -0.06801
O33 -0.00061 -0.00044 0.00224
O34 0.00102 -0.00218 -0.00199
O35 0.01015 0.01191 0.01155
O36 0.00206 -0.01162 -0.00969
K1 0.00495 0.00768 0.00641
V1 0.00203 -0.00416 -0.00521
V2 -0.00425 0.00562 -0.00947
V3 0.00790 0.01820 0.00884
V4 0.03568 0.01139 0.00908
V5 0.02799 -0.05554 0.02580
V6 0.00238 -0.01139 0.00307
V7 0.00808 -0.00354 0.01898
V8 -0.00847 0.00589 0.00682
V9 0.02366 0.01181 -0.04493
V10 -0.64464 -0.00345 -0.01832
V11 -0.00516 0.00338 -0.00109
V12 -0.01129 -0.00156 -0.00226
Ag1 0.00157 0.00123 -0.00145
Ag2 -0.00494 0.00065 0.00081
Au1 0.00347 0.00047 0.00311
Au2 -0.00108 -0.00314 -0.00256
Au3 -0.00128 -0.00048 -0.00099
Au4 -0.00055 -0.00005 0.00149
Au5 0.00055 0.00071 -0.00042
Au6 0.00079 0.00008 -0.00161
Au7 0.00014 0.00042 0.00214
Au8 0.01780 -0.03909 -0.03818
Au9 0.00177 0.00114 -0.00333

V10 moved by -0.01500 0.00000 -0.00001
O1 0.00196 -0.00144 -0.00331
O2 -0.00001 0.00097 0.00067
O3 -0.00281 -0.00246 -0.00203
O4 0.00077 0.00242 -0.00322
O5 -0.00796 0.00521 0.00113
O6 0.00097 0.00022 0.00026
O7 0.01046 -0.00023 0.00243
O8 0.00006 -0.00094 -0.00040
O9 -0.00353 -0.00135 0.00390
O10 0.00322 0.00166 -0.00865
O11 0.02188 -0.00348 -0.00291
O12 -0.00311 -0.00829 -0.00697
O13 0.00421 -0.01079 -0.00511
O14 0.00833 0.00156 0.00521
O15 -0.04717 -0.01298 -0.01264
O16 -0.00870 -0.01360 0.01260
O17 -0.00076 -0.00203 0.00420
O18 -0.09082 0.01774 -0.08607
O19 0.00126 -0.00067 0.00121
O20 -0.00259 0.00128 0.00137
O21 0.00829 0.00217 -0.00012
O22 0.00310 -0.00633 0.00134
O23 0.01010 0.00428 0.00064
O24 0.00510 0.00244 0.00299
O25 0.00096 0.00960 0.00293
O26 0.00022 0.00142 0.00103
O27 -0.00017 -0.00159 -0.00169
O28 -0.06839 -0.07107 0.01308
O29 -0.00323 0.00036 0.00068
O30 -0.00392 0.00639 -0.00865
O31 -0.00620 0.00501 -0.00429
O32 -0.39697 0.04838 0.07576
O33 -0.00129 -0.00064 0.00254
O34 0.00034 -0.00302 -0.00416
O35 -0.00445 -0.01242 -0.00925
O36 0.00471 -0.01326 -0.01141
K1 -0.00852 -0.00887 -0.00672
V1 -0.00409 -0.00068 0.00222
V2 0.00170 0.00022 0.00724
V3 -0.00235 -0.00803 0.00763
V4 -0.03618 -0.00626 -0.00759
V5 -0.03162 0.05289 -0.03031
V6 0.00916 0.00970 -0.00314
V7 -0.01003 0.00657 -0.01138
V8 -0.01093 0.00934 0.00645
V9 -0.01852 -0.03508 0.02961
V10 0.67422 -0.01989 -0.01584
V11 0.00244 0.00085 0.00588
V12 0.02515 0.01042 0.00829
Ag1 0.00017 0.00238 -0.00148
Ag2 0.00022 0.00631 -0.00345
Au1 -0.00407 -0.00184 -0.00036
Au2 -0.00031 0.00322 0.00338
Au3 -0.00141 0.00042 0.00043
Au4 0.00034 -0.00132 -0.00106
Au5 0.00164 0.00028 0.00137
Au6 0.00032 0.00141 0.00248
Au7 -0.00213 -0.00102 -0.00106
Au8 -0.01994 0.03373 0.04095
Au9 0.00086 0.00072 0.00342

V10 moved by 0.00698 0.01328 -0.00001
O1 0.00080 0.00096 0.00055
O2 -0.00103 0.00051 0.00062
O3 -0.00586 -0.00223 -0.00180
O4 -0.00476 -0.00424 0.00398
O5 -0.00985 -0.00691 0.00318
O6 -0.00076 0.00132 -0.00065
O7 -0.00349 -0.00005 -0.00175
O8 0.00521 -0.00213 -0.00084
O9 -0.00394 -0.00521 -0.00034
O10 -0.00179 -0.00669 -0.00440
O11 -0.00010 0.00384 -0.00098
O12 -0.00181 -0.00366 -0.00320
O13 0.00369 0.00112 0.00304
O14 0.00114 -0.00064 0.00152
O15 0.03998 0.25244 0.22113
O16 -0.00187 -0.00291 0.00341
O17 0.00248 0.00420 0.00004
O18 0.01084 0.04295 -0.01499
O19 -0.00016 -0.00035 0.00040
O20 -0.00018 0.00068 0.00212
O21 -0.00163 0.00341 -0.00307
O22 0.00061 0.00074 -0.00234
O23 0.00641 0.00222 0.00165
O24 -0.00525 0.00228 0.00041
O25 -0.00273 0.02711 0.02833
O26 -0.02493 -0.01175 -0.00488
O27 0.00090 0.00193 0.00283
O28 0.09680 0.21148 -0.03734
O29 -0.00271 -0.00019 0.00034
O30 0.01709 -0.02380 0.02245
O31 0.00059 -0.00162 0.00043
O32 0.12184 0.02594 -0.00953
O33 0.00053 0.00102 0.00106
O34 0.00099 -0.00202 -0.00206
O35 0.00615 0.00307 0.00625
O36 0.00449 -0.01774 -0.01485
K1 0.00833 0.00422 0.01046
V1 0.00162 -0.00125 -0.00494
V2 -0.01088 0.01218 -0.01623
V3 0.01693 0.01593 0.00332
V4 0.01080 -0.00377 0.00234
V5 -0.01481 0.01068 -0.01367
V6 0.00671 0.00311 -0.00095
V7 -0.00070 -0.00359 0.00439
V8 -0.01006 0.01344 0.00888
V9 0.05297 0.02928 -0.08885
V10 -0.30528 -0.60849 -0.11972
V11 -0.00197 -0.00005 0.00083
V12 0.00181 0.00541 0.00389
Ag1 0.00184 0.00959 -0.00029
Ag2 -0.00896 0.01221 0.00140
Au1 0.00256 0.02031 0.02553
Au2 -0.00329 0.00045 0.00100
Au3 -0.00166 -0.00055 -0.00077
Au4 0.00052 -0.00206 0.00119
Au5 0.00120 0.00047 0.00005
Au6 0.00054 -0.00084 -0.00189
Au7 -0.00085 -0.00071 0.00020
Au8 0.00306 -0.01102 -0.01488
Au9 0.00187 -0.00002 -0.00194

V10 moved by -0.00698 -0.01328 0.00001
O1 0.00146 0.00008 -0.00079
O2 0.00105 0.00096 0.00167
O3 -0.00477 0.00248 0.00179
O4 0.00151 0.00378 -0.00390
O5 0.00225 0.00707 -0.00238
O6 -0.00110 0.00227 -0.00202
O7 0.00747 -0.00131 0.00156
O8 -0.00310 0.00171 0.00102
O9 0.00021 0.00477 0.00189
O10 0.00177 -0.00399 -0.00937
O11 0.00117 -0.00570 -0.00068
O12 -0.00272 -0.00377 -0.00350
O13 0.00038 0.00277 0.00125
O14 -0.00356 -0.00012 -0.00100
O15 -0.04292 -0.24811 -0.21851
O16 0.00064 0.00321 -0.00308
O17 -0.00180 -0.00518 -0.00145
O18 -0.01075 -0.04309 0.01421
O19 -0.00239 0.00326 -0.00403
O20 -0.00018 0.00124 0.00078
O21 0.00195 -0.00229 0.00046
O22 -0.00063 -0.00452 -0.00452
O23 0.01317 0.00565 0.00134
O24 -0.00013 -0.00422 -0.00125
O25 0.00273 -0.00001 -0.00609
O26 0.01088 0.00680 0.00293
O27 -0.00049 -0.00191 -0.00254
O28 -0.08167 -0.19407 0.02473
O29 -0.00157 -0.00066 -0.00067
O30 -0.01151 0.01786 -0.01911
O31 -0.00190 0.00073 0.00038
O32 -0.10693 -0.02501 0.00727
O33 -0.00247 -0.00213 0.00376
O34 0.00038 -0.00317 -0.00406
O35 -0.00031 -0.00343 -0.00380
O36 0.00212 -0.00717 -0.00608
K1 -0.01171 -0.00549 -0.01059
V1 -0.00367 -0.00361 0.00180
V2 0.00817 -0.00622 0.01372
V3 -0.01180 -0.00530 0.01331
V4 -0.01104 0.00922 -0.00054
V5 0.01116 -0.01253 0.00887
V6 0.00490 -0.00476 0.00083
V7 -0.00130 0.00639 0.00373
V8 -0.00925 0.00170 0.00430
V9 -0.04668 -0.05179 0.07161
V10 0.29385 0.58270 0.12888
V11 -0.00074 0.00427 0.00383
V12 0.01161 0.00329 0.00211
Ag1 -0.00003 -0.00608 -0.00263
Ag2 0.00407 -0.00509 -0.00398
Au1 -0.00264 -0.02178 -0.02369
Au2 0.00195 -0.00029 -0.00009
Au3 -0.00103 0.00049 0.00019
Au4 -0.00074 0.00067 -0.00077
Au5 0.00099 0.00051 0.00088
Au6 0.00057 0.00234 0.00276
Au7 -0.00113 0.00011 0.00087
Au8 -0.00447 0.00460 0.01639
Au9 0.00074 0.00187 0.00202

V10 moved by 0.00007 0.00541 0.01399
O1 0.00132 -0.00187 -0.00383
O2 -0.00395 -0.00102 -0.00244
O3 -0.00337 -0.00215 -0.00240
O4 0.00033 0.00191 -0.00392
O5 -0.00777 -0.00021 0.00578
O6 -0.00480 0.00616 -0.00846
O7 0.00477 -0.00376 0.00621
O8 0.00387 -0.00111 -0.00148
O9 -0.00513 -0.00365 0.00358
O10 0.00173 -0.00116 -0.00450
O11 0.01356 -0.00035 0.00528
O12 -0.00266 -0.00609 -0.00753
O13 0.00148 0.01220 0.01471
O14 -0.01150 -0.00366 -0.00462
O15 0.02815 0.31659 0.35553
O16 0.00818 0.01161 -0.01212
O17 -0.01058 0.00588 -0.00591
O18 0.06438 -0.01198 0.15701
O19 -0.00202 0.00168 -0.00327
O20 0.00338 0.00004 -0.00081
O21 -0.00254 -0.00184 0.00366
O22 0.00179 0.00145 0.00339
O23 0.00460 0.00129 -0.00161
O24 -0.00136 0.00490 0.00802
O25 0.00157 0.01732 0.01062
O26 -0.00676 -0.00285 -0.00105
O27 0.00018 -0.00118 -0.00281
O28 -0.00105 0.01318 0.03768
O29 0.00082 -0.00141 -0.00248
O30 0.00257 -0.00264 0.00062
O31 -0.00393 0.00188 -0.00562
O32 -0.11150 0.04164 0.07482
O33 0.00432 0.00505 -0.00504
O34 0.00092 -0.00484 -0.00715
O35 0.00014 -0.00121 -0.00130
O36 0.00655 -0.02045 -0.01991
K1 0.00563 0.00545 -0.00025
V1 0.00372 -0.00295 0.00778
V2 -0.00367 0.00375 0.00428
V3 0.00618 0.00281 -0.00374
V4 -0.00839 -0.00304 -0.01720
V5 0.02918 -0.05081 0.01649
V6 -0.00094 -0.00735 0.01087
V7 0.01193 -0.00493 -0.00149
V8 -0.01086 0.01359 0.01960
V9 -0.00206 -0.02260 -0.00540
V10 -0.00145 -0.36291 -0.69117
V11 -0.00460 0.00006 0.01322
V12 0.01524 0.00853 0.00833
Ag1 -0.00081 0.00622 -0.00619
Ag2 -0.00133 0.00406 -0.00600
Au1 0.00132 0.02863 0.03627
Au2 -0.00440 0.00194 0.00207
Au3 -0.00145 -0.00015 0.00224
Au4 0.00077 0.00044 0.00569
Au5 0.00174 0.00141 0.00256
Au6 -0.00067 0.00134 0.00427
Au7 -0.00096 0.00051 0.00263
Au8 -0.01017 0.00583 0.01328
Au9 0.00035 0.00079 0.00327

V10 moved by -0.00007 -0.00541 -0.01399
O1 0.00093 0.00292 0.00358
O2 0.00403 0.00252 0.00477
O3 -0.00718 0.00238 0.00239
O4 -0.00352 -0.00229 0.00391
O5 -0.00002 0.00028 -0.00488
O6 0.00293 -0.00256 0.00578
O7 -0.00091 0.00245 -0.00646
O8 -0.00182 0.00072 0.00167
O9 0.00127 0.00316 -0.00180
O10 -0.00176 -0.00948 -0.00914
O11 -0.01282 -0.00165 -0.00697
O12 -0.00188 -0.00133 0.00084
O13 0.00251 -0.00827 -0.01044
O14 0.00905 0.00295 0.00517
O15 -0.03475 -0.33148 -0.36331
O16 -0.00934 -0.01124 0.01241
O17 0.01154 -0.00718 0.00463
O18 -0.05968 0.00632 -0.15044
O19 -0.00047 0.00118 -0.00033
O20 -0.00370 0.00186 0.00370
O21 0.00293 0.00301 -0.00632
O22 -0.00185 -0.00534 -0.01030
O23 0.01502 0.00660 0.00459
O24 -0.00399 -0.00688 -0.00888
O25 -0.00159 0.00946 0.01134
O26 -0.00706 -0.00199 -0.00102
O27 0.00022 0.00115 0.00304
O28 0.00793 -0.01466 -0.04434
O29 -0.00507 0.00054 0.00213
O30 0.00276 -0.00292 0.00226
O31 0.00259 -0.00278 0.00640
O32 0.12397 -0.04473 -0.07755
O33 -0.00627 -0.00617 0.00985
O34 0.00044 -0.00034 0.00102
O35 0.00554 0.00075 0.00371
O36 0.00001 -0.00441 -0.00112
K1 -0.00920 -0.00672 -0.00020
V1 -0.00587 -0.00197 -0.01086
V2 0.00115 0.00203 -0.00645
V3 -0.00069 0.00784 0.02015
V4 0.00833 0.00853 0.01920
V5 -0.03251 0.04797 -0.02094
V6 0.01246 0.00567 -0.01095
V7 -0.01425 0.00790 0.00974
V8 -0.00848 0.00150 -0.00647
V9 0.00711 -0.00063 -0.00908
V10 0.00075 0.38783 0.69574
V11 0.00189 0.00420 -0.00849
V12 -0.00158 0.00026 -0.00248
Ag1 0.00260 -0.00268 0.00330
Ag2 -0.00334 0.00284 0.00334
Au1 -0.00149 -0.03098 -0.03461
Au2 0.00309 -0.00182 -0.00120
Au3 -0.00123 0.00010 -0.00282
Au4 -0.00100 -0.00187 -0.00533
Au5 0.00045 -0.00042 -0.00160
Au6 0.00179 0.00012 -0.00345
Au7 -0.00104 -0.00113 -0.00159
Au8 0.00883 -0.01214 -0.01160
Au9 0.00224 0.00102 -0.00320

V11 moved by 0.01500 0.00000 0.00001
O1 -0.00515 -0.00100 -0.00180
O2 -0.01337 0.00215 0.00295
O3 -0.00880 -0.00583 0.00239
O4 -0.00729 -0.00172 -0.00054
O5 -0.00238 -0.00004 0.00053
O6 -0.00983 0.00225 -0.00619
O7 0.00094 0.00050 -0.00043
O8 0.00297 0.00025 -0.00329
O9 0.00399 0.00889 -0.01022
O10 -0.00022 -0.00286 -0.00436
O11 0.00009 -0.00148 -0.00041
O12 -0.00319 0.00849 0.00214
O13 0.00215 0.00675 0.00695
O14 0.00507 0.01109 0.00989
O15 -0.00169 0.00799 0.01037
O16 -0.00024 0.00080 -0.00114
O17 0.00215 -0.00041 -0.00071
O18 0.00444 -0.00580 0.00473
O19 0.00741 -0.00780 0.01141
O20 0.00185 -0.00549 0.00321
O21 -0.00189 -0.00227 0.00155
O22 0.00051 -0.00017 -0.00180
O23 -0.00058 -0.00315 -0.00266
O24 -0.00346 -0.00022 0.00244
O25 -0.00127 0.01366 0.01169
O26 -0.00813 -0.00309 -0.00071
O27 -0.00261 0.00070 -0.00681
O28 0.00341 -0.00085 -0.00269
O29 0.39571 -0.07812 -0.06530
O30 0.00031 -0.00060 -0.00132
O31 0.07097 -0.01117 0.06819
O32 0.00889 -0.00182 -0.00157
O33 0.07987 0.07741 -0.01702
O34 0.05322 0.02977 0.02876
O35 -0.00630 -0.00231 -0.00241
O36 0.00043 -0.00708 -0.00052
K1 -0.00552 0.00162 -0.00272
V1 0.02722 0.00150 0.00451
V2 0.00474 0.00191 0.01238
V3 -0.00107 -0.00271 0.00856
V4 0.00252 0.00237 -0.00326
V5 -0.01700 -0.00524 -0.01041
V6 0.01440 0.01219 -0.00121
V7 -0.00552 0.00492 -0.00485
V8 0.02258 0.03889 -0.04419
V9 0.00449 -0.01304 -0.00810
V10 -0.00403 -0.00482 -0.01243
V11 -0.67076 0.01872 0.02368
V12 0.03704 -0.04466 0.03071
Ag1 0.00049 0.00157 -0.00261
Ag2 -0.00189 0.00253 -0.00095
Au1 -0.00015 -0.00226 -0.00064
Au2 -0.00095 0.00074 0.00115
Au3 0.00022 -0.00461 0.00007
Au4 -0.00111 -0.00304 -0.00134
Au5 0.00205 0.00453 0.00287
Au6 0.00435 0.00312 0.00289
Au7 0.01589 -0.04057 -0.03196
Au8 0.00048 -0.00186 0.00200
Au9 0.00352 0.00082 0.00055

V11 moved by -0.01500 0.00000 -0.00001
O1 0.00731 0.00202 0.00151
O2 0.01355 -0.00082 -0.00080
O3 -0.00187 0.00598 -0.00230
O4 0.00410 0.00140 0.00038
O5 -0.00542 0.00011 0.00040
O6 0.00787 0.00124 0.00353
O7 0.00296 -0.00180 0.00024
O8 -0.00071 -0.00073 0.00343
O9 -0.00774 -0.00923 0.01176
O10 0.00021 -0.00771 -0.00928
O11 0.00099 -0.00048 -0.00118
O12 -0.00138 -0.01567 -0.00869
O13 0.00189 -0.00259 -0.00232
O14 -0.00769 -0.01179 -0.00943
O15 -0.00243 0.00625 0.00793
O16 -0.00080 -0.00031 0.00127
O17 -0.00151 -0.00067 -0.00076
O18 -0.00520 0.00528 -0.00469
O19 -0.00983 0.01060 -0.01489
O20 -0.00204 0.00725 -0.00037
O21 0.00224 0.00338 -0.00409
O22 -0.00050 -0.00364 -0.00499
O23 0.02003 0.01097 0.00557
O24 -0.00185 -0.00170 -0.00319
O25 0.00120 0.01358 0.01057
O26 -0.00590 -0.00187 -0.00138
O27 0.00297 -0.00067 0.00692
O28 0.00280 -0.00044 -0.00281
O29 -0.36996 0.06739 0.05647
O30 0.00513 -0.00514 0.00440
O31 -0.07365 0.01193 -0.07234
O32 0.00689 -0.00007 -0.00025
O33 -0.08315 -0.08393 0.02402
O34 -0.05203 -0.03557 -0.03543
O35 0.01178 0.00176 0.00472
O36 0.00611 -0.01749 -0.02022
K1 0.00185 -0.00292 0.00226
V1 -0.02916 -0.00628 -0.00738
V2 -0.00749 0.00393 -0.01434
V3 0.00650 0.01315 0.00780
V4 -0.00283 0.00296 0.00493
V5 0.01343 0.00215 0.00565
V6 -0.00289 -0.01367 0.00105
V7 0.00340 -0.00205 0.01279
V8 -0.04157 -0.02381 0.05702
V9 0.00110 -0.01029 -0.00772
V10 0.00358 -0.00742 -0.00451
V11 0.63969 0.00112 -0.00608
V12 -0.02308 0.05299 -0.02483
Ag1 0.00129 0.00197 -0.00031
Ag2 -0.00287 0.00450 -0.00171
Au1 -0.00004 0.00046 0.00278
Au2 -0.00036 -0.00057 -0.00026
Au3 -0.00292 0.00451 -0.00071
Au4 0.00096 0.00172 0.00179
Au5 0.00012 -0.00353 -0.00186
Au6 -0.00286 -0.00213 -0.00248
Au7 -0.01731 0.03939 0.03273
Au8 -0.00199 -0.00399 0.00020
Au9 -0.00093 0.00095 -0.00050

V11 moved by 0.00698 0.01328 -0.00001
O1 -0.00196 0.00548 0.00145
O2 0.00284 0.00351 0.00048
O3 -0.00596 -0.00020 0.00222
O4 -0.00335 0.00181 -0.00168
O5 -0.00364 -0.00053 0.00125
O6 -0.00722 0.00446 -0.00615
O7 0.00238 -0.00180 0.00083
O8 0.00156 0.00345 -0.00106
O9 -0.00322 -0.00247 0.00403
O10 0.00001 -0.00683 -0.00750
O11 -0.00058 -0.00123 -0.00111
O12 -0.00076 -0.00546 -0.00327
O13 0.00259 0.00247 0.00317
O14 -0.00016 0.00085 0.00338
O15 -0.00168 0.00869 0.01051
O16 -0.00418 -0.00587 0.00321
O17 0.00453 -0.00256 -0.00161
O18 0.00094 -0.00172 0.00102
O19 0.01602 -0.01743 0.02301
O20 -0.01119 -0.00999 0.00734
O21 -0.00273 -0.00385 0.00261
O22 0.00097 0.00050 -0.00050
O23 -0.01076 -0.01176 -0.00615
O24 -0.00292 -0.00035 0.00032
O25 0.00004 0.00937 0.00891
O26 -0.01058 -0.00377 -0.00117
O27 0.00017 0.00137 0.00002
O28 0.00451 0.00076 -0.00357
O29 0.08678 0.02644 0.00032
O30 0.00267 -0.00361 0.00224
O31 0.00902 0.03176 -0.01055
O32 0.00733 -0.00068 -0.00032
O33 0.09071 0.18638 -0.02812
O34 0.05604 0.26573 0.22762
O35 0.00506 -0.00026 0.00197
O36 -0.00257 0.00012 0.00639
K1 -0.00198 -0.00166 -0.00254
V1 0.00841 -0.01274 -0.00053
V2 0.00014 -0.00187 -0.00001
V3 0.00316 0.00855 0.00639
V4 0.00216 0.00460 -0.00257
V5 -0.00299 0.00134 -0.00490
V6 0.02248 0.00708 -0.00504
V7 -0.01099 0.00975 -0.01249
V8 0.05232 0.06196 -0.08378
V9 0.00422 -0.00786 -0.00557
V10 -0.00087 -0.00826 -0.01115
V11 -0.29213 -0.58203 -0.12882
V12 -0.00571 0.01543 -0.00837
Ag1 0.00086 0.00168 -0.00287
Ag2 -0.00290 0.00289 -0.00205
Au1 -0.00082 -0.00368 -0.00017
Au2 -0.00030 -0.00025 0.00163
Au3 -0.00244 0.00321 0.00064
Au4 -0.00206 0.00010 0.00087
Au5 0.00333 0.01092 0.00392
Au6 0.00370 0.02581 0.02277
Au7 0.00003 -0.00595 -0.00752
Au8 -0.00042 -0.00376 0.00115
Au9 0.00207 0.00195 0.00153

V11 moved by -0.00698 -0.01328 0.00001
O1 0.00431 -0.00446 -0.00168
O2 -0.00283 -0.00207 0.00185
O3 -0.00463 0.00064 -0.00205
O4 0.00020 -0.00217 0.00168
O5 -0.00414 0.00060 -0.00033
O6 0.00524 -0.00075 0.00336
O7 0.00151 0.00054 -0.00106
O8 0.00050 -0.00390 0.00123
O9 -0.00043 0.00217 -0.00257
O10 0.00000 -0.00373 -0.00611
O11 0.00164 -0.00073 -0.00052
O12 -0.00375 -0.00173 -0.00317
O13 0.00144 0.00164 0.00137
O14 -0.00260 -0.00175 -0.00305
O15 -0.00245 0.00550 0.00775
O16 0.00298 0.00624 -0.00291
O17 -0.00392 0.00150 0.00015
O18 -0.00178 0.00126 -0.00107
O19 -0.01857 0.02040 -0.02681
O20 0.01037 0.01151 -0.00413
O21 0.00311 0.00502 -0.00523
O22 -0.00098 -0.00434 -0.00633
O23 0.03032 0.01956 0.00900
O24 -0.00237 -0.00160 -0.00114
O25 0.00003 0.01795 0.01330
O26 -0.00345 -0.00118 -0.00094
O27 0.00027 -0.00137 0.00032
O28 0.00172 -0.00203 -0.00196
O29 -0.09117 -0.02934 0.00029
O30 0.00284 -0.00219 0.00091
O31 -0.01147 -0.03251 0.01174
O32 0.00847 -0.00122 -0.00152
O33 -0.10304 -0.20485 0.04171
O34 -0.05487 -0.25921 -0.21702
O35 0.00036 -0.00025 0.00032
O36 0.00924 -0.02472 -0.02735
K1 -0.00170 0.00032 0.00222
V1 -0.01051 0.00775 -0.00253
V2 -0.00284 0.00769 -0.00241
V3 0.00219 0.00183 0.01002
V4 -0.00247 0.00072 0.00437
V5 -0.00013 -0.00427 0.00022
V6 -0.01041 -0.00906 0.00472
V7 0.00899 -0.00697 0.02064
V8 -0.07252 -0.04767 0.09851
V9 0.00131 -0.01540 -0.01015
V10 0.00042 -0.00397 -0.00564
V11 0.30216 0.59541 0.10394
V12 0.01973 -0.00790 0.01447
Ag1 0.00092 0.00185 -0.00001
Ag2 -0.00185 0.00414 -0.00057
Au1 0.00064 0.00189 0.00229
Au2 -0.00100 0.00043 -0.00072
Au3 -0.00026 -0.00324 -0.00124
Au4 0.00186 -0.00144 -0.00045
Au5 -0.00118 -0.00979 -0.00281
Au6 -0.00275 -0.02453 -0.02165
Au7 -0.00211 0.00599 0.00918
Au8 -0.00109 -0.00207 0.00105
Au9 0.00047 -0.00014 -0.00147

V11 moved by 0.00007 0.00541 0.01399
O1 0.00144 0.00659 0.00753
O2 0.01410 0.00136 0.00458
O3 -0.00495 0.00545 0.00259
O4 -0.00479 -0.00153 0.00355
O5 -0.00138 -0.00047 -0.00158
O6 0.00188 -0.00023 0.00569
O7 -0.00148 0.00395 -0.00549
O8 -0.00879 0.00372 -0.00532
O9 0.00638 0.00899 -0.01333
O10 0.00082 -0.00617 -0.00759
O11 -0.00226 -0.00207 -0.00388
O12 -0.00236 0.00705 0.00772
O13 0.00207 -0.00011 -0.00213
O14 -0.00415 -0.00104 -0.00296
O15 -0.00176 0.00463 0.00496
O16 -0.00313 -0.00224 0.00222
O17 0.00177 -0.00109 -0.00205
O18 -0.00343 0.00162 -0.00523
O19 -0.00249 0.00375 -0.00543
O20 -0.00277 0.00324 0.00861
O21 0.00193 0.00318 -0.00496
O22 -0.00039 -0.00285 -0.00619
O23 0.01196 0.00493 0.00226
O24 -0.00229 -0.00343 -0.00444
O25 0.00162 0.00748 0.00484
O26 -0.01071 -0.00358 -0.00422
O27 0.00105 0.00355 0.00587
O28 0.00741 0.00355 -0.00976
O29 -0.11586 0.05466 0.07035
O30 0.00271 -0.00284 0.00042
O31 0.04084 0.00314 0.13723
O32 0.01074 -0.00215 -0.00325
O33 -0.00935 0.00428 0.04308
O34 0.04696 0.33080 0.34939
O35 -0.00961 -0.00417 -0.00287
O36 0.00441 -0.01090 -0.01225
K1 -0.00457 -0.00062 0.00751
V1 -0.00818 -0.00997 -0.01836
V2 0.01066 -0.00438 -0.00443
V3 -0.00224 -0.00254 0.01635
V4 0.00355 0.00126 0.00913
V5 0.00565 0.00166 0.00352
V6 0.01002 -0.00638 -0.01003
V7 -0.00164 0.00046 0.01041
V8 -0.02109 -0.00645 0.01957
V9 0.00154 -0.00756 0.00411
V10 -0.00304 -0.00711 0.00200
V11 0.01183 -0.38802 -0.67628
V12 0.04308 -0.04766 0.02575
Ag1 0.00102 0.00221 0.00087
Ag2 -0.00206 0.00337 0.00263
Au1 -0.00154 -0.00003 0.00482
Au2 -0.00043 0.00202 0.00491
Au3 -0.00262 0.00121 -0.00352
Au4 -0.00201 0.00125 0.00122
Au5 0.00175 0.00257 -0.00303
Au6 0.00267 0.03398 0.03001
Au7 -0.00922 0.00900 0.01296
Au8 0.00001 -0.00133 0.00284
Au9 0.00072 0.00204 -0.00089

V11 moved by -0.00007 -0.00541 -0.01399
O1 0.00084 -0.00551 -0.00777
O2 -0.01377 0.00013 -0.00226
O3 -0.00566 -0.00511 -0.00256
O4 0.00154 0.00109 -0.00347
O5 -0.00642 0.00053 0.00250
O6 -0.00371 0.00385 -0.00833
O7 0.00536 -0.00522 0.00526
O8 0.01061 -0.00399 0.00533
O9 -0.01013 -0.00939 0.01489
O10 -0.00084 -0.00440 -0.00606
O11 0.00328 0.00008 0.00223
O12 -0.00214 -0.01431 -0.01417
O13 0.00199 0.00421 0.00666
O14 0.00156 0.00025 0.00335
O15 -0.00236 0.00958 0.01330
O16 0.00211 0.00277 -0.00214
O17 -0.00112 0.00002 0.00059
O18 0.00261 -0.00205 0.00519
O19 0.00016 -0.00106 0.00208
O20 0.00239 -0.00134 -0.00570
O21 -0.00160 -0.00209 0.00244
O22 0.00041 -0.00094 -0.00059
O23 0.00740 0.00279 0.00066
O24 -0.00301 0.00149 0.00365
O25 -0.00157 0.01978 0.01752
O26 -0.00335 -0.00138 0.00214
O27 -0.00062 -0.00348 -0.00553
O28 -0.00117 -0.00480 0.00424
O29 0.11490 -0.05474 -0.06986
O30 0.00273 -0.00289 0.00268
O31 -0.04704 0.00051 -0.14365
O32 0.00504 0.00026 0.00143
O33 0.00666 -0.00518 -0.03715
O34 -0.04161 -0.30725 -0.33162
O35 0.01512 0.00360 0.00513
O36 0.00218 -0.01352 -0.00848
K1 0.00098 -0.00068 -0.00800
V1 0.00593 0.00493 0.01509
V2 -0.01304 0.01008 0.00196
V3 0.00768 0.01300 0.00007
V4 -0.00379 0.00410 -0.00740
V5 -0.00902 -0.00469 -0.00805
V6 0.00148 0.00444 0.00995
V7 -0.00051 0.00245 -0.00258
V8 0.00238 0.02173 -0.00765
V9 0.00404 -0.01570 -0.01983
V10 0.00260 -0.00516 -0.01886
V11 -0.01640 0.35638 0.66284
V12 -0.02955 0.05641 -0.02009
Ag1 0.00075 0.00133 -0.00377
Ag2 -0.00270 0.00365 -0.00527
Au1 0.00132 -0.00175 -0.00261
Au2 -0.00087 -0.00179 -0.00397
Au3 -0.00005 -0.00129 0.00294
Au4 0.00180 -0.00257 -0.00079
Au5 0.00044 -0.00158 0.00402
Au6 -0.00160 -0.03185 -0.02892
Au7 0.00706 -0.00907 -0.01138
Au8 -0.00152 -0.00450 -0.00059
Au9 0.00182 -0.00021 0.00101

V12 moved by 0.01500 0.00000 0.00001
O1 -0.00145 -0.00147 0.00606
O2 0.00152 0.00060 0.00588
O3 -0.01341 0.00473 0.00477
O4 -0.00434 -0.00269 0.00307
O5 -0.00943 0.00088 0.00371
O6 -0.00891 0.00298 -0.00016
O7 0.00653 -0.01032 0.00694
O8 0.00019 0.00014 -0.00061
O9 0.06340 0.01404 -0.06714
O10 -0.00163 -0.01442 -0.01049
O11 0.00191 -0.00089 -0.00102
O12 0.04280 -0.01719 -0.01446
O13 0.00012 0.00646 -0.00031
O14 0.00119 0.00557 0.00027
O15 -0.00106 0.00303 0.00479
O16 -0.00848 0.00062 0.00213
O17 0.00037 -0.00014 -0.00122
O18 0.00200 -0.00163 0.00259
O19 -0.00372 0.00401 -0.00556
O20 -0.02560 -0.00210 -0.00081
O21 -0.00110 -0.00049 -0.00081
O22 -0.00156 -0.00408 -0.00747
O23 0.01094 0.00366 0.00111
O24 -0.00449 -0.00248 -0.00203
O25 0.00054 0.01258 0.00949
O26 -0.00643 -0.00187 -0.00023
O27 -0.00101 -0.00045 -0.00065
O28 0.00809 0.00510 -0.00701
O29 -0.01198 0.00452 0.00256
O30 0.00285 -0.00267 0.00142
O31 0.08294 -0.08513 0.01495
O32 0.01550 -0.01286 -0.01162
O33 0.00768 0.01109 -0.00975
O34 -0.00043 -0.00727 -0.01210
O35 0.38351 0.06181 0.03341
O36 0.00431 -0.01429 -0.01262
K1 0.00487 -0.00737 -0.00816
V1 0.00711 0.00046 -0.01679
V2 0.00057 0.00497 -0.00070
V3 0.02247 0.04018 -0.01299
V4 -0.00200 0.00971 0.00036
V5 0.00256 -0.01290 -0.00066
V6 0.04476 -0.01040 -0.01046
V7 0.00127 0.00253 0.00886
V8 -0.01423 0.00383 0.01677
V9 -0.00029 -0.01239 -0.00426
V10 -0.01830 -0.00215 -0.00097
V11 0.02854 -0.02803 0.05269
V12 -0.62552 0.00496 -0.00058
Ag1 0.00294 0.00159 -0.00117
Ag2 -0.00710 0.00130 0.00071
Au1 -0.00040 -0.00025 0.00210
Au2 -0.00071 0.00039 0.00106
Au3 0.00158 -0.00081 -0.00124
Au4 -0.00067 -0.00153 -0.00062
Au5 0.00098 0.00455 0.00348
Au6 0.00086 0.00156 0.00217
Au7 -0.00037 -0.00364 -0.00136
Au8 0.01766 0.03875 0.03483
Au9 0.00208 0.00532 -0.00010

V12 moved by -0.01500 0.00000 -0.00001
O1 0.00375 0.00255 -0.00644
O2 -0.00166 0.00078 -0.00364
O3 0.00307 -0.00445 -0.00473
O4 0.00122 0.00236 -0.00316
O5 0.00180 -0.00087 -0.00281
O6 0.00699 0.00081 -0.00289
O7 -0.00270 0.00922 -0.00728
O8 0.00189 -0.00056 0.00080
O9 -0.06724 -0.01386 0.06523
O10 0.00169 0.00403 -0.00303
O11 -0.00087 -0.00107 -0.00060
O12 -0.04769 0.00877 0.00706
O13 0.00395 -0.00245 0.00492
O14 -0.00398 -0.00643 0.00011
O15 -0.00307 0.01122 0.01352
O16 0.00741 -0.00041 -0.00182
O17 0.00020 -0.00090 -0.00018
O18 -0.00285 0.00120 -0.00263
O19 0.00117 -0.00110 0.00192
O20 0.02472 0.00378 0.00347
O21 0.00147 0.00164 -0.00175
O22 0.00158 0.00029 0.00072
O23 0.00864 0.00418 0.00183
O24 -0.00079 0.00058 0.00127
O25 -0.00050 0.01460 0.01271
O26 -0.00763 -0.00310 -0.00187
O27 0.00152 0.00055 0.00098
O28 -0.00191 -0.00644 0.00154
O29 0.00790 -0.00541 -0.00299
O30 0.00269 -0.00317 0.00176
O31 -0.08248 0.07833 -0.01202
O32 0.00031 0.01102 0.00982
O33 -0.00977 -0.01238 0.01475
O34 0.00182 0.00225 0.00618
O35 -0.40994 -0.07185 -0.03731
O36 0.00230 -0.01045 -0.00830
K1 -0.00844 0.00594 0.00764
V1 -0.00907 -0.00550 0.01418
V2 -0.00329 0.00080 -0.00171
V3 -0.01752 -0.03013 0.02943
V4 0.00173 -0.00450 0.00138
V5 -0.00573 0.01026 -0.00406
V6 -0.03348 0.00881 0.01061
V7 -0.00328 0.00025 -0.00091
V8 -0.00495 0.01134 -0.00367
V9 0.00585 -0.01082 -0.01154
V10 0.01815 -0.01024 -0.01606
V11 -0.03156 0.03226 -0.04827
V12 0.67146 0.02119 0.01604
Ag1 -0.00119 0.00196 -0.00174
Ag2 0.00244 0.00573 -0.00327
Au1 0.00021 -0.00152 0.00006
Au2 -0.00058 -0.00023 -0.00016
Au3 -0.00469 0.00026 0.00025
Au4 0.00046 0.00019 0.00102
Au5 0.00113 -0.00347 -0.00246
Au6 0.00025 -0.00011 -0.00137
Au7 -0.00161 0.00305 0.00248
Au8 -0.01983 -0.04524 -0.03308
Au9 0.00055 -0.00352 0.00011

V12 moved by 0.00698 0.01328 -0.00001
O1 -0.00168 0.00011 0.00532
O2 0.00142 0.00497 0.00437
O3 -0.01070 0.00753 0.00509
O4 -0.00409 -0.00341 0.00361
O5 -0.01211 0.00060 0.00475
O6 -0.00627 0.00475 -0.00096
O7 0.00772 -0.01252 0.00933
O8 0.00379 -0.00080 0.00011
O9 0.05070 0.05258 -0.08030
O10 -0.00371 -0.01616 -0.00950
O11 0.00183 -0.00117 -0.00020
O12 0.00245 0.26359 0.21054
O13 0.00097 0.00581 0.00224
O14 0.00919 -0.00514 0.00420
O15 -0.00155 0.00357 0.00568
O16 -0.00258 0.00286 -0.00064
O17 0.00124 -0.00044 -0.00159
O18 0.00424 -0.00656 0.00353
O19 -0.00035 0.00030 -0.00071
O20 -0.02135 0.00490 -0.00053
O21 -0.00135 -0.00125 0.00001
O22 -0.00117 -0.00345 -0.00649
O23 0.00675 0.00112 0.00014
O24 -0.00420 -0.00435 -0.00308
O25 -0.00008 0.01365 0.01089
O26 -0.00624 -0.00169 -0.00014
O27 -0.00084 -0.00399 -0.00239
O28 0.00630 0.00359 -0.00628
O29 0.00824 -0.00617 -0.00295
O30 0.00140 -0.00123 0.00017
O31 -0.02124 0.11101 -0.00875
O32 0.01235 -0.00942 -0.00654
O33 -0.00863 -0.01151 0.01215
O34 0.00228 0.00440 0.00401
O35 0.26340 0.08884 0.03613
O36 0.00313 -0.01225 -0.00990
K1 -0.00359 -0.00452 0.00217
V1 0.00438 -0.00432 -0.01490
V2 -0.00162 0.00857 0.00130
V3 0.03211 0.04764 -0.02374
V4 -0.00262 0.01285 -0.00070
V5 -0.01191 -0.00384 -0.00635
V6 0.03024 -0.01722 -0.00789
V7 -0.00118 0.00392 0.00500
V8 -0.00386 0.01391 0.00007
V9 0.00155 -0.01441 -0.00641
V10 -0.01385 -0.00045 -0.00253
V11 -0.03078 0.02258 -0.03699
V12 -0.29493 -0.60652 -0.13879
Ag1 0.00245 0.00088 -0.00209
Ag2 -0.00719 0.00038 -0.00270
Au1 -0.00002 -0.00101 0.00156
Au2 -0.00077 0.00017 0.00041
Au3 0.00112 0.02407 0.02135
Au4 -0.00117 -0.00212 0.00067
Au5 0.00415 0.00395 0.00378
Au6 0.00077 -0.00002 0.00069
Au7 -0.00145 0.00519 0.00163
Au8 0.01525 0.02880 0.02200
Au9 0.00369 0.00883 0.00116

V12 moved by -0.00698 -0.01328 0.00001
O1 0.00399 0.00092 -0.00566
O2 -0.00144 -0.00352 -0.00210
O3 0.00022 -0.00721 -0.00503
O4 0.00094 0.00305 -0.00366
O5 0.00447 -0.00055 -0.00388
O6 0.00436 -0.00108 -0.00185
O7 -0.00390 0.01144 -0.00967
O8 -0.00169 0.00038 0.00008
O9 -0.05279 -0.05173 0.07685
O10 0.00363 0.00570 -0.00378
O11 -0.00079 -0.00079 -0.00142
O12 -0.00986 -0.25968 -0.20314
O13 0.00305 -0.00167 0.00236
O14 -0.01163 0.00423 -0.00367
O15 -0.00258 0.01069 0.01263
O16 0.00151 -0.00244 0.00081
O17 -0.00064 -0.00062 0.00015
O18 -0.00510 0.00614 -0.00359
O19 -0.00218 0.00260 -0.00292
O20 0.02054 -0.00294 0.00332
O21 0.00174 0.00242 -0.00259
O22 0.00119 -0.00036 -0.00027
O23 0.01283 0.00674 0.00283
O24 -0.00106 0.00246 0.00232
O25 0.00011 0.01352 0.01131
O26 -0.00782 -0.00328 -0.00198
O27 0.00128 0.00409 0.00275
O28 -0.00013 -0.00497 0.00080
O29 -0.01223 0.00517 0.00253
O30 0.00413 -0.00461 0.00300
O31 0.02338 -0.11604 0.01198
O32 0.00338 0.00759 0.00482
O33 0.00650 0.01015 -0.00712
O34 -0.00090 -0.00940 -0.00996
O35 -0.27320 -0.09087 -0.03665
O36 0.00349 -0.01249 -0.01101
K1 -0.00010 0.00325 -0.00252
V1 -0.00649 -0.00058 0.01204
V2 -0.00108 -0.00271 -0.00366
V3 -0.02698 -0.03791 0.03967
V4 0.00234 -0.00766 0.00245
V5 0.00855 0.00080 0.00169
V6 -0.01866 0.01539 0.00782
V7 -0.00087 -0.00111 0.00298
V8 -0.01533 0.00128 0.01298
V9 0.00402 -0.00881 -0.00938
V10 0.01370 -0.01191 -0.01446
V11 0.02766 -0.01807 0.04101
V12 0.32259 0.60859 0.13668
Ag1 -0.00069 0.00267 -0.00080
Ag2 0.00255 0.00666 0.00019
Au1 -0.00017 -0.00076 0.00060
Au2 -0.00052 -0.00001 0.00049
Au3 -0.00393 -0.02414 -0.02190
Au4 0.00096 0.00079 -0.00029
Au5 -0.00198 -0.00292 -0.00275
Au6 0.00035 0.00148 0.00010
Au7 -0.00054 -0.00570 -0.00047
Au8 -0.01705 -0.03471 -0.01996
Au9 -0.00107 -0.00698 -0.00109

V12 moved by 0.00007 0.00541 0.01399
O1 -0.00032 0.00454 0.00512
O2 0.01195 0.00663 -0.00559
O3 -0.00720 0.00615 0.00803
O4 -0.00046 0.00064 -0.00189
O5 0.00781 -0.00279 -0.00498
O6 0.00097 0.00044 0.00358
O7 -0.00743 0.01305 -0.01270
O8 0.00555 -0.00163 -0.00229
O9 -0.04494 -0.00348 0.16267
O10 0.00170 0.00614 0.00745
O11 -0.00301 -0.00215 -0.00316
O12 -0.02286 0.34505 0.33822
O13 0.00032 0.00775 0.00571
O14 0.00315 0.00114 0.00758
O15 -0.00187 0.00457 0.00490
O16 -0.00366 -0.00222 0.00582
O17 0.00367 -0.00188 -0.00395
O18 0.00280 -0.00393 0.00265
O19 -0.00356 0.00390 -0.00608
O20 -0.01440 0.00222 0.00671
O21 0.00370 0.00543 -0.00715
O22 -0.00048 -0.00359 -0.00696
O23 0.00755 0.00274 0.00015
O24 -0.00365 -0.00239 -0.00140
O25 0.00018 0.01154 0.00737
O26 -0.00927 -0.00356 -0.00398
O27 -0.00083 -0.00502 -0.00518
O28 0.00580 -0.00031 -0.00830
O29 -0.00245 -0.00037 -0.00030
O30 -0.00116 0.00138 -0.00593
O31 0.00574 0.00728 0.04384
O32 0.01043 -0.00102 -0.00318
O33 -0.00056 0.00084 0.00045
O34 -0.00085 -0.00026 -0.00412
O35 0.09823 0.04842 0.05563
O36 0.00376 -0.01349 -0.01298
K1 -0.01072 0.00658 0.00126
V1 -0.01400 -0.01118 -0.00540
V2 -0.00271 0.00639 0.01070
V3 -0.03113 -0.04845 0.02564
V4 0.00704 -0.00621 0.00965
V5 -0.00607 -0.00540 -0.01315
V6 0.01583 -0.00765 -0.01729
V7 -0.00508 0.00049 0.01297
V8 -0.00838 0.00768 0.01227
V9 0.00398 -0.01281 0.00234
V10 -0.00736 -0.00106 -0.00331
V11 0.00677 -0.00957 0.00914
V12 -0.00802 -0.40241 -0.67284
Ag1 -0.00010 0.00201 0.00114
Ag2 0.00291 0.00387 0.00959
Au1 0.00007 -0.00061 0.00335
Au2 -0.00090 0.00143 0.00235
Au3 0.00011 0.03218 0.02944
Au4 -0.00073 0.00120 0.00515
Au5 0.00498 0.00303 0.00210
Au6 0.00161 0.00165 0.00392
Au7 -0.00138 0.00164 -0.00211
Au8 0.00698 0.00428 0.01066
Au9 0.00194 0.00112 -0.00333

V12 moved by -0.00007 -0.00541 -0.01399
O1 0.00253 -0.00344 -0.00529
O2 -0.01152 -0.00493 0.00768
O3 -0.00348 -0.00582 -0.00796
O4 -0.00267 -0.00098 0.00184
O5 -0.01552 0.00277 0.00583
O6 -0.00283 0.00314 -0.00617
O7 0.01127 -0.01425 0.01240
O8 -0.00346 0.00122 0.00248
O9 0.04634 0.00798 -0.17126
O10 -0.00174 -0.01662 -0.02091
O11 0.00407 0.00019 0.00153
O12 0.01704 -0.32294 -0.32269
O13 0.00372 -0.00364 -0.00121
O14 -0.00569 -0.00193 -0.00711
O15 -0.00225 0.00964 0.01335
O16 0.00257 0.00277 -0.00569
O17 -0.00304 0.00080 0.00248
O18 -0.00367 0.00352 -0.00275
O19 0.00103 -0.00102 0.00248
O20 0.01378 -0.00024 -0.00378
O21 -0.00332 -0.00428 0.00455
O22 0.00048 -0.00024 0.00015
O23 0.01203 0.00512 0.00284
O24 -0.00162 0.00050 0.00064
O25 -0.00015 0.01561 0.01481
O26 -0.00479 -0.00140 0.00189
O27 0.00122 0.00516 0.00562
O28 0.00044 -0.00093 0.00278
O29 -0.00155 -0.00061 -0.00008
O30 0.00668 -0.00721 0.00913
O31 -0.00616 -0.00795 -0.04205
O32 0.00536 -0.00091 0.00130
O33 -0.00161 -0.00224 0.00465
O34 0.00216 -0.00457 -0.00180
O35 -0.09428 -0.04776 -0.05244
O36 0.00284 -0.01123 -0.00792
K1 0.00721 -0.00800 -0.00162
V1 0.01158 0.00608 0.00212
V2 0.00001 -0.00053 -0.01304
V3 0.03670 0.05912 -0.00947
V4 -0.00734 0.01146 -0.00790
V5 0.00275 0.00232 0.00864
V6 -0.00404 0.00565 0.01699
V7 0.00300 0.00235 -0.00496
V8 -0.01080 0.00754 0.00072
V9 0.00158 -0.01043 -0.01813
V10 0.00698 -0.01129 -0.01351
V11 -0.01004 0.01395 -0.00579
V12 0.01843 0.37359 0.66543
Ag1 0.00187 0.00155 -0.00401
Ag2 -0.00770 0.00315 -0.01224
Au1 -0.00026 -0.00117 -0.00117
Au2 -0.00039 -0.00127 -0.00145
Au3 -0.00272 -0.03164 -0.02973
Au4 0.00051 -0.00249 -0.00471
Au5 -0.00281 -0.00202 -0.00114
Au6 -0.00047 -0.00017 -0.00307
Au7 -0.00060 -0.00221 0.00323
Au8 -0.00830 -0.00951 -0.00790
Au9 0.00064 0.00067 0.00341

Ag1 moved by 0.01500 0.00000 0.00001
O1 0.00105 0.00068 -0.00012
O2 0.00004 0.00080 0.00116
O3 -0.00448 0.00051 0.00066
O4 -0.00189 -0.00032 0.00014
O5 0.00233 -0.00610 -0.01330
O6 -0.00091 0.00185 -0.00139
O7 -0.00112 0.00213 -0.00257
O8 -0.00013 -0.00038 0.00048
O9 -0.00469 -0.00234 0.00310
O10 0.00002 -0.00258 -0.00396
O11 -0.00030 -0.00183 -0.00066
O12 -0.00240 -0.00365 -0.00326
O13 0.01798 0.00690 0.00948
O14 -0.00378 -0.00122 -0.00081
O15 -0.00179 0.00748 0.00982
O16 0.00152 0.00182 -0.00205
O17 -0.00206 0.00067 0.00025
O18 0.00141 -0.00245 0.00132
O19 0.00077 0.00036 0.00076
O20 0.00027 0.00075 0.00176
O21 0.00207 0.00275 -0.00289
O22 0.02053 -0.01272 -0.00838
O23 0.00982 0.00397 0.00139
O24 -0.00211 -0.00166 -0.00075
O25 0.00000 0.01062 0.00857
O26 -0.00584 0.00780 0.00163
O27 0.00004 0.00008 0.00014
O28 0.00061 -0.00269 -0.00079
O29 -0.00193 -0.00062 -0.00030
O30 -0.00041 -0.00049 -0.00084
O31 -0.00081 -0.00047 0.00054
O32 0.00679 -0.00006 -0.00086
O33 -0.00070 -0.00038 0.00221
O34 0.00068 -0.00263 -0.00297
O35 0.00181 -0.00035 0.00069
O36 0.00408 -0.01314 -0.01103
K1 -0.00037 0.00217 -0.00299
V1 -0.00098 -0.00265 -0.00171
V2 0.00142 0.00195 -0.00003
V3 0.02231 -0.00392 0.00039
V4 0.00096 0.00135 0.00279
V5 -0.00357 0.01065 0.01023
V6 0.00411 -0.00196 -0.00020
V7 -0.00313 -0.01240 -0.00840
V8 -0.01149 0.00902 0.00666
V9 0.02190 -0.00394 0.00059
V10 0.00050 -0.00545 -0.01050
V11 -0.00177 0.00231 0.00242
V12 0.00887 0.00505 0.00161
Ag1 -0.08286 0.00806 0.00427
Ag2 0.00863 0.00310 -0.00042
Au1 -0.00051 -0.00484 0.00530
Au2 -0.00087 0.00021 0.00055
Au3 -0.00130 -0.00006 -0.00027
Au4 -0.00002 -0.00089 -0.00008
Au5 0.00117 0.00050 0.00040
Au6 0.00065 0.00124 0.00066
Au7 -0.00067 -0.00008 0.00084
Au8 -0.00084 -0.00301 0.00105
Au9 0.00139 0.00047 -0.00028

Ag1 moved by -0.01500 0.00000 -0.00001
O1 0.00120 0.00037 -0.00013
O2 0.00000 0.00068 0.00115
O3 -0.00612 -0.00020 -0.00059
O4 -0.00133 -0.00011 -0.00011
O5 -0.01108 0.00707 0.01552
O6 -0.00096 0.00176 -0.00130
O7 0.00501 -0.00339 0.00231
O8 0.00223 -0.00005 -0.00031
O9 0.00084 0.00182 -0.00140
O10 -0.00005 -0.00799 -0.00968
O11 0.00134 -0.00013 -0.00097
O12 -0.00214 -0.00378 -0.00345
O13 -0.01316 -0.00187 -0.00388
O14 0.00118 0.00046 0.00127
O15 -0.00233 0.00670 0.00844
O16 -0.00257 -0.00134 0.00219
O17 0.00270 -0.00173 -0.00170
O18 -0.00228 0.00205 -0.00140
O19 -0.00337 0.00259 -0.00448
O20 -0.00059 0.00115 0.00112
O21 -0.00173 -0.00164 0.00033
O22 -0.01949 0.00747 0.00059
O23 0.00981 0.00392 0.00161
O24 -0.00319 -0.00028 -0.00006
O25 0.00003 0.01650 0.01357
O26 -0.00892 -0.01382 -0.00437
O27 0.00037 -0.00007 0.00012
O28 0.00563 0.00144 -0.00473
O29 -0.00232 -0.00025 -0.00005
O30 0.00592 -0.00527 0.00399
O31 -0.00052 -0.00042 0.00026
O32 0.00898 -0.00182 -0.00096
O33 -0.00125 -0.00074 0.00262
O34 0.00068 -0.00257 -0.00316
O35 0.00386 -0.00014 0.00164
O36 0.00255 -0.01160 -0.00987
K1 -0.00326 -0.00355 0.00265
V1 -0.00109 -0.00224 -0.00139
V2 -0.00407 0.00393 -0.00232
V3 -0.01691 0.01453 0.01613
V4 -0.00124 0.00399 -0.00103
V5 0.00024 -0.01361 -0.01476
V6 0.00739 0.00015 0.00012
V7 0.00109 0.01522 0.01644
V8 -0.00782 0.00604 0.00653
V9 -0.01644 -0.01943 -0.01638
V10 -0.00091 -0.00682 -0.00630
V11 -0.00096 0.00196 0.00227
V12 0.00474 0.00367 0.00426
Ag1 0.08435 -0.00378 -0.00805
Ag2 -0.01313 0.00392 -0.00220
Au1 0.00037 0.00304 -0.00309
Au2 -0.00041 -0.00004 0.00036
Au3 -0.00138 0.00000 -0.00030
Au4 -0.00021 -0.00046 0.00049
Au5 0.00101 0.00048 0.00054
Au6 0.00048 0.00024 0.00017
Au7 -0.00130 -0.00051 0.00023
Au8 -0.00069 -0.00284 0.00116
Au9 0.00122 0.00134 0.00036

Ag1 moved by 0.00698 0.01328 -0.00001
O1 0.00113 0.00056 -0.00019
O2 0.00026 0.00086 0.00131
O3 -0.00480 0.00149 0.00188
O4 -0.00128 0.00030 -0.00050
O5 -0.00811 0.00183 0.00312
O6 -0.00100 0.00197 -0.00155
O7 0.00245 -0.00164 0.00060
O8 0.00066 0.00009 -0.00012
O9 -0.00260 -0.00029 0.00116
O10 0.00010 -0.00499 -0.00648
O11 -0.00132 -0.00230 -0.00070
O12 -0.00235 -0.00358 -0.00328
O13 0.01891 0.00733 0.00906
O14 -0.00365 -0.00146 -0.00089
O15 -0.00196 0.00510 0.00835
O16 0.00129 0.00234 -0.00275
O17 0.00141 -0.00151 -0.00144
O18 0.00073 -0.00348 0.00057
O19 -0.00202 0.00251 -0.00385
O20 0.00001 0.00090 0.00137
O21 0.00036 -0.00111 -0.00127
O22 -0.00325 -0.00250 -0.00524
O23 0.01009 0.00410 0.00122
O24 -0.00222 -0.00490 -0.00121
O25 0.00014 0.00957 0.00747
O26 -0.00463 0.01240 0.00180
O27 0.00008 -0.00019 -0.00031
O28 -0.00063 -0.00507 0.00120
O29 -0.00187 -0.00060 -0.00040
O30 -0.00027 0.00068 -0.00147
O31 -0.00090 -0.00020 0.00043
O32 0.00915 -0.00145 -0.00091
O33 -0.00076 -0.00032 0.00209
O34 0.00062 -0.00263 -0.00307
O35 0.00242 0.00001 0.00091
O36 0.00321 -0.01091 -0.00993
K1 0.00090 0.00149 -0.00387
V1 -0.00139 -0.00281 -0.00109
V2 0.00035 0.00119 0.00123
V3 0.00320 0.00495 0.00688
V4 0.00087 0.00818 0.00194
V5 -0.00030 0.01213 0.01331
V6 0.00456 -0.00363 0.00017
V7 -0.00484 0.00808 0.01151
V8 -0.00916 0.00538 0.00804
V9 0.02622 -0.00310 0.00208
V10 -0.00041 0.00233 -0.00827
V11 -0.00173 0.00223 0.00279
V12 0.00760 0.00388 0.00284
Ag1 -0.03238 -0.05040 -0.02336
Ag2 0.00183 0.00058 -0.00307
Au1 -0.00442 0.00743 -0.01242
Au2 -0.00054 -0.00002 0.00059
Au3 -0.00126 0.00014 -0.00020
Au4 -0.00008 -0.00075 0.00061
Au5 0.00113 0.00059 0.00055
Au6 0.00082 0.00141 0.00086
Au7 -0.00075 -0.00002 0.00087
Au8 -0.00086 -0.00309 0.00105
Au9 0.00123 0.00094 0.00004

Ag1 moved by -0.00698 -0.01328 0.00001
O1 0.00112 0.00049 -0.00006
O2 -0.00021 0.00062 0.00100
O3 -0.00581 -0.00120 -0.00182
O4 -0.00194 -0.00072 0.00053
O5 0.00013 -0.00179 -0.00218
O6 -0.00089 0.00165 -0.00115
O7 0.00141 0.00040 -0.00087
O8 0.00145 -0.00051 0.00028
O9 -0.00126 -0.00023 0.00056
O10 -0.00012 -0.00557 -0.00715
O11 0.00237 0.00036 -0.00092
O12 -0.00219 -0.00383 -0.00342
O13 -0.01382 -0.00276 -0.00362
O14 0.00105 0.00070 0.00133
O15 -0.00215 0.00907 0.00988
O16 -0.00233 -0.00184 0.00286
O17 -0.00078 0.00043 -0.00002
O18 -0.00159 0.00305 -0.00068
O19 -0.00056 0.00042 0.00016
O20 -0.00032 0.00100 0.00152
O21 -0.00005 0.00222 -0.00126
O22 0.00341 -0.00154 -0.00173
O23 0.00955 0.00381 0.00178
O24 -0.00308 0.00302 0.00042
O25 -0.00008 0.01755 0.01469
O26 -0.01105 -0.01885 -0.00489
O27 0.00033 0.00020 0.00056
O28 0.00687 0.00379 -0.00671
O29 -0.00238 -0.00026 0.00006
O30 0.00577 -0.00646 0.00461
O31 -0.00042 -0.00069 0.00038
O32 0.00665 -0.00044 -0.00091
O33 -0.00119 -0.00080 0.00275
O34 0.00074 -0.00256 -0.00306
O35 0.00324 -0.00050 0.00141
O36 0.00341 -0.01382 -0.01098
K1 -0.00458 -0.00285 0.00357
V1 -0.00068 -0.00208 -0.00200
V2 -0.00301 0.00469 -0.00357
V3 0.00249 0.00551 0.00947
V4 -0.00113 -0.00294 -0.00021
V5 -0.00301 -0.01502 -0.01765
V6 0.00692 0.00181 -0.00025
V7 0.00293 -0.00505 -0.00337
V8 -0.01016 0.00970 0.00515
V9 -0.02094 -0.02022 -0.01793
V10 -0.00004 -0.01451 -0.00850
V11 -0.00100 0.00204 0.00189
V12 0.00600 0.00485 0.00301
Ag1 0.03498 0.05487 0.02104
Ag2 -0.00657 0.00640 0.00039
Au1 0.00401 -0.00896 0.01410
Au2 -0.00075 0.00017 0.00031
Au3 -0.00142 -0.00020 -0.00037
Au4 -0.00016 -0.00060 -0.00020
Au5 0.00105 0.00039 0.00038
Au6 0.00030 0.00007 -0.00003
Au7 -0.00123 -0.00057 0.00021
Au8 -0.00066 -0.00277 0.00117
Au9 0.00137 0.00087 0.00004

Ag1 moved by 0.00007 0.00541 0.01399
O1 0.00119 0.00011 -0.00092
O2 -0.00119 0.00023 0.00016
O3 -0.00536 -0.00067 -0.00442
O4 -0.00088 0.00079 -0.00133
O5 -0.01359 0.00659 0.01723
O6 -0.00264 0.00351 -0.00416
O7 0.00491 -0.00448 0.00399
O8 0.00198 0.00026 -0.00017
O9 0.00001 0.00211 -0.00145
O10 -0.00029 -0.00820 -0.00974
O11 0.00024 -0.00172 0.00005
O12 -0.00224 -0.00420 -0.00437
O13 0.01635 0.00414 0.00643
O14 -0.00321 -0.00164 -0.00091
O15 -0.00196 0.00756 0.01121
O16 -0.00014 0.00042 -0.00260
O17 0.00149 -0.00143 -0.00145
O18 0.00182 -0.00431 0.00264
O19 -0.00184 0.00130 -0.00475
O20 0.00104 0.00059 0.00016
O21 -0.00168 -0.00313 0.00144
O22 -0.01553 0.00497 0.00103
O23 0.00836 0.00313 0.00030
O24 -0.00272 -0.00126 0.00059
O25 -0.00002 0.01157 0.00925
O26 -0.00239 0.00838 0.00263
O27 0.00013 -0.00021 -0.00062
O28 0.00101 -0.00326 0.00027
O29 -0.00125 -0.00061 -0.00085
O30 0.00109 -0.00099 0.00014
O31 -0.00156 0.00076 -0.00106
O32 0.00752 -0.00143 -0.00005
O33 0.00059 0.00115 0.00024
O34 0.00070 -0.00299 -0.00397
O35 0.00208 0.00013 0.00085
O36 0.00397 -0.01315 -0.01246
K1 -0.00309 -0.00278 -0.00058
V1 0.00063 -0.00312 0.00147
V2 -0.00159 0.00200 0.00121
V3 -0.01519 0.01455 0.01319
V4 -0.00033 0.00756 -0.00322
V5 0.00164 0.01532 0.01190
V6 0.00509 -0.00005 0.00758
V7 -0.00380 0.01686 0.01466
V8 -0.00917 0.00873 0.01352
V9 0.01701 -0.00658 -0.00310
V10 -0.00040 -0.00160 -0.01319
V11 -0.00250 0.00120 0.00520
V12 0.00701 0.00322 0.00602
Ag1 0.00867 -0.04746 -0.06689
Ag2 -0.00161 0.00025 -0.00512
Au1 0.00268 -0.01230 0.00879
Au2 -0.00059 -0.00012 -0.00033
Au3 -0.00136 0.00002 0.00033
Au4 -0.00033 -0.00002 0.00047
Au5 0.00121 0.00100 0.00128
Au6 0.00064 0.00102 0.00101
Au7 -0.00093 0.00006 0.00106
Au8 -0.00081 -0.00318 0.00063
Au9 0.00113 0.00140 0.00078

Ag1 moved by -0.00007 -0.00541 -0.01399
O1 0.00107 0.00095 0.00068
O2 0.00124 0.00124 0.00215
O3 -0.00524 0.00096 0.00442
O4 -0.00234 -0.00122 0.00136
O5 0.00404 -0.00579 -0.01525
O6 0.00076 0.00011 0.00145
O7 -0.00104 0.00322 -0.00425
O8 0.00012 -0.00069 0.00034
O9 -0.00386 -0.00263 0.00318
O10 0.00030 -0.00237 -0.00388
O11 0.00081 -0.00024 -0.00168
O12 -0.00230 -0.00322 -0.00232
O13 -0.01115 0.00055 -0.00132
O14 0.00065 0.00088 0.00138
O15 -0.00216 0.00662 0.00703
O16 -0.00094 0.00000 0.00274
O17 -0.00086 0.00037 -0.00001
O18 -0.00269 0.00390 -0.00273
O19 -0.00076 0.00167 0.00106
O20 -0.00135 0.00131 0.00271
O21 0.00204 0.00429 -0.00402
O22 0.01651 -0.00944 -0.00806
O23 0.01129 0.00478 0.00270
O24 -0.00257 -0.00068 -0.00140
O25 0.00008 0.01555 0.01290
O26 -0.01255 -0.01398 -0.00484
O27 0.00027 0.00022 0.00088
O28 0.00523 0.00199 -0.00579
O29 -0.00300 -0.00025 0.00051
O30 0.00441 -0.00480 0.00300
O31 0.00024 -0.00165 0.00187
O32 0.00827 -0.00045 -0.00177
O33 -0.00255 -0.00229 0.00461
O34 0.00066 -0.00220 -0.00216
O35 0.00358 -0.00062 0.00148
O36 0.00265 -0.01158 -0.00845
K1 -0.00054 0.00143 0.00018
V1 -0.00270 -0.00179 -0.00456
V2 -0.00107 0.00388 -0.00356
V3 0.02057 -0.00398 0.00320
V4 0.00003 -0.00225 0.00500
V5 -0.00484 -0.01816 -0.01642
V6 0.00640 -0.00172 -0.00755
V7 0.00188 -0.01414 -0.00661
V8 -0.01015 0.00632 -0.00043
V9 -0.01153 -0.01667 -0.01264
V10 -0.00002 -0.01065 -0.00362
V11 -0.00021 0.00308 -0.00052
V12 0.00659 0.00551 -0.00018
Ag1 -0.00637 0.05054 0.06286
Ag2 -0.00315 0.00678 0.00246
Au1 -0.00296 0.01091 -0.00676
Au2 -0.00070 0.00029 0.00124
Au3 -0.00132 -0.00008 -0.00090
Au4 0.00009 -0.00133 -0.00006
Au5 0.00097 -0.00002 -0.00035
Au6 0.00048 0.00045 -0.00018
Au7 -0.00106 -0.00065 0.00001
Au8 -0.00071 -0.00268 0.00158
Au9 0.00146 0.00041 -0.00070

Ag2 moved by 0.01500 0.00000 0.00001
O1 0.00112 0.00047 -0.00016
O2 -0.00014 0.00060 0.00094
O3 -0.00552 -0.00008 0.00011
O4 -0.00220 -0.00109 0.00090
O5 -0.00655 0.00022 0.00056
O6 -0.00057 0.00140 -0.00083
O7 0.00246 -0.00523 -0.00086
O8 0.00265 -0.00043 -0.00017
O9 -0.00105 -0.00132 -0.00459
O10 -0.00025 -0.00701 -0.00853
O11 0.00109 -0.00066 -0.00076
O12 -0.00209 -0.00465 -0.00438
O13 0.01545 -0.00427 -0.00153
O14 0.00218 0.00010 0.00098
O15 -0.00199 0.00797 0.00973
O16 -0.00276 -0.00196 0.00276
O17 0.00361 -0.00118 -0.00139
O18 -0.00288 0.00290 -0.00256
O19 -0.00349 0.00324 -0.00461
O20 -0.00128 0.00109 0.00128
O21 -0.00254 -0.00292 0.00162
O22 0.01299 0.00319 0.00178
O23 0.00908 0.00364 0.00138
O24 -0.00274 -0.00143 -0.00081
O25 -0.00010 0.01517 0.01264
O26 -0.00936 -0.00252 -0.00121
O27 0.00046 0.00076 0.00092
O28 0.00396 0.00454 -0.00228
O29 -0.00231 -0.00030 0.00000
O30 0.00300 -0.00180 0.00665
O31 -0.00140 0.00065 -0.00065
O32 0.00866 -0.00132 -0.00114
O33 -0.00054 0.00002 0.00189
O34 0.00065 -0.00260 -0.00303
O35 0.00489 0.00033 0.00141
O36 0.00311 -0.01225 -0.01046
K1 -0.00036 -0.00152 0.00053
V1 -0.00064 -0.00170 -0.00207
V2 -0.00566 0.00557 -0.00597
V3 0.00964 0.01066 0.01171
V4 -0.00200 0.00778 -0.00217
V5 -0.00044 -0.01397 -0.01462
V6 0.00720 0.00050 -0.00120
V7 0.00042 0.01429 0.01538
V8 -0.00817 0.00632 0.00786
V9 0.00873 -0.01625 -0.01165
V10 -0.00281 -0.01215 -0.00499
V11 -0.00087 0.00129 0.00302
V12 0.00200 0.00136 0.00982
Ag1 0.01164 0.00081 -0.00032
Ag2 -0.04424 0.00675 -0.00535
Au1 0.00001 -0.00097 0.00118
Au2 -0.00002 -0.00175 0.00202
Au3 -0.00142 -0.00003 -0.00024
Au4 -0.00039 -0.00049 0.00049
Au5 0.00115 0.00054 0.00057
Au6 0.00063 0.00055 0.00018
Au7 -0.00134 -0.00048 0.00025
Au8 0.00000 -0.00151 -0.00036
Au9 0.00135 0.00109 0.00034

Ag2 moved by -0.01500 0.00000 -0.00001
O1 0.00113 0.00058 -0.00008
O2 0.00018 0.00087 0.00137
O3 -0.00508 0.00037 -0.00007
O4 -0.00102 0.00066 -0.00087
O5 -0.00125 -0.00017 0.00035
O6 -0.00131 0.00222 -0.00187
O7 0.00146 0.00395 0.00063
O8 -0.00052 0.00000 0.00033
O9 -0.00269 0.00086 0.00641
O10 0.00023 -0.00362 -0.00517
O11 -0.00001 -0.00129 -0.00086
O12 -0.00246 -0.00277 -0.00232
O13 -0.01220 0.00942 0.00691
O14 -0.00475 -0.00086 -0.00052
O15 -0.00213 0.00623 0.00852
O16 0.00170 0.00244 -0.00263
O17 -0.00298 0.00012 -0.00007
O18 0.00202 -0.00331 0.00249
O19 0.00091 -0.00030 0.00092
O20 0.00096 0.00081 0.00160
O21 0.00289 0.00405 -0.00418
O22 -0.01378 -0.00798 -0.00956
O23 0.01054 0.00426 0.00161
O24 -0.00255 -0.00049 0.00001
O25 0.00014 0.01201 0.00956
O26 -0.00469 -0.00244 -0.00088
O27 -0.00005 -0.00074 -0.00065
O28 0.00233 -0.00585 -0.00326
O29 -0.00195 -0.00057 -0.00035
O30 0.00255 -0.00401 -0.00349
O31 0.00007 -0.00154 0.00145
O32 0.00715 -0.00057 -0.00068
O33 -0.00141 -0.00115 0.00294
O34 0.00071 -0.00260 -0.00311
O35 0.00080 -0.00082 0.00093
O36 0.00351 -0.01250 -0.01046
K1 -0.00326 0.00017 -0.00090
V1 -0.00143 -0.00319 -0.00102
V2 0.00294 0.00034 0.00358
V3 -0.00414 -0.00006 0.00476
V4 0.00166 -0.00243 0.00390
V5 -0.00289 0.01103 0.01011
V6 0.00430 -0.00230 0.00114
V7 -0.00245 -0.01151 -0.00737
V8 -0.01114 0.00876 0.00533
V9 -0.00317 -0.00706 -0.00413
V10 0.00236 -0.00015 -0.01180
V11 -0.00185 0.00298 0.00168
V12 0.01155 0.00734 -0.00393
Ag1 -0.01013 0.00276 -0.00261
Ag2 0.04113 0.00017 0.00274
Au1 -0.00020 -0.00081 0.00099
Au2 -0.00127 0.00195 -0.00115
Au3 -0.00127 -0.00003 -0.00034
Au4 0.00016 -0.00087 -0.00008
Au5 0.00103 0.00044 0.00036
Au6 0.00049 0.00092 0.00065
Au7 -0.00064 -0.00011 0.00082
Au8 -0.00153 -0.00438 0.00261
Au9 0.00125 0.00073 -0.00026

Ag2 moved by 0.00698 0.01328 -0.00001
O1 0.00100 0.00077 0.00025
O2 -0.00029 0.00045 0.00083
O3 -0.00554 0.00061 0.00032
O4 -0.00222 -0.00077 0.00081
O5 -0.00544 0.00063 0.00073
O6 -0.00126 0.00208 -0.00175
O7 0.00040 -0.00550 -0.00214
O8 0.00047 0.00060 -0.00002
O9 -0.00053 0.00117 -0.00204
O10 -0.00063 -0.00771 -0.00932
O11 -0.00061 -0.00172 0.00006
O12 -0.00218 -0.00354 -0.00362
O13 0.00074 -0.00041 0.00044
O14 -0.00090 -0.00097 -0.00051
O15 -0.00165 0.00560 0.00807
O16 0.00018 0.00100 -0.00105
O17 0.00298 -0.00161 -0.00216
O18 0.00203 -0.00312 0.00228
O19 -0.00399 0.00363 -0.00550
O20 -0.00044 0.00098 0.00114
O21 -0.00447 -0.00540 0.00361
O22 0.01103 -0.00099 -0.00176
O23 0.00917 0.00362 0.00122
O24 -0.00294 -0.00280 -0.00176
O25 0.00044 0.01272 0.01027
O26 -0.00789 -0.00234 -0.00087
O27 0.00030 0.00098 0.00075
O28 0.00489 -0.00162 -0.00368
O29 -0.00196 -0.00061 -0.00037
O30 0.00203 -0.00049 0.00328
O31 -0.00061 -0.00006 0.00033
O32 0.00981 -0.00158 -0.00011
O33 -0.00027 0.00023 0.00160
O34 0.00079 -0.00240 -0.00271
O35 0.00514 0.00087 0.00127
O36 0.00328 -0.01199 -0.01042
K1 -0.00196 -0.00105 -0.00045
V1 0.00002 -0.00234 -0.00185
V2 -0.00146 0.00218 -0.00268
V3 0.01099 0.00695 0.01535
V4 0.00147 0.01312 -0.00318
V5 -0.00500 0.00400 0.00200
V6 0.00594 -0.00206 0.00047
V7 0.00325 0.01832 0.01836
V8 -0.00820 0.00570 0.00852
V9 0.00057 -0.01471 -0.00376
V10 -0.00387 0.00102 -0.01009
V11 -0.00201 0.00158 0.00259
V12 0.00261 0.00086 0.00729
Ag1 0.00558 -0.00138 -0.00295
Ag2 -0.01876 -0.01662 -0.01525
Au1 -0.00045 -0.00082 0.00121
Au2 -0.00082 0.00171 -0.00268
Au3 -0.00137 -0.00001 -0.00027
Au4 -0.00060 -0.00010 0.00088
Au5 0.00113 0.00072 0.00057
Au6 0.00059 0.00088 0.00070
Au7 -0.00073 0.00008 0.00101
Au8 0.00089 0.00057 -0.00380
Au9 0.00131 0.00109 0.00054

Ag2 moved by -0.00698 -0.01328 0.00001
O1 0.00125 0.00027 -0.00050
O2 0.00033 0.00103 0.00147
O3 -0.00507 -0.00032 -0.00027
O4 -0.00099 0.00035 -0.00079
O5 -0.00242 -0.00054 0.00020
O6 -0.00063 0.00154 -0.00096
O7 0.00351 0.00424 0.00185
O8 0.00163 -0.00101 0.00021
O9 -0.00324 -0.00164 0.00382
O10 0.00060 -0.00292 -0.00439
O11 0.00168 -0.00022 -0.00166
O12 -0.00236 -0.00388 -0.00308
O13 0.00330 0.00454 0.00416
O14 -0.00165 0.00021 0.00095
O15 -0.00248 0.00861 0.01019
O16 -0.00124 -0.00052 0.00119
O17 -0.00233 0.00055 0.00071
O18 -0.00290 0.00271 -0.00236
O19 0.00143 -0.00070 0.00183
O20 0.00012 0.00092 0.00175
O21 0.00481 0.00649 -0.00614
O22 -0.01212 -0.00340 -0.00595
O23 0.01046 0.00427 0.00177
O24 -0.00234 0.00085 0.00094
O25 -0.00040 0.01443 0.01190
O26 -0.00615 -0.00262 -0.00122
O27 0.00010 -0.00097 -0.00050
O28 0.00141 0.00028 -0.00187
O29 -0.00229 -0.00026 0.00002
O30 0.00350 -0.00532 -0.00016
O31 -0.00072 -0.00083 0.00047
O32 0.00592 -0.00033 -0.00171
O33 -0.00168 -0.00135 0.00323
O34 0.00057 -0.00280 -0.00342
O35 0.00054 -0.00137 0.00106
O36 0.00335 -0.01276 -0.01051
K1 -0.00167 -0.00028 0.00007
V1 -0.00209 -0.00255 -0.00123
V2 -0.00119 0.00369 0.00037
V3 -0.00537 0.00353 0.00124
V4 -0.00182 -0.00762 0.00487
V5 0.00164 -0.00710 -0.00664
V6 0.00556 0.00025 -0.00054
V7 -0.00535 -0.01558 -0.01045
V8 -0.01112 0.00939 0.00467
V9 0.00493 -0.00850 -0.01197
V10 0.00355 -0.01333 -0.00674
V11 -0.00072 0.00269 0.00211
V12 0.01098 0.00786 -0.00143
Ag1 -0.00381 0.00497 0.00008
Ag2 0.01515 0.02453 0.01324
Au1 0.00025 -0.00095 0.00096
Au2 -0.00055 -0.00143 0.00341
Au3 -0.00131 -0.00005 -0.00031
Au4 0.00037 -0.00125 -0.00046
Au5 0.00105 0.00026 0.00037
Au6 0.00054 0.00059 0.00014
Au7 -0.00125 -0.00067 0.00007
Au8 -0.00255 -0.00676 0.00644
Au9 0.00129 0.00074 -0.00045

Ag2 moved by 0.00007 0.00541 0.01399
O1 0.00130 -0.00033 -0.00151
O2 -0.00047 0.00043 0.00025
O3 -0.00498 0.00008 -0.00041
O4 0.00059 0.00238 -0.00313
O5 -0.00482 0.00059 0.00134
O6 -0.00215 0.00323 -0.00368
O7 0.00337 -0.00374 0.00275
O8 0.00275 0.00133 0.00000
O9 -0.00272 -0.00117 -0.00221
O10 -0.00055 -0.00664 -0.00788
O11 0.00113 -0.00119 0.00083
O12 -0.00242 -0.00564 -0.00594
O13 -0.00713 0.00316 0.00140
O14 -0.00255 -0.00209 -0.00079
O15 -0.00204 0.00738 0.01046
O16 0.00182 0.00230 -0.00282
O17 0.00218 -0.00221 -0.00203
O18 0.00274 -0.00422 0.00357
O19 -0.00421 0.00372 -0.00569
O20 -0.00010 0.00073 0.00052
O21 -0.00302 -0.00385 0.00246
O22 0.00900 -0.00164 -0.00261
O23 0.00915 0.00348 0.00060
O24 -0.00276 -0.00078 0.00090
O25 0.00049 0.01209 0.00986
O26 -0.00647 -0.00221 -0.00004
O27 0.00017 -0.00162 -0.00228
O28 0.00211 -0.00404 0.00006
O29 -0.00164 -0.00066 -0.00100
O30 0.00419 -0.00399 -0.00203
O31 -0.00299 0.00237 -0.00266
O32 0.00689 -0.00090 0.00084
O33 0.00026 0.00100 0.00046
O34 0.00059 -0.00341 -0.00453
O35 0.00142 0.00137 0.00133
O36 0.00337 -0.01240 -0.01093
K1 -0.00121 -0.00141 -0.00108
V1 -0.00102 -0.00330 0.00285
V2 -0.00245 -0.00018 0.00873
V3 0.01043 0.01235 0.00615
V4 -0.00076 0.00792 -0.00495
V5 -0.00629 0.01251 0.00921
V6 0.00466 -0.00246 0.00306
V7 0.00327 0.01641 0.01667
V8 -0.00824 0.00583 0.01019
V9 -0.00386 -0.00583 -0.00849
V10 0.00075 -0.00032 -0.01510
V11 -0.00136 0.00110 0.00665
V12 0.00784 0.00096 0.01540
Ag1 0.00163 -0.00159 -0.00519
Ag2 -0.00448 -0.01848 -0.02950
Au1 0.00005 -0.00111 0.00082
Au2 -0.00034 -0.00284 0.00077
Au3 -0.00132 0.00037 0.00083
Au4 -0.00045 0.00017 0.00124
Au5 0.00122 0.00085 0.00120
Au6 0.00042 0.00104 0.00094
Au7 -0.00065 0.00047 0.00147
Au8 -0.00180 -0.00667 0.00217
Au9 0.00148 0.00131 0.00052

Ag2 moved by -0.00007 -0.00541 -0.01399
O1 0.00095 0.00138 0.00127
O2 0.00051 0.00104 0.00205
O3 -0.00562 0.00022 0.00046
O4 -0.00382 -0.00283 0.00317
O5 -0.00301 -0.00052 -0.00041
O6 0.00026 0.00038 0.00098
O7 0.00056 0.00250 -0.00296
O8 -0.00066 -0.00177 0.00014
O9 -0.00091 0.00070 0.00411
O10 0.00052 -0.00398 -0.00581
O11 -0.00006 -0.00077 -0.00245
O12 -0.00212 -0.00179 -0.00077
O13 0.01045 0.00142 0.00333
O14 0.00002 0.00132 0.00125
O15 -0.00208 0.00682 0.00778
O16 -0.00286 -0.00182 0.00296
O17 -0.00150 0.00115 0.00058
O18 -0.00359 0.00379 -0.00363
O19 0.00164 -0.00079 0.00202
O20 -0.00022 0.00117 0.00236
O21 0.00339 0.00499 -0.00503
O22 -0.00992 -0.00272 -0.00460
O23 0.01047 0.00441 0.00239
O24 -0.00253 -0.00115 -0.00170
O25 -0.00045 0.01509 0.01233
O26 -0.00761 -0.00275 -0.00208
O27 0.00024 0.00164 0.00255
O28 0.00419 0.00272 -0.00560
O29 -0.00261 -0.00021 0.00065
O30 0.00138 -0.00180 0.00512
O31 0.00165 -0.00324 0.00345
O32 0.00891 -0.00098 -0.00267
O33 -0.00221 -0.00211 0.00437
O34 0.00077 -0.00179 -0.00160
O35 0.00424 -0.00184 0.00103
O36 0.00325 -0.01236 -0.01000
K1 -0.00240 0.00007 0.00070
V1 -0.00104 -0.00159 -0.00595
V2 -0.00021 0.00612 -0.01121
V3 -0.00484 -0.00170 0.01023
V4 0.00046 -0.00258 0.00670
V5 0.00283 -0.01543 -0.01375
V6 0.00683 0.00065 -0.00314
V7 -0.00543 -0.01367 -0.00868
V8 -0.01108 0.00926 0.00300
V9 0.00949 -0.01752 -0.00721
V10 -0.00117 -0.01196 -0.00172
V11 -0.00136 0.00316 -0.00194
V12 0.00578 0.00770 -0.00936
Ag1 0.00018 0.00514 0.00231
Ag2 0.00107 0.02560 0.02688
Au1 -0.00024 -0.00066 0.00136
Au2 -0.00099 0.00312 0.00009
Au3 -0.00136 -0.00043 -0.00140
Au4 0.00022 -0.00152 -0.00083
Au5 0.00097 0.00013 -0.00026
Au6 0.00070 0.00043 -0.00011
Au7 -0.00133 -0.00106 -0.00039
Au8 0.00022 0.00067 0.00011
Au9 0.00112 0.00050 -0.00044

Au1 moved by 0.01500 0.00000 0.00001
O1 0.00105 0.00037 -0.00034
O2 -0.00039 0.00124 0.00192
O3 -0.00535 0.00021 0.00002
O4 -0.00293 -0.00082 -0.00008
O5 -0.00371 -0.00028 0.00037
O6 -0.00144 0.00226 -0.00197
O7 0.00116 -0.00053 0.00025
O8 0.00149 -0.00215 -0.00180
O9 -0.00193 -0.00025 0.00084
O10 -0.00009 -0.00542 -0.00678
O11 0.00100 0.00051 0.00052
O12 -0.00219 -0.00394 -0.00359
O13 0.00218 0.00234 0.00213
O14 -0.00166 -0.00043 0.00000
O15 0.01573 0.02198 0.02467
O16 -0.00037 0.00045 -0.00017
O17 -0.00016 -0.00096 -0.00093
O18 -0.00087 -0.00033 -0.00117
O19 -0.00104 0.00219 -0.00151
O20 -0.00019 0.00111 0.00169
O21 -0.00044 0.00087 -0.00107
O22 0.00034 -0.00159 -0.00337
O23 0.01021 0.00474 0.00185
O24 -0.00271 -0.00083 -0.00025
O25 0.00012 0.01358 0.01157
O26 -0.00722 -0.00263 -0.00077
O27 0.00037 0.00013 0.00033
O28 0.00282 -0.00141 -0.00278
O29 -0.00242 -0.00037 -0.00009
O30 0.00204 -0.00358 0.00165
O31 -0.00040 -0.00070 0.00070
O32 0.00593 -0.00037 -0.00043
O33 -0.00022 0.00035 0.00233
O34 0.00085 -0.00302 -0.00315
O35 0.00294 -0.00019 0.00117
O36 0.02202 0.00506 0.00474
K1 -0.00185 -0.00064 -0.00010
V1 0.00061 -0.00251 0.00029
V2 0.00186 0.00283 -0.00198
V3 0.00310 0.00556 0.00756
V4 0.00181 0.00275 0.00091
V5 -0.00110 -0.00139 -0.00092
V6 0.00612 -0.00130 0.00030
V7 0.00001 -0.00058 0.00347
V8 -0.00778 0.00308 0.00400
V9 0.00343 -0.00931 -0.00788
V10 0.00349 -0.00524 -0.00734
V11 -0.00146 0.00128 0.00114
V12 0.00649 0.00459 0.00302
Ag1 0.00041 -0.00276 0.00334
Ag2 -0.00227 0.00305 -0.00098
Au1 -0.05355 -0.02226 -0.03734
Au2 0.00667 0.00023 0.00229
Au3 -0.00132 0.00030 -0.00072
Au4 0.00079 -0.00441 0.00292
Au5 0.00044 0.00040 0.00074
Au6 -0.00005 0.00134 -0.00055
Au7 -0.00091 -0.00036 0.00063
Au8 -0.00088 -0.00320 0.00065
Au9 0.00140 0.00096 0.00007

Au1 moved by -0.01500 0.00000 -0.00001
O1 0.00120 0.00069 0.00010
O2 0.00044 0.00026 0.00041
O3 -0.00525 0.00009 0.00004
O4 -0.00034 0.00036 0.00017
O5 -0.00409 0.00034 0.00053
O6 -0.00044 0.00134 -0.00071
O7 0.00271 -0.00074 -0.00051
O8 0.00058 0.00174 0.00200
O9 -0.00189 -0.00021 0.00084
O10 0.00007 -0.00521 -0.00691
O11 0.00003 -0.00247 -0.00216
O12 -0.00236 -0.00347 -0.00311
O13 0.00187 0.00172 0.00235
O14 -0.00095 -0.00034 0.00044
O15 -0.02042 -0.00799 -0.00648
O16 -0.00067 0.00005 0.00028
O17 0.00078 -0.00011 -0.00053
O18 0.00015 -0.00020 0.00121
O19 -0.00136 0.00056 -0.00197
O20 -0.00012 0.00079 0.00120
O21 0.00076 0.00022 -0.00147
O22 -0.00034 -0.00218 -0.00342
O23 0.00935 0.00309 0.00111
O24 -0.00259 -0.00113 -0.00059
O25 -0.00008 0.01356 0.01061
O26 -0.00682 -0.00231 -0.00132
O27 0.00003 -0.00009 -0.00004
O28 0.00353 0.00030 -0.00287
O29 -0.00182 -0.00050 -0.00026
O30 0.00344 -0.00218 0.00147
O31 -0.00094 -0.00017 0.00010
O32 0.00985 -0.00148 -0.00137
O33 -0.00160 -0.00133 0.00234
O34 0.00053 -0.00214 -0.00295
O35 0.00274 -0.00029 0.00116
O36 -0.01516 -0.02998 -0.02567
K1 -0.00179 -0.00070 -0.00028
V1 -0.00264 -0.00237 -0.00344
V2 -0.00442 0.00298 -0.00044
V3 0.00239 0.00499 0.00890
V4 -0.00204 0.00266 0.00090
V5 -0.00227 -0.00149 -0.00361
V6 0.00536 -0.00052 -0.00038
V7 -0.00208 0.00344 0.00441
V8 -0.01178 0.01238 0.00945
V9 0.00209 -0.01398 -0.00777
V10 -0.00404 -0.00718 -0.00960
V11 -0.00135 0.00287 0.00358
V12 0.00710 0.00410 0.00286
Ag1 0.00128 0.00631 -0.00624
Ag2 -0.00248 0.00395 -0.00164
Au1 0.05300 0.02055 0.03939
Au2 -0.00710 -0.00004 -0.00126
Au3 -0.00137 -0.00036 0.00014
Au4 -0.00102 0.00309 -0.00254
Au5 0.00174 0.00058 0.00020
Au6 0.00116 0.00016 0.00133
Au7 -0.00106 -0.00022 0.00045
Au8 -0.00068 -0.00266 0.00156
Au9 0.00120 0.00086 0.00001

Au1 moved by 0.00698 0.01328 -0.00001
O1 0.00092 0.00077 -0.00046
O2 0.00016 0.00199 0.00045
O3 -0.00529 0.00012 0.00004
O4 -0.00253 0.00019 -0.00068
O5 -0.00321 0.00043 -0.00048
O6 -0.00109 0.00199 -0.00160
O7 0.00181 -0.00018 -0.00012
O8 0.00177 -0.00051 0.00001
O9 -0.00185 -0.00014 0.00059
O10 -0.00003 -0.00541 -0.00713
O11 -0.00004 0.00024 0.00038
O12 -0.00229 -0.00371 -0.00328
O13 0.00155 0.00207 0.00132
O14 -0.00142 -0.00043 0.00002
O15 0.01282 0.11096 0.10104
O16 -0.00020 0.00070 -0.00044
O17 0.00219 -0.00030 0.00047
O18 -0.00088 -0.00024 -0.00084
O19 0.00439 -0.00559 0.00225
O20 -0.00014 0.00092 0.00133
O21 0.00014 -0.00024 -0.00077
O22 0.00018 -0.00180 -0.00245
O23 0.00722 0.00149 -0.00001
O24 -0.00249 -0.00115 -0.00053
O25 -0.00054 0.01283 0.01199
O26 -0.00737 -0.00205 -0.00027
O27 0.00004 -0.00082 -0.00044
O28 0.00179 -0.00392 -0.00243
O29 -0.00202 -0.00047 -0.00034
O30 0.00176 -0.00412 0.00213
O31 -0.00107 0.00007 -0.00014
O32 0.00797 -0.00186 -0.00206
O33 0.00148 0.00154 -0.00020
O34 0.00092 -0.00267 -0.00349
O35 0.00277 -0.00033 0.00098
O36 0.03594 0.09166 0.06569
K1 -0.00163 -0.00052 -0.00008
V1 -0.00079 -0.00446 0.00012
V2 0.00065 0.00362 -0.00079
V3 0.00257 0.00496 0.00866
V4 0.00043 0.00300 0.00109
V5 -0.00112 -0.00185 -0.00081
V6 0.00540 -0.00122 0.00044
V7 -0.00642 0.00705 0.00094
V8 -0.01773 0.03510 0.02665
V9 0.00615 -0.00575 -0.00897
V10 0.00253 0.01484 0.01252
V11 -0.00263 -0.00046 0.00343
V12 0.00720 0.00404 0.00339
Ag1 -0.00268 0.00953 -0.01381
Ag2 -0.00240 0.00340 -0.00142
Au1 -0.04337 -0.26590 -0.18500
Au2 0.00383 -0.00223 -0.00019
Au3 -0.00165 0.00027 -0.00014
Au4 -0.00383 0.00497 -0.00865
Au5 0.00134 0.00079 0.00134
Au6 0.00138 0.00091 -0.00137
Au7 -0.00102 -0.00020 0.00058
Au8 -0.00098 -0.00292 0.00125
Au9 0.00138 0.00105 0.00033

Au1 moved by -0.00698 -0.01328 0.00001
O1 0.00133 0.00032 0.00024
O2 -0.00007 -0.00049 0.00191
O3 -0.00531 0.00018 0.00002
O4 -0.00070 -0.00062 0.00073
O5 -0.00455 -0.00038 0.00135
O6 -0.00077 0.00160 -0.00107
O7 0.00208 -0.00111 -0.00011
O8 0.00029 0.00012 0.00019
O9 -0.00196 -0.00030 0.00109
O10 0.00000 -0.00524 -0.00657
O11 0.00108 -0.00219 -0.00201
O12 -0.00226 -0.00371 -0.00341
O13 0.00249 0.00196 0.00316
O14 -0.00119 -0.00034 0.00043
O15 -0.01744 -0.09226 -0.07587
O16 -0.00085 -0.00022 0.00057
O17 -0.00154 -0.00075 -0.00190
O18 0.00021 -0.00036 0.00096
O19 -0.00677 0.00838 -0.00563
O20 -0.00017 0.00098 0.00155
O21 0.00021 0.00137 -0.00180
O22 -0.00019 -0.00200 -0.00438
O23 0.01219 0.00631 0.00295
O24 -0.00281 -0.00081 -0.00031
O25 0.00056 0.01430 0.01022
O26 -0.00668 -0.00294 -0.00184
O27 0.00036 0.00085 0.00073
O28 0.00462 0.00284 -0.00333
O29 -0.00222 -0.00040 0.00000
O30 0.00375 -0.00167 0.00100
O31 -0.00026 -0.00094 0.00095
O32 0.00763 0.00001 0.00028
O33 -0.00327 -0.00248 0.00483
O34 0.00045 -0.00248 -0.00259
O35 0.00292 -0.00015 0.00136
O36 -0.02974 -0.12337 -0.09428
K1 -0.00201 -0.00082 -0.00030
V1 -0.00134 -0.00045 -0.00329
V2 -0.00329 0.00224 -0.00159
V3 0.00287 0.00562 0.00781
V4 -0.00069 0.00240 0.00072
V5 -0.00226 -0.00099 -0.00373
V6 0.00607 -0.00058 -0.00053
V7 0.00431 -0.00423 0.00699
V8 -0.00164 -0.01997 -0.01358
V9 -0.00072 -0.01753 -0.00663
V10 -0.00301 -0.02706 -0.02918
V11 -0.00017 0.00458 0.00126
V12 0.00637 0.00465 0.00247
Ag1 0.00469 -0.00629 0.01150
Ag2 -0.00236 0.00362 -0.00121
Au1 0.04389 0.26663 0.18767
Au2 -0.00487 0.00231 0.00110
Au3 -0.00104 -0.00032 -0.00045
Au4 0.00336 -0.00608 0.00868
Au5 0.00086 0.00020 -0.00038
Au6 -0.00018 0.00061 0.00209
Au7 -0.00096 -0.00039 0.00050
Au8 -0.00054 -0.00294 0.00095
Au9 0.00122 0.00076 -0.00025

Au1 moved by 0.00007 0.00541 0.01399
O1 0.00110 -0.00003 -0.00128
O2 -0.00151 0.00269 0.00247
O3 -0.00518 -0.00038 -0.00096
O4 -0.00324 -0.00061 0.00020
O5 -0.00343 0.00084 0.00089
O6 -0.00205 0.00292 -0.00312
O7 0.00284 -0.00027 -0.00069
O8 0.00140 0.00066 0.00115
O9 -0.00130 0.00044 -0.00040
O10 0.00003 -0.00572 -0.00805
O11 -0.00052 0.00015 0.00031
O12 -0.00240 -0.00429 -0.00427
O13 0.00195 0.00277 0.00223
O14 -0.00201 -0.00067 -0.00053
O15 0.00771 0.12557 0.14309
O16 0.00063 0.00168 -0.00174
O17 0.00108 -0.00128 0.00093
O18 -0.00400 0.00154 -0.00539
O19 0.00134 -0.00185 0.00040
O20 0.00015 0.00082 0.00084
O21 0.00001 -0.00087 0.00023
O22 0.00052 -0.00235 -0.00235
O23 0.00789 0.00145 -0.00072
O24 -0.00222 -0.00093 -0.00041
O25 -0.00068 0.01276 0.01209
O26 -0.00759 -0.00323 0.00019
O27 -0.00009 -0.00032 -0.00001
O28 0.00049 -0.00504 -0.00058
O29 -0.00149 -0.00066 -0.00073
O30 0.00315 -0.00454 0.00366
O31 -0.00162 0.00059 -0.00117
O32 0.01137 -0.00348 -0.00333
O33 0.00158 0.00040 -0.00204
O34 0.00133 -0.00188 -0.00340
O35 0.00221 -0.00059 0.00045
O36 0.03519 0.11132 0.11299
K1 -0.00165 -0.00049 0.00025
V1 0.00302 -0.00299 0.00240
V2 -0.00048 0.00476 -0.00245
V3 0.00037 0.00468 0.01128
V4 -0.00103 0.00315 -0.00004
V5 0.00077 -0.00390 0.00248
V6 0.00498 -0.00156 0.00273
V7 -0.00307 0.00470 -0.00026
V8 -0.01881 0.03989 0.03459
V9 0.00517 -0.00758 -0.01206
V10 0.00185 0.02753 0.02578
V11 -0.00349 0.00072 0.00690
V12 0.00797 0.00418 0.00536
Ag1 0.00343 -0.01042 0.00660
Ag2 -0.00231 0.00363 -0.00172
Au1 -0.04333 -0.28317 -0.32444
Au2 0.00217 -0.00262 -0.00235
Au3 -0.00114 0.00005 -0.00012
Au4 0.00148 -0.00808 0.00047
Au5 0.00165 0.00105 0.00079
Au6 0.00056 0.00005 -0.00082
Au7 -0.00106 -0.00003 0.00092
Au8 -0.00104 -0.00242 0.00199
Au9 0.00133 0.00127 0.00080

Au1 moved by -0.00007 -0.00541 -0.01399
O1 0.00114 0.00112 0.00107
O2 0.00159 -0.00124 -0.00021
O3 -0.00543 0.00069 0.00102
O4 0.00004 0.00018 -0.00015
O5 -0.00439 -0.00076 0.00005
O6 0.00021 0.00066 0.00047
O7 0.00106 -0.00100 0.00044
O8 0.00069 -0.00107 -0.00096
O9 -0.00251 -0.00089 0.00208
O10 -0.00006 -0.00493 -0.00566
O11 0.00154 -0.00212 -0.00196
O12 -0.00215 -0.00312 -0.00241
O13 0.00211 0.00131 0.00226
O14 -0.00059 -0.00010 0.00097
O15 -0.01059 -0.09902 -0.11338
O16 -0.00169 -0.00121 0.00187
O17 -0.00041 0.00019 -0.00238
O18 0.00336 -0.00223 0.00548
O19 -0.00363 0.00454 -0.00372
O20 -0.00046 0.00108 0.00203
O21 0.00034 0.00198 -0.00279
O22 -0.00054 -0.00144 -0.00445
O23 0.01146 0.00635 0.00365
O24 -0.00308 -0.00105 -0.00045
O25 0.00071 0.01436 0.01009
O26 -0.00641 -0.00169 -0.00229
O27 0.00049 0.00037 0.00031
O28 0.00596 0.00405 -0.00520
O29 -0.00274 -0.00021 0.00038
O30 0.00235 -0.00123 -0.00053
O31 0.00028 -0.00145 0.00196
O32 0.00414 0.00161 0.00154
O33 -0.00333 -0.00125 0.00668
O34 0.00001 -0.00329 -0.00266
O35 0.00348 0.00012 0.00190
O36 -0.03081 -0.14875 -0.14326
K1 -0.00199 -0.00085 -0.00063
V1 -0.00520 -0.00192 -0.00564
V2 -0.00217 0.00105 0.00005
V3 0.00506 0.00588 0.00523
V4 0.00078 0.00226 0.00188
V5 -0.00414 0.00107 -0.00696
V6 0.00649 -0.00023 -0.00283
V7 0.00092 -0.00181 0.00815
V8 -0.00058 -0.02509 -0.02167
V9 0.00026 -0.01574 -0.00353
V10 -0.00223 -0.03942 -0.04225
V11 0.00069 0.00339 -0.00225
V12 0.00561 0.00450 0.00051
Ag1 -0.00154 0.01349 -0.00923
Ag2 -0.00244 0.00338 -0.00091
Au1 0.04401 0.28188 0.32424
Au2 -0.00338 0.00278 0.00322
Au3 -0.00153 -0.00010 -0.00047
Au4 -0.00177 0.00696 -0.00007
Au5 0.00056 -0.00005 0.00017
Au6 0.00060 0.00148 0.00163
Au7 -0.00092 -0.00055 0.00016
Au8 -0.00048 -0.00346 0.00019
Au9 0.00127 0.00055 -0.00072

Au2 moved by 0.01500 0.00000 0.00001
O1 0.00106 0.00058 -0.00005
O2 -0.00047 0.00054 0.00086
O3 -0.00531 0.00007 -0.00002
O4 -0.00159 -0.00076 -0.00072
O5 -0.00441 0.00023 0.00075
O6 -0.00083 0.00166 -0.00115
O7 0.00342 0.00118 0.00148
O8 0.01422 0.00991 0.00800
O9 -0.00199 -0.00032 0.00096
O10 -0.00005 -0.00525 -0.00679
O11 0.01740 -0.00689 -0.00831
O12 -0.00223 -0.00360 -0.00328
O13 0.00166 0.00278 0.00212
O14 -0.00074 -0.00017 0.00006
O15 0.00021 0.00538 0.00759
O16 -0.00057 0.00014 0.00022
O17 0.00001 0.00000 -0.00064
O18 0.00061 -0.00033 0.00009
O19 -0.00059 0.00143 -0.00159
O20 -0.00009 0.00080 0.00135
O21 -0.00054 0.00019 -0.00018
O22 -0.00043 -0.00204 -0.00404
O23 0.00954 0.00393 0.00150
O24 -0.00388 -0.00189 -0.00150
O25 0.00006 0.01275 0.01115
O26 -0.00694 -0.00292 -0.00093
O27 -0.00064 0.00165 0.00161
O28 0.00378 -0.00038 -0.00298
O29 -0.00185 -0.00055 0.00000
O30 0.00356 -0.00430 -0.00011
O31 -0.00072 -0.00038 0.00034
O32 0.00689 -0.00061 -0.00056
O33 -0.00056 -0.00049 0.00248
O34 0.00070 -0.00262 -0.00247
O35 0.00297 -0.00019 0.00122
O36 0.00516 -0.01154 -0.00962
K1 -0.00198 -0.00022 0.00003
V1 -0.00014 -0.00195 -0.00207
V2 0.01347 -0.00484 -0.00676
V3 0.00372 0.00480 0.00867
V4 0.01434 0.00979 0.00916
V5 -0.00262 -0.00284 -0.00311
V6 0.00555 -0.00065 -0.00014
V7 -0.00025 0.00259 0.00415
V8 -0.01094 0.00868 0.00734
V9 0.00277 -0.01193 -0.00823
V10 -0.00061 -0.00884 -0.01131
V11 -0.00165 0.00269 0.00236
V12 0.00674 0.00426 0.00271
Ag1 0.00066 0.00200 -0.00147
Ag2 -0.00176 0.00301 -0.00077
Au1 0.00635 0.00039 0.00345
Au2 -0.07156 -0.00060 -0.00569
Au3 -0.00159 -0.00022 -0.00045
Au4 0.00034 -0.00089 0.00031
Au5 0.00140 0.00076 0.00012
Au6 0.00118 -0.00166 0.00339
Au7 -0.00100 -0.00028 0.00051
Au8 -0.00057 -0.00292 0.00093
Au9 0.00134 0.00085 0.00002

Au2 moved by -0.01500 0.00000 -0.00001
O1 0.00119 0.00047 -0.00020
O2 0.00053 0.00094 0.00146
O3 -0.00528 0.00023 0.00008
O4 -0.00155 0.00042 0.00065
O5 -0.00340 -0.00016 0.00017
O6 -0.00106 0.00196 -0.00156
O7 0.00056 -0.00257 -0.00163
O8 -0.01107 -0.01011 -0.00761
O9 -0.00185 -0.00015 0.00073
O10 0.00002 -0.00536 -0.00689
O11 -0.01537 0.00472 0.00648
O12 -0.00230 -0.00384 -0.00344
O13 0.00243 0.00128 0.00237
O14 -0.00190 -0.00061 0.00038
O15 -0.00440 0.00882 0.01065
O16 -0.00046 0.00038 -0.00012
O17 0.00059 -0.00106 -0.00079
O18 -0.00147 -0.00009 -0.00018
O19 -0.00198 0.00151 -0.00208
O20 -0.00022 0.00110 0.00153
O21 0.00099 0.00104 -0.00246
O22 0.00046 -0.00176 -0.00274
O23 0.01012 0.00397 0.00150
O24 -0.00137 0.00012 0.00090
O25 -0.00002 0.01438 0.01101
O26 -0.00713 -0.00204 -0.00118
O27 0.00116 -0.00188 -0.00157
O28 0.00244 -0.00091 -0.00254
O29 -0.00241 -0.00031 -0.00035
O30 0.00202 -0.00160 0.00337
O31 -0.00060 -0.00051 0.00047
O32 0.00895 -0.00129 -0.00128
O33 -0.00140 -0.00064 0.00237
O34 0.00066 -0.00255 -0.00363
O35 0.00269 -0.00029 0.00110
O36 0.00143 -0.01320 -0.01130
K1 -0.00163 -0.00112 -0.00042
V1 -0.00197 -0.00297 -0.00099
V2 -0.01673 0.01074 0.00440
V3 0.00175 0.00575 0.00774
V4 -0.01516 -0.00435 -0.00738
V5 -0.00065 -0.00013 -0.00140
V6 0.00594 -0.00119 0.00007
V7 -0.00176 0.00019 0.00388
V8 -0.00839 0.00636 0.00579
V9 0.00278 -0.01129 -0.00752
V10 0.00016 -0.00333 -0.00541
V11 -0.00105 0.00158 0.00232
V12 0.00687 0.00447 0.00317
Ag1 0.00111 0.00153 -0.00142
Ag2 -0.00301 0.00398 -0.00184
Au1 -0.00742 -0.00222 -0.00142
Au2 0.06986 0.00073 0.00668
Au3 -0.00115 0.00019 -0.00011
Au4 -0.00059 -0.00045 0.00009
Au5 0.00078 0.00022 0.00082
Au6 -0.00004 0.00319 -0.00263
Au7 -0.00097 -0.00030 0.00057
Au8 -0.00097 -0.00294 0.00129
Au9 0.00126 0.00096 0.00006

Au2 moved by 0.00698 0.01328 -0.00001
O1 0.00128 0.00039 -0.00057
O2 0.00006 0.00084 0.00110
O3 -0.00537 -0.00012 -0.00038
O4 0.00113 0.00175 -0.00213
O5 -0.00424 0.00027 0.00053
O6 -0.00139 0.00236 -0.00209
O7 0.00008 0.00228 -0.00070
O8 0.03339 0.09378 0.06860
O9 -0.00143 0.00032 0.00013
O10 -0.00016 -0.00543 -0.00739
O11 -0.00900 0.09314 0.06984
O12 -0.00224 -0.00388 -0.00382
O13 0.00304 0.00252 0.00062
O14 -0.00100 -0.00015 -0.00093
O15 -0.00065 0.00692 0.00909
O16 -0.00002 0.00094 -0.00068
O17 -0.00039 -0.00085 -0.00021
O18 0.00106 -0.00007 -0.00085
O19 -0.00117 0.00000 -0.00077
O20 0.00004 0.00092 0.00122
O21 -0.00327 -0.00276 0.00389
O22 0.00044 -0.00108 -0.00288
O23 0.00951 0.00351 0.00126
O24 -0.00478 -0.00394 -0.00158
O25 0.00040 0.01439 0.01233
O26 -0.00674 -0.00348 -0.00054
O27 0.00154 -0.00228 -0.00017
O28 0.00405 -0.00209 -0.00233
O29 -0.00211 -0.00049 -0.00080
O30 0.00394 -0.00486 0.00769
O31 -0.00098 -0.00012 -0.00025
O32 0.00733 -0.00123 -0.00106
O33 -0.00124 -0.00052 0.00185
O34 0.00018 -0.00253 -0.00456
O35 0.00256 -0.00030 0.00098
O36 0.00382 -0.01166 -0.00946
K1 -0.00215 0.00023 0.00048
V1 -0.00182 -0.00353 0.00046
V2 -0.03039 0.01230 -0.00014
V3 0.00421 0.00372 0.01060
V4 0.03845 0.01691 0.01054
V5 -0.00315 -0.00396 0.00008
V6 0.00558 -0.00135 0.00109
V7 0.00262 0.00819 0.00191
V8 -0.00831 0.00967 0.00762
V9 -0.00041 -0.00521 -0.00894
V10 -0.00322 -0.00555 -0.00869
V11 -0.00092 0.00174 0.00438
V12 0.00704 0.00426 0.00412
Ag1 0.00088 0.00172 -0.00159
Ag2 -0.00367 0.00563 -0.00474
Au1 0.00310 -0.00257 0.00057
Au2 -0.03450 -0.21820 -0.15250
Au3 -0.00163 0.00002 0.00019
Au4 -0.00010 -0.00056 0.00001
Au5 0.00095 0.00058 0.00078
Au6 0.00006 0.00103 -0.00409
Au7 -0.00099 0.00008 0.00111
Au8 -0.00058 -0.00272 0.00141
Au9 0.00130 0.00104 0.00037

Au2 moved by -0.00698 -0.01328 0.00001
O1 0.00097 0.00066 0.00032
O2 0.00000 0.00065 0.00122
O3 -0.00522 0.00043 0.00045
O4 -0.00430 -0.00203 0.00208
O5 -0.00355 -0.00022 0.00039
O6 -0.00050 0.00127 -0.00063
O7 0.00389 -0.00376 0.00059
O8 -0.03013 -0.09835 -0.07367
O9 -0.00243 -0.00081 0.00157
O10 0.00014 -0.00517 -0.00627
O11 0.00990 -0.09062 -0.06595
O12 -0.00230 -0.00355 -0.00289
O13 0.00105 0.00154 0.00382
O14 -0.00165 -0.00063 0.00137
O15 -0.00345 0.00722 0.00911
O16 -0.00100 -0.00042 0.00077
O17 0.00100 -0.00021 -0.00124
O18 -0.00190 -0.00038 0.00079
O19 -0.00142 0.00298 -0.00293
O20 -0.00036 0.00098 0.00167
O21 0.00385 0.00418 -0.00665
O22 -0.00045 -0.00277 -0.00390
O23 0.01014 0.00439 0.00174
O24 -0.00049 0.00222 0.00103
O25 -0.00036 0.01275 0.00983
O26 -0.00734 -0.00148 -0.00157
O27 -0.00107 0.00211 0.00026
O28 0.00218 0.00083 -0.00321
O29 -0.00216 -0.00037 0.00045
O30 0.00169 -0.00106 -0.00442
O31 -0.00033 -0.00079 0.00108
O32 0.00851 -0.00066 -0.00077
O33 -0.00071 -0.00060 0.00299
O34 0.00118 -0.00264 -0.00152
O35 0.00310 -0.00019 0.00135
O36 0.00281 -0.01308 -0.01146
K1 -0.00145 -0.00158 -0.00087
V1 -0.00029 -0.00140 -0.00350
V2 0.02750 -0.00649 -0.00221
V3 0.00123 0.00688 0.00573
V4 -0.03882 -0.01143 -0.00852
V5 -0.00015 0.00105 -0.00454
V6 0.00591 -0.00049 -0.00116
V7 -0.00469 -0.00561 0.00618
V8 -0.01103 0.00535 0.00552
V9 0.00594 -0.01790 -0.00680
V10 0.00277 -0.00668 -0.00810
V11 -0.00180 0.00251 0.00027
V12 0.00656 0.00447 0.00174
Ag1 0.00087 0.00180 -0.00129
Ag2 -0.00098 0.00122 0.00229
Au1 -0.00353 0.00089 0.00162
Au2 0.03231 0.21797 0.15287
Au3 -0.00108 -0.00005 -0.00075
Au4 -0.00014 -0.00080 0.00039
Au5 0.00123 0.00041 0.00015
Au6 0.00098 0.00050 0.00474
Au7 -0.00098 -0.00067 -0.00003
Au8 -0.00095 -0.00314 0.00081
Au9 0.00130 0.00077 -0.00029

Au2 moved by 0.00007 0.00541 0.01399
O1 0.00131 0.00020 -0.00078
O2 0.00010 0.00099 0.00106
O3 -0.00534 -0.00035 -0.00083
O4 0.00098 0.00394 -0.00196
O5 -0.00406 0.00035 0.00033
O6 -0.00146 0.00267 -0.00284
O7 0.00143 0.00658 -0.00073
O8 0.03364 0.10564 0.11212
O9 -0.00127 0.00097 -0.00111
O10 -0.00021 -0.00577 -0.00790
O11 -0.02651 0.11585 0.12545
O12 -0.00224 -0.00418 -0.00404
O13 0.00102 0.00276 0.00369
O14 -0.00139 -0.00047 -0.00150
O15 -0.00138 0.00806 0.01004
O16 0.00066 0.00158 -0.00168
O17 -0.00079 -0.00118 0.00022
O18 0.00093 -0.00013 -0.00132
O19 -0.00137 -0.00053 -0.00026
O20 0.00043 0.00072 0.00077
O21 -0.00541 -0.00461 0.00542
O22 -0.00077 -0.00349 -0.00279
O23 0.00996 0.00376 0.00138
O24 -0.00421 -0.00266 -0.00436
O25 0.00059 0.01263 0.01289
O26 -0.00580 -0.00353 0.00015
O27 0.00245 -0.00164 -0.00201
O28 0.00348 -0.00276 -0.00157
O29 -0.00164 -0.00073 -0.00121
O30 0.00604 -0.00521 0.00610
O31 -0.00169 0.00067 -0.00117
O32 0.00747 -0.00142 -0.00127
O33 -0.00169 -0.00083 0.00187
O34 0.00036 -0.00187 -0.00318
O35 0.00221 -0.00042 0.00065
O36 0.00287 -0.01163 -0.00947
K1 -0.00227 0.00038 0.00081
V1 -0.00305 -0.00382 0.00230
V2 -0.04838 0.01467 0.01047
V3 0.00503 0.00355 0.01249
V4 0.04687 0.01260 0.01355
V5 -0.00378 -0.00203 0.00515
V6 0.00494 -0.00163 0.00232
V7 0.00316 0.00889 -0.00047
V8 -0.00751 0.00943 0.00695
V9 -0.00071 -0.00598 -0.01217
V10 -0.00418 -0.00332 -0.00707
V11 -0.00047 0.00276 0.00721
V12 0.00748 0.00401 0.00549
Ag1 0.00100 0.00180 -0.00232
Ag2 -0.00153 0.00044 -0.00092
Au1 0.00161 -0.00337 -0.00175
Au2 -0.00755 -0.24697 -0.27856
Au3 -0.00176 0.00048 0.00006
Au4 0.00012 -0.00077 0.00019
Au5 0.00126 0.00083 0.00068
Au6 0.00125 -0.00477 0.00176
Au7 -0.00104 0.00035 0.00141
Au8 -0.00050 -0.00253 0.00159
Au9 0.00133 0.00105 0.00067

Au2 moved by -0.00007 -0.00541 -0.01399
O1 0.00095 0.00083 0.00050
O2 -0.00001 0.00051 0.00127
O3 -0.00526 0.00066 0.00089
O4 -0.00399 -0.00414 0.00171
O5 -0.00372 -0.00030 0.00057
O6 -0.00047 0.00099 0.00009
O7 0.00272 -0.00807 0.00075
O8 -0.03134 -0.11651 -0.12037
O9 -0.00260 -0.00147 0.00281
O10 0.00020 -0.00482 -0.00574
O11 0.02799 -0.10728 -0.11832
O12 -0.00230 -0.00325 -0.00267
O13 0.00301 0.00130 0.00089
O14 -0.00127 -0.00032 0.00192
O15 -0.00273 0.00609 0.00815
O16 -0.00167 -0.00105 0.00177
O17 0.00139 0.00013 -0.00166
O18 -0.00176 -0.00030 0.00123
O19 -0.00121 0.00350 -0.00343
O20 -0.00075 0.00119 0.00213
O21 0.00589 0.00594 -0.00820
O22 0.00080 -0.00022 -0.00397
O23 0.00972 0.00415 0.00163
O24 -0.00107 0.00093 0.00378
O25 -0.00054 0.01446 0.00926
O26 -0.00827 -0.00144 -0.00225
O27 -0.00202 0.00136 0.00200
O28 0.00274 0.00147 -0.00394
O29 -0.00266 -0.00013 0.00087
O30 -0.00042 -0.00076 -0.00268
O31 0.00039 -0.00159 0.00201
O32 0.00838 -0.00047 -0.00056
O33 -0.00026 -0.00030 0.00298
O34 0.00101 -0.00334 -0.00294
O35 0.00345 -0.00006 0.00167
O36 0.00378 -0.01307 -0.01142
K1 -0.00134 -0.00173 -0.00119
V1 0.00090 -0.00116 -0.00524
V2 0.04592 -0.00909 -0.01302
V3 0.00042 0.00709 0.00380
V4 -0.04693 -0.00699 -0.01152
V5 0.00044 -0.00092 -0.00949
V6 0.00657 -0.00023 -0.00236
V7 -0.00522 -0.00628 0.00852
V8 -0.01186 0.00557 0.00617
V9 0.00620 -0.01709 -0.00359
V10 0.00366 -0.00885 -0.00966
V11 -0.00225 0.00148 -0.00264
V12 0.00612 0.00474 0.00038
Ag1 0.00074 0.00172 -0.00055
Ag2 -0.00316 0.00643 -0.00161
Au1 -0.00186 0.00162 0.00397
Au2 0.00490 0.24703 0.27893
Au3 -0.00095 -0.00050 -0.00061
Au4 -0.00036 -0.00058 0.00020
Au5 0.00092 0.00015 0.00025
Au6 -0.00023 0.00653 -0.00110
Au7 -0.00093 -0.00093 -0.00033
Au8 -0.00104 -0.00334 0.00063
Au9 0.00126 0.00076 -0.00059

Au3 moved by 0.01500 0.00000 0.00001
O1 0.00120 0.00046 0.00033
O2 -0.00075 0.00147 0.00157
O3 -0.00535 0.00038 0.00015
O4 -0.00148 -0.00091 -0.00028
O5 -0.00408 0.00006 0.00065
O6 -0.00181 0.00191 -0.00156
O7 0.00216 -0.00090 0.00013
O8 -0.00077 0.00032 0.00051
O9 -0.00176 0.00014 0.00093
O10 0.00016 -0.00587 -0.00709
O11 0.00054 -0.00095 -0.00093
O12 0.01294 -0.00879 -0.00768
O13 0.00203 0.00205 0.00217
O14 -0.00147 -0.00003 0.00102
O15 -0.00200 0.00735 0.00931
O16 -0.00141 -0.00013 0.00026
O17 -0.00002 -0.00073 -0.00134
O18 -0.00067 -0.00005 -0.00028
O19 -0.00261 0.00222 -0.00238
O20 0.00023 -0.00041 0.00005
O21 0.00003 0.00050 -0.00112
O22 0.00000 -0.00199 -0.00332
O23 0.01033 0.00601 0.00389
O24 -0.00255 -0.00111 -0.00073
O25 0.00023 0.01415 0.01111
O26 -0.00721 -0.00252 -0.00125
O27 0.01569 0.00096 0.00137
O28 0.00327 -0.00047 -0.00295
O29 -0.00268 -0.00121 -0.00045
O30 0.00308 -0.00339 0.00129
O31 -0.00069 0.00020 0.00075
O32 0.00787 -0.00098 -0.00079
O33 -0.00209 -0.00057 0.00292
O34 0.00070 -0.00258 -0.00355
O35 0.00068 -0.00108 0.00057
O36 0.00384 -0.01313 -0.01125
K1 -0.00173 -0.00096 -0.00001
V1 0.00041 -0.00028 -0.00078
V2 0.00147 0.00329 -0.00110
V3 0.00257 0.00476 0.00710
V4 -0.00021 0.00302 0.00096
V5 -0.00061 -0.00128 -0.00154
V6 0.00805 -0.00157 -0.00076
V7 0.00027 0.00109 0.00340
V8 -0.00610 0.00930 0.00840
V9 0.00260 -0.01105 -0.00666
V10 -0.00015 -0.00651 -0.00838
V11 0.00017 0.00012 0.00171
V12 0.00988 0.00571 0.00409
Ag1 0.00093 0.00184 -0.00150
Ag2 -0.00245 0.00352 -0.00130
Au1 -0.00008 -0.00124 0.00143
Au2 -0.00087 -0.00011 0.00010
Au3 -0.05658 0.00418 0.00305
Au4 0.00076 0.00172 -0.00252
Au5 0.01668 -0.00346 -0.00251
Au6 -0.00009 -0.00010 0.00146
Au7 -0.00037 -0.00204 0.00295
Au8 -0.00090 -0.00266 0.00147
Au9 0.00077 0.00231 -0.00106

Au3 moved by -0.01500 0.00000 -0.00001
O1 0.00107 0.00056 -0.00059
O2 0.00083 0.00005 0.00078
O3 -0.00527 -0.00006 -0.00007
O4 -0.00157 0.00066 0.00013
O5 -0.00372 0.00001 0.00028
O6 -0.00012 0.00176 -0.00117
O7 0.00173 -0.00037 -0.00034
O8 0.00279 -0.00070 -0.00030
O9 -0.00196 -0.00051 0.00060
O10 -0.00017 -0.00471 -0.00655
O11 0.00053 -0.00100 -0.00069
O12 -0.01770 0.00137 0.00097
O13 0.00202 0.00206 0.00239
O14 -0.00112 -0.00070 -0.00054
O15 -0.00212 0.00685 0.00894
O16 0.00034 0.00061 -0.00009
O17 0.00063 -0.00035 -0.00013
O18 -0.00016 -0.00040 0.00024
O19 0.00001 0.00074 -0.00134
O20 -0.00057 0.00232 0.00285
O21 0.00035 0.00067 -0.00148
O22 -0.00001 -0.00187 -0.00351
O23 0.00926 0.00186 -0.00091
O24 -0.00274 -0.00083 -0.00007
O25 -0.00018 0.01297 0.01103
O26 -0.00684 -0.00245 -0.00086
O27 -0.01548 -0.00100 -0.00117
O28 0.00296 -0.00081 -0.00258
O29 -0.00153 0.00031 0.00007
O30 0.00257 -0.00256 0.00203
O31 -0.00047 -0.00126 0.00020
O32 0.00792 -0.00091 -0.00103
O33 0.00009 -0.00061 0.00195
O34 0.00066 -0.00260 -0.00257
O35 0.00492 0.00055 0.00172
O36 0.00280 -0.01166 -0.00972
K1 -0.00191 -0.00037 -0.00037
V1 -0.00256 -0.00469 -0.00219
V2 -0.00425 0.00234 -0.00147
V3 0.00285 0.00569 0.00931
V4 -0.00011 0.00229 0.00080
V5 -0.00271 -0.00171 -0.00305
V6 0.00354 -0.00032 0.00062
V7 -0.00228 0.00173 0.00468
V8 -0.01311 0.00590 0.00487
V9 0.00288 -0.01207 -0.00909
V10 -0.00028 -0.00574 -0.00845
V11 -0.00297 0.00423 0.00288
V12 0.00362 0.00327 0.00201
Ag1 0.00085 0.00170 -0.00140
Ag2 -0.00230 0.00351 -0.00134
Au1 -0.00012 -0.00053 0.00074
Au2 -0.00043 0.00027 0.00081
Au3 0.05283 -0.00396 -0.00336
Au4 -0.00099 -0.00312 0.00297
Au5 -0.01308 0.00418 0.00325
Au6 0.00120 0.00155 -0.00059
Au7 -0.00159 0.00147 -0.00191
Au8 -0.00064 -0.00320 0.00075
Au9 0.00182 -0.00043 0.00110

Au3 moved by 0.00698 0.01328 -0.00001
O1 0.00060 -0.00026 0.00073
O2 -0.00250 0.00204 0.00288
O3 -0.00562 -0.00010 -0.00004
O4 -0.00426 -0.00519 0.00153
O5 -0.00404 0.00011 0.00051
O6 -0.00170 0.00128 -0.00118
O7 0.00178 -0.00039 -0.00035
O8 0.00196 -0.00153 -0.00126
O9 -0.00127 0.00029 -0.00014
O10 0.00027 -0.00576 -0.00759
O11 0.00049 -0.00108 -0.00103
O12 0.00731 0.07702 0.06029
O13 0.00205 0.00211 0.00218
O14 -0.00166 0.00042 -0.00025
O15 -0.00199 0.00738 0.00955
O16 -0.00095 0.00053 -0.00018
O17 0.00029 0.00010 -0.00178
O18 -0.00043 -0.00010 -0.00004
O19 -0.00198 0.00231 -0.00260
O20 0.00071 0.00099 0.00161
O21 0.00004 0.00061 -0.00112
O22 0.00004 -0.00190 -0.00350
O23 0.00935 0.00511 0.00305
O24 -0.00270 -0.00098 -0.00031
O25 -0.00004 0.01384 0.01074
O26 -0.00720 -0.00250 -0.00125
O27 0.00263 0.09312 0.07457
O28 0.00347 -0.00016 -0.00319
O29 -0.00082 0.00062 0.00109
O30 0.00202 -0.00235 0.00002
O31 0.00175 -0.00422 0.00193
O32 0.00789 -0.00104 -0.00095
O33 -0.00111 -0.00119 0.00283
O34 0.00119 -0.00343 -0.00284
O35 -0.00002 -0.00220 -0.00037
O36 0.00383 -0.01368 -0.01152
K1 -0.00198 -0.00042 -0.00025
V1 0.00434 0.00446 -0.00222
V2 0.00165 0.02707 0.02040
V3 0.00236 0.00425 0.00844
V4 0.00026 0.00257 0.00095
V5 -0.00157 -0.00211 -0.00180
V6 0.00717 -0.00103 -0.00011
V7 0.00005 0.00025 0.00407
V8 -0.00780 0.00936 0.00854
V9 0.00329 -0.01262 -0.00641
V10 -0.00059 -0.00661 -0.00839
V11 -0.00473 0.00657 0.00115
V12 0.00778 0.02931 0.02424
Ag1 0.00088 0.00199 -0.00149
Ag2 -0.00241 0.00354 -0.00094
Au1 0.00020 -0.00092 0.00127
Au2 -0.00093 0.00011 0.00070
Au3 -0.02284 -0.22460 -0.16301
Au4 0.00350 0.00334 -0.00895
Au5 0.00511 -0.00393 -0.00193
Au6 -0.00054 0.00024 -0.00029
Au7 -0.00377 0.00077 -0.00597
Au8 -0.00069 -0.00272 0.00164
Au9 0.00187 0.00131 -0.00167

Au3 moved by -0.00698 -0.01328 0.00001
O1 0.00165 0.00131 -0.00093
O2 0.00263 -0.00058 -0.00057
O3 -0.00500 0.00044 0.00014
O4 0.00128 0.00497 -0.00181
O5 -0.00376 -0.00004 0.00041
O6 -0.00020 0.00235 -0.00152
O7 0.00211 -0.00087 0.00012
O8 -0.00009 0.00116 0.00148
O9 -0.00240 -0.00061 0.00160
O10 -0.00028 -0.00480 -0.00605
O11 0.00059 -0.00086 -0.00058
O12 -0.01107 -0.08906 -0.07306
O13 0.00199 0.00201 0.00239
O14 -0.00093 -0.00117 0.00074
O15 -0.00213 0.00682 0.00868
O16 -0.00011 -0.00004 0.00032
O17 0.00037 -0.00120 0.00027
O18 -0.00040 -0.00036 0.00000
O19 -0.00060 0.00062 -0.00109
O20 -0.00106 0.00095 0.00131
O21 0.00036 0.00057 -0.00151
O22 -0.00005 -0.00198 -0.00335
O23 0.01028 0.00277 -0.00005
O24 -0.00259 -0.00096 -0.00049
O25 0.00008 0.01327 0.01138
O26 -0.00684 -0.00247 -0.00084
O27 -0.00332 -0.08839 -0.06824
O28 0.00275 -0.00113 -0.00233
O29 -0.00338 -0.00148 -0.00144
O30 0.00367 -0.00365 0.00337
O31 -0.00285 0.00310 -0.00090
O32 0.00791 -0.00085 -0.00088
O33 -0.00088 0.00001 0.00205
O34 0.00015 -0.00174 -0.00329
O35 0.00547 0.00166 0.00268
O36 0.00281 -0.01109 -0.00943
K1 -0.00166 -0.00091 -0.00014
V1 -0.00660 -0.00941 -0.00076
V2 -0.00438 -0.02122 -0.02265
V3 0.00304 0.00616 0.00797
V4 -0.00060 0.00273 0.00083
V5 -0.00176 -0.00089 -0.00280
V6 0.00439 -0.00085 -0.00004
V7 -0.00214 0.00261 0.00404
V8 -0.01146 0.00583 0.00469
V9 0.00218 -0.01047 -0.00936
V10 0.00015 -0.00563 -0.00843
V11 0.00189 -0.00221 0.00341
V12 0.00582 -0.02054 -0.01841
Ag1 0.00090 0.00155 -0.00139
Ag2 -0.00234 0.00350 -0.00170
Au1 -0.00040 -0.00086 0.00091
Au2 -0.00035 0.00002 0.00020
Au3 0.02068 0.22490 0.16196
Au4 -0.00400 -0.00506 0.01007
Au5 -0.00284 0.00479 0.00282
Au6 0.00171 0.00121 0.00115
Au7 0.00168 -0.00134 0.00686
Au8 -0.00084 -0.00312 0.00059
Au9 0.00077 0.00053 0.00165

Au3 moved by 0.00007 0.00541 0.01399
O1 0.00064 0.00012 0.00068
O2 -0.00059 0.00010 0.00247
O3 -0.00567 0.00036 0.00022
O4 -0.00400 -0.00350 0.00227
O5 -0.00325 -0.00022 -0.00018
O6 -0.00057 0.00067 0.00034
O7 0.00093 0.00062 -0.00167
O8 0.00296 -0.00233 -0.00175
O9 -0.00022 0.00028 -0.00327
O10 0.00062 -0.00450 -0.00744
O11 0.00004 -0.00125 -0.00152
O12 0.00110 0.09754 0.10635
O13 0.00213 0.00167 0.00123
O14 -0.00248 0.00145 0.00109
O15 -0.00198 0.00640 0.00804
O16 -0.00119 0.00020 -0.00015
O17 0.00153 0.00143 0.00033
O18 -0.00128 0.00069 -0.00123
O19 -0.00047 0.00135 -0.00200
O20 0.00078 0.00201 0.00273
O21 0.00109 0.00165 -0.00259
O22 -0.00013 -0.00217 -0.00434
O23 0.00918 0.00461 0.00240
O24 -0.00260 -0.00146 -0.00152
O25 -0.00050 0.01443 0.01046
O26 -0.00752 -0.00263 -0.00174
O27 -0.00560 0.11932 0.12258
O28 0.00407 0.00036 -0.00437
O29 -0.00175 -0.00104 0.00119
O30 0.00110 -0.00233 -0.00268
O31 0.00188 -0.00388 0.00262
O32 0.00856 -0.00127 -0.00162
O33 -0.00169 -0.00211 0.00422
O34 0.00111 -0.00309 -0.00230
O35 0.00024 -0.00251 -0.00052
O36 0.00362 -0.01285 -0.01067
K1 -0.00192 -0.00066 0.00044
V1 0.00072 0.00060 -0.00543
V2 0.00108 0.03535 0.02841
V3 0.00139 0.00441 0.01252
V4 0.00064 0.00204 0.00335
V5 0.00058 -0.00174 0.00049
V6 0.00635 -0.00058 -0.00134
V7 -0.00348 0.00099 0.00688
V8 -0.00924 0.00933 0.00592
V9 0.00400 -0.01278 -0.00329
V10 -0.00105 -0.00641 -0.00582
V11 -0.00271 0.00514 -0.00162
V12 0.00591 0.03730 0.03192
Ag1 0.00089 0.00193 -0.00088
Ag2 -0.00232 0.00352 -0.00005
Au1 -0.00038 -0.00046 0.00113
Au2 -0.00088 0.00070 0.00072
Au3 0.00326 -0.26576 -0.29383
Au4 -0.00272 -0.00836 0.00259
Au5 -0.00293 -0.00173 -0.00313
Au6 0.00107 -0.00044 -0.00038
Au7 0.00187 -0.00722 0.00292
Au8 -0.00056 -0.00224 0.00138
Au9 0.00035 -0.00109 -0.00055

Au3 moved by -0.00007 -0.00541 -0.01399
O1 0.00160 0.00088 -0.00094
O2 0.00070 0.00144 -0.00016
O3 -0.00495 -0.00002 -0.00012
O4 0.00103 0.00334 -0.00253
O5 -0.00455 0.00029 0.00111
O6 -0.00134 0.00299 -0.00306
O7 0.00296 -0.00188 0.00145
O8 -0.00114 0.00194 0.00195
O9 -0.00344 -0.00054 0.00477
O10 -0.00067 -0.00610 -0.00617
O11 0.00103 -0.00069 -0.00009
O12 -0.00574 -0.11655 -0.12270
O13 0.00191 0.00246 0.00335
O14 -0.00010 -0.00225 -0.00065
O15 -0.00214 0.00780 0.01021
O16 0.00015 0.00030 0.00029
O17 -0.00089 -0.00244 -0.00176
O18 0.00047 -0.00116 0.00121
O19 -0.00210 0.00158 -0.00169
O20 -0.00114 -0.00010 0.00017
O21 -0.00069 -0.00047 -0.00002
O22 0.00012 -0.00170 -0.00250
O23 0.01041 0.00327 0.00058
O24 -0.00269 -0.00048 0.00072
O25 0.00053 0.01271 0.01165
O26 -0.00653 -0.00234 -0.00036
O27 0.00567 -0.10744 -0.11274
O28 0.00215 -0.00165 -0.00116
O29 -0.00243 0.00013 -0.00155
O30 0.00460 -0.00374 0.00603
O31 -0.00296 0.00273 -0.00157
O32 0.00724 -0.00063 -0.00021
O33 -0.00028 0.00094 0.00063
O34 0.00024 -0.00207 -0.00383
O35 0.00516 0.00199 0.00284
O36 0.00301 -0.01195 -0.01031
K1 -0.00172 -0.00066 -0.00083
V1 -0.00292 -0.00558 0.00250
V2 -0.00375 -0.02912 -0.03045
V3 0.00403 0.00599 0.00381
V4 -0.00097 0.00326 -0.00158
V5 -0.00396 -0.00127 -0.00513
V6 0.00521 -0.00132 0.00120
V7 0.00141 0.00185 0.00125
V8 -0.01003 0.00585 0.00733
V9 0.00148 -0.01030 -0.01239
V10 0.00060 -0.00583 -0.01102
V11 -0.00016 -0.00078 0.00616
V12 0.00769 -0.02893 -0.02633
Ag1 0.00089 0.00161 -0.00202
Ag2 -0.00242 0.00351 -0.00259
Au1 0.00018 -0.00132 0.00105
Au2 -0.00040 -0.00057 0.00017
Au3 -0.00538 0.26539 0.29332
Au4 0.00234 0.00665 -0.00201
Au5 0.00517 0.00272 0.00412
Au6 0.00011 0.00185 0.00125
Au7 -0.00400 0.00700 -0.00204
Au8 -0.00096 -0.00358 0.00084
Au9 0.00234 0.00301 0.00058

Au4 moved by 0.01500 0.00000 0.00001
O1 0.00049 -0.00289 -0.00247
O2 0.00973 -0.00775 -0.00528
O3 -0.00532 0.00006 -0.00008
O4 -0.00215 -0.00034 0.00100
O5 -0.00352 -0.00017 0.00022
O6 -0.00204 0.00288 -0.00221
O7 0.00193 -0.00074 -0.00006
O8 0.00087 0.00031 0.00014
O9 -0.00211 -0.00047 0.00110
O10 -0.00004 -0.00556 -0.00704
O11 -0.00020 -0.00120 -0.00120
O12 -0.00224 -0.00326 -0.00374
O13 0.00214 0.00221 0.00237
O14 -0.00109 -0.00020 0.00039
O15 -0.00200 0.00667 0.00979
O16 -0.00035 0.00053 -0.00018
O17 0.01303 0.00887 0.00845
O18 -0.00052 -0.00007 -0.00015
O19 -0.00126 0.00101 -0.00289
O20 -0.00082 0.00114 0.00181
O21 -0.00018 -0.00036 -0.00141
O22 -0.00095 0.00053 -0.00122
O23 0.00921 0.00332 0.00134
O24 -0.00271 -0.00092 -0.00027
O25 0.00191 0.01437 0.01173
O26 -0.00812 -0.00285 -0.00152
O27 0.00013 0.00031 -0.00039
O28 0.00377 -0.00060 -0.00274
O29 -0.00285 -0.00043 -0.00014
O30 0.00332 -0.00302 0.00165
O31 -0.00015 -0.00063 0.00038
O32 0.00836 -0.00110 -0.00081
O33 -0.00023 -0.00012 0.00195
O34 0.00240 -0.00364 -0.00389
O35 0.00336 -0.00005 0.00094
O36 0.00307 -0.01283 -0.01002
K1 -0.00179 -0.00062 -0.00020
V1 0.01405 0.00674 0.00499
V2 -0.00047 0.00430 -0.00088
V3 0.00261 0.00571 0.00839
V4 0.00106 0.00332 0.00016
V5 -0.00203 -0.00185 -0.00223
V6 0.00685 -0.00155 0.00098
V7 0.01250 -0.00630 -0.00318
V8 -0.00860 0.00674 0.00715
V9 0.00206 -0.00916 -0.00530
V10 -0.00068 -0.00519 -0.00781
V11 -0.00239 0.00042 0.00092
V12 0.00621 0.00345 0.00262
Ag1 0.00100 0.00176 -0.00167
Ag2 -0.00266 0.00310 -0.00153
Au1 0.00079 -0.00546 0.00461
Au2 -0.00017 -0.00014 0.00080
Au3 -0.00048 0.00378 -0.00450
Au4 -0.06970 -0.00041 -0.00119
Au5 0.00179 0.00079 0.00007
Au6 0.01555 -0.00016 -0.00001
Au7 -0.00053 -0.00060 0.00083
Au8 -0.00079 -0.00295 0.00117
Au9 0.00099 0.00126 0.00030

Au4 moved by -0.01500 0.00000 -0.00001
O1 0.00167 0.00372 0.00207
O2 -0.01061 0.00933 0.00775
O3 -0.00528 0.00024 0.00013
O4 -0.00119 -0.00022 -0.00083
O5 -0.00428 0.00023 0.00069
O6 0.00007 0.00081 -0.00061
O7 0.00197 -0.00055 -0.00015
O8 0.00123 -0.00071 0.00004
O9 -0.00173 -0.00001 0.00062
O10 0.00000 -0.00507 -0.00666
O11 0.00124 -0.00077 -0.00043
O12 -0.00230 -0.00411 -0.00291
O13 0.00190 0.00189 0.00218
O14 -0.00151 -0.00057 0.00007
O15 -0.00213 0.00750 0.00841
O16 -0.00068 -0.00002 0.00029
O17 -0.01344 -0.01001 -0.00994
O18 -0.00033 -0.00036 0.00008
O19 -0.00141 0.00202 -0.00090
O20 0.00049 0.00076 0.00108
O21 0.00045 0.00140 -0.00107
O22 0.00095 -0.00413 -0.00539
O23 0.01041 0.00456 0.00166
O24 -0.00258 -0.00102 -0.00053
O25 -0.00182 0.01272 0.01040
O26 -0.00599 -0.00213 -0.00061
O27 0.00028 -0.00037 0.00060
O28 0.00249 -0.00064 -0.00283
O29 -0.00144 -0.00043 -0.00019
O30 0.00222 -0.00283 0.00153
O31 -0.00116 -0.00026 0.00045
O32 0.00745 -0.00079 -0.00101
O33 -0.00170 -0.00097 0.00286
O34 -0.00100 -0.00152 -0.00221
O35 0.00234 -0.00043 0.00138
O36 0.00355 -0.01187 -0.01087
K1 -0.00183 -0.00072 -0.00018
V1 -0.01548 -0.01145 -0.00807
V2 -0.00218 0.00166 -0.00149
V3 0.00287 0.00487 0.00803
V4 -0.00133 0.00204 0.00157
V5 -0.00130 -0.00115 -0.00231
V6 0.00468 -0.00030 -0.00100
V7 -0.01392 0.00902 0.01115
V8 -0.01070 0.00831 0.00606
V9 0.00349 -0.01397 -0.01032
V10 0.00021 -0.00708 -0.00899
V11 -0.00033 0.00377 0.00369
V12 0.00734 0.00525 0.00324
Ag1 0.00080 0.00177 -0.00122
Ag2 -0.00211 0.00391 -0.00113
Au1 -0.00102 0.00362 -0.00239
Au2 -0.00110 0.00030 0.00012
Au3 -0.00222 -0.00376 0.00384
Au4 0.06915 -0.00092 0.00155
Au5 0.00042 0.00020 0.00086
Au6 -0.01305 0.00155 0.00082
Au7 -0.00144 0.00001 0.00025
Au8 -0.00074 -0.00291 0.00105
Au9 0.00166 0.00058 -0.00020

Au4 moved by 0.00698 0.01328 -0.00001
O1 0.00006 -0.00358 -0.00183
O2 -0.01550 0.07955 0.06449
O3 -0.00537 -0.00008 -0.00043
O4 -0.00468 -0.00265 0.00566
O5 -0.00356 -0.00011 0.00017
O6 -0.00406 0.00401 -0.00367
O7 0.00147 -0.00005 -0.00062
O8 0.00105 -0.00071 0.00037
O9 -0.00179 -0.00013 0.00036
O10 -0.00012 -0.00575 -0.00752
O11 0.00033 -0.00096 -0.00103
O12 -0.00177 -0.00295 -0.00494
O13 0.00212 0.00187 0.00189
O14 -0.00137 -0.00029 0.00015
O15 -0.00268 0.00746 0.00762
O16 0.00007 0.00114 -0.00078
O17 0.02758 0.08879 0.07222
O18 -0.00070 0.00018 -0.00051
O19 0.00073 0.00021 0.00205
O20 -0.00071 0.00119 0.00163
O21 0.00195 0.00185 -0.00231
O22 0.00048 -0.00297 -0.00317
O23 0.00945 0.00315 0.00172
O24 -0.00263 -0.00100 -0.00068
O25 0.00012 0.01453 0.01201
O26 -0.00786 -0.00306 -0.00150
O27 -0.00004 0.00153 0.00089
O28 0.00300 -0.00026 -0.00394
O29 -0.00217 -0.00103 -0.00048
O30 0.00244 -0.00407 0.00193
O31 -0.00003 -0.00040 -0.00040
O32 0.00792 -0.00092 -0.00164
O33 -0.00026 -0.00152 0.00291
O34 0.00208 -0.00277 -0.00295
O35 0.00334 -0.00008 0.00020
O36 0.00404 -0.01103 -0.00908
K1 -0.00178 -0.00049 0.00009
V1 0.03776 0.01615 0.00589
V2 0.00222 0.01078 -0.00216
V3 0.00282 0.00536 0.00937
V4 -0.00017 0.00173 0.00193
V5 -0.00194 -0.00207 -0.00127
V6 0.00713 -0.00234 0.00246
V7 -0.02554 0.00889 0.00752
V8 -0.01223 0.01244 0.00510
V9 0.00509 -0.00896 -0.00523
V10 0.00013 -0.00735 -0.00639
V11 -0.00396 0.00320 0.00279
V12 0.00576 0.00285 0.00492
Ag1 0.00075 0.00178 -0.00093
Ag2 -0.00235 0.00381 -0.00081
Au1 -0.00288 0.00414 -0.00704
Au2 -0.00063 0.00020 0.00043
Au3 0.00134 0.00499 -0.01091
Au4 -0.03201 -0.21042 -0.13655
Au5 0.00169 0.00077 0.00010
Au6 0.00598 -0.00288 -0.00149
Au7 -0.00042 -0.00037 0.00111
Au8 -0.00076 -0.00261 0.00161
Au9 0.00105 0.00130 0.00071

Au4 moved by -0.00698 -0.01328 0.00001
O1 0.00216 0.00436 0.00138
O2 0.01571 -0.08251 -0.06762
O3 -0.00523 0.00037 0.00047
O4 0.00119 0.00191 -0.00539
O5 -0.00426 0.00017 0.00075
O6 0.00210 -0.00028 0.00083
O7 0.00243 -0.00124 0.00042
O8 0.00106 0.00029 -0.00020
O9 -0.00206 -0.00037 0.00136
O10 0.00009 -0.00488 -0.00617
O11 0.00071 -0.00101 -0.00061
O12 -0.00278 -0.00440 -0.00168
O13 0.00193 0.00224 0.00267
O14 -0.00123 -0.00047 0.00031
O15 -0.00145 0.00672 0.01057
O16 -0.00110 -0.00062 0.00088
O17 -0.02808 -0.08637 -0.06861
O18 -0.00016 -0.00060 0.00044
O19 -0.00344 0.00286 -0.00593
O20 0.00037 0.00072 0.00126
O21 -0.00167 -0.00089 -0.00018
O22 -0.00047 -0.00064 -0.00347
O23 0.01016 0.00473 0.00127
O24 -0.00266 -0.00094 -0.00012
O25 -0.00007 0.01260 0.01014
O26 -0.00625 -0.00192 -0.00063
O27 0.00044 -0.00155 -0.00068
O28 0.00325 -0.00099 -0.00162
O29 -0.00210 0.00015 0.00013
O30 0.00309 -0.00179 0.00123
O31 -0.00130 -0.00048 0.00120
O32 0.00789 -0.00097 -0.00018
O33 -0.00164 0.00044 0.00189
O34 -0.00073 -0.00237 -0.00312
O35 0.00237 -0.00039 0.00214
O36 0.00257 -0.01370 -0.01184
K1 -0.00184 -0.00084 -0.00047
V1 -0.03966 -0.02104 -0.00917
V2 -0.00482 -0.00461 -0.00021
V3 0.00267 0.00522 0.00705
V4 -0.00009 0.00365 -0.00023
V5 -0.00139 -0.00093 -0.00328
V6 0.00441 0.00049 -0.00246
V7 0.02380 -0.00612 0.00057
V8 -0.00703 0.00248 0.00815
V9 0.00049 -0.01420 -0.01041
V10 -0.00058 -0.00491 -0.01039
V11 0.00121 0.00101 0.00189
V12 0.00781 0.00581 0.00089
Ag1 0.00105 0.00174 -0.00196
Ag2 -0.00243 0.00321 -0.00185
Au1 0.00291 -0.00617 0.00958
Au2 -0.00067 -0.00004 0.00048
Au3 -0.00377 -0.00466 0.00963
Au4 0.03199 0.21017 0.13783
Au5 0.00052 0.00022 0.00083
Au6 -0.00468 0.00425 0.00229
Au7 -0.00155 -0.00021 -0.00002
Au8 -0.00077 -0.00325 0.00061
Au9 0.00158 0.00054 -0.00060

Au4 moved by 0.00007 0.00541 0.01399
O1 -0.00088 -0.00215 -0.00277
O2 -0.02765 0.10119 0.11474
O3 -0.00542 -0.00025 -0.00079
O4 -0.00517 -0.00287 0.00451
O5 -0.00304 -0.00021 -0.00028
O6 -0.00476 0.00553 -0.00507
O7 0.00124 0.00082 -0.00157
O8 0.00015 -0.00094 0.00077
O9 -0.00104 0.00069 -0.00085
O10 -0.00027 -0.00601 -0.00788
O11 0.00074 -0.00070 -0.00098
O12 -0.00206 -0.00244 -0.00262
O13 0.00202 0.00136 0.00122
O14 -0.00202 -0.00069 -0.00051
O15 -0.00206 0.00838 0.01047
O16 0.00038 0.00178 -0.00173
O17 0.03253 0.10574 0.11851
O18 -0.00172 0.00109 -0.00173
O19 0.00251 -0.00088 0.00325
O20 -0.00042 0.00121 0.00131
O21 0.00287 0.00490 -0.00302
O22 0.00144 -0.00398 -0.00632
O23 0.01055 0.00377 0.00221
O24 -0.00243 -0.00123 -0.00116
O25 -0.00108 0.01442 0.01217
O26 -0.00697 -0.00278 -0.00125
O27 -0.00056 -0.00088 0.00163
O28 0.00236 -0.00065 -0.00424
O29 -0.00226 -0.00083 -0.00037
O30 0.00247 -0.00486 0.00281
O31 -0.00001 -0.00053 -0.00038
O32 0.00827 -0.00119 -0.00232
O33 -0.00095 -0.00207 0.00360
O34 0.00159 -0.00192 -0.00209
O35 0.00259 -0.00053 -0.00009
O36 0.00403 -0.01331 -0.00882
K1 -0.00181 -0.00050 0.00051
V1 0.04347 0.01365 0.01005
V2 0.00203 0.00839 -0.00546
V3 0.00235 0.00501 0.01077
V4 -0.00204 0.00064 0.00463
V5 -0.00106 -0.00224 0.00053
V6 0.00747 -0.00259 0.00435
V7 -0.04740 0.01505 0.01791
V8 -0.01277 0.01212 0.00258
V9 0.00618 -0.00909 -0.00625
V10 0.00120 -0.00639 -0.00228
V11 -0.00366 0.00430 0.00320
V12 0.00571 0.00482 0.00833
Ag1 0.00056 0.00233 -0.00115
Ag2 -0.00206 0.00427 -0.00027
Au1 0.00114 -0.00855 0.00138
Au2 -0.00062 -0.00008 0.00048
Au3 -0.00295 -0.00725 0.00188
Au4 -0.00105 -0.23058 -0.27130
Au5 0.00085 0.00036 0.00042
Au6 -0.00046 -0.00233 -0.00380
Au7 -0.00108 0.00017 0.00079
Au8 -0.00075 -0.00225 0.00198
Au9 0.00176 0.00176 0.00036

Au4 moved by -0.00007 -0.00541 -0.01399
O1 0.00315 0.00292 0.00231
O2 0.02725 -0.11004 -0.12110
O3 -0.00517 0.00053 0.00082
O4 0.00179 0.00226 -0.00421
O5 -0.00475 0.00027 0.00118
O6 0.00273 -0.00173 0.00211
O7 0.00270 -0.00215 0.00139
O8 0.00195 0.00053 -0.00060
O9 -0.00283 -0.00119 0.00259
O10 0.00024 -0.00462 -0.00582
O11 0.00026 -0.00128 -0.00066
O12 -0.00249 -0.00501 -0.00409
O13 0.00203 0.00274 0.00333
O14 -0.00057 -0.00007 0.00098
O15 -0.00206 0.00584 0.00781
O16 -0.00138 -0.00123 0.00181
O17 -0.03197 -0.09682 -0.11108
O18 0.00085 -0.00149 0.00164
O19 -0.00523 0.00398 -0.00718
O20 0.00006 0.00071 0.00159
O21 -0.00270 -0.00398 0.00071
O22 -0.00139 0.00043 -0.00023
O23 0.00908 0.00412 0.00079
O24 -0.00285 -0.00069 0.00038
O25 0.00110 0.01268 0.00996
O26 -0.00715 -0.00220 -0.00088
O27 0.00095 0.00080 -0.00141
O28 0.00388 -0.00061 -0.00133
O29 -0.00204 -0.00003 0.00003
O30 0.00307 -0.00101 0.00038
O31 -0.00132 -0.00036 0.00122
O32 0.00756 -0.00070 0.00048
O33 -0.00097 0.00100 0.00119
O34 -0.00025 -0.00322 -0.00399
O35 0.00313 0.00006 0.00243
O36 0.00257 -0.01136 -0.01208
K1 -0.00180 -0.00084 -0.00090
V1 -0.04569 -0.01878 -0.01331
V2 -0.00463 -0.00230 0.00306
V3 0.00312 0.00559 0.00563
V4 0.00179 0.00479 -0.00300
V5 -0.00228 -0.00078 -0.00505
V6 0.00407 0.00071 -0.00429
V7 0.04517 -0.01197 -0.00968
V8 -0.00648 0.00280 0.01067
V9 -0.00057 -0.01404 -0.00940
V10 -0.00162 -0.00586 -0.01439
V11 0.00098 -0.00013 0.00142
V12 0.00787 0.00387 -0.00260
Ag1 0.00125 0.00117 -0.00173
Ag2 -0.00272 0.00274 -0.00239
Au1 -0.00126 0.00650 0.00084
Au2 -0.00066 0.00025 0.00044
Au3 0.00042 0.00754 -0.00263
Au4 0.00175 0.22949 0.27148
Au5 0.00134 0.00062 0.00050
Au6 0.00159 0.00382 0.00465
Au7 -0.00090 -0.00076 0.00028
Au8 -0.00079 -0.00362 0.00024
Au9 0.00085 0.00009 -0.00025

Au5 moved by 0.01500 0.00000 0.00001
O1 0.00099 0.00026 0.00031
O2 -0.00031 0.00021 0.00112
O3 -0.00640 0.00048 0.00025
O4 -0.00136 -0.00023 0.00000
O5 -0.00321 -0.00035 0.00045
O6 -0.00007 0.00060 -0.00206
O7 0.00171 -0.00030 -0.00046
O8 0.00058 -0.00026 0.00007
O9 -0.00135 -0.00011 0.00063
O10 -0.00010 -0.00580 -0.00638
O11 0.00053 -0.00088 -0.00079
O12 0.00063 -0.00193 -0.00138
O13 0.00187 0.00214 0.00234
O14 -0.00211 -0.00069 -0.00021
O15 -0.00190 0.00681 0.00884
O16 -0.00021 -0.00061 -0.00061
O17 -0.00031 -0.00027 -0.00034
O18 -0.00048 -0.00021 -0.00009
O19 -0.00289 0.00259 -0.00336
O20 0.01797 0.01053 0.01092
O21 0.00044 0.00098 -0.00172
O22 -0.00015 -0.00211 -0.00370
O23 0.01694 -0.00528 -0.00572
O24 -0.00264 -0.00099 -0.00053
O25 0.00002 0.01390 0.01057
O26 -0.00666 -0.00230 -0.00115
O27 0.00194 -0.00113 -0.00079
O28 0.00315 -0.00076 -0.00284
O29 -0.00245 0.00012 0.00002
O30 0.00315 -0.00306 0.00151
O31 0.00034 -0.00096 0.00074
O32 0.00839 -0.00119 -0.00126
O33 -0.00218 -0.00174 0.00385
O34 0.00065 -0.00177 -0.00343
O35 0.00197 -0.00047 0.00104
O36 0.00408 -0.01699 -0.01401
K1 -0.00196 -0.00098 -0.00045
V1 0.00010 -0.00349 -0.00151
V2 -0.00211 0.00209 -0.00205
V3 0.00224 0.00640 0.00939
V4 -0.00029 0.00233 0.00133
V5 -0.00027 -0.00080 -0.00296
V6 0.01715 -0.00865 -0.00785
V7 0.00023 0.00062 0.00529
V8 0.00539 0.01859 0.01458
V9 0.00230 -0.01220 -0.00782
V10 -0.00075 -0.00575 -0.00788
V11 -0.00041 0.00412 0.00227
V12 0.00670 0.00779 0.00570
Ag1 0.00097 0.00178 -0.00133
Ag2 -0.00232 0.00353 -0.00120
Au1 -0.00076 -0.00029 0.00144
Au2 -0.00033 -0.00024 0.00076
Au3 0.01282 -0.00323 -0.00332
Au4 0.00055 -0.00038 -0.00017
Au5 -0.07193 0.00363 0.00234
Au6 0.00115 0.00294 -0.00317
Au7 -0.00042 -0.00056 0.00075
Au8 -0.00032 -0.00249 0.00089
Au9 0.00169 -0.00303 0.00317

Au5 moved by -0.01500 0.00000 -0.00001
O1 0.00126 0.00074 -0.00059
O2 0.00036 0.00128 0.00118
O3 -0.00415 -0.00040 -0.00039
O4 -0.00187 -0.00021 0.00003
O5 -0.00463 0.00044 0.00047
O6 -0.00171 0.00292 -0.00052
O7 0.00219 -0.00100 0.00025
O8 0.00155 -0.00016 0.00010
O9 -0.00250 -0.00038 0.00110
O10 0.00008 -0.00476 -0.00724
O11 0.00052 -0.00108 -0.00084
O12 -0.00525 -0.00545 -0.00529
O13 0.00218 0.00195 0.00220
O14 -0.00048 -0.00008 0.00067
O15 -0.00221 0.00742 0.00943
O16 -0.00073 0.00120 0.00063
O17 0.00093 -0.00079 -0.00112
O18 -0.00036 -0.00023 0.00004
O19 0.00043 0.00025 -0.00016
O20 -0.01725 -0.00851 -0.00794
O21 -0.00009 0.00015 -0.00084
O22 0.00016 -0.00171 -0.00310
O23 0.00356 0.01312 0.00864
O24 -0.00265 -0.00096 -0.00028
O25 0.00002 0.01322 0.01157
O26 -0.00742 -0.00268 -0.00096
O27 -0.00156 0.00112 0.00103
O28 0.00309 -0.00048 -0.00271
O29 -0.00179 -0.00101 -0.00037
O30 0.00235 -0.00276 0.00164
O31 -0.00171 0.00013 0.00003
O32 0.00738 -0.00068 -0.00055
O33 0.00036 0.00079 0.00082
O34 0.00072 -0.00335 -0.00265
O35 0.00376 0.00000 0.00131
O36 0.00258 -0.00757 -0.00679
K1 -0.00164 -0.00034 0.00009
V1 -0.00219 -0.00138 -0.00158
V2 -0.00057 0.00386 -0.00024
V3 0.00328 0.00413 0.00701
V4 -0.00001 0.00302 0.00042
V5 -0.00308 -0.00220 -0.00156
V6 -0.00622 0.00676 0.00768
V7 -0.00229 0.00223 0.00267
V8 -0.02531 -0.00374 -0.00149
V9 0.00327 -0.01102 -0.00790
V10 0.00034 -0.00655 -0.00896
V11 -0.00234 0.00005 0.00247
V12 0.00685 0.00078 0.00006
Ag1 0.00081 0.00177 -0.00157
Ag2 -0.00244 0.00350 -0.00145
Au1 0.00053 -0.00151 0.00073
Au2 -0.00096 0.00040 0.00015
Au3 -0.01693 0.00343 0.00294
Au4 -0.00081 -0.00099 0.00059
Au5 0.07443 -0.00267 -0.00137
Au6 -0.00001 -0.00151 0.00406
Au7 -0.00158 -0.00002 0.00032
Au8 -0.00121 -0.00337 0.00132
Au9 0.00093 0.00490 -0.00313

Au5 moved by 0.00698 0.01328 -0.00001
O1 0.00158 0.00092 0.00094
O2 -0.00030 -0.00005 0.00141
O3 -0.00433 -0.00165 0.00014
O4 -0.00099 -0.00095 0.00043
O5 -0.00434 0.00047 -0.00026
O6 0.00097 0.00038 0.00313
O7 0.00172 -0.00021 -0.00056
O8 0.00112 -0.00073 -0.00019
O9 -0.00215 0.00021 -0.00047
O10 -0.00036 -0.00461 -0.00786
O11 0.00045 -0.00091 -0.00090
O12 -0.00126 -0.00252 -0.00183
O13 0.00202 0.00192 0.00188
O14 -0.00139 -0.00030 0.00004
O15 -0.00199 0.00666 0.00854
O16 0.00192 0.00283 -0.00179
O17 -0.00014 -0.00032 -0.00048
O18 -0.00097 0.00037 -0.00061
O19 -0.00412 0.00276 -0.00392
O20 0.02961 0.09078 0.06984
O21 0.00056 0.00115 -0.00188
O22 -0.00017 -0.00209 -0.00378
O23 -0.00486 0.08601 0.06941
O24 -0.00255 -0.00118 -0.00071
O25 0.00049 0.01431 0.00957
O26 -0.00676 -0.00228 -0.00150
O27 0.00143 -0.00010 0.00029
O28 0.00326 -0.00050 -0.00323
O29 -0.00208 -0.00127 0.00010
O30 0.00327 -0.00296 0.00110
O31 -0.00134 -0.00200 0.00080
O32 0.00824 -0.00106 -0.00113
O33 -0.00502 -0.00446 0.00777
O34 0.00075 -0.00027 -0.00226
O35 0.00234 -0.00104 0.00062
O36 0.00322 -0.01710 -0.01282
K1 -0.00158 -0.00015 0.00049
V1 -0.00379 0.00293 -0.00282
V2 -0.00330 0.00383 -0.00085
V3 0.00349 0.00345 0.00980
V4 -0.00029 0.00219 0.00168
V5 -0.00194 -0.00255 -0.00083
V6 -0.02145 0.00422 0.00273
V7 0.00041 0.00024 0.00598
V8 0.02688 0.02980 0.01718
V9 0.00202 -0.01239 -0.00637
V10 -0.00028 -0.00608 -0.00725
V11 0.00260 0.01139 0.00100
V12 0.01027 0.00751 0.00597
Ag1 0.00094 0.00187 -0.00095
Ag2 -0.00231 0.00372 -0.00100
Au1 -0.00049 -0.00029 0.00164
Au2 -0.00027 -0.00011 0.00093
Au3 0.00215 -0.00411 -0.00282
Au4 0.00045 -0.00040 -0.00015
Au5 -0.03029 -0.20959 -0.14222
Au6 0.00173 0.00204 -0.00753
Au7 -0.00116 -0.00012 0.00059
Au8 -0.00116 -0.00266 0.00161
Au9 -0.00044 0.00503 -0.00663

Au5 moved by -0.00698 -0.01328 0.00001
O1 0.00068 0.00010 -0.00120
O2 0.00037 0.00154 0.00091
O3 -0.00623 0.00176 -0.00023
O4 -0.00228 0.00048 -0.00036
O5 -0.00351 -0.00038 0.00119
O6 -0.00270 0.00308 -0.00562
O7 0.00218 -0.00109 0.00035
O8 0.00101 0.00032 0.00036
O9 -0.00169 -0.00069 0.00218
O10 0.00035 -0.00598 -0.00575
O11 0.00059 -0.00106 -0.00073
O12 -0.00333 -0.00486 -0.00486
O13 0.00205 0.00217 0.00266
O14 -0.00119 -0.00046 0.00042
O15 -0.00212 0.00757 0.00973
O16 -0.00289 -0.00215 0.00183
O17 0.00077 -0.00074 -0.00097
O18 0.00012 -0.00079 0.00055
O19 0.00167 0.00001 0.00044
O20 -0.02885 -0.09255 -0.07211
O21 -0.00022 -0.00004 -0.00067
O22 0.00017 -0.00173 -0.00302
O23 0.02440 -0.07355 -0.06080
O24 -0.00274 -0.00077 -0.00011
O25 -0.00044 0.01278 0.01253
O26 -0.00735 -0.00270 -0.00062
O27 -0.00100 0.00006 -0.00009
O28 0.00300 -0.00073 -0.00234
O29 -0.00217 0.00040 -0.00045
O30 0.00224 -0.00286 0.00206
O31 0.00000 0.00116 0.00000
O32 0.00754 -0.00082 -0.00069
O33 0.00331 0.00367 -0.00321
O34 0.00060 -0.00492 -0.00379
O35 0.00339 0.00056 0.00171
O36 0.00338 -0.00740 -0.00790
K1 -0.00202 -0.00118 -0.00086
V1 0.00167 -0.00767 -0.00034
V2 0.00065 0.00212 -0.00149
V3 0.00202 0.00707 0.00657
V4 0.00000 0.00317 0.00007
V5 -0.00143 -0.00047 -0.00365
V6 0.03266 -0.00606 -0.00289
V7 -0.00248 0.00262 0.00194
V8 -0.04638 -0.01476 -0.00388
V9 0.00354 -0.01080 -0.00931
V10 -0.00015 -0.00623 -0.00958
V11 -0.00543 -0.00746 0.00373
V12 0.00325 0.00111 -0.00019
Ag1 0.00085 0.00168 -0.00195
Ag2 -0.00246 0.00330 -0.00164
Au1 0.00027 -0.00152 0.00052
Au2 -0.00103 0.00027 -0.00002
Au3 -0.00493 0.00414 0.00228
Au4 -0.00070 -0.00096 0.00056
Au5 0.03209 0.20957 0.14238
Au6 -0.00075 -0.00072 0.00886
Au7 -0.00082 -0.00046 0.00049
Au8 -0.00038 -0.00319 0.00060
Au9 0.00285 -0.00300 0.00643

Au5 moved by 0.00007 0.00541 0.01399
O1 0.00189 -0.00092 0.00100
O2 0.00069 0.00050 0.00182
O3 -0.00305 -0.00060 -0.00181
O4 -0.00164 -0.00129 0.00104
O5 -0.00389 0.00023 -0.00092
O6 0.00233 -0.00008 0.00440
O7 0.00066 0.00084 -0.00185
O8 0.00089 -0.00052 -0.00006
O9 -0.00301 -0.00029 -0.00032
O10 -0.00025 -0.00381 -0.00546
O11 -0.00002 -0.00123 -0.00146
O12 -0.00263 -0.00303 -0.00237
O13 0.00227 0.00175 0.00143
O14 -0.00127 -0.00015 -0.00003
O15 -0.00207 0.00646 0.00833
O16 0.00176 0.00514 -0.00155
O17 0.00021 -0.00034 -0.00083
O18 -0.00096 0.00082 -0.00137
O19 -0.00539 0.00482 -0.00597
O20 0.03000 0.10201 0.11312
O21 0.00080 0.00174 -0.00275
O22 -0.00023 -0.00230 -0.00422
O23 -0.01445 0.11317 0.12036
O24 -0.00260 -0.00136 -0.00114
O25 0.00061 0.01476 0.01162
O26 -0.00722 -0.00260 -0.00195
O27 0.00075 0.00082 0.00116
O28 0.00393 0.00016 -0.00409
O29 -0.00314 -0.00143 0.00055
O30 0.00330 -0.00293 0.00113
O31 -0.00146 -0.00265 0.00177
O32 0.00868 -0.00127 -0.00168
O33 -0.00474 -0.00385 0.00607
O34 -0.00003 -0.00353 -0.00159
O35 0.00305 -0.00078 0.00085
O36 0.00243 -0.01523 -0.01344
K1 -0.00146 0.00024 0.00107
V1 -0.00413 0.00230 -0.00497
V2 -0.00282 0.00452 -0.00066
V3 0.00505 0.00488 0.01418
V4 0.00056 0.00167 0.00308
V5 -0.00392 -0.00344 0.00173
V6 -0.04058 0.00955 0.01076
V7 0.00090 -0.00007 0.00816
V8 0.03202 0.02712 0.02298
V9 0.00148 -0.01111 -0.00380
V10 -0.00095 -0.00621 -0.00595
V11 0.00227 0.00786 -0.00262
V12 0.01097 0.00693 0.00447
Ag1 0.00083 0.00193 -0.00050
Ag2 -0.00227 0.00366 -0.00051
Au1 0.00012 0.00000 0.00125
Au2 -0.00088 0.00057 0.00062
Au3 -0.00537 -0.00221 -0.00397
Au4 -0.00038 -0.00082 0.00017
Au5 0.00320 -0.23684 -0.27029
Au6 -0.00108 -0.00619 0.00422
Au7 -0.00092 -0.00029 0.00068
Au8 -0.00085 -0.00230 0.00138
Au9 0.00199 -0.00484 -0.00124

Au5 moved by -0.00007 -0.00541 -0.01399
O1 0.00038 0.00187 -0.00129
O2 -0.00066 0.00099 0.00048
O3 -0.00755 0.00064 0.00162
O4 -0.00160 0.00082 -0.00098
O5 -0.00398 -0.00014 0.00187
O6 -0.00406 0.00352 -0.00683
O7 0.00327 -0.00216 0.00167
O8 0.00127 0.00009 0.00022
O9 -0.00082 -0.00018 0.00205
O10 0.00022 -0.00679 -0.00825
O11 0.00108 -0.00074 -0.00017
O12 -0.00191 -0.00433 -0.00426
O13 0.00178 0.00231 0.00307
O14 -0.00128 -0.00059 0.00050
O15 -0.00206 0.00777 0.00995
O16 -0.00257 -0.00441 0.00138
O17 0.00044 -0.00072 -0.00063
O18 0.00007 -0.00121 0.00127
O19 0.00298 -0.00209 0.00255
O20 -0.03037 -0.11003 -0.11869
O21 -0.00048 -0.00065 0.00021
O22 0.00024 -0.00151 -0.00256
O23 0.03467 -0.09484 -0.10857
O24 -0.00269 -0.00058 0.00033
O25 -0.00055 0.01243 0.01056
O26 -0.00688 -0.00238 -0.00017
O27 -0.00031 -0.00086 -0.00094
O28 0.00234 -0.00138 -0.00149
O29 -0.00111 0.00056 -0.00090
O30 0.00221 -0.00288 0.00200
O31 0.00011 0.00182 -0.00100
O32 0.00707 -0.00060 -0.00012
O33 0.00296 0.00294 -0.00152
O34 0.00141 -0.00157 -0.00451
O35 0.00269 0.00030 0.00149
O36 0.00411 -0.00926 -0.00729
K1 -0.00214 -0.00157 -0.00144
V1 0.00199 -0.00701 0.00183
V2 0.00011 0.00146 -0.00162
V3 0.00041 0.00564 0.00207
V4 -0.00086 0.00370 -0.00135
V5 0.00052 0.00036 -0.00613
V6 0.05241 -0.01174 -0.01109
V7 -0.00297 0.00296 -0.00026
V8 -0.05119 -0.01181 -0.00960
V9 0.00407 -0.01210 -0.01183
V10 0.00057 -0.00612 -0.01087
V11 -0.00507 -0.00382 0.00738
V12 0.00253 0.00166 0.00132
Ag1 0.00095 0.00161 -0.00240
Ag2 -0.00250 0.00338 -0.00214
Au1 -0.00032 -0.00181 0.00091
Au2 -0.00042 -0.00040 0.00030
Au3 0.00261 0.00212 0.00332
Au4 0.00014 -0.00055 0.00025
Au5 -0.00205 0.23763 0.27090
Au6 0.00203 0.00728 -0.00308
Au7 -0.00108 -0.00030 0.00038
Au8 -0.00069 -0.00355 0.00082
Au9 0.00055 0.00683 0.00132

Au6 moved by 0.01500 0.00000 0.00001
O1 0.00137 0.00035 -0.00032
O2 0.00059 0.00294 0.00353
O3 -0.00534 0.00018 0.00016
O4 -0.00219 0.00038 -0.00007
O5 -0.00395 -0.00001 0.00052
O6 -0.00169 0.00212 -0.00130
O7 0.00173 -0.00041 -0.00025
O8 0.00071 -0.00099 -0.00020
O9 -0.00171 -0.00001 0.00056
O10 0.00010 -0.00502 -0.00657
O11 0.00056 -0.00069 -0.00012
O12 -0.00216 -0.00300 -0.00296
O13 0.00210 0.00200 0.00222
O14 -0.00130 -0.00037 0.00013
O15 -0.00197 0.00628 0.00852
O16 -0.00078 0.00004 0.00040
O17 0.00093 -0.00261 -0.00296
O18 -0.00020 -0.00043 0.00022
O19 -0.00194 0.00108 -0.00190
O20 -0.00021 0.00081 0.00086
O21 -0.00061 0.00037 -0.00150
O22 0.00000 -0.00214 -0.00352
O23 0.00907 0.00494 0.00192
O24 -0.00268 -0.00091 -0.00053
O25 0.01302 0.01372 0.01054
O26 -0.00953 -0.00197 -0.00045
O27 0.00021 -0.00016 -0.00042
O28 0.00277 -0.00048 -0.00165
O29 -0.00377 0.00002 -0.00006
O30 0.00227 -0.00183 0.00134
O31 -0.00105 -0.00036 -0.00064
O32 0.00761 -0.00095 -0.00080
O33 -0.00161 -0.00202 0.00284
O34 0.01716 0.00126 0.00108
O35 0.00257 -0.00027 0.00111
O36 0.00355 -0.01221 -0.01011
K1 -0.00190 -0.00069 -0.00015
V1 0.00125 -0.00190 -0.00078
V2 -0.00013 0.00083 -0.00102
V3 0.00266 0.00487 0.00816
V4 0.00060 0.00250 0.00174
V5 -0.00165 -0.00117 -0.00247
V6 0.00651 -0.00107 -0.00082
V7 0.00102 0.00130 0.00377
V8 -0.00794 0.01025 0.00652
V9 0.00944 -0.01461 -0.01027
V10 0.00005 -0.00622 -0.00968
V11 0.00230 0.00399 0.00402
V12 0.00713 0.00439 0.00402
Ag1 0.00098 0.00201 -0.00145
Ag2 -0.00230 0.00350 -0.00147
Au1 -0.00070 0.00028 0.00063
Au2 -0.00003 -0.00076 0.00157
Au3 -0.00198 -0.00094 0.00057
Au4 0.01347 -0.00211 -0.00038
Au5 0.00168 0.00158 -0.00162
Au6 -0.05355 -0.00277 -0.00193
Au7 -0.00113 -0.00051 0.00022
Au8 -0.00068 -0.00287 0.00103
Au9 0.00129 0.00045 0.00018

Au6 moved by -0.01500 0.00000 -0.00001
O1 0.00087 0.00072 0.00010
O2 -0.00051 -0.00145 -0.00122
O3 -0.00526 0.00015 -0.00009
O4 -0.00099 -0.00075 0.00006
O5 -0.00387 0.00009 0.00041
O6 -0.00017 0.00148 -0.00136
O7 0.00216 -0.00087 0.00002
O8 0.00136 0.00060 0.00041
O9 -0.00212 -0.00045 0.00113
O10 -0.00012 -0.00559 -0.00710
O11 0.00049 -0.00129 -0.00153
O12 -0.00239 -0.00440 -0.00371
O13 0.00196 0.00208 0.00230
O14 -0.00132 -0.00040 0.00032
O15 -0.00216 0.00790 0.00970
O16 -0.00026 0.00045 -0.00027
O17 -0.00029 0.00156 0.00151
O18 -0.00064 -0.00002 -0.00027
O19 -0.00059 0.00180 -0.00174
O20 -0.00011 0.00112 0.00205
O21 0.00100 0.00079 -0.00111
O22 0.00001 -0.00171 -0.00332
O23 0.01052 0.00291 0.00104
O24 -0.00261 -0.00105 -0.00029
O25 -0.01280 0.01332 0.01154
O26 -0.00445 -0.00299 -0.00165
O27 0.00019 0.00016 0.00067
O28 0.00334 -0.00089 -0.00376
O29 -0.00045 -0.00093 -0.00031
O30 0.00309 -0.00382 0.00168
O31 -0.00039 -0.00042 0.00133
O32 0.00816 -0.00094 -0.00102
O33 -0.00047 0.00075 0.00213
O34 -0.01560 -0.00638 -0.00714
O35 0.00309 -0.00022 0.00123
O36 0.00307 -0.01252 -0.01082
K1 -0.00173 -0.00065 -0.00024
V1 -0.00341 -0.00307 -0.00237
V2 -0.00248 0.00499 -0.00122
V3 0.00283 0.00566 0.00825
V4 -0.00091 0.00284 0.00006
V5 -0.00166 -0.00178 -0.00208
V6 0.00498 -0.00076 0.00071
V7 -0.00312 0.00157 0.00432
V8 -0.01133 0.00491 0.00656
V9 -0.00383 -0.00883 -0.00561
V10 -0.00042 -0.00594 -0.00715
V11 -0.00491 0.00047 0.00082
V12 0.00652 0.00423 0.00185
Ag1 0.00080 0.00152 -0.00144
Ag2 -0.00244 0.00352 -0.00118
Au1 0.00051 -0.00211 0.00159
Au2 -0.00126 0.00092 -0.00066
Au3 -0.00069 0.00092 -0.00118
Au4 -0.01513 0.00087 0.00082
Au5 0.00051 -0.00059 0.00255
Au6 0.05583 0.00424 0.00278
Au7 -0.00083 -0.00009 0.00086
Au8 -0.00084 -0.00299 0.00118
Au9 0.00131 0.00136 -0.00010

Au6 moved by 0.00698 0.01328 -0.00001
O1 0.00148 -0.00040 -0.00074
O2 -0.00081 0.00218 0.00284
O3 -0.00532 0.00022 -0.00008
O4 -0.00150 -0.00074 0.00034
O5 -0.00377 -0.00017 0.00026
O6 -0.00130 0.00241 -0.00189
O7 0.00191 -0.00043 -0.00010
O8 0.00262 0.00061 0.00138
O9 -0.00148 0.00022 0.00018
O10 0.00006 -0.00509 -0.00650
O11 0.00042 -0.00003 -0.00121
O12 -0.00233 -0.00361 -0.00385
O13 0.00197 0.00211 0.00248
O14 -0.00148 -0.00055 -0.00006
O15 -0.00178 0.00654 0.00811
O16 -0.00070 0.00034 0.00026
O17 0.00135 -0.00069 -0.00083
O18 -0.00068 0.00013 -0.00036
O19 -0.00219 0.00080 -0.00161
O20 0.00017 0.00159 0.00044
O21 -0.00030 0.00097 -0.00175
O22 -0.00044 -0.00254 -0.00380
O23 0.00751 0.00617 0.00305
O24 -0.00267 -0.00075 -0.00055
O25 0.01028 0.10934 0.08544
O26 -0.01003 -0.00361 -0.00241
O27 0.00085 -0.00067 0.00056
O28 0.00407 0.00024 -0.00362
O29 -0.00075 -0.00184 -0.00171
O30 0.00570 -0.00716 0.00369
O31 -0.00195 0.00068 -0.00177
O32 0.00779 -0.00095 -0.00099
O33 -0.00451 -0.00653 0.00489
O34 0.00825 0.08334 0.06016
O35 0.00254 -0.00032 0.00097
O36 0.00315 -0.01286 -0.00974
K1 -0.00186 -0.00066 0.00034
V1 0.00008 -0.00127 -0.00035
V2 -0.00533 0.00746 -0.00273
V3 0.00230 0.00490 0.00834
V4 -0.00017 0.00151 0.00162
V5 -0.00106 -0.00164 -0.00214
V6 0.00639 -0.00197 0.00006
V7 0.00034 0.00177 0.00451
V8 -0.00348 0.01515 0.00476
V9 0.00209 0.00968 0.01095
V10 -0.00066 -0.00740 -0.00793
V11 0.00265 0.02690 0.02497
V12 0.00771 0.00319 0.00475
Ag1 0.00137 0.00231 -0.00135
Ag2 -0.00250 0.00373 -0.00119
Au1 0.00012 -0.00048 0.00028
Au2 -0.00245 0.00106 -0.00482
Au3 -0.00239 -0.00055 -0.00094
Au4 0.00566 -0.00446 -0.00174
Au5 0.00342 0.00140 -0.00729
Au6 -0.02784 -0.22738 -0.16355
Au7 -0.00133 -0.00022 0.00086
Au8 -0.00065 -0.00275 0.00105
Au9 0.00150 0.00079 0.00008

Au6 moved by -0.00698 -0.01328 0.00001
O1 0.00077 0.00147 0.00052
O2 0.00087 -0.00070 -0.00053
O3 -0.00528 0.00013 0.00017
O4 -0.00168 0.00037 -0.00035
O5 -0.00406 0.00026 0.00068
O6 -0.00057 0.00120 -0.00079
O7 0.00198 -0.00084 -0.00013
O8 -0.00057 -0.00104 -0.00121
O9 -0.00233 -0.00067 0.00150
O10 -0.00008 -0.00551 -0.00715
O11 0.00062 -0.00195 -0.00045
O12 -0.00222 -0.00377 -0.00281
O13 0.00209 0.00197 0.00204
O14 -0.00115 -0.00023 0.00050
O15 -0.00235 0.00762 0.01011
O16 -0.00038 0.00012 -0.00010
O17 -0.00071 -0.00039 -0.00066
O18 -0.00014 -0.00059 0.00032
O19 -0.00038 0.00212 -0.00205
O20 -0.00054 0.00035 0.00250
O21 0.00068 0.00018 -0.00085
O22 0.00045 -0.00132 -0.00305
O23 0.01205 0.00180 -0.00008
O24 -0.00261 -0.00122 -0.00028
O25 -0.01103 -0.07724 -0.05700
O26 -0.00380 -0.00130 0.00036
O27 -0.00042 0.00066 -0.00030
O28 0.00198 -0.00168 -0.00171
O29 -0.00329 0.00093 0.00132
O30 -0.00041 0.00158 -0.00076
O31 0.00045 -0.00140 0.00238
O32 0.00797 -0.00093 -0.00083
O33 0.00235 0.00524 0.00021
O34 -0.00618 -0.09357 -0.07248
O35 0.00310 -0.00017 0.00136
O36 0.00349 -0.01191 -0.01125
K1 -0.00177 -0.00067 -0.00074
V1 -0.00222 -0.00371 -0.00278
V2 0.00278 -0.00165 0.00051
V3 0.00318 0.00561 0.00807
V4 -0.00012 0.00385 0.00018
V5 -0.00222 -0.00130 -0.00242
V6 0.00517 0.00010 -0.00020
V7 -0.00240 0.00108 0.00359
V8 -0.01566 0.00004 0.00834
V9 0.00348 -0.03299 -0.02666
V10 0.00030 -0.00472 -0.00891
V11 -0.00533 -0.02263 -0.02041
V12 0.00595 0.00540 0.00115
Ag1 0.00039 0.00121 -0.00154
Ag2 -0.00224 0.00328 -0.00145
Au1 -0.00037 -0.00134 0.00199
Au2 0.00127 -0.00095 0.00593
Au3 -0.00033 0.00052 0.00033
Au4 -0.00611 0.00326 0.00219
Au5 -0.00109 -0.00029 0.00772
Au6 0.02908 0.22875 0.16461
Au7 -0.00066 -0.00035 0.00022
Au8 -0.00087 -0.00311 0.00116
Au9 0.00110 0.00103 0.00000

Au6 moved by 0.00007 0.00541 0.01399
O1 0.00142 0.00023 -0.00020
O2 -0.00106 0.00166 0.00230
O3 -0.00532 -0.00002 -0.00075
O4 -0.00232 -0.00186 0.00202
O5 -0.00327 -0.00032 -0.00029
O6 -0.00008 0.00156 -0.00148
O7 0.00085 0.00077 -0.00148
O8 0.00164 -0.00093 0.00143
O9 -0.00111 0.00057 -0.00077
O10 -0.00012 -0.00601 -0.00805
O11 -0.00051 0.00109 0.00002
O12 -0.00282 -0.00317 -0.00391
O13 0.00205 0.00159 0.00129
O14 -0.00190 -0.00074 -0.00049
O15 -0.00133 0.00810 0.00862
O16 0.00048 0.00142 -0.00138
O17 0.00144 0.00064 0.00067
O18 -0.00157 0.00108 -0.00171
O19 -0.00085 0.00003 0.00016
O20 0.00073 0.00272 0.00227
O21 -0.00083 0.00035 -0.00136
O22 -0.00057 -0.00218 -0.00359
O23 0.00941 0.00303 0.00262
O24 -0.00262 -0.00109 -0.00130
O25 0.00592 0.13245 0.13185
O26 -0.01002 -0.00452 -0.00330
O27 0.00067 -0.00046 0.00102
O28 0.00622 0.00099 -0.00789
O29 0.00012 -0.00249 -0.00183
O30 0.00609 -0.00707 0.00445
O31 -0.00295 0.00066 -0.00391
O32 0.00870 -0.00125 -0.00163
O33 -0.00385 -0.00449 0.00497
O34 0.00056 0.09794 0.10091
O35 0.00221 -0.00051 0.00064
O36 0.00279 -0.01270 -0.00952
K1 -0.00178 -0.00052 0.00103
V1 -0.00104 -0.00090 -0.00255
V2 -0.00321 0.00646 -0.00571
V3 0.00248 0.00497 0.01082
V4 0.00229 0.00172 0.00347
V5 -0.00094 -0.00212 0.00047
V6 0.00366 -0.00146 0.00248
V7 -0.00053 0.00262 0.00307
V8 -0.00768 0.01114 0.00183
V9 -0.00219 0.01940 0.02173
V10 -0.00234 -0.00803 -0.00352
V11 0.00208 0.03385 0.03204
V12 0.00878 0.00326 0.00715
Ag1 0.00129 0.00230 -0.00095
Ag2 -0.00265 0.00401 -0.00088
Au1 -0.00080 -0.00233 0.00015
Au2 0.00134 -0.00563 0.00194
Au3 -0.00072 -0.00130 -0.00106
Au4 -0.00075 -0.00377 -0.00402
Au5 -0.00139 -0.00603 0.00396
Au6 -0.00306 -0.26391 -0.28432
Au7 -0.00131 0.00034 0.00075
Au8 -0.00075 -0.00262 0.00154
Au9 0.00104 0.00141 0.00017

Au6 moved by -0.00007 -0.00541 -0.01399
O1 0.00083 0.00086 -0.00001
O2 0.00116 -0.00017 0.00002
O3 -0.00528 0.00034 0.00082
O4 -0.00088 0.00147 -0.00202
O5 -0.00456 0.00041 0.00122
O6 -0.00179 0.00205 -0.00119
O7 0.00302 -0.00202 0.00123
O8 0.00040 0.00056 -0.00126
O9 -0.00271 -0.00102 0.00245
O10 0.00010 -0.00460 -0.00563
O11 0.00154 -0.00302 -0.00163
O12 -0.00170 -0.00423 -0.00273
O13 0.00201 0.00249 0.00323
O14 -0.00072 -0.00005 0.00093
O15 -0.00278 0.00610 0.00958
O16 -0.00155 -0.00095 0.00152
O17 -0.00079 -0.00170 -0.00212
O18 0.00075 -0.00154 0.00166
O19 -0.00170 0.00286 -0.00380
O20 -0.00106 -0.00086 0.00060
O21 0.00119 0.00079 -0.00124
O22 0.00058 -0.00170 -0.00327
O23 0.01014 0.00479 0.00039
O24 -0.00266 -0.00089 0.00046
O25 -0.00569 -0.09353 -0.10029
O26 -0.00377 -0.00040 0.00127
O27 -0.00026 0.00043 -0.00077
O28 -0.00016 -0.00247 0.00250
O29 -0.00410 0.00158 0.00146
O30 -0.00080 0.00150 -0.00154
O31 0.00144 -0.00131 0.00455
O32 0.00707 -0.00063 -0.00019
O33 0.00167 0.00310 0.00012
O34 0.00051 -0.11456 -0.11619
O35 0.00345 0.00002 0.00169
O36 0.00383 -0.01202 -0.01140
K1 -0.00185 -0.00082 -0.00143
V1 -0.00109 -0.00408 -0.00061
V2 0.00067 -0.00066 0.00351
V3 0.00302 0.00554 0.00561
V4 -0.00255 0.00364 -0.00162
V5 -0.00236 -0.00083 -0.00502
V6 0.00788 -0.00039 -0.00263
V7 -0.00153 0.00027 0.00503
V8 -0.01150 0.00406 0.01120
V9 0.00773 -0.04232 -0.03719
V10 0.00196 -0.00410 -0.01324
V11 -0.00483 -0.02992 -0.02767
V12 0.00487 0.00530 -0.00133
Ag1 0.00048 0.00122 -0.00194
Ag2 -0.00209 0.00300 -0.00177
Au1 0.00054 0.00049 0.00206
Au2 -0.00253 0.00550 -0.00085
Au3 -0.00203 0.00132 0.00044
Au4 0.00050 0.00241 0.00442
Au5 0.00375 0.00739 -0.00334
Au6 0.00415 0.26499 0.28503
Au7 -0.00068 -0.00090 0.00034
Au8 -0.00078 -0.00323 0.00067
Au9 0.00157 0.00040 -0.00009

Au7 moved by 0.01500 0.00000 0.00001
O1 0.00284 0.00052 0.00030
O2 -0.00099 0.00047 0.00098
O3 -0.00525 -0.00075 -0.00062
O4 -0.00087 0.00017 -0.00041
O5 -0.00535 0.00066 0.00103
O6 -0.00008 0.00147 -0.00085
O7 0.00280 -0.00082 0.00014
O8 0.00148 -0.00036 0.00025
O9 -0.00114 -0.00018 0.00060
O10 0.00183 -0.00545 -0.00682
O11 0.00119 -0.00068 -0.00094
O12 -0.00215 -0.00470 -0.00327
O13 0.00090 -0.00069 -0.00036
O14 0.00838 -0.00627 -0.00896
O15 -0.00213 0.00724 0.00921
O16 -0.00130 -0.00010 0.00147
O17 0.00048 -0.00072 -0.00087
O18 -0.00035 0.00106 0.00075
O19 -0.00116 0.00131 -0.00164
O20 -0.00043 0.00161 0.00142
O21 -0.00001 0.00027 -0.00097
O22 0.00012 -0.00222 -0.00359
O23 0.00903 0.00360 0.00096
O24 -0.00255 -0.00004 0.00081
O25 -0.00004 0.01390 0.01139
O26 -0.00680 -0.00238 -0.00083
O27 0.00029 -0.00004 0.00088
O28 0.00293 -0.00073 -0.00252
O29 0.00693 0.00893 0.00582
O30 0.00263 -0.00275 0.00143
O31 -0.00136 -0.00062 -0.00123
O32 0.00724 -0.00083 -0.00054
O33 -0.00118 -0.00189 0.00194
O34 -0.00054 -0.00003 -0.00048
O35 0.00263 -0.00076 0.00118
O36 0.00324 -0.01229 -0.01041
K1 -0.00182 -0.00217 0.00131
V1 -0.00204 0.00007 0.00025
V2 -0.00195 0.00329 -0.00094
V3 0.00190 0.00239 0.00530
V4 -0.00096 0.00139 -0.00032
V5 0.01554 0.00526 0.00581
V6 0.00632 0.00061 0.00016
V7 -0.00128 0.00194 0.00400
V8 -0.00828 0.00833 0.00586
V9 0.00280 -0.01190 -0.00833
V10 0.00094 -0.00659 -0.00819
V11 0.01553 -0.00538 -0.00357
V12 0.00742 0.00350 0.00285
Ag1 0.00121 0.00188 -0.00142
Ag2 -0.00273 0.00400 -0.00114
Au1 -0.00002 -0.00096 0.00104
Au2 -0.00066 0.00008 0.00040
Au3 -0.00075 -0.00346 0.00422
Au4 0.00035 -0.00028 -0.00005
Au5 0.00168 -0.00002 0.00075
Au6 0.00044 0.00043 0.00018
Au7 -0.06661 0.00241 -0.00408
Au8 -0.00051 -0.00243 0.00067
Au9 0.01225 0.00170 0.00001

Au7 moved by -0.01500 0.00000 -0.00001
O1 -0.00055 0.00048 -0.00059
O2 0.00098 0.00099 0.00132
O3 -0.00535 0.00103 0.00067
O4 -0.00233 -0.00059 0.00040
O5 -0.00252 -0.00057 -0.00009
O6 -0.00178 0.00211 -0.00183
O7 0.00112 -0.00048 -0.00032
O8 0.00065 -0.00007 -0.00008
O9 -0.00267 -0.00026 0.00108
O10 -0.00180 -0.00510 -0.00680
O11 -0.00011 -0.00127 -0.00069
O12 -0.00239 -0.00268 -0.00340
O13 0.00315 0.00459 0.00470
O14 -0.01203 0.00577 0.00955
O15 -0.00199 0.00697 0.00905
O16 0.00017 0.00049 -0.00126
O17 0.00013 -0.00033 -0.00058
O18 -0.00057 -0.00141 -0.00089
O19 -0.00140 0.00161 -0.00202
O20 0.00011 0.00031 0.00147
O21 0.00037 0.00087 -0.00160
O22 -0.00013 -0.00163 -0.00324
O23 0.01057 0.00428 0.00202
O24 -0.00274 -0.00188 -0.00158
O25 0.00007 0.01327 0.01080
O26 -0.00726 -0.00258 -0.00126
O27 0.00011 0.00002 -0.00067
O28 0.00331 -0.00052 -0.00303
O29 -0.01224 -0.00999 -0.00643
O30 0.00287 -0.00306 0.00171
O31 -0.00005 -0.00017 0.00195
O32 0.00853 -0.00105 -0.00127
O33 -0.00087 0.00066 0.00301
O34 0.00179 -0.00496 -0.00545
O35 0.00304 0.00027 0.00115
O36 0.00339 -0.01246 -0.01052
K1 -0.00178 0.00084 -0.00170
V1 -0.00002 -0.00486 -0.00326
V2 -0.00075 0.00260 -0.00139
V3 0.00358 0.00805 0.01100
V4 0.00061 0.00395 0.00205
V5 -0.01836 -0.00822 -0.01031
V6 0.00518 -0.00238 -0.00025
V7 -0.00074 0.00089 0.00404
V8 -0.01101 0.00680 0.00730
V9 0.00275 -0.01136 -0.00741
V10 -0.00133 -0.00572 -0.00861
V11 -0.01766 0.00966 0.00822
V12 0.00618 0.00518 0.00305
Ag1 0.00059 0.00167 -0.00147
Ag2 -0.00204 0.00305 -0.00150
Au1 -0.00017 -0.00082 0.00113
Au2 -0.00063 0.00008 0.00051
Au3 -0.00196 0.00334 -0.00471
Au4 -0.00057 -0.00107 0.00046
Au5 0.00052 0.00098 0.00020
Au6 0.00074 0.00102 0.00063
Au7 0.06473 -0.00305 0.00513
Au8 -0.00101 -0.00342 0.00153
Au9 -0.00842 0.00013 0.00012

Au7 moved by 0.00698 0.01328 -0.00001
O1 0.00129 0.00059 0.00046
O2 -0.00082 0.00002 0.00068
O3 -0.00605 -0.00253 -0.00067
O4 -0.00150 0.00023 -0.00103
O5 -0.00459 0.00012 0.00071
O6 -0.00123 0.00056 -0.00074
O7 0.00296 -0.00054 -0.00079
O8 0.00117 -0.00031 -0.00052
O9 -0.00099 -0.00138 0.00100
O10 0.00154 -0.00455 -0.00592
O11 0.00102 -0.00064 -0.00181
O12 -0.00206 -0.00281 -0.00240
O13 0.00042 -0.00134 0.00049
O14 -0.01410 0.08655 0.06364
O15 -0.00216 0.00720 0.00895
O16 -0.00360 -0.00259 0.00478
O17 0.00058 -0.00063 -0.00092
O18 -0.00186 0.00145 -0.00032
O19 -0.00165 0.00188 -0.00240
O20 -0.00027 0.00037 0.00169
O21 0.00038 0.00084 -0.00162
O22 0.00003 -0.00231 -0.00387
O23 0.00958 0.00388 0.00122
O24 -0.00245 0.00056 0.00059
O25 0.00013 0.01347 0.01069
O26 -0.00726 -0.00252 -0.00125
O27 -0.00020 0.00036 -0.00095
O28 0.00326 -0.00037 -0.00302
O29 0.02649 0.09876 0.07008
O30 0.00250 -0.00259 0.00097
O31 0.00152 -0.00272 0.00450
O32 0.00761 -0.00088 -0.00080
O33 0.00107 0.00059 0.00116
O34 0.00206 -0.00401 -0.00275
O35 0.00261 -0.00124 0.00144
O36 0.00341 -0.01246 -0.01081
K1 -0.00387 0.00178 -0.00414
V1 0.00087 0.00048 0.00068
V2 -0.00122 0.00218 0.00081
V3 0.00001 0.00533 0.00776
V4 -0.00139 0.00033 0.00205
V5 0.03690 0.01220 0.00853
V6 0.00864 0.00656 -0.00075
V7 -0.00117 0.00138 0.00495
V8 -0.00985 0.00683 0.00795
V9 0.00292 -0.01174 -0.00703
V10 0.00098 -0.00711 -0.00722
V11 -0.02888 0.01130 0.00344
V12 0.00415 0.01089 0.00202
Ag1 0.00124 0.00200 -0.00116
Ag2 -0.00272 0.00421 -0.00069
Au1 -0.00012 -0.00080 0.00126
Au2 -0.00064 0.00045 0.00089
Au3 -0.00257 0.00025 -0.00559
Au4 -0.00017 -0.00044 0.00052
Au5 0.00113 0.00055 0.00049
Au6 0.00032 0.00075 0.00084
Au7 -0.02861 -0.21454 -0.14488
Au8 -0.00047 -0.00253 0.00082
Au9 0.00572 -0.00131 -0.00200

Au7 moved by -0.00698 -0.01328 0.00001
O1 0.00096 0.00042 -0.00073
O2 0.00082 0.00145 0.00162
O3 -0.00455 0.00278 0.00068
O4 -0.00171 -0.00066 0.00104
O5 -0.00328 -0.00004 0.00023
O6 -0.00062 0.00301 -0.00192
O7 0.00094 -0.00073 0.00058
O8 0.00097 -0.00012 0.00069
O9 -0.00283 0.00093 0.00069
O10 -0.00157 -0.00599 -0.00770
O11 0.00008 -0.00131 0.00019
O12 -0.00247 -0.00458 -0.00427
O13 0.00365 0.00520 0.00381
O14 0.01164 -0.09153 -0.06871
O15 -0.00197 0.00701 0.00930
O16 0.00234 0.00280 -0.00448
O17 0.00003 -0.00042 -0.00053
O18 0.00095 -0.00175 0.00016
O19 -0.00090 0.00103 -0.00125
O20 -0.00006 0.00154 0.00120
O21 -0.00003 0.00028 -0.00093
O22 -0.00003 -0.00154 -0.00296
O23 0.01003 0.00400 0.00176
O24 -0.00286 -0.00247 -0.00130
O25 -0.00010 0.01370 0.01150
O26 -0.00680 -0.00244 -0.00085
O27 0.00061 -0.00040 0.00114
O28 0.00299 -0.00087 -0.00253
O29 -0.03206 -0.09501 -0.06522
O30 0.00300 -0.00321 0.00216
O31 -0.00296 0.00196 -0.00384
O32 0.00815 -0.00099 -0.00101
O33 -0.00310 -0.00190 0.00376
O34 -0.00075 -0.00100 -0.00318
O35 0.00307 0.00076 0.00089
O36 0.00322 -0.01230 -0.01013
K1 0.00019 -0.00306 0.00368
V1 -0.00291 -0.00528 -0.00372
V2 -0.00147 0.00373 -0.00310
V3 0.00549 0.00516 0.00860
V4 0.00107 0.00496 -0.00036
V5 -0.04015 -0.01522 -0.01330
V6 0.00289 -0.00815 0.00063
V7 -0.00085 0.00146 0.00309
V8 -0.00943 0.00832 0.00517
V9 0.00263 -0.01153 -0.00870
V10 -0.00135 -0.00521 -0.00954
V11 0.02643 -0.00696 0.00122
V12 0.00949 -0.00234 0.00385
Ag1 0.00057 0.00155 -0.00172
Ag2 -0.00206 0.00284 -0.00195
Au1 -0.00007 -0.00098 0.00091
Au2 -0.00065 -0.00029 0.00002
Au3 -0.00003 -0.00033 0.00518
Au4 -0.00007 -0.00093 -0.00010
Au5 0.00107 0.00042 0.00045
Au6 0.00083 0.00070 -0.00002
Au7 0.02750 0.21379 0.14644
Au8 -0.00105 -0.00332 0.00138
Au9 -0.00287 0.00302 0.00205

Au7 moved by 0.00007 0.00541 0.01399
O1 0.00029 0.00100 0.00070
O2 -0.00011 0.00038 0.00090
O3 -0.00586 -0.00078 0.00101
O4 -0.00214 -0.00025 -0.00077
O5 -0.00402 -0.00036 0.00041
O6 -0.00139 0.00025 -0.00021
O7 0.00314 -0.00121 -0.00077
O8 0.00176 -0.00063 -0.00107
O9 -0.00157 -0.00226 0.00207
O10 0.00105 -0.00433 -0.00561
O11 -0.00006 -0.00114 -0.00235
O12 -0.00155 -0.00434 -0.00192
O13 0.00080 -0.00024 -0.00136
O14 -0.03131 0.10290 0.11252
O15 -0.00223 0.00691 0.00851
O16 -0.00475 -0.00313 0.00503
O17 0.00117 -0.00091 -0.00148
O18 -0.00180 0.00449 -0.00080
O19 -0.00166 0.00222 -0.00318
O20 -0.00086 -0.00014 0.00221
O21 0.00137 0.00194 -0.00307
O22 0.00002 -0.00239 -0.00419
O23 0.00960 0.00405 0.00124
O24 -0.00206 -0.00158 -0.00265
O25 0.00018 0.01323 0.01048
O26 -0.00764 -0.00252 -0.00153
O27 -0.00007 0.00078 0.00031
O28 0.00353 0.00013 -0.00377
O29 0.02642 0.11623 0.11341
O30 0.00184 -0.00188 0.00004
O31 0.00233 -0.00246 0.00343
O32 0.00794 -0.00070 -0.00099
O33 0.00068 0.00284 0.00187
O34 0.00264 -0.00331 -0.00449
O35 0.00352 -0.00108 0.00174
O36 0.00346 -0.01255 -0.01094
K1 -0.00075 -0.00361 0.00044
V1 0.00159 -0.00033 -0.00049
V2 -0.00079 0.00369 0.00385
V3 -0.00063 0.00794 0.00915
V4 -0.00145 0.00335 0.00737
V5 0.04355 0.00742 0.01198
V6 0.00900 0.00523 -0.00388
V7 -0.00213 0.00079 0.00627
V8 -0.01131 0.00633 0.00974
V9 0.00317 -0.01207 -0.00593
V10 0.00158 -0.00762 -0.00537
V11 -0.04599 0.01449 0.01356
V12 0.00383 0.00915 -0.00087
Ag1 0.00126 0.00205 -0.00089
Ag2 -0.00273 0.00435 -0.00041
Au1 -0.00004 -0.00084 0.00155
Au2 -0.00068 0.00086 0.00127
Au3 0.00036 -0.00740 0.00232
Au4 0.00005 -0.00020 0.00047
Au5 0.00121 0.00055 0.00060
Au6 0.00020 0.00128 0.00064
Au7 -0.00369 -0.23958 -0.26365
Au8 -0.00073 -0.00298 0.00104
Au9 0.00247 -0.00203 -0.00345

Au7 moved by -0.00007 -0.00541 -0.01399
O1 0.00193 -0.00001 -0.00100
O2 0.00010 0.00109 0.00140
O3 -0.00475 0.00099 -0.00097
O4 -0.00109 -0.00018 0.00077
O5 -0.00387 0.00045 0.00054
O6 -0.00047 0.00331 -0.00245
O7 0.00076 -0.00008 0.00059
O8 0.00039 0.00020 0.00123
O9 -0.00225 0.00182 -0.00038
O10 -0.00108 -0.00622 -0.00801
O11 0.00116 -0.00080 0.00075
O12 -0.00300 -0.00298 -0.00474
O13 0.00329 0.00407 0.00564
O14 0.02824 -0.11410 -0.12110
O15 -0.00190 0.00728 0.00972
O16 0.00357 0.00342 -0.00466
O17 -0.00055 -0.00015 0.00002
O18 0.00074 -0.00472 0.00051
O19 -0.00085 0.00067 -0.00044
O20 0.00054 0.00204 0.00068
O21 -0.00103 -0.00082 0.00052
O22 -0.00001 -0.00147 -0.00264
O23 0.00998 0.00382 0.00172
O24 -0.00322 -0.00033 0.00185
O25 -0.00015 0.01393 0.01171
O26 -0.00641 -0.00244 -0.00057
O27 0.00047 -0.00077 -0.00007
O28 0.00274 -0.00133 -0.00180
O29 -0.03112 -0.10673 -0.10622
O30 0.00364 -0.00389 0.00306
O31 -0.00377 0.00171 -0.00285
O32 0.00780 -0.00117 -0.00081
O33 -0.00285 -0.00421 0.00324
O34 -0.00129 -0.00163 -0.00139
O35 0.00217 0.00060 0.00060
O36 0.00316 -0.01219 -0.00996
K1 -0.00292 0.00234 -0.00088
V1 -0.00360 -0.00445 -0.00254
V2 -0.00189 0.00225 -0.00605
V3 0.00618 0.00250 0.00716
V4 0.00115 0.00196 -0.00578
V5 -0.04708 -0.01056 -0.01679
V6 0.00254 -0.00684 0.00375
V7 0.00009 0.00206 0.00175
V8 -0.00794 0.00886 0.00330
V9 0.00238 -0.01122 -0.00979
V10 -0.00193 -0.00475 -0.01132
V11 0.04306 -0.00988 -0.00871
V12 0.00981 -0.00063 0.00675
Ag1 0.00054 0.00151 -0.00200
Ag2 -0.00206 0.00270 -0.00223
Au1 -0.00015 -0.00094 0.00063
Au2 -0.00062 -0.00069 -0.00036
Au3 -0.00291 0.00700 -0.00272
Au4 -0.00028 -0.00115 -0.00004
Au5 0.00099 0.00042 0.00035
Au6 0.00095 0.00016 0.00018
Au7 0.00332 0.23920 0.26620
Au8 -0.00079 -0.00287 0.00116
Au9 0.00014 0.00383 0.00352

Au8 moved by 0.01500 0.00000 0.00001
O1 0.00110 0.00051 -0.00088
O2 0.00055 0.00097 0.00096
O3 -0.00565 0.00597 0.00539
O4 -0.00181 -0.00046 0.00027
O5 -0.00398 0.00037 0.00028
O6 0.00080 0.00093 0.00019
O7 0.00308 -0.00158 0.00043
O8 0.00118 -0.00028 0.00001
O9 -0.00059 0.00236 0.00320
O10 0.00000 -0.00452 -0.00692
O11 -0.00096 -0.00150 -0.00131
O12 -0.00351 -0.00535 -0.00483
O13 0.00198 0.00229 0.00261
O14 -0.00125 -0.00076 0.00036
O15 -0.00342 0.00881 0.01097
O16 0.00120 0.00183 -0.00119
O17 0.00084 -0.00075 -0.00057
O18 -0.00101 -0.00058 -0.00139
O19 -0.00142 0.00166 -0.00207
O20 -0.00193 0.00143 0.00196
O21 0.00152 0.00125 -0.00206
O22 -0.00005 -0.00226 -0.00366
O23 0.01018 0.00427 0.00176
O24 -0.00309 -0.00522 -0.00468
O25 -0.00002 0.01359 0.01108
O26 -0.00744 -0.00255 -0.00128
O27 0.00020 -0.00015 -0.00006
O28 0.00447 -0.00274 -0.00528
O29 -0.00267 -0.00041 0.00002
O30 0.00261 -0.00281 0.00159
O31 -0.00033 0.00075 0.00158
O32 0.02027 0.00559 0.00838
O33 -0.00092 -0.00044 0.00222
O34 0.00058 -0.00287 -0.00318
O35 0.01545 -0.00898 -0.00427
O36 0.00325 -0.01205 -0.01018
K1 -0.00107 -0.00069 -0.00005
V1 -0.00208 -0.00245 -0.00213
V2 -0.00135 0.00326 -0.00100
V3 0.00304 0.00591 0.00839
V4 -0.00137 0.00749 0.00608
V5 -0.00165 -0.00296 -0.00190
V6 0.00468 -0.00863 -0.00695
V7 -0.00197 0.00192 0.00462
V8 -0.01005 0.00685 0.00640
V9 0.00360 -0.01156 -0.00822
V10 0.01837 -0.01188 -0.01651
V11 -0.00014 0.00187 0.00326
V12 0.02526 0.01280 0.00785
Ag1 0.00081 0.00170 -0.00147
Ag2 -0.00162 0.00508 -0.00303
Au1 -0.00022 -0.00107 0.00088
Au2 -0.00045 0.00019 0.00070
Au3 -0.00150 0.00011 -0.00014
Au4 -0.00014 -0.00066 0.00022
Au5 0.00153 -0.00018 0.00064
Au6 0.00064 0.00082 0.00040
Au7 -0.00074 -0.00010 0.00049
Au8 -0.06506 -0.00679 0.00356
Au9 0.00229 0.00271 -0.00151

Au8 moved by -0.01500 0.00000 -0.00001
O1 0.00115 0.00052 0.00061
O2 -0.00053 0.00050 0.00135
O3 -0.00495 -0.00583 -0.00547
O4 -0.00140 0.00004 -0.00025
O5 -0.00384 -0.00031 0.00065
O6 -0.00272 0.00271 -0.00296
O7 0.00080 0.00034 -0.00066
O8 0.00092 -0.00014 0.00017
O9 -0.00320 -0.00277 -0.00161
O10 -0.00002 -0.00608 -0.00675
O11 0.00207 -0.00045 -0.00030
O12 -0.00090 -0.00182 -0.00167
O13 0.00210 0.00176 0.00192
O14 -0.00137 0.00000 0.00008
O15 -0.00057 0.00522 0.00707
O16 -0.00226 -0.00138 0.00134
O17 -0.00027 -0.00029 -0.00087
O18 0.00025 0.00006 0.00141
O19 -0.00113 0.00125 -0.00158
O20 0.00168 0.00045 0.00090
O21 -0.00117 -0.00013 -0.00048
O22 0.00008 -0.00154 -0.00311
O23 0.00944 0.00362 0.00123
O24 -0.00221 0.00337 0.00397
O25 0.00006 0.01357 0.01111
O26 -0.00662 -0.00242 -0.00082
O27 0.00022 0.00018 0.00033
O28 0.00182 0.00159 -0.00032
O29 -0.00157 -0.00046 -0.00037
O30 0.00291 -0.00301 0.00157
O31 -0.00091 -0.00172 -0.00069
O32 -0.00337 -0.00716 -0.00994
O33 -0.00102 -0.00068 0.00261
O34 0.00078 -0.00233 -0.00295
O35 -0.00863 0.00832 0.00638
O36 0.00339 -0.01272 -0.01077
K1 -0.00255 -0.00064 -0.00034
V1 0.00006 -0.00246 -0.00095
V2 -0.00131 0.00262 -0.00136
V3 0.00246 0.00464 0.00803
V4 0.00102 -0.00229 -0.00448
V5 -0.00165 0.00003 -0.00265
V6 0.00675 0.00704 0.00709
V7 0.00000 0.00089 0.00338
V8 -0.00929 0.00827 0.00679
V9 0.00193 -0.01168 -0.00752
V10 -0.01935 -0.00052 -0.00036
V11 -0.00261 0.00240 0.00142
V12 -0.01226 -0.00400 -0.00186
Ag1 0.00096 0.00185 -0.00143
Ag2 -0.00315 0.00200 0.00033
Au1 -0.00002 -0.00068 0.00132
Au2 -0.00085 -0.00002 0.00020
Au3 -0.00124 -0.00020 -0.00045
Au4 -0.00009 -0.00069 0.00019
Au5 0.00064 0.00117 0.00029
Au6 0.00048 0.00066 0.00043
Au7 -0.00124 -0.00049 0.00059
Au8 0.06199 0.00073 -0.00139
Au9 0.00033 -0.00091 0.00162

Au8 moved by 0.00698 0.01328 -0.00001
O1 0.00138 0.00150 -0.00161
O2 0.00056 0.00092 0.00014
O3 -0.00489 0.00192 0.00129
O4 -0.00148 -0.00009 -0.00034
O5 -0.00349 -0.00073 0.00052
O6 0.00002 0.00228 -0.00255
O7 0.00190 -0.00267 0.00063
O8 0.00153 -0.00037 -0.00020
O9 -0.00014 0.00238 0.00880
O10 -0.00048 -0.00438 -0.00608
O11 -0.00067 -0.00180 -0.00141
O12 -0.00464 -0.00763 -0.00487
O13 0.00143 0.00278 0.00323
O14 -0.00134 -0.00138 0.00054
O15 -0.00086 0.00665 0.00987
O16 0.00046 -0.00109 0.00059
O17 0.00070 -0.00059 -0.00146
O18 0.00096 -0.00124 0.00280
O19 -0.00174 0.00200 -0.00262
O20 -0.00021 0.00029 0.00104
O21 0.00046 0.00155 -0.00286
O22 -0.00099 -0.00184 -0.00450
O23 0.00980 0.00404 0.00151
O24 -0.00343 -0.00309 -0.00308
O25 0.00009 0.01360 0.01083
O26 -0.00736 -0.00250 -0.00130
O27 0.00014 -0.00026 -0.00042
O28 0.00560 -0.00116 -0.00408
O29 -0.00253 -0.00020 -0.00007
O30 0.00230 -0.00242 0.00117
O31 -0.00296 0.00239 -0.00006
O32 0.03491 0.09269 0.07244
O33 -0.00043 0.00019 0.00163
O34 0.00050 -0.00288 -0.00355
O35 -0.01732 0.08940 0.06822
O36 0.00342 -0.01241 -0.01071
K1 -0.00154 -0.00105 -0.00063
V1 -0.00182 -0.00458 0.00033
V2 -0.00167 0.00309 -0.00008
V3 0.00526 0.01143 0.00828
V4 0.00223 0.00745 0.00560
V5 -0.00360 0.00292 -0.00377
V6 0.00100 -0.00026 0.00050
V7 -0.00127 0.00009 0.00636
V8 -0.00994 0.00691 0.00762
V9 0.00278 -0.01242 -0.00680
V10 -0.02378 0.00029 -0.00709
V11 0.00014 0.00068 0.00477
V12 0.05267 0.02058 0.00693
Ag1 0.00077 0.00163 -0.00166
Ag2 -0.00068 0.00743 -0.00698
Au1 -0.00040 -0.00084 0.00144
Au2 -0.00055 0.00034 0.00088
Au3 -0.00118 0.00010 0.00038
Au4 -0.00014 -0.00034 0.00073
Au5 0.00169 0.00024 0.00111
Au6 0.00065 0.00093 0.00064
Au7 -0.00044 -0.00004 0.00040
Au8 -0.03433 -0.22560 -0.14511
Au9 0.00296 0.00518 -0.00731

Au8 moved by -0.00698 -0.01328 0.00001
O1 0.00089 -0.00051 0.00130
O2 -0.00056 0.00054 0.00215
O3 -0.00565 -0.00169 -0.00128
O4 -0.00172 -0.00032 0.00034
O5 -0.00434 0.00080 0.00041
O6 -0.00189 0.00133 -0.00017
O7 0.00199 0.00141 -0.00085
O8 0.00057 -0.00005 0.00037
O9 -0.00336 -0.00252 -0.00724
O10 0.00048 -0.00621 -0.00759
O11 0.00178 -0.00015 -0.00021
O12 0.00020 0.00047 -0.00158
O13 0.00261 0.00128 0.00128
O14 -0.00126 0.00061 -0.00009
O15 -0.00320 0.00737 0.00819
O16 -0.00153 0.00154 -0.00043
O17 -0.00013 -0.00045 0.00003
O18 -0.00167 0.00067 -0.00267
O19 -0.00081 0.00091 -0.00102
O20 -0.00007 0.00162 0.00185
O21 -0.00009 -0.00040 0.00030
O22 0.00102 -0.00197 -0.00223
O23 0.00981 0.00385 0.00148
O24 -0.00190 0.00118 0.00230
O25 -0.00005 0.01356 0.01134
O26 -0.00670 -0.00246 -0.00080
O27 0.00028 0.00029 0.00069
O28 0.00065 0.00013 -0.00147
O29 -0.00171 -0.00067 -0.00028
O30 0.00321 -0.00339 0.00198
O31 0.00169 -0.00338 0.00097
O32 -0.01774 -0.09813 -0.07932
O33 -0.00152 -0.00132 0.00321
O34 0.00086 -0.00231 -0.00257
O35 0.02295 -0.08494 -0.06031
O36 0.00322 -0.01237 -0.01025
K1 -0.00207 -0.00028 0.00025
V1 -0.00024 -0.00027 -0.00336
V2 -0.00100 0.00278 -0.00227
V3 0.00018 -0.00108 0.00813
V4 -0.00262 -0.00222 -0.00396
V5 0.00024 -0.00572 -0.00081
V6 0.01046 -0.00148 -0.00054
V7 -0.00073 0.00268 0.00162
V8 -0.00939 0.00823 0.00559
V9 0.00275 -0.01084 -0.00888
V10 0.02308 -0.01269 -0.00987
V11 -0.00290 0.00361 -0.00012
V12 -0.03909 -0.01166 -0.00085
Ag1 0.00099 0.00194 -0.00125
Ag2 -0.00394 0.00001 0.00388
Au1 0.00017 -0.00092 0.00077
Au2 -0.00075 -0.00017 0.00003
Au3 -0.00154 -0.00019 -0.00098
Au4 -0.00008 -0.00101 -0.00032
Au5 0.00049 0.00074 -0.00019
Au6 0.00047 0.00055 0.00020
Au7 -0.00155 -0.00055 0.00068
Au8 0.03132 0.21804 0.14646
Au9 -0.00053 -0.00380 0.00802

Au8 moved by 0.00007 0.00541 0.01399
O1 0.00177 0.00104 -0.00007
O2 -0.00094 0.00016 -0.00033
O3 -0.00512 -0.00064 0.00013
O4 -0.00022 0.00120 -0.00200
O5 -0.00450 -0.00069 0.00116
O6 -0.00026 0.00208 -0.00308
O7 0.00210 -0.00345 0.00164
O8 0.00200 -0.00054 -0.00058
O9 -0.00412 -0.00054 0.00431
O10 -0.00055 -0.00566 -0.00464
O11 0.00003 -0.00166 -0.00131
O12 -0.00470 -0.00463 -0.00453
O13 0.00271 0.00131 0.00329
O14 -0.00068 -0.00110 0.00105
O15 0.00057 0.00552 0.00568
O16 -0.00078 -0.00269 0.00225
O17 0.00066 -0.00071 -0.00213
O18 0.00392 -0.00295 0.00470
O19 -0.00229 0.00239 -0.00344
O20 0.00037 0.00033 0.00095
O21 -0.00024 0.00132 -0.00316
O22 0.00065 -0.00115 -0.00313
O23 0.00861 0.00331 0.00058
O24 -0.00378 -0.00215 -0.00114
O25 0.00013 0.01333 0.01045
O26 -0.00729 -0.00231 -0.00139
O27 0.00014 -0.00042 -0.00060
O28 0.00224 0.00569 -0.00111
O29 -0.00166 -0.00036 -0.00051
O30 0.00227 -0.00188 0.00006
O31 -0.00155 0.00287 0.00104
O32 0.04336 0.10424 0.11388
O33 -0.00070 0.00021 0.00130
O34 0.00057 -0.00264 -0.00345
O35 -0.02708 0.11546 0.12004
O36 0.00359 -0.01303 -0.01155
K1 -0.00184 -0.00121 -0.00114
V1 -0.00186 -0.00190 0.00495
V2 -0.00240 0.00234 0.00140
V3 0.00480 0.00996 0.00422
V4 0.00389 0.00716 0.00416
V5 -0.00424 0.00434 -0.00679
V6 0.00080 0.00445 0.00294
V7 -0.00026 0.00058 0.00955
V8 -0.00851 0.00769 0.00915
V9 0.00152 -0.01246 -0.00488
V10 -0.05004 0.00036 0.00497
V11 -0.00016 0.00124 0.00496
V12 0.05381 0.01502 0.01075
Ag1 0.00080 0.00170 -0.00200
Ag2 -0.00321 0.00018 -0.00046
Au1 -0.00063 -0.00044 0.00204
Au2 -0.00081 0.00057 0.00090
Au3 -0.00093 0.00036 0.00007
Au4 -0.00006 -0.00005 0.00110
Au5 0.00105 0.00115 0.00074
Au6 0.00051 0.00078 0.00095
Au7 -0.00122 -0.00031 0.00047
Au8 -0.00089 -0.24775 -0.27296
Au9 0.00064 -0.00504 0.00062

Au8 moved by -0.00007 -0.00541 -0.01399
O1 0.00049 0.00000 -0.00018
O2 0.00093 0.00129 0.00261
O3 -0.00548 0.00089 -0.00013
O4 -0.00297 -0.00160 0.00198
O5 -0.00333 0.00077 -0.00023
O6 -0.00160 0.00152 0.00034
O7 0.00180 0.00221 -0.00186
O8 0.00010 0.00012 0.00076
O9 0.00036 0.00017 -0.00291
O10 0.00055 -0.00487 -0.00900
O11 0.00109 -0.00029 -0.00030
O12 0.00020 -0.00250 -0.00190
O13 0.00137 0.00268 0.00122
O14 -0.00195 0.00033 -0.00061
O15 -0.00466 0.00844 0.01234
O16 -0.00028 0.00314 -0.00210
O17 -0.00010 -0.00033 0.00072
O18 -0.00465 0.00235 -0.00455
O19 -0.00024 0.00050 -0.00018
O20 -0.00061 0.00157 0.00192
O21 0.00061 -0.00017 0.00062
O22 -0.00065 -0.00266 -0.00366
O23 0.01100 0.00457 0.00240
O24 -0.00150 0.00026 0.00039
O25 -0.00009 0.01381 0.01170
O26 -0.00675 -0.00265 -0.00070
O27 0.00027 0.00044 0.00087
O28 0.00425 -0.00674 -0.00467
O29 -0.00255 -0.00053 0.00014
O30 0.00320 -0.00391 0.00307
O31 0.00047 -0.00400 0.00004
O32 -0.02719 -0.11671 -0.12473
O33 -0.00130 -0.00139 0.00357
O34 0.00079 -0.00252 -0.00264
O35 0.03330 -0.10562 -0.10963
O36 0.00304 -0.01174 -0.00940
K1 -0.00180 -0.00013 0.00075
V1 -0.00021 -0.00294 -0.00787
V2 -0.00027 0.00351 -0.00374
V3 0.00064 0.00041 0.01220
V4 -0.00431 -0.00195 -0.00251
V5 0.00090 -0.00713 0.00224
V6 0.01056 -0.00612 -0.00290
V7 -0.00176 0.00221 -0.00169
V8 -0.01079 0.00746 0.00402
V9 0.00399 -0.01085 -0.01075
V10 0.04988 -0.01289 -0.02214
V11 -0.00263 0.00312 -0.00042
V12 -0.04001 -0.00596 -0.00465
Ag1 0.00096 0.00187 -0.00093
Ag2 -0.00147 0.00705 -0.00233
Au1 0.00042 -0.00131 0.00017
Au2 -0.00049 -0.00040 0.00000
Au3 -0.00179 -0.00045 -0.00067
Au4 -0.00016 -0.00131 -0.00069
Au5 0.00113 -0.00017 0.00020
Au6 0.00060 0.00069 -0.00012
Au7 -0.00078 -0.00028 0.00062
Au8 -0.00242 0.24211 0.27635
Au9 0.00189 0.00658 -0.00043

Au9 moved by 0.01500 0.00000 0.00001
O1 0.01831 0.00231 0.00181
O2 -0.00096 0.00087 0.00069
O3 -0.00533 0.00094 -0.00007
O4 -0.00152 0.00006 0.00043
O5 -0.00645 -0.00042 -0.00052
O6 -0.00160 0.00322 -0.00180
O7 0.00167 -0.00055 -0.00099
O8 0.00086 -0.00023 0.00016
O9 -0.00235 -0.00135 0.00087
O10 0.01332 -0.00134 -0.00459
O11 0.00018 -0.00103 -0.00095
O12 -0.00219 -0.00320 -0.00225
O13 0.00196 0.00218 0.00247
O14 -0.00056 0.00173 0.00212
O15 -0.00211 0.00694 0.00919
O16 -0.00105 0.00071 0.00004
O17 0.00032 -0.00045 -0.00064
O18 -0.00099 -0.00022 0.00051
O19 -0.00162 0.00174 -0.00225
O20 -0.00042 0.00024 0.00129
O21 0.00041 0.00084 -0.00159
O22 0.00000 -0.00185 -0.00336
O23 0.00946 0.00438 0.00274
O24 -0.00269 -0.00106 -0.00102
O25 0.00009 0.01337 0.01091
O26 -0.00699 -0.00238 -0.00105
O27 0.00038 -0.00066 -0.00043
O28 0.00298 -0.00082 -0.00268
O29 -0.00150 -0.00263 -0.00213
O30 0.00290 -0.00310 0.00180
O31 -0.00107 -0.00110 0.00053
O32 0.00807 -0.00139 -0.00180
O33 -0.00195 -0.00085 0.00218
O34 0.00089 -0.00257 -0.00298
O35 0.00278 0.00053 0.00145
O36 0.00321 -0.01243 -0.01065
K1 -0.00168 -0.00086 -0.00003
V1 0.00214 -0.00594 -0.00278
V2 -0.00120 0.00271 -0.00206
V3 0.00974 0.00782 0.01258
V4 0.00018 0.00288 0.00207
V5 0.00032 -0.00141 -0.00205
V6 0.00685 -0.00317 -0.00020
V7 -0.00094 0.00103 0.00424
V8 -0.00819 0.00765 0.00821
V9 0.00267 -0.01138 -0.00786
V10 0.00024 -0.00575 -0.00959
V11 0.00082 0.00190 0.00186
V12 0.00758 0.00666 0.00270
Ag1 0.00097 0.00165 -0.00158
Ag2 -0.00232 0.00351 -0.00112
Au1 0.00001 -0.00085 0.00111
Au2 -0.00061 0.00007 0.00050
Au3 -0.00187 0.00084 -0.00167
Au4 -0.00044 -0.00080 0.00074
Au5 0.00147 -0.00158 0.00204
Au6 0.00056 0.00097 0.00004
Au7 0.00871 -0.00087 0.00191
Au8 0.00022 -0.00148 -0.00013
Au9 -0.05167 -0.00399 -0.00637

Au9 moved by -0.01500 0.00000 -0.00001
O1 -0.01596 -0.00145 -0.00226
O2 0.00100 0.00063 0.00164
O3 -0.00527 -0.00066 0.00012
O4 -0.00181 -0.00058 -0.00029
O5 -0.00131 0.00049 0.00145
O6 -0.00043 0.00053 -0.00105
O7 0.00210 -0.00060 0.00065
O8 0.00123 -0.00019 0.00001
O9 -0.00161 0.00074 0.00094
O10 -0.01302 -0.00900 -0.00886
O11 0.00086 -0.00094 -0.00068
O12 -0.00236 -0.00420 -0.00445
O13 0.00210 0.00193 0.00210
O14 -0.00202 -0.00249 -0.00166
O15 -0.00201 0.00728 0.00909
O16 0.00004 -0.00016 0.00005
O17 0.00028 -0.00060 -0.00080
O18 0.00017 -0.00022 -0.00054
O19 -0.00095 0.00120 -0.00142
O20 0.00006 0.00169 0.00162
O21 -0.00003 0.00033 -0.00101
O22 0.00001 -0.00197 -0.00344
O23 0.01014 0.00349 0.00022
O24 -0.00261 -0.00085 0.00024
O25 -0.00005 0.01379 0.01126
O26 -0.00709 -0.00259 -0.00107
O27 0.00002 0.00064 0.00065
O28 0.00326 -0.00044 -0.00285
O29 -0.00273 0.00175 0.00178
O30 0.00262 -0.00272 0.00136
O31 -0.00022 0.00017 0.00030
O32 0.00770 -0.00047 0.00001
O33 0.00003 -0.00025 0.00261
O34 0.00047 -0.00264 -0.00317
O35 0.00287 -0.00104 0.00086
O36 0.00342 -0.01234 -0.01030
K1 -0.00194 -0.00046 -0.00037
V1 -0.00404 0.00087 -0.00042
V2 -0.00141 0.00327 -0.00030
V3 -0.00418 0.00282 0.00397
V4 -0.00043 0.00235 -0.00031
V5 -0.00372 -0.00162 -0.00255
V6 0.00469 0.00131 0.00022
V7 -0.00108 0.00176 0.00380
V8 -0.01115 0.00745 0.00503
V9 0.00288 -0.01185 -0.00787
V10 -0.00067 -0.00654 -0.00726
V11 -0.00363 0.00243 0.00287
V12 0.00605 0.00209 0.00308
Ag1 0.00080 0.00189 -0.00131
Ag2 -0.00242 0.00354 -0.00153
Au1 -0.00020 -0.00092 0.00107
Au2 -0.00068 0.00010 0.00041
Au3 -0.00082 -0.00094 0.00115
Au4 0.00023 -0.00055 -0.00034
Au5 0.00071 0.00254 -0.00109
Au6 0.00057 0.00051 0.00079
Au7 -0.01196 0.00027 -0.00092
Au8 -0.00175 -0.00438 0.00234
Au9 0.05523 0.00579 0.00646

Au9 moved by 0.00698 0.01328 -0.00001
O1 0.01575 0.09243 0.07610
O2 -0.00251 -0.00125 -0.00045
O3 -0.00488 -0.00071 0.00060
O4 -0.00015 0.00097 -0.00152
O5 -0.00264 -0.00194 -0.00139
O6 0.00238 -0.00269 0.00121
O7 0.00040 0.00058 -0.00223
O8 0.00121 -0.00032 -0.00013
O9 -0.00516 -0.00532 0.00299
O10 0.00530 0.09142 0.06927
O11 0.00015 -0.00103 -0.00108
O12 -0.00282 -0.00396 -0.00162
O13 0.00237 0.00188 0.00224
O14 -0.00162 0.00140 0.00194
O15 -0.00207 0.00712 0.00897
O16 -0.00055 -0.00069 0.00069
O17 0.00044 -0.00055 -0.00090
O18 -0.00052 0.00031 0.00000
O19 -0.00172 0.00187 -0.00247
O20 0.00114 0.00164 0.00292
O21 0.00074 0.00133 -0.00206
O22 0.00000 -0.00185 -0.00338
O23 0.00935 0.00444 0.00025
O24 -0.00279 -0.00068 -0.00077
O25 0.00006 0.01349 0.01096
O26 -0.00731 -0.00262 -0.00139
O27 0.00046 -0.00051 -0.00076
O28 0.00306 -0.00068 -0.00280
O29 -0.00088 -0.00097 -0.00044
O30 0.00240 -0.00249 0.00100
O31 -0.00107 -0.00185 0.00108
O32 0.00826 -0.00048 -0.00242
O33 -0.00162 -0.00019 0.00182
O34 0.00060 -0.00341 -0.00371
O35 0.00147 0.00129 0.00282
O36 0.00316 -0.01246 -0.01103
K1 -0.00180 -0.00049 -0.00034
V1 -0.00458 0.02320 0.01780
V2 -0.00218 0.00158 0.00001
V3 0.00933 0.02784 0.03038
V4 0.00076 0.00112 0.00266
V5 -0.00121 -0.00123 -0.00206
V6 0.00233 0.00370 -0.00234
V7 -0.00143 0.00077 0.00479
V8 -0.00888 0.00626 0.00835
V9 0.00321 -0.01179 -0.00733
V10 0.00022 -0.00702 -0.00870
V11 -0.00041 0.00310 0.00279
V12 0.01113 0.01127 0.00073
Ag1 0.00054 0.00196 -0.00112
Ag2 -0.00219 0.00361 -0.00088
Au1 -0.00001 -0.00075 0.00139
Au2 -0.00067 0.00023 0.00055
Au3 -0.00041 0.00012 -0.00273
Au4 0.00003 -0.00052 0.00115
Au5 -0.00213 0.00528 -0.00644
Au6 0.00016 0.00094 0.00069
Au7 0.00436 -0.00304 -0.00059
Au8 0.00139 0.00162 -0.00674
Au9 -0.02797 -0.24127 -0.17628

Au9 moved by -0.00698 -0.01328 0.00001
O1 -0.01415 -0.08651 -0.06997
O2 0.00273 0.00280 0.00278
O3 -0.00571 0.00098 -0.00054
O4 -0.00322 -0.00154 0.00173
O5 -0.00495 0.00195 0.00228
O6 -0.00444 0.00647 -0.00416
O7 0.00332 -0.00167 0.00183
O8 0.00089 -0.00010 0.00030
O9 0.00114 0.00470 -0.00107
O10 -0.00432 -0.10679 -0.08937
O11 0.00088 -0.00093 -0.00055
O12 -0.00171 -0.00343 -0.00513
O13 0.00169 0.00223 0.00233
O14 -0.00098 -0.00218 -0.00150
O15 -0.00206 0.00712 0.00932
O16 -0.00046 0.00123 -0.00060
O17 0.00016 -0.00049 -0.00054
O18 -0.00032 -0.00073 -0.00004
O19 -0.00087 0.00108 -0.00122
O20 -0.00151 0.00026 -0.00004
O21 -0.00035 -0.00015 -0.00054
O22 0.00000 -0.00197 -0.00341
O23 0.01023 0.00344 0.00269
O24 -0.00249 -0.00123 0.00001
O25 -0.00002 0.01367 0.01121
O26 -0.00678 -0.00236 -0.00073
O27 -0.00006 0.00047 0.00097
O28 0.00315 -0.00060 -0.00271
O29 -0.00333 0.00007 0.00006
O30 0.00312 -0.00334 0.00216
O31 -0.00025 0.00095 -0.00027
O32 0.00746 -0.00137 0.00066
O33 -0.00032 -0.00093 0.00299
O34 0.00077 -0.00180 -0.00244
O35 0.00415 -0.00174 -0.00046
O36 0.00348 -0.01233 -0.00992
K1 -0.00182 -0.00083 -0.00005
V1 0.00253 -0.02811 -0.02074
V2 -0.00042 0.00445 -0.00237
V3 -0.00384 -0.01738 -0.01410
V4 -0.00101 0.00407 -0.00089
V5 -0.00215 -0.00182 -0.00253
V6 0.00924 -0.00556 0.00237
V7 -0.00059 0.00201 0.00326
V8 -0.01041 0.00886 0.00490
V9 0.00236 -0.01143 -0.00842
V10 -0.00058 -0.00530 -0.00819
V11 -0.00235 0.00120 0.00194
V12 0.00257 -0.00255 0.00503
Ag1 0.00122 0.00159 -0.00176
Ag2 -0.00256 0.00344 -0.00177
Au1 -0.00019 -0.00103 0.00078
Au2 -0.00062 -0.00007 0.00036
Au3 -0.00235 -0.00022 0.00230
Au4 -0.00027 -0.00085 -0.00076
Au5 0.00453 -0.00452 0.00768
Au6 0.00097 0.00053 0.00015
Au7 -0.00663 0.00256 0.00170
Au8 -0.00274 -0.00703 0.00829
Au9 0.03022 0.24271 0.17676

Au9 moved by 0.00007 0.00541 0.01399
O1 0.01142 0.12067 0.13118
O2 -0.00227 -0.00194 -0.00080
O3 -0.00498 -0.00017 0.00121
O4 0.00087 0.00078 -0.00435
O5 -0.00034 -0.00284 -0.00171
O6 0.00137 -0.00155 0.00133
O7 -0.00186 0.00206 -0.00554
O8 0.00188 -0.00057 -0.00064
O9 -0.00525 -0.00434 0.00393
O10 -0.00327 0.10775 0.11572
O11 -0.00064 -0.00138 -0.00164
O12 -0.00281 -0.00451 -0.00255
O13 0.00253 0.00194 0.00224
O14 -0.00233 0.00082 0.00148
O15 -0.00206 0.00674 0.00797
O16 -0.00081 -0.00133 0.00169
O17 0.00085 -0.00073 -0.00137
O18 0.00053 -0.00011 -0.00037
O19 -0.00271 0.00280 -0.00387
O20 0.00076 0.00029 0.00319
O21 0.00158 0.00239 -0.00344
O22 -0.00013 -0.00227 -0.00429
O23 0.00832 0.00571 0.00308
O24 -0.00329 -0.00074 -0.00160
O25 0.00008 0.01304 0.01001
O26 -0.00773 -0.00277 -0.00189
O27 0.00078 0.00058 -0.00020
O28 0.00420 0.00050 -0.00418
O29 -0.00134 0.00055 0.00100
O30 0.00189 -0.00189 -0.00012
O31 0.00013 -0.00216 0.00245
O32 0.00930 0.00105 0.00021
O33 -0.00240 -0.00091 0.00243
O34 0.00043 -0.00289 -0.00326
O35 0.00223 -0.00085 0.00282
O36 0.00334 -0.01300 -0.01173
K1 -0.00188 -0.00039 -0.00054
V1 -0.00631 0.03164 0.02571
V2 -0.00349 0.00183 0.00349
V3 0.00907 0.03594 0.03972
V4 0.00240 0.00032 0.00586
V5 -0.00211 -0.00056 -0.00298
V6 0.00395 0.00251 -0.00464
V7 -0.00182 0.00042 0.00705
V8 -0.00561 0.00718 0.01087
V9 0.00320 -0.01210 -0.00519
V10 -0.00325 -0.00701 -0.00493
V11 -0.00091 0.00394 0.00117
V12 0.00835 0.00802 -0.00183
Ag1 0.00043 0.00203 -0.00060
Ag2 -0.00202 0.00394 -0.00085
Au1 -0.00005 -0.00054 0.00185
Au2 -0.00068 0.00051 0.00098
Au3 -0.00190 -0.00139 -0.00111
Au4 0.00023 -0.00004 0.00057
Au5 0.00264 -0.00566 -0.00074
Au6 0.00053 0.00074 0.00074
Au7 -0.00074 -0.00344 -0.00285
Au8 -0.00153 -0.00859 0.00156
Au9 -0.00677 -0.28004 -0.31166

Au9 moved by -0.00007 -0.00541 -0.01399
O1 -0.00871 -0.10733 -0.12109
O2 0.00261 0.00349 0.00315
O3 -0.00561 0.00043 -0.00116
O4 -0.00429 -0.00146 0.00457
O5 -0.00718 0.00282 0.00258
O6 -0.00351 0.00541 -0.00437
O7 0.00556 -0.00307 0.00515
O8 0.00020 0.00015 0.00081
O9 0.00119 0.00363 -0.00200
O10 0.00315 -0.13079 -0.13988
O11 0.00166 -0.00058 0.00001
O12 -0.00173 -0.00287 -0.00415
O13 0.00153 0.00219 0.00235
O14 -0.00024 -0.00158 -0.00102
O15 -0.00206 0.00750 0.01033
O16 -0.00021 0.00187 -0.00159
O17 -0.00026 -0.00031 -0.00006
O18 -0.00138 -0.00032 0.00033
O19 0.00010 0.00017 0.00015
O20 -0.00115 0.00166 -0.00029
O21 -0.00118 -0.00121 0.00083
O22 0.00014 -0.00155 -0.00250
O23 0.01127 0.00220 -0.00003
O24 -0.00199 -0.00118 0.00086
O25 -0.00004 0.01411 0.01215
O26 -0.00636 -0.00221 -0.00023
O27 -0.00035 -0.00059 0.00039
O28 0.00200 -0.00178 -0.00133
O29 -0.00288 -0.00143 -0.00136
O30 0.00365 -0.00396 0.00330
O31 -0.00143 0.00122 -0.00161
O32 0.00646 -0.00297 -0.00207
O33 0.00043 -0.00021 0.00238
O34 0.00094 -0.00234 -0.00291
O35 0.00338 0.00032 -0.00050
O36 0.00331 -0.01180 -0.00923
K1 -0.00174 -0.00092 0.00014
V1 0.00426 -0.03627 -0.02850
V2 0.00089 0.00423 -0.00581
V3 -0.00361 -0.02572 -0.02358
V4 -0.00267 0.00485 -0.00416
V5 -0.00125 -0.00250 -0.00163
V6 0.00766 -0.00439 0.00472
V7 -0.00018 0.00235 0.00101
V8 -0.01362 0.00794 0.00246
V9 0.00236 -0.01110 -0.01055
V10 0.00289 -0.00529 -0.01200
V11 -0.00186 0.00042 0.00358
V12 0.00534 0.00077 0.00755
Ag1 0.00134 0.00152 -0.00227
Ag2 -0.00272 0.00312 -0.00181
Au1 -0.00014 -0.00123 0.00032
Au2 -0.00061 -0.00034 -0.00007
Au3 -0.00087 0.00124 0.00059
Au4 -0.00048 -0.00135 -0.00018
Au5 -0.00039 0.00643 0.00167
Au6 0.00059 0.00072 0.00011
Au7 -0.00130 0.00285 0.00395
Au8 0.00008 0.00302 0.00051
Au9 0.00897 0.28203 0.31200
```

### The modes' shifts

Each relaxed mode's eigenvector was applied to the two cells' dynamical matrices, which gives its frequency in each to first order and keeps the modes paired. The bulk modulus from the two cells is 0.7644/0.02400 = 31.8 GPa. For the highest mode the slope is (1027.15 − 1025.56)/0.7644 = 2.08 cm⁻¹ per GPa, and its Grüneisen parameter, the modulus times the slope over the frequency, is 31.8 × 2.08/1026.8 = 0.06. An error bar is half the difference between the slopes from squeezing and from stretching, so it holds both the noise and the curvature.

| cm⁻¹ | Symmetry | Squeezed | Stretched | Slope (cm⁻¹ per GPa) | Grüneisen parameter | Kinetic energy and motion |
| --- | --- | --- | --- | --- | --- | --- |
| 19.16 | A | 19.64 | 22.64 | -3.93 ± 5.16 | -6.54 | Ag 45%, Au 40% |
| 26.61 | A | 26.41 | 27.56 | -1.51 ± 0.99 | -1.81 | Au 62%, O 20% |
| 32.33 | A | 32.61 | 33.28 | -0.88 ± 1.63 | -0.87 | Au 47%, Ag 33% |
| 33.37 | A | 33.44 | 33.70 | -0.34 ± 0.52 | -0.33 | Au 53%, Ag 18%, O 16% |
| 35.47 | A | 35.47 | 36.08 | -0.80 ± 0.80 | -0.72 | Au 66%, O 19% |
| 38.54 | A | 38.33 | 39.26 | -1.22 ± 0.68 | -1.01 | Au 65%, Ag 18% |
| 40.98 | A | 41.90 | 40.39 | 1.99 ± 0.45 | 1.54 | Au 67%, O 17% |
| 42.68 | A | 43.25 | 42.45 | 1.05 ± 0.44 | 0.78 | Au 74% |
| 46.40 | A | 47.57 | 45.50 | 2.71 ± 0.37 | 1.86 | Au 84% |
| 48.67 | A | 49.58 | 48.34 | 1.62 ± 0.76 | 1.06 | Au 58%, Ag 17% |
| 50.40 | A | 51.22 | 49.90 | 1.72 ± 0.44 | 1.09 | Au 43%, Ag 22%, O 20% |
| 51.97 | A | 52.79 | 51.60 | 1.55 ± 0.59 | 0.95 | Au 69% |
| 54.79 | A | 56.68 | 53.40 | 4.30 ± 0.67 | 2.50 | Au 41%, O 23%, Ag 22% |
| 56.89 | A | 58.47 | 55.83 | 3.45 ± 0.68 | 1.93 | Au 45%, O 21%, Ag 20% |
| 59.41 | A | 60.74 | 58.40 | 3.06 ± 0.44 | 1.64 | Au 52%, O 18% |
| 59.95 | A | 62.23 | 58.43 | 4.97 ± 1.03 | 2.64 | Au 41%, O 31%, V 19% |
| 61.14 | A | 63.12 | 59.66 | 4.52 ± 0.67 | 2.35 | Au 52%, O 21%, Ag 15% |
| 63.18 | A | 64.19 | 62.60 | 2.09 ± 0.57 | 1.05 | Au 47%, O 24%, Ag 16% |
| 64.99 | A | 66.52 | 63.71 | 3.68 ± 0.36 | 1.80 | Au 32%, O 28%, V 23% |
| 65.47 | A | 66.42 | 64.97 | 1.89 ± 0.59 | 0.92 | Au 52%, O 29% |
| 68.26 | A | 69.92 | 66.90 | 3.95 ± 0.41 | 1.84 | Au 65%, O 18% |
| 70.37 | A | 71.73 | 69.29 | 3.20 ± 0.40 | 1.45 | Au 56%, O 23%, V 15% |
| 71.99 | A | 73.65 | 70.63 | 3.95 ± 0.42 | 1.75 | Au 55%, O 19%, V 18% |
| 73.49 | A | 74.98 | 72.38 | 3.40 ± 0.50 | 1.47 | Au 69%, O 15% |
| 75.44 | A | 77.02 | 74.14 | 3.78 ± 0.40 | 1.60 | Au 58%, O 20% |
| 78.78 | A | 80.13 | 77.51 | 3.42 ± 0.12 | 1.38 | Au 80% |
| 80.47 | A | 82.03 | 79.03 | 3.93 ± 0.18 | 1.56 | Au 73% |
| 82.87 | A | 84.07 | 81.92 | 2.81 ± 0.33 | 1.08 | O 31%, Au 26%, V 24% |
| 84.04 | A | 85.89 | 82.42 | 4.54 ± 0.32 | 1.72 | Au 56%, O 23% |
| 86.63 | A | 88.18 | 85.29 | 3.78 ± 0.31 | 1.39 | Au 47%, O 30% |
| 88.43 | A | 90.27 | 86.75 | 4.61 ± 0.22 | 1.66 | Au 71%, O 15% |
| 90.14 | A | 91.69 | 88.77 | 3.82 ± 0.25 | 1.35 | Au 61%, O 16% |
| 90.18 | A | 91.38 | 89.15 | 2.91 ± 0.22 | 1.03 | Au 34%, O 23%, V 19% |
| 90.88 | A | 92.24 | 89.86 | 3.12 ± 0.47 | 1.09 | Au 35%, O 32%, V 20% |
| 94.02 | A | 95.54 | 92.68 | 3.74 ± 0.25 | 1.27 | O 41%, V 32%, Au 25% |
| 96.38 | A | 97.28 | 95.82 | 1.90 ± 0.45 | 0.63 | O 32%, Au 31%, K 19% |
| 97.61 | A | 98.73 | 96.86 | 2.45 ± 0.50 | 0.80 | O 52%, V 21%, Au 19% |
| 101.05 | A | 102.39 | 99.90 | 3.27 ± 0.27 | 1.03 | O 31%, Au 20%, Ag 19% |
| 104.46 | A | 105.53 | 103.56 | 2.57 ± 0.25 | 0.78 | O 43%, Au 31%, V 16% |
| 106.46 | A | 107.55 | 105.36 | 2.85 ± 0.01 | 0.85 | Au 33%, Ag 23%, O 20% |
| 108.52 | A | 109.83 | 107.70 | 2.79 ± 0.64 | 0.82 | O 59%, V 16% |
| 109.09 | A | 110.13 | 108.20 | 2.52 ± 0.22 | 0.74 | O 42%, Au 27% |
| 112.58 | A | 113.94 | 111.58 | 3.09 ± 0.49 | 0.87 | O 48%, V 26%, Au 16% |
| 115.78 | A | 117.07 | 114.83 | 2.93 ± 0.47 | 0.81 | O 43%, V 28%, Au 26% |
| 120.72 | A | 122.02 | 119.93 | 2.73 ± 0.66 | 0.72 | O 57%, V 21%, Au 15% |
| 123.84 | A | 125.07 | 123.10 | 2.59 ± 0.65 | 0.67 | O 52%, V 20%, Ag 15% |
| 124.42 | A | 125.62 | 123.50 | 2.78 ± 0.39 | 0.71 | O 47%, V 23%, Au 17% |
| 126.29 | A | 127.40 | 125.43 | 2.59 ± 0.34 | 0.65 | O 49%, V 29%, Au 17% |
| 128.04 | A | 129.06 | 127.52 | 2.01 ± 0.67 | 0.50 | O 44%, V 25%, Au 16% |
| 130.16 | A | 131.47 | 129.20 | 2.98 ± 0.49 | 0.73 | O 50%, V 29% |
| 137.42 | A | 138.87 | 136.20 | 3.50 ± 0.32 | 0.81 | O 49%, V 32% |
| 140.21 | A | 141.67 | 139.20 | 3.23 ± 0.61 | 0.73 | O 66%, V 17% |
| 148.15 | A | 149.49 | 147.73 | 2.30 ± 1.23 | 0.49 | O 66% |
| 149.05 | A | 150.80 | 147.75 | 3.99 ± 0.62 | 0.85 | O 66% |
| 152.79 | A | 153.97 | 152.01 | 2.57 ± 0.55 | 0.53 | O 68%, V 20% |
| 154.46 | A | 155.19 | 154.20 | 1.29 ± 0.62 | 0.27 | O 61%, V 20% |
| 158.83 | A | 160.22 | 158.17 | 2.68 ± 0.96 | 0.54 | O 67%, V 23% |
| 159.56 | A | 160.04 | 159.44 | 0.80 ± 0.48 | 0.16 | O 68%, V 21% |
| 166.04 | A | 167.25 | 165.24 | 2.62 ± 0.53 | 0.50 | O 70%, V 20% |
| 168.58 | A | 170.15 | 167.51 | 3.45 ± 0.67 | 0.65 | O 67%, V 18% |
| 169.43 | A | 171.14 | 168.06 | 4.02 ± 0.46 | 0.76 | O 67%, V 24% |
| 173.02 | A | 174.56 | 171.86 | 3.53 ± 0.52 | 0.65 | O 70%, V 15% |
| 175.94 | A | 176.55 | 175.65 | 1.17 ± 0.42 | 0.21 | O 66%, V 27% |
| 179.60 | A | 181.47 | 178.08 | 4.43 ± 0.46 | 0.78 | O 61%, V 18%, K 15% |
| 181.70 | A | 183.03 | 180.82 | 2.89 ± 0.62 | 0.51 | O 63%, V 20% |
| 187.93 | A | 188.85 | 187.30 | 2.03 ± 0.40 | 0.34 | O 82% |
| 189.12 | A | 189.96 | 188.70 | 1.65 ± 0.56 | 0.28 | O 84% |
| 192.92 | A | 192.77 | 193.29 | -0.68 ± 0.29 | -0.11 | O 77%, V 20% |
| 195.06 | A | 196.45 | 194.26 | 2.87 ± 0.78 | 0.47 | O 73%, V 21% |
| 203.31 | A | 204.63 | 202.34 | 3.00 ± 0.48 | 0.47 | O 68%, V 27% |
| 203.71 | A | 204.62 | 202.99 | 2.13 ± 0.24 | 0.33 | O 78%, V 15% |
| 207.25 | A | 209.13 | 205.69 | 4.50 ± 0.43 | 0.69 | O 82%, V 15% |
| 211.18 | A | 211.42 | 211.07 | 0.46 ± 0.18 | 0.07 | O 61%, V 32% |
| 219.77 | A | 219.75 | 220.16 | -0.55 ± 0.50 | -0.08 | O 76%, V 19% |
| 223.09 | A | 223.51 | 222.98 | 0.70 ± 0.41 | 0.10 | O 77%, V 17% |
| 228.39 | A | 228.60 | 228.41 | 0.24 ± 0.32 | 0.03 | O 81%, V 17% |
| 232.53 | A | 232.97 | 232.30 | 0.87 ± 0.29 | 0.12 | O 72%, V 24% |
| 235.77 | A | 234.98 | 236.88 | -2.49 ± 0.42 | -0.34 | O 74%, V 24% |
| 239.75 | A | 240.01 | 239.71 | 0.40 ± 0.30 | 0.05 | O 78%, V 18% |
| 241.01 | A | 240.77 | 241.64 | -1.14 ± 0.51 | -0.15 | O 81% |
| 242.78 | A | 242.50 | 243.58 | -1.41 ± 0.68 | -0.19 | O 81%, V 15% |
| 246.92 | A | 247.65 | 246.49 | 1.51 ± 0.40 | 0.20 | O 79%, V 16% |
| 250.86 | A | 251.69 | 250.27 | 1.86 ± 0.32 | 0.24 | O 78%, V 19% |
| 251.48 | A | 252.24 | 250.93 | 1.70 ± 0.28 | 0.22 | O 83% |
| 252.98 | A | 253.06 | 253.15 | -0.12 ± 0.35 | -0.01 | O 73%, V 23% |
| 255.27 | A | 254.82 | 255.86 | -1.36 ± 0.18 | -0.17 | O 60%, V 30% |
| 259.24 | A | 259.39 | 259.26 | 0.17 ± 0.23 | 0.02 | O 83% |
| 265.18 | A | 266.71 | 263.88 | 3.70 ± 0.32 | 0.44 | O 71%, V 20% |
| 268.68 | A | 268.76 | 268.91 | -0.19 ± 0.41 | -0.02 | O 86% |
| 276.37 | A | 276.77 | 276.26 | 0.67 ± 0.41 | 0.08 | O 85% |
| 276.95 | A | 278.04 | 276.12 | 2.51 ± 0.35 | 0.29 | O 77%, V 19% |
| 280.38 | A | 281.63 | 279.37 | 2.96 ± 0.35 | 0.34 | O 79%, V 17% |
| 284.00 | A | 284.83 | 283.44 | 1.82 ± 0.36 | 0.20 | O 73%, V 22% |
| 285.15 | A | 286.20 | 284.37 | 2.40 ± 0.38 | 0.27 | O 79% |
| 289.28 | A | 289.58 | 289.12 | 0.61 ± 0.19 | 0.07 | O 74%, V 21% |
| 290.17 | A | 290.70 | 289.90 | 1.05 ± 0.35 | 0.11 | O 83% |
| 293.27 | A | 293.87 | 292.89 | 1.28 ± 0.30 | 0.14 | O 76%, V 20% |
| 296.04 | A | 297.71 | 294.62 | 4.04 ± 0.34 | 0.43 | O 67%, V 24% |
| 296.85 | A | 297.62 | 296.30 | 1.73 ± 0.29 | 0.19 | O 79%, V 17% |
| 301.67 | A | 302.47 | 301.07 | 1.83 ± 0.28 | 0.19 | O 85% |
| 302.24 | A | 303.11 | 301.58 | 2.01 ± 0.29 | 0.21 | O 76%, V 18% |
| 310.07 | A | 310.26 | 310.14 | 0.15 ± 0.34 | 0.02 | O 83%, V 15% |
| 311.59 | A | 311.81 | 311.57 | 0.32 ± 0.29 | 0.03 | O 71%, V 24% |
| 317.93 | A | 317.67 | 318.46 | -1.03 ± 0.35 | -0.10 | O 81%, V 17% |
| 318.80 | A | 317.88 | 319.94 | -2.69 ± 0.26 | -0.27 | O 82%, V 17% |
| 320.68 | A | 322.29 | 319.35 | 3.85 ± 0.38 | 0.38 | O 73%, V 23% |
| 324.05 | A | 324.70 | 323.58 | 1.47 ± 0.25 | 0.14 | O 82%, V 17% |
| 327.33 | A | 327.07 | 327.88 | -1.06 ± 0.39 | -0.10 | O 64%, V 31% |
| 327.48 | A | 328.16 | 327.03 | 1.48 ± 0.31 | 0.14 | O 74%, V 24% |
| 330.37 | A | 331.22 | 329.77 | 1.90 ± 0.32 | 0.18 | O 79%, V 19% |
| 331.92 | A | 331.26 | 332.77 | -1.97 ± 0.25 | -0.19 | O 81%, V 16% |
| 333.89 | A | 334.49 | 333.47 | 1.33 ± 0.23 | 0.13 | O 79%, V 19% |
| 336.38 | A | 336.43 | 336.52 | -0.12 ± 0.27 | -0.01 | O 77%, V 22% |
| 338.81 | A | 339.71 | 338.19 | 1.99 ± 0.38 | 0.19 | O 74%, V 24% |
| 339.66 | A | 340.76 | 338.88 | 2.46 ± 0.44 | 0.23 | O 81%, V 18% |
| 343.54 | A | 344.61 | 342.74 | 2.46 ± 0.37 | 0.23 | O 80%, V 18% |
| 356.40 | A | 358.76 | 354.22 | 5.95 ± 0.26 | 0.53 | O 61%, V 30% |
| 362.11 | A | 364.22 | 360.10 | 5.39 ± 0.15 | 0.47 | O 55%, V 35% |
| 369.15 | A | 371.74 | 366.74 | 6.53 ± 0.27 | 0.56 | O 49%, V 38% |
| 443.15 | A | 442.15 | 444.18 | -2.65 ± 0.03 | -0.19 | O 78%, V 20% |
| 464.87 | A | 466.05 | 463.65 | 3.14 ± 0.04 | 0.22 | O 77%, V 20% |
| 473.89 | A | 474.72 | 473.05 | 2.18 ± 0.01 | 0.15 | O 75%, V 22% |
| 477.52 | A | 478.79 | 476.24 | 3.35 ± 0.01 | 0.22 | O 81%, V 17% |
| 486.56 | A | 487.66 | 485.53 | 2.79 ± 0.11 | 0.18 | O 80%, V 18% |
| 494.14 | A | 494.97 | 493.29 | 2.20 ± 0.03 | 0.14 | O 70%, V 26% |
| 497.49 | A | 498.92 | 496.09 | 3.70 ± 0.06 | 0.24 | O 85%, V 15% |
| 500.86 | A | 501.55 | 500.23 | 1.72 ± 0.10 | 0.11 | O 86% |
| 508.90 | A | 509.72 | 508.04 | 2.19 ± 0.04 | 0.14 | O 67%, V 27% |
| 518.05 | A | 519.80 | 516.28 | 4.60 ± 0.01 | 0.28 | O 66%, V 29% |
| 532.72 | A | 534.57 | 530.90 | 4.81 ± 0.06 | 0.29 | O 65%, V 32% |
| 537.41 | A | 538.60 | 536.28 | 3.03 ± 0.09 | 0.18 | O 61%, V 35% |
| 539.68 | A | 540.46 | 538.89 | 2.06 ± 0.01 | 0.12 | O 59%, V 40% |
| 543.09 | A | 544.55 | 541.63 | 3.82 ± 0.02 | 0.22 | O 73%, V 22% |
| 545.80 | A | 546.05 | 545.46 | 0.77 ± 0.11 | 0.05 | O 55%, V 43% |
| 546.92 | A | 547.86 | 546.00 | 2.44 ± 0.05 | 0.14 | O 63%, V 34% |
| 547.57 | A | 548.67 | 546.40 | 2.98 ± 0.08 | 0.17 | O 55%, V 43% |
| 550.27 | A | 551.97 | 548.58 | 4.44 ± 0.04 | 0.26 | O 66%, V 29% |
| 550.83 | A | 551.85 | 549.78 | 2.71 ± 0.04 | 0.16 | O 52%, V 46% |
| 555.79 | A | 556.77 | 554.79 | 2.59 ± 0.02 | 0.15 | O 54%, V 44% |
| 559.44 | A | 560.55 | 558.27 | 2.97 ± 0.07 | 0.17 | V 54%, O 45% |
| 563.34 | A | 564.26 | 562.36 | 2.48 ± 0.09 | 0.14 | V 60%, O 39% |
| 667.61 | A | 670.25 | 664.58 | 7.42 ± 0.47 | 0.35 | O 80%, V 20%; stretches V–O |
| 669.55 | A | 671.60 | 667.08 | 5.91 ± 0.54 | 0.28 | O 79%, V 21%; stretches V–O |
| 725.38 | A | 726.40 | 724.00 | 3.14 ± 0.46 | 0.14 | O 78%, V 22%; stretches V–O |
| 733.73 | A | 734.70 | 732.39 | 3.02 ± 0.46 | 0.13 | O 79%, V 21%; stretches V–O |
| 754.49 | A | 755.59 | 753.03 | 3.35 ± 0.45 | 0.14 | O 76%, V 24%; stretches V–O |
| 759.21 | A | 760.90 | 757.07 | 5.00 ± 0.57 | 0.21 | O 76%, V 24%; stretches V–O |
| 775.82 | A | 777.13 | 774.25 | 3.76 ± 0.32 | 0.15 | O 73%, V 27%; stretches V–O |
| 786.50 | A | 786.63 | 785.98 | 0.86 ± 0.51 | 0.03 | O 75%, V 25%; stretches V–O |
| 803.47 | A | 804.08 | 802.56 | 1.99 ± 0.38 | 0.08 | O 74%, V 26%; stretches V–O |
| 810.58 | A | 810.66 | 810.14 | 0.68 ± 0.46 | 0.03 | O 74%, V 26%; stretches V–O |
| 813.64 | A | 814.89 | 811.82 | 4.01 ± 0.73 | 0.16 | O 77%, V 23%; stretches V–O |
| 817.09 | A | 818.12 | 815.59 | 3.31 ± 0.59 | 0.13 | O 74%, V 26%; stretches V–O |
| 833.82 | A | 834.62 | 832.71 | 2.49 ± 0.39 | 0.10 | O 74%, V 26%; stretches V–O |
| 840.05 | A | 840.65 | 839.09 | 2.04 ± 0.47 | 0.08 | O 75%, V 25%; stretches V–O |
| 845.04 | A | 846.66 | 842.89 | 4.94 ± 0.67 | 0.19 | O 76%, V 24%; stretches V–O |
| 848.95 | A | 849.21 | 848.43 | 1.03 ± 0.35 | 0.04 | O 78%, V 22%; stretches V–O |
| 859.77 | A | 861.28 | 857.85 | 4.49 ± 0.52 | 0.17 | O 82%, V 18%; stretches V–O |
| 867.94 | A | 868.94 | 866.59 | 3.08 ± 0.44 | 0.11 | O 79%, V 21%; stretches V–O |
| 873.69 | A | 875.16 | 871.96 | 4.19 ± 0.33 | 0.15 | O 80%, V 20%; stretches V–O |
| 876.62 | A | 877.98 | 874.99 | 3.92 ± 0.34 | 0.14 | O 80%, V 20%; stretches V–O |
| 885.65 | A | 886.52 | 884.45 | 2.72 ± 0.43 | 0.10 | O 81%, V 19%; stretches V–O |
| 894.23 | A | 896.98 | 890.27 | 8.77 ± 1.57 | 0.31 | O 79%, V 21%; stretches V–O |
| 915.65 | A | 916.70 | 914.24 | 3.22 ± 0.48 | 0.11 | O 88%; stretches V–O |
| 924.26 | A | 925.27 | 922.82 | 3.20 ± 0.57 | 0.11 | O 84%, V 16%; stretches V–O |
| 944.05 | A | 946.13 | 941.25 | 6.39 ± 0.90 | 0.22 | O 74%, V 26%; stretches V–O |
| 960.46 | A | 962.52 | 957.74 | 6.25 ± 0.86 | 0.21 | O 76%, V 24%; stretches V–O |
| 978.60 | A | 977.33 | 977.94 | -0.80 ± 2.55 | -0.03 | O 88%; stretches V–O |
| 983.84 | A | 982.65 | 983.04 | -0.51 ± 2.61 | -0.02 | O 86%; stretches V–O |
| 987.97 | A | 987.74 | 987.13 | 0.80 ± 1.39 | 0.03 | O 85%; stretches V–O |
| 990.73 | A | 991.31 | 989.45 | 2.44 ± 0.91 | 0.08 | O 84%, V 16%; stretches V–O |
| 994.21 | A | 994.19 | 993.72 | 0.62 ± 0.68 | 0.02 | O 81%, V 19%; stretches V–O |
| 996.52 | A | 997.07 | 995.39 | 2.19 ± 0.76 | 0.07 | O 84%, V 16%; stretches V–O |
| 1003.73 | A | 1004.86 | 1002.07 | 3.65 ± 0.68 | 0.12 | O 81%, V 19%; stretches V–O |
| 1009.74 | A | 1009.60 | 1008.91 | 0.89 ± 1.27 | 0.03 | O 80%, V 20%; stretches V–O |
| 1012.42 | A | 1012.27 | 1011.74 | 0.69 ± 1.11 | 0.02 | O 80%, V 20%; stretches V–O |
| 1026.80 | A | 1027.15 | 1025.56 | 2.08 ± 1.17 | 0.06 | O 79%, V 21%; stretches V–O |

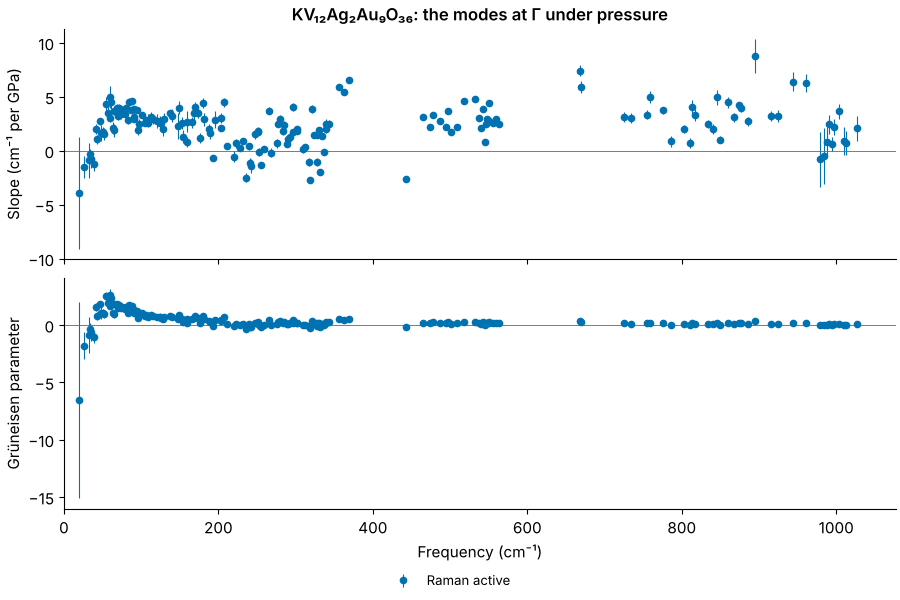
The slope with pressure (top) and the Grüneisen parameter (bottom) of each mode at Γ of polymorph S420 of KV12Ag2Au9O36. An error bar is half the difference between the slopes from squeezing and from stretching.

The error bars are numerical, and rounded up. They leave out the functional's own error, which is usually the larger, and all effects of temperature.


```
Our DFT code, r²SCAN+rVV10, the forces in the squeezed cell: 60 atoms (P1 at rest), 4×4×3 k-points, 500 eV, 6 s (median of 361 runs) on one NVIDIA H100 GPU
Our DFT code, r²SCAN+rVV10, the forces in the stretched cell: 60 atoms (P1 at rest), 4×4×3 k-points, 500 eV, 6 s (median of 361 runs) on one NVIDIA H100 GPU
```

## Thermal expansion and heat capacity of polymorph S420

The phonons here are calculated in the learned interatomic potential that was used for the structure search.

A harmonic crystal doesn't expand. A real one does because its frequencies change with strain, so that straining it can lower the phonons' free energy at the cost of some elastic energy. Two routes are taken. The first expands to first order about the static structure, which gives every direction. The second finds the least of the free energy over several volumes, which also gives the bulk modulus against temperature, but it keeps the static shape of the cell at each volume. Neither includes the change of frequency that the phonons' own amplitudes bring.

### Polymorph S420

The structure (P1, 60 atoms) was taken from DFT and relaxed again in the learned potential, since phonons need a structure at rest in the forces that are used. Its volume went from 15.274 to 15.476 Å³ per atom, a change of 1.3%, and the furthest that an atom moved within the cell was 0.168 Å. The conventional cell is then a = 8.894, b = 9.461 and c = 13.352 Å, with α = 71.6°, β = 89.7° and γ = 62.1°.

The force constants come from moving each of the 60 atoms of the primitive cell by ±0.02 Å along three axes, in a supercell of 2760 atoms whose shortest repeat is 37.0 Å. On a mesh of 8×8×4 wave vectors, which avoids Γ, the frequencies reach 31.63 THz and average 10.66 THz. The lowest is 0.04 THz, so none is imaginary.

The mesh's modes are spread as follows, per atom of the crystal. Each mode is divided among the elements by their shares of its kinetic energy.

| Frequency (THz) | All | O | K | V | Ag | Au |
| --- | --- | --- | --- | --- | --- | --- |
| 0.00 to 1.05 | 0.1301 | 0.0217 | 0.0006 | 0.0148 | 0.0194 | 0.0736 |
| 1.05 to 2.11 | 0.2996 | 0.0597 | 0.0035 | 0.0380 | 0.0375 | 0.1609 |
| 2.11 to 3.16 | 0.2958 | 0.0834 | 0.0176 | 0.0412 | 0.0266 | 0.1271 |
| 3.16 to 4.22 | 0.1999 | 0.1018 | 0.0086 | 0.0439 | 0.0119 | 0.0336 |
| 4.22 to 5.27 | 0.1658 | 0.1049 | 0.0134 | 0.0320 | 0.0021 | 0.0133 |
| 5.27 to 6.33 | 0.1579 | 0.1135 | 0.0039 | 0.0354 | 0.0009 | 0.0043 |
| 6.33 to 7.38 | 0.1715 | 0.1355 | 0.0009 | 0.0299 | 0.0005 | 0.0046 |
| 7.38 to 8.43 | 0.1751 | 0.1382 | 0.0006 | 0.0297 | 0.0005 | 0.0062 |
| 8.43 to 9.49 | 0.1993 | 0.1484 | 0.0005 | 0.0413 | 0.0003 | 0.0088 |
| 9.49 to 10.54 | 0.1904 | 0.1474 | 0.0002 | 0.0393 | 0.0002 | 0.0033 |
| 10.54 to 11.60 | 0.0479 | 0.0276 | 0.0000 | 0.0158 | 0.0000 | 0.0045 |
| 12.65 to 13.71 | 0.0167 | 0.0123 | 0.0000 | 0.0039 | 0.0000 | 0.0005 |
| 13.71 to 14.76 | 0.0667 | 0.0510 | 0.0000 | 0.0143 | 0.0000 | 0.0014 |
| 14.76 to 15.82 | 0.0833 | 0.0616 | 0.0000 | 0.0196 | 0.0000 | 0.0021 |
| 15.82 to 16.87 | 0.1833 | 0.1108 | 0.0000 | 0.0678 | 0.0000 | 0.0047 |
| 16.87 to 17.92 | 0.0167 | 0.0093 | 0.0000 | 0.0068 | 0.0000 | 0.0005 |
| 17.92 to 18.98 | 0.0186 | 0.0147 | 0.0000 | 0.0039 | 0.0000 | 0.0000 |
| 18.98 to 20.03 | 0.0172 | 0.0135 | 0.0000 | 0.0037 | 0.0000 | 0.0000 |
| 20.03 to 21.09 | 0.0177 | 0.0139 | 0.0000 | 0.0038 | 0.0000 | 0.0000 |
| 21.09 to 22.14 | 0.0193 | 0.0149 | 0.0000 | 0.0044 | 0.0000 | 0.0000 |
| 22.14 to 23.20 | 0.0289 | 0.0217 | 0.0000 | 0.0072 | 0.0000 | 0.0000 |
| 23.20 to 24.25 | 0.0565 | 0.0418 | 0.0000 | 0.0147 | 0.0000 | 0.0000 |
| 24.25 to 25.30 | 0.0595 | 0.0450 | 0.0000 | 0.0144 | 0.0000 | 0.0000 |
| 25.30 to 26.36 | 0.0982 | 0.0776 | 0.0000 | 0.0205 | 0.0000 | 0.0000 |
| 26.36 to 27.41 | 0.0508 | 0.0404 | 0.0000 | 0.0104 | 0.0000 | 0.0000 |
| 27.41 to 28.47 | 0.0461 | 0.0375 | 0.0000 | 0.0086 | 0.0000 | 0.0000 |
| 28.47 to 29.52 | 0.0208 | 0.0159 | 0.0000 | 0.0049 | 0.0000 | 0.0000 |
| 29.52 to 30.58 | 0.1350 | 0.1111 | 0.0000 | 0.0236 | 0.0000 | 0.0003 |
| 30.58 to 31.63 | 0.0314 | 0.0251 | 0.0000 | 0.0062 | 0.0000 | 0.0000 |

#### Heat capacity and entropy

With x = hν/kT, a mode adds k·x²eˣ/(eˣ − 1)² to the heat capacity, k[x/(eˣ − 1) − ln(1 − e⁻ˣ)] to the entropy, and hν/2 + kT ln(1 − e⁻ˣ) to the free energy. These are averaged over the mesh, and given per atom. The mean square frequency is 194.47 THz², which corresponds to a Debye temperature of (h/k)·√(5⟨ν²⟩/3) = 864 K.

| T (K) | Free energy (meV) | Energy (meV) | Entropy (k) | Cv (k) | Cv (J/(g K)) |
| --- | --- | --- | --- | --- | --- |
| 0 | 66.15 | 66.15 | 0.0000 | 0.0000 | 0.0000 |
| 30 | 65.94 | 66.56 | 0.2436 | 0.4049 | 0.0628 |
| 40 | 65.67 | 66.98 | 0.3823 | 0.5641 | 0.0875 |
| 50 | 65.28 | 67.53 | 0.5238 | 0.7066 | 0.1096 |
| 75 | 63.77 | 69.40 | 0.8705 | 1.0146 | 0.1574 |
| 100 | 61.54 | 71.87 | 1.1984 | 1.2687 | 0.1969 |
| 125 | 58.62 | 74.83 | 1.5045 | 1.4763 | 0.2291 |
| 150 | 55.07 | 78.20 | 1.7893 | 1.6478 | 0.2557 |
| 200 | 46.23 | 85.91 | 2.3022 | 1.9170 | 0.2975 |
| 250 | 35.32 | 94.63 | 2.7529 | 2.1215 | 0.3292 |
| 300 | 22.58 | 104.13 | 3.1544 | 2.2810 | 0.3540 |
| 350 | 8.20 | 114.24 | 3.5158 | 2.4064 | 0.3734 |
| 400 | −7.67 | 124.83 | 3.8438 | 2.5053 | 0.3888 |
| 450 | −24.89 | 135.80 | 4.1436 | 2.5837 | 0.4009 |
| 500 | −43.34 | 147.07 | 4.4192 | 2.6462 | 0.4106 |
| 600 | −83.59 | 170.29 | 4.9103 | 2.7375 | 0.4248 |
| 700 | −127.79 | 194.16 | 5.3372 | 2.7987 | 0.4343 |
| 800 | −175.43 | 218.47 | 5.7139 | 2.8414 | 0.4409 |
| 900 | −226.15 | 243.10 | 6.0504 | 2.8722 | 0.4457 |
| 1000 | −279.62 | 267.95 | 6.3543 | 2.8949 | 0.4492 |

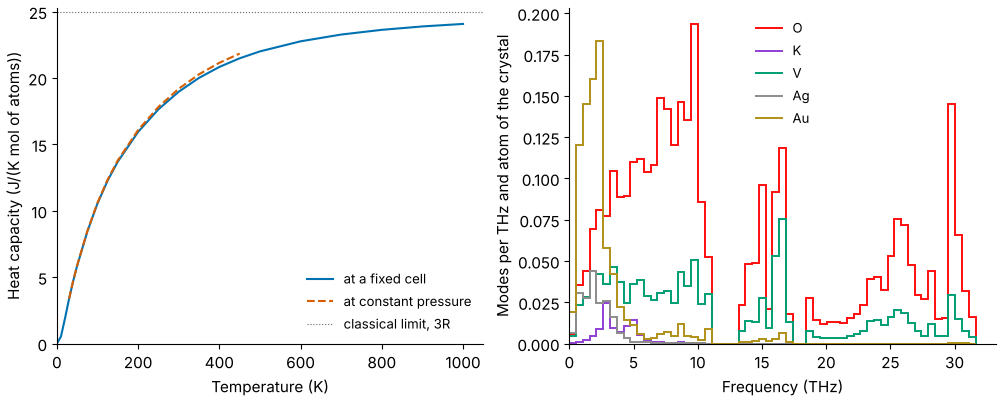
The lattice's heat capacity in S420 (left), and the density of the phonons from which it comes, divided among the elements by their shares of each mode's kinetic energy (right). The curve at constant pressure ends before the strain from warming passes 1.7% in the mean or 3% in one direction.

#### Stiffness

The cell was strained by ±0.6% in each of the six Voigt directions, with shears as engineering strains, and its atoms were relaxed each time. x, y and z are the Cartesian axes in which the conventional cell's unit vectors are a = (1.000, 0.000, 0.000), b = (0.468, 0.884, 0.000), c = (0.005, 0.354, 0.935). Stresses are in GPa, and positive in tension.

| Strain | xx | yy | zz | yz | xz | xy | Energy (meV/atom) | Largest shift (Å) |
| --- | --- | --- | --- | --- | --- | --- | --- | --- |
| +xx | 0.191 | 0.173 | 0.174 | 0.016 | 0.004 | −0.005 | 0.055 | 0.022 |
| −xx | −0.194 | −0.181 | −0.182 | −0.017 | −0.004 | 0.004 | 0.057 | 0.023 |
| +yy | 0.173 | 0.311 | 0.287 | 0.025 | 0.007 | −0.012 | 0.092 | 0.035 |
| −yy | −0.180 | −0.325 | −0.299 | −0.024 | −0.005 | 0.012 | 0.095 | 0.033 |
| +zz | 0.175 | 0.287 | 0.318 | 0.008 | 0.008 | −0.003 | 0.093 | 0.031 |
| −zz | −0.182 | −0.300 | −0.330 | −0.009 | −0.007 | 0.002 | 0.096 | 0.031 |
| +yz | 0.016 | 0.023 | 0.008 | 0.237 | 0.000 | 0.001 | 0.069 | 0.022 |
| −yz | −0.018 | −0.025 | −0.010 | −0.233 | 0.000 | −0.001 | 0.068 | 0.026 |
| +xz | 0.005 | 0.005 | 0.006 | −0.001 | 0.052 | −0.015 | 0.016 | 0.019 |
| −xz | −0.004 | −0.008 | −0.008 | 0.000 | −0.052 | 0.015 | 0.016 | 0.019 |
| +xy | −0.004 | −0.013 | −0.003 | 0.001 | −0.015 | 0.052 | 0.016 | 0.016 |
| −xy | 0.005 | 0.012 | 0.002 | −0.001 | 0.015 | −0.052 | 0.016 | 0.015 |

Each column of the stiffness is the difference between two such stresses over 0.012. So C₁₁ = (0.191 − (−0.194))/0.012 = 32.0 GPa. Making the matrix symmetric and giving it the relaxed structure's symmetry changes no entry by more than 0.1 GPa.

| C (GPa) | xx | yy | zz | yz | xz | xy |
| --- | --- | --- | --- | --- | --- | --- |
| xx | 32.0 | 29.5 | 29.7 | 2.8 | 0.7 | −0.8 |
| yy | 29.5 | 53.1 | 48.8 | 4.1 | 1.0 | −2.0 |
| zz | 29.7 | 48.8 | 53.9 | 1.4 | 1.2 | −0.4 |
| yz | 2.8 | 4.1 | 1.4 | 39.2 | −0.1 | 0.2 |
| xz | 0.7 | 1.0 | 1.2 | −0.1 | 8.7 | −2.5 |
| xy | −0.8 | −2.0 | −0.4 | 0.2 | −2.5 | 8.7 |

Its least eigenvalue is 4.1 GPa, so it resists every strain. Its inverse is the compliance S, and one over the sum of S's upper left nine entries is the static bulk modulus under even pressure, 31.4 GPa.

#### Grüneisen parameters

The force constants were calculated again in each of the twelve strained cells. A mode with eigenvector e and angular frequency ω then has γᵢ = −⟨e|∂D/∂εᵢ|e⟩/(2ω²) = −∂ln ω/∂εᵢ, where D is the dynamical matrix, and its volume parameter is the mean of γ along x, y and z. The optical modes at Γ are these. Modes within 0.005 THz share their mean. No separate long-range electric term is added to the phonons, so the splitting of longitudinal from transverse optical modes is missing at Γ and rough near it.

| Mode | THz | Mostly | γ xx | γ yy | γ zz | γ volume |
| --- | --- | --- | --- | --- | --- | --- |
| 4 | 0.63 | Ag 49% | −0.46 | 17.75 | 5.31 | 7.53 |
| 5 | 0.81 | Au 62% | −1.77 | −2.34 | −2.72 | −2.27 |
| 6 | 0.92 | Au 52% | −1.33 | 2.00 | 0.35 | 0.34 |
| 7 | 1.01 | Au 50% | 0.14 | 2.12 | 0.23 | 0.83 |
| 8 | 1.09 | Au 67% | −0.19 | 2.07 | 1.86 | 1.24 |
| 9 | 1.10 | Au 70% | −0.03 | 1.26 | 1.43 | 0.89 |
| 10 | 1.18 | Au 68% | 1.30 | 1.23 | 1.57 | 1.37 |
| 11 | 1.26 | Au 72% | 0.93 | 1.56 | 0.56 | 1.02 |
| 12 | 1.31 | Au 78% | 2.47 | 0.70 | 0.83 | 1.33 |
| 13 | 1.44 | Au 71% | −0.26 | 0.77 | −0.25 | 0.08 |
| 14 | 1.46 | Au 41% | 1.60 | 2.07 | 0.54 | 1.40 |
| 15 | 1.53 | Au 63% | 0.39 | 1.59 | 0.20 | 0.73 |
| 16 | 1.58 | Au 38% | 2.29 | 0.31 | 0.19 | 0.93 |
| 17 | 1.65 | Au 37% | 1.91 | 1.50 | 1.62 | 1.68 |
| 18 | 1.66 | Au 50% | 2.56 | 0.69 | 0.94 | 1.39 |
| 19 | 1.73 | Ag 40% | 1.19 | 2.33 | 0.62 | 1.38 |
| 20 | 1.77 | Au 40% | 1.52 | −0.34 | −0.35 | 0.28 |
| 21 | 1.84 | Au 54% | 1.08 | 0.40 | 0.31 | 0.60 |
| 22 | 1.89 | Au 52% | 1.58 | 0.82 | 1.19 | 1.20 |
| 23 | 1.94 | Au 63% | 1.71 | 1.36 | 1.31 | 1.46 |
| 24 | 1.99 | Au 40% | 1.82 | 0.39 | 0.72 | 0.98 |
| 25 | 2.03 | Au 47% | 1.99 | 2.27 | 1.83 | 2.03 |
| 26 | 2.07 | Au 67% | 1.61 | 1.19 | 1.18 | 1.33 |
| 27 | 2.17 | Au 67% | 1.84 | 1.63 | 1.03 | 1.50 |
| 28 | 2.20 | Au 65% | 1.51 | 1.53 | 1.31 | 1.45 |
| 29 | 2.34 | Au 72% | 1.54 | 1.70 | 1.45 | 1.56 |
| 30 | 2.36 | Au 60% | 1.61 | 1.44 | 0.91 | 1.32 |
| 31 | 2.39 | Au 35% | 1.47 | 1.57 | 1.62 | 1.55 |
| 32 | 2.45 | Au 53% | 1.17 | 1.58 | 1.37 | 1.37 |
| 33 | 2.51 | Au 61% | 2.06 | 1.60 | 1.40 | 1.68 |
| 34 | 2.55 | Au 42% | 1.60 | 1.69 | 1.37 | 1.55 |
| 35 | 2.58 | Au 51% | 1.56 | 1.36 | 1.79 | 1.57 |
| 36 | 2.61 | Au 50% | 1.58 | 0.95 | 1.06 | 1.20 |
| 37 | 2.68 | Au 37% | 0.75 | 2.23 | 2.23 | 1.74 |
| 38 | 2.73 | O 37% | 1.35 | 0.60 | 0.72 | 0.89 |
| 39 | 2.78 | O 61% | 0.91 | −0.56 | −0.38 | −0.01 |
| 40 | 2.88 | Au 30% | 0.58 | 1.99 | 1.43 | 1.33 |
| 41 | 2.94 | O 29% | 1.12 | 0.90 | 2.96 | 1.66 |
| 42 | 3.04 | O 34% | 1.49 | 1.26 | 0.75 | 1.17 |
| 43 | 3.06 | O 64% | 0.87 | −0.26 | −0.34 | 0.09 |
| 44 | 3.08 | Au 40% | 1.21 | 1.08 | 1.19 | 1.16 |
| 45 | 3.21 | Au 32% | 1.53 | 1.60 | 1.49 | 1.54 |
| 46 | 3.26 | O 45% | 1.18 | 0.55 | 1.13 | 0.95 |
| 47 | 3.35 | O 48% | 1.10 | 0.53 | 0.40 | 0.68 |
| 48 | 3.46 | O 49% | 1.20 | 0.88 | 0.68 | 0.92 |
| 49 | 3.54 | O 52% | 0.88 | 0.53 | 0.22 | 0.55 |
| 50 | 3.66 | O 51% | 0.30 | 0.28 | 0.20 | 0.26 |
| 51 | 3.69 | O 42% | 0.84 | 0.69 | 0.89 | 0.80 |
| 52 | 3.74 | O 49% | 1.02 | 0.58 | 0.73 | 0.78 |
| 53 | 3.81 | O 54% | 0.58 | 0.95 | 0.48 | 0.67 |
| 54 | 4.04 | O 52% | 0.93 | 1.12 | 0.48 | 0.84 |
| 55 | 4.10 | O 59% | 0.56 | 0.45 | 0.78 | 0.60 |
| 56 | 4.30 | O 70% | 0.67 | 0.73 | 1.04 | 0.81 |
| 57 | 4.37 | O 51% | 0.86 | 0.31 | 0.17 | 0.44 |
| 58 | 4.42 | O 62% | 0.88 | 0.45 | 0.30 | 0.54 |
| 59 | 4.55 | O 65% | 0.50 | 0.24 | 0.44 | 0.39 |
| 60 | 4.72 | O 68% | 0.64 | 0.46 | 0.17 | 0.42 |
| 61 | 4.75 | O 71% | 0.01 | 0.24 | −0.12 | 0.05 |
| 62 | 4.96 | O 74% | 0.75 | 0.22 | 0.78 | 0.58 |
| 63 | 4.98 | O 72% | 0.36 | 0.34 | −0.09 | 0.20 |
| 64 | 5.02 | O 57% | 0.70 | 0.86 | 0.46 | 0.67 |
| 65 | 5.10 | O 67% | 0.42 | 0.22 | 0.64 | 0.42 |
| 66 | 5.22 | O 62% | 0.23 | −0.09 | 0.11 | 0.08 |
| 67 | 5.32 | O 61% | 0.82 | 0.29 | 1.08 | 0.73 |
| 68 | 5.40 | O 67% | 0.39 | 0.34 | 0.08 | 0.27 |
| 69 | 5.54 | O 85% | 0.43 | −0.43 | −0.59 | −0.20 |
| 70 | 5.58 | O 75% | 0.44 | 0.00 | −0.22 | 0.07 |
| 71 | 5.77 | O 69% | 0.40 | 0.57 | 0.22 | 0.40 |
| 72 | 5.80 | O 84% | −0.07 | −0.20 | −0.45 | −0.24 |
| 73 | 5.99 | O 65% | 0.66 | 0.25 | 0.18 | 0.36 |
| 74 | 6.04 | O 85% | 0.37 | 0.19 | −0.17 | 0.13 |
| 75 | 6.10 | O 85% | 0.55 | −0.20 | −0.01 | 0.11 |
| 76 | 6.26 | O 60% | 0.22 | 0.13 | 0.19 | 0.18 |
| 77 | 6.54 | O 74% | 0.01 | −0.07 | −0.19 | −0.08 |
| 78 | 6.66 | O 77% | 0.21 | 0.06 | 0.43 | 0.23 |
| 79 | 6.76 | O 76% | 0.20 | −0.08 | 0.34 | 0.15 |
| 80 | 6.90 | O 81% | 0.08 | −0.25 | −0.10 | −0.09 |
| 81 | 7.05 | O 77% | 0.22 | −0.03 | 0.08 | 0.09 |
| 82 | 7.18 | O 82% | −0.06 | −0.09 | −0.06 | −0.07 |
| 83 | 7.22 | O 73% | 0.07 | 0.14 | 0.05 | 0.09 |
| 84 | 7.29 | O 82% | −0.03 | 0.15 | −0.09 | 0.01 |
| 85 | 7.32 | O 73% | 0.12 | 0.16 | 0.04 | 0.11 |
| 86 | 7.44 | O 82% | 0.23 | 0.65 | 0.68 | 0.52 |
| 87 | 7.48 | O 86% | 0.20 | 0.05 | −0.05 | 0.07 |
| 88 | 7.52 | O 75% | 0.08 | 0.45 | 0.12 | 0.22 |
| 89 | 7.69 | O 67% | −0.11 | 0.43 | 0.34 | 0.22 |
| 90 | 7.72 | O 81% | 0.12 | 0.22 | 0.21 | 0.18 |
| 91 | 7.88 | O 76% | 0.21 | 0.20 | 0.53 | 0.31 |
| 92 | 7.99 | O 87% | 0.19 | 0.11 | 0.05 | 0.12 |
| 93 | 8.24 | O 79% | 0.30 | 0.26 | 0.41 | 0.32 |
| 94 | 8.28 | O 83% | 0.08 | 0.33 | 0.07 | 0.16 |
| 95 | 8.34 | O 74% | 0.27 | −0.17 | −0.13 | −0.01 |
| 96 | 8.43 | O 75% | 0.27 | 0.23 | 0.33 | 0.28 |
| 97 | 8.49 | O 69% | 0.29 | 0.00 | 0.08 | 0.12 |
| 98 | 8.56 | O 70% | 0.09 | −0.12 | −0.15 | −0.06 |
| 99 | 8.63 | O 83% | −0.01 | 0.14 | −0.01 | 0.04 |
| 100 | 8.70 | O 75% | 0.07 | 0.01 | 0.24 | 0.11 |
| 101 | 8.79 | O 69% | 0.34 | −0.09 | 0.03 | 0.09 |
| 102 | 8.85 | O 76% | 0.16 | 0.12 | 0.13 | 0.14 |
| 103 | 8.96 | O 83% | 0.22 | 0.56 | 0.58 | 0.45 |
| 104 | 8.98 | O 71% | 0.20 | 0.16 | 0.03 | 0.13 |
| 105 | 9.26 | O 71% | 0.01 | −0.33 | −0.18 | −0.16 |
| 106 | 9.31 | O 81% | 0.03 | 0.22 | 0.28 | 0.18 |
| 107 | 9.47 | O 74% | 0.36 | 0.49 | 0.49 | 0.45 |
| 108 | 9.49 | O 79% | −0.14 | −0.17 | −0.16 | −0.16 |
| 109 | 9.57 | O 83% | 0.14 | 0.22 | 0.06 | 0.14 |
| 110 | 9.62 | O 81% | 0.01 | −0.04 | −0.09 | −0.04 |
| 111 | 9.73 | O 71% | −0.09 | −0.21 | −0.20 | −0.17 |
| 112 | 9.78 | O 71% | 0.04 | −0.01 | 0.02 | 0.02 |
| 113 | 9.86 | O 74% | 0.20 | 0.44 | 0.28 | 0.30 |
| 114 | 9.88 | O 81% | 0.03 | 0.11 | 0.11 | 0.08 |
| 115 | 9.95 | O 83% | −0.15 | 0.01 | −0.06 | −0.07 |
| 116 | 10.06 | O 80% | 0.02 | 0.26 | 0.06 | 0.11 |
| 117 | 10.08 | O 77% | 0.18 | 0.20 | 0.26 | 0.21 |
| 118 | 10.11 | O 75% | 0.21 | 0.34 | 0.45 | 0.33 |
| 119 | 10.24 | O 80% | 0.18 | 0.38 | 0.22 | 0.26 |
| 120 | 10.62 | O 64% | 0.47 | 0.74 | 0.61 | 0.61 |
| 121 | 10.71 | O 55% | 0.44 | 0.31 | 0.30 | 0.35 |
| 122 | 11.00 | O 49% | 0.46 | 0.66 | 0.64 | 0.59 |
| 123 | 13.22 | O 75% | −0.03 | 0.41 | 0.32 | 0.23 |
| 124 | 13.78 | O 74% | 0.24 | 0.79 | 0.93 | 0.66 |
| 125 | 14.13 | O 74% | 0.24 | 0.85 | 0.68 | 0.59 |
| 126 | 14.29 | O 79% | 0.28 | 0.88 | 0.89 | 0.68 |
| 127 | 14.64 | O 80% | 0.16 | 0.67 | 0.60 | 0.48 |
| 128 | 14.82 | O 70% | 0.20 | 0.66 | 0.68 | 0.51 |
| 129 | 14.99 | O 81% | 0.21 | 0.59 | 0.53 | 0.44 |
| 130 | 15.09 | O 86% | 0.15 | 0.56 | 0.42 | 0.38 |
| 131 | 15.27 | O 63% | 0.14 | 0.48 | 0.47 | 0.36 |
| 132 | 15.53 | O 62% | 0.23 | 0.56 | 0.55 | 0.45 |
| 133 | 15.96 | O 70% | 0.31 | 0.64 | 0.61 | 0.52 |
| 134 | 16.12 | O 61% | 0.25 | 0.59 | 0.60 | 0.48 |
| 135 | 16.22 | O 60% | 0.21 | 0.61 | 0.47 | 0.43 |
| 136 | 16.30 | V 54% | 0.15 | 0.44 | 0.49 | 0.36 |
| 137 | 16.32 | O 64% | 0.22 | 0.62 | 0.55 | 0.47 |
| 138 | 16.44 | O 57% | 0.18 | 0.57 | 0.55 | 0.43 |
| 139 | 16.45 | O 72% | 0.25 | 0.40 | 0.38 | 0.34 |
| 140 | 16.49 | O 65% | 0.11 | 0.41 | 0.34 | 0.29 |
| 141 | 16.58 | O 71% | 0.25 | 0.58 | 0.52 | 0.45 |
| 142 | 16.67 | O 69% | 0.21 | 0.33 | 0.29 | 0.28 |
| 143 | 16.78 | V 56% | 0.13 | 0.51 | 0.46 | 0.37 |
| 144 | 16.92 | O 50% | 0.22 | 0.74 | 0.67 | 0.54 |
| 145 | 18.51 | O 80% | 0.41 | 0.70 | 0.83 | 0.64 |
| 146 | 18.75 | O 78% | 0.40 | 0.60 | 0.59 | 0.53 |
| 147 | 21.03 | O 78% | 0.09 | 0.28 | 0.34 | 0.24 |
| 148 | 21.34 | O 78% | 0.14 | 0.40 | 0.39 | 0.31 |
| 149 | 22.26 | O 75% | 0.19 | 0.39 | 0.35 | 0.31 |
| 150 | 22.43 | O 76% | 0.19 | 0.28 | 0.28 | 0.25 |
| 151 | 23.13 | O 73% | 0.14 | 0.23 | 0.23 | 0.20 |
| 152 | 23.59 | O 74% | 0.10 | 0.15 | 0.15 | 0.13 |
| 153 | 24.16 | O 74% | 0.08 | 0.20 | 0.14 | 0.14 |
| 154 | 24.32 | O 73% | 0.07 | 0.16 | 0.22 | 0.15 |
| 155 | 24.42 | O 77% | 0.06 | 0.16 | 0.21 | 0.14 |
| 156 | 24.58 | O 75% | 0.09 | 0.10 | 0.20 | 0.13 |
| 157 | 25.07 | O 75% | 0.09 | 0.07 | 0.08 | 0.08 |
| 158 | 25.18 | O 80% | 0.09 | 0.14 | 0.15 | 0.13 |
| 159 | 25.44 | O 75% | 0.17 | 0.11 | 0.14 | 0.14 |
| 160 | 25.46 | O 76% | 0.07 | 0.12 | 0.09 | 0.09 |
| 161 | 25.74 | O 84% | 0.15 | 0.05 | 0.06 | 0.09 |
| 162 | 26.02 | O 80% | 0.12 | 0.10 | 0.13 | 0.12 |
| 163 | 26.23 | O 79% | 0.18 | 0.11 | 0.14 | 0.14 |
| 164 | 26.34 | O 80% | 0.10 | 0.17 | 0.22 | 0.16 |
| 165 | 26.65 | O 83% | 0.09 | 0.20 | 0.19 | 0.16 |
| 166 | 26.88 | O 79% | 0.24 | 0.27 | 0.34 | 0.29 |
| 167 | 27.72 | O 86% | 0.14 | 0.22 | 0.22 | 0.19 |
| 168 | 28.06 | O 81% | 0.16 | 0.30 | 0.27 | 0.24 |
| 169 | 28.39 | O 75% | 0.20 | 0.21 | 0.24 | 0.21 |
| 170 | 28.92 | O 77% | 0.16 | 0.19 | 0.21 | 0.19 |
| 171 | 29.52 | O 81% | 0.03 | 0.01 | −0.01 | 0.01 |
| 172 | 29.64 | O 83% | 0.07 | 0.20 | 0.18 | 0.15 |
| 173 | 29.77 | O 85% | 0.03 | 0.04 | 0.01 | 0.03 |
| 174 | 29.86 | O 83% | 0.09 | 0.23 | 0.16 | 0.16 |
| 175 | 29.98 | O 83% | 0.12 | 0.29 | 0.29 | 0.23 |
| 176 | 30.02 | O 83% | 0.10 | 0.20 | 0.20 | 0.17 |
| 177 | 30.14 | O 79% | 0.08 | 0.14 | 0.10 | 0.11 |
| 178 | 30.39 | O 81% | 0.12 | 0.19 | 0.20 | 0.17 |
| 179 | 30.57 | O 80% | 0.06 | 0.21 | 0.19 | 0.15 |
| 180 | 31.00 | O 81% | 0.06 | 0.08 | 0.12 | 0.09 |

Over the whole mesh, with the branches numbered by frequency at each wave vector:

| Branch | Range (THz) | Mean γ | Its standard deviation | Heat capacity at 300 K (k) | Mostly |
| --- | --- | --- | --- | --- | --- |
| 1 | 0.04 to 0.63 | 4.76 | 3.01 | 0.992 | Au 50% |
| 2 | 0.18 to 0.72 | 2.11 | 2.25 | 0.999 | Au 54% |
| 3 | 0.39 to 0.78 | 1.83 | 2.04 | 0.999 | Au 55% |
| 4 | 0.62 to 0.89 | 1.34 | 1.71 | 0.999 | Au 56% |
| 5 | 0.71 to 0.96 | 0.46 | 0.89 | 0.999 | Au 59% |
| 6 | 0.80 to 1.00 | 0.66 | 0.56 | 0.998 | Au 59% |
| 7 | 0.88 to 1.08 | 0.88 | 0.53 | 0.998 | Au 60% |
| 8 | 0.97 to 1.14 | 0.92 | 0.44 | 0.998 | Au 62% |
| 9 | 1.02 to 1.23 | 0.92 | 0.35 | 0.997 | Au 63% |
| 10 | 1.10 to 1.25 | 0.78 | 0.34 | 0.997 | Au 63% |
| 11 | 1.17 to 1.33 | 0.66 | 0.50 | 0.997 | Au 61% |
| 12 | 1.26 to 1.40 | 0.67 | 0.54 | 0.996 | Au 60% |
| 13 | 1.33 to 1.48 | 0.49 | 0.43 | 0.996 | Au 57% |
| 14 | 1.40 to 1.52 | 0.83 | 0.38 | 0.995 | Au 57% |
| 15 | 1.43 to 1.59 | 0.97 | 0.39 | 0.995 | Au 56% |
| 16 | 1.48 to 1.64 | 1.14 | 0.43 | 0.995 | Au 48% |
| 17 | 1.55 to 1.71 | 1.09 | 0.41 | 0.994 | Au 46% |
| 18 | 1.62 to 1.78 | 1.15 | 0.34 | 0.994 | Au 46% |
| 19 | 1.68 to 1.81 | 1.15 | 0.38 | 0.994 | Au 48% |
| 20 | 1.72 to 1.87 | 1.20 | 0.31 | 0.993 | Au 49% |
| 21 | 1.77 to 1.91 | 1.17 | 0.35 | 0.993 | Au 51% |
| 22 | 1.80 to 1.95 | 1.13 | 0.33 | 0.993 | Au 51% |
| 23 | 1.85 to 2.05 | 1.23 | 0.31 | 0.992 | Au 53% |
| 24 | 1.92 to 2.11 | 1.13 | 0.30 | 0.992 | Au 51% |
| 25 | 1.96 to 2.14 | 1.21 | 0.30 | 0.991 | Au 50% |
| 26 | 2.03 to 2.22 | 1.33 | 0.27 | 0.991 | Au 52% |
| 27 | 2.07 to 2.26 | 1.32 | 0.31 | 0.990 | Au 56% |
| 28 | 2.13 to 2.32 | 1.29 | 0.30 | 0.990 | Au 54% |
| 29 | 2.17 to 2.35 | 1.24 | 0.30 | 0.989 | Au 53% |
| 30 | 2.21 to 2.40 | 1.26 | 0.34 | 0.989 | Au 53% |
| 31 | 2.27 to 2.42 | 1.35 | 0.27 | 0.988 | Au 54% |
| 32 | 2.35 to 2.45 | 1.33 | 0.31 | 0.988 | Au 55% |
| 33 | 2.38 to 2.50 | 1.55 | 0.36 | 0.987 | Au 58% |
| 34 | 2.44 to 2.54 | 1.63 | 0.43 | 0.987 | Au 60% |
| 35 | 2.48 to 2.59 | 1.73 | 0.43 | 0.987 | Au 60% |
| 36 | 2.52 to 2.65 | 1.33 | 0.45 | 0.986 | Au 47% |
| 37 | 2.56 to 2.72 | 1.10 | 0.37 | 0.985 | Au 35% |
| 38 | 2.62 to 2.78 | 1.18 | 0.39 | 0.985 | O 32% |
| 39 | 2.69 to 2.84 | 1.16 | 0.41 | 0.984 | O 36% |
| 40 | 2.77 to 2.90 | 1.35 | 0.46 | 0.983 | O 31% |
| 41 | 2.88 to 3.02 | 1.04 | 0.31 | 0.982 | O 39% |
| 42 | 2.92 to 3.09 | 1.02 | 0.25 | 0.981 | O 39% |
| 43 | 3.04 to 3.17 | 1.19 | 0.28 | 0.980 | O 33% |
| 44 | 3.08 to 3.23 | 1.15 | 0.29 | 0.979 | O 38% |
| 45 | 3.13 to 3.30 | 0.91 | 0.26 | 0.978 | O 43% |
| 46 | 3.21 to 3.37 | 0.79 | 0.28 | 0.977 | O 46% |
| 47 | 3.25 to 3.47 | 0.70 | 0.21 | 0.976 | O 49% |
| 48 | 3.32 to 3.53 | 0.67 | 0.21 | 0.975 | O 48% |
| 49 | 3.41 to 3.61 | 0.72 | 0.18 | 0.974 | O 49% |
| 50 | 3.49 to 3.70 | 0.66 | 0.20 | 0.973 | O 51% |
| 51 | 3.59 to 3.82 | 0.74 | 0.19 | 0.971 | O 51% |
| 52 | 3.62 to 3.88 | 0.75 | 0.17 | 0.970 | O 52% |
| 53 | 3.74 to 4.01 | 0.76 | 0.15 | 0.969 | O 55% |
| 54 | 3.86 to 4.09 | 0.79 | 0.16 | 0.967 | O 56% |
| 55 | 3.98 to 4.23 | 0.71 | 0.20 | 0.965 | O 59% |
| 56 | 4.11 to 4.30 | 0.59 | 0.19 | 0.963 | O 62% |
| 57 | 4.21 to 4.42 | 0.64 | 0.18 | 0.961 | O 61% |
| 58 | 4.34 to 4.51 | 0.54 | 0.14 | 0.959 | O 61% |
| 59 | 4.41 to 4.65 | 0.59 | 0.14 | 0.958 | O 61% |
| 60 | 4.51 to 4.82 | 0.65 | 0.14 | 0.956 | O 69% |
| 61 | 4.71 to 4.90 | 0.45 | 0.17 | 0.952 | O 64% |
| 62 | 4.83 to 4.98 | 0.47 | 0.15 | 0.950 | O 61% |
| 63 | 4.88 to 5.12 | 0.43 | 0.10 | 0.948 | O 64% |
| 64 | 5.03 to 5.22 | 0.35 | 0.15 | 0.946 | O 65% |
| 65 | 5.10 to 5.27 | 0.34 | 0.15 | 0.944 | O 64% |
| 66 | 5.20 to 5.36 | 0.37 | 0.17 | 0.943 | O 63% |
| 67 | 5.26 to 5.49 | 0.28 | 0.18 | 0.941 | O 66% |
| 68 | 5.36 to 5.57 | 0.10 | 0.17 | 0.938 | O 70% |
| 69 | 5.44 to 5.67 | 0.07 | 0.13 | 0.936 | O 71% |
| 70 | 5.57 to 5.78 | 0.11 | 0.11 | 0.934 | O 70% |
| 71 | 5.70 to 5.87 | 0.12 | 0.12 | 0.931 | O 76% |
| 72 | 5.81 to 6.02 | 0.15 | 0.16 | 0.929 | O 77% |
| 73 | 5.94 to 6.11 | 0.18 | 0.12 | 0.926 | O 76% |
| 74 | 6.05 to 6.22 | 0.23 | 0.11 | 0.923 | O 77% |
| 75 | 6.10 to 6.37 | 0.20 | 0.18 | 0.920 | O 69% |
| 76 | 6.25 to 6.55 | 0.08 | 0.16 | 0.917 | O 77% |
| 77 | 6.46 to 6.66 | −0.03 | 0.09 | 0.913 | O 79% |
| 78 | 6.58 to 6.76 | 0.01 | 0.13 | 0.910 | O 78% |
| 79 | 6.67 to 6.86 | 0.07 | 0.11 | 0.907 | O 78% |
| 80 | 6.78 to 6.92 | 0.00 | 0.11 | 0.905 | O 80% |
| 81 | 6.86 to 7.05 | 0.00 | 0.10 | 0.903 | O 81% |
| 82 | 6.99 to 7.16 | 0.01 | 0.09 | 0.900 | O 81% |
| 83 | 7.08 to 7.22 | 0.06 | 0.12 | 0.898 | O 79% |
| 84 | 7.15 to 7.34 | 0.10 | 0.10 | 0.895 | O 79% |
| 85 | 7.26 to 7.43 | 0.17 | 0.10 | 0.893 | O 78% |
| 86 | 7.30 to 7.53 | 0.14 | 0.09 | 0.891 | O 79% |
| 87 | 7.37 to 7.61 | 0.18 | 0.09 | 0.889 | O 78% |
| 88 | 7.46 to 7.68 | 0.19 | 0.10 | 0.886 | O 80% |
| 89 | 7.57 to 7.75 | 0.28 | 0.10 | 0.884 | O 76% |
| 90 | 7.63 to 7.87 | 0.22 | 0.10 | 0.881 | O 78% |
| 91 | 7.78 to 7.95 | 0.19 | 0.08 | 0.878 | O 77% |
| 92 | 7.84 to 8.04 | 0.23 | 0.09 | 0.875 | O 80% |
| 93 | 7.97 to 8.24 | 0.27 | 0.09 | 0.872 | O 83% |
| 94 | 8.09 to 8.30 | 0.21 | 0.10 | 0.868 | O 79% |
| 95 | 8.22 to 8.39 | 0.30 | 0.20 | 0.865 | O 81% |
| 96 | 8.34 to 8.48 | 0.07 | 0.12 | 0.862 | O 74% |
| 97 | 8.43 to 8.55 | 0.05 | 0.08 | 0.859 | O 66% |
| 98 | 8.47 to 8.61 | 0.08 | 0.08 | 0.858 | O 68% |
| 99 | 8.57 to 8.71 | 0.09 | 0.11 | 0.855 | O 74% |
| 100 | 8.66 to 8.84 | 0.16 | 0.14 | 0.852 | O 76% |
| 101 | 8.76 to 8.94 | 0.13 | 0.14 | 0.849 | O 76% |
| 102 | 8.86 to 8.97 | 0.13 | 0.10 | 0.846 | O 72% |
| 103 | 8.93 to 9.10 | 0.13 | 0.09 | 0.844 | O 76% |
| 104 | 8.98 to 9.21 | 0.20 | 0.13 | 0.840 | O 76% |
| 105 | 9.08 to 9.31 | 0.08 | 0.16 | 0.837 | O 78% |
| 106 | 9.22 to 9.42 | 0.19 | 0.18 | 0.833 | O 76% |
| 107 | 9.34 to 9.47 | 0.09 | 0.14 | 0.831 | O 78% |
| 108 | 9.40 to 9.57 | 0.11 | 0.13 | 0.829 | O 78% |
| 109 | 9.49 to 9.62 | 0.01 | 0.10 | 0.826 | O 77% |
| 110 | 9.57 to 9.66 | 0.08 | 0.09 | 0.824 | O 78% |
| 111 | 9.63 to 9.74 | 0.06 | 0.10 | 0.822 | O 77% |
| 112 | 9.69 to 9.79 | 0.07 | 0.08 | 0.820 | O 78% |
| 113 | 9.74 to 9.86 | 0.08 | 0.09 | 0.818 | O 78% |
| 114 | 9.79 to 9.95 | 0.10 | 0.07 | 0.816 | O 78% |
| 115 | 9.86 to 10.06 | 0.16 | 0.12 | 0.813 | O 79% |
| 116 | 9.96 to 10.09 | 0.12 | 0.10 | 0.811 | O 77% |
| 117 | 10.03 to 10.16 | 0.07 | 0.10 | 0.809 | O 77% |
| 118 | 10.07 to 10.28 | 0.12 | 0.07 | 0.806 | O 75% |
| 119 | 10.23 to 10.37 | 0.16 | 0.05 | 0.802 | O 79% |
| 120 | 10.50 to 10.66 | 0.56 | 0.05 | 0.792 | O 63% |
| 121 | 10.67 to 10.77 | 0.45 | 0.05 | 0.787 | O 59% |
| 122 | 10.97 to 11.02 | 0.58 | 0.02 | 0.778 | O 51% |
| 123 | 13.22 to 13.26 | 0.23 | 0.00 | 0.697 | O 74% |
| 124 | 13.77 to 13.81 | 0.68 | 0.01 | 0.677 | O 75% |
| 125 | 14.09 to 14.15 | 0.60 | 0.01 | 0.664 | O 77% |
| 126 | 14.29 to 14.35 | 0.68 | 0.01 | 0.658 | O 75% |
| 127 | 14.62 to 14.68 | 0.48 | 0.01 | 0.645 | O 79% |
| 128 | 14.80 to 14.85 | 0.48 | 0.01 | 0.638 | O 71% |
| 129 | 14.99 to 15.08 | 0.44 | 0.02 | 0.631 | O 81% |
| 130 | 15.09 to 15.18 | 0.39 | 0.01 | 0.627 | O 76% |
| 131 | 15.17 to 15.27 | 0.40 | 0.02 | 0.624 | O 75% |
| 132 | 15.43 to 15.58 | 0.45 | 0.01 | 0.613 | O 66% |
| 133 | 15.89 to 15.97 | 0.48 | 0.03 | 0.598 | O 69% |
| 134 | 16.03 to 16.15 | 0.48 | 0.05 | 0.592 | O 61% |
| 135 | 16.13 to 16.24 | 0.44 | 0.05 | 0.589 | O 61% |
| 136 | 16.18 to 16.33 | 0.38 | 0.02 | 0.586 | O 62% |
| 137 | 16.27 to 16.41 | 0.38 | 0.03 | 0.583 | O 55% |
| 138 | 16.37 to 16.45 | 0.37 | 0.03 | 0.580 | O 60% |
| 139 | 16.44 to 16.51 | 0.35 | 0.03 | 0.578 | O 56% |
| 140 | 16.48 to 16.57 | 0.38 | 0.03 | 0.576 | O 60% |
| 141 | 16.58 to 16.73 | 0.41 | 0.03 | 0.572 | O 63% |
| 142 | 16.65 to 16.80 | 0.36 | 0.04 | 0.569 | O 65% |
| 143 | 16.75 to 16.85 | 0.36 | 0.02 | 0.566 | O 53% |
| 144 | 16.90 to 17.02 | 0.53 | 0.01 | 0.560 | O 56% |
| 145 | 18.49 to 19.37 | 0.57 | 0.06 | 0.494 | O 80% |
| 146 | 18.72 to 20.10 | 0.49 | 0.05 | 0.480 | O 78% |
| 147 | 19.82 to 21.28 | 0.37 | 0.06 | 0.438 | O 78% |
| 148 | 20.25 to 22.62 | 0.30 | 0.05 | 0.410 | O 77% |
| 149 | 21.51 to 23.01 | 0.25 | 0.03 | 0.383 | O 76% |
| 150 | 22.07 to 23.32 | 0.20 | 0.02 | 0.364 | O 75% |
| 151 | 23.05 to 23.65 | 0.17 | 0.03 | 0.350 | O 74% |
| 152 | 23.45 to 23.91 | 0.17 | 0.03 | 0.340 | O 74% |
| 153 | 23.64 to 24.28 | 0.16 | 0.03 | 0.333 | O 74% |
| 154 | 23.91 to 24.61 | 0.16 | 0.03 | 0.324 | O 74% |
| 155 | 24.43 to 24.89 | 0.12 | 0.03 | 0.313 | O 74% |
| 156 | 24.62 to 25.18 | 0.11 | 0.03 | 0.305 | O 76% |
| 157 | 25.02 to 25.37 | 0.11 | 0.03 | 0.299 | O 77% |
| 158 | 25.18 to 25.52 | 0.12 | 0.03 | 0.294 | O 76% |
| 159 | 25.35 to 25.65 | 0.10 | 0.02 | 0.290 | O 79% |
| 160 | 25.47 to 25.86 | 0.10 | 0.03 | 0.285 | O 81% |
| 161 | 25.76 to 26.03 | 0.10 | 0.02 | 0.281 | O 80% |
| 162 | 25.98 to 26.19 | 0.13 | 0.02 | 0.277 | O 79% |
| 163 | 26.22 to 26.41 | 0.15 | 0.01 | 0.271 | O 79% |
| 164 | 26.33 to 26.55 | 0.15 | 0.02 | 0.268 | O 78% |
| 165 | 26.67 to 26.91 | 0.23 | 0.05 | 0.259 | O 81% |
| 166 | 26.88 to 27.28 | 0.24 | 0.04 | 0.255 | O 79% |
| 167 | 27.71 to 27.86 | 0.20 | 0.01 | 0.237 | O 86% |
| 168 | 28.04 to 28.18 | 0.24 | 0.00 | 0.231 | O 82% |
| 169 | 28.37 to 28.57 | 0.20 | 0.01 | 0.224 | O 75% |
| 170 | 28.92 to 29.08 | 0.18 | 0.01 | 0.212 | O 77% |
| 171 | 29.52 to 29.59 | 0.03 | 0.04 | 0.201 | O 81% |
| 172 | 29.60 to 29.64 | 0.14 | 0.04 | 0.200 | O 84% |
| 173 | 29.71 to 29.79 | 0.11 | 0.03 | 0.198 | O 84% |
| 174 | 29.80 to 29.91 | 0.12 | 0.02 | 0.196 | O 83% |
| 175 | 29.89 to 30.04 | 0.15 | 0.04 | 0.194 | O 82% |
| 176 | 29.94 to 30.15 | 0.16 | 0.04 | 0.192 | O 82% |
| 177 | 30.05 to 30.34 | 0.15 | 0.03 | 0.189 | O 81% |
| 178 | 30.26 to 30.53 | 0.16 | 0.02 | 0.186 | O 81% |
| 179 | 30.55 to 31.24 | 0.14 | 0.02 | 0.180 | O 81% |
| 180 | 30.92 to 31.63 | 0.11 | 0.02 | 0.172 | O 80% |

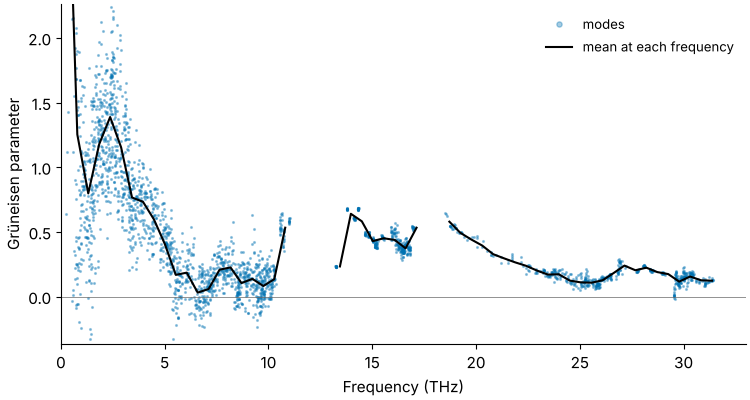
The volume Grüneisen parameters of 2,500 modes of S420 picked at random from the mesh, of which 20 lie outside the plot. A positive one softens as the crystal swells. Modes with a negative one hold 7.3% of the heat capacity at 300 K.

#### Expansion to first order

Warming at a fixed cell builds up a thermal pressure, positive in compression, whose slope with temperature is Σ c·γᵢ/V over the modes, where c is a mode's heat capacity. Letting the cell yield turns that into α = S·Σ c·γ/V. At 300 K, Cv = 2.2810 k per atom and V = 15.476 Å³ per atom, so Cv/V = 2.0349 MPa/K.

| Direction | γ, weighted by heat capacity | Thermal pressure's slope (MPa/K) | α (10⁻⁶/K) |
| --- | --- | --- | --- |
| xx | 0.577 | 1.175 | 31.57 |
| yy | 0.713 | 1.450 | 57.06 |
| zz | 0.512 | 1.043 | −48.80 |
| yz | −0.064 | −0.130 | −9.85 |
| xz | −0.101 | −0.206 | −17.10 |
| xy | 0.099 | 0.202 | 32.59 |

The first three add up to a volume coefficient of 39.8×10⁻⁶/K, and the shears are engineering strains. The tensor's principal values are −49.8, 24.0, 65.6×10⁻⁶/K. Zero-point motion alone swells the static cell by 0.51% in volume. The heat capacity at constant pressure adds T·V·α·C·α, which is 0.0270 k per atom at 300 K.

| T (K) | γ = αBV/Cv | α along a (10⁻⁶/K) | along b | along c | α volume | Volume over the static one (%) | Cp (J/(K mol of atoms)) |
| --- | --- | --- | --- | --- | --- | --- | --- |
| 30 | 1.180 | 4.91 | 47.35 | −29.82 | 13.56 | 0.528 | 3.375 |
| 40 | 1.164 | 10.56 | 52.17 | −33.35 | 18.64 | 0.544 | 4.704 |
| 50 | 1.122 | 15.08 | 55.08 | −35.52 | 22.51 | 0.565 | 5.895 |
| 75 | 0.992 | 22.43 | 58.74 | −38.22 | 28.57 | 0.629 | 8.474 |
| 100 | 0.886 | 26.39 | 60.41 | −39.22 | 31.92 | 0.705 | 10.606 |
| 125 | 0.812 | 28.57 | 61.44 | −39.53 | 34.03 | 0.788 | 12.352 |
| 150 | 0.759 | 29.81 | 62.23 | −39.56 | 35.51 | 0.875 | 13.798 |
| 200 | 0.690 | 30.95 | 63.44 | −39.34 | 37.53 | 1.058 | 16.077 |
| 250 | 0.646 | 31.38 | 64.32 | −39.06 | 38.87 | 1.249 | 17.820 |
| 300 | 0.615 | 31.57 | 64.95 | −38.81 | 39.82 | 1.446 | 19.190 |
| 350 | 0.593 | 31.66 | 65.42 | −38.61 | 40.52 | 1.647 | 20.277 |
| 400 | 0.577 | 31.71 | 65.77 | −38.45 | 41.05 | 1.851 | 21.143 |
| 450 | 0.565 | 31.74 | 66.03 | −38.32 | 41.45 | 2.057 | 21.838 |

Under 30 K the mesh is too coarse for the few modes that count. By 500 K the strain from warming has passed 1.7% in the mean or 3% in one direction, and a theory of first order gives no value.

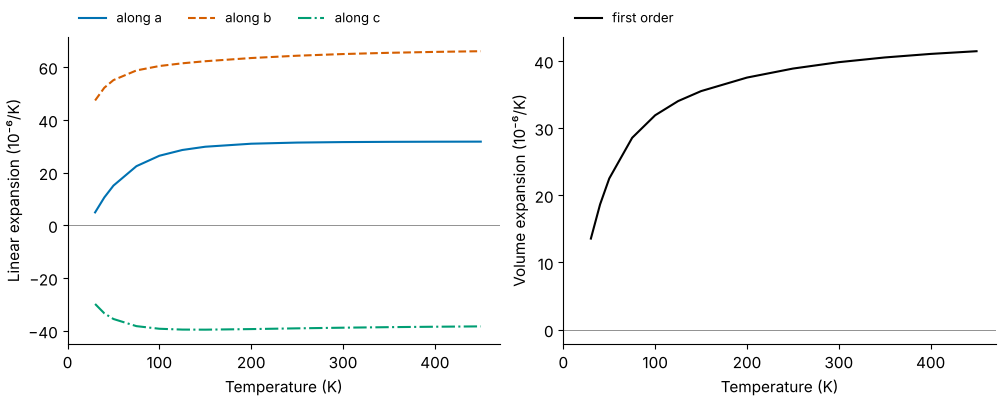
The coefficients of thermal expansion of S420, along the conventional cell's axes to first order (left) and of its volume (right). The first-order curves end before the strain from warming passes 1.7% in the mean or 3% in one direction.

#### The quasi-harmonic approximation over volume

At each of these volumes the cell's shape and the atoms were relaxed in the static potential, and the phonons were calculated again. Energies are in meV per atom, the static one being measured from the static minimum.

| Change (%) | Volume (Å³/atom) | Static energy | Static pressure (GPa) | Lowest mode (THz) | Mean (THz) | Phonons' free energy at 0 K | 300 K | 600 K | 900 K | In the fit |
| --- | --- | --- | --- | --- | --- | --- | --- | --- | --- | --- |
| −3.5 | 14.934 | 1.87 | 1.093 | 0.02i | 10.748 | 66.67 | 24.10 | −80.74 | −221.92 | no |
| −2.0 | 15.167 | 0.61 | 0.632 | 0.06i | 10.710 | 66.44 | 23.33 | −82.20 | −224.09 | no |
| −1.0 | 15.321 | 0.15 | 0.321 | 0.04 | 10.689 | 66.31 | 23.01 | −82.78 | −224.96 | no |
| 0.0 | 15.476 | 0.00 | 0.000 | 0.05 | 10.664 | 66.15 | 22.58 | −83.59 | −226.14 | no |
| 1.0 | 15.631 | 0.15 | −0.304 | 0.03 | 10.637 | 65.98 | 22.05 | −84.59 | −227.62 | no |
| 2.0 | 15.786 | 0.58 | −0.588 | 0.01 | 10.616 | 65.86 | 21.74 | −85.15 | −228.45 | no |
| 3.5 | 16.018 | 1.73 | −0.989 | 0.05 | 10.582 | 65.65 | 21.13 | −86.29 | −230.13 | no |
| 5.0 | 16.250 | 3.42 | −1.337 | 0.03 | 10.551 | 65.45 | 20.58 | −87.30 | −231.63 | no |
| 7.0 | 16.559 | 6.40 | −1.738 | 0.05 | 10.514 | 65.23 | 19.83 | −88.70 | −233.69 | no |
| 9.5 | 16.946 | 11.08 | −2.103 | 0.20i | 10.478 | 65.00 | 18.79 | −90.65 | −236.53 | no |

Modes that are imaginary or under 0.1 THz are left out of the sums, and take their entropy with them. So the fit uses the longest run of volumes round the static one in which a real lowest mode keeps a third of its frequency, the share that is left out changes by under 0.05%, the cell relaxed, and the results lie on smooth curves.

Fewer than five volumes remain, or the least free energy lies outside them even at 0 K, so this route gives no value.

#### Error bars

The first-order calculation was repeated with a supercell of 1080 atoms, a mesh of 6×6×4 and strains of ±1.0%. Its lowest mode is 0.15i THz. At 300 K the two runs give the following.

| Run | α along a (10⁻⁶/K) | along b | along c | α volume | γ = αBV/Cv | Static B (GPa) | Cp (J/(K mol of atoms)) | Entropy (J/(K mol of atoms)) |
| --- | --- | --- | --- | --- | --- | --- | --- | --- |
| Main | 31.57 | 64.95 | −38.81 | 39.82 | 0.62 | 31.43 | 19.19 | 26.23 |
| Repeated | 40.88 | 32.51 | −16.55 | 41.44 | 0.63 | 30.96 | 19.13 | 26.23 |

The potential was tested against r²SCAN+rVV10 in a cell of 60 atoms of S420, at rest and with every atom moved at random by about 0.06 Å along each axis, one way and then the opposite way. The part of the forces that changes sign is harmonic, and the part that keeps its sign is anharmonic.

| Part | DFT's rms force (eV/Å) | The potential's over DFT's, by least squares | Rms miss |
| --- | --- | --- | --- |
| Harmonic | 1.9987 | 1.00 | 2% |
| Anharmonic | 0.5879 | 1.00 | 2% |

Scaling each set of constants to match DFT gives a further row. The expansion goes as the cubic constants over the square of the harmonic ones, γ as their plain ratio, B as the harmonic ones, and the entropy as −1.5R times their logarithm.

| Value | Source | Arithmetic | Change |
| --- | --- | --- | --- |
| Volume expansion, first order (10⁻⁶/K) | supercell, mesh and strain | 41.44 − 39.82 | 1.62 |
| Volume expansion, first order (10⁻⁶/K) | the overall force ratio to DFT | 39.82 × (1.00²/1.00 − 1) | 0.00 |
| Grüneisen parameter, αBV/Cv | supercell, mesh and strain | 0.63 − 0.62 | 0.01 |
| Grüneisen parameter, αBV/Cv | the overall force ratio to DFT | 0.62 × (1.00/1.00 − 1) | 0.00 |
| Cp (J/(K mol of atoms)) | supercell, mesh and strain | 19.13 − 19.19 | −0.06 |
| Cp (J/(K mol of atoms)) | the expansion's bar | 2 × 1.62/139.43 × 0.22, which is Cp − Cv; 139.43 is the sum of the principal expansions without their signs | 0.01 |
| Vibrational entropy (J/(K mol of atoms)) | supercell, mesh and strain | 26.23 − 26.23 | 0.00 |
| Vibrational entropy (J/(K mol of atoms)) | the overall force ratio to DFT | 1.5R × ln 1.00 | 0.00 |
| Static bulk modulus (GPa) | supercell, mesh and strain | 30.96 − 31.43 | −0.47 |
| Static bulk modulus (GPa) | the overall force ratio to DFT | 31.43 × (1/1.00 − 1) | 0.00 |

A value's bar is the root of the sum of the squares of its changes, and at least one in the last place that is printed.

### The polymorph's values

| At 300 K | Value | Error bar | The bar covers |
| --- | --- | --- | --- |
| Volume expansion, first order (10⁻⁶/K) | 39.8 | ±1.6 | supercell, mesh and strain; the overall force ratio to DFT |
| Grüneisen parameter, αBV/Cv | 0.62 | ±0.01 | supercell, mesh and strain; the overall force ratio to DFT |
| Cp (J/(K mol of atoms)) | 19.19 | ±0.06 | supercell, mesh and strain; the expansion's bar |
| Vibrational entropy (J/(K mol of atoms)) | 26.23 | ±0.01 | supercell, mesh and strain; the overall force ratio to DFT |
| Static bulk modulus (GPa) | 31.4 | ±0.5 | supercell, mesh and strain; the overall force ratio to DFT |
| Cp (J/(g K)) | 0.358 | ±0.001 | supercell, mesh and strain; the expansion's bar |
| Debye temperature of the hot limit, from the mean square frequency (K) | 864 | not calculated | nothing |

The linear expansion of S420 at 300 K, to first order and in 10⁻⁶/K, is:

| Run | Along a | Along b | Along c | Least principal value | Middle | Greatest |
| --- | --- | --- | --- | --- | --- | --- |
| Main | 31.6 | 65.0 | −38.8 | −49.8 | 24.0 | 65.6 |
| Repeated with other settings | 40.9 | 32.5 | −16.5 | −21.3 | 18.2 | 44.5 |

As a test, six supercells were drawn from the harmonic phonons' own distribution of displacements, with zero-point motion. This is the rms force that the harmonic constants miss in them, as a share of the whole, at the first of 100, 300 and 600 K where it passes 40%. The test's supercell is smaller than the phonons', and has harmonic constants of its own. A large share need not shift an element's mean frequency much.

| T (K) | All atoms of S420 | O | K | V | Ag | Au |
| --- | --- | --- | --- | --- | --- | --- |
| 300 | 31% | 32% | 60% | 27% | 74% | 33% |
| 600 | 47% | 48% | 71% | 40% | 89% | 55% |

No bar covers anharmonicity beyond the quasi-harmonic level or the functional's error. The test against DFT enters only as overall ratios of the forces in a fixed cell, and strains nothing, so the potential's error can be far over these bars, most of all in the bulk modulus. For S420 the route over volume gave too little to compare with, so the expansion's bar lacks the two theories' difference, which may be its largest part. In S420 47% of the rms force at 600 K isn't harmonic, so its values at that temperature and above are rough. For Ag in S420 74% of the rms force isn't harmonic at 300 K, so that element's motion is rough from there. No separate long-range electric term is added to the phonons, so the splitting of longitudinal from transverse optical modes is missing at Γ and rough near it. Values above room temperature assume that the phase survives.

Further known sources of error: the size of the finite steps or strains.

## Thermal conductivity of the lattice of polymorph S420

The phonons here are calculated in the learned interatomic potential that was used for the structure search.

Phonons carry heat in two ways. Each mode travels as a particle until it is scattered, which gives κ = Σ c·v·v·τ/V from its heat capacity c, group velocity v and lifetime τ. Where branches lie closer together than their widths, heat also passes between them like a wave. That second part, the coherence, comes from the terms of the Green–Kubo formula that join two different branches at one wave vector, each weighted by a Lorentzian of their difference in frequency with the sum of their widths. It is negligible in simple crystals, but its share grows with temperature, and it can dominate in large or soft cells. Both need the modes' widths, and so the cubic part of the energy.

### Polymorph S420

The structure (60 atoms in the primitive cell) is at rest in the potential, and its harmonic constants come from a supercell of 2760 atoms.

#### How anharmonic it is

Six supercells were drawn at each temperature from the harmonic phonons' own distribution of displacements, with zero-point motion and without modes under 0.3 THz. The measure is the rms of the force that the harmonic constants miss, over the rms of the whole force. The test's supercell is smaller than the phonons', and has harmonic constants of its own. Perturbation theory is taken here to be rough where that passes 0.4.

| T (K) | All atoms | O | K | V | Ag | Au |
| --- | --- | --- | --- | --- | --- | --- |
| 100 | 0.195 | 0.187 | 0.300 | 0.202 | 0.372 | 0.194 |
| 300 | 0.307 | 0.315 | 0.600 | 0.275 | 0.740 | 0.328 |
| 600 | 0.471 | 0.479 | 0.710 | 0.396 | 0.888 | 0.549 |

#### Third-order force constants

Each atom of the primitive cell was moved by ±0.03 Å along each axis, together with each atom within 5.42 Å of it, in a supercell of 180 atoms. That took 92,376 supercells. From the force F on a third atom, Φ = −[F(+,+) − F(+,−) − F(−,+) + F(−,−)]/(4h²), where h is the step. The constants were kept for the 52,842 ordered sets of three atoms, the first in the primitive cell, that all lie within that range of one another. They should not depend on the order of the three, and averaging over the orders changed them by 0.35%. They should also sum to zero over any one atom, since moving the whole crystal costs nothing. The cut-off breaks that rule slightly, and restoring it changed them by 0.95%.

#### Widths

A mode decays into two others, or merges with one, at a rate given by the golden rule, and its width is that rate over 2π. The sum runs over a mesh of 75 wave vectors, of which 38 are distinct, with tetrahedra for the conservation of energy. Natural isotopes add a width that doesn't depend on temperature. Widths here are full widths in THz, and a lifetime is τ = 1/(2π × width). These are the optical modes at Γ. The rule fails for a mode that is wider than its frequency, and overstates the isotopes' width in a flat branch. No separate long-range electric term is added to the phonons, so the splitting of longitudinal from transverse optical modes is missing at Γ and rough near it.

| Mode | THz | Width at 100 K | 300 K | 600 K | From isotopes | Lifetime at 300 K (ps) |
| --- | --- | --- | --- | --- | --- | --- |
| 4 | 0.63 | 0.0706 | 0.2194 | 0.4407 | 0.0000 | 0.725 |
| 5 | 0.81 | 0.0268 | 0.0872 | 0.1764 | 0.0000 | 1.83 |
| 6 | 0.92 | 0.1208 | 0.3680 | 0.7377 | 0.0000 | 0.432 |
| 7 | 1.01 | 0.0463 | 0.1448 | 0.2912 | 0.0000 | 1.10 |
| 8 | 1.09 | 0.0359 | 0.1158 | 0.2340 | 0.0000 | 1.37 |
| 9 | 1.10 | 0.0273 | 0.0876 | 0.1769 | 0.0000 | 1.82 |
| 10 | 1.18 | 0.0318 | 0.1002 | 0.2019 | 0.0000 | 1.59 |
| 11 | 1.26 | 0.0412 | 0.1291 | 0.2598 | 0.0000 | 1.23 |
| 12 | 1.31 | 0.0529 | 0.1625 | 0.3260 | 0.0000 | 0.980 |
| 13 | 1.44 | 0.0492 | 0.1535 | 0.3088 | 0.0000 | 1.04 |
| 14 | 1.46 | 0.0378 | 0.1203 | 0.2427 | 0.0000 | 1.32 |
| 15 | 1.53 | 0.0334 | 0.1062 | 0.2141 | 0.0000 | 1.50 |
| 16 | 1.58 | 0.0535 | 0.1703 | 0.3433 | 0.0001 | 0.934 |
| 17 | 1.65 | 0.0458 | 0.1454 | 0.2931 | 0.0001 | 1.09 |
| 18 | 1.66 | 0.0525 | 0.1657 | 0.3338 | 0.0000 | 0.960 |
| 19 | 1.73 | 0.0497 | 0.1569 | 0.3158 | 0.0002 | 1.01 |
| 20 | 1.77 | 0.0670 | 0.2098 | 0.4222 | 0.0001 | 0.758 |
| 21 | 1.84 | 0.0394 | 0.1272 | 0.2571 | 0.0000 | 1.25 |
| 22 | 1.89 | 0.0438 | 0.1432 | 0.2899 | 0.0000 | 1.11 |
| 23 | 1.94 | 0.0382 | 0.1231 | 0.2487 | 0.0000 | 1.29 |
| 24 | 1.99 | 0.0660 | 0.2083 | 0.4199 | 0.0000 | 0.764 |
| 25 | 2.03 | 0.0583 | 0.1843 | 0.3712 | 0.0001 | 0.863 |
| 26 | 2.07 | 0.0414 | 0.1316 | 0.2656 | 0.0000 | 1.21 |
| 27 | 2.17 | 0.0606 | 0.1900 | 0.3826 | 0.0000 | 0.837 |
| 28 | 2.20 | 0.0697 | 0.2163 | 0.4349 | 0.0000 | 0.736 |
| 29 | 2.34 | 0.0389 | 0.1218 | 0.2455 | 0.0000 | 1.31 |
| 30 | 2.36 | 0.0701 | 0.2168 | 0.4356 | 0.0000 | 0.734 |
| 31 | 2.39 | 0.0551 | 0.1760 | 0.3554 | 0.0001 | 0.904 |
| 32 | 2.45 | 0.0440 | 0.1393 | 0.2808 | 0.0000 | 1.14 |
| 33 | 2.51 | 0.0443 | 0.1411 | 0.2848 | 0.0000 | 1.13 |
| 34 | 2.55 | 0.0675 | 0.2143 | 0.4324 | 0.0001 | 0.742 |
| 35 | 2.58 | 0.0525 | 0.1680 | 0.3393 | 0.0001 | 0.947 |
| 36 | 2.61 | 0.0517 | 0.1644 | 0.3320 | 0.0000 | 0.968 |
| 37 | 2.68 | 0.0714 | 0.2232 | 0.4493 | 0.0006 | 0.711 |
| 38 | 2.73 | 0.0404 | 0.1332 | 0.2700 | 0.0000 | 1.20 |
| 39 | 2.78 | 0.0766 | 0.2527 | 0.5122 | 0.0001 | 0.630 |
| 40 | 2.88 | 0.1038 | 0.3180 | 0.6383 | 0.0006 | 0.500 |
| 41 | 2.94 | 0.0923 | 0.2958 | 0.5970 | 0.0005 | 0.537 |
| 42 | 3.04 | 0.0765 | 0.2445 | 0.4939 | 0.0002 | 0.650 |
| 43 | 3.06 | 0.0759 | 0.2492 | 0.5057 | 0.0001 | 0.639 |
| 44 | 3.08 | 0.0585 | 0.1872 | 0.3789 | 0.0002 | 0.849 |
| 45 | 3.21 | 0.0891 | 0.2771 | 0.5576 | 0.0003 | 0.574 |
| 46 | 3.26 | 0.0685 | 0.2272 | 0.4615 | 0.0002 | 0.700 |
| 47 | 3.35 | 0.0790 | 0.2567 | 0.5194 | 0.0001 | 0.620 |
| 48 | 3.46 | 0.0832 | 0.2764 | 0.5611 | 0.0001 | 0.576 |
| 49 | 3.54 | 0.0785 | 0.2563 | 0.5192 | 0.0001 | 0.621 |
| 50 | 3.66 | 0.1016 | 0.3338 | 0.6773 | 0.0001 | 0.477 |
| 51 | 3.69 | 0.0629 | 0.2046 | 0.4142 | 0.0001 | 0.777 |
| 52 | 3.74 | 0.0722 | 0.2319 | 0.4689 | 0.0001 | 0.686 |
| 53 | 3.81 | 0.0850 | 0.2731 | 0.5521 | 0.0001 | 0.583 |
| 54 | 4.04 | 0.1025 | 0.3265 | 0.6595 | 0.0002 | 0.487 |
| 55 | 4.10 | 0.0903 | 0.2970 | 0.6028 | 0.0002 | 0.536 |
| 56 | 4.30 | 0.1140 | 0.3671 | 0.7435 | 0.0002 | 0.433 |
| 57 | 4.37 | 0.0834 | 0.2738 | 0.5553 | 0.0001 | 0.581 |
| 58 | 4.42 | 0.0869 | 0.2782 | 0.5631 | 0.0006 | 0.571 |
| 59 | 4.55 | 0.0771 | 0.2477 | 0.5017 | 0.0001 | 0.642 |
| 60 | 4.72 | 0.0839 | 0.2596 | 0.5237 | 0.0000 | 0.613 |
| 61 | 4.75 | 0.0856 | 0.2753 | 0.5581 | 0.0001 | 0.578 |
| 62 | 4.96 | 0.0995 | 0.3171 | 0.6431 | 0.0002 | 0.502 |
| 63 | 4.98 | 0.0955 | 0.3024 | 0.6117 | 0.0000 | 0.526 |
| 64 | 5.02 | 0.0882 | 0.2826 | 0.5727 | 0.0005 | 0.562 |
| 65 | 5.10 | 0.0824 | 0.2734 | 0.5565 | 0.0004 | 0.581 |
| 66 | 5.22 | 0.0696 | 0.2241 | 0.4551 | 0.0002 | 0.710 |
| 67 | 5.32 | 0.1102 | 0.3558 | 0.7230 | 0.0012 | 0.446 |
| 68 | 5.40 | 0.1071 | 0.3389 | 0.6867 | 0.0002 | 0.469 |
| 69 | 5.54 | 0.0834 | 0.2731 | 0.5589 | 0.0003 | 0.582 |
| 70 | 5.58 | 0.0843 | 0.2738 | 0.5577 | 0.0002 | 0.581 |
| 71 | 5.77 | 0.0951 | 0.3016 | 0.6122 | 0.0002 | 0.527 |
| 72 | 5.80 | 0.0900 | 0.3024 | 0.6207 | 0.0003 | 0.526 |
| 73 | 5.99 | 0.1083 | 0.3334 | 0.6739 | 0.0002 | 0.477 |
| 74 | 6.04 | 0.1102 | 0.3484 | 0.7073 | 0.0004 | 0.456 |
| 75 | 6.10 | 0.0855 | 0.2810 | 0.5756 | 0.0004 | 0.566 |
| 76 | 6.26 | 0.0967 | 0.3071 | 0.6229 | 0.0002 | 0.518 |
| 77 | 6.54 | 0.0922 | 0.2953 | 0.6021 | 0.0002 | 0.539 |
| 78 | 6.66 | 0.1060 | 0.3320 | 0.6751 | 0.0003 | 0.479 |
| 79 | 6.76 | 0.1088 | 0.3374 | 0.6854 | 0.0003 | 0.471 |
| 80 | 6.90 | 0.1082 | 0.3362 | 0.6846 | 0.0003 | 0.473 |
| 81 | 7.05 | 0.1070 | 0.3308 | 0.6736 | 0.0005 | 0.480 |
| 82 | 7.18 | 0.0912 | 0.2853 | 0.5807 | 0.0004 | 0.557 |
| 83 | 7.22 | 0.1145 | 0.3527 | 0.7156 | 0.0004 | 0.451 |
| 84 | 7.29 | 0.0971 | 0.3055 | 0.6209 | 0.0004 | 0.520 |
| 85 | 7.32 | 0.1039 | 0.3147 | 0.6369 | 0.0005 | 0.505 |
| 86 | 7.44 | 0.1475 | 0.4510 | 0.9145 | 0.0005 | 0.352 |
| 87 | 7.48 | 0.0801 | 0.2511 | 0.5129 | 0.0009 | 0.632 |
| 88 | 7.52 | 0.1314 | 0.3993 | 0.8078 | 0.0002 | 0.398 |
| 89 | 7.69 | 0.1487 | 0.4366 | 0.8800 | 0.0008 | 0.364 |
| 90 | 7.72 | 0.0947 | 0.2885 | 0.5858 | 0.0003 | 0.551 |
| 91 | 7.88 | 0.1524 | 0.4495 | 0.9064 | 0.0007 | 0.354 |
| 92 | 7.99 | 0.1356 | 0.4202 | 0.8526 | 0.0008 | 0.378 |
| 93 | 8.24 | 0.1222 | 0.3625 | 0.7347 | 0.0007 | 0.438 |
| 94 | 8.28 | 0.1188 | 0.3583 | 0.7289 | 0.0006 | 0.443 |
| 95 | 8.34 | 0.1054 | 0.3040 | 0.6117 | 0.0008 | 0.522 |
| 96 | 8.43 | 0.1433 | 0.4306 | 0.8742 | 0.0006 | 0.369 |
| 97 | 8.49 | 0.1243 | 0.3464 | 0.6940 | 0.0015 | 0.457 |
| 98 | 8.56 | 0.1131 | 0.3348 | 0.6778 | 0.0007 | 0.474 |
| 99 | 8.63 | 0.0847 | 0.2575 | 0.5265 | 0.0008 | 0.616 |
| 100 | 8.70 | 0.0877 | 0.2620 | 0.5343 | 0.0002 | 0.607 |
| 101 | 8.79 | 0.1220 | 0.3490 | 0.7041 | 0.0003 | 0.456 |
| 102 | 8.85 | 0.1004 | 0.3090 | 0.6308 | 0.0006 | 0.514 |
| 103 | 8.96 | 0.1120 | 0.3313 | 0.6719 | 0.0004 | 0.480 |
| 104 | 8.98 | 0.1095 | 0.3235 | 0.6552 | 0.0011 | 0.490 |
| 105 | 9.26 | 0.1091 | 0.3246 | 0.6577 | 0.0010 | 0.489 |
| 106 | 9.31 | 0.0875 | 0.2715 | 0.5571 | 0.0012 | 0.584 |
| 107 | 9.47 | 0.1012 | 0.2910 | 0.5902 | 0.0008 | 0.545 |
| 108 | 9.49 | 0.0908 | 0.2560 | 0.5148 | 0.0011 | 0.619 |
| 109 | 9.57 | 0.0979 | 0.2845 | 0.5783 | 0.0006 | 0.558 |
| 110 | 9.62 | 0.0730 | 0.2205 | 0.4497 | 0.0018 | 0.716 |
| 111 | 9.73 | 0.0978 | 0.2797 | 0.5651 | 0.0010 | 0.567 |
| 112 | 9.78 | 0.0928 | 0.2671 | 0.5390 | 0.0011 | 0.593 |
| 113 | 9.86 | 0.1194 | 0.3360 | 0.6760 | 0.0004 | 0.473 |
| 114 | 9.88 | 0.1017 | 0.2864 | 0.5767 | 0.0023 | 0.551 |
| 115 | 9.95 | 0.1090 | 0.3192 | 0.6449 | 0.0007 | 0.498 |
| 116 | 10.06 | 0.1138 | 0.3140 | 0.6308 | 0.0012 | 0.505 |
| 117 | 10.08 | 0.1187 | 0.3389 | 0.6825 | 0.0010 | 0.468 |
| 118 | 10.11 | 0.0955 | 0.2674 | 0.5392 | 0.0011 | 0.593 |
| 119 | 10.24 | 0.1070 | 0.3051 | 0.6143 | 0.0046 | 0.514 |
| 120 | 10.62 | 0.1635 | 0.4350 | 0.8642 | 0.0020 | 0.364 |
| 121 | 10.71 | 0.1560 | 0.4057 | 0.8057 | 0.0042 | 0.388 |
| 122 | 11.00 | 0.2190 | 0.5404 | 1.0643 | 0.0067 | 0.291 |
| 123 | 13.22 | 0.2706 | 0.8004 | 1.6320 | 0.0000 | 0.199 |
| 124 | 13.78 | 0.2280 | 0.6137 | 1.2296 | 0.0300 | 0.247 |
| 125 | 14.13 | 0.2344 | 0.6130 | 1.2164 | 0.0200 | 0.251 |
| 126 | 14.29 | 0.1742 | 0.4544 | 0.9054 | 0.0000 | 0.350 |
| 127 | 14.64 | 0.1434 | 0.3698 | 0.7351 | 0.0170 | 0.412 |
| 128 | 14.82 | 0.1658 | 0.4019 | 0.7932 | 0.0052 | 0.391 |
| 129 | 14.99 | 0.1431 | 0.3556 | 0.7057 | 0.0000 | 0.448 |
| 130 | 15.09 | 0.1280 | 0.3250 | 0.6487 | 0.0000 | 0.490 |
| 131 | 15.27 | 0.1707 | 0.4105 | 0.8074 | 0.0000 | 0.388 |
| 132 | 15.53 | 0.2049 | 0.4628 | 0.9022 | 0.0063 | 0.339 |
| 133 | 15.96 | 0.1924 | 0.4344 | 0.8577 | 0.0061 | 0.361 |
| 134 | 16.12 | 0.1911 | 0.4350 | 0.8538 | 0.0015 | 0.365 |
| 135 | 16.22 | 0.1815 | 0.3946 | 0.7674 | 0.0036 | 0.400 |
| 136 | 16.30 | 0.1845 | 0.4005 | 0.7768 | 0.0022 | 0.395 |
| 137 | 16.32 | 0.1833 | 0.4063 | 0.7921 | 0.0044 | 0.388 |
| 138 | 16.44 | 0.1740 | 0.3724 | 0.7191 | 0.0002 | 0.427 |
| 139 | 16.45 | 0.1196 | 0.2712 | 0.5361 | 0.0011 | 0.584 |
| 140 | 16.49 | 0.1700 | 0.3635 | 0.7027 | 0.0048 | 0.432 |
| 141 | 16.58 | 0.1726 | 0.3814 | 0.7416 | 0.0000 | 0.417 |
| 142 | 16.67 | 0.1370 | 0.3030 | 0.5938 | 0.0121 | 0.505 |
| 143 | 16.78 | 0.2360 | 0.4916 | 0.9411 | 0.0025 | 0.322 |
| 144 | 16.92 | 0.1756 | 0.3779 | 0.7276 | 0.0120 | 0.408 |
| 145 | 18.51 | 0.0743 | 0.2222 | 0.4688 | 0.0000 | 0.716 |
| 146 | 18.75 | 0.0737 | 0.2121 | 0.4419 | 0.0009 | 0.747 |
| 147 | 21.03 | 0.0835 | 0.2169 | 0.4378 | 0.0009 | 0.731 |
| 148 | 21.34 | 0.1261 | 0.2787 | 0.5449 | 0.0010 | 0.569 |
| 149 | 22.26 | 0.1184 | 0.2608 | 0.5061 | 0.0014 | 0.607 |
| 150 | 22.43 | 0.1110 | 0.2540 | 0.4965 | 0.0008 | 0.625 |
| 151 | 23.13 | 0.1099 | 0.2228 | 0.4216 | 0.0014 | 0.710 |
| 152 | 23.59 | 0.1289 | 0.2454 | 0.4564 | 0.0019 | 0.644 |
| 153 | 24.16 | 0.1472 | 0.2839 | 0.5283 | 0.0034 | 0.554 |
| 154 | 24.32 | 0.1542 | 0.3081 | 0.5800 | 0.0024 | 0.513 |
| 155 | 24.42 | 0.1584 | 0.3307 | 0.6290 | 0.0010 | 0.480 |
| 156 | 24.58 | 0.1610 | 0.3231 | 0.6049 | 0.0019 | 0.490 |
| 157 | 25.07 | 0.1416 | 0.2782 | 0.5179 | 0.0054 | 0.561 |
| 158 | 25.18 | 0.1455 | 0.3047 | 0.5746 | 0.0073 | 0.510 |
| 159 | 25.44 | 0.1514 | 0.2791 | 0.5106 | 0.0063 | 0.558 |
| 160 | 25.46 | 0.1583 | 0.2875 | 0.5240 | 0.0070 | 0.540 |
| 161 | 25.74 | 0.1180 | 0.2369 | 0.4404 | 0.0149 | 0.632 |
| 162 | 26.02 | 0.1230 | 0.2393 | 0.4415 | 0.0053 | 0.651 |
| 163 | 26.23 | 0.1343 | 0.2654 | 0.4921 | 0.0006 | 0.598 |
| 164 | 26.34 | 0.1242 | 0.2452 | 0.4548 | 0.0156 | 0.610 |
| 165 | 26.65 | 0.1138 | 0.2184 | 0.4011 | 0.0000 | 0.729 |
| 166 | 26.88 | 0.0866 | 0.1833 | 0.3459 | 0.0761 | 0.614 |
| 167 | 27.72 | 0.0888 | 0.1827 | 0.3395 | 0.0000 | 0.871 |
| 168 | 28.06 | 0.0437 | 0.0860 | 0.1580 | 0.1113 | 0.807 |
| 169 | 28.39 | 0.0345 | 0.0774 | 0.1474 | 0.0694 | 1.08 |
| 170 | 28.92 | 0.0408 | 0.0877 | 0.1649 | 0.0023 | 1.77 |
| 171 | 29.52 | 0.0624 | 0.1490 | 0.2871 | 0.0000 | 1.07 |
| 172 | 29.64 | 0.0500 | 0.1015 | 0.1882 | 0.0415 | 1.11 |
| 173 | 29.77 | 0.1138 | 0.2628 | 0.5031 | 0.0444 | 0.518 |
| 174 | 29.86 | 0.0507 | 0.1154 | 0.2202 | 0.0996 | 0.740 |
| 175 | 29.98 | 0.0490 | 0.0953 | 0.1750 | 0.0881 | 0.868 |
| 176 | 30.02 | 0.0449 | 0.1052 | 0.2019 | 0.0375 | 1.12 |
| 177 | 30.14 | 0.0537 | 0.1248 | 0.2388 | 0.0176 | 1.12 |
| 178 | 30.39 | 0.0744 | 0.1732 | 0.3314 | 0.0351 | 0.764 |
| 179 | 30.57 | 0.1164 | 0.2773 | 0.5299 | 0.0034 | 0.567 |
| 180 | 31.00 | 0.0879 | 0.1752 | 0.3214 | 0.0281 | 0.783 |

Over the whole mesh at 300 K, with the branches numbered by frequency and the means weighted by heat capacity:

| Branch | Mean THz | Heat capacity (kJ/(m³ K)) | Mean speed (km/s) | Mean width (THz) | Particle conductivity (mW/(m K)) |
| --- | --- | --- | --- | --- | --- |
| 1 | 0.44 | 14.7 | 0.919 | 0.1072 | 22.0 |
| 2 | 0.56 | 14.7 | 0.687 | 0.0938 | 24.7 |
| 3 | 0.66 | 14.7 | 0.607 | 0.0870 | 6.4 |
| 4 | 0.73 | 14.9 | 0.551 | 0.0859 | 4.3 |
| 5 | 0.82 | 14.8 | 0.425 | 0.0936 | 1.9 |
| 6 | 0.89 | 14.8 | 0.445 | 0.1194 | 1.9 |
| 7 | 0.96 | 14.8 | 0.479 | 0.1184 | 2.0 |
| 8 | 1.03 | 14.8 | 0.397 | 0.1223 | 1.4 |
| 9 | 1.10 | 14.8 | 0.384 | 0.1382 | 1.3 |
| 10 | 1.18 | 14.8 | 0.497 | 0.1329 | 2.0 |
| 11 | 1.26 | 14.8 | 0.386 | 0.1364 | 1.1 |
| 12 | 1.33 | 14.8 | 0.429 | 0.1302 | 1.6 |
| 13 | 1.41 | 14.8 | 0.411 | 0.1416 | 2.0 |
| 14 | 1.47 | 14.8 | 0.391 | 0.1314 | 1.3 |
| 15 | 1.52 | 14.8 | 0.391 | 0.1299 | 1.2 |
| 16 | 1.58 | 14.8 | 0.361 | 0.1381 | 1.3 |
| 17 | 1.64 | 14.8 | 0.458 | 0.1485 | 1.6 |
| 18 | 1.69 | 14.8 | 0.415 | 0.1514 | 1.1 |
| 19 | 1.74 | 14.8 | 0.355 | 0.1423 | 1.0 |
| 20 | 1.79 | 14.8 | 0.327 | 0.1478 | 0.8 |
| 21 | 1.83 | 14.8 | 0.336 | 0.1511 | 0.8 |
| 22 | 1.88 | 14.8 | 0.457 | 0.1539 | 1.5 |
| 23 | 1.93 | 14.8 | 0.435 | 0.1593 | 1.4 |
| 24 | 1.98 | 14.7 | 0.402 | 0.1590 | 1.1 |
| 25 | 2.04 | 14.7 | 0.386 | 0.1640 | 1.1 |
| 26 | 2.10 | 14.7 | 0.400 | 0.1740 | 1.0 |
| 27 | 2.14 | 14.7 | 0.401 | 0.1756 | 1.0 |
| 28 | 2.19 | 14.7 | 0.372 | 0.1765 | 0.8 |
| 29 | 2.25 | 14.7 | 0.417 | 0.1702 | 1.1 |
| 30 | 2.30 | 14.7 | 0.395 | 0.1674 | 0.9 |
| 31 | 2.36 | 14.7 | 0.309 | 0.1791 | 0.6 |
| 32 | 2.40 | 14.7 | 0.326 | 0.1708 | 0.6 |
| 33 | 2.44 | 14.7 | 0.289 | 0.1667 | 0.6 |
| 34 | 2.49 | 14.7 | 0.286 | 0.1539 | 0.6 |
| 35 | 2.53 | 14.7 | 0.292 | 0.1531 | 0.6 |
| 36 | 2.57 | 14.7 | 0.413 | 0.1827 | 0.9 |
| 37 | 2.63 | 14.7 | 0.483 | 0.2006 | 1.3 |
| 38 | 2.71 | 14.6 | 0.410 | 0.2300 | 0.7 |
| 39 | 2.77 | 14.6 | 0.402 | 0.2526 | 0.7 |
| 40 | 2.84 | 14.6 | 0.401 | 0.2867 | 0.7 |
| 41 | 2.93 | 14.6 | 0.353 | 0.2793 | 0.5 |
| 42 | 3.02 | 14.6 | 0.499 | 0.2416 | 1.4 |
| 43 | 3.10 | 14.6 | 0.360 | 0.2247 | 0.8 |
| 44 | 3.16 | 14.6 | 0.365 | 0.2403 | 0.6 |
| 45 | 3.22 | 14.5 | 0.353 | 0.2596 | 0.6 |
| 46 | 3.29 | 14.5 | 0.469 | 0.2669 | 0.9 |
| 47 | 3.37 | 14.5 | 0.502 | 0.2702 | 0.9 |
| 48 | 3.44 | 14.5 | 0.514 | 0.2684 | 1.3 |
| 49 | 3.53 | 14.5 | 0.520 | 0.2622 | 1.2 |
| 50 | 3.61 | 14.5 | 0.607 | 0.2795 | 1.5 |
| 51 | 3.70 | 14.4 | 0.591 | 0.2719 | 1.8 |
| 52 | 3.78 | 14.4 | 0.521 | 0.2900 | 1.0 |
| 53 | 3.87 | 14.4 | 0.523 | 0.2933 | 0.9 |
| 54 | 3.98 | 14.4 | 0.589 | 0.2924 | 1.5 |
| 55 | 4.09 | 14.3 | 0.593 | 0.3016 | 1.6 |
| 56 | 4.22 | 14.3 | 0.427 | 0.3046 | 0.7 |
| 57 | 4.30 | 14.3 | 0.416 | 0.3173 | 0.6 |
| 58 | 4.42 | 14.3 | 0.436 | 0.3065 | 0.8 |
| 59 | 4.50 | 14.2 | 0.528 | 0.3015 | 1.0 |
| 60 | 4.62 | 14.2 | 0.753 | 0.3265 | 1.9 |
| 61 | 4.81 | 14.2 | 0.447 | 0.3288 | 0.8 |
| 62 | 4.92 | 14.1 | 0.410 | 0.2941 | 0.7 |
| 63 | 5.03 | 14.1 | 0.500 | 0.2905 | 1.1 |
| 64 | 5.13 | 14.1 | 0.374 | 0.2939 | 0.4 |
| 65 | 5.20 | 14.0 | 0.389 | 0.2872 | 0.6 |
| 66 | 5.27 | 14.0 | 0.330 | 0.2810 | 0.4 |
| 67 | 5.38 | 14.0 | 0.597 | 0.2807 | 1.3 |
| 68 | 5.49 | 14.0 | 0.499 | 0.2740 | 0.8 |
| 69 | 5.58 | 13.9 | 0.468 | 0.2658 | 0.8 |
| 70 | 5.68 | 13.9 | 0.414 | 0.2712 | 0.6 |
| 71 | 5.79 | 13.8 | 0.439 | 0.2875 | 0.6 |
| 72 | 5.89 | 13.8 | 0.515 | 0.2986 | 0.9 |
| 73 | 6.02 | 13.8 | 0.435 | 0.3022 | 0.6 |
| 74 | 6.13 | 13.7 | 0.413 | 0.2997 | 0.6 |
| 75 | 6.27 | 13.7 | 0.435 | 0.3143 | 0.6 |
| 76 | 6.40 | 13.6 | 0.538 | 0.3141 | 0.8 |
| 77 | 6.58 | 13.6 | 0.434 | 0.3194 | 0.5 |
| 78 | 6.68 | 13.5 | 0.393 | 0.3346 | 0.4 |
| 79 | 6.78 | 13.5 | 0.405 | 0.3352 | 0.5 |
| 80 | 6.86 | 13.5 | 0.373 | 0.3236 | 0.4 |
| 81 | 6.95 | 13.4 | 0.491 | 0.3147 | 0.7 |
| 82 | 7.06 | 13.4 | 0.431 | 0.3128 | 0.5 |
| 83 | 7.15 | 13.3 | 0.382 | 0.3244 | 0.4 |
| 84 | 7.24 | 13.3 | 0.456 | 0.3271 | 0.5 |
| 85 | 7.33 | 13.3 | 0.362 | 0.3448 | 0.3 |
| 86 | 7.40 | 13.2 | 0.481 | 0.3606 | 0.6 |
| 87 | 7.47 | 13.2 | 0.431 | 0.3751 | 0.4 |
| 88 | 7.57 | 13.2 | 0.497 | 0.3674 | 0.6 |
| 89 | 7.67 | 13.1 | 0.382 | 0.4127 | 0.3 |
| 90 | 7.76 | 13.1 | 0.469 | 0.3894 | 0.6 |
| 91 | 7.86 | 13.1 | 0.368 | 0.3964 | 0.3 |
| 92 | 7.96 | 13.0 | 0.373 | 0.3839 | 0.4 |
| 93 | 8.08 | 13.0 | 0.609 | 0.3317 | 0.9 |
| 94 | 8.22 | 12.9 | 0.622 | 0.3395 | 1.1 |
| 95 | 8.31 | 12.9 | 0.381 | 0.3246 | 0.5 |
| 96 | 8.41 | 12.8 | 0.389 | 0.3505 | 0.6 |
| 97 | 8.49 | 12.8 | 0.253 | 0.4000 | 0.2 |
| 98 | 8.55 | 12.8 | 0.247 | 0.3716 | 0.2 |
| 99 | 8.64 | 12.7 | 0.334 | 0.3388 | 0.3 |
| 100 | 8.74 | 12.7 | 0.360 | 0.3287 | 0.3 |
| 101 | 8.84 | 12.6 | 0.425 | 0.3191 | 0.6 |
| 102 | 8.92 | 12.6 | 0.308 | 0.3476 | 0.3 |
| 103 | 9.00 | 12.5 | 0.402 | 0.3078 | 0.5 |
| 104 | 9.11 | 12.5 | 0.590 | 0.3291 | 1.0 |
| 105 | 9.23 | 12.4 | 0.388 | 0.3150 | 0.4 |
| 106 | 9.33 | 12.4 | 0.342 | 0.3358 | 0.3 |
| 107 | 9.41 | 12.4 | 0.263 | 0.3044 | 0.2 |
| 108 | 9.48 | 12.3 | 0.290 | 0.2886 | 0.2 |
| 109 | 9.55 | 12.3 | 0.285 | 0.2902 | 0.2 |
| 110 | 9.62 | 12.3 | 0.210 | 0.2807 | 0.1 |
| 111 | 9.68 | 12.2 | 0.224 | 0.2857 | 0.1 |
| 112 | 9.74 | 12.2 | 0.229 | 0.2666 | 0.2 |
| 113 | 9.80 | 12.2 | 0.234 | 0.2684 | 0.2 |
| 114 | 9.86 | 12.1 | 0.296 | 0.2841 | 0.2 |
| 115 | 9.94 | 12.1 | 0.283 | 0.3092 | 0.2 |
| 116 | 10.01 | 12.1 | 0.260 | 0.3159 | 0.2 |
| 117 | 10.08 | 12.0 | 0.259 | 0.3145 | 0.2 |
| 118 | 10.15 | 12.0 | 0.293 | 0.3213 | 0.2 |
| 119 | 10.27 | 11.9 | 0.176 | 0.3114 | 0.1 |
| 120 | 10.59 | 11.8 | 0.253 | 0.4442 | 0.1 |
| 121 | 10.72 | 11.7 | 0.156 | 0.4264 | 0.0 |
| 122 | 10.99 | 11.6 | 0.080 | 0.4940 | 0.0 |
| 123 | 13.24 | 10.4 | 0.062 | 0.8576 | 0.0 |
| 124 | 13.79 | 10.1 | 0.063 | 0.5736 | 0.0 |
| 125 | 14.13 | 9.9 | 0.106 | 0.5837 | 0.0 |
| 126 | 14.31 | 9.8 | 0.109 | 0.4735 | 0.0 |
| 127 | 14.65 | 9.6 | 0.102 | 0.4157 | 0.0 |
| 128 | 14.83 | 9.5 | 0.080 | 0.4140 | 0.0 |
| 129 | 15.04 | 9.4 | 0.130 | 0.4172 | 0.0 |
| 130 | 15.14 | 9.3 | 0.162 | 0.3895 | 0.0 |
| 131 | 15.22 | 9.3 | 0.219 | 0.3652 | 0.1 |
| 132 | 15.51 | 9.1 | 0.314 | 0.4302 | 0.1 |
| 133 | 15.93 | 8.9 | 0.139 | 0.4542 | 0.0 |
| 134 | 16.08 | 8.8 | 0.207 | 0.4050 | 0.1 |
| 135 | 16.18 | 8.8 | 0.189 | 0.4163 | 0.0 |
| 136 | 16.26 | 8.7 | 0.213 | 0.3644 | 0.1 |
| 137 | 16.33 | 8.7 | 0.227 | 0.3696 | 0.1 |
| 138 | 16.40 | 8.6 | 0.161 | 0.3710 | 0.0 |
| 139 | 16.47 | 8.6 | 0.171 | 0.4099 | 0.0 |
| 140 | 16.52 | 8.6 | 0.158 | 0.3967 | 0.0 |
| 141 | 16.64 | 8.5 | 0.241 | 0.3672 | 0.1 |
| 142 | 16.72 | 8.5 | 0.233 | 0.3941 | 0.1 |
| 143 | 16.81 | 8.4 | 0.127 | 0.4712 | 0.0 |
| 144 | 16.95 | 8.3 | 0.186 | 0.3921 | 0.0 |
| 145 | 18.82 | 7.3 | 2.489 | 0.2230 | 13.0 |
| 146 | 19.23 | 7.1 | 3.956 | 0.2236 | 38.2 |
| 147 | 20.48 | 6.5 | 4.999 | 0.2484 | 45.0 |
| 148 | 21.33 | 6.1 | 6.144 | 0.2435 | 59.7 |
| 149 | 22.19 | 5.7 | 3.780 | 0.2372 | 21.3 |
| 150 | 22.85 | 5.4 | 3.039 | 0.2417 | 16.5 |
| 151 | 23.33 | 5.2 | 1.176 | 0.2443 | 2.5 |
| 152 | 23.67 | 5.1 | 1.287 | 0.2734 | 2.2 |
| 153 | 23.94 | 4.9 | 1.329 | 0.3001 | 2.1 |
| 154 | 24.26 | 4.8 | 1.399 | 0.3115 | 2.0 |
| 155 | 24.67 | 4.7 | 1.158 | 0.3126 | 1.3 |
| 156 | 24.95 | 4.5 | 0.965 | 0.3059 | 0.9 |
| 157 | 25.21 | 4.4 | 0.625 | 0.3104 | 0.4 |
| 158 | 25.38 | 4.4 | 0.642 | 0.2888 | 0.4 |
| 159 | 25.55 | 4.3 | 0.502 | 0.2704 | 0.3 |
| 160 | 25.74 | 4.2 | 0.494 | 0.2747 | 0.3 |
| 161 | 25.90 | 4.2 | 0.553 | 0.2508 | 0.6 |
| 162 | 26.09 | 4.1 | 0.435 | 0.2679 | 0.2 |
| 163 | 26.31 | 4.0 | 0.401 | 0.2585 | 0.2 |
| 164 | 26.46 | 4.0 | 0.436 | 0.2694 | 0.2 |
| 165 | 26.83 | 3.8 | 0.436 | 0.2543 | 0.3 |
| 166 | 27.00 | 3.8 | 0.702 | 0.2557 | 0.6 |
| 167 | 27.79 | 3.5 | 0.230 | 0.2070 | 0.1 |
| 168 | 28.09 | 3.4 | 0.207 | 0.1820 | 0.1 |
| 169 | 28.43 | 3.3 | 0.406 | 0.1491 | 0.3 |
| 170 | 29.01 | 3.2 | 0.229 | 0.1939 | 0.1 |
| 171 | 29.55 | 3.0 | 0.132 | 0.2484 | 0.0 |
| 172 | 29.62 | 3.0 | 0.095 | 0.3911 | 0.0 |
| 173 | 29.74 | 2.9 | 0.140 | 0.2743 | 0.0 |
| 174 | 29.85 | 2.9 | 0.196 | 0.1981 | 0.0 |
| 175 | 29.96 | 2.9 | 0.256 | 0.1652 | 0.1 |
| 176 | 30.04 | 2.9 | 0.361 | 0.1631 | 0.1 |
| 177 | 30.19 | 2.8 | 0.455 | 0.1662 | 0.2 |
| 178 | 30.39 | 2.8 | 0.610 | 0.2470 | 0.3 |
| 179 | 30.74 | 2.7 | 1.109 | 0.2641 | 0.8 |
| 180 | 31.19 | 2.6 | 1.317 | 0.2947 | 1.1 |

The heat capacity comes to 2.03 MJ/(m³ K), and the last column to 0.361 W/(m K). The mean mode moves at 0.47 km/s and has a width of 0.28 THz, against a mean spacing between branches of 31.63/180 = 0.18 THz. Weighted by the particle conductivity, the median speed is 3.36 km/s, the median lifetime 0.67 ps and the median mean free path 3.5 nm.

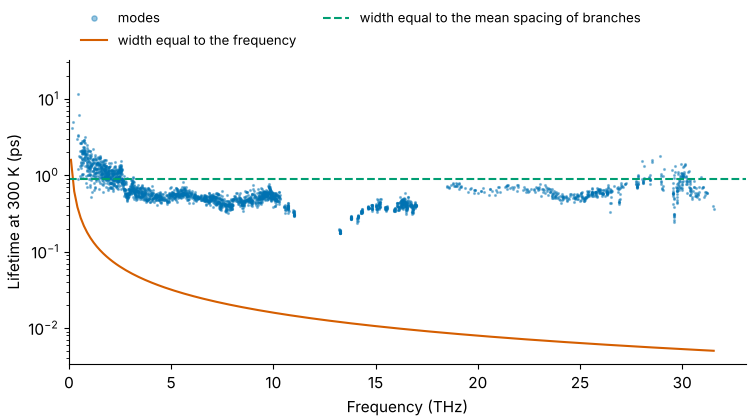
The lifetimes at 300 K of 2,500 modes of S420, picked at random from the mesh's distinct wave vectors. Modes below the dashed line overlap their neighbours, as do some above it where branches crowd. Below the solid line a mode would hardly oscillate, and none of those drawn lies there.

#### The conductivity

Conductivities are in W/(m K). x, y and z are the Cartesian axes in which the conventional cell's unit vectors are a = (1.000, 0.000, 0.000), b = (0.468, 0.884, 0.000), c = (0.005, 0.354, 0.935).

| T (K) | xx | yy | zz | yz | xz | xy | Mean as particles | Mean between branches | Mean in total | Width ÷ frequency, capped at 100%, mean by heat capacity |
| --- | --- | --- | --- | --- | --- | --- | --- | --- | --- | --- |
| 50 | 0.458 | 1.121 | 0.970 | 0.167 | −0.051 | −0.032 | 0.716 | 0.134 | 0.850 | 1.3% |
| 100 | 0.356 | 0.950 | 0.881 | −0.056 | −0.020 | −0.022 | 0.410 | 0.319 | 0.729 | 2.5% |
| 150 | 0.363 | 0.999 | 0.959 | −0.163 | −0.011 | −0.017 | 0.337 | 0.437 | 0.774 | 3.4% |
| 200 | 0.393 | 1.103 | 1.080 | −0.262 | −0.007 | −0.013 | 0.341 | 0.518 | 0.859 | 4.3% |
| 300 | 0.457 | 1.258 | 1.259 | −0.372 | −0.002 | −0.010 | 0.361 | 0.630 | 0.991 | 6.0% |
| 400 | 0.500 | 1.312 | 1.326 | −0.386 | 0.003 | −0.008 | 0.345 | 0.701 | 1.046 | 7.5% |
| 500 | 0.529 | 1.317 | 1.336 | −0.362 | 0.006 | −0.007 | 0.314 | 0.746 | 1.061 | 9.1% |
| 600 | 0.550 | 1.303 | 1.324 | −0.326 | 0.008 | −0.006 | 0.283 | 0.776 | 1.059 | 10.7% |
| 750 | 0.574 | 1.273 | 1.294 | −0.272 | 0.011 | −0.005 | 0.241 | 0.805 | 1.047 | 13.1% |
| 900 | 0.594 | 1.243 | 1.262 | −0.223 | 0.012 | −0.004 | 0.209 | 0.825 | 1.033 | 15.5% |

At 300 K the principal values are 0.456, 0.887 and 1.63, and the terms between branches give 64% of the mean. From 300 to 600 K the mean goes as T to the power 0.10, where particles with a classical heat capacity would give −1. The value at 50 K hangs on few modes, and is the least sure.

With the heat capacity C, the mean conductivity gives the diffusivity κ/C, which sets how fast a change of temperature spreads, and the effusivity √(κC), which sets how much heat a surface takes up.

| T (K) | κ (W/(m K)) | C (MJ/(m³ K)) | Diffusivity (mm²/s) | Effusivity (W √s/(m² K)) |
| --- | --- | --- | --- | --- |
| 100 | 0.729 | 1.13 | 0.645 | 910 |
| 300 | 0.991 | 2.03 | 0.487 | 1420 |
| 600 | 1.06 | 2.44 | 0.434 | 1610 |

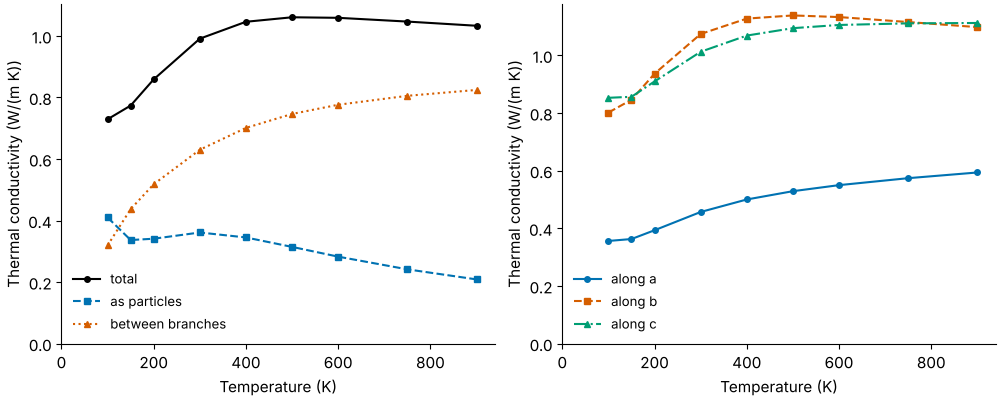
The lattice's thermal conductivity of S420, from the first run (on a mesh, with Lorentzian lines), as the mean over directions with its two parts (left), and in total along the conventional cell's axes (right).

#### Which phonons carry it

| Frequency (THz) | Particle conductivity at 300 K (mW/(m K)) |
| --- | --- |
| 0.00 to 1.58 | 75.8 |
| 1.58 to 3.16 | 25.9 |
| 3.16 to 4.73 | 18.6 |
| 4.73 to 6.31 | 10.7 |
| 6.31 to 7.89 | 7.9 |
| 7.89 to 9.47 | 7.9 |
| 9.47 to 11.05 | 2.2 |
| 11.05 to 12.62 | 0.0 |
| 12.62 to 14.20 | 0.0 |
| 14.20 to 15.78 | 0.3 |
| 15.78 to 17.36 | 0.6 |
| 17.36 to 18.94 | 10.3 |
| 18.94 to 20.52 | 61.1 |
| 20.52 to 22.09 | 91.0 |
| 22.09 to 23.67 | 35.1 |
| 23.67 to 25.25 | 7.4 |
| 25.25 to 26.83 | 2.3 |
| 26.83 to 28.41 | 0.9 |
| 28.41 to 29.98 | 0.4 |
| 29.98 to 31.56 | 2.6 |

| Mean free path up to (nm) | Share of the particle conductivity |
| --- | --- |
| 0.12 | 0.6% |
| 0.24 | 3.7% |
| 0.48 | 12.4% |
| 0.96 | 24.1% |
| 1.9 | 32.9% |
| 3.9 | 59.4% |
| 7.7 | 83.2% |
| 15 | 95.5% |
| 31 | 95.5% |

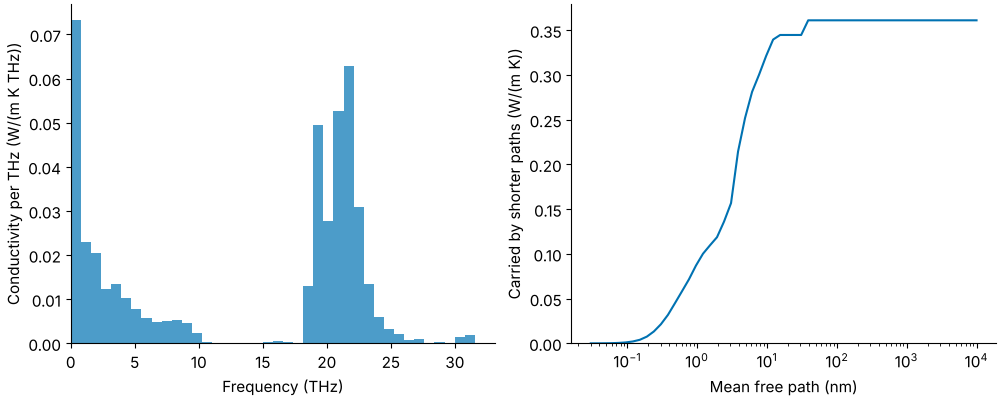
Which phonons of S420 carry the particle part of the conductivity at 300 K, by frequency (left) and accumulated over mean free path (right). Half of it comes from under 19.4 THz, and half from paths shorter than 3.5 nm.

Walls a distance L apart add a rate of about v/L to each mode. This is the mean conductivity with them, taking the terms between branches as unchanged, beside that of an isotopically pure crystal.

| T (K) | Large crystal | L = 10 nm | L = 30 nm | L = 100 nm | L = 1,000 nm | No isotopes |
| --- | --- | --- | --- | --- | --- | --- |
| 100 | 0.729 | 0.559 | 0.621 | 0.673 | 0.720 | 0.730 |
| 300 | 0.991 | 0.897 | 0.947 | 0.975 | 0.989 | 0.993 |
| 600 | 1.06 | 1.01 | 1.04 | 1.05 | 1.06 | 1.06 |

#### Convergence

At 300 K, as means over directions in W/(m K):

| Run | Wave vectors | Range of the constants (Å) | As particles | Between branches | Total |
| --- | --- | --- | --- | --- | --- |
| Main | 75 | 5.42 | 0.361 | 0.630 | 0.991 |
| Coarser mesh | 32 | 5.42 | 0.281 | 0.666 | 0.946 |
| Coarser mesh and shorter range | 32 | 4.45 | 0.265 | 0.668 | 0.933 |

The bar below also uses the test against r²SCAN+rVV10 that was made for the thermal expansion, in which the potential's harmonic forces were 1.00 times DFT's, and its anharmonic ones 1.00 times.

The runs' differences give an error bar on the mean at 300 K. Where the finer mesh gives more, what a mesh misses is taken to go as its spacing. The particle part goes as the harmonic constants to the power 3.5, over the square of the cubic ones, and the coherence roughly as the root of the harmonic ones. Scaling each set to match DFT's forces gives the last two rows.

| Source | Arithmetic | Change (W/(m K)) |
| --- | --- | --- |
| Mesh, carried on to an endless one | (0.991 − 0.946)/(∛(75/32) − 1) | 0.137 |
| Range of the constants | 0.933 − 0.946 | −0.013 |
| The potential against DFT, in the particle part | 0.361 × (1.00²/1.00^3.5 − 1) | 0.000 |
| The potential against DFT, in the coherence | 0.630 × (1/√1.00 − 1) | 0.000 |

The root of the sum of their squares is 0.138 W/(m K).

A finite mesh misses the longest sound waves, and relaxation times treat collisions that keep the crystal momentum as if they resisted the flow. Both tend to make the value too low, and leaving out four-phonon scattering and defects makes it too high.

### The polymorph's values

At 300 K the mean is 0.99 ± 0.14 W/(m K). That bar is the mean's alone, and covers the mesh and the range of the third-order constants, and the potential's difference from DFT. It doesn't cover the harmonic supercell's size, four-phonon scattering, the shift of frequencies with temperature or defects, which may matter more.

At 300 K S420 conducts 0.457, 1.07 and 1.01 W/(m K) along its conventional axes a, b and c. Half of its particle part comes from mean free paths under 3.5 nm, and grains of 30 nm would bring the mean down to 0.947 W/(m K).

In S420 47% of the rms force at 600 K isn't harmonic, so its values at that temperature and above are rough. For Ag in S420 74% of the rms force isn't harmonic at 300 K, so that element's motion is rough from there. No separate long-range electric term is added to the phonons, so the splitting of longitudinal from transverse optical modes is missing at Γ and rough near it. The values are for a perfect crystal, and assume that the phase survives at each temperature.

The terms between branches here have Lorentzian lines, which overstate the pairs of modes that lie far apart in frequency. A rough test took the modes as damped oscillators instead, with 16 wave vectors, a small supercell and the widths found before. At 300 K it lowers the mean conductivity of S420 by 6%, or 11% in the worst direction. So the values with Lorentzians are probably too high by about that much, which their bars don't cover.

Further known sources of error: the Lorentzian lines, which overstate the terms between branches.

## Optical properties of KV12Ag2Au9O36 in polymorph S420

It is one ordered structure, in space group P1.

#### Set-up

The cell has 60 atoms, and these vectors in Å, which fix the axes x, y and z and all fractional coordinates: a₁ = (8.7668, -0.0009, -0.0040); a₂ = (4.3666, 8.3830, 0.0273); a₃ = (0.0615, 4.7856, 12.4861). The ground state is that of r²SCAN+rVV10 in VASP, at 600 eV on a 2×2×2 mesh, with 590 valence electrons.

```
       N       E                     dE             d eps       ncg     rms          rms(c)
DAV:   1    -0.999259221880E+03   -0.99926E+03   -0.19781E+01 10256   0.361E+01    0.124E+01
DAV:   2    -0.999779911225E+03   -0.52069E+00   -0.14833E+01 10240   0.538E+01    0.214E+01
DAV:   3    -0.996421171760E+03    0.33587E+01   -0.39523E+00  9944   0.317E+01    0.979E+00
DAV:   4    -0.996542231690E+03   -0.12106E+00   -0.75105E-01 10856   0.627E+00    0.112E+01
DAV:   5    -0.996664197482E+03   -0.12197E+00   -0.53764E-01 10872   0.645E+00    0.611E+00
DAV:   6    -0.996520256572E+03    0.14394E+00   -0.43472E-01 10368   0.747E+00    0.250E+00
DAV:   7    -0.996518710534E+03    0.15460E-02   -0.97647E-02 10736   0.204E+00    0.228E+00
DAV:   8    -0.996509175639E+03    0.95349E-02   -0.11884E-02 10888   0.747E-01    0.208E+00
DAV:   9    -0.996481928315E+03    0.27247E-01   -0.78190E-02 10368   0.212E+00    0.112E+00
DAV:  10    -0.996479367372E+03    0.25609E-02   -0.24077E-02 10792   0.111E+00    0.850E-01
DAV:  11    -0.996478383719E+03    0.98365E-03   -0.47768E-03 10368   0.428E-01    0.702E-01
DAV:  12    -0.996478199163E+03    0.18456E-03   -0.11660E-03 10016   0.212E-01    0.644E-01
DAV:  13    -0.996477967029E+03    0.23213E-03   -0.52812E-04  9032   0.139E-01    0.538E-01
DAV:  14    -0.996477611366E+03    0.35566E-03   -0.14391E-03 10296   0.242E-01    0.312E-01
DAV:  15    -0.996477561792E+03    0.49574E-04   -0.55116E-04  9736   0.152E-01    0.228E-01
DAV:  16    -0.996477545132E+03    0.16660E-04   -0.12298E-04  7040   0.770E-02
   1 F= -.99647755E+03 E0= -.99647755E+03  d E =-.328849E-79
```

Its density was then held while many empty bands were found on other meshes. ε₂ is the sum of the squared dipoles of all the vertical transitions at each energy, broadened by Gaussians of 0.1 eV, since tetrahedra need too much memory in so large a cell. This treats electrons and holes as independent, so it has no excitons, no local fields and no transitions that need a phonon. These are the optical run's main settings.

```
ENCUT = 600
NBANDS = 553
ISMEAR = 0
SIGMA = 0.1
METAGGA = R2SCAN
LUSE_VDW = True
BPARAM = 11.95
CPARAM = 0.0093
ICHARG = 11
LOPTICS = True
OMEGAMAX = 120
NEDOS = 12001
CSHIFT = 1e-06
```

#### Convergence

On the 1×1×1 mesh VASP's real part begins with the static tensor:

```
  frequency dependent      REAL DIELECTRIC FUNCTION (independent particle, no local field effects) density-density
     E(ev)        X           Y           Z
    0.000000    5.598444    6.515103    6.461610
```

On the 2×2×2 mesh VASP's real part begins with the static tensor:

```
  frequency dependent      REAL DIELECTRIC FUNCTION (independent particle, no local field effects) density-density
     E(ev)        X           Y           Z
    0.000000    5.845691    6.476381    6.392552
```

| Mesh | Distinct points | Bands | Complete to (eV) | Least direct gap (eV) | ε₁(0) along x | Along y | Along z | Mean |
| --- | --- | --- | --- | --- | --- | --- | --- | --- |
| 1×1×1 | 1 | 560 | 23.61 | 1.478 | 5.597 | 6.513 | 6.460 | 6.190 |
| 2×2×2 | 8 | 560 | 23.58 | 1.434 | 5.843 | 6.474 | 6.391 | 6.236 |

A run is complete up to its top band's lowest level, measured from the valence top. VASP rounds the number of bands up to suit its processors, so two meshes can have unlike numbers. The finer mesh is the one used from here on. As a check, the static limit was also summed directly from the dipoles at the mesh's points, as ε = 1 + (8π e²/V) Σ w r²/ΔE, where r² is the squared dipole as a mean over x, y and z, with e² = 14.400 eV Å, V = 916.45 Å³ and w each point's weight with its spins. That gives 6.236, against 6.238 from VASP. Up to 21 eV, where both runs are complete, this sum is 6.027 on the coarser mesh and 6.076 on the finer. The table shows how this sum and the oscillator strengths build up with the transitions' energy.

| Up to (eV) | ε₁(0) so far | Electrons' worth of strength |
| --- | --- | --- |
| 2 | 1.290 | 0.55 |
| 3 | 1.952 | 3.41 |
| 4 | 2.913 | 11.37 |
| 5 | 3.760 | 22.75 |
| 6 | 4.332 | 34.11 |
| 7 | 4.745 | 45.66 |
| 8 | 5.116 | 59.58 |
| 9 | 5.396 | 72.84 |
| 10 | 5.542 | 81.47 |
| 12 | 5.675 | 92.01 |
| 14 | 5.789 | 104.81 |
| 16 | 5.892 | 120.29 |
| 18 | 5.977 | 136.45 |
| 20 | 6.044 | 152.53 |
| 22 | 6.110 | 171.85 |
| 24 | 6.161 | 189.93 |
| 26 | 6.189 | 201.42 |
| 28 | 6.201 | 207.08 |
| 30 | 6.205 | 209.24 |
| all | 6.236 | 254.47 |

A complete set of bands would give about the cell's 590 electrons, so 336 are missing, all in transitions above 23.58 eV. One electron's strength at the energy ΔE adds (4π e² ħ²/mV)/ΔE² = 1.50 eV²/ΔE² to the static permittivity. So the permittivity here is too low, by at most 336 × 1.50/23.58² = 0.91, and by less as far as those transitions lie higher.

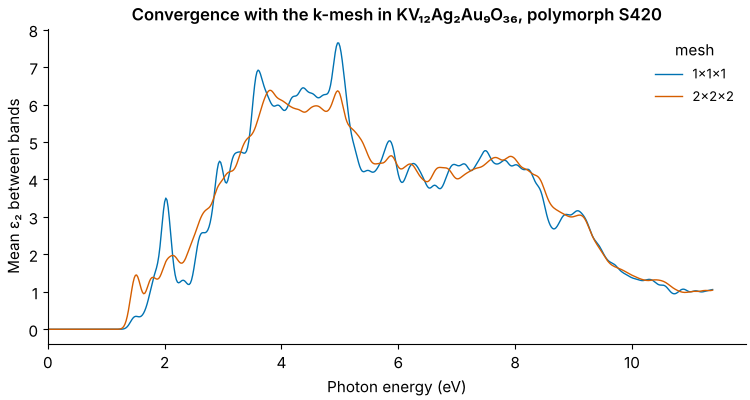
The mean ε₂ of transitions between bands on each k-mesh, as calculated, with no shift and no further smoothing.

#### The gap

The band edges were sought on the finer mesh and in a further run at the held density, at Γ and at the band edges' own points. These are VASP's levels in eV round the gap, where the edges and the least direct gap lie.

```
 k-point     2 :      -0.3333    0.3333    0.0000
  band No.  band energies     occupation
    294       2.3711      2.00000
    295       2.6833      2.00000
    296       4.0795      0.00000
    297       4.1370      0.00000
 k-point     2 :       0.5000    0.0000    0.0000
  band No.  band energies     occupation
    294       2.5427      2.00000
    295       2.6111      2.00000
    296       4.0474      0.00000
    297       4.1603      0.00000
```

So r²SCAN+rVV10 has the valence top at (-0.333, 0.333, 0) and the conduction bottom at (0.5, 0, 0), and its gap is 4.0474 − 2.6833 = 1.364 eV. The least direct gap is 1.396 eV, at (-0.333, 0.333, 0).

A semilocal functional tends to make gaps too narrow, so the levels were calculated again in the hybrid HSE06. A gap needs fewer k-points than a spectrum does. It was run at 500 eV on a 2×2×1 mesh, with the band edges' own points added at no weight where the mesh lacks them. r²SCAN was run first with the same settings and no rVV10, to give the starting orbitals and a gap to compare with.

```
 k-point     5 :      -0.3333    0.3333    0.0000
  band No.  band energies     occupation
    294       2.3893      2.00000
    295       2.7019      2.00000
    296       4.1001      0.00000
    297       4.1573      0.00000
 k-point     2 :       0.5000    0.0000    0.0000
  band No.  band energies     occupation
    294       2.5615      2.00000
    295       2.6307      2.00000
    296       4.0681      0.00000
    297       4.1807      0.00000
```

Its gap is 4.0681 − 2.7019 = 1.366 eV, and its least direct gap among these few points 1.398 eV. The hybrid then took these settings and cycles.

```
ENCUT = 500
NBANDS = 344
GGA = PE
LHFCALC = True
HFSCREEN = 0.20787
PRECFOCK = Fast
```

```
       N       E                     dE             d eps       ncg     rms          rms(c)
DAV:   1    -0.518846609691E+03   -0.51885E+03   -0.11410E+01  7728   0.331E+01    0.148E+01
DAV:   2    -0.518162655946E+03    0.68395E+00   -0.17767E+00  7736   0.138E+01    0.106E+01
DAV:   3    -0.518298657219E+03   -0.13600E+00   -0.89071E-01  7920   0.668E+00    0.825E+00
DAV:   4    -0.518265921677E+03    0.32736E-01   -0.17512E-01  7016   0.386E+00    0.644E+00
DAV:   5    -0.518269959183E+03   -0.40375E-02   -0.10842E-01  7064   0.177E+00    0.510E+00
DAV:   6    -0.518272113322E+03   -0.21541E-02   -0.18955E-02  5688   0.127E+00    0.399E+00
DAV:   7    -0.518270829032E+03    0.12843E-02   -0.25757E-03  3232   0.695E-01    0.307E+00
DAV:   8    -0.518270927980E+03   -0.98948E-04   -0.18469E-03  3072   0.471E-01
   1 F= -.51827093E+03 E0= -.51827093E+03  d E =-.557697E-30
```

These are its levels at every point that was run.

```
 k-point     1 :       0.0000    0.0000    0.0000
  band No.  band energies     occupation
    294       2.1537      2.00000
    295       2.2972      2.00000
    296       4.5077      0.00000
    297       4.6358      0.00000
 k-point     2 :       0.5000    0.0000    0.0000
  band No.  band energies     occupation
    294       2.2214      2.00000
    295       2.3043      2.00000
    296       4.4725      0.00000
    297       4.5881      0.00000
 k-point     3 :       0.0000    0.5000    0.0000
  band No.  band energies     occupation
    294       2.0345      2.00000
    295       2.3478      2.00000
    296       4.5124      0.00000
    297       4.5779      0.00000
 k-point     4 :       0.5000    0.5000    0.0000
  band No.  band energies     occupation
    294       1.9749      2.00000
    295       2.3350      2.00000
    296       4.4911      0.00000
    297       4.5345      0.00000
 k-point     5 :      -0.3333    0.3333    0.0000
  band No.  band energies     occupation
    294       2.0279      2.00000
    295       2.3860      2.00000
    296       4.4989      0.00000
    297       4.5742      0.00000
 k-point     6 :       0.3333    0.0000    0.0000
  band No.  band energies     occupation
    294       2.1881      2.00000
    295       2.3221      2.00000
    296       4.4800      0.00000
    297       4.6070      0.00000
```

The valence top lies at (-0.333, 0.333, 0) and the conduction bottom at (0.5, 0, 0), so the gap is 4.4725 − 2.3860 = 2.087 eV. Among these points the least direct gap is 2.113 eV, at (-0.333, 0.333, 0). At the same settings the hybrid thus changes the gap by +0.720 eV. Those settings, with no rVV10, a lower cutoff and fewer points, take the gap from r²SCAN+rVV10's 1.364 to 1.366 eV, which no error bar here covers. Against the gap of the spectrum's own bands, HSE06's lies 2.0865 − 1.3641 = 0.7224 eV higher. Moving all their empty levels up by that puts their least direct gap at 1.396 + 0.722 = 2.12 eV.

For an error bar both were run again on a 1×1×1 mesh. First r²SCAN, then HSE06:

```
 k-point     2 :      -0.3333    0.3333    0.0000
  band No.  band energies     occupation
    294       2.3839      2.00000
    295       2.6947      1.99997
    296       4.1068      0.00000
    297       4.1642      0.00000
 k-point     3 :       0.3333    0.0000    0.0000
  band No.  band energies     occupation
    294       2.5156      2.00000
    295       2.6467      2.00000
    296       4.0851      0.00000
    297       4.2038      0.00000
```

```
 k-point     2 :      -0.3333    0.3333    0.0000
  band No.  band energies     occupation
    294       2.0470      2.00000
    295       2.3988      2.00000
    296       4.4903      0.00000
    297       4.5704      0.00000
 k-point     3 :       0.3333    0.0000    0.0000
  band No.  band energies     occupation
    294       2.1828      2.00000
    295       2.3249      2.00000
    296       4.4781      0.00000
    297       4.6068      0.00000
```

Here the gaps are 4.0851 − 2.6947 = 1.390 eV and 4.4781 − 2.3988 = 2.079 eV, so the hybrid's change is +0.689 eV. HSE06's gaps on the two meshes differ by |2.0865 − 2.0793| = 0.0072 eV.

Heavy atoms' orbitals make up part of the band edges, so r²SCAN was also run with spinors and spin–orbit coupling, self-consistently on a 2×2×1 mesh with the band edges' own points added. Without the coupling it gave edges that are already printed above. These are the edges with it, where each level holds one electron.

```
 k-point     5 :      -0.3333    0.3333    0.0000
  band No.  band energies     occupation
    587       2.4765      1.00000
    588       2.5000      1.00000
    589       2.7829      1.00000
    590       2.7850      1.00000
    591       4.1051      0.00000
    592       4.1092      0.00000
    593       4.1627      0.00000
    594       4.1661      0.00000
 k-point     2 :       0.5000    0.0000    0.0000
  band No.  band energies     occupation
    587       2.6564      1.00000
    588       2.6564      1.00000
    589       2.7136      1.00000
    590       2.7136      1.00000
    591       4.0748      0.00000
    592       4.0748      0.00000
    593       4.1869      0.00000
    594       4.1869      0.00000
```

The gap goes from 4.0681 − 2.7019 = 1.366 eV to 4.0748 − 2.7850 = 1.290 eV, a change of -0.076 eV. Added to HSE06's gap, that gives 2.01 eV. The spectrum below leaves the coupling out.

#### Which transitions are allowed

A transition's oscillator strength along an axis is f = ΔE |r|² / (ħ²/2m), with r the dipole between its two states, read from VASP's file WAVEDER. It is added up over degenerate levels, for one spin. ħ²/2m is 3.810 eV Å². Here and below, physical constants are CODATA's. V1 is the highest filled band and C1 the lowest empty one. Here a transition counts as allowed if f reaches 0.05 along some axis, as forbidden if it stays under 0.001, and as weak in between. These are the lowest at the points of the further run, among those from at most the 11 highest filled bands to at most the 7 lowest empty ones, with r²SCAN+rVV10's own energies.

At (0.5, 0.5, 0):

| ΔE (eV) | From | To | r² along x, y, z (Å²) | f along x | f along y | f along z | Kind |
| --- | --- | --- | --- | --- | --- | --- | --- |
| 1.434 | V1 (Au d 64% and O p 15%) | C1 (V d 78% and O p 13%) | 0.3175, 0.0012, 0.0013 | 0.1195 | 0.0004 | 0.0005 | allowed |
| 1.471 | V1 (Au d 64% and O p 15%) | C2 (V d 78% and O p 12%) | 0.7233, 0.0245, 0.0010 | 0.2792 | 0.0095 | 0.0004 | allowed |
| 1.698 | V1 (Au d 64% and O p 15%) | C3 (V d 77% and O p 17%) | 0.0017, 0.0022, 0.0169 | 0.0008 | 0.0010 | 0.0075 | weak |
| 1.707 | V1 (Au d 64% and O p 15%) | C4 (V d 74% and O p 18%) | 0.0361, 0.0008, 0.0301 | 0.0162 | 0.0003 | 0.0135 | weak |
| 1.735 | V1 (Au d 64% and O p 15%) | C5 (V d 75% and O p 17%) | 0.0332, 0.0007, 0.0002 | 0.0151 | 0.0003 | 0.0001 | weak |
| 1.744 | V1 (Au d 64% and O p 15%) | C6 (V d 75% and O p 18%) | 0.1409, 0.0067, 0.0009 | 0.0645 | 0.0031 | 0.0004 | allowed |
| 1.747 | V2 (Au d 46%, Ag d 21% and O p 16%) | C1 (V d 78% and O p 13%) | 0.0707, 0.1592, 0.0579 | 0.0324 | 0.0730 | 0.0266 | allowed |
| 1.764 | V3 (Au d 52%, Ag d 15%, O p 13% and V d 11%) | C1 (V d 78% and O p 13%) | 0.1627, 0.1843, 0.0001 | 0.0753 | 0.0854 | 0.0001 | allowed |
| 1.784 | V2 (Au d 46%, Ag d 21% and O p 16%) | C2 (V d 78% and O p 12%) | 0.0033, 0.0115, 0.0017 | 0.0015 | 0.0054 | 0.0008 | weak |
| 1.801 | V3 (Au d 52%, Ag d 15%, O p 13% and V d 11%) | C2 (V d 78% and O p 12%) | 0.1192, 0.0055, 0.0043 | 0.0563 | 0.0026 | 0.0020 | allowed |
| 1.806 | V1 (Au d 64% and O p 15%) | C7 (V d 76% and O p 17%) | 0.0387, 0.0038, 0.0044 | 0.0183 | 0.0018 | 0.0021 | weak |
| 1.828 | V4 (Ag d 39%, Au d 25% and O p 20%) | C1 (V d 78% and O p 13%) | 0.0595, 0.0253, 0.0014 | 0.0286 | 0.0121 | 0.0007 | weak |

At (-0.333, 0.333, 0):

| ΔE (eV) | From | To | r² along x, y, z (Å²) | f along x | f along y | f along z | Kind |
| --- | --- | --- | --- | --- | --- | --- | --- |
| 1.396 | V1 (Au d 61% and O p 15%) | C1 (V d 77% and O p 13%) | 0.2767, 0.1200, 0.0267 | 0.1014 | 0.0440 | 0.0098 | allowed |
| 1.454 | V1 (Au d 61% and O p 15%) | C2 (V d 78% and O p 14%) | 0.0113, 0.0094, 0.0186 | 0.0043 | 0.0036 | 0.0071 | weak |
| 1.580 | V1 (Au d 61% and O p 15%) | C3 (V d 76% and O p 14%) | 0.2813, 0.0164, 0.0382 | 0.1167 | 0.0068 | 0.0158 | allowed |
| 1.652 | V1 (Au d 61% and O p 15%) | C4 (V d 76% and O p 17%) | 0.0077, 0.0080, 0.0390 | 0.0033 | 0.0035 | 0.0169 | weak |
| 1.664 | V1 (Au d 61% and O p 15%) | C5 (V d 75% and O p 19%) | 0.0066, 0.0037, 0.0188 | 0.0029 | 0.0016 | 0.0082 | weak |
| 1.708 | V2 (Au d 59% and O p 12%) | C1 (V d 77% and O p 13%) | 0.0827, 0.0216, 0.0130 | 0.0371 | 0.0097 | 0.0058 | weak |
| 1.766 | V2 (Au d 59% and O p 12%) | C2 (V d 78% and O p 14%) | 0.0265, 0.0348, 0.0050 | 0.0123 | 0.0161 | 0.0023 | weak |
| 1.774 | V1 (Au d 61% and O p 15%) | C6 (V d 77% and O p 16%) | 0.0116, 0.0650, 0.0573 | 0.0054 | 0.0303 | 0.0267 | weak |
| 1.808 | V3 (Ag d 53%, O p 22% and V d 11%) | C1 (V d 77% and O p 13%) | 0.0277, 0.0035, 0.0126 | 0.0132 | 0.0017 | 0.0060 | weak |
| 1.855 | V1 (Au d 61% and O p 15%) | C7 (V d 79% and O p 14%) | 0.0004, 0.0184, 0.0192 | 0.0002 | 0.0090 | 0.0094 | weak |
| 1.865 | V3 (Ag d 53%, O p 22% and V d 11%) | C2 (V d 78% and O p 14%) | 0.0088, 0.0012, 0.0125 | 0.0043 | 0.0006 | 0.0061 | weak |
| 1.893 | V2 (Au d 59% and O p 12%) | C3 (V d 76% and O p 14%) | 0.1316, 0.0017, 0.0178 | 0.0654 | 0.0008 | 0.0089 | allowed |

At (0.333, 0, 0):

| ΔE (eV) | From | To | r² along x, y, z (Å²) | f along x | f along y | f along z | Kind |
| --- | --- | --- | --- | --- | --- | --- | --- |
| 1.424 | V1 (Au d 63% and O p 15%) | C1 (V d 78% and O p 12%) | 0.4777, 0.0076, 0.0014 | 0.1785 | 0.0029 | 0.0005 | allowed |
| 1.543 | V1 (Au d 63% and O p 15%) | C2 (V d 77% and O p 14%) | 0.2046, 0.0063, 0.0040 | 0.0829 | 0.0026 | 0.0016 | allowed |
| 1.554 | V2 (Au d 62% and O p 13%) | C1 (V d 78% and O p 12%) | 0.0861, 0.0779, 0.0039 | 0.0351 | 0.0318 | 0.0016 | weak |
| 1.660 | V1 (Au d 63% and O p 15%) | C3 (V d 75% and O p 17%) | 0.0379, 0.0263, 0.0075 | 0.0165 | 0.0115 | 0.0033 | weak |
| 1.673 | V2 (Au d 62% and O p 13%) | C2 (V d 77% and O p 14%) | 0.1850, 0.0494, 0.0253 | 0.0812 | 0.0217 | 0.0111 | allowed |
| 1.694 | V1 (Au d 63% and O p 15%) | C4 (V d 76% and O p 17%) | 0.0557, 0.0135, 0.0055 | 0.0248 | 0.0060 | 0.0024 | weak |
| 1.718 | V1 (Au d 63% and O p 15%) | C5 (V d 77% and O p 17%) | 0.0543, 0.0027, 0.0078 | 0.0245 | 0.0012 | 0.0035 | weak |
| 1.790 | V2 (Au d 62% and O p 13%) | C3 (V d 75% and O p 17%) | 0.0611, 0.0172, 0.0006 | 0.0287 | 0.0081 | 0.0003 | weak |
| 1.790 | V3 (Ag d 57%, O p 23% and V d 11%) | C1 (V d 78% and O p 12%) | 0.0009, 0.0080, 0.0055 | 0.0004 | 0.0037 | 0.0026 | weak |
| 1.807 | V1 (Au d 63% and O p 15%) | C6 (V d 75% and O p 17%) | 0.0008, 0.0031, 0.0071 | 0.0004 | 0.0015 | 0.0034 | weak |
| 1.824 | V2 (Au d 62% and O p 13%) | C4 (V d 76% and O p 17%) | 0.0256, 0.0188, 0.0016 | 0.0123 | 0.0090 | 0.0008 | weak |
| 1.848 | V2 (Au d 62% and O p 13%) | C5 (V d 77% and O p 17%) | 0.0016, 0.0023, 0.0312 | 0.0008 | 0.0011 | 0.0151 | weak |

At Γ:

| ΔE (eV) | From | To | r² along x, y, z (Å²) | f along x | f along y | f along z | Kind |
| --- | --- | --- | --- | --- | --- | --- | --- |
| 1.478 | V1 (Au d 62% and O p 14%) | C1 (V d 73% and O p 14%) | 0.1102, 0.0001, 0.0124 | 0.0428 | 0.0000 | 0.0048 | weak |
| 1.579 | V1 (Au d 62% and O p 14%) | C2 (V d 76% and O p 16%) | 0.0008, 0.0162, 0.0240 | 0.0003 | 0.0067 | 0.0099 | weak |
| 1.641 | V2 (Au d 60%, V d 14% and O p 12%) | C1 (V d 73% and O p 14%) | 0.0015, 0.0217, 0.0004 | 0.0006 | 0.0094 | 0.0002 | weak |
| 1.660 | V1 (Au d 62% and O p 14%) | C3 (V d 74% and O p 17%) | 0.0023, 0.0018, 0.0423 | 0.0010 | 0.0008 | 0.0184 | weak |
| 1.707 | V1 (Au d 62% and O p 14%) | C4 (V d 76% and O p 18%) | 0.0008, 0.0053, 0.0148 | 0.0003 | 0.0024 | 0.0066 | weak |
| 1.742 | V2 (Au d 60%, V d 14% and O p 12%) | C2 (V d 76% and O p 16%) | 0.0092, 0.1021, 0.0084 | 0.0042 | 0.0467 | 0.0038 | weak |
| 1.751 | V1 (Au d 62% and O p 14%) | C5 (V d 75% and O p 17%) | 0.0147, 0.0126, 0.0030 | 0.0068 | 0.0058 | 0.0014 | weak |
| 1.822 | V2 (Au d 60%, V d 14% and O p 12%) | C3 (V d 74% and O p 17%) | 0.0074, 0.2241, 0.0146 | 0.0035 | 0.1072 | 0.0070 | allowed |
| 1.841 | V1 (Au d 62% and O p 14%) | C6 (V d 76% and O p 16%) | 0.0003, 0.0398, 0.0256 | 0.0001 | 0.0192 | 0.0124 | weak |
| 1.847 | V3 (Au d 49%, O p 17% and Ag d 16%) | C1 (V d 73% and O p 14%) | 0.0243, 0.0021, 0.0224 | 0.0118 | 0.0010 | 0.0109 | weak |
| 1.869 | V2 (Au d 60%, V d 14% and O p 12%) | C4 (V d 76% and O p 18%) | 0.0004, 0.0118, 0.0002 | 0.0002 | 0.0058 | 0.0001 | weak |
| 1.871 | V4 (Ag d 49%, O p 22%, Au d 13% and V d 11%) | C1 (V d 73% and O p 14%) | 0.0003, 0.0016, 0.0079 | 0.0001 | 0.0008 | 0.0039 | weak |

The lowest transition, at (-0.333, 0.333, 0), goes from Au d 61% and O p 15% to V d 77% and O p 13%. It is allowed, with f = 0.101 along x.

#### The spectrum

These are rows of VASP's imaginary part, every 0.1 eV and then every 0.5, on the 2×2×2 mesh, from just under the gap, before any shift.

```
  frequency dependent IMAGINARY DIELECTRIC FUNCTION (independent particle, no local field effects) density-density
     E(ev)      X         Y         Z
    1.100000    0.000015    0.000001    0.000000
    1.200000    0.004763    0.000502    0.000122
    1.300000    0.224466    0.030636    0.007318
    1.400000    1.778020    0.299651    0.089184
    1.500000    3.230244    0.648194    0.368888
    1.600000    1.892401    0.611383    0.663395
    1.700000    1.298334    1.109674    0.871025
    1.800000    1.248789    1.771232    1.120340
    1.900000    0.911774    1.563698    1.636440
    2.000000    1.098956    1.782472    2.354365
    2.100000    1.128069    2.003488    2.597285
    2.200000    1.122825    2.105323    2.496673
    2.300000    1.051956    2.052707    2.229426
    2.400000    1.183379    2.710383    2.303129
    2.500000    1.336670    3.257920    2.836782
    2.600000    1.637203    3.718373    3.328124
    2.700000    2.021215    3.807910    3.717912
    2.800000    2.461265    3.615405    3.904552
    2.900000    3.101602    4.082616    4.130903
    3.000000    3.487274    4.403798    4.228149
    3.100000    4.006513    4.342568    4.259737
    3.200000    4.189115    4.424151    4.257890
    3.300000    4.350159    4.954753    4.872983
    3.400000    4.269595    5.366249    5.505580
    3.500000    4.018090    5.918558    5.777698
    3.600000    3.956274    6.606013    6.249254
    3.700000    4.025622    7.250915    6.996407
    3.800000    4.338149    7.625162    7.225029
    3.900000    4.791444    7.092636    6.873685
    4.000000    4.801028    6.712963    6.811761
    4.100000    4.719694    6.722335    6.500677
    4.200000    4.847234    6.652113    6.238529
    4.300000    4.923491    6.527296    6.147297
    4.400000    4.953662    6.340302    6.087679
    4.500000    5.217167    6.296912    6.223931
    4.600000    5.327145    6.384539    6.179184
    4.700000    5.647998    6.031712    5.931973
    4.800000    5.809350    5.694875    6.028170
    4.900000    6.080736    6.095391    6.412896
    5.000000    5.929329    6.394276    6.461216
    5.100000    5.435053    5.703483    5.772228
    5.200000    5.378528    5.373176    5.412235
    5.300000    5.119207    5.200011    5.263905
    5.400000    4.936065    4.906844    4.990464
    5.500000    4.687130    4.548204    4.563111
    5.600000    4.582017    4.393822    4.313596
    5.700000    4.706392    4.273976    4.287960
    5.800000    4.858078    4.298689    4.439662
    5.900000    4.991979    4.366704    4.472283
    6.000000    4.528008    4.351390    4.129622
    6.100000    4.290172    4.494996    4.180834
    6.200000    4.290510    4.586061    4.290381
    6.300000    4.064978    4.473809    4.230510
    6.400000    3.683106    4.307135    4.148880
    6.500000    3.658444    4.143959    4.047766
    6.600000    4.175569    4.200956    4.125241
    6.700000    4.424725    4.369574    4.160984
    6.800000    4.549215    4.243162    4.120425
    6.900000    4.559475    4.032075    4.012851
    7.000000    4.099326    3.939087    4.025465
    7.100000    4.046064    4.057282    4.163991
    7.200000    4.074534    4.212195    4.305657
    7.300000    3.992900    4.438747    4.419190
    7.400000    3.905701    4.542853    4.528495
    7.500000    3.765794    4.766326    4.736509
    7.600000    3.721783    5.049846    4.878053
    7.700000    3.780616    5.049418    4.892457
    7.800000    3.952633    4.884062    4.747110
    7.900000    4.133798    4.861477    4.809327
    8.000000    4.119871    4.748806    4.761070
    8.100000    3.914202    4.633081    4.494792
    8.200000    3.884746    4.492343    4.409534
    8.300000    3.804812    4.313499    4.322592
    8.400000    3.773654    4.263104    4.152094
    8.500000    3.491629    3.936762    3.791740
    8.600000    3.122146    3.487777    3.439068
    8.700000    3.098873    3.205121    3.289430
    8.800000    3.108837    3.083092    3.136025
    8.900000    3.164386    2.933263    2.951088
    9.000000    3.046067    2.989666    2.968030
    9.100000    2.852269    3.096951    3.202442
    9.200000    2.717489    2.961187    3.115219
    9.300000    2.470512    2.550172    2.677079
    9.400000    2.265510    2.226835    2.292466
    9.500000    2.081482    2.023996    1.957768
    9.600000    1.942411    1.751173    1.696399
    9.700000    1.894948    1.587135    1.546672
    9.800000    1.874047    1.486097    1.463809
    9.900000    1.758924    1.413248    1.402915
   10.000000    1.554413    1.426234    1.347665
   10.100000    1.438140    1.387264    1.299293
   10.200000    1.389025    1.287040    1.281651
   10.300000    1.355820    1.264018    1.288214
   10.400000    1.357415    1.317952    1.278719
   10.500000    1.285047    1.325887    1.284837
   10.600000    1.171713    1.264512    1.237942
   10.700000    1.060337    1.147950    1.119025
   10.800000    1.032522    1.032386    1.006690
   10.900000    1.023374    0.974864    0.953593
   11.000000    1.013022    1.009321    0.976024
   11.100000    0.998028    1.049698    0.988348
   11.200000    1.003460    1.069382    1.012203
   11.300000    1.041667    1.041468    1.013673
   11.500000    1.217047    1.038150    1.042215
   12.000000    1.108265    1.049653    0.987712
   12.500000    1.106040    1.076396    1.093704
   13.000000    1.263512    1.175497    1.125769
   13.500000    1.328765    1.189804    1.203911
   14.000000    1.216197    1.082129    1.153611
   14.500000    1.181204    1.133435    1.189889
   15.000000    1.243515    1.249754    1.327876
   15.500000    1.188522    1.234657    1.254740
   16.000000    1.256498    1.156620    1.130032
   16.500000    1.216194    1.121225    1.137009
   17.000000    1.221031    1.101913    1.097578
   17.500000    1.081510    1.033738    1.031859
   18.000000    1.083861    1.015520    1.029886
   18.500000    1.114104    1.003148    0.958781
   19.000000    1.023844    1.039028    1.017191
   19.500000    0.942089    1.007350    1.006423
   20.000000    0.883559    0.985237    1.017335
   20.500000    0.939220    1.011974    1.043120
   21.000000    1.112634    1.333381    1.229396
   21.500000    1.176630    1.183078    1.267530
   22.000000    1.088757    0.992741    1.035603
   22.500000    1.083038    0.956294    0.950652
   23.000000    1.120775    0.893535    0.878516
   23.500000    0.963638    0.764487    0.773979
```

Every transition under 30 eV was moved up by the 0.722 eV that brings the gap to HSE06's, with its dipole kept, and ε₁ was found again. That takes the mean static permittivity from 6.24 to 5.52, with principal values from 5.00 to 6.36.

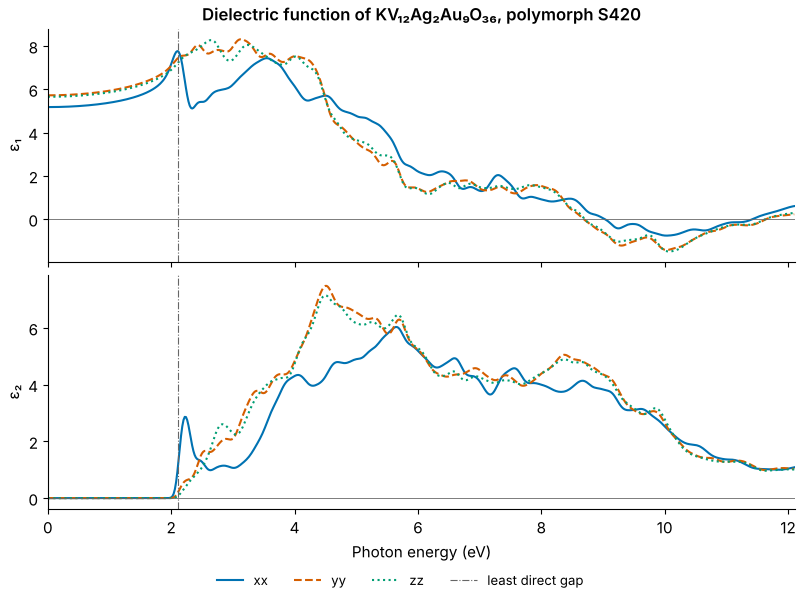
The real (top) and imaginary (bottom) diagonal parts of the dielectric tensor from independent transitions in r²SCAN+rVV10, moved up by 0.72 eV to HSE06's gap, smoothed by 0.05 eV.

The table gives the tensor that results, in the axes above, each value as a mean over 0.02 eV. The complex index is n + ik = √ε, the absorption coefficient is α = 4πk/λ, and the reflectance face on is |(√ε − 1)/(√ε + 1)|². In the table n, k and α are those of the mean of the tensor's diagonal, and R is the mean over its three principal polarisations.

| Energy (eV) | ε₁ xx | ε₁ yy | ε₁ zz | ε₁ xy | ε₁ xz | ε₁ yz | ε₂ xx | ε₂ yy | ε₂ zz | ε₂ xy | ε₂ xz | ε₂ yz | n | k | α (1/µm) | R (%) |
| --- | --- | --- | --- | --- | --- | --- | --- | --- | --- | --- | --- | --- | --- | --- | --- | --- |
| 0.0 | 5.18 | 5.72 | 5.65 | -0.03 | 0.02 | 0.68 | 0.00 | 0.00 | 0.00 | 0.00 | 0.00 | 0.00 | 2.348 | 0.000 | 0.00 | 16.2 |
| 0.5 | 5.22 | 5.77 | 5.70 | -0.03 | 0.02 | 0.68 | 0.00 | 0.00 | 0.00 | 0.00 | 0.00 | 0.00 | 2.359 | 0.000 | 0.00 | 16.3 |
| 1.0 | 5.38 | 5.93 | 5.86 | -0.03 | 0.02 | 0.70 | 0.00 | 0.00 | 0.00 | 0.00 | 0.00 | 0.00 | 2.392 | 0.000 | 0.00 | 16.8 |
| 1.2 | 5.48 | 6.04 | 5.96 | -0.04 | 0.03 | 0.72 | 0.00 | 0.00 | 0.00 | 0.00 | 0.00 | 0.00 | 2.414 | 0.000 | 0.00 | 17.1 |
| 1.3 | 5.55 | 6.11 | 6.03 | -0.04 | 0.03 | 0.72 | 0.00 | 0.00 | 0.00 | 0.00 | 0.00 | 0.00 | 2.428 | 0.000 | 0.00 | 17.3 |
| 1.4 | 5.63 | 6.18 | 6.10 | -0.04 | 0.03 | 0.73 | 0.00 | 0.00 | 0.00 | 0.00 | 0.00 | 0.00 | 2.443 | 0.000 | 0.00 | 17.5 |
| 1.5 | 5.72 | 6.27 | 6.18 | -0.04 | 0.03 | 0.74 | 0.00 | 0.00 | 0.00 | 0.00 | 0.00 | 0.00 | 2.461 | 0.000 | 0.00 | 17.7 |
| 1.6 | 5.84 | 6.37 | 6.27 | -0.04 | 0.03 | 0.75 | 0.00 | 0.00 | 0.00 | 0.00 | 0.00 | 0.00 | 2.482 | 0.000 | 0.00 | 18.0 |
| 1.7 | 5.99 | 6.48 | 6.38 | -0.04 | 0.03 | 0.76 | 0.00 | 0.00 | 0.00 | 0.00 | 0.00 | 0.00 | 2.507 | 0.000 | 0.00 | 18.4 |
| 1.8 | 6.19 | 6.63 | 6.51 | -0.04 | 0.03 | 0.77 | 0.00 | 0.00 | 0.00 | 0.00 | 0.00 | 0.00 | 2.538 | 0.000 | 0.00 | 18.8 |
| 1.9 | 6.49 | 6.81 | 6.67 | -0.04 | 0.03 | 0.78 | 0.00 | 0.00 | 0.00 | 0.00 | 0.00 | 0.00 | 2.580 | 0.000 | 0.00 | 19.4 |
| 2.0 | 7.12 | 7.07 | 6.88 | -0.03 | 0.04 | 0.77 | 0.00 | 0.00 | 0.00 | 0.00 | 0.00 | 0.00 | 2.650 | 0.000 | 0.00 | 20.4 |
| 2.1 | 8.03 | 7.45 | 7.19 | -0.04 | 0.04 | 0.77 | 0.00 | 0.00 | 0.00 | 0.00 | 0.00 | 0.00 | 2.749 | 0.000 | 0.00 | 21.7 |
| 2.2 | 6.92 | 7.57 | 7.52 | -0.08 | -0.01 | 0.86 | 3.17 | 0.61 | 0.30 | 0.02 | 0.04 | -0.09 | 2.720 | 0.250 | 5.56 | 22.1 |
| 2.3 | 4.90 | 7.59 | 7.67 | -0.07 | -0.02 | 0.90 | 2.36 | 0.64 | 0.60 | 0.00 | -0.01 | -0.06 | 2.602 | 0.231 | 5.38 | 20.4 |
| 2.4 | 5.36 | 8.09 | 7.81 | -0.07 | -0.01 | 0.98 | 1.27 | 0.93 | 0.83 | 0.01 | -0.05 | -0.10 | 2.669 | 0.189 | 4.59 | 20.7 |
| 2.5 | 5.38 | 7.92 | 8.01 | -0.13 | 0.04 | 1.15 | 1.36 | 1.71 | 1.06 | 0.04 | -0.12 | 0.10 | 2.678 | 0.257 | 6.50 | 20.9 |
| 2.6 | 5.56 | 7.56 | 8.25 | -0.17 | 0.19 | 0.82 | 0.93 | 1.60 | 1.49 | -0.09 | -0.09 | 0.35 | 2.681 | 0.250 | 6.59 | 21.0 |
| 2.7 | 5.90 | 7.82 | 8.29 | 0.01 | 0.21 | 0.51 | 1.05 | 1.70 | 2.17 | -0.14 | 0.07 | 0.01 | 2.726 | 0.301 | 8.22 | 21.8 |
| 2.8 | 5.97 | 7.82 | 7.75 | 0.03 | 0.09 | 0.55 | 1.14 | 1.99 | 2.65 | 0.07 | 0.13 | -0.47 | 2.703 | 0.356 | 10.10 | 21.8 |
| 2.9 | 6.01 | 7.69 | 7.31 | -0.17 | 0.07 | 1.18 | 1.15 | 2.13 | 2.55 | 0.09 | 0.04 | -0.92 | 2.672 | 0.364 | 10.69 | 21.7 |
| 3.0 | 6.19 | 7.94 | 7.32 | -0.23 | 0.17 | 1.83 | 1.04 | 2.00 | 2.26 | -0.05 | 0.11 | -0.62 | 2.694 | 0.328 | 9.97 | 21.6 |
| 3.1 | 6.53 | 8.37 | 7.73 | -0.19 | 0.09 | 2.17 | 1.13 | 2.55 | 2.23 | -0.15 | 0.24 | -0.20 | 2.769 | 0.355 | 11.15 | 22.5 |
| 3.2 | 6.77 | 8.26 | 8.06 | -0.15 | -0.04 | 2.29 | 1.31 | 3.12 | 2.70 | -0.17 | 0.26 | 0.44 | 2.806 | 0.424 | 13.74 | 23.1 |
| 3.3 | 7.06 | 8.05 | 8.02 | -0.18 | -0.16 | 1.85 | 1.56 | 3.63 | 3.25 | -0.27 | 0.20 | 0.88 | 2.821 | 0.498 | 16.67 | 23.7 |
| 3.4 | 7.25 | 7.55 | 7.82 | 0.06 | -0.23 | 1.51 | 1.94 | 3.84 | 3.63 | -0.40 | 0.11 | 0.74 | 2.802 | 0.560 | 19.30 | 24.0 |
| 3.5 | 7.43 | 7.47 | 7.60 | 0.21 | -0.21 | 1.61 | 2.35 | 3.62 | 3.87 | -0.20 | -0.04 | 0.48 | 2.800 | 0.586 | 20.78 | 24.1 |
| 3.6 | 7.43 | 7.71 | 7.39 | 0.11 | -0.12 | 2.08 | 2.96 | 3.96 | 4.12 | -0.12 | -0.05 | 0.56 | 2.817 | 0.653 | 23.82 | 24.7 |
| 3.7 | 7.23 | 7.45 | 7.21 | 0.19 | -0.19 | 2.31 | 3.38 | 4.35 | 4.16 | -0.19 | -0.10 | 1.24 | 2.792 | 0.709 | 26.60 | 24.5 |
| 3.8 | 7.02 | 7.21 | 7.10 | 0.29 | -0.06 | 1.83 | 3.89 | 4.37 | 4.27 | -0.03 | -0.24 | 1.80 | 2.771 | 0.753 | 29.02 | 24.5 |
| 3.9 | 6.51 | 7.38 | 7.25 | 0.23 | 0.06 | 1.38 | 4.18 | 4.37 | 4.21 | 0.10 | -0.19 | 1.69 | 2.764 | 0.769 | 30.41 | 24.8 |
| 4.0 | 6.17 | 7.56 | 7.57 | 0.11 | 0.12 | 1.42 | 4.31 | 4.82 | 4.70 | 0.16 | -0.18 | 1.59 | 2.790 | 0.826 | 33.50 | 25.5 |
| 4.1 | 5.69 | 7.46 | 7.39 | 0.04 | 0.24 | 1.45 | 4.36 | 5.29 | 5.39 | 0.12 | -0.09 | 1.89 | 2.769 | 0.905 | 37.60 | 25.8 |
| 4.2 | 5.43 | 7.41 | 7.03 | 0.07 | 0.23 | 1.12 | 4.06 | 5.76 | 5.71 | 0.10 | 0.04 | 2.04 | 2.741 | 0.944 | 40.20 | 25.9 |
| 4.3 | 5.56 | 7.18 | 6.96 | 0.00 | 0.19 | 1.16 | 3.93 | 6.47 | 6.12 | 0.23 | 0.15 | 2.05 | 2.750 | 1.001 | 43.62 | 26.4 |
| 4.4 | 5.63 | 6.59 | 6.51 | -0.18 | 0.07 | 1.01 | 4.03 | 7.13 | 6.88 | 0.16 | 0.22 | 2.54 | 2.731 | 1.101 | 49.11 | 27.1 |
| 4.5 | 5.74 | 5.61 | 5.51 | -0.23 | -0.07 | 0.45 | 4.25 | 7.59 | 7.24 | -0.02 | 0.21 | 2.81 | 2.656 | 1.197 | 54.61 | 27.7 |
| 4.6 | 5.58 | 4.59 | 4.77 | -0.05 | -0.15 | -0.07 | 4.70 | 7.23 | 6.91 | -0.12 | 0.09 | 2.74 | 2.549 | 1.232 | 57.42 | 27.5 |
| 4.7 | 5.15 | 4.35 | 4.47 | -0.05 | -0.17 | -0.55 | 4.82 | 6.77 | 6.81 | 0.00 | -0.01 | 2.69 | 2.486 | 1.234 | 58.78 | 27.2 |
| 4.8 | 4.97 | 4.18 | 3.95 | 0.00 | -0.09 | -1.10 | 4.74 | 6.73 | 6.63 | -0.08 | -0.15 | 2.38 | 2.431 | 1.241 | 60.38 | 27.3 |
| 4.9 | 4.91 | 3.83 | 3.74 | 0.03 | 0.04 | -1.36 | 4.80 | 6.68 | 6.30 | 0.09 | -0.13 | 1.85 | 2.388 | 1.241 | 61.64 | 27.2 |
| 5.0 | 4.75 | 3.56 | 3.66 | -0.17 | 0.07 | -1.39 | 4.92 | 6.55 | 6.15 | 0.08 | -0.07 | 1.56 | 2.355 | 1.247 | 63.19 | 27.1 |
| 5.1 | 4.70 | 3.30 | 3.56 | -0.21 | 0.08 | -1.72 | 4.91 | 6.40 | 6.09 | -0.11 | -0.07 | 1.28 | 2.325 | 1.247 | 64.47 | 27.2 |
| 5.2 | 4.63 | 3.19 | 3.47 | -0.02 | 0.16 | -1.82 | 5.18 | 6.28 | 6.18 | -0.26 | -0.01 | 0.56 | 2.318 | 1.268 | 66.85 | 27.5 |
| 5.3 | 4.45 | 2.96 | 3.11 | 0.14 | 0.10 | -1.44 | 5.29 | 6.39 | 6.21 | -0.11 | 0.04 | 0.07 | 2.283 | 1.306 | 70.17 | 27.6 |
| 5.4 | 4.31 | 2.46 | 2.91 | 0.12 | 0.12 | -1.17 | 5.58 | 6.16 | 5.99 | 0.03 | 0.09 | -0.02 | 2.231 | 1.324 | 72.44 | 27.4 |
| 5.5 | 3.95 | 2.53 | 2.96 | 0.03 | 0.01 | -1.20 | 5.78 | 5.71 | 5.98 | 0.09 | 0.10 | -0.23 | 2.210 | 1.317 | 73.43 | 27.1 |
| 5.6 | 3.59 | 2.80 | 2.82 | -0.01 | -0.02 | -1.09 | 6.00 | 5.95 | 6.31 | 0.07 | 0.00 | -0.74 | 2.223 | 1.369 | 77.70 | 27.7 |
| 5.7 | 2.86 | 2.15 | 2.08 | -0.06 | 0.13 | -0.34 | 6.05 | 6.45 | 6.56 | 0.18 | -0.08 | -1.30 | 2.138 | 1.485 | 85.81 | 28.9 |
| 5.8 | 2.49 | 1.44 | 1.39 | -0.29 | 0.23 | 0.47 | 5.52 | 5.85 | 5.94 | 0.09 | 0.15 | -0.85 | 1.975 | 1.460 | 85.86 | 28.1 |
| 5.9 | 2.43 | 1.48 | 1.45 | -0.25 | 0.03 | 0.51 | 5.39 | 5.39 | 5.41 | -0.18 | 0.24 | -0.44 | 1.933 | 1.397 | 83.51 | 26.9 |
| 6.0 | 2.17 | 1.43 | 1.43 | -0.08 | -0.05 | 0.56 | 5.19 | 5.24 | 5.30 | -0.19 | 0.16 | -0.35 | 1.895 | 1.383 | 84.10 | 26.5 |
| 6.1 | 2.09 | 1.26 | 1.21 | 0.01 | -0.10 | 0.72 | 4.98 | 5.00 | 5.09 | -0.19 | 0.10 | -0.36 | 1.839 | 1.365 | 84.41 | 26.1 |
| 6.2 | 2.00 | 1.26 | 1.12 | 0.09 | -0.07 | 1.09 | 4.74 | 4.60 | 4.65 | -0.05 | 0.00 | -0.15 | 1.781 | 1.309 | 82.27 | 25.3 |
| 6.3 | 2.15 | 1.46 | 1.37 | -0.04 | 0.01 | 1.14 | 4.56 | 4.40 | 4.32 | 0.07 | 0.00 | 0.34 | 1.786 | 1.239 | 79.10 | 24.1 |
| 6.4 | 2.23 | 1.56 | 1.58 | -0.19 | 0.04 | 0.86 | 4.68 | 4.31 | 4.29 | -0.01 | 0.02 | 0.63 | 1.812 | 1.222 | 79.25 | 23.3 |
| 6.5 | 2.13 | 1.74 | 1.72 | -0.21 | 0.07 | 0.61 | 4.81 | 4.27 | 4.38 | -0.15 | 0.08 | 0.49 | 1.833 | 1.223 | 80.59 | 23.2 |
| 6.6 | 1.82 | 1.76 | 1.51 | -0.14 | -0.02 | 0.90 | 5.00 | 4.37 | 4.52 | -0.24 | 0.16 | 0.36 | 1.821 | 1.272 | 85.10 | 24.3 |
| 6.7 | 1.33 | 1.76 | 1.39 | -0.07 | -0.10 | 1.01 | 4.66 | 4.35 | 4.19 | -0.31 | 0.03 | 0.80 | 1.752 | 1.255 | 85.21 | 23.9 |
| 6.8 | 1.47 | 1.80 | 1.64 | 0.06 | 0.08 | 0.73 | 4.29 | 4.45 | 4.14 | -0.33 | -0.01 | 0.98 | 1.766 | 1.216 | 83.81 | 22.7 |
| 6.9 | 1.48 | 1.67 | 1.62 | 0.17 | 0.07 | 0.60 | 4.32 | 4.60 | 4.29 | -0.27 | 0.20 | 0.97 | 1.771 | 1.244 | 86.98 | 23.1 |
| 7.0 | 1.27 | 1.38 | 1.46 | 0.25 | -0.12 | 0.52 | 4.15 | 4.54 | 4.28 | -0.18 | 0.20 | 1.01 | 1.718 | 1.257 | 89.20 | 23.3 |
| 7.1 | 1.33 | 1.32 | 1.43 | 0.25 | -0.16 | 0.38 | 3.75 | 4.32 | 4.15 | -0.02 | 0.07 | 1.02 | 1.682 | 1.211 | 87.14 | 22.2 |
| 7.2 | 1.81 | 1.34 | 1.44 | 0.09 | -0.09 | 0.25 | 3.59 | 4.18 | 4.06 | 0.08 | 0.01 | 0.96 | 1.697 | 1.162 | 84.80 | 21.1 |
| 7.3 | 2.11 | 1.52 | 1.57 | -0.04 | -0.05 | 0.20 | 4.05 | 4.15 | 4.07 | -0.08 | 0.09 | 0.76 | 1.757 | 1.164 | 86.12 | 21.5 |
| 7.4 | 1.86 | 1.44 | 1.48 | 0.11 | -0.21 | 0.42 | 4.39 | 4.37 | 4.17 | -0.21 | 0.09 | 0.64 | 1.759 | 1.225 | 91.89 | 22.8 |
| 7.5 | 1.62 | 1.22 | 1.41 | 0.20 | -0.17 | 0.60 | 4.53 | 4.28 | 4.14 | -0.08 | -0.13 | 0.75 | 1.726 | 1.250 | 95.00 | 23.4 |
| 7.6 | 1.19 | 1.16 | 1.37 | 0.15 | 0.01 | 0.71 | 4.62 | 4.08 | 4.04 | -0.04 | -0.10 | 0.90 | 1.683 | 1.261 | 97.17 | 23.7 |
| 7.7 | 0.89 | 1.34 | 1.50 | 0.16 | 0.02 | 0.78 | 4.20 | 3.92 | 4.00 | -0.03 | 0.03 | 1.15 | 1.654 | 1.221 | 95.31 | 22.7 |
| 7.8 | 1.05 | 1.51 | 1.58 | 0.16 | -0.09 | 0.66 | 4.03 | 4.03 | 4.12 | -0.03 | 0.07 | 1.47 | 1.684 | 1.206 | 95.37 | 22.0 |
| 7.9 | 1.00 | 1.58 | 1.54 | 0.22 | -0.15 | 0.37 | 4.07 | 4.18 | 4.28 | 0.02 | -0.03 | 1.60 | 1.699 | 1.229 | 98.42 | 22.3 |
| 8.0 | 0.91 | 1.54 | 1.47 | 0.17 | -0.10 | 0.22 | 3.99 | 4.40 | 4.40 | 0.11 | -0.09 | 1.60 | 1.698 | 1.255 | 101.80 | 22.8 |
| 8.1 | 0.83 | 1.43 | 1.40 | 0.11 | -0.06 | 0.05 | 3.93 | 4.52 | 4.50 | 0.12 | -0.13 | 1.69 | 1.689 | 1.278 | 104.89 | 23.1 |
| 8.2 | 0.80 | 1.39 | 1.29 | 0.05 | 0.03 | -0.19 | 3.80 | 4.70 | 4.69 | 0.12 | -0.15 | 1.65 | 1.690 | 1.301 | 108.09 | 23.6 |
| 8.3 | 0.86 | 1.15 | 1.05 | 0.02 | 0.12 | -0.28 | 3.74 | 5.00 | 4.85 | 0.06 | -0.08 | 1.54 | 1.683 | 1.345 | 113.18 | 24.6 |
| 8.4 | 0.93 | 0.68 | 0.71 | 0.07 | 0.11 | -0.37 | 3.76 | 5.08 | 4.91 | 0.02 | 0.04 | 1.59 | 1.647 | 1.392 | 118.49 | 25.5 |
| 8.5 | 0.96 | 0.41 | 0.46 | 0.09 | 0.01 | -0.55 | 3.90 | 4.89 | 4.76 | 0.10 | 0.10 | 1.57 | 1.607 | 1.405 | 121.08 | 25.9 |
| 8.6 | 0.80 | 0.23 | 0.36 | 0.01 | -0.09 | -0.74 | 4.11 | 4.88 | 4.79 | 0.11 | 0.04 | 1.52 | 1.594 | 1.441 | 125.62 | 26.8 |
| 8.7 | 0.47 | -0.04 | -0.01 | 0.02 | -0.06 | -0.95 | 4.16 | 4.78 | 4.80 | 0.06 | -0.06 | 1.39 | 1.537 | 1.490 | 131.40 | 28.2 |
| 8.8 | 0.23 | -0.24 | -0.26 | 0.03 | 0.01 | -1.14 | 3.95 | 4.66 | 4.54 | 0.13 | -0.06 | 1.15 | 1.466 | 1.496 | 133.43 | 28.8 |
| 8.9 | 0.20 | -0.47 | -0.34 | -0.08 | 0.00 | -1.14 | 3.87 | 4.53 | 4.43 | 0.10 | -0.04 | 0.75 | 1.428 | 1.498 | 135.12 | 29.5 |
| 9.0 | 0.04 | -0.61 | -0.56 | -0.06 | 0.03 | -0.79 | 3.83 | 4.33 | 4.35 | 0.01 | -0.06 | 0.59 | 1.380 | 1.511 | 137.87 | 30.3 |
| 9.1 | -0.12 | -0.80 | -0.80 | -0.02 | 0.05 | -0.73 | 3.79 | 4.29 | 4.18 | 0.04 | -0.04 | 0.83 | 1.333 | 1.533 | 141.43 | 31.0 |
| 9.2 | -0.43 | -1.13 | -1.05 | -0.07 | 0.09 | -0.92 | 3.58 | 4.02 | 3.88 | 0.03 | -0.03 | 0.75 | 1.236 | 1.549 | 144.40 | 32.5 |
| 9.3 | -0.41 | -1.26 | -1.03 | -0.04 | 0.11 | -0.87 | 3.18 | 3.59 | 3.50 | -0.06 | 0.05 | 0.59 | 1.149 | 1.490 | 140.44 | 32.2 |
| 9.4 | -0.24 | -1.14 | -0.97 | 0.05 | 0.04 | -0.80 | 3.09 | 3.25 | 3.33 | -0.01 | 0.09 | 0.64 | 1.125 | 1.431 | 136.33 | 30.8 |
| 9.5 | -0.22 | -1.03 | -0.95 | -0.01 | 0.01 | -0.95 | 3.10 | 3.11 | 3.16 | 0.07 | 0.07 | 0.67 | 1.113 | 1.403 | 135.12 | 30.1 |
| 9.6 | -0.28 | -0.94 | -0.90 | -0.08 | 0.00 | -1.13 | 3.16 | 2.96 | 3.00 | -0.02 | 0.06 | 0.48 | 1.098 | 1.384 | 134.68 | 30.2 |
| 9.7 | -0.51 | -0.82 | -0.73 | 0.01 | 0.00 | -1.17 | 3.10 | 2.97 | 2.94 | -0.05 | 0.07 | 0.16 | 1.094 | 1.372 | 134.89 | 30.7 |
| 9.8 | -0.62 | -0.92 | -0.77 | 0.01 | -0.03 | -0.97 | 2.89 | 3.09 | 3.16 | 0.01 | 0.05 | -0.21 | 1.089 | 1.398 | 138.87 | 32.0 |
| 9.9 | -0.69 | -1.23 | -1.17 | -0.02 | -0.02 | -0.55 | 2.75 | 3.01 | 3.17 | -0.01 | 0.06 | -0.31 | 1.030 | 1.447 | 145.15 | 34.2 |
| 10.0 | -0.77 | -1.46 | -1.49 | -0.01 | -0.06 | -0.28 | 2.53 | 2.65 | 2.78 | -0.01 | 0.06 | -0.19 | 0.919 | 1.444 | 146.31 | 36.3 |
| 10.1 | -0.75 | -1.39 | -1.50 | -0.01 | -0.06 | -0.07 | 2.31 | 2.28 | 2.37 | -0.02 | 0.01 | -0.03 | 0.838 | 1.385 | 141.79 | 36.7 |
| 10.2 | -0.71 | -1.32 | -1.43 | -0.01 | -0.04 | 0.04 | 2.12 | 2.07 | 2.03 | -0.02 | 0.01 | 0.20 | 0.781 | 1.328 | 137.31 | 36.9 |
| 10.3 | -0.61 | -1.24 | -1.26 | -0.02 | -0.04 | -0.01 | 1.97 | 1.80 | 1.74 | -0.03 | 0.00 | 0.46 | 0.732 | 1.254 | 130.89 | 37.0 |
| 10.4 | -0.50 | -1.04 | -1.06 | -0.01 | -0.03 | -0.15 | 1.89 | 1.61 | 1.57 | -0.07 | 0.00 | 0.57 | 0.720 | 1.176 | 123.96 | 35.3 |
| 10.5 | -0.47 | -0.89 | -0.87 | 0.05 | -0.02 | -0.26 | 1.88 | 1.51 | 1.48 | -0.09 | 0.00 | 0.61 | 0.722 | 1.124 | 119.66 | 33.1 |
| 10.6 | -0.53 | -0.73 | -0.75 | 0.11 | -0.02 | -0.36 | 1.80 | 1.42 | 1.42 | -0.03 | 0.01 | 0.61 | 0.714 | 1.085 | 116.52 | 31.1 |
| 10.7 | -0.52 | -0.59 | -0.63 | 0.08 | -0.03 | -0.43 | 1.60 | 1.42 | 1.35 | 0.03 | 0.02 | 0.59 | 0.704 | 1.037 | 112.52 | 28.8 |
| 10.8 | -0.40 | -0.55 | -0.52 | 0.05 | -0.05 | -0.49 | 1.45 | 1.40 | 1.31 | 0.05 | 0.02 | 0.57 | 0.701 | 0.991 | 108.43 | 26.6 |
| 10.9 | -0.28 | -0.49 | -0.40 | 0.02 | -0.06 | -0.54 | 1.40 | 1.31 | 1.28 | 0.03 | -0.02 | 0.53 | 0.705 | 0.942 | 104.09 | 24.4 |
| 11.0 | -0.19 | -0.34 | -0.33 | 0.04 | -0.02 | -0.56 | 1.36 | 1.26 | 1.29 | 0.02 | -0.03 | 0.49 | 0.723 | 0.900 | 100.32 | 22.2 |
| 11.1 | -0.14 | -0.26 | -0.28 | 0.03 | -0.02 | -0.58 | 1.36 | 1.31 | 1.28 | 0.06 | -0.01 | 0.47 | 0.746 | 0.884 | 99.47 | 21.1 |
| 11.2 | -0.15 | -0.26 | -0.24 | -0.01 | -0.03 | -0.60 | 1.31 | 1.33 | 1.29 | 0.04 | -0.01 | 0.42 | 0.744 | 0.879 | 99.77 | 21.1 |
| 11.3 | -0.13 | -0.29 | -0.27 | -0.01 | -0.03 | -0.60 | 1.20 | 1.29 | 1.26 | 0.02 | -0.03 | 0.42 | 0.721 | 0.865 | 99.08 | 21.3 |
| 11.4 | -0.04 | -0.28 | -0.27 | -0.01 | -0.01 | -0.68 | 1.08 | 1.17 | 1.15 | 0.02 | -0.04 | 0.39 | 0.691 | 0.820 | 94.75 | 20.7 |
| 11.5 | 0.10 | -0.21 | -0.18 | -0.01 | 0.02 | -0.67 | 1.03 | 1.06 | 1.03 | 0.01 | -0.04 | 0.30 | 0.687 | 0.755 | 88.00 | 19.4 |
| 11.6 | 0.19 | -0.07 | -0.04 | 0.00 | 0.03 | -0.65 | 1.02 | 0.98 | 0.96 | 0.00 | 0.00 | 0.26 | 0.713 | 0.692 | 81.38 | 17.3 |
| 11.7 | 0.28 | 0.07 | 0.08 | 0.00 | 0.00 | -0.63 | 1.01 | 1.00 | 0.97 | 0.01 | 0.03 | 0.24 | 0.758 | 0.657 | 77.93 | 15.3 |
| 11.8 | 0.35 | 0.13 | 0.14 | 0.00 | -0.03 | -0.62 | 1.00 | 1.04 | 0.99 | 0.02 | 0.01 | 0.22 | 0.787 | 0.643 | 76.93 | 14.3 |
| 11.9 | 0.45 | 0.17 | 0.21 | 0.00 | -0.03 | -0.61 | 1.00 | 1.06 | 1.00 | 0.00 | -0.03 | 0.21 | 0.816 | 0.625 | 75.33 | 13.2 |
| 12.0 | 0.53 | 0.18 | 0.24 | 0.01 | 0.01 | -0.64 | 1.04 | 1.05 | 1.02 | 0.01 | -0.02 | 0.19 | 0.837 | 0.619 | 75.24 | 13.1 |
| 12.1 | 0.62 | 0.24 | 0.30 | 0.00 | 0.00 | -0.61 | 1.10 | 1.02 | 1.01 | 0.01 | 0.01 | 0.12 | 0.865 | 0.603 | 73.99 | 12.5 |
| 12.5 | 0.54 | 0.43 | 0.43 | 0.01 | 0.01 | -0.58 | 1.18 | 1.01 | 1.05 | 0.02 | -0.03 | 0.11 | 0.906 | 0.596 | 75.57 | 11.3 |
| 13.0 | 0.64 | 0.53 | 0.56 | -0.02 | 0.02 | -0.55 | 1.14 | 1.12 | 1.12 | 0.04 | -0.03 | 0.02 | 0.961 | 0.586 | 77.21 | 10.1 |
| 13.5 | 0.82 | 0.62 | 0.61 | -0.02 | 0.01 | -0.41 | 1.20 | 1.12 | 1.11 | -0.03 | 0.03 | -0.12 | 1.003 | 0.570 | 77.95 | 8.7 |
| 14.0 | 0.76 | 0.61 | 0.66 | 0.00 | 0.01 | -0.41 | 1.33 | 1.20 | 1.18 | -0.02 | 0.00 | -0.04 | 1.021 | 0.607 | 86.08 | 9.2 |
| 14.5 | 0.68 | 0.57 | 0.61 | 0.05 | 0.01 | -0.30 | 1.27 | 1.12 | 1.14 | -0.02 | 0.03 | -0.04 | 0.988 | 0.595 | 87.48 | 8.8 |
| 15.0 | 0.67 | 0.68 | 0.71 | 0.03 | 0.02 | -0.38 | 1.22 | 1.14 | 1.19 | -0.02 | 0.00 | -0.08 | 1.013 | 0.584 | 88.75 | 8.6 |
| 15.5 | 0.76 | 0.70 | 0.75 | 0.03 | -0.04 | -0.32 | 1.21 | 1.25 | 1.18 | 0.00 | -0.01 | -0.12 | 1.039 | 0.584 | 91.80 | 8.2 |
| 16.0 | 0.71 | 0.60 | 0.65 | -0.03 | 0.02 | -0.37 | 1.28 | 1.29 | 1.25 | 0.01 | 0.04 | -0.15 | 1.021 | 0.625 | 101.29 | 9.5 |
| 16.5 | 0.70 | 0.54 | 0.56 | 0.03 | -0.01 | -0.28 | 1.26 | 1.22 | 1.19 | 0.01 | 0.02 | -0.21 | 0.991 | 0.617 | 103.22 | 9.4 |
| 17.0 | 0.70 | 0.54 | 0.59 | 0.01 | -0.02 | -0.18 | 1.31 | 1.21 | 1.18 | 0.02 | -0.02 | -0.23 | 0.997 | 0.617 | 106.40 | 9.0 |
| 17.5 | 0.60 | 0.52 | 0.51 | 0.00 | 0.00 | -0.12 | 1.19 | 1.11 | 1.14 | -0.02 | 0.01 | -0.14 | 0.952 | 0.602 | 106.86 | 8.9 |
| 18.0 | 0.53 | 0.52 | 0.55 | 0.02 | 0.01 | -0.09 | 1.16 | 1.05 | 1.10 | 0.02 | 0.00 | -0.10 | 0.939 | 0.589 | 107.39 | 8.6 |
| 18.5 | 0.60 | 0.51 | 0.57 | 0.00 | -0.02 | -0.11 | 1.05 | 1.02 | 1.11 | 0.01 | -0.01 | -0.10 | 0.937 | 0.567 | 106.30 | 8.1 |
| 19.0 | 0.61 | 0.54 | 0.53 | 0.00 | -0.02 | -0.20 | 1.02 | 1.03 | 1.00 | -0.01 | 0.00 | -0.09 | 0.927 | 0.547 | 105.38 | 7.9 |
| 19.5 | 0.52 | 0.59 | 0.58 | 0.00 | -0.01 | -0.18 | 1.04 | 1.00 | 0.99 | 0.02 | 0.01 | -0.13 | 0.926 | 0.545 | 107.75 | 7.8 |
| 20.0 | 0.52 | 0.54 | 0.60 | 0.02 | 0.00 | -0.09 | 0.99 | 0.96 | 0.99 | 0.03 | -0.01 | -0.16 | 0.915 | 0.536 | 108.57 | 7.6 |
| 20.5 | 0.52 | 0.56 | 0.57 | -0.02 | -0.02 | -0.10 | 0.95 | 0.93 | 1.01 | -0.03 | -0.01 | -0.15 | 0.911 | 0.528 | 109.80 | 7.4 |
| 21.0 | 0.65 | 0.58 | 0.61 | 0.00 | 0.01 | -0.09 | 0.94 | 0.99 | 1.00 | -0.01 | 0.01 | -0.12 | 0.940 | 0.520 | 110.77 | 6.9 |
| 21.5 | 0.70 | 0.65 | 0.65 | 0.04 | 0.00 | 0.01 | 1.06 | 1.14 | 1.20 | 0.04 | -0.03 | -0.25 | 0.995 | 0.570 | 124.11 | 7.5 |
| 22.0 | 0.59 | 0.34 | 0.40 | 0.00 | -0.04 | -0.05 | 1.16 | 1.11 | 1.12 | 0.04 | -0.02 | -0.19 | 0.911 | 0.620 | 138.33 | 9.9 |
| 22.5 | 0.40 | 0.18 | 0.18 | 0.03 | 0.00 | 0.03 | 1.05 | 1.04 | 1.06 | 0.03 | 0.00 | -0.12 | 0.818 | 0.642 | 146.45 | 12.1 |
| 23.0 | 0.40 | 0.18 | 0.15 | -0.02 | -0.04 | 0.09 | 1.12 | 1.04 | 1.05 | 0.00 | -0.01 | -0.10 | 0.819 | 0.654 | 152.38 | 12.5 |
| 23.5 | 0.34 | 0.17 | 0.15 | -0.05 | 0.02 | 0.09 | 1.10 | 0.84 | 0.88 | 0.03 | -0.05 | -0.04 | 0.768 | 0.611 | 145.57 | 12.5 |
| 24.0 | 0.06 | 0.04 | 0.04 | -0.01 | -0.02 | 0.00 | 1.01 | 0.84 | 0.85 | -0.03 | 0.03 | 0.00 | 0.689 | 0.654 | 159.15 | 16.0 |

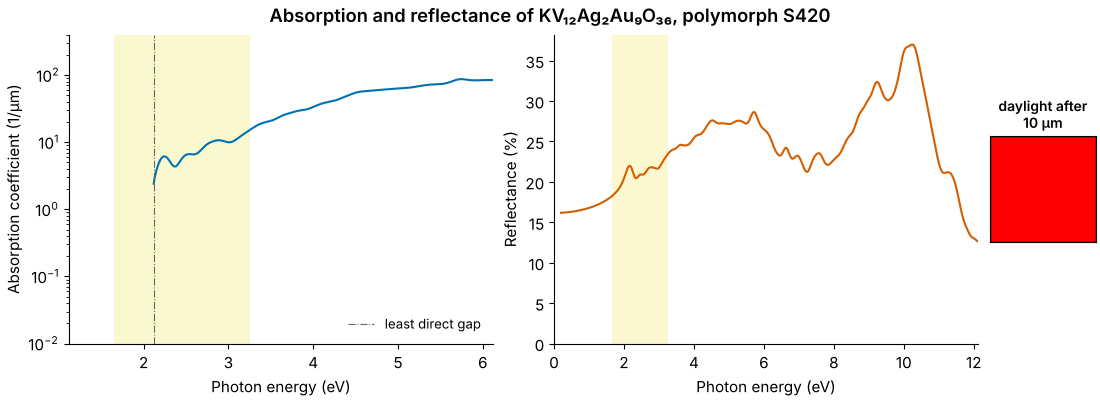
The absorption coefficient of the mean permittivity (left), and the reflectance face on as a mean over polarisations, smoothed by 0.05 eV (middle), moved up by 0.72 eV to HSE06's gap. Yellow marks the visible range. The square is the colour of daylight after 10 µm of the crystal, with no loss to reflection.

Daylight that has passed 10 µm of the crystal has the CIELAB coordinates L* 55, a* 83, b* 94, which is red. With no shift it has L* 0, a* 0, b* 0, which is black. Daylight and the eye are the CIE's standards, D65 and the observer of 1931.

These are the most prominent peaks of the mean ε₂ between bands below 12 eV, after smoothing by 0.1 eV. The shares are those of the transitions within 0.25 eV of each, by the shells on which they start and end.

| Energy (eV) | ε₂ | Largest shares |
| --- | --- | --- |
| 4.56 | 6.24 | Au d → V d 34%, O p → V d 21% and Ag d → V d 10% |
| 8.58 | 4.56 | O p → V d 36%, O p → O p 13% and Au d → V d 10% |

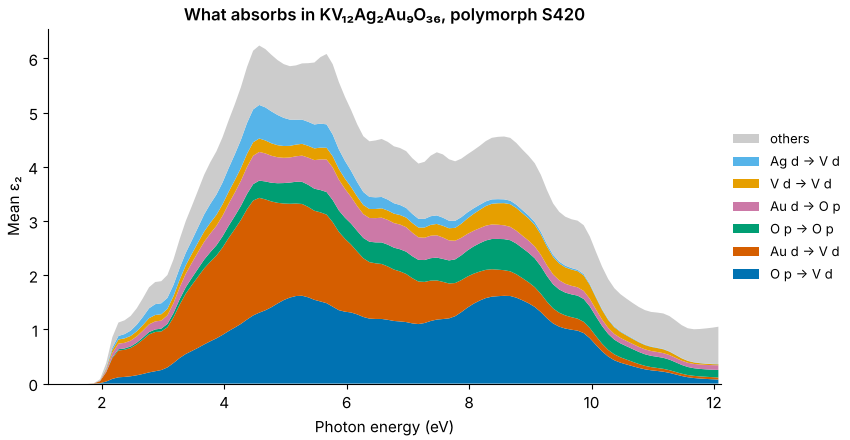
The mean ε₂, moved up by 0.72 eV to HSE06's gap, smoothed by 0.1 eV and split by the shells on which its transitions start and end. The shares are those at the coarser mesh's points, by the states' weights in the atoms' spheres.

#### Energy loss and films

A fast electron loses energy in proportion to −Im(1/ε), which peaks at a plasmon, where ε₁ passes through zero. A peak at which ε₁ stays far from zero comes from transitions between bands, and the main plasmon can lie above the range shown. Local fields, which are left out, move such peaks, and transitions above 30 eV count here only by their static part. The curve is highest near the end of its range, and isn't reliable there, since local fields can damp such a rise strongly and the calculated bands are running out.

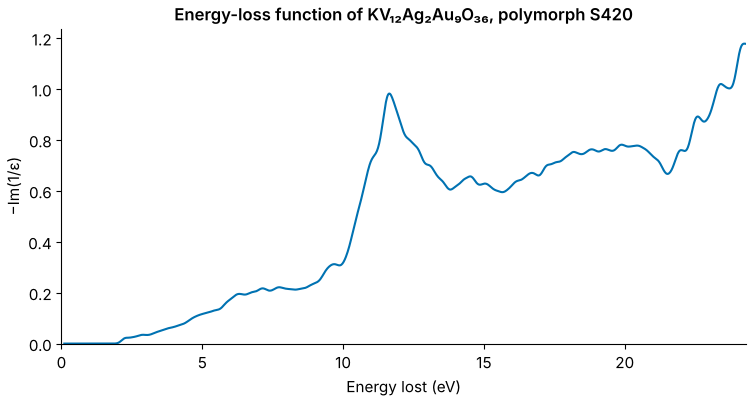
The loss function of the mean permittivity, as fast electrons would see it at small angles, moved up by 0.72 eV to HSE06's gap, smoothed by 0.1 eV.

| Peak (eV) | −Im(1/ε) | ε₁ there | ε₂ there |
| --- | --- | --- | --- |
| 11.64 | 0.98 | 0.08 | 0.98 |

A free-standing film of thickness d passes the share |(1 − r²) e^(iδ) / (1 − r² e^(2iδ))|² of the light, with r = (√ε − 1)/(√ε + 1) and δ = 2π √ε d/λ. The table gives it in %, for the mean permittivity.

| Wavelength (nm) | 50 nm | 200 nm | 1000 nm |
| --- | --- | --- | --- |
| 193 | 1.6 | 0.0 | 0.0 |
| 248 | 3.0 | 0.0 | 0.0 |
| 355 | 23.3 | 1.0 | 0.0 |
| 405 | 33.6 | 7.7 | 0.0 |
| 486 | 34.9 | 17.0 | 0.1 |
| 589 | 40.6 | 69.7 | 28.1 |
| 656 | 48.4 | 46.8 | 80.6 |
| 1064 | 70.2 | 92.2 | 50.3 |
| 1550 | 83.0 | 54.4 | 96.2 |
| 2500 | 92.6 | 55.4 | 89.8 |

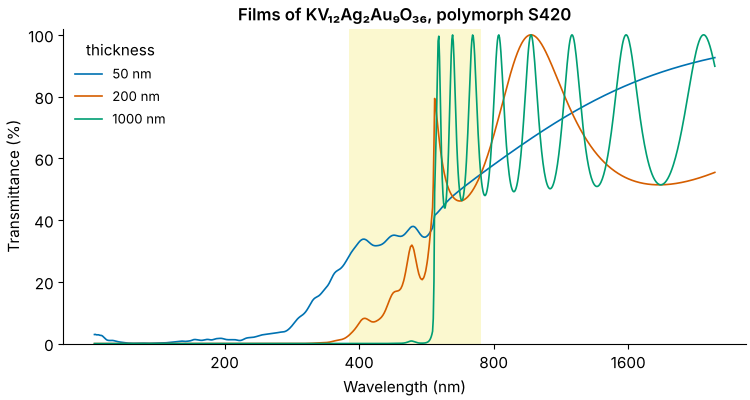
The transmittance of free-standing films of fine grains, with their interference fringes, moved up by 0.72 eV to HSE06's gap. Yellow marks the visible range.

#### Refractive index

Under the gap the principal indices are the roots of the tensor's eigenvalues, and the birefringence is the greatest less the least. The lattice's part, which lowers the index in the infrared, is left out.

| Wavelength (nm) | Least | Middle | Greatest | Mean | Birefringence |
| --- | --- | --- | --- | --- | --- |
| 656 | 2.437 | 2.542 | 2.739 | 2.572 | 0.302 |
| 1064 | 2.293 | 2.339 | 2.588 | 2.407 | 0.295 |
| 1550 | 2.261 | 2.304 | 2.552 | 2.372 | 0.291 |
| 2500 | 2.245 | 2.287 | 2.534 | 2.355 | 0.288 |
| 5000 | 2.238 | 2.279 | 2.525 | 2.348 | 0.287 |

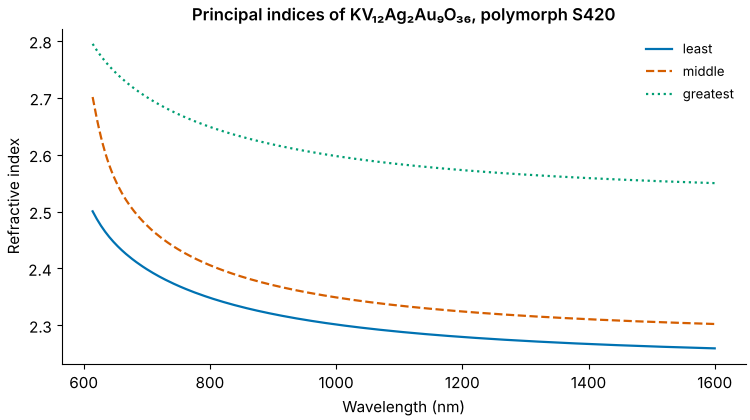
The three principal refractive indices where the crystal doesn't absorb by direct transitions, moved up by 0.72 eV to HSE06's gap. The lattice's part is left out.

Up to 1.59 eV the mean permittivity fits Sellmeier's form n² = 3.6776 + 1.8386 λ²/(λ² − 0.15525), with λ in µm, and misses by 6.4e-04 as a root mean square. From it come the group index, n − λ dn/dλ, and the dispersion of the group velocity, λ³/(2πc²) d²n/dλ². The lattice's part, which turns the dispersion negative in the infrared, is left out.

| Wavelength (nm) | Index | Group index | Dispersion (fs²/mm) |
| --- | --- | --- | --- |
| 1064 | 2.410 | 2.551 | 947 |
| 1550 | 2.376 | 2.433 | 510 |
| 2500 | 2.359 | 2.379 | 279 |

#### Excitons

The gap is indirect, so this is the exciton between the two band edges, and not the one that light makes directly. The band structure's run gave the edges' curvatures along x, y and z, as inverse masses in units of the free electron's: 0.084, 0.598, 0.404 for holes and 0.079, 0.184, 0.131 for electrons. Their means are 0.362 and 0.131, so the reduced mass is μ = 1/(0.362 + 0.131) = 2.027. With the electronic permittivity ε = 5.52, the hydrogen model binds an exciton by 13.606 eV × μ/ε² = 907 meV, at a radius of 0.529 Å × ε/μ = 1.4 Å. That radius is under 8 Å, the least at which the model is trusted here, so the number only says that the exciton is tightly bound.

#### As a solar absorber

A film of thickness d with a mirror behind it absorbs the share 1 − exp(−2αd) of each energy in the standard spectrum AM1.5G (ASTM G173, 1000 W/m²), which gives its short-circuit current J. Its dark current is taken as the emission of a perfect absorber with its gap of 2.0865 eV, without spin–orbit coupling, at 300 K: J₀ = 2πq (kT)³ (x² + 2x + 2) exp(−x)/(h³c²) = 1.62e-29 mA/cm², with q the electron's charge and x the gap over kT. So a weak edge lowers the current, and isn't allowed to raise the open-circuit voltage, V = kT ln(J/J₀ + 1)/q. The efficiency is the greatest power on the diode's curve, J × V × the fill factor, over the sunlight's. All the sunlight above the gap would give 12.7 mA/cm² and 21.0%, which is Shockley and Queisser's limit. Defects, reflection and transport are left out.

| Thickness (nm) | J (mA/cm²) | Share of the light above the gap (%) | V (V) | Fill factor | Efficiency (%) |
| --- | --- | --- | --- | --- | --- |
| 50 | 6.23 | 49 | 1.761 | 0.924 | 10.1 |
| 100 | 8.97 | 70 | 1.770 | 0.925 | 14.7 |
| 200 | 11.09 | 87 | 1.776 | 0.925 | 18.2 |
| 500 | 12.07 | 95 | 1.778 | 0.925 | 19.8 |
| 1000 | 12.13 | 95 | 1.778 | 0.925 | 19.9 |
| 2000 | 12.13 | 95 | 1.778 | 0.925 | 20.0 |
| 5000 | 12.13 | 95 | 1.778 | 0.925 | 20.0 |

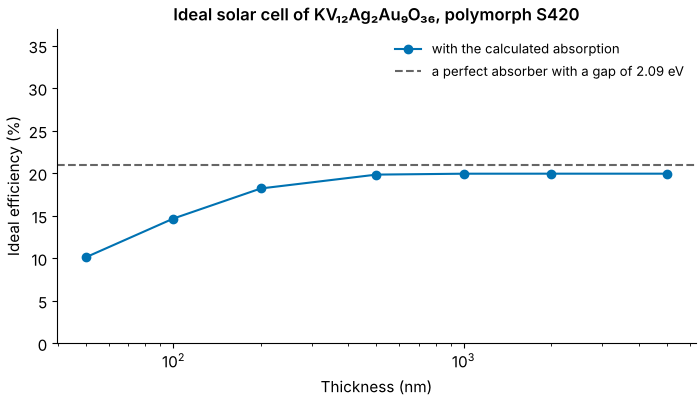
An ideal solar cell's efficiency against the film's thickness, with two passes of the light and a perfect absorber's dark current.

#### Error bars

Each value was found again from the coarser mesh's spectrum, and with the gap raised by its own error bar. Its error bar is the root of the sum of the two changes' squares. That covers the sampling of the Brillouin zone alone. The last column has each value with r²SCAN+rVV10's own gap, and so shows how much it hangs on the functional. Neither covers excitons, local fields or the lattice's motion.

|  | Finer mesh | Coarser mesh | Gap raised by its error bar | ± | With no shift |
| --- | --- | --- | --- | --- | --- |
| Mean electronic permittivity after the shift | 5.515 | 5.491 | 5.509 | 0.026 | 6.236 |
| Least principal permittivity | 4.999 | 5.018 | 4.993 | 0.020 | 5.633 |
| Greatest principal permittivity | 6.364 | 6.292 | 6.356 | 0.072 | 7.222 |
| Mean index at 1064 nm | 2.4066 | 2.3971 | 2.4049 | 0.0096 | 2.6451 |
| Birefringence at 1064 nm without local fields | 0.2952 | 0.2840 | 0.2949 | 0.0112 | 0.3172 |
| Energy at which absorption first reaches 1 per µm (eV) | 2.119 | 2.156 | 2.126 | 0.038 | 1.396 |
| Absorption 0.5 eV above the least direct gap (1/µm) | 6.69 | 8.82 | 6.73 | 2.13 | 4.74 |
| Absorption 1 eV above the least direct gap (1/µm) | 11.62 | 7.05 | 11.65 | 4.56 | 8.78 |
| Ideal solar efficiency of a 500 nm film (%) | 19.84 | 17.85 | 19.62 | 2.00 | 31.86 |
| Ideal solar efficiency of a 2 µm film (%) | 19.95 | 19.87 | 19.77 | 0.20 | 32.46 |
| Solar limit of a perfect absorber with the same gap (%) | 20.97 | 20.97 | 20.82 | 0.15 | 33.63 |
| Reflectance at 589 nm (%) | 21.74 | 20.19 | 21.65 | 1.55 | 22.44 |

The error bar of HSE06's gaps is the 0.0072 eV between its two meshes, and covers the mesh alone.

#### Limits

The shift rests on HSE06. Another hybrid can give another gap, which the error bars don't cover.

The exciton's radius is too small for the hydrogen model, so its binding is only a rough size.

Local fields differ between the axes, so they can change the birefringence by far more than its error bar here. A self-consistent response to a field includes them, and this spectrum doesn't.

Gaussians at a few k-points give the absorption just above the edge as separate bumps, and what they spill under the least direct gap is cut from ε₂ but kept in ε₁. So the onset and any thin film's efficiency are rough.

HSE06's gap may not have fully settled, since a run with more cycles gives a slightly different one. The error bars don't cover that.



Further known sources of error: the limited number of empty bands; the electrons' incomplete convergence.

## Carrier masses and polarons of KV12Ag2Au9O36 (S420)

The bands are VASP's, in r²SCAN, with a Hubbard U where the polymorph has one.

The values are those of state S420, which stands for the polymorph.

### The bands

The cell, in Å, is the one relaxed in r²SCAN+rVV10, with 60 atoms. Tensors below are in its Cartesian frame, directions in square brackets are the nearest short multiples of its vectors, within 8°, and k-points are fractions of its reciprocal vectors.

```
    8.7668    -0.0009    -0.0040
    4.3666     8.3830     0.0273
    0.0615     4.7856    12.4861
```

The density was found in r²SCAN without spin–orbit coupling, in VASP, with plane waves to 500 eV on a 4×4×2 mesh. rVV10, which serves the forces, is left out.

VASP printed these iterations, with the energy, its change and the residuals:

```
       N       E                     dE             d eps       ncg     rms          rms(c)
DAV:   1    -0.101600051571E+04   -0.10160E+04   -0.15533E+01 25010   0.300E+01    0.119E+01
DAV:   2    -0.101649971344E+04   -0.49920E+00   -0.11511E+01 25320   0.418E+01    0.169E+01
DAV:   3    -0.101419743538E+04    0.23023E+01   -0.34165E+00 24330   0.252E+01    0.728E+00
DAV:   4    -0.101434578672E+04   -0.14835E+00   -0.84720E-01 26650   0.723E+00    0.376E+00
DAV:   5    -0.101430348915E+04    0.42298E-01   -0.48747E-01 25750   0.794E+00    0.194E+00
DAV:   6    -0.101426240813E+04    0.41081E-01   -0.11650E-01 25660   0.411E+00    0.626E-01
DAV:   7    -0.101426516314E+04   -0.27550E-02   -0.45011E-02 26670   0.137E+00    0.422E-01
DAV:   8    -0.101426539308E+04   -0.22993E-03   -0.11144E-02 23980   0.946E-01    0.264E-01
DAV:   9    -0.101426548689E+04   -0.93811E-04   -0.27163E-03 20910   0.400E-01    0.152E-01
DAV:  10    -0.101426551412E+04   -0.27228E-04   -0.78526E-04 12430   0.218E-01    0.753E-02
DAV:  11    -0.101426554796E+04   -0.33846E-04   -0.39447E-04 11850   0.183E-01    0.312E-02
DAV:  12    -0.101426556018E+04   -0.12221E-04   -0.16585E-04 10660   0.125E-01    0.180E-02
DAV:  13    -0.101426557484E+04   -0.14658E-04   -0.12360E-04 10600   0.891E-02    0.152E-02
DAV:  14    -0.101426558387E+04   -0.90314E-05   -0.87873E-05 10600   0.885E-02
   1 F= -.10142656E+04 E0= -.10142656E+04  d E =-.281148E-54
```

Transport needs the bands' slopes within a few kT of each edge, which a uniform mesh smooths over where a valley is narrow. So the levels were found on a 6×6×4 mesh, and its spacing was then halved, up to three times, wherever a band bends sharply near an edge. That gave 97 distinct k-points, 76 of them on the uniform mesh. 12 valence and 22 conduction bands come within 1.2 eV of the edges, and BoltzTraP2 fitted each by a Fourier series that reaches 92 Å in real space.

These are the levels in eV that VASP returned at those k-points, beginning with the nearest to either edge. V1 is the highest valence level and C1 the lowest conduction level.

| k | V3 | V2 | V1 | C1 | C2 | C3 |
| --- | --- | --- | --- | --- | --- | --- |
| (0.417, 0, 0.125) | 2.2878 | 2.5511 | 2.6274 | 4.0676 | 4.1877 | 4.3094 |
| (0.5, 0, 0) | 2.2883 | 2.5617 | 2.6309 | 4.0682 | 4.1810 | 4.3366 |
| (0.417, 0.167, 0) | 2.2888 | 2.4280 | 2.7205 | 4.0844 | 4.1899 | 4.2654 |
| (0.167, 0.333, −0.25) | 2.2653 | 2.4080 | 2.6241 | 4.0689 | 4.2069 | 4.2966 |
| (0.417, 0.167, −0.125) | 2.2899 | 2.4019 | 2.7202 | 4.0882 | 4.1959 | 4.2431 |
| (0.167, −0.167, 0.25) | 2.2706 | 2.4548 | 2.6253 | 4.0693 | 4.2137 | 4.2933 |
| (0.417, −0.083, 0) | 2.2858 | 2.5376 | 2.6429 | 4.0700 | 4.1848 | 4.3302 |
| (0.417, 0, 0) | 2.2858 | 2.5483 | 2.6400 | 4.0706 | 4.1859 | 4.3287 |
| (0.5, 0, 0.125) | 2.2891 | 2.5374 | 2.6467 | 4.0710 | 4.1837 | 4.2972 |
| (0.333, 0, 0.25) | 2.2834 | 2.5211 | 2.6202 | 4.0713 | 4.1936 | 4.2882 |
| (0.5, 0.083, 0) | 2.2888 | 2.5127 | 2.6711 | 4.0713 | 4.1839 | 4.3089 |
| (0.417, 0.25, 0) | 2.2931 | 2.3878 | 2.7163 | 4.0901 | 4.1714 | 4.2773 |
| (0.5, 0.083, 0.125) | 2.2882 | 2.5443 | 2.6426 | 4.0732 | 4.1834 | 4.3110 |
| (0.417, 0.25, 0.125) | 2.2902 | 2.4195 | 2.7139 | 4.0936 | 4.1697 | 4.2681 |
| (0.333, −0.167, 0) | 2.2793 | 2.4920 | 2.6571 | 4.0754 | 4.1918 | 4.3161 |
| (0.333, 0.333, −0.25) | 2.2994 | 2.3758 | 2.6383 | 4.0759 | 4.1807 | 4.2919 |
| (0, 0.167, −0.25) | 2.2587 | 2.4517 | 2.5794 | 4.0771 | 4.2162 | 4.3068 |
| (0.5, 0.167, 0) | 2.2901 | 2.4471 | 2.7116 | 4.0793 | 4.1862 | 4.2713 |
| (0.333, −0.167, 0.25) | 2.2903 | 2.4368 | 2.6793 | 4.0778 | 4.2005 | 4.2547 |
| (0.333, 0.167, 0) | 2.2846 | 2.4180 | 2.7114 | 4.0921 | 4.1940 | 4.2718 |
| (0.417, −0.083, −0.125) | 2.2837 | 2.5562 | 2.6285 | 4.0780 | 4.1850 | 4.3049 |
| (0.333, 0, 0) | 2.2786 | 2.5231 | 2.6528 | 4.0783 | 4.1974 | 4.3135 |
| (0, 0.333, −0.25) | 2.2612 | 2.4275 | 2.6374 | 4.0792 | 4.2064 | 4.3027 |
| (0.5, 0.167, −0.25) | 2.2945 | 2.4061 | 2.7097 | 4.0939 | 4.1947 | 4.2211 |
| (0.5, 0, 0.25) | 2.2903 | 2.5007 | 2.6649 | 4.0802 | 4.1866 | 4.2534 |
| (0.333, 0.083, −0.125) | 2.2792 | 2.4369 | 2.7075 | 4.0925 | 4.2065 | 4.2497 |
| (0.5, 0.333, 0) | 2.2969 | 2.3655 | 2.7069 | 4.0945 | 4.1473 | 4.2955 |
| (0.167, −0.167, 0) | 2.2576 | 2.5231 | 2.5888 | 4.0836 | 4.2150 | 4.3468 |
| (0.333, 0.5, −0.25) | 2.2797 | 2.4108 | 2.6718 | 4.0850 | 4.1680 | 4.2735 |
| (0.167, 0.333, 0) | 2.2936 | 2.4054 | 2.6064 | 4.0856 | 4.2006 | 4.3525 |
| (0.333, 0.083, 0) | 2.2804 | 2.4643 | 2.6985 | 4.0863 | 4.2008 | 4.2800 |
| (0.333, −0.333, 0) | 2.2838 | 2.3893 | 2.7022 | 4.1000 | 4.1575 | 4.2835 |
| (0.333, 0.167, −0.125) | 2.2844 | 2.3996 | 2.7021 | 4.0924 | 4.1988 | 4.2542 |
| (0, 0.333, 0) | 2.2589 | 2.4172 | 2.6214 | 4.0873 | 4.2062 | 4.3495 |
| (0.5, 0.167, 0.25) | 2.2882 | 2.5091 | 2.6602 | 4.0878 | 4.1813 | 4.2916 |
| (0.167, 0.167, −0.25) | 2.2775 | 2.4256 | 2.6016 | 4.0881 | 4.2033 | 4.2895 |
| (0.333, 0.333, 0) | 2.3060 | 2.3832 | 2.6549 | 4.0886 | 4.1661 | 4.3266 |
| (0.5, 0.333, 0.25) | 2.2897 | 2.4307 | 2.7003 | 4.1019 | 4.1588 | 4.2444 |
| (0.333, 0.5, 0) | 2.3072 | 2.3448 | 2.6615 | 4.0895 | 4.1526 | 4.3475 |
| (0.333, 0.167, 0.125) | 2.2827 | 2.4494 | 2.6996 | 4.0935 | 4.1871 | 4.2714 |
| (0.167, 0, 0.25) | 2.2625 | 2.5219 | 2.5775 | 4.0899 | 4.1962 | 4.3013 |
| (0.333, 0.25, 0) | 2.2932 | 2.3932 | 2.6904 | 4.0927 | 4.1781 | 4.2923 |
| (0, 0.167, 0.5) | 2.2481 | 2.4956 | 2.5904 | 4.0928 | 4.1912 | 4.2847 |
| (0.5, 0.5, 0) | 2.3256 | 2.3416 | 2.6584 | 4.0929 | 4.1297 | 4.3554 |
| (0.333, 0.25, 0.125) | 2.2882 | 2.4192 | 2.6962 | 4.1000 | 4.1743 | 4.2722 |
| (0.167, 0.167, 0.5) | 2.2579 | 2.4686 | 2.5940 | 4.0938 | 4.1802 | 4.2778 |
| (0.333, 0.333, 0.5) | 2.2767 | 2.4568 | 2.6468 | 4.0943 | 4.1804 | 4.2310 |
| (0.167, −0.333, 0) | 2.2649 | 2.4163 | 2.6620 | 4.0948 | 4.1817 | 4.3073 |
| (0.5, 0.5, 0.25) | 2.2958 | 2.4012 | 2.6647 | 4.0949 | 4.1490 | 4.2660 |
| (0.333, 0.167, −0.25) | 2.2821 | 2.3968 | 2.6789 | 4.0951 | 4.1901 | 4.2477 |
| (0.333, 0.167, 0.25) | 2.2803 | 2.4767 | 2.6705 | 4.0957 | 4.1781 | 4.2623 |
| (0.167, 0.333, 0.5) | 2.2633 | 2.4855 | 2.6199 | 4.0978 | 4.1955 | 4.2594 |
| (0.167, 0, 0.5) | 2.2539 | 2.4690 | 2.5998 | 4.0982 | 4.1730 | 4.2836 |
| (0.25, 0.083, 0) | 2.2724 | 2.4517 | 2.6896 | 4.0982 | 4.2078 | 4.2812 |
| (0.5, 0.333, −0.25) | 2.3092 | 2.3593 | 2.6752 | 4.0987 | 4.1618 | 4.2770 |
| (0, 0, 0.5) | 2.2558 | 2.4813 | 2.5528 | 4.0993 | 4.1760 | 4.2949 |
| (0.333, 0, 0.5) | 2.2776 | 2.4694 | 2.6553 | 4.0994 | 4.1668 | 4.2505 |
| (0, 0.167, 0) | 2.2563 | 2.5138 | 2.5662 | 4.0995 | 4.2225 | 4.3282 |
| (0.167, 0.5, 0) | 2.2726 | 2.3774 | 2.6607 | 4.0997 | 4.1668 | 4.3233 |
| (0.25, 0.167, 0) | 2.2810 | 2.4230 | 2.6842 | 4.0999 | 4.2000 | 4.2849 |
| (0.25, 0.083, −0.125) | 2.2706 | 2.4337 | 2.6890 | 4.1008 | 4.2115 | 4.2578 |
| (0.333, 0.167, 0.5) | 2.2750 | 2.4446 | 2.6391 | 4.1012 | 4.1616 | 4.2822 |
| (0.333, 0, −0.25) | 2.2747 | 2.4695 | 2.6853 | 4.1017 | 4.1917 | 4.2413 |
| (0.167, −0.167, 0.5) | 2.2603 | 2.4929 | 2.6285 | 4.1022 | 4.1862 | 4.2732 |
| (0.167, −0.333, 0.25) | 2.2768 | 2.4186 | 2.6616 | 4.1023 | 4.1866 | 4.2891 |
| (0.167, 0.5, −0.25) | 2.2671 | 2.4310 | 2.6582 | 4.1030 | 4.1783 | 4.2971 |
| (0.333, −0.167, −0.25) | 2.2746 | 2.5394 | 2.6251 | 4.1032 | 4.1921 | 4.2736 |
| (0.167, 0, 0) | 2.2597 | 2.4842 | 2.6516 | 4.1034 | 4.2156 | 4.2983 |
| (0.5, 0.5, 0.5) | 2.2856 | 2.4522 | 2.6659 | 4.1037 | 4.1786 | 4.1981 |
| (0.25, 0.167, 0.125) | 2.2768 | 2.4472 | 2.6819 | 4.1044 | 4.1917 | 4.2742 |
| (0.167, 0.167, 0) | 2.2798 | 2.4453 | 2.6441 | 4.1046 | 4.2082 | 4.2999 |
| (0.333, −0.333, 0.25) | 2.2971 | 2.3845 | 2.6836 | 4.1160 | 4.1722 | 4.2615 |
| (0, 0, 0.25) | 2.2568 | 2.5010 | 2.5840 | 4.1085 | 4.1967 | 4.2844 |
| (0.333, 0.333, 0.25) | 2.2877 | 2.4389 | 2.6699 | 4.1099 | 4.1665 | 4.2446 |
| (0.5, 0, 0.5) | 2.2899 | 2.4745 | 2.6735 | 4.1101 | 4.1550 | 4.2297 |
| (0.5, 0.333, 0.5) | 2.2877 | 2.4430 | 2.6651 | 4.1109 | 4.1668 | 4.2354 |
| (0.333, −0.333, −0.25) | 2.2802 | 2.4568 | 2.6773 | 4.1122 | 4.1733 | 4.2725 |
| (0, 0.5, 0) | 2.2598 | 2.3954 | 2.6574 | 4.1122 | 4.1593 | 4.3121 |
| (0.167, 0, −0.25) | 2.2533 | 2.4663 | 2.6500 | 4.1124 | 4.1950 | 4.2639 |
| (0.5, 0.167, 0.5) | 2.2898 | 2.4568 | 2.6669 | 4.1132 | 4.1607 | 4.2476 |
| (0.167, 0.167, 0.25) | 2.2663 | 2.4825 | 2.6379 | 4.1143 | 4.1864 | 4.2638 |
| (0.333, 0.5, 0.5) | 2.2806 | 2.4602 | 2.6530 | 4.1149 | 4.1842 | 4.2210 |
| (0.333, 0.5, 0.25) | 2.3033 | 2.4063 | 2.6444 | 4.1165 | 4.1626 | 4.2824 |
| (0, 0, 0) | 2.2681 | 2.4759 | 2.6366 | 4.1172 | 4.2185 | 4.2983 |
| (0.167, −0.167, −0.25) | 2.2504 | 2.5302 | 2.6094 | 4.1173 | 4.2034 | 4.2737 |
| (0, 0.333, 0.5) | 2.2643 | 2.4942 | 2.6146 | 4.1192 | 4.1973 | 4.2757 |
| (0.167, 0.333, 0.25) | 2.2835 | 2.4812 | 2.6059 | 4.1200 | 4.1942 | 4.2700 |
| (0.333, −0.167, 0.5) | 2.2821 | 2.4808 | 2.6577 | 4.1200 | 4.1702 | 4.2416 |
| (0, 0.167, 0.25) | 2.2567 | 2.5144 | 2.6039 | 4.1217 | 4.1973 | 4.2776 |
| (0.167, −0.333, −0.25) | 2.2637 | 2.4842 | 2.6289 | 4.1231 | 4.2008 | 4.2891 |
| (0, 0.333, 0.25) | 2.2657 | 2.4965 | 2.5904 | 4.1235 | 4.2159 | 4.2855 |
| (0.167, 0.5, 0.25) | 2.2875 | 2.4190 | 2.6354 | 4.1276 | 4.1895 | 4.2958 |
| (0, 0.5, 0.25) | 2.2673 | 2.4365 | 2.6407 | 4.1296 | 4.1780 | 4.3040 |
| (0.333, −0.333, 0.5) | 2.2900 | 2.4578 | 2.6554 | 4.1381 | 4.1793 | 4.2620 |
| (0.167, 0.5, 0.5) | 2.2805 | 2.4725 | 2.6296 | 4.1403 | 4.1983 | 4.2579 |
| (0.167, −0.333, 0.5) | 2.2773 | 2.4826 | 2.6303 | 4.1444 | 4.1926 | 4.2601 |
| (0, 0.5, 0.5) | 2.2805 | 2.4792 | 2.6182 | 4.1561 | 4.2110 | 4.2572 |

BoltzTraP2 returned 2.7249 eV for the valence band's top and 4.0643 eV for the conduction band's bottom. Their difference is a gap of 1.339 eV, against 1.374 eV in the run that relaxed the cell, which had rVV10 and other settings. A semilocal gap is too narrow, and a hybrid functional widens it by mixing in exact exchange. In separate runs in our DFT code, the dielectric-dependent hybrid of r²SCAN made this state's gap 1.121 eV wider than r²SCAN did, so for transport the two sides were moved that much further apart. That matters only for carriers that heat excites across it, and leaves the masses as they are.

A series can swing between its points, so 40 further k-points beside the edges were calculated and kept out of the fit:

| k | V1 calculated | V1 fitted | C1 calculated | C1 fitted |
| --- | --- | --- | --- | --- |
| (0.171, 0.322, −0.261) | 2.6208 | 2.6208 | 4.0689 | 4.0688 |
| (0.14, 0.325, −0.222) | 2.6210 | 2.6210 | 4.0689 | 4.0685 |
| (0.15, 0.365, −0.321) | 2.6336 | 2.6327 | 4.0765 | 4.0779 |
| (0.099, 0.392, −0.193) | 2.6428 | 2.6434 | 4.0783 | 4.0798 |
| (0.171, −0.178, 0.239) | 2.6307 | 2.6311 | 4.0693 | 4.0692 |
| (0.14, −0.175, 0.278) | 2.6221 | 2.6227 | 4.0707 | 4.0709 |
| (0.15, −0.135, 0.179) | 2.5971 | 2.5927 | 4.0722 | 4.0714 |
| (0.099, −0.108, 0.307) | 2.5840 | 2.5808 | 4.0779 | 4.0789 |
| (0.338, −0.012, 0.239) | 2.6230 | 2.6218 | 4.0698 | 4.0695 |
| (0.307, −0.009, 0.278) | 2.6181 | 2.6172 | 4.0729 | 4.0734 |
| (0.317, 0.032, 0.179) | 2.6244 | 2.6274 | 4.0759 | 4.0756 |
| (0.265, 0.059, 0.307) | 2.6106 | 2.6100 | 4.0876 | 4.0882 |
| (0.338, 0.155, −0.011) | 2.7129 | 2.7131 | 4.0911 | 4.0911 |
| (0.307, 0.158, 0.028) | 2.7051 | 2.7050 | 4.0948 | 4.0948 |
| (0.317, 0.199, −0.071) | 2.6943 | 2.6943 | 4.0922 | 4.0921 |
| (0.265, 0.226, 0.057) | 2.6754 | 2.6752 | 4.1005 | 4.1007 |
| (0.338, −0.345, −0.011) | 2.7024 | 2.7022 | 4.1012 | 4.1005 |
| (0.307, −0.342, 0.028) | 2.6974 | 2.6976 | 4.1016 | 4.1006 |
| (0.317, −0.302, −0.071) | 2.6915 | 2.6917 | 4.0970 | 4.0979 |
| (0.265, −0.274, 0.057) | 2.6810 | 2.6822 | 4.0863 | 4.0869 |
| (0.338, −0.178, −0.011) | 2.6632 | 2.6631 | 4.0771 | 4.0775 |
| (0.307, −0.175, 0.028) | 2.6559 | 2.6552 | 4.0743 | 4.0741 |
| (0.317, −0.135, −0.071) | 2.6205 | 2.6264 | 4.0810 | 4.0808 |
| (0.265, −0.108, 0.057) | 2.6080 | 2.6144 | 4.0726 | 4.0716 |
| (−0.495, −0.012, −0.011) | 2.6320 | 2.6318 | 4.0682 | 4.0683 |
| (0.474, −0.009, 0.028) | 2.6310 | 2.6315 | 4.0680 | 4.0681 |
| (0.484, 0.032, −0.071) | 2.6595 | 2.6582 | 4.0708 | 4.0707 |
| (0.432, 0.059, 0.057) | 2.6598 | 2.6569 | 4.0717 | 4.0716 |
| (−0.495, 0.155, −0.011) | 2.7078 | 2.7084 | 4.0778 | 4.0778 |
| (0.474, 0.158, 0.028) | 2.7094 | 2.7087 | 4.0794 | 4.0793 |
| (0.484, 0.199, −0.071) | 2.7241 | 2.7244 | 4.0850 | 4.0853 |
| (0.432, 0.226, 0.057) | 2.7211 | 2.7210 | 4.0888 | 4.0889 |
| (−0.495, 0.155, −0.261) | 2.7079 | 2.7080 | 4.0937 | 4.0938 |
| (0.474, 0.158, −0.222) | 2.7135 | 2.7137 | 4.0917 | 4.0914 |
| (0.484, 0.199, −0.321) | 2.6947 | 2.6937 | 4.1036 | 4.1038 |
| (0.432, 0.226, −0.193) | 2.7031 | 2.7026 | 4.0921 | 4.0924 |
| (−0.495, 0.322, −0.011) | 2.7104 | 2.7105 | 4.0941 | 4.0944 |
| (0.474, 0.325, 0.028) | 2.7076 | 2.7075 | 4.0939 | 4.0939 |
| (0.484, 0.365, −0.071) | 2.6839 | 2.6836 | 4.0929 | 4.0927 |
| (0.432, 0.392, 0.057) | 2.6735 | 2.6729 | 4.0946 | 4.0940 |

Over all the bands, weighted by how near each level is to its edge, the root mean square miss is 1.7 meV. The series overshoots the calculated edges by 4 meV at most.

### Valleys and band edges

A valley is a minimum of a band's distance from the gap. Minima with a barrier of under 15 meV between them count as one valley, which is placed at a point of symmetry if it holds one, and its depth is that of its lowest point. These lie within 0.3 eV of their edge. Copies are those that symmetry makes, less any that are joined in that way, and more copies or bands hold more carriers at the same energy.

| Carriers | k | Depth (eV) | Copies | Bands |
| --- | --- | --- | --- | --- |
| holes | (0.458, 0.208, −0.028) | 0.000 | 2 | 1 |
| holes | (0.5, 0, 0) | 0.163 | 1 | 1 |
| electrons | (0.5, 0, 0) | 0.000 | 1 | 1 |
| electrons | (0.5, 0.5, 0) | 0.065 | 1 | 1 |
| electrons | (0.5, 0.5, 0.5) | 0.134 | 1 | 1 |
| electrons | (0.5, 0, 0.5) | 0.154 | 1 | 1 |
| electrons | (−0.354, 0.333, 0.472) | 0.227 | 2 | 1 |

The highest valence band is 0.17 eV wide among the calculated points, and the lowest conduction band 0.09 eV.

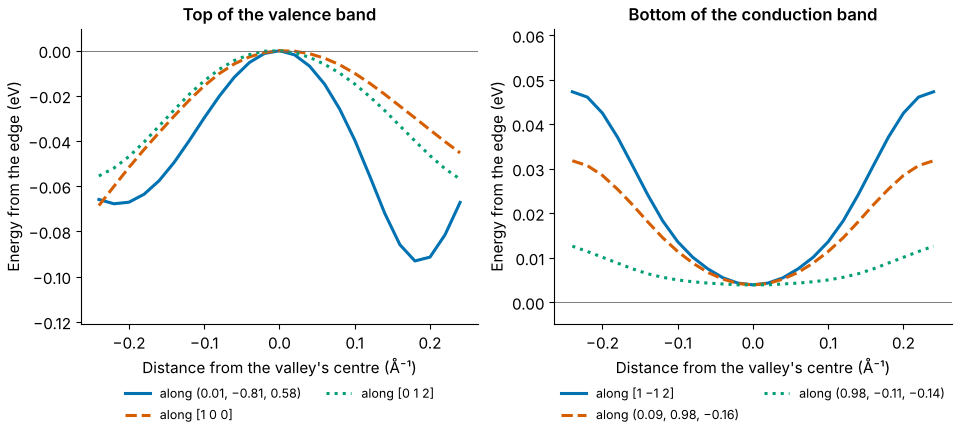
The interpolated bands of KV12Ag2Au9O36 (S420) near each edge, in r²SCAN, along the three principal axes of that side's conductivity. Thick lines are the band at the edge, and thin ones any of the next three that come into view. The two panels have their own scales.

The band at the holes' edge, in eV from that edge, through k = (0.458, 0.208, −0.028):

| Distance (Å⁻¹) | Along (0.01, −0.81, 0.58) | Along [1 0 0] | Along [0 1 2] |
| --- | --- | --- | --- |
| −0.24 | −0.0659 | −0.0686 | −0.0555 |
| −0.22 | −0.0678 | −0.0601 | −0.0520 |
| −0.20 | −0.0671 | −0.0517 | −0.0469 |
| −0.18 | −0.0636 | −0.0438 | −0.0405 |
| −0.16 | −0.0576 | −0.0363 | −0.0334 |
| −0.14 | −0.0495 | −0.0290 | −0.0263 |
| −0.12 | −0.0399 | −0.0220 | −0.0194 |
| −0.10 | −0.0298 | −0.0156 | −0.0134 |
| −0.08 | −0.0202 | −0.0102 | −0.0083 |
| −0.06 | −0.0118 | −0.0059 | −0.0044 |
| −0.04 | −0.0053 | −0.0028 | −0.0018 |
| −0.02 | −0.0013 | −0.0009 | −0.0003 |
| 0.00 | −0.0001 | −0.0001 | −0.0001 |
| 0.02 | −0.0019 | −0.0003 | −0.0010 |
| 0.04 | −0.0069 | −0.0014 | −0.0030 |
| 0.06 | −0.0149 | −0.0034 | −0.0061 |
| 0.08 | −0.0259 | −0.0063 | −0.0100 |
| 0.10 | −0.0396 | −0.0101 | −0.0148 |
| 0.12 | −0.0556 | −0.0145 | −0.0204 |
| 0.14 | −0.0721 | −0.0194 | −0.0266 |
| 0.16 | −0.0859 | −0.0246 | −0.0333 |
| 0.18 | −0.0931 | −0.0298 | −0.0400 |
| 0.20 | −0.0914 | −0.0351 | −0.0465 |
| 0.22 | −0.0815 | −0.0403 | −0.0523 |
| 0.24 | −0.0672 | −0.0453 | −0.0569 |

Its rise is its mean move away from the gap at ±0.04 Å⁻¹, and a parabola has m/mₑ = 3.81 eV Å² × k² over that rise. These masses are the fitted series' at this one point, and the next section's average over all the warm carriers.

| Along | Rise (meV) | Mass (mₑ) |
| --- | --- | --- |
| (0.01, −0.81, 0.58) | 6.00 | 1.0 |
| [1 0 0] | 2.00 | 3.0 |
| [0 1 2] | 2.30 | 2.7 |

The band at the electrons' edge, in eV from that edge, through k = (0.5, 0, 0):

| Distance (Å⁻¹) | Along [1 −1 2] | Along (0.09, 0.98, −0.16) | Along (0.98, −0.11, −0.14) |
| --- | --- | --- | --- |
| −0.24 | 0.0473 | 0.0318 | 0.0126 |
| −0.22 | 0.0461 | 0.0307 | 0.0114 |
| −0.20 | 0.0425 | 0.0285 | 0.0101 |
| −0.18 | 0.0371 | 0.0254 | 0.0088 |
| −0.16 | 0.0307 | 0.0219 | 0.0075 |
| −0.14 | 0.0242 | 0.0181 | 0.0064 |
| −0.12 | 0.0183 | 0.0145 | 0.0056 |
| −0.10 | 0.0136 | 0.0114 | 0.0050 |
| −0.08 | 0.0101 | 0.0088 | 0.0046 |
| −0.06 | 0.0075 | 0.0067 | 0.0043 |
| −0.04 | 0.0055 | 0.0052 | 0.0041 |
| −0.02 | 0.0043 | 0.0042 | 0.0039 |
| 0.00 | 0.0039 | 0.0039 | 0.0039 |
| 0.02 | 0.0043 | 0.0042 | 0.0039 |
| 0.04 | 0.0055 | 0.0052 | 0.0041 |
| 0.06 | 0.0075 | 0.0067 | 0.0043 |
| 0.08 | 0.0101 | 0.0088 | 0.0046 |
| 0.10 | 0.0136 | 0.0114 | 0.0050 |
| 0.12 | 0.0183 | 0.0145 | 0.0056 |
| 0.14 | 0.0242 | 0.0181 | 0.0064 |
| 0.16 | 0.0307 | 0.0219 | 0.0075 |
| 0.18 | 0.0371 | 0.0254 | 0.0088 |
| 0.20 | 0.0425 | 0.0285 | 0.0101 |
| 0.22 | 0.0461 | 0.0307 | 0.0114 |
| 0.24 | 0.0473 | 0.0318 | 0.0126 |

Its rises and masses are found in the same way. A rise that is smaller than the fit's miss gives only a rough mass.

| Along | Rise (meV) | Mass (mₑ) |
| --- | --- | --- |
| [1 −1 2] | 1.60 | 3.8 |
| (0.09, 0.98, −0.16) | 1.30 | 4.7 |
| (0.98, −0.11, −0.14) | 0.20 | flat |

### Effective masses

The mass that counts for conduction averages over every valley and band that the carriers occupy. With one time τ between collisions, σ = ne²τ/m, so the calculated σ/τ and n give the tensor 1/m without any knowledge of τ.

For holes at 300 K, BoltzTraP2 returned these densities and conductivities, with σ/τ in 10¹⁶ S/(m s):

| Fermi level into the band (eV) | Holes per cm³ | xx | xy | xz | yy | yz | zz |
| --- | --- | --- | --- | --- | --- | --- | --- |
| −0.250 | 1.31×10¹⁶ | 0.0075 | −0.0002 | 0.0000 | 0.0136 | −0.0057 | 0.0097 |
| −0.230 | 2.84×10¹⁶ | 0.0162 | −0.0003 | 0.0000 | 0.0294 | −0.0123 | 0.0210 |
| −0.210 | 6.15×10¹⁶ | 0.0352 | −0.0007 | 0.0000 | 0.0638 | −0.0266 | 0.0456 |
| −0.190 | 1.33×10¹⁷ | 0.0763 | −0.0016 | 0.0000 | 0.1382 | −0.0576 | 0.0989 |
| −0.170 | 2.89×10¹⁷ | 0.1653 | −0.0034 | −0.0001 | 0.2995 | −0.1249 | 0.2142 |
| −0.150 | 6.26×10¹⁷ | 0.3580 | −0.0074 | −0.0002 | 0.6488 | −0.2705 | 0.4639 |
| −0.130 | 1.36×10¹⁸ | 0.7749 | −0.0159 | −0.0005 | 1.4040 | −0.5854 | 1.0039 |
| −0.110 | 2.93×10¹⁸ | 1.6746 | −0.0342 | −0.0012 | 3.0326 | −1.2647 | 2.1680 |
| −0.090 | 6.32×10¹⁸ | 3.6061 | −0.0732 | −0.0030 | 6.5240 | −2.7220 | 4.6620 |
| −0.070 | 1.36×10¹⁹ | 7.7080 | −0.1539 | −0.0085 | 13.9153 | −5.8116 | 9.9347 |
| −0.050 | 2.88×10¹⁹ | 16.2258 | −0.3129 | −0.0271 | 29.1621 | −12.2053 | 20.7812 |
| −0.030 | 5.98×10¹⁹ | 33.1561 | −0.5930 | −0.0914 | 59.0489 | −24.8224 | 41.9257 |

Between those rows, the 1.0×10¹⁷ holes per cm³ of a net doping of 10¹⁷ have this σ/τ, in the same unit:

```
    0.057212    -0.001176    -0.000034
   -0.001176     0.103694    -0.043226
   -0.000034    -0.043226     0.074157
```

Dividing by ne²/mₑ = 0.2818, also in that unit, gives 1/m in 1/mₑ:

```
    0.20303    -0.00417    -0.00012
   -0.00417     0.36798    -0.15339
   -0.00012    -0.15339     0.26316
```

Its principal masses are 2.1 along (−0.01, 0.81, −0.58), 4.9 along [1 0 0] and 6.5 along [0 1 2]. The conductivity mass of grains side by side is their harmonic mean, 3.60 mₑ. The Fermi level lies 0.197 eV from the edge, inside the gap, where one parabolic band of free electrons would hold 1.21×10¹⁶ per cm³. The density-of-states mass is therefore (1.00×10¹⁷/1.21×10¹⁶)^(2/3) = 4.09 mₑ.

With four different tenths of the k-points left out of the fit, though never the two at the edges, the conductivity mass is 3.581, 3.581, 3.606 and 3.622. Its largest change, 0.026 mₑ, is taken as the error from the sampling.

For electrons at 300 K, BoltzTraP2 returned these densities and conductivities, with σ/τ in 10¹⁶ S/(m s):

| Fermi level into the band (eV) | Electrons per cm³ | xx | xy | xz | yy | yz | zz |
| --- | --- | --- | --- | --- | --- | --- | --- |
| −0.280 | 1.33×10¹⁶ | 0.0012 | 0.0003 | 0.0006 | 0.0040 | 0.0001 | 0.0052 |
| −0.260 | 2.87×10¹⁶ | 0.0025 | 0.0008 | 0.0013 | 0.0086 | 0.0003 | 0.0112 |
| −0.240 | 6.23×10¹⁶ | 0.0055 | 0.0016 | 0.0027 | 0.0187 | 0.0007 | 0.0243 |
| −0.220 | 1.35×10¹⁷ | 0.0118 | 0.0036 | 0.0059 | 0.0404 | 0.0014 | 0.0528 |
| −0.200 | 2.93×10¹⁷ | 0.0256 | 0.0077 | 0.0129 | 0.0876 | 0.0031 | 0.1143 |
| −0.180 | 6.34×10¹⁷ | 0.0556 | 0.0167 | 0.0279 | 0.1899 | 0.0067 | 0.2478 |
| −0.160 | 1.37×10¹⁸ | 0.1203 | 0.0362 | 0.0604 | 0.4113 | 0.0145 | 0.5366 |
| −0.140 | 2.98×10¹⁸ | 0.2605 | 0.0784 | 0.1307 | 0.8899 | 0.0313 | 1.1614 |
| −0.120 | 6.44×10¹⁸ | 0.5629 | 0.1693 | 0.2821 | 1.9214 | 0.0675 | 2.5087 |
| −0.100 | 1.39×10¹⁹ | 1.2119 | 0.3641 | 0.6058 | 4.1303 | 0.1443 | 5.3973 |
| −0.080 | 2.98×10¹⁹ | 2.5890 | 0.7765 | 1.2870 | 8.7939 | 0.3041 | 11.5128 |
| −0.060 | 6.34×10¹⁹ | 5.4422 | 1.6263 | 2.6735 | 18.3530 | 0.6209 | 24.1200 |

Between those rows, the 1.0×10¹⁷ electrons per cm³ of a net doping of 10¹⁷ have this σ/τ, in the same unit:

```
    0.008760     0.002636     0.004401
    0.002636     0.029942     0.001056
    0.004401     0.001056     0.039065
```

Dividing by ne²/mₑ = 0.2818, also in that unit, gives 1/m in 1/mₑ:

```
    0.03109     0.00935     0.01562
    0.00935     0.10625     0.00375
    0.01562     0.00375     0.13863
```

Its principal masses are 7.1 along [1 −1 2], 9.4 along (0.09, 0.98, −0.16) and over 30 along (0.98, −0.11, −0.14). The conductivity mass of grains side by side is their harmonic mean, 10.9 mₑ. The Fermi level lies 0.228 eV from the edge, inside the gap, where one parabolic band of free electrons would hold 3.69×10¹⁵ per cm³. The density-of-states mass is therefore (1.00×10¹⁷/3.69×10¹⁵)^(2/3) = 9.03 mₑ.

With four different tenths of the k-points left out of the fit, though never the two at the edges, the conductivity mass is 11.05, 11.07, 11.17 and 11.04. Its largest change, 0.30 mₑ, is taken as the error from the sampling. BoltzTraP2's four fits and sums, for both carriers, took 16 s on 4 CPUs (AMD EPYC).

Hotter carriers reach further from the edge, where a band is no longer a parabola and other valleys begin:

| Carriers | T (K) | Lightest | Middle | Heaviest | Conductivity mass | Density-of-states mass |
| --- | --- | --- | --- | --- | --- | --- |
| holes | 300 | 2.09 | 4.92 | 6.52 | 3.60 | 4.09 |
| holes | 600 | 3.77 | 8.14 | 12.8 | 6.44 | 4.03 |
| holes | 900 | 5.33 | 11.7 | 17.5 | 9.09 | 3.70 |
| electrons | 300 | 7.06 | 9.39 | over 30 | 10.9 | 9.03 |
| electrons | 600 | 12.6 | 17.3 | over 30 | 19.2 | 7.35 |
| electrons | 900 | 17.0 | 23.4 | over 30 | 25.6 | 6.44 |

### Polarons

A carrier in a polar crystal polarises the ions round it, and drags that cloud along. The coupling comes from the gap between the electronic permittivity ε∞ and the static one ε₀, which were calculated with the infrared response:

```
    4.996    -0.039     0.026
   -0.039     6.049     0.365
    0.026     0.365     5.928
```

```
    7.063     0.160    -0.179
    0.160    10.295    -2.078
   -0.179    -2.078    10.433
```

For long waves along x, y and z the longitudinal modes are the zeros of ε(ω), and each contributes a part of 1/ε∞ − 1/ε₀, here divided by three for the mean over the directions. The strongest are:

| Wave along | Energy (meV) | Frequency (THz) | Part of 1/ε∞ − 1/ε₀ |
| --- | --- | --- | --- |
| z | 92.8 | 22.45 | 0.0042 |
| y | 127.6 | 30.85 | 0.0039 |
| x | 111.6 | 26.99 | 0.0036 |
| y | 89.5 | 21.63 | 0.0034 |
| z | 89.4 | 21.61 | 0.0025 |
| z | 127.9 | 30.93 | 0.0024 |
| y | 91.8 | 22.20 | 0.0023 |
| x | 108.5 | 26.23 | 0.0022 |
| x | 115.4 | 27.89 | 0.0021 |
| z | 126.8 | 30.67 | 0.0014 |
| z | 2.4 | 0.59 | 0.0013 |
| x | 119.6 | 28.92 | 0.0011 |
| y | 2.4 | 0.58 | 0.0010 |
| x | 42.4 | 10.26 | 0.0009 |
| z | 105.9 | 25.62 | 0.0008 |
| z | 4.8 | 1.17 | 0.0008 |
| x | 110.6 | 26.75 | 0.0007 |
| y | 109.2 | 26.42 | 0.0007 |
| z | 117.8 | 28.48 | 0.0007 |
| y | 4.8 | 1.17 | 0.0007 |
| z | 6.1 | 1.47 | 0.0007 |
| y | 4.1 | 0.98 | 0.0006 |
| y | 117.7 | 28.45 | 0.0006 |
| x | 108.3 | 26.18 | 0.0006 |
| y | 105.8 | 25.58 | 0.0006 |
| x | 2.4 | 0.58 | 0.0006 |
| z | 108.0 | 26.11 | 0.0005 |
| y | 111.2 | 26.89 | 0.0005 |
| z | 37.6 | 9.09 | 0.0005 |
| x | 16.2 | 3.92 | 0.0005 |

All of them add up to 0.0665. They are replaced by the one phonon that a slow carrier would absorb as often, which is 28.9 meV at 300 K.

For holes, with their conductivity mass at 300 K, Fröhlich's coupling is α = (1/ε∞ − 1/ε₀) √(m Ry/ħω) = 0.0665 × √(3.60 × 13.606/0.0289) = 2.74. Feynman's model ties the carrier by a spring to a second particle that stands for the cloud, and chooses its two frequencies v and w, in units of ω, to make the energy least. At 0 K they are 3.37 and 2.61, which binds the polaron by 82.3 meV. At 300 K the free energy is least for 7.38 and 5.34. The length √(ħ/mω) is 8.6 Å, so the radius is 8.6 × √(3v/(2(v² − w²))) = 5.6 Å. That is only a few atoms, so the continuum is marginal. The mass rises by a factor of about (v/w)² = 1.91, and Hellwarth and Biaggio's formula gives a mobility of 2.2 cm²/(V s).

For electrons, with their conductivity mass at 300 K, Fröhlich's coupling is α = (1/ε∞ − 1/ε₀) √(m Ry/ħω) = 0.0665 × √(10.9 × 13.606/0.0289) = 4.76. Feynman's model ties the carrier by a spring to a second particle that stands for the cloud, and chooses its two frequencies v and w, in units of ω, to make the energy least. At 0 K they are 3.93 and 2.20, which binds the polaron by 149 meV. At 300 K the free energy is least for 8.82 and 4.64. The length √(ħ/mω) is 4.9 Å, so the radius is 4.9 × √(3v/(2(v² − w²))) = 2.4 Å. That is under 5 Å, no more than a few bonds, so the continuum fails: its binding isn't to be believed, and its mass and mobility aren't given. Such a carrier is likely to trap itself on one site and move by hopping.

| Carriers | T (K) | Phonon (meV) | α | v | w | Radius (Å) | Mobility (cm²/(V s)) |
| --- | --- | --- | --- | --- | --- | --- | --- |
| holes | 300 | 28.9 | 2.74 | 7.38 | 5.34 | 5.6 | 2.2 |
| holes | 600 | 32.6 | 2.58 | 11.96 | 9.51 | 4.7 | none |
| holes | 900 | 33.0 | 2.56 | 17.11 | 14.22 | 4.3 | none |
| electrons | 300 | 28.9 | 4.76 | 8.82 | 4.64 | 2.4 | none |
| electrons | 600 | 32.6 | 4.48 | 13.43 | 8.70 | 2.0 | none |
| electrons | 900 | 33.0 | 4.45 | 18.75 | 13.27 | 1.8 | none |

The model takes one round, parabolic band, with its mass at 300 K in every row, and one phonon, and leaves out the short-range pull of the lattice, which can trap a carrier even where the radius is large.

### The undoped crystal, and its dopants

A band holds carriers as N = 2(m kT/2πħ²)^(3/2) levels at its edge would, with m the density-of-states mass above. Heat then excites nᵢ = √(N_c N_v) exp(−E_g/2kT) of each kind. The gap is 1.339 + 1.121 = 2.460 eV, with the correction from the dielectric-dependent hybrid of r²SCAN, and is kept at its value for atoms at rest. Hybrids differ in how much exact exchange they mix in, and so in the gap. In the calculation of this polymorph's optics, HSE06 widens it by 2.087 − 1.364 = 0.723 eV. That would multiply nᵢ at 300 K by exp((1.121 − 0.723) eV/2kT), which is about 2200, and shows how uncertain nᵢ is.

| T (K) | N_c (per cm³) | N_v (per cm³) | E_g/2kT | nᵢ (per cm³) | Fermi level above the valence top (eV) |
| --- | --- | --- | --- | --- | --- |
| 300 | 6.81×10²⁰ | 2.07×10²⁰ | 47.59 | 0.810 | 1.215 |
| 600 | 1.41×10²¹ | 5.74×10²⁰ | 23.79 | 4.19×10¹⁰ | 1.207 |
| 900 | 2.13×10²¹ | 9.26×10²⁰ | 15.86 | 1.81×10¹⁴ | 1.198 |

A singly charged acceptor that kept the band's shape would hold one of its holes as a hydrogen atom does. With the mean static permittivity of 9.264, it is bound by 13.606 eV × 3.60/9.264² = 570 meV, at a radius of 0.529 Å × 9.264/3.60 = 1.4 Å. That is under 5 Å, too small for this picture, so the real level depends on the dopant and is likely to be deep.

A singly charged donor that kept the band's shape would hold one of its electrons as a hydrogen atom does. With the mean static permittivity of 9.264, it is bound by 13.606 eV × 10.9/9.264² = 1720 meV, at a radius of 0.529 Å × 9.264/10.9 = 0.45 Å. That is under 5 Å, too small for this picture, so the real level depends on the dopant and is likely to be deep.

### Limits

A mass's error bar is its largest change when a tenth of the k-points is left out of the fit. That covers the sampling alone, and not the functional or the model. Spin–orbit coupling is left out of S420, though heavy elements make up much of a band edge in the run that relaxed the cell, so that side's mass is uncertain. No Boltzmann mobility is given for holes. The holes' conductivity mass is over 3 electron masses, so they would go only about an atomic spacing between collisions, and band transport doesn't describe them. No Boltzmann mobility is given for electrons. The electrons' conductivity mass is over 3 electron masses, so they would go only about an atomic spacing between collisions, and band transport doesn't describe them. Whether the crystal can be doped is a question for its defects.

## The gap against temperature of KV12Ag2Au9O36 in polymorph S420

Structure: S420 (P1), 60 atoms

Atoms move even at 0 K, and that moves the band edges. The shift is found here by freezing the motion. In a supercell every phonon is given its root mean square amplitude at a temperature, with a random sign, and DFT gives the levels of that one arrangement. Each pattern of signs is calculated forward and reversed, which cancels every term that is odd in the displacements, and several patterns show how much is left of the cross terms between modes. The same signs serve at every temperature. Freezing the atoms is sound between levels that lie far more than a phonon's energy apart, and is rough for closer ones.

The levels are from VASP with r²SCAN+rVV10 at a cutoff of 500 eV. The density is summed at the one wave vector (¼, ¼, ¼) of the supercell, which can split degenerate levels a little, and the wave vectors of the band edges are added with no weight. The weighted point alone sets the Fermi level, so the occupations that VASP prints at the others mean nothing, and the edges are found by counting bands. Only differences from the same supercell at rest are used. A single edge's shift is measured from the cell's mean electrostatic potential, and only the gap's is free of that reference.

### The supercells and their phonons

A displaced supercell samples only the phonons whose waves fit it, so it should be wide in every direction. Among the multiples of the cell of its size, the roundest was taken, and a smaller one to show how much the size matters.

| Supercell | Atoms | Rows, in the cell's vectors | Lengths (Å) | Volume (Å³) |
| --- | --- | --- | --- | --- |
| Main | 120 | −1 1 0; 0 1 −1; −1 −1 0 | 9.47, 13.66, 15.58 | 1833 |
| Small | 60 | 1 0 0; 0 1 0; 0 0 1 | 8.77, 9.45, 13.37 | 916 |

The phonons come from PET-MAD, a potential learned from r²SCAN, which is the one meant here unless another is named, by displacements of 0.02 Å at DFT's lattice. Its atoms were first relaxed, and moved by at most 0.073 Å. The modes are then laid on DFT's own positions. The main supercell has 357 modes besides the translations, all real. Their frequencies in THz are:

```
0.37 0.59 0.71 0.71 0.73 0.81 0.81 0.87 0.93 0.99 1.02 1.03 1.10 1.11 1.14 1.17
1.21 1.21 1.26 1.28 1.33 1.40 1.43 1.46 1.46 1.50 1.53 1.53 1.54 1.62 1.66 1.67
1.72 1.74 1.74 1.76 1.79 1.81 1.82 1.82 1.92 1.92 1.96 1.96 1.99 2.00 2.07 2.09
2.12 2.13 2.15 2.17 2.25 2.26 2.29 2.34 2.37 2.40 2.43 2.44 2.47 2.50 2.53 2.54
2.59 2.60 2.63 2.64 2.65 2.67 2.69 2.69 2.75 2.79 2.79 2.80 2.86 2.95 3.04 3.05
3.10 3.13 3.17 3.19 3.23 3.29 3.36 3.36 3.43 3.45 3.48 3.53 3.59 3.62 3.65 3.66
3.70 3.75 3.78 3.82 3.84 3.91 3.98 4.01 4.07 4.09 4.23 4.24 4.31 4.36 4.39 4.41
4.49 4.55 4.57 4.62 4.69 4.74 4.82 4.84 4.89 4.93 4.94 5.00 5.14 5.15 5.17 5.18
5.25 5.30 5.32 5.43 5.44 5.45 5.61 5.63 5.66 5.75 5.75 5.79 5.85 6.03 6.07 6.16
6.17 6.20 6.21 6.31 6.33 6.46 6.57 6.57 6.62 6.74 6.74 6.83 6.87 6.90 6.94 7.02
7.08 7.11 7.13 7.16 7.22 7.22 7.32 7.33 7.34 7.42 7.43 7.46 7.53 7.56 7.57 7.70
7.77 7.80 7.86 7.93 7.95 8.00 8.05 8.09 8.13 8.23 8.24 8.28 8.29 8.34 8.35 8.40
8.44 8.49 8.52 8.55 8.62 8.64 8.71 8.75 8.78 8.80 8.85 8.90 8.91 8.94 8.96 9.06
9.09 9.21 9.23 9.27 9.28 9.32 9.41 9.42 9.46 9.51 9.54 9.56 9.60 9.67 9.68 9.72
9.82 9.85 9.87 9.88 9.90 9.95 9.96 9.97 10.00 10.16 10.16 10.51 10.57 10.66 10.76 10.90
10.94 12.83 12.93 13.60 13.64 13.89 13.90 14.03 14.11 14.25 14.27 14.58 14.58 14.63 14.70 14.72
14.86 14.95 15.03 15.24 15.29 15.60 15.66 15.80 15.89 15.89 15.92 15.92 16.03 16.08 16.12 16.14
16.15 16.16 16.25 16.29 16.29 16.33 16.34 16.39 16.46 16.51 16.52 16.61 16.64 19.48 19.48 19.57
19.57 21.32 21.47 21.58 21.60 22.07 22.15 22.26 22.33 22.90 23.06 23.11 23.19 23.49 23.63 23.86
23.91 23.99 24.03 24.09 24.28 24.50 24.71 24.82 24.93 25.00 25.00 25.17 25.21 25.43 25.43 25.48
25.59 25.72 25.77 25.86 25.89 26.02 26.18 26.79 26.80 27.05 27.10 27.32 27.34 27.93 27.96 28.47
28.53 28.91 28.92 29.13 29.14 29.27 29.27 29.39 29.39 29.48 29.53 29.65 29.68 29.78 29.89 30.09
30.10 30.21 30.29 30.46 30.58
```

A mode of angular frequency ω has the mean square amplitude σ² = (ħ/2ω) coth(ħω/2kT), in coordinates weighted by the square root of the mass. Summed over the modes, that gives each element's root mean square displacement along one axis, in pm:

| T (K) | O | K | V | Ag | Au |
| --- | --- | --- | --- | --- | --- |
| 0 | 6.9 | 6.3 | 4.2 | 5.2 | 3.8 |
| 75 | 8.7 | 7.9 | 5.6 | 8.8 | 6.5 |
| 150 | 11.1 | 10.4 | 7.3 | 12.2 | 8.9 |
| 300 | 15.0 | 14.3 | 10.1 | 17.1 | 12.5 |
| 600 | 21.0 | 20.1 | 14.1 | 24.2 | 17.7 |

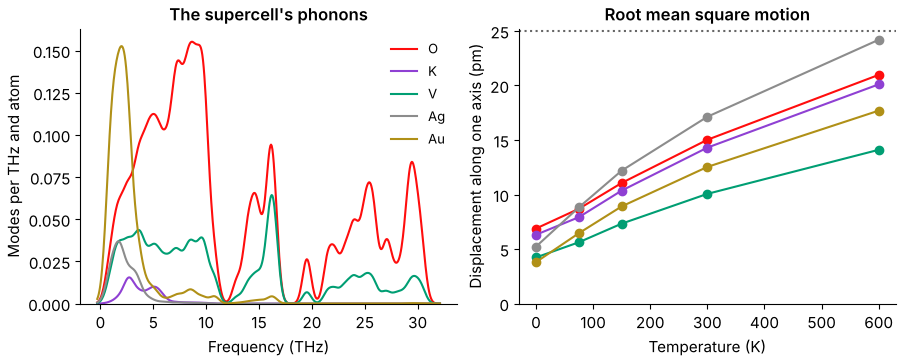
The phonons from which the supercell of 120 atoms is displaced, divided among the elements by their shares of each mode's kinetic energy (left), and each element's harmonic motion (right). Temperatures at which any element passes the dotted line aren't used.

Harmonic motion is taken as a guide only up to 25 pm, and the supercells are displaced as at 0, 300 and 600 K.

### The main supercell, of 120 atoms

At rest its 1180 electrons fill 590 bands. VASP's settings, its cycles and its levels round the gap were:

```
ENCUT = 500
EDIFF = 3.6e-05
NBANDS = 698
ISMEAR = 0
SIGMA = 0.02
METAGGA = R2SCAN
LUSE_VDW = True
BPARAM = 11.95
CPARAM = 0.0093
ISYM = -1
```

```
       N       E                     dE             d eps       ncg     rms          rms(c)
DAV:   1    -0.199481189297E+04   -0.19948E+04   -0.29446E+01  7590   0.264E+01    0.168E+01
DAV:   2    -0.199560704852E+04   -0.79516E+00   -0.15923E+01  7740   0.368E+01    0.213E+01
DAV:   3    -0.199222711796E+04    0.33799E+01   -0.45801E+00  7185   0.213E+01    0.101E+01
DAV:   4    -0.199247425958E+04   -0.24714E+00   -0.14385E+00  8145   0.640E+00    0.366E+00
DAV:   5    -0.199237282300E+04    0.10144E+00   -0.70331E-01  7665   0.724E+00    0.219E+00
DAV:   6    -0.199232413260E+04    0.48690E-01   -0.14539E-01  7785   0.329E+00    0.816E-01
DAV:   7    -0.199232744435E+04   -0.33118E-02   -0.52788E-02  8130   0.107E+00    0.465E-01
DAV:   8    -0.199232806891E+04   -0.62456E-03   -0.13715E-02  7740   0.778E-01    0.350E-01
DAV:   9    -0.199232805889E+04    0.10021E-04   -0.34313E-03  7680   0.344E-01    0.192E-01
DAV:  10    -0.199232817161E+04   -0.11272E-03   -0.13574E-03  6885   0.165E-01    0.729E-02
DAV:  11    -0.199232822479E+04   -0.53185E-04   -0.62531E-04  6300   0.131E-01    0.458E-02
DAV:  12    -0.199232821358E+04    0.11218E-04   -0.16549E-04  3855   0.706E-02
   1 F= -.19923282E+04 E0= -.19923282E+04  d E =-.188673E-48
```

```
 k-point     2 :      -0.3334    0.3333    0.0000
  band No.  band energies     occupation
    585       2.2489      2.00000
    586       2.2720      2.00000
    587       2.3721      2.00000
    588       2.4761      2.00000
    589       2.6109      2.00000
    590       2.6846      2.00000
    591       4.0824      0.00000
    592       4.0855      0.00000
    593       4.1393      0.00000
    594       4.1684      0.00000
    595       4.2552      0.00000
    596       4.2664      0.00000
 k-point     3 :      -0.3333    0.0000   -0.3333
  band No.  band energies     occupation
    585       2.2675      2.00000
    586       2.2682      2.00000
    587       2.4560      2.00000
    588       2.5053      2.00000
    589       2.6117      2.00000
    590       2.6348      2.00000
    591       4.0604      0.00000
    592       4.1234      0.00000
    593       4.1796      0.00000
    594       4.1797      0.00000
    595       4.2404      0.00000
    596       4.2965      0.00000
```
The first 10 conduction levels, from the gap outwards: 4.0604 4.1234 4.1796 4.1797 4.2404 4.2965 4.3028 4.3304 4.3548 4.3577

In the supercell's zone the valence edge lies at (−0.333, 0.333, 0), and the conduction edge at (−0.333, 0, −0.333). The gap at rest is 4.0604 − 2.6846 = 1.3758 eV, the energy is −1992.3282 eV, and the root mean square force 0.010 eV/Å.

Vibrations mix levels that are closer than a phonon's energy, which here reaches 126 meV. So each edge is followed as the mean of a group of levels, cut off at the widest spacing that starts within 100 meV of the edge and ends beyond 35 meV. That is the mean of 2 levels within 0.074 eV for the valence edge, at 2.6478 eV, and one level for the conduction edge, at 4.0604 eV. Their separation at rest is 1.4126 eV, and its change is taken as the gap's shift.

#### Main supercell at 0 K

Pattern 1, forward: 12 cycles, energy −1988.2163 eV, root mean square force 0.954 eV/Å.

```
 k-point     2 :      -0.3334    0.3333    0.0000
  band No.  band energies     occupation
    585       2.2198      2.00000
    586       2.2896      2.00000
    587       2.4041      2.00000
    588       2.5060      2.00000
    589       2.6169      2.00000
    590       2.7286      2.00000
    591       3.9561      0.00000
    592       3.9907      0.00000
    593       4.0429      0.00000
    594       4.0792      0.00000
    595       4.1462      0.00000
    596       4.1702      0.00000
 k-point     3 :      -0.3333    0.0000   -0.3333
  band No.  band energies     occupation
    585       2.2414      2.00000
    586       2.3015      2.00000
    587       2.4719      2.00000
    588       2.5217      2.00000
    589       2.6145      2.00000
    590       2.6974      2.00000
    591       3.9449      0.00000
    592       4.0267      0.00000
    593       4.0482      0.00000
    594       4.0982      0.00000
    595       4.1310      0.00000
    596       4.1674      0.00000
```
The first 10 conduction levels, from the gap outwards: 3.9449 4.0267 4.0482 4.0982 4.1310 4.1674 4.2242 4.2617 4.2769 4.3219

Pattern 1, reversed: 13 cycles, energy −1988.2773 eV, root mean square force 0.986 eV/Å.

```
 k-point     2 :      -0.3334    0.3333    0.0000
  band No.  band energies     occupation
    585       2.2778      2.00000
    586       2.3436      2.00000
    587       2.4138      2.00000
    588       2.4933      2.00000
    589       2.5865      2.00000
    590       2.7059      2.00000
    591       3.9733      0.00000
    592       4.0620      0.00000
    593       4.0986      0.00000
    594       4.1232      0.00000
    595       4.1900      0.00000
    596       4.2445      0.00000
 k-point     3 :      -0.3333    0.0000   -0.3333
  band No.  band energies     occupation
    585       2.2749      2.00000
    586       2.3771      2.00000
    587       2.4751      2.00000
    588       2.5004      2.00000
    589       2.5860      2.00000
    590       2.6675      2.00000
    591       3.9760      0.00000
    592       4.0676      0.00000
    593       4.1088      0.00000
    594       4.1348      0.00000
    595       4.2179      0.00000
    596       4.2308      0.00000
```
The first 10 conduction levels, from the gap outwards: 3.9760 4.0676 4.1088 4.1348 4.2179 4.2308 4.2547 4.3318 4.3680 4.4040

Pattern 2, forward: 12 cycles, energy −1988.3513 eV, root mean square force 0.982 eV/Å.

```
 k-point     2 :      -0.3334    0.3333    0.0000
  band No.  band energies     occupation
    585       2.2526      2.00000
    586       2.3509      2.00000
    587       2.4256      2.00000
    588       2.5044      2.00000
    589       2.6052      2.00000
    590       2.6789      2.00000
    591       3.9400      0.00000
    592       3.9977      0.00000
    593       4.0253      0.00000
    594       4.0858      0.00000
    595       4.1779      0.00000
    596       4.2150      0.00000
 k-point     3 :      -0.3333    0.0000   -0.3333
  band No.  band energies     occupation
    585       2.2630      2.00000
    586       2.4163      2.00000
    587       2.4727      2.00000
    588       2.5049      2.00000
    589       2.6115      2.00000
    590       2.6309      2.00000
    591       3.9476      0.00000
    592       3.9922      0.00000
    593       4.0251      0.00000
    594       4.1089      0.00000
    595       4.1659      0.00000
    596       4.1977      0.00000
```
The first 10 conduction levels, from the gap outwards: 3.9476 3.9922 4.0251 4.1089 4.1659 4.1977 4.2610 4.2825 4.2893 4.3358

Pattern 2, reversed: 12 cycles, energy −1988.1866 eV, root mean square force 1.002 eV/Å.

```
 k-point     2 :      -0.3334    0.3333    0.0000
  band No.  band energies     occupation
    585       2.1612      2.00000
    586       2.4080      2.00000
    587       2.4680      2.00000
    588       2.5464      2.00000
    589       2.6094      2.00000
    590       2.7154      2.00000
    591       3.9196      0.00000
    592       3.9838      0.00000
    593       4.0984      0.00000
    594       4.1442      0.00000
    595       4.1711      0.00000
    596       4.2012      0.00000
 k-point     3 :      -0.3333    0.0000   -0.3333
  band No.  band energies     occupation
    585       2.1819      2.00000
    586       2.4672      2.00000
    587       2.4907      2.00000
    588       2.5563      2.00000
    589       2.6137      2.00000
    590       2.6804      2.00000
    591       3.9294      0.00000
    592       3.9919      0.00000
    593       4.1047      0.00000
    594       4.1552      0.00000
    595       4.1805      0.00000
    596       4.2030      0.00000
```
The first 10 conduction levels, from the gap outwards: 3.9294 3.9919 4.1047 4.1552 4.1805 4.2030 4.2340 4.2726 4.3358 4.3725

Pattern 3, forward: 12 cycles, energy −1988.2201 eV, root mean square force 1.011 eV/Å.

```
 k-point     2 :      -0.3334    0.3333    0.0000
  band No.  band energies     occupation
    585       2.1716      2.00000
    586       2.3168      2.00000
    587       2.3538      2.00000
    588       2.4575      2.00000
    589       2.6504      2.00000
    590       2.7136      2.00000
    591       3.9975      0.00000
    592       4.0547      0.00000
    593       4.0677      0.00000
    594       4.1036      0.00000
    595       4.2122      0.00000
    596       4.2574      0.00000
 k-point     3 :      -0.3333    0.0000   -0.3333
  band No.  band energies     occupation
    585       2.1766      2.00000
    586       2.3256      2.00000
    587       2.4306      2.00000
    588       2.5174      2.00000
    589       2.6528      2.00000
    590       2.6691      2.00000
    591       3.9870      0.00000
    592       4.0615      0.00000
    593       4.0942      0.00000
    594       4.1584      0.00000
    595       4.1881      0.00000
    596       4.2557      0.00000
```
The first 10 conduction levels, from the gap outwards: 3.9870 4.0615 4.0942 4.1584 4.1881 4.2557 4.2727 4.3105 4.3222 4.3803

Pattern 3, reversed: 12 cycles, energy −1988.3517 eV, root mean square force 0.959 eV/Å.

```
 k-point     2 :      -0.3334    0.3333    0.0000
  band No.  band energies     occupation
    585       2.2092      2.00000
    586       2.3772      2.00000
    587       2.4877      2.00000
    588       2.5833      2.00000
    589       2.6234      2.00000
    590       2.6776      2.00000
    591       3.9501      0.00000
    592       4.0547      0.00000
    593       4.1037      0.00000
    594       4.1217      0.00000
    595       4.2177      0.00000
    596       4.2521      0.00000
 k-point     3 :      -0.3333    0.0000   -0.3333
  band No.  band energies     occupation
    585       2.2410      2.00000
    586       2.4334      2.00000
    587       2.4790      2.00000
    588       2.5782      2.00000
    589       2.6127      2.00000
    590       2.6669      2.00000
    591       3.9521      0.00000
    592       4.0739      0.00000
    593       4.1044      0.00000
    594       4.1377      0.00000
    595       4.2130      0.00000
    596       4.2566      0.00000
```
The first 10 conduction levels, from the gap outwards: 3.9521 4.0739 4.1044 4.1377 4.2130 4.2566 4.2823 4.2985 4.3253 4.3417

| Pattern | Separation, forward (eV) | Reversed (eV) | Their mean (eV) | Less that at rest (meV) | Valence edge's shift (meV) | Conduction edge's shift (meV) |
| --- | --- | --- | --- | --- | --- | --- |
| 1 | 1.2722 | 1.3298 | 1.3010 | −111.7 | +11.7 | −99.9 |
| 2 | 1.3055 | 1.2670 | 1.2863 | −126.4 | +4.5 | −121.9 |
| 3 | 1.3050 | 1.3016 | 1.3033 | −109.3 | +18.5 | −90.8 |

The mean shift of the gap is −115.8 meV, with a standard error of 5.3 meV over the 3 patterns.

#### Main supercell at 300 K

Pattern 1, forward: 13 cycles, energy −1985.0994 eV, root mean square force 1.009 eV/Å.

```
 k-point     2 :      -0.3334    0.3333    0.0000
  band No.  band energies     occupation
    585       2.2174      2.00000
    586       2.2578      2.00000
    587       2.4081      2.00000
    588       2.5102      2.00000
    589       2.5932      2.00000
    590       2.6910      2.00000
    591       3.8639      0.00000
    592       3.9353      0.00000
    593       3.9671      0.00000
    594       4.0304      0.00000
    595       4.0908      0.00000
    596       4.1416      0.00000
 k-point     3 :      -0.3333    0.0000   -0.3333
  band No.  band energies     occupation
    585       2.2185      2.00000
    586       2.2587      2.00000
    587       2.4804      2.00000
    588       2.5223      2.00000
    589       2.5872      2.00000
    590       2.6756      2.00000
    591       3.8576      0.00000
    592       3.9487      0.00000
    593       3.9716      0.00000
    594       4.0455      0.00000
    595       4.0923      0.00000
    596       4.1271      0.00000
```
The first 10 conduction levels, from the gap outwards: 3.8576 3.9487 3.9716 4.0455 4.0923 4.1271 4.1851 4.2050 4.2365 4.2548

Pattern 1, reversed: 13 cycles, energy −1985.9430 eV, root mean square force 0.989 eV/Å.

```
 k-point     2 :      -0.3334    0.3333    0.0000
  band No.  band energies     occupation
    585       2.2301      2.00000
    586       2.2791      2.00000
    587       2.3938      2.00000
    588       2.5465      2.00000
    589       2.6598      2.00000
    590       2.8036      2.00000
    591       3.9270      0.00000
    592       4.0457      0.00000
    593       4.0675      0.00000
    594       4.0959      0.00000
    595       4.1419      0.00000
    596       4.1924      0.00000
 k-point     3 :      -0.3333    0.0000   -0.3333
  band No.  band energies     occupation
    585       2.2487      2.00000
    586       2.2602      2.00000
    587       2.4808      2.00000
    588       2.5565      2.00000
    589       2.6461      2.00000
    590       2.7736      2.00000
    591       3.9361      0.00000
    592       4.0475      0.00000
    593       4.0677      0.00000
    594       4.0988      0.00000
    595       4.1637      0.00000
    596       4.1952      0.00000
```
The first 10 conduction levels, from the gap outwards: 3.9361 4.0475 4.0677 4.0988 4.1637 4.1952 4.2104 4.2922 4.3255 4.3423

Pattern 2, forward: 13 cycles, energy −1985.5756 eV, root mean square force 1.026 eV/Å.

```
 k-point     2 :      -0.3334    0.3333    0.0000
  band No.  band energies     occupation
    585       2.2466      2.00000
    586       2.3311      2.00000
    587       2.4846      2.00000
    588       2.5609      2.00000
    589       2.6353      2.00000
    590       2.6978      2.00000
    591       3.8638      0.00000
    592       3.9028      0.00000
    593       3.9279      0.00000
    594       4.0092      0.00000
    595       4.0990      0.00000
    596       4.1260      0.00000
 k-point     3 :      -0.3333    0.0000   -0.3333
  band No.  band energies     occupation
    585       2.2485      2.00000
    586       2.3943      2.00000
    587       2.5119      2.00000
    588       2.5537      2.00000
    589       2.6328      2.00000
    590       2.6874      2.00000
    591       3.8757      0.00000
    592       3.9030      0.00000
    593       3.9247      0.00000
    594       4.0140      0.00000
    595       4.0908      0.00000
    596       4.1130      0.00000
```
The first 10 conduction levels, from the gap outwards: 3.8757 3.9030 3.9247 4.0140 4.0908 4.1130 4.1876 4.2191 4.2508 4.2779

Pattern 2, reversed: 12 cycles, energy −1985.5883 eV, root mean square force 1.076 eV/Å.

```
 k-point     2 :      -0.3334    0.3333    0.0000
  band No.  band energies     occupation
    585       2.2411      2.00000
    586       2.4150      2.00000
    587       2.4513      2.00000
    588       2.5366      2.00000
    589       2.6091      2.00000
    590       2.7233      2.00000
    591       3.8827      0.00000
    592       3.9188      0.00000
    593       4.0026      0.00000
    594       4.0929      0.00000
    595       4.1448      0.00000
    596       4.1599      0.00000
 k-point     3 :      -0.3333    0.0000   -0.3333
  band No.  band energies     occupation
    585       2.2421      2.00000
    586       2.4397      2.00000
    587       2.4831      2.00000
    588       2.5572      2.00000
    589       2.6223      2.00000
    590       2.6862      2.00000
    591       3.8914      0.00000
    592       3.9318      0.00000
    593       3.9963      0.00000
    594       4.1016      0.00000
    595       4.1429      0.00000
    596       4.1628      0.00000
```
The first 10 conduction levels, from the gap outwards: 3.8914 3.9318 3.9963 4.1016 4.1429 4.1628 4.2023 4.2407 4.3100 4.3224

Pattern 3, forward: 13 cycles, energy −1985.1558 eV, root mean square force 1.078 eV/Å.

```
 k-point     2 :      -0.3334    0.3333    0.0000
  band No.  band energies     occupation
    585       2.1606      2.00000
    586       2.2459      2.00000
    587       2.3637      2.00000
    588       2.4372      2.00000
    589       2.6450      2.00000
    590       2.7372      2.00000
    591       3.9745      0.00000
    592       4.0063      0.00000
    593       4.0492      0.00000
    594       4.0781      0.00000
    595       4.1628      0.00000
    596       4.1957      0.00000
 k-point     3 :      -0.3333    0.0000   -0.3333
  band No.  band energies     occupation
    585       2.1523      2.00000
    586       2.2643      2.00000
    587       2.4323      2.00000
    588       2.5006      2.00000
    589       2.6431      2.00000
    590       2.7181      2.00000
    591       3.9706      0.00000
    592       4.0215      0.00000
    593       4.0723      0.00000
    594       4.1116      0.00000
    595       4.1394      0.00000
    596       4.1900      0.00000
```
The first 10 conduction levels, from the gap outwards: 3.9706 4.0215 4.0723 4.1116 4.1394 4.1900 4.2193 4.2517 4.2904 4.3151

Pattern 3, reversed: 13 cycles, energy −1985.6270 eV, root mean square force 0.967 eV/Å.

```
 k-point     2 :      -0.3334    0.3333    0.0000
  band No.  band energies     occupation
    585       2.2636      2.00000
    586       2.3737      2.00000
    587       2.4919      2.00000
    588       2.5746      2.00000
    589       2.6035      2.00000
    590       2.6690      1.99952
    591       3.7597      0.00000
    592       3.9969      0.00000
    593       4.0524      0.00000
    594       4.0575      0.00000
    595       4.1489      0.00000
    596       4.1796      0.00000
 k-point     3 :      -0.3333    0.0000   -0.3333
  band No.  band energies     occupation
    585       2.2911      2.00000
    586       2.3881      2.00000
    587       2.5035      2.00000
    588       2.5608      2.00000
    589       2.6115      2.00000
    590       2.6566      1.99999
    591       3.7602      0.00000
    592       4.0136      0.00000
    593       4.0425      0.00000
    594       4.0757      0.00000
    595       4.1430      0.00000
    596       4.1889      0.00000
```
The first 10 conduction levels, from the gap outwards: 3.7602 4.0136 4.0425 4.0757 4.1430 4.1889 4.2127 4.2380 4.2485 4.2845

| Pattern | Separation, forward (eV) | Reversed (eV) | Their mean (eV) | Less that at rest (meV) | Valence edge's shift (meV) | Conduction edge's shift (meV) |
| --- | --- | --- | --- | --- | --- | --- |
| 1 | 1.2155 | 1.2044 | 1.2100 | −202.7 | +39.1 | −163.5 |
| 2 | 1.2092 | 1.2252 | 1.2172 | −195.5 | +18.6 | −176.8 |
| 3 | 1.2795 | 1.1240 | 1.2017 | −210.9 | +15.9 | −195.0 |

The mean shift of the gap is −203.0 meV, with a standard error of 4.5 meV over the 3 patterns.

#### Main supercell at 600 K

Pattern 1, forward: 13 cycles, energy −1979.2443 eV, root mean square force 1.213 eV/Å.

```
 k-point     2 :      -0.3334    0.3333    0.0000
  band No.  band energies     occupation
    585       2.2113      2.00000
    586       2.2712      2.00000
    587       2.4300      2.00000
    588       2.5236      2.00000
    589       2.6036      2.00000
    590       2.6844      2.00000
    591       3.7550      0.00000
    592       3.8675      0.00000
    593       3.9053      0.00000
    594       3.9531      0.00000
    595       4.0093      0.00000
    596       4.0642      0.00000
 k-point     3 :      -0.3333    0.0000   -0.3333
  band No.  band energies     occupation
    585       2.2086      2.00000
    586       2.2573      2.00000
    587       2.4877      2.00000
    588       2.5459      2.00000
    589       2.5930      2.00000
    590       2.6754      2.00000
    591       3.7476      0.00000
    592       3.8846      0.00000
    593       3.8945      0.00000
    594       3.9611      0.00000
    595       4.0217      0.00000
    596       4.0460      0.00000
```
The first 10 conduction levels, from the gap outwards: 3.7476 3.8846 3.8945 3.9611 4.0217 4.0460 4.0880 4.1343 4.1633 4.1848

Pattern 1, reversed: 12 cycles, energy −1981.3452 eV, root mean square force 1.143 eV/Å.

```
 k-point     2 :      -0.3334    0.3333    0.0000
  band No.  band energies     occupation
    585       2.2073      2.00000
    586       2.2620      2.00000
    587       2.4333      2.00000
    588       2.5878      2.00000
    589       2.7198      2.00000
    590       2.8940      2.00000
    591       3.8528      0.00000
    592       3.9875      0.00000
    593       4.0130      0.00000
    594       4.0491      0.00000
    595       4.0748      0.00000
    596       4.1121      0.00000
 k-point     3 :      -0.3333    0.0000   -0.3333
  band No.  band energies     occupation
    585       2.2277      2.00000
    586       2.2503      2.00000
    587       2.5083      2.00000
    588       2.5952      2.00000
    589       2.7016      2.00000
    590       2.8694      2.00000
    591       3.8592      0.00000
    592       3.9843      0.00000
    593       4.0208      0.00000
    594       4.0371      0.00000
    595       4.0886      0.00000
    596       4.1246      0.00000
```
The first 10 conduction levels, from the gap outwards: 3.8592 3.9843 4.0208 4.0371 4.0886 4.1246 4.1667 4.2158 4.2570 4.2992

Pattern 2, forward: 14 cycles, energy −1980.2987 eV, root mean square force 1.221 eV/Å.

```
 k-point     2 :      -0.3334    0.3333    0.0000
  band No.  band energies     occupation
    585       2.2346      2.00000
    586       2.3245      2.00000
    587       2.5262      2.00000
    588       2.5618      2.00000
    589       2.6968      2.00000
    590       2.7547      2.00000
    591       3.7378      0.00000
    592       3.7987      0.00000
    593       3.8403      0.00000
    594       3.9199      0.00000
    595       3.9947      0.00000
    596       4.0206      0.00000
 k-point     3 :      -0.3333    0.0000   -0.3333
  band No.  band energies     occupation
    585       2.2440      2.00000
    586       2.3639      2.00000
    587       2.5230      2.00000
    588       2.5850      2.00000
    589       2.6867      2.00000
    590       2.7661      2.00000
    591       3.7429      0.00000
    592       3.8032      0.00000
    593       3.8467      0.00000
    594       3.9129      0.00000
    595       3.9851      0.00000
    596       4.0142      0.00000
```
The first 10 conduction levels, from the gap outwards: 3.7429 3.8032 3.8467 3.9129 3.9851 4.0142 4.0653 4.1251 4.1740 4.2052

Pattern 2, reversed: 13 cycles, energy −1980.5192 eV, root mean square force 1.311 eV/Å.

```
 k-point     2 :      -0.3334    0.3333    0.0000
  band No.  band energies     occupation
    585       2.3077      2.00000
    586       2.4049      2.00000
    587       2.4436      2.00000
    588       2.5514      2.00000
    589       2.6052      2.00000
    590       2.7566      2.00000
    591       3.7846      0.00000
    592       3.8597      0.00000
    593       3.9022      0.00000
    594       4.0336      0.00000
    595       4.0834      0.00000
    596       4.1044      0.00000
 k-point     3 :      -0.3333    0.0000   -0.3333
  band No.  band energies     occupation
    585       2.3006      2.00000
    586       2.4188      2.00000
    587       2.4650      2.00000
    588       2.5669      2.00000
    589       2.6288      2.00000
    590       2.7286      2.00000
    591       3.7888      0.00000
    592       3.8762      0.00000
    593       3.8952      0.00000
    594       4.0324      0.00000
    595       4.0755      0.00000
    596       4.1115      0.00000
```
The first 10 conduction levels, from the gap outwards: 3.7888 3.8762 3.8952 4.0324 4.0755 4.1115 4.1518 4.1851 4.2370 4.2524

Pattern 3, forward: 14 cycles, energy −1979.2901 eV, root mean square force 1.285 eV/Å.

```
 k-point     2 :      -0.3334    0.3333    0.0000
  band No.  band energies     occupation
    585       2.1547      2.00000
    586       2.2146      2.00000
    587       2.3790      2.00000
    588       2.4158      2.00000
    589       2.6499      2.00000
    590       2.7479      2.00000
    591       3.8651      0.00000
    592       3.9301      0.00000
    593       3.9513      0.00000
    594       4.0009      0.00000
    595       4.0471      0.00000
    596       4.0742      0.00000
 k-point     3 :      -0.3333    0.0000   -0.3333
  band No.  band energies     occupation
    585       2.1418      2.00000
    586       2.2420      2.00000
    587       2.4353      2.00000
    588       2.4779      2.00000
    589       2.6508      2.00000
    590       2.7435      2.00000
    591       3.8961      0.00000
    592       3.9298      0.00000
    593       3.9450      0.00000
    594       3.9796      0.00000
    595       4.0504      0.00000
    596       4.0903      0.00000
```
The first 10 conduction levels, from the gap outwards: 3.8961 3.9298 3.9450 3.9796 4.0504 4.0903 4.1238 4.1473 4.1907 4.2409

Pattern 3, reversed: 13 cycles, energy −1980.2029 eV, root mean square force 1.127 eV/Å.

```
 k-point     2 :      -0.3334    0.3333    0.0000
  band No.  band energies     occupation
    585       2.3348      2.00000
    586       2.3839      2.00000
    587       2.5062      2.00000
    588       2.5723      2.00000
    589       2.6065      2.00000
    590       2.6654      2.00000
    591       3.5427      0.00000
    592       3.8361      0.00000
    593       3.9549      0.00000
    594       3.9687      0.00000
    595       4.0278      0.00000
    596       4.0689      0.00000
 k-point     3 :      -0.3333    0.0000   -0.3333
  band No.  band energies     occupation
    585       2.3382      2.00000
    586       2.3796      2.00000
    587       2.5249      2.00000
    588       2.5627      2.00000
    589       2.6209      2.00000
    590       2.6541      2.00000
    591       3.5423      0.00000
    592       3.8351      0.00000
    593       3.9561      0.00000
    594       3.9959      0.00000
    595       4.0263      0.00000
    596       4.0704      0.00000
```
The first 10 conduction levels, from the gap outwards: 3.5423 3.8351 3.9561 3.9959 4.0263 4.0704 4.0944 4.1386 4.1774 4.2203

| Pattern | Separation, forward (eV) | Reversed (eV) | Their mean (eV) | Less that at rest (meV) | Valence edge's shift (meV) | Conduction edge's shift (meV) |
| --- | --- | --- | --- | --- | --- | --- |
| 1 | 1.1036 | 1.0523 | 1.0779 | −334.7 | +77.7 | −257.0 |
| 2 | 1.0171 | 1.1079 | 1.0625 | −350.1 | +55.6 | −294.5 |
| 3 | 1.1972 | 0.9063 | 1.0518 | −360.9 | +19.7 | −341.2 |

The mean shift of the gap is −348.6 meV, with a standard error of 7.6 meV over the 3 patterns.

### The small supercell, of 60 atoms

At rest its 590 electrons fill 295 bands. VASP's settings, its cycles and its levels round the gap were:

```
ENCUT = 500
EDIFF = 1.8e-05
NBANDS = 349
ISMEAR = 0
SIGMA = 0.02
METAGGA = R2SCAN
LUSE_VDW = True
BPARAM = 11.95
CPARAM = 0.0093
ISYM = -1
```

```
       N       E                     dE             d eps       ncg     rms          rms(c)
DAV:   1    -0.997911852559E+03   -0.99791E+03   -0.14295E+01  4005   0.269E+01    0.132E+01
DAV:   2    -0.998869532831E+03   -0.95768E+00   -0.10032E+01  3915   0.402E+01    0.181E+01
DAV:   3    -0.996101491643E+03    0.27680E+01   -0.32246E+00  3735   0.255E+01    0.691E+00
DAV:   4    -0.996212177256E+03   -0.11069E+00   -0.64984E-01  4140   0.594E+00    0.228E+00
DAV:   5    -0.996179573712E+03    0.32604E-01   -0.23192E-01  3825   0.544E+00    0.140E+00
DAV:   6    -0.996159473968E+03    0.20100E-01   -0.51269E-02  3960   0.280E+00    0.646E-01
DAV:   7    -0.996159030324E+03    0.44364E-03   -0.20785E-02  4185   0.853E-01    0.297E-01
DAV:   8    -0.996159488691E+03   -0.45837E-03   -0.46146E-03  4005   0.515E-01    0.233E-01
DAV:   9    -0.996159403027E+03    0.85664E-04   -0.10827E-03  3735   0.276E-01    0.127E-01
DAV:  10    -0.996159376843E+03    0.26185E-04   -0.45729E-04  3510   0.141E-01    0.407E-02
DAV:  11    -0.996159399202E+03   -0.22359E-04   -0.16835E-04  2565   0.733E-02    0.206E-02
DAV:  12    -0.996159397358E+03    0.18434E-05   -0.38648E-05  1830   0.534E-02
   1 F= -.99615940E+03 E0= -.99615940E+03  d E =-.215340-143
```

```
 k-point     2 :      -0.3333    0.3333    0.0000
  band No.  band energies     occupation
    290       1.7429      2.00000
    291       1.8976      2.00000
    292       2.1310      2.00000
    293       2.2768      2.00000
    294       2.3678      2.00000
    295       2.6816      2.00000
    296       4.0809      0.00000
    297       4.1386      0.00000
    298       4.2659      0.00000
    299       4.3382      0.00000
    300       4.3493      0.00000
    301       4.4603      0.00000
 k-point     3 :       0.3333    0.0000    0.0000
  band No.  band energies     occupation
    290       1.7110      2.00000
    291       1.8631      2.00000
    292       2.1304      2.00000
    293       2.2729      2.00000
    294       2.5004      2.00000
    295       2.6323      2.00000
    296       4.0594      0.00000
    297       4.1784      0.00000
    298       4.2961      0.00000
    299       4.3292      0.00000
    300       4.3554      0.00000
    301       4.4426      0.00000
```

In the supercell's zone the valence edge lies at (−0.333, 0.333, 0), and the conduction edge at (0.333, 0, 0). The gap at rest is 4.0594 − 2.6816 = 1.3778 eV, the energy is −996.1594 eV, and the root mean square force 0.025 eV/Å.

Vibrations mix levels that are closer than a phonon's energy, which here reaches 126 meV. So each edge is followed as the mean of a group of levels, cut off at the widest spacing that starts within 100 meV of the edge and ends beyond 35 meV. That is one level for the valence edge, at 2.6816 eV, and one level for the conduction edge, at 4.0594 eV. Their separation at rest is 1.3778 eV, and its change is taken as the gap's shift.

#### Small supercell at 300 K

Pattern 1, forward: 12 cycles, energy −992.7719 eV, root mean square force 1.086 eV/Å.

```
 k-point     2 :      -0.3333    0.3333    0.0000
  band No.  band energies     occupation
    290       2.0319      2.00000
    291       2.0709      2.00000
    292       2.1711      2.00000
    293       2.2327      2.00000
    294       2.3812      2.00000
    295       2.7415      2.00000
    296       3.9039      0.00000
    297       4.0360      0.00000
    298       4.1529      0.00000
    299       4.2983      0.00000
    300       4.3952      0.00000
    301       4.4424      0.00000
 k-point     3 :       0.3333    0.0000    0.0000
  band No.  band energies     occupation
    290       2.0224      2.00000
    291       2.0707      2.00000
    292       2.1721      2.00000
    293       2.2120      2.00000
    294       2.5114      2.00000
    295       2.6950      2.00000
    296       3.8955      0.00000
    297       3.9885      0.00000
    298       4.2140      0.00000
    299       4.2999      0.00000
    300       4.3747      0.00000
    301       4.4251      0.00000
```

Pattern 1, reversed: 12 cycles, energy −992.9947 eV, root mean square force 0.913 eV/Å.

```
 k-point     2 :      -0.3333    0.3333    0.0000
  band No.  band energies     occupation
    290       1.8216      2.00000
    291       1.9269      2.00000
    292       2.0475      2.00000
    293       2.1521      2.00000
    294       2.3702      2.00000
    295       2.6605      2.00000
    296       3.9504      0.00000
    297       3.9860      0.00000
    298       4.0986      0.00000
    299       4.2107      0.00000
    300       4.2566      0.00000
    301       4.3268      0.00000
 k-point     3 :       0.3333    0.0000    0.0000
  band No.  band energies     occupation
    290       1.7674      2.00000
    291       1.9447      2.00000
    292       2.0591      2.00000
    293       2.1284      2.00000
    294       2.4777      2.00000
    295       2.5988      2.00000
    296       3.9498      0.00000
    297       4.0224      0.00000
    298       4.1428      0.00000
    299       4.1703      0.00000
    300       4.2578      0.00000
    301       4.3242      0.00000
```

Pattern 2, forward: 12 cycles, energy −992.9799 eV, root mean square force 1.050 eV/Å.

```
 k-point     2 :      -0.3333    0.3333    0.0000
  band No.  band energies     occupation
    290       1.8312      2.00000
    291       1.9248      2.00000
    292       1.9884      2.00000
    293       2.0817      2.00000
    294       2.3286      2.00000
    295       2.5625      2.00000
    296       3.9658      0.00000
    297       4.1093      0.00000
    298       4.1979      0.00000
    299       4.2492      0.00000
    300       4.3474      0.00000
    301       4.3776      0.00000
 k-point     3 :       0.3333    0.0000    0.0000
  band No.  band energies     occupation
    290       1.7513      2.00000
    291       1.8997      2.00000
    292       2.0173      2.00000
    293       2.0689      2.00000
    294       2.3816      2.00000
    295       2.5877      2.00000
    296       3.9830      0.00000
    297       4.1029      0.00000
    298       4.1999      0.00000
    299       4.2485      0.00000
    300       4.3453      0.00000
    301       4.3642      0.00000
```

Pattern 2, reversed: 13 cycles, energy −992.8366 eV, root mean square force 0.995 eV/Å.

```
 k-point     2 :      -0.3333    0.3333    0.0000
  band No.  band energies     occupation
    290       1.8610      2.00000
    291       1.9637      2.00000
    292       2.2857      2.00000
    293       2.3733      2.00000
    294       2.5869      2.00000
    295       2.7650      2.00000
    296       3.9970      0.00000
    297       4.0597      0.00000
    298       4.1559      0.00000
    299       4.2608      0.00000
    300       4.2899      0.00000
    301       4.3482      0.00000
 k-point     3 :       0.3333    0.0000    0.0000
  band No.  band energies     occupation
    290       1.8622      2.00000
    291       1.9388      2.00000
    292       2.2840      2.00000
    293       2.5198      2.00000
    294       2.5820      2.00000
    295       2.6832      2.00000
    296       3.9651      0.00000
    297       4.0760      0.00000
    298       4.1956      0.00000
    299       4.2650      0.00000
    300       4.2777      0.00000
    301       4.3264      0.00000
```

| Pattern | Separation, forward (eV) | Reversed (eV) | Their mean (eV) | Less that at rest (meV) | Valence edge's shift (meV) | Conduction edge's shift (meV) |
| --- | --- | --- | --- | --- | --- | --- |
| 1 | 1.1540 | 1.2893 | 1.2217 | −156.1 | +19.4 | −136.8 |
| 2 | 1.4205 | 1.2001 | 1.3103 | −67.5 | −17.8 | −85.4 |

The mean shift of the gap is −111.8 meV, with a standard error of 44.3 meV over the 2 patterns.

### Wider groups of levels

Displacements also make the edge's levels repel those a little further out. That narrows the gap in the real crystal too, but a supercell holds only a few of those levels, and one that happens to lie close can push far too hard. In a flat band the outermost level is also just that of the site which the displacements favour most. The mean of a wider group, cut off at the widest spacing between 0.15 and 0.35 eV from the edge, has none of these effects among its own levels, real or not, though it keeps those with deeper ones, and may take in other bands that move differently. Its difference from the edge's own shift is counted as an error. In the main supercell the wide groups have 2 and 10 of the valence and conduction levels, whose means lie 1.5948 eV apart at rest. In the small supercell the wide groups have 1 and 2 of the valence and conduction levels, whose means lie 1.4373 eV apart at rest.

| Supercell | T (K) | Pattern | Separation, forward (eV) | Reversed (eV) | Their mean less that at rest (meV) |
| --- | --- | --- | --- | --- | --- |
| Main | 0 | 1 | 1.4774 | 1.5632 | −74.5 |
| Main | 0 | 2 | 1.5185 | 1.5156 | −77.8 |
| Main | 0 | 3 | 1.5211 | 1.5480 | −60.3 |
| Main | 300 | 1 | 1.4503 | 1.4362 | −151.5 |
| Main | 300 | 2 | 1.4191 | 1.4640 | −153.3 |
| Main | 300 | 3 | 1.4671 | 1.4845 | −119.0 |
| Main | 600 | 1 | 1.3686 | 1.2984 | −261.3 |
| Main | 600 | 2 | 1.2617 | 1.3797 | −274.1 |
| Main | 600 | 3 | 1.3605 | 1.3697 | −229.7 |
| Small | 300 | 1 | 1.2005 | 1.3256 | −174.2 |
| Small | 300 | 2 | 1.4805 | 1.2555 | −69.3 |

### The amplitudes against DFT's forces

The displaced supercells also test the amplitudes. DFT's forces F do the work W = −F·u against the displacements u, which for harmonic motion is twice the energy E above rest. So 2E − W/2 is the quadratic part of DFT's energy, which should equal the potential's harmonic energy, and W/2 − E is the quartic part.

| T (K) | Pattern | Potential's harmonic energy (eV) | E, mean of the pair (eV) | W, mean of the pair (eV) | Quadratic part (eV) | Quartic part (eV) |
| --- | --- | --- | --- | --- | --- | --- |
| 0 | 1 | 3.918 | 4.081 | 8.152 | 4.087 | −0.005 |
| 0 | 2 | 3.918 | 4.059 | 8.131 | 4.053 | 0.006 |
| 0 | 3 | 3.918 | 4.042 | 8.068 | 4.051 | −0.009 |
| 300 | 1 | 6.169 | 6.807 | 14.150 | 6.539 | 0.268 |
| 300 | 2 | 6.169 | 6.746 | 14.132 | 6.426 | 0.320 |
| 300 | 3 | 6.169 | 6.937 | 14.759 | 6.494 | 0.443 |
| 600 | 1 | 10.114 | 12.033 | 26.493 | 10.820 | 1.213 |
| 600 | 2 | 10.114 | 11.919 | 26.317 | 10.680 | 1.239 |
| 600 | 3 | 10.114 | 12.582 | 28.495 | 10.916 | 1.666 |

The mean work over twice the potential's mean harmonic energy is r = 1.036 at 0 K, r = 1.163 at 300 K and r = 1.340 at 600 K. A ratio above 1, from either part, means that DFT's own amplitudes would be smaller. Their squares, and with them the shift, go as 1/√r at 0 K and nearer to 1/r when warm.

### Polar waves longer than the supercell

A periodic supercell holds no wave longer than itself, and so misses the long-range field of those longitudinal optical phonons, which binds a free electron and a free hole. That part is added by Fröhlich's model, to lowest order, over a sphere of wave vectors with the volume of the supercell's zone. Its radius is q = (6π²/1833)^(1/3) = 0.3185 Å⁻¹. A phonon of energy ħω and strength s moves an edge of mass m into the gap by s (e²k/π) [(n + 1) arctan(q/k) + (n/2) ln|(q − k)/(q + k)|], where k = √(2mω/ħ), n is its Bose occupation and e² = 14.400 eV Å. The second term, for absorption, works against the first, so this part need not grow on warming. Its singularity at q = k is rounded off over a tenth of k.

The phonons and strengths are the poles of the inverse of the direction-averaged permittivity, from this structure's Born charges, modes at Γ and electronic permittivity, ε∞ = 5.658. Those three are taken from the calculation of the permittivity and Born charges, by perturbation theory and finite displacements. The strengths add up to 0.0650, which is 1/ε∞ less the inverse of the static permittivity. The bands' curvatures are second differences of VASP's r²SCAN levels in the relaxed structure, at each edge and 0.05 Å⁻¹ to either side of it:

| Inverse mass (1/mₑ) | Along x | Along y | Along z |
| --- | --- | --- | --- |
| Holes | 0.084 | 0.598 | 0.404 |
| Electrons | 0.079 | 0.184 | 0.131 |

The masses are the inverses of these, and are capped at 50 electron masses. An inverse mass under 0.1 means that the level moves by under 1 meV over that step, or the wrong way, so it shows little more than that the band is flat there. The formula is averaged over 400 directions d, along each of which the inverse mass is the sum of d²/m over x, y and z.

| Phonon (meV) | Strength s | Hole at 0 K (meV) | Electron at 0 K (meV) | Hole at 300 K (meV) | Electron at 300 K (meV) | Hole at 600 K (meV) | Electron at 600 K (meV) |
| --- | --- | --- | --- | --- | --- | --- | --- |
| 2.41 | 0.0031 | 0.9 | 1.4 | 9.3 | 13.0 | 18.2 | 25.3 |
| 4.04 | 0.0014 | 0.5 | 0.7 | 3.0 | 4.1 | 5.8 | 7.7 |
| 4.15 | 0.0008 | 0.3 | 0.4 | 1.8 | 2.4 | 3.4 | 4.5 |
| 4.82 | 0.0018 | 0.7 | 1.1 | 3.7 | 4.9 | 7.0 | 9.2 |
| 5.09 | 0.0003 | 0.1 | 0.1 | 0.5 | 0.7 | 0.9 | 1.2 |
| 6.06 | 0.0009 | 0.4 | 0.6 | 1.7 | 2.1 | 3.1 | 3.9 |
| 6.26 | 0.0003 | 0.1 | 0.2 | 0.5 | 0.6 | 0.9 | 1.1 |
| 6.80 | 0.0004 | 0.2 | 0.3 | 0.7 | 0.8 | 1.2 | 1.5 |
| 7.06 | 0.0003 | 0.2 | 0.2 | 0.6 | 0.7 | 1.0 | 1.3 |
| 7.37 | 0.0001 | 0.0 | 0.1 | 0.2 | 0.2 | 0.3 | 0.4 |
| 7.44 | 0.0001 | 0.1 | 0.1 | 0.2 | 0.3 | 0.4 | 0.5 |
| 7.59 | 0.0002 | 0.1 | 0.1 | 0.3 | 0.4 | 0.6 | 0.7 |
| 8.07 | 0.0004 | 0.2 | 0.3 | 0.6 | 0.7 | 1.0 | 1.2 |
| 8.12 | 0.0002 | 0.1 | 0.1 | 0.3 | 0.4 | 0.5 | 0.6 |
| 8.93 | 0.0001 | 0.1 | 0.1 | 0.2 | 0.2 | 0.3 | 0.4 |
| 9.13 | 0.0006 | 0.3 | 0.4 | 0.8 | 1.0 | 1.4 | 1.6 |
| 9.36 | 0.0001 | 0.1 | 0.1 | 0.2 | 0.3 | 0.4 | 0.4 |
| 9.98 | 0.0002 | 0.1 | 0.1 | 0.2 | 0.3 | 0.4 | 0.4 |
| 10.28 | 0.0002 | 0.1 | 0.1 | 0.2 | 0.3 | 0.4 | 0.4 |
| 10.43 | 0.0002 | 0.1 | 0.1 | 0.2 | 0.3 | 0.4 | 0.4 |
| 10.74 | 0.0001 | 0.1 | 0.1 | 0.1 | 0.2 | 0.2 | 0.3 |
| 11.19 | 0.0001 | 0.1 | 0.1 | 0.2 | 0.2 | 0.3 | 0.4 |
| 11.28 | 0.0003 | 0.2 | 0.2 | 0.4 | 0.5 | 0.7 | 0.7 |
| 11.97 | 0.0004 | 0.2 | 0.3 | 0.5 | 0.6 | 0.9 | 1.0 |
| 12.54 | 0.0003 | 0.2 | 0.3 | 0.4 | 0.5 | 0.7 | 0.7 |
| 13.97 | 0.0002 | 0.1 | 0.1 | 0.2 | 0.2 | 0.3 | 0.3 |
| 14.37 | 0.0002 | 0.1 | 0.2 | 0.2 | 0.3 | 0.4 | 0.4 |
| 15.37 | 0.0001 | 0.1 | 0.1 | 0.2 | 0.2 | 0.2 | 0.2 |
| 15.44 | 0.0003 | 0.2 | 0.3 | 0.4 | 0.4 | 0.6 | 0.6 |
| 15.89 | 0.0003 | 0.2 | 0.3 | 0.3 | 0.4 | 0.5 | 0.5 |
| 16.15 | 0.0002 | 0.2 | 0.2 | 0.3 | 0.3 | 0.4 | 0.4 |
| 17.06 | 0.0003 | 0.2 | 0.3 | 0.3 | 0.4 | 0.5 | 0.5 |
| 18.39 | 0.0002 | 0.1 | 0.1 | 0.2 | 0.2 | 0.3 | 0.2 |
| 18.56 | 0.0011 | 0.7 | 1.0 | 1.2 | 1.3 | 1.8 | 1.7 |
| 18.98 | 0.0006 | 0.4 | 0.6 | 0.7 | 0.7 | 1.0 | 0.9 |
| 19.79 | 0.0001 | 0.1 | 0.1 | 0.2 | 0.2 | 0.2 | 0.2 |
| 20.92 | 0.0002 | 0.1 | 0.2 | 0.2 | 0.2 | 0.3 | 0.3 |
| 21.47 | 0.0002 | 0.2 | 0.2 | 0.2 | 0.2 | 0.3 | 0.3 |
| 22.54 | 0.0002 | 0.1 | 0.2 | 0.2 | 0.2 | 0.2 | 0.2 |
| 24.20 | 0.0001 | 0.1 | 0.1 | 0.1 | 0.1 | 0.2 | 0.1 |
| 31.19 | 0.0001 | 0.1 | 0.1 | 0.1 | 0.1 | 0.1 | 0.1 |
| 33.36 | 0.0003 | 0.2 | 0.3 | 0.3 | 0.3 | 0.3 | 0.2 |
| 34.30 | 0.0002 | 0.1 | 0.2 | 0.2 | 0.2 | 0.2 | 0.1 |
| 34.81 | 0.0003 | 0.2 | 0.3 | 0.3 | 0.3 | 0.3 | 0.2 |
| 35.94 | 0.0001 | 0.1 | 0.1 | 0.1 | 0.1 | 0.2 | 0.1 |
| 36.06 | 0.0007 | 0.6 | 0.8 | 0.7 | 0.7 | 0.8 | 0.5 |
| 36.42 | 0.0005 | 0.4 | 0.6 | 0.5 | 0.5 | 0.6 | 0.3 |
| 36.73 | 0.0002 | 0.2 | 0.2 | 0.2 | 0.2 | 0.2 | 0.1 |
| 36.83 | 0.0003 | 0.3 | 0.3 | 0.3 | 0.3 | 0.3 | 0.2 |
| 37.44 | 0.0001 | 0.1 | 0.1 | 0.1 | 0.1 | 0.1 | 0.1 |
| 37.53 | 0.0007 | 0.6 | 0.7 | 0.6 | 0.6 | 0.7 | 0.4 |
| 40.64 | 0.0002 | 0.2 | 0.2 | 0.2 | 0.2 | 0.2 | 0.1 |
| 40.98 | 0.0001 | 0.1 | 0.1 | 0.1 | 0.1 | 0.1 | 0.1 |
| 41.17 | 0.0001 | 0.1 | 0.1 | 0.1 | 0.1 | 0.1 | 0.1 |
| 41.43 | 0.0002 | 0.2 | 0.2 | 0.2 | 0.2 | 0.2 | 0.1 |
| 41.76 | 0.0003 | 0.3 | 0.4 | 0.3 | 0.3 | 0.4 | 0.2 |
| 42.04 | 0.0001 | 0.1 | 0.2 | 0.1 | 0.1 | 0.2 | 0.1 |
| 42.17 | 0.0006 | 0.5 | 0.6 | 0.5 | 0.6 | 0.6 | 0.3 |
| 44.22 | 0.0002 | 0.2 | 0.2 | 0.2 | 0.2 | 0.2 | 0.1 |
| 62.13 | 0.0001 | 0.1 | 0.2 | 0.1 | 0.1 | 0.1 | 0.1 |
| 67.38 | 0.0001 | 0.1 | 0.1 | 0.1 | 0.1 | 0.1 | 0.1 |
| 68.34 | 0.0002 | 0.2 | 0.2 | 0.2 | 0.2 | 0.2 | 0.1 |
| 87.55 | 0.0107 | 11.3 | 13.4 | 11.2 | 13.2 | 10.7 | 11.9 |
| 91.35 | 0.0018 | 2.0 | 2.3 | 1.9 | 2.3 | 1.9 | 2.1 |
| 93.60 | 0.0002 | 0.2 | 0.3 | 0.2 | 0.2 | 0.2 | 0.2 |
| 97.72 | 0.0004 | 0.5 | 0.5 | 0.5 | 0.5 | 0.4 | 0.5 |
| 100.97 | 0.0002 | 0.2 | 0.2 | 0.2 | 0.2 | 0.2 | 0.2 |
| 102.47 | 0.0022 | 2.4 | 2.8 | 2.4 | 2.7 | 2.2 | 2.6 |
| 103.76 | 0.0010 | 1.1 | 1.2 | 1.1 | 1.2 | 1.0 | 1.2 |
| 104.21 | 0.0002 | 0.2 | 0.2 | 0.2 | 0.2 | 0.2 | 0.2 |
| 105.11 | 0.0002 | 0.3 | 0.3 | 0.3 | 0.3 | 0.2 | 0.3 |
| 106.17 | 0.0033 | 3.7 | 4.3 | 3.6 | 4.2 | 3.5 | 4.0 |
| 106.73 | 0.0012 | 1.3 | 1.5 | 1.3 | 1.5 | 1.2 | 1.4 |
| 107.94 | 0.0014 | 1.6 | 1.8 | 1.6 | 1.8 | 1.5 | 1.8 |
| 108.35 | 0.0001 | 0.2 | 0.2 | 0.2 | 0.2 | 0.2 | 0.2 |
| 109.03 | 0.0019 | 2.1 | 2.5 | 2.1 | 2.5 | 2.0 | 2.3 |
| 110.04 | 0.0014 | 1.6 | 1.8 | 1.6 | 1.8 | 1.5 | 1.7 |
| 111.13 | 0.0018 | 2.0 | 2.3 | 1.9 | 2.3 | 1.9 | 2.2 |
| 113.59 | 0.0003 | 0.3 | 0.4 | 0.3 | 0.4 | 0.3 | 0.3 |
| 114.71 | 0.0004 | 0.5 | 0.6 | 0.5 | 0.6 | 0.5 | 0.5 |
| 117.62 | 0.0020 | 2.2 | 2.6 | 2.2 | 2.6 | 2.1 | 2.5 |
| 119.19 | 0.0005 | 0.5 | 0.6 | 0.5 | 0.6 | 0.5 | 0.6 |
| 122.19 | 0.0005 | 0.6 | 0.6 | 0.5 | 0.6 | 0.5 | 0.6 |
| 125.48 | 0.0001 | 0.2 | 0.2 | 0.2 | 0.2 | 0.2 | 0.2 |
| 126.66 | 0.0074 | 8.4 | 9.6 | 8.4 | 9.6 | 8.0 | 9.4 |
| 127.47 | 0.0025 | 2.8 | 3.2 | 2.8 | 3.2 | 2.7 | 3.1 |
| Sum | 0.0650 | 59.2 | 71.4 | 82.7 | 99.2 | 107.7 | 126.6 |

Both edges move into the gap, so its shift is minus their sum. A band isn't parabolic over the whole sphere, so the sum is repeated with every mass halved and doubled, and the larger change is its error bar.

| T (K) | Shift of the gap (meV) | With the masses halved | Doubled | Error bar |
| --- | --- | --- | --- | --- |
| 0 | −130.6 | −112.1 | −146.6 | 18.5 |
| 300 | −181.9 | −156.6 | −198.1 | 25.3 |
| 600 | −234.3 | −204.3 | −248.0 | 29.9 |

Fröhlich's coupling constant, the sum of s e²k/2ħω averaged over directions, is 2.51 for holes and 3.94 for electrons with these masses. The carriers' calculation uses its own bands' thermally averaged masses and one effective phonon, so its constants differ.

### Thermal expansion

The gap's change with volume hasn't been calculated, so the shifts are at a fixed lattice.

### Error bars and the sum

The sampling error is the standard error over the patterns. The error from the choice of levels is the difference from the wide groups' mean shifts, of −70.8 meV at 0 K, −141.3 meV at 300 K and −255.0 meV at 600 K. The error from the size is the difference between the two supercells' wide groups at 300 K, |−141.3 − (−121.8)| = 19.5 meV, or that difference's standard error of 53.6 meV if it is more. It includes the smaller supercell's sampling noise and its coarser sum over the electrons' wave vectors, and tests no direction in which the two are equally long. At another temperature it is multiplied by the ratio of the wide groups' shifts, capped at 2. The error from the amplitudes is the shift times |1/√r − 1| at 0 K, and times |1/r − 1| above.

| T (K) | Sampling (meV) | Choice of levels (meV) | Supercell's size, by the wider groups (meV) | Amplitudes (meV) | In quadrature (meV) | DFT's restoring work over the harmonic one |
| --- | --- | --- | --- | --- | --- | --- |
| 0 | 5.3 | 45.0 | 26.9 | 2.0 | 52.7 | 1.04 |
| 300 | 4.5 | 61.8 | 53.6 | 28.4 | 86.7 | 1.16 |
| 600 | 7.6 | 93.5 | 96.8 | 88.4 | 161.2 | 1.34 |

The parts add up as follows, and their bars in quadrature.

| T (K) | In the supercell (meV) | By longer polar waves (meV) | In all (meV) |
| --- | --- | --- | --- |
| 0 | −116 ± 53 | −131 ± 18 | −247 ± 56 |
| 300 | −203 ± 87 | −182 ± 25 | −385 ± 90 |
| 600 | −349 ± 161 | −234 ± 30 | −583 ± 164 |

Between 300 and 600 K the slope is (−583 − (−385))/300 = −0.660 meV/K. The patterns' own slopes in the supercell are −0.440, −0.516 and −0.500 meV/K, with a standard error of 0.023. The errors from the levels, the size and the amplitudes change between those temperatures by 0.106, 0.144 and 0.200 meV/K, and all four in quadrature give ±0.269 meV/K.

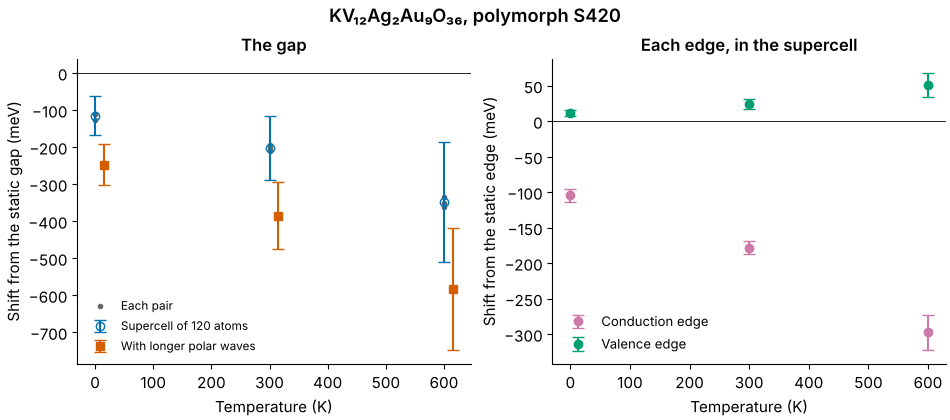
The gap's shift from its value with the atoms at rest, with its error bars (left), and each edge's shift in the main supercell, with its standard error (right). Points of one temperature are set a little apart.

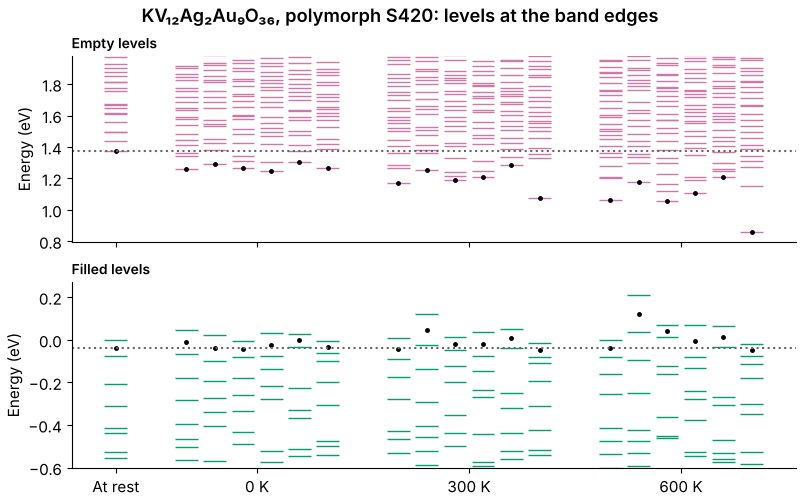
The levels at each band edge's wave vector in the main supercell, at rest and in each displaced arrangement that is used, measured from the highest filled level at rest. Black dots are the means that stand for the edges, and the dotted lines are those at rest.

### Limits

No bar covers the functional's error in the coupling. Self-trapping and spin–orbit coupling are left out. Each edge is followed at one wave vector, and another may pass it.

The conduction edge lies among many close levels, so its outermost ones pick out whichever sites the displacements favour. Reversal doesn't cancel that, and it grows with the supercell. Its wider group moves by −59, −117 and −204 meV, which that edge's standard errors don't cover, and the error from the choice of levels is one-sided, towards a smaller shift.

At 600 K DFT's restoring work is over 1.25 times the harmonic one. The amplitudes' error is then one-sided, towards a smaller shift.

Fröhlich's coupling constant is 3.9 for electrons, from the masses at the very edges and summed over all polar phonons (thermally averaged masses and one effective phonon, as used for mobility, give other values). The longer polar waves are taken only to lowest order, which no bar covers.

The longer polar waves' part is for a free electron and a free hole, and would be smaller for a bound pair. Its bar is from halving and doubling the masses.

Thermal expansion is left out.

### Wall time and hardware

Phonons by finite displacements in PET-MAD, supercells of 120 and 60 atoms: 277 s of wall time on 16 virtual x86-64 CPUs (AMD EPYC), loading included
